# Simulated properties of SrEuCdSe3O9, polymorph F1 (part 3 of 5)

The nominal charges in SrEuCdSe3O9 are Sr +2, Eu +2, Cd +2, Se +4 and O -2. A structure search gave the polymorphs and their orderings their names. Our DFT code, like VASP, is a plane-wave DFT code. These logs supplement a report on the compound, whose other calculations supply the inputs that aren't derived here.

F1-1, one ordering of polymorph F1, as relaxed in r²SCAN+rVV10 with no U, in fractional coordinates:
P1; a 9.462, b 9.638, c 10.857, α 83.6, β 81.4, γ 65.1
Sr 0.477 0.623 0.749
Sr 0.572 0.714 0.342
Sr 0.765 0.612 0.983
Sr 0.849 0.711 0.571
Eu 0.194 0.043 0.915
Eu 0.819 0.960 0.092
Eu 0.903 0.059 0.681
Eu 0.096 0.953 0.323
Cd 0.239 0.390 0.997
Cd 0.431 0.277 0.666
Cd 0.516 0.363 0.242
Cd 0.153 0.306 0.419
Se 0.568 0.935 0.828
Se 0.023 0.379 0.766
Se 0.650 0.285 0.897
Se 0.100 0.736 0.835
Se 0.919 0.271 0.163
Se 0.350 0.690 0.109
Se 0.990 0.614 0.225
Se 0.434 0.071 0.170
Se 0.233 0.597 0.494
Se 0.678 0.058 0.436
Se 0.316 0.979 0.556
Se 0.753 0.395 0.502
O 0.636 0.041 0.719
O 0.634 0.238 0.053
O 0.460 0.364 0.858
O 0.038 0.428 0.612
O 0.335 0.147 0.558
O 0.035 0.627 0.942
O 0.329 0.523 0.104
O 0.352 0.233 0.252
O 0.332 0.133 0.043
O 0.212 0.299 0.807
O 0.317 0.437 0.410
O 0.334 0.534 0.622
O 0.997 0.366 0.050
O 0.956 0.556 0.377
O 0.803 0.700 0.181
O 0.374 0.755 0.958
O 0.680 0.447 0.886
O 0.359 0.952 0.251
O 0.654 0.895 0.428
O 0.669 0.579 0.554
O 0.652 0.427 0.377
O 0.538 0.608 0.149
O 0.655 0.756 0.769
O 0.677 0.902 0.948
O 0.306 0.719 0.416
O 0.293 0.915 0.707
O 0.127 0.058 0.516
O 0.714 0.112 0.284
O 0.012 0.779 0.237
O 0.673 0.301 0.615
O 0.996 0.215 0.777
O 0.012 0.914 0.897
O 0.990 0.774 0.716
O 0.866 0.976 0.481
O 0.003 0.086 0.109
O 0.023 0.235 0.286
Sr has 7 O at 2.44–2.70 Å; Eu has 7 O at 2.42–2.70 Å; Cd has 6 or 7 O at 2.27–2.60 Å; Se has 3 O at 1.69–1.74 Å.
By those neighbours, the Sr polyhedra share corners and edges with one another and form chains; the Eu polyhedra share corners and edges with one another and form chains; the Cd polyhedra share corners and edges with one another and form chains; no two Se share an anion. All the bonds between cations and anions together form a three-dimensional network.

F1-107, an ordering of polymorph F1, as relaxed in r²SCAN+rVV10 with no U, in fractional coordinates:
P1; a 9.464, b 9.668, c 10.832, α 83.5, β 81.4, γ 65.1
Sr 0.760 0.619 0.990
Sr 0.237 0.385 0.011
Sr 0.431 0.283 0.648
Sr 0.187 0.035 0.905
Eu 0.489 0.623 0.755
Eu 0.574 0.722 0.352
Eu 0.520 0.371 0.244
Eu 0.140 0.296 0.419
Cd 0.855 0.703 0.582
Cd 0.815 0.970 0.086
Cd 0.907 0.053 0.663
Cd 0.099 0.945 0.329
Se 0.588 0.935 0.824
Se 0.010 0.374 0.768
Se 0.656 0.280 0.894
Se 0.089 0.741 0.828
Se 0.898 0.262 0.165
Se 0.353 0.714 0.107
Se 0.982 0.646 0.227
Se 0.425 0.065 0.172
Se 0.232 0.606 0.493
Se 0.692 0.040 0.439
Se 0.319 0.953 0.555
Se 0.772 0.399 0.504
O 0.661 0.041 0.720
O 0.621 0.223 0.047
O 0.469 0.366 0.849
O 0.037 0.444 0.618
O 0.342 0.118 0.553
O 0.022 0.623 0.920
O 0.325 0.553 0.104
O 0.336 0.247 0.229
O 0.325 0.099 0.047
O 0.198 0.294 0.810
O 0.321 0.427 0.434
O 0.343 0.570 0.613
O 0.974 0.376 0.075
O 0.960 0.587 0.380
O 0.793 0.726 0.186
O 0.394 0.760 0.953
O 0.680 0.442 0.904
O 0.347 0.965 0.279
O 0.671 0.872 0.457
O 0.684 0.578 0.565
O 0.661 0.438 0.384
O 0.538 0.630 0.156
O 0.676 0.754 0.766
O 0.681 0.902 0.953
O 0.303 0.711 0.385
O 0.305 0.897 0.709
O 0.127 0.032 0.520
O 0.698 0.087 0.283
O 0.007 0.812 0.221
O 0.702 0.294 0.611
O 0.992 0.209 0.753
O 0.000 0.910 0.900
O 0.988 0.792 0.699
O 0.883 0.970 0.472
O 0.977 0.097 0.088
O 0.004 0.204 0.289
Sr has 7 O at 2.44–2.68 Å; Eu has 7 O at 2.45–2.70 Å; Cd has 6 or 7 O at 2.29–2.56 Å; Se has 3 O at 1.69–1.74 Å.
By those neighbours, the Sr polyhedra share corners and edges with one another and form isolated groups; the Eu polyhedra share corners and edges with one another and form isolated groups; the Cd polyhedra share corners and edges with one another and form isolated groups; no two Se share an anion. All the bonds between cations and anions together form a three-dimensional network.

A calculation below may use another cell or other axes, or relax the structure again.

## Infrared spectrum and reflectivity: polymorph F1 of SrEuCdSe3O9

Polymorph F1 of SrEuCdSe3O9 has several orderings, and each that is calculated stands for those nearest to it. At 300 K, ordering F1-1 (P1) stands for 74% and ordering F1-107 (P1) stands for 17% of the polymorph. Orderings that stand for the other 10% weren't taken further.

### Ordering F1-1 (P1)

#### The lines

A vibration absorbs infrared light if it moves charge. Its dipole p is the sum over the atoms of the Born charge times the mass-weighted eigenvector over the root of the mass. The modes are from r²SCAN+rVV10 with a Hubbard U of 8.93 eV on Eu and the Born charges from HSE06, both in our DFT code. A line's strength, averaged over directions, is 974.88 |p|² in km/mol of cells, with p in e/√amu. For the strongest, at 722 cm⁻¹ (A), that is 974.88 × 3.12761 = 3049.0 km/mol, or 762.3 for each of the cell's 4 formula units.

The log of the vibrations tells of the spins and the U.

| cm⁻¹ | µm | Symmetry | Strength (km/mol per formula unit) | Share of all (%) | Share along x, y, z (%) | Kinetic energy and motion |
| --- | --- | --- | --- | --- | --- | --- |
| 53.8 | 186.0 | A | 0.269 | 0.0 | 98 1 1 | Eu 35%, O 23%, Cd 15% |
| 59.9 | 166.9 | A | 0.713 | 0.0 | 30 69 0 | Eu 38%, O 25%, Se 19% |
| 61.2 | 163.4 | A | 0.872 | 0.0 | 1 68 31 | Eu 32%, O 25%, Se 20% |
| 61.5 | 162.7 | A | 0.307 | 0.0 | 1 81 19 | Eu 38%, Cd 24%, Se 18% |
| 64.4 | 155.3 | A | 3.27 | 0.0 | 1 34 65 | Cd 31%, O 29%, Se 18% |
| 65.2 | 153.4 | A | 0.344 | 0.0 | 6 1 93 | Cd 36%, Se 20%, O 17% |
| 68.9 | 145.1 | A | 0.247 | 0.0 | 0 90 10 | Eu 39%, Cd 23%, Se 17% |
| 70.2 | 142.5 | A | 6.72 | 0.1 | 68 1 32 | Cd 34%, O 21%, Sr 20% |
| 71.8 | 139.2 | A | 0.920 | 0.0 | 39 35 25 | Cd 30%, Eu 24%, O 17% |
| 73.2 | 136.6 | A | 0.405 | 0.0 | 1 11 88 | Eu 23%, Se 23%, O 21% |
| 77.2 | 129.5 | A | 0.312 | 0.0 | 59 7 34 | Se 34%, Eu 25%, O 20% |
| 78.8 | 126.9 | A | 0.118 | 0.0 | 66 6 29 | Eu 35%, Se 24%, O 18% |
| 80.6 | 124.1 | A | 1.08 | 0.0 | 51 40 9 | Se 24%, Cd 24%, Eu 24% |
| 81.3 | 123.0 | A | 0.245 | 0.0 | 61 35 4 | Eu 33%, Se 27%, O 19% |
| 83.5 | 119.8 | A | 0.362 | 0.0 | 40 4 56 | Eu 34%, Cd 24%, Se 19% |
| 84.6 | 118.2 | A | 1.63 | 0.0 | 1 0 98 | Se 26%, O 23%, Eu 22% |
| 85.8 | 116.5 | A | 0.385 | 0.0 | 7 61 32 | O 26%, Eu 23%, Se 23% |
| 88.4 | 113.2 | A | 0.664 | 0.0 | 2 46 52 | Se 33%, O 28%, Cd 19% |
| 90.6 | 110.4 | A | 0.884 | 0.0 | 32 8 60 | Cd 31%, Se 22%, Sr 20% |
| 91.1 | 109.7 | A | 1.95 | 0.0 | 5 1 94 | Se 29%, Eu 21%, O 20% |
| 92.2 | 108.5 | A | 3.87 | 0.1 | 5 27 68 | O 27%, Se 24%, Eu 18% |
| 93.4 | 107.0 | A | 0.701 | 0.0 | 3 30 67 | Eu 25%, Se 24%, O 23% |
| 96.6 | 103.5 | A | 1.78 | 0.0 | 4 88 7 | Se 32%, O 29%, Eu 25% |
| 98.4 | 101.6 | A | 0.401 | 0.0 | 32 19 49 | Se 33%, O 29%, Cd 16% |
| 100.3 | 99.7 | A | 2.20 | 0.0 | 75 3 22 | Se 31%, O 30%, Eu 19% |
| 102.3 | 97.8 | A | 1.06 | 0.0 | 87 7 6 | Cd 34%, Sr 19%, Se 19% |
| 103.1 | 97.0 | A | 0.586 | 0.0 | 30 52 18 | Eu 28%, Cd 27%, Se 24% |
| 104.2 | 96.0 | A | 5.66 | 0.1 | 69 30 1 | Se 32%, O 22%, Eu 20% |
| 106.6 | 93.8 | A | 41.9 | 0.6 | 45 4 51 | O 24%, Se 22%, Eu 20% |
| 107.5 | 93.0 | A | 8.12 | 0.1 | 28 7 65 | Se 26%, Sr 25%, O 21% |
| 107.8 | 92.8 | A | 20.5 | 0.3 | 37 13 50 | Se 30%, O 27%, Cd 21% |
| 109.3 | 91.5 | A | 43.5 | 0.6 | 42 7 51 | Se 36%, O 32% |
| 110.4 | 90.6 | A | 7.21 | 0.1 | 49 38 12 | Se 37%, O 30%, Sr 16% |
| 110.7 | 90.3 | A | 41.1 | 0.5 | 11 14 75 | O 39%, Se 28%, Sr 16% |
| 112.4 | 89.0 | A | 38.2 | 0.5 | 99 1 0 | O 42%, Se 37%; shifts SeO₃ groups |
| 113.3 | 88.3 | A | 14.6 | 0.2 | 0 18 82 | O 37%, Se 31%, Sr 16% |
| 116.8 | 85.6 | A | 30.3 | 0.4 | 10 16 74 | Se 31%, O 28%, Sr 20% |
| 118.2 | 84.6 | A | 8.58 | 0.1 | 73 16 11 | Se 35%, O 34% |
| 120.0 | 83.3 | A | 2.18 | 0.0 | 8 5 87 | O 41%, Se 25%, Sr 17% |
| 121.6 | 82.3 | A | 0.817 | 0.0 | 12 26 62 | O 34%, Se 30%, Eu 15% |
| 123.0 | 81.3 | A | 9.92 | 0.1 | 51 9 40 | Se 32%, O 31%, Sr 18% |
| 126.5 | 79.1 | A | 1.14 | 0.0 | 65 21 14 | Eu 32%, O 25%, Se 25% |
| 129.4 | 77.3 | A | 7.07 | 0.1 | 35 11 54 | O 43%, Se 23%, Cd 21% |
| 130.8 | 76.4 | A | 8.53 | 0.1 | 4 63 33 | Se 45%, O 38%; shifts SeO₃ groups |
| 131.8 | 75.9 | A | 16.4 | 0.2 | 86 14 0 | Se 31%, O 27%, Cd 21% |
| 134.4 | 74.4 | A | 13.5 | 0.2 | 34 66 0 | Se 32%, Cd 30%, O 28% |
| 135.7 | 73.7 | A | 3.14 | 0.0 | 6 8 86 | Se 41%, O 24%, Cd 22% |
| 137.1 | 72.9 | A | 13.1 | 0.2 | 51 0 48 | Se 35%, O 33% |
| 138.5 | 72.2 | A | 3.94 | 0.1 | 5 8 86 | O 33%, Se 29%, Sr 17% |
| 141.2 | 70.8 | A | 17.0 | 0.2 | 9 37 54 | O 39%, Se 38% |
| 143.4 | 69.7 | A | 26.7 | 0.4 | 2 5 93 | O 39%, Se 30% |
| 145.6 | 68.7 | A | 10.1 | 0.1 | 24 2 74 | O 35%, Se 27%, Sr 24% |
| 148.9 | 67.2 | A | 6.52 | 0.1 | 0 12 88 | Se 41%, O 35%; shifts SeO₃ groups |
| 149.7 | 66.8 | A | 35.6 | 0.5 | 30 56 14 | Se 33%, O 32% |
| 151.1 | 66.2 | A | 23.1 | 0.3 | 25 12 63 | Se 43%, O 34% |
| 153.0 | 65.3 | A | 2.16 | 0.0 | 25 73 2 | Se 36%, O 32%, Cd 19% |
| 155.9 | 64.1 | A | 22.5 | 0.3 | 1 30 70 | Se 41%, O 32% |
| 158.7 | 63.0 | A | 42.0 | 0.6 | 44 56 0 | Se 42%, O 31%; shifts SeO₃ groups |
| 160.2 | 62.4 | A | 6.06 | 0.1 | 48 24 28 | Se 36%, O 33%, Sr 18% |
| 161.5 | 61.9 | A | 1.34 | 0.0 | 1 68 31 | Se 33%, O 31%, Eu 20% |
| 162.7 | 61.5 | A | 10.2 | 0.1 | 0 66 34 | Se 41%, O 29% |
| 164.6 | 60.8 | A | 13.1 | 0.2 | 93 7 0 | Se 36%, O 31%, Sr 21% |
| 165.3 | 60.5 | A | 20.1 | 0.3 | 3 97 0 | Se 38%, O 29% |
| 167.4 | 59.7 | A | 13.5 | 0.2 | 52 19 29 | O 36%, Se 35% |
| 168.3 | 59.4 | A | 3.00 | 0.0 | 13 63 24 | O 36%, Se 34% |
| 171.3 | 58.4 | A | 5.18 | 0.1 | 4 15 82 | O 46%, Se 26%, Sr 19% |
| 173.7 | 57.6 | A | 65.4 | 0.9 | 25 40 35 | O 44%, Se 24%, Sr 20% |
| 175.5 | 57.0 | A | 18.3 | 0.2 | 2 43 55 | O 38%, Se 27%, Sr 22% |
| 177.5 | 56.3 | A | 7.21 | 0.1 | 78 1 20 | O 43%, Se 29%, Sr 16% |
| 180.0 | 55.6 | A | 3.27 | 0.0 | 100 0 0 | O 44%, Se 27% |
| 182.5 | 54.8 | A | 19.0 | 0.3 | 25 62 12 | O 56%, Se 21%; turns SeO₃ groups |
| 184.3 | 54.2 | A | 35.4 | 0.5 | 3 78 19 | O 48%, Se 30% |
| 186.5 | 53.6 | A | 5.10 | 0.1 | 0 66 34 | O 42%, Se 31%, Sr 16% |
| 187.2 | 53.4 | A | 5.07 | 0.1 | 5 89 6 | O 33%, Sr 30%, Se 28% |
| 188.2 | 53.1 | A | 22.7 | 0.3 | 0 73 27 | O 48%, Se 25%, Sr 22% |
| 190.4 | 52.5 | A | 0.180 | 0.0 | 21 4 75 | O 58%, Se 24%; turns SeO₃ groups |
| 193.0 | 51.8 | A | 9.25 | 0.1 | 19 54 27 | O 74%, Se 19%; turns SeO₃ groups |
| 193.9 | 51.6 | A | 2.16 | 0.0 | 25 5 70 | O 72%, Se 17%; turns SeO₃ groups |
| 198.0 | 50.5 | A | 14.0 | 0.2 | 1 2 97 | O 73%, Se 18%; turns SeO₃ groups |
| 198.3 | 50.4 | A | 37.4 | 0.5 | 8 80 12 | O 57%, Se 20%; turns SeO₃ groups |
| 200.6 | 49.8 | A | 11.6 | 0.2 | 29 34 37 | O 65%, Se 17%; turns SeO₃ groups |
| 202.5 | 49.4 | A | 11.5 | 0.2 | 7 91 2 | O 63%, Se 21%; turns SeO₃ groups |
| 206.1 | 48.5 | A | 16.0 | 0.2 | 21 63 16 | O 67%; turns SeO₃ groups |
| 207.3 | 48.2 | A | 2.84 | 0.0 | 48 46 6 | O 66%, Se 20%; turns SeO₃ groups |
| 210.6 | 47.5 | A | 12.9 | 0.2 | 25 65 9 | O 62%, Se 20%; turns SeO₃ groups |
| 211.7 | 47.2 | A | 9.89 | 0.1 | 0 99 1 | O 63%, Se 20%; turns SeO₃ groups |
| 212.7 | 47.0 | A | 3.36 | 0.0 | 9 38 53 | O 65%, Se 19%; turns SeO₃ groups |
| 216.0 | 46.3 | A | 109 | 1.4 | 73 9 18 | O 69%, Se 21%; turns SeO₃ groups |
| 220.0 | 45.5 | A | 3.05 | 0.0 | 44 47 9 | O 69%, Se 16%; turns SeO₃ groups |
| 223.5 | 44.7 | A | 3.63 | 0.0 | 42 39 19 | O 58%, Se 23%; turns SeO₃ groups |
| 226.8 | 44.1 | A | 8.44 | 0.1 | 93 4 3 | O 74%; turns SeO₃ groups |
| 228.3 | 43.8 | A | 6.54 | 0.1 | 32 56 12 | O 67%; turns SeO₃ groups |
| 230.8 | 43.3 | A | 2.70 | 0.0 | 17 11 73 | O 86%; turns SeO₃ groups |
| 233.9 | 42.8 | A | 57.7 | 0.8 | 43 3 55 | O 85%; turns SeO₃ groups |
| 241.2 | 41.5 | A | 0.988 | 0.0 | 15 78 6 | O 85%; turns SeO₃ groups |
| 246.3 | 40.6 | A | 57.3 | 0.8 | 36 56 7 | O 88%; turns SeO₃ groups |
| 249.9 | 40.0 | A | 1.36 | 0.0 | 43 56 1 | O 91%; turns SeO₃ groups |
| 253.3 | 39.5 | A | 13.8 | 0.2 | 8 90 1 | O 90%; turns SeO₃ groups |
| 261.0 | 38.3 | A | 0.214 | 0.0 | 46 52 2 | O 93%; turns SeO₃ groups |
| 263.1 | 38.0 | A | 0.197 | 0.0 | 53 47 0 | O 88%; turns SeO₃ groups |
| 264.2 | 37.9 | A | 47.8 | 0.6 | 0 68 31 | O 88%; turns SeO₃ groups |
| 269.1 | 37.2 | A | 1.34 | 0.0 | 37 53 10 | O 91%; turns SeO₃ groups |
| 277.3 | 36.1 | A | 105 | 1.4 | 3 68 29 | O 91%; turns SeO₃ groups |
| 280.8 | 35.6 | A | 3.97 | 0.1 | 4 0 96 | O 90%; turns SeO₃ groups |
| 282.3 | 35.4 | A | 2.69 | 0.0 | 7 22 71 | O 89%; turns SeO₃ groups |
| 339.9 | 29.4 | A | 12.4 | 0.2 | 53 15 33 | O 91%; bends SeO₃ groups |
| 340.8 | 29.3 | A | 36.2 | 0.5 | 47 20 33 | O 90%; bends SeO₃ groups |
| 348.5 | 28.7 | A | 0.630 | 0.0 | 18 19 62 | O 89%; bends SeO₃ groups |
| 352.2 | 28.4 | A | 1.43 | 0.0 | 34 6 60 | O 92%; bends SeO₃ groups |
| 353.1 | 28.3 | A | 34.6 | 0.5 | 30 5 64 | O 90%; bends SeO₃ groups |
| 355.3 | 28.1 | A | 27.6 | 0.4 | 7 15 77 | O 92%; bends SeO₃ groups |
| 358.2 | 27.9 | A | 0.138 | 0.0 | 23 41 36 | O 92%; bends SeO₃ groups |
| 361.2 | 27.7 | A | 67.7 | 0.9 | 25 64 10 | O 92%; bends SeO₃ groups |
| 361.7 | 27.6 | A | 5.78 | 0.1 | 2 77 21 | O 92%; bends SeO₃ groups |
| 362.2 | 27.6 | A | 37.9 | 0.5 | 4 84 11 | O 91%; bends SeO₃ groups |
| 367.5 | 27.2 | A | 48.6 | 0.6 | 3 28 69 | O 92%; bends SeO₃ groups |
| 367.8 | 27.2 | A | 24.3 | 0.3 | 5 30 65 | O 93%; bends SeO₃ groups |
| 395.2 | 25.3 | A | 0.0174 | 0.0 | 90 0 10 | O 90%; bends SeO₃ groups |
| 400.5 | 25.0 | A | 30.2 | 0.4 | 47 50 3 | O 89%; bends SeO₃ groups |
| 403.4 | 24.8 | A | 1.47 | 0.0 | 3 1 96 | O 90%; bends SeO₃ groups |
| 406.2 | 24.6 | A | 0.802 | 0.0 | 1 25 75 | O 89%; bends SeO₃ groups |
| 410.0 | 24.4 | A | 2.60 | 0.0 | 0 4 96 | O 91%; bends SeO₃ groups |
| 411.2 | 24.3 | A | 78.6 | 1.0 | 0 2 97 | O 91%; bends SeO₃ groups |
| 414.3 | 24.1 | A | 8.53 | 0.1 | 14 85 0 | O 92%; bends SeO₃ groups |
| 416.2 | 24.0 | A | 18.2 | 0.2 | 19 44 37 | O 90%; bends SeO₃ groups |
| 420.4 | 23.8 | A | 1.37 | 0.0 | 27 12 61 | O 90%; bends SeO₃ groups |
| 423.7 | 23.6 | A | 71.2 | 0.9 | 42 23 35 | O 86%; bends SeO₃ groups |
| 424.9 | 23.5 | A | 61.9 | 0.8 | 22 4 73 | O 91%; bends SeO₃ groups |
| 425.9 | 23.5 | A | 10.4 | 0.1 | 39 34 26 | O 90%; bends SeO₃ groups |
| 429.9 | 23.3 | A | 303 | 4.0 | 22 68 10 | O 86%; bends SeO₃ groups |
| 434.1 | 23.0 | A | 0.462 | 0.0 | 34 58 8 | O 84%, Se 15%; bends SeO₃ groups |
| 439.4 | 22.8 | A | 92.7 | 1.2 | 99 1 0 | O 87%; bends SeO₃ groups |
| 440.7 | 22.7 | A | 1.01 | 0.0 | 63 37 0 | O 84%, Se 16%; bends SeO₃ groups |
| 443.9 | 22.5 | A | 75.8 | 1.0 | 97 3 0 | O 82%, Se 18%; bends SeO₃ groups |
| 449.0 | 22.3 | A | 57.9 | 0.8 | 28 38 34 | O 85%; bends SeO₃ groups |
| 458.6 | 21.8 | A | 0.361 | 0.0 | 45 42 13 | O 84%, Se 16%; bends SeO₃ groups |
| 460.2 | 21.7 | A | 0.0624 | 0.0 | 7 2 92 | O 84%, Se 16%; bends SeO₃ groups |
| 464.3 | 21.5 | A | 6.41 | 0.1 | 1 2 97 | O 84%; bends SeO₃ groups |
| 468.7 | 21.3 | A | 0.123 | 0.0 | 3 26 71 | O 83%, Se 16%; bends SeO₃ groups |
| 469.4 | 21.3 | A | 11.8 | 0.2 | 42 48 10 | O 85%; bends SeO₃ groups |
| 472.3 | 21.2 | A | 0.250 | 0.0 | 85 0 15 | O 83%, Se 16%; bends SeO₃ groups |
| 658.0 | 15.2 | A | 342 | 4.5 | 65 6 29 | O 81%, Se 19%; stretches Se–O out of phase |
| 673.4 | 14.9 | A | 646 | 8.6 | 37 53 9 | O 81%, Se 19%; stretches Se–O out of phase |
| 677.5 | 14.8 | A | 161 | 2.1 | 47 21 32 | O 81%, Se 19%; stretches Se–O out of phase |
| 680.4 | 14.7 | A | 278 | 3.7 | 52 39 9 | O 81%, Se 19%; stretches Se–O out of phase |
| 682.2 | 14.7 | A | 526 | 7.0 | 47 16 36 | O 81%, Se 19%; stretches Se–O out of phase |
| 697.3 | 14.3 | A | 22.2 | 0.3 | 8 91 2 | O 82%, Se 18%; stretches Se–O out of phase |
| 700.5 | 14.3 | A | 220 | 2.9 | 19 80 1 | O 81%, Se 19%; stretches Se–O out of phase |
| 710.1 | 14.1 | A | 19.3 | 0.3 | 33 67 0 | O 82%, Se 18%; stretches Se–O out of phase |
| 713.9 | 14.0 | A | 132 | 1.7 | 24 71 5 | O 81%, Se 19%; stretches Se–O out of phase |
| 717.7 | 13.9 | A | 2.24 | 0.0 | 8 77 15 | O 82%, Se 18%; stretches Se–O out of phase |
| 722.2 | 13.8 | A | 762 | 10.1 | 8 2 89 | O 82%, Se 18%; stretches Se–O out of phase |
| 723.2 | 13.8 | A | 592 | 7.8 | 6 19 75 | O 81%, Se 19%; stretches Se–O out of phase |
| 725.3 | 13.8 | A | 21.2 | 0.3 | 11 0 89 | O 82%, Se 18%; stretches Se–O out of phase |
| 733.5 | 13.6 | A | 393 | 5.2 | 7 74 19 | O 82%, Se 18%; stretches Se–O out of phase |
| 738.8 | 13.5 | A | 315 | 4.2 | 7 26 66 | O 81%, Se 19%; stretches Se–O out of phase |
| 739.4 | 13.5 | A | 1.43 | 0.0 | 4 88 9 | O 82%, Se 18%; stretches Se–O out of phase |
| 741.3 | 13.5 | A | 33.7 | 0.4 | 6 14 80 | O 82%, Se 17%; stretches Se–O out of phase |
| 745.2 | 13.4 | A | 19.2 | 0.3 | 90 5 5 | O 82%, Se 18%; stretches Se–O out of phase |
| 760.0 | 13.2 | A | 0.163 | 0.0 | 67 1 32 | O 83%, Se 17%; stretches Se–O out of phase |
| 766.1 | 13.1 | A | 2.46 | 0.0 | 0 48 52 | O 83%, Se 17%; stretches Se–O out of phase |
| 767.1 | 13.0 | A | 1.24 | 0.0 | 12 48 40 | O 83%, Se 17%; stretches Se–O out of phase |
| 773.4 | 12.9 | A | 0.796 | 0.0 | 28 18 55 | O 84%, Se 16%; stretches Se–O |
| 786.3 | 12.7 | A | 21.1 | 0.3 | 2 0 98 | O 85%, Se 15%; stretches Se–O |
| 801.0 | 12.5 | A | 2.79 | 0.0 | 5 1 95 | O 88%; stretches Se–O |
| 801.3 | 12.5 | A | 38.6 | 0.5 | 1 19 81 | O 89%; stretches Se–O symmetrically |
| 802.6 | 12.5 | A | 3.00 | 0.0 | 1 9 89 | O 86%; stretches Se–O |
| 806.2 | 12.4 | A | 0.435 | 0.0 | 2 93 5 | O 88%; stretches Se–O |
| 813.5 | 12.3 | A | 67.9 | 0.9 | 96 0 4 | O 90%; stretches Se–O symmetrically |
| 817.1 | 12.2 | A | 115 | 1.5 | 32 67 1 | O 88%; stretches Se–O |
| 821.5 | 12.2 | A | 1.70 | 0.0 | 37 3 60 | O 89%; stretches Se–O |
| 823.3 | 12.1 | A | 243 | 3.2 | 46 28 26 | O 89%; stretches Se–O |
| 827.2 | 12.1 | A | 4.18 | 0.1 | 42 32 26 | O 89%; stretches Se–O |
| 830.1 | 12.0 | A | 1.69 | 0.0 | 48 51 1 | O 88%; stretches Se–O |
| 832.7 | 12.0 | A | 31.1 | 0.4 | 34 66 0 | O 87%; stretches Se–O |
| 836.0 | 12.0 | A | 2.20 | 0.0 | 48 38 14 | O 88%; stretches Se–O |
| 842.8 | 11.9 | A | 33.2 | 0.4 | 49 45 6 | O 88%; stretches Se–O |

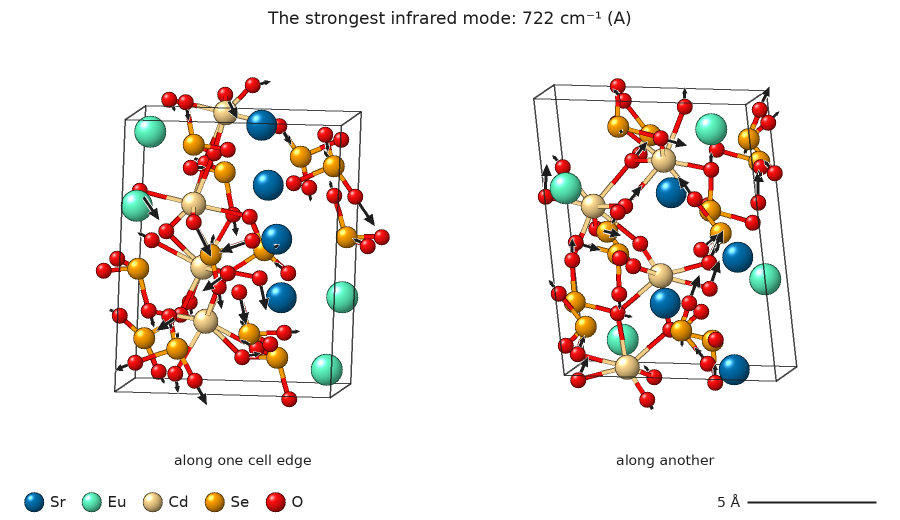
The strongest infrared mode of ordering F1-1 (P1), at 722 cm⁻¹ (A). Its kinetic energy and motion: O 82%, Se 18%; stretches Se–O out of phase. The arrows give the atoms' displacements, much enlarged and seen along two edges of the cell. Those under 15% of the largest are left out.

#### The spectrum

A line's oscillator tensor is S(αβ) = 4π(e²/4πε₀) p(α) p(β)/V, with e²/4πε₀ = 14.400 eV Å and V = 895.29 Å³, times 521.47² to put it in cm⁻². With ε∞, from the permittivity's run, in the last row:

| cm⁻¹ | S xx | yy | zz | yz | xz | xy |
| --- | --- | --- | --- | --- | --- | --- |
| 53.8 | 60 | 1 | 0 | 0 | 4 | -6 |
| 59.9 | 49 | 112 | 1 | 8 | 5 | 74 |
| 61.2 | 2 | 134 | 61 | -90 | 10 | -15 |
| 61.5 | 0 | 56 | 13 | -27 | 2 | -5 |
| 64.4 | 5 | 251 | 481 | -347 | -51 | 37 |
| 65.2 | 4 | 1 | 72 | -8 | -18 | 2 |
| 68.9 | 0 | 50 | 5 | -16 | -1 | 3 |
| 70.2 | 1024 | 8 | 484 | -62 | 704 | -91 |
| 71.8 | 81 | 73 | 53 | -62 | -66 | 77 |
| 73.2 | 1 | 10 | 80 | 29 | 8 | 3 |
| 77.2 | 42 | 5 | 24 | 11 | -31 | -14 |
| 78.8 | 18 | 1 | 8 | 3 | -12 | -5 |
| 80.6 | 123 | 98 | 22 | 46 | -52 | -110 |
| 81.3 | 34 | 19 | 2 | -6 | -9 | 26 |
| 83.5 | 32 | 3 | 46 | -12 | -39 | 10 |
| 84.6 | 5 | 1 | 363 | 18 | 42 | 2 |
| 85.8 | 6 | 53 | 27 | 38 | -13 | -19 |
| 88.4 | 3 | 69 | 78 | 73 | 16 | 15 |
| 90.6 | 65 | 16 | 119 | -43 | 88 | -32 |
| 91.1 | 24 | 4 | 412 | 42 | 100 | 10 |
| 92.2 | 40 | 237 | 595 | 376 | -155 | -98 |
| 93.4 | 4 | 47 | 107 | 71 | -22 | -14 |
| 96.6 | 18 | 354 | 30 | 103 | -23 | -79 |
| 98.4 | 29 | 17 | 44 | 28 | -36 | -22 |
| 100.3 | 373 | 13 | 111 | 38 | -203 | -70 |
| 102.3 | 209 | 17 | 14 | 15 | -53 | -60 |
| 103.1 | 40 | 69 | 23 | -40 | -30 | 52 |
| 104.2 | 885 | 381 | 12 | -67 | -102 | 581 |
| 106.6 | 4247 | 363 | 4848 | 1327 | -4537 | -1242 |
| 107.5 | 522 | 127 | 1182 | 388 | 785 | 258 |
| 107.8 | 1700 | 612 | 2317 | 1190 | -1985 | -1020 |
| 109.3 | 4103 | 733 | 4979 | 1910 | -4520 | -1734 |
| 110.4 | 800 | 623 | 203 | 355 | 403 | 706 |
| 110.7 | 1020 | 1309 | 6934 | 3013 | -2660 | -1156 |
| 112.4 | 8546 | 76 | 2 | 13 | 137 | 804 |
| 113.3 | 0 | 599 | 2697 | 1271 | 14 | 7 |
| 116.8 | 649 | 1115 | 5065 | 2376 | -1813 | -851 |
| 118.2 | 1405 | 319 | 212 | 260 | -545 | -669 |
| 120.0 | 39 | 26 | 427 | -106 | 129 | -32 |
| 121.6 | 22 | 48 | 114 | -74 | 50 | -32 |
| 123.0 | 1141 | 202 | 894 | -424 | -1010 | 480 |
| 126.5 | 166 | 53 | 37 | -44 | -78 | 94 |
| 129.4 | 555 | 178 | 862 | -392 | -692 | 314 |
| 130.8 | 76 | 1215 | 632 | -877 | 219 | -304 |
| 131.8 | 3182 | 509 | 0 | 5 | 13 | 1272 |
| 134.4 | 1026 | 1996 | 14 | -165 | -118 | 1431 |
| 135.7 | 40 | 57 | 611 | -187 | -157 | 48 |
| 137.1 | 1504 | 14 | 1430 | -144 | 1467 | -147 |
| 138.5 | 48 | 74 | 766 | 238 | -192 | -60 |
| 141.2 | 346 | 1435 | 2053 | -1717 | -843 | 705 |
| 143.4 | 103 | 290 | 5621 | -1276 | 762 | -173 |
| 145.6 | 544 | 56 | 1670 | 305 | 953 | 174 |
| 148.9 | 5 | 171 | 1294 | -471 | -83 | 30 |
| 149.7 | 2394 | 4517 | 1124 | 2253 | 1640 | 3289 |
| 151.1 | 1323 | 614 | 3262 | 1415 | 2078 | 901 |
| 153.0 | 120 | 355 | 12 | 65 | 38 | 206 |
| 155.9 | 31 | 1503 | 3549 | -2309 | -332 | 216 |
| 158.7 | 4166 | 5284 | 11 | -246 | -218 | 4692 |
| 160.2 | 659 | 327 | 382 | -353 | -502 | 464 |
| 161.5 | 2 | 206 | 94 | -139 | -13 | 19 |
| 162.7 | 0 | 1520 | 770 | -1082 | 2 | -3 |
| 164.6 | 2745 | 200 | 0 | -10 | -36 | 741 |
| 165.3 | 138 | 4394 | 3 | 123 | 22 | 778 |
| 167.4 | 1590 | 572 | 887 | -712 | 1188 | -954 |
| 168.3 | 90 | 425 | 162 | -263 | 121 | -196 |
| 171.3 | 45 | 171 | 953 | -404 | -206 | 87 |
| 173.7 | 3619 | 5955 | 5172 | -5549 | 4326 | -4642 |
| 175.5 | 76 | 1788 | 2266 | -2013 | -414 | 368 |
| 177.5 | 1272 | 24 | 330 | -88 | 648 | -173 |
| 180.0 | 736 | 0 | 1 | 0 | -26 | -4 |
| 182.5 | 1076 | 2672 | 530 | -1190 | 756 | -1696 |
| 184.3 | 258 | 6230 | 1493 | -3050 | 621 | -1269 |
| 186.5 | 0 | 758 | 392 | -545 | -4 | 5 |
| 187.2 | 55 | 1014 | 74 | -274 | -64 | 236 |
| 188.2 | 0 | 3746 | 1362 | -2259 | 10 | -17 |
| 190.4 | 9 | 1 | 30 | -7 | -16 | 4 |
| 193.0 | 404 | 1129 | 553 | 790 | -473 | -675 |
| 193.9 | 124 | 25 | 338 | -91 | 204 | -55 |
| 198.0 | 35 | 72 | 3052 | -470 | 328 | -51 |
| 198.3 | 670 | 6785 | 982 | -2582 | 811 | -2132 |
| 200.6 | 743 | 897 | 966 | 931 | -847 | -816 |
| 202.5 | 190 | 2349 | 55 | -359 | 102 | -667 |
| 206.1 | 749 | 2259 | 590 | -1154 | 665 | -1301 |
| 207.3 | 304 | 295 | 41 | 110 | -111 | -300 |
| 210.6 | 740 | 1899 | 271 | 718 | 448 | 1185 |
| 211.7 | 2 | 2201 | 28 | 247 | 7 | 63 |
| 212.7 | 68 | 291 | 400 | 341 | -165 | -140 |
| 216.0 | 17918 | 2129 | 4437 | 3074 | 8917 | 6177 |
| 220.0 | 300 | 324 | 65 | -145 | -140 | 311 |
| 223.5 | 343 | 318 | 158 | -224 | 233 | -330 |
| 226.8 | 1769 | 74 | 61 | 67 | 327 | 361 |
| 228.3 | 465 | 828 | 183 | 389 | 292 | 620 |
| 230.8 | 101 | 65 | 442 | 170 | 211 | 81 |
| 233.9 | 5599 | 326 | 7097 | 1520 | 6304 | 1350 |
| 241.2 | 34 | 175 | 14 | 49 | -22 | -77 |
| 246.3 | 4717 | 7303 | 910 | 2579 | 2072 | 5870 |
| 249.9 | 133 | 173 | 2 | -17 | -15 | 152 |
| 253.3 | 258 | 2808 | 46 | -361 | -109 | 851 |
| 261.0 | 22 | 25 | 1 | 5 | 5 | 24 |
| 263.1 | 24 | 21 | 0 | -1 | -1 | 22 |
| 264.2 | 36 | 7356 | 3392 | -4996 | -352 | 518 |
| 269.1 | 111 | 162 | 30 | -70 | -58 | 134 |
| 277.3 | 637 | 16194 | 6944 | -10605 | 2104 | -3213 |
| 280.8 | 40 | 0 | 856 | -9 | 185 | -2 |
| 282.3 | 43 | 136 | 428 | 241 | 135 | 76 |
| 339.9 | 1477 | 410 | 919 | 614 | 1165 | 778 |
| 340.8 | 3855 | 1622 | 2687 | 2087 | 3218 | 2500 |
| 348.5 | 26 | 28 | 88 | -49 | 48 | -27 |
| 352.2 | 110 | 19 | 193 | -60 | 146 | -45 |
| 353.1 | 2368 | 405 | 5019 | -1426 | 3447 | -980 |
| 355.3 | 460 | 958 | 4796 | -2143 | 1485 | -664 |
| 358.2 | 7 | 13 | 11 | -12 | -9 | 9 |
| 361.2 | 3851 | 9808 | 1598 | -3959 | -2480 | 6146 |
| 361.7 | 28 | 1003 | 273 | -523 | -87 | 167 |
| 362.2 | 381 | 7218 | 953 | -2623 | -603 | 1659 |
| 367.5 | 308 | 3071 | 7571 | -4822 | -1528 | 973 |
| 367.8 | 273 | 1622 | 3577 | -2409 | -988 | 666 |
| 395.2 | 4 | 0 | 0 | 0 | -1 | 0 |
| 400.5 | 3225 | 3413 | 172 | 765 | -744 | -3317 |
| 403.4 | 11 | 2 | 318 | -25 | 59 | -5 |
| 406.2 | 1 | 45 | 135 | -78 | -13 | 7 |
| 410.0 | 2 | 22 | 561 | 111 | -35 | -7 |
| 411.2 | 20 | 442 | 17270 | -2763 | -593 | 95 |
| 414.3 | 279 | 1644 | 1 | 47 | 19 | 677 |
| 416.2 | 777 | 1816 | 1503 | 1652 | -1081 | -1188 |
| 420.4 | 83 | 37 | 190 | -83 | 126 | -55 |
| 423.7 | 6760 | 3668 | 5618 | 4540 | -6163 | -4979 |
| 424.9 | 3110 | 609 | 10251 | -2498 | -5647 | 1376 |
| 425.9 | 918 | 805 | 612 | 702 | -750 | -860 |
| 429.9 | 14957 | 46832 | 6648 | 17645 | -9972 | -26466 |
| 434.1 | 35 | 61 | 8 | 22 | -17 | -46 |
| 439.4 | 20739 | 175 | 1 | 11 | -121 | -1906 |
| 440.7 | 144 | 84 | 1 | 8 | -10 | -110 |
| 443.9 | 16558 | 518 | 8 | -64 | 359 | -2930 |
| 449.0 | 3607 | 4995 | 4466 | 4723 | 4013 | 4245 |
| 458.6 | 37 | 34 | 11 | 19 | 20 | 35 |
| 460.2 | 1 | 0 | 13 | 2 | -3 | 0 |
| 464.3 | 20 | 31 | 1395 | 207 | 167 | 25 |
| 468.7 | 1 | 7 | 20 | -12 | 4 | -2 |
| 469.4 | 1119 | 1283 | 256 | 573 | 535 | 1198 |
| 472.3 | 48 | 0 | 8 | 1 | -20 | -2 |
| 658.0 | 50123 | 4657 | 22290 | -10188 | 33425 | -15278 |
| 673.4 | 54135 | 77794 | 13775 | 32735 | 27307 | 64895 |
| 677.5 | 17212 | 7464 | 11581 | -9297 | 14119 | -11334 |
| 680.4 | 32486 | 24352 | 5754 | 11838 | 13672 | 28126 |
| 682.2 | 56085 | 19264 | 43284 | -28876 | 49270 | -32870 |
| 697.3 | 382 | 4559 | 76 | 588 | 170 | 1319 |
| 700.5 | 9320 | 39923 | 375 | 3870 | 1870 | 19290 |
| 710.1 | 1432 | 2918 | 0 | -36 | -25 | 2044 |
| 713.9 | 7144 | 21082 | 1437 | 5504 | 3204 | 12273 |
| 717.7 | 41 | 387 | 77 | -172 | 56 | -126 |
| 722.2 | 14210 | 4125 | 153564 | -25168 | -46714 | 7656 |
| 723.2 | 8123 | 24798 | 100597 | -49946 | -28586 | 14193 |
| 725.3 | 507 | 10 | 4266 | 207 | -1470 | -71 |
| 733.5 | 6171 | 65922 | 16576 | -33056 | -10113 | 20169 |
| 738.8 | 5195 | 18781 | 46987 | -29707 | -15624 | 9878 |
| 739.4 | 11 | 282 | 28 | 88 | -18 | -57 |
| 741.3 | 486 | 1066 | 6039 | -2538 | -1713 | 720 |
| 745.2 | 3905 | 230 | 197 | -213 | -877 | 948 |
| 760.0 | 25 | 1 | 12 | 3 | -17 | -4 |
| 766.1 | 1 | 267 | 287 | 277 | 17 | 16 |
| 767.1 | 34 | 136 | 111 | 123 | 61 | 68 |
| 773.4 | 49 | 32 | 98 | -56 | -70 | 40 |
| 786.3 | 109 | 0 | 4657 | 13 | -712 | -2 |
| 801.0 | 30 | 4 | 595 | 51 | -133 | -11 |
| 801.3 | 63 | 1627 | 7014 | 3378 | 663 | 319 |
| 802.6 | 10 | 62 | 605 | 194 | 77 | 25 |
| 806.2 | 2 | 91 | 5 | 22 | -3 | -12 |
| 813.5 | 14637 | 47 | 621 | 170 | 3015 | 826 |
| 817.1 | 8209 | 17437 | 302 | -2296 | 1575 | -11964 |
| 821.5 | 142 | 12 | 228 | 53 | 180 | 42 |
| 823.3 | 25372 | 15396 | 13987 | 14675 | 18839 | 19765 |
| 827.2 | 392 | 304 | 246 | 273 | 310 | 345 |
| 830.1 | 181 | 194 | 5 | 30 | -29 | -188 |
| 832.7 | 2398 | 4618 | 5 | 145 | -104 | -3328 |
| 836.0 | 239 | 187 | 71 | -115 | 131 | -211 |
| 842.8 | 3654 | 3373 | 459 | 1244 | 1295 | 3510 |
| ε∞ | 3.300 | 3.400 | 3.465 | -0.156 | 0.082 | 0.134 |

Each line is a damped oscillator, which adds S/(ω₀² − ω² − iγω) to ε∞. A harmonic calculation gives no γ, so for drawing and tabulating the curves it is set to 3 cm⁻¹ plus 2% of ω₀, which is a setting and not a result. The peaks' heights rest on that, and their areas don't. With the complex index N = √ε, the reflectivity at normal incidence is |(N − 1)/(N + 1)|² and the absorption coefficient is 4πω Im N, with ω in cm⁻¹. Where a line is strong enough for its longitudinal frequency to lie well above it compared with the damping, the real part of the permittivity along its polarisation is negative over much of the range between the two, so light of that polarisation is strongly reflected there (a reststrahlen band), with a peak reflectivity that depends on the assumed damping. The permittivity has off-diagonal entries, which mix the polarisations, so these curves from its diagonal are approximate.

| cm⁻¹ | ε xx (real, imaginary) | ε yy (real, imaginary) | ε zz (real, imaginary) | Reflectivity along x, y, z (%) | Mean absorption (cm⁻¹) |
| --- | --- | --- | --- | --- | --- |
| 10 | 8.82, 0.02 | 8.34, 0.01 | 10.00, 0.02 | 24.6 23.6 27.0 | 0.338 |
| 20 | 8.92, 0.04 | 8.40, 0.02 | 10.12, 0.04 | 24.8 23.7 27.2 | 1.43 |
| 30 | 9.10, 0.06 | 8.51, 0.04 | 10.34, 0.07 | 25.2 24.0 27.6 | 3.54 |
| 40 | 9.39, 0.10 | 8.70, 0.07 | 10.69, 0.12 | 25.8 24.4 28.3 | 7.50 |
| 50 | 9.92, 0.22 | 9.05, 0.13 | 11.29, 0.21 | 26.9 25.1 29.3 | 18.3 |
| 60 | 10.51, 0.55 | 9.63, 1.28 | 12.63, 0.88 | 28.0 26.5 31.5 | 104 |
| 70 | 10.82, 3.75 | 8.79, 0.63 | 11.81, 2.37 | 30.2 24.6 30.8 | 296 |
| 80 | 10.85, 1.09 | 9.53, 0.60 | 13.26, 1.07 | 28.7 26.1 32.5 | 137 |
| 90 | 13.20, 1.23 | 10.40, 0.95 | 15.66, 3.19 | 32.4 27.9 36.2 | 271 |
| 100 | 18.85, 4.54 | 11.19, 1.43 | 20.43, 4.32 | 40.0 29.4 41.3 | 506 |
| 110 | 9.20, 23.92 | 9.97, 6.58 | 8.11, 29.78 | 52.3 32.3 56.6 | 3333 |
| 120 | -0.56, 6.06 | 7.77, 2.44 | -2.51, 8.16 | 36.1 23.7 46.6 | 2316 |
| 130 | 5.25, 5.99 | 11.07, 3.91 | 4.93, 4.53 | 27.1 30.7 23.0 | 1462 |
| 140 | 2.78, 3.38 | 10.14, 3.69 | 8.29, 8.79 | 17.4 29.1 34.4 | 1665 |
| 150 | 5.04, 5.59 | 10.45, 7.98 | 1.95, 9.24 | 26.0 34.6 37.3 | 2647 |
| 160 | 3.67, 6.41 | 7.69, 9.19 | 0.98, 4.05 | 28.1 34.9 23.4 | 2742 |
| 170 | 2.93, 4.16 | 6.80, 6.53 | 4.87, 4.95 | 20.7 29.3 24.1 | 2281 |
| 180 | 1.85, 3.37 | 6.83, 6.69 | 1.06, 3.53 | 17.9 29.7 20.7 | 2498 |
| 190 | 3.59, 1.39 | 1.35, 6.92 | 2.16, 2.98 | 11.4 32.5 15.6 | 2324 |
| 200 | 5.36, 2.26 | 1.66, 7.62 | 1.48, 3.86 | 18.1 33.8 21.0 | 2832 |
| 210 | 8.01, 4.46 | 1.37, 5.08 | 3.25, 2.06 | 26.9 26.5 12.5 | 2379 |
| 220 | -1.46, 6.33 | 1.02, 2.19 | 2.04, 2.13 | 40.5 13.1 11.1 | 3229 |
| 230 | 1.54, 3.53 | 2.98, 1.48 | 4.37, 2.82 | 19.3 9.8 17.3 | 2059 |
| 240 | 0.89, 2.10 | 5.22, 1.87 | 1.55, 1.61 | 13.1 17.0 8.1 | 1829 |
| 250 | 0.24, 1.88 | 3.27, 3.58 | 2.85, 0.85 | 16.6 18.4 7.6 | 2143 |
| 260 | 1.54, 0.53 | 4.71, 2.96 | 4.30, 1.23 | 2.2 18.3 13.3 | 1260 |
| 270 | 2.37, 0.38 | 3.89, 3.27 | 3.99, 1.52 | 4.8 17.9 12.9 | 1438 |
| 280 | 2.66, 0.41 | -0.79, 5.35 | 2.10, 2.82 | 6.0 35.7 14.8 | 3199 |
| 290 | 3.10, 0.19 | 0.96, 0.97 | 2.68, 0.58 | 7.6 4.6 6.4 | 829 |
| 300 | 3.49, 0.16 | 2.34, 0.45 | 3.53, 0.30 | 9.2 4.8 9.4 | 338 |
| 310 | 3.86, 0.17 | 3.17, 0.33 | 4.11, 0.25 | 10.6 8.0 11.6 | 255 |
| 320 | 4.26, 0.22 | 3.85, 0.31 | 4.67, 0.29 | 12.1 10.6 13.5 | 271 |
| 330 | 4.82, 0.46 | 4.56, 0.43 | 5.38, 0.50 | 14.1 13.2 15.9 | 432 |
| 340 | 4.78, 1.85 | 5.15, 1.09 | 5.84, 1.64 | 15.8 15.7 18.3 | 1411 |
| 350 | 4.46, 1.24 | 6.02, 1.40 | 6.31, 2.45 | 13.8 18.5 20.6 | 1543 |
| 360 | 4.07, 1.68 | 5.86, 5.19 | 4.56, 3.06 | 13.5 25.6 18.3 | 3140 |
| 370 | 3.73, 0.71 | 1.76, 2.60 | 2.47, 3.08 | 10.6 13.9 16.0 | 2903 |
| 380 | 4.45, 0.40 | 3.19, 0.84 | 3.41, 0.87 | 12.8 8.8 9.7 | 894 |
| 390 | 5.15, 0.51 | 4.40, 0.73 | 4.62, 0.70 | 15.2 12.9 13.6 | 731 |
| 400 | 5.59, 1.22 | 5.17, 1.47 | 5.94, 1.33 | 17.1 16.2 18.2 | 1423 |
| 410 | 6.24, 1.19 | 6.08, 1.74 | 5.91, 4.63 | 18.9 19.0 24.3 | 2540 |
| 420 | 7.61, 3.06 | 7.41, 3.80 | 4.05, 3.97 | 24.1 24.9 20.4 | 3732 |
| 430 | 5.42, 5.92 | 2.49, 10.25 | 1.10, 3.65 | 27.0 38.7 21.1 | 7769 |
| 440 | 2.92, 7.50 | -0.68, 2.98 | 1.83, 1.25 | 31.8 30.1 6.2 | 6281 |
| 450 | -0.90, 3.53 | 0.50, 1.85 | 2.27, 1.28 | 32.9 14.0 7.2 | 5198 |
| 460 | 0.63, 1.12 | 1.31, 0.75 | 2.64, 0.63 | 7.7 2.8 6.3 | 2087 |
| 470 | 1.58, 0.70 | 1.92, 0.59 | 2.87, 0.43 | 3.0 3.5 6.9 | 1200 |
| 480 | 2.14, 0.36 | 2.34, 0.30 | 3.23, 0.23 | 3.8 4.6 8.2 | 577 |
| 490 | 2.59, 0.24 | 2.73, 0.21 | 3.53, 0.17 | 5.6 6.1 9.4 | 375 |
| 500 | 2.93, 0.19 | 3.03, 0.17 | 3.77, 0.14 | 6.9 7.3 10.3 | 292 |
| 510 | 3.20, 0.16 | 3.28, 0.15 | 3.98, 0.13 | 8.0 8.3 11.1 | 251 |
| 520 | 3.44, 0.14 | 3.49, 0.14 | 4.17, 0.12 | 9.0 9.2 11.7 | 230 |
| 530 | 3.65, 0.14 | 3.69, 0.13 | 4.35, 0.12 | 9.8 10.0 12.4 | 222 |
| 540 | 3.85, 0.14 | 3.89, 0.13 | 4.53, 0.13 | 10.6 10.7 13.0 | 223 |
| 550 | 4.05, 0.14 | 4.08, 0.14 | 4.71, 0.14 | 11.3 11.4 13.6 | 232 |
| 560 | 4.25, 0.16 | 4.27, 0.14 | 4.90, 0.15 | 12.1 12.1 14.3 | 249 |
| 570 | 4.47, 0.17 | 4.47, 0.16 | 5.10, 0.16 | 12.8 12.8 14.9 | 274 |
| 580 | 4.72, 0.20 | 4.69, 0.18 | 5.32, 0.19 | 13.7 13.6 15.6 | 310 |
| 590 | 5.00, 0.24 | 4.94, 0.21 | 5.57, 0.22 | 14.6 14.4 16.4 | 361 |
| 600 | 5.33, 0.30 | 5.22, 0.25 | 5.86, 0.26 | 15.7 15.3 17.3 | 434 |
| 610 | 5.75, 0.39 | 5.56, 0.31 | 6.20, 0.32 | 17.0 16.4 18.3 | 541 |
| 620 | 6.30, 0.55 | 5.98, 0.40 | 6.63, 0.41 | 18.6 17.7 19.5 | 707 |
| 630 | 7.08, 0.85 | 6.54, 0.56 | 7.19, 0.58 | 20.8 19.3 21.0 | 993 |
| 640 | 8.26, 1.53 | 7.32, 0.87 | 7.98, 0.93 | 23.9 21.4 23.0 | 1576 |
| 650 | 9.88, 3.67 | 8.48, 1.58 | 9.01, 1.93 | 28.7 24.4 25.7 | 3171 |
| 660 | 8.06, 7.21 | 9.87, 3.36 | 8.60, 3.53 | 31.6 28.4 26.5 | 6335 |
| 670 | 7.92, 9.40 | 10.16, 8.49 | 9.34, 4.38 | 35.3 35.1 28.7 | 9592 |
| 680 | 1.15, 12.69 | 3.23, 9.60 | 7.57, 7.00 | 44.5 36.6 30.8 | 15480 |
| 690 | -3.13, 6.14 | 2.42, 5.63 | 5.88, 4.51 | 48.4 26.6 24.0 | 12937 |
| 700 | -1.17, 3.44 | 2.88, 6.33 | 8.82, 4.10 | 35.3 28.4 27.6 | 10707 |
| 710 | 0.09, 2.75 | 2.53, 5.48 | 12.59, 7.83 | 22.3 25.9 36.3 | 10513 |
| 720 | 0.35, 3.15 | 2.52, 6.15 | 9.48, 20.32 | 22.3 28.2 49.1 | 15588 |
| 730 | -0.24, 2.43 | 1.18, 7.61 | -5.47, 15.31 | 24.2 34.8 57.6 | 19145 |
| 740 | -0.13, 1.77 | -2.98, 5.87 | -6.84, 9.12 | 20.9 47.7 60.8 | 19170 |
| 750 | 0.15, 1.03 | -2.42, 2.38 | -5.81, 3.97 | 13.9 51.8 67.4 | 15414 |
| 760 | 0.75, 0.60 | -1.06, 1.21 | -3.55, 2.01 | 2.9 42.8 66.4 | 10932 |
| 770 | 1.27, 0.46 | -0.13, 0.80 | -2.02, 1.31 | 1.3 21.8 58.9 | 7660 |
| 780 | 1.73, 0.44 | 0.57, 0.62 | -0.95, 1.12 | 2.4 4.6 41.6 | 5335 |
| 790 | 2.18, 0.53 | 1.17, 0.61 | -0.38, 1.12 | 4.3 1.9 26.6 | 4417 |
| 800 | 2.70, 0.86 | 1.70, 0.82 | 0.00, 1.19 | 7.1 3.7 17.4 | 4484 |
| 810 | 2.96, 1.90 | 2.09, 1.40 | 0.21, 1.02 | 11.3 7.3 12.6 | 5536 |
| 820 | 1.73, 2.77 | 1.37, 2.23 | 0.42, 1.25 | 14.9 12.3 10.9 | 8020 |
| 830 | 0.52, 1.85 | 0.53, 1.57 | 0.07, 0.92 | 13.9 11.9 15.4 | 7802 |
| 840 | 0.66, 0.99 | 0.59, 0.92 | 0.37, 0.48 | 6.5 6.6 7.1 | 4806 |
| 850 | 0.89, 0.54 | 0.79, 0.51 | 0.67, 0.31 | 1.9 2.1 1.7 | 2612 |
| 860 | 1.19, 0.30 | 1.09, 0.29 | 0.93, 0.22 | 0.7 0.5 0.3 | 1403 |
| 870 | 1.43, 0.20 | 1.32, 0.20 | 1.14, 0.17 | 0.9 0.7 0.3 | 909 |
| 880 | 1.60, 0.15 | 1.50, 0.15 | 1.31, 0.14 | 1.4 1.1 0.5 | 662 |
| 890 | 1.74, 0.11 | 1.65, 0.12 | 1.46, 0.12 | 1.9 1.6 0.9 | 516 |
| 900 | 1.85, 0.09 | 1.77, 0.10 | 1.58, 0.10 | 2.4 2.0 1.3 | 421 |
| 910 | 1.95, 0.08 | 1.87, 0.08 | 1.69, 0.09 | 2.7 2.4 1.7 | 353 |
| 920 | 2.03, 0.07 | 1.96, 0.07 | 1.79, 0.08 | 3.1 2.8 2.1 | 303 |
| 930 | 2.10, 0.06 | 2.03, 0.06 | 1.88, 0.07 | 3.4 3.1 2.5 | 265 |
| 940 | 2.16, 0.05 | 2.10, 0.06 | 1.96, 0.06 | 3.6 3.4 2.8 | 234 |
| 950 | 2.22, 0.05 | 2.17, 0.05 | 2.03, 0.06 | 3.9 3.7 3.1 | 210 |
| 960 | 2.27, 0.04 | 2.22, 0.05 | 2.09, 0.05 | 4.1 3.9 3.3 | 189 |
| 970 | 2.31, 0.04 | 2.27, 0.04 | 2.15, 0.05 | 4.3 4.1 3.6 | 172 |
| 980 | 2.35, 0.03 | 2.32, 0.04 | 2.21, 0.04 | 4.4 4.3 3.8 | 157 |
| 990 | 2.39, 0.03 | 2.36, 0.03 | 2.26, 0.04 | 4.6 4.5 4.0 | 145 |

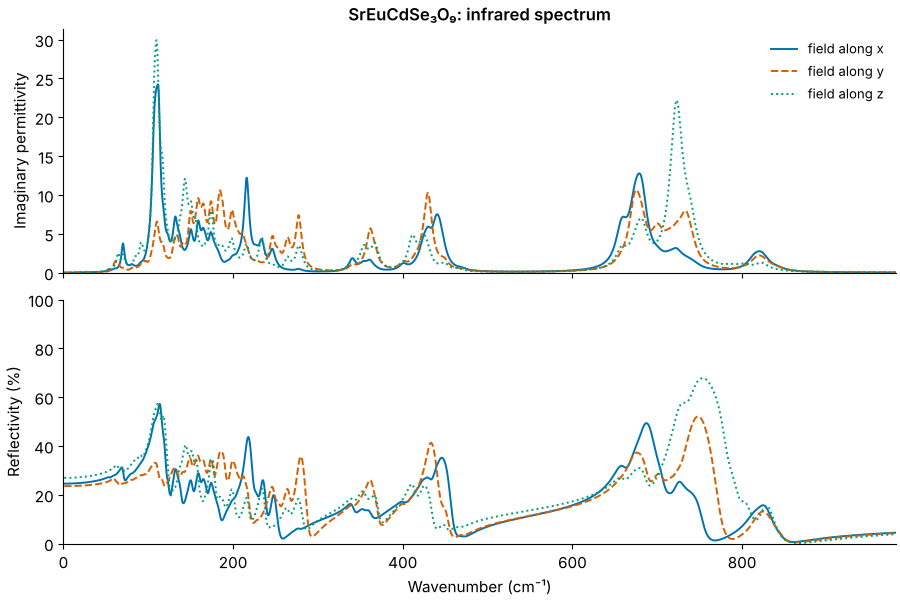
The imaginary permittivity (top) and the reflectivity at normal incidence (bottom) of ordering F1-1 (P1), for light polarised along each Cartesian axis. Each line has an assumed width of 3 cm⁻¹ plus 2% of its frequency.

Without damping, the widest bands of negative permittivity are 682–697 cm⁻¹ along x; 742–773 cm⁻¹ along y; 742–783 cm⁻¹ along z.

#### Error bars

The whole strength is 7556 ± 1 km/mol per formula unit. Worked out again, it changes by 0.3 with the field's response from the other k-mesh.

The error bars are numerical, and rounded up. They leave out the functional's own error, which is usually the larger, and all effects of temperature.

### Ordering F1-107 (P1)

#### The lines

A vibration absorbs infrared light if it moves charge. Its dipole p is the sum over the atoms of the Born charge times the mass-weighted eigenvector over the root of the mass. The modes are from r²SCAN+rVV10 with a Hubbard U of 8.93 eV on Eu and the Born charges from HSE06, both in our DFT code. A line's strength, averaged over directions, is 974.88 |p|² in km/mol of cells, with p in e/√amu. For the strongest, at 682 cm⁻¹ (A), that is 974.88 × 3.01318 = 2937.5 km/mol, or 734.4 for each of the cell's 4 formula units.

The log of the vibrations tells of the spins and the U.

| cm⁻¹ | µm | Symmetry | Strength (km/mol per formula unit) | Share of all (%) | Share along x, y, z (%) | Kinetic energy and motion |
| --- | --- | --- | --- | --- | --- | --- |
| 53.7 | 186.2 | A | 0.862 | 0.0 | 20 1 79 | Eu 32%, O 25%, Cd 18% |
| 54.2 | 184.6 | A | 1.24 | 0.0 | 3 68 29 | Cd 31%, O 28%, Eu 21% |
| 58.7 | 170.4 | A | 5.78 | 0.1 | 4 39 57 | O 28%, Cd 27%, Eu 22% |
| 60.4 | 165.6 | A | 0.210 | 0.0 | 4 91 5 | Eu 44%, O 21%, Se 21% |
| 62.9 | 158.9 | A | 0.331 | 0.0 | 7 6 87 | Cd 41%, Eu 20%, O 18% |
| 65.7 | 152.3 | A | 0.128 | 0.0 | 19 80 1 | Cd 27%, Eu 20%, O 19% |
| 69.1 | 144.7 | A | 1.67 | 0.0 | 68 25 7 | Cd 28%, O 21%, Se 20% |
| 69.3 | 144.3 | A | 4.53 | 0.1 | 23 52 25 | Eu 30%, Cd 22%, O 18% |
| 71.7 | 139.5 | A | 4.20 | 0.1 | 0 0 100 | Eu 28%, O 22%, Cd 20% |
| 72.5 | 138.0 | A | 0.870 | 0.0 | 22 29 48 | O 31%, Eu 30%, Se 23% |
| 76.6 | 130.5 | A | 1.38 | 0.0 | 60 40 0 | Cd 29%, Se 23%, Eu 18% |
| 78.0 | 128.3 | A | 2.81 | 0.0 | 5 0 95 | Eu 30%, Se 27%, O 20% |
| 79.2 | 126.2 | A | 0.0952 | 0.0 | 12 61 27 | Eu 37%, Cd 27%, Se 18% |
| 80.7 | 123.9 | A | 2.15 | 0.0 | 99 0 1 | Eu 25%, Se 24%, Cd 19% |
| 81.8 | 122.3 | A | 0.946 | 0.0 | 27 2 72 | Eu 33%, Se 22%, O 21% |
| 82.3 | 121.6 | A | 1.34 | 0.0 | 88 4 8 | Cd 24%, Eu 23%, Se 22% |
| 84.3 | 118.6 | A | 0.780 | 0.0 | 3 0 97 | Cd 31%, Se 22%, O 20% |
| 85.8 | 116.5 | A | 2.93 | 0.0 | 55 8 37 | Eu 34%, O 20%, Se 18% |
| 89.0 | 112.3 | A | 1.51 | 0.0 | 24 4 72 | Se 28%, O 20%, Cd 19% |
| 92.2 | 108.5 | A | 2.97 | 0.0 | 84 0 16 | Se 27%, O 21%, Sr 20% |
| 92.8 | 107.8 | A | 2.36 | 0.0 | 77 0 22 | Se 31%, O 27%, Cd 25% |
| 93.6 | 106.8 | A | 0.992 | 0.0 | 86 7 7 | Se 31%, O 29%, Cd 18% |
| 94.3 | 106.0 | A | 10.2 | 0.1 | 30 11 59 | Se 32%, O 26%, Cd 24% |
| 96.5 | 103.7 | A | 1.54 | 0.0 | 23 33 44 | Eu 28%, Se 23%, O 21% |
| 97.1 | 102.9 | A | 5.27 | 0.1 | 48 19 33 | Cd 25%, Se 25%, O 22% |
| 98.8 | 101.3 | A | 8.38 | 0.1 | 37 27 36 | Se 31%, O 22%, Eu 21% |
| 101.4 | 98.6 | A | 0.640 | 0.0 | 22 64 13 | Se 27%, Cd 23%, O 21% |
| 102.5 | 97.5 | A | 13.0 | 0.2 | 44 18 38 | Se 27%, Cd 23%, Eu 22% |
| 105.3 | 95.0 | A | 54.6 | 0.7 | 34 8 58 | Eu 30%, O 26%, Se 25% |
| 107.4 | 93.1 | A | 1.93 | 0.0 | 24 13 63 | O 35%, Se 32% |
| 109.9 | 91.0 | A | 0.0837 | 0.0 | 3 3 94 | Se 33%, O 28%, Cd 23% |
| 110.6 | 90.5 | A | 20.6 | 0.3 | 1 20 80 | Se 33%, O 31%, Sr 17% |
| 111.9 | 89.4 | A | 36.6 | 0.5 | 94 6 1 | Se 34%, O 34%, Sr 15% |
| 112.2 | 89.1 | A | 26.5 | 0.4 | 8 12 79 | O 32%, Se 28%, Sr 20% |
| 112.6 | 88.8 | A | 23.3 | 0.3 | 25 28 47 | O 39%, Se 28%, Sr 17% |
| 114.3 | 87.5 | A | 12.9 | 0.2 | 27 16 57 | Se 36%, O 30% |
| 115.2 | 86.8 | A | 11.3 | 0.1 | 51 2 47 | Se 33%, O 25%, Sr 25% |
| 117.7 | 85.0 | A | 22.3 | 0.3 | 37 4 60 | O 37%, Se 29%, Cd 16% |
| 119.1 | 84.0 | A | 4.51 | 0.1 | 61 5 33 | Se 35%, O 28%, Sr 21% |
| 122.7 | 81.5 | A | 1.87 | 0.0 | 62 15 23 | O 40%, Se 31% |
| 124.0 | 80.6 | A | 12.2 | 0.2 | 40 0 60 | Se 39%, O 24%, Sr 21% |
| 125.4 | 79.7 | A | 0.929 | 0.0 | 51 30 19 | Se 33%, O 26%, Eu 22% |
| 126.2 | 79.2 | A | 10.3 | 0.1 | 4 7 89 | O 32%, Se 28%, Eu 17% |
| 127.3 | 78.6 | A | 6.15 | 0.1 | 61 18 21 | Se 39%, O 29% |
| 129.6 | 77.1 | A | 9.52 | 0.1 | 50 50 0 | O 38%, Se 32% |
| 132.9 | 75.2 | A | 10.1 | 0.1 | 1 35 64 | O 32%, Se 25%, Cd 17% |
| 135.7 | 73.7 | A | 11.4 | 0.2 | 80 20 0 | O 32%, Se 31%, Cd 20% |
| 137.1 | 72.9 | A | 2.98 | 0.0 | 1 39 60 | O 31%, Se 27%, Cd 16% |
| 137.9 | 72.5 | A | 14.1 | 0.2 | 67 12 22 | O 32%, Se 26%, Cd 24% |
| 138.4 | 72.3 | A | 1.13 | 0.0 | 33 8 58 | Se 47%, O 29%; shifts SeO₃ groups |
| 142.7 | 70.1 | A | 27.8 | 0.4 | 50 43 7 | Se 44%, O 30%; shifts SeO₃ groups |
| 144.8 | 69.1 | A | 31.9 | 0.4 | 17 63 20 | O 38%, Se 31%, Sr 17% |
| 147.1 | 68.0 | A | 18.2 | 0.2 | 24 18 58 | Se 38%, O 37% |
| 147.7 | 67.7 | A | 12.4 | 0.2 | 7 42 51 | Se 39%, O 31%; shifts SeO₃ groups |
| 150.6 | 66.4 | A | 23.4 | 0.3 | 32 14 53 | Se 39%, O 32% |
| 151.2 | 66.1 | A | 24.0 | 0.3 | 69 14 17 | O 37%, Se 33%, Eu 16% |
| 154.7 | 64.6 | A | 7.17 | 0.1 | 78 21 1 | Se 43%, O 34% |
| 157.0 | 63.7 | A | 1.78 | 0.0 | 14 33 54 | Se 39%, O 33%, Eu 15% |
| 159.1 | 62.9 | A | 38.0 | 0.5 | 39 0 61 | Se 36%, O 34% |
| 160.7 | 62.2 | A | 8.58 | 0.1 | 4 91 6 | Se 42%, O 32%; shifts SeO₃ groups |
| 162.6 | 61.5 | A | 33.5 | 0.4 | 2 64 34 | Se 40%, O 33% |
| 166.9 | 59.9 | A | 0.822 | 0.0 | 41 33 26 | Se 38%, O 33% |
| 169.1 | 59.1 | A | 1.70 | 0.0 | 30 68 2 | Se 38%, O 37% |
| 170.2 | 58.7 | A | 5.68 | 0.1 | 64 16 20 | O 45%, Se 28% |
| 173.2 | 57.7 | A | 25.9 | 0.3 | 7 74 19 | O 34%, Sr 32%, Se 28% |
| 174.6 | 57.3 | A | 4.75 | 0.1 | 1 86 13 | Se 32%, O 30%, Sr 20% |
| 176.6 | 56.6 | A | 21.8 | 0.3 | 13 7 79 | O 43%, Sr 28%, Se 24% |
| 177.8 | 56.2 | A | 9.07 | 0.1 | 30 54 16 | O 39%, Se 30%, Sr 20% |
| 178.7 | 56.0 | A | 18.8 | 0.2 | 20 72 8 | O 37%, Se 28%, Sr 22% |
| 180.6 | 55.4 | A | 1.11 | 0.0 | 21 67 12 | O 51%, Se 21%, Sr 20% |
| 183.3 | 54.5 | A | 45.9 | 0.6 | 3 73 24 | O 43%, Se 23%, Sr 20% |
| 185.2 | 54.0 | A | 12.8 | 0.2 | 10 42 49 | O 53%, Se 28%; turns SeO₃ groups |
| 186.6 | 53.6 | A | 9.90 | 0.1 | 45 19 37 | O 51%, Se 26%, Sr 16% |
| 188.3 | 53.1 | A | 41.1 | 0.5 | 0 44 55 | O 59%, Se 20%, Sr 16% |
| 190.3 | 52.6 | A | 2.21 | 0.0 | 3 89 8 | O 53%, Se 23%, Sr 17% |
| 192.6 | 51.9 | A | 12.3 | 0.2 | 0 62 38 | O 62%, Se 24%; turns SeO₃ groups |
| 194.2 | 51.5 | A | 13.0 | 0.2 | 0 65 35 | O 58%, Se 24%; turns SeO₃ groups |
| 196.7 | 50.8 | A | 10.0 | 0.1 | 39 56 5 | O 61%, Se 21%; turns SeO₃ groups |
| 197.7 | 50.6 | A | 11.9 | 0.2 | 54 46 0 | O 57%, Se 21%; turns SeO₃ groups |
| 198.5 | 50.4 | A | 3.49 | 0.0 | 91 8 1 | O 79%; turns SeO₃ groups |
| 199.9 | 50.0 | A | 17.1 | 0.2 | 65 35 1 | O 62%, Se 18%; turns SeO₃ groups |
| 202.4 | 49.4 | A | 1.70 | 0.0 | 25 75 0 | O 61%, Se 23%; turns SeO₃ groups |
| 204.2 | 49.0 | A | 10.1 | 0.1 | 34 64 2 | O 64%, Se 17%; turns SeO₃ groups |
| 206.7 | 48.4 | A | 25.3 | 0.3 | 35 51 15 | O 69%, Se 18%; turns SeO₃ groups |
| 210.0 | 47.6 | A | 6.27 | 0.1 | 13 42 46 | O 65%, Se 25%; turns SeO₃ groups |
| 211.6 | 47.3 | A | 20.0 | 0.3 | 23 64 13 | O 67%; turns SeO₃ groups |
| 215.6 | 46.4 | A | 34.2 | 0.5 | 91 8 1 | O 73%, Se 15%; turns SeO₃ groups |
| 217.9 | 45.9 | A | 16.4 | 0.2 | 35 64 0 | O 59%, Se 20%; turns SeO₃ groups |
| 218.1 | 45.8 | A | 76.0 | 1.0 | 44 12 44 | O 61%, Se 23%; turns SeO₃ groups |
| 221.2 | 45.2 | A | 8.33 | 0.1 | 40 38 22 | O 71%, Se 15%; turns SeO₃ groups |
| 226.2 | 44.2 | A | 7.82 | 0.1 | 3 75 21 | O 61%, Se 19%; turns SeO₃ groups |
| 228.2 | 43.8 | A | 2.86 | 0.0 | 0 100 0 | O 65%, Se 17%; turns SeO₃ groups |
| 230.6 | 43.4 | A | 1.54 | 0.0 | 34 5 61 | O 78%; turns SeO₃ groups |
| 235.9 | 42.4 | A | 34.3 | 0.5 | 36 6 59 | O 88%; turns SeO₃ groups |
| 242.8 | 41.2 | A | 62.9 | 0.8 | 49 35 16 | O 84%; turns SeO₃ groups |
| 245.5 | 40.7 | A | 7.75 | 0.1 | 19 74 7 | O 91%; turns SeO₃ groups |
| 250.2 | 40.0 | A | 6.03 | 0.1 | 27 63 10 | O 91%; turns SeO₃ groups |
| 254.7 | 39.3 | A | 6.16 | 0.1 | 1 45 54 | O 90%; turns SeO₃ groups |
| 258.8 | 38.6 | A | 1.19 | 0.0 | 15 44 41 | O 89%; turns SeO₃ groups |
| 262.1 | 38.2 | A | 14.1 | 0.2 | 0 64 35 | O 88%; turns SeO₃ groups |
| 264.8 | 37.8 | A | 35.1 | 0.5 | 0 83 17 | O 90%; turns SeO₃ groups |
| 269.4 | 37.1 | A | 17.8 | 0.2 | 6 71 23 | O 88%; turns SeO₃ groups |
| 275.6 | 36.3 | A | 96.9 | 1.3 | 2 71 27 | O 91%; turns SeO₃ groups |
| 282.0 | 35.5 | A | 4.99 | 0.1 | 0 24 76 | O 90%; turns SeO₃ groups |
| 284.7 | 35.1 | A | 4.63 | 0.1 | 8 85 7 | O 88%; turns SeO₃ groups |
| 338.5 | 29.5 | A | 11.1 | 0.1 | 66 27 7 | O 92%; bends SeO₃ groups |
| 342.5 | 29.2 | A | 37.1 | 0.5 | 54 8 37 | O 90%; bends SeO₃ groups |
| 348.2 | 28.7 | A | 15.9 | 0.2 | 35 65 1 | O 90%; bends SeO₃ groups |
| 351.5 | 28.5 | A | 3.08 | 0.0 | 1 54 45 | O 91%; bends SeO₃ groups |
| 353.5 | 28.3 | A | 44.8 | 0.6 | 29 0 71 | O 90%; bends SeO₃ groups |
| 355.1 | 28.2 | A | 4.13 | 0.1 | 15 85 0 | O 92%; bends SeO₃ groups |
| 358.2 | 27.9 | A | 28.5 | 0.4 | 0 45 55 | O 92%; bends SeO₃ groups |
| 361.5 | 27.7 | A | 5.99 | 0.1 | 41 57 1 | O 92%; bends SeO₃ groups |
| 363.3 | 27.5 | A | 9.84 | 0.1 | 0 2 98 | O 92%; bends SeO₃ groups |
| 365.2 | 27.4 | A | 79.3 | 1.0 | 4 66 30 | O 90%; bends SeO₃ groups |
| 365.9 | 27.3 | A | 10.0 | 0.1 | 5 1 94 | O 92%; bends SeO₃ groups |
| 369.9 | 27.0 | A | 56.7 | 0.7 | 11 46 43 | O 92%; bends SeO₃ groups |
| 396.5 | 25.2 | A | 0.937 | 0.0 | 17 79 4 | O 90%; bends SeO₃ groups |
| 400.9 | 24.9 | A | 15.9 | 0.2 | 67 33 0 | O 90%; bends SeO₃ groups |
| 403.8 | 24.8 | A | 3.68 | 0.0 | 4 53 43 | O 90%; bends SeO₃ groups |
| 406.0 | 24.6 | A | 2.37 | 0.0 | 62 37 1 | O 90%; bends SeO₃ groups |
| 410.7 | 24.4 | A | 39.3 | 0.5 | 9 3 89 | O 90%; bends SeO₃ groups |
| 411.6 | 24.3 | A | 17.7 | 0.2 | 22 76 2 | O 91%; bends SeO₃ groups |
| 414.8 | 24.1 | A | 4.93 | 0.1 | 98 1 1 | O 91%; bends SeO₃ groups |
| 418.0 | 23.9 | A | 16.8 | 0.2 | 0 31 69 | O 91%; bends SeO₃ groups |
| 418.6 | 23.9 | A | 18.6 | 0.2 | 31 4 65 | O 90%; bends SeO₃ groups |
| 420.8 | 23.8 | A | 61.7 | 0.8 | 21 57 22 | O 89%; bends SeO₃ groups |
| 422.9 | 23.6 | A | 98.0 | 1.3 | 34 0 66 | O 91%; bends SeO₃ groups |
| 426.1 | 23.5 | A | 8.82 | 0.1 | 4 96 0 | O 90%; bends SeO₃ groups |
| 431.4 | 23.2 | A | 261 | 3.5 | 36 56 8 | O 85%; bends SeO₃ groups |
| 434.3 | 23.0 | A | 37.0 | 0.5 | 89 8 3 | O 87%; bends SeO₃ groups |
| 439.4 | 22.8 | A | 24.9 | 0.3 | 1 74 25 | O 84%, Se 16%; bends SeO₃ groups |
| 442.3 | 22.6 | A | 89.6 | 1.2 | 58 35 6 | O 83%, Se 17%; bends SeO₃ groups |
| 446.2 | 22.4 | A | 38.6 | 0.5 | 95 0 5 | O 83%, Se 17%; bends SeO₃ groups |
| 449.3 | 22.3 | A | 75.3 | 1.0 | 53 21 26 | O 86%; bends SeO₃ groups |
| 458.0 | 21.8 | A | 0.620 | 0.0 | 92 1 7 | O 84%, Se 16%; bends SeO₃ groups |
| 459.8 | 21.7 | A | 0.533 | 0.0 | 90 7 3 | O 84%, Se 16%; bends SeO₃ groups |
| 464.4 | 21.5 | A | 9.35 | 0.1 | 4 25 71 | O 84%; bends SeO₃ groups |
| 468.1 | 21.4 | A | 0.300 | 0.0 | 100 0 0 | O 83%, Se 16%; bends SeO₃ groups |
| 470.3 | 21.3 | A | 1.50 | 0.0 | 5 94 1 | O 84%; bends SeO₃ groups |
| 474.4 | 21.1 | A | 1.51 | 0.0 | 4 85 11 | O 84%, Se 15%; bends SeO₃ groups |
| 663.6 | 15.1 | A | 298 | 3.9 | 11 84 5 | O 80%, Se 19%; stretches Se–O out of phase |
| 672.3 | 14.9 | A | 521 | 6.9 | 65 9 26 | O 81%, Se 19%; stretches Se–O out of phase |
| 676.1 | 14.8 | A | 275 | 3.6 | 4 96 0 | O 81%, Se 19%; stretches Se–O out of phase |
| 681.5 | 14.7 | A | 734 | 9.7 | 46 6 48 | O 81%, Se 19%; stretches Se–O out of phase |
| 683.1 | 14.6 | A | 160 | 2.1 | 67 5 28 | O 81%, Se 19%; stretches Se–O out of phase |
| 689.9 | 14.5 | A | 265 | 3.5 | 11 69 20 | O 81%, Se 19%; stretches Se–O out of phase |
| 698.9 | 14.3 | A | 4.24 | 0.1 | 4 95 1 | O 82%, Se 18%; stretches Se–O out of phase |
| 709.9 | 14.1 | A | 70.3 | 0.9 | 40 6 54 | O 81%, Se 19%; stretches Se–O out of phase |
| 712.8 | 14.0 | A | 29.4 | 0.4 | 30 15 55 | O 82%, Se 18%; stretches Se–O out of phase |
| 715.1 | 14.0 | A | 269 | 3.6 | 13 66 21 | O 82%, Se 18%; stretches Se–O out of phase |
| 716.6 | 14.0 | A | 361 | 4.8 | 24 19 57 | O 82%, Se 18%; stretches Se–O out of phase |
| 720.2 | 13.9 | A | 449 | 5.9 | 10 6 84 | O 82%, Se 18%; stretches Se–O out of phase |
| 728.1 | 13.7 | A | 338 | 4.5 | 9 62 29 | O 82%, Se 18%; stretches Se–O out of phase |
| 733.5 | 13.6 | A | 76.1 | 1.0 | 18 4 78 | O 82%, Se 18%; stretches Se–O out of phase |
| 736.1 | 13.6 | A | 7.85 | 0.1 | 41 10 49 | O 82%, Se 18%; stretches Se–O out of phase |
| 738.4 | 13.5 | A | 482 | 6.4 | 4 16 80 | O 81%, Se 19%; stretches Se–O out of phase |
| 742.7 | 13.5 | A | 14.9 | 0.2 | 15 57 28 | O 83%, Se 17%; stretches Se–O out of phase |
| 751.1 | 13.3 | A | 17.6 | 0.2 | 63 22 14 | O 82%, Se 18%; stretches Se–O out of phase |
| 755.2 | 13.2 | A | 60.4 | 0.8 | 24 40 36 | O 82%, Se 18%; stretches Se–O out of phase |
| 762.5 | 13.1 | A | 11.9 | 0.2 | 1 8 91 | O 84%, Se 16%; stretches Se–O out of phase |
| 770.2 | 13.0 | A | 30.5 | 0.4 | 6 20 74 | O 83%, Se 17%; stretches Se–O out of phase |
| 774.7 | 12.9 | A | 4.63 | 0.1 | 55 0 45 | O 84%, Se 16%; stretches Se–O out of phase |
| 786.9 | 12.7 | A | 27.7 | 0.4 | 2 31 67 | O 84%, Se 16%; stretches Se–O |
| 792.8 | 12.6 | A | 7.08 | 0.1 | 75 20 4 | O 84%, Se 16%; stretches Se–O |
| 798.0 | 12.5 | A | 24.8 | 0.3 | 1 50 49 | O 89%; stretches Se–O symmetrically |
| 802.4 | 12.5 | A | 11.5 | 0.2 | 59 33 8 | O 89%; stretches Se–O symmetrically |
| 807.9 | 12.4 | A | 22.3 | 0.3 | 99 0 0 | O 89%; stretches Se–O |
| 812.8 | 12.3 | A | 24.1 | 0.3 | 11 83 6 | O 89%; stretches Se–O |
| 816.9 | 12.2 | A | 71.9 | 1.0 | 24 55 21 | O 89%; stretches Se–O |
| 821.1 | 12.2 | A | 117 | 1.5 | 77 19 3 | O 89%; stretches Se–O |
| 823.8 | 12.1 | A | 69.0 | 0.9 | 5 66 29 | O 89%; stretches Se–O |
| 827.4 | 12.1 | A | 95.8 | 1.3 | 35 38 27 | O 88%; stretches Se–O |
| 829.8 | 12.1 | A | 81.4 | 1.1 | 72 0 28 | O 89%; stretches Se–O |
| 834.6 | 12.0 | A | 5.78 | 0.1 | 10 58 32 | O 88%; stretches Se–O |
| 836.5 | 12.0 | A | 13.1 | 0.2 | 0 39 61 | O 88%; stretches Se–O |
| 844.9 | 11.8 | A | 2.78 | 0.0 | 40 1 59 | O 87%; stretches Se–O |

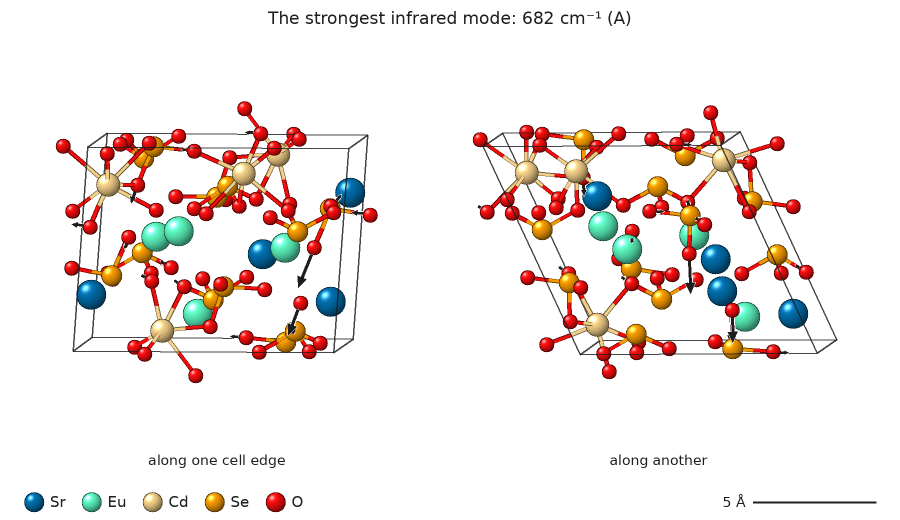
The strongest infrared mode of ordering F1-107 (P1), at 682 cm⁻¹ (A). Its kinetic energy and motion: O 81%, Se 19%; stretches Se–O out of phase. The arrows give the atoms' displacements, much enlarged and seen along two edges of the cell. Those under 15% of the largest are left out.

#### The spectrum

A line's oscillator tensor is S(αβ) = 4π(e²/4πε₀) p(α) p(β)/V, with e²/4πε₀ = 14.400 eV Å and V = 894.66 Å³, times 521.47² to put it in cm⁻². With ε∞, from the permittivity's run, in the last row:

| cm⁻¹ | S xx | yy | zz | yz | xz | xy |
| --- | --- | --- | --- | --- | --- | --- |
| 53.7 | 38 | 3 | 153 | -21 | 77 | -11 |
| 54.2 | 8 | 190 | 82 | -125 | 25 | -38 |
| 58.7 | 50 | 512 | 743 | -617 | 192 | -159 |
| 60.4 | 2 | 43 | 2 | -10 | -2 | 9 |
| 62.9 | 5 | 4 | 65 | -17 | -18 | 5 |
| 65.7 | 6 | 23 | 0 | -2 | -1 | 11 |
| 69.1 | 255 | 94 | 27 | 50 | 83 | 155 |
| 69.3 | 238 | 527 | 257 | -368 | -247 | 354 |
| 71.7 | 0 | 1 | 946 | 35 | 2 | 0 |
| 72.5 | 44 | 58 | 95 | -74 | -64 | 50 |
| 76.6 | 187 | 123 | 0 | 6 | 7 | 152 |
| 78.0 | 30 | 2 | 602 | -36 | -134 | 8 |
| 79.2 | 3 | 13 | 6 | 9 | 4 | 6 |
| 80.7 | 480 | 0 | 5 | 0 | 49 | -3 |
| 81.8 | 57 | 3 | 154 | 22 | -93 | -14 |
| 82.3 | 267 | 13 | 23 | 17 | 78 | 59 |
| 84.3 | 5 | 1 | 170 | -11 | -30 | 2 |
| 85.8 | 363 | 52 | 247 | -113 | -300 | 137 |
| 89.0 | 83 | 13 | 244 | 57 | -142 | -33 |
| 92.2 | 560 | 1 | 109 | 9 | -247 | -20 |
| 92.8 | 412 | 1 | 119 | 8 | -222 | -15 |
| 93.6 | 193 | 16 | 15 | 16 | 54 | 55 |
| 94.3 | 684 | 263 | 1358 | 598 | -964 | -424 |
| 96.5 | 80 | 115 | 153 | -133 | -111 | 96 |
| 97.1 | 575 | 227 | 388 | 297 | 472 | 361 |
| 98.8 | 693 | 510 | 689 | 593 | -691 | -595 |
| 101.4 | 32 | 93 | 19 | -42 | -25 | 55 |
| 102.5 | 1292 | 540 | 1100 | 771 | -1192 | -835 |
| 105.3 | 4200 | 928 | 7205 | 2586 | -5501 | -1974 |
| 107.4 | 105 | 56 | 273 | 124 | 169 | 77 |
| 109.9 | 1 | 0 | 18 | -3 | 3 | -1 |
| 110.6 | 31 | 923 | 3702 | 1848 | -340 | -170 |
| 111.9 | 7744 | 466 | 51 | -155 | -630 | 1900 |
| 112.2 | 504 | 724 | 4754 | 1855 | -1548 | -604 |
| 112.6 | 1316 | 1462 | 2481 | 1904 | -1807 | -1387 |
| 114.3 | 787 | 476 | 1658 | 888 | -1142 | -612 |
| 115.2 | 1287 | 54 | 1199 | 254 | -1242 | -263 |
| 117.7 | 1835 | 195 | 2995 | 764 | 2344 | 598 |
| 119.1 | 625 | 54 | 338 | -135 | -460 | 183 |
| 122.7 | 262 | 63 | 99 | 79 | -161 | -128 |
| 124.0 | 1090 | 6 | 1657 | -99 | -1344 | 80 |
| 125.4 | 108 | 63 | 39 | -50 | -65 | 82 |
| 126.2 | 90 | 163 | 2081 | -583 | -432 | 121 |
| 127.3 | 848 | 248 | 291 | 269 | -497 | -459 |
| 129.6 | 1075 | 1068 | 5 | 74 | 74 | 1072 |
| 132.9 | 25 | 793 | 1462 | 1076 | 192 | 141 |
| 135.7 | 2054 | 516 | 5 | 50 | 100 | 1029 |
| 137.1 | 4 | 261 | 407 | -326 | -42 | 34 |
| 137.9 | 2125 | 373 | 687 | -506 | 1209 | -890 |
| 138.4 | 85 | 21 | 149 | -56 | -113 | 42 |
| 142.7 | 3156 | 2667 | 442 | 1086 | 1181 | 2901 |
| 144.8 | 1197 | 4555 | 1455 | -2574 | -1320 | 2335 |
| 147.1 | 974 | 737 | 2387 | 1326 | 1525 | 847 |
| 147.7 | 184 | 1181 | 1432 | -1301 | 513 | -466 |
| 150.6 | 1697 | 759 | 2821 | -1464 | -2188 | 1135 |
| 151.2 | 3721 | 776 | 928 | 849 | 1859 | 1699 |
| 154.7 | 1261 | 345 | 13 | 67 | 127 | 659 |
| 157.0 | 55 | 131 | 216 | 168 | 108 | 84 |
| 159.1 | 3328 | 2 | 5243 | -93 | 4177 | -74 |
| 160.7 | 75 | 1754 | 108 | -436 | -90 | 362 |
| 162.6 | 152 | 4851 | 2550 | -3517 | -623 | 859 |
| 166.9 | 76 | 61 | 49 | 55 | -61 | -68 |
| 169.1 | 117 | 260 | 7 | 44 | -29 | -174 |
| 170.2 | 817 | 209 | 256 | 231 | 457 | 413 |
| 173.2 | 410 | 4312 | 1115 | -2192 | 676 | -1330 |
| 174.6 | 15 | 919 | 139 | -358 | -45 | 116 |
| 176.6 | 659 | 356 | 3898 | -1178 | 1603 | -484 |
| 177.8 | 607 | 1105 | 336 | -609 | 452 | -819 |
| 178.7 | 836 | 3067 | 332 | 1009 | -527 | -1601 |
| 180.6 | 52 | 167 | 30 | -71 | -40 | 94 |
| 183.3 | 309 | 7591 | 2458 | -4319 | 871 | -1532 |
| 185.2 | 284 | 1199 | 1404 | -1297 | 632 | -584 |
| 186.6 | 1002 | 417 | 817 | -583 | 904 | -646 |
| 188.3 | 33 | 4118 | 5116 | -4590 | 411 | -368 |
| 190.3 | 16 | 440 | 41 | -134 | -26 | 84 |
| 192.6 | 0 | 1715 | 1071 | -1355 | 8 | -10 |
| 194.2 | 0 | 1911 | 1027 | -1401 | -11 | 15 |
| 196.7 | 887 | 1258 | 119 | 387 | -325 | -1056 |
| 197.7 | 1456 | 1225 | 5 | 75 | -81 | -1336 |
| 198.5 | 716 | 66 | 5 | 18 | -60 | -218 |
| 199.9 | 2498 | 1333 | 22 | -170 | 233 | -1825 |
| 202.4 | 95 | 288 | 0 | -5 | -3 | 165 |
| 204.2 | 778 | 1450 | 53 | -277 | 203 | -1062 |
| 206.7 | 1989 | 2885 | 834 | -1551 | 1288 | -2396 |
| 210.0 | 180 | 588 | 646 | 616 | 341 | 326 |
| 211.6 | 1056 | 2874 | 588 | 1300 | 788 | 1742 |
| 215.6 | 7023 | 643 | 59 | 195 | 644 | 2126 |
| 217.9 | 1308 | 2373 | 14 | -183 | -136 | 1762 |
| 218.1 | 7493 | 2123 | 7542 | 4002 | 7517 | 3989 |
| 221.2 | 755 | 719 | 405 | 540 | 553 | 737 |
| 226.2 | 57 | 1328 | 379 | -709 | 147 | -275 |
| 228.2 | 1 | 644 | 0 | 17 | 1 | 27 |
| 230.6 | 117 | 16 | 213 | -58 | 158 | -43 |
| 235.9 | 2769 | 437 | 4528 | 1406 | 3541 | 1100 |
| 242.8 | 6940 | 4979 | 2287 | 3374 | 3984 | 5878 |
| 245.5 | 332 | 1295 | 121 | 397 | 201 | 656 |
| 250.2 | 371 | 851 | 138 | 342 | 226 | 562 |
| 254.7 | 15 | 623 | 751 | -684 | 108 | -98 |
| 258.8 | 41 | 117 | 110 | -113 | -68 | 70 |
| 262.1 | 3 | 2055 | 1130 | -1524 | 62 | -83 |
| 264.8 | 7 | 6594 | 1319 | -2949 | 94 | -211 |
| 269.4 | 258 | 2839 | 917 | -1614 | -486 | 855 |
| 275.6 | 363 | 15613 | 5893 | -9592 | 1463 | -2381 |
| 282.0 | 3 | 270 | 852 | -480 | 51 | -28 |
| 284.7 | 81 | 890 | 73 | -255 | -77 | 269 |
| 338.5 | 1645 | 678 | 174 | 344 | 536 | 1057 |
| 342.5 | 4565 | 709 | 3110 | 1484 | 3768 | 1798 |
| 348.2 | 1240 | 2312 | 28 | 255 | 187 | 1693 |
| 351.5 | 9 | 375 | 310 | -341 | 53 | -59 |
| 353.5 | 2925 | 39 | 7149 | 527 | 4573 | 337 |
| 355.1 | 139 | 793 | 1 | 30 | 13 | 332 |
| 358.2 | 9 | 2894 | 3537 | -3200 | -179 | 162 |
| 361.5 | 560 | 774 | 17 | -115 | -98 | 658 |
| 363.3 | 8 | 34 | 2177 | 274 | 133 | 17 |
| 365.2 | 757 | 11814 | 5331 | -7936 | -2009 | 2990 |
| 365.9 | 105 | 33 | 2119 | -266 | 472 | -59 |
| 369.9 | 1375 | 5889 | 5533 | -5708 | -2758 | 2845 |
| 396.5 | 36 | 166 | 9 | 38 | -18 | -78 |
| 400.9 | 2416 | 1175 | 4 | -66 | 94 | -1685 |
| 403.8 | 32 | 443 | 356 | -397 | 106 | -118 |
| 406.0 | 330 | 199 | 7 | -38 | 49 | -256 |
| 410.7 | 767 | 236 | 7873 | -1363 | -2457 | 425 |
| 411.6 | 895 | 3036 | 61 | -431 | 234 | -1648 |
| 414.8 | 1093 | 7 | 13 | 9 | 117 | 88 |
| 418.0 | 0 | 1179 | 2607 | -1753 | 2 | -1 |
| 418.6 | 1306 | 160 | 2732 | 661 | -1889 | -457 |
| 420.8 | 2906 | 7901 | 3110 | 4957 | -3006 | -4792 |
| 422.9 | 7511 | 18 | 14592 | 516 | -10469 | -370 |
| 426.1 | 73 | 1912 | 6 | -109 | -21 | 374 |
| 431.4 | 21220 | 32987 | 4747 | 12514 | -10037 | -26457 |
| 434.3 | 7437 | 699 | 219 | -391 | -1277 | 2279 |
| 439.4 | 74 | 4137 | 1401 | 2408 | 323 | 554 |
| 442.3 | 11812 | 7154 | 1245 | 2984 | -3835 | -9192 |
| 446.2 | 8233 | 4 | 464 | 44 | 1955 | 185 |
| 449.3 | 8999 | 3507 | 4498 | 3971 | 6362 | 5617 |
| 458.0 | 129 | 2 | 10 | -4 | 35 | -15 |
| 459.8 | 108 | 8 | 4 | 6 | 20 | 30 |
| 464.4 | 94 | 518 | 1498 | 881 | 375 | 220 |
| 468.1 | 68 | 0 | 0 | 0 | -1 | -2 |
| 470.3 | 16 | 319 | 3 | 32 | 7 | 72 |
| 474.4 | 14 | 290 | 37 | 104 | -23 | -63 |
| 663.6 | 7109 | 56774 | 3441 | 13977 | 4946 | 20090 |
| 672.3 | 76061 | 10560 | 31000 | 18093 | 48558 | 28341 |
| 676.1 | 2566 | 59227 | 178 | 3244 | 675 | 12327 |
| 681.5 | 76356 | 9351 | 80018 | -27355 | 78166 | -26721 |
| 683.1 | 24243 | 1856 | 10031 | -4315 | 15594 | -6708 |
| 689.9 | 6485 | 41528 | 11801 | 22137 | 8748 | 16411 |
| 698.9 | 34 | 909 | 14 | -112 | -22 | 175 |
| 709.9 | 6362 | 946 | 8555 | -2845 | -7377 | 2453 |
| 712.8 | 2020 | 981 | 3623 | -1885 | 2705 | -1408 |
| 715.1 | 7913 | 39900 | 12883 | -22672 | -10096 | 17768 |
| 716.6 | 19658 | 15733 | 46055 | -26918 | -30089 | 17587 |
| 720.2 | 10453 | 5910 | 84957 | -22407 | -29800 | 7860 |
| 728.1 | 6752 | 47571 | 22029 | -32372 | -12196 | 17922 |
| 733.5 | 3091 | 760 | 13326 | 3181 | -6418 | -1532 |
| 736.1 | 729 | 170 | 872 | -385 | -797 | 352 |
| 738.4 | 3942 | 17382 | 87348 | -38966 | -18555 | 8278 |
| 742.7 | 512 | 1905 | 938 | -1337 | -693 | 987 |
| 751.1 | 2513 | 894 | 573 | -716 | -1200 | 1499 |
| 755.2 | 3222 | 5506 | 4895 | -5191 | -3971 | 4212 |
| 762.5 | 26 | 220 | 2449 | -733 | 252 | -76 |
| 770.2 | 386 | 1402 | 5083 | -2670 | -1401 | 736 |
| 774.7 | 569 | 5 | 469 | 49 | 517 | 54 |
| 786.9 | 147 | 1915 | 4185 | -2831 | -783 | 530 |
| 792.8 | 1205 | 326 | 66 | 147 | 283 | 627 |
| 798.0 | 58 | 2776 | 2768 | 2772 | -402 | -402 |
| 802.4 | 1537 | 847 | 211 | 423 | 570 | 1141 |
| 807.9 | 5016 | 3 | 24 | 9 | 347 | 129 |
| 812.8 | 590 | 4498 | 348 | -1250 | -453 | 1629 |
| 816.9 | 3947 | 8865 | 3414 | 5501 | 3671 | 5915 |
| 821.1 | 20419 | 5155 | 879 | -2129 | 4237 | -10259 |
| 823.8 | 745 | 10252 | 4564 | 6840 | 1844 | 2764 |
| 827.4 | 7644 | 8188 | 5794 | 6888 | 6655 | 7911 |
| 829.8 | 13199 | 3 | 5163 | 126 | 8255 | 202 |
| 834.6 | 129 | 759 | 416 | -562 | 231 | -313 |
| 836.5 | 3 | 1142 | 1805 | 1435 | -74 | -59 |
| 844.9 | 251 | 8 | 369 | 54 | 304 | 44 |
| ε∞ | 3.297 | 3.408 | 3.471 | -0.149 | 0.078 | 0.126 |

Each line is a damped oscillator, which adds S/(ω₀² − ω² − iγω) to ε∞. A harmonic calculation gives no γ, so for drawing and tabulating the curves it is set to 3 cm⁻¹ plus 2% of ω₀, which is a setting and not a result. The peaks' heights rest on that, and their areas don't. With the complex index N = √ε, the reflectivity at normal incidence is |(N − 1)/(N + 1)|² and the absorption coefficient is 4πω Im N, with ω in cm⁻¹. Where a line is strong enough for its longitudinal frequency to lie well above it compared with the damping, the real part of the permittivity along its polarisation is negative over much of the range between the two, so light of that polarisation is strongly reflected there (a reststrahlen band), with a peak reflectivity that depends on the assumed damping. The permittivity has off-diagonal entries, which mix the polarisations, so these curves from its diagonal are approximate.

| cm⁻¹ | ε xx (real, imaginary) | ε yy (real, imaginary) | ε zz (real, imaginary) | Reflectivity along x, y, z (%) | Mean absorption (cm⁻¹) |
| --- | --- | --- | --- | --- | --- |
| 10 | 8.89, 0.02 | 8.53, 0.01 | 10.32, 0.02 | 24.8 24.0 27.6 | 0.385 |
| 20 | 8.99, 0.04 | 8.61, 0.03 | 10.48, 0.05 | 25.0 24.2 27.9 | 1.65 |
| 30 | 9.18, 0.06 | 8.76, 0.05 | 10.77, 0.10 | 25.4 24.5 28.4 | 4.24 |
| 40 | 9.48, 0.10 | 9.06, 0.10 | 11.29, 0.17 | 26.0 25.1 29.3 | 9.89 |
| 50 | 10.01, 0.21 | 9.80, 0.39 | 12.52, 0.60 | 27.0 26.6 31.3 | 37.5 |
| 60 | 10.53, 0.48 | 8.27, 1.96 | 10.80, 2.74 | 28.0 24.3 29.4 | 208 |
| 70 | 10.83, 1.93 | 8.26, 2.18 | 13.33, 3.50 | 29.0 24.4 33.5 | 335 |
| 80 | 12.41, 2.61 | 8.93, 0.53 | 12.06, 2.34 | 31.8 24.9 31.1 | 265 |
| 90 | 14.05, 3.16 | 10.39, 0.74 | 15.35, 3.04 | 34.2 27.8 35.8 | 346 |
| 100 | 14.40, 6.18 | 10.68, 2.72 | 18.18, 7.25 | 36.5 29.2 40.6 | 856 |
| 110 | 14.12, 14.36 | 11.07, 5.26 | 13.04, 19.02 | 43.7 32.0 47.8 | 2186 |
| 120 | 0.65, 6.60 | 7.90, 1.78 | -1.15, 8.14 | 33.3 23.3 42.1 | 2116 |
| 130 | 4.38, 4.65 | 10.13, 3.38 | 2.17, 4.29 | 22.8 28.8 21.7 | 1457 |
| 140 | 5.18, 6.49 | 12.21, 5.07 | 5.62, 3.84 | 28.4 33.2 22.0 | 1601 |
| 150 | 3.81, 8.29 | 5.70, 5.61 | 3.72, 8.14 | 33.1 26.4 32.8 | 2713 |
| 160 | 0.17, 4.97 | 9.72, 6.13 | 2.48, 7.95 | 30.1 31.4 33.5 | 2815 |
| 170 | 2.98, 2.29 | 9.22, 5.10 | 4.09, 3.13 | 12.9 29.5 17.7 | 1540 |
| 180 | 3.32, 2.42 | 7.25, 8.89 | 3.58, 4.98 | 14.0 34.2 23.6 | 2421 |
| 190 | 4.74, 1.84 | 2.00, 7.48 | 0.06, 5.82 | 15.7 32.9 33.1 | 3029 |
| 200 | 4.76, 4.71 | 2.22, 5.00 | 1.77, 1.63 | 23.3 24.5 8.2 | 2364 |
| 210 | 5.82, 4.53 | 2.66, 4.88 | 3.96, 2.42 | 23.9 23.6 15.2 | 2347 |
| 220 | -1.57, 7.17 | 1.28, 4.05 | 1.27, 4.62 | 42.1 22.4 24.9 | 4290 |
| 230 | 1.53, 1.90 | 2.61, 1.89 | 3.07, 1.80 | 9.9 10.6 11.2 | 1660 |
| 240 | 2.43, 3.66 | 4.98, 2.83 | 2.21, 2.43 | 18.7 18.5 12.8 | 2346 |
| 250 | 0.20, 1.45 | 3.66, 2.27 | 2.71, 1.10 | 14.9 14.1 7.8 | 1769 |
| 260 | 1.62, 0.48 | 6.07, 3.33 | 3.77, 1.40 | 2.2 21.7 12.0 | 1303 |
| 270 | 2.38, 0.42 | 4.10, 5.35 | 3.84, 1.93 | 4.9 24.9 13.5 | 1995 |
| 280 | 2.74, 0.29 | -1.18, 4.05 | 2.02, 1.79 | 6.2 35.9 9.3 | 2714 |
| 290 | 3.16, 0.19 | 0.85, 1.01 | 2.82, 0.49 | 7.9 5.4 6.8 | 829 |
| 300 | 3.55, 0.16 | 2.24, 0.46 | 3.57, 0.27 | 9.4 4.4 9.6 | 337 |
| 310 | 3.91, 0.17 | 3.09, 0.33 | 4.12, 0.24 | 10.8 7.7 11.6 | 255 |
| 320 | 4.33, 0.23 | 3.78, 0.32 | 4.66, 0.28 | 12.3 10.4 13.5 | 270 |
| 330 | 4.91, 0.48 | 4.49, 0.42 | 5.32, 0.45 | 14.4 13.0 15.7 | 423 |
| 340 | 5.07, 1.87 | 5.17, 0.97 | 6.11, 1.37 | 16.6 15.6 18.7 | 1274 |
| 350 | 4.01, 1.57 | 5.44, 1.73 | 6.39, 2.49 | 13.1 17.4 20.8 | 1809 |
| 360 | 3.85, 0.98 | 5.73, 3.24 | 4.78, 3.52 | 11.4 20.9 19.9 | 2505 |
| 370 | 4.02, 0.85 | 2.26, 3.65 | 2.38, 3.26 | 11.8 18.8 16.9 | 3299 |
| 380 | 4.51, 0.43 | 2.92, 1.01 | 3.03, 0.93 | 13.1 8.2 8.4 | 1045 |
| 390 | 5.25, 0.52 | 4.19, 0.70 | 4.21, 0.63 | 15.5 12.2 12.2 | 714 |
| 400 | 5.91, 1.19 | 5.19, 1.14 | 5.36, 1.00 | 18.0 15.9 16.2 | 1185 |
| 410 | 6.56, 1.74 | 6.07, 1.99 | 5.90, 2.98 | 20.2 19.4 20.7 | 2290 |
| 420 | 7.15, 3.82 | 6.46, 3.98 | 4.49, 4.93 | 24.5 23.7 23.8 | 4375 |
| 430 | 5.70, 6.70 | 4.69, 7.80 | 1.80, 2.93 | 29.1 31.6 15.7 | 6546 |
| 440 | 2.38, 5.62 | 0.23, 4.64 | 2.26, 1.67 | 26.6 28.7 8.9 | 6215 |
| 450 | -0.52, 4.31 | 0.10, 2.14 | 2.27, 1.46 | 31.8 19.5 8.0 | 5720 |
| 460 | 0.27, 1.28 | 1.17, 0.84 | 2.63, 0.67 | 12.9 3.3 6.4 | 2488 |
| 470 | 1.38, 0.58 | 1.88, 0.53 | 2.90, 0.41 | 2.0 3.2 7.0 | 1091 |
| 480 | 2.04, 0.34 | 2.35, 0.32 | 3.29, 0.23 | 3.4 4.6 8.4 | 572 |
| 490 | 2.49, 0.24 | 2.75, 0.22 | 3.59, 0.17 | 5.1 6.2 9.6 | 379 |
| 500 | 2.82, 0.18 | 3.06, 0.18 | 3.83, 0.14 | 6.5 7.5 10.5 | 296 |
| 510 | 3.09, 0.16 | 3.32, 0.15 | 4.04, 0.13 | 7.6 8.5 11.3 | 254 |
| 520 | 3.32, 0.14 | 3.55, 0.14 | 4.23, 0.13 | 8.5 9.4 12.0 | 232 |
| 530 | 3.52, 0.13 | 3.76, 0.14 | 4.41, 0.13 | 9.3 10.2 12.6 | 224 |
| 540 | 3.72, 0.13 | 3.96, 0.14 | 4.59, 0.13 | 10.1 11.0 13.2 | 224 |
| 550 | 3.91, 0.13 | 4.16, 0.14 | 4.77, 0.14 | 10.8 11.7 13.8 | 233 |
| 560 | 4.10, 0.14 | 4.37, 0.16 | 4.96, 0.15 | 11.5 12.5 14.5 | 249 |
| 570 | 4.30, 0.16 | 4.58, 0.17 | 5.17, 0.17 | 12.2 13.2 15.1 | 274 |
| 580 | 4.52, 0.18 | 4.82, 0.20 | 5.39, 0.19 | 13.0 14.0 15.9 | 309 |
| 590 | 4.76, 0.21 | 5.10, 0.23 | 5.65, 0.22 | 13.8 14.9 16.6 | 359 |
| 600 | 5.05, 0.25 | 5.42, 0.28 | 5.94, 0.26 | 14.8 15.9 17.5 | 429 |
| 610 | 5.40, 0.32 | 5.80, 0.36 | 6.29, 0.32 | 15.9 17.1 18.5 | 530 |
| 620 | 5.84, 0.42 | 6.30, 0.48 | 6.72, 0.41 | 17.3 18.6 19.7 | 683 |
| 630 | 6.43, 0.60 | 6.98, 0.71 | 7.27, 0.55 | 19.0 20.5 21.2 | 934 |
| 640 | 7.27, 0.94 | 7.97, 1.16 | 8.02, 0.80 | 21.3 23.1 23.0 | 1393 |
| 650 | 8.58, 1.72 | 9.50, 2.39 | 9.11, 1.30 | 24.7 27.0 25.5 | 2429 |
| 660 | 10.45, 4.03 | 10.39, 6.46 | 10.66, 2.67 | 29.9 32.6 29.1 | 5468 |
| 670 | 9.96, 10.14 | 6.89, 8.73 | 11.58, 6.25 | 37.3 33.8 33.6 | 10668 |
| 680 | 2.61, 12.90 | 2.71, 8.81 | 8.13, 10.52 | 43.2 35.3 37.2 | 16258 |
| 690 | -2.70, 6.91 | 1.27, 6.92 | 3.71, 7.03 | 46.5 32.7 29.9 | 15615 |
| 700 | -0.54, 3.42 | 1.77, 4.26 | 6.38, 5.14 | 29.7 22.2 26.0 | 10437 |
| 710 | 1.06, 3.87 | 3.71, 5.60 | 9.05, 9.02 | 22.3 25.6 35.2 | 11321 |
| 720 | -0.45, 4.16 | 1.03, 7.09 | 3.12, 14.34 | 30.9 33.7 44.9 | 17121 |
| 730 | -0.64, 2.56 | -1.19, 6.27 | -0.71, 11.05 | 29.0 39.2 45.2 | 17282 |
| 740 | -0.23, 1.66 | -2.00, 3.83 | -4.53, 10.00 | 22.3 42.3 53.9 | 17171 |
| 750 | 0.34, 1.18 | -1.28, 2.08 | -4.91, 4.52 | 11.4 38.6 60.7 | 13941 |
| 760 | 0.67, 0.83 | -0.58, 1.34 | -3.14, 2.57 | 5.2 29.9 57.8 | 10677 |
| 770 | 1.18, 0.60 | 0.16, 0.90 | -1.99, 1.80 | 1.9 13.3 51.5 | 7774 |
| 780 | 1.63, 0.54 | 0.79, 0.75 | -1.13, 1.28 | 2.4 3.7 43.1 | 5823 |
| 790 | 2.08, 0.64 | 1.27, 0.81 | -0.51, 1.09 | 4.2 3.1 30.3 | 4938 |
| 800 | 2.47, 0.95 | 1.63, 0.99 | -0.02, 0.92 | 6.6 4.4 17.7 | 4538 |
| 810 | 2.64, 1.58 | 1.95, 1.45 | 0.51, 0.91 | 9.3 7.4 7.3 | 4991 |
| 820 | 2.10, 2.54 | 1.37, 2.13 | 0.73, 1.26 | 13.3 11.7 8.1 | 7350 |
| 830 | 0.65, 2.24 | 0.41, 1.61 | 0.31, 1.32 | 15.4 13.3 12.6 | 8445 |
| 840 | 0.45, 1.02 | 0.50, 0.77 | 0.26, 0.74 | 8.9 6.4 10.6 | 5428 |
| 850 | 0.86, 0.49 | 0.87, 0.40 | 0.57, 0.40 | 1.7 1.2 3.2 | 2551 |
| 860 | 1.19, 0.29 | 1.16, 0.25 | 0.86, 0.26 | 0.6 0.5 0.6 | 1391 |
| 870 | 1.42, 0.20 | 1.37, 0.18 | 1.09, 0.19 | 0.9 0.8 0.3 | 912 |
| 880 | 1.60, 0.15 | 1.54, 0.14 | 1.28, 0.15 | 1.4 1.2 0.5 | 666 |
| 890 | 1.74, 0.11 | 1.68, 0.11 | 1.43, 0.13 | 1.9 1.7 0.9 | 519 |
| 900 | 1.85, 0.09 | 1.79, 0.09 | 1.56, 0.11 | 2.3 2.1 1.3 | 423 |
| 910 | 1.94, 0.08 | 1.89, 0.08 | 1.68, 0.09 | 2.7 2.5 1.7 | 355 |
| 920 | 2.02, 0.07 | 1.98, 0.07 | 1.78, 0.08 | 3.1 2.9 2.1 | 305 |
| 930 | 2.10, 0.06 | 2.05, 0.06 | 1.87, 0.07 | 3.4 3.2 2.4 | 266 |
| 940 | 2.16, 0.05 | 2.12, 0.05 | 1.95, 0.07 | 3.6 3.5 2.7 | 235 |
| 950 | 2.21, 0.05 | 2.18, 0.05 | 2.02, 0.06 | 3.9 3.7 3.0 | 210 |
| 960 | 2.26, 0.04 | 2.24, 0.04 | 2.09, 0.05 | 4.1 3.9 3.3 | 189 |
| 970 | 2.31, 0.04 | 2.29, 0.04 | 2.15, 0.05 | 4.3 4.2 3.6 | 172 |
| 980 | 2.35, 0.03 | 2.33, 0.04 | 2.21, 0.05 | 4.4 4.4 3.8 | 157 |
| 990 | 2.39, 0.03 | 2.38, 0.03 | 2.26, 0.04 | 4.6 4.5 4.0 | 145 |

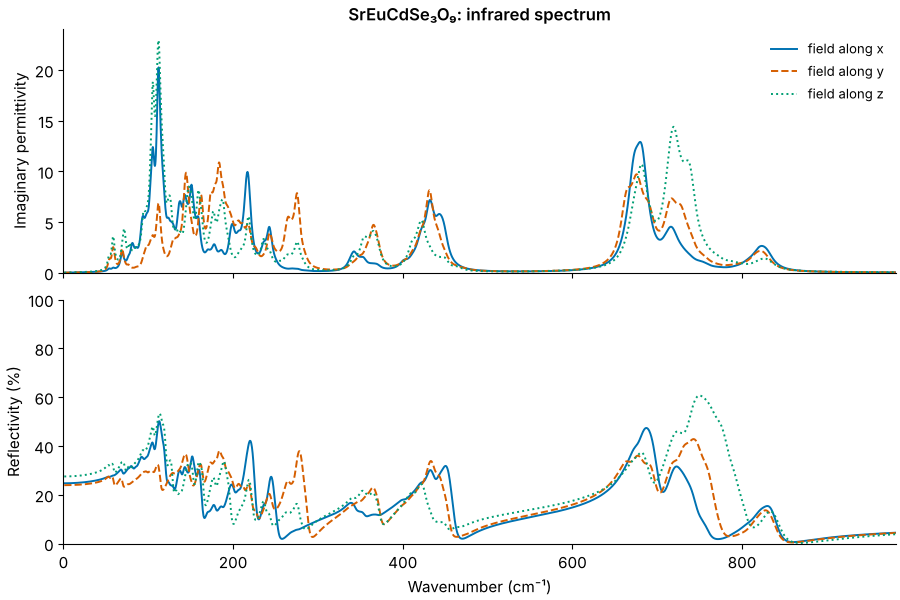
The imaginary permittivity (top) and the reflectivity at normal incidence (bottom) of ordering F1-107 (P1), for light polarised along each Cartesian axis. Each line has an assumed width of 3 cm⁻¹ plus 2% of its frequency.

Without damping, the widest bands of negative permittivity are 690–702 cm⁻¹ along x; 739–750 cm⁻¹ along y; 739–754 cm⁻¹ along z.

#### Error bars

The whole strength is 7563 ± 1 km/mol per formula unit. Worked out again, it changes by 0.2 with the field's response from the other k-mesh.

The error bars are numerical, and rounded up. They leave out the functional's own error, which is usually the larger, and all effects of temperature.

### The polymorph's average

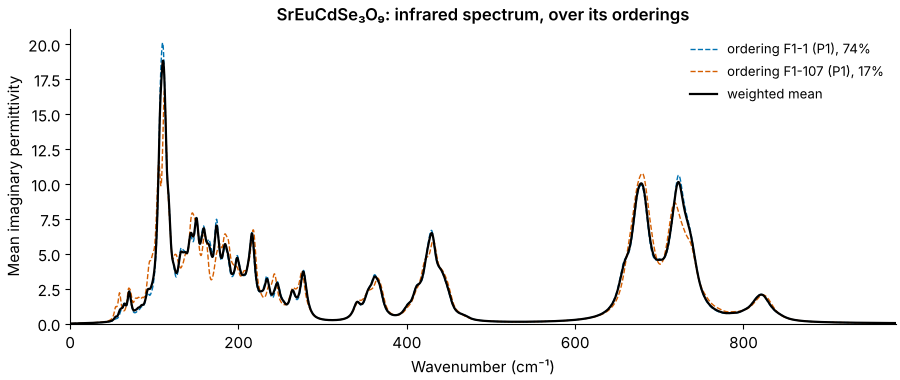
The infrared spectrum of each ordering that was calculated, with the share of the polymorph that it stands for at 300 K, and their mean, weighted by those shares alone. Real disorder would also widen the lines.

### Limits

Widths are assumed. Overtones, combinations, free carriers and the shifts that a powder's grains cause are left out.

## Raman spectrum: polymorph F1 of SrEuCdSe3O9

Polymorph F1 of SrEuCdSe3O9 has several orderings, and each that is calculated stands for those nearest to it. At 300 K, ordering F1-1 (P1) stands for 74% and ordering F1-107 (P1) stands for 17% of the polymorph. Orderings that stand for the other 10% weren't taken further.

### Ordering F1-1 (P1)

#### The Raman tensors

A vibration scatters light if it changes the polarisability. The modes are from r²SCAN+rVV10 with a Hubbard U of 8.93 eV on Eu. Each allowed mode was frozen in, by 0.03 Å for the atom that moves most and in both senses, and ε∞ was calculated for both in HSE06, in our DFT code, on a mesh of 2×2×2 k-points. The slope of the polarisability is V/4π times that of ε∞, and was averaged over the symmetry. This took the place of third-order perturbation theory, which was used only without spin.

The log of the vibrations tells of the spins and the U.

Our DFT code returned these values of ε∞, as xx, yy, zz, yz, xz and xy, with the normal coordinate Q in Å √amu:

| cm⁻¹ | Symmetry | Q | At +Q | At −Q |
| --- | --- | --- | --- | --- |
| 53.8 | A | 0.6784 | 3.299280 3.400013 3.465589 -0.156209 0.082403 0.133084 | 3.300178 3.400103 3.464723 -0.155934 0.082473 0.134577 |
| 59.9 | A | 0.5851 | 3.299241 3.400379 3.465669 -0.156043 0.081138 0.133757 | 3.300271 3.399695 3.464602 -0.156128 0.083759 0.133888 |
| 61.2 | A | 0.5484 | 3.299301 3.399577 3.465072 -0.155596 0.083210 0.133871 | 3.300145 3.400476 3.465157 -0.156584 0.081692 0.133769 |
| 61.5 | A | 0.7032 | 3.300632 3.399209 3.464685 -0.156180 0.082430 0.133681 | 3.298808 3.400900 3.465548 -0.155928 0.082432 0.133974 |
| 64.4 | A | 0.4853 | 3.300018 3.399783 3.464884 -0.156221 0.082283 0.133407 | 3.299363 3.400296 3.465345 -0.155954 0.082599 0.134232 |
| 65.2 | A | 0.9404 | 3.300549 3.399191 3.464295 -0.156455 0.083055 0.133482 | 3.299024 3.401082 3.466106 -0.155732 0.081829 0.134174 |
| 68.9 | A | 0.7573 | 3.299797 3.400653 3.465570 -0.156674 0.082194 0.133951 | 3.299655 3.399428 3.464660 -0.155457 0.082650 0.133678 |
| 70.2 | A | 0.7019 | 3.299834 3.399326 3.464570 -0.155838 0.083075 0.133692 | 3.299773 3.400777 3.465709 -0.156346 0.081797 0.133954 |
| 71.8 | A | 0.7435 | 3.299888 3.400656 3.465468 -0.156148 0.083253 0.133950 | 3.299589 3.399498 3.464789 -0.155953 0.081583 0.133691 |
| 73.2 | A | 0.9168 | 3.298993 3.400113 3.464979 -0.157040 0.082638 0.134365 | 3.300708 3.400212 3.465441 -0.155131 0.082170 0.133264 |
| 77.2 | A | 0.8126 | 3.298952 3.398994 3.463718 -0.155743 0.082572 0.133565 | 3.300412 3.401122 3.466468 -0.156411 0.082279 0.134093 |
| 78.8 | A | 0.9779 | 3.298394 3.400570 3.463980 -0.155782 0.083111 0.133736 | 3.301299 3.399892 3.466420 -0.156423 0.081844 0.133926 |
| 80.6 | A | 0.9315 | 3.298738 3.399576 3.464972 -0.155192 0.083079 0.133737 | 3.300879 3.400728 3.465537 -0.156979 0.081794 0.133946 |
| 81.3 | A | 0.8936 | 3.299538 3.399168 3.463083 -0.156179 0.082802 0.134134 | 3.300018 3.401026 3.467230 -0.156007 0.082053 0.133537 |
| 83.5 | A | 1.0909 | 3.299984 3.399529 3.464827 -0.156020 0.081672 0.132050 | 3.299605 3.400792 3.465562 -0.156206 0.083140 0.135539 |
| 84.6 | A | 0.7944 | 3.300293 3.400927 3.466448 -0.156089 0.081493 0.133174 | 3.299296 3.399228 3.463920 -0.156107 0.083368 0.134452 |
| 85.8 | A | 0.6598 | 3.300260 3.401254 3.466210 -0.156012 0.082049 0.133581 | 3.299314 3.398848 3.464088 -0.156160 0.082818 0.134046 |
| 88.4 | A | 0.6678 | 3.300634 3.401194 3.466297 -0.155427 0.081743 0.133543 | 3.298943 3.398848 3.463975 -0.156718 0.083091 0.134130 |
| 90.6 | A | 0.7484 | 3.299927 3.401033 3.464611 -0.156184 0.082595 0.133825 | 3.299593 3.399097 3.465631 -0.155945 0.082262 0.133838 |
| 91.1 | A | 0.8172 | 3.301418 3.399063 3.465905 -0.155513 0.082930 0.132987 | 3.298212 3.401320 3.464533 -0.156741 0.081954 0.134654 |
| 92.2 | A | 0.6558 | 3.300885 3.399822 3.465208 -0.155859 0.083496 0.134854 | 3.298602 3.400389 3.465039 -0.156263 0.081368 0.132839 |
| 93.4 | A | 0.5953 | 3.300323 3.400158 3.465382 -0.156398 0.083186 0.133814 | 3.299162 3.399949 3.464844 -0.155732 0.081675 0.133853 |
| 96.6 | A | 0.6798 | 3.300201 3.400024 3.466522 -0.156509 0.082267 0.133671 | 3.299436 3.400127 3.463828 -0.155650 0.082684 0.134041 |
| 98.4 | A | 0.5362 | 3.299278 3.399702 3.465334 -0.156008 0.082791 0.133926 | 3.300150 3.400318 3.464851 -0.156130 0.082067 0.133718 |
| 100.3 | A | 0.5257 | 3.300738 3.400454 3.465306 -0.156169 0.083630 0.133628 | 3.298787 3.399592 3.464937 -0.155954 0.081309 0.134031 |
| 102.3 | A | 0.9224 | 3.300012 3.400299 3.466079 -0.155139 0.081553 0.135191 | 3.299607 3.400130 3.464280 -0.157010 0.083257 0.132489 |
| 103.1 | A | 0.8002 | 3.298049 3.401210 3.463729 -0.155460 0.082093 0.135207 | 3.301571 3.398984 3.466674 -0.156602 0.082798 0.132467 |
| 104.2 | A | 0.6262 | 3.298511 3.401460 3.463898 -0.155771 0.082970 0.135203 | 3.301083 3.398699 3.466417 -0.156348 0.081949 0.132452 |
| 106.6 | A | 0.6710 | 3.299087 3.401228 3.464487 -0.155223 0.082506 0.133868 | 3.300477 3.398974 3.465967 -0.156926 0.082354 0.133809 |
| 107.5 | A | 0.7845 | 3.301290 3.398886 3.466339 -0.156989 0.083621 0.132914 | 3.298440 3.401427 3.464061 -0.155116 0.081316 0.134810 |
| 107.8 | A | 0.6365 | 3.299144 3.398397 3.465275 -0.156846 0.082715 0.133401 | 3.300425 3.401812 3.465082 -0.155278 0.082150 0.134314 |
| 109.3 | A | 0.4679 | 3.299691 3.399024 3.465215 -0.156716 0.083295 0.132620 | 3.299798 3.401056 3.465007 -0.155401 0.081553 0.135056 |
| 110.4 | A | 0.6484 | 3.302230 3.399832 3.466587 -0.155850 0.083020 0.132773 | 3.297424 3.400465 3.463811 -0.156294 0.081873 0.134909 |
| 110.7 | A | 0.5517 | 3.299420 3.398597 3.465766 -0.156530 0.082576 0.132392 | 3.300169 3.401648 3.464658 -0.155582 0.082335 0.135300 |
| 112.4 | A | 0.5201 | 3.299818 3.400398 3.464651 -0.156543 0.082592 0.134549 | 3.299773 3.399727 3.465669 -0.155618 0.082262 0.133130 |
| 113.3 | A | 0.4153 | 3.298721 3.401283 3.464233 -0.156068 0.081716 0.134198 | 3.300753 3.398805 3.465991 -0.156042 0.083147 0.133479 |
| 116.8 | A | 0.4905 | 3.300331 3.401450 3.465612 -0.155651 0.082578 0.133802 | 3.299069 3.398631 3.464641 -0.156433 0.082263 0.133903 |
| 118.2 | A | 0.5336 | 3.299190 3.400283 3.464468 -0.156089 0.082393 0.135186 | 3.300426 3.399835 3.465870 -0.156077 0.082504 0.132520 |
| 120.0 | A | 0.5020 | 3.299634 3.401751 3.464516 -0.155436 0.082091 0.135173 | 3.299964 3.398470 3.465845 -0.156695 0.082771 0.132525 |
| 121.6 | A | 0.5829 | 3.301130 3.400539 3.464488 -0.155498 0.082243 0.132656 | 3.298455 3.399638 3.465894 -0.156617 0.082605 0.135043 |
| 123.0 | A | 0.6551 | 3.297527 3.396167 3.462940 -0.157578 0.084525 0.134094 | 3.302138 3.404235 3.467436 -0.154461 0.080301 0.133593 |
| 126.5 | A | 0.5510 | 3.298984 3.401334 3.466219 -0.156413 0.082116 0.133967 | 3.300462 3.398790 3.463989 -0.155759 0.082721 0.133725 |
| 129.4 | A | 0.3740 | 3.301207 3.399064 3.465140 -0.156014 0.083915 0.132883 | 3.298309 3.400967 3.465038 -0.156158 0.080964 0.134781 |
| 130.8 | A | 0.4468 | 3.299401 3.399176 3.464588 -0.156541 0.082262 0.133917 | 3.300073 3.400919 3.465660 -0.155596 0.082624 0.133746 |
| 131.8 | A | 0.6083 | 3.300957 3.402066 3.465024 -0.156033 0.082140 0.133224 | 3.298634 3.398119 3.465330 -0.156071 0.082715 0.134436 |
| 134.4 | A | 0.5661 | 3.298916 3.400313 3.465206 -0.156090 0.082180 0.134274 | 3.300555 3.399811 3.465069 -0.156009 0.082672 0.133396 |
| 135.7 | A | 0.8338 | 3.301589 3.400940 3.468419 -0.157563 0.080662 0.133121 | 3.298184 3.399562 3.462209 -0.154655 0.084216 0.134587 |
| 137.1 | A | 0.5665 | 3.299250 3.399284 3.465121 -0.156894 0.080744 0.133949 | 3.300357 3.400989 3.465350 -0.155234 0.084146 0.133689 |
| 138.5 | A | 0.6598 | 3.300930 3.400807 3.465829 -0.155666 0.080857 0.134600 | 3.298743 3.399458 3.464412 -0.156496 0.084033 0.133071 |
| 141.2 | A | 0.5146 | 3.299958 3.399084 3.465052 -0.155650 0.083493 0.133461 | 3.299710 3.401211 3.465436 -0.156501 0.081376 0.134179 |
| 143.4 | A | 0.5202 | 3.297553 3.398925 3.464482 -0.155182 0.082616 0.134585 | 3.302142 3.401332 3.465959 -0.156949 0.082276 0.133071 |
| 145.6 | A | 0.4722 | 3.299265 3.400699 3.464524 -0.154154 0.083643 0.133800 | 3.300262 3.399434 3.465701 -0.158008 0.081225 0.133880 |
| 148.9 | A | 0.5904 | 3.299427 3.400243 3.464589 -0.156373 0.082259 0.134673 | 3.300414 3.399982 3.465820 -0.155786 0.082583 0.132992 |
| 149.7 | A | 0.5006 | 3.298782 3.398573 3.461882 -0.156306 0.083902 0.133686 | 3.300751 3.401540 3.468413 -0.155809 0.080972 0.133968 |
| 151.1 | A | 0.5748 | 3.299332 3.401048 3.467053 -0.155877 0.081484 0.133928 | 3.300357 3.399266 3.463377 -0.156223 0.083379 0.133723 |
| 153.0 | A | 0.5115 | 3.297114 3.397075 3.461570 -0.155410 0.082488 0.134230 | 3.302368 3.403063 3.468661 -0.156786 0.082395 0.133414 |
| 155.9 | A | 0.6921 | 3.298591 3.397466 3.463334 -0.156811 0.082096 0.133409 | 3.301186 3.402964 3.467099 -0.155444 0.082788 0.134232 |
| 158.7 | A | 0.5469 | 3.301473 3.400998 3.466418 -0.155481 0.081937 0.134059 | 3.298030 3.399166 3.463868 -0.156695 0.082967 0.133618 |
| 160.2 | A | 0.5489 | 3.300038 3.397309 3.463327 -0.156231 0.081195 0.134173 | 3.299516 3.402939 3.466910 -0.155991 0.083665 0.133507 |
| 161.5 | A | 0.5848 | 3.299698 3.399839 3.465561 -0.155745 0.083198 0.133496 | 3.299978 3.400354 3.464776 -0.156431 0.081674 0.134189 |
| 162.7 | A | 0.7154 | 3.298984 3.399383 3.464117 -0.154890 0.083831 0.133578 | 3.300815 3.401069 3.466456 -0.157349 0.080965 0.134103 |
| 164.6 | A | 0.5853 | 3.300684 3.400573 3.466664 -0.156967 0.082644 0.134040 | 3.298936 3.399562 3.463751 -0.155183 0.082256 0.133644 |
| 165.3 | A | 0.7786 | 3.298423 3.398452 3.464224 -0.156667 0.081524 0.134172 | 3.301682 3.402192 3.466689 -0.155743 0.083362 0.133466 |
| 167.4 | A | 0.6747 | 3.301957 3.403179 3.465889 -0.154727 0.083822 0.135101 | 3.297936 3.397301 3.464811 -0.157562 0.080993 0.132782 |
| 168.3 | A | 0.5633 | 3.301387 3.401705 3.465722 -0.155564 0.082314 0.134694 | 3.298292 3.398486 3.464664 -0.156624 0.082517 0.132996 |
| 171.3 | A | 0.6156 | 3.299015 3.397305 3.464196 -0.157586 0.082315 0.132769 | 3.300838 3.403120 3.466423 -0.154607 0.082560 0.134966 |
| 173.7 | A | 0.4725 | 3.299550 3.399665 3.466360 -0.156751 0.081877 0.132513 | 3.300033 3.400523 3.463912 -0.155463 0.082983 0.135203 |
| 175.5 | A | 0.5241 | 3.300177 3.400493 3.464334 -0.156707 0.081545 0.134799 | 3.299580 3.399755 3.466045 -0.155499 0.083266 0.132880 |
| 177.5 | A | 0.5098 | 3.298121 3.399650 3.466160 -0.155792 0.080781 0.133833 | 3.301583 3.400744 3.464425 -0.156378 0.084109 0.133824 |
| 180.0 | A | 0.4753 | 3.299875 3.398770 3.467144 -0.155453 0.080179 0.133180 | 3.299816 3.401489 3.463386 -0.156730 0.084695 0.134547 |
| 182.5 | A | 0.4105 | 3.299474 3.400275 3.464511 -0.156235 0.083363 0.133784 | 3.300286 3.400014 3.465968 -0.155978 0.081464 0.133905 |
| 184.3 | A | 0.4647 | 3.301111 3.399240 3.467773 -0.155173 0.080719 0.132136 | 3.298759 3.401054 3.462836 -0.157012 0.084139 0.135542 |
| 186.5 | A | 0.6042 | 3.298714 3.398372 3.464584 -0.156196 0.083493 0.133530 | 3.301371 3.402143 3.466401 -0.155950 0.081370 0.134207 |
| 187.2 | A | 0.6123 | 3.302151 3.399544 3.464529 -0.157171 0.082501 0.133060 | 3.297634 3.400869 3.466076 -0.155041 0.082426 0.134591 |
| 188.2 | A | 0.3554 | 3.301695 3.400194 3.466358 -0.155461 0.081361 0.133438 | 3.297840 3.399964 3.463958 -0.156706 0.083513 0.134219 |
| 190.4 | A | 0.3015 | 3.302168 3.400364 3.465852 -0.156210 0.081364 0.133448 | 3.297398 3.399787 3.464461 -0.155921 0.083480 0.134243 |
| 193.0 | A | 0.3260 | 3.299608 3.399724 3.464189 -0.156299 0.082051 0.134063 | 3.299982 3.400550 3.466287 -0.155833 0.082810 0.133677 |
| 193.9 | A | 0.4651 | 3.298396 3.400619 3.465587 -0.156001 0.081673 0.133708 | 3.301443 3.400175 3.465319 -0.156194 0.083182 0.134134 |
| 198.0 | A | 0.3815 | 3.299069 3.399829 3.466251 -0.155870 0.082947 0.133638 | 3.300677 3.400595 3.464410 -0.156273 0.081902 0.134005 |
| 198.3 | A | 0.3495 | 3.299556 3.401326 3.464307 -0.156177 0.082073 0.134136 | 3.299994 3.398977 3.466130 -0.155985 0.082786 0.133580 |
| 200.6 | A | 0.4711 | 3.301577 3.402520 3.464511 -0.156169 0.080424 0.134841 | 3.298360 3.398054 3.466330 -0.156107 0.084410 0.132873 |
| 202.5 | A | 0.3288 | 3.299152 3.399292 3.464670 -0.155690 0.082076 0.134010 | 3.300514 3.400963 3.465706 -0.156504 0.082779 0.133686 |
| 206.1 | A | 0.3672 | 3.299689 3.399277 3.465771 -0.156047 0.082559 0.133676 | 3.299914 3.400987 3.464650 -0.156160 0.082288 0.133981 |
| 207.3 | A | 0.3912 | 3.300607 3.400575 3.467381 -0.155792 0.082359 0.133531 | 3.299181 3.399871 3.463311 -0.156380 0.082520 0.134195 |
| 210.6 | A | 0.3943 | 3.301887 3.399934 3.466886 -0.156443 0.082723 0.133987 | 3.297935 3.400461 3.463719 -0.155736 0.082110 0.133772 |
| 211.7 | A | 0.4510 | 3.297216 3.400311 3.463956 -0.155615 0.082454 0.133189 | 3.302649 3.400178 3.466766 -0.156662 0.082408 0.134615 |
| 212.7 | A | 0.4608 | 3.298709 3.400283 3.464989 -0.155779 0.082577 0.133703 | 3.301224 3.400427 3.465871 -0.156575 0.082302 0.134063 |
| 216.0 | A | 0.4951 | 3.300366 3.399915 3.466233 -0.156214 0.082831 0.133647 | 3.300000 3.401082 3.464950 -0.156058 0.081970 0.134038 |
| 220.0 | A | 0.4530 | 3.299862 3.400397 3.465161 -0.156157 0.082249 0.133957 | 3.300133 3.400336 3.465671 -0.156091 0.082563 0.133840 |
| 223.5 | A | 0.4283 | 3.301082 3.401341 3.465450 -0.156022 0.081625 0.135381 | 3.298766 3.399176 3.465246 -0.156228 0.083316 0.132416 |
| 226.8 | A | 0.3370 | 3.300345 3.400868 3.464363 -0.156404 0.082239 0.133452 | 3.299260 3.399459 3.466166 -0.155777 0.082626 0.134215 |
| 228.3 | A | 0.3963 | 3.301029 3.401867 3.463674 -0.156651 0.081879 0.134118 | 3.298682 3.398639 3.467029 -0.155542 0.082961 0.133570 |
| 230.8 | A | 0.3738 | 3.298920 3.400345 3.461965 -0.156608 0.082827 0.133626 | 3.300933 3.400119 3.468657 -0.155648 0.082121 0.134064 |
| 233.9 | A | 0.3331 | 3.300157 3.399883 3.465324 -0.156065 0.082103 0.133832 | 3.299513 3.400435 3.465115 -0.156133 0.082810 0.133833 |
| 241.2 | A | 0.3647 | 3.298182 3.400098 3.465715 -0.155308 0.084162 0.133115 | 3.301606 3.400399 3.464912 -0.156925 0.080713 0.134548 |
| 246.3 | A | 0.3652 | 3.300277 3.400185 3.464483 -0.156198 0.082369 0.134276 | 3.299492 3.400430 3.466077 -0.156061 0.082545 0.133479 |
| 249.9 | A | 0.3725 | 3.297643 3.398566 3.466111 -0.156244 0.083533 0.132536 | 3.302246 3.402113 3.464563 -0.155989 0.081349 0.135181 |
| 253.3 | A | 0.3141 | 3.299195 3.399813 3.464552 -0.156445 0.081923 0.132981 | 3.300582 3.400645 3.466027 -0.155681 0.082904 0.134747 |
| 261.0 | A | 0.2940 | 3.299735 3.403915 3.461504 -0.158747 0.081923 0.132055 | 3.299874 3.396370 3.468852 -0.153473 0.083000 0.135576 |
| 263.1 | A | 0.3111 | 3.302864 3.397415 3.462832 -0.156089 0.080903 0.136995 | 3.296741 3.402939 3.467498 -0.156116 0.083972 0.130696 |
| 264.2 | A | 0.3594 | 3.299183 3.399959 3.466067 -0.156054 0.082770 0.133105 | 3.300731 3.400710 3.464684 -0.156160 0.082143 0.134589 |
| 269.1 | A | 0.3820 | 3.297884 3.399238 3.466997 -0.154884 0.082772 0.133694 | 3.302159 3.401573 3.463788 -0.157310 0.082091 0.134074 |
| 277.3 | A | 0.3588 | 3.299236 3.400067 3.466210 -0.155695 0.083021 0.133240 | 3.300807 3.400754 3.464585 -0.156586 0.081859 0.134473 |
| 280.8 | A | 0.3241 | 3.303131 3.403999 3.467775 -0.156506 0.082967 0.134305 | 3.296780 3.396617 3.462892 -0.155737 0.081933 0.133353 |
| 282.3 | A | 0.3431 | 3.298986 3.398631 3.464106 -0.156358 0.081637 0.133724 | 3.301026 3.401977 3.466630 -0.155835 0.083257 0.133995 |
| 339.9 | A | 0.2158 | 3.300625 3.400589 3.465935 -0.157445 0.078768 0.133218 | 3.299096 3.399619 3.464595 -0.154798 0.086077 0.134490 |
| 340.8 | A | 0.2191 | 3.299790 3.399444 3.464352 -0.155515 0.084449 0.134237 | 3.299840 3.400880 3.466127 -0.156761 0.080396 0.133477 |
| 348.5 | A | 0.2940 | 3.300003 3.400876 3.464351 -0.156670 0.082986 0.134102 | 3.299865 3.399842 3.466537 -0.155537 0.081898 0.133741 |
| 352.2 | A | 0.3498 | 3.296461 3.399085 3.468799 -0.157369 0.078860 0.129999 | 3.303854 3.401864 3.462543 -0.155036 0.085944 0.137819 |
| 353.1 | A | 0.4092 | 3.301797 3.400657 3.463912 -0.156110 0.084029 0.135103 | 3.298624 3.400788 3.467986 -0.156416 0.080825 0.132780 |
| 355.3 | A | 0.3342 | 3.299448 3.400329 3.465759 -0.156168 0.083494 0.134510 | 3.300740 3.400695 3.465527 -0.156215 0.081302 0.133262 |
| 358.2 | A | 0.2939 | 3.296541 3.399459 3.470755 -0.154700 0.085317 0.132223 | 3.303396 3.401194 3.460184 -0.157694 0.079565 0.135523 |
| 361.2 | A | 0.2857 | 3.300153 3.399865 3.464606 -0.156551 0.082093 0.133942 | 3.299733 3.400711 3.466215 -0.155795 0.082797 0.133821 |
| 361.7 | A | 0.2909 | 3.301531 3.401105 3.465047 -0.157752 0.080162 0.133213 | 3.298560 3.399534 3.466004 -0.154557 0.084651 0.134534 |
| 362.2 | A | 0.3185 | 3.299417 3.400667 3.465229 -0.157133 0.081747 0.133668 | 3.300596 3.400360 3.465850 -0.155251 0.083111 0.134196 |
| 367.5 | A | 0.3042 | 3.301747 3.400498 3.461680 -0.156554 0.081553 0.135248 | 3.298255 3.400219 3.469456 -0.155782 0.083249 0.132475 |
| 367.8 | A | 0.2984 | 3.297193 3.400141 3.469938 -0.155277 0.083044 0.131723 | 3.302702 3.400849 3.461185 -0.157090 0.081777 0.136075 |
| 395.2 | A | 0.4398 | 3.290436 3.411507 3.462142 -0.169134 0.085571 0.130150 | 3.310528 3.390639 3.469911 -0.143609 0.079502 0.137602 |
| 400.5 | A | 0.3367 | 3.300017 3.399933 3.465604 -0.155822 0.082785 0.134112 | 3.300446 3.401164 3.465628 -0.156680 0.082216 0.133629 |
| 403.4 | A | 0.3851 | 3.302225 3.399475 3.465347 -0.154173 0.082686 0.134901 | 3.298416 3.402343 3.466335 -0.158413 0.082355 0.132840 |
| 406.2 | A | 0.4021 | 3.301693 3.397679 3.466165 -0.152466 0.081776 0.134488 | 3.298936 3.404330 3.465649 -0.160141 0.083323 0.133295 |
| 410.0 | A | 0.4160 | 3.299222 3.404724 3.465487 -0.161038 0.081619 0.131999 | 3.301703 3.397544 3.466686 -0.151759 0.083502 0.135696 |
| 411.2 | A | 0.3300 | 3.300520 3.399787 3.464788 -0.155598 0.082114 0.134698 | 3.299500 3.401482 3.466496 -0.156750 0.082935 0.133114 |
| 414.3 | A | 0.3618 | 3.297277 3.398092 3.463075 -0.155811 0.082726 0.133737 | 3.303292 3.403544 3.468433 -0.156840 0.082343 0.133985 |
| 416.2 | A | 0.2875 | 3.299334 3.400505 3.465380 -0.156067 0.082205 0.133396 | 3.300689 3.400413 3.465567 -0.156212 0.082795 0.134324 |
| 420.4 | A | 0.3297 | 3.302420 3.400361 3.465062 -0.155547 0.083053 0.135448 | 3.297901 3.401142 3.466241 -0.156927 0.082105 0.132366 |
| 423.7 | A | 0.2907 | 3.299375 3.399867 3.465070 -0.156168 0.082367 0.133856 | 3.300762 3.400983 3.465944 -0.156097 0.082677 0.133872 |
| 424.9 | A | 0.2579 | 3.299910 3.400629 3.465702 -0.156468 0.082541 0.133819 | 3.300096 3.400115 3.465070 -0.155959 0.082424 0.133929 |
| 425.9 | A | 0.2459 | 3.301885 3.401467 3.468190 -0.155317 0.083126 0.134180 | 3.298030 3.399082 3.462673 -0.156967 0.081888 0.133556 |
| 429.9 | A | 0.3547 | 3.299312 3.399432 3.464942 -0.156043 0.082360 0.133515 | 3.301483 3.402006 3.466679 -0.156042 0.082821 0.134382 |
| 434.1 | A | 0.3936 | 3.302593 3.401997 3.468876 -0.156987 0.083475 0.135086 | 3.298782 3.399959 3.463209 -0.155435 0.081574 0.132807 |
| 439.4 | A | 0.4003 | 3.299414 3.401123 3.467408 -0.155882 0.081526 0.132760 | 3.301679 3.401144 3.464953 -0.156568 0.083213 0.135236 |
| 440.7 | A | 0.3717 | 3.301143 3.398889 3.464164 -0.156110 0.082101 0.135107 | 3.299785 3.403247 3.467659 -0.156136 0.082811 0.132905 |
| 443.9 | A | 0.3182 | 3.301345 3.399123 3.464510 -0.156015 0.082073 0.134393 | 3.299421 3.402361 3.466912 -0.156111 0.082733 0.133447 |
| 449.0 | A | 0.3309 | 3.300100 3.399924 3.465571 -0.155720 0.082143 0.133737 | 3.300768 3.401370 3.466259 -0.156494 0.082718 0.133956 |
| 458.6 | A | 0.3882 | 3.305316 3.401213 3.469592 -0.155208 0.076043 0.129468 | 3.296105 3.401053 3.462671 -0.156958 0.088897 0.138466 |
| 460.2 | A | 0.3733 | 3.298859 3.403557 3.465676 -0.154806 0.080201 0.133499 | 3.302483 3.398304 3.466485 -0.157597 0.084816 0.134320 |
| 464.3 | A | 0.3711 | 3.300611 3.402047 3.466690 -0.156773 0.083084 0.133683 | 3.300791 3.400049 3.465603 -0.155643 0.082054 0.134042 |
| 468.7 | A | 0.3497 | 3.301817 3.398662 3.464448 -0.157081 0.083222 0.133663 | 3.299467 3.403019 3.467532 -0.155169 0.081780 0.134098 |
| 469.4 | A | 0.3575 | 3.302145 3.403045 3.467695 -0.156632 0.081966 0.133790 | 3.299216 3.399196 3.464401 -0.155681 0.082971 0.134127 |
| 472.3 | A | 0.4289 | 3.296868 3.397249 3.462649 -0.155649 0.083699 0.135874 | 3.305480 3.405901 3.470557 -0.156611 0.081249 0.131861 |
| 658.0 | A | 0.2000 | 3.299791 3.400054 3.464930 -0.156051 0.082231 0.134202 | 3.300199 3.400241 3.465440 -0.156135 0.082711 0.133297 |
| 673.4 | A | 0.1772 | 3.299559 3.398803 3.464792 -0.156475 0.082834 0.134336 | 3.300052 3.401557 3.465566 -0.155490 0.081997 0.133371 |
| 677.5 | A | 0.2091 | 3.299403 3.399242 3.465296 -0.156862 0.080864 0.133866 | 3.300737 3.400946 3.465283 -0.155183 0.084013 0.133681 |
| 680.4 | A | 0.1905 | 3.299552 3.397753 3.465156 -0.156790 0.082566 0.134887 | 3.300015 3.402672 3.465118 -0.155273 0.082310 0.132785 |
| 682.2 | A | 0.2245 | 3.299902 3.400865 3.464726 -0.155575 0.083239 0.133790 | 3.300138 3.399490 3.465743 -0.156573 0.081684 0.133750 |
| 697.3 | A | 0.3392 | 3.312150 3.402820 3.467203 -0.152931 0.079751 0.126165 | 3.289331 3.398278 3.463997 -0.159060 0.085516 0.141369 |
| 700.5 | A | 0.2946 | 3.296966 3.400228 3.465800 -0.156763 0.082834 0.136345 | 3.303157 3.400585 3.465244 -0.155177 0.082186 0.131345 |
| 710.1 | A | 0.2977 | 3.297797 3.400509 3.462310 -0.155763 0.081203 0.136451 | 3.303446 3.400295 3.468896 -0.156396 0.083893 0.130980 |
| 713.9 | A | 0.3042 | 3.298914 3.398954 3.465035 -0.155867 0.083171 0.131781 | 3.301890 3.402034 3.465861 -0.156224 0.081846 0.135708 |
| 717.7 | A | 0.2429 | 3.302294 3.393112 3.467365 -0.161041 0.082724 0.132233 | 3.297662 3.407804 3.463529 -0.150731 0.082106 0.135512 |
| 722.2 | A | 0.3343 | 3.301562 3.398703 3.467273 -0.156375 0.082730 0.132669 | 3.299333 3.402466 3.464714 -0.155797 0.081681 0.135068 |
| 723.2 | A | 0.2658 | 3.300589 3.399149 3.468046 -0.157380 0.082014 0.133145 | 3.299425 3.401595 3.463011 -0.154687 0.082734 0.134669 |
| 725.3 | A | 0.2671 | 3.300832 3.401337 3.468718 -0.158375 0.076499 0.136654 | 3.299344 3.399367 3.462504 -0.153857 0.088317 0.131125 |
| 733.5 | A | 0.3101 | 3.301251 3.401877 3.470148 -0.156870 0.081484 0.133845 | 3.299182 3.399566 3.461270 -0.155037 0.083347 0.134057 |
| 738.8 | A | 0.3758 | 3.303176 3.397950 3.459893 -0.153590 0.088340 0.132930 | 3.298130 3.403705 3.472079 -0.158666 0.076300 0.135018 |
| 739.4 | A | 0.3005 | 3.296168 3.408371 3.462267 -0.150691 0.080223 0.138385 | 3.304239 3.392743 3.469315 -0.161368 0.084666 0.129547 |
| 741.3 | A | 0.4170 | 3.298466 3.410719 3.487904 -0.162095 0.066978 0.137935 | 3.303523 3.391143 3.445558 -0.150546 0.097482 0.130190 |
| 745.2 | A | 0.3990 | 3.303076 3.401820 3.466911 -0.156046 0.082489 0.133553 | 3.298591 3.400062 3.465860 -0.155924 0.082012 0.134075 |
| 760.0 | A | 0.4103 | 3.293845 3.396843 3.487360 -0.155743 0.090002 0.126076 | 3.308707 3.405448 3.445968 -0.156335 0.075510 0.141968 |
| 766.1 | A | 0.2739 | 3.310004 3.403767 3.475978 -0.162194 0.081102 0.134833 | 3.290633 3.397415 3.455898 -0.150003 0.083619 0.132986 |
| 767.1 | A | 0.2809 | 3.296217 3.400065 3.461026 -0.150037 0.083080 0.132437 | 3.304365 3.401089 3.470897 -0.162290 0.081672 0.135496 |
| 773.4 | A | 0.3661 | 3.296304 3.400258 3.461465 -0.153902 0.081078 0.133852 | 3.305606 3.402105 3.471843 -0.158423 0.083692 0.134184 |
| 786.3 | A | 0.4366 | 3.308639 3.409273 3.474083 -0.155514 0.083881 0.135903 | 3.295071 3.395201 3.460000 -0.156550 0.080678 0.132872 |
| 801.0 | A | 0.2546 | 3.297512 3.401484 3.469338 -0.156043 0.083960 0.133762 | 3.303794 3.399693 3.462941 -0.156237 0.081129 0.133793 |
| 801.3 | A | 0.3377 | 3.311611 3.408384 3.481241 -0.155621 0.084049 0.136339 | 3.290975 3.394606 3.453317 -0.156147 0.080645 0.131499 |
| 802.6 | A | 0.3810 | 3.272682 3.373494 3.441074 -0.149401 0.078598 0.125351 | 3.329720 3.430792 3.493589 -0.163169 0.086039 0.142839 |
| 806.2 | A | 0.3954 | 3.322742 3.423934 3.500916 -0.155037 0.086704 0.138002 | 3.279797 3.380640 3.433545 -0.156549 0.078147 0.130214 |
| 813.5 | A | 0.3324 | 3.306527 3.397820 3.467986 -0.155213 0.082369 0.134300 | 3.296596 3.404996 3.465604 -0.157314 0.082459 0.133467 |
| 817.1 | A | 0.3476 | 3.304787 3.399622 3.469023 -0.154879 0.082480 0.134052 | 3.298208 3.403481 3.464555 -0.157137 0.083184 0.134442 |
| 821.5 | A | 0.2894 | 3.288515 3.389097 3.449856 -0.154638 0.080354 0.130336 | 3.313020 3.413759 3.482444 -0.157074 0.084500 0.138068 |
| 823.3 | A | 0.3252 | 3.306529 3.404864 3.469354 -0.156115 0.083424 0.136248 | 3.296171 3.397964 3.463823 -0.155995 0.081872 0.132325 |
| 827.2 | A | 0.3537 | 3.309750 3.414224 3.477705 -0.155014 0.082688 0.137279 | 3.292778 3.389273 3.456416 -0.157426 0.081791 0.130561 |
| 830.1 | A | 0.3095 | 3.314473 3.416591 3.475744 -0.158253 0.081998 0.141326 | 3.288551 3.386470 3.456824 -0.154216 0.082428 0.127430 |
| 832.7 | A | 0.3144 | 3.305664 3.404943 3.471930 -0.157044 0.085025 0.134766 | 3.297112 3.397300 3.461979 -0.155201 0.080703 0.133152 |
| 836.0 | A | 0.2916 | 3.307469 3.405525 3.473556 -0.156814 0.084891 0.134396 | 3.293929 3.396674 3.459707 -0.155386 0.080475 0.133274 |
| 842.8 | A | 0.2454 | 3.297669 3.398962 3.465971 -0.156177 0.082121 0.132408 | 3.303289 3.403177 3.465862 -0.156033 0.082924 0.135987 |

So the Raman tensors, in Å²/√amu, are as follows, with one for each partner of a degenerate mode.

| cm⁻¹ | Symmetry | xx | yy | zz | yz | xz | xy |
| --- | --- | --- | --- | --- | --- | --- | --- |
| 53.8 | A | -0.047 | -0.005 | 0.045 | -0.014 | -0.004 | -0.078 |
| 59.9 | A | -0.063 | 0.042 | 0.065 | 0.005 | -0.160 | -0.008 |
| 61.2 | A | -0.055 | -0.058 | -0.006 | 0.064 | 0.099 | 0.007 |
| 61.5 | A | 0.092 | -0.086 | -0.044 | -0.013 | 0.000 | -0.015 |
| 64.4 | A | 0.048 | -0.038 | -0.034 | -0.020 | -0.023 | -0.061 |
| 65.2 | A | 0.058 | -0.072 | -0.069 | -0.027 | 0.046 | -0.026 |
| 68.9 | A | 0.007 | 0.058 | 0.043 | -0.057 | -0.021 | 0.013 |
| 70.2 | A | 0.003 | -0.074 | -0.058 | 0.026 | 0.065 | -0.013 |
| 71.8 | A | 0.014 | 0.055 | 0.033 | -0.009 | 0.080 | 0.012 |
| 73.2 | A | -0.067 | -0.004 | -0.018 | -0.074 | 0.018 | 0.043 |
| 77.2 | A | -0.064 | -0.093 | -0.121 | 0.029 | 0.013 | -0.023 |
| 78.8 | A | -0.106 | 0.025 | -0.089 | 0.023 | 0.046 | -0.007 |
| 80.6 | A | -0.082 | -0.044 | -0.022 | 0.068 | 0.049 | -0.008 |
| 81.3 | A | -0.019 | -0.074 | -0.165 | -0.007 | 0.030 | 0.024 |
| 83.5 | A | 0.012 | -0.041 | -0.024 | 0.006 | -0.048 | -0.114 |
| 84.6 | A | 0.045 | 0.076 | 0.113 | 0.001 | -0.084 | -0.057 |
| 85.8 | A | 0.051 | 0.130 | 0.115 | 0.008 | -0.042 | -0.025 |
| 88.4 | A | 0.090 | 0.125 | 0.124 | 0.069 | -0.072 | -0.031 |
| 90.6 | A | 0.016 | 0.092 | -0.049 | -0.011 | 0.016 | -0.001 |
| 91.1 | A | 0.140 | -0.098 | 0.060 | 0.054 | 0.043 | -0.073 |
| 92.2 | A | 0.124 | -0.031 | 0.009 | 0.022 | 0.116 | 0.109 |
| 93.4 | A | 0.069 | 0.013 | 0.032 | -0.040 | 0.090 | -0.002 |
| 96.6 | A | 0.040 | -0.005 | 0.141 | -0.045 | -0.022 | -0.019 |
| 98.4 | A | -0.058 | -0.041 | 0.032 | 0.008 | 0.048 | 0.014 |
| 100.3 | A | 0.132 | 0.058 | 0.025 | -0.015 | 0.157 | -0.027 |
| 102.3 | A | 0.016 | 0.007 | 0.069 | 0.072 | -0.066 | 0.104 |
| 103.1 | A | -0.157 | 0.099 | -0.131 | 0.051 | -0.031 | 0.122 |
| 104.2 | A | -0.146 | 0.157 | -0.143 | 0.033 | 0.058 | 0.156 |
| 106.6 | A | -0.074 | 0.120 | -0.079 | 0.090 | 0.008 | 0.003 |
| 107.5 | A | 0.129 | -0.115 | 0.103 | -0.085 | 0.105 | -0.086 |
| 107.8 | A | -0.072 | -0.191 | 0.011 | -0.088 | 0.032 | -0.051 |
| 109.3 | A | -0.008 | -0.155 | 0.016 | -0.100 | 0.133 | -0.185 |
| 110.4 | A | 0.264 | -0.035 | 0.153 | 0.024 | 0.063 | -0.117 |
| 110.7 | A | -0.048 | -0.197 | 0.072 | -0.061 | 0.016 | -0.188 |
| 112.4 | A | 0.003 | 0.046 | -0.070 | -0.063 | 0.023 | 0.097 |
| 113.3 | A | -0.174 | 0.213 | -0.151 | -0.002 | -0.123 | 0.062 |
| 116.8 | A | 0.092 | 0.205 | 0.071 | 0.057 | 0.023 | -0.007 |
| 118.2 | A | -0.083 | 0.030 | -0.094 | -0.001 | -0.007 | 0.178 |
| 120.0 | A | -0.023 | 0.233 | -0.094 | 0.089 | -0.048 | 0.188 |
| 121.6 | A | 0.163 | 0.055 | -0.086 | 0.068 | -0.022 | -0.146 |
| 123.0 | A | -0.251 | -0.439 | -0.244 | -0.170 | 0.230 | 0.027 |
| 126.5 | A | -0.096 | 0.164 | 0.144 | -0.042 | -0.039 | 0.016 |
| 129.4 | A | 0.276 | -0.181 | 0.010 | 0.014 | 0.281 | -0.181 |
| 130.8 | A | -0.054 | -0.139 | -0.085 | -0.075 | -0.029 | 0.014 |
| 131.8 | A | 0.136 | 0.231 | -0.018 | 0.002 | -0.034 | -0.071 |
| 134.4 | A | -0.103 | 0.032 | 0.009 | -0.005 | -0.031 | 0.055 |
| 135.7 | A | 0.145 | 0.059 | 0.265 | -0.124 | -0.152 | -0.063 |
| 137.1 | A | -0.070 | -0.107 | -0.014 | -0.104 | -0.214 | 0.016 |
| 138.5 | A | 0.118 | 0.073 | 0.077 | 0.045 | -0.172 | 0.083 |
| 141.2 | A | 0.017 | -0.147 | -0.027 | 0.059 | 0.147 | -0.050 |
| 143.4 | A | -0.314 | -0.165 | -0.101 | 0.121 | 0.023 | 0.104 |
| 145.6 | A | -0.075 | 0.095 | -0.089 | 0.291 | 0.182 | -0.006 |
| 148.9 | A | -0.060 | 0.016 | -0.074 | -0.035 | -0.020 | 0.101 |
| 149.7 | A | -0.140 | -0.211 | -0.465 | -0.035 | 0.208 | -0.020 |
| 151.1 | A | -0.064 | 0.110 | 0.228 | 0.021 | -0.117 | 0.013 |
| 153.0 | A | -0.366 | -0.417 | -0.494 | 0.096 | 0.006 | 0.057 |
| 155.9 | A | -0.134 | -0.283 | -0.194 | -0.070 | -0.036 | -0.042 |
| 158.7 | A | 0.224 | 0.119 | 0.166 | 0.079 | -0.067 | 0.029 |
| 160.2 | A | 0.034 | -0.365 | -0.233 | -0.016 | -0.160 | 0.043 |
| 161.5 | A | -0.017 | -0.031 | 0.048 | 0.042 | 0.093 | -0.042 |
| 162.7 | A | -0.091 | -0.084 | -0.116 | 0.122 | 0.143 | -0.026 |
| 164.6 | A | 0.106 | 0.062 | 0.177 | -0.109 | 0.024 | 0.024 |
| 165.3 | A | -0.149 | -0.171 | -0.113 | -0.042 | -0.084 | 0.032 |
| 167.4 | A | 0.212 | 0.310 | 0.057 | 0.150 | 0.149 | 0.122 |
| 168.3 | A | 0.196 | 0.204 | 0.067 | 0.067 | -0.013 | 0.107 |
| 171.3 | A | -0.105 | -0.337 | -0.129 | -0.172 | -0.014 | -0.127 |
| 173.7 | A | -0.036 | -0.065 | 0.185 | -0.097 | -0.083 | -0.203 |
| 175.5 | A | 0.041 | 0.050 | -0.116 | -0.082 | -0.117 | 0.130 |
| 177.5 | A | -0.242 | -0.076 | 0.121 | 0.041 | -0.233 | 0.001 |
| 180.0 | A | 0.004 | -0.204 | 0.282 | 0.096 | -0.338 | -0.102 |
| 182.5 | A | -0.070 | 0.023 | -0.126 | -0.022 | 0.165 | -0.010 |
| 184.3 | A | 0.180 | -0.139 | 0.378 | 0.141 | -0.262 | -0.261 |
| 186.5 | A | -0.157 | -0.222 | -0.107 | -0.015 | 0.125 | -0.040 |
| 187.2 | A | 0.263 | -0.077 | -0.090 | -0.124 | 0.004 | -0.089 |
| 188.2 | A | 0.386 | 0.023 | 0.241 | 0.125 | -0.216 | -0.078 |
| 190.4 | A | 0.564 | 0.068 | 0.164 | -0.034 | -0.250 | -0.094 |
| 193.0 | A | -0.041 | -0.090 | -0.229 | -0.051 | -0.083 | 0.042 |
| 193.9 | A | -0.233 | 0.034 | 0.021 | 0.015 | -0.116 | -0.033 |
| 198.0 | A | -0.150 | -0.072 | 0.172 | 0.038 | 0.098 | -0.034 |
| 198.3 | A | -0.045 | 0.239 | -0.186 | -0.020 | -0.073 | 0.057 |
| 200.6 | A | 0.243 | 0.338 | -0.138 | -0.005 | -0.301 | 0.149 |
| 202.5 | A | -0.148 | -0.181 | -0.112 | 0.088 | -0.076 | 0.035 |
| 206.1 | A | -0.022 | -0.166 | 0.109 | 0.011 | 0.026 | -0.030 |
| 207.3 | A | 0.130 | 0.064 | 0.371 | 0.054 | -0.015 | -0.061 |
| 210.6 | A | 0.357 | -0.048 | 0.286 | -0.064 | 0.055 | 0.019 |
| 211.7 | A | -0.429 | 0.011 | -0.222 | 0.083 | 0.004 | -0.113 |
| 212.7 | A | -0.194 | -0.011 | -0.068 | 0.061 | 0.021 | -0.028 |
| 216.0 | A | 0.026 | -0.084 | 0.092 | -0.011 | 0.062 | -0.028 |
| 220.0 | A | -0.021 | 0.005 | -0.040 | -0.005 | -0.025 | 0.009 |
| 223.5 | A | 0.193 | 0.180 | 0.017 | 0.017 | -0.141 | 0.247 |
| 226.8 | A | 0.115 | 0.149 | -0.191 | -0.066 | -0.041 | -0.081 |
| 228.3 | A | 0.211 | 0.290 | -0.302 | -0.100 | -0.097 | 0.049 |
| 230.8 | A | -0.192 | 0.022 | -0.638 | -0.091 | 0.067 | -0.042 |
| 233.9 | A | 0.069 | -0.059 | 0.022 | 0.007 | -0.076 | 0.000 |
| 241.2 | A | -0.334 | -0.029 | 0.078 | 0.158 | 0.337 | -0.140 |
| 246.3 | A | 0.077 | -0.024 | -0.155 | -0.013 | -0.017 | 0.078 |
| 249.9 | A | -0.440 | -0.339 | 0.148 | -0.024 | 0.209 | -0.253 |
| 253.3 | A | -0.157 | -0.094 | -0.167 | -0.087 | -0.111 | -0.200 |
| 261.0 | A | -0.017 | 0.914 | -0.890 | -0.639 | -0.130 | -0.427 |
| 263.1 | A | 0.701 | -0.632 | -0.534 | 0.003 | -0.351 | 0.721 |
| 264.2 | A | -0.153 | -0.074 | 0.137 | 0.010 | 0.062 | -0.147 |
| 269.1 | A | -0.399 | -0.218 | 0.299 | 0.226 | 0.064 | -0.035 |
| 277.3 | A | -0.156 | -0.068 | 0.161 | 0.088 | 0.115 | -0.122 |
| 280.8 | A | 0.698 | 0.811 | 0.537 | -0.085 | 0.114 | 0.105 |
| 282.3 | A | -0.212 | -0.347 | -0.262 | -0.054 | -0.168 | -0.028 |
| 339.9 | A | 0.252 | 0.160 | 0.221 | -0.437 | -1.207 | -0.210 |
| 340.8 | A | -0.008 | -0.234 | -0.289 | 0.203 | 0.659 | 0.123 |
| 348.5 | A | 0.017 | 0.125 | -0.265 | -0.137 | 0.132 | 0.044 |
| 352.2 | A | -0.753 | -0.283 | 0.637 | -0.238 | -0.721 | -0.796 |
| 353.1 | A | 0.276 | -0.011 | -0.355 | 0.027 | 0.279 | 0.202 |
| 355.3 | A | -0.138 | -0.039 | 0.025 | 0.005 | 0.234 | 0.133 |
| 358.2 | A | -0.831 | -0.210 | 1.281 | 0.363 | 0.697 | -0.400 |
| 361.2 | A | 0.052 | -0.105 | -0.201 | -0.094 | -0.088 | 0.015 |
| 361.7 | A | 0.364 | 0.192 | -0.117 | -0.391 | -0.550 | -0.162 |
| 362.2 | A | -0.132 | 0.034 | -0.069 | -0.210 | -0.153 | -0.059 |
| 367.5 | A | 0.409 | 0.033 | -0.911 | -0.090 | -0.199 | 0.325 |
| 367.8 | A | -0.658 | -0.085 | 1.045 | 0.216 | 0.151 | -0.520 |
| 395.2 | A | -1.628 | 1.690 | -0.629 | -2.068 | 0.492 | -0.604 |
| 400.5 | A | -0.045 | -0.130 | -0.003 | 0.091 | 0.060 | 0.051 |
| 403.4 | A | 0.352 | -0.265 | -0.091 | 0.392 | 0.031 | 0.191 |
| 406.2 | A | 0.244 | -0.589 | 0.046 | 0.680 | -0.137 | 0.106 |
| 410.0 | A | -0.212 | 0.615 | -0.103 | -0.795 | -0.161 | -0.317 |
| 411.2 | A | 0.110 | -0.183 | -0.184 | 0.124 | -0.089 | 0.171 |
| 414.3 | A | -0.592 | -0.537 | -0.528 | 0.101 | 0.038 | -0.024 |
| 416.2 | A | -0.168 | 0.011 | -0.023 | 0.018 | -0.073 | -0.115 |
| 420.4 | A | 0.488 | -0.084 | -0.127 | 0.149 | 0.102 | 0.333 |
| 423.7 | A | -0.170 | -0.137 | -0.107 | -0.009 | -0.038 | -0.002 |
| 424.9 | A | -0.026 | 0.071 | 0.087 | -0.070 | 0.016 | -0.015 |
| 425.9 | A | 0.558 | 0.346 | 0.799 | 0.239 | 0.179 | 0.090 |
| 429.9 | A | -0.218 | -0.258 | -0.174 | 0.000 | -0.046 | -0.087 |
| 434.1 | A | 0.345 | 0.184 | 0.513 | -0.140 | 0.172 | 0.206 |
| 439.4 | A | -0.202 | -0.002 | 0.218 | 0.061 | -0.150 | -0.220 |
| 440.7 | A | 0.130 | -0.418 | -0.335 | 0.002 | -0.068 | 0.211 |
| 443.9 | A | 0.215 | -0.363 | -0.269 | 0.011 | -0.074 | 0.106 |
| 449.0 | A | -0.072 | -0.156 | -0.074 | 0.083 | -0.062 | -0.024 |
| 458.6 | A | 0.845 | 0.015 | 0.635 | 0.161 | -1.180 | -0.826 |
| 460.2 | A | -0.346 | 0.501 | -0.077 | 0.266 | -0.440 | -0.078 |
| 464.3 | A | -0.017 | 0.192 | 0.104 | -0.108 | 0.099 | -0.034 |
| 468.7 | A | 0.239 | -0.444 | -0.314 | -0.195 | 0.147 | -0.044 |
| 469.4 | A | 0.292 | 0.383 | 0.328 | -0.095 | -0.100 | -0.034 |
| 472.3 | A | -0.715 | -0.719 | -0.657 | 0.080 | 0.203 | 0.333 |
| 658.0 | A | -0.073 | -0.033 | -0.091 | 0.015 | -0.086 | 0.161 |
| 673.4 | A | -0.099 | -0.553 | -0.156 | -0.198 | 0.168 | 0.194 |
| 677.5 | A | -0.227 | -0.290 | 0.002 | -0.286 | -0.536 | 0.032 |
| 680.4 | A | -0.087 | -0.920 | 0.007 | -0.284 | 0.048 | 0.393 |
| 682.2 | A | -0.037 | 0.218 | -0.161 | 0.158 | 0.247 | 0.006 |
| 697.3 | A | 2.397 | 0.477 | 0.337 | 0.644 | -0.606 | -1.597 |
| 700.5 | A | -0.749 | -0.043 | 0.067 | -0.192 | 0.078 | 0.605 |
| 710.1 | A | -0.676 | 0.026 | -0.788 | 0.076 | -0.322 | 0.655 |
| 713.9 | A | -0.349 | -0.361 | -0.097 | 0.042 | 0.155 | -0.460 |
| 717.7 | A | 0.679 | -2.155 | 0.563 | -1.512 | 0.091 | -0.481 |
| 722.2 | A | 0.238 | -0.401 | 0.273 | -0.062 | 0.112 | -0.256 |
| 723.2 | A | 0.156 | -0.328 | 0.675 | -0.361 | -0.097 | -0.204 |
| 725.3 | A | 0.198 | 0.263 | 0.829 | -0.602 | -1.576 | 0.737 |
| 733.5 | A | 0.238 | 0.265 | 1.020 | -0.211 | -0.214 | -0.024 |
| 738.8 | A | 0.478 | -0.546 | -1.155 | 0.481 | 1.141 | -0.198 |
| 739.4 | A | -0.957 | 1.852 | -0.835 | 1.265 | -0.527 | 1.048 |
| 741.3 | A | -0.432 | 1.672 | 3.617 | -0.986 | -2.606 | 0.662 |
| 745.2 | A | 0.400 | 0.157 | 0.094 | -0.011 | 0.043 | -0.047 |
| 760.0 | A | -1.290 | -0.747 | 3.594 | 0.051 | 1.258 | -1.380 |
| 766.1 | A | 2.519 | 0.826 | 2.611 | -1.585 | -0.327 | 0.240 |
| 767.1 | A | -1.033 | -0.130 | -1.252 | 1.554 | 0.179 | -0.388 |
| 773.4 | A | -0.905 | -0.180 | -1.010 | 0.440 | -0.254 | -0.032 |
| 786.3 | A | 1.107 | 1.148 | 1.149 | 0.085 | 0.261 | 0.247 |
| 801.0 | A | -0.879 | 0.251 | 0.895 | 0.027 | 0.396 | -0.004 |
| 801.3 | A | 2.177 | 1.454 | 2.946 | 0.055 | 0.359 | 0.511 |
| 802.6 | A | -5.333 | -5.357 | -4.910 | 1.287 | -0.696 | -1.635 |
| 806.2 | A | 3.869 | 3.901 | 6.070 | 0.136 | 0.771 | 0.702 |
| 813.5 | A | 1.064 | -0.769 | 0.255 | 0.225 | -0.010 | 0.089 |
| 817.1 | A | 0.674 | -0.396 | 0.458 | 0.231 | -0.072 | -0.040 |
| 821.5 | A | -3.017 | -3.036 | -4.012 | 0.300 | -0.510 | -0.952 |
| 823.3 | A | 1.135 | 0.756 | 0.606 | -0.013 | 0.170 | 0.430 |
| 827.2 | A | 1.709 | 2.513 | 2.144 | 0.243 | 0.090 | 0.677 |
| 830.1 | A | 2.984 | 3.467 | 2.178 | -0.465 | -0.049 | 1.600 |
| 832.7 | A | 0.969 | 0.866 | 1.127 | -0.209 | 0.490 | 0.183 |
| 836.0 | A | 1.654 | 1.081 | 1.692 | -0.174 | 0.539 | 0.137 |
| 842.8 | A | -0.816 | -0.612 | 0.016 | -0.021 | -0.117 | -0.519 |

#### The lines of a powder

A powder sees only a tensor's mean a and its anisotropy γ, summed in squares over any partners. The activity, here for each primitive cell, is 45a² + 7γ², and the depolarisation ratio is 3γ²/(45a² + 4γ²), which is 0.75 unless the mode keeps the whole symmetry. For the strongest line, at 803 cm⁻¹ (A), a² = 27.0377 and γ² = 14.6323 Å⁴/amu, so 45a² + 7γ² = 1319.12. A line's area is the activity times (ν₀ − ν)⁴ (n + 1)/ν, where ν₀ is the laser's 18,797 cm⁻¹ and n is the mode's occupation, here 0.022 at 300 K. These modes include polar ones. Light that is sent straight back makes a wave along its own path, whose field mixes those modes and moves some of their scattering to other frequencies. So the waves were found for 300 directions, and each one's scattering was shared among the modes that it is made of, with a weight of 1/(1 + (Δ/15 cm⁻¹)⁴) for its distance Δ from each. That usually lowers a polar line's activity, and mixing can raise it. The depolarisation ratios are those of the plain tensors. For this line the activity that is seen becomes 1142.81. As the share of the light that is sent straight back, this line's is 99.5 × 10⁻⁹ per cm and steradian.

| cm⁻¹ | Symmetry | a² | γ² | Activity (Å⁴/amu) | Activity seen | Depolarisation | Area (strongest = 100) | Kinetic energy and motion |
| --- | --- | --- | --- | --- | --- | --- | --- | --- |
| 53.8 | A | 0 | 0.0256 | 0.179 | 0.179 | 0.75 | 1.2 | Eu 35%, O 23%, Cd 15% |
| 59.9 | A | 0.0002 | 0.0906 | 0.644 | 0.664 | 0.73 | 3.6 | Eu 38%, O 25%, Se 19% |
| 61.2 | A | 0.0016 | 0.0443 | 0.380 | 0.385 | 0.54 | 2.0 | Eu 32%, O 25%, Se 20% |
| 61.5 | A | 0.0002 | 0.0271 | 0.197 | 0.180 | 0.71 | 0.9 | Eu 38%, Cd 24%, Se 18% |
| 64.4 | A | 0.0001 | 0.0208 | 0.148 | 0.173 | 0.73 | 0.8 | Cd 31%, O 29%, Se 18% |
| 65.2 | A | 0.0008 | 0.0271 | 0.224 | 0.198 | 0.57 | 0.9 | Cd 36%, Se 20%, O 17% |
| 68.9 | A | 0.0013 | 0.0138 | 0.154 | 0.156 | 0.37 | 0.7 | Eu 39%, Cd 23%, Se 17% |
| 70.2 | A | 0.0018 | 0.0201 | 0.223 | 0.221 | 0.37 | 0.9 | Cd 34%, O 21%, Sr 20% |
| 71.8 | A | 0.0012 | 0.0212 | 0.201 | 0.190 | 0.46 | 0.7 | Cd 30%, Eu 24%, O 17% |
| 73.2 | A | 0.0009 | 0.0262 | 0.223 | 0.226 | 0.55 | 0.8 | Eu 23%, Se 23%, O 21% |
| 77.2 | A | 0.0086 | 0.0071 | 0.435 | 0.431 | 0.05 | 1.4 | Se 34%, Eu 25%, O 20% |
| 78.8 | A | 0.0032 | 0.0233 | 0.307 | 0.309 | 0.29 | 1.0 | Eu 35%, Se 24%, O 18% |
| 80.6 | A | 0.0024 | 0.0242 | 0.278 | 0.273 | 0.35 | 0.8 | Se 24%, Cd 24%, Eu 24% |
| 81.3 | A | 0.0074 | 0.0209 | 0.480 | 0.483 | 0.15 | 1.5 | Eu 33%, Se 27%, O 19% |
| 83.5 | A | 0.0003 | 0.0482 | 0.351 | 0.356 | 0.70 | 1.0 | Eu 34%, Cd 24%, Se 19% |
| 84.6 | A | 0.0061 | 0.0346 | 0.517 | 0.507 | 0.25 | 1.4 | Se 26%, O 23%, Eu 22% |
| 85.8 | A | 0.0097 | 0.0125 | 0.524 | 0.531 | 0.08 | 1.5 | O 26%, Eu 23%, Se 23% |
| 88.4 | A | 0.0128 | 0.0339 | 0.812 | 0.831 | 0.14 | 2.2 | Se 33%, O 28%, Cd 19% |
| 90.6 | A | 0.0004 | 0.0160 | 0.130 | 0.126 | 0.59 | 0.3 | Cd 31%, Se 22%, Sr 20% |
| 91.1 | A | 0.0011 | 0.0739 | 0.569 | 0.582 | 0.64 | 1.4 | Se 29%, Eu 21%, O 20% |
| 92.2 | A | 0.0012 | 0.0968 | 0.730 | 0.746 | 0.66 | 1.8 | O 27%, Se 24%, Eu 18% |
| 93.4 | A | 0.0014 | 0.0318 | 0.288 | 0.270 | 0.50 | 0.6 | Eu 25%, Se 24%, O 23% |
| 96.6 | A | 0.0034 | 0.0255 | 0.333 | 0.345 | 0.30 | 0.8 | Se 32%, O 29%, Eu 25% |
| 98.4 | A | 0.0005 | 0.0146 | 0.124 | 0.127 | 0.54 | 0.3 | Se 33%, O 29%, Cd 16% |
| 100.3 | A | 0.0052 | 0.0861 | 0.835 | 0.829 | 0.45 | 1.7 | Se 31%, O 30%, Eu 19% |
| 102.3 | A | 0.0009 | 0.0648 | 0.496 | 0.522 | 0.65 | 1.1 | Cd 34%, Sr 19%, Se 19% |
| 103.1 | A | 0.0040 | 0.115 | 0.983 | 0.932 | 0.54 | 1.9 | Eu 28%, Cd 27%, Se 24% |
| 104.2 | A | 0.0020 | 0.178 | 1.33 | 1.40 | 0.67 | 2.7 | Se 32%, O 22%, Eu 20% |
| 106.6 | A | 0.0001 | 0.0631 | 0.447 | 0.735 | 0.73 | 1.4 | O 24%, Se 22%, Eu 20% |
| 107.5 | A | 0.0015 | 0.131 | 0.986 | 0.949 | 0.66 | 1.8 | Se 26%, Sr 25%, O 21% |
| 107.8 | A | 0.0071 | 0.0649 | 0.772 | 0.530 | 0.34 | 1.0 | Se 30%, O 27%, Cd 21% |
| 109.3 | A | 0.0024 | 0.212 | 1.59 | 1.70 | 0.67 | 3.0 | Se 36%, O 32% |
| 110.4 | A | 0.0162 | 0.123 | 1.59 | 1.56 | 0.30 | 2.8 | Se 37%, O 30%, Sr 16% |
| 110.7 | A | 0.0034 | 0.172 | 1.36 | 1.43 | 0.61 | 2.5 | O 39%, Se 28%, Sr 16% |
| 112.4 | A | 0 | 0.0522 | 0.367 | 0.709 | 0.74 | 1.2 | O 42%, Se 37%; shifts SeO₃ groups |
| 113.3 | A | 0.0014 | 0.198 | 1.45 | 1.17 | 0.69 | 2.0 | O 37%, Se 31%, Sr 16% |
| 116.8 | A | 0.0150 | 0.0270 | 0.862 | 0.962 | 0.10 | 1.5 | Se 31%, O 28%, Sr 20% |
| 118.2 | A | 0.0024 | 0.109 | 0.871 | 1.03 | 0.60 | 1.6 | Se 35%, O 34% |
| 120.0 | A | 0.0015 | 0.226 | 1.65 | 1.54 | 0.70 | 2.3 | O 41%, Se 25%, Sr 17% |
| 121.6 | A | 0.0020 | 0.126 | 0.972 | 1.22 | 0.64 | 1.8 | O 34%, Se 30%, Eu 15% |
| 123.0 | A | 0.0969 | 0.283 | 6.34 | 5.45 | 0.15 | 7.9 | Se 32%, O 31%, Sr 18% |
| 126.5 | A | 0.0050 | 0.0734 | 0.741 | 0.935 | 0.42 | 1.3 | Eu 32%, O 25%, Se 25% |
| 129.4 | A | 0.0012 | 0.494 | 3.51 | 2.98 | 0.73 | 4.0 | O 43%, Se 23%, Cd 21% |
| 130.8 | A | 0.0086 | 0.0257 | 0.566 | 0.781 | 0.16 | 1.0 | Se 45%, O 38%; shifts SeO₃ groups |
| 131.8 | A | 0.0136 | 0.0659 | 1.07 | 1.00 | 0.23 | 1.3 | Se 31%, O 27%, Cd 21% |
| 134.4 | A | 0.0004 | 0.0277 | 0.214 | 0.526 | 0.64 | 0.7 | Se 32%, Cd 30%, O 28% |
| 135.7 | A | 0.0245 | 0.159 | 2.22 | 1.98 | 0.27 | 2.4 | Se 41%, O 24%, Cd 22% |
| 137.1 | A | 0.0041 | 0.177 | 1.42 | 1.62 | 0.60 | 1.9 | Se 35%, O 33% |
| 138.5 | A | 0.0079 | 0.117 | 1.17 | 1.10 | 0.42 | 1.3 | O 33%, Se 29%, Sr 17% |
| 141.2 | A | 0.0027 | 0.104 | 0.851 | 1.05 | 0.58 | 1.2 | O 39%, Se 38% |
| 143.4 | A | 0.0374 | 0.114 | 2.48 | 2.31 | 0.16 | 2.6 | O 39%, Se 30% |
| 145.6 | A | 0.0005 | 0.385 | 2.72 | 2.28 | 0.74 | 2.5 | O 35%, Se 27%, Sr 24% |
| 148.9 | A | 0.0015 | 0.0428 | 0.369 | 0.725 | 0.53 | 0.8 | Se 41%, O 35%; shifts SeO₃ groups |
| 149.7 | A | 0.0740 | 0.223 | 4.89 | 4.27 | 0.16 | 4.4 | Se 33%, O 32% |
| 151.1 | A | 0.0084 | 0.108 | 1.13 | 2.72 | 0.40 | 2.8 | Se 43%, O 34% |
| 153.0 | A | 0.181 | 0.0498 | 8.50 | 7.25 | 0.02 | 7.2 | Se 36%, O 32%, Cd 19% |
| 155.9 | A | 0.0414 | 0.0410 | 2.15 | 2.42 | 0.06 | 2.3 | Se 41%, O 32% |
| 158.7 | A | 0.0289 | 0.0430 | 1.60 | 1.74 | 0.09 | 1.6 | Se 42%, O 31%; shifts SeO₃ groups |
| 160.2 | A | 0.0354 | 0.207 | 3.04 | 2.21 | 0.26 | 2.0 | Se 36%, O 33%, Sr 18% |
| 161.5 | A | 0 | 0.0418 | 0.292 | 0.425 | 0.75 | 0.4 | Se 33%, O 31%, Eu 20% |
| 162.7 | A | 0.0094 | 0.109 | 1.19 | 1.33 | 0.38 | 1.2 | Se 41%, O 29% |
| 164.6 | A | 0.0132 | 0.0490 | 0.939 | 1.28 | 0.19 | 1.1 | Se 36%, O 31%, Sr 21% |
| 165.3 | A | 0.0208 | 0.0323 | 1.16 | 1.52 | 0.09 | 1.3 | Se 38%, O 29% |
| 167.4 | A | 0.0373 | 0.228 | 3.28 | 2.75 | 0.26 | 2.4 | O 36%, Se 35% |
| 168.3 | A | 0.0241 | 0.0662 | 1.55 | 1.61 | 0.15 | 1.4 | O 36%, Se 34% |
| 171.3 | A | 0.0362 | 0.187 | 2.94 | 2.74 | 0.24 | 2.3 | O 46%, Se 26%, Sr 19% |
| 173.7 | A | 0.0008 | 0.228 | 1.63 | 1.52 | 0.72 | 1.2 | O 44%, Se 24%, Sr 20% |
| 175.5 | A | 0.0001 | 0.138 | 0.973 | 1.39 | 0.75 | 1.1 | O 38%, Se 27%, Sr 22% |
| 177.5 | A | 0.0043 | 0.266 | 2.06 | 2.32 | 0.63 | 1.8 | O 43%, Se 29%, Sr 16% |
| 180.0 | A | 0.0008 | 0.581 | 4.10 | 3.26 | 0.74 | 2.5 | O 44%, Se 27% |
| 182.5 | A | 0.0034 | 0.100 | 0.854 | 2.12 | 0.54 | 1.6 | O 56%, Se 21%; turns SeO₃ groups |
| 184.3 | A | 0.0196 | 0.675 | 5.60 | 4.01 | 0.57 | 2.9 | O 48%, Se 30% |
| 186.5 | A | 0.0263 | 0.0624 | 1.62 | 2.31 | 0.13 | 1.6 | O 42%, Se 31%, Sr 16% |
| 187.2 | A | 0.0010 | 0.190 | 1.38 | 2.18 | 0.71 | 1.5 | O 33%, Sr 30%, Se 28% |
| 188.2 | A | 0.0469 | 0.305 | 4.25 | 2.74 | 0.27 | 1.9 | O 48%, Se 25%, Sr 22% |
| 190.4 | A | 0.0704 | 0.424 | 6.14 | 6.07 | 0.26 | 4.2 | O 58%, Se 24%; turns SeO₃ groups |
| 193.0 | A | 0.0144 | 0.0624 | 1.09 | 1.02 | 0.21 | 0.7 | O 74%, Se 19%; turns SeO₃ groups |
| 193.9 | A | 0.0036 | 0.112 | 0.944 | 0.816 | 0.55 | 0.5 | O 72%, Se 17%; turns SeO₃ groups |
| 198.0 | A | 0.0003 | 0.121 | 0.859 | 1.37 | 0.73 | 0.9 | O 73%, Se 18%; turns SeO₃ groups |
| 198.3 | A | 0 | 0.167 | 1.17 | 1.89 | 0.75 | 1.2 | O 57%, Se 20%; turns SeO₃ groups |
| 200.6 | A | 0.0218 | 0.529 | 4.69 | 2.93 | 0.51 | 1.9 | O 65%, Se 17%; turns SeO₃ groups |
| 202.5 | A | 0.0216 | 0.0480 | 1.31 | 1.59 | 0.12 | 1.0 | O 63%, Se 21%; turns SeO₃ groups |
| 206.1 | A | 0.0007 | 0.0617 | 0.463 | 0.910 | 0.67 | 0.6 | O 67%; turns SeO₃ groups |
| 207.3 | A | 0.0354 | 0.0983 | 2.28 | 2.05 | 0.15 | 1.2 | O 66%, Se 20%; turns SeO₃ groups |
| 210.6 | A | 0.0394 | 0.163 | 2.91 | 3.67 | 0.20 | 2.1 | O 62%, Se 20%; turns SeO₃ groups |
| 211.7 | A | 0.0456 | 0.204 | 3.48 | 2.61 | 0.21 | 1.5 | O 63%, Se 20%; turns SeO₃ groups |
| 212.7 | A | 0.0083 | 0.0414 | 0.665 | 0.819 | 0.23 | 0.5 | O 65%, Se 19%; turns SeO₃ groups |
| 216.0 | A | 0.0001 | 0.0381 | 0.272 | 0.540 | 0.72 | 0.3 | O 69%, Se 21%; turns SeO₃ groups |
| 220.0 | A | 0.0004 | 0.0037 | 0.0418 | 0.125 | 0.36 | 0.1 | O 69%, Se 16%; turns SeO₃ groups |
| 223.5 | A | 0.0169 | 0.271 | 2.66 | 2.03 | 0.44 | 1.1 | O 58%, Se 23%; turns SeO₃ groups |
| 226.8 | A | 0.0006 | 0.143 | 1.02 | 1.53 | 0.72 | 0.8 | O 74%; turns SeO₃ groups |
| 228.3 | A | 0.0044 | 0.375 | 2.82 | 2.26 | 0.66 | 1.2 | O 67%; turns SeO₃ groups |
| 230.8 | A | 0.0726 | 0.384 | 5.95 | 5.96 | 0.24 | 3.0 | O 86%; turns SeO₃ groups |
| 233.9 | A | 0.0001 | 0.0299 | 0.214 | 0.561 | 0.72 | 0.3 | O 85%; turns SeO₃ groups |
| 241.2 | A | 0.0091 | 0.612 | 4.69 | 4.38 | 0.64 | 2.1 | O 85%; turns SeO₃ groups |
| 246.3 | A | 0.0012 | 0.0602 | 0.474 | 0.994 | 0.62 | 0.5 | O 88%; turns SeO₃ groups |
| 249.9 | A | 0.0443 | 0.621 | 6.34 | 5.83 | 0.42 | 2.6 | O 91%; turns SeO₃ groups |
| 253.3 | A | 0.0195 | 0.185 | 2.17 | 2.26 | 0.34 | 1.0 | O 90%; turns SeO₃ groups |
| 261.0 | A | 0 | 4.27 | 29.9 | 29.7 | 0.75 | 12.3 | O 93%; turns SeO₃ groups |
| 263.1 | A | 0.0241 | 3.59 | 26.2 | 26.1 | 0.70 | 10.7 | O 88%; turns SeO₃ groups |
| 264.2 | A | 0.0009 | 0.144 | 1.05 | 1.23 | 0.70 | 0.5 | O 88%; turns SeO₃ groups |
| 269.1 | A | 0.0112 | 0.563 | 4.44 | 4.55 | 0.61 | 1.8 | O 91%; turns SeO₃ groups |
| 277.3 | A | 0.0004 | 0.189 | 1.34 | 2.75 | 0.73 | 1.0 | O 91%; turns SeO₃ groups |
| 280.8 | A | 0.465 | 0.150 | 22.0 | 19.8 | 0.02 | 7.3 | O 90%; turns SeO₃ groups |
| 282.3 | A | 0.0750 | 0.110 | 4.14 | 4.35 | 0.09 | 1.6 | O 89%; turns SeO₃ groups |
| 339.9 | A | 0.0446 | 5.08 | 37.6 | 41.1 | 0.68 | 11.4 | O 91%; bends SeO₃ groups |
| 340.8 | A | 0.0312 | 1.54 | 12.2 | 8.63 | 0.61 | 2.4 | O 90%; bends SeO₃ groups |
| 348.5 | A | 0.0017 | 0.236 | 1.73 | 1.73 | 0.69 | 0.5 | O 89%; bends SeO₃ groups |
| 352.2 | A | 0.0177 | 5.13 | 36.7 | 37.7 | 0.72 | 10.0 | O 92%; bends SeO₃ groups |
| 353.1 | A | 0.0009 | 0.658 | 4.64 | 3.76 | 0.74 | 1.0 | O 90%; bends SeO₃ groups |
| 355.3 | A | 0.0026 | 0.237 | 1.77 | 1.76 | 0.67 | 0.5 | O 92%; bends SeO₃ groups |
| 358.2 | A | 0.0064 | 5.87 | 41.4 | 41.5 | 0.74 | 10.7 | O 92%; bends SeO₃ groups |
| 361.2 | A | 0.0072 | 0.0995 | 1.02 | 2.75 | 0.41 | 0.7 | O 92%; bends SeO₃ groups |
| 361.7 | A | 0.0214 | 1.62 | 12.3 | 9.00 | 0.65 | 2.3 | O 92%; bends SeO₃ groups |
| 362.2 | A | 0.0031 | 0.234 | 1.78 | 3.05 | 0.65 | 0.8 | O 91%; bends SeO₃ groups |
| 367.5 | A | 0.0244 | 1.85 | 14.0 | 16.5 | 0.65 | 4.1 | O 92%; bends SeO₃ groups |
| 367.8 | A | 0.0102 | 3.27 | 23.4 | 20.9 | 0.72 | 5.2 | O 93%; bends SeO₃ groups |
| 395.2 | A | 0.0357 | 23.3 | 165 | 165 | 0.74 | 37.0 | O 90%; bends SeO₃ groups |
| 400.5 | A | 0.0035 | 0.0561 | 0.552 | 0.540 | 0.44 | 0.1 | O 89%; bends SeO₃ groups |
| 403.4 | A | 0 | 0.878 | 6.14 | 6.08 | 0.75 | 1.3 | O 90%; bends SeO₃ groups |
| 406.2 | A | 0.0100 | 2.05 | 14.8 | 14.8 | 0.71 | 3.2 | O 89%; bends SeO₃ groups |
| 410.0 | A | 0.0100 | 2.88 | 20.6 | 21.1 | 0.72 | 4.5 | O 91%; bends SeO₃ groups |
| 411.2 | A | 0.0074 | 0.244 | 2.04 | 2.33 | 0.56 | 0.5 | O 91%; bends SeO₃ groups |
| 414.3 | A | 0.305 | 0.0405 | 14.0 | 12.8 | 0.01 | 2.7 | O 92%; bends SeO₃ groups |
| 416.2 | A | 0.0036 | 0.0838 | 0.748 | 1.31 | 0.51 | 0.3 | O 90%; bends SeO₃ groups |
| 420.4 | A | 0.0085 | 0.786 | 5.88 | 5.87 | 0.67 | 1.2 | O 90%; bends SeO₃ groups |
| 423.7 | A | 0.0190 | 0.0075 | 0.909 | 1.49 | 0.03 | 0.3 | O 86%; bends SeO₃ groups |
| 424.9 | A | 0.0020 | 0.0275 | 0.280 | 2.21 | 0.42 | 0.4 | O 91%; bends SeO₃ groups |
| 425.9 | A | 0.322 | 0.447 | 17.6 | 15.4 | 0.08 | 3.1 | O 90%; bends SeO₃ groups |
| 429.9 | A | 0.0471 | 0.0345 | 2.36 | 2.15 | 0.05 | 0.4 | O 86%; bends SeO₃ groups |
| 434.1 | A | 0.121 | 0.357 | 7.93 | 7.53 | 0.16 | 1.5 | O 84%, Se 15%; bends SeO₃ groups |
| 439.4 | A | 0 | 0.357 | 2.50 | 2.68 | 0.75 | 0.5 | O 87%; bends SeO₃ groups |
| 440.7 | A | 0.0431 | 0.409 | 4.80 | 5.20 | 0.34 | 1.0 | O 84%, Se 16%; bends SeO₃ groups |
| 443.9 | A | 0.0192 | 0.339 | 3.24 | 2.56 | 0.46 | 0.5 | O 82%, Se 18%; bends SeO₃ groups |
| 449.0 | A | 0.0101 | 0.0409 | 0.741 | 1.36 | 0.20 | 0.3 | O 85%; bends SeO₃ groups |
| 458.6 | A | 0.248 | 6.86 | 59.2 | 57.6 | 0.53 | 10.5 | O 84%, Se 16%; bends SeO₃ groups |
| 460.2 | A | 0.0007 | 1.38 | 9.66 | 9.52 | 0.75 | 1.7 | O 84%, Se 16%; bends SeO₃ groups |
| 464.3 | A | 0.0086 | 0.101 | 1.10 | 0.997 | 0.38 | 0.2 | O 84%; bends SeO₃ groups |
| 468.7 | A | 0.0299 | 0.579 | 5.40 | 5.38 | 0.47 | 0.9 | O 83%, Se 16%; bends SeO₃ groups |
| 469.4 | A | 0.112 | 0.0668 | 5.50 | 5.72 | 0.04 | 1.0 | O 85%; bends SeO₃ groups |
| 472.3 | A | 0.486 | 0.480 | 25.2 | 24.8 | 0.06 | 4.3 | O 83%, Se 16%; bends SeO₃ groups |
| 658.0 | A | 0.0043 | 0.103 | 0.916 | 0.922 | 0.51 | 0.1 | O 81%, Se 19%; stretches Se–O out of phase |
| 673.4 | A | 0.0726 | 0.499 | 6.76 | 8.63 | 0.28 | 0.9 | O 81%, Se 19%; stretches Se–O out of phase |
| 677.5 | A | 0.0295 | 1.18 | 9.61 | 10.2 | 0.59 | 1.1 | O 81%, Se 19%; stretches Se–O out of phase |
| 680.4 | A | 0.111 | 1.49 | 15.5 | 11.0 | 0.41 | 1.2 | O 81%, Se 19%; stretches Se–O out of phase |
| 682.2 | A | 0 | 0.370 | 2.59 | 5.51 | 0.75 | 0.6 | O 81%, Se 19%; stretches Se–O out of phase |
| 697.3 | A | 1.15 | 14.0 | 149 | 142 | 0.39 | 14.9 | O 82%, Se 18%; stretches Se–O out of phase |
| 700.5 | A | 0.0583 | 1.81 | 15.3 | 17.6 | 0.55 | 1.8 | O 81%, Se 19%; stretches Se–O out of phase |
| 710.1 | A | 0.230 | 2.20 | 25.7 | 23.9 | 0.34 | 2.4 | O 82%, Se 18%; stretches Se–O out of phase |
| 713.9 | A | 0.0722 | 0.779 | 8.70 | 9.99 | 0.37 | 1.0 | O 81%, Se 19%; stretches Se–O out of phase |
| 717.7 | A | 0.0926 | 15.3 | 111 | 110 | 0.70 | 11.0 | O 82%, Se 18%; stretches Se–O out of phase |
| 722.2 | A | 0.0013 | 0.676 | 4.79 | 10.5 | 0.73 | 1.0 | O 82%, Se 18%; stretches Se–O out of phase |
| 723.2 | A | 0.0281 | 1.30 | 10.4 | 13.2 | 0.60 | 1.3 | O 81%, Se 19%; stretches Se–O out of phase |
| 725.3 | A | 0.185 | 10.5 | 82.0 | 75.6 | 0.63 | 7.5 | O 82%, Se 18%; stretches Se–O out of phase |
| 733.5 | A | 0.258 | 0.863 | 17.6 | 18.5 | 0.17 | 1.8 | O 82%, Se 18%; stretches Se–O out of phase |
| 738.8 | A | 0.166 | 6.76 | 54.8 | 47.4 | 0.59 | 4.6 | O 81%, Se 19%; stretches Se–O out of phase |
| 739.4 | A | 0.0004 | 16.5 | 115 | 115 | 0.75 | 11.1 | O 82%, Se 18%; stretches Se–O out of phase |
| 741.3 | A | 2.62 | 36.9 | 376 | 370 | 0.42 | 35.8 | O 82%, Se 17%; stretches Se–O out of phase |
| 745.2 | A | 0.0471 | 0.0910 | 2.76 | 7.38 | 0.11 | 0.7 | O 82%, Se 18%; stretches Se–O out of phase |
| 760.0 | A | 0.269 | 32.0 | 236 | 233 | 0.69 | 21.8 | O 83%, Se 17%; stretches Se–O out of phase |
| 766.1 | A | 3.94 | 11.1 | 255 | 244 | 0.15 | 22.7 | O 83%, Se 17%; stretches Se–O out of phase |
| 767.1 | A | 0.648 | 8.85 | 91.1 | 90.7 | 0.41 | 8.4 | O 83%, Se 17%; stretches Se–O out of phase |
| 773.4 | A | 0.488 | 1.39 | 31.7 | 30.6 | 0.15 | 2.8 | O 84%, Se 16%; stretches Se–O |
| 786.3 | A | 1.29 | 0.412 | 60.8 | 54.4 | 0.02 | 4.9 | O 85%, Se 15%; stretches Se–O |
| 801.0 | A | 0.0079 | 2.89 | 20.6 | 45.1 | 0.73 | 4.0 | O 88%; stretches Se–O |
| 801.3 | A | 4.81 | 2.85 | 236 | 381 | 0.04 | 33.4 | O 89%; stretches Se–O symmetrically |
| 802.6 | A | 27.0 | 14.6 | 1319 | 1143 | 0.03 | 100.0 | O 86%; stretches Se–O |
| 806.2 | A | 21.3 | 8.09 | 1014 | 998 | 0.02 | 86.9 | O 88%; stretches Se–O |
| 813.5 | A | 0.0337 | 2.71 | 20.5 | 25.0 | 0.66 | 2.1 | O 90%; stretches Se–O symmetrically |
| 817.1 | A | 0.0603 | 1.14 | 10.7 | 28.2 | 0.47 | 2.4 | O 88%; stretches Se–O |
| 821.5 | A | 11.3 | 4.74 | 540 | 526 | 0.03 | 44.7 | O 89%; stretches Se–O |
| 823.3 | A | 0.693 | 0.864 | 37.2 | 54.5 | 0.07 | 4.6 | O 89%; stretches Se–O |
| 827.2 | A | 4.50 | 2.06 | 217 | 213 | 0.03 | 18.0 | O 89%; stretches Se–O |
| 830.1 | A | 8.27 | 9.60 | 439 | 404 | 0.07 | 33.9 | O 88%; stretches Se–O |
| 832.7 | A | 0.975 | 1.00 | 50.9 | 70.3 | 0.06 | 5.9 | O 87%; stretches Se–O |
| 836.0 | A | 2.18 | 1.37 | 108 | 94.7 | 0.04 | 7.9 | O 88%; stretches Se–O |
| 842.8 | A | 0.221 | 1.41 | 19.9 | 17.2 | 0.27 | 1.4 | O 88%; stretches Se–O |

The Raman tensors are static ones, which hold for a laser well below the crystal's electronic transitions. On its k-mesh, r²SCAN+rVV10+U gives a gap of 3.77 eV and a smallest direct gap of 3.81 eV. The HSE06 run for the field gives a gap of 2.05 eV on its own mesh. The laser's 2.33 eV lies within the range of these gaps, so the light may be absorbed, and the scattering may be resonant or nearly so.

These gaps are only a guide to where absorption starts, since semilocal functionals tend to make gaps too small, a k-mesh can miss the band edges, and excitons are left out. The modes' frequencies and symmetries don't depend on the laser, but the strengths are those of scattering far from resonance, and a spectrum measured with this laser may have different ones.

A band gap doesn't give the energies of any transitions within the f shell of Eu, which can lie below it. One near the laser's energy could change the lines' strengths.

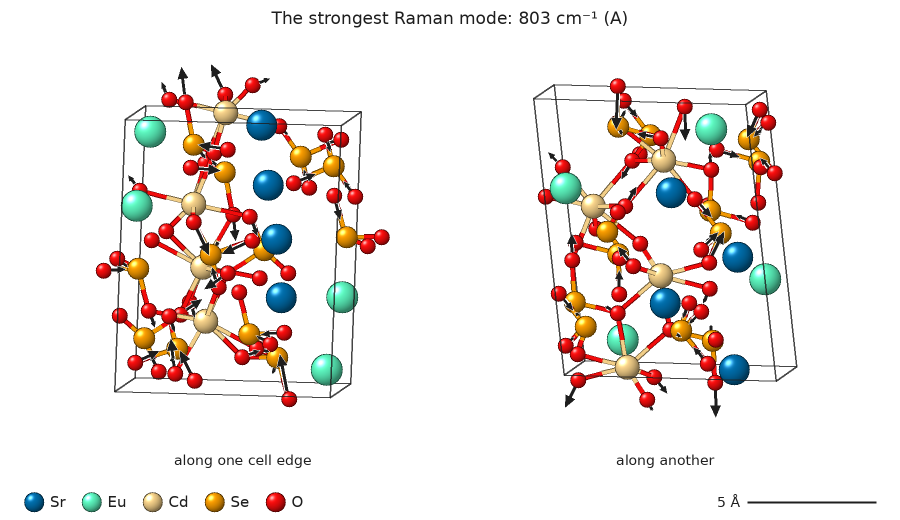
The strongest Raman mode of ordering F1-1 (P1), at 803 cm⁻¹ (A). Its kinetic energy and motion: O 86%; stretches Se–O. The arrows give the atoms' displacements, much enlarged and seen along two edges of the cell. Those under 15% of the largest are left out.

With each line a Lorentzian of 6 cm⁻¹, an assumed width, the spectrum's peaks are as follows, in % of the tallest.

| cm⁻¹ | Height |
| --- | --- |
| 61 | 4.5 |
| 71 | 2.7 |
| 85 | 4.5 |
| 91 | 4.5 |
| 110 | 8.9 |
| 122 | 8.8 |
| 130 | 6.3 |
| 136 | 5.7 |
| 152 | 9.2 |
| 167 | 5.3 |
| 188 | 6.3 |
| 199 | 3.6 |
| 211 | 3.5 |
| 230 | 3.1 |
| 241 | 2.2 |
| 250 | 3.2 |
| 262 | 12.9 |
| 281 | 5.9 |
| 340 | 8.9 |
| 352 | 9.0 |
| 358 | 9.7 |
| 368 | 7.2 |
| 395 | 22.4 |
| 406 | 5.4 |
| 410 | 5.5 |
| 420 | 2.5 |
| 426 | 3.2 |
| 434 | 1.9 |
| 440 | 1.7 |
| 459 | 7.4 |
| 472 | 3.6 |
| 680 | 2.0 |
| 698 | 10.0 |
| 718 | 9.0 |
| 725 | 8.1 |
| 741 | 29.4 |
| 760 | 18.0 |
| 766 | 22.1 |
| 787 | 8.2 |
| 803 | 100.0 |
| 822 | 37.9 |
| 830 | 34.3 |

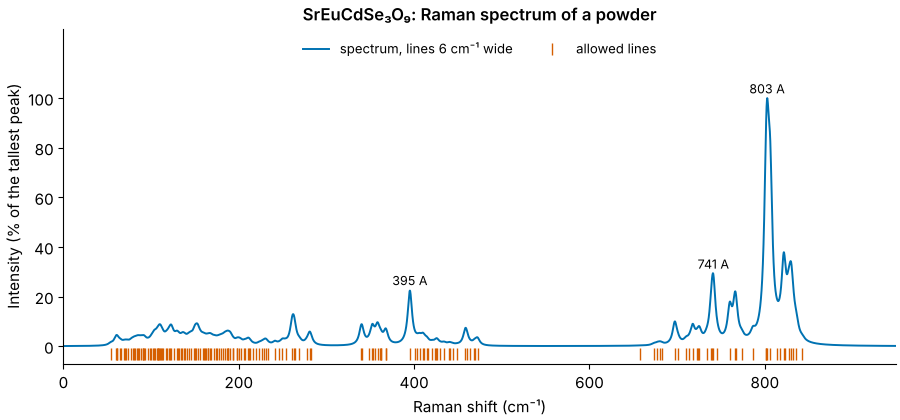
The Stokes Raman spectrum of a powder of ordering F1-1 (P1), for a laser at 532 nm and 300 K, with resonance left out, with an assumed width of 6 cm⁻¹. The ticks mark every real line that symmetry allows.

#### Error bars

Strong modes were repeated from a mesh of 3×3×2, which returned:

| cm⁻¹ | Symmetry | Q | At +Q | At −Q |
| --- | --- | --- | --- | --- |
| 802.6 | A | 0.3810 | 3.279930 3.378229 3.442424 -0.149022 0.079574 0.127168 | 3.338097 3.436380 3.495131 -0.162777 0.087157 0.145084 |
| 395.2 | A | 0.4398 | 3.298050 3.416696 3.463563 -0.168792 0.086616 0.132122 | 3.318427 3.395676 3.471364 -0.143179 0.080544 0.139646 |

For the mode at 803 cm⁻¹ (A), the tensor above, which is averaged over the symmetry, has a summed square of 90.87 Å⁴/amu. Times (8πQ/V)², with V = 895.29 Å³, that is 0.0104 for the change in ε∞. The repeat gives 0.01068, which differs by 3%, rounded up. For the mode at 395 cm⁻¹ (A), the tensor above, which is averaged over the symmetry, has a summed square of 15.67 Å⁴/amu. Times (8πQ/V)², with V = 895.29 Å³, that is 0.002387 for the change in ε∞. The repeat gives 0.002417, which differs by 2%, rounded up. The areas are uncertain by about as much.

The error bars are numerical, and rounded up. They leave out the functional's own error, which is usually the larger, and all effects of temperature.

### Ordering F1-107 (P1)

#### The Raman tensors

A vibration scatters light if it changes the polarisability. The modes are from r²SCAN+rVV10 with a Hubbard U of 8.93 eV on Eu. Each allowed mode was frozen in, by 0.03 Å for the atom that moves most and in both senses, and ε∞ was calculated for both in HSE06, in our DFT code, on a mesh of 2×2×2 k-points. The slope of the polarisability is V/4π times that of ε∞, and was averaged over the symmetry. This took the place of third-order perturbation theory, which was used only without spin.

The log of the vibrations tells of the spins and the U.

Our DFT code returned these values of ε∞, as xx, yy, zz, yz, xz and xy, with the normal coordinate Q in Å √amu:

| cm⁻¹ | Symmetry | Q | At +Q | At −Q |
| --- | --- | --- | --- | --- |
| 53.7 | A | 0.5883 | 3.297485 3.407924 3.470875 -0.147996 0.078459 0.126887 | 3.296568 3.407643 3.472013 -0.149709 0.077952 0.125421 |
| 54.2 | A | 0.4132 | 3.297213 3.407320 3.471310 -0.148873 0.078520 0.126267 | 3.296749 3.408158 3.471519 -0.148807 0.077913 0.125984 |
| 58.7 | A | 0.3855 | 3.297043 3.407309 3.471735 -0.149197 0.078217 0.125969 | 3.296894 3.408114 3.471052 -0.148484 0.078214 0.126277 |
| 60.4 | A | 0.7527 | 3.296181 3.407728 3.472627 -0.148279 0.078778 0.126386 | 3.297888 3.407960 3.470241 -0.149439 0.077653 0.125920 |
| 62.9 | A | 0.7750 | 3.295328 3.408579 3.471402 -0.149238 0.077718 0.126280 | 3.298836 3.407063 3.471608 -0.148489 0.078701 0.125984 |
| 65.7 | A | 0.8777 | 3.295678 3.408015 3.471801 -0.148840 0.078124 0.126030 | 3.298514 3.407814 3.471329 -0.148795 0.078235 0.126241 |
| 69.1 | A | 0.9647 | 3.297566 3.408425 3.473441 -0.150468 0.077944 0.126169 | 3.296714 3.407327 3.469692 -0.147247 0.078446 0.126012 |
| 69.3 | A | 0.7720 | 3.296036 3.406965 3.470968 -0.147984 0.078806 0.126412 | 3.298021 3.408671 3.471953 -0.149722 0.077595 0.125840 |
| 71.7 | A | 0.6876 | 3.296776 3.408034 3.470572 -0.148157 0.077797 0.126372 | 3.297360 3.407524 3.472366 -0.149503 0.078577 0.125916 |
| 72.5 | A | 0.5435 | 3.296887 3.407677 3.471897 -0.148413 0.078560 0.125491 | 3.297124 3.407844 3.470931 -0.149292 0.077848 0.126757 |
| 76.6 | A | 0.8656 | 3.296705 3.407706 3.471426 -0.149676 0.076844 0.126408 | 3.297473 3.408074 3.471603 -0.148049 0.079609 0.125836 |
| 78.0 | A | 0.8672 | 3.296610 3.407273 3.471918 -0.149010 0.079101 0.126424 | 3.297554 3.408455 3.471025 -0.148775 0.077316 0.125855 |
| 79.2 | A | 1.0025 | 3.297928 3.407781 3.472193 -0.149205 0.077159 0.124845 | 3.296151 3.407980 3.470785 -0.148468 0.079220 0.127412 |
| 80.7 | A | 0.8166 | 3.297052 3.406737 3.471424 -0.148303 0.078912 0.126642 | 3.297155 3.408951 3.471572 -0.149438 0.077499 0.125686 |
| 81.8 | A | 0.8630 | 3.296285 3.406372 3.470366 -0.149788 0.077528 0.126064 | 3.297877 3.409314 3.472712 -0.147894 0.078863 0.126223 |
| 82.3 | A | 0.7027 | 3.296393 3.407089 3.469859 -0.148752 0.079611 0.126508 | 3.297691 3.408515 3.473091 -0.148908 0.076817 0.125775 |
| 84.3 | A | 0.6466 | 3.296599 3.407522 3.471049 -0.148754 0.078170 0.125941 | 3.297444 3.407994 3.471758 -0.148920 0.078199 0.126329 |
| 85.8 | A | 0.5677 | 3.298056 3.407943 3.472780 -0.148957 0.078104 0.125635 | 3.296003 3.407544 3.470090 -0.148718 0.078312 0.126640 |
| 89.0 | A | 0.7268 | 3.296008 3.407741 3.471808 -0.148643 0.077211 0.125770 | 3.298211 3.407949 3.471162 -0.149108 0.079156 0.126492 |
| 92.2 | A | 0.8752 | 3.296245 3.408523 3.471183 -0.149556 0.077702 0.127264 | 3.298123 3.407192 3.471921 -0.148147 0.078720 0.124978 |
| 92.8 | A | 0.6327 | 3.297237 3.407772 3.471336 -0.148860 0.078311 0.125388 | 3.296838 3.407784 3.471542 -0.148817 0.078093 0.126869 |
| 93.6 | A | 0.5662 | 3.296613 3.407589 3.471288 -0.148896 0.078212 0.125915 | 3.297468 3.407998 3.471638 -0.148773 0.078192 0.126394 |
| 94.3 | A | 0.8017 | 3.295818 3.409111 3.471306 -0.149229 0.078713 0.127439 | 3.298395 3.406517 3.471605 -0.148465 0.077729 0.124838 |
| 96.5 | A | 0.7931 | 3.296804 3.409106 3.472000 -0.147937 0.077568 0.126876 | 3.297421 3.406560 3.470993 -0.149704 0.078887 0.125443 |
| 97.1 | A | 0.7204 | 3.298062 3.407827 3.472481 -0.148709 0.078739 0.126082 | 3.296138 3.407817 3.470457 -0.149002 0.077666 0.126228 |
| 98.8 | A | 0.8137 | 3.296052 3.409194 3.470791 -0.148075 0.077285 0.126483 | 3.298244 3.406665 3.472304 -0.149633 0.079136 0.125885 |
| 101.4 | A | 0.7666 | 3.297958 3.406393 3.471748 -0.149181 0.078375 0.125413 | 3.296239 3.409327 3.471279 -0.148438 0.078056 0.126904 |
| 102.5 | A | 0.8035 | 3.297308 3.405883 3.472806 -0.149512 0.078174 0.125330 | 3.297081 3.409874 3.470409 -0.148215 0.078237 0.126986 |
| 105.3 | A | 0.6774 | 3.298037 3.407410 3.472709 -0.148854 0.077925 0.126131 | 3.296239 3.408302 3.470387 -0.148780 0.078476 0.126167 |
| 107.4 | A | 0.5451 | 3.297527 3.407651 3.471504 -0.149142 0.078981 0.126480 | 3.296591 3.407985 3.471475 -0.148511 0.077436 0.125804 |
| 109.9 | A | 0.7579 | 3.295568 3.410691 3.470679 -0.148173 0.076938 0.127921 | 3.298840 3.405051 3.472515 -0.149480 0.079486 0.124393 |
| 110.6 | A | 0.5422 | 3.296313 3.408338 3.471500 -0.148859 0.077571 0.125752 | 3.297817 3.407338 3.471477 -0.148763 0.078827 0.126537 |
| 111.9 | A | 0.5308 | 3.296494 3.408932 3.470510 -0.148789 0.077105 0.126423 | 3.297686 3.406704 3.472503 -0.148914 0.079259 0.125873 |
| 112.2 | A | 0.5733 | 3.297065 3.409699 3.470992 -0.147820 0.076688 0.127802 | 3.297128 3.406040 3.472092 -0.149833 0.079751 0.124501 |
| 112.6 | A | 0.5437 | 3.296926 3.409029 3.470517 -0.148131 0.078580 0.127642 | 3.297294 3.406687 3.472541 -0.149513 0.077841 0.124662 |
| 114.3 | A | 0.6601 | 3.294242 3.405230 3.471059 -0.149532 0.079257 0.126944 | 3.299945 3.410494 3.471854 -0.148131 0.077156 0.125333 |
| 115.2 | A | 0.6991 | 3.298126 3.407947 3.470707 -0.147972 0.078270 0.127230 | 3.296181 3.407938 3.472449 -0.149663 0.078228 0.125116 |
| 117.7 | A | 0.5347 | 3.297917 3.406840 3.472243 -0.149320 0.079201 0.124805 | 3.296286 3.408835 3.470760 -0.148362 0.077223 0.127509 |
| 119.1 | A | 0.6536 | 3.296227 3.408140 3.471504 -0.148393 0.077942 0.126700 | 3.297931 3.407491 3.471485 -0.149284 0.078426 0.125669 |
| 122.7 | A | 0.4573 | 3.297684 3.408167 3.471469 -0.148687 0.078676 0.125267 | 3.296413 3.407435 3.471484 -0.148981 0.077726 0.127027 |
| 124.0 | A | 0.5543 | 3.298253 3.408926 3.472374 -0.148600 0.077202 0.126021 | 3.295881 3.406754 3.470598 -0.149034 0.079222 0.126282 |
| 125.4 | A | 0.6239 | 3.295533 3.405775 3.472154 -0.150034 0.078311 0.126655 | 3.298807 3.409955 3.470863 -0.147572 0.078077 0.125629 |
| 126.2 | A | 0.4788 | 3.295247 3.407347 3.470368 -0.148927 0.077736 0.126294 | 3.298823 3.408220 3.472538 -0.148750 0.078674 0.126006 |
| 127.3 | A | 0.7208 | 3.299009 3.407808 3.473034 -0.148693 0.078837 0.125303 | 3.295320 3.407981 3.470200 -0.149014 0.077637 0.126986 |
| 129.6 | A | 0.4767 | 3.294912 3.407824 3.471134 -0.148882 0.077588 0.127399 | 3.299298 3.407790 3.471841 -0.148840 0.078828 0.124862 |
| 132.9 | A | 0.5310 | 3.297701 3.408750 3.470876 -0.146938 0.079840 0.125528 | 3.296416 3.406871 3.472096 -0.150771 0.076571 0.126741 |
| 135.7 | A | 0.4927 | 3.298021 3.407116 3.471655 -0.149622 0.078119 0.125853 | 3.296106 3.408509 3.471287 -0.148072 0.078272 0.126410 |
| 137.1 | A | 0.5989 | 3.297057 3.404863 3.470744 -0.149582 0.078456 0.125081 | 3.297113 3.410846 3.472159 -0.148143 0.077928 0.127184 |
| 137.9 | A | 0.4857 | 3.296984 3.409304 3.471555 -0.148555 0.078370 0.126399 | 3.297145 3.406291 3.471425 -0.149118 0.078035 0.125902 |
| 138.4 | A | 0.6285 | 3.294167 3.404617 3.468621 -0.147533 0.079839 0.126715 | 3.299956 3.411184 3.474402 -0.150145 0.076580 0.125509 |
| 142.7 | A | 0.4998 | 3.297260 3.408804 3.472404 -0.149100 0.076357 0.126351 | 3.296810 3.406711 3.470506 -0.148597 0.080062 0.125894 |
| 144.8 | A | 0.5879 | 3.297477 3.407992 3.473057 -0.150041 0.077270 0.125834 | 3.296750 3.407799 3.470123 -0.147613 0.079212 0.126447 |
| 147.1 | A | 0.6227 | 3.298793 3.409680 3.474312 -0.149186 0.077217 0.125543 | 3.295570 3.406210 3.468934 -0.148487 0.079179 0.126756 |
| 147.7 | A | 0.6392 | 3.296701 3.407024 3.471174 -0.149244 0.077757 0.125497 | 3.297604 3.408792 3.471942 -0.148472 0.078678 0.126792 |
| 150.6 | A | 0.6479 | 3.296691 3.406881 3.470391 -0.148275 0.079737 0.125809 | 3.297654 3.408989 3.472790 -0.149429 0.076685 0.126460 |
| 151.2 | A | 0.5196 | 3.297070 3.407215 3.470964 -0.148150 0.077763 0.126096 | 3.297155 3.408470 3.472062 -0.149467 0.078605 0.126155 |
| 154.7 | A | 0.6276 | 3.297344 3.409492 3.474892 -0.148881 0.076453 0.125889 | 3.297035 3.406489 3.468379 -0.148890 0.080002 0.126425 |
| 157.0 | A | 0.5099 | 3.297072 3.409823 3.472960 -0.148560 0.079151 0.126117 | 3.297061 3.405819 3.470085 -0.149084 0.077252 0.126116 |
| 159.1 | A | 0.5478 | 3.296517 3.409196 3.470757 -0.148934 0.079172 0.125882 | 3.297734 3.406592 3.472211 -0.148783 0.077226 0.126391 |
| 160.7 | A | 0.3917 | 3.296432 3.406070 3.470302 -0.149103 0.077729 0.126274 | 3.297552 3.409438 3.472463 -0.148554 0.078689 0.125975 |
| 162.6 | A | 0.5647 | 3.298450 3.408327 3.471852 -0.147650 0.079515 0.125971 | 3.295707 3.407282 3.471114 -0.150088 0.076915 0.126319 |
| 166.9 | A | 0.5443 | 3.297373 3.407493 3.470559 -0.150166 0.079605 0.125797 | 3.296876 3.408349 3.472559 -0.147580 0.076813 0.126503 |
| 169.1 | A | 0.5594 | 3.297206 3.406939 3.472802 -0.148756 0.077496 0.125043 | 3.297197 3.408802 3.470314 -0.149003 0.078889 0.127253 |
| 170.2 | A | 0.4378 | 3.297003 3.406668 3.472940 -0.149233 0.077970 0.125102 | 3.297249 3.408986 3.470102 -0.148494 0.078426 0.127225 |
| 173.2 | A | 0.4739 | 3.296241 3.408021 3.471386 -0.148906 0.077056 0.126310 | 3.297846 3.407617 3.471535 -0.148769 0.079355 0.126024 |
| 174.6 | A | 0.6154 | 3.298397 3.408380 3.472308 -0.147707 0.076812 0.126022 | 3.296145 3.407485 3.471133 -0.150024 0.079560 0.126275 |
| 176.6 | A | 0.5281 | 3.296295 3.408533 3.473869 -0.148223 0.077643 0.126139 | 3.298034 3.407258 3.469229 -0.149450 0.078780 0.126161 |
| 177.8 | A | 0.6544 | 3.297389 3.408179 3.471211 -0.148704 0.078389 0.125842 | 3.297121 3.407784 3.472305 -0.148988 0.078076 0.126476 |
| 178.7 | A | 0.6049 | 3.293872 3.406380 3.470086 -0.149917 0.079037 0.125831 | 3.300591 3.409509 3.473295 -0.147851 0.077391 0.126490 |
| 180.6 | A | 0.5248 | 3.300153 3.409167 3.470667 -0.149405 0.080003 0.126493 | 3.294253 3.406773 3.472735 -0.148293 0.076416 0.125817 |
| 183.3 | A | 0.5611 | 3.298571 3.408977 3.472159 -0.148455 0.076428 0.125962 | 3.295971 3.406957 3.471277 -0.149238 0.079986 0.126288 |
| 185.2 | A | 0.4011 | 3.301906 3.408330 3.474997 -0.148467 0.076743 0.125375 | 3.292430 3.407495 3.468242 -0.149195 0.079645 0.126982 |
| 186.6 | A | 0.4883 | 3.297795 3.409038 3.471070 -0.149807 0.081327 0.127238 | 3.296603 3.406832 3.472242 -0.147905 0.075122 0.125129 |
| 188.3 | A | 0.4546 | 3.297559 3.408735 3.472019 -0.149116 0.077482 0.126474 | 3.296808 3.407119 3.471228 -0.148616 0.078950 0.125822 |
| 190.3 | A | 0.4939 | 3.296581 3.406921 3.472210 -0.148861 0.079350 0.124749 | 3.297925 3.408952 3.471163 -0.148846 0.077059 0.127605 |
| 192.6 | A | 0.3726 | 3.297299 3.408824 3.469778 -0.149231 0.077997 0.126684 | 3.296972 3.406969 3.473487 -0.148403 0.078376 0.125653 |
| 194.2 | A | 0.3359 | 3.297147 3.408407 3.473086 -0.148456 0.078249 0.125232 | 3.297182 3.407294 3.469966 -0.149248 0.078148 0.127059 |
| 196.7 | A | 0.4395 | 3.297139 3.408286 3.471585 -0.148206 0.077881 0.126510 | 3.297170 3.407719 3.471821 -0.149465 0.078503 0.125878 |
| 197.7 | A | 0.4932 | 3.297809 3.407928 3.471486 -0.148773 0.078425 0.127020 | 3.296594 3.408007 3.472084 -0.148870 0.077985 0.125331 |
| 198.5 | A | 0.3301 | 3.296468 3.407669 3.472098 -0.148703 0.079460 0.125969 | 3.297764 3.408150 3.471079 -0.149053 0.076912 0.126315 |
| 199.9 | A | 0.4849 | 3.298065 3.408551 3.472008 -0.149033 0.077816 0.127063 | 3.296477 3.407428 3.471349 -0.148839 0.078624 0.125238 |
| 202.4 | A | 0.4948 | 3.298185 3.409954 3.471148 -0.148777 0.077073 0.126926 | 3.296413 3.406157 3.472510 -0.148909 0.079301 0.125432 |
| 204.2 | A | 0.4390 | 3.297628 3.408386 3.470989 -0.149076 0.077523 0.127018 | 3.296827 3.407629 3.472507 -0.148713 0.078911 0.125276 |
| 206.7 | A | 0.3894 | 3.297436 3.410199 3.471389 -0.148571 0.078081 0.126100 | 3.296984 3.405747 3.471929 -0.149216 0.078334 0.126290 |
| 210.0 | A | 0.4206 | 3.296182 3.408612 3.470772 -0.148592 0.078591 0.125998 | 3.298345 3.407400 3.472669 -0.149131 0.077846 0.126314 |
| 211.6 | A | 0.4137 | 3.297350 3.407386 3.472220 -0.149287 0.078396 0.125453 | 3.296966 3.408624 3.471114 -0.148470 0.077988 0.126823 |
| 215.6 | A | 0.2618 | 3.297875 3.407846 3.471804 -0.149018 0.077691 0.126253 | 3.296224 3.407813 3.471149 -0.148698 0.078707 0.126007 |
| 217.9 | A | 0.3557 | 3.296595 3.407194 3.470271 -0.149086 0.078557 0.125422 | 3.297624 3.408551 3.472844 -0.148671 0.077843 0.126878 |
| 218.1 | A | 0.4187 | 3.297090 3.407852 3.469444 -0.149304 0.077618 0.125995 | 3.297376 3.408112 3.473978 -0.148342 0.078767 0.126369 |
| 221.2 | A | 0.4032 | 3.295270 3.407942 3.470600 -0.148897 0.077910 0.125246 | 3.299166 3.408151 3.472799 -0.148846 0.078456 0.127040 |
| 226.2 | A | 0.4542 | 3.300024 3.409504 3.474175 -0.149054 0.077993 0.126332 | 3.294479 3.406619 3.469253 -0.148712 0.078391 0.125998 |
| 228.2 | A | 0.4342 | 3.296526 3.406849 3.471921 -0.148343 0.078334 0.126487 | 3.297814 3.409158 3.471491 -0.149360 0.078021 0.125792 |
| 230.6 | A | 0.2989 | 3.296900 3.408763 3.469418 -0.149116 0.078547 0.126132 | 3.297188 3.406956 3.473644 -0.148552 0.077860 0.126165 |
| 235.9 | A | 0.2645 | 3.296352 3.407108 3.471944 -0.148564 0.078864 0.126015 | 3.297835 3.408611 3.471026 -0.149153 0.077547 0.126241 |
| 242.8 | A | 0.3551 | 3.297556 3.408832 3.469576 -0.150015 0.077464 0.126115 | 3.296767 3.407031 3.473650 -0.147742 0.079029 0.126173 |
| 245.5 | A | 0.3676 | 3.297700 3.407603 3.469790 -0.149481 0.077306 0.127257 | 3.296730 3.408453 3.473535 -0.148233 0.079118 0.125076 |
| 250.2 | A | 0.3065 | 3.298698 3.407879 3.471308 -0.148249 0.077957 0.127323 | 3.295544 3.407937 3.471738 -0.149446 0.078451 0.124993 |
| 254.7 | A | 0.3434 | 3.299622 3.411706 3.470137 -0.150635 0.077585 0.126014 | 3.294787 3.404344 3.473254 -0.147147 0.078906 0.126228 |
| 258.8 | A | 0.2847 | 3.297358 3.410979 3.470078 -0.150448 0.078312 0.124446 | 3.296854 3.404767 3.472997 -0.147287 0.078136 0.127817 |
| 262.1 | A | 0.3466 | 3.294637 3.410570 3.476006 -0.148643 0.079673 0.123217 | 3.299706 3.405397 3.467195 -0.149035 0.076708 0.129047 |
| 264.8 | A | 0.3472 | 3.295145 3.407828 3.469307 -0.149303 0.078680 0.125394 | 3.299311 3.408288 3.474060 -0.148450 0.077790 0.126905 |
| 269.4 | A | 0.2798 | 3.300004 3.407997 3.473427 -0.148107 0.078232 0.127703 | 3.294330 3.407875 3.469727 -0.149543 0.078175 0.124634 |
| 275.6 | A | 0.3132 | 3.297817 3.408535 3.469752 -0.149708 0.077791 0.125931 | 3.296597 3.407574 3.473605 -0.148059 0.078641 0.126308 |
| 282.0 | A | 0.2783 | 3.297052 3.406080 3.470945 -0.148241 0.077395 0.127181 | 3.297170 3.409723 3.472076 -0.149458 0.079013 0.125130 |
| 284.7 | A | 0.3437 | 3.299257 3.409954 3.473379 -0.149050 0.078416 0.126380 | 3.295235 3.406132 3.470104 -0.148714 0.078043 0.125847 |
| 338.5 | A | 0.2162 | 3.297989 3.408672 3.472512 -0.150142 0.074486 0.125430 | 3.296368 3.407074 3.470608 -0.147676 0.081910 0.126851 |
| 342.5 | A | 0.2723 | 3.297844 3.408740 3.470272 -0.148142 0.081056 0.127364 | 3.296505 3.407244 3.473170 -0.149617 0.075337 0.125044 |
| 348.2 | A | 0.2755 | 3.297339 3.409132 3.470389 -0.150137 0.077087 0.126321 | 3.297065 3.406903 3.473136 -0.147653 0.079282 0.126060 |
| 351.5 | A | 0.2508 | 3.298061 3.408207 3.470943 -0.148109 0.080689 0.127846 | 3.296360 3.407718 3.472348 -0.149744 0.075757 0.124509 |
| 353.5 | A | 0.3423 | 3.298546 3.409199 3.471384 -0.148095 0.079496 0.126954 | 3.296064 3.407183 3.472625 -0.149803 0.076887 0.125534 |
| 355.1 | A | 0.2676 | 3.300962 3.409425 3.467789 -0.149518 0.078791 0.129258 | 3.293528 3.406656 3.475709 -0.148251 0.077583 0.123135 |
| 358.2 | A | 0.3627 | 3.296160 3.406872 3.475282 -0.147168 0.078171 0.124530 | 3.298653 3.409825 3.468852 -0.150691 0.078193 0.127927 |
| 361.5 | A | 0.2427 | 3.298856 3.408440 3.470046 -0.149339 0.077443 0.127148 | 3.295459 3.407493 3.473278 -0.148509 0.078955 0.125151 |
| 363.3 | A | 0.3572 | 3.297831 3.409457 3.471289 -0.151610 0.075095 0.124957 | 3.297037 3.407238 3.473094 -0.146273 0.081224 0.127521 |
| 365.2 | A | 0.2930 | 3.294533 3.407596 3.476448 -0.147720 0.079433 0.124495 | 3.299965 3.408606 3.467231 -0.150126 0.076947 0.127884 |
| 365.9 | A | 0.2864 | 3.296830 3.406762 3.472045 -0.148445 0.078112 0.125578 | 3.297671 3.409528 3.471686 -0.149342 0.078251 0.126772 |
| 369.9 | A | 0.2334 | 3.298053 3.408174 3.468863 -0.149950 0.077244 0.126882 | 3.296246 3.407714 3.474590 -0.147820 0.079112 0.125451 |
| 396.5 | A | 0.4504 | 3.287202 3.420165 3.469049 -0.162912 0.081105 0.122036 | 3.308249 3.397528 3.475810 -0.135387 0.075597 0.130301 |
| 400.9 | A | 0.3356 | 3.297366 3.407043 3.472272 -0.148222 0.078519 0.126332 | 3.297622 3.409557 3.471475 -0.149869 0.078067 0.125951 |
| 403.8 | A | 0.2581 | 3.297343 3.408159 3.472573 -0.149190 0.078573 0.125771 | 3.296971 3.408032 3.470894 -0.148482 0.077950 0.126568 |
| 406.0 | A | 0.3054 | 3.298381 3.408216 3.473335 -0.148636 0.078103 0.126054 | 3.296458 3.408317 3.470392 -0.149472 0.078419 0.126195 |
| 410.7 | A | 0.3634 | 3.295883 3.410613 3.471386 -0.151286 0.078808 0.125507 | 3.299222 3.406267 3.472815 -0.146607 0.077753 0.126885 |
| 411.6 | A | 0.3444 | 3.298864 3.406704 3.472837 -0.146493 0.078801 0.127537 | 3.296225 3.410142 3.471191 -0.151489 0.077862 0.124764 |
| 414.8 | A | 0.3406 | 3.296963 3.410540 3.473382 -0.149686 0.079103 0.125790 | 3.298026 3.406483 3.470740 -0.148338 0.077536 0.126517 |
| 418.0 | A | 0.2205 | 3.297959 3.408304 3.472203 -0.148478 0.078361 0.126287 | 3.296380 3.407632 3.471096 -0.149215 0.078141 0.126035 |
| 418.6 | A | 0.3242 | 3.297980 3.410212 3.473348 -0.149568 0.078309 0.125740 | 3.296860 3.406629 3.470645 -0.148374 0.078287 0.126590 |
| 420.8 | A | 0.3045 | 3.296012 3.406278 3.468995 -0.149248 0.078344 0.126857 | 3.298740 3.410309 3.474781 -0.148643 0.078191 0.125469 |
| 422.9 | A | 0.3126 | 3.293531 3.406302 3.468849 -0.149843 0.078265 0.125480 | 3.301537 3.410561 3.475193 -0.148193 0.078316 0.126941 |
| 426.1 | A | 0.2399 | 3.298070 3.408393 3.471924 -0.149055 0.078962 0.126698 | 3.296328 3.407622 3.471437 -0.148660 0.077536 0.125637 |
| 431.4 | A | 0.2722 | 3.299202 3.408064 3.471421 -0.148479 0.078396 0.126774 | 3.295707 3.408152 3.472027 -0.149264 0.078110 0.125618 |
| 434.3 | A | 0.3599 | 3.296985 3.408690 3.471505 -0.149003 0.078495 0.125621 | 3.298344 3.408268 3.472845 -0.148994 0.077920 0.126808 |
| 439.4 | A | 0.3862 | 3.298451 3.408914 3.473044 -0.148087 0.077948 0.126257 | 3.297298 3.408508 3.471727 -0.149646 0.078479 0.126181 |
| 442.3 | A | 0.2857 | 3.297657 3.409219 3.473239 -0.148516 0.078671 0.126043 | 3.297179 3.407226 3.470582 -0.149150 0.077776 0.126347 |
| 446.2 | A | 0.3461 | 3.299466 3.409666 3.473628 -0.148033 0.077519 0.125798 | 3.296188 3.407630 3.470887 -0.149493 0.078851 0.126608 |
| 449.3 | A | 0.3577 | 3.297217 3.408901 3.472471 -0.148930 0.077599 0.125690 | 3.298294 3.408232 3.472422 -0.148762 0.078768 0.126679 |
| 458.0 | A | 0.4500 | 3.296635 3.409147 3.470515 -0.150278 0.085627 0.131748 | 3.300148 3.409209 3.475178 -0.147406 0.071000 0.120805 |
| 459.8 | A | 0.4063 | 3.299063 3.405210 3.471333 -0.150533 0.079307 0.125038 | 3.297059 3.412682 3.473875 -0.147507 0.077206 0.127383 |
| 464.4 | A | 0.3359 | 3.297810 3.407074 3.470138 -0.149354 0.077896 0.125750 | 3.297756 3.410302 3.474384 -0.148648 0.078757 0.126525 |
| 468.1 | A | 0.3838 | 3.303260 3.408966 3.474342 -0.148891 0.077590 0.124803 | 3.292820 3.408537 3.470775 -0.148760 0.078976 0.127673 |
| 470.3 | A | 0.3446 | 3.300453 3.412513 3.478007 -0.148370 0.076679 0.124271 | 3.295094 3.404688 3.466691 -0.149338 0.079805 0.128083 |
| 474.4 | A | 0.4102 | 3.294767 3.405410 3.470054 -0.148416 0.078460 0.126871 | 3.302182 3.413331 3.475729 -0.149152 0.077939 0.125521 |
| 663.6 | A | 0.1646 | 3.297155 3.406072 3.471487 -0.149544 0.079532 0.126488 | 3.296957 3.409705 3.471418 -0.147970 0.076895 0.125826 |
| 672.3 | A | 0.2053 | 3.296063 3.407875 3.471529 -0.148434 0.077978 0.126430 | 3.298545 3.408002 3.471571 -0.149212 0.078469 0.125707 |
| 676.1 | A | 0.2169 | 3.298152 3.409480 3.472293 -0.148841 0.078435 0.125389 | 3.296276 3.406668 3.470888 -0.148629 0.077901 0.126900 |
| 681.5 | A | 0.1980 | 3.297801 3.408454 3.471387 -0.148795 0.078535 0.125880 | 3.296627 3.407135 3.471684 -0.148888 0.077943 0.126279 |
| 683.1 | A | 0.2119 | 3.298550 3.407136 3.471999 -0.149494 0.076557 0.125312 | 3.296101 3.408585 3.471190 -0.148167 0.079919 0.126822 |
| 689.9 | A | 0.2225 | 3.298333 3.409736 3.471783 -0.147791 0.074645 0.124476 | 3.296081 3.406189 3.471509 -0.149771 0.081849 0.127734 |
| 698.9 | A | 0.3297 | 3.304401 3.413504 3.472335 -0.141995 0.077807 0.119602 | 3.290899 3.403401 3.471774 -0.155179 0.078726 0.132654 |
| 709.9 | A | 0.2894 | 3.299434 3.413591 3.471669 -0.146791 0.077041 0.125758 | 3.295484 3.402883 3.472264 -0.150686 0.079272 0.126492 |
| 712.8 | A | 0.3047 | 3.297122 3.409129 3.472261 -0.148820 0.079526 0.127624 | 3.297918 3.407703 3.471738 -0.148335 0.076996 0.124541 |
| 715.1 | A | 0.3212 | 3.294358 3.413226 3.470908 -0.144744 0.079843 0.128616 | 3.301077 3.403416 3.473212 -0.152690 0.076736 0.123617 |
| 716.6 | A | 0.3358 | 3.300823 3.401117 3.472475 -0.152695 0.081184 0.121931 | 3.294790 3.415684 3.472115 -0.144855 0.074970 0.130493 |
| 720.2 | A | 0.3777 | 3.303608 3.405913 3.469962 -0.150396 0.083396 0.123480 | 3.292875 3.411084 3.475213 -0.147242 0.072882 0.128843 |
| 728.1 | A | 0.3295 | 3.295181 3.408177 3.467661 -0.147675 0.080245 0.126359 | 3.300381 3.408640 3.476754 -0.149941 0.076261 0.126129 |
| 733.5 | A | 0.3802 | 3.298336 3.404322 3.458837 -0.146816 0.081694 0.127361 | 3.297765 3.412625 3.486090 -0.151007 0.074347 0.125119 |
| 736.1 | A | 0.2961 | 3.292348 3.411684 3.468480 -0.144096 0.080320 0.127956 | 3.302789 3.404771 3.475819 -0.153509 0.075989 0.124477 |
| 738.4 | A | 0.2997 | 3.297046 3.406484 3.467715 -0.147739 0.081394 0.123692 | 3.298011 3.410048 3.476588 -0.149878 0.074919 0.128534 |
| 742.7 | A | 0.3064 | 3.297476 3.400712 3.455450 -0.143178 0.088584 0.122137 | 3.297874 3.415814 3.489163 -0.154839 0.067668 0.130282 |
| 751.1 | A | 0.3160 | 3.298716 3.400149 3.485244 -0.151361 0.084790 0.119467 | 3.296871 3.416636 3.459252 -0.146313 0.072000 0.133120 |
| 755.2 | A | 0.4080 | 3.301463 3.405821 3.460638 -0.148564 0.078034 0.128005 | 3.294671 3.411530 3.485384 -0.149044 0.078378 0.124380 |
| 762.5 | A | 0.3580 | 3.291062 3.412451 3.477329 -0.139435 0.081059 0.124561 | 3.304900 3.405429 3.467654 -0.157595 0.075372 0.128059 |
| 770.2 | A | 0.3243 | 3.295264 3.406454 3.465730 -0.149113 0.077672 0.126286 | 3.300414 3.410409 3.479565 -0.148963 0.078541 0.126246 |
| 774.7 | A | 0.3953 | 3.294084 3.406050 3.464829 -0.148450 0.074404 0.126493 | 3.302735 3.411824 3.481711 -0.149485 0.082033 0.125913 |
| 786.9 | A | 0.4147 | 3.300148 3.410202 3.474801 -0.152375 0.073584 0.129214 | 3.297767 3.409129 3.472220 -0.145014 0.082459 0.123717 |
| 792.8 | A | 0.3156 | 3.314474 3.422365 3.480248 -0.153056 0.078856 0.130699 | 3.281790 3.395487 3.464362 -0.144520 0.077648 0.121990 |
| 798.0 | A | 0.2310 | 3.288765 3.400600 3.461601 -0.146979 0.077920 0.124436 | 3.306674 3.416335 3.482890 -0.150812 0.078272 0.127849 |
| 802.4 | A | 0.2370 | 3.284387 3.395333 3.456880 -0.148207 0.076643 0.122940 | 3.310837 3.421505 3.487604 -0.149168 0.079660 0.129492 |
| 807.9 | A | 0.2067 | 3.286012 3.396335 3.455347 -0.146872 0.075302 0.122104 | 3.309047 3.419952 3.488684 -0.150846 0.081136 0.130273 |
| 812.8 | A | 0.3359 | 3.299568 3.409402 3.474417 -0.149223 0.078784 0.127342 | 3.297754 3.408801 3.472142 -0.148216 0.077737 0.125037 |
| 816.9 | A | 0.3087 | 3.285981 3.397978 3.457825 -0.147415 0.075829 0.124279 | 3.310801 3.420635 3.487934 -0.150142 0.080935 0.128534 |
| 821.1 | A | 0.2128 | 3.303307 3.411393 3.477745 -0.147458 0.079898 0.127677 | 3.292440 3.404814 3.466826 -0.150037 0.077074 0.124688 |
| 823.8 | A | 0.3400 | 3.289710 3.398497 3.464229 -0.148717 0.078096 0.123080 | 3.306784 3.419814 3.482311 -0.148852 0.078129 0.129495 |
| 827.4 | A | 0.2600 | 3.298985 3.411126 3.473450 -0.148127 0.077140 0.128301 | 3.296341 3.405965 3.471003 -0.149752 0.079210 0.124128 |
| 829.8 | A | 0.2340 | 3.293132 3.404824 3.466467 -0.149339 0.076251 0.125960 | 3.303004 3.411921 3.478347 -0.148319 0.080829 0.126299 |
| 834.6 | A | 0.2575 | 3.300116 3.411501 3.474713 -0.149728 0.078596 0.127664 | 3.295324 3.405703 3.469479 -0.148187 0.077767 0.124992 |
| 836.5 | A | 0.4027 | 3.290095 3.400292 3.459745 -0.147059 0.076062 0.125575 | 3.307676 3.419781 3.489427 -0.150776 0.080992 0.126700 |
| 844.9 | A | 0.2437 | 3.292875 3.402400 3.463934 -0.148282 0.076907 0.125538 | 3.302176 3.414335 3.481259 -0.149561 0.079742 0.126638 |

So the Raman tensors, in Å²/√amu, are as follows, with one for each partner of a degenerate mode.

| cm⁻¹ | Symmetry | xx | yy | zz | yz | xz | xy |
| --- | --- | --- | --- | --- | --- | --- | --- |
| 53.7 | A | 0.055 | 0.017 | -0.069 | 0.104 | 0.031 | 0.089 |
| 54.2 | A | 0.040 | -0.072 | -0.018 | -0.006 | 0.052 | 0.024 |
| 58.7 | A | 0.014 | -0.074 | 0.063 | -0.066 | 0.000 | -0.028 |
| 60.4 | A | -0.081 | -0.011 | 0.113 | 0.055 | 0.053 | 0.022 |
| 62.9 | A | -0.161 | 0.070 | -0.009 | -0.034 | -0.045 | 0.014 |
| 65.7 | A | -0.115 | 0.008 | 0.019 | -0.002 | -0.005 | -0.009 |
| 69.1 | A | 0.031 | 0.041 | 0.138 | -0.119 | -0.019 | 0.006 |
| 69.3 | A | -0.092 | -0.079 | -0.045 | 0.080 | 0.056 | 0.026 |
| 71.7 | A | -0.030 | 0.026 | -0.093 | 0.070 | -0.040 | 0.024 |
| 72.5 | A | -0.016 | -0.011 | 0.063 | 0.058 | 0.047 | -0.083 |
| 76.6 | A | -0.032 | -0.015 | -0.007 | -0.067 | -0.114 | 0.024 |
| 78.0 | A | -0.039 | -0.049 | 0.037 | -0.010 | 0.073 | 0.023 |
| 79.2 | A | 0.063 | -0.007 | 0.050 | -0.026 | -0.073 | -0.091 |
| 80.7 | A | -0.004 | -0.097 | -0.006 | 0.049 | 0.062 | 0.042 |
| 81.8 | A | -0.066 | -0.121 | -0.097 | -0.078 | -0.055 | -0.007 |
| 82.3 | A | -0.066 | -0.072 | -0.164 | 0.008 | 0.142 | 0.037 |
| 84.3 | A | -0.047 | -0.026 | -0.039 | 0.009 | -0.002 | -0.021 |
| 85.8 | A | 0.129 | 0.025 | 0.169 | -0.015 | -0.013 | -0.063 |
| 89.0 | A | -0.108 | -0.010 | 0.032 | 0.023 | -0.095 | -0.035 |
| 92.2 | A | -0.076 | 0.054 | -0.030 | -0.057 | -0.041 | 0.093 |
| 92.8 | A | 0.022 | -0.001 | -0.012 | -0.002 | 0.012 | -0.083 |
| 93.6 | A | -0.054 | -0.026 | -0.022 | -0.008 | 0.001 | -0.030 |
| 94.3 | A | -0.114 | 0.115 | -0.013 | -0.034 | 0.044 | 0.115 |
| 96.5 | A | -0.028 | 0.114 | 0.045 | 0.079 | -0.059 | 0.064 |
| 97.1 | A | 0.095 | 0.000 | 0.100 | 0.014 | 0.053 | -0.007 |
| 98.8 | A | -0.096 | 0.111 | -0.066 | 0.068 | -0.081 | 0.026 |
| 101.4 | A | 0.080 | -0.136 | 0.022 | -0.034 | 0.015 | -0.069 |
| 102.5 | A | 0.010 | -0.177 | 0.106 | -0.057 | -0.003 | -0.073 |
| 105.3 | A | 0.094 | -0.047 | 0.122 | -0.004 | -0.029 | -0.002 |
| 107.4 | A | 0.061 | -0.022 | 0.002 | -0.041 | 0.101 | 0.044 |
| 109.9 | A | -0.154 | 0.265 | -0.086 | 0.061 | -0.120 | 0.166 |
| 110.6 | A | -0.099 | 0.066 | 0.002 | -0.006 | -0.082 | -0.052 |
| 111.9 | A | -0.080 | 0.149 | -0.134 | 0.008 | -0.144 | 0.037 |
| 112.2 | A | -0.004 | 0.227 | -0.068 | 0.125 | -0.190 | 0.205 |
| 112.6 | A | -0.024 | 0.153 | -0.133 | 0.090 | 0.048 | 0.195 |
| 114.3 | A | -0.308 | -0.284 | -0.043 | -0.076 | 0.113 | 0.087 |
| 115.2 | A | 0.099 | 0.000 | -0.089 | 0.086 | 0.002 | 0.108 |
| 117.7 | A | 0.109 | -0.133 | 0.099 | -0.064 | 0.132 | -0.180 |
| 119.1 | A | -0.093 | 0.035 | 0.001 | 0.049 | -0.026 | 0.056 |
| 122.7 | A | 0.099 | 0.057 | -0.001 | 0.023 | 0.074 | -0.137 |
| 124.0 | A | 0.152 | 0.139 | 0.114 | 0.028 | -0.130 | -0.017 |
| 125.4 | A | -0.187 | -0.238 | 0.074 | -0.140 | 0.013 | 0.059 |
| 126.2 | A | -0.266 | -0.065 | -0.161 | -0.013 | -0.070 | 0.021 |
| 127.3 | A | 0.182 | -0.009 | 0.140 | 0.016 | 0.059 | -0.083 |
| 129.6 | A | -0.327 | 0.003 | -0.053 | -0.003 | -0.093 | 0.189 |
| 132.9 | A | 0.086 | 0.126 | -0.082 | 0.257 | 0.219 | -0.081 |
| 135.7 | A | 0.138 | -0.101 | 0.027 | -0.112 | -0.011 | -0.040 |
| 137.1 | A | -0.003 | -0.356 | -0.084 | -0.086 | 0.031 | -0.125 |
| 137.9 | A | -0.012 | 0.221 | 0.010 | 0.041 | 0.025 | 0.036 |
| 138.4 | A | -0.328 | -0.372 | -0.327 | 0.148 | 0.185 | 0.068 |
| 142.7 | A | 0.032 | 0.149 | 0.135 | -0.036 | -0.264 | 0.033 |
| 144.8 | A | 0.044 | 0.012 | 0.178 | -0.147 | -0.118 | -0.037 |
| 147.1 | A | 0.184 | 0.198 | 0.307 | -0.040 | -0.112 | -0.069 |
| 147.7 | A | -0.050 | -0.098 | -0.043 | -0.043 | -0.051 | -0.072 |
| 150.6 | A | -0.053 | -0.116 | -0.132 | 0.063 | 0.168 | -0.036 |
| 151.2 | A | -0.006 | -0.086 | -0.075 | 0.090 | -0.058 | -0.004 |
| 154.7 | A | 0.018 | 0.170 | 0.369 | 0.001 | -0.201 | -0.030 |
| 157.0 | A | 0.001 | 0.280 | 0.201 | 0.037 | 0.133 | 0.000 |
| 159.1 | A | -0.079 | 0.169 | -0.094 | -0.010 | 0.126 | -0.033 |
| 160.7 | A | -0.102 | -0.306 | -0.196 | -0.050 | -0.087 | 0.027 |
| 162.6 | A | 0.173 | 0.066 | 0.047 | 0.154 | 0.164 | -0.022 |
| 166.9 | A | 0.033 | -0.056 | -0.131 | -0.169 | 0.183 | -0.046 |
| 169.1 | A | 0.001 | -0.119 | 0.158 | 0.016 | -0.089 | -0.141 |
| 170.2 | A | -0.020 | -0.188 | 0.231 | -0.060 | -0.037 | -0.173 |
| 173.2 | A | -0.121 | 0.030 | -0.011 | -0.010 | -0.173 | 0.021 |
| 174.6 | A | 0.130 | 0.052 | 0.068 | 0.134 | -0.159 | -0.015 |
| 176.6 | A | -0.117 | 0.086 | 0.313 | 0.083 | -0.077 | -0.001 |
| 177.8 | A | 0.015 | 0.021 | -0.060 | 0.015 | 0.017 | -0.034 |
| 178.7 | A | -0.395 | -0.184 | -0.189 | -0.122 | 0.097 | -0.039 |
| 180.6 | A | 0.400 | 0.162 | -0.140 | -0.075 | 0.243 | 0.046 |
| 183.3 | A | 0.165 | 0.128 | 0.056 | 0.050 | -0.226 | -0.021 |
| 185.2 | A | 0.841 | 0.074 | 0.600 | 0.065 | -0.258 | -0.143 |
| 186.6 | A | 0.087 | 0.161 | -0.085 | -0.139 | 0.452 | 0.154 |
| 188.3 | A | 0.059 | 0.127 | 0.062 | -0.039 | -0.115 | 0.051 |
| 190.3 | A | -0.097 | -0.146 | 0.075 | -0.001 | 0.165 | -0.206 |
| 192.6 | A | 0.031 | 0.177 | -0.354 | -0.079 | -0.036 | 0.099 |
| 194.2 | A | -0.004 | 0.118 | 0.331 | 0.084 | 0.011 | -0.194 |
| 196.7 | A | -0.003 | 0.046 | -0.019 | 0.102 | -0.050 | 0.051 |
| 197.7 | A | 0.088 | -0.006 | -0.043 | 0.007 | 0.032 | 0.122 |
| 198.5 | A | -0.140 | -0.052 | 0.110 | 0.038 | 0.275 | -0.037 |
| 199.9 | A | 0.117 | 0.082 | 0.048 | -0.014 | -0.059 | 0.134 |
| 202.4 | A | 0.127 | 0.273 | -0.098 | 0.010 | -0.160 | 0.108 |
| 204.2 | A | 0.065 | 0.061 | -0.123 | -0.029 | -0.113 | 0.141 |
| 206.7 | A | 0.041 | 0.407 | -0.049 | 0.059 | -0.023 | -0.017 |
| 210.0 | A | -0.183 | 0.103 | -0.161 | 0.046 | 0.063 | -0.027 |
| 211.6 | A | 0.033 | -0.107 | 0.095 | -0.070 | 0.035 | -0.118 |
| 215.6 | A | 0.224 | 0.004 | 0.089 | -0.044 | -0.138 | 0.033 |
| 217.9 | A | -0.103 | -0.136 | -0.258 | -0.042 | 0.071 | -0.146 |
| 218.1 | A | -0.024 | -0.022 | -0.385 | -0.082 | -0.098 | -0.032 |
| 221.2 | A | -0.344 | -0.018 | -0.194 | -0.005 | -0.048 | -0.158 |
| 226.2 | A | 0.435 | 0.226 | 0.386 | -0.027 | -0.031 | 0.026 |
| 228.2 | A | -0.106 | -0.189 | 0.035 | 0.083 | 0.026 | 0.057 |
| 230.6 | A | -0.034 | 0.215 | -0.503 | -0.067 | 0.082 | -0.004 |
| 235.9 | A | -0.200 | -0.202 | 0.124 | 0.079 | 0.177 | -0.030 |
| 242.8 | A | 0.079 | 0.181 | -0.408 | -0.228 | -0.157 | -0.006 |
| 245.5 | A | 0.094 | -0.082 | -0.363 | -0.121 | -0.175 | 0.211 |
| 250.2 | A | 0.366 | -0.007 | -0.050 | 0.139 | -0.057 | 0.271 |
| 254.7 | A | 0.501 | 0.763 | -0.323 | -0.362 | -0.137 | -0.022 |
| 258.8 | A | 0.063 | 0.777 | -0.365 | -0.395 | 0.022 | -0.421 |
| 262.1 | A | -0.521 | 0.531 | 0.905 | 0.040 | 0.305 | -0.599 |
| 264.8 | A | -0.427 | -0.047 | -0.487 | -0.087 | 0.091 | -0.155 |
| 269.4 | A | 0.722 | 0.016 | 0.471 | 0.183 | 0.007 | 0.390 |
| 275.6 | A | 0.139 | 0.109 | -0.438 | -0.187 | -0.097 | -0.043 |
| 282.0 | A | -0.015 | -0.466 | -0.145 | 0.156 | -0.207 | 0.262 |
| 284.7 | A | 0.417 | 0.396 | 0.339 | -0.035 | 0.039 | 0.055 |
| 338.5 | A | 0.267 | 0.263 | 0.314 | -0.406 | -1.223 | -0.234 |
| 342.5 | A | 0.175 | 0.196 | -0.379 | 0.193 | 0.748 | 0.303 |
| 348.2 | A | 0.035 | 0.288 | -0.355 | -0.321 | -0.284 | 0.034 |
| 351.5 | A | 0.241 | 0.069 | -0.199 | 0.232 | 0.700 | 0.474 |
| 353.5 | A | 0.258 | 0.210 | -0.129 | 0.178 | 0.271 | 0.148 |
| 355.1 | A | 0.989 | 0.368 | -1.054 | -0.169 | 0.161 | 0.815 |
| 358.2 | A | -0.245 | -0.290 | 0.631 | 0.346 | -0.002 | -0.333 |
| 361.5 | A | 0.498 | 0.139 | -0.474 | -0.122 | -0.222 | 0.293 |
| 363.3 | A | 0.079 | 0.221 | -0.180 | -0.532 | -0.611 | -0.256 |
| 365.2 | A | -0.660 | -0.123 | 1.120 | 0.292 | 0.302 | -0.412 |
| 365.9 | A | -0.105 | -0.344 | 0.045 | 0.111 | -0.017 | -0.148 |
| 369.9 | A | 0.276 | 0.070 | -0.873 | -0.325 | -0.285 | 0.218 |
| 396.5 | A | -1.663 | 1.789 | -0.534 | -2.175 | 0.435 | -0.653 |
| 400.9 | A | -0.027 | -0.267 | 0.085 | 0.175 | 0.048 | 0.040 |
| 403.8 | A | 0.051 | 0.018 | 0.232 | -0.098 | 0.086 | -0.110 |
| 406.0 | A | 0.224 | -0.012 | 0.343 | 0.097 | -0.037 | -0.016 |
| 410.7 | A | -0.327 | 0.426 | -0.140 | -0.458 | 0.103 | -0.135 |
| 411.6 | A | 0.273 | -0.355 | 0.170 | 0.516 | 0.097 | 0.287 |
| 414.8 | A | -0.111 | 0.424 | 0.276 | -0.141 | 0.164 | -0.076 |
| 418.0 | A | 0.255 | 0.108 | 0.179 | 0.119 | 0.035 | 0.041 |
| 418.6 | A | 0.123 | 0.393 | 0.297 | -0.131 | 0.002 | -0.093 |
| 420.8 | A | -0.319 | -0.471 | -0.677 | -0.071 | 0.018 | 0.162 |
| 422.9 | A | -0.912 | -0.485 | -0.722 | -0.188 | -0.006 | -0.166 |
| 426.1 | A | 0.258 | 0.114 | 0.072 | -0.059 | 0.212 | 0.157 |
| 431.4 | A | 0.457 | -0.012 | -0.079 | 0.103 | 0.037 | 0.151 |
| 434.3 | A | -0.134 | 0.042 | -0.133 | -0.001 | 0.057 | -0.117 |
| 439.4 | A | 0.106 | 0.037 | 0.121 | 0.144 | -0.049 | 0.007 |
| 442.3 | A | 0.060 | 0.248 | 0.331 | 0.079 | 0.112 | -0.038 |
| 446.2 | A | 0.337 | 0.209 | 0.282 | 0.150 | -0.137 | -0.083 |
| 449.3 | A | -0.107 | 0.067 | 0.005 | -0.017 | -0.116 | -0.098 |
| 458.0 | A | -0.278 | -0.005 | -0.369 | -0.227 | 1.157 | 0.866 |
| 459.8 | A | 0.176 | -0.655 | -0.223 | -0.265 | 0.184 | -0.205 |
| 464.4 | A | 0.006 | -0.342 | -0.450 | -0.075 | -0.091 | -0.082 |
| 468.1 | A | 0.968 | 0.040 | 0.331 | -0.012 | -0.129 | -0.266 |
| 470.3 | A | 0.554 | 0.808 | 1.169 | 0.100 | -0.323 | -0.394 |
| 474.4 | A | -0.644 | -0.687 | -0.493 | 0.064 | 0.045 | 0.117 |
| 663.6 | A | 0.043 | -0.786 | 0.015 | -0.340 | 0.570 | 0.143 |
| 672.3 | A | -0.430 | -0.022 | -0.007 | 0.135 | -0.085 | 0.125 |
| 676.1 | A | 0.308 | 0.462 | 0.231 | -0.035 | 0.088 | -0.248 |
| 681.5 | A | 0.211 | 0.237 | -0.053 | 0.017 | 0.106 | -0.072 |
| 683.1 | A | 0.411 | -0.243 | 0.136 | -0.223 | -0.565 | -0.254 |
| 689.9 | A | 0.360 | 0.568 | 0.044 | 0.317 | -1.153 | -0.521 |
| 698.9 | A | 1.458 | 1.091 | 0.061 | 1.424 | -0.099 | -1.409 |
| 709.9 | A | 0.486 | 1.317 | -0.073 | 0.479 | -0.274 | -0.090 |
| 712.8 | A | -0.093 | 0.167 | 0.061 | -0.057 | 0.296 | 0.360 |
| 715.1 | A | -0.745 | 1.087 | -0.255 | 0.881 | 0.344 | 0.554 |
| 716.6 | A | 0.640 | -1.544 | 0.038 | -0.831 | 0.659 | -0.908 |
| 720.2 | A | 1.012 | -0.487 | -0.495 | -0.297 | 0.991 | -0.505 |
| 728.1 | A | -0.562 | -0.050 | -0.982 | 0.245 | 0.430 | 0.025 |
| 733.5 | A | 0.053 | -0.777 | -2.552 | 0.392 | 0.688 | 0.210 |
| 736.1 | A | -1.255 | 0.831 | -0.882 | 1.132 | 0.521 | 0.418 |
| 738.4 | A | -0.115 | -0.423 | -1.054 | 0.254 | 0.769 | -0.575 |
| 742.7 | A | -0.046 | -1.755 | -3.917 | 1.355 | 2.430 | -0.946 |
| 751.1 | A | 0.208 | -1.857 | 2.928 | -0.569 | 1.441 | -1.538 |
| 755.2 | A | 0.593 | -0.498 | -2.159 | 0.042 | -0.030 | 0.316 |
| 762.5 | A | -1.376 | 0.698 | 0.962 | 1.806 | 0.565 | -0.348 |
| 770.2 | A | -0.565 | -0.434 | -1.518 | -0.016 | -0.095 | 0.004 |
| 774.7 | A | -0.779 | -0.520 | -1.520 | 0.093 | -0.687 | 0.052 |
| 786.9 | A | 0.204 | 0.092 | 0.222 | -0.632 | -0.762 | 0.472 |
| 792.8 | A | 3.687 | 3.032 | 1.792 | -0.963 | 0.136 | 0.982 |
| 798.0 | A | -2.760 | -2.425 | -3.281 | 0.591 | -0.054 | -0.526 |
| 802.4 | A | -3.973 | -3.931 | -4.615 | 0.144 | -0.453 | -0.984 |
| 807.9 | A | -3.966 | -4.067 | -5.740 | 0.684 | -1.005 | -1.407 |
| 812.8 | A | 0.192 | 0.064 | 0.241 | -0.107 | 0.111 | 0.244 |
| 816.9 | A | -2.862 | -2.613 | -3.472 | 0.315 | -0.589 | -0.491 |
| 821.1 | A | 1.818 | 1.100 | 1.826 | 0.431 | 0.472 | 0.500 |
| 823.8 | A | -1.788 | -2.232 | -1.893 | 0.014 | -0.003 | -0.672 |
| 827.4 | A | 0.362 | 0.707 | 0.335 | 0.223 | -0.283 | 0.571 |
| 829.8 | A | -1.502 | -1.080 | -1.807 | -0.155 | -0.696 | -0.052 |
| 834.6 | A | 0.663 | 0.802 | 0.724 | -0.213 | 0.115 | 0.369 |
| 836.5 | A | -1.554 | -1.723 | -2.624 | 0.329 | -0.436 | -0.099 |
| 844.9 | A | -1.359 | -1.744 | -2.531 | 0.187 | -0.414 | -0.161 |

#### The lines of a powder

A powder sees only a tensor's mean a and its anisotropy γ, summed in squares over any partners. The activity, here for each primitive cell, is 45a² + 7γ², and the depolarisation ratio is 3γ²/(45a² + 4γ²), which is 0.75 unless the mode keeps the whole symmetry. For the strongest line, at 808 cm⁻¹ (A), a² = 21.0780 and γ² = 13.3467 Å⁴/amu, so 45a² + 7γ² = 1041.94. A line's area is the activity times (ν₀ − ν)⁴ (n + 1)/ν, where ν₀ is the laser's 18,797 cm⁻¹ and n is the mode's occupation, here 0.021 at 300 K. These modes include polar ones. Light that is sent straight back makes a wave along its own path, whose field mixes those modes and moves some of their scattering to other frequencies. So the waves were found for 300 directions, and each one's scattering was shared among the modes that it is made of, with a weight of 1/(1 + (Δ/15 cm⁻¹)⁴) for its distance Δ from each. That usually lowers a polar line's activity, and mixing can raise it. The depolarisation ratios are those of the plain tensors. For this line the activity that is seen becomes 920.87. As the share of the light that is sent straight back, this line's is 79.6 × 10⁻⁹ per cm and steradian.

| cm⁻¹ | Symmetry | a² | γ² | Activity (Å⁴/amu) | Activity seen | Depolarisation | Area (strongest = 100) | Kinetic energy and motion |
| --- | --- | --- | --- | --- | --- | --- | --- | --- |
| 53.7 | A | 0 | 0.0708 | 0.496 | 0.483 | 0.75 | 4.0 | Eu 32%, O 25%, Cd 18% |
| 54.2 | A | 0.0003 | 0.0195 | 0.149 | 0.166 | 0.65 | 1.4 | Cd 31%, O 28%, Eu 21% |
| 58.7 | A | 0 | 0.0300 | 0.210 | 0.214 | 0.75 | 1.5 | O 28%, Cd 27%, Eu 22% |
| 60.4 | A | 0 | 0.0478 | 0.337 | 0.320 | 0.74 | 2.1 | Eu 44%, O 21%, Se 21% |
| 62.9 | A | 0.0011 | 0.0515 | 0.411 | 0.419 | 0.60 | 2.6 | Cd 41%, Eu 20%, O 18% |
| 65.7 | A | 0.0009 | 0.0169 | 0.157 | 0.154 | 0.48 | 0.9 | Cd 27%, Eu 20%, O 19% |
| 69.1 | A | 0.0049 | 0.0541 | 0.599 | 0.644 | 0.37 | 3.3 | Cd 28%, O 21%, Se 20% |
| 69.3 | A | 0.0052 | 0.0324 | 0.459 | 0.419 | 0.27 | 2.2 | Eu 30%, Cd 22%, O 18% |
| 71.7 | A | 0.0010 | 0.0318 | 0.269 | 0.258 | 0.55 | 1.2 | Eu 28%, O 22%, Cd 20% |
| 72.5 | A | 0.0002 | 0.0430 | 0.308 | 0.313 | 0.72 | 1.5 | O 31%, Eu 30%, Se 23% |
| 76.6 | A | 0.0003 | 0.0543 | 0.395 | 0.394 | 0.70 | 1.7 | Cd 29%, Se 23%, Eu 18% |
| 78.0 | A | 0.0003 | 0.0246 | 0.185 | 0.194 | 0.66 | 0.8 | Eu 30%, Se 27%, O 20% |
| 79.2 | A | 0.0012 | 0.0472 | 0.387 | 0.389 | 0.58 | 1.6 | Eu 37%, Cd 27%, Se 18% |
| 80.7 | A | 0.0013 | 0.0322 | 0.283 | 0.318 | 0.52 | 1.2 | Eu 25%, Se 24%, Cd 19% |
| 81.8 | A | 0.0089 | 0.0299 | 0.612 | 0.623 | 0.17 | 2.4 | Eu 33%, Se 22%, O 21% |
| 82.3 | A | 0.0101 | 0.0735 | 0.969 | 0.952 | 0.29 | 3.6 | Cd 24%, Eu 23%, Se 22% |
| 84.3 | A | 0.0014 | 0.0019 | 0.0759 | 0.0695 | 0.08 | 0.2 | Cd 31%, Se 22%, O 20% |
| 85.8 | A | 0.0116 | 0.0296 | 0.727 | 0.690 | 0.14 | 2.4 | Eu 34%, O 20%, Se 18% |
| 89.0 | A | 0.0008 | 0.0479 | 0.373 | 0.378 | 0.63 | 1.2 | Se 28%, O 20%, Cd 19% |
| 92.2 | A | 0.0003 | 0.0541 | 0.392 | 0.433 | 0.71 | 1.3 | Se 27%, O 21%, Sr 20% |
| 92.8 | A | 0 | 0.0222 | 0.156 | 0.129 | 0.75 | 0.4 | Se 31%, O 27%, Cd 25% |
| 93.6 | A | 0.0011 | 0.0038 | 0.0781 | 0.0921 | 0.17 | 0.3 | Se 31%, O 29%, Cd 18% |
| 94.3 | A | 0 | 0.0889 | 0.623 | 0.601 | 0.75 | 1.8 | Se 32%, O 26%, Cd 24% |
| 96.5 | A | 0.0019 | 0.0569 | 0.485 | 0.447 | 0.54 | 1.3 | Eu 28%, Se 23%, O 21% |
| 97.1 | A | 0.0043 | 0.0186 | 0.322 | 0.358 | 0.21 | 1.0 | Cd 25%, Se 25%, O 22% |
| 98.8 | A | 0.0003 | 0.0731 | 0.525 | 0.569 | 0.72 | 1.5 | Se 31%, O 22%, Eu 21% |
| 101.4 | A | 0.0001 | 0.0561 | 0.399 | 0.378 | 0.73 | 1.0 | Se 27%, Cd 23%, O 21% |
| 102.5 | A | 0.0004 | 0.0882 | 0.636 | 0.544 | 0.71 | 1.4 | Se 27%, Cd 23%, Eu 22% |
| 105.3 | A | 0.0032 | 0.0272 | 0.334 | 0.484 | 0.32 | 1.2 | Eu 30%, O 26%, Se 25% |
| 107.4 | A | 0.0002 | 0.0469 | 0.337 | 0.374 | 0.72 | 0.9 | O 35%, Se 32% |
| 109.9 | A | 0.0001 | 0.288 | 2.02 | 2.01 | 0.75 | 4.5 | Se 33%, O 28%, Cd 23% |
| 110.6 | A | 0.0001 | 0.0491 | 0.349 | 0.489 | 0.73 | 1.1 | Se 33%, O 31%, Sr 17% |
| 111.9 | A | 0.0005 | 0.135 | 0.964 | 1.38 | 0.72 | 3.0 | Se 34%, O 34%, Sr 15% |
| 112.2 | A | 0.0027 | 0.354 | 2.60 | 2.02 | 0.69 | 4.3 | O 32%, Se 28%, Sr 20% |
| 112.6 | A | 0 | 0.208 | 1.46 | 1.98 | 0.75 | 4.2 | O 39%, Se 28%, Sr 17% |
| 114.3 | A | 0.0447 | 0.143 | 3.01 | 2.17 | 0.17 | 4.5 | Se 36%, O 30% |
| 115.2 | A | 0 | 0.0834 | 0.585 | 1.04 | 0.75 | 2.1 | Se 33%, O 25%, Sr 25% |
| 117.7 | A | 0.0006 | 0.217 | 1.55 | 1.31 | 0.73 | 2.6 | O 37%, Se 29%, Cd 16% |
| 119.1 | A | 0.0004 | 0.0318 | 0.239 | 0.467 | 0.67 | 0.9 | Se 35%, O 28%, Sr 21% |
| 122.7 | A | 0.0027 | 0.0819 | 0.693 | 0.892 | 0.55 | 1.6 | O 40%, Se 31% |
| 124.0 | A | 0.0183 | 0.0548 | 1.21 | 1.30 | 0.16 | 2.3 | Se 39%, O 24%, Sr 21% |
| 125.4 | A | 0.0137 | 0.154 | 1.70 | 1.66 | 0.37 | 2.9 | Se 33%, O 26%, Eu 22% |
| 126.2 | A | 0.0269 | 0.0468 | 1.54 | 1.36 | 0.10 | 2.4 | O 32%, Se 28%, Eu 17% |
| 127.3 | A | 0.0109 | 0.0621 | 0.926 | 0.838 | 0.25 | 1.4 | Se 39%, O 29% |
| 129.6 | A | 0.0159 | 0.227 | 2.30 | 1.87 | 0.42 | 3.1 | O 38%, Se 32% |
| 132.9 | A | 0.0019 | 0.399 | 2.87 | 2.79 | 0.71 | 4.4 | O 32%, Se 25%, Cd 17% |
| 135.7 | A | 0.0005 | 0.0857 | 0.621 | 0.932 | 0.71 | 1.4 | O 32%, Se 31%, Cd 20% |
| 137.1 | A | 0.0218 | 0.174 | 2.20 | 1.88 | 0.31 | 2.8 | O 31%, Se 27%, Cd 16% |
| 137.9 | A | 0.0053 | 0.0605 | 0.662 | 1.86 | 0.38 | 2.8 | O 32%, Se 26%, Cd 24% |
| 138.4 | A | 0.117 | 0.184 | 6.56 | 5.50 | 0.09 | 8.2 | Se 47%, O 29%; shifts SeO₃ groups |
| 142.7 | A | 0.0111 | 0.228 | 2.10 | 1.79 | 0.48 | 2.5 | Se 44%, O 30%; shifts SeO₃ groups |
| 144.8 | A | 0.0061 | 0.134 | 1.21 | 1.88 | 0.50 | 2.6 | O 38%, Se 31%, Sr 17% |
| 147.1 | A | 0.0529 | 0.0706 | 2.88 | 1.87 | 0.08 | 2.5 | Se 38%, O 37% |
| 147.7 | A | 0.0041 | 0.0318 | 0.406 | 0.925 | 0.31 | 1.2 | Se 39%, O 31%; shifts SeO₃ groups |
| 150.6 | A | 0.0100 | 0.105 | 1.19 | 1.24 | 0.36 | 1.6 | Se 39%, O 32% |
| 151.2 | A | 0.0031 | 0.0401 | 0.420 | 1.03 | 0.40 | 1.3 | O 37%, Se 33%, Eu 16% |
| 154.7 | A | 0.0345 | 0.218 | 3.08 | 2.65 | 0.27 | 3.2 | Se 43%, O 34% |
| 157.0 | A | 0.0257 | 0.119 | 1.99 | 1.90 | 0.22 | 2.3 | Se 39%, O 33%, Eu 15% |
| 159.1 | A | 0 | 0.117 | 0.821 | 1.02 | 0.75 | 1.2 | Se 36%, O 34% |
| 160.7 | A | 0.0406 | 0.0639 | 2.27 | 1.55 | 0.09 | 1.8 | Se 42%, O 32%; shifts SeO₃ groups |
| 162.6 | A | 0.0090 | 0.167 | 1.57 | 1.51 | 0.47 | 1.7 | Se 40%, O 33% |
| 166.9 | A | 0.0026 | 0.212 | 1.60 | 1.54 | 0.66 | 1.7 | Se 38%, O 33% |
| 169.1 | A | 0.0002 | 0.142 | 0.999 | 0.999 | 0.74 | 1.1 | Se 38%, O 37% |
| 170.2 | A | 0.0001 | 0.238 | 1.67 | 1.76 | 0.75 | 1.8 | O 45%, Se 28% |
| 173.2 | A | 0.0011 | 0.109 | 0.818 | 0.979 | 0.67 | 1.0 | O 34%, Sr 32%, Se 28% |
| 174.6 | A | 0.0069 | 0.136 | 1.26 | 1.34 | 0.48 | 1.3 | Se 32%, O 30%, Sr 20% |
| 176.6 | A | 0.0088 | 0.177 | 1.64 | 1.54 | 0.48 | 1.5 | O 43%, Sr 28%, Se 24% |
| 177.8 | A | 0.0001 | 0.0112 | 0.0811 | 0.818 | 0.71 | 0.8 | O 39%, Se 30%, Sr 20% |
| 178.7 | A | 0.0656 | 0.121 | 3.80 | 2.79 | 0.11 | 2.7 | O 37%, Se 28%, Sr 22% |
| 180.6 | A | 0.0198 | 0.421 | 3.84 | 3.89 | 0.49 | 3.7 | O 51%, Se 21%, Sr 20% |
| 183.3 | A | 0.0135 | 0.171 | 1.80 | 5.48 | 0.40 | 5.0 | O 43%, Se 23%, Sr 20% |
| 185.2 | A | 0.255 | 0.734 | 16.6 | 11.1 | 0.15 | 10.0 | O 53%, Se 28%; turns SeO₃ groups |
| 186.6 | A | 0.0029 | 0.790 | 5.66 | 5.38 | 0.72 | 4.8 | O 51%, Se 26%, Sr 16% |
| 188.3 | A | 0.0068 | 0.0564 | 0.701 | 2.29 | 0.32 | 2.0 | O 59%, Se 20%, Sr 16% |
| 190.3 | A | 0.0031 | 0.250 | 1.89 | 1.74 | 0.66 | 1.5 | O 53%, Se 23%, Sr 17% |
| 192.6 | A | 0.0024 | 0.278 | 2.05 | 2.52 | 0.68 | 2.1 | O 62%, Se 24%; turns SeO₃ groups |
| 194.2 | A | 0.0220 | 0.220 | 2.53 | 2.24 | 0.35 | 1.9 | O 58%, Se 24%; turns SeO₃ groups |
| 196.7 | A | 0.0001 | 0.0501 | 0.354 | 0.625 | 0.74 | 0.5 | O 61%, Se 21%; turns SeO₃ groups |
| 197.7 | A | 0.0002 | 0.0613 | 0.437 | 0.819 | 0.73 | 0.7 | O 57%, Se 21%; turns SeO₃ groups |
| 198.5 | A | 0.0007 | 0.283 | 2.02 | 1.67 | 0.73 | 1.3 | O 79%; turns SeO₃ groups |
| 199.9 | A | 0.0068 | 0.0685 | 0.785 | 1.04 | 0.35 | 0.8 | O 62%, Se 18%; turns SeO₃ groups |
| 202.4 | A | 0.0102 | 0.217 | 1.98 | 1.78 | 0.49 | 1.4 | O 61%, Se 23%; turns SeO₃ groups |
| 204.2 | A | 0 | 0.135 | 0.946 | 1.13 | 0.75 | 0.9 | O 64%, Se 17%; turns SeO₃ groups |
| 206.7 | A | 0.0177 | 0.188 | 2.11 | 1.66 | 0.36 | 1.3 | O 69%, Se 18%; turns SeO₃ groups |
| 210.0 | A | 0.0065 | 0.0960 | 0.962 | 0.936 | 0.43 | 0.7 | O 65%, Se 25%; turns SeO₃ groups |
| 211.6 | A | 0.0001 | 0.0923 | 0.648 | 0.903 | 0.75 | 0.7 | O 67%; turns SeO₃ groups |
| 215.6 | A | 0.0112 | 0.103 | 1.23 | 1.31 | 0.34 | 0.9 | O 73%, Se 15%; turns SeO₃ groups |
| 217.9 | A | 0.0274 | 0.104 | 1.96 | 2.18 | 0.19 | 1.5 | O 59%, Se 20%; turns SeO₃ groups |
| 218.1 | A | 0.0207 | 0.183 | 2.21 | 2.06 | 0.33 | 1.4 | O 61%, Se 23%; turns SeO₃ groups |
| 221.2 | A | 0.0344 | 0.162 | 2.68 | 2.32 | 0.22 | 1.6 | O 71%, Se 15%; turns SeO₃ groups |
| 226.2 | A | 0.122 | 0.0428 | 5.78 | 4.02 | 0.02 | 2.6 | O 61%, Se 19%; turns SeO₃ groups |
| 228.2 | A | 0.0075 | 0.0712 | 0.836 | 1.65 | 0.34 | 1.1 | O 65%, Se 17%; turns SeO₃ groups |
| 230.6 | A | 0.0115 | 0.433 | 3.55 | 3.85 | 0.58 | 2.4 | O 78%; turns SeO₃ groups |
| 235.9 | A | 0.0086 | 0.221 | 1.94 | 2.63 | 0.52 | 1.6 | O 88%; turns SeO₃ groups |
| 242.8 | A | 0.0025 | 0.527 | 3.80 | 4.05 | 0.71 | 2.4 | O 84%; turns SeO₃ groups |
| 245.5 | A | 0.0137 | 0.429 | 3.62 | 3.56 | 0.55 | 2.0 | O 91%; turns SeO₃ groups |
| 250.2 | A | 0.0107 | 0.445 | 3.59 | 3.57 | 0.59 | 2.0 | O 91%; turns SeO₃ groups |
| 254.7 | A | 0.0985 | 1.41 | 14.3 | 13.7 | 0.42 | 7.4 | O 90%; turns SeO₃ groups |
| 258.8 | A | 0.0250 | 2.00 | 15.1 | 14.3 | 0.66 | 7.5 | O 89%; turns SeO₃ groups |
| 262.1 | A | 0.0932 | 3.00 | 25.2 | 23.9 | 0.56 | 12.3 | O 88%; turns SeO₃ groups |
| 264.8 | A | 0.103 | 0.291 | 6.66 | 6.38 | 0.15 | 3.2 | O 90%; turns SeO₃ groups |
| 269.4 | A | 0.162 | 0.942 | 13.9 | 15.2 | 0.26 | 7.5 | O 88%; turns SeO₃ groups |
| 275.6 | A | 0.0040 | 0.455 | 3.37 | 3.72 | 0.68 | 1.8 | O 91%; turns SeO₃ groups |
| 282.0 | A | 0.0435 | 0.569 | 5.94 | 5.54 | 0.40 | 2.6 | O 90%; turns SeO₃ groups |
| 284.7 | A | 0.147 | 0.0221 | 6.79 | 5.83 | 0.01 | 2.6 | O 88%; turns SeO₃ groups |
| 338.5 | A | 0.0791 | 5.15 | 39.6 | 41.9 | 0.64 | 14.7 | O 92%; bends SeO₃ groups |
| 342.5 | A | 0 | 2.38 | 16.7 | 15.0 | 0.75 | 5.2 | O 90%; bends SeO₃ groups |
| 348.2 | A | 0.0001 | 0.869 | 6.09 | 5.64 | 0.75 | 1.9 | O 90%; bends SeO₃ groups |
| 351.5 | A | 0.0014 | 2.45 | 17.2 | 16.8 | 0.75 | 5.6 | O 91%; bends SeO₃ groups |
| 353.5 | A | 0.0127 | 0.515 | 4.18 | 8.82 | 0.59 | 2.9 | O 90%; bends SeO₃ groups |
| 355.1 | A | 0.0103 | 5.44 | 38.6 | 34.2 | 0.73 | 11.2 | O 92%; bends SeO₃ groups |
| 358.2 | A | 0.0010 | 1.50 | 10.5 | 14.2 | 0.74 | 4.6 | O 92%; bends SeO₃ groups |
| 361.5 | A | 0.0030 | 1.17 | 8.35 | 7.22 | 0.73 | 2.3 | O 92%; bends SeO₃ groups |
| 363.3 | A | 0.0016 | 2.29 | 16.1 | 15.0 | 0.74 | 4.8 | O 92%; bends SeO₃ groups |
| 365.2 | A | 0.0126 | 3.54 | 25.3 | 21.6 | 0.72 | 6.8 | O 90%; bends SeO₃ groups |
| 365.9 | A | 0.0181 | 0.220 | 2.35 | 6.51 | 0.39 | 2.0 | O 92%; bends SeO₃ groups |
| 369.9 | A | 0.0309 | 1.83 | 14.2 | 12.0 | 0.63 | 3.7 | O 92%; bends SeO₃ groups |
| 396.5 | A | 0.0186 | 25.3 | 178 | 178 | 0.74 | 49.7 | O 90%; bends SeO₃ groups |
| 400.9 | A | 0.0049 | 0.200 | 1.62 | 1.39 | 0.59 | 0.4 | O 90%; bends SeO₃ groups |
| 403.8 | A | 0.0100 | 0.127 | 1.34 | 1.44 | 0.40 | 0.4 | O 90%; bends SeO₃ groups |
| 406.0 | A | 0.0343 | 0.131 | 2.46 | 2.44 | 0.19 | 0.7 | O 90%; bends SeO₃ groups |
| 410.7 | A | 0.0002 | 1.18 | 8.25 | 10.3 | 0.75 | 2.7 | O 90%; bends SeO₃ groups |
| 411.6 | A | 0.0009 | 1.42 | 9.95 | 8.60 | 0.74 | 2.3 | O 91%; bends SeO₃ groups |
| 414.8 | A | 0.0385 | 0.386 | 4.44 | 4.49 | 0.35 | 1.2 | O 91%; bends SeO₃ groups |
| 418.0 | A | 0.0327 | 0.0673 | 1.94 | 3.43 | 0.12 | 0.9 | O 91%; bends SeO₃ groups |
| 418.6 | A | 0.0735 | 0.134 | 4.24 | 5.27 | 0.10 | 1.4 | O 90%; bends SeO₃ groups |
| 420.8 | A | 0.239 | 0.192 | 12.1 | 15.8 | 0.05 | 4.0 | O 89%; bends SeO₃ groups |
| 422.9 | A | 0.499 | 0.326 | 24.7 | 16.1 | 0.04 | 4.1 | O 91%; bends SeO₃ groups |
| 426.1 | A | 0.0220 | 0.248 | 2.72 | 2.94 | 0.37 | 0.7 | O 90%; bends SeO₃ groups |
| 431.4 | A | 0.0149 | 0.360 | 3.19 | 2.95 | 0.51 | 0.7 | O 85%; bends SeO₃ groups |
| 434.3 | A | 0.0056 | 0.0818 | 0.826 | 1.32 | 0.42 | 0.3 | O 87%; bends SeO₃ groups |
| 439.4 | A | 0.0078 | 0.0753 | 0.878 | 1.32 | 0.35 | 0.3 | O 84%, Se 16%; bends SeO₃ groups |
| 442.3 | A | 0.0454 | 0.118 | 2.87 | 1.91 | 0.14 | 0.5 | O 83%, Se 17%; bends SeO₃ groups |
| 446.2 | A | 0.0763 | 0.157 | 4.53 | 3.61 | 0.12 | 0.9 | O 83%, Se 17%; bends SeO₃ groups |
| 449.3 | A | 0.0001 | 0.0938 | 0.663 | 3.08 | 0.74 | 0.7 | O 86%; bends SeO₃ groups |
| 458.0 | A | 0.0472 | 6.53 | 47.8 | 45.1 | 0.69 | 10.3 | O 84%, Se 16%; bends SeO₃ groups |
| 459.8 | A | 0.0547 | 0.956 | 9.16 | 9.06 | 0.46 | 2.1 | O 84%, Se 16%; bends SeO₃ groups |
| 464.4 | A | 0.0687 | 0.232 | 4.72 | 4.29 | 0.17 | 1.0 | O 84%; bends SeO₃ groups |
| 468.1 | A | 0.199 | 0.939 | 15.5 | 15.4 | 0.22 | 3.4 | O 83%, Se 16%; bends SeO₃ groups |
| 470.3 | A | 0.712 | 1.09 | 39.7 | 40.1 | 0.09 | 8.8 | O 84%; bends SeO₃ groups |
| 474.4 | A | 0.369 | 0.0909 | 17.3 | 16.0 | 0.02 | 3.5 | O 84%, Se 15%; bends SeO₃ groups |
| 663.6 | A | 0.0589 | 2.05 | 17.0 | 17.2 | 0.57 | 2.4 | O 80%, Se 19%; stretches Se–O out of phase |
| 672.3 | A | 0.0235 | 0.296 | 3.13 | 5.02 | 0.40 | 0.7 | O 81%, Se 19%; stretches Se–O out of phase |
| 676.1 | A | 0.111 | 0.253 | 6.77 | 6.51 | 0.13 | 0.9 | O 81%, Se 19%; stretches Se–O out of phase |
| 681.5 | A | 0.0173 | 0.128 | 1.67 | 7.81 | 0.30 | 1.1 | O 81%, Se 19%; stretches Se–O out of phase |
| 683.1 | A | 0.0103 | 1.62 | 11.8 | 11.0 | 0.70 | 1.5 | O 81%, Se 19%; stretches Se–O out of phase |
| 689.9 | A | 0.105 | 5.31 | 41.9 | 31.8 | 0.61 | 4.2 | O 81%, Se 19%; stretches Se–O out of phase |
| 698.9 | A | 0.757 | 13.6 | 130 | 124 | 0.46 | 16.2 | O 82%, Se 18%; stretches Se–O out of phase |
| 709.9 | A | 0.332 | 2.41 | 31.8 | 30.9 | 0.29 | 4.0 | O 81%, Se 19%; stretches Se–O out of phase |
| 712.8 | A | 0.0020 | 0.712 | 5.07 | 7.36 | 0.73 | 0.9 | O 82%, Se 18%; stretches Se–O out of phase |
| 715.1 | A | 0.0008 | 6.30 | 44.2 | 59.5 | 0.75 | 7.5 | O 82%, Se 18%; stretches Se–O out of phase |
| 716.6 | A | 0.0834 | 9.66 | 71.4 | 58.1 | 0.68 | 7.3 | O 82%, Se 18%; stretches Se–O out of phase |
| 720.2 | A | 0.0001 | 6.24 | 43.7 | 40.8 | 0.75 | 5.1 | O 82%, Se 18%; stretches Se–O out of phase |
| 728.1 | A | 0.282 | 1.39 | 22.4 | 24.8 | 0.23 | 3.1 | O 82%, Se 18%; stretches Se–O out of phase |
| 733.5 | A | 1.19 | 7.33 | 105 | 79.4 | 0.26 | 9.7 | O 82%, Se 18%; stretches Se–O out of phase |
| 736.1 | A | 0.190 | 8.89 | 70.8 | 71.6 | 0.60 | 8.7 | O 82%, Se 18%; stretches Se–O out of phase |
| 738.4 | A | 0.282 | 3.65 | 38.2 | 51.8 | 0.40 | 6.3 | O 81%, Se 19%; stretches Se–O out of phase |
| 742.7 | A | 3.63 | 37.2 | 424 | 410 | 0.36 | 49.5 | O 83%, Se 17%; stretches Se–O out of phase |
| 751.1 | A | 0.182 | 31.6 | 229 | 191 | 0.70 | 22.7 | O 82%, Se 18%; stretches Se–O out of phase |
| 755.2 | A | 0.474 | 6.07 | 63.8 | 81.0 | 0.40 | 9.6 | O 82%, Se 18%; stretches Se–O out of phase |
| 762.5 | A | 0.0090 | 16.0 | 113 | 108 | 0.75 | 12.6 | O 84%, Se 16%; stretches Se–O out of phase |
| 770.2 | A | 0.704 | 1.08 | 39.2 | 38.0 | 0.09 | 4.4 | O 83%, Se 17%; stretches Se–O out of phase |
| 774.7 | A | 0.883 | 2.26 | 55.5 | 52.1 | 0.14 | 6.0 | O 84%, Se 16%; stretches Se–O out of phase |
| 786.9 | A | 0.0298 | 3.62 | 26.7 | 36.0 | 0.69 | 4.0 | O 84%, Se 16%; stretches Se–O |
| 792.8 | A | 8.05 | 8.51 | 422 | 389 | 0.06 | 43.2 | O 84%, Se 16%; stretches Se–O |
| 798.0 | A | 7.96 | 2.44 | 375 | 461 | 0.02 | 50.8 | O 89%; stretches Se–O symmetrically |
| 802.4 | A | 17.4 | 4.02 | 812 | 754 | 0.02 | 82.5 | O 89%; stretches Se–O symmetrically |
| 807.9 | A | 21.1 | 13.3 | 1042 | 921 | 0.04 | 100.0 | O 89%; stretches Se–O |
| 812.8 | A | 0.0274 | 0.275 | 3.16 | 52.1 | 0.35 | 5.6 | O 89%; stretches Se–O |
| 816.9 | A | 8.89 | 2.64 | 419 | 345 | 0.02 | 37.0 | O 89%; stretches Se–O |
| 821.1 | A | 2.50 | 2.50 | 130 | 168 | 0.06 | 17.8 | O 89%; stretches Se–O |
| 823.8 | A | 3.88 | 1.52 | 185 | 188 | 0.03 | 19.9 | O 89%; stretches Se–O |
| 827.4 | A | 0.219 | 1.50 | 20.3 | 71.5 | 0.28 | 7.5 | O 88%; stretches Se–O |
| 829.8 | A | 2.14 | 1.94 | 110 | 83.2 | 0.06 | 8.7 | O 89%; stretches Se–O |
| 834.6 | A | 0.532 | 0.600 | 28.1 | 36.2 | 0.07 | 3.8 | O 88%; stretches Se–O |
| 836.5 | A | 3.87 | 1.92 | 188 | 152 | 0.03 | 15.8 | O 88%; stretches Se–O |
| 844.9 | A | 3.53 | 1.77 | 171 | 149 | 0.03 | 15.3 | O 87%; stretches Se–O |

The Raman tensors are static ones, which hold for a laser well below the crystal's electronic transitions. On its k-mesh, r²SCAN+rVV10+U gives a gap of 3.89 eV and a smallest direct gap of 3.91 eV. The HSE06 run for the field gives a gap of 2.16 eV on its own mesh. The laser's 2.33 eV lies within the range of these gaps, so the light may be absorbed, and the scattering may be resonant or nearly so.

These gaps are only a guide to where absorption starts, since semilocal functionals tend to make gaps too small, a k-mesh can miss the band edges, and excitons are left out. The modes' frequencies and symmetries don't depend on the laser, but the strengths are those of scattering far from resonance, and a spectrum measured with this laser may have different ones.

A band gap doesn't give the energies of any transitions within the f shell of Eu, which can lie below it. One near the laser's energy could change the lines' strengths.

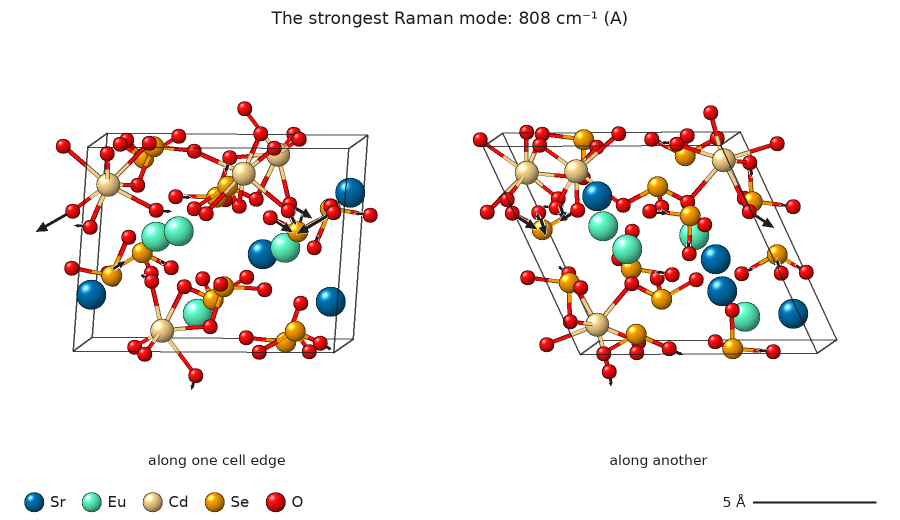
The strongest Raman mode of ordering F1-107 (P1), at 808 cm⁻¹ (A). Its kinetic energy and motion: O 89%; stretches Se–O. The arrows give the atoms' displacements, much enlarged and seen along two edges of the cell. Those under 15% of the largest are left out.

With each line a Lorentzian of 6 cm⁻¹, an assumed width, the spectrum's peaks are as follows, in % of the tallest.

| cm⁻¹ | Height |
| --- | --- |
| 54 | 5.4 |
| 62 | 5.6 |
| 70 | 7.3 |
| 82 | 8.6 |
| 97 | 6.0 |
| 112 | 16.7 |
| 126 | 10.6 |
| 138 | 14.3 |
| 155 | 7.0 |
| 170 | 5.8 |
| 185 | 16.8 |
| 218 | 4.5 |
| 227 | 4.7 |
| 236 | 3.3 |
| 245 | 4.8 |
| 262 | 15.4 |
| 269 | 9.3 |
| 283 | 4.3 |
| 339 | 13.7 |
| 355 | 16.0 |
| 364 | 13.2 |
| 396 | 38.1 |
| 411 | 6.7 |
| 421 | 7.8 |
| 458 | 10.1 |
| 470 | 10.1 |
| 664 | 2.4 |
| 683 | 3.4 |
| 690 | 5.5 |
| 699 | 13.9 |
| 716 | 14.7 |
| 743 | 44.2 |
| 751 | 26.4 |
| 762 | 15.1 |
| 771 | 9.7 |
| 774 | 10.4 |
| 794 | 53.7 |
| 802 | 97.1 |
| 808 | 100.0 |
| 817 | 49.0 |
| 836 | 20.9 |
| 845 | 15.5 |

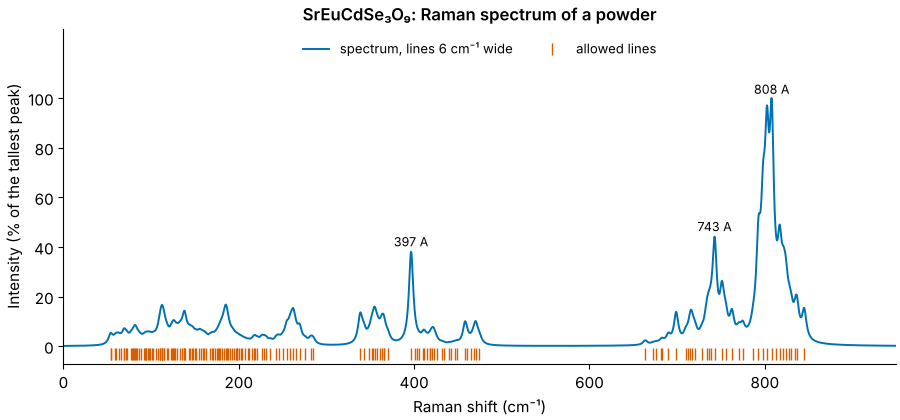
The Stokes Raman spectrum of a powder of ordering F1-107 (P1), for a laser at 532 nm and 300 K, with resonance left out, with an assumed width of 6 cm⁻¹. The ticks mark every real line that symmetry allows.

#### Error bars

Strong modes were repeated from a mesh of 3×3×2, which returned:

| cm⁻¹ | Symmetry | Q | At +Q | At −Q |
| --- | --- | --- | --- | --- |
| 807.9 | A | 0.2067 | 3.293300 3.400998 3.456728 -0.146500 0.076327 0.123902 | 3.316688 3.424912 3.490139 -0.150464 0.082221 0.132221 |
| 396.5 | A | 0.4504 | 3.294537 3.425079 3.470453 -0.162585 0.082162 0.123870 | 3.315844 3.402245 3.477242 -0.134962 0.076652 0.132211 |

For the mode at 808 cm⁻¹ (A), the tensor above, which is averaged over the symmetry, has a summed square of 72.13 Å⁴/amu. Times (8πQ/V)², with V = 894.66 Å³, that is 0.002433 for the change in ε∞. The repeat gives 0.002475, which differs by 2%, rounded up. For the mode at 397 cm⁻¹ (A), the tensor above, which is averaged over the symmetry, has a summed square of 16.95 Å⁴/amu. Times (8πQ/V)², with V = 894.66 Å³, that is 0.002714 for the change in ε∞. The repeat gives 0.002747, which differs by 2%, rounded up. The areas are uncertain by about as much.

The error bars are numerical, and rounded up. They leave out the functional's own error, which is usually the larger, and all effects of temperature.

### The polymorph's average

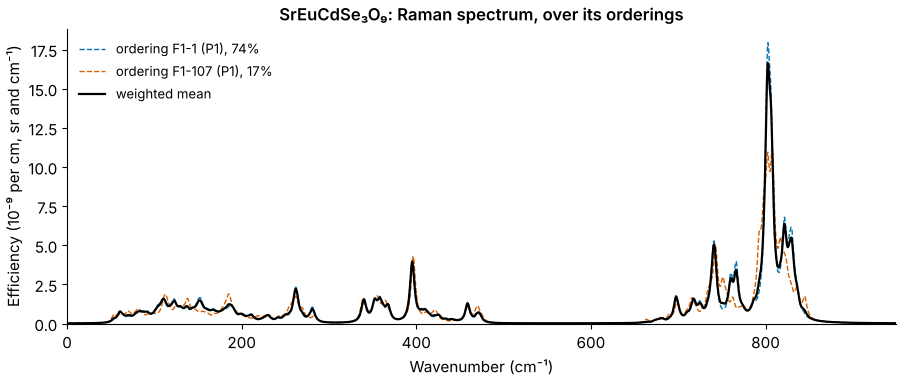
The Raman spectrum of each ordering that was calculated, with the share of the polymorph that it stands for at 300 K, and their mean, weighted by those shares alone. Real disorder would also widen the lines.

```
Our DFT code, HSE06 with spin, ε∞ of a frozen mode: 60 atoms (P1 at rest), 2×2×2 k-points, 500 eV, 4.4 min (median of 354 runs) on one NVIDIA GB200 GPU
Our DFT code, HSE06 with spin, ε∞ of a frozen mode, from a finer mesh: 60 atoms (P1 at rest), 3×3×2 k-points, 500 eV, 16.1 min (median of 4 runs) on one NVIDIA GB200 GPU
Our DFT code, HSE06 with spin, ε∞ of a frozen mode: 60 atoms (P1 at rest), 2×2×2 k-points, 500 eV, 4.5 min (median of 230 runs) on one NVIDIA GB200 GPU
Our DFT code, HSE06 with spin, ε∞ of a frozen mode, from a finer mesh: 60 atoms (P1 at rest), 3×3×2 k-points, 500 eV, 16.4 min (median of 4 runs) on one NVIDIA GB200 GPU
```

### Limits

The polarisability is the static one. Widths are assumed, and overtones and longitudinal lines are left out.

## Isotope shifts of the vibrations: polymorph F1 of SrEuCdSe3O9

### Ordering F1-1 (P1)

It stands for 74% of the polymorph at 300 K. Its modes are its own, so what follows isn't averaged with other orderings.

The modes are from r²SCAN+rVV10 with a Hubbard U of 8.93 eV on Eu, in our DFT code. The log of the vibrations tells of the spins and the U.

Changing an isotope changes the masses and leaves the force constants alone, so the shifts show which atoms each line belongs to. The dynamical matrix was built again from the force constants that were calculated for the vibrations at Γ, with each of the elements below in turn given another mass, and modes were paired by the overlap of their eigenvectors. A star marks a pair whose squared overlap is under 0.7, where the new mass mixes neighbouring modes and the shift means little. The masses are physical constants.

| Element | Usual mass (amu) | Substituted mass (amu) |
| --- | --- | --- |
| O | 15.999 | 17.999 |
| Se | 78.971 | 81.917 |
| Sr | 87.620 | 85.909 |
| Cd | 112.414 | 115.905 |

| cm⁻¹ | Symmetry | O's share (%), and shift with ¹⁸O (cm⁻¹) | Se's share (%), and shift with ⁸²Se (cm⁻¹) | Sr's share (%), and shift with ⁸⁶Sr (cm⁻¹) | Cd's share (%), and shift with ¹¹⁶Cd (cm⁻¹) |
| --- | --- | --- | --- | --- | --- |
| 53.8 | A | 23, -0.76 | 14, -0.15 | 13, 0.07 | 15, -0.13 |
| 59.9 | A | 25, -0.94 | 19, -0.21 | 4, 0.02 | 14, -0.14 |
| 61.2 | A | 25, -0.98 | 20, -0.23 | 6, 0.03 | 17, -0.17 |
| 61.5 | A | 14, -0.53 | 18, -0.21 | 6, 0.04 | 24, -0.23 |
| 64.4 | A | 29, -1.13 | 18, -0.22 | 6, 0.03 | 31, -0.32 |
| 65.2 | A | 17, -0.70 | 20, -0.24 | 14, 0.09 | 36, -0.36 |
| 68.9 | A | 17, -0.72 | 17, -0.22 | 4, 0.03 | 23, -0.26 |
| 70.2 | A | 21, -0.91 | 12, -0.16 | 20, 0.14 | 34, -0.36 |
| 71.8 | A | 17, -0.75 | 14, -0.18 | 15, 0.10 | 30, -0.33 |
| 73.2 | A | 21, -0.98 | 23, -0.31 | 18, 0.13 | 15, -0.17 |
| 77.2 | A | 20, -0.94 | 34, -0.48 | 9, 0.07 | 13, -0.15 |
| 78.8 | A | 18, -0.90 | 24, -0.35 | 8, 0.06 | 16, -0.20 |
| 80.6 | A | 18, -0.94 | 24, -0.36 | 10, 0.08 | 24, -0.30 |
| 81.3 | A | 19, -1.00 | 27, -0.41 | 5, 0.04 | 16, -0.19 |
| 83.5 | A | 13, -0.70 | 19, -0.30 | 10, 0.08 | 24, -0.32 |
| 84.6 | A | 23, -1.21 | 26, -0.41 | 8, 0.06 | 21, -0.28 |
| 85.8 | A | 26, -1.37 | 23, -0.35 | 9, 0.08 | 18, -0.24 |
| 88.4 | A | 28, -1.55 | 33, -0.53 | 12, 0.10 | 19, -0.26 |
| 90.6 | A | 17, -1.05 | 22, -0.37 | 20, 0.17 | 31, -0.44 |
| 91.1 | A | 20, -1.17 | 29, -0.49 | 13, 0.11 | 17, -0.25 |
| 92.2 | A | 27, -1.53 | 24, -0.41 | 16, 0.14 | 15, -0.20 |
| 93.4 | A | 23, -1.36 | 24, -0.42 | 12, 0.11 | 17, -0.24 |
| 96.6 | A | 29, -1.61 | 32, -0.57 | 7, 0.06 | 7, -0.11 |
| 98.4 | A | 29, -1.77 | 33, -0.60 | 14, 0.14 | 16, -0.24 |
| 100.3 | A | 30, -1.85 | 31, -0.57 | 13, 0.13 | 7, -0.12 |
| 102.3 | A | 13, -0.88 | 19, -0.39 | 19, 0.20 | 34, -0.52 |
| 103.1 | A | 16, -1.11 | 24, -0.46 | 5, 0.05 | 27, -0.41 |
| 104.2 | A | 22, -1.36 | 32, -0.62 | 11, 0.10 | 15, -0.24 |
| 106.6 | A | 24, -1.73 | 22, -0.44 | 15, 0.15 | 19, -0.32 |
| 107.5 | A | 21, -1.52 | 26, -0.54 | 25, 0.26 | 16, -0.27 |
| 107.8 | A | 27, -1.68 | 30, -0.59 | 11, 0.12 | 21, -0.33 |
| 109.3 | A | 32, -2.18 | 36, -0.71 | 13, 0.14 | 13, -0.21 |
| 110.4 | A | 30, -2.08 | 37, -0.75 | 16, 0.17 | 10, -0.16 |
| 110.7 | A | 39, -2.69 | 28, -0.58 | 16, 0.18 | 8, -0.13 |
| 112.4 | A | 42, -2.65 | 37, -0.75 | 4, 0.05 | 12, -0.23 |
| 113.3 | A | 37, -2.35 | 31, -0.65 | 16, 0.18 | 11, -0.17 |
| 116.8 | A | 28, -2.00 | 31, -0.68 | 20, 0.24 | 9, -0.16 |
| 118.2 | A | 34, -2.36 | 35, -0.75 | 13, 0.14 | 9, -0.16 |
| 120.0 | A | 41, -2.93 | 25, -0.55 | 17, 0.20 | 9, -0.16 |
| 121.6 | A | 34, -2.42 | 30, -0.67 | 12, 0.15 | 9, -0.17 |
| 123.0 | A | 31, -2.22 | 32, -0.74 | 18, 0.23 | 9, -0.16 |
| 126.5 | A | 25, -1.91 | 25, -0.58 | 10, 0.13 | 9, -0.17 |
| 129.4 | A | 43, -3.22 | 23, -0.55 | 5, 0.06 | 21, -0.42 |
| 130.8 | A | 38, -3.07 | 45, -1.08 | 5, 0.07 | 8, -0.18 |
| 131.8 | A | 27, -2.15 | 31, -0.75 | 15, 0.19 | 21, -0.40 |
| 134.4 | A | 28, -2.27 | 32, -0.80 | 4, 0.05 | 30, -0.60 |
| 135.7 | A | 24, -2.10 | 41, -1.04 | 9, 0.12 | 22, -0.43 |
| 137.1 | A | 33, -2.63 | 35, -0.88 | 8, 0.11 | 9, -0.19 |
| 138.5 | A | 33, -2.81 | 29, -0.74 | 17, 0.23 | 13, -0.26 |
| 141.2 | A | 39, -3.42 | 38, -0.99 | 14, 0.19 | 4, -0.09 |
| 143.4 | A | 39, -3.28 | 30, -0.80 | 13, 0.18 | 11, -0.23 |
| 145.6 | A | 35, -3.24 | 27, -0.71 | 24, 0.34 | 8, -0.17 |
| 148.9 | A | 35, -3.12 | 41, -1.15 | 13, 0.19 | 2, -0.05 |
| 149.7 | A | 32, -2.99 | 33, -0.89 | 13, 0.20 | 8, -0.18 |
| 151.1 | A | 34, -3.17 | 43, -1.18 | 11, 0.17 | 7, -0.16 |
| 153.0 | A | 32, -3.09 | 36, -0.98 | 7, 0.11 | 19, -0.44 |
| 155.9 | A | 32, -3.14 | 41, -1.16 | 10, 0.16 | 8, -0.19 |
| 158.7 | A | 31, -3.12 | 42, -1.24 | 7, 0.11 | 9, -0.22 |
| 160.2 | A | 33, -3.24 | 36, -1.12 | 18, 0.29 | 5, -0.12 |
| 161.5 | A | 31, -3.03 | 33, -0.91 | 11, 0.17 | 5, -0.11 |
| 162.7 | A | 29, -2.76 | 41, -1.18 | 10, 0.17 | 10, -0.25 |
| 164.6 | A | 31, -3.08 | 36, -1.12 | 21, 0.32 | 7, -0.17 |
| 165.3 | A | 29, -3.30 | 38, -1.09 | 12, 0.23 | 9, -0.21 |
| 167.4 | A | 36, -3.57 | 35, -1.11 | 7, 0.12 | 8, -0.18 |
| 168.3 | A | 36, -3.27 | 34, -0.97 | 15, 0.24 | 9, -0.22 |
| 171.3 | A | 46, -4.73 | 26, -0.79 | 19, 0.33 | 7, -0.18 |
| 173.7 | A | 44, -4.84 | 24, -0.74 | 20, 0.34 | 5, -0.13 |
| 175.5 | A | 38, -4.54 | 27, -0.89 | 22, 0.38 | 8, -0.20 |
| 177.5 | A | 43, -4.46 | 29, -0.92 | 16, 0.28 | 5, -0.14 |
| 180.0 | A | 44, -4.30 | 27, -0.87 | 14, 0.26 | 10, -0.26 |
| 182.5 | A | 56, -5.74 | 21, -0.71 | 15, 0.26 | 6, -0.16 |
| 184.3 | A | 48, -5.37 | 30, -1.02 | 8, 0.16 | 7, -0.20 |
| 186.5 | A | 42, -5.26* | 31, -1.05 | 16, 0.29 | 7, -0.19 |
| 187.2 | A | 33, -4.06* | 28, -0.93 | 30, 0.56 | 8, -0.22 |
| 188.2 | A | 48, -4.75* | 25, -0.83 | 22, 0.43 | 3, -0.07 |
| 190.4 | A | 58, -5.19* | 24, -0.84 | 11, 0.23 | 4, -0.12 |
| 193.0 | A | 74, -8.28 | 19, -0.66 | 3, 0.06 | 2, -0.07 |
| 193.9 | A | 72, -7.53 | 17, -0.60 | 7, 0.13 | 3, -0.08 |
| 198.0 | A | 73, -8.28 | 18, -0.65 | 5, 0.09 | 3, -0.09 |
| 198.3 | A | 57, -6.42 | 20, -0.71 | 10, 0.20 | 5, -0.14 |
| 200.6 | A | 65, -7.18 | 17, -0.62 | 14, 0.28 | 2, -0.06 |
| 202.5 | A | 63, -7.04 | 21, -0.78 | 9, 0.19 | 4, -0.12 |
| 206.1 | A | 67, -7.98 | 15, -0.56 | 6, 0.13 | 10, -0.31 |
| 207.3 | A | 66, -7.67 | 20, -0.76 | 7, 0.16 | 3, -0.09 |
| 210.6 | A | 62, -7.29 | 20, -0.78 | 9, 0.19 | 6, -0.21 |
| 211.7 | A | 63, -7.38 | 20, -0.76 | 10, 0.23 | 4, -0.13 |
| 212.7 | A | 65, -7.60 | 19, -0.76 | 6, 0.12 | 9, -0.26 |
| 216.0 | A | 69, -8.35 | 21, -0.82 | 5, 0.11 | 3, -0.08 |
| 220.0 | A | 69, -8.29 | 16, -0.63 | 8, 0.18 | 4, -0.14 |
| 223.5 | A | 58, -7.71 | 23, -0.95 | 11, 0.24 | 3, -0.10 |
| 226.8 | A | 74, -9.38 | 13, -0.53 | 9, 0.21 | 2, -0.06 |
| 228.3 | A | 67, -7.71* | 14, -0.57 | 14, 0.32 | 2, -0.08 |
| 230.8 | A | 86, -11.74* | 8, -0.32 | 3, 0.08 | 2, -0.05 |
| 233.9 | A | 85, -11.05 | 5, -0.23 | 6, 0.15 | 2, -0.08 |
| 241.2 | A | 85, -11.51 | 6, -0.25 | 5, 0.13 | 2, -0.06 |
| 246.3 | A | 88, -12.29 | 4, -0.16 | 6, 0.14 | 1, -0.05 |
| 249.9 | A | 91, -12.86 | 5, -0.22 | 3, 0.07 | 1, -0.03 |
| 253.3 | A | 90, -12.86 | 6, -0.27 | 2, 0.05 | 1, -0.04 |
| 261.0 | A | 93, -13.82 | 3, -0.13 | 3, 0.07 | 1, -0.04 |
| 263.1 | A | 88, -13.16 | 4, -0.19 | 3, 0.08 | 3, -0.13 |
| 264.2 | A | 88, -13.19 | 6, -0.28 | 3, 0.09 | 1, -0.05 |
| 269.1 | A | 91, -13.92 | 4, -0.20 | 2, 0.07 | 2, -0.07 |
| 277.3 | A | 91, -14.38 | 6, -0.31 | 1, 0.04 | 1, -0.04 |
| 280.8 | A | 90, -14.40 | 6, -0.28 | 2, 0.05 | 2, -0.07 |
| 282.3 | A | 89, -14.27 | 6, -0.29 | 3, 0.08 | 2, -0.07 |
| 339.9 | A | 91, -17.77 | 8, -0.51 | 0, 0.00 | 0, -0.01 |
| 340.8 | A | 90, -17.61 | 9, -0.55 | 0, 0.01 | 0, -0.01 |
| 348.5 | A | 89, -17.66 | 11, -0.69 | 0, 0.01 | 0, -0.01 |
| 352.2 | A | 92, -18.51 | 8, -0.48 | 0, 0.01 | 0, 0.00 |
| 353.1 | A | 90, -18.28 | 9, -0.60 | 0, 0.01 | 0, -0.01 |
| 355.3 | A | 92, -18.64 | 7, -0.46 | 0, 0.01 | 0, -0.01 |
| 358.2 | A | 92, -18.87 | 7, -0.45 | 0, 0.01 | 0, -0.01 |
| 361.2 | A | 92, -19.10 | 7, -0.47 | 0, 0.01 | 0, -0.02 |
| 361.7 | A | 92, -19.03 | 7, -0.47 | 0, 0.02 | 0, -0.01 |
| 362.2 | A | 91, -18.64 | 8, -0.53 | 0, 0.01 | 1, -0.03 |
| 367.5 | A | 92, -19.37 | 7, -0.43 | 1, 0.03 | 0, -0.02 |
| 367.8 | A | 93, -19.42 | 6, -0.41 | 1, 0.02 | 0, -0.02 |
| 395.2 | A | 90, -20.29 | 9, -0.68 | 0, 0.01 | 0, -0.02 |
| 400.5 | A | 89, -20.46 | 10, -0.73 | 0, 0.01 | 0, -0.02 |
| 403.4 | A | 90, -20.72 | 9, -0.69 | 0, 0.01 | 0, -0.01 |
| 406.2 | A | 89, -20.79 | 10, -0.72 | 0, 0.01 | 0, -0.02 |
| 410.0 | A | 91, -21.24 | 9, -0.67 | 0, 0.01 | 0, 0.00 |
| 411.2 | A | 91, -21.35 | 8, -0.62 | 0, 0.01 | 1, -0.03 |
| 414.3 | A | 92, -21.77 | 7, -0.55 | 0, 0.01 | 0, -0.02 |
| 416.2 | A | 90, -21.53 | 9, -0.71 | 0, 0.01 | 0, -0.01 |
| 420.4 | A | 90, -21.73 | 9, -0.69 | 0, 0.01 | 0, -0.02 |
| 423.7 | A | 86, -21.70* | 13, -1.06 | 0, 0.01 | 0, -0.02 |
| 424.9 | A | 91, -21.82* | 8, -0.62 | 0, 0.01 | 0, -0.02 |
| 425.9 | A | 90, -22.01 | 9, -0.69 | 0, 0.01 | 1, -0.04 |
| 429.9 | A | 86, -20.74 | 13, -0.97 | 0, 0.01 | 0, -0.03 |
| 434.1 | A | 84, -20.65 | 15, -1.18 | 0, 0.01 | 0, -0.02 |
| 439.4 | A | 87, -21.66 | 13, -1.02 | 0, 0.01 | 0, -0.01 |
| 440.7 | A | 84, -20.95 | 16, -1.29 | 0, 0.00 | 0, -0.01 |
| 443.9 | A | 82, -20.70 | 18, -1.42 | 0, 0.00 | 0, 0.00 |
| 449.0 | A | 85, -21.73 | 14, -1.13 | 0, 0.01 | 0, -0.01 |
| 458.6 | A | 84, -21.90 | 16, -1.32 | 0, 0.00 | 0, 0.00 |
| 460.2 | A | 84, -21.96 | 16, -1.30 | 0, 0.01 | 0, -0.01 |
| 464.3 | A | 84, -22.26 | 15, -1.23 | 0, 0.02 | 0, -0.03 |
| 468.7 | A | 83, -22.22 | 16, -1.33 | 0, 0.02 | 0, -0.02 |
| 469.4 | A | 85, -22.70 | 14, -1.16 | 0, 0.02 | 1, -0.05 |
| 472.3 | A | 83, -22.33 | 16, -1.34 | 1, 0.03 | 0, -0.03 |
| 658.0 | A | 81, -30.24 | 19, -2.25 | 0, 0.00 | 0, 0.00 |
| 673.4 | A | 81, -30.83 | 19, -2.34 | 0, 0.00 | 0, 0.00 |
| 677.5 | A | 81, -31.28 | 19, -2.27 | 0, 0.00 | 0, 0.00 |
| 680.4 | A | 81, -31.12 | 19, -2.37 | 0, 0.00 | 0, 0.00 |
| 682.2 | A | 81, -31.40 | 19, -2.31 | 0, 0.00 | 0, 0.00 |
| 697.3 | A | 82, -32.65 | 18, -2.21 | 0, 0.00 | 0, 0.00 |
| 700.5 | A | 81, -32.12 | 19, -2.41 | 0, 0.00 | 0, 0.00 |
| 710.1 | A | 82, -32.89 | 18, -2.34 | 0, 0.00 | 0, 0.00 |
| 713.9 | A | 81, -33.01 | 19, -2.38 | 0, 0.00 | 0, 0.00 |
| 717.7 | A | 82, -33.48 | 18, -2.30 | 0, 0.00 | 0, 0.00 |
| 722.2 | A | 82, -33.60 | 18, -2.35 | 0, 0.00 | 0, 0.00 |
| 723.2 | A | 81, -33.34 | 19, -2.43 | 0, 0.00 | 0, 0.00 |
| 725.3 | A | 82, -33.79 | 18, -2.33 | 0, 0.00 | 0, 0.00 |
| 733.5 | A | 82, -34.11 | 18, -2.38 | 0, 0.00 | 0, 0.00 |
| 738.8 | A | 81, -34.17 | 19, -2.46 | 0, 0.00 | 0, 0.00 |
| 739.4 | A | 82, -34.36 | 18, -2.40 | 0, 0.00 | 0, 0.00 |
| 741.3 | A | 82, -34.73 | 17, -2.32 | 0, 0.00 | 0, 0.00 |
| 745.2 | A | 82, -34.53 | 18, -2.46 | 0, 0.00 | 0, 0.00 |
| 760.0 | A | 83, -35.72 | 17, -2.36 | 0, 0.00 | 0, 0.00 |
| 766.1 | A | 83, -36.33 | 17, -2.28 | 0, 0.00 | 0, 0.00 |
| 767.1 | A | 83, -36.32 | 17, -2.30 | 0, 0.00 | 0, 0.00 |
| 773.4 | A | 84, -37.01 | 16, -2.20 | 0, 0.00 | 0, 0.00 |
| 786.3 | A | 85, -37.98 | 15, -2.17 | 0, 0.00 | 0, 0.00 |
| 801.0 | A | 88, -40.42* | 12, -1.86 | 0, 0.00 | 0, -0.01 |
| 801.3 | A | 89, -40.71 | 11, -1.52 | 0, 0.00 | 0, 0.00 |
| 802.6 | A | 86, -39.32 | 14, -1.94 | 0, 0.00 | 0, 0.00 |
| 806.2 | A | 88, -39.82 | 12, -1.71 | 0, 0.00 | 0, 0.00 |
| 813.5 | A | 90, -41.49 | 10, -1.50 | 0, 0.00 | 0, 0.00 |
| 817.1 | A | 88, -41.05 | 12, -1.70 | 0, 0.00 | 0, 0.00 |
| 821.5 | A | 89, -41.48 | 11, -1.64 | 0, 0.00 | 0, 0.00 |
| 823.3 | A | 89, -41.76 | 11, -1.60 | 0, 0.00 | 0, 0.00 |
| 827.2 | A | 89, -41.83 | 11, -1.65 | 0, 0.00 | 0, 0.00 |
| 830.1 | A | 88, -41.62 | 12, -1.74 | 0, 0.00 | 0, 0.00 |
| 832.7 | A | 87, -41.31 | 13, -1.87 | 0, 0.00 | 0, -0.01 |
| 836.0 | A | 88, -41.81 | 12, -1.78 | 0, 0.00 | 0, 0.00 |
| 842.8 | A | 88, -42.18 | 12, -1.80 | 0, 0.00 | 0, 0.00 |

For a small change of mass, or a mode that the element dominates, and unless the mode mixes with a near one of its own symmetry, a shift is close to ω[√(1 − s(1 − m/m′)) − 1], where m and m′ are the two masses and s is the element's share of the kinetic energy. That is exact for a diatomic molecule, and for any mode to first order in the change of mass. For the mode at 843 cm⁻¹ (A) with ¹⁸O that is 842.8 × [√(1 − 0.880 × 0.1111) − 1] = -42.27 cm⁻¹, against -42.18 from the whole matrix. The shifts are harmonic, and leave out the change of volume and the disorder of a mixture of isotopes.

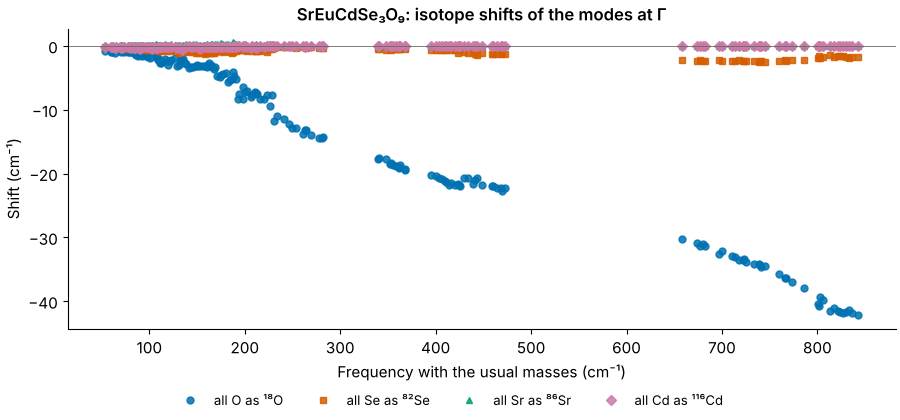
How far each real mode at Γ of ordering F1-1 (P1) moves when all atoms of one element are given another isotope's mass.

### Ordering F1-107 (P1)

It stands for 17% of the polymorph at 300 K. Its modes are its own, so what follows isn't averaged with other orderings.

The modes are from r²SCAN+rVV10 with a Hubbard U of 8.93 eV on Eu, in our DFT code. The log of the vibrations tells of the spins and the U.

Changing an isotope changes the masses and leaves the force constants alone, so the shifts show which atoms each line belongs to. The dynamical matrix was built again from the force constants that were calculated for the vibrations at Γ, with each of the elements below in turn given another mass, and modes were paired by the overlap of their eigenvectors. A star marks a pair whose squared overlap is under 0.7, where the new mass mixes neighbouring modes and the shift means little. The masses are physical constants.

| Element | Usual mass (amu) | Substituted mass (amu) |
| --- | --- | --- |
| O | 15.999 | 17.999 |
| Se | 78.971 | 81.917 |
| Sr | 87.620 | 85.909 |
| Cd | 112.414 | 115.905 |

| cm⁻¹ | Symmetry | O's share (%), and shift with ¹⁸O (cm⁻¹) | Se's share (%), and shift with ⁸²Se (cm⁻¹) | Sr's share (%), and shift with ⁸⁶Sr (cm⁻¹) | Cd's share (%), and shift with ¹¹⁶Cd (cm⁻¹) |
| --- | --- | --- | --- | --- | --- |
| 53.7 | A | 25, -0.83 | 15, -0.15 | 10, 0.05 | 18, -0.17 |
| 54.2 | A | 28, -0.96 | 17, -0.17 | 3, 0.01 | 31, -0.24 |
| 58.7 | A | 28, -1.05 | 18, -0.20 | 4, 0.02 | 27, -0.24 |
| 60.4 | A | 21, -0.79 | 21, -0.24 | 4, 0.03 | 9, -0.09 |
| 62.9 | A | 18, -0.72 | 14, -0.17 | 7, 0.04 | 41, -0.40 |
| 65.7 | A | 19, -0.75 | 18, -0.22 | 17, 0.11 | 27, -0.27 |
| 69.1 | A | 21, -0.91 | 20, -0.26 | 15, 0.10 | 28, -0.30 |
| 69.3 | A | 18, -0.77 | 15, -0.19 | 16, 0.11 | 22, -0.24 |
| 71.7 | A | 22, -1.06 | 18, -0.24 | 13, 0.09 | 20, -0.22 |
| 72.5 | A | 31, -1.27 | 23, -0.31 | 7, 0.05 | 9, -0.10 |
| 76.6 | A | 17, -0.82 | 23, -0.33 | 12, 0.09 | 29, -0.35 |
| 78.0 | A | 20, -0.98 | 27, -0.39 | 7, 0.05 | 17, -0.20 |
| 79.2 | A | 12, -0.62 | 18, -0.26 | 6, 0.04 | 27, -0.34 |
| 80.7 | A | 17, -0.89 | 24, -0.37 | 14, 0.11 | 19, -0.24 |
| 81.8 | A | 21, -1.10 | 22, -0.34 | 3, 0.02 | 21, -0.26 |
| 82.3 | A | 22, -1.10 | 22, -0.34 | 9, 0.08 | 24, -0.29 |
| 84.3 | A | 20, -1.06 | 22, -0.34 | 11, 0.09 | 31, -0.40 |
| 85.8 | A | 20, -1.06 | 18, -0.28 | 11, 0.09 | 17, -0.23 |
| 89.0 | A | 20, -1.17 | 28, -0.46 | 15, 0.13 | 19, -0.26 |
| 92.2 | A | 21, -1.45 | 27, -0.48 | 20, 0.17 | 17, -0.25 |
| 92.8 | A | 27, -1.49 | 31, -0.53 | 8, 0.07 | 25, -0.37 |
| 93.6 | A | 29, -1.54 | 31, -0.53 | 8, 0.07 | 18, -0.28 |
| 94.3 | A | 26, -1.52 | 32, -0.55 | 11, 0.10 | 24, -0.31 |
| 96.5 | A | 21, -1.27 | 23, -0.42 | 7, 0.07 | 21, -0.30 |
| 97.1 | A | 22, -1.14 | 25, -0.42 | 11, 0.11 | 25, -0.35 |
| 98.8 | A | 22, -1.39 | 31, -0.57 | 14, 0.13 | 12, -0.19 |
| 101.4 | A | 21, -1.32 | 27, -0.51 | 12, 0.12 | 23, -0.35 |
| 102.5 | A | 19, -1.22 | 27, -0.51 | 10, 0.10 | 23, -0.35 |
| 105.3 | A | 26, -1.76 | 25, -0.48 | 13, 0.14 | 6, -0.08 |
| 107.4 | A | 35, -2.35 | 32, -0.63 | 7, 0.07 | 12, -0.19 |
| 109.9 | A | 28, -2.14 | 33, -0.69 | 11, 0.12 | 23, -0.41 |
| 110.6 | A | 31, -2.14 | 33, -0.68 | 17, 0.18 | 11, -0.16 |
| 111.9 | A | 34, -2.52* | 34, -0.74 | 15, 0.15 | 10, -0.18 |
| 112.2 | A | 32, -1.91* | 28, -0.55 | 20, 0.24 | 10, -0.16 |
| 112.6 | A | 39, -2.50 | 28, -0.58 | 17, 0.19 | 6, -0.10 |
| 114.3 | A | 30, -2.03 | 36, -0.77 | 13, 0.15 | 9, -0.15 |
| 115.2 | A | 25, -1.65 | 33, -0.70 | 25, 0.28 | 6, -0.11 |
| 117.7 | A | 37, -2.54 | 29, -0.64 | 9, 0.10 | 16, -0.28 |
| 119.1 | A | 28, -1.96 | 35, -0.77 | 21, 0.24 | 11, -0.20 |
| 122.7 | A | 40, -2.93 | 31, -0.70 | 13, 0.16 | 9, -0.19 |
| 124.0 | A | 24, -1.81 | 39, -0.89 | 21, 0.26 | 10, -0.17 |
| 125.4 | A | 26, -2.26* | 33, -0.76 | 13, 0.16 | 6, -0.12 |
| 126.2 | A | 32, -2.27* | 28, -0.68 | 13, 0.17 | 9, -0.20 |
| 127.3 | A | 29, -2.34 | 39, -0.92 | 11, 0.14 | 11, -0.20 |
| 129.6 | A | 38, -2.84 | 32, -0.76 | 6, 0.08 | 15, -0.28 |
| 132.9 | A | 32, -2.60 | 25, -0.63 | 12, 0.15 | 17, -0.34 |
| 135.7 | A | 32, -2.89 | 31, -0.77 | 4, 0.05 | 20, -0.41 |
| 137.1 | A | 31, -2.52* | 27, -0.67 | 15, 0.20 | 16, -0.33 |
| 137.9 | A | 32, -2.38 | 26, -0.65 | 10, 0.13 | 24, -0.51 |
| 138.4 | A | 29, -2.47 | 47, -1.19 | 5, 0.07 | 11, -0.21 |
| 142.7 | A | 30, -2.70 | 44, -1.15 | 8, 0.11 | 10, -0.22 |
| 144.8 | A | 38, -3.38 | 31, -0.84 | 17, 0.25 | 9, -0.19 |
| 147.1 | A | 37, -3.42 | 38, -1.09 | 12, 0.17 | 6, -0.14 |
| 147.7 | A | 31, -2.77 | 39, -1.01 | 11, 0.16 | 5, -0.11 |
| 150.6 | A | 32, -3.00 | 39, -1.10 | 13, 0.20 | 5, -0.11 |
| 151.2 | A | 37, -3.17 | 33, -0.88 | 7, 0.12 | 8, -0.16 |
| 154.7 | A | 34, -3.40 | 43, -1.26 | 13, 0.20 | 4, -0.09 |
| 157.0 | A | 33, -3.12 | 39, -1.09 | 7, 0.11 | 6, -0.15 |
| 159.1 | A | 34, -3.39 | 36, -1.05 | 13, 0.21 | 9, -0.21 |
| 160.7 | A | 32, -3.21 | 42, -1.27 | 4, 0.07 | 12, -0.31 |
| 162.6 | A | 33, -3.24 | 40, -1.14 | 6, 0.09 | 11, -0.23 |
| 166.9 | A | 33, -3.59 | 38, -1.16 | 10, 0.16 | 10, -0.25 |
| 169.1 | A | 37, -3.88* | 38, -1.18 | 11, 0.17 | 8, -0.21 |
| 170.2 | A | 45, -4.47* | 28, -0.84 | 14, 0.23 | 9, -0.23 |
| 173.2 | A | 34, -3.65 | 28, -0.87 | 32, 0.54 | 2, -0.05 |
| 174.6 | A | 30, -3.38 | 32, -1.01 | 20, 0.35 | 8, -0.21 |
| 176.6 | A | 43, -4.30 | 24, -0.76 | 28, 0.49 | 3, -0.08 |
| 177.8 | A | 39, -4.40 | 30, -0.95 | 20, 0.35 | 9, -0.25 |
| 178.7 | A | 37, -3.72 | 28, -0.89 | 22, 0.39 | 8, -0.21 |
| 180.6 | A | 51, -5.61 | 21, -0.69 | 20, 0.36 | 6, -0.17 |
| 183.3 | A | 43, -4.66 | 23, -0.78 | 20, 0.37 | 7, -0.20 |
| 185.2 | A | 53, -6.24 | 28, -0.95 | 12, 0.20 | 4, -0.10 |
| 186.6 | A | 51, -5.73* | 26, -0.89 | 16, 0.31 | 5, -0.13 |
| 188.3 | A | 59, -6.07* | 20, -0.69 | 16, 0.31 | 3, -0.10 |
| 190.3 | A | 53, -5.75 | 23, -0.79 | 17, 0.31 | 4, -0.11 |
| 192.6 | A | 62, -7.03 | 24, -0.84 | 6, 0.12 | 4, -0.10 |
| 194.2 | A | 58, -5.89 | 24, -0.83 | 11, 0.22 | 2, -0.05 |
| 196.7 | A | 61, -6.54* | 21, -0.76 | 12, 0.25 | 4, -0.12 |
| 197.7 | A | 57, -5.91 | 21, -0.74 | 14, 0.28 | 6, -0.19 |
| 198.5 | A | 79, -8.75 | 14, -0.49 | 4, 0.08 | 1, -0.04 |
| 199.9 | A | 62, -7.02 | 18, -0.66 | 4, 0.09 | 12, -0.34 |
| 202.4 | A | 61, -7.11 | 23, -0.82 | 7, 0.15 | 6, -0.16 |
| 204.2 | A | 64, -7.29 | 17, -0.64 | 13, 0.27 | 1, -0.04 |
| 206.7 | A | 69, -7.83 | 18, -0.66 | 4, 0.09 | 4, -0.14 |
| 210.0 | A | 65, -7.87 | 25, -0.96 | 6, 0.13 | 3, -0.08 |
| 211.6 | A | 67, -7.86 | 13, -0.51 | 9, 0.20 | 6, -0.17 |
| 215.6 | A | 73, -8.81 | 15, -0.60 | 8, 0.15 | 1, -0.03 |
| 217.9 | A | 59, -7.77* | 20, -0.80 | 14, 0.31 | 4, -0.14 |
| 218.1 | A | 61, -7.51 | 23, -0.87 | 14, 0.31 | 2, -0.06 |
| 221.2 | A | 71, -8.09 | 15, -0.60 | 7, 0.16 | 3, -0.10 |
| 226.2 | A | 61, -7.64 | 19, -0.78 | 13, 0.30 | 4, -0.15 |
| 228.2 | A | 65, -8.18 | 17, -0.69 | 13, 0.30 | 4, -0.12 |
| 230.6 | A | 78, -10.17 | 10, -0.41 | 8, 0.19 | 2, -0.06 |
| 235.9 | A | 88, -11.58 | 5, -0.20 | 3, 0.06 | 2, -0.06 |
| 242.8 | A | 84, -11.59 | 5, -0.20 | 8, 0.18 | 2, -0.08 |
| 245.5 | A | 91, -12.77 | 4, -0.17 | 3, 0.06 | 1, -0.05 |
| 250.2 | A | 91, -12.89 | 5, -0.22 | 4, 0.09 | 1, -0.02 |
| 254.7 | A | 90, -13.01 | 6, -0.25 | 2, 0.05 | 1, -0.02 |
| 258.8 | A | 89, -13.10 | 5, -0.23 | 3, 0.08 | 3, -0.10 |
| 262.1 | A | 88, -13.07 | 6, -0.28 | 3, 0.07 | 2, -0.09 |
| 264.8 | A | 90, -13.49 | 5, -0.26 | 2, 0.06 | 1, -0.06 |
| 269.4 | A | 88, -13.44 | 5, -0.26 | 4, 0.11 | 2, -0.06 |
| 275.6 | A | 91, -14.30 | 6, -0.29 | 1, 0.04 | 1, -0.04 |
| 282.0 | A | 90, -14.41 | 5, -0.23 | 4, 0.11 | 1, -0.06 |
| 284.7 | A | 88, -14.26 | 5, -0.27 | 5, 0.13 | 1, -0.03 |
| 338.5 | A | 92, -17.73 | 8, -0.48 | 0, 0.01 | 0, -0.01 |
| 342.5 | A | 90, -17.56 | 10, -0.60 | 0, 0.01 | 0, -0.01 |
| 348.2 | A | 90, -17.89 | 9, -0.59 | 0, 0.01 | 0, -0.02 |
| 351.5 | A | 91, -18.31 | 8, -0.52 | 0, 0.00 | 1, -0.03 |
| 353.5 | A | 90, -18.26 | 9, -0.59 | 0, 0.01 | 0, -0.01 |
| 355.1 | A | 92, -18.67 | 7, -0.46 | 0, 0.01 | 0, -0.02 |
| 358.2 | A | 92, -18.75 | 8, -0.49 | 0, 0.01 | 0, -0.02 |
| 361.5 | A | 92, -18.98 | 7, -0.48 | 0, 0.01 | 0, -0.02 |
| 363.3 | A | 92, -19.14 | 7, -0.43 | 1, 0.02 | 0, -0.01 |
| 365.2 | A | 90, -18.81 | 9, -0.58 | 1, 0.02 | 0, -0.02 |
| 365.9 | A | 92, -19.13 | 7, -0.47 | 0, 0.02 | 0, -0.02 |
| 369.9 | A | 92, -19.42 | 7, -0.48 | 0, 0.01 | 0, -0.01 |
| 396.5 | A | 90, -20.36 | 9, -0.67 | 0, 0.01 | 0, -0.02 |
| 400.9 | A | 90, -20.55 | 10, -0.70 | 0, 0.02 | 0, -0.01 |
| 403.8 | A | 90, -20.80 | 9, -0.67 | 0, 0.01 | 0, -0.02 |
| 406.0 | A | 90, -20.90 | 9, -0.68 | 0, 0.02 | 0, -0.02 |
| 410.7 | A | 90, -21.26 | 9, -0.65 | 0, 0.01 | 0, -0.03 |
| 411.6 | A | 91, -21.44 | 8, -0.63 | 0, 0.00 | 0, -0.01 |
| 414.8 | A | 91, -21.70 | 8, -0.60 | 0, 0.01 | 0, -0.01 |
| 418.0 | A | 91, -21.91 | 8, -0.66 | 0, 0.02 | 0, -0.02 |
| 418.6 | A | 90, -21.40 | 10, -0.73 | 0, 0.01 | 0, 0.00 |
| 420.8 | A | 89, -21.45 | 11, -0.84 | 0, 0.01 | 0, -0.01 |
| 422.9 | A | 91, -22.18 | 8, -0.62 | 0, 0.00 | 0, -0.03 |
| 426.1 | A | 90, -21.99 | 9, -0.67 | 0, 0.01 | 0, -0.03 |
| 431.4 | A | 85, -20.70 | 15, -1.11 | 0, 0.00 | 0, -0.02 |
| 434.3 | A | 87, -21.40 | 13, -1.00 | 0, 0.02 | 0, -0.01 |
| 439.4 | A | 84, -20.87 | 16, -1.24 | 0, 0.01 | 0, -0.01 |
| 442.3 | A | 83, -20.79 | 17, -1.35 | 0, 0.01 | 0, -0.01 |
| 446.2 | A | 83, -21.05 | 17, -1.37 | 0, 0.01 | 0, 0.00 |
| 449.3 | A | 86, -21.91 | 13, -1.08 | 0, 0.01 | 0, -0.01 |
| 458.0 | A | 84, -21.93 | 16, -1.31 | 0, 0.01 | 0, 0.00 |
| 459.8 | A | 84, -21.93 | 16, -1.29 | 0, 0.01 | 0, -0.01 |
| 464.4 | A | 84, -22.23 | 15, -1.24 | 0, 0.01 | 1, -0.05 |
| 468.1 | A | 83, -22.20 | 16, -1.33 | 0, 0.02 | 0, -0.02 |
| 470.3 | A | 84, -22.47 | 15, -1.27 | 1, 0.03 | 0, -0.02 |
| 474.4 | A | 84, -22.60 | 15, -1.29 | 0, 0.02 | 0, -0.03 |
| 663.6 | A | 80, -30.32 | 19, -2.32 | 0, 0.00 | 0, 0.00 |
| 672.3 | A | 81, -30.84 | 19, -2.32 | 0, 0.00 | 0, 0.00 |
| 676.1 | A | 81, -30.98 | 19, -2.34 | 0, 0.00 | 0, 0.00 |
| 681.5 | A | 81, -31.28 | 19, -2.34 | 0, 0.00 | 0, 0.00 |
| 683.1 | A | 81, -31.55 | 19, -2.29 | 0, 0.00 | 0, 0.00 |
| 689.9 | A | 81, -31.73 | 19, -2.35 | 0, 0.00 | 0, 0.00 |
| 698.9 | A | 82, -32.59 | 18, -2.24 | 0, 0.00 | 0, 0.00 |
| 709.9 | A | 81, -32.73 | 19, -2.40 | 0, 0.00 | 0, 0.00 |
| 712.8 | A | 82, -33.18 | 18, -2.30 | 0, 0.00 | 0, 0.00 |
| 715.1 | A | 82, -33.20 | 18, -2.34 | 0, 0.00 | 0, 0.00 |
| 716.6 | A | 82, -33.31 | 18, -2.33 | 0, 0.00 | 0, 0.00 |
| 720.2 | A | 82, -33.64 | 18, -2.29 | 0, 0.00 | 0, 0.00 |
| 728.1 | A | 82, -33.92 | 18, -2.34 | 0, 0.00 | 0, 0.00 |
| 733.5 | A | 82, -34.01 | 18, -2.42 | 0, 0.00 | 0, 0.00 |
| 736.1 | A | 82, -34.28 | 18, -2.37 | 0, 0.00 | 0, 0.00 |
| 738.4 | A | 81, -34.10 | 19, -2.47 | 0, 0.00 | 0, 0.00 |
| 742.7 | A | 83, -34.89 | 17, -2.30 | 0, 0.00 | 0, 0.00 |
| 751.1 | A | 82, -35.07 | 18, -2.39 | 0, 0.00 | 0, -0.01 |
| 755.2 | A | 82, -35.18 | 18, -2.43 | 0, 0.00 | 0, 0.00 |
| 762.5 | A | 84, -36.24 | 16, -2.25 | 0, 0.00 | 0, 0.00 |
| 770.2 | A | 83, -36.49 | 17, -2.30 | 0, 0.00 | 0, 0.00 |
| 774.7 | A | 84, -36.83 | 16, -2.27 | 0, 0.00 | 0, 0.00 |
| 786.9 | A | 84, -37.74 | 16, -2.24 | 0, 0.00 | 0, 0.00 |
| 792.8 | A | 84, -38.10 | 16, -2.24 | 0, 0.00 | 0, 0.00 |
| 798.0 | A | 89, -40.58 | 11, -1.51 | 0, 0.00 | 0, 0.00 |
| 802.4 | A | 89, -40.67 | 11, -1.55 | 0, 0.00 | 0, 0.00 |
| 807.9 | A | 89, -40.96 | 11, -1.56 | 0, 0.00 | 0, 0.00 |
| 812.8 | A | 89, -41.03 | 11, -1.62 | 0, 0.00 | 0, -0.01 |
| 816.9 | A | 89, -41.39 | 11, -1.58 | 0, 0.00 | 0, 0.00 |
| 821.1 | A | 89, -41.45 | 11, -1.65 | 0, 0.00 | 0, 0.00 |
| 823.8 | A | 89, -41.68 | 11, -1.63 | 0, 0.00 | 0, 0.00 |
| 827.4 | A | 88, -41.53 | 12, -1.72 | 0, 0.00 | 0, 0.00 |
| 829.8 | A | 89, -41.85 | 11, -1.67 | 0, 0.00 | 0, 0.00 |
| 834.6 | A | 88, -41.73 | 12, -1.81 | 0, 0.00 | 0, 0.00 |
| 836.5 | A | 88, -41.68 | 12, -1.82 | 0, 0.00 | 0, 0.00 |
| 844.9 | A | 87, -41.93 | 13, -1.90 | 0, 0.00 | 0, 0.00 |

For a small change of mass, or a mode that the element dominates, and unless the mode mixes with a near one of its own symmetry, a shift is close to ω[√(1 − s(1 − m/m′)) − 1], where m and m′ are the two masses and s is the element's share of the kinetic energy. That is exact for a diatomic molecule, and for any mode to first order in the change of mass. For the mode at 845 cm⁻¹ (A) with ¹⁸O that is 844.9 × [√(1 − 0.873 × 0.1111) − 1] = -42.04 cm⁻¹, against -41.93 from the whole matrix. The shifts are harmonic, and leave out the change of volume and the disorder of a mixture of isotopes.

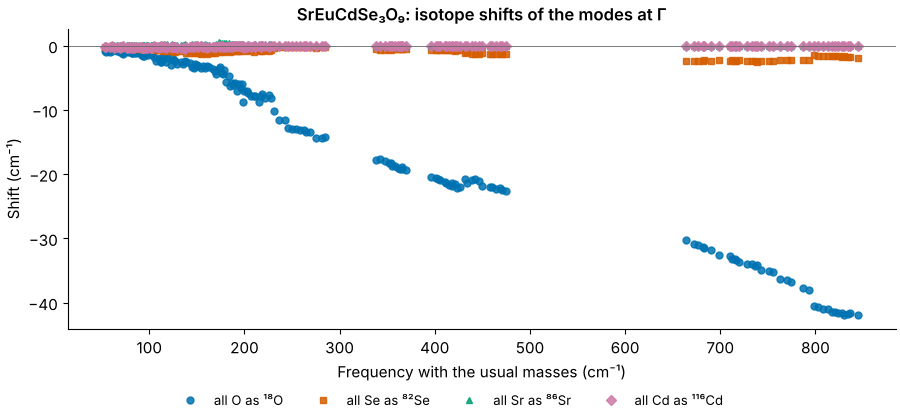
How far each real mode at Γ of ordering F1-107 (P1) moves when all atoms of one element are given another isotope's mass.

## The vibrations under pressure: polymorph F1 of SrEuCdSe3O9

### Ordering F1-1 (P1)

It stands for 74% of the polymorph at 300 K. Its modes are its own, so what follows isn't averaged with other orderings.

The modes are from r²SCAN+rVV10 with a Hubbard U of 8.93 eV on Eu, in our DFT code. The log of the vibrations tells of the spins and the U.

Pressure shortens bonds and usually raises their frequencies, and a mode that falls instead may point to a coming distortion. The elastic constants and the atoms' shifts under strain, from strained cells, gave the cell and the atoms for a small pressure of each sign. Each of those cells then had its force constants calculated as the relaxed one had, by displacements of 0.015 Å in r²SCAN+rVV10 with a Hubbard U of 8.93 eV on Eu, in our DFT code.

### The squeezed cell

Its vectors, as rows in Å, are:

```
 9.4541   0.0052   0.0123
 4.0520   8.7401   0.0039
 1.6377   0.5750  10.7100
```

It returned this stress in GPa, positive in tension:

```
-0.7191   0.0018   0.0041
 0.0018  -0.7166  -0.0019
 0.0041  -0.0019  -0.7169
```

So its pressure is +0.7188 GPa from the relaxed cell's -0.0013, at a volume -1.20% from it. The largest force left on an atom is 5.9 meV/Å. Its displaced cells returned these forces in eV/Å, with the shifts in Å:

```
at rest
O1 -0.00214 -0.00150 0.00240
O2 -0.00012 0.00139 -0.00210
O3 -0.00028 -0.00021 -0.00033
O4 0.00027 -0.00112 0.00269
O5 -0.00066 -0.00224 0.00169
O6 0.00081 0.00156 -0.00168
O7 0.00226 0.00104 -0.00166
O8 -0.00065 0.00017 -0.00070
O9 -0.00129 0.00095 0.00098
O10 -0.00004 0.00130 -0.00028
O11 0.00051 0.00052 0.00103
O12 0.00186 -0.00057 -0.00133
O13 0.00090 -0.00061 -0.00048
O14 0.00147 0.00094 -0.00216
O15 0.00029 -0.00230 0.00044
O16 0.00014 -0.00206 0.00315
O17 -0.00121 0.00057 0.00163
O18 0.00022 0.00081 -0.00064
O19 0.00035 0.00037 -0.00157
O20 -0.00015 -0.00019 0.00041
O21 -0.00132 0.00093 0.00192
O22 -0.00402 0.00239 -0.00142
O23 -0.00074 0.00169 0.00047
O24 -0.00030 -0.00011 -0.00267
O25 -0.00006 -0.00075 0.00102
O26 -0.00101 0.00152 -0.00425
O27 0.00314 -0.00217 0.00150
O28 -0.00062 -0.00254 0.00202
O29 0.00007 -0.00041 0.00165
O30 -0.00073 0.00054 -0.00099
O31 0.00017 -0.00032 -0.00162
O32 0.00127 -0.00204 -0.00022
O33 0.00021 0.00063 0.00180
O34 -0.00118 0.00111 -0.00061
O35 -0.00075 0.00003 -0.00125
O36 0.00078 0.00049 -0.00159
Se1 0.00481 -0.00100 -0.00040
Se2 0.00065 -0.00076 -0.00240
Se3 0.00001 -0.00018 0.00152
Se4 -0.00380 0.00098 0.00025
Se5 0.00006 0.00011 0.00101
Se6 0.00178 -0.00149 -0.00164
Se7 -0.00149 0.00258 0.00149
Se8 -0.00045 0.00114 0.00161
Se9 0.00038 -0.00146 -0.00170
Se10 0.00196 -0.00276 -0.00170
Se11 -0.00249 0.00448 0.00286
Se12 0.00008 -0.00105 -0.00020
Sr1 0.00043 -0.00205 0.00062
Sr2 0.00120 -0.00128 -0.00104
Sr3 0.00047 0.00116 0.00079
Sr4 -0.00037 0.00180 0.00024
Cd1 -0.00068 -0.00043 0.00123
Cd2 0.00059 0.00223 -0.00048
Cd3 -0.00044 -0.00058 0.00047
Cd4 0.00207 0.00107 -0.00004
Eu1 -0.00124 0.00096 0.00024
Eu2 0.00072 -0.00128 0.00140
Eu3 0.00080 -0.00202 -0.00067
Eu4 -0.00245 0.00005 -0.00076

O1 moved by 0.01500 0.00001 0.00002
O1 -0.19782 -0.08666 0.13052
O2 -0.00163 0.00224 0.00160
O3 -0.00328 0.00113 -0.00020
O4 0.00063 -0.00123 0.00285
O5 0.00525 -0.00104 0.00685
O6 -0.00068 0.00070 0.00002
O7 0.00309 0.00306 -0.00233
O8 -0.00133 -0.00094 -0.00193
O9 -0.00246 -0.00146 -0.00318
O10 0.00342 -0.00076 -0.00019
O11 0.00031 -0.00003 0.00065
O12 0.00180 0.00009 -0.00167
O13 0.00142 -0.00037 -0.00103
O14 0.00176 0.00108 -0.00285
O15 -0.00042 -0.00209 -0.00047
O16 0.00413 0.00170 -0.00211
O17 0.00019 0.00727 0.00273
O18 0.00074 0.00125 -0.00170
O19 -0.00178 -0.00194 -0.00174
O20 0.00041 0.00370 0.00134
O21 -0.00195 0.00192 0.00002
O22 -0.00474 0.00362 -0.00251
O23 -0.01435 0.02034 0.00942
O24 -0.03695 -0.00470 0.00096
O25 0.00029 -0.00064 0.00062
O26 0.00240 0.00125 -0.00087
O27 0.01070 -0.00325 -0.00150
O28 -0.00057 -0.00267 -0.00165
O29 0.00006 -0.00070 0.00099
O30 0.00268 0.00879 -0.00737
O31 0.00516 0.00381 0.00096
O32 0.00277 -0.00276 0.00264
O33 0.00420 -0.00541 0.00507
O34 -0.00152 0.00087 -0.00942
O35 -0.00012 -0.00063 -0.00249
O36 0.00090 0.00055 -0.00247
Se1 0.19861 0.08186 -0.13859
Se2 -0.00275 -0.00258 -0.00337
Se3 0.00395 -0.00571 -0.00289
Se4 -0.00554 0.00298 -0.00479
Se5 -0.00059 0.00031 0.00239
Se6 0.00157 -0.00404 0.00290
Se7 -0.00101 0.00247 0.00232
Se8 0.00129 0.00119 0.00555
Se9 0.00013 -0.00094 -0.00067
Se10 0.00812 -0.00224 0.00530
Se11 -0.00855 0.00335 -0.00067
Se12 -0.00209 -0.00498 0.00387
Sr1 -0.00335 -0.00662 -0.00116
Sr2 0.00173 -0.00187 0.00010
Sr3 0.00166 -0.00297 0.00335
Sr4 0.00279 0.00645 -0.00050
Cd1 -0.00047 0.00086 0.00046
Cd2 0.01630 -0.01488 0.00309
Cd3 0.00079 -0.00185 0.00115
Cd4 0.00091 0.00165 0.00003
Eu1 -0.00948 0.00418 0.00081
Eu2 0.00261 0.00043 0.00235
Eu3 0.01492 -0.00367 -0.00191
Eu4 -0.00421 0.00053 0.00131

O1 moved by -0.01500 -0.00001 -0.00002
O1 0.19368 0.08797 -0.13182
O2 0.00137 0.00054 -0.00577
O3 0.00265 -0.00161 -0.00051
O4 -0.00009 -0.00100 0.00252
O5 -0.00657 -0.00336 -0.00351
O6 0.00228 0.00241 -0.00336
O7 0.00144 -0.00100 -0.00100
O8 0.00004 0.00127 0.00053
O9 -0.00010 0.00338 0.00515
O10 -0.00346 0.00335 -0.00037
O11 0.00072 0.00107 0.00143
O12 0.00194 -0.00125 -0.00099
O13 0.00038 -0.00083 0.00006
O14 0.00117 0.00080 -0.00148
O15 0.00097 -0.00250 0.00134
O16 -0.00388 -0.00586 0.00844
O17 -0.00260 -0.00606 0.00054
O18 -0.00029 0.00038 0.00042
O19 0.00246 0.00266 -0.00137
O20 -0.00070 -0.00404 -0.00052
O21 -0.00069 -0.00006 0.00381
O22 -0.00328 0.00117 -0.00033
O23 0.01306 -0.01686 -0.00865
O24 0.03679 0.00465 -0.00634
O25 -0.00041 -0.00087 0.00141
O26 -0.00436 0.00178 -0.00759
O27 -0.00430 -0.00111 0.00443
O28 -0.00069 -0.00241 0.00569
O29 0.00007 -0.00012 0.00231
O30 -0.00416 -0.00760 0.00534
O31 -0.00475 -0.00436 -0.00415
O32 -0.00021 -0.00134 -0.00304
O33 -0.00374 0.00657 -0.00145
O34 -0.00087 0.00134 0.00806
O35 -0.00139 0.00070 0.00001
O36 0.00066 0.00044 -0.00071
Se1 -0.19200 -0.08922 0.14485
Se2 0.00399 0.00102 -0.00143
Se3 -0.00380 0.00531 0.00593
Se4 -0.00208 -0.00098 0.00525
Se5 0.00071 -0.00009 -0.00036
Se6 0.00198 0.00107 -0.00619
Se7 -0.00195 0.00269 0.00066
Se8 -0.00221 0.00108 -0.00232
Se9 0.00062 -0.00196 -0.00273
Se10 -0.00409 -0.00328 -0.00865
Se11 0.00349 0.00560 0.00638
Se12 0.00225 0.00286 -0.00426
Sr1 0.00419 0.00252 0.00239
Sr2 0.00067 -0.00071 -0.00217
Sr3 -0.00071 0.00524 -0.00176
Sr4 -0.00348 -0.00288 0.00095
Cd1 -0.00090 -0.00171 0.00200
Cd2 -0.01513 0.02005 -0.00427
Cd3 -0.00166 0.00069 -0.00022
Cd4 0.00322 0.00047 -0.00010
Eu1 0.00698 -0.00230 -0.00032
Eu2 -0.00111 -0.00298 0.00044
Eu3 -0.01135 -0.00029 0.00019
Eu4 -0.00069 -0.00041 -0.00280

O1 moved by 0.00631 0.01361 0.00001
O1 -0.15936 -0.20197 0.17743
O2 -0.00112 0.00121 0.00374
O3 0.00346 0.00710 0.00762
O4 0.00014 0.00020 0.00207
O5 -0.00535 -0.00840 -0.00029
O6 -0.00064 0.00295 -0.00153
O7 0.00298 0.00370 -0.00167
O8 -0.00068 -0.00180 -0.00268
O9 -0.00163 -0.00202 -0.00209
O10 -0.00413 0.00284 0.00174
O11 -0.00015 0.00097 0.00033
O12 0.00130 0.00123 -0.00163
O13 0.00118 0.00035 -0.00096
O14 0.00177 0.00216 -0.00316
O15 -0.00137 -0.00126 -0.00165
O16 0.00359 0.00038 -0.00157
O17 0.00337 0.01082 0.00273
O18 0.00093 0.00098 -0.00169
O19 -0.00058 -0.00331 -0.00048
O20 0.00105 0.00679 0.00244
O21 -0.00276 0.00249 -0.00097
O22 -0.00392 0.00394 -0.00287
O23 0.01609 0.03994 -0.01101
O24 -0.02122 0.00058 -0.02302
O25 0.00009 -0.00027 0.00016
O26 0.00125 0.00006 0.00072
O27 0.00511 -0.00350 -0.00048
O28 0.00007 -0.00421 -0.00172
O29 -0.00035 -0.00043 0.00080
O30 0.01344 0.01342 -0.01378
O31 0.00249 0.00111 -0.00019
O32 0.00078 -0.00348 0.00114
O33 -0.00367 0.00029 0.00268
O34 -0.00160 -0.00184 -0.00277
O35 -0.00060 -0.00113 -0.00234
O36 0.00076 0.00040 -0.00290
Se1 0.15192 0.13522 -0.13556
Se2 0.00139 -0.00325 -0.00157
Se3 -0.00435 -0.00344 -0.00600
Se4 -0.00259 0.00126 0.00003
Se5 -0.00079 0.00047 0.00281
Se6 0.00096 -0.00459 0.00237
Se7 -0.00011 0.00185 0.00324
Se8 -0.00042 0.00284 0.00539
Se9 0.00126 -0.00278 -0.00046
Se10 0.00389 0.00324 0.00206
Se11 -0.00321 0.00982 -0.00223
Se12 -0.00175 -0.00867 0.00637
Sr1 -0.00716 -0.00946 -0.00160
Sr2 0.00084 -0.00239 0.00079
Sr3 0.00143 -0.00765 0.00601
Sr4 0.00343 -0.00267 -0.00760
Cd1 0.00131 -0.00088 -0.00152
Cd2 -0.00158 0.01187 -0.00130
Cd3 0.00075 -0.00169 0.00134
Cd4 0.00191 0.00048 0.00161
Eu1 -0.00620 0.00433 -0.00021
Eu2 0.00509 0.00246 0.00479
Eu3 0.00630 0.00274 -0.00201
Eu4 -0.00296 0.00065 0.00108

O1 moved by -0.00631 -0.01361 -0.00001
O1 0.16397 0.20582 -0.18534
O2 0.00084 0.00155 -0.00783
O3 -0.00403 -0.00742 -0.00818
O4 0.00040 -0.00243 0.00331
O5 0.00410 0.00392 0.00372
O6 0.00227 0.00019 -0.00185
O7 0.00154 -0.00162 -0.00165
O8 -0.00062 0.00213 0.00129
O9 -0.00094 0.00391 0.00406
O10 0.00405 -0.00025 -0.00231
O11 0.00117 0.00007 0.00174
O12 0.00240 -0.00237 -0.00106
O13 0.00063 -0.00157 0.00000
O14 0.00117 -0.00027 -0.00117
O15 0.00195 -0.00333 0.00254
O16 -0.00332 -0.00449 0.00788
O17 -0.00578 -0.00962 0.00055
O18 -0.00049 0.00065 0.00042
O19 0.00128 0.00405 -0.00264
O20 -0.00135 -0.00715 -0.00164
O21 0.00012 -0.00063 0.00478
O22 -0.00412 0.00086 0.00003
O23 -0.01838 -0.03792 0.01272
O24 0.02081 -0.00064 0.01775
O25 -0.00020 -0.00122 0.00187
O26 -0.00323 0.00300 -0.00919
O27 0.00120 -0.00083 0.00347
O28 -0.00132 -0.00088 0.00579
O29 0.00048 -0.00038 0.00251
O30 -0.01464 -0.01209 0.01162
O31 -0.00213 -0.00176 -0.00305
O32 0.00174 -0.00058 -0.00157
O33 0.00406 0.00100 0.00092
O34 -0.00079 0.00405 0.00160
O35 -0.00090 0.00119 -0.00015
O36 0.00080 0.00058 -0.00027
Se1 -0.15057 -0.14418 0.14701
Se2 -0.00012 0.00173 -0.00323
Se3 0.00444 0.00308 0.00901
Se4 -0.00499 0.00067 0.00050
Se5 0.00091 -0.00023 -0.00079
Se6 0.00260 0.00160 -0.00563
Se7 -0.00287 0.00331 -0.00025
Se8 -0.00049 -0.00056 -0.00218
Se9 -0.00050 -0.00014 -0.00292
Se10 0.00004 -0.00872 -0.00551
Se11 -0.00183 -0.00092 0.00794
Se12 0.00195 0.00658 -0.00678
Sr1 0.00810 0.00534 0.00286
Sr2 0.00156 -0.00020 -0.00286
Sr3 -0.00054 0.00995 -0.00450
Sr4 -0.00421 0.00620 0.00811
Cd1 -0.00264 0.00002 0.00396
Cd2 0.00213 -0.00642 0.00002
Cd3 -0.00162 0.00053 -0.00042
Cd4 0.00222 0.00168 -0.00170
Eu1 0.00370 -0.00241 0.00072
Eu2 -0.00364 -0.00501 -0.00198
Eu3 -0.00439 -0.00680 0.00059
Eu4 -0.00193 -0.00055 -0.00260

O1 moved by 0.00226 0.00079 0.01481
O1 0.09649 0.11599 -0.19483
O2 -0.00046 0.00210 0.00024
O3 -0.00219 0.00136 -0.00287
O4 0.00046 -0.00135 0.00105
O5 0.00905 0.00121 0.00633
O6 0.00221 0.00094 -0.00226
O7 0.00172 0.00004 -0.00083
O8 -0.00093 0.00207 0.00213
O9 -0.00123 0.00233 0.00355
O10 0.00156 0.00049 -0.00242
O11 0.00084 -0.00013 0.00168
O12 0.00173 -0.00131 -0.00203
O13 0.00050 -0.00162 0.00068
O14 0.00115 0.00065 0.00004
O15 0.00244 -0.00358 0.00340
O16 -0.00237 -0.00370 0.00616
O17 -0.00175 0.00155 0.00166
O18 -0.00102 0.00039 0.00129
O19 0.00155 0.00412 0.00193
O20 -0.00040 -0.00318 -0.00089
O21 -0.00076 -0.00026 0.00358
O22 -0.00413 0.00151 0.00046
O23 0.00672 -0.01106 -0.01965
O24 -0.00232 -0.01935 0.02962
O25 0.00000 -0.00065 0.00162
O26 -0.00239 0.00262 -0.01054
O27 0.00516 -0.00147 0.00153
O28 -0.00242 -0.00135 0.01234
O29 0.00049 0.00002 0.00325
O30 -0.00868 -0.00647 0.00336
O31 -0.00016 -0.00074 -0.00329
O32 0.00264 -0.00265 -0.00150
O33 -0.00009 0.00124 -0.00162
O34 -0.00653 0.00281 0.00703
O35 -0.00074 0.00082 0.00050
O36 0.00119 0.00017 0.00027
Se1 -0.09905 -0.07981 0.16815
Se2 -0.00034 -0.00042 -0.00068
Se3 0.00310 -0.00118 0.00189
Se4 -0.00447 0.00177 0.00295
Se5 0.00073 0.00040 -0.00203
Se6 0.00254 -0.00005 -0.00518
Se7 -0.00304 0.00310 -0.00114
Se8 0.00024 -0.00056 -0.00410
Se9 0.00024 -0.00095 -0.00169
Se10 0.00306 -0.00576 -0.01100
Se11 -0.00860 -0.00243 0.00703
Se12 0.00121 0.00274 -0.00347
Sr1 0.00344 -0.00027 0.00414
Sr2 0.00021 -0.00185 -0.00413
Sr3 -0.00034 0.00837 -0.00162
Sr4 0.00039 -0.00605 0.00268
Cd1 0.00013 -0.00071 0.00151
Cd2 0.00112 0.00401 0.00421
Cd3 -0.00172 0.00137 -0.00296
Cd4 0.00144 0.00242 -0.00221
Eu1 0.00223 -0.00136 0.00069
Eu2 -0.00545 -0.00393 -0.00608
Eu3 0.00596 -0.00174 0.00576
Eu4 -0.00034 -0.00062 -0.00376

O1 moved by -0.00226 -0.00079 -0.01481
O1 -0.09452 -0.11259 0.19426
O2 0.00021 0.00067 -0.00449
O3 0.00160 -0.00179 0.00217
O4 0.00007 -0.00089 0.00436
O5 -0.01047 -0.00568 -0.00298
O6 -0.00058 0.00219 -0.00113
O7 0.00281 0.00204 -0.00251
O8 -0.00039 -0.00173 -0.00354
O9 -0.00136 -0.00044 -0.00165
O10 -0.00161 0.00210 0.00186
O11 0.00018 0.00119 0.00040
O12 0.00200 0.00017 -0.00061
O13 0.00131 0.00041 -0.00167
O14 0.00178 0.00123 -0.00436
O15 -0.00185 -0.00104 -0.00251
O16 0.00265 -0.00042 0.00011
O17 -0.00068 -0.00041 0.00159
O18 0.00146 0.00125 -0.00257
O19 -0.00086 -0.00343 -0.00513
O20 0.00010 0.00282 0.00171
O21 -0.00187 0.00212 0.00026
O22 -0.00393 0.00328 -0.00331
O23 -0.00805 0.01451 0.02039
O24 0.00137 0.01837 -0.03390
O25 -0.00011 -0.00085 0.00042
O26 0.00036 0.00041 0.00208
O27 0.00109 -0.00287 0.00150
O28 0.00123 -0.00375 -0.00847
O29 -0.00035 -0.00084 0.00005
O30 0.00729 0.00761 -0.00533
O31 0.00049 0.00010 0.00006
O32 -0.00009 -0.00143 0.00106
O33 0.00047 0.00006 0.00521
O34 0.00433 -0.00063 -0.00836
O35 -0.00076 -0.00076 -0.00301
O36 0.00037 0.00082 -0.00346
Se1 0.10270 0.07192 -0.16399
Se2 0.00162 -0.00110 -0.00416
Se3 -0.00302 0.00086 0.00121
Se4 -0.00312 0.00017 -0.00242
Se5 -0.00061 -0.00018 0.00407
Se6 0.00103 -0.00294 0.00194
Se7 0.00004 0.00208 0.00413
Se8 -0.00111 0.00280 0.00735
Se9 0.00051 -0.00197 -0.00173
Se10 0.00077 0.00030 0.00762
Se11 0.00367 0.01141 -0.00132
Se12 -0.00105 -0.00485 0.00305
Sr1 -0.00260 -0.00384 -0.00293
Sr2 0.00222 -0.00070 0.00207
Sr3 0.00130 -0.00603 0.00323
Sr4 -0.00116 0.00968 -0.00228
Cd1 -0.00150 -0.00014 0.00097
Cd2 0.00009 0.00053 -0.00518
Cd3 0.00086 -0.00256 0.00393
Cd4 0.00271 -0.00029 0.00212
Eu1 -0.00474 0.00327 -0.00020
Eu2 0.00685 0.00135 0.00890
Eu3 -0.00452 -0.00227 -0.00718
Eu4 -0.00458 0.00072 0.00226

O2 moved by 0.01500 0.00001 0.00002
O1 -0.00362 -0.00187 0.00231
O2 -0.05628 0.00734 0.02096
O3 -0.00850 0.00147 0.02865
O4 0.00071 -0.00121 0.00222
O5 -0.00050 -0.00192 0.00134
O6 0.00123 0.00126 -0.00158
O7 0.00312 -0.00806 -0.00240
O8 0.00276 -0.00010 -0.00480
O9 0.00381 0.00228 0.00101
O10 0.00189 0.00058 -0.00031
O11 0.00061 -0.00003 0.00041
O12 0.00216 -0.00127 -0.00078
O13 0.00432 -0.00011 -0.00275
O14 0.00176 0.00093 -0.00202
O15 -0.00001 -0.00326 0.00123
O16 -0.00021 -0.00216 0.00467
O17 -0.00404 0.00769 -0.01465
O18 0.00538 0.00260 -0.00355
O19 -0.00033 0.00007 -0.00191
O20 -0.00025 0.00027 0.00007
O21 -0.00164 0.00142 0.00230
O22 -0.00650 0.00457 -0.00106
O23 -0.00084 0.00308 0.00094
O24 -0.00029 0.00180 -0.00145
O25 0.00004 -0.00105 0.00104
O26 -0.00074 0.00162 -0.00458
O27 0.00384 -0.00243 0.00140
O28 -0.00225 -0.00272 0.00448
O29 0.00085 -0.00101 0.00209
O30 -0.00158 0.00086 -0.00167
O31 0.00114 -0.00031 -0.00191
O32 0.00175 -0.00303 -0.00092
O33 0.00014 0.00036 0.00158
O34 -0.00134 0.00102 -0.00080
O35 0.00451 -0.00189 0.00105
O36 0.00574 -0.00095 0.00152
Se1 0.00454 -0.00186 -0.00318
Se2 -0.00169 -0.00069 -0.00166
Se3 0.05167 -0.00201 -0.03241
Se4 -0.00389 0.00197 0.00047
Se5 -0.00474 -0.00054 0.00081
Se6 0.00604 0.00011 -0.00264
Se7 -0.00279 0.00338 0.00130
Se8 -0.00419 0.00059 0.00480
Se9 0.00011 -0.00103 -0.00162
Se10 0.00284 -0.00242 -0.00170
Se11 -0.00317 0.00438 0.00348
Se12 -0.00035 -0.00139 -0.00012
Sr1 0.00272 -0.00222 0.00092
Sr2 0.00213 -0.00288 -0.00029
Sr3 -0.00080 -0.00224 0.00039
Sr4 -0.00055 0.00163 0.00040
Cd1 -0.00799 0.00353 -0.00026
Cd2 0.00025 0.00079 -0.00227
Cd3 0.00394 -0.00195 -0.00061
Cd4 -0.00021 0.00162 0.00082
Eu1 -0.00426 0.00158 0.00032
Eu2 0.00762 -0.00698 0.00184
Eu3 0.00031 -0.00085 0.00043
Eu4 -0.00434 0.00167 -0.00137

O2 moved by -0.01500 -0.00001 -0.00002
O1 -0.00063 -0.00111 0.00249
O2 0.05667 -0.00410 -0.02742
O3 0.00797 -0.00173 -0.02973
O4 -0.00018 -0.00103 0.00318
O5 -0.00081 -0.00256 0.00205
O6 0.00040 0.00186 -0.00180
O7 0.00144 0.01023 -0.00092
O8 -0.00408 0.00046 0.00349
O9 -0.00652 -0.00046 0.00096
O10 -0.00197 0.00203 -0.00026
O11 0.00042 0.00108 0.00167
O12 0.00159 0.00012 -0.00187
O13 -0.00251 -0.00108 0.00173
O14 0.00116 0.00096 -0.00230
O15 0.00058 -0.00135 -0.00035
O16 0.00049 -0.00199 0.00161
O17 0.00141 -0.00661 0.01769
O18 -0.00500 -0.00100 0.00232
O19 0.00103 0.00066 -0.00121
O20 -0.00006 -0.00065 0.00076
O21 -0.00098 0.00043 0.00158
O22 -0.00154 0.00019 -0.00179
O23 -0.00064 0.00029 -0.00001
O24 -0.00031 -0.00204 -0.00390
O25 -0.00016 -0.00046 0.00101
O26 -0.00128 0.00141 -0.00391
O27 0.00244 -0.00191 0.00162
O28 0.00099 -0.00237 -0.00037
O29 -0.00073 0.00020 0.00121
O30 0.00011 0.00021 -0.00025
O31 -0.00083 -0.00032 -0.00132
O32 0.00079 -0.00105 0.00047
O33 0.00028 0.00091 0.00202
O34 -0.00101 0.00119 -0.00038
O35 -0.00592 0.00190 -0.00348
O36 -0.00411 0.00192 -0.00464
Se1 0.00507 -0.00014 0.00243
Se2 0.00302 -0.00083 -0.00315
Se3 -0.05219 0.00136 0.03824
Se4 -0.00371 -0.00001 0.00004
Se5 0.00488 0.00075 0.00126
Se6 -0.00252 -0.00305 -0.00059
Se7 -0.00020 0.00177 0.00168
Se8 0.00327 0.00168 -0.00167
Se9 0.00063 -0.00188 -0.00181
Se10 0.00108 -0.00308 -0.00172
Se11 -0.00182 0.00458 0.00223
Se12 0.00053 -0.00070 -0.00035
Sr1 -0.00188 -0.00182 0.00028
Sr2 0.00028 0.00033 -0.00179
Sr3 0.00179 0.00457 0.00123
Sr4 -0.00020 0.00198 0.00006
Cd1 0.00666 -0.00447 0.00281
Cd2 0.00090 0.00366 0.00127
Cd3 -0.00474 0.00060 0.00135
Cd4 0.00435 0.00049 -0.00094
Eu1 0.00178 0.00035 0.00021
Eu2 -0.00624 0.00440 0.00100
Eu3 0.00131 -0.00323 -0.00182
Eu4 -0.00054 -0.00154 -0.00018

O2 moved by 0.00631 0.01361 0.00001
O1 -0.00197 -0.00216 0.00292
O2 -0.01871 -0.10086 0.06221
O3 -0.00644 -0.00459 -0.00758
O4 0.00040 -0.00138 0.00187
O5 -0.00053 -0.00239 0.00135
O6 0.00081 0.00289 -0.00179
O7 -0.00351 0.00721 -0.00086
O8 0.00056 -0.00347 -0.00298
O9 0.00240 -0.00008 0.00158
O10 -0.00009 0.00045 -0.00032
O11 0.00013 0.00016 0.00097
O12 0.00105 -0.00024 -0.00219
O13 0.00262 -0.00117 -0.00095
O14 0.00177 0.00169 -0.00318
O15 0.00127 0.00074 -0.00025
O16 0.00015 -0.00023 0.00177
O17 0.00674 0.00655 -0.03987
O18 0.00628 0.00243 -0.00336
O19 0.00043 0.00080 -0.00215
O20 0.00008 -0.00015 -0.00050
O21 -0.00085 0.00070 0.00316
O22 -0.00364 0.00857 -0.00021
O23 0.00001 0.00533 0.00167
O24 0.00374 0.00381 0.00134
O25 0.00004 -0.00018 0.00087
O26 -0.00095 0.00215 -0.00462
O27 0.00298 -0.00237 0.00141
O28 -0.00116 -0.00433 -0.00201
O29 -0.00226 0.00325 -0.00097
O30 -0.00112 -0.00084 0.00022
O31 -0.00064 -0.00205 -0.00182
O32 -0.00006 -0.00042 0.00155
O33 0.00014 0.00120 0.00200
O34 -0.00157 0.00135 -0.00112
O35 -0.00176 -0.00332 -0.00211
O36 0.00389 -0.00107 -0.00019
Se1 0.00213 -0.00271 -0.00566
Se2 -0.00057 0.00079 -0.00098
Se3 0.01964 0.05908 -0.01856
Se4 -0.00344 -0.00119 -0.00017
Se5 -0.00214 0.00464 0.00253
Se6 0.00284 -0.00638 -0.00099
Se7 -0.00149 -0.00063 0.00222
Se8 -0.00516 0.00699 0.00374
Se9 0.00078 -0.00188 -0.00108
Se10 0.00198 -0.00281 -0.00099
Se11 -0.00269 0.00431 0.00365
Se12 0.00049 -0.00005 -0.00070
Sr1 0.00279 -0.00499 0.00352
Sr2 0.00015 -0.00357 -0.00094
Sr3 -0.00483 -0.00468 -0.00082
Sr4 -0.00068 0.00089 0.00092
Cd1 0.00029 0.00239 0.00037
Cd2 0.00064 0.00361 0.00083
Cd3 0.00047 0.01017 0.00770
Cd4 0.00128 0.00146 0.00068
Eu1 -0.00178 0.00076 -0.00033
Eu2 -0.00021 0.01783 0.00151
Eu3 0.00170 -0.00246 -0.00183
Eu4 -0.00241 0.00045 -0.00049

O2 moved by -0.00631 -0.01361 -0.00001
O1 -0.00226 -0.00078 0.00186
O2 0.01843 0.10554 -0.06787
O3 0.00612 0.00397 0.00702
O4 0.00013 -0.00086 0.00353
O5 -0.00079 -0.00209 0.00204
O6 0.00082 0.00021 -0.00159
O7 0.00796 -0.00516 -0.00246
O8 -0.00188 0.00387 0.00162
O9 -0.00503 0.00200 0.00036
O10 0.00004 0.00215 -0.00024
O11 0.00090 0.00089 0.00111
O12 0.00270 -0.00092 -0.00044
O13 -0.00083 -0.00004 -0.00004
O14 0.00116 0.00018 -0.00111
O15 -0.00070 -0.00538 0.00115
O16 0.00013 -0.00391 0.00452
O17 -0.00888 -0.00506 0.04216
O18 -0.00596 -0.00082 0.00213
O19 0.00028 -0.00007 -0.00097
O20 -0.00039 -0.00025 0.00132
O21 -0.00177 0.00114 0.00071
O22 -0.00443 -0.00371 -0.00260
O23 -0.00150 -0.00196 -0.00076
O24 -0.00443 -0.00414 -0.00677
O25 -0.00016 -0.00133 0.00118
O26 -0.00108 0.00088 -0.00387
O27 0.00330 -0.00196 0.00160
O28 -0.00009 -0.00070 0.00613
O29 0.00243 -0.00413 0.00434
O30 -0.00037 0.00190 -0.00214
O31 0.00096 0.00141 -0.00141
O32 0.00262 -0.00366 -0.00201
O33 0.00028 0.00007 0.00160
O34 -0.00076 0.00086 -0.00007
O35 0.00025 0.00341 -0.00040
O36 -0.00232 0.00205 -0.00298
Se1 0.00752 0.00068 0.00499
Se2 0.00186 -0.00228 -0.00383
Se3 -0.02017 -0.06014 0.02312
Se4 -0.00417 0.00317 0.00069
Se5 0.00227 -0.00442 -0.00048
Se6 0.00076 0.00340 -0.00226
Se7 -0.00148 0.00585 0.00074
Se8 0.00427 -0.00484 -0.00049
Se9 -0.00004 -0.00103 -0.00235
Se10 0.00194 -0.00270 -0.00242
Se11 -0.00229 0.00464 0.00206
Se12 -0.00031 -0.00202 0.00025
Sr1 -0.00191 0.00095 -0.00231
Sr2 0.00226 0.00102 -0.00116
Sr3 0.00578 0.00702 0.00243
Sr4 -0.00007 0.00272 -0.00045
Cd1 -0.00173 -0.00326 0.00217
Cd2 0.00049 0.00081 -0.00185
Cd3 -0.00151 -0.01141 -0.00646
Cd4 0.00286 0.00067 -0.00079
Eu1 -0.00070 0.00114 0.00083
Eu2 0.00211 -0.02158 0.00150
Eu3 -0.00009 -0.00163 0.00044
Eu4 -0.00249 -0.00035 -0.00104

O2 moved by 0.00226 0.00079 0.01481
O1 0.00130 0.00300 0.00401
O2 0.01482 0.05127 -0.41760
O3 0.03244 -0.02018 0.01183
O4 -0.00017 -0.00171 0.00692
O5 -0.00063 -0.00183 0.00388
O6 0.00110 0.00072 -0.00352
O7 -0.00356 0.00801 -0.00919
O8 -0.00930 -0.00362 0.00201
O9 -0.00418 0.00440 -0.00635
O10 0.00203 0.00192 -0.00065
O11 0.00031 0.00304 0.00442
O12 0.00579 -0.00299 0.00484
O13 0.00451 0.00137 -0.00679
O14 0.00103 0.00083 0.00021
O15 -0.00065 -0.00413 -0.00022
O16 0.00183 -0.00291 -0.00299
O17 -0.01811 -0.03670 -0.00412
O18 -0.00551 -0.00143 0.00168
O19 -0.00141 -0.00308 0.00106
O20 -0.00041 -0.00058 0.00416
O21 0.00328 0.00034 0.01019
O22 -0.00312 0.00929 -0.00550
O23 -0.00141 -0.00066 0.00023
O24 -0.00174 0.00089 -0.00699
O25 -0.00088 -0.00205 0.00348
O26 -0.00114 0.00022 -0.00233
O27 0.00297 -0.00236 0.00425
O28 0.00176 -0.01407 0.02627
O29 0.00012 -0.00240 0.00285
O30 -0.00469 -0.00178 0.01108
O31 -0.00500 -0.00066 -0.00074
O32 0.00158 -0.00235 -0.00322
O33 0.00023 0.00110 0.00181
O34 0.00311 -0.00102 0.00534
O35 0.00338 -0.00099 -0.00249
O36 0.00431 -0.00044 0.00087
Se1 0.00295 -0.00266 0.00459
Se2 0.00375 0.00204 -0.00558
Se3 -0.02858 -0.00436 0.37463
Se4 -0.00447 0.00257 0.00194
Se5 -0.00776 -0.00093 0.00572
Se6 0.00131 -0.00550 0.00502
Se7 -0.00071 0.00415 0.00023
Se8 0.01069 0.00396 0.00832
Se9 -0.00112 -0.00163 -0.00841
Se10 0.00349 0.00123 -0.01494
Se11 -0.00227 0.00496 -0.00057
Se12 0.00153 0.00247 -0.01181
Sr1 -0.00188 0.00744 -0.00553
Sr2 0.00132 0.00042 -0.00392
Sr3 0.00532 0.00468 0.00922
Sr4 -0.00003 0.00347 -0.00355
Cd1 -0.00664 -0.00016 0.01301
Cd2 -0.00451 -0.00126 -0.01086
Cd3 0.00041 0.00366 0.00849
Cd4 0.00288 -0.00056 -0.00554
Eu1 -0.00090 0.00006 0.00494
Eu2 0.00080 0.00519 0.00766
Eu3 0.00350 -0.00921 -0.00844
Eu4 -0.00305 0.00152 -0.00334

O2 moved by -0.00226 -0.00079 -0.01481
O1 -0.00560 -0.00605 0.00084
O2 -0.01772 -0.05766 0.44651
O3 -0.03351 0.02005 -0.01300
O4 0.00071 -0.00052 -0.00155
O5 -0.00070 -0.00266 -0.00050
O6 0.00052 0.00243 0.00016
O7 0.00808 -0.00599 0.00579
O8 0.00785 0.00385 -0.00338
O9 0.00166 -0.00248 0.00828
O10 -0.00215 0.00067 0.00010
O11 0.00074 -0.00202 -0.00240
O12 -0.00209 0.00188 -0.00755
O13 -0.00270 -0.00260 0.00582
O14 0.00191 0.00106 -0.00458
O15 0.00125 -0.00042 0.00109
O16 -0.00156 -0.00120 0.00932
O17 0.01609 0.03841 0.00765
O18 0.00594 0.00304 -0.00296
O19 0.00210 0.00379 -0.00420
O20 0.00012 0.00023 -0.00335
O21 -0.00590 0.00154 -0.00636
O22 -0.00493 -0.00442 0.00260
O23 -0.00005 0.00410 0.00074
O24 0.00124 -0.00103 0.00175
O25 0.00077 0.00057 -0.00147
O26 -0.00088 0.00282 -0.00615
O27 0.00332 -0.00198 -0.00127
O28 -0.00285 0.00866 -0.02190
O29 -0.00002 0.00165 0.00039
O30 0.00325 0.00288 -0.01318
O31 0.00538 0.00000 -0.00248
O32 0.00093 -0.00166 0.00285
O33 0.00020 0.00016 0.00181
O34 -0.00545 0.00322 -0.00655
O35 -0.00495 0.00101 -0.00008
O36 -0.00275 0.00140 -0.00407
Se1 0.00661 0.00064 -0.00554
Se2 -0.00246 -0.00357 0.00078
Se3 0.03158 0.01113 -0.40686
Se4 -0.00314 -0.00068 -0.00147
Se5 0.00790 0.00126 -0.00361
Se6 0.00231 0.00254 -0.00830
Se7 -0.00229 0.00096 0.00279
Se8 -0.01159 -0.00165 -0.00496
Se9 0.00189 -0.00129 0.00505
Se10 0.00043 -0.00673 0.01161
Se11 -0.00272 0.00400 0.00630
Se12 -0.00140 -0.00462 0.01144
Sr1 0.00274 -0.01164 0.00680
Sr2 0.00107 -0.00301 0.00188
Sr3 -0.00441 -0.00239 -0.00770
Sr4 -0.00073 0.00013 0.00404
Cd1 0.00527 -0.00066 -0.01066
Cd2 0.00575 0.00578 0.00998
Cd3 -0.00161 -0.00359 -0.00558
Cd4 0.00127 0.00269 0.00548
Eu1 -0.00158 0.00185 -0.00451
Eu2 0.00067 -0.00776 -0.00469
Eu3 -0.00194 0.00529 0.00711
Eu4 -0.00184 -0.00141 0.00188

O3 moved by 0.01500 0.00001 0.00002
O1 -0.00509 0.00410 0.00062
O2 -0.00845 -0.00178 0.03300
O3 -0.35146 0.09178 -0.05370
O4 0.00220 -0.00211 0.00449
O5 0.00028 -0.00040 0.00282
O6 0.00421 -0.00436 -0.00030
O7 -0.00680 -0.00499 -0.00751
O8 -0.00289 -0.00092 -0.00142
O9 -0.00246 0.01115 -0.00812
O10 0.03465 -0.00094 0.00813
O11 0.00048 0.00182 0.00288
O12 0.00459 -0.00675 0.00685
O13 0.00524 -0.00083 -0.00169
O14 0.00212 0.00053 -0.00172
O15 0.00157 -0.00327 0.00174
O16 -0.00190 -0.00016 0.00488
O17 0.04705 0.02587 0.00770
O18 -0.00068 0.00204 -0.00238
O19 -0.00035 -0.00035 -0.00119
O20 -0.00001 0.00030 -0.00063
O21 -0.00122 0.00151 0.00179
O22 -0.00716 0.00507 -0.00026
O23 -0.00058 0.00538 -0.00020
O24 -0.00274 0.00009 -0.00424
O25 -0.00107 -0.00237 0.00326
O26 -0.00114 0.00255 -0.00470
O27 0.00463 -0.00232 0.00131
O28 -0.00092 -0.00380 0.00599
O29 0.00088 -0.00168 0.00226
O30 -0.00253 -0.00039 -0.00582
O31 0.01222 0.00469 -0.00346
O32 0.00316 -0.00741 -0.00180
O33 0.00145 -0.00094 0.00288
O34 -0.00101 0.00042 -0.00016
O35 0.00148 -0.00021 -0.00064
O36 0.00240 0.00005 -0.00075
Se1 0.00569 -0.00640 0.00211
Se2 -0.01787 0.00172 -0.00462
Se3 0.26500 -0.11376 0.03397
Se4 -0.00374 0.00770 -0.00132
Se5 -0.00394 -0.00042 -0.00017
Se6 0.00729 -0.00054 -0.00427
Se7 -0.00315 0.00447 0.00163
Se8 0.00739 0.00076 0.00810
Se9 -0.00171 -0.00097 -0.00673
Se10 0.00327 -0.00203 -0.00442
Se11 -0.00405 0.00340 0.00325
Se12 -0.00171 -0.00202 0.00145
Sr1 0.01453 -0.00085 0.00169
Sr2 0.00217 -0.00210 -0.00137
Sr3 -0.00743 -0.00537 -0.00286
Sr4 -0.00185 0.00223 0.00001
Cd1 0.01073 -0.00184 -0.00477
Cd2 0.00542 -0.00007 -0.00585
Cd3 0.00296 -0.00508 -0.00669
Cd4 0.00078 0.00067 -0.00098
Eu1 -0.00475 -0.00078 0.00081
Eu2 -0.00082 0.00660 -0.00138
Eu3 -0.00066 0.00220 0.00370
Eu4 -0.00367 0.00110 -0.00119

O3 moved by -0.01500 -0.00001 -0.00002
O1 0.00084 -0.00694 0.00416
O2 0.00804 0.00449 -0.03667
O3 0.33029 -0.08255 0.04475
O4 -0.00167 -0.00011 0.00081
O5 -0.00158 -0.00408 0.00056
O6 -0.00262 0.00757 -0.00308
O7 0.01134 0.00700 0.00408
O8 0.00157 0.00125 0.00004
O9 -0.00011 -0.00933 0.01012
O10 -0.03526 0.00338 -0.00889
O11 0.00055 -0.00077 -0.00080
O12 -0.00079 0.00559 -0.00949
O13 -0.00340 -0.00039 0.00074
O14 0.00081 0.00135 -0.00259
O15 -0.00098 -0.00134 -0.00083
O16 0.00217 -0.00400 0.00141
O17 -0.04747 -0.02423 -0.00414
O18 0.00110 -0.00043 0.00113
O19 0.00105 0.00108 -0.00193
O20 -0.00031 -0.00070 0.00145
O21 -0.00139 0.00034 0.00209
O22 -0.00092 -0.00025 -0.00257
O23 -0.00093 -0.00195 0.00111
O24 0.00210 -0.00030 -0.00114
O25 0.00096 0.00086 -0.00122
O26 -0.00086 0.00046 -0.00379
O27 0.00167 -0.00202 0.00169
O28 -0.00033 -0.00129 -0.00189
O29 -0.00074 0.00086 0.00106
O30 0.00095 0.00145 0.00396
O31 -0.01187 -0.00538 0.00018
O32 -0.00061 0.00333 0.00136
O33 -0.00105 0.00221 0.00070
O34 -0.00135 0.00180 -0.00105
O35 -0.00298 0.00027 -0.00184
O36 -0.00082 0.00094 -0.00240
Se1 0.00389 0.00432 -0.00280
Se2 0.01907 -0.00322 -0.00010
Se3 -0.24376 0.10303 -0.02444
Se4 -0.00388 -0.00577 0.00187
Se5 0.00405 0.00065 0.00214
Se6 -0.00366 -0.00240 0.00102
Se7 0.00014 0.00070 0.00133
Se8 -0.00826 0.00150 -0.00488
Se9 0.00245 -0.00195 0.00329
Se10 0.00066 -0.00349 0.00098
Se11 -0.00094 0.00557 0.00247
Se12 0.00187 -0.00003 -0.00192
Sr1 -0.01357 -0.00306 -0.00052
Sr2 0.00024 -0.00046 -0.00072
Sr3 0.00835 0.00761 0.00439
Sr4 0.00112 0.00136 0.00049
Cd1 -0.01378 0.00135 0.00885
Cd2 -0.00447 0.00439 0.00450
Cd3 -0.00382 0.00387 0.00759
Cd4 0.00336 0.00146 0.00090
Eu1 0.00223 0.00274 -0.00034
Eu2 0.00227 -0.00911 0.00413
Eu3 0.00231 -0.00624 -0.00498
Eu4 -0.00123 -0.00099 -0.00034

O3 moved by 0.00631 0.01361 0.00001
O1 -0.00213 0.00742 0.00251
O2 -0.00212 -0.00484 -0.00604
O3 -0.06422 -0.06408 -0.00595
O4 0.00041 -0.00206 0.00404
O5 0.00020 -0.00101 0.00205
O6 0.00038 0.00154 -0.00172
O7 0.00116 0.00201 0.00419
O8 -0.00082 -0.00101 -0.00182
O9 0.00007 0.00517 -0.00478
O10 0.01250 -0.00197 0.00186
O11 0.00023 -0.00051 0.00083
O12 -0.00106 -0.00246 -0.00385
O13 0.00167 -0.00131 -0.00022
O14 0.00151 0.00075 -0.00188
O15 0.00047 -0.00192 0.00080
O16 0.00084 0.00136 0.00508
O17 0.04395 -0.01407 0.00699
O18 0.00111 0.00245 -0.00220
O19 0.00055 0.00092 -0.00149
O20 0.00124 -0.00206 -0.00217
O21 -0.00129 0.00059 0.00174
O22 -0.00319 0.00240 -0.00038
O23 0.00173 0.00711 0.00132
O24 -0.00067 0.00186 -0.00346
O25 0.00002 -0.00033 0.00091
O26 -0.00124 0.00468 -0.00588
O27 0.00282 -0.00168 0.00140
O28 -0.00080 -0.00255 0.00209
O29 -0.00026 -0.00006 0.00177
O30 -0.00234 -0.00273 -0.00062
O31 0.00028 -0.00101 -0.00148
O32 0.00019 0.00032 0.00039
O33 -0.00137 0.00155 0.00111
O34 -0.00133 0.00128 -0.00015
O35 -0.00075 -0.00009 -0.00147
O36 0.00090 0.00038 -0.00171
Se1 0.00152 -0.01015 0.00207
Se2 -0.00348 0.00250 -0.00351
Se3 0.00012 0.06487 0.00236
Se4 -0.00097 -0.00094 -0.00001
Se5 0.00008 0.00086 0.00067
Se6 0.00046 -0.00395 -0.00463
Se7 -0.00120 0.00271 0.00112
Se8 0.00125 -0.00011 0.00676
Se9 0.00091 -0.00122 -0.00078
Se10 0.00206 -0.00303 -0.00233
Se11 -0.00331 0.00239 0.00487
Se12 -0.00027 0.00118 0.00063
Sr1 0.00433 0.00198 0.00089
Sr2 0.00090 -0.00222 -0.00089
Sr3 -0.00239 -0.00158 -0.00055
Sr4 -0.00066 0.00110 0.00009
Cd1 0.00695 0.00289 -0.00416
Cd2 0.00518 0.01176 0.00624
Cd3 -0.00047 0.00150 0.00018
Cd4 0.00190 0.00154 -0.00015
Eu1 -0.00258 -0.00138 0.00019
Eu2 0.00148 -0.00290 0.00231
Eu3 0.00218 -0.00319 -0.00246
Eu4 -0.00261 -0.00066 -0.00076

O3 moved by -0.00631 -0.01361 -0.00001
O1 -0.00211 -0.01059 0.00220
O2 0.00187 0.00770 0.00154
O3 0.06438 0.06174 0.00709
O4 0.00011 -0.00017 0.00134
O5 -0.00152 -0.00346 0.00131
O6 0.00123 0.00160 -0.00164
O7 0.00334 0.00001 -0.00746
O8 -0.00046 0.00136 0.00041
O9 -0.00268 -0.00331 0.00685
O10 -0.01279 0.00457 -0.00245
O11 0.00079 0.00154 0.00122
O12 0.00475 0.00132 0.00115
O13 0.00011 0.00010 -0.00073
O14 0.00142 0.00113 -0.00245
O15 0.00010 -0.00268 0.00008
O16 -0.00056 -0.00546 0.00130
O17 -0.04539 0.01512 -0.00359
O18 -0.00067 -0.00083 0.00092
O19 0.00017 -0.00017 -0.00166
O20 -0.00153 0.00164 0.00294
O21 -0.00135 0.00125 0.00209
O22 -0.00485 0.00236 -0.00246
O23 -0.00317 -0.00373 -0.00037
O24 0.00011 -0.00209 -0.00183
O25 -0.00013 -0.00116 0.00111
O26 -0.00080 -0.00159 -0.00264
O27 0.00344 -0.00264 0.00159
O28 -0.00044 -0.00252 0.00190
O29 0.00039 -0.00074 0.00153
O30 0.00088 0.00379 -0.00130
O31 0.00002 0.00034 -0.00174
O32 0.00233 -0.00436 -0.00080
O33 0.00179 -0.00028 0.00249
O34 -0.00102 0.00095 -0.00107
O35 -0.00078 0.00016 -0.00102
O36 0.00065 0.00061 -0.00148
Se1 0.00811 0.00821 -0.00292
Se2 0.00481 -0.00400 -0.00129
Se3 -0.00204 -0.06422 0.00022
Se4 -0.00662 0.00286 0.00050
Se5 0.00009 -0.00064 0.00136
Se6 0.00310 0.00100 0.00129
Se7 -0.00178 0.00245 0.00187
Se8 -0.00222 0.00236 -0.00358
Se9 -0.00015 -0.00170 -0.00259
Se10 0.00185 -0.00250 -0.00102
Se11 -0.00167 0.00655 0.00090
Se12 0.00045 -0.00324 -0.00103
Sr1 -0.00301 -0.00513 -0.00024
Sr2 0.00150 -0.00035 -0.00117
Sr3 0.00336 0.00393 0.00212
Sr4 -0.00011 0.00251 0.00041
Cd1 -0.00816 -0.00364 0.00645
Cd2 -0.00416 -0.00732 -0.00767
Cd3 -0.00042 -0.00262 0.00084
Cd4 0.00226 0.00059 0.00008
Eu1 0.00012 0.00328 0.00027
Eu2 -0.00003 0.00025 0.00050
Eu3 -0.00058 -0.00088 0.00107
Eu4 -0.00228 0.00076 -0.00075

O3 moved by 0.00226 0.00079 0.01481
O1 -0.00234 0.00817 -0.00079
O2 0.02798 -0.02099 0.01148
O3 -0.09578 0.02356 -0.13296
O4 0.00050 -0.00130 0.00262
O5 0.00023 -0.00119 0.00275
O6 0.00128 0.00285 -0.00375
O7 0.00517 0.01200 0.00778
O8 -0.00117 0.00077 0.00152
O9 -0.00313 -0.00468 0.00395
O10 0.01348 -0.00063 -0.00397
O11 0.00076 0.00254 0.00455
O12 0.00838 -0.00898 0.00974
O13 0.00158 -0.00057 -0.00120
O14 0.00106 0.00063 0.00057
O15 0.00032 -0.00270 0.00147
O16 0.00050 -0.00032 -0.00108
O17 0.01731 0.00738 -0.00764
O18 -0.00087 -0.00028 0.00180
O19 0.00013 0.00015 -0.00038
O20 -0.00047 -0.00212 0.00073
O21 0.00097 0.00023 0.00589
O22 -0.00202 0.00303 0.00004
O23 -0.00108 0.00324 -0.00122
O24 -0.00207 0.00021 -0.00636
O25 -0.00128 -0.00291 0.00444
O26 -0.00060 0.00070 -0.00462
O27 0.00397 -0.00231 0.00244
O28 -0.00093 -0.00304 0.00676
O29 -0.00003 -0.00096 0.00299
O30 -0.01201 0.00060 0.01053
O31 0.00224 0.00079 -0.00245
O32 0.00168 -0.00286 -0.00194
O33 -0.00019 0.00079 0.00035
O34 -0.00077 0.00106 0.00086
O35 0.00036 -0.00012 -0.00074
O36 0.00190 0.00029 0.00046
Se1 0.00239 -0.00442 0.00735
Se2 -0.00386 0.00024 -0.00265
Se3 0.05794 -0.02079 0.07070
Se4 -0.00486 0.00128 0.00413
Se5 -0.00232 -0.00009 -0.00090
Se6 -0.00228 -0.00674 0.00051
Se7 -0.00087 0.00323 -0.00130
Se8 -0.00013 0.00281 -0.00318
Se9 -0.00238 -0.00117 -0.00958
Se10 0.00228 -0.00272 -0.00594
Se11 -0.00353 0.00408 0.00203
Se12 -0.00004 0.00398 -0.00575
Sr1 0.00285 -0.00217 0.00885
Sr2 0.00135 -0.00024 -0.00403
Sr3 -0.00223 -0.00133 0.00103
Sr4 -0.00020 0.00206 -0.00039
Cd1 -0.01237 0.00157 0.02077
Cd2 0.00379 0.00741 0.01248
Cd3 -0.00090 -0.00240 -0.00791
Cd4 0.00178 0.00047 -0.00273
Eu1 -0.00076 0.00031 0.00349
Eu2 -0.00023 0.00373 0.00138
Eu3 0.00179 -0.00272 0.00025
Eu4 -0.00223 0.00058 -0.00323

O3 moved by -0.00226 -0.00079 -0.01481
O1 -0.00190 -0.01132 0.00565
O2 -0.02733 0.02315 -0.01518
O3 0.09449 -0.02181 0.13396
O4 0.00003 -0.00094 0.00279
O5 -0.00153 -0.00327 0.00063
O6 0.00034 0.00025 0.00040
O7 -0.00065 -0.00975 -0.01095
O8 -0.00013 -0.00044 -0.00293
O9 0.00054 0.00655 -0.00200
O10 -0.01374 0.00324 0.00352
O11 0.00025 -0.00152 -0.00250
O12 -0.00474 0.00807 -0.01262
O13 0.00023 -0.00063 0.00021
O14 0.00188 0.00126 -0.00491
O15 0.00025 -0.00190 -0.00060
O16 -0.00022 -0.00382 0.00735
O17 -0.01987 -0.00642 0.01070
O18 0.00131 0.00191 -0.00308
O19 0.00057 0.00059 -0.00275
O20 0.00016 0.00178 0.00010
O21 -0.00363 0.00163 -0.00208
O22 -0.00601 0.00174 -0.00290
O23 -0.00040 0.00012 0.00217
O24 0.00149 -0.00043 0.00105
O25 0.00119 0.00144 -0.00245
O26 -0.00142 0.00233 -0.00386
O27 0.00231 -0.00202 0.00057
O28 -0.00031 -0.00204 -0.00273
O29 0.00016 0.00015 0.00031
O30 0.01081 0.00044 -0.01277
O31 -0.00196 -0.00146 -0.00076
O32 0.00085 -0.00119 0.00151
O33 0.00062 0.00048 0.00327
O34 -0.00158 0.00115 -0.00207
O35 -0.00187 0.00018 -0.00176
O36 -0.00034 0.00070 -0.00366
Se1 0.00725 0.00243 -0.00821
Se2 0.00521 -0.00174 -0.00217
Se3 -0.05627 0.01958 -0.06796
Se4 -0.00273 0.00067 -0.00367
Se5 0.00243 0.00029 0.00296
Se6 0.00580 0.00376 -0.00372
Se7 -0.00210 0.00193 0.00431
Se8 -0.00078 -0.00055 0.00640
Se9 0.00314 -0.00174 0.00624
Se10 0.00164 -0.00278 0.00256
Se11 -0.00145 0.00488 0.00369
Se12 0.00022 -0.00616 0.00537
Sr1 -0.00200 -0.00183 -0.00770
Sr2 0.00105 -0.00234 0.00197
Sr3 0.00322 0.00371 0.00058
Sr4 -0.00055 0.00154 0.00086
Cd1 0.01016 -0.00234 -0.01801
Cd2 -0.00354 -0.00385 -0.01522
Cd3 0.00003 0.00124 0.00888
Cd4 0.00237 0.00167 0.00265
Eu1 -0.00172 0.00160 -0.00301
Eu2 0.00168 -0.00631 0.00146
Eu3 -0.00020 -0.00134 -0.00167
Eu4 -0.00267 -0.00049 0.00173

O4 moved by 0.01500 0.00001 0.00002
O1 -0.00178 -0.00181 0.00256
O2 0.00032 0.00133 -0.00261
O3 0.00166 -0.00095 -0.00035
O4 -0.05707 0.00394 0.02776
O5 0.00004 -0.01129 0.00097
O6 -0.00079 0.00109 -0.00176
O7 0.00240 0.00136 -0.00205
O8 -0.00056 -0.00041 -0.00136
O9 -0.00105 0.00024 0.00145
O10 -0.00846 0.00276 0.02916
O11 0.00409 0.00015 -0.00337
O12 0.00724 0.00083 -0.00131
O13 0.00012 -0.00020 -0.00136
O14 -0.00022 0.00075 0.00042
O15 0.00011 -0.00240 0.00029
O16 0.00047 -0.00189 0.00278
O17 -0.00016 0.00070 0.00126
O18 0.00032 0.00057 -0.00067
O19 0.00104 -0.00041 -0.00110
O20 0.00521 -0.00181 0.00289
O21 0.00359 -0.00039 0.00506
O22 -0.00337 0.00211 -0.00155
O23 -0.00026 0.00053 -0.00033
O24 -0.00043 -0.00038 -0.00296
O25 0.00524 0.00110 -0.00199
O26 -0.00133 0.00146 -0.00270
O27 0.00072 0.00001 0.00186
O28 -0.00036 -0.00255 0.00213
O29 -0.00064 -0.00076 0.00130
O30 0.00276 0.00113 -0.00328
O31 -0.00237 0.00736 -0.01744
O32 0.00113 -0.00066 0.00025
O33 0.00020 0.00276 0.00311
O34 -0.00143 0.00044 0.00009
O35 -0.00086 0.00055 -0.00162
O36 0.00047 0.00106 -0.00130
Se1 0.00483 0.00008 -0.00014
Se2 0.05305 -0.00256 -0.03922
Se3 -0.00239 -0.00025 0.00228
Se4 -0.00400 0.00011 -0.00268
Se5 -0.00040 -0.00037 0.00123
Se6 0.00114 -0.00163 -0.00092
Se7 -0.00057 0.00296 0.00143
Se8 -0.00072 0.00152 0.00181
Se9 -0.00365 -0.00201 0.00174
Se10 0.00091 -0.00201 -0.00178
Se11 0.00175 0.00595 0.00186
Se12 -0.00495 -0.00217 -0.00066
Sr1 -0.00270 -0.00144 0.00067
Sr2 -0.00069 0.00029 -0.00167
Sr3 -0.00006 0.00240 0.00201
Sr4 0.00690 -0.00371 0.00062
Cd1 -0.00095 -0.00182 -0.00050
Cd2 -0.00675 0.00638 -0.00210
Cd3 -0.00276 0.00001 0.00143
Cd4 0.00650 -0.00007 -0.00085
Eu1 0.00106 0.00063 0.00067
Eu2 0.00059 -0.00145 0.00157
Eu3 -0.00056 -0.00552 -0.00115
Eu4 -0.00154 -0.00163 0.00007

O4 moved by -0.01500 -0.00001 -0.00002
O1 -0.00250 -0.00119 0.00225
O2 -0.00057 0.00144 -0.00160
O3 -0.00222 0.00052 -0.00030
O4 0.05694 -0.00670 -0.02008
O5 -0.00139 0.00672 0.00240
O6 0.00239 0.00202 -0.00162
O7 0.00212 0.00071 -0.00129
O8 -0.00074 0.00074 -0.00005
O9 -0.00154 0.00167 0.00049
O10 0.00834 -0.00033 -0.02930
O11 -0.00304 0.00088 0.00534
O12 -0.00337 -0.00189 -0.00137
O13 0.00170 -0.00100 0.00033
O14 0.00316 0.00114 -0.00481
O15 0.00045 -0.00220 0.00057
O16 -0.00019 -0.00223 0.00352
O17 -0.00221 0.00043 0.00200
O18 0.00012 0.00106 -0.00062
O19 -0.00033 0.00115 -0.00202
O20 -0.00562 0.00148 -0.00213
O21 -0.00629 0.00226 -0.00128
O22 -0.00467 0.00268 -0.00131
O23 -0.00122 0.00287 0.00128
O24 -0.00017 0.00015 -0.00237
O25 -0.00530 -0.00257 0.00398
O26 -0.00070 0.00160 -0.00576
O27 0.00557 -0.00432 0.00115
O28 -0.00089 -0.00254 0.00191
O29 0.00078 -0.00004 0.00200
O30 -0.00422 -0.00008 0.00135
O31 0.00293 -0.00794 0.01443
O32 0.00141 -0.00339 -0.00068
O33 0.00022 -0.00148 0.00051
O34 -0.00092 0.00179 -0.00130
O35 -0.00065 -0.00048 -0.00089
O36 0.00109 -0.00007 -0.00191
Se1 0.00480 -0.00210 -0.00067
Se2 -0.05122 0.00133 0.03160
Se3 0.00238 -0.00012 0.00077
Se4 -0.00360 0.00183 0.00314
Se5 0.00050 0.00058 0.00086
Se6 0.00242 -0.00136 -0.00233
Se7 -0.00242 0.00220 0.00158
Se8 -0.00018 0.00074 0.00144
Se9 0.00443 -0.00091 -0.00506
Se10 0.00301 -0.00349 -0.00162
Se11 -0.00671 0.00297 0.00383
Se12 0.00509 0.00008 0.00022
Sr1 0.00356 -0.00268 0.00051
Sr2 0.00309 -0.00289 -0.00037
Sr3 0.00098 -0.00004 -0.00039
Sr4 -0.00759 0.00735 -0.00018
Cd1 -0.00038 0.00098 0.00300
Cd2 0.00790 -0.00184 0.00107
Cd3 0.00188 -0.00115 -0.00045
Cd4 -0.00244 0.00239 0.00096
Eu1 -0.00352 0.00122 -0.00015
Eu2 0.00085 -0.00112 0.00124
Eu3 0.00211 0.00148 -0.00024
Eu4 -0.00336 0.00171 -0.00157

O4 moved by 0.00631 0.01361 0.00001
O1 -0.00210 -0.00026 0.00220
O2 -0.00002 0.00114 -0.00284
O3 -0.00039 -0.00104 -0.00034
O4 -0.01890 -0.10638 0.07199
O5 -0.00616 0.00408 0.00242
O6 0.00091 0.00083 -0.00109
O7 0.00243 0.00096 -0.00201
O8 -0.00103 -0.00025 -0.00081
O9 -0.00211 0.00120 0.00011
O10 -0.00623 -0.00284 -0.00745
O11 0.00183 -0.00331 -0.00142
O12 0.00576 -0.00157 -0.00078
O13 0.00052 -0.00195 0.00079
O14 0.00088 -0.00086 -0.00646
O15 -0.00018 -0.00198 -0.00009
O16 0.00027 -0.00130 0.00275
O17 -0.00206 -0.00111 0.00146
O18 0.00036 0.00137 -0.00082
O19 -0.00155 0.00352 -0.00357
O20 -0.00110 -0.00344 -0.00040
O21 0.00166 -0.00057 0.00324
O22 -0.00415 0.00223 -0.00155
O23 -0.00218 0.00349 0.00228
O24 -0.00044 0.00046 -0.00249
O25 0.00632 0.00095 -0.00189
O26 -0.00090 0.00331 -0.00561
O27 0.00375 0.00364 0.00260
O28 -0.00039 -0.00194 0.00122
O29 0.00015 0.00014 0.00109
O30 0.00094 -0.00003 -0.00151
O31 0.00795 0.00620 -0.04214
O32 0.00207 0.00160 0.00110
O33 0.00456 0.00528 0.00613
O34 -0.00036 0.00397 -0.00113
O35 -0.00049 0.00003 -0.00215
O36 0.00122 0.00031 -0.00042
Se1 0.00524 -0.00329 -0.00077
Se2 0.02085 0.06011 -0.02795
Se3 -0.00107 0.00130 0.00284
Se4 -0.00671 -0.00075 -0.00541
Se5 0.00051 0.00109 0.00054
Se6 0.00155 -0.00174 -0.00076
Se7 -0.00147 0.00239 0.00231
Se8 -0.00005 0.00074 0.00227
Se9 -0.00497 0.00439 0.00081
Se10 0.00211 -0.00536 -0.00116
Se11 -0.00186 -0.00031 0.00348
Se12 -0.00197 0.00340 0.00130
Sr1 -0.00020 -0.00229 -0.00001
Sr2 0.00108 -0.00105 -0.00080
Sr3 0.00138 0.00063 -0.00040
Sr4 -0.00163 0.02090 -0.00052
Cd1 -0.00065 0.00100 0.00248
Cd2 0.00150 0.00527 -0.00141
Cd3 -0.00127 -0.00011 0.00126
Cd4 0.00320 0.01220 0.00715
Eu1 0.00102 -0.00203 0.00319
Eu2 0.00047 -0.00219 0.00196
Eu3 -0.00443 -0.00782 -0.00219
Eu4 -0.00342 -0.00232 -0.00063

O4 moved by -0.00631 -0.01361 -0.00001
O1 -0.00219 -0.00272 0.00260
O2 -0.00023 0.00164 -0.00137
O3 -0.00020 0.00062 -0.00032
O4 0.01942 0.10227 -0.06521
O5 0.00493 -0.00854 0.00096
O6 0.00066 0.00223 -0.00226
O7 0.00209 0.00110 -0.00132
O8 -0.00029 0.00057 -0.00060
O9 -0.00048 0.00072 0.00182
O10 0.00590 0.00564 0.00679
O11 -0.00079 0.00428 0.00346
O12 -0.00197 0.00040 -0.00187
O13 0.00132 0.00076 -0.00183
O14 0.00205 0.00269 0.00206
O15 0.00073 -0.00262 0.00095
O16 0.00001 -0.00281 0.00355
O17 -0.00033 0.00225 0.00179
O18 0.00009 0.00027 -0.00047
O19 0.00222 -0.00272 0.00039
O20 0.00080 0.00304 0.00124
O21 -0.00431 0.00243 0.00059
O22 -0.00389 0.00256 -0.00130
O23 0.00068 -0.00009 -0.00131
O24 -0.00016 -0.00068 -0.00284
O25 -0.00631 -0.00243 0.00387
O26 -0.00112 -0.00026 -0.00287
O27 0.00255 -0.00804 0.00038
O28 -0.00086 -0.00313 0.00279
O29 -0.00002 -0.00096 0.00221
O30 -0.00239 0.00110 -0.00045
O31 -0.00787 -0.00722 0.03989
O32 0.00049 -0.00565 -0.00150
O33 -0.00405 -0.00389 -0.00243
O34 -0.00199 -0.00171 -0.00010
O35 -0.00101 0.00005 -0.00035
O36 0.00033 0.00069 -0.00279
Se1 0.00439 0.00126 -0.00005
Se2 -0.01898 -0.06091 0.02168
Se3 0.00109 -0.00170 0.00021
Se4 -0.00093 0.00273 0.00578
Se5 -0.00041 -0.00090 0.00153
Se6 0.00201 -0.00123 -0.00250
Se7 -0.00151 0.00278 0.00069
Se8 -0.00085 0.00152 0.00098
Se9 0.00569 -0.00719 -0.00424
Se10 0.00180 -0.00019 -0.00221
Se11 -0.00317 0.00926 0.00223
Se12 0.00212 -0.00550 -0.00174
Sr1 0.00105 -0.00180 0.00122
Sr2 0.00133 -0.00152 -0.00126
Sr3 -0.00047 0.00175 0.00202
Sr4 0.00043 -0.01615 0.00077
Cd1 -0.00066 -0.00182 0.00006
Cd2 -0.00024 -0.00080 0.00038
Cd3 0.00039 -0.00105 -0.00029
Cd4 0.00110 -0.01000 -0.00756
Eu1 -0.00353 0.00388 -0.00268
Eu2 0.00098 -0.00039 0.00085
Eu3 0.00602 0.00377 0.00081
Eu4 -0.00148 0.00239 -0.00085

O4 moved by 0.00226 0.00079 0.01481
O1 -0.00193 -0.00223 0.00077
O2 -0.00054 0.00068 0.00215
O3 0.00179 0.00028 -0.00073
O4 0.01751 0.06195 -0.44752
O5 -0.00638 0.00497 -0.00567
O6 0.00424 0.00609 -0.00001
O7 0.00228 0.00137 0.00060
O8 -0.00090 0.00280 0.00282
O9 0.00269 -0.00136 0.00715
O10 0.03298 -0.01908 0.01217
O11 -0.00820 -0.00307 0.00384
O12 -0.00105 0.00286 -0.00869
O13 -0.00307 -0.00308 0.01184
O14 0.00375 -0.01009 0.02242
O15 0.00440 -0.00454 0.00626
O16 0.00004 -0.00357 0.00534
O17 -0.00657 -0.00010 0.00255
O18 -0.00060 -0.00047 0.00180
O19 0.00033 -0.00194 -0.00051
O20 0.00416 -0.00093 -0.00065
O21 0.00218 0.00014 0.00447
O22 -0.00387 0.00214 0.00125
O23 -0.00044 0.00130 -0.00244
O24 -0.00010 0.00022 -0.00240
O25 -0.00591 -0.00314 0.00347
O26 0.00065 0.00078 -0.01031
O27 0.00428 0.00454 -0.00251
O28 -0.00108 -0.00253 0.00427
O29 -0.00179 -0.00413 0.00435
O30 0.00300 0.00272 -0.00729
O31 -0.01689 -0.03878 -0.00775
O32 0.00041 -0.00407 -0.00045
O33 -0.00108 0.00161 -0.00243
O34 -0.00232 -0.00061 -0.00175
O35 -0.00106 -0.00036 0.00249
O36 0.00534 -0.00016 0.00660
Se1 0.00395 0.00071 0.00094
Se2 -0.03123 -0.01435 0.40793
Se3 0.00304 0.00297 -0.00167
Se4 -0.00567 -0.00074 0.00514
Se5 0.00145 0.00378 -0.01054
Se6 0.00189 -0.00080 -0.00542
Se7 0.00024 0.00669 -0.01221
Se8 -0.00208 0.00094 -0.00516
Se9 0.01196 0.00147 0.00468
Se10 0.00313 -0.00138 -0.00267
Se11 -0.00318 0.00036 0.00922
Se12 -0.00797 -0.00264 0.00424
Sr1 0.00077 -0.00282 0.00535
Sr2 0.00057 0.00031 -0.00356
Sr3 0.00323 -0.00616 -0.00692
Sr4 -0.00018 0.00743 0.00696
Cd1 -0.00573 -0.00396 -0.00916
Cd2 -0.00515 0.00227 0.01142
Cd3 0.00035 -0.00230 -0.00507
Cd4 0.00340 0.00359 0.00540
Eu1 -0.00342 0.01063 -0.00604
Eu2 0.00106 0.00048 -0.00243
Eu3 0.00575 0.00137 0.00775
Eu4 -0.00238 0.00194 -0.00367

O4 moved by -0.00226 -0.00079 -0.01481
O1 -0.00235 -0.00080 0.00402
O2 0.00029 0.00209 -0.00633
O3 -0.00232 -0.00070 0.00007
O4 -0.01429 -0.05475 0.41975
O5 0.00507 -0.00939 0.00913
O6 -0.00259 -0.00292 -0.00341
O7 0.00225 0.00071 -0.00392
O8 -0.00043 -0.00245 -0.00416
O9 -0.00523 0.00324 -0.00514
O10 -0.03257 0.02139 -0.01224
O11 0.00937 0.00421 -0.00179
O12 0.00473 -0.00401 0.00606
O13 0.00486 0.00185 -0.01269
O14 -0.00099 0.01230 -0.02707
O15 -0.00385 -0.00005 -0.00538
O16 0.00024 -0.00056 0.00095
O17 0.00411 0.00125 0.00069
O18 0.00104 0.00208 -0.00305
O19 0.00040 0.00262 -0.00257
O20 -0.00441 0.00059 0.00154
O21 -0.00481 0.00173 -0.00061
O22 -0.00417 0.00265 -0.00407
O23 -0.00101 0.00202 0.00331
O24 -0.00051 -0.00044 -0.00296
O25 0.00580 0.00165 -0.00143
O26 -0.00266 0.00223 0.00179
O27 0.00201 -0.00896 0.00556
O28 -0.00018 -0.00256 -0.00019
O29 0.00194 0.00334 -0.00104
O30 -0.00446 -0.00163 0.00531
O31 0.01684 0.03756 0.00423
O32 0.00211 -0.00005 -0.00002
O33 0.00140 -0.00043 0.00594
O34 -0.00006 0.00279 0.00055
O35 -0.00046 0.00040 -0.00498
O36 -0.00379 0.00113 -0.00976
Se1 0.00568 -0.00266 -0.00170
Se2 0.02953 0.00537 -0.37745
Se3 -0.00301 -0.00333 0.00470
Se4 -0.00187 0.00271 -0.00448
Se5 -0.00130 -0.00352 0.01252
Se6 0.00167 -0.00219 0.00215
Se7 -0.00322 -0.00153 0.01512
Se8 0.00116 0.00133 0.00834
Se9 -0.01121 -0.00444 -0.00823
Se10 0.00081 -0.00409 -0.00076
Se11 -0.00187 0.00858 -0.00348
Se12 0.00810 0.00042 -0.00473
Sr1 0.00008 -0.00128 -0.00406
Sr2 0.00184 -0.00287 0.00144
Sr3 -0.00226 0.00837 0.00849
Sr4 -0.00059 -0.00379 -0.00663
Cd1 0.00432 0.00304 0.01155
Cd2 0.00635 0.00216 -0.01227
Cd3 -0.00123 0.00114 0.00599
Cd4 0.00106 -0.00269 -0.00743
Eu1 0.00093 -0.00862 0.00649
Eu2 0.00039 -0.00304 0.00522
Eu3 -0.00413 -0.00537 -0.00904
Eu4 -0.00251 -0.00181 0.00213

O5 moved by 0.01500 0.00001 0.00002
O1 0.00383 -0.00954 0.01191
O2 0.00003 0.00146 -0.00208
O3 0.00065 0.00031 0.00038
O4 0.00100 -0.00756 -0.00290
O5 -0.20625 -0.16999 -0.04128
O6 0.00164 0.00195 -0.00237
O7 0.00232 0.00168 -0.00172
O8 -0.00312 0.00057 -0.00010
O9 -0.00196 0.00067 0.00127
O10 -0.00916 0.00440 0.00412
O11 -0.00099 0.00540 -0.00124
O12 0.00225 0.00478 -0.00241
O13 0.00057 -0.00116 0.00027
O14 0.00158 0.00016 -0.00218
O15 0.00075 -0.00290 0.00048
O16 -0.00029 -0.00165 0.00228
O17 -0.00077 0.00126 0.00146
O18 -0.00130 0.00065 0.00082
O19 0.00106 -0.00490 -0.00375
O20 -0.00012 0.00078 0.00067
O21 -0.00041 0.00158 0.00165
O22 -0.00435 0.00286 -0.00163
O23 -0.00197 -0.00091 0.00019
O24 0.00020 -0.00121 -0.00006
O25 0.00237 0.00361 0.00039
O26 -0.00208 0.01019 -0.02198
O27 0.05057 0.02899 0.01777
O28 0.00074 -0.00398 -0.00534
O29 0.00097 -0.00007 0.00164
O30 0.00381 0.00216 -0.00181
O31 0.00054 -0.00300 -0.00373
O32 0.00233 -0.00153 -0.00109
O33 0.00155 0.00087 0.00210
O34 0.00961 -0.00530 -0.00067
O35 0.00036 -0.00023 -0.00108
O36 0.00263 -0.00067 0.00075
Se1 0.00986 0.00578 -0.00789
Se2 0.00593 0.00025 0.00276
Se3 -0.00180 -0.00065 0.00084
Se4 -0.00576 -0.00026 0.00094
Se5 -0.00141 0.00061 -0.00011
Se6 0.00182 -0.00247 -0.00125
Se7 -0.00184 0.00323 0.00143
Se8 0.00085 0.00192 0.00118
Se9 -0.00061 -0.00694 0.00100
Se10 -0.00221 0.00467 0.00439
Se11 0.11711 0.13025 0.02483
Se12 -0.00294 -0.00260 0.00135
Sr1 0.00165 -0.00640 0.00138
Sr2 0.00320 -0.00165 -0.00169
Sr3 0.00011 0.00205 0.00037
Sr4 -0.00138 0.00453 -0.00051
Cd1 -0.00022 -0.00097 0.00034
Cd2 0.01686 0.01321 0.00929
Cd3 -0.00012 -0.00226 0.00222
Cd4 0.01851 0.00000 0.00598
Eu1 0.00024 0.00284 0.00332
Eu2 -0.00052 -0.00063 0.00236
Eu3 -0.00884 -0.00139 0.00269
Eu4 -0.00701 -0.00286 -0.00598

O5 moved by -0.01500 -0.00001 -0.00002
O1 -0.00799 0.00638 -0.00693
O2 -0.00028 0.00132 -0.00211
O3 -0.00122 -0.00072 -0.00106
O4 -0.00044 0.00532 0.00825
O5 0.20853 0.17280 0.04510
O6 0.00000 0.00118 -0.00100
O7 0.00221 0.00040 -0.00161
O8 0.00179 -0.00023 -0.00124
O9 -0.00062 0.00122 0.00071
O10 0.00899 -0.00182 -0.00468
O11 0.00198 -0.00432 0.00327
O12 0.00148 -0.00581 -0.00027
O13 0.00124 -0.00006 -0.00125
O14 0.00135 0.00170 -0.00214
O15 -0.00018 -0.00172 0.00041
O16 0.00057 -0.00247 0.00401
O17 -0.00165 -0.00011 0.00180
O18 0.00175 0.00098 -0.00206
O19 -0.00036 0.00554 0.00055
O20 -0.00019 -0.00112 0.00015
O21 -0.00222 0.00029 0.00218
O22 -0.00369 0.00194 -0.00121
O23 0.00047 0.00426 0.00074
O24 -0.00080 0.00097 -0.00523
O25 -0.00239 -0.00506 0.00164
O26 0.00011 -0.00730 0.01323
O27 -0.04623 -0.03468 -0.01533
O28 -0.00198 -0.00112 0.00922
O29 -0.00084 -0.00076 0.00167
O30 -0.00517 -0.00103 -0.00018
O31 -0.00019 0.00237 0.00051
O32 0.00024 -0.00254 0.00066
O33 -0.00111 0.00038 0.00152
O34 -0.01186 0.00739 -0.00054
O35 -0.00186 0.00030 -0.00143
O36 -0.00105 0.00166 -0.00393
Se1 -0.00016 -0.00770 0.00698
Se2 -0.00465 -0.00177 -0.00751
Se3 0.00181 0.00026 0.00219
Se4 -0.00187 0.00221 -0.00044
Se5 0.00152 -0.00039 0.00214
Se6 0.00173 -0.00052 -0.00202
Se7 -0.00114 0.00195 0.00155
Se8 -0.00174 0.00033 0.00199
Se9 0.00134 0.00396 -0.00432
Se10 0.00622 -0.01004 -0.00770
Se11 -0.12487 -0.12864 -0.01922
Se12 0.00306 0.00043 -0.00172
Sr1 -0.00076 0.00223 -0.00012
Sr2 -0.00075 -0.00097 -0.00042
Sr3 0.00083 0.00027 0.00119
Sr4 0.00063 -0.00088 0.00098
Cd1 -0.00113 0.00011 0.00211
Cd2 -0.01470 -0.00759 -0.00926
Cd3 -0.00073 0.00107 -0.00126
Cd4 -0.01467 0.00267 -0.00666
Eu1 -0.00273 -0.00092 -0.00278
Eu2 0.00197 -0.00193 0.00045
Eu3 0.01038 -0.00264 -0.00409
Eu4 0.00206 0.00299 0.00451

O5 moved by 0.00631 0.01361 0.00001
O1 0.00137 -0.01152 0.00969
O2 0.00023 0.00113 -0.00173
O3 0.00177 0.00044 0.00064
O4 -0.00766 0.00627 0.00765
O5 -0.23407 -0.34058 -0.03998
O6 0.00300 0.00353 -0.00327
O7 0.00283 0.00293 -0.00216
O8 -0.00027 -0.00364 -0.00623
O9 -0.00237 -0.00079 0.00079
O10 -0.00931 0.00616 0.01256
O11 0.00474 0.01823 -0.00382
O12 0.00393 0.00993 -0.00232
O13 -0.00014 -0.00135 0.00157
O14 0.00083 0.00175 -0.00408
O15 -0.00041 -0.00183 0.00040
O16 -0.00003 -0.00111 0.00052
O17 -0.00138 0.00179 0.00136
O18 -0.00275 -0.00127 0.00419
O19 -0.00411 -0.00411 -0.00121
O20 -0.00123 0.00341 0.00090
O21 -0.00022 0.00203 0.00162
O22 -0.00411 0.00348 -0.00158
O23 -0.00322 -0.00007 -0.00052
O24 -0.00103 -0.00069 -0.00155
O25 0.01023 0.01120 -0.00028
O26 0.00737 0.01089 -0.04510
O27 0.04950 -0.01589 0.01498
O28 0.00018 -0.00478 -0.00139
O29 0.00119 0.00121 0.00162
O30 0.00453 0.00187 -0.00226
O31 -0.00289 -0.00768 -0.00255
O32 0.00305 -0.00109 -0.00180
O33 0.00230 0.00190 0.00233
O34 0.00674 -0.00362 -0.00087
O35 0.00048 -0.00145 -0.00165
O36 0.00163 -0.00122 0.00043
Se1 0.01193 0.00498 -0.00464
Se2 0.01059 0.00218 -0.00613
Se3 -0.00206 -0.00014 0.00044
Se4 -0.00867 -0.00241 0.00208
Se5 -0.00040 0.00190 0.00015
Se6 0.00103 -0.00383 -0.00016
Se7 -0.00142 0.00103 0.00363
Se8 0.00288 0.00732 0.00124
Se9 -0.00427 -0.01828 0.00121
Se10 0.00034 0.00831 0.00210
Se11 0.14822 0.31276 0.04882
Se12 -0.00210 -0.00390 0.00138
Sr1 0.00214 -0.01233 0.00338
Sr2 0.00389 -0.00619 -0.00591
Sr3 0.00062 0.00046 0.00013
Sr4 0.00103 -0.00019 0.00045
Cd1 -0.00116 -0.00192 -0.00107
Cd2 0.01172 0.01294 0.00494
Cd3 -0.00221 -0.00140 0.00347
Cd4 0.01433 0.00814 0.00358
Eu1 -0.00021 0.00771 0.00566
Eu2 -0.00024 -0.00056 0.00212
Eu3 -0.00886 0.00087 0.00395
Eu4 -0.00781 -0.00288 -0.00775

O5 moved by -0.00631 -0.01361 -0.00001
O1 -0.00571 0.00848 -0.00496
O2 -0.00048 0.00164 -0.00245
O3 -0.00235 -0.00089 -0.00133
O4 0.00811 -0.00851 -0.00227
O5 0.25146 0.36508 0.04363
O6 -0.00142 -0.00042 -0.00007
O7 0.00169 -0.00087 -0.00116
O8 -0.00107 0.00398 0.00499
O9 -0.00018 0.00269 0.00121
O10 0.00914 -0.00361 -0.01306
O11 -0.00371 -0.01709 0.00571
O12 -0.00019 -0.01095 -0.00037
O13 0.00194 0.00014 -0.00254
O14 0.00209 0.00014 -0.00025
O15 0.00099 -0.00277 0.00049
O16 0.00031 -0.00301 0.00582
O17 -0.00103 -0.00068 0.00191
O18 0.00323 0.00294 -0.00547
O19 0.00470 0.00490 -0.00189
O20 0.00095 -0.00381 -0.00009
O21 -0.00242 -0.00019 0.00220
O22 -0.00393 0.00131 -0.00127
O23 0.00175 0.00349 0.00146
O24 0.00043 0.00048 -0.00378
O25 -0.01040 -0.01276 0.00225
O26 -0.00968 -0.00829 0.03732
O27 -0.04409 0.01200 -0.01227
O28 -0.00145 -0.00029 0.00550
O29 -0.00107 -0.00202 0.00169
O30 -0.00593 -0.00079 0.00028
O31 0.00326 0.00705 -0.00071
O32 -0.00054 -0.00298 0.00140
O33 -0.00191 -0.00064 0.00126
O34 -0.00918 0.00587 -0.00035
O35 -0.00199 0.00152 -0.00083
O36 -0.00005 0.00222 -0.00361
Se1 -0.00234 -0.00707 0.00391
Se2 -0.00931 -0.00365 0.00138
Se3 0.00209 -0.00022 0.00257
Se4 0.00116 0.00438 -0.00162
Se5 0.00052 -0.00168 0.00186
Se6 0.00254 0.00087 -0.00312
Se7 -0.00156 0.00415 -0.00066
Se8 -0.00383 -0.00514 0.00189
Se9 0.00507 0.01540 -0.00455
Se10 0.00374 -0.01381 -0.00554
Se11 -0.17222 -0.33459 -0.04499
Se12 0.00226 0.00180 -0.00176
Sr1 -0.00134 0.00832 -0.00221
Sr2 -0.00155 0.00361 0.00390
Sr3 0.00032 0.00185 0.00145
Sr4 -0.00176 0.00377 0.00005
Cd1 -0.00020 0.00108 0.00352
Cd2 -0.00863 -0.00711 -0.00453
Cd3 0.00135 0.00029 -0.00252
Cd4 -0.01039 -0.00575 -0.00384
Eu1 -0.00232 -0.00588 -0.00520
Eu2 0.00170 -0.00202 0.00064
Eu3 0.01052 -0.00492 -0.00533
Eu4 0.00296 0.00299 0.00631

O5 moved by 0.00226 0.00079 0.01481
O1 0.00398 -0.00767 0.00816
O2 -0.00043 0.00117 0.00018
O3 0.00108 -0.00022 0.00072
O4 -0.00079 -0.00040 -0.00508
O5 -0.08404 -0.07145 -0.08137
O6 0.00042 0.00208 -0.00095
O7 0.00224 0.00072 -0.00080
O8 -0.00317 0.00216 0.00887
O9 0.00057 0.00063 0.00488
O10 -0.00734 0.01108 0.01098
O11 -0.00187 -0.00325 -0.00054
O12 0.00093 0.00256 -0.00470
O13 -0.00011 -0.00127 0.00172
O14 0.00160 0.00056 -0.00211
O15 0.00051 -0.00239 0.00137
O16 -0.00027 -0.00248 0.00482
O17 -0.00127 0.00044 0.00225
O18 0.00048 0.00131 0.00059
O19 -0.00204 0.00060 -0.00203
O20 -0.00029 0.00065 -0.00050
O21 -0.00185 0.00127 0.00103
O22 -0.00383 0.00243 -0.00059
O23 -0.00080 -0.00045 0.00002
O24 0.00125 -0.00097 0.00055
O25 0.00279 0.00205 0.00051
O26 -0.01277 -0.02716 -0.02278
O27 0.02241 0.00846 -0.00259
O28 -0.00067 -0.00284 0.00227
O29 0.00038 -0.00017 0.00219
O30 0.00146 0.00130 -0.00286
O31 -0.00225 -0.00100 -0.00112
O32 0.00116 -0.00173 0.00000
O33 0.00025 0.00082 0.00101
O34 -0.00108 0.00152 -0.00142
O35 -0.00046 0.00027 0.00003
O36 0.00286 -0.00031 0.00074
Se1 0.00557 0.00469 -0.00723
Se2 0.00822 -0.00587 0.00062
Se3 -0.00096 0.00055 -0.00072
Se4 -0.00315 0.00019 0.00025
Se5 -0.00048 0.00081 -0.00180
Se6 0.00180 -0.00124 -0.00351
Se7 -0.00181 0.00294 0.00037
Se8 -0.00186 -0.00265 -0.00445
Se9 -0.00013 -0.00291 0.00518
Se10 0.00249 -0.00111 -0.00038
Se11 0.04797 0.08207 0.06828
Se12 -0.00074 -0.00183 0.00215
Sr1 0.00010 -0.00205 0.00183
Sr2 0.00216 -0.00359 -0.00284
Sr3 0.00054 0.00159 -0.00090
Sr4 -0.00040 0.00146 0.00274
Cd1 -0.00155 -0.00033 -0.00255
Cd2 0.01558 0.01187 0.01307
Cd3 0.00121 0.00030 -0.00065
Cd4 0.01205 -0.00176 0.01273
Eu1 0.00013 0.00244 -0.00448
Eu2 0.00045 -0.00157 -0.00046
Eu3 -0.00163 -0.00138 0.00317
Eu4 -0.00457 -0.00093 -0.00385

O5 moved by -0.00226 -0.00079 -0.01481
O1 -0.00815 0.00460 -0.00331
O2 0.00019 0.00160 -0.00438
O3 -0.00162 -0.00020 -0.00137
O4 0.00133 -0.00187 0.01045
O5 0.08167 0.06434 0.08382
O6 0.00121 0.00107 -0.00243
O7 0.00229 0.00137 -0.00253
O8 0.00190 -0.00182 -0.01045
O9 -0.00315 0.00125 -0.00292
O10 0.00718 -0.00827 -0.01136
O11 0.00293 0.00439 0.00257
O12 0.00281 -0.00367 0.00203
O13 0.00190 0.00005 -0.00268
O14 0.00133 0.00131 -0.00221
O15 0.00006 -0.00222 -0.00047
O16 0.00054 -0.00164 0.00147
O17 -0.00115 0.00070 0.00101
O18 -0.00008 0.00029 -0.00182
O19 0.00276 0.00010 -0.00110
O20 -0.00002 -0.00102 0.00131
O21 -0.00078 0.00058 0.00282
O22 -0.00421 0.00236 -0.00224
O23 -0.00069 0.00381 0.00091
O24 -0.00183 0.00074 -0.00586
O25 -0.00285 -0.00350 0.00151
O26 0.01049 0.03003 0.01433
O27 -0.01614 -0.01304 0.00591
O28 -0.00058 -0.00224 0.00178
O29 -0.00024 -0.00064 0.00112
O30 -0.00289 -0.00021 0.00087
O31 0.00257 0.00035 -0.00211
O32 0.00139 -0.00234 -0.00043
O33 0.00018 0.00044 0.00259
O34 -0.00124 0.00069 0.00020
O35 -0.00104 -0.00021 -0.00251
O36 -0.00130 0.00129 -0.00391
Se1 0.00404 -0.00663 0.00639
Se2 -0.00687 0.00433 -0.00538
Se3 0.00096 -0.00092 0.00375
Se4 -0.00448 0.00175 0.00027
Se5 0.00060 -0.00058 0.00382
Se6 0.00175 -0.00175 0.00024
Se7 -0.00118 0.00222 0.00261
Se8 0.00099 0.00500 0.00770
Se9 0.00085 -0.00010 -0.00856
Se10 0.00141 -0.00440 -0.00300
Se11 -0.05220 -0.07184 -0.06175
Se12 0.00088 -0.00028 -0.00255
Sr1 0.00079 -0.00210 -0.00057
Sr2 0.00027 0.00100 0.00073
Sr3 0.00040 0.00073 0.00246
Sr4 -0.00035 0.00215 -0.00225
Cd1 0.00020 -0.00055 0.00500
Cd2 -0.01332 -0.00655 -0.01372
Cd3 -0.00210 -0.00147 0.00158
Cd4 -0.00859 0.00464 -0.01342
Eu1 -0.00258 -0.00048 0.00495
Eu2 0.00098 -0.00100 0.00325
Eu3 0.00316 -0.00264 -0.00447
Eu4 -0.00035 0.00102 0.00229

O6 moved by 0.01500 0.00001 0.00002
O1 -0.00361 -0.00241 0.00407
O2 0.00029 0.00119 -0.00185
O3 0.00311 -0.00226 -0.00027
O4 -0.00132 -0.00025 0.00634
O5 0.00016 -0.00018 0.00105
O6 -0.19450 -0.08801 0.13426
O7 0.00789 0.00206 0.00344
O8 -0.00086 -0.00036 -0.00106
O9 -0.00131 0.00163 0.00068
O10 -0.00311 0.00274 -0.00021
O11 -0.00023 -0.00059 -0.00017
O12 0.00069 -0.00314 -0.00568
O13 0.00446 0.00785 -0.00698
O14 0.00144 0.00085 -0.00578
O15 -0.00008 -0.00257 -0.00843
O16 0.00335 -0.00215 0.00630
O17 0.00350 0.00448 0.00370
O18 0.00057 0.00094 -0.00101
O19 0.00035 -0.00001 -0.00220
O20 0.00052 -0.00062 -0.00052
O21 -0.00110 0.00099 0.00113
O22 0.00267 0.00150 -0.00357
O23 0.00071 0.00078 0.00315
O24 0.00382 -0.00610 0.00049
O25 0.00035 -0.00028 0.00000
O26 0.00302 0.00548 -0.00951
O27 0.00238 -0.00097 0.00044
O28 -0.00029 -0.00238 0.00136
O29 -0.00211 -0.00275 0.00145
O30 -0.00019 0.00091 -0.00158
O31 0.00153 0.00639 -0.00045
O32 -0.01255 0.01693 0.00906
O33 -0.03698 -0.00431 0.00650
O34 -0.00188 0.00124 -0.00151
O35 -0.00031 0.00381 -0.00039
O36 0.00016 0.00153 -0.00347
Se1 0.00297 0.00110 -0.00535
Se2 0.00468 -0.00656 -0.00699
Se3 -0.00328 -0.00200 0.00045
Se4 0.19368 0.08887 -0.14735
Se5 -0.00215 -0.00375 0.00514
Se6 -0.00367 -0.00269 -0.00494
Se7 0.00482 0.00319 0.00863
Se8 -0.00070 0.00164 0.00262
Se9 0.00224 -0.00143 0.00226
Se10 0.00249 -0.00285 -0.00091
Se11 -0.00263 0.00183 0.00733
Se12 -0.00067 -0.00117 0.00110
Sr1 -0.00776 0.00112 0.00128
Sr2 -0.00063 -0.00082 0.00079
Sr3 0.01184 -0.00023 -0.00030
Sr4 0.00140 0.00348 0.00107
Cd1 0.01533 -0.01840 0.00506
Cd2 0.00080 0.00354 -0.00125
Cd3 -0.00157 0.00016 0.00044
Cd4 0.00333 -0.00026 0.00062
Eu1 -0.00490 -0.00373 -0.00153
Eu2 0.00380 0.00361 0.00077
Eu3 0.00193 -0.00606 0.00189
Eu4 -0.00185 -0.00055 0.00040

O6 moved by -0.01500 -0.00001 -0.00002
O1 -0.00065 -0.00057 0.00069
O2 -0.00054 0.00158 -0.00233
O3 -0.00371 0.00184 -0.00039
O4 0.00188 -0.00200 -0.00098
O5 -0.00148 -0.00429 0.00232
O6 0.19606 0.08694 -0.13157
O7 -0.00337 -0.00006 -0.00673
O8 -0.00045 0.00070 -0.00035
O9 -0.00127 0.00029 0.00127
O10 0.00308 -0.00010 -0.00030
O11 0.00125 0.00164 0.00224
O12 0.00303 0.00198 0.00302
O13 -0.00262 -0.00919 0.00606
O14 0.00150 0.00102 0.00146
O15 0.00068 -0.00202 0.00947
O16 -0.00313 -0.00197 -0.00002
O17 -0.00598 -0.00344 -0.00047
O18 -0.00013 0.00070 -0.00027
O19 0.00036 0.00076 -0.00093
O20 -0.00083 0.00024 0.00133
O21 -0.00153 0.00086 0.00271
O22 -0.01082 0.00330 0.00079
O23 -0.00220 0.00264 -0.00225
O24 -0.00446 0.00598 -0.00585
O25 -0.00048 -0.00122 0.00204
O26 -0.00501 -0.00242 0.00099
O27 0.00389 -0.00336 0.00256
O28 -0.00095 -0.00271 0.00269
O29 0.00226 0.00195 0.00183
O30 -0.00126 0.00016 -0.00040
O31 -0.00119 -0.00710 -0.00279
O32 0.01491 -0.02110 -0.00933
O33 0.03697 0.00541 -0.00284
O34 -0.00046 0.00097 0.00031
O35 -0.00120 -0.00379 -0.00210
O36 0.00140 -0.00055 0.00031
Se1 0.00666 -0.00316 0.00459
Se2 -0.00351 0.00507 0.00219
Se3 0.00335 0.00166 0.00258
Se4 -0.19843 -0.08165 0.14085
Se5 0.00228 0.00399 -0.00313
Se6 0.00731 -0.00029 0.00169
Se7 -0.00792 0.00199 -0.00570
Se8 -0.00020 0.00061 0.00061
Se9 -0.00147 -0.00150 -0.00567
Se10 0.00141 -0.00266 -0.00249
Se11 -0.00235 0.00712 -0.00159
Se12 0.00083 -0.00093 -0.00151
Sr1 0.00865 -0.00520 -0.00005
Sr2 0.00304 -0.00176 -0.00288
Sr3 -0.01283 0.00248 0.00225
Sr4 -0.00221 0.00011 -0.00059
Cd1 -0.01667 0.01684 -0.00238
Cd2 0.00039 0.00091 0.00029
Cd3 0.00070 -0.00131 0.00049
Cd4 0.00081 0.00239 -0.00070
Eu1 0.00244 0.00564 0.00201
Eu2 -0.00242 -0.00615 0.00205
Eu3 -0.00034 0.00207 -0.00325
Eu4 -0.00304 0.00067 -0.00192

O6 moved by 0.00631 0.01361 0.00001
O1 -0.00354 -0.00016 0.00256
O2 -0.00022 0.00277 -0.00281
O3 -0.00426 0.00141 0.00159
O4 -0.00082 -0.00125 0.00842
O5 0.00003 0.00043 0.00173
O6 -0.16515 -0.20481 0.18762
O7 -0.00266 -0.00511 -0.00379
O8 -0.00132 0.00069 -0.00129
O9 -0.00174 0.00281 0.00083
O10 0.00358 0.00879 0.00758
O11 0.00042 -0.00140 -0.00088
O12 0.00152 -0.00359 -0.00456
O13 0.01484 0.01251 -0.01332
O14 0.00211 -0.00067 -0.00586
O15 -0.00001 -0.00540 -0.00187
O16 0.00214 -0.00338 0.00795
O17 0.00117 0.00218 0.00285
O18 0.00031 0.00123 -0.00142
O19 -0.00010 0.00016 -0.00238
O20 0.00012 -0.00106 -0.00044
O21 -0.00129 0.00089 0.00063
O22 -0.00247 0.00108 -0.00289
O23 -0.00125 0.00012 0.00170
O24 -0.00389 -0.00051 -0.00180
O25 0.00058 -0.00054 -0.00002
O26 0.00233 0.00404 -0.00879
O27 0.00326 -0.00072 0.00008
O28 -0.00031 -0.00122 0.00130
O29 -0.00087 -0.00419 0.00270
O30 -0.00048 0.00176 -0.00157
O31 0.00475 0.00993 -0.00038
O32 0.01881 0.03802 -0.01232
O33 -0.02072 0.00118 -0.01808
O34 -0.00281 0.00199 -0.00275
O35 0.00039 0.00694 0.00071
O36 -0.00068 0.00214 -0.00448
Se1 0.00587 -0.00070 -0.00058
Se2 -0.00350 -0.00435 -0.01007
Se3 0.00069 -0.00293 0.00242
Se4 0.15146 0.14278 -0.14905
Se5 -0.00182 -0.00766 0.00772
Se6 0.00149 0.00381 -0.00665
Se7 0.00050 0.00865 0.00551
Se8 0.00054 -0.00019 0.00273
Se9 0.00048 0.00015 0.00208
Se10 0.00345 -0.00338 -0.00005
Se11 -0.00324 0.00137 0.00670
Se12 -0.00088 -0.00113 0.00163
Sr1 -0.00445 0.00120 0.00015
Sr2 0.00061 -0.00063 0.00063
Sr3 0.00563 0.00635 -0.00072
Sr4 0.00378 0.00547 0.00344
Cd1 -0.00192 0.00767 0.00086
Cd2 0.00259 0.00176 -0.00322
Cd3 -0.00055 -0.00123 0.00210
Cd4 0.00327 -0.00014 0.00080
Eu1 -0.00884 -0.00659 -0.00212
Eu2 0.00434 -0.00556 -0.00652
Eu3 0.00160 -0.01078 0.00459
Eu4 -0.00281 -0.00101 0.00109

O6 moved by -0.00631 -0.01361 -0.00001
O1 -0.00075 -0.00286 0.00224
O2 -0.00003 0.00000 -0.00137
O3 0.00369 -0.00182 -0.00224
O4 0.00138 -0.00097 -0.00313
O5 -0.00135 -0.00492 0.00164
O6 0.15807 0.20126 -0.17831
O7 0.00712 0.00720 0.00041
O8 0.00002 -0.00035 -0.00011
O9 -0.00080 -0.00091 0.00115
O10 -0.00365 -0.00630 -0.00823
O11 0.00061 0.00245 0.00295
O12 0.00222 0.00246 0.00188
O13 -0.01329 -0.01397 0.01253
O14 0.00082 0.00256 0.00150
O15 0.00061 0.00081 0.00271
O16 -0.00190 -0.00077 -0.00166
O17 -0.00361 -0.00104 0.00042
O18 0.00013 0.00038 0.00015
O19 0.00080 0.00057 -0.00075
O20 -0.00043 0.00068 0.00126
O21 -0.00135 0.00097 0.00321
O22 -0.00560 0.00370 0.00005
O23 -0.00021 0.00326 -0.00076
O24 0.00332 0.00025 -0.00352
O25 -0.00069 -0.00097 0.00205
O26 -0.00433 -0.00103 0.00029
O27 0.00302 -0.00363 0.00292
O28 -0.00094 -0.00386 0.00275
O29 0.00101 0.00338 0.00060
O30 -0.00098 -0.00068 -0.00041
O31 -0.00442 -0.01064 -0.00287
O32 -0.01545 -0.04072 0.01111
O33 0.02095 -0.00008 0.02163
O34 0.00044 0.00022 0.00153
O35 -0.00190 -0.00690 -0.00318
O36 0.00226 -0.00116 0.00133
Se1 0.00374 -0.00128 -0.00025
Se2 0.00473 0.00282 0.00529
Se3 -0.00065 0.00256 0.00061
Se4 -0.15094 -0.13403 0.13733
Se5 0.00190 0.00787 -0.00569
Se6 0.00212 -0.00674 0.00340
Se7 -0.00350 -0.00351 -0.00248
Se8 -0.00145 0.00247 0.00047
Se9 0.00027 -0.00308 -0.00547
Se10 0.00047 -0.00213 -0.00334
Se11 -0.00174 0.00759 -0.00098
Se12 0.00104 -0.00099 -0.00203
Sr1 0.00534 -0.00532 0.00106
Sr2 0.00179 -0.00194 -0.00270
Sr3 -0.00502 -0.00401 0.00238
Sr4 -0.00455 -0.00188 -0.00297
Cd1 0.00119 -0.00950 0.00193
Cd2 -0.00144 0.00270 0.00228
Cd3 -0.00031 0.00005 -0.00115
Cd4 0.00087 0.00227 -0.00087
Eu1 0.00627 0.00852 0.00257
Eu2 -0.00285 0.00306 0.00929
Eu3 0.00004 0.00677 -0.00587
Eu4 -0.00208 0.00114 -0.00260

O6 moved by 0.00226 0.00079 0.01481
O1 -0.00075 -0.00214 0.00184
O2 0.00003 0.00129 -0.00397
O3 0.00128 -0.00105 -0.00246
O4 -0.00007 -0.00035 0.00519
O5 -0.00119 -0.00325 0.00254
O6 0.09493 0.11354 -0.19760
O7 0.01202 0.00449 0.00298
O8 -0.00034 -0.00050 -0.00010
O9 -0.00151 0.00017 0.00017
O10 -0.00205 0.00285 -0.00283
O11 0.00025 0.00244 0.00387
O12 0.00195 0.00087 0.00138
O13 -0.00710 -0.00794 0.00387
O14 -0.00025 0.00207 0.00822
O15 -0.00497 -0.00045 0.00844
O16 -0.00118 -0.00096 -0.00329
O17 -0.00127 0.00031 0.00004
O18 0.00025 0.00095 -0.00006
O19 0.00074 0.00100 0.00001
O20 -0.00029 0.00037 0.00203
O21 -0.00091 0.00056 0.00386
O22 -0.00228 0.00315 -0.00146
O23 0.00077 0.00100 -0.00080
O24 -0.00076 0.00046 -0.00621
O25 -0.00122 -0.00123 0.00295
O26 -0.00351 -0.00029 -0.00119
O27 0.00312 -0.00299 0.00346
O28 -0.00094 -0.00289 0.00424
O29 0.00136 0.00363 0.00518
O30 -0.00109 -0.00070 0.00036
O31 -0.00051 0.00080 -0.00166
O32 0.00846 -0.01543 -0.02020
O33 -0.00140 -0.01820 0.03352
O34 0.00102 -0.00012 0.00248
O35 -0.00087 -0.00309 -0.00256
O36 0.00131 -0.00075 0.00004
Se1 0.00419 -0.00009 0.00238
Se2 0.00386 -0.00188 -0.00212
Se3 -0.00104 0.00016 0.00353
Se4 -0.10285 -0.07238 0.16674
Se5 0.00119 0.00404 -0.00225
Se6 -0.00437 -0.00844 0.00282
Se7 -0.00067 -0.00066 -0.00785
Se8 -0.00055 0.00159 0.00170
Se9 0.00108 -0.00311 -0.00746
Se10 0.00029 -0.00227 -0.00435
Se11 -0.00185 0.00602 -0.00072
Se12 0.00084 -0.00042 -0.00340
Sr1 0.00396 -0.00436 0.00102
Sr2 0.00336 -0.00202 -0.00399
Sr3 0.00528 0.00126 0.00745
Sr4 -0.00636 -0.00082 -0.00717
Cd1 -0.00030 0.00156 0.00595
Cd2 0.00139 0.00196 -0.00023
Cd3 -0.00107 0.00079 -0.00173
Cd4 0.00075 0.00309 -0.00356
Eu1 0.00184 0.00278 0.00397
Eu2 0.00144 -0.00916 0.00412
Eu3 0.00011 0.00536 -0.00325
Eu4 -0.00352 -0.00057 -0.00391

O6 moved by -0.00226 -0.00079 -0.01481
O1 -0.00355 -0.00087 0.00297
O2 -0.00028 0.00149 -0.00025
O3 -0.00187 0.00064 0.00180
O4 0.00060 -0.00189 0.00025
O5 -0.00013 -0.00123 0.00085
O6 -0.09966 -0.11695 0.19982
O7 -0.00740 -0.00243 -0.00628
O8 -0.00096 0.00082 -0.00131
O9 -0.00106 0.00173 0.00177
O10 0.00199 -0.00024 0.00231
O11 0.00078 -0.00140 -0.00178
O12 0.00179 -0.00200 -0.00399
O13 0.00883 0.00666 -0.00486
O14 0.00313 -0.00017 -0.01238
O15 0.00538 -0.00411 -0.00744
O16 0.00147 -0.00315 0.00957
O17 -0.00113 0.00083 0.00323
O18 0.00019 0.00068 -0.00122
O19 -0.00005 -0.00025 -0.00314
O20 -0.00003 -0.00075 -0.00120
O21 -0.00172 0.00129 -0.00001
O22 -0.00573 0.00164 -0.00141
O23 -0.00225 0.00240 0.00174
O24 0.00020 -0.00072 0.00089
O25 0.00111 -0.00028 -0.00090
O26 0.00149 0.00332 -0.00727
O27 0.00318 -0.00134 -0.00045
O28 -0.00031 -0.00219 -0.00021
O29 -0.00121 -0.00440 -0.00180
O30 -0.00037 0.00177 -0.00232
O31 0.00087 -0.00144 -0.00157
O32 -0.00607 0.01130 0.01997
O33 0.00216 0.02025 -0.03100
O34 -0.00339 0.00237 -0.00370
O35 -0.00064 0.00314 0.00006
O36 0.00024 0.00172 -0.00322
Se1 0.00542 -0.00191 -0.00322
Se2 -0.00263 0.00029 -0.00275
Se3 0.00107 -0.00054 -0.00047
Se4 0.10137 0.08035 -0.17141
Se5 -0.00107 -0.00382 0.00428
Se6 0.00787 0.00544 -0.00607
Se7 -0.00222 0.00578 0.01082
Se8 -0.00036 0.00068 0.00154
Se9 -0.00037 0.00022 0.00402
Se10 0.00365 -0.00325 0.00096
Se11 -0.00314 0.00295 0.00642
Se12 -0.00067 -0.00168 0.00297
Sr1 -0.00307 0.00026 0.00021
Sr2 -0.00093 -0.00056 0.00191
Sr3 -0.00423 0.00103 -0.00581
Sr4 0.00564 0.00443 0.00762
Cd1 -0.00108 -0.00249 -0.00347
Cd2 -0.00020 0.00250 -0.00074
Cd3 0.00019 -0.00195 0.00268
Cd4 0.00338 -0.00092 0.00345
Eu1 -0.00431 -0.00086 -0.00346
Eu2 0.00003 0.00656 -0.00125
Eu3 0.00146 -0.00942 0.00186
Eu4 -0.00140 0.00066 0.00239

O7 moved by 0.01500 0.00001 0.00002
O1 -0.00132 -0.00109 0.00170
O2 0.00071 -0.00532 -0.00776
O3 -0.00933 0.00281 0.00387
O4 0.00041 -0.00100 0.00268
O5 -0.00061 -0.00164 0.00163
O6 0.00638 -0.00637 0.00763
O7 -0.20786 -0.17334 -0.04240
O8 -0.00216 0.00478 -0.00285
O9 -0.00093 0.00638 -0.00013
O10 0.00088 0.00191 0.00038
O11 -0.00197 0.00094 0.00172
O12 0.00127 -0.00082 -0.00099
O13 0.00537 0.00107 -0.00129
O14 0.00276 -0.00049 -0.00936
O15 0.01113 -0.00877 0.00037
O16 -0.00116 0.00665 -0.01471
O17 -0.00095 -0.00221 -0.00044
O18 0.00251 0.00524 -0.00123
O19 0.00113 0.00054 -0.00164
O20 0.00088 -0.00029 0.00057
O21 0.00064 -0.00029 0.00440
O22 0.04485 0.03509 0.01463
O23 0.00036 0.00227 -0.00041
O24 0.00112 0.00022 -0.00239
O25 -0.00167 -0.00088 0.00255
O26 -0.00144 0.00193 -0.00517
O27 0.00286 -0.00173 0.00126
O28 -0.00055 -0.00334 0.00205
O29 0.00085 -0.00591 -0.00047
O30 -0.00105 0.00001 -0.00024
O31 0.00054 0.00052 -0.00190
O32 0.00007 -0.00467 -0.00050
O33 0.00070 -0.00050 0.00439
O34 -0.00082 0.00053 -0.00057
O35 -0.00074 0.00099 -0.00096
O36 0.00172 0.00118 -0.00185
Se1 0.00289 -0.00237 0.00028
Se2 -0.00116 -0.00143 -0.00304
Se3 0.00529 0.00083 0.00663
Se4 0.00118 0.00774 -0.00717
Se5 -0.00299 -0.00144 0.00252
Se6 0.12507 0.13112 0.01876
Se7 -0.00556 0.01009 0.00746
Se8 -0.00133 -0.00424 0.00441
Se9 0.00172 -0.00068 -0.00223
Se10 0.00171 -0.00206 -0.00178
Se11 -0.00250 0.00355 0.00331
Se12 -0.00142 -0.00068 -0.00144
Sr1 0.00192 -0.00021 0.00365
Sr2 -0.00318 -0.00413 -0.00625
Sr3 -0.00887 0.00184 0.00419
Sr4 -0.00152 0.00245 0.00121
Cd1 0.01450 0.00935 0.01030
Cd2 0.00103 0.00169 -0.00131
Cd3 0.01651 -0.00199 0.00701
Cd4 0.00240 -0.00063 0.00170
Eu1 -0.00002 -0.00347 0.00102
Eu2 -0.00028 0.00156 0.00057
Eu3 0.00045 -0.00110 -0.00106
Eu4 -0.00041 -0.00021 -0.00131

O7 moved by -0.01500 -0.00001 -0.00002
O1 -0.00297 -0.00192 0.00310
O2 -0.00099 0.00810 0.00359
O3 0.00886 -0.00322 -0.00452
O4 0.00013 -0.00124 0.00270
O5 -0.00071 -0.00284 0.00175
O6 -0.00488 0.00965 -0.01119
O7 0.20869 0.16806 0.03876
O8 0.00090 -0.00448 0.00149
O9 -0.00164 -0.00459 0.00212
O10 -0.00096 0.00068 -0.00092
O11 0.00302 0.00009 0.00029
O12 0.00246 -0.00032 -0.00170
O13 -0.00366 -0.00233 0.00034
O14 0.00018 0.00239 0.00520
O15 -0.01067 0.00430 0.00052
O16 0.00139 -0.01064 0.02126
O17 -0.00148 0.00334 0.00370
O18 -0.00216 -0.00367 -0.00004
O19 -0.00042 0.00022 -0.00148
O20 -0.00120 -0.00009 0.00026
O21 -0.00329 0.00214 -0.00056
O22 -0.05095 -0.02894 -0.01694
O23 -0.00186 0.00112 0.00135
O24 -0.00175 -0.00043 -0.00296
O25 0.00155 -0.00062 -0.00056
O26 -0.00058 0.00110 -0.00332
O27 0.00343 -0.00261 0.00174
O28 -0.00071 -0.00172 0.00199
O29 -0.00071 0.00520 0.00385
O30 -0.00041 0.00107 -0.00173
O31 -0.00020 -0.00117 -0.00133
O32 0.00249 0.00064 0.00007
O33 -0.00029 0.00177 -0.00083
O34 -0.00153 0.00170 -0.00065
O35 -0.00076 -0.00096 -0.00154
O36 -0.00017 -0.00021 -0.00132
Se1 0.00677 0.00036 -0.00108
Se2 0.00246 -0.00008 -0.00176
Se3 -0.00526 -0.00121 -0.00365
Se4 -0.00887 -0.00587 0.00778
Se5 0.00315 0.00172 -0.00054
Se6 -0.11867 -0.12670 -0.02202
Se7 0.00248 -0.00507 -0.00457
Se8 0.00044 0.00657 -0.00127
Se9 -0.00098 -0.00222 -0.00113
Se10 0.00220 -0.00347 -0.00161
Se11 -0.00249 0.00541 0.00241
Se12 0.00159 -0.00142 0.00103
Sr1 -0.00105 -0.00391 -0.00248
Sr2 0.00564 0.00154 0.00415
Sr3 0.00987 0.00048 -0.00257
Sr4 0.00078 0.00115 -0.00074
Cd1 -0.01683 -0.01135 -0.00883
Cd2 0.00015 0.00277 0.00036
Cd3 -0.01707 0.00029 -0.00546
Cd4 0.00172 0.00279 -0.00181
Eu1 -0.00249 0.00545 -0.00056
Eu2 0.00173 -0.00418 0.00223
Eu3 0.00115 -0.00294 -0.00027
Eu4 -0.00453 0.00036 -0.00016

O7 moved by 0.00631 0.01361 0.00001
O1 0.00007 0.00049 0.00079
O2 -0.00804 0.00860 0.00269
O3 -0.00952 0.00460 0.01205
O4 0.00062 -0.00127 0.00295
O5 -0.00005 -0.00034 0.00119
O6 0.00416 -0.00839 0.00569
O7 -0.24961 -0.36434 -0.03858
O8 0.00347 0.01750 -0.00520
O9 0.00071 0.01158 -0.00006
O10 0.00206 0.00220 0.00059
O11 0.00087 -0.00319 -0.00450
O12 0.00089 -0.00229 -0.00148
O13 0.00609 0.00089 -0.00178
O14 0.00225 -0.00128 -0.00564
O15 0.00855 -0.00719 0.00019
O16 0.00829 0.00695 -0.03857
O17 -0.00424 -0.00677 0.00059
O18 0.01036 0.01285 -0.00189
O19 0.00131 0.00174 -0.00167
O20 0.00089 -0.00144 0.00009
O21 -0.00036 -0.00080 0.00412
O22 0.04260 -0.01168 0.01195
O23 0.00121 0.00269 -0.00118
O24 0.00190 0.00121 -0.00218
O25 -0.00314 -0.00285 0.00588
O26 -0.00121 0.00250 -0.00693
O27 0.00319 -0.00112 0.00141
O28 -0.00129 -0.00176 0.00022
O29 -0.00438 -0.00488 0.00195
O30 -0.00175 -0.00008 0.00102
O31 -0.00011 0.00124 -0.00213
O32 -0.00117 -0.00389 -0.00114
O33 -0.00049 0.00003 0.00297
O34 -0.00211 0.00157 -0.00058
O35 -0.00185 0.00357 -0.00071
O36 0.00192 0.00174 -0.00194
Se1 -0.00005 -0.00458 0.00147
Se2 -0.00145 -0.00116 -0.00335
Se3 0.00995 0.00267 -0.00190
Se4 0.00335 0.00704 -0.00417
Se5 -0.00215 -0.00282 0.00263
Se6 0.17226 0.33633 0.04186
Se7 -0.00327 0.01377 0.00536
Se8 -0.00482 -0.01566 0.00455
Se9 0.00377 0.00479 -0.00214
Se10 0.00222 -0.00426 0.00042
Se11 -0.00338 0.00220 0.00440
Se12 -0.00042 0.00045 -0.00119
Sr1 0.00159 0.00456 0.00598
Sr2 -0.00404 -0.00411 -0.00804
Sr3 -0.00914 0.00405 0.00539
Sr4 -0.00126 0.00256 0.00101
Cd1 0.00849 0.00890 0.00560
Cd2 0.00005 0.00067 -0.00266
Cd3 0.01206 0.00643 0.00396
Cd4 0.00027 0.00011 0.00297
Eu1 0.00052 -0.00960 0.00308
Eu2 0.00211 -0.00320 0.00158
Eu3 0.00099 -0.00267 -0.00134
Eu4 0.00028 -0.00480 -0.00566

O7 moved by -0.00631 -0.01361 -0.00001
O1 -0.00431 -0.00347 0.00397
O2 0.00787 -0.00582 -0.00687
O3 0.00904 -0.00498 -0.01276
O4 -0.00008 -0.00096 0.00242
O5 -0.00126 -0.00411 0.00219
O6 -0.00249 0.01155 -0.00900
O7 0.23541 0.33763 0.03558
O8 -0.00478 -0.01726 0.00399
O9 -0.00329 -0.00981 0.00204
O10 -0.00213 0.00044 -0.00112
O11 0.00019 0.00422 0.00642
O12 0.00282 0.00114 -0.00122
O13 -0.00434 -0.00210 0.00081
O14 0.00071 0.00315 0.00126
O15 -0.00790 0.00256 0.00070
O16 -0.00774 -0.01067 0.04415
O17 0.00180 0.00789 0.00270
O18 -0.00986 -0.01117 0.00067
O19 -0.00060 -0.00100 -0.00146
O20 -0.00119 0.00105 0.00071
O21 -0.00229 0.00265 -0.00028
O22 -0.04976 0.01604 -0.01451
O23 -0.00266 0.00070 0.00209
O24 -0.00247 -0.00143 -0.00316
O25 0.00298 0.00131 -0.00383
O26 -0.00082 0.00054 -0.00159
O27 0.00309 -0.00321 0.00159
O28 0.00005 -0.00333 0.00383
O29 0.00462 0.00401 0.00133
O30 0.00030 0.00116 -0.00300
O31 0.00045 -0.00185 -0.00112
O32 0.00370 -0.00020 0.00070
O33 0.00091 0.00122 0.00064
O34 -0.00026 0.00064 -0.00064
O35 0.00032 -0.00349 -0.00177
O36 -0.00034 -0.00074 -0.00122
Se1 0.00959 0.00254 -0.00223
Se2 0.00273 -0.00038 -0.00144
Se3 -0.00992 -0.00310 0.00488
Se4 -0.01092 -0.00501 0.00461
Se5 0.00227 0.00304 -0.00063
Se6 -0.14969 -0.30870 -0.04377
Se7 0.00014 -0.00861 -0.00233
Se8 0.00386 0.01788 -0.00139
Se9 -0.00298 -0.00762 -0.00117
Se10 0.00170 -0.00126 -0.00381
Se11 -0.00161 0.00674 0.00134
Se12 0.00058 -0.00256 0.00080
Sr1 -0.00069 -0.00859 -0.00472
Sr2 0.00641 0.00154 0.00590
Sr3 0.01002 -0.00171 -0.00379
Sr4 0.00049 0.00106 -0.00050
Cd1 -0.01174 -0.01111 -0.00453
Cd2 0.00113 0.00377 0.00172
Cd3 -0.01273 -0.00784 -0.00286
Cd4 0.00386 0.00198 -0.00307
Eu1 -0.00295 0.01141 -0.00253
Eu2 -0.00068 0.00066 0.00120
Eu3 0.00060 -0.00136 -0.00001
Eu4 -0.00509 0.00492 0.00408

O7 moved by 0.00226 0.00079 0.01481
O1 -0.00257 -0.00104 0.00315
O2 -0.00121 0.00219 -0.00997
O3 -0.00767 0.00934 0.01059
O4 -0.00008 -0.00131 0.00503
O5 -0.00068 -0.00258 0.00256
O6 0.00667 -0.00461 0.00401
O7 -0.07753 -0.06132 -0.08354
O8 -0.00310 -0.00393 -0.00219
O9 -0.00225 0.00415 -0.00240
O10 0.00126 0.00131 0.00077
O11 -0.00200 0.00248 0.01074
O12 0.00372 -0.00086 0.00261
O13 0.00306 0.00013 -0.00239
O14 0.00144 0.00062 -0.00197
O15 0.00037 -0.00181 -0.00032
O16 -0.01168 -0.03102 -0.01448
O17 -0.00346 -0.00011 0.00200
O18 0.00285 0.00347 -0.00116
O19 0.00060 0.00057 -0.00106
O20 0.00013 0.00005 0.00159
O21 0.00079 0.00012 0.00428
O22 0.01457 0.01348 -0.00625
O23 -0.00084 0.00191 0.00072
O24 -0.00035 0.00007 -0.00353
O25 0.00023 -0.00015 0.00218
O26 -0.00141 0.00110 -0.00255
O27 0.00335 -0.00214 0.00236
O28 -0.00050 -0.00296 0.00205
O29 -0.00237 0.00010 0.00116
O30 -0.00172 -0.00012 0.00121
O31 0.00017 -0.00041 -0.00097
O32 0.00125 -0.00425 -0.00068
O33 0.00167 -0.00025 0.00497
O34 -0.00099 0.00105 0.00037
O35 -0.00086 0.00079 -0.00219
O36 0.00023 0.00087 -0.00253
Se1 0.00557 -0.00167 -0.00038
Se2 -0.00028 -0.00009 -0.00468
Se3 0.00760 -0.00525 0.00465
Se4 -0.00298 0.00665 -0.00655
Se5 -0.00071 -0.00065 0.00341
Se6 0.04964 0.07043 0.06177
Se7 -0.00096 0.00416 0.00279
Se8 -0.00080 -0.00011 0.00856
Se9 -0.00104 -0.00536 -0.00781
Se10 0.00167 -0.00238 -0.00281
Se11 -0.00249 0.00477 0.00105
Se12 -0.00042 -0.00037 -0.00306
Sr1 0.00172 -0.00074 -0.00403
Sr2 -0.00077 -0.00225 -0.00394
Sr3 -0.00177 0.00176 0.00451
Sr4 -0.00058 0.00153 -0.00158
Cd1 0.01349 0.00866 0.01522
Cd2 -0.00029 0.00238 -0.00427
Cd3 0.01018 -0.00400 0.01369
Cd4 0.00376 0.00197 -0.00120
Eu1 -0.00165 0.00114 0.00134
Eu2 0.00072 -0.00167 0.00395
Eu3 0.00086 -0.00157 -0.00239
Eu4 -0.00154 -0.00224 -0.00244

O7 moved by -0.00226 -0.00079 -0.01481
O1 -0.00172 -0.00198 0.00166
O2 0.00095 0.00062 0.00579
O3 0.00719 -0.00997 -0.01143
O4 0.00060 -0.00092 0.00035
O5 -0.00065 -0.00192 0.00082
O6 -0.00516 0.00780 -0.00744
O7 0.08324 0.06621 0.08113
O8 0.00175 0.00417 0.00082
O9 -0.00033 -0.00228 0.00437
O10 -0.00137 0.00128 -0.00133
O11 0.00298 -0.00144 -0.00849
O12 0.00002 -0.00027 -0.00527
O13 -0.00128 -0.00135 0.00143
O14 0.00149 0.00126 -0.00237
O15 0.00017 -0.00279 0.00121
O16 0.01223 0.02709 0.02074
O17 0.00106 0.00126 0.00127
O18 -0.00246 -0.00191 -0.00011
O19 0.00009 0.00016 -0.00208
O20 -0.00044 -0.00042 -0.00078
O21 -0.00342 0.00174 -0.00045
O22 -0.02260 -0.00845 0.00309
O23 -0.00065 0.00148 0.00023
O24 -0.00026 -0.00029 -0.00180
O25 -0.00030 -0.00132 -0.00018
O26 -0.00060 0.00193 -0.00593
O27 0.00293 -0.00219 0.00063
O28 -0.00075 -0.00211 0.00199
O29 0.00249 -0.00087 0.00214
O30 0.00027 0.00121 -0.00321
O31 0.00018 -0.00024 -0.00226
O32 0.00130 0.00021 0.00026
O33 -0.00127 0.00152 -0.00139
O34 -0.00137 0.00118 -0.00159
O35 -0.00064 -0.00074 -0.00030
O36 0.00133 0.00011 -0.00065
Se1 0.00408 -0.00033 -0.00044
Se2 0.00159 -0.00143 -0.00012
Se3 -0.00764 0.00489 -0.00166
Se4 -0.00462 -0.00476 0.00710
Se5 0.00085 0.00087 -0.00140
Se6 -0.04695 -0.07486 -0.06579
Se7 -0.00200 0.00100 0.00018
Se8 -0.00007 0.00246 -0.00536
Se9 0.00176 0.00237 0.00439
Se10 0.00225 -0.00313 -0.00058
Se11 -0.00249 0.00420 0.00467
Se12 0.00058 -0.00175 0.00266
Sr1 -0.00090 -0.00341 0.00527
Sr2 0.00320 -0.00030 0.00192
Sr3 0.00278 0.00055 -0.00298
Sr4 -0.00015 0.00207 0.00207
Cd1 -0.01597 -0.01040 -0.01311
Cd2 0.00147 0.00210 0.00333
Cd3 -0.01037 0.00209 -0.01216
Cd4 0.00040 0.00018 0.00112
Eu1 -0.00086 0.00082 -0.00088
Eu2 0.00073 -0.00091 -0.00117
Eu3 0.00073 -0.00246 0.00106
Eu4 -0.00337 0.00237 0.00097

O8 moved by 0.01500 0.00001 0.00002
O1 -0.00284 -0.00123 0.00223
O2 0.00332 0.00113 -0.01138
O3 -0.00253 0.00062 -0.00055
O4 0.00035 -0.00157 0.00247
O5 -0.00311 -0.00068 -0.00057
O6 0.00060 0.00092 -0.00130
O7 0.00072 0.00633 -0.00419
O8 -0.11007 -0.01831 0.01868
O9 -0.01104 0.02248 0.02018
O10 -0.00007 0.00100 -0.00001
O11 -0.00402 0.00614 0.00822
O12 0.00202 -0.00063 -0.00119
O13 0.00062 -0.00175 0.00166
O14 0.00206 -0.00200 -0.00142
O15 0.00197 -0.00450 0.00106
O16 0.00023 -0.00111 0.00268
O17 -0.00018 0.00228 0.00134
O18 -0.01221 0.02943 0.01390
O19 -0.00087 -0.00222 -0.00046
O20 0.00020 -0.00009 0.00030
O21 0.00046 0.00134 0.00246
O22 -0.00358 0.00362 -0.00147
O23 -0.00149 0.00151 0.00006
O24 -0.00159 -0.00109 -0.00675
O25 0.00087 0.00007 0.00023
O26 -0.00100 0.00231 -0.00537
O27 0.00361 0.00057 -0.00093
O28 0.00898 -0.01022 0.00788
O29 0.00004 -0.00239 0.00178
O30 0.00005 0.00087 -0.00142
O31 0.00090 -0.00021 -0.00157
O32 0.00205 -0.00208 -0.00065
O33 0.00047 0.00050 0.00218
O34 0.00152 -0.00046 0.00134
O35 0.00119 0.00287 -0.00013
O36 0.01731 0.00061 0.00338
Se1 0.00804 -0.00173 0.00131
Se2 0.00013 -0.00085 -0.00245
Se3 0.00139 -0.00405 0.00497
Se4 -0.00377 0.00130 -0.00005
Se5 -0.00436 -0.00076 -0.00568
Se6 0.00016 -0.00478 -0.00210
Se7 -0.00165 0.00600 -0.00018
Se8 0.07352 -0.04092 -0.02870
Se9 -0.00172 -0.00230 -0.00123
Se10 0.00186 0.00131 -0.01111
Se11 -0.00092 0.00216 0.00452
Se12 -0.00199 -0.00106 -0.00005
Sr1 0.00072 -0.00280 0.00107
Sr2 0.00253 -0.00153 -0.00092
Sr3 -0.00044 0.00249 0.00030
Sr4 -0.00053 0.00320 0.00023
Cd1 0.00173 0.00273 -0.00316
Cd2 0.00207 0.00245 -0.00059
Cd3 0.02738 0.00919 -0.00188
Cd4 0.01468 -0.00003 -0.00923
Eu1 -0.00268 -0.00016 -0.00091
Eu2 -0.00357 0.00066 0.00298
Eu3 -0.00088 -0.00205 -0.00042
Eu4 -0.00663 -0.00253 0.00058

O8 moved by -0.01500 -0.00001 -0.00002
O1 -0.00147 -0.00179 0.00259
O2 -0.00353 0.00161 0.00700
O3 0.00193 -0.00105 -0.00009
O4 0.00018 -0.00067 0.00291
O5 0.00180 -0.00382 0.00396
O6 0.00102 0.00221 -0.00207
O7 0.00378 -0.00419 0.00082
O8 0.10675 0.01496 -0.02219
O9 0.00876 -0.02057 -0.01818
O10 0.00000 0.00158 -0.00054
O11 0.00496 -0.00504 -0.00606
O12 0.00171 -0.00050 -0.00145
O13 0.00123 0.00055 -0.00267
O14 0.00087 0.00390 -0.00291
O15 -0.00142 -0.00008 -0.00018
O16 0.00005 -0.00299 0.00362
O17 -0.00223 -0.00113 0.00192
O18 0.01280 -0.02799 -0.01513
O19 0.00154 0.00292 -0.00267
O20 -0.00051 -0.00027 0.00052
O21 -0.00308 0.00054 0.00138
O22 -0.00445 0.00118 -0.00137
O23 0.00000 0.00190 0.00089
O24 0.00099 0.00087 0.00145
O25 -0.00096 -0.00154 0.00179
O26 -0.00101 0.00072 -0.00310
O27 0.00267 -0.00494 0.00395
O28 -0.00995 0.00493 -0.00372
O29 0.00010 0.00158 0.00152
O30 -0.00151 0.00021 -0.00055
O31 -0.00054 -0.00043 -0.00165
O32 0.00050 -0.00198 0.00022
O33 -0.00005 0.00076 0.00143
O34 -0.00385 0.00266 -0.00252
O35 -0.00268 -0.00285 -0.00240
O36 -0.01610 0.00038 -0.00658
Se1 0.00160 -0.00028 -0.00216
Se2 0.00116 -0.00067 -0.00236
Se3 -0.00133 0.00364 -0.00193
Se4 -0.00384 0.00063 0.00055
Se5 0.00446 0.00099 0.00780
Se6 0.00337 0.00175 -0.00117
Se7 -0.00132 -0.00086 0.00317
Se8 -0.07466 0.04541 0.03329
Se9 0.00247 -0.00064 -0.00217
Se10 0.00211 -0.00676 0.00758
Se11 -0.00408 0.00682 0.00120
Se12 0.00214 -0.00106 -0.00038
Sr1 0.00014 -0.00132 0.00016
Sr2 -0.00009 -0.00110 -0.00111
Sr3 0.00139 -0.00020 0.00128
Sr4 -0.00022 0.00041 0.00023
Cd1 -0.00311 -0.00349 0.00562
Cd2 -0.00088 0.00202 -0.00038
Cd3 -0.02613 -0.00895 0.00268
Cd4 -0.01076 0.00252 0.00998
Eu1 0.00012 0.00206 0.00135
Eu2 0.00507 -0.00322 -0.00017
Eu3 0.00247 -0.00198 -0.00094
Eu4 0.00165 0.00267 -0.00206

O8 moved by 0.00631 0.01361 0.00001
O1 -0.00343 -0.00288 0.00429
O2 0.00107 -0.00229 -0.00916
O3 -0.00219 -0.00060 0.00031
O4 -0.00022 -0.00148 0.00510
O5 -0.00133 -0.00552 0.00268
O6 0.00024 0.00204 -0.00210
O7 0.00582 0.01878 -0.00799
O8 -0.06268 -0.29049 -0.15055
O9 0.01290 -0.00855 0.03020
O10 0.00105 -0.00035 0.00159
O11 0.00368 0.02590 0.02367
O12 0.00430 -0.00009 0.00320
O13 0.00241 -0.00234 -0.00085
O14 -0.00002 0.00325 -0.00332
O15 -0.00310 0.00049 -0.00020
O16 0.00177 0.00142 0.00073
O17 -0.00063 0.00125 0.00185
O18 0.01705 0.04289 -0.00143
O19 -0.00241 -0.00155 -0.00271
O20 -0.00009 0.00113 0.00043
O21 0.00117 0.00186 0.00282
O22 -0.00100 0.00569 -0.00118
O23 -0.00095 0.00403 0.00201
O24 -0.00039 0.00145 0.00186
O25 0.00503 0.00501 -0.00258
O26 -0.00071 0.00156 -0.00403
O27 0.00314 -0.00277 0.00017
O28 0.00339 -0.01077 0.00531
O29 0.00050 0.00194 0.00148
O30 -0.00053 0.00016 -0.00059
O31 0.00065 -0.00132 -0.00095
O32 0.00165 -0.00040 0.00069
O33 0.00015 0.00122 0.00310
O34 0.00040 0.00008 -0.00005
O35 0.00100 -0.00122 -0.00200
O36 0.00334 -0.00243 -0.00282
Se1 0.00489 -0.00188 -0.00562
Se2 -0.00032 0.00067 -0.00443
Se3 0.00153 -0.00218 0.00232
Se4 -0.00383 -0.00073 -0.00068
Se5 -0.00202 0.00172 0.00183
Se6 -0.00581 -0.01211 -0.00270
Se7 0.00153 -0.00112 0.00347
Se8 -0.00162 0.22812 0.11207
Se9 -0.00421 -0.01121 -0.00551
Se10 0.00375 0.00209 -0.00661
Se11 -0.00150 0.00655 0.00511
Se12 -0.00071 -0.00149 -0.00154
Sr1 -0.00073 -0.00321 0.00020
Sr2 0.00357 -0.00947 0.00360
Sr3 0.00027 -0.00036 0.00096
Sr4 0.00085 0.00096 -0.00093
Cd1 0.00330 0.00760 0.00594
Cd2 0.00084 0.00451 -0.00290
Cd3 0.01258 0.00847 0.00115
Cd4 0.00936 0.00371 -0.00518
Eu1 -0.00656 -0.00098 -0.00365
Eu2 0.00502 -0.00130 0.00194
Eu3 0.00045 -0.00164 -0.00112
Eu4 -0.01162 -0.00180 0.00326

O8 moved by -0.00631 -0.01361 -0.00001
O1 -0.00085 -0.00011 0.00048
O2 -0.00132 0.00502 0.00498
O3 0.00165 0.00016 -0.00098
O4 0.00075 -0.00076 0.00028
O5 0.00001 0.00111 0.00061
O6 0.00137 0.00109 -0.00128
O7 -0.00130 -0.01651 0.00450
O8 0.05787 0.30664 0.16196
O9 -0.01556 0.01061 -0.02859
O10 -0.00115 0.00295 -0.00217
O11 -0.00262 -0.02454 -0.02112
O12 -0.00056 -0.00106 -0.00582
O13 -0.00062 0.00110 -0.00009
O14 0.00295 -0.00140 -0.00098
O15 0.00368 -0.00510 0.00109
O16 -0.00147 -0.00551 0.00551
O17 -0.00179 -0.00014 0.00141
O18 -0.01705 -0.04298 -0.00017
O19 0.00311 0.00233 -0.00042
O20 -0.00021 -0.00152 0.00039
O21 -0.00379 -0.00003 0.00101
O22 -0.00701 -0.00095 -0.00166
O23 -0.00053 -0.00063 -0.00108
O24 -0.00020 -0.00167 -0.00723
O25 -0.00514 -0.00650 0.00463
O26 -0.00130 0.00150 -0.00449
O27 0.00317 -0.00151 0.00280
O28 -0.00472 0.00565 -0.00129
O29 -0.00038 -0.00276 0.00184
O30 -0.00092 0.00091 -0.00139
O31 -0.00031 0.00068 -0.00229
O32 0.00088 -0.00366 -0.00112
O33 0.00026 0.00005 0.00050
O34 -0.00278 0.00216 -0.00117
O35 -0.00252 0.00132 -0.00047
O36 -0.00165 0.00345 -0.00029
Se1 0.00473 -0.00013 0.00485
Se2 0.00162 -0.00220 -0.00037
Se3 -0.00153 0.00182 0.00068
Se4 -0.00377 0.00267 0.00119
Se5 0.00212 -0.00150 0.00011
Se6 0.00935 0.00919 -0.00053
Se7 -0.00449 0.00630 -0.00053
Se8 0.00234 -0.24185 -0.12096
Se9 0.00495 0.00837 0.00214
Se10 0.00023 -0.00764 0.00329
Se11 -0.00352 0.00231 0.00063
Se12 0.00085 -0.00059 0.00113
Sr1 0.00159 -0.00089 0.00105
Sr2 -0.00124 0.00693 -0.00573
Sr3 0.00065 0.00269 0.00063
Sr4 -0.00159 0.00264 0.00142
Cd1 -0.00463 -0.00841 -0.00353
Cd2 0.00035 -0.00001 0.00197
Cd3 -0.01132 -0.00859 -0.00033
Cd4 -0.00509 -0.00150 0.00502
Eu1 0.00409 0.00288 0.00415
Eu2 -0.00358 -0.00130 0.00083
Eu3 0.00113 -0.00240 -0.00021
Eu4 0.00682 0.00182 -0.00481

O8 moved by 0.00226 0.00079 0.01481
O1 -0.00352 -0.00315 0.00560
O2 -0.00371 0.00053 -0.00029
O3 -0.00138 -0.00101 0.00206
O4 -0.00041 -0.00101 0.00637
O5 -0.00045 -0.00864 0.01147
O6 0.00040 0.00103 -0.00097
O7 0.00014 -0.00130 -0.00329
O8 0.00329 -0.19373 -0.19459
O9 0.01279 0.02153 0.03892
O10 0.00176 0.00013 0.00316
O11 0.00728 0.02403 0.01607
O12 0.00416 -0.00039 0.00318
O13 0.00547 -0.00088 -0.00235
O14 0.00012 0.00419 -0.00522
O15 -0.00170 -0.00065 -0.00122
O16 0.00067 -0.00095 0.00339
O17 -0.00176 -0.00034 0.00236
O18 0.01577 0.00374 -0.02205
O19 0.00029 -0.00170 -0.00244
O20 -0.00024 0.00044 0.00082
O21 -0.00001 0.00154 0.00207
O22 -0.00456 0.00396 -0.00256
O23 -0.00116 0.00406 0.00271
O24 -0.00033 0.00147 0.00210
O25 0.00317 0.00325 -0.00168
O26 -0.00159 -0.00004 0.00064
O27 0.00089 -0.00521 0.00316
O28 0.00361 -0.00651 0.00046
O29 0.00030 0.00041 0.00022
O30 -0.00072 0.00037 0.00028
O31 0.00034 -0.00133 -0.00004
O32 0.00176 -0.00069 0.00111
O33 0.00069 0.00079 0.00406
O34 0.00066 -0.00013 -0.00036
O35 0.00034 -0.00163 -0.00335
O36 -0.00415 -0.00035 -0.00939
Se1 0.00549 -0.00192 -0.00719
Se2 -0.00049 0.00090 -0.00614
Se3 0.00152 0.00108 -0.00145
Se4 -0.00368 0.00051 -0.00265
Se5 -0.00212 0.00011 0.00715
Se6 0.00173 -0.00359 -0.00071
Se7 -0.00064 0.00039 0.00710
Se8 -0.01928 0.15163 0.14687
Se9 -0.00225 -0.00906 -0.00656
Se10 -0.00243 0.00112 -0.00431
Se11 0.00146 0.01305 -0.00077
Se12 0.00026 -0.00145 -0.00135
Sr1 -0.00081 -0.00183 -0.00194
Sr2 0.00181 -0.00432 0.00317
Sr3 0.00097 0.00001 0.00089
Sr4 0.00039 0.00148 -0.00166
Cd1 -0.00295 0.01046 -0.00541
Cd2 -0.00129 0.00242 -0.00548
Cd3 -0.00371 -0.00237 0.00809
Cd4 -0.00546 0.00411 0.01371
Eu1 -0.00782 -0.00092 -0.00498
Eu2 0.00487 -0.00174 0.00277
Eu3 0.00180 -0.00212 -0.00313
Eu4 -0.00555 0.00021 0.00356

O8 moved by -0.00226 -0.00079 -0.01481
O1 -0.00076 0.00014 -0.00080
O2 0.00348 0.00223 -0.00384
O3 0.00085 0.00058 -0.00271
O4 0.00093 -0.00122 -0.00101
O5 -0.00086 0.00408 -0.00790
O6 0.00122 0.00209 -0.00239
O7 0.00440 0.00332 0.00000
O8 -0.00331 0.20392 0.19677
O9 -0.01581 -0.02085 -0.03831
O10 -0.00185 0.00249 -0.00372
O11 -0.00606 -0.02263 -0.01383
O12 -0.00042 -0.00074 -0.00582
O13 -0.00368 -0.00034 0.00141
O14 0.00279 -0.00228 0.00087
O15 0.00227 -0.00396 0.00210
O16 -0.00040 -0.00320 0.00295
O17 -0.00066 0.00146 0.00091
O18 -0.01542 -0.00203 0.02090
O19 0.00044 0.00243 -0.00069
O20 -0.00006 -0.00082 -0.00002
O21 -0.00262 0.00031 0.00175
O22 -0.00349 0.00083 -0.00028
O23 -0.00031 -0.00069 -0.00177
O24 -0.00024 -0.00170 -0.00740
O25 -0.00326 -0.00473 0.00369
O26 -0.00044 0.00306 -0.00911
O27 0.00535 0.00085 -0.00015
O28 -0.00488 0.00148 0.00349
O29 -0.00016 -0.00123 0.00308
O30 -0.00072 0.00071 -0.00226
O31 0.00000 0.00070 -0.00319
O32 0.00077 -0.00339 -0.00153
O33 -0.00026 0.00047 -0.00045
O34 -0.00302 0.00235 -0.00088
O35 -0.00185 0.00170 0.00087
O36 0.00578 0.00132 0.00621
Se1 0.00408 -0.00005 0.00638
Se2 0.00180 -0.00244 0.00133
Se3 -0.00152 -0.00142 0.00445
Se4 -0.00392 0.00145 0.00314
Se5 0.00224 0.00010 -0.00518
Se6 0.00186 0.00065 -0.00258
Se7 -0.00235 0.00477 -0.00408
Se8 0.01863 -0.15899 -0.14762
Se9 0.00297 0.00618 0.00320
Se10 0.00626 -0.00663 0.00100
Se11 -0.00640 -0.00403 0.00649
Se12 -0.00010 -0.00065 0.00097
Sr1 0.00167 -0.00227 0.00316
Sr2 0.00061 0.00175 -0.00521
Sr3 -0.00002 0.00230 0.00067
Sr4 -0.00113 0.00213 0.00215
Cd1 0.00158 -0.01137 0.00780
Cd2 0.00244 0.00203 0.00451
Cd3 0.00270 0.00118 -0.00710
Cd4 0.00850 -0.00135 -0.01268
Eu1 0.00537 0.00285 0.00545
Eu2 -0.00340 -0.00085 0.00001
Eu3 -0.00019 -0.00192 0.00178
Eu4 0.00064 -0.00012 -0.00504

O9 moved by 0.01500 0.00001 0.00002
O1 -0.00334 -0.00134 0.00264
O2 0.00509 0.00310 -0.00595
O3 -0.00150 0.00185 -0.00209
O4 0.00050 -0.00213 0.00671
O5 -0.00133 -0.00314 0.00373
O6 0.00079 0.00105 -0.00188
O7 0.00260 0.00305 -0.00281
O8 -0.01068 0.02050 0.01425
O9 -0.17824 0.03998 -0.17272
O10 0.00247 -0.00291 0.00597
O11 0.00067 0.00317 0.00323
O12 0.00230 -0.00091 0.00043
O13 0.01249 -0.00867 -0.00381
O14 0.00131 0.00071 -0.00195
O15 0.00159 -0.00463 0.00009
O16 0.00030 0.00146 0.00044
O17 0.00023 0.00222 0.00090
O18 -0.03680 -0.00007 -0.00546
O19 0.00134 -0.00016 0.00079
O20 0.00008 -0.00056 0.00097
O21 -0.00034 0.00061 0.00210
O22 -0.00469 0.00258 -0.00246
O23 -0.00186 0.00194 0.00036
O24 -0.00061 -0.00377 -0.00751
O25 -0.00053 -0.00067 0.00159
O26 -0.00218 0.00274 0.00148
O27 0.00321 -0.00234 0.00259
O28 0.00385 -0.00156 0.00472
O29 0.00050 -0.00103 0.00151
O30 -0.00030 0.00053 -0.00082
O31 0.00234 -0.00303 0.00082
O32 0.00561 0.00103 -0.00042
O33 0.00109 0.00059 0.00332
O34 0.00023 0.00049 0.00094
O35 0.00753 0.00060 -0.00499
O36 -0.00120 0.00047 -0.00726
Se1 0.01109 -0.00197 0.00273
Se2 -0.00221 0.00258 -0.00579
Se3 -0.00230 -0.00335 0.00714
Se4 -0.00407 -0.00080 -0.00176
Se5 -0.00643 0.00156 0.00981
Se6 0.00150 -0.00414 0.00261
Se7 -0.00193 0.00361 0.00190
Se8 0.18074 -0.06590 0.14942
Se9 0.00026 -0.00232 -0.00402
Se10 -0.00024 -0.00239 -0.00590
Se11 -0.00137 0.00651 -0.00100
Se12 -0.00074 -0.00074 -0.00060
Sr1 0.00069 -0.00308 0.00005
Sr2 0.00142 0.00306 -0.00340
Sr3 -0.00065 0.00406 0.00114
Sr4 -0.00096 0.00303 -0.00124
Cd1 0.00406 0.00961 0.00169
Cd2 0.00254 0.00213 -0.00228
Cd3 -0.00510 -0.00491 0.00051
Cd4 0.00689 -0.00066 -0.00427
Eu1 0.01429 0.00666 0.00960
Eu2 -0.00761 0.00022 0.00507
Eu3 -0.00115 -0.00220 -0.00229
Eu4 -0.00121 -0.00231 0.00145

O9 moved by -0.01500 -0.00001 -0.00002
O1 -0.00097 -0.00167 0.00217
O2 -0.00525 -0.00031 0.00174
O3 0.00085 -0.00227 0.00148
O4 0.00002 -0.00010 -0.00136
O5 0.00002 -0.00134 -0.00036
O6 0.00083 0.00207 -0.00148
O7 0.00189 -0.00104 -0.00052
O8 0.00910 -0.02010 -0.01569
O9 0.17451 -0.03427 0.16772
O10 -0.00254 0.00557 -0.00660
O11 0.00036 -0.00214 -0.00118
O12 0.00143 -0.00023 -0.00311
O13 -0.01078 0.00764 0.00285
O14 0.00162 0.00117 -0.00237
O15 -0.00101 0.00001 0.00080
O16 -0.00001 -0.00561 0.00589
O17 -0.00267 -0.00109 0.00235
O18 0.03679 0.00174 0.00402
O19 -0.00063 0.00090 -0.00389
O20 -0.00039 0.00018 -0.00016
O21 -0.00230 0.00125 0.00174
O22 -0.00336 0.00222 -0.00037
O23 0.00036 0.00149 0.00059
O24 0.00003 0.00348 0.00215
O25 0.00042 -0.00083 0.00044
O26 0.00019 0.00027 -0.01004
O27 0.00308 -0.00200 0.00040
O28 -0.00509 -0.00349 -0.00066
O29 -0.00037 0.00021 0.00180
O30 -0.00116 0.00055 -0.00116
O31 -0.00201 0.00244 -0.00407
O32 -0.00311 -0.00515 -0.00002
O33 -0.00068 0.00067 0.00027
O34 -0.00259 0.00173 -0.00215
O35 -0.00920 -0.00050 0.00256
O36 0.00278 0.00052 0.00413
Se1 -0.00141 -0.00008 -0.00356
Se2 0.00351 -0.00413 0.00100
Se3 0.00239 0.00296 -0.00403
Se4 -0.00353 0.00280 0.00228
Se5 0.00657 -0.00143 -0.00785
Se6 0.00207 0.00120 -0.00591
Se7 -0.00107 0.00157 0.00108
Se8 -0.17833 0.06510 -0.13796
Se9 0.00050 -0.00060 0.00064
Se10 0.00415 -0.00314 0.00249
Se11 -0.00362 0.00243 0.00675
Se12 0.00090 -0.00137 0.00019
Sr1 0.00017 -0.00101 0.00118
Sr2 0.00102 -0.00563 0.00132
Sr3 0.00160 -0.00175 0.00044
Sr4 0.00022 0.00056 0.00171
Cd1 -0.00563 -0.01081 0.00075
Cd2 -0.00139 0.00234 0.00132
Cd3 0.00428 0.00376 0.00042
Cd4 -0.00277 0.00280 0.00422
Eu1 -0.01788 -0.00534 -0.01015
Eu2 0.00909 -0.00278 -0.00225
Eu3 0.00277 -0.00184 0.00096
Eu4 -0.00372 0.00244 -0.00299

O9 moved by 0.00631 0.01361 0.00001
O1 -0.00482 -0.00338 0.00419
O2 0.00333 0.00048 -0.00063
O3 0.00858 0.00059 -0.00772
O4 -0.00028 -0.00100 0.00232
O5 -0.00119 -0.00424 0.00237
O6 0.00143 0.00290 -0.00265
O7 0.00742 0.01034 -0.00037
O8 0.01471 -0.01006 0.02329
O9 -0.04070 -0.12144 0.00014
O10 -0.00471 0.00012 -0.00473
O11 0.00049 0.00206 0.00206
O12 0.00171 0.00012 -0.00180
O13 -0.01118 -0.00207 0.00261
O14 0.00118 0.00139 -0.00161
O15 -0.00082 -0.00125 0.00065
O16 0.00173 0.00211 0.00075
O17 0.00070 0.00246 0.00158
O18 -0.01548 0.01120 -0.02643
O19 -0.00049 -0.00029 -0.00173
O20 -0.00023 0.00058 0.00029
O21 -0.00107 0.00157 0.00206
O22 -0.00279 0.00409 -0.00119
O23 -0.00204 0.00461 0.00164
O24 -0.00313 0.00079 -0.00178
O25 0.00133 0.00074 -0.00001
O26 -0.00093 0.00218 -0.00191
O27 0.00352 -0.00310 0.00149
O28 -0.00040 -0.00366 0.00257
O29 0.00048 0.00092 0.00196
O30 -0.00031 0.00032 -0.00175
O31 0.00032 -0.00432 -0.00028
O32 0.00311 0.00071 0.00014
O33 0.00005 0.00118 0.00189
O34 -0.00089 0.00083 -0.00050
O35 0.00380 -0.00450 -0.00362
O36 0.00155 -0.00112 -0.00062
Se1 0.00871 -0.00042 -0.00302
Se2 0.00458 -0.00013 -0.00173
Se3 -0.00705 0.00028 0.00157
Se4 -0.00435 -0.00255 0.00080
Se5 -0.00002 0.00781 -0.00143
Se6 -0.00251 -0.00905 0.00231
Se7 -0.00065 0.00075 0.00060
Se8 0.01957 0.05662 0.00089
Se9 -0.00032 -0.00312 -0.00136
Se10 0.00195 -0.00154 -0.00273
Se11 -0.00209 0.00727 0.00240
Se12 -0.00001 -0.00172 -0.00019
Sr1 -0.00032 -0.00480 0.00121
Sr2 0.00263 -0.00458 -0.00019
Sr3 0.00097 -0.00154 0.00126
Sr4 0.00002 0.00114 -0.00032
Cd1 0.00521 0.05076 -0.00283
Cd2 0.00094 0.00388 0.00128
Cd3 -0.00292 -0.00189 -0.00090
Cd4 0.00370 0.00092 -0.00195
Eu1 0.01313 0.01200 0.00942
Eu2 0.00099 -0.00055 0.00174
Eu3 0.00036 -0.00131 -0.00075
Eu4 -0.00646 -0.00010 0.00121

O9 moved by -0.00631 -0.01361 -0.00001
O1 0.00057 0.00038 0.00057
O2 -0.00350 0.00228 -0.00351
O3 -0.00902 -0.00101 0.00694
O4 0.00081 -0.00122 0.00301
O5 -0.00013 -0.00024 0.00098
O6 0.00022 0.00018 -0.00069
O7 -0.00282 -0.00816 -0.00290
O8 -0.01599 0.01014 -0.02425
O9 0.04034 0.11831 0.00481
O10 0.00459 0.00253 0.00408
O11 0.00053 -0.00106 -0.00003
O12 0.00200 -0.00125 -0.00091
O13 0.01289 0.00080 -0.00352
O14 0.00175 0.00049 -0.00271
O15 0.00137 -0.00333 0.00025
O16 -0.00149 -0.00630 0.00556
O17 -0.00311 -0.00132 0.00169
O18 0.01621 -0.00954 0.02572
O19 0.00118 0.00104 -0.00144
O20 -0.00008 -0.00096 0.00050
O21 -0.00157 0.00029 0.00176
O22 -0.00521 0.00069 -0.00162
O23 0.00058 -0.00124 -0.00071
O24 0.00259 -0.00101 -0.00354
O25 -0.00143 -0.00223 0.00203
O26 -0.00108 0.00084 -0.00664
O27 0.00276 -0.00123 0.00148
O28 -0.00090 -0.00143 0.00143
O29 -0.00035 -0.00172 0.00135
O30 -0.00113 0.00076 -0.00025
O31 0.00001 0.00373 -0.00298
O32 -0.00059 -0.00479 -0.00056
O33 0.00036 0.00009 0.00170
O34 -0.00149 0.00140 -0.00074
O35 -0.00535 0.00459 0.00117
O36 0.00008 0.00209 -0.00253
Se1 0.00085 -0.00156 0.00222
Se2 -0.00327 -0.00143 -0.00304
Se3 0.00701 -0.00063 0.00145
Se4 -0.00323 0.00452 -0.00029
Se5 0.00011 -0.00758 0.00338
Se6 0.00606 0.00611 -0.00565
Se7 -0.00232 0.00440 0.00237
Se8 -0.02222 -0.05331 0.00014
Se9 0.00107 0.00020 -0.00200
Se10 0.00200 -0.00398 -0.00059
Se11 -0.00291 0.00167 0.00337
Se12 0.00018 -0.00039 -0.00019
Sr1 0.00119 0.00069 0.00006
Sr2 -0.00022 0.00193 -0.00185
Sr3 -0.00005 0.00385 0.00029
Sr4 -0.00077 0.00245 0.00083
Cd1 -0.00684 -0.04739 0.00425
Cd2 0.00023 0.00059 -0.00218
Cd3 0.00210 0.00081 0.00179
Cd4 0.00041 0.00124 0.00194
Eu1 -0.01627 -0.01019 -0.00953
Eu2 0.00053 -0.00203 0.00099
Eu3 0.00124 -0.00271 -0.00057
Eu4 0.00153 0.00019 -0.00272

O9 moved by 0.00226 0.00079 0.01481
O1 -0.00654 -0.00302 0.00584
O2 0.00072 0.00218 -0.00984
O3 -0.00893 -0.00205 0.00352
O4 0.00072 -0.00239 0.00931
O5 -0.00050 -0.00283 0.00588
O6 0.00055 0.00153 -0.00251
O7 0.00147 0.00116 -0.00493
O8 0.01828 0.02562 0.03774
O9 -0.20097 0.07863 -0.33074
O10 0.00779 -0.00536 0.01032
O11 0.00066 0.00578 0.00555
O12 0.00363 -0.00185 0.00326
O13 0.00923 -0.00229 -0.00776
O14 0.00114 0.00156 -0.00181
O15 0.00109 -0.00361 -0.00115
O16 0.00126 0.00140 -0.00190
O17 -0.00170 0.00065 0.00044
O18 -0.01184 -0.02528 0.02356
O19 0.00214 -0.00003 0.00124
O20 0.00029 -0.00028 0.00265
O21 0.00032 -0.00005 0.00373
O22 -0.00525 0.00183 -0.00388
O23 -0.00435 0.00767 0.00333
O24 -0.00489 0.00258 -0.00608
O25 -0.00172 -0.00197 0.00311
O26 -0.00150 0.00216 0.00403
O27 0.00342 -0.00264 0.00469
O28 0.00344 -0.00316 0.00433
O29 -0.00027 -0.00104 0.00092
O30 -0.00159 -0.00015 0.00142
O31 0.00251 -0.00202 0.00087
O32 0.00532 0.00147 -0.00040
O33 0.00052 0.00083 0.00396
O34 -0.00011 0.00043 0.00224
O35 0.00069 0.00019 -0.00587
O36 -0.00563 0.00249 -0.00514
Se1 0.01462 -0.00443 -0.00281
Se2 -0.00535 0.00324 -0.00706
Se3 0.00634 -0.00222 0.00717
Se4 -0.00354 -0.00091 -0.00203
Se5 0.00040 -0.00229 0.01088
Se6 0.00258 -0.00222 0.00539
Se7 -0.00139 0.00262 0.00278
Se8 0.16851 -0.07962 0.24621
Se9 0.00018 -0.00202 -0.00721
Se10 -0.00084 -0.00199 -0.00726
Se11 -0.00193 0.00660 -0.00509
Se12 -0.00049 -0.00038 -0.00362
Sr1 -0.00069 -0.00226 -0.00166
Sr2 -0.00117 0.00585 -0.00429
Sr3 0.00009 0.00121 0.00425
Sr4 -0.00024 0.00256 -0.00391
Cd1 0.00062 0.00221 0.00706
Cd2 0.00154 0.00343 -0.00708
Cd3 -0.00920 -0.00652 0.00364
Cd4 0.00890 -0.00339 -0.00957
Eu1 0.00934 0.00496 0.01303
Eu2 -0.00292 -0.00008 0.00769
Eu3 0.00058 -0.00237 -0.00429
Eu4 0.00474 -0.00013 -0.00217

O9 moved by -0.00226 -0.00079 -0.01481
O1 0.00230 0.00004 -0.00104
O2 -0.00105 0.00056 0.00567
O3 0.00835 0.00164 -0.00411
O4 -0.00020 0.00016 -0.00394
O5 -0.00081 -0.00166 -0.00248
O6 0.00106 0.00158 -0.00084
O7 0.00299 0.00082 0.00157
O8 -0.01876 -0.02476 -0.03776
O9 0.18396 -0.06758 0.31225
O10 -0.00794 0.00807 -0.01102
O11 0.00037 -0.00469 -0.00345
O12 0.00011 0.00071 -0.00590
O13 -0.00726 0.00103 0.00680
O14 0.00179 0.00033 -0.00254
O15 -0.00051 -0.00100 0.00202
O16 -0.00097 -0.00553 0.00823
O17 -0.00073 0.00046 0.00284
O18 0.01235 0.02623 -0.02418
O19 -0.00142 0.00077 -0.00436
O20 -0.00059 -0.00012 -0.00183
O21 -0.00294 0.00190 0.00010
O22 -0.00281 0.00295 0.00102
O23 0.00294 -0.00438 -0.00241
O24 0.00431 -0.00275 0.00087
O25 0.00160 0.00047 -0.00107
O26 -0.00053 0.00087 -0.01252
O27 0.00284 -0.00169 -0.00169
O28 -0.00465 -0.00194 -0.00032
O29 0.00040 0.00022 0.00237
O30 0.00014 0.00123 -0.00339
O31 -0.00218 0.00139 -0.00410
O32 -0.00283 -0.00559 -0.00002
O33 -0.00010 0.00043 -0.00035
O34 -0.00224 0.00179 -0.00345
O35 -0.00213 -0.00011 0.00337
O36 0.00717 -0.00149 0.00190
Se1 -0.00517 0.00240 0.00183
Se2 0.00664 -0.00476 0.00222
Se3 -0.00627 0.00187 -0.00422
Se4 -0.00406 0.00290 0.00251
Se5 -0.00036 0.00251 -0.00875
Se6 0.00101 -0.00073 -0.00866
Se7 -0.00160 0.00256 0.00024
Se8 -0.15467 0.07347 -0.22381
Se9 0.00057 -0.00090 0.00380
Se10 0.00473 -0.00353 0.00387
Se11 -0.00304 0.00235 0.01079
Se12 0.00065 -0.00172 0.00322
Sr1 0.00156 -0.00181 0.00287
Sr2 0.00355 -0.00838 0.00223
Sr3 0.00085 0.00112 -0.00270
Sr4 -0.00052 0.00105 0.00440
Cd1 -0.00203 -0.00312 -0.00467
Cd2 -0.00038 0.00102 0.00612
Cd3 0.00825 0.00533 -0.00262
Cd4 -0.00466 0.00549 0.00947
Eu1 -0.01288 -0.00349 -0.01316
Eu2 0.00438 -0.00251 -0.00487
Eu3 0.00103 -0.00167 0.00294
Eu4 -0.00959 0.00020 0.00071

O10 moved by 0.01500 0.00001 0.00002
O1 0.00131 -0.00764 0.00381
O2 0.00181 0.00041 -0.00018
O3 0.03494 -0.00240 0.00833
O4 -0.00806 -0.00391 0.03707
O5 -0.00972 -0.00815 -0.00389
O6 -0.00230 0.00692 -0.00354
O7 0.00318 0.00292 -0.00057
O8 -0.00069 0.00139 0.00107
O9 0.00118 -0.00534 0.00890
O10 -0.33186 0.08310 -0.04497
O11 -0.00175 -0.00058 0.00027
O12 0.00066 0.00982 -0.01058
O13 -0.00069 -0.00137 -0.00547
O14 0.00118 -0.00032 0.00185
O15 0.00054 -0.00303 0.00098
O16 0.00000 -0.00063 0.00254
O17 0.01113 0.00589 -0.00032
O18 -0.00076 -0.00075 0.00150
O19 0.00109 -0.00070 -0.00111
O20 0.00209 -0.00035 0.00107
O21 0.00029 0.00053 0.00275
O22 -0.00279 0.00227 -0.00161
O23 0.00104 -0.00367 -0.00106
O24 0.00082 -0.00157 -0.00168
O25 -0.00094 0.00049 -0.00079
O26 -0.00285 0.00338 -0.00250
O27 0.00015 0.00039 0.00258
O28 0.00002 -0.00294 0.00246
O29 -0.00058 -0.00115 0.00205
O30 0.00348 0.00030 -0.00231
O31 0.04630 0.02593 0.00405
O32 0.00128 0.00122 -0.00097
O33 -0.00242 0.00080 0.00009
O34 0.00030 0.00027 0.00092
O35 -0.00055 0.00061 -0.00216
O36 0.00087 0.00111 -0.00174
Se1 0.00529 0.00559 -0.00202
Se2 0.24465 -0.10526 0.02416
Se3 -0.01837 0.00207 -0.00097
Se4 -0.00264 -0.00416 0.00290
Se5 -0.00170 -0.00106 0.00270
Se6 0.00030 -0.00279 -0.00094
Se7 -0.00025 0.00337 -0.00125
Se8 -0.00257 0.00165 -0.00319
Se9 0.00817 -0.00178 0.00485
Se10 0.00017 -0.00102 -0.00154
Se11 0.00277 0.00536 0.00020
Se12 -0.00392 -0.00175 -0.00127
Sr1 -0.00302 -0.00380 0.00118
Sr2 0.00007 -0.00027 -0.00146
Sr3 -0.00101 0.00536 0.00523
Sr4 -0.00186 0.00945 -0.00262
Cd1 0.00450 -0.00234 -0.00340
Cd2 0.01464 0.00039 -0.00899
Cd3 -0.00169 -0.00095 -0.00046
Cd4 0.00538 -0.00341 -0.00717
Eu1 0.01296 0.00219 0.00153
Eu2 -0.00073 -0.00082 0.00112
Eu3 -0.00729 -0.00848 -0.00434
Eu4 -0.00151 -0.00080 -0.00107

O10 moved by -0.01500 -0.00001 -0.00002
O1 -0.00557 0.00456 0.00100
O2 -0.00205 0.00234 -0.00393
O3 -0.03497 0.00213 -0.00879
O4 0.00876 0.00173 -0.03222
O5 0.00839 0.00374 0.00737
O6 0.00389 -0.00395 0.00019
O7 0.00134 -0.00084 -0.00276
O8 -0.00062 -0.00106 -0.00248
O9 -0.00383 0.00726 -0.00696
O10 0.35241 -0.09007 0.05275
O11 0.00278 0.00162 0.00179
O12 0.00307 -0.01088 0.00789
O13 0.00261 0.00017 0.00439
O14 0.00175 0.00221 -0.00624
O15 0.00003 -0.00158 -0.00010
O16 0.00026 -0.00346 0.00376
O17 -0.01355 -0.00471 0.00363
O18 0.00120 0.00238 -0.00278
O19 -0.00040 0.00145 -0.00203
O20 -0.00240 -0.00002 -0.00027
O21 -0.00293 0.00133 0.00107
O22 -0.00526 0.00253 -0.00124
O23 -0.00253 0.00708 0.00201
O24 -0.00141 0.00135 -0.00362
O25 0.00084 -0.00197 0.00280
O26 0.00084 -0.00032 -0.00598
O27 0.00617 -0.00476 0.00041
O28 -0.00127 -0.00214 0.00157
O29 0.00072 0.00033 0.00125
O30 -0.00497 0.00078 0.00031
O31 -0.04796 -0.02712 -0.00759
O32 0.00130 -0.00533 0.00057
O33 0.00288 0.00045 0.00356
O34 -0.00268 0.00196 -0.00217
O35 -0.00093 -0.00053 -0.00034
O36 0.00067 -0.00012 -0.00148
Se1 0.00434 -0.00757 0.00117
Se2 -0.26461 0.11404 -0.03545
Se3 0.01848 -0.00246 0.00393
Se4 -0.00493 0.00618 -0.00251
Se5 0.00182 0.00122 -0.00061
Se6 0.00327 -0.00021 -0.00232
Se7 -0.00275 0.00180 0.00428
Se8 0.00167 0.00061 0.00645
Se9 -0.00746 -0.00113 -0.00824
Se10 0.00378 -0.00450 -0.00183
Se11 -0.00783 0.00356 0.00551
Se12 0.00410 -0.00037 0.00092
Sr1 0.00392 -0.00034 0.00005
Sr2 0.00234 -0.00231 -0.00060
Sr3 0.00190 -0.00304 -0.00371
Sr4 0.00111 -0.00589 0.00314
Cd1 -0.00563 0.00162 0.00625
Cd2 -0.01176 0.00369 0.00638
Cd3 0.00082 -0.00021 0.00140
Cd4 -0.00125 0.00559 0.00713
Eu1 -0.01555 -0.00048 -0.00100
Eu2 0.00215 -0.00173 0.00167
Eu3 0.00892 0.00453 0.00305
Eu4 -0.00340 0.00089 -0.00042

O10 moved by 0.00631 0.01361 0.00001
O1 -0.00256 -0.00166 0.00240
O2 0.00003 0.00044 -0.00061
O3 0.01257 -0.00353 0.00193
O4 -0.00184 -0.00724 -0.00114
O5 -0.00165 -0.00114 0.00756
O6 0.00077 0.01088 -0.00158
O7 0.00321 0.00244 -0.00130
O8 -0.00093 -0.00084 -0.00091
O9 -0.00406 -0.00112 -0.00128
O10 -0.06575 -0.05959 -0.00889
O11 0.00034 -0.00070 -0.00015
O12 0.00325 0.00388 -0.00744
O13 -0.00077 -0.00384 -0.00001
O14 0.00128 0.00097 -0.00216
O15 0.00008 -0.00211 0.00087
O16 -0.00023 0.00148 0.00139
O17 -0.00111 -0.00007 0.00185
O18 0.00025 0.00115 -0.00071
O19 0.00006 0.00066 -0.00145
O20 -0.00013 -0.00027 0.00018
O21 -0.00121 0.00081 0.00176
O22 -0.00437 0.00298 -0.00163
O23 -0.00186 0.00403 0.00107
O24 -0.00188 0.00075 -0.00333
O25 0.00089 0.00096 -0.00067
O26 -0.00033 0.00454 -0.00256
O27 0.00398 -0.00218 0.00247
O28 -0.00057 -0.00277 0.00235
O29 0.00029 0.00019 0.00172
O30 0.00006 -0.00018 -0.00083
O31 0.04415 -0.01400 0.00357
O32 0.00396 0.00347 0.00085
O33 -0.00020 0.00275 0.00099
O34 -0.00092 0.00144 -0.00014
O35 0.00064 -0.00203 -0.00384
O36 0.00077 0.00017 -0.00181
Se1 0.00771 -0.00277 -0.00076
Se2 0.00426 0.06107 -0.00021
Se3 -0.00415 0.00313 0.00020
Se4 -0.00716 -0.00864 0.00276
Se5 -0.00016 0.00239 0.00179
Se6 0.00092 -0.00389 0.00071
Se7 -0.00139 0.00223 0.00089
Se8 0.00007 0.00144 0.00240
Se9 0.00211 -0.00274 0.00371
Se10 0.00217 -0.00254 -0.00210
Se11 -0.00389 0.00211 0.00022
Se12 0.00006 -0.00034 -0.00044
Sr1 -0.00094 -0.00440 0.00049
Sr2 0.00104 -0.00197 -0.00097
Sr3 0.00187 -0.00011 -0.00098
Sr4 0.00035 0.00016 0.00114
Cd1 0.00411 0.00904 0.00865
Cd2 0.00784 0.00537 -0.00560
Cd3 -0.00063 -0.00015 0.00040
Cd4 0.00207 0.00312 -0.00028
Eu1 0.00204 0.00434 0.00075
Eu2 0.00035 -0.00193 0.00125
Eu3 -0.00214 -0.00474 -0.00205
Eu4 -0.00272 -0.00091 -0.00052

O10 moved by -0.00631 -0.01361 -0.00001
O1 -0.00172 -0.00135 0.00238
O2 -0.00027 0.00234 -0.00359
O3 -0.01292 0.00310 -0.00256
O4 0.00238 0.00491 0.00682
O5 0.00036 -0.00328 -0.00424
O6 0.00081 -0.00758 -0.00171
O7 0.00132 -0.00038 -0.00201
O8 -0.00038 0.00119 -0.00047
O9 0.00152 0.00302 0.00328
O10 0.06497 0.06405 0.00655
O11 0.00066 0.00173 0.00223
O12 0.00051 -0.00498 0.00466
O13 0.00258 0.00264 -0.00102
O14 0.00164 0.00090 -0.00211
O15 0.00049 -0.00251 0.00003
O16 0.00053 -0.00565 0.00494
O17 -0.00126 0.00123 0.00140
O18 0.00019 0.00047 -0.00055
O19 0.00065 0.00007 -0.00168
O20 -0.00015 -0.00012 0.00064
O21 -0.00140 0.00104 0.00209
O22 -0.00365 0.00180 -0.00120
O23 0.00040 -0.00067 -0.00015
O24 0.00127 -0.00098 -0.00201
O25 -0.00101 -0.00246 0.00270
O26 -0.00170 -0.00152 -0.00599
O27 0.00230 -0.00213 0.00053
O28 -0.00068 -0.00231 0.00171
O29 -0.00017 -0.00102 0.00159
O30 -0.00149 0.00126 -0.00116
O31 -0.04479 0.01343 -0.00695
O32 -0.00145 -0.00752 -0.00130
O33 0.00058 -0.00148 0.00257
O34 -0.00144 0.00078 -0.00107
O35 -0.00217 0.00214 0.00139
O36 0.00080 0.00082 -0.00136
Se1 0.00190 0.00079 -0.00002
Se2 -0.00105 -0.06358 -0.00414
Se3 0.00412 -0.00353 0.00284
Se4 -0.00044 0.01052 -0.00220
Se5 0.00026 -0.00222 0.00023
Se6 0.00262 0.00093 -0.00403
Se7 -0.00158 0.00295 0.00205
Se8 -0.00099 0.00082 0.00080
Se9 -0.00130 -0.00017 -0.00708
Se10 0.00175 -0.00296 -0.00131
Se11 -0.00111 0.00683 0.00557
Se12 0.00006 -0.00177 0.00003
Sr1 0.00177 0.00031 0.00077
Sr2 0.00136 -0.00059 -0.00111
Sr3 -0.00093 0.00247 0.00260
Sr4 -0.00110 0.00353 -0.00068
Cd1 -0.00531 -0.00987 -0.00571
Cd2 -0.00681 -0.00101 0.00483
Cd3 -0.00025 -0.00101 0.00053
Cd4 0.00209 -0.00104 0.00011
Eu1 -0.00499 -0.00339 0.00031
Eu2 0.00111 -0.00064 0.00153
Eu3 0.00371 0.00067 0.00071
Eu4 -0.00218 0.00101 -0.00101

O10 moved by 0.00226 0.00079 0.01481
O1 -0.00164 -0.00010 0.00030
O2 0.00011 0.00118 -0.00215
O3 0.01338 -0.00225 -0.00412
O4 0.02749 -0.02265 0.01552
O5 0.00246 0.00891 0.01110
O6 0.00044 0.01144 -0.00499
O7 0.00306 0.00198 -0.00059
O8 -0.00041 0.00220 0.00282
O9 0.00511 -0.00775 0.01209
O10 -0.09470 0.02139 -0.13577
O11 -0.00004 0.00111 0.00333
O12 0.00004 -0.00631 0.00173
O13 -0.01046 -0.00066 0.01103
O14 0.00116 0.00043 0.00271
O15 0.00076 -0.00237 0.00193
O16 0.00066 -0.00295 0.00294
O17 0.00096 0.00163 0.00079
O18 -0.00101 -0.00132 0.00275
O19 0.00020 -0.00014 -0.00031
O20 0.00095 -0.00025 0.00095
O21 -0.00018 0.00076 0.00403
O22 -0.00320 0.00219 -0.00047
O23 -0.00032 0.00088 -0.00121
O24 -0.00073 0.00004 -0.00414
O25 -0.00114 -0.00192 0.00355
O26 -0.00061 0.00313 -0.00861
O27 0.00527 -0.00150 0.00297
O28 -0.00101 -0.00283 0.00471
O29 -0.00013 -0.00063 0.00285
O30 -0.00004 0.00063 -0.00173
O31 0.01958 0.00739 -0.01061
O32 0.00067 -0.00056 -0.00202
O33 -0.00168 0.00094 -0.00204
O34 -0.00109 0.00081 0.00048
O35 -0.00097 -0.00207 -0.00099
O36 0.00307 -0.00024 0.00232
Se1 0.00373 -0.00081 0.00349
Se2 0.05595 -0.02018 0.06681
Se3 -0.00451 0.00086 0.00118
Se4 -0.00609 -0.00230 0.00829
Se5 -0.00012 0.00531 -0.00453
Se6 0.00077 -0.00184 -0.00259
Se7 -0.00120 0.00265 -0.00290
Se8 -0.00330 0.00140 -0.00618
Se9 0.00077 0.00029 -0.00665
Se10 0.00253 -0.00220 -0.00442
Se11 -0.00665 -0.00078 0.00505
Se12 -0.00232 -0.00139 -0.00216
Sr1 0.00086 -0.00261 0.00386
Sr2 0.00145 -0.00074 -0.00351
Sr3 0.00138 0.00061 0.00177
Sr4 -0.00131 0.00670 0.00026
Cd1 0.00420 0.00648 0.01726
Cd2 -0.01085 0.00421 0.01928
Cd3 -0.00074 -0.00116 -0.00227
Cd4 0.00161 -0.00083 -0.00845
Eu1 0.00135 0.00035 0.00885
Eu2 0.00091 -0.00105 0.00073
Eu3 -0.00207 -0.00468 -0.00049
Eu4 -0.00233 0.00112 -0.00381

O10 moved by -0.00226 -0.00079 -0.01481
O1 -0.00264 -0.00288 0.00448
O2 -0.00035 0.00160 -0.00207
O3 -0.01376 0.00181 0.00335
O4 -0.02784 0.02103 -0.01062
O5 -0.00377 -0.01357 -0.00789
O6 0.00113 -0.00817 0.00155
O7 0.00144 0.00007 -0.00274
O8 -0.00088 -0.00184 -0.00419
O9 -0.00759 0.00942 -0.00991
O10 0.09528 -0.02100 0.13351
O11 0.00106 -0.00007 -0.00125
O12 0.00371 0.00520 -0.00438
O13 0.01200 -0.00052 -0.01175
O14 0.00176 0.00145 -0.00703
O15 -0.00020 -0.00223 -0.00104
O16 -0.00038 -0.00117 0.00335
O17 -0.00331 -0.00046 0.00246
O18 0.00143 0.00292 -0.00399
O19 0.00051 0.00088 -0.00281
O20 -0.00126 -0.00014 -0.00013
O21 -0.00245 0.00110 -0.00017
O22 -0.00484 0.00260 -0.00238
O23 -0.00115 0.00248 0.00214
O24 0.00012 -0.00027 -0.00121
O25 0.00102 0.00041 -0.00151
O26 -0.00141 -0.00008 0.00015
O27 0.00100 -0.00282 0.00005
O28 -0.00024 -0.00226 -0.00065
O29 0.00027 -0.00018 0.00046
O30 -0.00142 0.00043 -0.00023
O31 -0.01910 -0.00784 0.00759
O32 0.00187 -0.00349 0.00158
O33 0.00208 0.00032 0.00562
O34 -0.00126 0.00141 -0.00167
O35 -0.00053 0.00209 -0.00152
O36 -0.00149 0.00121 -0.00546
Se1 0.00588 -0.00119 -0.00425
Se2 -0.05631 0.01947 -0.07133
Se3 0.00447 -0.00126 0.00187
Se4 -0.00152 0.00423 -0.00773
Se5 0.00023 -0.00502 0.00653
Se6 0.00278 -0.00114 -0.00067
Se7 -0.00178 0.00250 0.00587
Se8 0.00238 0.00085 0.00934
Se9 -0.00003 -0.00321 0.00324
Se10 0.00138 -0.00330 0.00100
Se11 0.00170 0.00973 0.00062
Se12 0.00249 -0.00071 0.00172
Sr1 -0.00001 -0.00149 -0.00262
Sr2 0.00095 -0.00181 0.00142
Sr3 -0.00044 0.00173 -0.00013
Sr4 0.00055 -0.00308 0.00018
Cd1 -0.00460 -0.00640 -0.01293
Cd2 0.01291 0.00016 -0.02056
Cd3 -0.00014 -0.00001 0.00320
Cd4 0.00253 0.00295 0.00834
Eu1 -0.00382 0.00147 -0.00830
Eu2 0.00054 -0.00152 0.00208
Eu3 0.00361 0.00059 -0.00088
Eu4 -0.00256 -0.00101 0.00229

O11 moved by 0.01500 0.00001 0.00002
O1 -0.00235 -0.00213 0.00280
O2 -0.00003 0.00092 -0.00230
O3 -0.00032 -0.00050 -0.00005
O4 0.00382 -0.00131 -0.00665
O5 -0.00213 0.00308 -0.00078
O6 0.00008 0.00181 -0.00186
O7 -0.00023 0.00257 -0.00388
O8 -0.00510 0.00574 0.00644
O9 -0.00113 0.00085 0.00111
O10 -0.00229 0.00217 -0.00054
O11 -0.10606 -0.01439 0.02223
O12 -0.00850 0.02129 0.01749
O13 0.00170 -0.00025 -0.00095
O14 0.01060 -0.00633 0.00371
O15 0.00288 -0.00383 0.00234
O16 0.00012 -0.00127 0.00200
O17 -0.00050 0.00068 0.00166
O18 0.00115 0.00160 -0.00142
O19 0.00029 -0.00157 -0.00154
O20 0.00179 0.00259 0.00153
O21 0.01547 0.00093 0.00675
O22 -0.00368 0.00514 -0.00387
O23 -0.00007 0.00165 0.00016
O24 -0.00002 -0.00022 -0.00227
O25 -0.01279 0.02843 0.01517
O26 -0.00090 0.00247 -0.00473
O27 0.00358 -0.00098 0.00142
O28 -0.00007 -0.00547 0.00271
O29 -0.00111 -0.00298 0.00278
O30 -0.00093 -0.00069 0.00129
O31 0.00120 0.00147 -0.00192
O32 0.00055 -0.00224 -0.00059
O33 -0.00104 -0.00043 -0.00229
O34 0.00057 -0.00112 0.00002
O35 -0.00040 0.00013 -0.00142
O36 0.00256 0.00089 -0.00106
Se1 0.00486 -0.00070 -0.00073
Se2 0.00201 -0.00472 0.00119
Se3 -0.00051 -0.00027 0.00142
Se4 -0.00056 0.00033 0.00196
Se5 -0.00202 0.00010 0.00125
Se6 0.00344 -0.00376 0.00003
Se7 -0.00163 0.00653 -0.00775
Se8 -0.00258 0.00037 0.00205
Se9 0.07471 -0.04625 -0.03252
Se10 0.00178 0.00061 -0.00334
Se11 -0.00406 0.00117 0.00237
Se12 -0.00449 -0.00184 -0.00706
Sr1 -0.00081 -0.00309 -0.00049
Sr2 -0.00275 -0.00380 0.00031
Sr3 -0.00111 0.00116 0.00107
Sr4 -0.00468 0.00366 0.00173
Cd1 0.00078 -0.00021 0.00114
Cd2 0.00313 0.00529 -0.00503
Cd3 0.01216 -0.00178 -0.00938
Cd4 0.02738 0.00896 -0.00206
Eu1 -0.00097 0.00019 0.00073
Eu2 0.00059 0.00015 0.00140
Eu3 -0.00019 -0.00061 -0.00119
Eu4 -0.00115 -0.00017 -0.00061

O11 moved by -0.01500 -0.00001 -0.00002
O1 -0.00193 -0.00088 0.00200
O2 -0.00022 0.00186 -0.00190
O3 -0.00025 0.00009 -0.00062
O4 -0.00333 -0.00088 0.01222
O5 0.00084 -0.00762 0.00420
O6 0.00156 0.00134 -0.00153
O7 0.00475 -0.00048 0.00054
O8 0.00388 -0.00546 -0.00791
O9 -0.00145 0.00104 0.00084
O10 0.00224 0.00043 -0.00004
O11 0.10914 0.01908 -0.01808
O12 0.01193 -0.02245 -0.02019
O13 0.00010 -0.00097 -0.00002
O14 -0.00794 0.00842 -0.00816
O15 -0.00234 -0.00075 -0.00149
O16 0.00015 -0.00285 0.00428
O17 -0.00193 0.00046 0.00159
O18 -0.00074 -0.00001 0.00016
O19 0.00041 0.00231 -0.00158
O20 -0.00212 -0.00292 -0.00069
O21 -0.01776 0.00092 -0.00289
O22 -0.00437 -0.00031 0.00100
O23 -0.00142 0.00173 0.00077
O24 -0.00058 0.00000 -0.00307
O25 0.01252 -0.02974 -0.01318
O26 -0.00113 0.00054 -0.00376
O27 0.00270 -0.00336 0.00157
O28 -0.00117 0.00037 0.00134
O29 0.00128 0.00220 0.00053
O30 -0.00057 0.00177 -0.00323
O31 -0.00086 -0.00213 -0.00130
O32 0.00200 -0.00186 0.00014
O33 0.00146 0.00168 0.00586
O34 -0.00291 0.00332 -0.00123
O35 -0.00110 -0.00008 -0.00107
O36 -0.00101 0.00007 -0.00212
Se1 0.00477 -0.00129 -0.00006
Se2 -0.00076 0.00323 -0.00600
Se3 0.00054 -0.00011 0.00162
Se4 -0.00706 0.00162 -0.00141
Se5 0.00215 0.00014 0.00079
Se6 0.00014 0.00076 -0.00330
Se7 -0.00140 -0.00143 0.01087
Se8 0.00167 0.00193 0.00116
Se9 -0.07372 0.04110 0.02778
Se10 0.00213 -0.00610 -0.00007
Se11 -0.00090 0.00783 0.00336
Se12 0.00467 -0.00027 0.00655
Sr1 0.00175 -0.00100 0.00177
Sr2 0.00524 0.00119 -0.00241
Sr3 0.00206 0.00115 0.00052
Sr4 0.00386 -0.00006 -0.00126
Cd1 -0.00214 -0.00066 0.00134
Cd2 -0.00193 -0.00092 0.00408
Cd3 -0.01283 0.00028 0.00950
Cd4 -0.02536 -0.00820 0.00209
Eu1 -0.00152 0.00173 -0.00024
Eu2 0.00085 -0.00272 0.00141
Eu3 0.00178 -0.00340 -0.00016
Eu4 -0.00377 0.00033 -0.00095

O11 moved by 0.00631 0.01361 0.00001
O1 -0.00272 -0.00109 0.00200
O2 -0.00059 0.00106 0.00023
O3 0.00088 -0.00190 0.00157
O4 0.00145 -0.00483 -0.00438
O5 0.00313 0.01553 -0.00429
O6 -0.00052 0.00020 0.00025
O7 0.00160 -0.00224 -0.00060
O8 0.00247 0.02523 0.02152
O9 0.00118 0.00136 0.00543
O10 -0.00200 0.00092 0.00035
O11 -0.05776 -0.30953 -0.16026
O12 0.01615 -0.00995 0.02874
O13 0.00113 -0.00087 -0.00019
O14 0.00543 -0.00704 0.00113
O15 0.00167 -0.00326 0.00112
O16 0.00047 -0.00205 0.00330
O17 -0.00072 -0.00028 0.00225
O18 0.00535 0.00657 -0.00423
O19 0.00073 0.00250 -0.00175
O20 0.00180 -0.00140 -0.00030
O21 0.00118 -0.00206 0.00064
O22 -0.00405 0.00177 -0.00280
O23 -0.00049 0.00314 0.00126
O24 -0.00037 0.00045 -0.00142
O25 0.01748 0.04315 -0.00029
O26 0.00067 0.00510 -0.00652
O27 0.00614 0.00105 0.00180
O28 -0.00218 -0.00022 0.00103
O29 -0.00265 -0.00238 0.00055
O30 0.00079 -0.00123 -0.00139
O31 0.00075 0.00038 -0.00139
O32 0.00103 0.00042 0.00139
O33 0.00007 0.00230 0.00642
O34 -0.00467 0.00389 -0.00122
O35 -0.00077 0.00143 -0.00150
O36 0.00328 0.00170 -0.00074
Se1 0.00479 -0.00252 -0.00124
Se2 0.00222 -0.00279 -0.00154
Se3 -0.00105 0.00116 -0.00045
Se4 -0.00361 -0.00009 -0.00511
Se5 -0.00067 -0.00057 -0.00011
Se6 0.00288 0.00059 0.00063
Se7 0.00031 0.00726 -0.00341
Se8 -0.00502 -0.00853 -0.00239
Se9 -0.00323 0.24491 0.11948
Se10 0.00512 -0.00634 0.00012
Se11 -0.01007 -0.00641 0.00159
Se12 -0.00206 0.00053 0.00061
Sr1 -0.00493 -0.00392 -0.00329
Sr2 -0.00790 -0.00291 0.00294
Sr3 0.00019 0.00146 0.00037
Sr4 0.00410 0.00175 0.00080
Cd1 -0.00046 0.00176 -0.00115
Cd2 0.00464 0.01038 0.00458
Cd3 0.00675 0.00203 -0.00466
Cd4 0.01247 0.00866 0.00083
Eu1 -0.00247 -0.00019 -0.00014
Eu2 0.00204 -0.00205 0.00019
Eu3 0.00061 -0.00354 -0.00050
Eu4 0.00002 -0.00841 0.00413

O11 moved by -0.00631 -0.01361 -0.00001
O1 -0.00156 -0.00192 0.00280
O2 0.00034 0.00172 -0.00442
O3 -0.00143 0.00147 -0.00221
O4 -0.00091 0.00263 0.00975
O5 -0.00444 -0.02021 0.00784
O6 0.00214 0.00292 -0.00360
O7 0.00293 0.00425 -0.00263
O8 -0.00381 -0.02522 -0.02339
O9 -0.00377 0.00055 -0.00351
O10 0.00190 0.00169 -0.00090
O11 0.06228 0.29430 0.14959
O12 -0.01233 0.00865 -0.03103
O13 0.00067 -0.00033 -0.00078
O14 -0.00241 0.00896 -0.00543
O15 -0.00108 -0.00137 -0.00022
O16 -0.00020 -0.00210 0.00303
O17 -0.00170 0.00142 0.00101
O18 -0.00492 -0.00495 0.00294
O19 -0.00001 -0.00177 -0.00139
O20 -0.00210 0.00098 0.00109
O21 -0.00395 0.00388 0.00313
O22 -0.00401 0.00297 -0.00002
O23 -0.00099 0.00024 -0.00032
O24 -0.00022 -0.00068 -0.00391
O25 -0.01716 -0.04293 0.00262
O26 -0.00272 -0.00209 -0.00191
O27 0.00011 -0.00533 0.00120
O28 0.00093 -0.00483 0.00299
O29 0.00279 0.00153 0.00276
O30 -0.00223 0.00233 -0.00062
O31 -0.00041 -0.00100 -0.00184
O32 0.00152 -0.00450 -0.00182
O33 0.00035 -0.00103 -0.00279
O34 0.00230 -0.00167 0.00000
O35 -0.00075 -0.00136 -0.00100
O36 -0.00173 -0.00069 -0.00243
Se1 0.00483 0.00053 0.00043
Se2 -0.00091 0.00125 -0.00323
Se3 0.00105 -0.00153 0.00348
Se4 -0.00400 0.00204 0.00558
Se5 0.00080 0.00077 0.00213
Se6 0.00072 -0.00347 -0.00391
Se7 -0.00334 -0.00205 0.00632
Se8 0.00412 0.01073 0.00558
Se9 0.00234 -0.23137 -0.11084
Se10 -0.00122 0.00081 -0.00347
Se11 0.00510 0.01531 0.00410
Se12 0.00224 -0.00263 -0.00094
Sr1 0.00577 -0.00017 0.00451
Sr2 0.01022 0.00042 -0.00497
Sr3 0.00075 0.00086 0.00119
Sr4 -0.00484 0.00189 -0.00029
Cd1 -0.00091 -0.00265 0.00360
Cd2 -0.00349 -0.00596 -0.00548
Cd3 -0.00775 -0.00328 0.00567
Cd4 -0.01043 -0.00754 -0.00082
Eu1 -0.00001 0.00210 0.00060
Eu2 -0.00060 -0.00050 0.00260
Eu3 0.00100 -0.00051 -0.00086
Eu4 -0.00484 0.00848 -0.00557

O11 moved by 0.00226 0.00079 0.01481
O1 -0.00259 -0.00214 0.00315
O2 -0.00076 0.00152 0.00152
O3 0.00160 -0.00142 0.00312
O4 -0.00352 -0.00202 0.00457
O5 -0.00286 -0.00465 0.00001
O6 -0.00056 -0.00001 0.00149
O7 0.00260 -0.00519 0.00787
O8 0.00588 0.02327 0.01417
O9 0.00104 0.00109 0.00541
O10 -0.00121 0.00045 0.00217
O11 0.00299 -0.20167 -0.19292
O12 0.01591 0.02236 0.03783
O13 0.00088 -0.00071 0.00075
O14 0.00559 -0.00296 -0.00348
O15 0.00186 -0.00348 0.00080
O16 -0.00036 -0.00364 0.00791
O17 -0.00105 -0.00026 0.00314
O18 0.00343 0.00473 -0.00322
O19 0.00058 0.00102 -0.00294
O20 0.00112 -0.00178 -0.00164
O21 -0.00649 0.00012 -0.00592
O22 -0.00603 -0.00057 0.00023
O23 -0.00044 0.00281 0.00167
O24 0.00016 0.00002 -0.00046
O25 0.01529 0.00170 -0.02040
O26 -0.00043 0.00275 -0.00396
O27 0.00253 -0.00067 0.00036
O28 -0.00195 0.00068 -0.00086
O29 -0.00013 -0.00250 0.00078
O30 0.00405 0.00027 -0.00292
O31 -0.00038 -0.00134 -0.00086
O32 0.00078 0.00048 0.00204
O33 0.00010 0.00227 0.00641
O34 -0.00315 0.00269 -0.00224
O35 -0.00092 0.00076 -0.00093
O36 0.00210 0.00122 -0.00141
Se1 0.00495 -0.00122 -0.00323
Se2 0.00225 0.00061 -0.00543
Se3 -0.00127 0.00141 -0.00217
Se4 -0.00290 -0.00022 -0.00652
Se5 0.00026 -0.00044 -0.00009
Se6 0.00550 0.00686 -0.00527
Se7 -0.00546 0.00635 -0.00119
Se8 -0.00302 -0.00638 -0.00348
Se9 -0.01809 0.15622 0.14388
Se10 0.00289 -0.00482 0.00371
Se11 -0.00252 0.00235 0.00385
Se12 -0.00218 -0.00112 0.00614
Sr1 -0.00602 -0.00384 -0.00446
Sr2 -0.00174 -0.00106 0.00305
Sr3 0.00152 0.00098 -0.00157
Sr4 0.00368 0.00137 0.00157
Cd1 -0.00255 -0.00028 -0.00372
Cd2 -0.00175 0.01338 -0.00722
Cd3 -0.00687 0.00165 0.01343
Cd4 -0.00080 -0.00056 0.00749
Eu1 -0.00253 0.00124 -0.00233
Eu2 0.00155 -0.00158 -0.00053
Eu3 0.00129 -0.00312 -0.00054
Eu4 -0.00187 -0.00296 0.00340

O11 moved by -0.00226 -0.00079 -0.01481
O1 -0.00169 -0.00086 0.00163
O2 0.00052 0.00125 -0.00569
O3 -0.00215 0.00097 -0.00378
O4 0.00404 -0.00020 0.00076
O5 0.00153 0.00022 0.00333
O6 0.00217 0.00315 -0.00487
O7 0.00191 0.00734 -0.01138
O8 -0.00739 -0.02330 -0.01574
O9 -0.00363 0.00081 -0.00347
O10 0.00110 0.00216 -0.00274
O11 -0.00327 0.19323 0.19175
O12 -0.01175 -0.02225 -0.03915
O13 0.00091 -0.00051 -0.00171
O14 -0.00264 0.00480 -0.00074
O15 -0.00129 -0.00112 0.00012
O16 0.00064 -0.00046 -0.00162
O17 -0.00136 0.00138 0.00012
O18 -0.00302 -0.00313 0.00198
O19 0.00012 -0.00028 -0.00018
O20 -0.00142 0.00139 0.00244
O21 0.00379 0.00174 0.00977
O22 -0.00196 0.00539 -0.00308
O23 -0.00102 0.00059 -0.00074
O24 -0.00076 -0.00024 -0.00489
O25 -0.01533 -0.00330 0.02231
O26 -0.00157 0.00031 -0.00457
O27 0.00376 -0.00366 0.00264
O28 0.00072 -0.00579 0.00492
O29 0.00024 0.00170 0.00253
O30 -0.00549 0.00082 0.00092
O31 0.00073 0.00071 -0.00238
O32 0.00175 -0.00453 -0.00248
O33 0.00028 -0.00100 -0.00284
O34 0.00079 -0.00047 0.00103
O35 -0.00058 -0.00069 -0.00155
O36 -0.00054 -0.00024 -0.00175
Se1 0.00467 -0.00079 0.00244
Se2 -0.00093 -0.00216 0.00066
Se3 0.00127 -0.00176 0.00521
Se4 -0.00466 0.00213 0.00703
Se5 -0.00014 0.00066 0.00209
Se6 -0.00199 -0.00991 0.00201
Se7 0.00256 -0.00119 0.00410
Se8 0.00214 0.00861 0.00666
Se9 0.01862 -0.14990 -0.14369
Se10 0.00104 -0.00068 -0.00715
Se11 -0.00249 0.00657 0.00189
Se12 0.00234 -0.00098 -0.00650
Sr1 0.00685 -0.00028 0.00570
Sr2 0.00417 -0.00150 -0.00516
Sr3 -0.00059 0.00134 0.00315
Sr4 -0.00447 0.00226 -0.00107
Cd1 0.00122 -0.00057 0.00619
Cd2 0.00294 -0.00886 0.00634
Cd3 0.00710 -0.00343 -0.01364
Cd4 0.00507 0.00272 -0.00762
Eu1 0.00004 0.00067 0.00283
Eu2 -0.00011 -0.00099 0.00332
Eu3 0.00029 -0.00091 -0.00079
Eu4 -0.00304 0.00307 -0.00494

O12 moved by 0.01500 0.00001 0.00002
O1 -0.00221 -0.00208 0.00230
O2 0.00016 0.00034 0.00194
O3 0.00240 -0.00470 0.00619
O4 0.00553 0.00067 -0.00115
O5 -0.00026 -0.00011 0.00057
O6 -0.00036 0.00172 -0.00144
O7 0.00166 0.00025 0.00035
O8 -0.00050 0.00279 0.00148
O9 -0.00085 0.00059 0.00273
O10 -0.00121 0.00336 -0.00209
O11 -0.00956 0.02095 0.01559
O12 -0.17512 0.03388 -0.16999
O13 0.00132 -0.00060 -0.00031
O14 0.00600 0.00194 0.00051
O15 0.00170 -0.00297 0.00179
O16 -0.00090 -0.00086 0.00849
O17 0.00105 -0.00192 0.00410
O18 -0.00027 0.00087 -0.00008
O19 0.00080 -0.00006 -0.00180
O20 0.00838 -0.00013 -0.00356
O21 -0.00351 0.00081 -0.00382
O22 -0.00405 0.00232 -0.00038
O23 0.00308 0.00465 0.00069
O24 0.00062 -0.00014 -0.00112
O25 -0.03682 -0.00134 -0.00430
O26 -0.00082 0.00531 -0.00689
O27 0.00251 -0.00195 0.00040
O28 -0.00075 -0.00274 0.00218
O29 0.00107 -0.00098 0.00394
O30 0.01108 -0.00823 -0.00425
O31 0.00156 0.00134 -0.00233
O32 0.00021 -0.00184 -0.00025
O33 -0.00009 -0.00308 -0.00291
O34 0.00017 -0.00119 -0.00100
O35 -0.00050 -0.00037 -0.00061
O36 0.00174 0.00006 -0.00142
Se1 0.00458 -0.00269 -0.00245
Se2 -0.00167 -0.00392 0.00317
Se3 -0.00314 0.00321 -0.00201
Se4 0.00236 -0.00003 0.00311
Se5 -0.00080 0.00049 0.00062
Se6 0.00289 0.00030 -0.00532
Se7 -0.00365 0.00297 -0.00263
Se8 -0.00054 0.00036 -0.00072
Se9 0.17874 -0.06491 0.14036
Se10 0.00145 -0.00187 -0.00129
Se11 -0.00282 0.00164 0.00718
Se12 -0.00641 0.00103 0.00890
Sr1 0.01791 0.00404 0.01103
Sr2 0.00237 -0.00362 0.00150
Sr3 -0.00126 0.00099 -0.00069
Sr4 -0.00868 0.00321 0.00368
Cd1 0.00128 -0.00055 -0.00059
Cd2 0.00589 0.01299 0.00014
Cd3 0.00441 -0.00230 -0.00366
Cd4 -0.00259 -0.00320 0.00003
Eu1 -0.00101 -0.00005 -0.00040
Eu2 0.00011 -0.00003 -0.00006
Eu3 -0.00034 0.00104 -0.00044
Eu4 -0.00230 0.00432 -0.00300

O12 moved by -0.01500 -0.00001 -0.00002
O1 -0.00208 -0.00092 0.00249
O2 -0.00040 0.00242 -0.00609
O3 -0.00297 0.00421 -0.00678
O4 -0.00509 -0.00293 0.00654
O5 -0.00103 -0.00431 0.00282
O6 0.00201 0.00141 -0.00195
O7 0.00286 0.00182 -0.00367
O8 -0.00081 -0.00244 -0.00285
O9 -0.00172 0.00131 -0.00075
O10 0.00121 -0.00077 0.00148
O11 0.01086 -0.01997 -0.01347
O12 0.17977 -0.03870 0.17413
O13 0.00049 -0.00062 -0.00066
O14 -0.00307 -0.00009 -0.00484
O15 -0.00113 -0.00164 -0.00091
O16 0.00116 -0.00324 -0.00213
O17 -0.00345 0.00301 -0.00081
O18 0.00070 0.00075 -0.00119
O19 -0.00011 0.00080 -0.00133
O20 -0.00851 -0.00028 0.00430
O21 0.00086 0.00104 0.00762
O22 -0.00399 0.00247 -0.00246
O23 -0.00451 -0.00121 0.00026
O24 -0.00121 -0.00008 -0.00419
O25 0.03714 -0.00021 0.00650
O26 -0.00121 -0.00225 -0.00163
O27 0.00379 -0.00239 0.00259
O28 -0.00049 -0.00234 0.00187
O29 -0.00094 0.00017 -0.00066
O30 -0.01244 0.00913 0.00226
O31 -0.00119 -0.00197 -0.00089
O32 0.00236 -0.00227 -0.00019
O33 0.00049 0.00440 0.00654
O34 -0.00253 0.00343 -0.00022
O35 -0.00101 0.00043 -0.00188
O36 -0.00018 0.00091 -0.00175
Se1 0.00503 0.00063 0.00163
Se2 0.00289 0.00242 -0.00804
Se3 0.00315 -0.00355 0.00503
Se4 -0.01003 0.00203 -0.00258
Se5 0.00092 -0.00026 0.00140
Se6 0.00068 -0.00327 0.00202
Se7 0.00068 0.00221 0.00563
Se8 -0.00037 0.00191 0.00392
Se9 -0.18111 0.06494 -0.15191
Se10 0.00249 -0.00365 -0.00211
Se11 -0.00218 0.00728 -0.00143
Se12 0.00655 -0.00304 -0.00924
Sr1 -0.01588 -0.00754 -0.00872
Sr2 0.00008 0.00103 -0.00354
Sr3 0.00217 0.00133 0.00225
Sr4 0.00789 0.00039 -0.00322
Cd1 -0.00262 -0.00032 0.00306
Cd2 -0.00449 -0.00820 -0.00107
Cd3 -0.00525 0.00113 0.00457
Cd4 0.00668 0.00532 -0.00011
Eu1 -0.00148 0.00195 0.00089
Eu2 0.00133 -0.00253 0.00286
Eu3 0.00192 -0.00506 -0.00091
Eu4 -0.00263 -0.00422 0.00150

O12 moved by 0.00631 0.01361 0.00001
O1 -0.00158 -0.00020 0.00149
O2 -0.00064 0.00157 -0.00256
O3 -0.00472 -0.00141 -0.00458
O4 0.00368 -0.00191 0.00410
O5 0.00426 0.00681 0.00288
O6 -0.00202 -0.00032 0.00022
O7 0.00178 -0.00091 -0.00096
O8 -0.00065 0.00180 0.00037
O9 -0.00140 0.00162 0.00056
O10 0.00878 0.00224 -0.00770
O11 0.01602 -0.00924 0.02536
O12 -0.04097 -0.11554 -0.00774
O13 0.00131 -0.00076 -0.00127
O14 0.00172 -0.00015 -0.00157
O15 0.00054 -0.00257 0.00058
O16 0.00032 -0.00144 0.00537
O17 -0.00100 -0.00287 0.00283
O18 0.00160 0.00231 -0.00170
O19 0.00076 0.00161 -0.00131
O20 0.00452 -0.00487 -0.00200
O21 -0.00057 -0.00062 0.00281
O22 -0.00370 0.00147 -0.00148
O23 0.00098 0.00421 0.00090
O24 -0.00044 0.00042 -0.00259
O25 -0.01596 0.00927 -0.02558
O26 0.00077 0.00621 -0.00659
O27 0.00420 -0.00046 0.00167
O28 -0.00094 -0.00207 0.00256
O29 -0.00074 -0.00107 0.00152
O30 -0.01292 -0.00076 0.00215
O31 0.00204 0.00168 -0.00164
O32 -0.00010 0.00108 0.00103
O33 -0.00261 0.00156 0.00268
O34 -0.00226 0.00208 -0.00039
O35 -0.00085 0.00080 -0.00142
O36 0.00104 0.00125 -0.00151
Se1 0.00424 -0.00436 0.00016
Se2 -0.00630 -0.00048 -0.00229
Se3 0.00362 0.00022 0.00218
Se4 0.00049 0.00130 -0.00245
Se5 0.00002 -0.00065 0.00113
Se6 0.00224 0.00119 -0.00199
Se7 -0.00151 0.00374 0.00042
Se8 -0.00113 -0.00053 0.00191
Se9 0.02319 0.05256 0.00142
Se10 0.00279 -0.00452 -0.00255
Se11 -0.00675 -0.00339 0.00707
Se12 -0.00007 0.00670 -0.00253
Sr1 0.01493 0.00847 0.00995
Sr2 -0.00272 -0.00140 0.00105
Sr3 0.00020 0.00185 0.00078
Sr4 -0.00016 0.00248 0.00056
Cd1 -0.00039 0.00120 0.00293
Cd2 0.00679 0.04781 -0.00299
Cd3 0.00128 -0.00079 -0.00146
Cd4 -0.00047 -0.00041 -0.00130
Eu1 -0.00204 -0.00184 0.00071
Eu2 0.00116 -0.00194 0.00081
Eu3 0.00137 -0.00478 -0.00021
Eu4 -0.00100 -0.00328 0.00022

O12 moved by -0.00631 -0.01361 -0.00001
O1 -0.00273 -0.00275 0.00328
O2 0.00039 0.00118 -0.00158
O3 0.00420 0.00094 0.00401
O4 -0.00323 -0.00032 0.00123
O5 -0.00565 -0.01138 0.00044
O6 0.00361 0.00344 -0.00356
O7 0.00274 0.00298 -0.00235
O8 -0.00065 -0.00142 -0.00174
O9 -0.00115 0.00027 0.00144
O10 -0.00899 0.00035 0.00727
O11 -0.01503 0.01054 -0.02376
O12 0.04249 0.11934 0.00212
O13 0.00048 -0.00046 0.00033
O14 0.00127 0.00204 -0.00271
O15 0.00005 -0.00204 0.00034
O16 -0.00005 -0.00268 0.00100
O17 -0.00140 0.00397 0.00046
O18 -0.00117 -0.00070 0.00043
O19 -0.00005 -0.00088 -0.00183
O20 -0.00478 0.00446 0.00277
O21 -0.00213 0.00250 0.00101
O22 -0.00434 0.00331 -0.00134
O23 -0.00244 -0.00080 0.00004
O24 -0.00015 -0.00064 -0.00273
O25 0.01556 -0.01081 0.02706
O26 -0.00275 -0.00310 -0.00191
O27 0.00203 -0.00387 0.00130
O28 -0.00030 -0.00301 0.00148
O29 0.00088 0.00024 0.00182
O30 0.01156 0.00190 -0.00419
O31 -0.00170 -0.00231 -0.00160
O32 0.00263 -0.00513 -0.00145
O33 0.00298 -0.00031 0.00091
O34 -0.00008 0.00011 -0.00083
O35 -0.00065 -0.00074 -0.00105
O36 0.00053 -0.00027 -0.00165
Se1 0.00536 0.00234 -0.00096
Se2 0.00765 -0.00106 -0.00250
Se3 -0.00362 -0.00056 0.00082
Se4 -0.00803 0.00062 0.00296
Se5 0.00010 0.00088 0.00087
Se6 0.00133 -0.00415 -0.00133
Se7 -0.00150 0.00144 0.00249
Se8 0.00022 0.00280 0.00127
Se9 -0.02068 -0.05649 -0.00260
Se10 0.00111 -0.00098 -0.00084
Se11 0.00177 0.01229 -0.00126
Se12 0.00027 -0.00881 0.00220
Sr1 -0.01343 -0.01251 -0.00813
Sr2 0.00516 -0.00117 -0.00312
Sr3 0.00073 0.00045 0.00076
Sr4 -0.00066 0.00114 -0.00001
Cd1 -0.00096 -0.00207 -0.00052
Cd2 -0.00536 -0.04750 0.00302
Cd3 -0.00211 -0.00040 0.00232
Cd4 0.00455 0.00247 0.00127
Eu1 -0.00045 0.00375 -0.00027
Eu2 0.00029 -0.00061 0.00195
Eu3 0.00024 0.00075 -0.00111
Eu4 -0.00390 0.00346 -0.00176

O12 moved by 0.00226 0.00079 0.01481
O1 -0.00244 -0.00165 0.00167
O2 0.00042 0.00006 0.00457
O3 0.00788 -0.00736 0.01060
O4 0.00122 -0.00034 -0.00514
O5 -0.00134 -0.00197 -0.00154
O6 -0.00382 -0.00005 0.00188
O7 0.00250 0.00052 0.00253
O8 -0.00052 0.00542 0.00384
O9 0.00050 -0.00035 0.00554
O10 -0.00879 -0.00074 0.00360
O11 0.01827 0.02617 0.03800
O12 -0.18538 0.06602 -0.31918
O13 -0.00005 -0.00134 0.00201
O14 0.00552 0.00040 0.00033
O15 0.00140 -0.00311 0.00308
O16 -0.00010 -0.00135 0.01133
O17 0.00124 -0.00094 0.00411
O18 -0.00149 -0.00046 0.00148
O19 0.00005 -0.00017 -0.00225
O20 0.00112 -0.00012 -0.00422
O21 -0.00761 0.00287 -0.00167
O22 -0.00369 0.00196 0.00179
O23 0.00257 0.00486 0.00053
O24 0.00003 0.00009 -0.00054
O25 -0.01230 -0.02601 0.02483
O26 0.00019 0.00519 -0.00930
O27 0.00205 -0.00267 -0.00100
O28 -0.00089 -0.00186 0.00242
O29 0.00184 -0.00087 0.00444
O30 0.00738 -0.00117 -0.00832
O31 -0.00034 -0.00034 -0.00278
O32 -0.00264 0.00468 0.00294
O33 -0.00437 0.00330 -0.00163
O34 -0.00040 -0.00021 -0.00231
O35 -0.00029 -0.00008 0.00123
O36 0.00235 -0.00073 0.00029
Se1 0.00509 -0.00262 -0.00260
Se2 0.00705 -0.00267 0.00329
Se3 -0.00633 0.00389 -0.00328
Se4 0.00680 -0.00284 -0.00225
Se5 -0.00058 0.00095 -0.00257
Se6 0.00221 0.00046 -0.00965
Se7 -0.00421 0.00342 -0.00417
Se8 -0.00063 0.00063 -0.00395
Se9 0.15674 -0.07395 0.22950
Se10 0.00204 -0.00280 -0.00043
Se11 -0.00181 0.00371 0.00988
Se12 0.00042 -0.00335 0.00960
Sr1 0.01258 0.00247 0.01418
Sr2 0.00814 -0.00144 -0.00235
Sr3 0.00047 0.00080 -0.00263
Sr4 -0.00406 0.00299 0.00627
Cd1 0.00031 0.00085 -0.00547
Cd2 0.00213 0.00622 0.00565
Cd3 0.00628 -0.00501 -0.00902
Cd4 -0.00660 -0.00475 0.00308
Eu1 -0.00244 0.00071 -0.00214
Eu2 0.00081 -0.00059 -0.00290
Eu3 0.00045 -0.00206 0.00287
Eu4 -0.00489 0.00733 -0.00411

O12 moved by -0.00226 -0.00079 -0.01481
O1 -0.00183 -0.00134 0.00310
O2 -0.00065 0.00271 -0.00875
O3 -0.00838 0.00682 -0.01113
O4 -0.00060 -0.00186 0.01049
O5 0.00009 -0.00242 0.00495
O6 0.00540 0.00315 -0.00526
O7 0.00202 0.00156 -0.00587
O8 -0.00079 -0.00514 -0.00527
O9 -0.00308 0.00225 -0.00361
O10 0.00872 0.00333 -0.00423
O11 -0.01805 -0.02566 -0.03728
O12 0.20361 -0.07630 0.33745
O13 0.00185 0.00012 -0.00299
O14 -0.00263 0.00149 -0.00463
O15 -0.00083 -0.00149 -0.00219
O16 0.00039 -0.00276 -0.00502
O17 -0.00364 0.00206 -0.00085
O18 0.00193 0.00209 -0.00276
O19 0.00065 0.00092 -0.00087
O20 -0.00150 -0.00028 0.00503
O21 0.00500 -0.00103 0.00557
O22 -0.00433 0.00283 -0.00463
O23 -0.00399 -0.00143 0.00040
O24 -0.00063 -0.00031 -0.00480
O25 0.01212 0.02518 -0.02348
O26 -0.00223 -0.00216 0.00077
O27 0.00426 -0.00165 0.00401
O28 -0.00036 -0.00323 0.00166
O29 -0.00172 0.00005 -0.00114
O30 -0.00901 0.00230 0.00633
O31 0.00071 -0.00027 -0.00047
O32 0.00511 -0.00864 -0.00335
O33 0.00478 -0.00209 0.00511
O34 -0.00196 0.00244 0.00111
O35 -0.00122 0.00015 -0.00372
O36 -0.00080 0.00172 -0.00346
Se1 0.00452 0.00058 0.00182
Se2 -0.00581 0.00112 -0.00800
Se3 0.00635 -0.00427 0.00634
Se4 -0.01423 0.00481 0.00292
Se5 0.00071 -0.00074 0.00458
Se6 0.00133 -0.00343 0.00640
Se7 0.00126 0.00175 0.00714
Se8 -0.00027 0.00165 0.00717
Se9 -0.17087 0.07943 -0.25260
Se10 0.00189 -0.00272 -0.00300
Se11 -0.00321 0.00522 -0.00416
Se12 -0.00018 0.00125 -0.01011
Sr1 -0.01060 -0.00611 -0.01230
Sr2 -0.00577 -0.00109 0.00022
Sr3 0.00046 0.00152 0.00421
Sr4 0.00329 0.00065 -0.00580
Cd1 -0.00164 -0.00169 0.00794
Cd2 -0.00090 -0.00170 -0.00651
Cd3 -0.00725 0.00388 0.00997
Cd4 0.01082 0.00690 -0.00324
Eu1 -0.00006 0.00117 0.00265
Eu2 0.00064 -0.00198 0.00568
Eu3 0.00115 -0.00199 -0.00419
Eu4 0.00002 -0.00728 0.00259

O13 moved by 0.01500 0.00001 0.00002
O1 -0.00162 -0.00144 0.00191
O2 0.00331 0.00171 0.00101
O3 0.00403 -0.00135 -0.00023
O4 -0.00053 -0.00118 -0.00118
O5 -0.00100 -0.00323 0.00078
O6 0.00435 0.01552 -0.01108
O7 0.00680 0.00473 -0.00035
O8 -0.00095 0.00198 0.00391
O9 0.01041 -0.01789 0.00857
O10 -0.00170 0.00020 -0.01142
O11 0.00131 0.00041 0.00091
O12 0.00228 -0.00031 -0.00238
O13 -0.19976 -0.07118 0.13058
O14 -0.00075 0.00018 0.00168
O15 -0.00295 -0.00107 0.00075
O16 0.00077 -0.00227 0.00325
O17 0.00221 0.00061 0.00423
O18 -0.00251 -0.00077 0.00225
O19 0.00157 0.00266 -0.00216
O20 -0.00088 -0.00203 -0.00076
O21 -0.00175 -0.00117 -0.00423
O22 -0.00078 0.00054 -0.00061
O23 -0.00058 0.00088 0.00085
O24 0.00011 -0.00199 -0.00240
O25 0.00029 0.00014 0.00034
O26 -0.00073 0.00185 -0.00528
O27 0.00186 -0.00127 -0.00017
O28 0.00452 0.00079 -0.00372
O29 0.00137 0.00708 0.00365
O30 0.00009 0.00131 -0.00277
O31 -0.00242 -0.00243 -0.00095
O32 0.00179 0.00273 0.00108
O33 -0.00085 0.00208 -0.00103
O34 -0.00177 0.00228 -0.00186
O35 -0.01204 0.02552 0.00580
O36 -0.03901 -0.00073 -0.00353
Se1 0.00375 0.00013 0.00026
Se2 0.00891 -0.00034 0.00437
Se3 -0.00531 -0.00044 -0.00189
Se4 -0.00750 -0.00473 0.00609
Se5 0.19623 0.05911 -0.13376
Se6 -0.00199 -0.00386 -0.00240
Se7 0.00387 -0.00180 -0.00405
Se8 -0.00349 0.00233 -0.01013
Se9 -0.00050 -0.00204 -0.00033
Se10 0.00102 -0.00535 0.00316
Se11 -0.00095 0.00427 0.00399
Se12 0.00263 -0.00036 0.00525
Sr1 -0.00100 -0.00145 0.00120
Sr2 0.00114 0.00060 -0.00185
Sr3 0.01523 -0.00935 0.00393
Sr4 0.00087 0.00074 0.00118
Cd1 0.01676 0.00081 0.00271
Cd2 -0.00202 0.00293 0.00171
Cd3 -0.00826 0.00154 0.00062
Cd4 0.00600 0.00351 0.00223
Eu1 0.00364 0.00597 -0.00075
Eu2 -0.00403 -0.00648 -0.00049
Eu3 0.00143 -0.00305 0.00081
Eu4 -0.00093 -0.00557 0.00264

O13 moved by -0.01500 -0.00001 -0.00002
O1 -0.00266 -0.00156 0.00289
O2 -0.00351 0.00107 -0.00520
O3 -0.00461 0.00093 -0.00040
O4 0.00105 -0.00104 0.00657
O5 -0.00033 -0.00126 0.00260
O6 -0.00273 -0.01219 0.00762
O7 -0.00221 -0.00259 -0.00297
O8 -0.00033 -0.00165 -0.00526
O9 -0.01284 0.01943 -0.00656
O10 0.00159 0.00236 0.01069
O11 -0.00029 0.00064 0.00117
O12 0.00145 -0.00083 -0.00030
O13 0.20170 0.07401 -0.13837
O14 0.00366 0.00170 -0.00599
O15 0.00348 -0.00357 0.00011
O16 -0.00049 -0.00184 0.00304
O17 -0.00465 0.00054 -0.00100
O18 0.00292 0.00237 -0.00349
O19 -0.00087 -0.00193 -0.00096
O20 0.00058 0.00165 0.00157
O21 -0.00087 0.00305 0.00810
O22 -0.00721 0.00424 -0.00224
O23 -0.00090 0.00250 0.00009
O24 -0.00071 0.00176 -0.00293
O25 -0.00041 -0.00163 0.00169
O26 -0.00129 0.00119 -0.00321
O27 0.00440 -0.00306 0.00316
O28 -0.00579 -0.00591 0.00778
O29 -0.00123 -0.00784 -0.00034
O30 -0.00153 -0.00023 0.00078
O31 0.00275 0.00178 -0.00224
O32 0.00076 -0.00675 -0.00150
O33 0.00126 -0.00081 0.00460
O34 -0.00057 -0.00006 0.00064
O35 0.01073 -0.02542 -0.00843
O36 0.04109 0.00185 0.00034
Se1 0.00587 -0.00212 -0.00106
Se2 -0.00750 -0.00118 -0.00914
Se3 0.00531 0.00008 0.00491
Se4 -0.00011 0.00664 -0.00556
Se5 -0.19999 -0.06372 0.14379
Se6 0.00551 0.00085 -0.00086
Se7 -0.00677 0.00694 0.00702
Se8 0.00257 -0.00004 0.01327
Se9 0.00125 -0.00089 -0.00306
Se10 0.00288 -0.00015 -0.00657
Se11 -0.00402 0.00469 0.00174
Se12 -0.00250 -0.00174 -0.00566
Sr1 0.00185 -0.00266 0.00004
Sr2 0.00126 -0.00316 -0.00022
Sr3 -0.01438 0.01220 -0.00259
Sr4 -0.00161 0.00287 -0.00070
Cd1 -0.01531 -0.00136 -0.00094
Cd2 0.00319 0.00154 -0.00265
Cd3 0.00739 -0.00272 0.00031
Cd4 -0.00181 -0.00138 -0.00233
Eu1 -0.00605 -0.00412 0.00119
Eu2 0.00545 0.00391 0.00327
Eu3 0.00015 -0.00100 -0.00215
Eu4 -0.00396 0.00563 -0.00413

O13 moved by 0.00631 0.01361 0.00001
O1 -0.00171 -0.00061 0.00118
O2 0.00176 0.00076 0.00101
O3 0.00134 -0.00131 -0.00019
O4 0.00030 -0.00267 -0.00117
O5 -0.00130 -0.00316 0.00081
O6 0.01010 0.01721 -0.01413
O7 0.00572 0.00336 -0.00071
O8 -0.00183 -0.00031 0.00120
O9 -0.00381 -0.00487 0.00366
O10 -0.00145 -0.00208 -0.00472
O11 0.00117 0.00005 0.00086
O12 0.00205 -0.00062 -0.00243
O13 -0.14604 -0.16261 0.16122
O14 -0.00066 -0.00064 0.00346
O15 0.00124 0.00408 0.00485
O16 -0.00023 -0.00070 0.00268
O17 -0.00220 -0.00240 0.00185
O18 -0.00144 0.00152 0.00039
O19 0.00102 0.00264 -0.00180
O20 -0.00052 -0.00227 -0.00062
O21 -0.00129 -0.00075 -0.00197
O22 -0.00432 0.00174 0.00046
O23 -0.00182 0.00361 -0.00131
O24 -0.00003 0.00328 -0.00301
O25 0.00015 0.00073 0.00029
O26 -0.00091 0.00261 -0.00480
O27 0.00136 -0.00097 -0.00078
O28 0.00280 -0.00103 -0.00197
O29 0.00357 0.01007 0.00419
O30 0.00024 0.00103 -0.00253
O31 -0.00090 -0.00366 0.00094
O32 0.00265 0.00473 0.00168
O33 -0.00080 0.00243 -0.00137
O34 -0.00096 0.00224 -0.00193
O35 0.01921 0.03650 -0.01651
O36 -0.02001 0.00051 -0.02008
Se1 0.00575 -0.00343 0.00104
Se2 0.00450 0.00555 0.00132
Se3 -0.00171 0.00198 -0.00191
Se4 -0.00760 -0.00639 0.00650
Se5 0.13435 0.10189 -0.11803
Se6 0.00049 -0.00476 -0.00173
Se7 -0.00217 -0.00141 -0.00780
Se8 -0.00055 0.00139 -0.00161
Se9 -0.00084 -0.00212 -0.00028
Se10 0.00100 -0.00510 0.00183
Se11 -0.00036 0.00413 0.00439
Se12 0.00096 0.00051 0.00386
Sr1 0.00017 -0.00183 0.00190
Sr2 0.00259 -0.00131 -0.00290
Sr3 -0.00016 0.01046 -0.00008
Sr4 0.00048 0.00080 0.00143
Cd1 0.00385 0.00502 0.00201
Cd2 -0.00050 0.00271 0.00113
Cd3 -0.00427 0.00187 -0.00020
Cd4 0.00642 0.00513 0.00332
Eu1 0.00307 -0.00360 -0.00761
Eu2 -0.00641 -0.00840 -0.00093
Eu3 0.00038 -0.00335 0.00096
Eu4 -0.00184 -0.00814 0.00464

O13 moved by -0.00631 -0.01361 -0.00001
O1 -0.00257 -0.00238 0.00361
O2 -0.00198 0.00203 -0.00519
O3 -0.00190 0.00088 -0.00045
O4 0.00023 0.00043 0.00657
O5 -0.00002 -0.00131 0.00257
O6 -0.00835 -0.01376 0.01056
O7 -0.00115 -0.00127 -0.00261
O8 0.00051 0.00064 -0.00261
O9 0.00120 0.00684 -0.00171
O10 0.00133 0.00465 0.00418
O11 -0.00015 0.00098 0.00121
O12 0.00168 -0.00053 -0.00023
O13 0.15470 0.16539 -0.17243
O14 0.00355 0.00250 -0.00770
O15 -0.00069 -0.00858 -0.00391
O16 0.00051 -0.00343 0.00362
O17 -0.00019 0.00351 0.00144
O18 0.00189 0.00012 -0.00168
O19 -0.00032 -0.00189 -0.00133
O20 0.00022 0.00188 0.00143
O21 -0.00134 0.00259 0.00581
O22 -0.00371 0.00303 -0.00330
O23 0.00033 -0.00021 0.00224
O24 -0.00058 -0.00350 -0.00233
O25 -0.00026 -0.00223 0.00175
O26 -0.00111 0.00043 -0.00371
O27 0.00492 -0.00335 0.00378
O28 -0.00405 -0.00403 0.00600
O29 -0.00341 -0.01079 -0.00085
O30 -0.00169 0.00005 0.00055
O31 0.00125 0.00303 -0.00416
O32 -0.00009 -0.00876 -0.00212
O33 0.00120 -0.00116 0.00493
O34 -0.00140 -0.00001 0.00072
O35 -0.02162 -0.03762 0.01491
O36 0.02173 0.00061 0.01688
Se1 0.00388 0.00140 -0.00184
Se2 -0.00318 -0.00704 -0.00617
Se3 0.00170 -0.00237 0.00492
Se4 0.00002 0.00835 -0.00600
Se5 -0.14075 -0.10550 0.12985
Se6 0.00304 0.00177 -0.00153
Se7 -0.00077 0.00657 0.01072
Se8 -0.00033 0.00086 0.00487
Se9 0.00158 -0.00080 -0.00312
Se10 0.00292 -0.00043 -0.00521
Se11 -0.00463 0.00482 0.00135
Se12 -0.00080 -0.00261 -0.00425
Sr1 0.00069 -0.00226 -0.00066
Sr2 -0.00016 -0.00126 0.00081
Sr3 0.00080 -0.00769 0.00151
Sr4 -0.00122 0.00281 -0.00095
Cd1 -0.00463 -0.00591 0.00026
Cd2 0.00168 0.00175 -0.00209
Cd3 0.00338 -0.00301 0.00115
Cd4 -0.00226 -0.00297 -0.00338
Eu1 -0.00559 0.00541 0.00809
Eu2 0.00792 0.00579 0.00374
Eu3 0.00121 -0.00071 -0.00230
Eu4 -0.00310 0.00821 -0.00620

O13 moved by 0.00226 0.00079 0.01481
O1 -0.00259 -0.00172 0.00354
O2 -0.00179 0.00192 -0.00750
O3 -0.00084 0.00041 -0.00087
O4 -0.00067 0.00058 0.01418
O5 0.00001 -0.00053 0.00350
O6 -0.00463 -0.00684 0.00237
O7 0.00223 0.00059 -0.00317
O8 0.00138 -0.00105 -0.00215
O9 -0.00328 0.00315 -0.00495
O10 -0.00512 0.00375 0.00995
O11 0.00019 0.00101 0.00227
O12 0.00210 -0.00148 0.00099
O13 0.10355 0.10349 -0.20866
O14 0.00129 0.00208 0.00014
O15 -0.00162 -0.00011 -0.00128
O16 0.00060 -0.00156 0.00094
O17 0.00398 0.00261 0.00271
O18 0.00228 0.00057 -0.00171
O19 -0.00030 -0.00074 -0.00057
O20 -0.00028 0.00167 0.00237
O21 -0.00133 0.00199 0.00508
O22 -0.00379 0.00283 -0.00337
O23 -0.00018 0.00038 0.00151
O24 -0.00110 -0.00268 -0.00311
O25 -0.00046 -0.00232 0.00261
O26 -0.00118 0.00117 -0.00164
O27 0.00601 -0.00358 0.00517
O28 -0.00335 -0.00375 0.00500
O29 -0.00033 0.00090 0.00199
O30 -0.00229 -0.00023 0.00156
O31 0.00205 0.00345 0.00316
O32 0.00113 -0.00507 -0.00170
O33 0.00055 -0.00052 0.00369
O34 -0.00154 0.00042 0.00158
O35 0.00553 -0.01723 -0.01881
O36 -0.00185 -0.01626 0.03249
Se1 0.00479 0.00001 -0.00098
Se2 0.00093 -0.00333 -0.01332
Se3 -0.00324 -0.00487 0.00600
Se4 -0.00173 0.00450 -0.00293
Se5 -0.10830 -0.06228 0.17314
Se6 0.00104 -0.00080 0.00121
Se7 0.00126 0.00209 0.00256
Se8 -0.00118 0.00194 0.00633
Se9 0.00110 -0.00038 -0.00521
Se10 0.00310 -0.00154 -0.00536
Se11 -0.00507 0.00471 -0.00003
Se12 0.00087 -0.00228 -0.00594
Sr1 0.00020 -0.00166 -0.00103
Sr2 0.00212 -0.00178 -0.00120
Sr3 0.00248 0.00154 0.00782
Sr4 -0.00141 0.00346 -0.00352
Cd1 0.00717 -0.00076 0.00565
Cd2 0.00371 0.00159 -0.00379
Cd3 0.00228 -0.00222 0.00103
Cd4 -0.00425 -0.00167 -0.00821
Eu1 -0.00057 -0.00899 0.00333
Eu2 0.00428 0.00040 0.00530
Eu3 -0.00073 -0.00271 -0.00396
Eu4 -0.00317 0.00771 -0.00419

O13 moved by -0.00226 -0.00079 -0.01481
O1 -0.00170 -0.00130 0.00126
O2 0.00154 0.00085 0.00334
O3 0.00028 -0.00084 0.00023
O4 0.00123 -0.00285 -0.00899
O5 -0.00132 -0.00396 -0.00013
O6 0.00628 0.01001 -0.00571
O7 0.00229 0.00147 -0.00015
O8 -0.00269 0.00136 0.00073
O9 0.00063 -0.00116 0.00689
O10 0.00523 -0.00121 -0.01070
O11 0.00084 0.00002 -0.00022
O12 0.00163 0.00035 -0.00367
O13 -0.09410 -0.09887 0.20093
O14 0.00164 -0.00019 -0.00453
O15 0.00217 -0.00452 0.00213
O16 -0.00032 -0.00257 0.00539
O17 -0.00643 -0.00147 0.00056
O18 -0.00183 0.00106 0.00042
O19 0.00100 0.00148 -0.00258
O20 -0.00004 -0.00205 -0.00157
O21 -0.00132 -0.00013 -0.00129
O22 -0.00423 0.00195 0.00053
O23 -0.00130 0.00301 -0.00055
O24 0.00051 0.00245 -0.00221
O25 0.00036 0.00082 -0.00059
O26 -0.00084 0.00185 -0.00684
O27 0.00029 -0.00078 -0.00217
O28 0.00211 -0.00134 -0.00098
O29 0.00045 -0.00171 0.00131
O30 0.00083 0.00131 -0.00356
O31 -0.00175 -0.00415 -0.00649
O32 0.00141 0.00102 0.00128
O33 -0.00012 0.00179 -0.00008
O34 -0.00083 0.00180 -0.00281
O35 -0.00687 0.01738 0.01610
O36 0.00301 0.01659 -0.03462
Se1 0.00483 -0.00201 0.00014
Se2 0.00028 0.00188 0.00858
Se3 0.00328 0.00452 -0.00301
Se4 -0.00587 -0.00253 0.00341
Se5 0.10121 0.05695 -0.16461
Se6 0.00251 -0.00217 -0.00450
Se7 -0.00417 0.00316 0.00053
Se8 0.00028 0.00033 -0.00305
Se9 -0.00036 -0.00255 0.00184
Se10 0.00083 -0.00398 0.00200
Se11 0.00006 0.00427 0.00575
Se12 -0.00066 0.00014 0.00557
Sr1 0.00066 -0.00245 0.00226
Sr2 0.00028 -0.00078 -0.00085
Sr3 -0.00160 0.00089 -0.00630
Sr4 0.00067 0.00011 0.00402
Cd1 -0.00872 -0.00009 -0.00328
Cd2 -0.00257 0.00288 0.00286
Cd3 -0.00317 0.00106 -0.00008
Cd4 0.00835 0.00380 0.00817
Eu1 -0.00195 0.01093 -0.00295
Eu2 -0.00286 -0.00297 -0.00253
Eu3 0.00236 -0.00131 0.00263
Eu4 -0.00170 -0.00757 0.00273

O14 moved by 0.01500 0.00001 0.00002
O1 -0.00185 -0.00132 0.00203
O2 0.00018 0.00158 -0.00259
O3 0.00038 -0.00047 -0.00081
O4 -0.00142 -0.00098 0.00539
O5 -0.00055 -0.00299 0.00185
O6 0.00077 0.00227 -0.00339
O7 0.00351 0.00129 -0.00189
O8 -0.00006 -0.00175 -0.00205
O9 -0.00144 0.00071 0.00069
O10 -0.00032 0.00123 -0.00052
O11 0.00988 0.00051 0.00381
O12 0.00642 -0.00243 0.00223
O13 -0.00129 -0.00189 -0.00026
O14 -0.07023 -0.00389 0.05673
O15 -0.01352 -0.00384 0.03244
O16 0.00062 -0.00218 0.00233
O17 -0.00095 0.00098 0.00125
O18 0.00039 -0.00012 -0.00003
O19 -0.00031 -0.00411 -0.00193
O20 0.00659 0.00101 -0.00714
O21 0.00332 0.00188 0.00269
O22 -0.00206 0.00184 -0.00082
O23 -0.00067 0.00130 0.00004
O24 -0.00044 -0.00052 -0.00282
O25 0.00415 0.00100 -0.00095
O26 -0.00082 0.00133 -0.00426
O27 0.00295 -0.00190 0.00177
O28 -0.00070 -0.00235 0.00328
O29 0.00043 0.01122 -0.01257
O30 0.00454 0.00211 -0.00476
O31 -0.00038 -0.00066 -0.00190
O32 0.00118 -0.00145 -0.00058
O33 -0.00085 0.00138 0.00137
O34 -0.00251 0.00204 -0.00021
O35 -0.00079 0.00159 -0.00062
O36 0.00048 0.00484 0.00041
Se1 0.00452 -0.00077 0.00024
Se2 0.00112 -0.00008 -0.00221
Se3 -0.00040 -0.00040 0.00256
Se4 -0.00444 -0.00002 0.00104
Se5 -0.00053 -0.00105 -0.00381
Se6 -0.00097 -0.00150 -0.00063
Se7 0.06429 0.00678 -0.07349
Se8 0.00030 0.00245 0.00186
Se9 -0.00379 -0.00485 -0.00402
Se10 0.00383 -0.00181 -0.00257
Se11 -0.00283 0.00518 0.00283
Se12 -0.00533 -0.00535 0.00302
Sr1 -0.00163 -0.00136 0.00213
Sr2 -0.00971 0.00515 -0.00344
Sr3 0.00043 0.00026 -0.00003
Sr4 0.00548 0.00327 0.00310
Cd1 -0.00135 0.00102 0.00278
Cd2 -0.00151 0.00366 -0.00087
Cd3 -0.00368 0.00021 0.00086
Cd4 0.01221 -0.00982 0.00107
Eu1 -0.00139 0.00084 0.00049
Eu2 0.00301 -0.00192 0.00215
Eu3 0.00161 -0.00362 0.00028
Eu4 -0.00387 -0.00350 -0.00155

O14 moved by -0.01500 -0.00001 -0.00002
O1 -0.00244 -0.00170 0.00278
O2 -0.00042 0.00119 -0.00160
O3 -0.00093 0.00004 0.00018
O4 0.00196 -0.00125 0.00004
O5 -0.00078 -0.00150 0.00153
O6 0.00083 0.00084 0.00007
O7 0.00095 0.00078 -0.00142
O8 -0.00124 0.00208 0.00063
O9 -0.00113 0.00120 0.00128
O10 0.00024 0.00137 -0.00002
O11 -0.00866 0.00047 -0.00168
O12 -0.00265 0.00128 -0.00485
O13 0.00311 0.00069 -0.00071
O14 0.07446 0.00625 -0.06206
O15 0.01409 -0.00050 -0.03190
O16 -0.00035 -0.00195 0.00400
O17 -0.00146 0.00015 0.00203
O18 0.00004 0.00176 -0.00126
O19 0.00104 0.00487 -0.00121
O20 -0.00698 -0.00138 0.00813
O21 -0.00603 -0.00007 0.00116
O22 -0.00601 0.00296 -0.00204
O23 -0.00080 0.00209 0.00089
O24 -0.00014 0.00028 -0.00249
O25 -0.00425 -0.00247 0.00295
O26 -0.00120 0.00171 -0.00422
O27 0.00333 -0.00243 0.00121
O28 -0.00054 -0.00275 0.00075
O29 -0.00048 -0.01205 0.01560
O30 -0.00606 -0.00106 0.00284
O31 0.00073 0.00001 -0.00133
O32 0.00136 -0.00263 0.00016
O33 0.00127 -0.00012 0.00226
O34 0.00016 0.00016 -0.00102
O35 -0.00072 -0.00155 -0.00187
O36 0.00111 -0.00388 -0.00360
Se1 0.00510 -0.00122 -0.00106
Se2 0.00019 -0.00144 -0.00262
Se3 0.00041 0.00004 0.00045
Se4 -0.00315 0.00199 -0.00059
Se5 0.00064 0.00130 0.00588
Se6 0.00458 -0.00147 -0.00265
Se7 -0.06849 -0.00177 0.07781
Se8 -0.00121 -0.00017 0.00137
Se9 0.00460 0.00189 0.00067
Se10 0.00007 -0.00366 -0.00081
Se11 -0.00214 0.00377 0.00289
Se12 0.00548 0.00324 -0.00351
Sr1 0.00249 -0.00276 -0.00093
Sr2 0.01217 -0.00782 0.00143
Sr3 0.00048 0.00203 0.00157
Sr4 -0.00626 0.00018 -0.00277
Cd1 0.00000 -0.00192 -0.00036
Cd2 0.00271 0.00084 -0.00011
Cd3 0.00281 -0.00136 0.00014
Cd4 -0.00813 0.01167 -0.00106
Eu1 -0.00110 0.00108 -0.00002
Eu2 -0.00159 -0.00059 0.00061
Eu3 -0.00002 -0.00038 -0.00164
Eu4 -0.00098 0.00364 0.00008

O14 moved by 0.00631 0.01361 0.00001
O1 -0.00189 -0.00028 0.00190
O2 -0.00001 0.00222 -0.00245
O3 -0.00038 -0.00034 -0.00076
O4 -0.00060 -0.00275 -0.00629
O5 -0.00131 -0.00143 0.00145
O6 0.00070 0.00027 -0.00125
O7 0.00146 -0.00048 -0.00176
O8 -0.00306 0.00291 0.00191
O9 -0.00156 0.00140 0.00142
O10 -0.00130 0.00183 -0.00070
O11 -0.00228 -0.00436 -0.00011
O12 0.00470 -0.00287 -0.00040
O13 -0.00068 -0.00237 0.00082
O14 -0.03386 -0.10953 0.08840
O15 -0.00933 -0.00427 -0.01023
O16 0.00020 -0.00223 0.00226
O17 -0.00117 0.00020 0.00124
O18 0.00076 0.00195 -0.00098
O19 -0.00139 0.00555 -0.00050
O20 0.00152 -0.00404 -0.00202
O21 0.00158 0.00014 0.00238
O22 -0.00354 0.00094 -0.00128
O23 -0.00230 0.00262 0.00211
O24 -0.00120 0.00032 -0.00342
O25 0.00145 -0.00141 0.00065
O26 -0.00103 0.00205 -0.00508
O27 0.00277 0.00027 0.00092
O28 -0.00046 -0.00056 0.00094
O29 0.01560 0.01394 -0.03788
O30 0.00446 0.00128 -0.00410
O31 0.00059 0.00086 -0.00181
O32 0.00167 -0.00158 -0.00094
O33 0.00157 0.00087 0.00325
O34 -0.00053 0.00373 0.00006
O35 0.00110 0.00554 0.00165
O36 0.01123 0.01087 0.00954
Se1 0.00495 -0.00249 0.00011
Se2 0.00109 -0.00294 -0.00103
Se3 -0.00010 -0.00047 0.00239
Se4 -0.00390 0.00155 -0.00005
Se5 -0.00457 -0.00010 -0.01003
Se6 0.00036 0.00051 -0.00002
Se7 0.02714 0.06454 -0.05098
Se8 -0.00058 -0.00135 0.00074
Se9 -0.00279 0.00407 0.00074
Se10 0.00114 -0.00703 -0.00096
Se11 -0.00127 0.00275 0.00374
Se12 -0.00495 0.00256 0.00269
Sr1 0.00004 -0.00132 0.00153
Sr2 0.00309 0.00193 -0.00279
Sr3 0.00094 0.00341 0.00216
Sr4 0.00153 0.01472 0.00953
Cd1 0.00016 0.00019 0.00087
Cd2 0.00033 0.00224 -0.00028
Cd3 -0.00084 -0.00057 -0.00050
Cd4 0.00122 0.01451 0.00050
Eu1 -0.00124 -0.00035 0.00040
Eu2 0.00241 -0.00619 0.00476
Eu3 -0.00018 -0.00432 -0.00024
Eu4 -0.00746 -0.00709 -0.00224

O14 moved by -0.00631 -0.01361 -0.00001
O1 -0.00240 -0.00274 0.00291
O2 -0.00024 0.00054 -0.00174
O3 -0.00018 -0.00008 0.00012
O4 0.00116 0.00053 0.01180
O5 -0.00002 -0.00305 0.00192
O6 0.00088 0.00283 -0.00203
O7 0.00300 0.00253 -0.00155
O8 0.00179 -0.00261 -0.00334
O9 -0.00101 0.00050 0.00054
O10 0.00123 0.00076 0.00016
O11 0.00329 0.00542 0.00215
O12 -0.00095 0.00173 -0.00226
O13 0.00255 0.00122 -0.00181
O14 0.03624 0.11292 -0.09197
O15 0.01008 -0.00061 0.01123
O16 0.00007 -0.00190 0.00406
O17 -0.00124 0.00095 0.00203
O18 -0.00032 -0.00034 -0.00030
O19 0.00205 -0.00478 -0.00264
O20 -0.00186 0.00371 0.00284
O21 -0.00426 0.00173 0.00144
O22 -0.00449 0.00385 -0.00157
O23 0.00082 0.00079 -0.00114
O24 0.00062 -0.00056 -0.00188
O25 -0.00155 -0.00009 0.00136
O26 -0.00099 0.00098 -0.00340
O27 0.00354 -0.00464 0.00209
O28 -0.00079 -0.00453 0.00309
O29 -0.01499 -0.01422 0.04006
O30 -0.00599 -0.00021 0.00218
O31 -0.00025 -0.00151 -0.00141
O32 0.00087 -0.00251 0.00052
O33 -0.00114 0.00038 0.00038
O34 -0.00184 -0.00150 -0.00128
O35 -0.00264 -0.00551 -0.00419
O36 -0.00987 -0.01020 -0.01295
Se1 0.00466 0.00049 -0.00095
Se2 0.00020 0.00143 -0.00381
Se3 0.00011 0.00010 0.00063
Se4 -0.00369 0.00045 0.00050
Se5 0.00473 0.00028 0.01223
Se6 0.00322 -0.00343 -0.00326
Se7 -0.03051 -0.05988 0.05344
Se8 -0.00033 0.00365 0.00249
Se9 0.00355 -0.00697 -0.00408
Se10 0.00279 0.00151 -0.00242
Se11 -0.00374 0.00622 0.00197
Se12 0.00517 -0.00472 -0.00311
Sr1 0.00083 -0.00279 -0.00032
Sr2 -0.00075 -0.00450 0.00077
Sr3 -0.00005 -0.00114 -0.00066
Sr4 -0.00239 -0.01105 -0.00859
Cd1 -0.00151 -0.00112 0.00153
Cd2 0.00086 0.00223 -0.00068
Cd3 -0.00002 -0.00061 0.00146
Cd4 0.00355 -0.01342 -0.00028
Eu1 -0.00126 0.00227 0.00008
Eu2 -0.00093 0.00370 -0.00199
Eu3 0.00178 0.00031 -0.00113
Eu4 0.00256 0.00724 0.00073

O14 moved by 0.00226 0.00079 0.01481
O1 -0.00277 -0.00216 0.00465
O2 0.00006 0.00027 0.00026
O3 0.00022 -0.00014 0.00225
O4 0.00260 -0.00710 0.02731
O5 -0.00070 -0.00436 0.00185
O6 -0.00278 -0.00076 0.00904
O7 -0.00477 0.00055 -0.00037
O8 0.00000 -0.00149 -0.00374
O9 -0.00111 0.00144 0.00130
O10 0.00385 -0.00056 0.00404
O11 0.00732 0.00106 -0.00104
O12 0.00525 -0.00156 0.00126
O13 0.00429 0.00342 0.00118
O14 0.04638 0.05979 -0.38935
O15 0.02748 -0.02399 0.01876
O16 -0.00060 -0.00288 0.00727
O17 -0.00099 0.00091 0.00371
O18 -0.00035 0.00009 -0.00132
O19 -0.00010 0.00283 -0.00577
O20 -0.00937 -0.00206 0.00426
O21 -0.00433 0.00241 -0.00356
O22 -0.00463 0.00350 -0.00278
O23 -0.00306 0.00439 0.00705
O24 0.00360 -0.00155 0.00286
O25 0.00460 0.00255 -0.00428
O26 -0.00136 0.00118 -0.00248
O27 0.00238 -0.00409 0.00049
O28 0.00060 -0.00411 -0.00179
O29 -0.01589 -0.03535 -0.01178
O30 -0.00564 -0.00124 0.00253
O31 -0.00156 -0.00435 0.00076
O32 0.00094 -0.00232 0.00304
O33 0.00573 0.00026 0.00980
O34 -0.00059 0.00240 -0.00389
O35 -0.00202 -0.00184 -0.00167
O36 -0.00157 0.00303 -0.00684
Se1 0.00313 -0.00256 -0.00666
Se2 0.00006 0.00512 -0.01247
Se3 -0.00011 0.00066 -0.00224
Se4 -0.00289 0.00470 -0.00967
Se5 -0.00166 -0.00197 0.00555
Se6 0.00638 0.00173 -0.00441
Se7 -0.05634 -0.02244 0.33561
Se8 -0.00055 0.00320 0.00282
Se9 -0.00724 -0.00422 0.00147
Se10 0.00123 -0.00390 0.00262
Se11 -0.00177 0.00605 0.00200
Se12 0.01039 0.00322 0.00268
Sr1 0.00125 -0.00329 -0.00392
Sr2 -0.00111 -0.00304 0.00946
Sr3 -0.00434 -0.00234 -0.00902
Sr4 -0.00060 0.00943 0.01483
Cd1 0.00109 -0.00654 -0.00615
Cd2 0.00038 0.00387 -0.00232
Cd3 -0.00005 -0.00115 0.00549
Cd4 -0.00047 0.01044 0.00571
Eu1 -0.00095 0.00241 -0.00326
Eu2 -0.00040 0.00876 -0.00426
Eu3 0.00104 -0.00017 -0.00251
Eu4 0.00245 0.00382 0.00565

O14 moved by -0.00226 -0.00079 -0.01481
O1 -0.00151 -0.00081 0.00012
O2 -0.00030 0.00250 -0.00444
O3 -0.00078 -0.00029 -0.00291
O4 -0.00197 0.00472 -0.02163
O5 -0.00062 -0.00012 0.00151
O6 0.00441 0.00390 -0.01251
O7 0.00937 0.00151 -0.00294
O8 -0.00135 0.00190 0.00243
O9 -0.00145 0.00045 0.00070
O10 -0.00391 0.00314 -0.00458
O11 -0.00642 -0.00008 0.00302
O12 -0.00151 0.00039 -0.00396
O13 -0.00253 -0.00467 -0.00208
O14 -0.04974 -0.06798 0.41143
O15 -0.02742 0.01987 -0.01860
O16 0.00088 -0.00124 -0.00096
O17 -0.00144 0.00020 -0.00045
O18 0.00079 0.00155 0.00005
O19 0.00080 -0.00214 0.00260
O20 0.00894 0.00165 -0.00344
O21 0.00171 -0.00053 0.00735
O22 -0.00341 0.00127 -0.00004
O23 0.00154 -0.00099 -0.00607
O24 -0.00422 0.00135 -0.00821
O25 -0.00469 -0.00407 0.00630
O26 -0.00066 0.00186 -0.00604
O27 0.00390 -0.00022 0.00249
O28 -0.00185 -0.00095 0.00584
O29 0.01631 0.03502 0.01554
O30 0.00420 0.00232 -0.00452
O31 0.00189 0.00369 -0.00398
O32 0.00162 -0.00172 -0.00346
O33 -0.00528 0.00101 -0.00621
O34 -0.00178 -0.00015 0.00265
O35 0.00054 0.00198 -0.00077
O36 0.00330 -0.00193 0.00385
Se1 0.00650 0.00052 0.00586
Se2 0.00125 -0.00665 0.00777
Se3 0.00012 -0.00103 0.00526
Se4 -0.00474 -0.00279 0.01020
Se5 0.00170 0.00218 -0.00372
Se6 -0.00284 -0.00471 0.00112
Se7 0.05998 0.03565 -0.36096
Se8 -0.00037 -0.00098 0.00034
Se9 0.00800 0.00145 -0.00473
Se10 0.00273 -0.00163 -0.00600
Se11 -0.00321 0.00288 0.00376
Se12 -0.01021 -0.00531 -0.00295
Sr1 -0.00037 -0.00080 0.00517
Sr2 0.00342 0.00055 -0.01160
Sr3 0.00533 0.00471 0.01063
Sr4 -0.00024 -0.00465 -0.01292
Cd1 -0.00247 0.00577 0.00865
Cd2 0.00080 0.00059 0.00140
Cd3 -0.00082 0.00000 -0.00460
Cd4 0.00470 -0.00854 -0.00562
Eu1 -0.00154 -0.00051 0.00372
Eu2 0.00182 -0.01142 0.00706
Eu3 0.00054 -0.00388 0.00119
Eu4 -0.00738 -0.00377 -0.00718

O15 moved by 0.01500 0.00001 0.00002
O1 -0.00284 -0.00301 0.00476
O2 -0.00041 0.00259 -0.00308
O3 0.00100 -0.00060 -0.00046
O4 0.00009 -0.00154 0.00693
O5 -0.00019 -0.00322 0.00191
O6 0.00039 0.00140 -0.00681
O7 0.01314 0.00502 -0.00346
O8 0.00105 -0.00436 -0.00272
O9 0.00001 -0.00086 0.00167
O10 0.00021 0.00096 0.00019
O11 0.00312 0.00082 0.00222
O12 0.00329 -0.00096 -0.00038
O13 -0.00231 0.00201 -0.00205
O14 -0.01249 -0.00338 0.02814
O15 -0.34726 0.09468 -0.07557
O16 0.00214 -0.00232 0.00249
O17 0.00187 0.00430 0.00277
O18 0.00259 -0.00307 0.00009
O19 -0.00383 -0.00255 -0.00414
O20 -0.00313 0.00135 -0.00076
O21 -0.00187 0.00490 -0.00128
O22 0.01644 0.00113 0.00135
O23 -0.00019 0.00096 0.00331
O24 0.00136 -0.00458 0.00300
O25 0.00816 -0.00005 -0.00037
O26 -0.00032 0.00110 -0.00405
O27 0.00469 -0.00293 0.00284
O28 -0.00183 -0.00137 0.00260
O29 0.04596 0.02574 0.01400
O30 -0.00130 0.00106 -0.00139
O31 -0.00027 -0.00062 -0.00118
O32 0.00118 -0.00124 -0.00079
O33 -0.00005 0.00119 0.00171
O34 -0.00350 0.00309 0.00053
O35 -0.00142 0.00254 -0.00220
O36 -0.00226 0.00025 -0.00376
Se1 0.00236 0.00047 -0.00436
Se2 0.00130 -0.00012 -0.00458
Se3 -0.00165 -0.00154 0.00271
Se4 -0.00454 -0.00057 0.00177
Se5 0.00272 -0.00473 0.00345
Se6 -0.01324 -0.00130 -0.00218
Se7 0.27168 -0.11916 0.04590
Se8 -0.00114 0.00738 0.00213
Se9 -0.00332 -0.00341 -0.00388
Se10 0.00576 -0.00231 -0.00239
Se11 -0.00420 0.00624 0.00273
Se12 0.00472 -0.00241 0.00213
Sr1 -0.00126 -0.00219 0.00023
Sr2 0.01122 -0.00368 -0.00681
Sr3 0.00574 0.00021 0.00265
Sr4 0.00214 -0.00143 -0.00533
Cd1 -0.00152 0.00338 0.00526
Cd2 -0.00020 0.00333 -0.00108
Cd3 -0.00340 -0.00145 0.00103
Cd4 -0.00070 0.00901 -0.00293
Eu1 -0.00253 0.00101 0.00034
Eu2 0.01674 0.00375 0.00197
Eu3 0.00160 -0.00257 -0.00120
Eu4 -0.00949 -0.00633 -0.00362

O15 moved by -0.01500 -0.00001 -0.00002
O1 -0.00145 0.00000 0.00003
O2 0.00018 0.00014 -0.00111
O3 -0.00155 0.00017 -0.00019
O4 0.00044 -0.00069 -0.00153
O5 -0.00112 -0.00125 0.00148
O6 0.00116 0.00174 0.00351
O7 -0.00865 -0.00300 0.00010
O8 -0.00235 0.00469 0.00133
O9 -0.00259 0.00277 0.00027
O10 -0.00030 0.00165 -0.00074
O11 -0.00210 0.00021 -0.00014
O12 0.00045 -0.00019 -0.00225
O13 0.00412 -0.00312 0.00109
O14 0.01510 0.00528 -0.03218
O15 0.32699 -0.08898 0.06778
O16 -0.00187 -0.00180 0.00376
O17 -0.00428 -0.00316 0.00050
O18 -0.00214 0.00475 -0.00138
O19 0.00456 0.00323 0.00094
O20 0.00285 -0.00175 0.00160
O21 -0.00076 -0.00308 0.00513
O22 -0.02469 0.00359 -0.00423
O23 -0.00128 0.00244 -0.00236
O24 -0.00189 0.00435 -0.00832
O25 -0.00832 -0.00146 0.00243
O26 -0.00171 0.00193 -0.00441
O27 0.00160 -0.00140 0.00018
O28 0.00059 -0.00374 0.00142
O29 -0.04408 -0.02612 -0.01015
O30 -0.00016 0.00001 -0.00057
O31 0.00062 -0.00002 -0.00204
O32 0.00134 -0.00284 0.00038
O33 0.00049 0.00007 0.00193
O34 0.00111 -0.00085 -0.00174
O35 -0.00013 -0.00247 -0.00033
O36 0.00380 0.00075 0.00054
Se1 0.00725 -0.00248 0.00354
Se2 -0.00001 -0.00141 -0.00025
Se3 0.00165 0.00119 0.00031
Se4 -0.00305 0.00256 -0.00132
Se5 -0.00263 0.00491 -0.00134
Se6 0.01680 -0.00165 -0.00101
Se7 -0.25391 0.11331 -0.03567
Se8 0.00020 -0.00517 0.00113
Se9 0.00407 0.00053 0.00042
Se10 -0.00180 -0.00318 -0.00099
Se11 -0.00080 0.00270 0.00297
Se12 -0.00456 0.00033 -0.00256
Sr1 0.00213 -0.00191 0.00099
Sr2 -0.00980 0.00131 0.00580
Sr3 -0.00498 0.00195 -0.00150
Sr4 -0.00289 0.00502 0.00582
Cd1 0.00020 -0.00426 -0.00276
Cd2 0.00137 0.00115 0.00012
Cd3 0.00250 0.00033 -0.00008
Cd4 0.00486 -0.00687 0.00283
Eu1 0.00006 0.00089 0.00014
Eu2 -0.01521 -0.00600 0.00074
Eu3 0.00000 -0.00145 -0.00016
Eu4 0.00459 0.00635 0.00209

O15 moved by 0.00631 0.01361 0.00001
O1 -0.00224 -0.00118 0.00214
O2 -0.00114 0.00540 -0.00428
O3 -0.00063 0.00042 -0.00067
O4 0.00010 -0.00093 0.00237
O5 -0.00100 -0.00193 0.00174
O6 0.00039 -0.00151 -0.00194
O7 0.00089 0.00058 -0.00093
O8 -0.00195 0.00201 0.00009
O9 -0.00284 0.00220 0.00030
O10 -0.00059 0.00166 -0.00009
O11 0.00020 0.00035 0.00067
O12 0.00185 -0.00071 -0.00160
O13 0.00071 0.00620 0.00036
O14 -0.00578 -0.00193 -0.00947
O15 -0.05799 -0.07280 -0.00888
O16 0.00039 -0.00310 0.00390
O17 0.00083 0.00336 0.00197
O18 -0.00026 0.00017 -0.00020
O19 -0.00016 0.00279 0.00335
O20 -0.00011 -0.00046 -0.00053
O21 -0.00052 0.00253 -0.00030
O22 0.00255 -0.00001 -0.00085
O23 -0.00038 -0.00092 0.00099
O24 -0.00420 -0.00114 -0.00645
O25 0.00118 -0.00115 0.00136
O26 -0.00094 0.00141 -0.00428
O27 0.00340 -0.00172 0.00173
O28 -0.00029 0.00013 0.00314
O29 0.04537 -0.01580 0.01128
O30 0.00019 0.00150 -0.00216
O31 0.00052 0.00053 -0.00150
O32 0.00269 -0.00386 -0.00279
O33 -0.00013 0.00022 0.00142
O34 -0.00030 0.00117 0.00027
O35 0.00232 0.00598 0.00004
O36 0.00048 0.00255 -0.00214
Se1 0.00606 0.00069 0.00167
Se2 0.00084 -0.00150 -0.00279
Se3 -0.00072 -0.00280 0.00465
Se4 -0.00352 0.00309 0.00127
Se5 -0.00220 -0.00990 0.00255
Se6 -0.00098 0.00241 -0.00194
Se7 0.00008 0.06906 -0.00017
Se8 0.00256 -0.00038 0.00103
Se9 0.00070 -0.00040 -0.00190
Se10 0.00022 -0.00520 -0.00307
Se11 -0.00221 0.00450 0.00269
Se12 -0.00004 -0.00241 0.00316
Sr1 -0.00002 -0.00179 0.00059
Sr2 0.00738 0.00292 -0.00537
Sr3 0.00699 0.01117 0.01144
Sr4 -0.00030 0.00424 0.00008
Cd1 0.00071 -0.00163 -0.00069
Cd2 0.00067 0.00156 -0.00054
Cd3 -0.00103 -0.00314 0.00047
Cd4 0.00305 -0.00117 0.00073
Eu1 -0.00167 0.00012 0.00016
Eu2 0.00573 0.00439 0.00027
Eu3 0.00041 -0.00286 -0.00048
Eu4 -0.00529 -0.00293 -0.00186

O15 moved by -0.00631 -0.01361 -0.00001
O1 -0.00204 -0.00181 0.00264
O2 0.00085 -0.00256 0.00006
O3 0.00005 -0.00083 0.00000
O4 0.00043 -0.00129 0.00295
O5 -0.00032 -0.00254 0.00163
O6 0.00121 0.00462 -0.00136
O7 0.00357 0.00146 -0.00238
O8 0.00063 -0.00164 -0.00146
O9 0.00027 -0.00030 0.00168
O10 0.00050 0.00095 -0.00049
O11 0.00079 0.00069 0.00139
O12 0.00186 -0.00042 -0.00109
O13 0.00114 -0.00756 -0.00141
O14 0.00880 0.00397 0.00488
O15 0.05904 0.06588 0.01125
O16 -0.00013 -0.00104 0.00242
O17 -0.00325 -0.00221 0.00128
O18 0.00069 0.00145 -0.00106
O19 0.00085 -0.00208 -0.00644
O20 -0.00017 0.00009 0.00133
O21 -0.00211 -0.00068 0.00419
O22 -0.01068 0.00480 -0.00199
O23 -0.00111 0.00431 -0.00009
O24 0.00357 0.00092 0.00109
O25 -0.00129 -0.00035 0.00067
O26 -0.00108 0.00163 -0.00422
O27 0.00288 -0.00261 0.00126
O28 -0.00096 -0.00520 0.00095
O29 -0.04431 0.01489 -0.00766
O30 -0.00162 -0.00042 0.00017
O31 -0.00017 -0.00115 -0.00174
O32 -0.00013 -0.00026 0.00232
O33 0.00054 0.00104 0.00217
O34 -0.00205 0.00104 -0.00148
O35 -0.00377 -0.00593 -0.00250
O36 0.00115 -0.00157 -0.00097
Se1 0.00358 -0.00270 -0.00244
Se2 0.00045 -0.00006 -0.00197
Se3 0.00075 0.00240 -0.00156
Se4 -0.00407 -0.00108 -0.00076
Se5 0.00230 0.01019 -0.00060
Se6 0.00458 -0.00534 -0.00134
Se7 -0.00497 -0.06281 0.00273
Se8 -0.00345 0.00262 0.00215
Se9 0.00008 -0.00251 -0.00147
Se10 0.00369 -0.00030 -0.00036
Se11 -0.00277 0.00445 0.00304
Se12 0.00014 0.00028 -0.00358
Sr1 0.00090 -0.00231 0.00066
Sr2 -0.00493 -0.00541 0.00323
Sr3 -0.00622 -0.00887 -0.01033
Sr4 -0.00045 -0.00058 0.00048
Cd1 -0.00208 0.00072 0.00310
Cd2 0.00051 0.00290 -0.00040
Cd3 0.00019 0.00195 0.00045
Cd4 0.00112 0.00319 -0.00079
Eu1 -0.00084 0.00181 0.00034
Eu2 -0.00370 -0.00575 0.00193
Eu3 0.00118 -0.00117 -0.00085
Eu4 0.00041 0.00308 0.00033

O15 moved by 0.00226 0.00079 0.01481
O1 -0.00313 -0.00352 0.00585
O2 0.00056 0.00064 -0.00304
O3 0.00112 -0.00042 0.00048
O4 0.00009 -0.00166 0.00906
O5 -0.00059 -0.00241 0.00263
O6 -0.00802 0.00295 0.00678
O7 0.00343 0.00126 -0.00257
O8 0.00010 -0.00127 -0.00261
O9 -0.00156 0.00118 -0.00051
O10 0.00049 0.00148 0.00118
O11 0.00272 0.00040 0.00121
O12 0.00337 -0.00111 0.00122
O13 0.00081 0.00472 -0.00260
O14 0.03150 -0.02659 0.01672
O15 -0.11698 0.02837 -0.14476
O16 0.00108 -0.00223 0.00166
O17 0.00295 0.00529 0.00339
O18 0.00121 0.00205 -0.00262
O19 0.00108 0.00733 0.00325
O20 -0.00080 -0.00096 0.00262
O21 -0.00185 -0.00053 0.00226
O22 0.00216 0.00152 -0.00465
O23 0.00028 0.00073 0.00455
O24 0.00408 -0.00533 0.00403
O25 -0.00218 -0.00124 0.00213
O26 -0.00117 0.00103 -0.00172
O27 0.00344 -0.00238 0.00260
O28 -0.00029 -0.00176 -0.00138
O29 0.02501 0.00724 -0.00362
O30 -0.00201 -0.00030 0.00131
O31 -0.00027 -0.00066 -0.00054
O32 0.00082 -0.00367 0.00006
O33 0.00179 0.00011 0.00515
O34 -0.00018 0.00181 0.00071
O35 -0.00213 0.00050 -0.00313
O36 -0.00186 0.00039 -0.00555
Se1 0.00238 0.00094 -0.00582
Se2 0.00075 -0.00023 -0.00669
Se3 -0.00174 -0.00128 0.00157
Se4 -0.00289 0.00550 -0.00455
Se5 -0.00048 -0.00249 0.00794
Se6 -0.00173 -0.00028 0.00060
Se7 0.06639 -0.02529 0.07097
Se8 -0.00150 0.00155 0.00505
Se9 -0.00186 -0.00078 -0.00495
Se10 -0.00065 -0.00683 -0.00082
Se11 -0.00235 0.00500 0.00024
Se12 0.00197 0.00122 -0.00325
Sr1 -0.00047 -0.00245 -0.00217
Sr2 -0.00904 0.00126 0.01683
Sr3 0.00745 0.00666 0.02493
Sr4 -0.00068 -0.00080 -0.00759
Cd1 0.00040 -0.00166 0.00222
Cd2 0.00045 0.00323 -0.00277
Cd3 -0.00062 -0.00071 0.00334
Cd4 -0.00017 0.00813 -0.00067
Eu1 -0.00116 0.00114 0.00003
Eu2 0.00413 -0.00060 0.00992
Eu3 0.00117 -0.00115 -0.00323
Eu4 -0.00477 -0.00303 -0.00071

O15 moved by -0.00226 -0.00079 -0.01481
O1 -0.00114 0.00055 -0.00110
O2 -0.00081 0.00211 -0.00111
O3 -0.00170 -0.00001 -0.00114
O4 0.00045 -0.00057 -0.00370
O5 -0.00073 -0.00207 0.00073
O6 0.00982 0.00013 -0.01029
O7 0.00098 0.00078 -0.00072
O8 -0.00141 0.00163 0.00122
O9 -0.00101 0.00073 0.00249
O10 -0.00057 0.00111 -0.00174
O11 -0.00169 0.00065 0.00084
O12 0.00035 -0.00002 -0.00391
O13 0.00101 -0.00597 0.00169
O14 -0.02766 0.02766 -0.02055
O15 0.11595 -0.03026 0.14746
O16 -0.00083 -0.00190 0.00469
O17 -0.00546 -0.00427 -0.00015
O18 -0.00079 -0.00042 0.00135
O19 -0.00037 -0.00651 -0.00633
O20 0.00051 0.00058 -0.00183
O21 -0.00078 0.00239 0.00157
O22 -0.01031 0.00325 0.00184
O23 -0.00178 0.00270 -0.00367
O24 -0.00472 0.00521 -0.00946
O25 0.00204 -0.00026 -0.00011
O26 -0.00085 0.00201 -0.00679
O27 0.00283 -0.00195 0.00038
O28 -0.00094 -0.00334 0.00540
O29 -0.02477 -0.00826 0.00667
O30 0.00057 0.00138 -0.00331
O31 0.00062 0.00001 -0.00269
O32 0.00172 -0.00036 -0.00046
O33 -0.00137 0.00116 -0.00158
O34 -0.00216 0.00039 -0.00195
O35 0.00062 -0.00046 0.00066
O36 0.00343 0.00060 0.00238
Se1 0.00726 -0.00299 0.00505
Se2 0.00054 -0.00127 0.00192
Se3 0.00178 0.00094 0.00141
Se4 -0.00471 -0.00361 0.00506
Se5 0.00059 0.00272 -0.00597
Se6 0.00540 -0.00265 -0.00390
Se7 -0.06696 0.02937 -0.06807
Se8 0.00059 0.00070 -0.00186
Se9 0.00262 -0.00215 0.00159
Se10 0.00454 0.00132 -0.00254
Se11 -0.00262 0.00395 0.00551
Se12 -0.00182 -0.00333 0.00288
Sr1 0.00135 -0.00165 0.00343
Sr2 0.01078 -0.00371 -0.01866
Sr3 -0.00759 -0.00514 -0.02539
Sr4 -0.00008 0.00443 0.00813
Cd1 -0.00176 0.00078 0.00016
Cd2 0.00073 0.00122 0.00183
Cd3 -0.00024 -0.00045 -0.00240
Cd4 0.00432 -0.00601 0.00064
Eu1 -0.00132 0.00077 0.00043
Eu2 -0.00275 -0.00192 -0.00718
Eu3 0.00041 -0.00289 0.00191
Eu4 -0.00006 0.00320 -0.00077

O16 moved by 0.01500 0.00001 0.00002
O1 0.00188 0.00046 -0.00088
O2 -0.00048 0.00157 -0.00034
O3 -0.00232 0.00152 0.00027
O4 0.00060 -0.00113 0.00254
O5 -0.00109 -0.00223 0.00134
O6 0.00406 0.00228 -0.00355
O7 0.00108 0.01046 -0.01397
O8 -0.00056 0.00192 -0.00026
O9 -0.00113 0.00266 0.00200
O10 -0.00017 0.00095 0.00028
O11 0.00050 0.00089 0.00051
O12 0.00084 0.00011 -0.00147
O13 0.00153 -0.00132 -0.00007
O14 0.00195 0.00078 -0.00298
O15 0.00230 -0.00295 0.00115
O16 -0.05960 -0.00881 0.05396
O17 -0.00190 -0.00676 0.00063
O18 -0.00144 0.00022 0.00017
O19 0.00061 0.00059 -0.00182
O20 -0.00012 -0.00040 0.00011
O21 -0.00101 0.00057 0.00246
O22 -0.01982 -0.00033 0.03096
O23 0.00424 0.00317 -0.00575
O24 0.00377 0.00133 -0.00269
O25 -0.00035 -0.00047 -0.00022
O26 -0.00242 0.00169 -0.00443
O27 0.00267 -0.00212 0.00108
O28 -0.00044 -0.00267 0.00167
O29 0.00147 -0.00045 0.00152
O30 -0.00050 0.00045 -0.00117
O31 0.00058 -0.00053 -0.00166
O32 0.00614 -0.00449 0.00199
O33 0.00581 -0.00095 0.00467
O34 -0.00041 0.00087 -0.00087
O35 -0.00057 -0.00097 -0.00155
O36 0.00073 0.00027 -0.00168
Se1 0.00019 -0.00507 0.00287
Se2 -0.00046 -0.00050 -0.00238
Se3 0.00343 0.00146 0.00012
Se4 -0.00855 0.00066 0.00080
Se5 0.00023 0.00094 0.00083
Se6 0.06558 0.00530 -0.07164
Se7 -0.00427 0.00270 0.00253
Se8 -0.00091 -0.00076 -0.00152
Se9 0.00008 -0.00210 -0.00122
Se10 0.00144 -0.00280 -0.00093
Se11 -0.00190 0.00444 0.00350
Se12 -0.00012 -0.00091 0.00020
Sr1 0.00671 -0.00041 0.00356
Sr2 0.00133 -0.00197 -0.00168
Sr3 -0.01116 0.00731 -0.00159
Sr4 -0.00248 0.00234 0.00134
Cd1 -0.00240 -0.00421 0.00024
Cd2 0.00147 0.00034 0.00017
Cd3 0.00327 -0.00126 0.00149
Cd4 0.00183 0.00069 0.00039
Eu1 0.00600 -0.00340 0.00048
Eu2 -0.00214 -0.00050 0.00139
Eu3 -0.00082 -0.00039 -0.00141
Eu4 -0.00278 0.00192 0.00052

O16 moved by -0.01500 -0.00001 -0.00002
O1 -0.00612 -0.00344 0.00563
O2 0.00022 0.00123 -0.00384
O3 0.00174 -0.00192 -0.00089
O4 -0.00006 -0.00110 0.00283
O5 -0.00023 -0.00225 0.00203
O6 -0.00243 0.00082 0.00022
O7 0.00365 -0.00830 0.01095
O8 -0.00074 -0.00156 -0.00113
O9 -0.00144 -0.00075 -0.00002
O10 0.00009 0.00166 -0.00084
O11 0.00053 0.00015 0.00154
O12 0.00289 -0.00125 -0.00123
O13 0.00027 0.00009 -0.00088
O14 0.00098 0.00110 -0.00136
O15 -0.00171 -0.00167 -0.00024
O16 0.05867 0.00446 -0.04640
O17 -0.00056 0.00784 0.00264
O18 0.00186 0.00139 -0.00142
O19 0.00008 0.00014 -0.00132
O20 -0.00020 0.00002 0.00070
O21 -0.00164 0.00130 0.00135
O22 0.01175 0.00486 -0.03346
O23 -0.00567 0.00022 0.00656
O24 -0.00430 -0.00150 -0.00266
O25 0.00025 -0.00103 0.00221
O26 0.00039 0.00136 -0.00410
O27 0.00361 -0.00221 0.00190
O28 -0.00081 -0.00241 0.00237
O29 -0.00126 -0.00037 0.00177
O30 -0.00095 0.00065 -0.00083
O31 -0.00022 -0.00011 -0.00156
O32 -0.00370 0.00048 -0.00248
O33 -0.00546 0.00223 -0.00111
O34 -0.00195 0.00135 -0.00036
O35 -0.00093 0.00104 -0.00093
O36 0.00083 0.00071 -0.00149
Se1 0.00941 0.00303 -0.00358
Se2 0.00176 -0.00101 -0.00241
Se3 -0.00339 -0.00186 0.00289
Se4 0.00093 0.00131 -0.00035
Se5 -0.00009 -0.00072 0.00117
Se6 -0.06097 -0.00807 0.06667
Se7 0.00124 0.00245 0.00046
Se8 0.00000 0.00300 0.00469
Se9 0.00065 -0.00083 -0.00214
Se10 0.00248 -0.00271 -0.00245
Se11 -0.00309 0.00451 0.00226
Se12 0.00028 -0.00121 -0.00058
Sr1 -0.00582 -0.00359 -0.00220
Sr2 0.00110 -0.00057 -0.00036
Sr3 0.01204 -0.00490 0.00311
Sr4 0.00174 0.00128 -0.00082
Cd1 0.00098 0.00333 0.00216
Cd2 -0.00029 0.00411 -0.00111
Cd3 -0.00413 0.00003 -0.00052
Cd4 0.00231 0.00143 -0.00045
Eu1 -0.00843 0.00530 -0.00003
Eu2 0.00357 -0.00208 0.00136
Eu3 0.00240 -0.00367 0.00009
Eu4 -0.00212 -0.00177 -0.00200

O16 moved by 0.00631 0.01361 0.00001
O1 0.00302 0.00017 -0.00109
O2 -0.00035 0.00334 -0.00222
O3 0.00061 0.00309 0.00112
O4 0.00056 -0.00043 0.00117
O5 -0.00046 -0.00145 0.00105
O6 0.00210 0.00060 -0.00138
O7 0.00948 0.01000 -0.03458
O8 0.00023 0.00398 0.00024
O9 0.00201 0.00441 0.00398
O10 0.00119 0.00414 -0.00122
O11 0.00123 0.00038 -0.00075
O12 0.00251 -0.00016 -0.00092
O13 0.00096 0.00056 0.00012
O14 0.00157 0.00077 -0.00325
O15 0.00089 -0.00349 0.00068
O16 -0.03074 -0.10354 0.10162
O17 -0.00457 0.00568 0.00363
O18 0.00009 0.00028 0.00061
O19 0.00040 0.00005 -0.00199
O20 -0.00139 0.00034 0.00129
O21 -0.00221 0.00149 0.00089
O22 -0.01351 0.00041 -0.00983
O23 0.00168 -0.00116 -0.00259
O24 0.00331 -0.00047 -0.00218
O25 -0.00010 -0.00161 0.00126
O26 -0.00146 0.00075 -0.00903
O27 0.00238 -0.00174 0.00071
O28 -0.00072 -0.00194 0.00149
O29 -0.00045 -0.00169 0.00149
O30 -0.00042 0.00148 -0.00137
O31 -0.00249 0.00370 -0.00471
O32 -0.00043 -0.00561 -0.00174
O33 0.00348 -0.00113 0.00274
O34 -0.00124 0.00106 -0.00112
O35 -0.00240 0.00203 0.00112
O36 0.00092 0.00091 -0.00100
Se1 -0.00169 0.00160 0.00252
Se2 0.00022 -0.00406 -0.00104
Se3 -0.00006 -0.00445 0.00132
Se4 -0.00551 0.00662 0.00256
Se5 0.00066 -0.00212 -0.00040
Se6 0.03412 0.06355 -0.06451
Se7 -0.00300 0.00429 0.00309
Se8 -0.00316 -0.00190 -0.00373
Se9 0.00044 -0.00023 -0.00147
Se10 0.00177 -0.00311 -0.00048
Se11 -0.00261 0.00353 0.00493
Se12 0.00043 -0.00196 0.00061
Sr1 0.00353 0.00749 0.00726
Sr2 0.00176 0.00081 0.00017
Sr3 0.00057 0.00548 -0.00124
Sr4 -0.00103 0.00246 0.00144
Cd1 -0.00605 -0.00635 -0.00107
Cd2 -0.00042 -0.00039 -0.00011
Cd3 0.00237 -0.00529 0.00445
Cd4 0.00159 -0.00006 0.00096
Eu1 0.00109 0.01139 0.00154
Eu2 0.00032 -0.00142 0.00043
Eu3 0.00097 -0.00179 -0.00024
Eu4 -0.00192 0.00073 -0.00121

O16 moved by -0.00631 -0.01361 -0.00001
O1 -0.00721 -0.00316 0.00581
O2 0.00010 -0.00056 -0.00195
O3 -0.00116 -0.00356 -0.00177
O4 -0.00003 -0.00179 0.00418
O5 -0.00085 -0.00302 0.00231
O6 -0.00047 0.00252 -0.00197
O7 -0.00519 -0.00825 0.03227
O8 -0.00154 -0.00363 -0.00161
O9 -0.00453 -0.00245 -0.00197
O10 -0.00126 -0.00150 0.00065
O11 -0.00019 0.00068 0.00281
O12 0.00122 -0.00096 -0.00177
O13 0.00083 -0.00176 -0.00106
O14 0.00137 0.00113 -0.00110
O15 -0.00032 -0.00111 0.00022
O16 0.03114 0.09805 -0.09675
O17 0.00221 -0.00456 -0.00037
O18 0.00032 0.00130 -0.00183
O19 0.00031 0.00068 -0.00115
O20 0.00108 -0.00073 -0.00049
O21 -0.00046 0.00039 0.00291
O22 0.00529 0.00466 0.00695
O23 -0.00312 0.00449 0.00349
O24 -0.00385 0.00023 -0.00313
O25 0.00001 0.00012 0.00070
O26 -0.00056 0.00229 0.00045
O27 0.00388 -0.00259 0.00226
O28 -0.00053 -0.00314 0.00255
O29 0.00066 0.00089 0.00180
O30 -0.00102 -0.00038 -0.00063
O31 0.00280 -0.00427 0.00142
O32 0.00299 0.00152 0.00134
O33 -0.00307 0.00239 0.00085
O34 -0.00111 0.00115 -0.00011
O35 0.00087 -0.00195 -0.00357
O36 0.00064 0.00008 -0.00217
Se1 0.01123 -0.00354 -0.00330
Se2 0.00107 0.00248 -0.00373
Se3 0.00006 0.00409 0.00169
Se4 -0.00211 -0.00465 -0.00210
Se5 -0.00052 0.00231 0.00239
Se6 -0.03019 -0.06618 0.06231
Se7 -0.00002 0.00082 -0.00010
Se8 0.00222 0.00416 0.00685
Se9 0.00029 -0.00273 -0.00187
Se10 0.00214 -0.00240 -0.00290
Se11 -0.00238 0.00541 0.00084
Se12 -0.00026 -0.00015 -0.00097
Sr1 -0.00259 -0.01152 -0.00624
Sr2 0.00069 -0.00333 -0.00218
Sr3 0.00044 -0.00314 0.00275
Sr4 0.00028 0.00116 -0.00093
Cd1 0.00467 0.00545 0.00349
Cd2 0.00158 0.00482 -0.00081
Cd3 -0.00329 0.00402 -0.00348
Cd4 0.00256 0.00217 -0.00103
Eu1 -0.00384 -0.00852 -0.00124
Eu2 0.00111 -0.00113 0.00234
Eu3 0.00063 -0.00224 -0.00108
Eu4 -0.00298 -0.00054 -0.00026

O16 moved by 0.00226 0.00079 0.01481
O1 -0.00655 -0.00389 0.00576
O2 0.00134 -0.00068 -0.00816
O3 0.00124 0.00145 -0.00470
O4 -0.00004 -0.00135 0.00487
O5 -0.00155 -0.00466 0.00355
O6 0.00440 0.00539 -0.00900
O7 -0.01532 -0.03421 -0.01835
O8 -0.00106 -0.00179 -0.00018
O9 -0.00378 -0.00004 -0.00331
O10 -0.00060 -0.00026 -0.00028
O11 -0.00059 0.00121 0.00576
O12 0.00698 -0.00052 0.00604
O13 0.00109 -0.00119 -0.00261
O14 0.00070 0.00032 0.00194
O15 -0.00005 -0.00135 -0.00095
O16 0.04379 0.08181 -0.40272
O17 -0.00238 0.00702 -0.00225
O18 0.00377 0.00509 -0.00059
O19 0.00057 0.00092 0.00034
O20 -0.00275 0.00307 0.00752
O21 0.00302 -0.00098 0.00854
O22 0.02292 -0.02007 0.01389
O23 -0.00835 -0.00117 0.00399
O24 -0.00373 0.00087 -0.00779
O25 -0.00231 -0.00189 0.00908
O26 -0.00130 -0.00386 0.00858
O27 0.00586 -0.00362 0.00514
O28 -0.00065 -0.00354 0.00365
O29 -0.00733 -0.00086 0.00329
O30 -0.00172 0.00018 0.00178
O31 0.00045 -0.00231 -0.00039
O32 0.00579 -0.00352 -0.00147
O33 0.00592 -0.00089 0.00481
O34 -0.00115 0.00102 0.00195
O35 -0.00001 -0.00090 -0.00424
O36 0.00082 0.00066 -0.00164
Se1 0.01497 0.00399 0.00227
Se2 0.00120 0.00078 -0.00372
Se3 -0.00201 -0.00366 0.00794
Se4 -0.01448 -0.00014 0.00628
Se5 -0.00117 0.00178 0.00306
Se6 -0.05118 -0.04397 0.37057
Se7 0.00346 0.00583 -0.00086
Se8 -0.00204 -0.00044 0.00714
Se9 0.00115 0.00123 -0.01166
Se10 0.00202 -0.00220 -0.00507
Se11 -0.00214 0.00852 -0.00604
Se12 -0.00127 -0.00305 -0.00699
Sr1 0.00147 -0.00004 0.00861
Sr2 -0.00389 -0.00482 -0.01009
Sr3 -0.00020 -0.00122 0.01089
Sr4 0.00020 0.00058 -0.00468
Cd1 0.00559 0.00273 0.00989
Cd2 0.00069 0.00374 -0.00200
Cd3 -0.00124 0.01085 -0.00613
Cd4 0.00261 0.00267 -0.00349
Eu1 -0.00195 0.00975 0.00551
Eu2 0.00110 -0.00172 0.00596
Eu3 0.00053 -0.00007 -0.00287
Eu4 -0.00084 -0.00656 -0.00642

O16 moved by -0.00226 -0.00079 -0.01481
O1 0.00226 0.00088 -0.00095
O2 -0.00158 0.00344 0.00394
O3 -0.00178 -0.00190 0.00407
O4 0.00057 -0.00089 0.00056
O5 0.00025 0.00021 -0.00017
O6 -0.00282 -0.00224 0.00567
O7 0.01958 0.03591 0.01455
O8 -0.00025 0.00209 -0.00124
O9 0.00116 0.00187 0.00525
O10 0.00049 0.00282 -0.00026
O11 0.00160 -0.00020 -0.00371
O12 -0.00330 -0.00064 -0.00873
O13 0.00070 -0.00003 0.00163
O14 0.00223 0.00157 -0.00628
O15 0.00063 -0.00324 0.00181
O16 -0.03790 -0.07483 0.38234
O17 -0.00003 -0.00581 0.00557
O18 -0.00337 -0.00349 -0.00075
O19 0.00013 -0.00017 -0.00347
O20 0.00251 -0.00348 -0.00677
O21 -0.00564 0.00282 -0.00470
O22 -0.03059 0.02444 -0.01622
O23 0.00698 0.00461 -0.00307
O24 0.00312 -0.00113 0.00252
O25 0.00219 0.00040 -0.00698
O26 -0.00074 0.00699 -0.01719
O27 0.00040 -0.00069 -0.00217
O28 -0.00059 -0.00156 0.00037
O29 0.00742 0.00007 0.00001
O30 0.00027 0.00086 -0.00374
O31 -0.00007 0.00162 -0.00278
O32 -0.00319 -0.00051 0.00112
O33 -0.00555 0.00219 -0.00121
O34 -0.00121 0.00120 -0.00316
O35 -0.00147 0.00090 0.00170
O36 0.00074 0.00033 -0.00156
Se1 -0.00539 -0.00603 -0.00320
Se2 0.00011 -0.00226 -0.00113
Se3 0.00198 0.00327 -0.00491
Se4 0.00687 0.00197 -0.00592
Se5 0.00129 -0.00152 -0.00100
Se6 0.04882 0.03171 -0.34527
Se7 -0.00642 -0.00067 0.00386
Se8 0.00119 0.00278 -0.00387
Se9 -0.00037 -0.00412 0.00826
Se10 0.00190 -0.00331 0.00168
Se11 -0.00286 0.00042 0.01177
Se12 0.00143 0.00098 0.00660
Sr1 -0.00053 -0.00498 -0.00895
Sr2 0.00626 0.00219 0.00801
Sr3 0.00128 0.00346 -0.00930
Sr4 -0.00096 0.00302 0.00516
Cd1 -0.00692 -0.00357 -0.00740
Cd2 0.00050 0.00075 0.00102
Cd3 0.00041 -0.01194 0.00708
Cd4 0.00154 -0.00053 0.00341
Eu1 -0.00058 -0.00778 -0.00520
Eu2 0.00033 -0.00084 -0.00314
Eu3 0.00106 -0.00396 0.00149
Eu4 -0.00405 0.00659 0.00495

O17 moved by 0.01500 0.00001 0.00002
O1 -0.00071 0.00291 0.00140
O2 -0.00278 0.01118 -0.01964
O3 0.04613 0.02656 0.00967
O4 0.00130 -0.00257 -0.00286
O5 -0.00022 -0.00265 0.00158
O6 0.00558 0.00201 -0.00252
O7 0.00255 -0.00242 -0.00380
O8 0.00039 0.00033 -0.00143
O9 0.00018 0.00236 0.00021
O10 0.01234 -0.00439 0.00029
O11 0.00123 0.00073 0.00107
O12 0.00412 -0.00138 0.00084
O13 0.00436 -0.00333 0.00447
O14 0.00172 0.00086 -0.00196
O15 0.00338 -0.00147 0.00422
O16 -0.00052 -0.00551 0.00224
O17 -0.23002 -0.18822 -0.01162
O18 0.00124 0.00140 -0.00151
O19 0.00043 0.00122 -0.00172
O20 -0.00179 -0.00017 0.00011
O21 -0.00183 0.00073 0.00226
O22 -0.00866 0.00264 -0.00002
O23 -0.00216 0.00862 -0.00133
O24 -0.00016 0.00470 -0.00362
O25 -0.00005 -0.00120 0.00147
O26 -0.00067 -0.00102 -0.00398
O27 0.00352 -0.00298 0.00149
O28 -0.00115 -0.00184 0.00032
O29 0.00092 0.00083 0.00151
O30 -0.00335 0.00058 0.00146
O31 0.00668 -0.00662 -0.00589
O32 0.00123 -0.00159 0.00003
O33 0.00125 0.00105 0.00157
O34 -0.00162 0.00165 -0.00106
O35 -0.00142 -0.00199 -0.00113
O36 0.00160 -0.00036 0.00015
Se1 0.00387 -0.00661 0.00067
Se2 -0.00843 0.00364 0.00364
Se3 0.14066 0.14701 -0.00147
Se4 -0.00630 0.00027 0.00115
Se5 0.00185 0.00462 -0.00490
Se6 0.00501 0.00086 0.00021
Se7 -0.00480 0.00266 0.00077
Se8 -0.00186 0.00001 0.00293
Se9 -0.00114 -0.00118 -0.00309
Se10 0.00185 -0.00377 -0.00078
Se11 -0.00290 0.00539 0.00239
Se12 0.00171 0.00042 -0.00067
Sr1 0.02031 -0.00990 0.01232
Sr2 0.00203 -0.00176 -0.00167
Sr3 0.01926 0.01606 0.01055
Sr4 -0.00058 0.00012 0.00207
Cd1 -0.01053 0.00158 0.00576
Cd2 -0.00348 -0.00067 -0.00680
Cd3 0.00028 0.00145 0.00410
Cd4 0.00076 0.00191 0.00124
Eu1 -0.00291 0.00350 -0.00099
Eu2 0.00195 -0.00562 0.00198
Eu3 0.00321 -0.00135 -0.00070
Eu4 -0.00279 0.00073 -0.00101

O17 moved by -0.01500 -0.00001 -0.00002
O1 -0.00351 -0.00589 0.00339
O2 0.00266 -0.00847 0.01527
O3 -0.04838 -0.02811 -0.01061
O4 -0.00077 0.00031 0.00812
O5 -0.00110 -0.00185 0.00178
O6 -0.00391 0.00114 -0.00087
O7 0.00201 0.00450 0.00049
O8 -0.00167 0.00001 0.00002
O9 -0.00272 -0.00049 0.00179
O10 -0.01235 0.00689 -0.00087
O11 -0.00019 0.00031 0.00099
O12 -0.00038 0.00026 -0.00351
O13 -0.00250 0.00207 -0.00533
O14 0.00121 0.00102 -0.00236
O15 -0.00277 -0.00312 -0.00328
O16 0.00083 0.00134 0.00406
O17 0.23196 0.19853 0.01430
O18 -0.00079 0.00022 0.00023
O19 0.00028 -0.00047 -0.00142
O20 0.00147 -0.00022 0.00072
O21 -0.00081 0.00112 0.00159
O22 0.00061 0.00209 -0.00287
O23 0.00066 -0.00516 0.00225
O24 -0.00043 -0.00484 -0.00173
O25 -0.00006 -0.00030 0.00055
O26 -0.00135 0.00405 -0.00451
O27 0.00275 -0.00136 0.00150
O28 -0.00010 -0.00323 0.00370
O29 -0.00077 -0.00162 0.00180
O30 0.00191 0.00051 -0.00337
O31 -0.00631 0.00584 0.00257
O32 0.00131 -0.00245 -0.00045
O33 -0.00082 0.00023 0.00203
O34 -0.00074 0.00058 -0.00016
O35 -0.00010 0.00203 -0.00136
O36 -0.00003 0.00134 -0.00331
Se1 0.00573 0.00457 -0.00146
Se2 0.00981 -0.00504 -0.00837
Se3 -0.14432 -0.15692 0.00548
Se4 -0.00134 0.00164 -0.00063
Se5 -0.00167 -0.00434 0.00684
Se6 -0.00150 -0.00381 -0.00345
Se7 0.00177 0.00250 0.00220
Se8 0.00091 0.00226 0.00027
Se9 0.00188 -0.00174 -0.00030
Se10 0.00207 -0.00175 -0.00260
Se11 -0.00208 0.00358 0.00335
Se12 -0.00151 -0.00251 0.00022
Sr1 -0.01974 0.00639 -0.01171
Sr2 0.00039 -0.00081 -0.00041
Sr3 -0.01752 -0.01267 -0.00831
Sr4 -0.00016 0.00347 -0.00157
Cd1 0.00913 -0.00246 -0.00336
Cd2 0.00460 0.00515 0.00591
Cd3 -0.00117 -0.00259 -0.00308
Cd4 0.00338 0.00024 -0.00130
Eu1 0.00042 -0.00155 0.00145
Eu2 -0.00048 0.00297 0.00084
Eu3 -0.00157 -0.00272 -0.00067
Eu4 -0.00210 -0.00062 -0.00050

O17 moved by 0.00631 0.01361 0.00001
O1 0.00448 0.00778 0.00152
O2 0.00520 0.00825 -0.04473
O3 0.04196 -0.01371 0.00811
O4 0.00081 -0.00347 -0.00015
O5 0.00014 -0.00146 0.00138
O6 0.00643 0.00169 -0.00284
O7 -0.00012 -0.00657 -0.00249
O8 0.00132 0.00021 -0.00205
O9 0.00081 0.00274 0.00045
O10 0.00993 -0.00396 0.00033
O11 0.00091 -0.00029 0.00033
O12 0.00059 -0.00330 -0.00133
O13 0.00234 -0.00473 0.00359
O14 0.00195 0.00035 -0.00176
O15 0.00499 -0.00075 0.00588
O16 -0.00681 0.00469 0.00924
O17 -0.26290 -0.39541 0.01323
O18 0.00295 0.00280 -0.00238
O19 0.00117 0.00251 -0.00202
O20 -0.00005 -0.00331 -0.00389
O21 -0.00227 -0.00024 0.00180
O22 -0.00840 0.00254 0.00558
O23 0.00105 0.01905 -0.00186
O24 0.00254 0.00825 -0.00251
O25 -0.00039 -0.00084 0.00148
O26 -0.00133 0.00402 -0.00612
O27 0.00199 -0.00188 0.00139
O28 -0.00111 -0.00103 -0.00211
O29 0.00047 0.00177 0.00131
O30 -0.00372 -0.00183 0.00372
O31 -0.00260 -0.00333 -0.00105
O32 -0.00042 0.00168 0.00070
O33 0.00074 0.00205 0.00136
O34 -0.00150 0.00219 -0.00104
O35 -0.00248 -0.00139 -0.00172
O36 0.00057 0.00001 -0.00113
Se1 -0.00062 -0.01603 -0.00062
Se2 -0.00460 0.01050 0.00159
Se3 0.18969 0.35610 0.00027
Se4 -0.00451 -0.00188 0.00065
Se5 0.00367 0.00456 -0.00252
Se6 0.00973 0.00125 -0.00869
Se7 -0.00548 0.00297 0.00038
Se8 -0.00504 -0.00141 0.00435
Se9 0.00018 -0.00108 -0.00132
Se10 0.00099 -0.00471 0.00074
Se11 -0.00260 0.00263 0.00551
Se12 0.00278 0.00471 0.00019
Sr1 0.00746 0.00527 0.00180
Sr2 0.00133 -0.00280 -0.00182
Sr3 0.01886 0.02045 0.01043
Sr4 -0.00203 -0.00018 0.00316
Cd1 -0.01000 0.00329 0.00658
Cd2 -0.00398 0.00044 -0.00796
Cd3 -0.00064 0.00656 0.00753
Cd4 0.00119 0.00230 0.00140
Eu1 -0.00078 -0.00068 -0.00045
Eu2 0.00317 -0.01180 0.00452
Eu3 0.00439 -0.00485 -0.00520
Eu4 -0.00238 -0.00068 -0.00081

O17 moved by -0.00631 -0.01361 -0.00001
O1 -0.00878 -0.01076 0.00319
O2 -0.00558 -0.00561 0.04127
O3 -0.04323 0.01357 -0.00886
O4 -0.00031 0.00122 0.00556
O5 -0.00147 -0.00302 0.00200
O6 -0.00474 0.00143 -0.00057
O7 0.00469 0.00866 -0.00087
O8 -0.00265 0.00012 0.00068
O9 -0.00340 -0.00085 0.00153
O10 -0.01008 0.00654 -0.00092
O11 0.00011 0.00133 0.00174
O12 0.00316 0.00216 -0.00134
O13 -0.00060 0.00348 -0.00460
O14 0.00098 0.00151 -0.00252
O15 -0.00435 -0.00387 -0.00489
O16 0.00702 -0.00882 -0.00293
O17 0.28249 0.42840 -0.01484
O18 -0.00254 -0.00119 0.00112
O19 -0.00048 -0.00178 -0.00111
O20 -0.00027 0.00292 0.00476
O21 -0.00033 0.00208 0.00209
O22 0.00035 0.00220 -0.00844
O23 -0.00253 -0.01551 0.00268
O24 -0.00318 -0.00847 -0.00285
O25 0.00028 -0.00066 0.00056
O26 -0.00070 -0.00103 -0.00235
O27 0.00430 -0.00245 0.00161
O28 -0.00013 -0.00406 0.00620
O29 -0.00032 -0.00258 0.00200
O30 0.00230 0.00297 -0.00558
O31 0.00273 0.00275 -0.00212
O32 0.00300 -0.00575 -0.00114
O33 -0.00032 -0.00078 0.00223
O34 -0.00085 0.00004 -0.00017
O35 0.00098 0.00148 -0.00077
O36 0.00098 0.00099 -0.00205
Se1 0.01031 0.01404 -0.00013
Se2 0.00615 -0.01187 -0.00643
Se3 -0.21251 -0.39044 0.00591
Se4 -0.00311 0.00381 -0.00011
Se5 -0.00353 -0.00437 0.00460
Se6 -0.00620 -0.00416 0.00546
Se7 0.00244 0.00223 0.00257
Se8 0.00419 0.00370 -0.00117
Se9 0.00056 -0.00184 -0.00209
Se10 0.00293 -0.00080 -0.00416
Se11 -0.00236 0.00633 0.00018
Se12 -0.00260 -0.00680 -0.00073
Sr1 -0.00672 -0.00917 -0.00068
Sr2 0.00109 0.00025 -0.00029
Sr3 -0.01609 -0.01656 -0.00767
Sr4 0.00128 0.00382 -0.00266
Cd1 0.00868 -0.00417 -0.00417
Cd2 0.00515 0.00400 0.00707
Cd3 -0.00025 -0.00779 -0.00661
Cd4 0.00297 -0.00017 -0.00151
Eu1 -0.00167 0.00256 0.00095
Eu2 -0.00180 0.00927 -0.00179
Eu3 -0.00288 0.00071 0.00388
Eu4 -0.00252 0.00077 -0.00071

O17 moved by 0.00226 0.00079 0.01481
O1 -0.00047 0.00031 0.00206
O2 -0.01625 -0.03439 -0.00820
O3 0.01410 0.00544 -0.00864
O4 0.00007 -0.00145 0.00283
O5 -0.00072 -0.00246 0.00231
O6 0.00381 0.00199 -0.00379
O7 0.00011 -0.00007 -0.00130
O8 -0.00068 0.00056 -0.00013
O9 -0.00169 0.00151 -0.00026
O10 0.00018 0.00142 -0.00077
O11 0.00066 0.00116 0.00246
O12 0.00449 -0.00068 0.00104
O13 0.00402 -0.00217 0.00112
O14 0.00114 0.00065 0.00003
O15 0.00207 -0.00224 0.00284
O16 -0.00134 0.00052 -0.00052
O17 -0.05957 -0.02842 -0.07693
O18 -0.00058 0.00095 0.00016
O19 0.00033 0.00041 -0.00075
O20 -0.00082 -0.00013 0.00454
O21 0.00038 0.00035 0.00557
O22 -0.00789 0.00785 0.00547
O23 -0.00249 0.00009 -0.00209
O24 -0.00159 0.00310 -0.00589
O25 -0.00044 -0.00131 0.00245
O26 -0.00090 -0.00127 -0.00326
O27 0.00351 -0.00242 0.00263
O28 -0.00101 -0.00246 0.00393
O29 0.00030 -0.00038 0.00251
O30 -0.00053 0.00304 0.00422
O31 -0.00336 0.00150 -0.00254
O32 0.00125 -0.00151 -0.00130
O33 0.00003 0.00097 0.00095
O34 -0.00086 0.00121 0.00037
O35 -0.00016 -0.00146 -0.00148
O36 0.00238 -0.00020 0.00070
Se1 0.00505 -0.00221 0.00395
Se2 0.00221 0.00095 -0.00090
Se3 0.03003 0.04426 0.05952
Se4 -0.00468 0.00025 0.00253
Se5 -0.00196 0.00337 -0.00332
Se6 0.00717 -0.00515 -0.00119
Se7 -0.00276 0.00343 -0.00067
Se8 0.00160 0.00051 0.00148
Se9 -0.00037 -0.00092 -0.00460
Se10 0.00184 -0.00262 -0.00374
Se11 -0.00250 0.00523 0.00070
Se12 0.00103 -0.00116 -0.00772
Sr1 0.01370 -0.00994 0.01767
Sr2 0.00087 -0.00106 -0.00430
Sr3 0.01456 0.01305 0.01313
Sr4 0.00071 0.00264 -0.00070
Cd1 -0.00261 0.00058 0.00504
Cd2 -0.00111 0.00122 -0.00189
Cd3 0.00031 0.00014 -0.00424
Cd4 0.00178 0.00102 -0.00195
Eu1 -0.00118 0.00058 0.00289
Eu2 -0.00011 -0.00009 0.00238
Eu3 0.00141 -0.00437 -0.00191
Eu4 -0.00244 0.00030 -0.00250

O17 moved by -0.00226 -0.00079 -0.01481
O1 -0.00377 -0.00325 0.00274
O2 0.01568 0.03677 0.00412
O3 -0.01450 -0.00597 0.00827
O4 0.00047 -0.00079 0.00257
O5 -0.00059 -0.00201 0.00106
O6 -0.00217 0.00113 0.00041
O7 0.00440 0.00210 -0.00204
O8 -0.00060 -0.00022 -0.00128
O9 -0.00087 0.00039 0.00221
O10 -0.00021 0.00117 0.00021
O11 0.00037 -0.00012 -0.00040
O12 -0.00078 -0.00048 -0.00370
O13 -0.00218 0.00094 -0.00207
O14 0.00179 0.00124 -0.00436
O15 -0.00148 -0.00235 -0.00194
O16 0.00162 -0.00467 0.00680
O17 0.05601 0.02616 0.08006
O18 0.00103 0.00069 -0.00144
O19 0.00037 0.00033 -0.00238
O20 0.00052 -0.00024 -0.00377
O21 -0.00302 0.00151 -0.00175
O22 -0.00024 -0.00294 -0.00817
O23 0.00102 0.00337 0.00302
O24 0.00100 -0.00328 0.00055
O25 0.00032 -0.00019 -0.00041
O26 -0.00113 0.00435 -0.00525
O27 0.00277 -0.00191 0.00037
O28 -0.00024 -0.00262 0.00008
O29 -0.00017 -0.00042 0.00080
O30 -0.00097 -0.00205 -0.00632
O31 0.00373 -0.00217 -0.00066
O32 0.00129 -0.00254 0.00088
O33 0.00039 0.00030 0.00265
O34 -0.00150 0.00101 -0.00158
O35 -0.00135 0.00150 -0.00102
O36 -0.00080 0.00117 -0.00387
Se1 0.00454 0.00012 -0.00473
Se2 -0.00096 -0.00243 -0.00391
Se3 -0.02856 -0.04214 -0.05628
Se4 -0.00293 0.00169 -0.00202
Se5 0.00207 -0.00309 0.00532
Se6 -0.00354 0.00217 -0.00204
Se7 -0.00025 0.00173 0.00365
Se8 -0.00252 0.00175 0.00176
Se9 0.00112 -0.00200 0.00120
Se10 0.00208 -0.00289 0.00036
Se11 -0.00249 0.00371 0.00505
Se12 -0.00090 -0.00095 0.00739
Sr1 -0.01349 0.00662 -0.01697
Sr2 0.00153 -0.00153 0.00223
Sr3 -0.01307 -0.01021 -0.01154
Sr4 -0.00148 0.00095 0.00118
Cd1 0.00118 -0.00142 -0.00252
Cd2 0.00228 0.00324 0.00084
Cd3 -0.00116 -0.00125 0.00522
Cd4 0.00235 0.00112 0.00187
Eu1 -0.00131 0.00132 -0.00241
Eu2 0.00157 -0.00254 0.00044
Eu3 0.00021 0.00034 0.00052
Eu4 -0.00246 -0.00019 0.00099

O18 moved by 0.01500 0.00001 0.00002
O1 -0.00163 -0.00096 0.00104
O2 0.00509 0.00576 -0.00895
O3 -0.00118 0.00118 -0.00136
O4 0.00037 -0.00102 0.00185
O5 -0.00218 -0.00483 0.00235
O6 0.00116 0.00150 -0.00171
O7 0.00459 0.01104 0.00012
O8 -0.01332 0.02474 0.01575
O9 -0.03835 0.00036 -0.00554
O10 -0.00101 0.00178 -0.00138
O11 0.00145 0.00571 0.00386
O12 0.00139 0.00117 -0.00307
O13 -0.00180 -0.00118 0.00202
O14 0.00164 0.00146 -0.00279
O15 0.00262 -0.00391 0.00118
O16 -0.00149 -0.00142 0.00698
O17 -0.00019 0.00313 0.00052
O18 -0.24852 -0.13701 0.12476
O19 0.00389 0.00102 0.00169
O20 0.00002 -0.00067 0.00091
O21 -0.00116 -0.00015 0.00190
O22 -0.00681 0.00479 -0.00084
O23 -0.00123 0.00028 -0.00057
O24 -0.00146 -0.00228 -0.00727
O25 0.00353 0.00736 -0.00532
O26 -0.00123 0.00157 -0.00646
O27 0.00068 -0.00359 -0.00354
O28 0.00360 -0.00291 0.00624
O29 0.00488 0.00373 0.00389
O30 -0.00038 0.00058 -0.00152
O31 0.00019 -0.00068 -0.00199
O32 0.00185 -0.00274 -0.00100
O33 0.00046 0.00060 0.00123
O34 0.00808 -0.00176 -0.00466
O35 0.00321 -0.00339 0.00226
O36 0.00280 -0.00656 -0.00054
Se1 0.00696 -0.00033 0.00356
Se2 0.00140 -0.00090 -0.00173
Se3 -0.00001 -0.00294 0.00764
Se4 -0.00433 0.00132 0.00088
Se5 -0.00178 0.00463 -0.00351
Se6 0.00528 -0.00886 -0.00732
Se7 -0.00484 0.00047 0.00141
Se8 0.24384 0.13012 -0.12508
Se9 -0.00260 -0.00807 0.00050
Se10 -0.00435 -0.00230 -0.00686
Se11 0.00302 0.00568 0.00728
Se12 -0.00070 -0.00037 0.00008
Sr1 0.00139 -0.00316 0.00082
Sr2 0.01626 -0.01556 0.00687
Sr3 0.00075 0.00220 -0.00008
Sr4 -0.00163 0.00177 0.00089
Cd1 -0.00003 -0.00615 0.00258
Cd2 0.00105 0.00161 0.00066
Cd3 -0.00558 -0.00696 -0.00045
Cd4 0.00723 0.00160 -0.00400
Eu1 0.00089 0.00378 -0.00206
Eu2 -0.00887 0.00235 0.00160
Eu3 -0.00034 -0.00136 0.00133
Eu4 0.01751 -0.00125 -0.00510

O18 moved by -0.01500 -0.00001 -0.00002
O1 -0.00267 -0.00204 0.00376
O2 -0.00529 -0.00293 0.00471
O3 0.00060 -0.00161 0.00071
O4 0.00016 -0.00122 0.00354
O5 0.00087 0.00033 0.00103
O6 0.00046 0.00163 -0.00166
O7 -0.00007 -0.00909 -0.00346
O8 0.01170 -0.02447 -0.01697
O9 0.03524 0.00122 0.00765
O10 0.00095 0.00081 0.00084
O11 -0.00043 -0.00473 -0.00182
O12 0.00235 -0.00233 0.00043
O13 0.00363 -0.00002 -0.00302
O14 0.00128 0.00043 -0.00152
O15 -0.00211 -0.00067 -0.00029
O16 0.00181 -0.00269 -0.00070
O17 -0.00222 -0.00198 0.00273
O18 0.24462 0.12916 -0.11943
O19 -0.00322 -0.00033 -0.00481
O20 -0.00033 0.00031 -0.00012
O21 -0.00147 0.00204 0.00194
O22 -0.00115 0.00007 -0.00199
O23 -0.00026 0.00312 0.00151
O24 0.00085 0.00204 0.00195
O25 -0.00367 -0.00899 0.00746
O26 -0.00077 0.00144 -0.00207
O27 0.00565 -0.00074 0.00660
O28 -0.00490 -0.00216 -0.00221
O29 -0.00479 -0.00463 -0.00062
O30 -0.00107 0.00051 -0.00047
O31 0.00016 0.00005 -0.00124
O32 0.00070 -0.00133 0.00056
O33 -0.00004 0.00066 0.00238
O34 -0.01058 0.00403 0.00352
O35 -0.00478 0.00354 -0.00481
O36 -0.00125 0.00764 -0.00264
Se1 0.00267 -0.00168 -0.00439
Se2 -0.00012 -0.00063 -0.00307
Se3 0.00005 0.00255 -0.00456
Se4 -0.00327 0.00064 -0.00038
Se5 0.00191 -0.00451 0.00556
Se6 -0.00188 0.00592 0.00408
Se7 0.00192 0.00473 0.00158
Se8 -0.23700 -0.11762 0.11999
Se9 0.00338 0.00521 -0.00392
Se10 0.00837 -0.00321 0.00351
Se11 -0.00810 0.00334 -0.00154
Se12 0.00087 -0.00177 -0.00048
Sr1 -0.00053 -0.00095 0.00042
Sr2 -0.01389 0.01246 -0.00863
Sr3 0.00021 0.00009 0.00164
Sr4 0.00090 0.00184 -0.00042
Cd1 -0.00133 0.00536 -0.00013
Cd2 0.00013 0.00287 -0.00162
Cd3 0.00473 0.00580 0.00138
Cd4 -0.00312 0.00058 0.00393
Eu1 -0.00343 -0.00188 0.00257
Eu2 0.01034 -0.00487 0.00120
Eu3 0.00193 -0.00268 -0.00270
Eu4 -0.02467 0.00137 0.00450

O18 moved by 0.00631 0.01361 0.00001
O1 -0.00153 -0.00130 0.00137
O2 0.00371 0.00407 -0.00733
O3 0.00046 0.00149 -0.00200
O4 0.00009 -0.00043 0.00116
O5 -0.00145 -0.00538 0.00256
O6 0.00107 0.00192 -0.00161
O7 0.00725 0.01534 0.00037
O8 0.02064 0.04201 0.00304
O9 -0.01760 0.01150 -0.02608
O10 -0.00187 0.00250 -0.00253
O11 0.00162 0.00814 0.00547
O12 0.00172 0.00164 -0.00331
O13 -0.00168 0.00050 0.00051
O14 0.00069 0.00270 -0.00305
O15 -0.00228 -0.00197 0.00238
O16 -0.00107 -0.00204 0.00876
O17 -0.00025 0.00339 0.00111
O18 -0.23277 -0.26464 0.17447
O19 -0.00051 -0.00293 -0.00108
O20 -0.00134 0.00225 -0.00270
O21 -0.00110 0.00476 0.00094
O22 -0.00163 0.01053 0.00186
O23 -0.00086 -0.00034 -0.00061
O24 -0.00086 -0.00270 -0.00574
O25 0.00905 0.00806 -0.00795
O26 -0.00081 0.00059 -0.00635
O27 0.00167 -0.00448 0.00048
O28 0.00283 -0.00418 0.00661
O29 0.00292 0.00141 0.00264
O30 0.00011 0.00152 -0.00267
O31 -0.00021 -0.00041 -0.00219
O32 0.00151 -0.00310 -0.00087
O33 0.00036 0.00048 0.00115
O34 0.00359 -0.00078 -0.00314
O35 -0.00008 -0.00312 0.00043
O36 -0.00344 -0.00007 -0.00130
Se1 0.00536 0.00116 0.00267
Se2 0.00232 -0.00154 -0.00086
Se3 -0.00123 -0.00304 0.00595
Se4 -0.00461 0.00144 0.00100
Se5 0.00146 0.00206 0.00033
Se6 -0.00176 -0.00947 -0.01043
Se7 -0.00139 -0.00065 0.00207
Se8 0.21713 0.19328 -0.13449
Se9 -0.00389 -0.01006 0.00085
Se10 -0.00071 0.00046 -0.00675
Se11 -0.00071 0.00897 0.00555
Se12 0.00071 -0.00401 0.00144
Sr1 0.00084 -0.00304 0.00129
Sr2 -0.00048 0.00775 -0.00214
Sr3 0.00235 0.00007 -0.00185
Sr4 -0.00013 0.00185 0.00165
Cd1 -0.00083 -0.01079 0.00392
Cd2 0.00009 0.00135 0.00120
Cd3 -0.01071 -0.01026 0.00032
Cd4 0.00724 -0.00318 -0.00791
Eu1 0.00270 0.00581 0.00108
Eu2 -0.00460 0.00240 0.00102
Eu3 0.00058 -0.00164 0.00093
Eu4 0.00235 0.00412 -0.00164

O18 moved by -0.00631 -0.01361 -0.00001
O1 -0.00276 -0.00171 0.00342
O2 -0.00393 -0.00131 0.00312
O3 -0.00102 -0.00193 0.00134
O4 0.00044 -0.00181 0.00422
O5 0.00012 0.00086 0.00081
O6 0.00055 0.00122 -0.00177
O7 -0.00278 -0.01340 -0.00376
O8 -0.02090 -0.04040 -0.00476
O9 0.01494 -0.00963 0.02771
O10 0.00178 0.00010 0.00196
O11 -0.00062 -0.00709 -0.00335
O12 0.00202 -0.00279 0.00068
O13 0.00346 -0.00173 -0.00146
O14 0.00224 -0.00082 -0.00127
O15 0.00283 -0.00261 -0.00150
O16 0.00139 -0.00205 -0.00254
O17 -0.00216 -0.00226 0.00215
O18 0.21639 0.25208 -0.16183
O19 0.00113 0.00366 -0.00211
O20 0.00103 -0.00263 0.00353
O21 -0.00151 -0.00289 0.00291
O22 -0.00638 -0.00588 -0.00474
O23 -0.00062 0.00374 0.00155
O24 0.00027 0.00247 0.00042
O25 -0.00924 -0.00965 0.01011
O26 -0.00119 0.00244 -0.00221
O27 0.00464 0.00013 0.00246
O28 -0.00409 -0.00095 -0.00256
O29 -0.00279 -0.00220 0.00068
O30 -0.00156 -0.00045 0.00069
O31 0.00055 -0.00023 -0.00104
O32 0.00103 -0.00096 0.00043
O33 0.00006 0.00079 0.00245
O34 -0.00598 0.00298 0.00193
O35 -0.00139 0.00318 -0.00291
O36 0.00503 0.00102 -0.00186
Se1 0.00425 -0.00316 -0.00348
Se2 -0.00101 0.00002 -0.00394
Se3 0.00124 0.00267 -0.00292
Se4 -0.00300 0.00050 -0.00048
Se5 -0.00136 -0.00180 0.00166
Se6 0.00525 0.00651 0.00724
Se7 -0.00156 0.00580 0.00092
Se8 -0.20211 -0.17735 0.12407
Se9 0.00462 0.00712 -0.00425
Se10 0.00469 -0.00590 0.00335
Se11 -0.00428 0.00002 0.00025
Se12 -0.00056 0.00192 -0.00185
Sr1 0.00002 -0.00108 -0.00004
Sr2 0.00324 -0.01087 0.00036
Sr3 -0.00143 0.00224 0.00343
Sr4 -0.00061 0.00173 -0.00116
Cd1 -0.00049 0.00994 -0.00143
Cd2 0.00109 0.00314 -0.00215
Cd3 0.00971 0.00912 0.00061
Cd4 -0.00304 0.00537 0.00780
Eu1 -0.00519 -0.00390 -0.00062
Eu2 0.00607 -0.00497 0.00175
Eu3 0.00100 -0.00239 -0.00226
Eu4 -0.00748 -0.00395 0.00022

O18 moved by 0.00226 0.00079 0.01481
O1 -0.00309 -0.00208 0.00430
O2 -0.00216 0.00044 -0.00038
O3 -0.00207 -0.00084 0.00220
O4 0.00024 -0.00124 0.00494
O5 0.00053 0.00188 0.00256
O6 0.00050 0.00089 -0.00101
O7 0.00226 0.00202 -0.00168
O8 0.01327 -0.00170 -0.02172
O9 -0.01133 -0.02426 0.02429
O10 0.00183 0.00037 0.00255
O11 -0.00008 -0.00194 -0.00066
O12 0.00234 -0.00164 0.00044
O13 0.00323 -0.00080 -0.00159
O14 0.00205 0.00045 -0.00305
O15 0.00117 -0.00235 -0.00146
O16 0.00063 -0.00103 0.00389
O17 -0.00189 -0.00046 0.00248
O18 0.07524 0.09472 -0.12626
O19 0.00568 0.00276 0.00017
O20 0.00038 -0.00165 0.00209
O21 -0.00174 -0.00183 0.00209
O22 -0.00561 0.00421 -0.00359
O23 -0.00091 0.00288 0.00210
O24 -0.00027 0.00045 -0.00085
O25 -0.00549 -0.00600 0.00465
O26 -0.00242 0.00244 0.00374
O27 0.00140 -0.00017 0.00576
O28 -0.00183 -0.00205 -0.00223
O29 -0.00046 -0.00158 0.00008
O30 -0.00121 0.00019 0.00042
O31 0.00065 -0.00019 -0.00035
O32 0.00134 -0.00153 0.00099
O33 0.00068 0.00039 0.00325
O34 -0.00102 0.00174 0.00038
O35 0.00123 -0.00096 -0.00258
O36 -0.00021 0.00201 -0.00492
Se1 0.00522 -0.00204 -0.00496
Se2 -0.00088 -0.00004 -0.00467
Se3 0.00170 0.00033 -0.00093
Se4 -0.00360 0.00131 -0.00199
Se5 -0.00015 0.00065 0.00467
Se6 0.00348 -0.00225 -0.00031
Se7 -0.00222 0.00325 0.00281
Se8 -0.07807 -0.05729 0.10929
Se9 0.00231 0.00242 -0.00355
Se10 -0.00086 -0.00735 0.00118
Se11 -0.00240 -0.00070 -0.00449
Se12 -0.00025 0.00041 -0.00137
Sr1 -0.00007 -0.00083 -0.00241
Sr2 0.00675 -0.00589 0.00735
Sr3 0.00139 0.00074 0.00074
Sr4 -0.00098 0.00245 -0.00134
Cd1 -0.00230 0.00689 -0.00053
Cd2 -0.00009 0.00195 -0.00334
Cd3 0.00090 0.00024 0.00326
Cd4 0.00151 -0.00255 0.00226
Eu1 -0.00626 -0.00023 -0.00633
Eu2 0.00310 -0.00304 0.00213
Eu3 0.00217 -0.00234 -0.00307
Eu4 -0.00319 0.00042 0.00451

O18 moved by -0.00226 -0.00079 -0.01481
O1 -0.00119 -0.00093 0.00051
O2 0.00188 0.00231 -0.00374
O3 0.00154 0.00040 -0.00285
O4 0.00029 -0.00099 0.00045
O5 -0.00183 -0.00629 0.00081
O6 0.00112 0.00223 -0.00235
O7 0.00226 0.00004 -0.00163
O8 -0.01471 0.00194 0.02024
O9 0.00927 0.02703 -0.02289
O10 -0.00192 0.00223 -0.00312
O11 0.00110 0.00293 0.00269
O12 0.00139 0.00049 -0.00311
O13 -0.00145 -0.00042 0.00063
O14 0.00088 0.00142 -0.00129
O15 -0.00059 -0.00225 0.00233
O16 -0.00038 -0.00312 0.00244
O17 -0.00053 0.00157 0.00080
O18 -0.07733 -0.09532 0.12519
O19 -0.00488 -0.00200 -0.00326
O20 -0.00068 0.00126 -0.00128
O21 -0.00091 0.00366 0.00175
O22 -0.00243 0.00058 0.00075
O23 -0.00056 0.00051 -0.00115
O24 -0.00030 -0.00065 -0.00444
O25 0.00531 0.00443 -0.00257
O26 0.00036 0.00061 -0.01209
O27 0.00481 -0.00411 -0.00269
O28 0.00057 -0.00301 0.00621
O29 0.00059 0.00077 0.00322
O30 -0.00024 0.00089 -0.00240
O31 -0.00031 -0.00043 -0.00288
O32 0.00120 -0.00253 -0.00140
O33 -0.00026 0.00087 0.00036
O34 -0.00131 0.00048 -0.00161
O35 -0.00275 0.00104 0.00009
O36 0.00182 -0.00105 0.00174
Se1 0.00438 0.00004 0.00413
Se2 0.00218 -0.00150 -0.00015
Se3 -0.00170 -0.00068 0.00390
Se4 -0.00400 0.00065 0.00248
Se5 0.00026 -0.00042 -0.00267
Se6 0.00009 -0.00073 -0.00301
Se7 -0.00078 0.00191 0.00019
Se8 0.07899 0.06151 -0.10584
Se9 -0.00154 -0.00530 0.00017
Se10 0.00473 0.00178 -0.00454
Se11 -0.00254 0.00956 0.01017
Se12 0.00041 -0.00250 0.00097
Sr1 0.00093 -0.00325 0.00363
Sr2 -0.00418 0.00303 -0.00938
Sr3 -0.00044 0.00158 0.00082
Sr4 0.00022 0.00116 0.00182
Cd1 0.00094 -0.00776 0.00296
Cd2 0.00125 0.00251 0.00238
Cd3 -0.00171 -0.00135 -0.00230
Cd4 0.00261 0.00466 -0.00227
Eu1 0.00379 0.00212 0.00680
Eu2 -0.00159 0.00045 0.00065
Eu3 -0.00055 -0.00170 0.00171
Eu4 -0.00154 -0.00034 -0.00609

O19 moved by 0.01500 0.00001 0.00002
O1 -0.00426 -0.00154 0.00392
O2 -0.00080 0.00178 -0.00378
O3 -0.00098 0.00032 -0.00047
O4 0.00096 -0.00351 0.00268
O5 0.00006 -0.00738 -0.00055
O6 0.00080 0.00107 -0.00125
O7 0.00303 0.00172 -0.00156
O8 -0.00185 -0.00230 -0.00046
O9 -0.00030 -0.00043 0.00270
O10 0.00070 0.00064 -0.00051
O11 0.00045 0.00095 0.00125
O12 0.00232 -0.00034 -0.00172
O13 0.00212 -0.00043 -0.00134
O14 0.00078 -0.00062 -0.00243
O15 -0.00390 -0.00089 0.00177
O16 0.00040 -0.00214 0.00334
O17 -0.00114 0.00144 0.00155
O18 0.00374 -0.00172 0.00426
O19 -0.21425 -0.18604 -0.03901
O20 -0.00136 0.00622 -0.00105
O21 -0.00024 0.00547 0.00189
O22 -0.00170 0.00356 0.00124
O23 -0.00214 0.00194 0.00027
O24 -0.00106 -0.00023 -0.00240
O25 0.00474 0.00026 -0.00007
O26 0.00043 0.00031 -0.01195
O27 0.01385 -0.00865 0.00114
O28 0.00000 0.01396 -0.01507
O29 0.00071 -0.00413 -0.00123
O30 0.00053 0.00365 -0.00171
O31 0.00122 -0.00002 -0.00152
O32 0.00233 -0.00235 -0.00007
O33 0.00215 -0.00005 0.00369
O34 0.04538 0.03055 0.01656
O35 0.00040 0.00040 -0.00223
O36 0.00212 0.00069 -0.00120
Se1 0.00617 0.00003 -0.00056
Se2 0.00001 -0.00009 -0.00281
Se3 0.00026 -0.00143 0.00198
Se4 -0.00530 0.00147 -0.00076
Se5 -0.00208 -0.00091 0.00196
Se6 -0.00071 -0.00156 -0.00220
Se7 0.00224 0.00498 0.00292
Se8 0.00084 0.00662 -0.00396
Se9 -0.00212 -0.00257 -0.00040
Se10 0.13259 0.13452 0.01914
Se11 -0.00623 0.01216 0.00944
Se12 -0.00123 -0.00608 0.00018
Sr1 0.00033 -0.00393 0.00224
Sr2 0.01412 0.00754 0.00456
Sr3 0.00105 0.00065 0.00017
Sr4 0.01554 -0.00315 0.00981
Cd1 -0.00111 0.00044 0.00081
Cd2 0.00265 0.00248 -0.00032
Cd3 0.00258 -0.00587 0.00156
Cd4 0.00074 0.00379 -0.00098
Eu1 -0.00245 0.00168 0.00127
Eu2 0.00260 0.00055 0.00444
Eu3 -0.00367 -0.00460 -0.00598
Eu4 -0.01204 0.00116 0.00279

O19 moved by -0.01500 -0.00001 -0.00002
O1 -0.00001 -0.00146 0.00081
O2 0.00056 0.00098 -0.00040
O3 0.00042 -0.00075 -0.00019
O4 -0.00042 0.00129 0.00270
O5 -0.00136 0.00300 0.00398
O6 0.00081 0.00206 -0.00211
O7 0.00148 0.00034 -0.00177
O8 0.00056 0.00267 -0.00094
O9 -0.00227 0.00234 -0.00075
O10 -0.00079 0.00197 -0.00005
O11 0.00058 0.00007 0.00082
O12 0.00141 -0.00081 -0.00094
O13 -0.00033 -0.00078 0.00038
O14 0.00213 0.00254 -0.00189
O15 0.00450 -0.00368 -0.00085
O16 -0.00013 -0.00199 0.00296
O17 -0.00128 -0.00031 0.00171
O18 -0.00336 0.00339 -0.00564
O19 0.21122 0.17832 0.03457
O20 0.00106 -0.00666 0.00188
O21 -0.00241 -0.00368 0.00196
O22 -0.00637 0.00121 -0.00412
O23 0.00067 0.00146 0.00065
O24 0.00046 0.00001 -0.00294
O25 -0.00490 -0.00178 0.00212
O26 -0.00245 0.00274 0.00362
O27 -0.00768 0.00446 0.00185
O28 -0.00136 -0.01882 0.01926
O29 -0.00059 0.00331 0.00453
O30 -0.00205 -0.00260 -0.00027
O31 -0.00087 -0.00060 -0.00170
O32 0.00020 -0.00173 -0.00034
O33 -0.00175 0.00131 -0.00010
O34 -0.04613 -0.02721 -0.01716
O35 -0.00193 -0.00033 -0.00025
O36 -0.00057 0.00031 -0.00199
Se1 0.00341 -0.00205 -0.00020
Se2 0.00129 -0.00144 -0.00199
Se3 -0.00025 0.00107 0.00104
Se4 -0.00229 0.00048 0.00125
Se5 0.00224 0.00114 0.00006
Se6 0.00430 -0.00141 -0.00105
Se7 -0.00519 0.00016 0.00003
Se8 -0.00180 -0.00442 0.00726
Se9 0.00290 -0.00031 -0.00301
Se10 -0.12558 -0.13167 -0.02199
Se11 0.00108 -0.00334 -0.00376
Se12 0.00142 0.00401 -0.00061
Sr1 0.00053 -0.00015 -0.00102
Sr2 -0.01233 -0.01098 -0.00710
Sr3 -0.00012 0.00166 0.00141
Sr4 -0.01611 0.00630 -0.00886
Cd1 -0.00024 -0.00130 0.00165
Cd2 -0.00151 0.00202 -0.00059
Cd3 -0.00349 0.00478 -0.00065
Cd4 0.00341 -0.00170 0.00091
Eu1 -0.00003 0.00022 -0.00081
Eu2 -0.00114 -0.00313 -0.00171
Eu3 0.00530 0.00056 0.00460
Eu4 0.00720 -0.00105 -0.00425

O19 moved by 0.00631 0.01361 0.00001
O1 -0.00514 -0.00426 0.00695
O2 -0.00068 0.00211 -0.00597
O3 -0.00123 0.00086 -0.00053
O4 -0.00015 0.00134 0.00051
O5 -0.00504 -0.00676 0.00179
O6 0.00046 0.00132 -0.00087
O7 0.00273 0.00262 -0.00153
O8 -0.00349 -0.00176 -0.00208
O9 -0.00134 -0.00008 0.00145
O10 -0.00071 0.00177 -0.00074
O11 -0.00129 0.00365 0.00184
O12 0.00166 0.00096 -0.00201
O13 0.00351 0.00077 -0.00226
O14 -0.00287 0.00732 0.00025
O15 -0.00409 0.00195 0.00754
O16 0.00045 -0.00250 0.00371
O17 -0.00041 0.00273 0.00142
O18 0.00235 -0.00382 0.00374
O19 -0.26473 -0.40646 -0.03869
O20 0.00206 0.01676 -0.00170
O21 0.00247 0.00963 0.00270
O22 -0.00022 0.00457 0.00272
O23 -0.00046 -0.00115 -0.00352
O24 -0.00126 -0.00144 -0.00250
O25 0.00574 -0.00017 -0.00085
O26 -0.00031 -0.00025 -0.00817
O27 0.01095 -0.00717 0.00100
O28 0.01030 0.01324 -0.03960
O29 -0.00325 -0.00544 0.00143
O30 0.00663 0.00908 -0.00157
O31 0.00171 0.00138 -0.00179
O32 0.00223 -0.00369 -0.00100
O33 -0.00167 -0.00154 0.00112
O34 0.04115 -0.01321 0.01118
O35 0.00122 0.00054 -0.00303
O36 0.00295 0.00148 -0.00087
Se1 0.00725 0.00471 -0.00023
Se2 0.00055 -0.00264 0.00049
Se3 -0.00020 -0.00262 0.00297
Se4 -0.00405 0.00215 0.00074
Se5 -0.00518 -0.00257 0.00324
Se6 -0.00122 -0.00131 -0.00275
Se7 0.00641 0.00156 -0.00278
Se8 0.00313 0.00806 -0.00086
Se9 -0.00057 -0.00459 -0.00072
Se10 0.19206 0.36570 0.05105
Se11 -0.00484 0.01572 0.00798
Se12 -0.00666 -0.01576 0.00006
Sr1 -0.00094 -0.00420 0.00307
Sr2 0.01073 0.01058 0.00390
Sr3 0.00024 -0.00026 -0.00056
Sr4 0.00778 0.00852 0.00302
Cd1 -0.00071 -0.00112 0.00082
Cd2 0.00408 -0.00100 -0.00496
Cd3 0.00434 -0.01244 0.00413
Cd4 0.00316 -0.00090 -0.00061
Eu1 -0.00201 0.00185 0.00125
Eu2 0.00252 0.00612 0.00479
Eu3 -0.00441 -0.00373 -0.00765
Eu4 -0.01171 0.00378 0.00356

O19 moved by -0.00631 -0.01361 -0.00001
O1 0.00083 0.00120 -0.00223
O2 0.00042 0.00065 0.00174
O3 0.00066 -0.00129 -0.00012
O4 0.00068 -0.00353 0.00486
O5 0.00383 0.00223 0.00154
O6 0.00116 0.00182 -0.00250
O7 0.00178 -0.00056 -0.00180
O8 0.00219 0.00205 0.00070
O9 -0.00120 0.00196 0.00053
O10 0.00062 0.00083 0.00017
O11 0.00229 -0.00262 0.00023
O12 0.00206 -0.00209 -0.00065
O13 -0.00168 -0.00198 0.00127
O14 0.00586 -0.00546 -0.00459
O15 0.00471 -0.00653 -0.00670
O16 -0.00017 -0.00161 0.00257
O17 -0.00200 -0.00159 0.00184
O18 -0.00186 0.00549 -0.00499
O19 0.24487 0.37627 0.03345
O20 -0.00236 -0.01726 0.00261
O21 -0.00507 -0.00779 0.00116
O22 -0.00788 0.00022 -0.00566
O23 -0.00101 0.00455 0.00441
O24 0.00064 0.00123 -0.00285
O25 -0.00591 -0.00131 0.00293
O26 -0.00168 0.00328 -0.00039
O27 -0.00459 0.00281 0.00200
O28 -0.01122 -0.01787 0.04296
O29 0.00335 0.00468 0.00193
O30 -0.00806 -0.00799 -0.00032
O31 -0.00135 -0.00202 -0.00144
O32 0.00031 -0.00038 0.00057
O33 0.00207 0.00280 0.00249
O34 -0.04284 0.01510 -0.01217
O35 -0.00271 -0.00049 0.00051
O36 -0.00136 -0.00050 -0.00231
Se1 0.00237 -0.00673 -0.00049
Se2 0.00074 0.00111 -0.00526
Se3 0.00021 0.00225 0.00007
Se4 -0.00355 -0.00021 -0.00023
Se5 0.00523 0.00278 -0.00117
Se6 0.00484 -0.00171 -0.00048
Se7 -0.00944 0.00354 0.00576
Se8 -0.00411 -0.00576 0.00400
Se9 0.00134 0.00169 -0.00269
Se10 -0.16718 -0.33851 -0.05094
Se11 -0.00035 -0.00678 -0.00217
Se12 0.00675 0.01364 -0.00051
Sr1 0.00180 0.00005 -0.00186
Sr2 -0.00986 -0.01468 -0.00686
Sr3 0.00069 0.00255 0.00216
Sr4 -0.00840 -0.00516 -0.00242
Cd1 -0.00065 0.00028 0.00164
Cd2 -0.00281 0.00551 0.00395
Cd3 -0.00513 0.01125 -0.00315
Cd4 0.00095 0.00309 0.00050
Eu1 -0.00050 0.00006 -0.00074
Eu2 -0.00102 -0.00863 -0.00205
Eu3 0.00597 -0.00029 0.00625
Eu4 0.00678 -0.00366 -0.00505

O19 moved by 0.00226 0.00079 0.01481
O1 -0.00275 -0.00038 0.00637
O2 -0.00058 0.00099 0.00019
O3 -0.00006 -0.00016 0.00077
O4 0.00079 -0.00366 0.00366
O5 -0.00295 -0.00179 0.00119
O6 0.00016 0.00089 0.00012
O7 0.00231 0.00114 -0.00112
O8 0.00013 -0.00199 -0.00168
O9 0.00112 -0.00050 0.00373
O10 0.00047 0.00116 0.00085
O11 0.00042 0.00055 -0.00027
O12 0.00168 -0.00006 -0.00210
O13 0.00060 -0.00049 0.00040
O14 0.00078 0.00245 -0.00625
O15 -0.00299 0.00455 0.00581
O16 -0.00006 -0.00244 0.00517
O17 -0.00131 0.00037 0.00247
O18 0.00396 -0.00070 0.00151
O19 -0.07756 -0.06702 -0.07735
O20 -0.00174 -0.00066 -0.00223
O21 -0.00262 0.00379 -0.00167
O22 -0.00244 0.00288 0.00034
O23 -0.00133 0.00181 0.00431
O24 0.00138 -0.00041 0.00081
O25 0.00272 -0.00054 -0.00096
O26 -0.00098 0.00120 -0.00372
O27 0.00288 -0.00156 0.00100
O28 -0.01342 -0.03483 -0.01281
O29 -0.00297 -0.00028 0.00209
O30 0.00178 0.00315 -0.00104
O31 0.00039 -0.00035 -0.00078
O32 0.00148 -0.00157 0.00137
O33 0.00287 0.00028 0.00444
O34 0.01968 0.00891 -0.00510
O35 -0.00104 0.00020 -0.00112
O36 0.00078 0.00091 -0.00245
Se1 0.00503 -0.00109 -0.00701
Se2 0.00033 -0.00022 -0.00470
Se3 -0.00010 0.00023 -0.00089
Se4 -0.00458 0.00160 -0.00265
Se5 0.00098 -0.00051 0.00103
Se6 0.00072 -0.00095 -0.00359
Se7 0.00320 -0.00160 0.00320
Se8 -0.00336 0.00595 -0.00280
Se9 -0.00045 -0.00215 0.00027
Se10 0.05158 0.08064 0.06833
Se11 -0.00211 0.00617 0.00346
Se12 -0.00036 -0.00342 0.00448
Sr1 0.00129 -0.00138 -0.00032
Sr2 0.00762 0.00389 0.00752
Sr3 0.00004 0.00123 -0.00230
Sr4 0.01083 -0.00375 0.01627
Cd1 -0.00072 0.00028 -0.00060
Cd2 0.00148 -0.00030 -0.00262
Cd3 -0.00077 0.00033 0.00181
Cd4 0.00203 0.00034 0.00300
Eu1 -0.00170 0.00072 -0.00185
Eu2 0.00360 0.00017 -0.00547
Eu3 -0.00135 -0.00315 -0.00405
Eu4 -0.00473 0.00111 0.00353

O19 moved by -0.00226 -0.00079 -0.01481
O1 -0.00150 -0.00256 -0.00154
O2 0.00035 0.00178 -0.00436
O3 -0.00049 -0.00027 -0.00143
O4 -0.00025 0.00139 0.00174
O5 0.00162 -0.00266 0.00217
O6 0.00146 0.00224 -0.00349
O7 0.00222 0.00093 -0.00221
O8 -0.00142 0.00236 0.00031
O9 -0.00374 0.00243 -0.00179
O10 -0.00055 0.00144 -0.00141
O11 0.00061 0.00048 0.00234
O12 0.00205 -0.00109 -0.00057
O13 0.00118 -0.00073 -0.00136
O14 0.00215 -0.00056 0.00194
O15 0.00362 -0.00928 -0.00501
O16 0.00034 -0.00169 0.00113
O17 -0.00112 0.00075 0.00079
O18 -0.00359 0.00234 -0.00280
O19 0.07828 0.06931 0.07517
O20 0.00142 0.00024 0.00306
O21 -0.00001 -0.00197 0.00551
O22 -0.00561 0.00189 -0.00320
O23 -0.00015 0.00157 -0.00335
O24 -0.00197 0.00018 -0.00614
O25 -0.00285 -0.00096 0.00301
O26 -0.00103 0.00183 -0.00480
O27 0.00339 -0.00278 0.00200
O28 0.01241 0.02992 0.01684
O29 0.00313 -0.00051 0.00124
O30 -0.00326 -0.00212 -0.00095
O31 -0.00005 -0.00030 -0.00245
O32 0.00106 -0.00249 -0.00180
O33 -0.00245 0.00100 -0.00084
O34 -0.02201 -0.00649 0.00360
O35 -0.00048 -0.00014 -0.00136
O36 0.00077 0.00007 -0.00072
Se1 0.00460 -0.00092 0.00617
Se2 0.00097 -0.00130 -0.00012
Se3 0.00011 -0.00059 0.00393
Se4 -0.00303 0.00035 0.00316
Se5 -0.00082 0.00074 0.00097
Se6 0.00286 -0.00203 0.00032
Se7 -0.00624 0.00676 -0.00025
Se8 0.00250 -0.00376 0.00602
Se9 0.00121 -0.00077 -0.00367
Se10 -0.04814 -0.08693 -0.07281
Se11 -0.00285 0.00278 0.00227
Se12 0.00054 0.00137 -0.00491
Sr1 -0.00042 -0.00271 0.00156
Sr2 -0.00553 -0.00679 -0.00959
Sr3 0.00091 0.00110 0.00388
Sr4 -0.01104 0.00665 -0.01529
Cd1 -0.00063 -0.00115 0.00307
Cd2 -0.00032 0.00478 0.00170
Cd3 -0.00015 -0.00142 -0.00089
Cd4 0.00212 0.00180 -0.00309
Eu1 -0.00077 0.00120 0.00234
Eu2 -0.00223 -0.00279 0.00831
Eu3 0.00297 -0.00087 0.00278
Eu4 -0.00009 -0.00103 -0.00509

O20 moved by 0.01500 0.00001 0.00002
O1 -0.00157 -0.00041 0.00198
O2 -0.00022 0.00169 -0.00236
O3 -0.00012 0.00123 -0.00075
O4 0.00575 -0.00473 0.00643
O5 -0.00062 -0.00345 0.00161
O6 0.00148 0.00155 -0.00191
O7 0.00331 0.00170 -0.00157
O8 -0.00030 0.00007 -0.00084
O9 -0.00105 0.00076 0.00141
O10 0.00221 0.00026 0.00056
O11 0.00248 0.00174 0.00193
O12 0.01023 0.00061 -0.00136
O13 0.00016 -0.00069 -0.00047
O14 0.00831 -0.00037 -0.01250
O15 -0.00272 -0.00088 0.00017
O16 0.00018 -0.00344 0.00059
O17 -0.00284 0.00142 0.00116
O18 0.00040 -0.00059 -0.00005
O19 -0.00086 0.00341 -0.00316
O20 -0.10630 -0.02784 0.00356
O21 -0.00684 0.02911 0.02031
O22 -0.00351 0.00239 -0.00062
O23 -0.00315 0.00409 0.00348
O24 -0.00017 0.00012 -0.00232
O25 0.00421 -0.00197 0.00265
O26 -0.00085 -0.00045 -0.00353
O27 0.00508 -0.00422 0.00189
O28 -0.00057 -0.00049 0.00081
O29 0.00130 0.00145 0.00113
O30 -0.01194 0.02875 0.00530
O31 -0.00047 -0.00200 -0.00083
O32 0.00187 -0.00192 -0.00007
O33 0.00412 0.00076 0.00458
O34 -0.00149 0.00427 -0.00180
O35 -0.00122 -0.00001 -0.00147
O36 0.00003 -0.00019 -0.00447
Se1 0.00465 -0.00213 -0.00066
Se2 -0.00080 0.00242 -0.00875
Se3 0.00064 -0.00085 0.00234
Se4 -0.00588 0.00136 -0.00030
Se5 0.00277 -0.00031 0.00228
Se6 0.00042 -0.00223 -0.00134
Se7 -0.00069 -0.00124 0.00662
Se8 0.00011 0.00189 0.00101
Se9 -0.00660 -0.00233 -0.00453
Se10 0.00273 -0.00589 -0.00032
Se11 -0.00309 0.00718 0.00191
Se12 0.06525 -0.03632 -0.01143
Sr1 0.01376 -0.00355 -0.00873
Sr2 0.00816 -0.00059 0.00058
Sr3 0.00167 0.00122 0.00018
Sr4 0.02294 0.00948 0.00010
Cd1 -0.00185 -0.00033 0.00129
Cd2 -0.00157 0.00012 0.00085
Cd3 -0.00275 -0.00167 -0.00104
Cd4 -0.00129 0.00301 0.00105
Eu1 -0.00157 0.00201 0.00008
Eu2 0.00095 -0.00201 0.00174
Eu3 0.00165 -0.00233 -0.00175
Eu4 -0.00389 0.00137 -0.00069

O20 moved by -0.01500 -0.00001 -0.00002
O1 -0.00269 -0.00255 0.00278
O2 -0.00002 0.00108 -0.00183
O3 -0.00042 -0.00168 0.00009
O4 -0.00509 0.00239 -0.00097
O5 -0.00069 -0.00103 0.00176
O6 0.00013 0.00157 -0.00145
O7 0.00123 0.00037 -0.00175
O8 -0.00100 0.00027 -0.00056
O9 -0.00152 0.00114 0.00057
O10 -0.00228 0.00232 -0.00110
O11 -0.00142 -0.00075 0.00010
O12 -0.00665 -0.00180 -0.00129
O13 0.00162 -0.00054 -0.00047
O14 -0.00527 0.00221 0.00798
O15 0.00326 -0.00372 0.00072
O16 0.00010 -0.00068 0.00576
O17 0.00042 -0.00031 0.00210
O18 0.00004 0.00220 -0.00122
O19 0.00156 -0.00260 0.00000
O20 0.10406 0.02454 -0.00391
O21 0.00447 -0.02742 -0.01665
O22 -0.00451 0.00238 -0.00220
O23 0.00168 -0.00064 -0.00247
O24 -0.00042 -0.00033 -0.00300
O25 -0.00433 0.00050 -0.00066
O26 -0.00117 0.00350 -0.00498
O27 0.00117 -0.00009 0.00110
O28 -0.00067 -0.00454 0.00321
O29 -0.00116 -0.00224 0.00217
O30 0.01074 -0.02780 -0.00728
O31 0.00079 0.00133 -0.00240
O32 0.00068 -0.00212 -0.00035
O33 -0.00365 0.00053 -0.00093
O34 -0.00087 -0.00196 0.00056
O35 -0.00029 0.00010 -0.00100
O36 0.00153 0.00119 0.00135
Se1 0.00495 0.00007 -0.00015
Se2 0.00212 -0.00389 0.00385
Se3 -0.00063 0.00049 0.00072
Se4 -0.00172 0.00057 0.00077
Se5 -0.00265 0.00052 -0.00031
Se6 0.00311 -0.00072 -0.00195
Se7 -0.00225 0.00637 -0.00362
Se8 -0.00102 0.00038 0.00219
Se9 0.00737 -0.00057 0.00120
Se10 0.00119 0.00029 -0.00305
Se11 -0.00188 0.00175 0.00384
Se12 -0.06531 0.03621 0.01173
Sr1 -0.01305 -0.00035 0.01052
Sr2 -0.00572 -0.00187 -0.00268
Sr3 -0.00072 0.00111 0.00137
Sr4 -0.02204 -0.00488 0.00054
Cd1 0.00049 -0.00052 0.00116
Cd2 0.00265 0.00437 -0.00178
Cd3 0.00179 0.00049 0.00192
Cd4 0.00547 -0.00085 -0.00111
Eu1 -0.00091 -0.00010 0.00038
Eu2 0.00049 -0.00057 0.00105
Eu3 -0.00003 -0.00180 0.00044
Eu4 -0.00101 -0.00130 -0.00081

O20 moved by 0.00631 0.01361 0.00001
O1 0.00159 0.00427 -0.00133
O2 0.00026 0.00138 -0.00265
O3 0.00025 -0.00165 -0.00225
O4 0.00101 -0.00516 0.00390
O5 0.00021 0.00047 0.00212
O6 0.00070 0.00087 -0.00117
O7 0.00261 0.00012 -0.00133
O8 -0.00042 0.00141 -0.00026
O9 -0.00153 0.00180 0.00109
O10 0.00074 0.00087 0.00004
O11 0.00383 -0.00129 -0.00028
O12 0.00552 -0.00474 -0.00103
O13 -0.00108 -0.00194 0.00154
O14 0.00537 -0.00400 -0.00806
O15 0.00043 -0.00264 -0.00054
O16 -0.00004 -0.00203 0.00504
O17 -0.00186 -0.00217 0.00162
O18 -0.00015 0.00286 -0.00180
O19 0.00569 0.01599 -0.00434
O20 -0.06863 -0.31189 -0.07895
O21 0.02004 0.00379 0.03713
O22 -0.00425 -0.00112 -0.00096
O23 0.00022 0.01281 0.01136
O24 0.00152 0.00152 -0.00036
O25 -0.00184 -0.00297 0.00124
O26 -0.00212 0.00336 -0.00457
O27 -0.00107 0.00121 0.00141
O28 0.00094 0.00327 -0.00094
O29 0.00098 0.00073 0.00145
O30 0.01727 0.03781 -0.01876
O31 -0.00184 -0.00157 -0.00225
O32 0.00124 -0.00027 0.00005
O33 0.00470 0.00218 0.00527
O34 0.00139 0.00691 -0.00109
O35 -0.00103 0.00264 -0.00009
O36 -0.00032 0.00181 0.00254
Se1 0.00228 -0.01053 -0.00126
Se2 0.00113 0.00227 -0.00504
Se3 0.00068 0.00151 0.00490
Se4 -0.00430 0.00052 -0.00148
Se5 0.00099 -0.00108 -0.00397
Se6 0.00122 -0.00034 -0.00293
Se7 -0.00198 0.00130 0.00369
Se8 -0.00090 -0.00109 0.00197
Se9 -0.00181 0.00241 -0.00269
Se10 -0.00468 -0.01473 -0.00075
Se11 0.00098 -0.00069 0.00332
Se12 0.00404 0.24831 0.06464
Sr1 0.00868 0.00362 -0.00739
Sr2 0.00695 0.00718 0.00371
Sr3 0.00073 0.00329 -0.00095
Sr4 0.00805 0.00982 -0.00073
Cd1 -0.00100 0.00016 0.00133
Cd2 -0.00911 0.00039 0.00261
Cd3 -0.00811 -0.00253 -0.00505
Cd4 0.00493 0.00200 0.00016
Eu1 -0.00045 -0.00002 -0.00073
Eu2 -0.00020 -0.00307 0.00143
Eu3 0.00390 -0.01125 0.00275
Eu4 -0.00233 -0.00209 -0.00036

O20 moved by -0.00631 -0.01361 -0.00001
O1 -0.00590 -0.00731 0.00617
O2 -0.00050 0.00141 -0.00156
O3 -0.00080 0.00125 0.00160
O4 -0.00057 0.00293 0.00144
O5 -0.00154 -0.00494 0.00126
O6 0.00092 0.00225 -0.00219
O7 0.00192 0.00196 -0.00200
O8 -0.00089 -0.00108 -0.00114
O9 -0.00105 0.00010 0.00088
O10 -0.00085 0.00175 -0.00061
O11 -0.00282 0.00236 0.00237
O12 -0.00172 0.00363 -0.00163
O13 0.00288 0.00073 -0.00252
O14 -0.00252 0.00585 0.00382
O15 0.00014 -0.00198 0.00144
O16 0.00031 -0.00212 0.00121
O17 -0.00054 0.00336 0.00159
O18 0.00059 -0.00127 0.00053
O19 -0.00496 -0.01514 0.00113
O20 0.06674 0.33476 0.08856
O21 -0.02294 -0.00218 -0.03405
O22 -0.00380 0.00594 -0.00190
O23 -0.00169 -0.00941 -0.01029
O24 -0.00210 -0.00175 -0.00493
O25 0.00179 0.00145 0.00081
O26 0.00009 -0.00035 -0.00391
O27 0.00735 -0.00553 0.00159
O28 -0.00216 -0.00833 0.00493
O29 -0.00086 -0.00158 0.00185
O30 -0.01906 -0.03823 0.01707
O31 0.00219 0.00097 -0.00099
O32 0.00132 -0.00381 -0.00047
O33 -0.00421 -0.00094 -0.00160
O34 -0.00374 -0.00468 -0.00014
O35 -0.00047 -0.00258 -0.00240
O36 0.00190 -0.00083 -0.00572
Se1 0.00735 0.00853 0.00043
Se2 0.00020 -0.00384 0.00031
Se3 -0.00070 -0.00196 -0.00187
Se4 -0.00333 0.00146 0.00196
Se5 -0.00089 0.00130 0.00601
Se6 0.00234 -0.00266 -0.00033
Se7 -0.00100 0.00391 -0.00075
Se8 0.00001 0.00337 0.00124
Se9 0.00248 -0.00533 -0.00073
Se10 0.00861 0.00922 -0.00260
Se11 -0.00593 0.00963 0.00238
Se12 -0.00336 -0.27289 -0.07340
Sr1 -0.00768 -0.00761 0.00854
Sr2 -0.00455 -0.00968 -0.00584
Sr3 0.00022 -0.00095 0.00252
Sr4 -0.00732 -0.00549 0.00129
Cd1 -0.00036 -0.00102 0.00114
Cd2 0.01036 0.00401 -0.00360
Cd3 0.00729 0.00136 0.00601
Cd4 -0.00078 0.00010 -0.00025
Eu1 -0.00204 0.00192 0.00121
Eu2 0.00164 0.00051 0.00137
Eu3 -0.00237 0.00723 -0.00414
Eu4 -0.00259 0.00221 -0.00114

O20 moved by 0.00226 0.00079 0.01481
O1 -0.00092 0.00079 0.00057
O2 -0.00046 0.00058 0.00169
O3 -0.00126 -0.00244 0.00009
O4 0.00349 -0.00385 0.00184
O5 -0.00034 -0.00181 0.00073
O6 -0.00003 0.00102 0.00010
O7 0.00256 0.00065 -0.00045
O8 -0.00071 0.00031 -0.00025
O9 -0.00072 0.00061 0.00322
O10 0.00095 0.00058 0.00031
O11 0.00205 -0.00069 -0.00106
O12 -0.00070 -0.00148 -0.00532
O13 -0.00046 -0.00128 0.00183
O14 -0.00496 0.00133 0.00116
O15 -0.00124 -0.00262 0.00278
O16 -0.00017 -0.00112 0.01010
O17 -0.00177 -0.00408 0.00605
O18 0.00071 -0.00283 0.00116
O19 -0.00093 -0.00001 -0.00425
O20 -0.01251 -0.11388 -0.14837
O21 0.01467 0.03160 0.02832
O22 -0.00097 0.00146 0.00234
O23 0.00164 0.01250 0.00784
O24 0.00191 0.00072 0.00090
O25 0.00378 -0.00093 -0.00061
O26 -0.00152 0.00414 -0.00700
O27 0.00142 -0.00102 0.00018
O28 0.00014 0.00097 0.00110
O29 -0.00072 -0.00173 0.00199
O30 0.00549 -0.01432 -0.01841
O31 0.00006 -0.00131 -0.00175
O32 0.00091 -0.00104 0.00072
O33 0.00107 0.00108 0.00224
O34 -0.00188 0.00330 -0.00252
O35 -0.00113 0.00162 0.00011
O36 0.00047 0.00113 0.00026
Se1 0.00288 -0.00762 -0.00289
Se2 -0.00190 0.00173 -0.00509
Se3 0.00227 0.00500 -0.00151
Se4 -0.00303 0.00070 -0.00118
Se5 0.00133 -0.00105 -0.00289
Se6 -0.00042 0.00108 -0.00641
Se7 0.00001 0.00430 -0.00135
Se8 0.00066 0.00259 -0.00149
Se9 -0.00080 -0.00198 0.00321
Se10 0.00198 -0.00545 0.00175
Se11 -0.00171 0.00272 0.00693
Se12 0.00031 0.09017 0.08676
Sr1 -0.00847 0.00173 0.01921
Sr2 0.00546 -0.00094 0.01752
Sr3 -0.00075 0.00144 -0.00387
Sr4 0.00086 0.00183 0.00762
Cd1 0.00000 -0.00028 -0.00087
Cd2 -0.00042 0.00186 0.00163
Cd3 -0.00684 -0.00196 -0.00502
Cd4 0.00341 0.00037 0.00201
Eu1 -0.00092 0.00035 -0.00161
Eu2 0.00013 -0.00102 -0.00113
Eu3 0.00055 -0.00331 0.00122
Eu4 -0.00250 -0.00023 -0.00021

O20 moved by -0.00226 -0.00079 -0.01481
O1 -0.00333 -0.00374 0.00418
O2 0.00021 0.00217 -0.00588
O3 0.00069 0.00198 -0.00077
O4 -0.00294 0.00161 0.00350
O5 -0.00097 -0.00266 0.00264
O6 0.00164 0.00210 -0.00346
O7 0.00196 0.00141 -0.00288
O8 -0.00060 0.00004 -0.00113
O9 -0.00186 0.00130 -0.00125
O10 -0.00104 0.00201 -0.00088
O11 -0.00103 0.00174 0.00315
O12 0.00448 0.00031 0.00263
O13 0.00225 0.00005 -0.00277
O14 0.00795 0.00053 -0.00546
O15 0.00184 -0.00200 -0.00189
O16 0.00044 -0.00299 -0.00374
O17 -0.00066 0.00514 -0.00273
O18 -0.00030 0.00452 -0.00246
O19 0.00164 0.00075 0.00113
O20 0.01412 0.11586 0.14989
O21 -0.01786 -0.03094 -0.02516
O22 -0.00707 0.00332 -0.00517
O23 -0.00306 -0.00896 -0.00680
O24 -0.00249 -0.00093 -0.00622
O25 -0.00389 -0.00060 0.00267
O26 -0.00051 -0.00108 -0.00153
O27 0.00483 -0.00329 0.00281
O28 -0.00139 -0.00608 0.00297
O29 0.00085 0.00091 0.00133
O30 -0.00693 0.01558 0.01625
O31 0.00029 0.00066 -0.00150
O32 0.00162 -0.00301 -0.00115
O33 -0.00068 0.00020 0.00133
O34 -0.00047 -0.00107 0.00132
O35 -0.00037 -0.00154 -0.00259
O36 0.00111 -0.00013 -0.00336
Se1 0.00671 0.00557 0.00210
Se2 0.00316 -0.00323 0.00030
Se3 -0.00222 -0.00529 0.00456
Se4 -0.00455 0.00123 0.00170
Se5 -0.00124 0.00127 0.00485
Se6 0.00400 -0.00404 0.00312
Se7 -0.00300 0.00088 0.00430
Se8 -0.00158 -0.00036 0.00472
Se9 0.00151 -0.00094 -0.00663
Se10 0.00193 -0.00007 -0.00518
Se11 -0.00326 0.00621 -0.00116
Se12 -0.00021 -0.09485 -0.08691
Sr1 0.00837 -0.00545 -0.01679
Sr2 -0.00352 -0.00087 -0.02110
Sr3 0.00167 0.00088 0.00542
Sr4 -0.00161 0.00180 -0.00714
Cd1 -0.00134 -0.00058 0.00332
Cd2 0.00151 0.00259 -0.00253
Cd3 0.00598 0.00079 0.00595
Cd4 0.00079 0.00176 -0.00210
Eu1 -0.00156 0.00154 0.00209
Eu2 0.00130 -0.00155 0.00391
Eu3 0.00108 -0.00079 -0.00251
Eu4 -0.00238 0.00032 -0.00132

O21 moved by 0.01500 0.00001 0.00002
O1 -0.00277 -0.00280 0.00313
O2 -0.00046 0.00204 0.00256
O3 -0.00019 -0.00022 0.00200
O4 0.00523 -0.00011 0.00544
O5 0.00025 -0.00145 0.00097
O6 0.00103 0.00150 -0.00130
O7 0.00422 0.00120 0.00015
O8 0.00111 0.00207 0.00024
O9 -0.00031 0.00076 0.00250
O10 0.00157 0.00066 0.00066
O11 0.01699 -0.00433 -0.00642
O12 -0.00032 0.00132 -0.00748
O13 0.00043 -0.00038 -0.00042
O14 0.00614 0.00200 -0.00600
O15 -0.00030 -0.00117 -0.00007
O16 0.00044 -0.00317 0.00755
O17 -0.00172 -0.00027 0.00348
O18 0.00038 0.00095 -0.00108
O19 0.00143 0.00400 -0.00326
O20 -0.00597 0.02621 0.01639
O21 -0.21736 0.00697 -0.20423
O22 -0.00155 -0.00555 0.00600
O23 -0.00067 0.00347 0.00256
O24 0.00054 -0.00002 -0.00091
O25 0.00214 -0.00658 -0.00013
O26 -0.00109 0.00169 -0.00413
O27 0.00530 -0.00464 0.00119
O28 -0.00080 0.00939 -0.00101
O29 0.00144 0.00139 0.00130
O30 -0.04119 -0.00392 0.00246
O31 0.00099 -0.00101 -0.00006
O32 0.00140 -0.00247 0.00054
O33 0.00110 -0.00009 0.00178
O34 -0.00402 0.00207 -0.00287
O35 -0.00146 -0.00081 -0.00136
O36 0.00089 -0.00187 -0.00585
Se1 0.00487 -0.00191 -0.00267
Se2 -0.00139 0.00012 -0.00670
Se3 0.00003 0.00171 -0.00295
Se4 -0.00438 0.00149 -0.00019
Se5 0.00478 -0.00032 0.00346
Se6 -0.00332 0.00146 -0.00562
Se7 -0.00377 0.00011 0.00516
Se8 -0.00157 -0.00031 -0.00045
Se9 -0.00261 0.00479 0.00711
Se10 0.00192 -0.00953 0.00658
Se11 -0.00391 0.00417 0.00305
Se12 0.22637 -0.03807 0.17912
Sr1 0.00501 -0.00379 -0.00405
Sr2 0.01050 0.00739 0.00256
Sr3 0.00186 0.00097 -0.00111
Sr4 -0.00617 -0.00253 0.00096
Cd1 -0.00189 -0.00083 -0.00036
Cd2 0.00416 0.00046 0.00180
Cd3 0.00509 0.00122 0.00234
Cd4 -0.00606 0.00080 0.00290
Eu1 -0.00176 0.00199 -0.00108
Eu2 0.00097 -0.00246 -0.00049
Eu3 0.00088 0.00349 -0.00303
Eu4 -0.00240 0.00278 -0.00067

O21 moved by -0.01500 -0.00001 -0.00002
O1 -0.00150 -0.00021 0.00167
O2 0.00021 0.00072 -0.00679
O3 -0.00035 -0.00021 -0.00265
O4 -0.00466 -0.00210 -0.00002
O5 -0.00157 -0.00304 0.00241
O6 0.00059 0.00163 -0.00206
O7 0.00029 0.00088 -0.00350
O8 -0.00242 -0.00176 -0.00166
O9 -0.00227 0.00113 -0.00053
O10 -0.00165 0.00194 -0.00122
O11 -0.01629 0.00544 0.00857
O12 0.00406 -0.00244 0.00485
O13 0.00133 -0.00084 -0.00053
O14 -0.00322 -0.00010 0.00168
O15 0.00082 -0.00343 0.00097
O16 -0.00017 -0.00095 -0.00127
O17 -0.00069 0.00140 -0.00022
O18 0.00007 0.00064 -0.00017
O19 -0.00075 -0.00331 0.00011
O20 0.00533 -0.02649 -0.01555
O21 0.20977 -0.00280 0.19723
O22 -0.00646 0.01046 -0.00893
O23 -0.00081 -0.00009 -0.00164
O24 -0.00114 -0.00020 -0.00442
O25 -0.00224 0.00514 0.00216
O26 -0.00093 0.00134 -0.00435
O27 0.00100 0.00028 0.00180
O28 -0.00037 -0.01455 0.00508
O29 -0.00131 -0.00220 0.00201
O30 0.03913 0.00505 -0.00467
O31 -0.00064 0.00036 -0.00315
O32 0.00114 -0.00160 -0.00097
O33 -0.00069 0.00136 0.00182
O34 0.00166 0.00015 0.00167
O35 -0.00006 0.00092 -0.00113
O36 0.00070 0.00280 0.00264
Se1 0.00475 -0.00009 0.00187
Se2 0.00267 -0.00165 0.00185
Se3 -0.00003 -0.00207 0.00601
Se4 -0.00322 0.00046 0.00069
Se5 -0.00456 0.00047 -0.00149
Se6 0.00690 -0.00446 0.00237
Se7 0.00083 0.00505 -0.00215
Se8 0.00067 0.00262 0.00367
Se9 0.00336 -0.00777 -0.01054
Se10 0.00198 0.00404 -0.00996
Se11 -0.00108 0.00480 0.00267
Se12 -0.21910 0.03396 -0.16732
Sr1 -0.00418 -0.00029 0.00532
Sr2 -0.00826 -0.00999 -0.00468
Sr3 -0.00093 0.00135 0.00267
Sr4 0.00545 0.00613 -0.00047
Cd1 0.00055 -0.00002 0.00281
Cd2 -0.00301 0.00402 -0.00278
Cd3 -0.00692 -0.00281 -0.00250
Cd4 0.01021 0.00135 -0.00295
Eu1 -0.00073 -0.00008 0.00155
Eu2 0.00047 -0.00011 0.00328
Eu3 0.00076 -0.00751 0.00166
Eu4 -0.00249 -0.00269 -0.00083

O21 moved by 0.00631 0.01361 0.00001
O1 -0.00149 -0.00089 0.00140
O2 0.00019 0.00123 -0.00076
O3 0.00029 -0.00079 -0.00006
O4 0.00112 -0.00165 0.00332
O5 0.00030 -0.00106 0.00157
O6 0.00096 0.00147 -0.00188
O7 0.00198 -0.00012 -0.00141
O8 0.00045 0.00176 0.00017
O9 -0.00117 0.00165 0.00071
O10 0.00026 0.00109 0.00000
O11 0.00749 -0.00448 -0.00268
O12 0.00087 -0.00132 -0.00203
O13 -0.00119 -0.00129 0.00084
O14 0.00433 0.00016 -0.00246
O15 0.00370 -0.00191 -0.00168
O16 -0.00006 -0.00183 0.00325
O17 -0.00160 -0.00087 0.00195
O18 -0.00073 0.00521 -0.00346
O19 0.00496 0.00868 -0.00061
O20 0.02330 0.00202 0.03293
O21 -0.08595 -0.08749 -0.06279
O22 -0.00709 0.00031 -0.00334
O23 -0.00055 0.00378 0.00183
O24 0.00018 0.00040 -0.00231
O25 -0.00576 -0.00050 0.00280
O26 -0.00123 0.00211 -0.00414
O27 0.00308 -0.00200 0.00159
O28 0.00314 0.01100 0.00206
O29 0.00086 0.00132 0.00181
O30 -0.01860 -0.00092 -0.01407
O31 -0.00023 -0.00073 -0.00146
O32 0.00102 -0.00160 0.00006
O33 0.00050 0.00097 0.00181
O34 -0.00273 0.00350 -0.00171
O35 -0.00161 0.00123 -0.00076
O36 -0.00114 0.00049 -0.00131
Se1 0.00420 -0.00291 -0.00038
Se2 0.00036 0.00004 -0.00366
Se3 -0.00013 0.00159 0.00131
Se4 -0.00372 0.00059 0.00016
Se5 0.00280 0.00043 -0.00051
Se6 0.00330 -0.00082 -0.00142
Se7 -0.00517 0.00186 0.00248
Se8 -0.00288 -0.00259 0.00236
Se9 0.00344 0.00409 -0.00079
Se10 -0.00152 -0.01331 0.00584
Se11 -0.00273 0.00263 0.00261
Se12 0.05730 0.04152 0.03741
Sr1 0.00290 -0.00175 -0.00258
Sr2 0.00879 0.02560 -0.00154
Sr3 0.00048 0.00199 0.00145
Sr4 -0.00434 -0.00112 0.00023
Cd1 -0.00059 -0.00015 0.00115
Cd2 -0.00079 0.00227 0.00158
Cd3 0.00887 0.00679 0.00605
Cd4 0.00076 0.00147 0.00049
Eu1 -0.00092 0.00056 -0.00013
Eu2 0.00033 -0.00354 -0.00003
Eu3 0.00193 -0.00259 -0.00039
Eu4 -0.00047 -0.00159 -0.00088

O21 moved by -0.00631 -0.01361 -0.00001
O1 -0.00277 -0.00208 0.00338
O2 -0.00043 0.00153 -0.00350
O3 -0.00085 0.00036 -0.00063
O4 -0.00063 -0.00061 0.00202
O5 -0.00163 -0.00340 0.00182
O6 0.00067 0.00166 -0.00151
O7 0.00253 0.00218 -0.00193
O8 -0.00176 -0.00141 -0.00156
O9 -0.00142 0.00026 0.00122
O10 -0.00036 0.00152 -0.00058
O11 -0.00651 0.00558 0.00480
O12 0.00292 0.00013 -0.00062
O13 0.00301 0.00008 -0.00183
O14 -0.00137 0.00169 -0.00180
O15 -0.00307 -0.00271 0.00254
O16 0.00033 -0.00229 0.00301
O17 -0.00082 0.00199 0.00129
O18 0.00112 -0.00350 0.00213
O19 -0.00424 -0.00797 -0.00249
O20 -0.02316 -0.00235 -0.03108
O21 0.08474 0.08668 0.06837
O22 -0.00099 0.00453 0.00042
O23 -0.00093 -0.00040 -0.00091
O24 -0.00079 -0.00062 -0.00305
O25 0.00561 -0.00103 -0.00073
O26 -0.00079 0.00092 -0.00435
O27 0.00318 -0.00230 0.00142
O28 -0.00448 -0.01637 0.00187
O29 -0.00072 -0.00214 0.00150
O30 0.01739 0.00232 0.01201
O31 0.00056 0.00011 -0.00179
O32 0.00153 -0.00247 -0.00051
O33 -0.00008 0.00031 0.00178
O34 0.00043 -0.00130 0.00054
O35 0.00011 -0.00116 -0.00174
O36 0.00272 0.00052 -0.00184
Se1 0.00542 0.00090 -0.00039
Se2 0.00096 -0.00158 -0.00108
Se3 0.00014 -0.00196 0.00180
Se4 -0.00388 0.00136 0.00037
Se5 -0.00272 -0.00021 0.00253
Se6 0.00031 -0.00217 -0.00181
Se7 0.00215 0.00332 0.00048
Se8 0.00196 0.00480 0.00091
Se9 -0.00273 -0.00698 -0.00268
Se10 0.00542 0.00788 -0.00930
Se11 -0.00223 0.00632 0.00310
Se12 -0.05887 -0.04375 -0.03935
Sr1 -0.00205 -0.00231 0.00387
Sr2 -0.00605 -0.02570 -0.00098
Sr3 0.00045 0.00034 0.00016
Sr4 0.00361 0.00478 0.00022
Cd1 -0.00077 -0.00071 0.00134
Cd2 0.00188 0.00217 -0.00252
Cd3 -0.01022 -0.00787 -0.00565
Cd4 0.00345 0.00064 -0.00063
Eu1 -0.00156 0.00134 0.00064
Eu2 0.00110 0.00098 0.00287
Eu3 -0.00032 -0.00155 -0.00094
Eu4 -0.00444 0.00170 -0.00064

O21 moved by 0.00226 0.00079 0.01481
O1 -0.00407 -0.00389 0.00450
O2 0.00019 0.00262 0.00673
O3 -0.00041 -0.00037 0.00400
O4 0.00407 -0.00103 0.00512
O5 -0.00075 -0.00227 0.00074
O6 0.00006 0.00051 0.00046
O7 0.00493 0.00225 0.00050
O8 0.00017 0.00124 -0.00049
O9 -0.00098 0.00104 0.00296
O10 0.00101 0.00064 0.00185
O11 0.00781 -0.00394 -0.00847
O12 -0.00412 0.00323 -0.00512
O13 -0.00534 -0.00201 0.00379
O14 0.00295 0.00118 -0.00823
O15 -0.00276 -0.00311 0.00115
O16 0.00070 -0.00353 0.01032
O17 -0.00097 0.00007 0.00551
O18 0.00017 0.00000 -0.00061
O19 0.00072 0.00217 -0.00536
O20 0.01909 0.03390 0.02697
O21 -0.24051 0.01915 -0.33977
O22 0.00332 -0.00989 0.01046
O23 -0.00048 0.00435 0.00416
O24 0.00141 -0.00047 0.00096
O25 0.00082 -0.00167 -0.00266
O26 -0.00114 0.00230 -0.00404
O27 0.00435 -0.00347 -0.00007
O28 0.00165 0.01117 -0.00460
O29 0.00065 0.00039 0.00065
O30 -0.00922 -0.01975 0.03411
O31 0.00192 -0.00083 0.00064
O32 0.00160 -0.00202 0.00204
O33 0.00169 -0.00066 0.00359
O34 -0.00350 0.00162 -0.00457
O35 -0.00391 0.00622 0.00088
O36 -0.00355 0.00252 -0.00433
Se1 0.00515 -0.00171 -0.00526
Se2 -0.00171 -0.00001 -0.00753
Se3 -0.00044 0.00137 -0.00870
Se4 -0.00429 0.00166 -0.00309
Se5 0.00978 -0.00386 -0.00115
Se6 -0.00661 0.00193 -0.00715
Se7 0.00068 0.00141 0.00500
Se8 -0.00030 0.00058 -0.00066
Se9 0.00314 0.00040 0.00794
Se10 0.00110 -0.00674 0.01187
Se11 -0.00275 0.00392 0.00374
Se12 0.21007 -0.04048 0.26442
Sr1 0.00568 -0.00677 -0.00888
Sr2 0.00550 0.00275 0.00970
Sr3 0.00145 0.00243 -0.00481
Sr4 -0.00788 -0.00263 0.00205
Cd1 0.00009 -0.00085 -0.00239
Cd2 0.00972 0.00320 -0.00233
Cd3 0.00127 -0.00062 0.00455
Cd4 -0.00130 0.00137 0.00503
Eu1 -0.00121 0.00146 -0.00373
Eu2 -0.00046 -0.00236 -0.00166
Eu3 -0.00199 0.00637 -0.00324
Eu4 -0.00221 -0.00047 0.00250

O21 moved by -0.00226 -0.00079 -0.01481
O1 -0.00023 0.00088 0.00030
O2 -0.00045 0.00013 -0.01093
O3 -0.00018 -0.00005 -0.00464
O4 -0.00352 -0.00120 0.00023
O5 -0.00057 -0.00221 0.00263
O6 0.00156 0.00263 -0.00383
O7 -0.00043 -0.00017 -0.00383
O8 -0.00147 -0.00090 -0.00091
O9 -0.00159 0.00084 -0.00097
O10 -0.00109 0.00196 -0.00242
O11 -0.00675 0.00500 0.01062
O12 0.00784 -0.00436 0.00241
O13 0.00720 0.00082 -0.00477
O14 -0.00009 0.00068 0.00394
O15 0.00332 -0.00149 -0.00023
O16 -0.00043 -0.00058 -0.00403
O17 -0.00144 0.00107 -0.00224
O18 0.00028 0.00158 -0.00062
O19 -0.00004 -0.00143 0.00222
O20 -0.01860 -0.03355 -0.02546
O21 0.21925 -0.01285 0.32162
O22 -0.01137 0.01492 -0.01350
O23 -0.00100 -0.00095 -0.00320
O24 -0.00200 0.00024 -0.00627
O25 -0.00085 0.00014 0.00469
O26 -0.00087 0.00074 -0.00448
O27 0.00193 -0.00086 0.00305
O28 -0.00286 -0.01635 0.00873
O29 -0.00052 -0.00123 0.00267
O30 0.00819 0.02029 -0.03509
O31 -0.00156 0.00020 -0.00387
O32 0.00094 -0.00205 -0.00247
O33 -0.00127 0.00192 0.00001
O34 0.00113 0.00061 0.00334
O35 0.00245 -0.00624 -0.00336
O36 0.00511 -0.00150 0.00125
Se1 0.00447 -0.00031 0.00444
Se2 0.00298 -0.00153 0.00275
Se3 0.00046 -0.00177 0.01167
Se4 -0.00332 0.00029 0.00360
Se5 -0.00978 0.00409 0.00299
Se6 0.01017 -0.00492 0.00388
Se7 -0.00363 0.00379 -0.00209
Se8 -0.00059 0.00172 0.00384
Se9 -0.00248 -0.00331 -0.01127
Se10 0.00282 0.00118 -0.01528
Se11 -0.00223 0.00504 0.00201
Se12 -0.19116 0.03420 -0.24353
Sr1 -0.00476 0.00265 0.01012
Sr2 -0.00316 -0.00539 -0.01182
Sr3 -0.00053 -0.00013 0.00637
Sr4 0.00709 0.00623 -0.00153
Cd1 -0.00143 -0.00001 0.00483
Cd2 -0.00850 0.00125 0.00143
Cd3 -0.00336 -0.00094 -0.00442
Cd4 0.00545 0.00074 -0.00509
Eu1 -0.00128 0.00045 0.00421
Eu2 0.00191 -0.00019 0.00443
Eu3 0.00355 -0.01034 0.00192
Eu4 -0.00268 0.00057 -0.00403

O22 moved by 0.01500 0.00001 0.00002
O1 -0.00287 -0.00105 0.00238
O2 -0.00261 0.00301 -0.00084
O3 -0.00337 0.00213 0.00204
O4 0.00092 -0.00156 0.00275
O5 -0.00099 -0.00218 0.00193
O6 0.00756 0.00018 -0.00092
O7 0.04920 0.02942 0.00803
O8 -0.00021 0.00327 -0.00147
O9 -0.00195 0.00257 -0.00022
O10 0.00119 0.00033 0.00041
O11 0.00088 0.00034 -0.00109
O12 0.00182 -0.00020 -0.00104
O13 0.00410 -0.00245 -0.00065
O14 0.00345 0.00054 -0.00303
O15 0.02096 -0.00452 0.00376
O16 -0.01551 -0.00515 0.03268
O17 -0.00585 -0.00209 -0.00135
O18 -0.00262 0.00470 -0.00202
O19 0.00269 0.00351 -0.00049
O20 0.00034 -0.00068 0.00344
O21 0.00107 -0.00356 0.00919
O22 -0.33815 0.09014 -0.07688
O23 -0.00326 0.00285 -0.00016
O24 -0.00119 0.00349 -0.00520
O25 -0.00258 -0.00121 -0.00019
O26 -0.00147 0.00090 -0.00156
O27 0.00311 -0.00253 0.00177
O28 -0.00084 -0.00301 0.00154
O29 0.01063 0.00307 -0.00027
O30 -0.00201 -0.00095 0.00223
O31 0.00072 -0.00167 -0.00110
O32 0.00289 -0.00259 0.00055
O33 0.00191 0.00016 0.00308
O34 0.00037 0.00068 -0.00050
O35 0.00125 -0.00538 -0.00300
O36 0.00298 -0.00064 -0.00056
Se1 0.00899 -0.00206 0.00127
Se2 -0.00068 0.00090 -0.00268
Se3 0.00477 0.00108 0.00112
Se4 -0.00665 0.00103 -0.00214
Se5 -0.00307 0.00463 0.00211
Se6 0.26924 -0.11962 0.03815
Se7 -0.01650 0.00362 0.00040
Se8 -0.00040 -0.00393 0.00279
Se9 0.00056 -0.00067 -0.00080
Se10 0.00073 -0.00344 -0.00174
Se11 -0.00172 0.00467 0.00100
Se12 -0.00217 0.00005 -0.00427
Sr1 0.00256 -0.00498 -0.00527
Sr2 0.00638 -0.00157 -0.00018
Sr3 0.00591 0.00072 -0.00033
Sr4 -0.00208 0.00155 -0.00037
Cd1 -0.00958 -0.00738 -0.00489
Cd2 0.00131 0.00163 -0.00143
Cd3 0.01627 0.00446 0.00227
Cd4 0.00051 0.00107 0.00026
Eu1 -0.00253 0.00718 -0.00172
Eu2 -0.00168 -0.00186 0.00215
Eu3 0.00016 -0.00098 -0.00159
Eu4 -0.00287 0.00403 0.00265

O22 moved by -0.01500 -0.00001 -0.00002
O1 -0.00140 -0.00194 0.00240
O2 0.00236 -0.00017 -0.00326
O3 0.00288 -0.00259 -0.00272
O4 -0.00038 -0.00068 0.00260
O5 -0.00033 -0.00229 0.00144
O6 -0.00592 0.00299 -0.00250
O7 -0.04661 -0.02799 -0.01191
O8 -0.00108 -0.00296 0.00009
O9 -0.00061 -0.00072 0.00223
O10 -0.00128 0.00227 -0.00098
O11 0.00019 0.00070 0.00311
O12 0.00189 -0.00093 -0.00167
O13 -0.00233 0.00120 -0.00030
O14 -0.00051 0.00133 -0.00123
O15 -0.02017 -0.00003 -0.00281
O16 0.01605 0.00099 -0.02669
O17 0.00340 0.00324 0.00467
O18 0.00302 -0.00318 0.00076
O19 -0.00199 -0.00277 -0.00265
O20 -0.00065 0.00028 -0.00265
O21 -0.00383 0.00544 -0.00544
O22 0.35228 -0.09614 0.08236
O23 0.00176 0.00055 0.00107
O24 0.00058 -0.00367 -0.00015
O25 0.00252 -0.00031 0.00212
O26 -0.00055 0.00214 -0.00695
O27 0.00317 -0.00180 0.00122
O28 -0.00042 -0.00204 0.00249
O29 -0.01046 -0.00384 0.00363
O30 0.00057 0.00204 -0.00422
O31 -0.00038 0.00103 -0.00214
O32 -0.00034 -0.00146 -0.00100
O33 -0.00149 0.00111 0.00049
O34 -0.00273 0.00155 -0.00072
O35 -0.00275 0.00542 0.00051
O36 -0.00139 0.00162 -0.00258
Se1 0.00063 0.00003 -0.00204
Se2 0.00199 -0.00241 -0.00209
Se3 -0.00481 -0.00145 0.00184
Se4 -0.00097 0.00089 0.00271
Se5 0.00318 -0.00436 -0.00013
Se6 -0.28709 0.12829 -0.04865
Se7 0.01350 0.00152 0.00250
Se8 -0.00049 0.00625 0.00035
Se9 0.00016 -0.00227 -0.00252
Se10 0.00320 -0.00209 -0.00163
Se11 -0.00327 0.00429 0.00475
Se12 0.00233 -0.00215 0.00392
Sr1 -0.00170 0.00090 0.00651
Sr2 -0.00379 -0.00081 -0.00154
Sr3 -0.00422 0.00157 0.00113
Sr4 0.00133 0.00205 0.00087
Cd1 0.00829 0.00663 0.00745
Cd2 -0.00015 0.00282 0.00051
Cd3 -0.01732 -0.00612 -0.00115
Cd4 0.00361 0.00106 -0.00035
Eu1 0.00004 -0.00527 0.00222
Eu2 0.00314 -0.00076 0.00063
Eu3 0.00144 -0.00307 0.00027
Eu4 -0.00206 -0.00389 -0.00420

O22 moved by 0.00631 0.01361 0.00001
O1 -0.00134 -0.00029 0.00135
O2 0.00080 0.00723 0.00405
O3 0.00081 -0.00031 0.00096
O4 0.00028 -0.00135 0.00253
O5 -0.00039 -0.00133 0.00171
O6 0.00283 0.00004 -0.00048
O7 0.05088 -0.01414 0.00944
O8 0.00065 0.00431 0.00010
O9 -0.00142 0.00327 -0.00018
O10 0.00036 0.00153 -0.00019
O11 0.00311 -0.00129 -0.00285
O12 0.00179 -0.00130 -0.00154
O13 0.00057 -0.00125 0.00010
O14 0.00179 -0.00044 -0.00138
O15 0.00787 -0.00513 0.00130
O16 -0.00887 -0.00447 -0.00426
O17 -0.00291 -0.00047 0.00528
O18 0.00116 0.00979 -0.00024
O19 0.00240 0.00338 -0.00090
O20 0.00007 -0.00393 0.00104
O21 -0.00750 0.00029 -0.00532
O22 -0.06506 -0.06424 -0.01733
O23 -0.00079 0.00162 -0.00057
O24 0.00033 0.00169 -0.00475
O25 -0.00245 -0.00271 0.00262
O26 -0.00118 0.00168 -0.00445
O27 0.00284 -0.00166 0.00180
O28 -0.00047 -0.00041 -0.00002
O29 -0.00134 -0.00111 0.00235
O30 -0.00035 0.00089 -0.00119
O31 -0.00037 -0.00013 -0.00165
O32 0.00080 -0.00212 -0.00053
O33 -0.00002 0.00062 0.00161
O34 -0.00131 0.00169 -0.00065
O35 -0.00175 0.00196 -0.00085
O36 -0.00054 0.00129 -0.00210
Se1 0.00478 -0.00268 0.00264
Se2 0.00085 -0.00048 -0.00249
Se3 -0.00099 0.00034 -0.00277
Se4 -0.00261 0.00203 -0.00040
Se5 0.00242 -0.00090 0.00033
Se6 0.01451 0.06168 -0.00123
Se7 -0.00459 0.00689 0.00083
Se8 -0.00475 -0.00771 0.00407
Se9 0.00155 0.00245 -0.00092
Se10 0.00084 -0.00526 0.00055
Se11 -0.00244 0.00358 0.00252
Se12 0.00088 0.00090 0.00221
Sr1 0.00038 0.00037 0.00104
Sr2 0.00807 0.01012 0.00818
Sr3 0.00461 0.00666 -0.00132
Sr4 -0.00081 0.00217 0.00005
Cd1 -0.00450 -0.00403 -0.00119
Cd2 -0.00003 0.00134 -0.00071
Cd3 -0.00066 -0.00124 0.00408
Cd4 0.00157 0.00053 -0.00003
Eu1 -0.00051 -0.00138 0.00112
Eu2 0.00015 -0.00404 0.00183
Eu3 0.00097 -0.00303 -0.00087
Eu4 -0.00094 -0.00158 -0.00236

O22 moved by -0.00631 -0.01361 -0.00001
O1 -0.00295 -0.00272 0.00345
O2 -0.00106 -0.00455 -0.00840
O3 -0.00139 -0.00010 -0.00161
O4 0.00025 -0.00089 0.00286
O5 -0.00094 -0.00316 0.00167
O6 -0.00121 0.00309 -0.00289
O7 -0.04749 0.01636 -0.01315
O8 -0.00193 -0.00392 -0.00149
O9 -0.00118 -0.00137 0.00211
O10 -0.00045 0.00106 -0.00037
O11 -0.00213 0.00236 0.00497
O12 0.00195 0.00017 -0.00112
O13 0.00123 0.00003 -0.00107
O14 0.00115 0.00233 -0.00296
O15 -0.00720 0.00053 -0.00041
O16 0.00906 0.00018 0.01085
O17 0.00050 0.00166 -0.00202
O18 -0.00074 -0.00795 -0.00098
O19 -0.00169 -0.00263 -0.00222
O20 -0.00037 0.00354 -0.00018
O21 0.00493 0.00156 0.00924
O22 0.05640 0.07107 0.01291
O23 -0.00071 0.00175 0.00151
O24 -0.00093 -0.00190 -0.00063
O25 0.00234 0.00121 -0.00062
O26 -0.00085 0.00134 -0.00400
O27 0.00344 -0.00268 0.00121
O28 -0.00077 -0.00469 0.00409
O29 0.00156 0.00033 0.00095
O30 -0.00111 0.00018 -0.00078
O31 0.00073 -0.00052 -0.00157
O32 0.00177 -0.00195 0.00010
O33 0.00046 0.00064 0.00201
O34 -0.00102 0.00052 -0.00056
O35 0.00026 -0.00193 -0.00165
O36 0.00210 -0.00031 -0.00108
Se1 0.00490 0.00069 -0.00342
Se2 0.00044 -0.00104 -0.00233
Se3 0.00101 -0.00078 0.00587
Se4 -0.00504 -0.00009 0.00089
Se5 -0.00230 0.00115 0.00170
Se6 -0.00895 -0.06584 -0.00155
Se7 0.00154 -0.00177 0.00216
Se8 0.00381 0.00988 -0.00079
Se9 -0.00081 -0.00542 -0.00249
Se10 0.00306 -0.00024 -0.00397
Se11 -0.00254 0.00538 0.00317
Se12 -0.00074 -0.00299 -0.00265
Sr1 0.00049 -0.00452 0.00011
Sr2 -0.00540 -0.01255 -0.00966
Sr3 -0.00361 -0.00441 0.00290
Sr4 0.00005 0.00143 0.00042
Cd1 0.00312 0.00314 0.00364
Cd2 0.00121 0.00312 -0.00025
Cd3 -0.00074 -0.00100 -0.00257
Cd4 0.00259 0.00160 -0.00006
Eu1 -0.00198 0.00338 -0.00067
Eu2 0.00126 0.00149 0.00098
Eu3 0.00061 -0.00099 -0.00049
Eu4 -0.00394 0.00173 0.00090

O22 moved by 0.00226 0.00079 0.01481
O1 -0.00327 -0.00246 0.00445
O2 -0.00003 0.00308 -0.00571
O3 0.00052 0.00069 0.00132
O4 0.00023 -0.00127 0.00538
O5 -0.00090 -0.00225 0.00258
O6 -0.00036 0.00068 -0.00117
O7 0.02674 0.01105 -0.00708
O8 -0.00056 0.00109 -0.00191
O9 -0.00240 0.00200 -0.00157
O10 -0.00004 0.00104 0.00081
O11 -0.00171 -0.00002 0.00258
O12 0.00288 -0.00113 0.00179
O13 0.00210 0.00080 -0.00264
O14 0.00235 0.00069 -0.00371
O15 0.00613 -0.00340 -0.00274
O16 0.02896 -0.02608 0.01771
O17 -0.00050 0.00709 0.00765
O18 0.00047 0.00515 -0.00326
O19 0.00344 0.00432 -0.00019
O20 0.00071 -0.00033 0.00447
O21 0.00603 -0.00521 0.01366
O22 -0.12883 0.02879 -0.13371
O23 -0.00113 0.00103 0.00247
O24 -0.00074 -0.00165 -0.00221
O25 -0.00584 0.00057 0.00632
O26 -0.00141 0.00078 -0.00031
O27 0.00342 -0.00206 0.00236
O28 -0.00042 -0.00339 0.00104
O29 0.00108 -0.00027 0.00102
O30 -0.00253 -0.00141 0.00342
O31 0.00025 -0.00073 -0.00037
O32 0.00254 -0.00274 0.00025
O33 0.00191 0.00008 0.00422
O34 0.00011 0.00079 0.00029
O35 -0.00018 -0.00090 -0.00286
O36 0.00073 0.00063 -0.00295
Se1 0.00628 0.00106 -0.00310
Se2 0.00092 -0.00015 -0.00516
Se3 -0.00247 -0.00557 0.00178
Se4 -0.00634 0.00192 -0.00259
Se5 -0.00150 0.00023 0.00475
Se6 0.06357 -0.02822 0.06653
Se7 -0.00468 0.00401 0.00370
Se8 -0.00144 -0.00140 0.00605
Se9 0.00238 0.00117 -0.00629
Se10 0.00071 -0.00322 -0.00217
Se11 -0.00200 0.00441 -0.00044
Se12 -0.00164 0.00001 -0.00630
Sr1 0.00029 -0.00426 -0.00734
Sr2 0.00873 0.00662 0.02161
Sr3 -0.00332 0.00138 0.01423
Sr4 -0.00152 0.00144 -0.00230
Cd1 -0.00376 -0.00350 -0.00037
Cd2 0.00117 0.00302 -0.00314
Cd3 0.00512 0.00187 0.00790
Cd4 0.00237 0.00159 -0.00002
Eu1 -0.00213 0.00559 -0.00008
Eu2 0.00081 -0.00132 0.00396
Eu3 0.00055 -0.00101 -0.00300
Eu4 -0.00183 -0.00068 0.00035

O22 moved by -0.00226 -0.00079 -0.01481
O1 -0.00102 -0.00055 0.00036
O2 -0.00024 -0.00027 0.00159
O3 -0.00109 -0.00110 -0.00195
O4 0.00031 -0.00097 0.00002
O5 -0.00042 -0.00222 0.00080
O6 0.00201 0.00243 -0.00218
O7 -0.02226 -0.00878 0.00396
O8 -0.00073 -0.00075 0.00049
O9 -0.00017 -0.00010 0.00353
O10 -0.00003 0.00156 -0.00136
O11 0.00271 0.00104 -0.00051
O12 0.00085 -0.00002 -0.00443
O13 -0.00029 -0.00201 0.00167
O14 0.00060 0.00120 -0.00066
O15 -0.00546 -0.00119 0.00360
O16 -0.02958 0.02272 -0.01187
O17 -0.00193 -0.00607 -0.00448
O18 -0.00007 -0.00353 0.00193
O19 -0.00267 -0.00349 -0.00292
O20 -0.00100 -0.00007 -0.00362
O21 -0.00857 0.00693 -0.00964
O22 0.12212 -0.02665 0.12921
O23 -0.00035 0.00237 -0.00151
O24 0.00014 0.00142 -0.00311
O25 0.00561 -0.00203 -0.00417
O26 -0.00061 0.00226 -0.00816
O27 0.00286 -0.00227 0.00063
O28 -0.00082 -0.00169 0.00297
O29 -0.00084 -0.00051 0.00226
O30 0.00106 0.00246 -0.00535
O31 0.00010 0.00009 -0.00286
O32 0.00000 -0.00133 -0.00067
O33 -0.00149 0.00118 -0.00060
O34 -0.00245 0.00143 -0.00151
O35 -0.00132 0.00094 0.00036
O36 0.00083 0.00035 -0.00024
Se1 0.00335 -0.00306 0.00228
Se2 0.00036 -0.00137 0.00034
Se3 0.00253 0.00524 0.00119
Se4 -0.00125 0.00004 0.00305
Se5 0.00161 0.00000 -0.00270
Se6 -0.06202 0.02622 -0.06949
Se7 0.00160 0.00112 -0.00069
Se8 0.00054 0.00367 -0.00283
Se9 -0.00158 -0.00403 0.00286
Se10 0.00319 -0.00230 -0.00120
Se11 -0.00297 0.00452 0.00614
Se12 0.00182 -0.00210 0.00589
Sr1 0.00058 0.00015 0.00853
Sr2 -0.00540 -0.00831 -0.02206
Sr3 0.00476 0.00091 -0.01291
Sr4 0.00074 0.00216 0.00277
Cd1 0.00233 0.00258 0.00278
Cd2 0.00001 0.00146 0.00217
Cd3 -0.00596 -0.00311 -0.00684
Cd4 0.00177 0.00055 -0.00004
Eu1 -0.00037 -0.00365 0.00052
Eu2 0.00062 -0.00124 -0.00116
Eu3 0.00104 -0.00301 0.00164
Eu4 -0.00306 0.00081 -0.00179

O23 moved by 0.01500 0.00001 0.00002
O1 -0.01596 0.02385 0.01058
O2 -0.00023 0.00226 -0.00282
O3 -0.00010 0.00237 -0.00083
O4 0.00075 -0.00292 0.00301
O5 -0.00186 -0.00440 0.00194
O6 0.00225 0.00030 -0.00029
O7 0.00337 0.00265 -0.00202
O8 -0.00140 0.00028 -0.00103
O9 -0.00240 0.00001 -0.00250
O10 0.00175 -0.00078 -0.00002
O11 0.00119 0.00047 0.00122
O12 0.00563 -0.00045 0.00138
O13 0.00106 -0.00187 0.00013
O14 0.00153 -0.00081 -0.00442
O15 0.00082 -0.00215 0.00139
O16 0.00507 -0.00171 -0.00531
O17 -0.00262 0.00317 -0.00006
O18 -0.00026 0.00091 -0.00076
O19 -0.00106 0.00133 -0.00199
O20 -0.00257 0.00198 0.00302
O21 -0.00125 0.00110 0.00216
O22 -0.00652 0.00351 -0.00149
O23 -0.10146 -0.01128 0.00702
O24 -0.00925 0.02870 0.01814
O25 0.00060 -0.00065 0.00090
O26 0.00409 -0.00274 -0.00024
O27 0.00479 -0.00346 0.00259
O28 -0.00069 -0.00208 0.00169
O29 0.00103 0.00001 0.00170
O30 -0.00013 0.00181 -0.00141
O31 0.00019 -0.00230 -0.00144
O32 0.00309 -0.00023 0.00072
O33 0.01297 0.00105 0.00289
O34 -0.00124 0.00272 -0.00121
O35 -0.00008 -0.00025 -0.00178
O36 0.00088 0.00019 -0.00131
Se1 0.07568 -0.04772 -0.01928
Se2 -0.00020 0.00240 -0.00271
Se3 0.00036 -0.00224 0.00230
Se4 -0.00966 0.00059 -0.00488
Se5 0.00050 0.00085 0.00049
Se6 0.00248 -0.00494 0.00252
Se7 -0.00266 0.00217 0.00187
Se8 0.00232 0.00002 0.00307
Se9 -0.00156 -0.00079 -0.00222
Se10 0.00276 -0.00378 -0.00104
Se11 -0.00260 0.00849 -0.00337
Se12 0.00012 -0.00202 -0.00043
Sr1 0.02141 0.00437 0.00060
Sr2 0.00238 -0.00131 -0.00163
Sr3 0.00620 0.00280 -0.00030
Sr4 0.01074 0.00109 -0.00714
Cd1 -0.00211 0.00098 0.00099
Cd2 0.00176 0.00104 -0.00056
Cd3 -0.00016 -0.00120 0.00085
Cd4 0.00158 0.00237 -0.00017
Eu1 -0.00543 0.00282 0.00169
Eu2 -0.00097 -0.00237 0.00022
Eu3 -0.00136 -0.00424 0.00026
Eu4 -0.00356 0.00004 -0.00069

O23 moved by -0.01500 -0.00001 -0.00002
O1 0.01146 -0.02685 -0.00579
O2 -0.00002 0.00049 -0.00137
O3 -0.00046 -0.00287 0.00019
O4 -0.00021 0.00068 0.00239
O5 0.00058 -0.00005 0.00145
O6 -0.00066 0.00281 -0.00304
O7 0.00115 -0.00059 -0.00130
O8 0.00010 0.00003 -0.00039
O9 -0.00018 0.00186 0.00443
O10 -0.00182 0.00336 -0.00054
O11 -0.00017 0.00055 0.00083
O12 -0.00195 -0.00071 -0.00410
O13 0.00074 0.00066 -0.00109
O14 0.00140 0.00268 0.00006
O15 -0.00027 -0.00244 -0.00052
O16 -0.00485 -0.00240 0.01177
O17 0.00020 -0.00210 0.00335
O18 0.00071 0.00073 -0.00054
O19 0.00176 -0.00057 -0.00114
O20 0.00226 -0.00241 -0.00228
O21 -0.00139 0.00074 0.00166
O22 -0.00150 0.00128 -0.00136
O23 0.10152 0.01784 -0.00475
O24 0.00841 -0.02884 -0.02328
O25 -0.00071 -0.00084 0.00112
O26 -0.00624 0.00590 -0.00834
O27 0.00148 -0.00085 0.00039
O28 -0.00056 -0.00301 0.00235
O29 -0.00091 -0.00081 0.00160
O30 -0.00135 -0.00078 -0.00054
O31 0.00015 0.00165 -0.00178
O32 -0.00057 -0.00379 -0.00112
O33 -0.01231 0.00023 0.00071
O34 -0.00113 -0.00048 0.00001
O35 -0.00143 0.00031 -0.00072
O36 0.00068 0.00079 -0.00188
Se1 -0.06563 0.04365 0.01756
Se2 0.00148 -0.00390 -0.00211
Se3 -0.00034 0.00194 0.00072
Se4 0.00207 0.00134 0.00528
Se5 -0.00038 -0.00062 0.00155
Se6 0.00104 0.00199 -0.00580
Se7 -0.00031 0.00298 0.00113
Se8 -0.00324 0.00225 0.00020
Se9 0.00231 -0.00212 -0.00114
Se10 0.00117 -0.00175 -0.00238
Se11 -0.00243 0.00040 0.00918
Se12 0.00005 -0.00004 0.00003
Sr1 -0.02212 -0.00946 0.00047
Sr2 0.00002 -0.00127 -0.00042
Sr3 -0.00525 -0.00059 0.00192
Sr4 -0.01136 0.00234 0.00714
Cd1 0.00076 -0.00181 0.00145
Cd2 -0.00062 0.00353 -0.00043
Cd3 -0.00072 0.00006 0.00010
Cd4 0.00256 -0.00023 0.00010
Eu1 0.00288 -0.00092 -0.00121
Eu2 0.00249 -0.00019 0.00261
Eu3 0.00303 0.00018 -0.00161
Eu4 -0.00132 0.00005 -0.00081

O23 moved by 0.00631 0.01361 0.00001
O1 0.00905 0.04108 -0.01021
O2 0.00109 0.00481 -0.00491
O3 0.00311 0.00477 0.00019
O4 -0.00059 0.00041 0.00252
O5 -0.00353 -0.00387 0.00023
O6 0.00057 -0.00013 -0.00157
O7 0.00325 0.00248 -0.00174
O8 -0.00115 0.00263 0.00125
O9 -0.00156 0.00339 0.00488
O10 -0.00418 0.00504 -0.00041
O11 0.00076 0.00197 0.00206
O12 0.00608 0.00076 0.00220
O13 0.00023 0.00112 -0.00145
O14 0.00114 0.00130 -0.00062
O15 -0.00015 -0.00455 0.00017
O16 0.00359 -0.00534 -0.00315
O17 0.00443 0.01598 -0.00228
O18 -0.00128 -0.00060 0.00068
O19 -0.00003 -0.00221 -0.00149
O20 0.00096 0.01084 0.01045
O21 0.00031 0.00234 0.00412
O22 -0.00403 0.00232 -0.00220
O23 -0.05479 -0.33868 -0.11627
O24 0.01823 0.00417 0.03166
O25 -0.00026 -0.00145 0.00150
O26 -0.00072 -0.00289 -0.00318
O27 0.00352 -0.00261 0.00136
O28 -0.00020 -0.00203 0.00158
O29 0.00031 -0.00185 0.00219
O30 0.00389 0.00585 -0.00479
O31 0.00060 0.00273 -0.00134
O32 0.00336 -0.00419 -0.00114
O33 0.00298 -0.00241 0.00128
O34 -0.00057 -0.00017 -0.00217
O35 -0.00030 0.00186 -0.00047
O36 0.00049 0.00098 -0.00132
Se1 -0.00141 0.27135 0.09500
Se2 0.00405 -0.00535 -0.00193
Se3 -0.00697 -0.00995 0.00233
Se4 -0.00595 0.00418 0.00031
Se5 -0.00016 -0.00214 0.00130
Se6 0.00129 -0.00308 0.00060
Se7 -0.00129 0.00334 0.00041
Se8 0.00071 0.00053 -0.00334
Se9 -0.00005 -0.00123 -0.00379
Se10 0.00201 -0.00122 0.00171
Se11 -0.00105 0.00818 0.00076
Se12 -0.00196 -0.01002 -0.00077
Sr1 0.00753 0.00474 -0.00020
Sr2 0.00139 0.00086 -0.00300
Sr3 0.00687 0.00859 0.00756
Sr4 0.00659 0.00645 -0.00629
Cd1 -0.00088 -0.00260 0.00179
Cd2 0.00470 -0.00920 0.00293
Cd3 -0.00134 -0.00247 0.00060
Cd4 0.00281 -0.00034 -0.00094
Eu1 0.00325 0.00111 -0.00005
Eu2 -0.00520 -0.00262 -0.00280
Eu3 -0.00689 -0.00383 0.00113
Eu4 -0.00264 0.00084 -0.00100

O23 moved by -0.00631 -0.01361 -0.00001
O1 -0.01317 -0.04246 0.01490
O2 -0.00135 -0.00206 0.00078
O3 -0.00368 -0.00519 -0.00081
O4 0.00113 -0.00263 0.00284
O5 0.00218 -0.00065 0.00314
O6 0.00103 0.00328 -0.00182
O7 0.00128 -0.00038 -0.00159
O8 -0.00016 -0.00229 -0.00264
O9 -0.00103 -0.00149 -0.00291
O10 0.00408 -0.00244 -0.00015
O11 0.00025 -0.00093 0.00000
O12 -0.00242 -0.00189 -0.00493
O13 0.00157 -0.00232 0.00047
O14 0.00180 0.00061 -0.00367
O15 0.00073 -0.00006 0.00072
O16 -0.00327 0.00126 0.00939
O17 -0.00688 -0.01499 0.00563
O18 0.00171 0.00222 -0.00195
O19 0.00072 0.00290 -0.00161
O20 -0.00127 -0.01124 -0.00976
O21 -0.00296 -0.00049 -0.00032
O22 -0.00401 0.00248 -0.00065
O23 0.05625 0.32023 0.10671
O24 -0.01867 -0.00422 -0.03626
O25 0.00015 -0.00004 0.00053
O26 -0.00120 0.00590 -0.00525
O27 0.00279 -0.00175 0.00164
O28 -0.00104 -0.00306 0.00248
O29 -0.00017 0.00103 0.00112
O30 -0.00530 -0.00475 0.00276
O31 -0.00025 -0.00338 -0.00189
O32 -0.00082 0.00010 0.00070
O33 -0.00266 0.00365 0.00231
O34 -0.00180 0.00237 0.00096
O35 -0.00119 -0.00179 -0.00202
O36 0.00108 0.00000 -0.00186
Se1 0.00936 -0.25225 -0.08600
Se2 -0.00277 0.00383 -0.00286
Se3 0.00696 0.00956 0.00066
Se4 -0.00159 -0.00224 0.00024
Se5 0.00028 0.00235 0.00073
Se6 0.00227 0.00007 -0.00383
Se7 -0.00170 0.00184 0.00256
Se8 -0.00161 0.00174 0.00653
Se9 0.00082 -0.00172 0.00042
Se10 0.00193 -0.00422 -0.00510
Se11 -0.00395 0.00084 0.00488
Se12 0.00212 0.00790 0.00040
Sr1 -0.00812 -0.00955 0.00133
Sr2 0.00101 -0.00345 0.00092
Sr3 -0.00591 -0.00637 -0.00590
Sr4 -0.00746 -0.00295 0.00685
Cd1 -0.00045 0.00172 0.00065
Cd2 -0.00343 0.01361 -0.00384
Cd3 0.00047 0.00131 0.00033
Cd4 0.00133 0.00247 0.00085
Eu1 -0.00575 0.00084 0.00055
Eu2 0.00663 0.00006 0.00559
Eu3 0.00842 -0.00014 -0.00246
Eu4 -0.00226 -0.00073 -0.00052

O23 moved by 0.00226 0.00079 0.01481
O1 0.00574 -0.01303 -0.01772
O2 0.00041 0.00280 -0.00275
O3 -0.00071 0.00161 -0.00204
O4 -0.00051 0.00105 -0.00014
O5 -0.00124 -0.00355 0.00129
O6 0.00365 0.00142 -0.00320
O7 0.00160 -0.00005 -0.00127
O8 -0.00119 0.00219 0.00157
O9 -0.00158 0.00230 0.00356
O10 -0.00156 0.00261 -0.00177
O11 0.00031 0.00159 0.00232
O12 0.00282 -0.00011 -0.00075
O13 0.00126 -0.00279 0.00063
O14 0.00102 0.00269 0.00413
O15 0.00313 -0.00311 0.00427
O16 -0.00514 -0.00269 0.00619
O17 -0.00282 0.00016 -0.00102
O18 -0.00096 0.00005 0.00124
O19 -0.00004 -0.00385 0.00244
O20 0.00250 0.01108 0.00759
O21 0.00085 0.00156 0.00541
O22 -0.00496 0.00169 0.00065
O23 -0.01146 -0.14549 -0.15540
O24 0.01555 0.03360 0.02780
O25 -0.00045 -0.00109 0.00228
O26 0.00223 -0.00214 -0.00506
O27 0.00431 -0.00310 0.00205
O28 -0.00103 -0.00299 0.00537
O29 0.00032 -0.00146 0.00322
O30 0.00094 0.00259 -0.00304
O31 0.00039 0.00057 -0.00275
O32 0.00240 -0.00331 -0.00220
O33 -0.00232 0.00010 -0.00251
O34 -0.00200 -0.00119 -0.00020
O35 -0.00035 0.00071 -0.00029
O36 0.00141 0.00047 0.00043
Se1 -0.00173 0.11642 0.10691
Se2 0.00173 -0.00260 0.00176
Se3 0.00032 -0.00257 0.00354
Se4 -0.00481 0.00133 0.00485
Se5 0.00058 0.00047 -0.00209
Se6 0.00269 0.00035 -0.00436
Se7 -0.00310 0.00494 -0.00305
Se8 0.00091 -0.00001 -0.00308
Se9 0.00085 -0.00179 -0.00307
Se10 0.00389 0.00228 -0.00422
Se11 -0.00472 0.00822 0.00026
Se12 -0.00186 -0.00762 -0.00230
Sr1 0.00141 -0.00238 0.00797
Sr2 0.00009 -0.00088 -0.00585
Sr3 0.00210 0.00473 0.01126
Sr4 -0.00594 0.00329 0.01433
Cd1 -0.00070 -0.00106 0.00207
Cd2 0.00050 0.00013 0.00166
Cd3 -0.00132 -0.00032 -0.00196
Cd4 0.00245 0.00049 -0.00189
Eu1 0.00146 0.00051 0.00173
Eu2 -0.00497 -0.00256 -0.00356
Eu3 -0.00047 -0.00241 0.00178
Eu4 -0.00187 0.00018 -0.00303

O23 moved by -0.00226 -0.00079 -0.01481
O1 -0.01000 0.00978 0.02262
O2 -0.00065 -0.00003 -0.00147
O3 0.00014 -0.00206 0.00137
O4 0.00105 -0.00331 0.00556
O5 -0.00006 -0.00091 0.00210
O6 -0.00202 0.00172 -0.00019
O7 0.00293 0.00213 -0.00207
O8 -0.00012 -0.00187 -0.00298
O9 -0.00102 -0.00042 -0.00165
O10 0.00150 -0.00004 0.00121
O11 0.00072 -0.00056 -0.00025
O12 0.00094 -0.00104 -0.00189
O13 0.00056 0.00154 -0.00159
O14 0.00191 -0.00084 -0.00851
O15 -0.00255 -0.00148 -0.00338
O16 0.00537 -0.00142 0.00010
O17 0.00040 0.00099 0.00427
O18 0.00140 0.00159 -0.00253
O19 0.00075 0.00466 -0.00563
O20 -0.00287 -0.01161 -0.00688
O21 -0.00349 0.00028 -0.00158
O22 -0.00310 0.00311 -0.00350
O23 0.00853 0.14436 0.15531
O24 -0.01562 -0.03252 -0.03230
O25 0.00034 -0.00042 -0.00025
O26 -0.00428 0.00519 -0.00339
O27 0.00197 -0.00123 0.00096
O28 -0.00021 -0.00207 -0.00134
O29 -0.00018 0.00065 0.00008
O30 -0.00244 -0.00155 0.00112
O31 -0.00004 -0.00123 -0.00047
O32 0.00015 -0.00076 0.00177
O33 0.00267 0.00118 0.00614
O34 -0.00035 0.00345 -0.00100
O35 -0.00115 -0.00066 -0.00222
O36 0.00016 0.00051 -0.00361
Se1 0.01127 -0.11403 -0.10737
Se2 -0.00045 0.00111 -0.00662
Se3 -0.00029 0.00221 -0.00048
Se4 -0.00278 0.00061 -0.00431
Se5 -0.00045 -0.00023 0.00411
Se6 0.00087 -0.00335 0.00112
Se7 0.00010 0.00022 0.00606
Se8 -0.00178 0.00225 0.00634
Se9 -0.00012 -0.00112 -0.00035
Se10 -0.00001 -0.00788 0.00081
Se11 -0.00022 0.00070 0.00544
Se12 0.00204 0.00556 0.00187
Sr1 -0.00055 -0.00175 -0.00674
Sr2 0.00234 -0.00169 0.00380
Sr3 -0.00084 -0.00291 -0.00870
Sr4 0.00601 -0.00002 -0.01491
Cd1 -0.00067 0.00021 0.00040
Cd2 0.00063 0.00442 -0.00266
Cd3 0.00045 -0.00083 0.00291
Cd4 0.00169 0.00166 0.00181
Eu1 -0.00402 0.00143 -0.00123
Eu2 0.00641 -0.00001 0.00638
Eu3 0.00212 -0.00161 -0.00315
Eu4 -0.00303 -0.00008 0.00153

O24 moved by 0.01500 0.00001 0.00002
O1 -0.03870 -0.00761 0.00663
O2 -0.00012 0.00590 -0.00386
O3 -0.00270 0.00048 -0.00180
O4 0.00014 -0.00121 0.00292
O5 -0.00015 -0.00326 0.00322
O6 0.00496 -0.00437 -0.00248
O7 0.00371 0.00278 -0.00201
O8 -0.00193 0.00064 -0.00059
O9 -0.00161 -0.00203 -0.00346
O10 0.00107 -0.00094 -0.00076
O11 0.00079 0.00031 0.00147
O12 0.00278 -0.00116 -0.00111
O13 0.00130 -0.00047 -0.00138
O14 0.00131 0.00000 0.00189
O15 0.00189 -0.00737 0.00494
O16 0.00419 0.00001 -0.00106
O17 -0.00106 0.00369 0.00014
O18 -0.00092 0.00072 -0.00045
O19 -0.00042 -0.00032 0.00029
O20 -0.00004 0.00176 0.00252
O21 -0.00047 0.00108 0.00352
O22 -0.00488 0.00350 -0.00180
O23 -0.00940 0.02608 0.01632
O24 -0.22967 0.01740 -0.21024
O25 0.00031 -0.00071 0.00143
O26 0.00444 0.00229 0.00059
O27 0.00491 -0.00321 0.00316
O28 -0.00191 -0.00026 0.00804
O29 0.00210 -0.00390 0.00426
O30 -0.00179 0.00001 -0.00039
O31 0.00110 -0.00049 -0.00180
O32 0.01339 -0.00411 -0.00437
O33 -0.00061 -0.00026 -0.00361
O34 -0.00141 0.00085 0.00110
O35 0.00369 0.00329 -0.00165
O36 0.00162 0.00040 -0.00025
Se1 0.23905 -0.04368 0.16746
Se2 -0.00005 -0.00050 -0.00227
Se3 0.00138 -0.00562 0.00584
Se4 -0.00917 0.00627 0.00672
Se5 -0.00082 -0.00194 -0.00029
Se6 0.00001 -0.00431 0.00263
Se7 -0.00358 0.00621 -0.00213
Se8 0.00543 -0.00050 0.00379
Se9 -0.00047 -0.00115 -0.00216
Se10 0.00281 -0.00115 -0.00684
Se11 -0.00383 0.00646 -0.00266
Se12 -0.00015 -0.00207 -0.00235
Sr1 -0.00499 -0.00659 0.00098
Sr2 0.00262 -0.00136 -0.00303
Sr3 0.00988 0.00972 0.00475
Sr4 0.00412 0.00016 -0.00417
Cd1 -0.00148 0.00274 0.00133
Cd2 0.00019 0.00790 -0.00214
Cd3 -0.00011 -0.00174 -0.00070
Cd4 0.00142 0.00252 -0.00177
Eu1 -0.01009 0.00250 0.00471
Eu2 0.01467 0.00143 0.01128
Eu3 0.00167 -0.00447 0.00428
Eu4 -0.00434 -0.00032 -0.00266

O24 moved by -0.01500 -0.00001 -0.00002
O1 0.03503 0.00459 -0.00163
O2 -0.00015 -0.00312 -0.00034
O3 0.00214 -0.00091 0.00114
O4 0.00039 -0.00102 0.00246
O5 -0.00115 -0.00120 0.00014
O6 -0.00333 0.00741 -0.00087
O7 0.00084 -0.00070 -0.00130
O8 0.00066 -0.00036 -0.00085
O9 -0.00096 0.00397 0.00544
O10 -0.00116 0.00356 0.00020
O11 0.00023 0.00072 0.00059
O12 0.00095 0.00001 -0.00156
O13 0.00048 -0.00070 0.00039
O14 0.00162 0.00187 -0.00619
O15 -0.00136 0.00271 -0.00403
O16 -0.00390 -0.00414 0.00736
O17 -0.00133 -0.00251 0.00314
O18 0.00140 0.00091 -0.00085
O19 0.00111 0.00106 -0.00342
O20 -0.00027 -0.00213 -0.00170
O21 -0.00216 0.00078 0.00032
O22 -0.00311 0.00129 -0.00106
O23 0.00824 -0.02287 -0.01542
O24 0.23505 -0.02030 0.21677
O25 -0.00041 -0.00079 0.00060
O26 -0.00652 0.00072 -0.00914
O27 0.00137 -0.00111 -0.00018
O28 0.00064 -0.00479 -0.00394
O29 -0.00195 0.00302 -0.00093
O30 0.00032 0.00106 -0.00159
O31 -0.00075 -0.00013 -0.00143
O32 -0.01062 -0.00002 0.00387
O33 0.00101 0.00151 0.00716
O34 -0.00095 0.00138 -0.00231
O35 -0.00515 -0.00316 -0.00082
O36 -0.00004 0.00059 -0.00292
Se1 -0.23759 0.04410 -0.18143
Se2 0.00135 -0.00104 -0.00253
Se3 -0.00134 0.00523 -0.00281
Se4 0.00156 -0.00423 -0.00616
Se5 0.00092 0.00211 0.00231
Se6 0.00350 0.00133 -0.00592
Se7 0.00061 -0.00101 0.00510
Se8 -0.00642 0.00283 -0.00051
Se9 0.00122 -0.00176 -0.00123
Se10 0.00113 -0.00437 0.00342
Se11 -0.00115 0.00248 0.00844
Se12 0.00031 -0.00004 0.00194
Sr1 0.00583 0.00250 0.00025
Sr2 -0.00020 -0.00122 0.00098
Sr3 -0.00878 -0.00737 -0.00314
Sr4 -0.00485 0.00344 0.00463
Cd1 0.00011 -0.00357 0.00111
Cd2 0.00094 -0.00341 0.00119
Cd3 -0.00075 0.00058 0.00165
Cd4 0.00271 -0.00038 0.00170
Eu1 0.00758 -0.00060 -0.00430
Eu2 -0.01226 -0.00365 -0.00738
Eu3 -0.00006 0.00042 -0.00558
Eu4 -0.00058 0.00042 0.00115

O24 moved by 0.00631 0.01361 0.00001
O1 -0.02196 -0.00162 -0.01272
O2 0.00164 0.00650 -0.00237
O3 -0.00115 0.00198 -0.00080
O4 -0.00003 -0.00048 0.00309
O5 -0.00143 -0.00280 0.00172
O6 -0.00292 0.00126 -0.00078
O7 0.00316 0.00295 -0.00176
O8 -0.00209 0.00236 0.00085
O9 -0.00473 0.00210 0.00193
O10 -0.00089 0.00182 -0.00023
O11 0.00053 0.00105 0.00133
O12 0.00223 -0.00027 -0.00107
O13 -0.00060 0.00358 -0.00316
O14 0.00104 0.00116 -0.00176
O15 -0.00306 -0.00357 -0.00192
O16 0.00311 -0.00212 0.00213
O17 0.00316 0.00824 0.00291
O18 -0.00224 -0.00090 0.00035
O19 -0.00008 -0.00120 -0.00096
O20 0.00010 0.00217 0.00194
O21 -0.00087 0.00146 0.00224
O22 -0.00117 0.00315 -0.00349
O23 0.02145 0.00411 0.03349
O24 -0.08163 -0.08366 -0.07046
O25 0.00008 -0.00088 0.00098
O26 0.00003 0.00077 -0.00317
O27 0.00355 -0.00247 0.00175
O28 -0.00055 -0.00165 0.00406
O29 0.00032 -0.00406 0.00273
O30 0.00009 0.00142 -0.00198
O31 0.00090 0.00082 -0.00156
O32 0.00657 -0.00606 -0.00238
O33 -0.00109 -0.00043 0.00132
O34 -0.00081 0.00039 -0.00033
O35 0.00105 0.00266 -0.00108
O36 0.00060 0.00101 -0.00190
Se1 0.06388 0.04306 0.03668
Se2 0.00101 -0.00258 -0.00279
Se3 -0.00243 -0.00944 0.00507
Se4 -0.00246 0.00587 0.00094
Se5 -0.00161 -0.00342 0.00277
Se6 -0.00161 -0.00280 0.00037
Se7 0.00137 0.00386 0.00201
Se8 0.00344 0.00249 -0.00073
Se9 0.00034 -0.00168 -0.00204
Se10 0.00202 -0.00091 -0.00256
Se11 -0.00248 0.00589 0.00121
Se12 -0.00065 -0.00307 -0.00021
Sr1 -0.00368 -0.00494 0.00036
Sr2 0.00129 -0.00029 -0.00044
Sr3 0.00716 0.02555 0.00055
Sr4 0.00222 0.00188 -0.00322
Cd1 0.00070 -0.00234 0.00128
Cd2 0.00171 0.00096 -0.00021
Cd3 -0.00092 -0.00298 -0.00014
Cd4 0.00260 0.00054 -0.00086
Eu1 -0.00240 0.00157 0.00125
Eu2 0.01265 0.00598 0.01054
Eu3 -0.00147 -0.00225 0.00234
Eu4 -0.00292 0.00029 -0.00118

O24 moved by -0.00631 -0.01361 -0.00001
O1 0.01749 -0.00165 0.01745
O2 -0.00185 -0.00363 -0.00179
O3 0.00053 -0.00239 0.00011
O4 0.00056 -0.00176 0.00228
O5 0.00013 -0.00168 0.00168
O6 0.00457 0.00190 -0.00263
O7 0.00136 -0.00087 -0.00157
O8 0.00078 -0.00200 -0.00224
O9 0.00212 -0.00023 0.00003
O10 0.00083 0.00075 -0.00035
O11 0.00050 0.00000 0.00075
O12 0.00151 -0.00087 -0.00159
O13 0.00246 -0.00488 0.00223
O14 0.00189 0.00072 -0.00253
O15 0.00367 -0.00104 0.00285
O16 -0.00286 -0.00198 0.00413
O17 -0.00560 -0.00708 0.00031
O18 0.00265 0.00252 -0.00161
O19 0.00078 0.00194 -0.00215
O20 -0.00041 -0.00254 -0.00111
O21 -0.00175 0.00039 0.00163
O22 -0.00692 0.00164 0.00068
O23 -0.02325 -0.00066 -0.03347
O24 0.07954 0.08579 0.06370
O25 -0.00020 -0.00062 0.00106
O26 -0.00200 0.00228 -0.00526
O27 0.00275 -0.00187 0.00128
O28 -0.00071 -0.00342 0.00005
O29 -0.00017 0.00322 0.00061
O30 -0.00157 -0.00037 0.00002
O31 -0.00054 -0.00147 -0.00169
O32 -0.00399 0.00195 0.00192
O33 0.00145 0.00172 0.00227
O34 -0.00156 0.00183 -0.00086
O35 -0.00253 -0.00261 -0.00142
O36 0.00098 -0.00003 -0.00124
Se1 -0.05250 -0.04480 -0.03610
Se2 0.00026 0.00107 -0.00199
Se3 0.00249 0.00900 -0.00198
Se4 -0.00510 -0.00394 -0.00037
Se5 0.00174 0.00368 -0.00080
Se6 0.00520 -0.00019 -0.00363
Se7 -0.00437 0.00133 0.00094
Se8 -0.00431 -0.00024 0.00395
Se9 0.00041 -0.00124 -0.00138
Se10 0.00191 -0.00460 -0.00091
Se11 -0.00253 0.00308 0.00445
Se12 0.00081 0.00097 -0.00023
Sr1 0.00452 0.00078 0.00090
Sr2 0.00112 -0.00228 -0.00167
Sr3 -0.00643 -0.02563 0.00146
Sr4 -0.00295 0.00169 0.00364
Cd1 -0.00205 0.00148 0.00119
Cd2 -0.00056 0.00362 -0.00075
Cd3 0.00005 0.00182 0.00103
Cd4 0.00154 0.00161 0.00075
Eu1 -0.00016 0.00038 -0.00070
Eu2 -0.01083 -0.00862 -0.00729
Eu3 0.00311 -0.00175 -0.00365
Eu4 -0.00198 -0.00019 -0.00036

O24 moved by 0.00226 0.00079 0.01481
O1 -0.00459 -0.02581 0.03408
O2 0.00119 0.00611 -0.00712
O3 -0.00216 -0.00018 -0.00400
O4 -0.00006 -0.00077 0.00307
O5 0.00189 -0.00238 0.00469
O6 0.00422 0.00030 -0.00574
O7 0.00278 0.00178 -0.00265
O8 -0.00500 0.00724 0.00443
O9 -0.00630 0.00378 -0.00250
O10 0.00100 -0.00011 -0.00188
O11 0.00094 0.00171 0.00320
O12 0.00351 -0.00125 0.00065
O13 0.00112 -0.00081 -0.00124
O14 0.00126 0.00006 0.00399
O15 0.00590 -0.00977 0.00716
O16 0.00085 -0.00126 -0.00264
O17 -0.00186 0.00202 -0.00159
O18 -0.00465 -0.00055 0.00200
O19 0.00049 0.00026 0.00213
O20 0.00021 0.00251 0.00414
O21 0.00054 0.00057 0.00551
O22 -0.00645 0.00149 -0.00072
O23 0.01941 0.03204 0.02945
O24 -0.23553 0.01957 -0.32783
O25 -0.00042 -0.00121 0.00263
O26 0.00262 0.00111 -0.00099
O27 0.00464 -0.00308 0.00420
O28 -0.00145 -0.00033 0.01102
O29 0.00219 -0.00298 0.00450
O30 -0.00352 -0.00150 0.00147
O31 0.00001 -0.00065 -0.00240
O32 0.00408 -0.00349 -0.00525
O33 -0.00550 0.00239 -0.00066
O34 -0.00136 0.00071 0.00310
O35 0.00330 0.00352 -0.00168
O36 0.00081 0.00057 0.00027
Se1 0.19661 -0.03925 0.23568
Se2 0.00066 -0.00112 -0.00188
Se3 0.00088 -0.00350 0.01031
Se4 -0.00336 0.00122 0.00838
Se5 0.00030 -0.00187 -0.00088
Se6 0.00356 -0.00240 0.00160
Se7 -0.00577 0.00618 -0.00320
Se8 0.01017 -0.00292 0.00021
Se9 -0.00024 -0.00145 -0.00493
Se10 0.00226 -0.00181 -0.01133
Se11 -0.00474 0.00542 -0.00244
Se12 0.00011 -0.00168 -0.00522
Sr1 -0.00673 -0.00653 0.00209
Sr2 0.00214 0.00038 -0.00700
Sr3 0.00482 0.00625 0.01139
Sr4 0.00466 -0.00214 -0.00862
Cd1 -0.00109 -0.00114 0.00457
Cd2 -0.00300 0.01234 -0.00259
Cd3 -0.00202 -0.00176 -0.00174
Cd4 0.00233 0.00195 -0.00480
Eu1 -0.00444 0.00245 0.00660
Eu2 0.01399 0.00117 0.01633
Eu3 0.00728 -0.00119 -0.00072
Eu4 -0.00245 -0.00025 -0.00461

O24 moved by -0.00226 -0.00079 -0.01481
O1 -0.00012 0.02343 -0.03017
O2 -0.00144 -0.00332 0.00288
O3 0.00161 -0.00026 0.00336
O4 0.00059 -0.00147 0.00235
O5 -0.00324 -0.00212 -0.00132
O6 -0.00265 0.00286 0.00235
O7 0.00176 0.00031 -0.00070
O8 0.00362 -0.00679 -0.00578
O9 0.00372 -0.00194 0.00434
O10 -0.00110 0.00272 0.00133
O11 0.00008 -0.00065 -0.00113
O12 0.00021 0.00011 -0.00330
O13 0.00067 -0.00035 0.00023
O14 0.00168 0.00181 -0.00828
O15 -0.00529 0.00504 -0.00620
O16 -0.00050 -0.00283 0.00890
O17 -0.00054 -0.00089 0.00487
O18 0.00504 0.00215 -0.00328
O19 0.00021 0.00047 -0.00526
O20 -0.00052 -0.00291 -0.00334
O21 -0.00318 0.00128 -0.00168
O22 -0.00158 0.00329 -0.00216
O23 -0.02176 -0.02939 -0.02937
O24 0.25358 -0.02465 0.34275
O25 0.00031 -0.00029 -0.00059
O26 -0.00466 0.00193 -0.00746
O27 0.00164 -0.00125 -0.00119
O28 0.00020 -0.00473 -0.00697
O29 -0.00204 0.00213 -0.00118
O30 0.00210 0.00259 -0.00345
O31 0.00033 0.00001 -0.00082
O32 -0.00162 -0.00058 0.00481
O33 0.00591 -0.00112 0.00430
O34 -0.00097 0.00151 -0.00431
O35 -0.00475 -0.00341 -0.00083
O36 0.00074 0.00042 -0.00347
Se1 -0.20579 0.04169 -0.25602
Se2 0.00064 -0.00041 -0.00295
Se3 -0.00087 0.00316 -0.00725
Se4 -0.00418 0.00069 -0.00792
Se5 -0.00020 0.00204 0.00295
Se6 -0.00003 -0.00061 -0.00479
Se7 0.00278 -0.00100 0.00620
Se8 -0.01092 0.00519 0.00323
Se9 0.00099 -0.00148 0.00152
Se10 0.00164 -0.00368 0.00796
Se11 -0.00021 0.00356 0.00814
Se12 0.00006 -0.00041 0.00482
Sr1 0.00764 0.00243 -0.00089
Sr2 0.00029 -0.00294 0.00492
Sr3 -0.00382 -0.00386 -0.00978
Sr4 -0.00546 0.00575 0.00908
Cd1 -0.00026 0.00028 -0.00210
Cd2 0.00422 -0.00794 0.00161
Cd3 0.00114 0.00057 0.00271
Cd4 0.00183 0.00018 0.00470
Eu1 0.00192 -0.00051 -0.00612
Eu2 -0.01121 -0.00338 -0.01263
Eu3 -0.00570 -0.00281 -0.00071
Eu4 -0.00246 0.00035 0.00310

O25 moved by 0.01500 0.00001 0.00002
O1 -0.00179 -0.00150 0.00240
O2 -0.00002 0.00145 -0.00295
O3 -0.00130 0.00034 -0.00146
O4 0.00552 0.00337 -0.00426
O5 0.00172 0.00810 0.00364
O6 0.00123 0.00208 -0.00296
O7 0.00065 -0.00158 -0.00101
O8 0.00026 0.00538 0.00215
O9 -0.00176 0.00270 -0.00073
O10 -0.00092 0.00276 -0.00132
O11 -0.01198 0.02552 0.01703
O12 -0.03484 -0.00068 -0.00809
O13 0.00125 -0.00055 -0.00095
O14 0.00568 0.00064 0.00192
O15 0.00860 -0.00478 -0.00286
O16 -0.00017 -0.00197 0.00094
O17 -0.00121 0.00020 0.00126
O18 0.00383 0.00928 -0.00716
O19 0.00519 0.00460 0.00031
O20 0.00415 -0.00422 0.00388
O21 0.00087 -0.00639 0.00281
O22 -0.00659 0.00094 -0.00677
O23 -0.00008 0.00117 0.00000
O24 0.00006 -0.00013 -0.00309
O25 -0.25085 -0.12869 0.12344
O26 -0.00271 0.00224 -0.00038
O27 0.00014 0.00017 0.00196
O28 -0.00048 -0.00202 0.00135
O29 0.00312 -0.00009 0.00460
O30 -0.00356 -0.00014 0.00165
O31 0.00119 0.00237 -0.00274
O32 0.00081 -0.00357 -0.00125
O33 -0.00090 -0.00166 -0.00287
O34 0.00106 -0.00045 0.00018
O35 -0.00046 -0.00041 -0.00053
O36 0.00093 -0.00101 -0.00157
Se1 0.00421 -0.00089 0.00004
Se2 0.00060 -0.00368 0.00374
Se3 0.00081 -0.00035 0.00217
Se4 -0.00164 0.00183 0.00423
Se5 -0.00093 0.00083 0.00111
Se6 0.00763 -0.00033 0.00308
Se7 -0.00709 0.00319 -0.00343
Se8 -0.00350 -0.00551 0.00377
Se9 0.24173 0.11732 -0.12277
Se10 -0.00128 -0.00506 -0.00179
Se11 0.00131 -0.00343 -0.00310
Se12 -0.00190 0.00403 -0.00468
Sr1 0.00262 0.00085 -0.00210
Sr2 0.02479 -0.00257 -0.00714
Sr3 -0.00080 0.00182 0.00258
Sr4 -0.01009 0.00544 0.00056
Cd1 -0.00016 -0.00108 0.00236
Cd2 0.00128 -0.00366 0.00089
Cd3 0.00483 0.00014 -0.00343
Cd4 -0.00302 -0.00538 -0.00086
Eu1 -0.00023 -0.00025 0.00036
Eu2 -0.00049 -0.00118 0.00200
Eu3 0.00104 -0.00092 -0.00164
Eu4 0.01369 -0.01462 0.00746

O25 moved by -0.01500 -0.00001 -0.00002
O1 -0.00249 -0.00150 0.00239
O2 -0.00023 0.00132 -0.00125
O3 0.00072 -0.00076 0.00079
O4 -0.00503 -0.00566 0.00969
O5 -0.00303 -0.01245 -0.00024
O6 0.00040 0.00106 -0.00042
O7 0.00386 0.00367 -0.00232
O8 -0.00156 -0.00499 -0.00352
O9 -0.00082 -0.00078 0.00266
O10 0.00086 -0.00016 0.00075
O11 0.01333 -0.02442 -0.01513
O12 0.03912 -0.00016 0.00528
O13 0.00055 -0.00067 -0.00001
O14 -0.00270 0.00122 -0.00623
O15 -0.00789 0.00013 0.00367
O16 0.00043 -0.00214 0.00540
O17 -0.00122 0.00093 0.00200
O18 -0.00337 -0.00752 0.00578
O19 -0.00444 -0.00377 -0.00341
O20 -0.00439 0.00375 -0.00301
O21 -0.00350 0.00816 0.00102
O22 -0.00150 0.00385 0.00387
O23 -0.00140 0.00223 0.00094
O24 -0.00066 -0.00010 -0.00225
O25 0.25519 0.13663 -0.12816
O26 0.00066 0.00079 -0.00808
O27 0.00606 -0.00457 0.00102
O28 -0.00075 -0.00306 0.00268
O29 -0.00295 -0.00069 -0.00129
O30 0.00207 0.00120 -0.00360
O31 -0.00084 -0.00303 -0.00048
O32 0.00174 -0.00051 0.00082
O33 0.00134 0.00293 0.00646
O34 -0.00335 0.00265 -0.00140
O35 -0.00104 0.00044 -0.00192
O36 0.00062 0.00197 -0.00160
Se1 0.00541 -0.00112 -0.00084
Se2 0.00068 0.00217 -0.00859
Se3 -0.00078 -0.00002 0.00087
Se4 -0.00598 0.00013 -0.00370
Se5 0.00104 -0.00058 0.00090
Se6 -0.00397 -0.00271 -0.00636
Se7 0.00401 0.00197 0.00638
Se8 0.00256 0.00772 -0.00054
Se9 -0.24890 -0.13047 0.12787
Se10 0.00514 -0.00049 -0.00161
Se11 -0.00614 0.01233 0.00878
Se12 0.00206 -0.00604 0.00424
Sr1 -0.00169 -0.00494 0.00331
Sr2 -0.02003 -0.00001 0.00411
Sr3 0.00174 0.00051 -0.00099
Sr4 0.00930 -0.00187 -0.00008
Cd1 -0.00119 0.00020 0.00010
Cd2 -0.00009 0.00806 -0.00183
Cd3 -0.00567 -0.00134 0.00435
Cd4 0.00714 0.00752 0.00079
Eu1 -0.00225 0.00217 0.00012
Eu2 0.00190 -0.00140 0.00081
Eu3 0.00053 -0.00309 0.00030
Eu4 -0.01856 0.01530 -0.00931

O25 moved by 0.00631 0.01361 0.00001
O1 -0.00189 -0.00108 0.00246
O2 -0.00034 0.00211 -0.00366
O3 -0.00216 0.00111 -0.00263
O4 0.00415 0.00170 -0.00274
O5 0.00429 0.01231 0.00394
O6 0.00141 0.00180 -0.00272
O7 0.00148 -0.00208 -0.00072
O8 0.00046 0.00776 0.00374
O9 -0.00141 0.00314 -0.00096
O10 0.00070 0.00311 -0.00202
O11 0.02104 0.04119 0.00459
O12 -0.01413 0.00961 -0.02797
O13 0.00185 0.00053 -0.00230
O14 0.00480 -0.00055 0.00242
O15 0.00441 -0.00403 -0.00145
O16 0.00026 -0.00301 0.00121
O17 -0.00161 0.00051 0.00102
O18 0.00919 0.00980 -0.00964
O19 0.00331 0.00226 -0.00074
O20 0.00050 -0.00355 0.00196
O21 -0.00573 0.00061 0.00213
O22 -0.00551 0.00002 -0.00228
O23 -0.00037 0.00072 -0.00001
O24 -0.00011 -0.00027 -0.00326
O25 -0.21866 -0.24656 0.16281
O26 -0.00232 0.00156 0.00130
O27 0.00500 0.00562 0.00468
O28 -0.00156 -0.00074 0.00122
O29 -0.00089 -0.00380 0.00213
O30 -0.00332 0.00176 -0.00009
O31 0.00114 0.00265 -0.00222
O32 0.00120 -0.00427 -0.00139
O33 -0.00028 -0.00198 -0.00149
O34 -0.00345 0.00134 0.00138
O35 -0.00202 0.00279 -0.00506
O36 0.00127 0.00456 -0.00252
Se1 0.00396 -0.00069 0.00025
Se2 -0.00060 -0.00382 0.00225
Se3 0.00176 -0.00108 0.00315
Se4 -0.00323 0.00331 0.00358
Se5 0.00070 -0.00349 0.00281
Se6 0.00356 0.00309 0.00084
Se7 -0.00378 0.00562 -0.00349
Se8 -0.00461 -0.00742 0.00397
Se9 0.20227 0.17293 -0.12386
Se10 0.00199 -0.00608 -0.00129
Se11 -0.00523 -0.00372 -0.00595
Se12 0.00157 0.00082 -0.00065
Sr1 0.00438 0.00277 0.00129
Sr2 0.00807 0.00289 -0.00297
Sr3 0.00018 0.00150 0.00221
Sr4 -0.00582 0.00554 -0.00006
Cd1 -0.00123 -0.00140 0.00294
Cd2 0.00041 -0.00829 0.00233
Cd3 0.00466 -0.00507 -0.00755
Cd4 -0.00813 -0.00863 -0.00036
Eu1 -0.00087 -0.00002 0.00106
Eu2 0.00117 -0.00102 0.00287
Eu3 0.00262 -0.00300 -0.00326
Eu4 -0.00442 0.00858 -0.00124

O25 moved by -0.00631 -0.01361 -0.00001
O1 -0.00239 -0.00193 0.00235
O2 0.00010 0.00066 -0.00054
O3 0.00161 -0.00154 0.00198
O4 -0.00363 -0.00392 0.00813
O5 -0.00556 -0.01665 -0.00050
O6 0.00021 0.00133 -0.00064
O7 0.00306 0.00419 -0.00260
O8 -0.00174 -0.00744 -0.00518
O9 -0.00117 -0.00123 0.00289
O10 -0.00078 -0.00050 0.00146
O11 -0.02107 -0.04142 -0.00217
O12 0.01795 -0.01072 0.02564
O13 -0.00006 -0.00174 0.00134
O14 -0.00187 0.00247 -0.00676
O15 -0.00381 -0.00057 0.00233
O16 0.00000 -0.00111 0.00516
O17 -0.00081 0.00063 0.00225
O18 -0.00868 -0.00810 0.00824
O19 -0.00259 -0.00154 -0.00240
O20 -0.00085 0.00318 -0.00116
O21 0.00307 0.00128 0.00170
O22 -0.00255 0.00478 -0.00050
O23 -0.00110 0.00266 0.00095
O24 -0.00048 0.00004 -0.00207
O25 0.23514 0.25880 -0.17458
O26 0.00026 0.00144 -0.00970
O27 0.00125 -0.00983 -0.00165
O28 0.00032 -0.00434 0.00282
O29 0.00109 0.00300 0.00122
O30 0.00189 -0.00066 -0.00191
O31 -0.00080 -0.00328 -0.00101
O32 0.00134 0.00019 0.00097
O33 0.00070 0.00324 0.00508
O34 0.00112 0.00085 -0.00259
O35 0.00052 -0.00271 0.00255
O36 0.00028 -0.00361 -0.00065
Se1 0.00566 -0.00130 -0.00107
Se2 0.00190 0.00229 -0.00705
Se3 -0.00176 0.00070 -0.00011
Se4 -0.00436 -0.00136 -0.00306
Se5 -0.00058 0.00369 -0.00079
Se6 -0.00001 -0.00610 -0.00419
Se7 0.00074 -0.00051 0.00647
Se8 0.00372 0.00970 -0.00076
Se9 -0.21727 -0.18900 0.13396
Se10 0.00190 0.00058 -0.00210
Se11 0.00033 0.01265 0.01159
Se12 -0.00138 -0.00296 0.00028
Sr1 -0.00351 -0.00687 -0.00003
Sr2 -0.00536 -0.00554 0.00077
Sr3 0.00077 0.00081 -0.00065
Sr4 0.00504 -0.00193 0.00057
Cd1 -0.00013 0.00051 -0.00049
Cd2 0.00073 0.01274 -0.00331
Cd3 -0.00559 0.00384 0.00852
Cd4 0.01240 0.01075 0.00029
Eu1 -0.00162 0.00194 -0.00060
Eu2 0.00027 -0.00153 -0.00007
Eu3 -0.00100 -0.00102 0.00191
Eu4 -0.00079 -0.00797 -0.00051

O25 moved by 0.00226 0.00079 0.01481
O1 -0.00247 -0.00222 0.00310
O2 -0.00011 0.00126 0.00018
O3 0.00170 -0.00120 0.00256
O4 -0.00178 -0.00214 0.00445
O5 -0.00069 -0.00118 0.00171
O6 -0.00011 0.00099 0.00020
O7 0.00354 0.00506 -0.00082
O8 -0.00123 -0.00228 -0.00243
O9 -0.00078 -0.00007 0.00274
O10 -0.00190 0.00058 0.00234
O11 0.01423 -0.00194 -0.01976
O12 -0.00936 -0.02661 0.02293
O13 0.00033 -0.00102 0.00108
O14 0.00028 0.00131 -0.00637
O15 0.00017 -0.00170 0.00121
O16 -0.00108 -0.00126 0.01086
O17 -0.00078 0.00080 0.00288
O18 -0.00508 -0.00447 0.00294
O19 0.00005 -0.00055 -0.00301
O20 0.00207 -0.00142 -0.00093
O21 -0.00244 0.00245 -0.00159
O22 -0.00554 0.00434 0.00311
O23 -0.00074 0.00215 0.00162
O24 0.00017 -0.00036 -0.00120
O25 0.08023 0.09470 -0.12620
O26 -0.00046 0.00282 -0.00343
O27 0.00126 -0.00049 -0.00074
O28 0.00008 -0.00300 0.00108
O29 0.00495 0.00179 0.00314
O30 0.00165 0.00026 -0.00207
O31 -0.00050 -0.00147 -0.00073
O32 0.00105 -0.00074 0.00143
O33 0.00026 0.00126 0.00355
O34 -0.00021 0.00107 -0.00250
O35 -0.00028 -0.00124 0.00071
O36 0.00020 -0.00285 -0.00118
Se1 0.00500 -0.00058 -0.00265
Se2 0.00241 -0.00009 -0.00493
Se3 -0.00164 0.00051 -0.00081
Se4 -0.00326 -0.00021 -0.00431
Se5 -0.00045 0.00170 -0.00061
Se6 0.00125 -0.00627 -0.00899
Se7 -0.00408 -0.00160 0.00449
Se8 0.00143 0.00502 -0.00019
Se9 -0.07990 -0.06087 0.10620
Se10 0.00102 -0.00215 -0.00030
Se11 -0.00055 0.00346 0.00432
Se12 -0.00015 -0.00020 0.00362
Sr1 -0.00461 -0.00315 -0.00604
Sr2 -0.00042 -0.00105 0.00500
Sr3 0.00191 0.00086 -0.00155
Sr4 0.00187 0.00003 0.00087
Cd1 -0.00134 -0.00069 -0.00167
Cd2 -0.00101 0.00972 -0.00223
Cd3 -0.00105 -0.00432 0.00282
Cd4 0.00355 0.00201 0.00280
Eu1 -0.00173 0.00216 -0.00292
Eu2 0.00008 -0.00075 -0.00020
Eu3 0.00169 -0.00235 -0.00064
Eu4 0.00335 -0.00381 0.00706

O25 moved by -0.00226 -0.00079 -0.01481
O1 -0.00181 -0.00078 0.00169
O2 -0.00013 0.00151 -0.00438
O3 -0.00225 0.00077 -0.00322
O4 0.00234 -0.00007 0.00086
O5 -0.00063 -0.00329 0.00165
O6 0.00174 0.00214 -0.00358
O7 0.00097 -0.00305 -0.00250
O8 -0.00007 0.00266 0.00108
O9 -0.00178 0.00198 -0.00077
O10 0.00179 0.00203 -0.00291
O11 -0.01307 0.00309 0.02191
O12 0.01256 0.02460 -0.02500
O13 0.00147 -0.00020 -0.00205
O14 0.00267 0.00056 0.00211
O15 0.00037 -0.00291 -0.00030
O16 0.00139 -0.00289 -0.00469
O17 -0.00164 0.00032 0.00037
O18 0.00558 0.00616 -0.00426
O19 0.00065 0.00128 -0.00011
O20 -0.00236 0.00103 0.00174
O21 -0.00023 -0.00056 0.00543
O22 -0.00243 0.00040 -0.00603
O23 -0.00073 0.00124 -0.00070
O24 -0.00077 0.00014 -0.00414
O25 -0.07778 -0.09391 0.12793
O26 -0.00154 0.00024 -0.00508
O27 0.00503 -0.00384 0.00373
O28 -0.00133 -0.00208 0.00297
O29 -0.00491 -0.00262 0.00013
O30 -0.00308 0.00083 0.00007
O31 0.00086 0.00085 -0.00252
O32 0.00148 -0.00334 -0.00188
O33 0.00014 -0.00002 -0.00001
O34 -0.00215 0.00115 0.00130
O35 -0.00122 0.00131 -0.00319
O36 0.00137 0.00386 -0.00199
Se1 0.00461 -0.00143 0.00187
Se2 -0.00111 -0.00146 0.00020
Se3 0.00165 -0.00087 0.00386
Se4 -0.00431 0.00215 0.00484
Se5 0.00057 -0.00149 0.00263
Se6 0.00227 0.00339 0.00577
Se7 0.00115 0.00683 -0.00155
Se8 -0.00236 -0.00279 0.00339
Se9 0.07875 0.05596 -0.10979
Se10 0.00291 -0.00336 -0.00310
Se11 -0.00445 0.00550 0.00146
Se12 0.00032 -0.00192 -0.00400
Sr1 0.00547 -0.00092 0.00729
Sr2 0.00269 -0.00150 -0.00701
Sr3 -0.00099 0.00146 0.00314
Sr4 -0.00268 0.00361 -0.00038
Cd1 0.00000 -0.00016 0.00414
Cd2 0.00219 -0.00524 0.00131
Cd3 0.00020 0.00318 -0.00196
Cd4 0.00052 0.00007 -0.00291
Eu1 -0.00075 -0.00027 0.00342
Eu2 0.00137 -0.00183 0.00300
Eu3 -0.00010 -0.00169 -0.00070
Eu4 -0.00840 0.00418 -0.00860

O26 moved by 0.01500 0.00001 0.00002
O1 0.00124 -0.00058 0.00041
O2 0.00015 0.00133 -0.00226
O3 -0.00042 -0.00039 0.00011
O4 -0.00004 -0.00087 0.00438
O5 -0.00187 0.00758 -0.01065
O6 0.00481 0.00336 -0.00491
O7 0.00183 0.00102 -0.00200
O8 -0.00065 0.00049 -0.00129
O9 -0.00246 0.00158 0.00067
O10 -0.00188 0.00290 0.00030
O11 0.00063 0.00232 0.00150
O12 0.00205 0.00127 -0.00025
O13 0.00117 -0.00063 -0.00069
O14 0.00166 0.00082 -0.00253
O15 0.00098 -0.00255 0.00020
O16 -0.00127 -0.00192 0.00311
O17 -0.00087 0.00006 0.00172
O18 -0.00002 0.00112 -0.00200
O19 0.00174 0.00046 -0.00176
O20 0.00000 -0.00148 -0.00007
O21 -0.00140 0.00072 0.00181
O22 -0.00447 0.00242 -0.00174
O23 0.00448 -0.00047 0.00312
O24 0.00522 -0.00155 0.00029
O25 -0.00173 -0.00138 0.00185
O26 -0.05968 -0.00666 0.04519
O27 -0.01288 -0.00477 0.03297
O28 -0.00016 -0.00270 0.00118
O29 0.00033 -0.00021 0.00144
O30 -0.00017 -0.00040 -0.00043
O31 -0.00056 -0.00698 -0.00256
O32 0.00600 -0.00109 -0.00616
O33 0.00406 0.00181 0.00174
O34 0.00082 0.00052 0.00015
O35 -0.00078 0.00002 -0.00126
O36 0.00110 0.00017 -0.00104
Se1 0.00029 -0.00205 -0.00005
Se2 0.00372 0.00066 -0.00375
Se3 -0.00081 0.00017 0.00162
Se4 -0.00857 -0.00224 0.00344
Se5 -0.00021 0.00007 0.00139
Se6 0.00237 -0.00148 -0.00111
Se7 -0.00194 0.00254 0.00227
Se8 -0.00076 0.00043 0.00227
Se9 -0.00013 -0.00341 -0.00496
Se10 -0.00091 -0.00274 -0.00070
Se11 0.06023 0.01200 -0.06563
Se12 0.00042 0.00004 -0.00042
Sr1 0.00786 -0.00614 0.00084
Sr2 0.00085 0.00060 0.00029
Sr3 -0.00111 0.00276 -0.00003
Sr4 -0.00325 0.00257 0.00035
Cd1 0.00016 -0.00223 0.00187
Cd2 -0.00116 -0.00154 -0.00148
Cd3 -0.00066 -0.00095 0.00087
Cd4 0.00573 0.00030 0.00107
Eu1 0.00488 0.00268 0.00314
Eu2 -0.00132 -0.00072 0.00245
Eu3 -0.01027 0.00397 -0.00293
Eu4 -0.00232 -0.00063 -0.00140

O26 moved by -0.01500 -0.00001 -0.00002
O1 -0.00553 -0.00239 0.00435
O2 -0.00040 0.00144 -0.00192
O3 -0.00014 -0.00004 -0.00077
O4 0.00058 -0.00139 0.00098
O5 0.00035 -0.01214 0.01372
O6 -0.00322 -0.00026 0.00158
O7 0.00270 0.00105 -0.00132
O8 -0.00066 -0.00016 -0.00009
O9 -0.00011 0.00032 0.00133
O10 0.00180 -0.00032 -0.00089
O11 0.00040 -0.00130 0.00057
O12 0.00167 -0.00243 -0.00244
O13 0.00062 -0.00060 -0.00027
O14 0.00127 0.00105 -0.00179
O15 -0.00041 -0.00206 0.00070
O16 0.00155 -0.00221 0.00324
O17 -0.00155 0.00107 0.00154
O18 0.00044 0.00050 0.00076
O19 -0.00111 0.00028 -0.00136
O20 -0.00031 0.00110 0.00087
O21 -0.00124 0.00113 0.00203
O22 -0.00356 0.00236 -0.00108
O23 -0.00585 0.00380 -0.00211
O24 -0.00575 0.00131 -0.00557
O25 0.00163 -0.00011 0.00017
O26 0.05885 0.00997 -0.05489
O27 0.01920 0.00069 -0.03030
O28 -0.00109 -0.00238 0.00288
O29 -0.00019 -0.00060 0.00188
O30 -0.00129 0.00150 -0.00158
O31 0.00094 0.00639 -0.00068
O32 -0.00351 -0.00298 0.00586
O33 -0.00370 -0.00059 0.00188
O34 -0.00321 0.00171 -0.00139
O35 -0.00071 0.00004 -0.00123
O36 0.00048 0.00080 -0.00212
Se1 0.00935 0.00003 -0.00070
Se2 -0.00245 -0.00215 -0.00102
Se3 0.00082 -0.00055 0.00141
Se4 0.00098 0.00422 -0.00302
Se5 0.00033 0.00015 0.00060
Se6 0.00119 -0.00149 -0.00219
Se7 -0.00104 0.00263 0.00069
Se8 -0.00014 0.00185 0.00090
Se9 0.00088 0.00052 0.00160
Se10 0.00488 -0.00275 -0.00270
Se11 -0.06628 -0.00325 0.07301
Se12 -0.00028 -0.00215 0.00003
Sr1 -0.00705 0.00203 0.00043
Sr2 0.00157 -0.00321 -0.00240
Sr3 0.00206 -0.00042 0.00158
Sr4 0.00251 0.00105 0.00018
Cd1 -0.00151 0.00140 0.00058
Cd2 0.00241 0.00603 0.00058
Cd3 -0.00021 -0.00021 0.00005
Cd4 -0.00159 0.00190 -0.00119
Eu1 -0.00739 -0.00089 -0.00279
Eu2 0.00276 -0.00187 0.00030
Eu3 0.01193 -0.00811 0.00164
Eu4 -0.00260 0.00070 -0.00014

O26 moved by 0.00631 0.01361 0.00001
O1 -0.00095 -0.00247 0.00268
O2 0.00009 0.00195 -0.00339
O3 0.00061 0.00239 -0.00117
O4 0.00007 0.00080 0.00264
O5 0.00697 0.00800 -0.03176
O6 0.00604 0.00319 -0.00527
O7 0.00246 0.00183 -0.00228
O8 0.00007 -0.00001 -0.00247
O9 -0.00066 0.00135 0.00127
O10 0.00086 0.00424 0.00106
O11 0.00143 0.00447 0.00204
O12 0.00534 0.00324 0.00179
O13 0.00131 0.00033 -0.00097
O14 0.00137 0.00151 -0.00264
O15 0.00021 -0.00234 -0.00005
O16 -0.00029 -0.00284 -0.00179
O17 -0.00335 0.00392 -0.00073
O18 0.00017 -0.00001 -0.00030
O19 -0.00019 -0.00086 -0.00169
O20 -0.00187 0.00195 0.00272
O21 -0.00119 0.00136 0.00253
O22 -0.00476 0.00283 -0.00216
O23 -0.00249 -0.00177 -0.00108
O24 0.00272 -0.00180 -0.00186
O25 -0.00009 -0.00125 0.00244
O26 -0.03361 -0.10255 0.10126
O27 -0.00661 -0.00396 -0.00689
O28 -0.00055 -0.00275 0.00099
O29 0.00005 -0.00081 0.00125
O30 -0.00061 0.00152 -0.00049
O31 -0.00305 0.00466 0.00024
O32 0.00367 -0.00508 -0.00331
O33 0.00372 0.00013 0.00224
O34 -0.00053 -0.00004 -0.00032
O35 -0.00229 0.00089 0.00002
O36 -0.00001 0.00100 -0.00248
Se1 0.00363 0.00458 0.00203
Se2 0.00035 -0.00473 -0.00266
Se3 -0.00015 -0.00281 0.00271
Se4 -0.01074 0.00380 0.00346
Se5 0.00024 -0.00099 0.00171
Se6 0.00161 -0.00238 0.00050
Se7 -0.00165 0.00227 0.00267
Se8 -0.00040 0.00238 0.00182
Se9 -0.00260 -0.00469 -0.00735
Se10 0.00048 -0.00105 -0.00019
Se11 0.03112 0.07175 -0.06783
Se12 0.00065 -0.00328 -0.00157
Sr1 0.00281 0.00694 0.00154
Sr2 0.00176 -0.00066 -0.00163
Sr3 0.00047 0.00122 0.00118
Sr4 -0.00077 0.00167 -0.00073
Cd1 -0.00153 -0.00302 0.00163
Cd2 -0.00454 -0.00359 -0.00273
Cd3 -0.00089 -0.00171 0.00133
Cd4 0.00487 -0.00357 0.00386
Eu1 0.00216 0.01079 0.00798
Eu2 0.00016 -0.00053 0.00265
Eu3 0.00085 0.00234 -0.00273
Eu4 -0.00189 0.00226 0.00028

O26 moved by -0.00631 -0.01361 -0.00001
O1 -0.00333 -0.00052 0.00209
O2 -0.00034 0.00081 -0.00077
O3 -0.00117 -0.00286 0.00053
O4 0.00046 -0.00305 0.00272
O5 -0.00804 -0.01213 0.03412
O6 -0.00451 -0.00008 0.00197
O7 0.00207 0.00024 -0.00103
O8 -0.00138 0.00033 0.00108
O9 -0.00191 0.00052 0.00072
O10 -0.00094 -0.00162 -0.00164
O11 -0.00041 -0.00344 0.00001
O12 -0.00167 -0.00445 -0.00451
O13 0.00048 -0.00156 0.00002
O14 0.00155 0.00037 -0.00168
O15 0.00036 -0.00226 0.00095
O16 0.00058 -0.00128 0.00819
O17 0.00096 -0.00284 0.00404
O18 0.00025 0.00163 -0.00090
O19 0.00081 0.00158 -0.00142
O20 0.00159 -0.00234 -0.00194
O21 -0.00144 0.00049 0.00130
O22 -0.00326 0.00195 -0.00065
O23 0.00100 0.00519 0.00198
O24 -0.00331 0.00157 -0.00347
O25 0.00000 -0.00021 -0.00046
O26 0.03143 0.10685 -0.10794
O27 0.01307 -0.00065 0.00992
O28 -0.00070 -0.00235 0.00308
O29 0.00009 0.00000 0.00207
O30 -0.00083 -0.00046 -0.00151
O31 0.00334 -0.00528 -0.00347
O32 -0.00116 0.00107 0.00291
O33 -0.00336 0.00115 0.00134
O34 -0.00183 0.00226 -0.00090
O35 0.00080 -0.00081 -0.00249
O36 0.00160 -0.00003 -0.00065
Se1 0.00601 -0.00660 -0.00278
Se2 0.00096 0.00319 -0.00212
Se3 0.00016 0.00249 0.00029
Se4 0.00323 -0.00192 -0.00298
Se5 -0.00013 0.00123 0.00028
Se6 0.00195 -0.00059 -0.00381
Se7 -0.00133 0.00289 0.00030
Se8 -0.00049 -0.00007 0.00135
Se9 0.00339 0.00178 0.00406
Se10 0.00348 -0.00441 -0.00322
Se11 -0.03647 -0.06308 0.07210
Se12 -0.00051 0.00121 0.00119
Sr1 -0.00168 -0.01198 -0.00010
Sr2 0.00065 -0.00199 -0.00048
Sr3 0.00047 0.00109 0.00038
Sr4 0.00005 0.00192 0.00124
Cd1 0.00019 0.00220 0.00081
Cd2 0.00574 0.00810 0.00181
Cd3 0.00001 0.00057 -0.00040
Cd4 -0.00068 0.00580 -0.00397
Eu1 -0.00473 -0.00896 -0.00726
Eu2 0.00129 -0.00205 0.00011
Eu3 0.00068 -0.00640 0.00144
Eu4 -0.00305 -0.00221 -0.00185

O26 moved by 0.00226 0.00079 0.01481
O1 0.00170 0.00240 -0.00488
O2 -0.00041 0.00116 -0.00024
O3 -0.00068 -0.00162 -0.00057
O4 0.00173 -0.00315 -0.00325
O5 -0.01757 -0.03700 -0.01545
O6 -0.00356 -0.00065 0.00166
O7 0.00130 -0.00141 0.00022
O8 -0.00173 0.00098 0.00414
O9 0.00430 0.00100 0.00837
O10 0.00149 0.00276 -0.00483
O11 0.00011 -0.00129 0.00166
O12 -0.00047 -0.00142 -0.00556
O13 -0.00006 -0.00066 0.00222
O14 0.00146 0.00006 -0.00040
O15 0.00055 -0.00245 0.00289
O16 -0.00023 -0.00721 0.01609
O17 -0.00104 -0.00146 0.00255
O18 -0.00199 -0.00045 0.00749
O19 -0.00716 -0.00038 0.00016
O20 0.00047 -0.00088 -0.00230
O21 -0.00121 0.00099 0.00215
O22 -0.00146 0.00093 0.00210
O23 0.00378 0.00048 -0.00074
O24 0.00539 -0.00150 0.00031
O25 0.00354 0.00338 0.00126
O26 0.03674 0.07963 -0.37813
O27 0.03036 -0.02437 0.01584
O28 -0.00146 -0.00312 0.00631
O29 0.00046 0.00026 0.00361
O30 -0.00065 0.00018 -0.00289
O31 -0.00102 0.00590 -0.00564
O32 -0.00631 -0.00440 0.00314
O33 -0.00311 0.00174 -0.00320
O34 -0.00177 0.00191 -0.00203
O35 -0.00415 0.00336 0.00679
O36 0.00511 -0.00133 0.00503
Se1 -0.00558 -0.00249 0.00568
Se2 -0.00140 -0.00403 0.00399
Se3 0.00058 0.00120 0.00056
Se4 0.00637 0.00527 0.00280
Se5 -0.00137 -0.00226 -0.00591
Se6 0.00231 0.00238 -0.01060
Se7 -0.00158 0.00308 -0.00198
Se8 0.00023 0.00389 -0.00854
Se9 -0.00130 -0.00312 0.00362
Se10 0.00708 0.00073 -0.00412
Se11 -0.05094 -0.03230 0.34352
Se12 -0.00119 0.00040 0.00140
Sr1 0.00000 0.00546 0.00651
Sr2 0.00285 -0.00774 -0.00677
Sr3 0.00022 0.00301 -0.00118
Sr4 -0.00001 0.00139 0.00458
Cd1 -0.00073 0.00089 -0.00007
Cd2 0.00680 0.00533 0.00794
Cd3 0.00011 0.00098 -0.00295
Cd4 0.00120 0.01223 -0.00667
Eu1 0.00052 0.00356 0.00861
Eu2 0.00130 -0.00247 -0.00350
Eu3 -0.00018 -0.00445 0.00930
Eu4 -0.00771 -0.00329 -0.01011

O26 moved by -0.00226 -0.00079 -0.01481
O1 -0.00594 -0.00542 0.00964
O2 0.00016 0.00162 -0.00399
O3 0.00014 0.00123 -0.00012
O4 -0.00120 0.00093 0.00865
O5 0.01651 0.03290 0.01933
O6 0.00518 0.00378 -0.00503
O7 0.00321 0.00346 -0.00354
O8 0.00044 -0.00062 -0.00552
O9 -0.00682 0.00091 -0.00639
O10 -0.00159 -0.00013 0.00425
O11 0.00092 0.00237 0.00043
O12 0.00425 0.00035 0.00292
O13 0.00186 -0.00052 -0.00320
O14 0.00146 0.00183 -0.00391
O15 0.00003 -0.00216 -0.00201
O16 0.00053 0.00300 -0.00967
O17 -0.00140 0.00263 0.00067
O18 0.00243 0.00206 -0.00882
O19 0.00791 0.00109 -0.00328
O20 -0.00081 0.00057 0.00316
O21 -0.00142 0.00087 0.00172
O22 -0.00656 0.00384 -0.00492
O23 -0.00532 0.00287 0.00159
O24 -0.00595 0.00124 -0.00564
O25 -0.00362 -0.00485 0.00084
O26 -0.04444 -0.08806 0.39588
O27 -0.02445 0.02046 -0.01333
O28 0.00021 -0.00196 -0.00225
O29 -0.00033 -0.00108 -0.00030
O30 -0.00080 0.00090 0.00092
O31 0.00136 -0.00660 0.00235
O32 0.00874 0.00029 -0.00355
O33 0.00354 -0.00045 0.00673
O34 -0.00059 0.00031 0.00084
O35 0.00258 -0.00327 -0.00920
O36 -0.00356 0.00233 -0.00821
Se1 0.01522 0.00060 -0.00634
Se2 0.00274 0.00252 -0.00879
Se3 -0.00058 -0.00161 0.00252
Se4 -0.01393 -0.00328 -0.00217
Se5 0.00149 0.00244 0.00791
Se6 0.00126 -0.00534 0.00733
Se7 -0.00140 0.00208 0.00495
Se8 -0.00116 -0.00164 0.01176
Se9 0.00199 0.00013 -0.00708
Se10 -0.00318 -0.00624 0.00070
Se11 0.05190 0.05095 -0.36586
Se12 0.00135 -0.00255 -0.00185
Sr1 0.00089 -0.00965 -0.00512
Sr2 -0.00044 0.00523 0.00465
Sr3 0.00072 -0.00070 0.00278
Sr4 -0.00072 0.00220 -0.00413
Cd1 -0.00064 -0.00177 0.00256
Cd2 -0.00566 -0.00088 -0.00891
Cd3 -0.00100 -0.00214 0.00387
Cd4 0.00290 -0.01016 0.00657
Eu1 -0.00306 -0.00075 -0.00663
Eu2 0.00016 -0.00009 0.00630
Eu3 0.00165 0.00050 -0.01067
Eu4 0.00286 0.00345 0.00860

O27 moved by 0.01500 0.00001 0.00002
O1 0.00534 -0.00285 0.00340
O2 0.00057 0.00089 -0.00234
O3 0.00120 -0.00123 0.00035
O4 -0.00216 0.00064 0.00407
O5 0.04872 0.02724 0.01254
O6 0.00005 0.00203 -0.00161
O7 0.00198 0.00122 -0.00141
O8 -0.00020 -0.00007 -0.00299
O9 -0.00121 0.00133 0.00127
O10 -0.00309 0.00364 0.00223
O11 0.00094 0.00366 0.00017
O12 0.00122 0.00095 -0.00246
O13 -0.00038 -0.00199 0.00269
O14 0.00128 0.00059 -0.00288
O15 0.00184 -0.00273 0.00055
O16 -0.00034 -0.00267 0.00604
O17 -0.00082 -0.00088 0.00203
O18 -0.00230 0.00034 -0.00190
O19 0.01109 0.00391 -0.00368
O20 0.00180 -0.00573 -0.00133
O21 0.00082 -0.00012 0.00285
O22 -0.00405 0.00208 -0.00111
O23 0.00091 0.00132 0.00142
O24 0.00147 -0.00050 -0.00137
O25 -0.00300 0.00274 -0.00063
O26 -0.01718 -0.00191 0.02632
O27 -0.34705 0.09549 -0.08008
O28 0.00134 -0.00284 0.00089
O29 0.00268 0.00302 0.00271
O30 0.00239 -0.00109 -0.00110
O31 -0.00451 -0.00277 -0.00445
O32 -0.00145 -0.00073 -0.00082
O33 -0.00069 0.00411 -0.00047
O34 0.01869 -0.00118 0.00268
O35 -0.00033 -0.00081 0.00198
O36 0.00298 -0.00373 0.00524
Se1 0.00181 -0.00127 -0.00284
Se2 0.00535 0.00036 -0.00304
Se3 -0.00145 0.00165 0.00143
Se4 0.00037 -0.00019 0.00161
Se5 -0.00204 0.00126 -0.00271
Se6 0.00263 -0.00144 -0.00368
Se7 -0.00276 0.00169 0.00161
Se8 -0.00030 0.00203 0.00262
Se9 0.00061 -0.00632 -0.00057
Se10 -0.01282 -0.00203 -0.00263
Se11 0.28069 -0.12369 0.04716
Se12 -0.00282 0.00322 0.00101
Sr1 -0.00087 0.00425 -0.00159
Sr2 0.00069 0.00281 0.00271
Sr3 -0.00006 0.00213 -0.00016
Sr4 -0.00277 0.00132 0.00094
Cd1 -0.00010 -0.00111 0.00025
Cd2 -0.00869 -0.00486 -0.00689
Cd3 -0.00202 -0.00066 0.00097
Cd4 0.01865 0.00602 0.00203
Eu1 0.00094 -0.00203 -0.00609
Eu2 -0.00107 -0.00147 0.00087
Eu3 0.00565 -0.00275 -0.00213
Eu4 0.00186 -0.00027 0.00029

O27 moved by -0.01500 -0.00001 -0.00002
O1 -0.00964 -0.00020 0.00143
O2 -0.00082 0.00188 -0.00182
O3 -0.00176 0.00081 -0.00099
O4 0.00269 -0.00294 0.00122
O5 -0.04810 -0.03107 -0.00860
O6 0.00156 0.00108 -0.00174
O7 0.00254 0.00084 -0.00191
O8 -0.00115 0.00040 0.00164
O9 -0.00134 0.00056 0.00074
O10 0.00294 -0.00100 -0.00277
O11 0.00007 -0.00259 0.00188
O12 0.00249 -0.00204 -0.00025
O13 0.00216 0.00077 -0.00365
O14 0.00166 0.00126 -0.00143
O15 -0.00125 -0.00188 0.00035
O16 0.00061 -0.00145 0.00029
O17 -0.00159 0.00202 0.00124
O18 0.00268 0.00131 0.00072
O19 -0.01043 -0.00323 0.00050
O20 -0.00211 0.00537 0.00214
O21 -0.00348 0.00198 0.00095
O22 -0.00399 0.00271 -0.00173
O23 -0.00240 0.00205 -0.00048
O24 -0.00206 0.00027 -0.00392
O25 0.00292 -0.00414 0.00265
O26 0.01489 0.00498 -0.03450
O27 0.33139 -0.08914 0.07490
O28 -0.00259 -0.00223 0.00310
O29 -0.00253 -0.00382 0.00061
O30 -0.00381 0.00220 -0.00090
O31 0.00489 0.00211 0.00115
O32 0.00401 -0.00335 0.00042
O33 0.00111 -0.00289 0.00409
O34 -0.02127 0.00335 -0.00395
O35 -0.00117 0.00089 -0.00445
O36 -0.00129 0.00470 -0.00833
Se1 0.00783 -0.00070 0.00197
Se2 -0.00399 -0.00189 -0.00169
Se3 0.00145 -0.00204 0.00157
Se4 -0.00797 0.00217 -0.00113
Se5 0.00216 -0.00104 0.00468
Se6 0.00093 -0.00154 0.00039
Se7 -0.00023 0.00349 0.00136
Se8 -0.00057 0.00027 0.00052
Se9 0.00012 0.00335 -0.00275
Se10 0.01675 -0.00346 -0.00068
Se11 -0.26453 0.12108 -0.03439
Se12 0.00298 -0.00536 -0.00137
Sr1 0.00174 -0.00835 0.00281
Sr2 0.00175 -0.00542 -0.00475
Sr3 0.00100 0.00020 0.00171
Sr4 0.00200 0.00234 -0.00045
Cd1 -0.00125 0.00026 0.00219
Cd2 0.00981 0.00922 0.00584
Cd3 0.00117 -0.00050 -0.00002
Cd4 -0.01432 -0.00338 -0.00230
Eu1 -0.00343 0.00391 0.00655
Eu2 0.00251 -0.00109 0.00190
Eu3 -0.00479 -0.00127 0.00155
Eu4 -0.00692 0.00020 -0.00212

O27 moved by 0.00631 0.01361 0.00001
O1 0.00004 -0.00294 0.00365
O2 -0.00007 0.00108 -0.00234
O3 0.00021 -0.00010 -0.00019
O4 0.00121 0.00462 0.00901
O5 0.04914 -0.01739 0.01326
O6 0.00159 0.00272 -0.00264
O7 0.00254 0.00198 -0.00165
O8 0.00207 -0.00174 -0.00477
O9 -0.00142 0.00024 0.00072
O10 0.00103 0.00116 0.00108
O11 0.00176 0.00450 0.00174
O12 0.00181 0.00167 -0.00237
O13 0.00118 -0.00037 -0.00062
O14 0.00163 0.00315 -0.00442
O15 0.00023 -0.00171 0.00035
O16 -0.00002 -0.00191 0.00296
O17 -0.00178 0.00059 0.00163
O18 -0.00213 -0.00110 0.00093
O19 -0.00111 -0.00038 -0.00085
O20 -0.00121 0.00173 0.00079
O21 -0.00264 0.00167 0.00140
O22 -0.00436 0.00293 -0.00118
O23 -0.00124 0.00166 0.00017
O24 -0.00052 -0.00013 -0.00284
O25 0.00086 0.00733 0.00115
O26 -0.01016 -0.00036 -0.01179
O27 -0.05554 -0.07106 -0.01298
O28 -0.00026 -0.00391 0.00269
O29 0.00227 0.00286 0.00227
O30 -0.00110 -0.00015 -0.00030
O31 -0.00148 -0.00140 0.00221
O32 0.00120 -0.00204 -0.00112
O33 0.00084 0.00227 -0.00003
O34 0.00600 -0.00165 0.00017
O35 -0.00046 -0.00423 -0.00048
O36 -0.00563 -0.00027 -0.00905
Se1 0.00598 0.00005 -0.00105
Se2 -0.00035 -0.00007 -0.00686
Se3 0.00014 0.00034 0.00144
Se4 -0.00401 -0.00061 0.00297
Se5 0.00109 0.00236 0.00357
Se6 0.00189 -0.00247 -0.00200
Se7 -0.00268 0.00000 0.00386
Se8 0.00073 0.00511 0.00251
Se9 -0.00369 -0.00982 0.00054
Se10 -0.00089 0.00152 -0.00226
Se11 0.00625 0.06880 0.00234
Se12 0.00250 -0.00199 -0.00093
Sr1 0.00110 -0.00436 0.00142
Sr2 0.00253 -0.00289 -0.00252
Sr3 0.00066 0.00018 0.00057
Sr4 -0.00085 -0.00086 0.00067
Cd1 -0.00128 -0.00128 0.00097
Cd2 -0.00329 -0.00133 -0.00294
Cd3 -0.00099 -0.00107 0.00059
Cd4 0.00233 0.00150 0.00310
Eu1 -0.00126 0.00343 0.00053
Eu2 0.00015 -0.00095 0.00117
Eu3 0.00513 0.00314 -0.00339
Eu4 0.00436 0.01198 0.00912

O27 moved by -0.00631 -0.01361 -0.00001
O1 -0.00432 -0.00007 0.00115
O2 -0.00018 0.00169 -0.00186
O3 -0.00076 -0.00032 -0.00047
O4 -0.00066 -0.00676 -0.00347
O5 -0.04933 0.01275 -0.00949
O6 0.00005 0.00041 -0.00074
O7 0.00199 0.00010 -0.00169
O8 -0.00333 0.00204 0.00332
O9 -0.00116 0.00164 0.00123
O10 -0.00110 0.00142 -0.00164
O11 -0.00076 -0.00350 0.00032
O12 0.00195 -0.00282 -0.00027
O13 0.00063 -0.00083 -0.00037
O14 0.00130 -0.00125 0.00008
O15 0.00032 -0.00288 0.00053
O16 0.00030 -0.00221 0.00330
O17 -0.00064 0.00055 0.00162
O18 0.00256 0.00272 -0.00217
O19 0.00173 0.00108 -0.00227
O20 0.00089 -0.00207 0.00004
O21 0.00002 0.00019 0.00245
O22 -0.00368 0.00186 -0.00167
O23 -0.00026 0.00173 0.00075
O24 -0.00010 -0.00009 -0.00251
O25 -0.00095 -0.00903 0.00083
O26 0.00824 0.00356 0.00302
O27 0.06236 0.06465 0.01757
O28 -0.00100 -0.00118 0.00137
O29 -0.00214 -0.00368 0.00103
O30 -0.00035 0.00123 -0.00168
O31 0.00181 0.00070 -0.00543
O32 0.00136 -0.00202 0.00068
O33 -0.00042 -0.00101 0.00367
O34 -0.00847 0.00387 -0.00139
O35 -0.00106 0.00430 -0.00207
O36 0.00713 0.00126 0.00578
Se1 0.00368 -0.00205 0.00026
Se2 0.00164 -0.00139 0.00199
Se3 -0.00013 -0.00072 0.00161
Se4 -0.00365 0.00255 -0.00249
Se5 -0.00096 -0.00217 -0.00151
Se6 0.00165 -0.00052 -0.00123
Se7 -0.00029 0.00515 -0.00085
Se8 -0.00162 -0.00279 0.00072
Se9 0.00447 0.00699 -0.00400
Se10 0.00488 -0.00698 -0.00114
Se11 -0.01319 -0.05864 0.00291
Se12 -0.00233 -0.00015 0.00051
Sr1 -0.00023 0.00016 -0.00015
Sr2 -0.00013 0.00027 0.00039
Sr3 0.00028 0.00212 0.00101
Sr4 0.00013 0.00444 -0.00019
Cd1 -0.00008 0.00042 0.00151
Cd2 0.00449 0.00583 0.00200
Cd3 0.00011 -0.00009 0.00036
Cd4 0.00234 0.00172 -0.00375
Eu1 -0.00124 -0.00147 0.00003
Eu2 0.00131 -0.00161 0.00164
Eu3 -0.00359 -0.00710 0.00203
Eu4 -0.00951 -0.01203 -0.01124

O27 moved by 0.00226 0.00079 0.01481
O1 -0.00401 -0.00254 0.00309
O2 -0.00014 0.00125 0.00063
O3 -0.00026 -0.00035 0.00072
O4 0.00038 0.00047 -0.00094
O5 0.02469 0.00772 -0.00355
O6 -0.00028 0.00064 0.00043
O7 0.00201 0.00113 -0.00073
O8 -0.00283 -0.00027 0.00082
O9 -0.00021 0.00046 0.00404
O10 0.00072 0.00214 0.00136
O11 0.00056 0.00151 -0.00017
O12 0.00070 0.00045 -0.00391
O13 -0.00088 -0.00247 0.00390
O14 0.00173 0.00026 -0.00337
O15 0.00177 -0.00267 0.00138
O16 -0.00034 -0.00279 0.00725
O17 -0.00120 0.00027 0.00282
O18 -0.00519 0.00186 0.00416
O19 0.00122 0.00038 -0.00220
O20 0.00042 -0.00104 -0.00115
O21 -0.00142 0.00107 0.00049
O22 -0.00377 0.00258 -0.00056
O23 0.00053 0.00099 0.00098
O24 0.00155 -0.00066 -0.00005
O25 0.00011 0.00339 -0.00163
O26 0.02809 -0.02304 0.01047
O27 -0.11998 0.02561 -0.12873
O28 0.00028 -0.00280 0.00050
O29 0.00368 0.00419 0.00317
O30 0.00052 0.00204 -0.00316
O31 0.00097 0.00616 0.00468
O32 0.00087 -0.00256 0.00179
O33 -0.00007 -0.00087 0.00234
O34 0.00441 -0.00013 -0.00395
O35 0.00001 -0.00042 0.00299
O36 0.00775 -0.00526 0.00957
Se1 0.00230 0.00007 -0.00357
Se2 -0.00180 -0.00602 -0.00211
Se3 0.00030 0.00021 -0.00128
Se4 -0.00239 0.00290 -0.00257
Se5 -0.00169 0.00129 -0.00474
Se6 0.00241 -0.00168 -0.00517
Se7 -0.00293 0.00191 0.00113
Se8 0.00133 0.00362 -0.00284
Se9 -0.00049 -0.00402 0.00276
Se10 -0.00099 -0.00127 0.00059
Se11 0.05840 -0.02217 0.06884
Se12 -0.00146 -0.00108 0.00354
Sr1 -0.00034 0.00235 0.00035
Sr2 0.00169 -0.00191 0.00005
Sr3 0.00022 0.00213 -0.00159
Sr4 -0.00037 0.00185 0.00287
Cd1 -0.00010 0.00022 -0.00144
Cd2 -0.00244 -0.00099 -0.00207
Cd3 -0.00014 -0.00013 0.00052
Cd4 0.00743 0.00296 0.00737
Eu1 -0.00132 -0.00123 -0.00792
Eu2 -0.00067 -0.00152 -0.00139
Eu3 -0.00362 -0.00165 0.01372
Eu4 0.00432 0.00746 0.02144

O27 moved by -0.00226 -0.00079 -0.01481
O1 -0.00031 -0.00045 0.00168
O2 -0.00011 0.00152 -0.00484
O3 -0.00031 -0.00008 -0.00139
O4 0.00017 -0.00274 0.00625
O5 -0.02595 -0.01238 0.00672
O6 0.00192 0.00250 -0.00382
O7 0.00252 0.00094 -0.00260
O8 0.00155 0.00063 -0.00221
O9 -0.00237 0.00144 -0.00210
O10 -0.00079 0.00045 -0.00196
O11 0.00045 -0.00047 0.00226
O12 0.00302 -0.00159 0.00124
O13 0.00270 0.00128 -0.00491
O14 0.00120 0.00162 -0.00092
O15 -0.00123 -0.00193 -0.00049
O16 0.00062 -0.00134 -0.00096
O17 -0.00122 0.00087 0.00044
O18 0.00573 -0.00028 -0.00555
O19 -0.00063 0.00033 -0.00090
O20 -0.00073 0.00069 0.00197
O21 -0.00121 0.00078 0.00336
O22 -0.00426 0.00220 -0.00228
O23 -0.00201 0.00240 -0.00005
O24 -0.00216 0.00044 -0.00530
O25 -0.00019 -0.00489 0.00372
O26 -0.02923 0.02532 -0.01851
O27 0.12503 -0.02730 0.13338
O28 -0.00155 -0.00228 0.00359
O29 -0.00361 -0.00510 0.00012
O30 -0.00199 -0.00096 0.00118
O31 -0.00062 -0.00668 -0.00780
O32 0.00167 -0.00152 -0.00224
O33 0.00048 0.00213 0.00125
O34 -0.00687 0.00234 0.00276
O35 -0.00152 0.00051 -0.00552
O36 -0.00627 0.00637 -0.01293
Se1 0.00730 -0.00209 0.00281
Se2 0.00306 0.00445 -0.00263
Se3 -0.00027 -0.00058 0.00433
Se4 -0.00522 -0.00096 0.00310
Se5 0.00179 -0.00108 0.00676
Se6 0.00114 -0.00128 0.00192
Se7 -0.00002 0.00327 0.00183
Se8 -0.00228 -0.00141 0.00608
Se9 0.00123 0.00111 -0.00616
Se10 0.00501 -0.00421 -0.00401
Se11 -0.06145 0.03016 -0.06340
Se12 0.00163 -0.00105 -0.00397
Sr1 0.00122 -0.00649 0.00092
Sr2 0.00071 -0.00069 -0.00220
Sr3 0.00072 0.00017 0.00318
Sr4 -0.00037 0.00175 -0.00239
Cd1 -0.00126 -0.00108 0.00393
Cd2 0.00369 0.00551 0.00117
Cd3 -0.00074 -0.00104 0.00040
Cd4 -0.00332 -0.00074 -0.00758
Eu1 -0.00117 0.00315 0.00845
Eu2 0.00214 -0.00105 0.00420
Eu3 0.00469 -0.00235 -0.01480
Eu4 -0.01014 -0.00825 -0.02461

O28 moved by 0.01500 0.00001 0.00002
O1 -0.00207 -0.00077 0.00049
O2 -0.00174 0.00154 0.00048
O3 -0.00058 -0.00027 -0.00060
O4 0.00053 -0.00098 0.00218
O5 0.00073 -0.00197 0.00141
O6 0.00115 0.00177 -0.00207
O7 0.00235 0.00027 -0.00150
O8 0.00871 0.00028 0.00212
O9 0.00316 -0.00084 0.00447
O10 0.00060 0.00106 -0.00076
O11 0.00106 -0.00144 -0.00029
O12 0.00174 -0.00086 -0.00156
O13 0.00609 0.00079 -0.00414
O14 0.00138 0.00117 -0.00092
O15 -0.00093 -0.00136 0.00091
O16 0.00032 -0.00225 0.00310
O17 -0.00174 0.00027 0.00134
O18 0.00447 0.00264 -0.00259
O19 0.00111 0.01188 -0.01526
O20 -0.00011 0.00151 0.00109
O21 -0.00154 0.00524 0.00401
O22 -0.00423 0.00266 -0.00120
O23 -0.00080 0.00219 0.00003
O24 -0.00156 0.00056 -0.00334
O25 0.00008 -0.00186 0.00178
O26 -0.00054 0.00139 -0.00516
O27 0.00512 -0.00268 0.00216
O28 -0.07374 -0.00887 0.06267
O29 -0.00063 -0.00457 0.00132
O30 -0.00292 -0.00075 -0.00077
O31 0.00045 0.00008 -0.00196
O32 0.00129 -0.00224 -0.00036
O33 0.00011 0.00031 0.00169
O34 -0.01517 -0.00059 0.03125
O35 0.00566 0.00082 -0.00861
O36 0.00525 0.00132 -0.00090
Se1 0.00407 -0.00196 0.00065
Se2 0.00026 -0.00095 -0.00138
Se3 0.00045 0.00045 0.00174
Se4 -0.00414 0.00106 0.00086
Se5 -0.00512 -0.00337 0.00409
Se6 0.00148 -0.00078 -0.00162
Se7 0.00024 0.00338 0.00055
Se8 -0.00429 -0.00251 -0.00089
Se9 0.00121 0.00001 -0.00155
Se10 0.06904 0.00225 -0.07895
Se11 -0.00542 0.00442 0.00388
Se12 -0.00059 -0.00227 -0.00516
Sr1 0.00026 -0.00218 0.00090
Sr2 -0.00038 -0.00477 -0.00196
Sr3 0.00123 -0.00034 0.00170
Sr4 0.00191 0.00105 0.00107
Cd1 -0.00270 0.00094 0.00085
Cd2 -0.00010 0.00378 0.00116
Cd3 0.00970 -0.01109 0.00144
Cd4 -0.00107 0.00187 0.00037
Eu1 -0.00322 0.00166 0.00175
Eu2 0.00636 0.00052 0.00446
Eu3 0.00076 -0.00292 -0.00140
Eu4 -0.01296 0.00633 -0.00306

O28 moved by -0.01500 -0.00001 -0.00002
O1 -0.00219 -0.00222 0.00426
O2 0.00149 0.00123 -0.00472
O3 0.00001 -0.00015 -0.00008
O4 0.00000 -0.00125 0.00319
O5 -0.00197 -0.00250 0.00195
O6 0.00048 0.00138 -0.00131
O7 0.00219 0.00182 -0.00182
O8 -0.01022 0.00012 -0.00358
O9 -0.00578 0.00275 -0.00255
O10 -0.00069 0.00154 0.00018
O11 -0.00004 0.00249 0.00238
O12 0.00200 -0.00028 -0.00110
O13 -0.00423 -0.00197 0.00311
O14 0.00154 0.00074 -0.00339
O15 0.00149 -0.00322 -0.00001
O16 -0.00004 -0.00187 0.00319
O17 -0.00068 0.00087 0.00192
O18 -0.00405 -0.00105 0.00136
O19 -0.00024 -0.01113 0.01242
O20 -0.00020 -0.00187 -0.00027
O21 -0.00111 -0.00337 -0.00016
O22 -0.00381 0.00213 -0.00163
O23 -0.00067 0.00120 0.00089
O24 0.00097 -0.00079 -0.00202
O25 -0.00019 0.00034 0.00027
O26 -0.00147 0.00165 -0.00335
O27 0.00119 -0.00167 0.00086
O28 0.07121 0.00330 -0.05774
O29 0.00074 0.00373 0.00200
O30 0.00144 0.00181 -0.00121
O31 -0.00011 -0.00072 -0.00128
O32 0.00123 -0.00183 -0.00007
O33 0.00030 0.00097 0.00189
O34 0.01280 0.00256 -0.03213
O35 -0.00708 -0.00078 0.00595
O36 -0.00361 -0.00030 -0.00229
Se1 0.00554 -0.00006 -0.00140
Se2 0.00104 -0.00058 -0.00340
Se3 -0.00045 -0.00082 0.00132
Se4 -0.00346 0.00088 -0.00033
Se5 0.00524 0.00360 -0.00199
Se6 0.00207 -0.00220 -0.00164
Se7 -0.00320 0.00175 0.00242
Se8 0.00333 0.00482 0.00406
Se9 -0.00045 -0.00293 -0.00186
Se10 -0.06389 -0.00764 0.07432
Se11 0.00038 0.00452 0.00185
Se12 0.00076 0.00014 0.00471
Sr1 0.00060 -0.00193 0.00036
Sr2 0.00274 0.00217 -0.00015
Sr3 -0.00029 0.00263 -0.00012
Sr4 -0.00264 0.00249 -0.00055
Cd1 0.00133 -0.00183 0.00164
Cd2 0.00127 0.00073 -0.00207
Cd3 -0.01051 0.01022 -0.00060
Cd4 0.00520 0.00026 -0.00051
Eu1 0.00074 0.00027 -0.00123
Eu2 -0.00488 -0.00292 -0.00150
Eu3 0.00086 -0.00109 0.00009
Eu4 0.00801 -0.00613 0.00148

O28 moved by 0.00631 0.01361 0.00001
O1 -0.00222 -0.00279 0.00277
O2 -0.00096 -0.00030 -0.01139
O3 -0.00156 0.00028 -0.00077
O4 0.00038 -0.00046 0.00246
O5 -0.00135 -0.00376 0.00158
O6 0.00110 0.00290 -0.00227
O7 0.00157 0.00183 -0.00193
O8 -0.00353 -0.00483 -0.00183
O9 0.00146 -0.00133 0.00185
O10 -0.00013 0.00114 -0.00069
O11 -0.00193 0.00324 0.00368
O12 0.00162 -0.00014 -0.00080
O13 0.00616 0.00007 -0.00362
O14 0.00161 0.00294 -0.00322
O15 0.00086 0.00025 0.00108
O16 0.00010 -0.00149 0.00220
O17 -0.00080 0.00166 0.00141
O18 0.00166 0.00013 -0.00088
O19 0.01530 0.01361 -0.03931
O20 0.00171 0.00549 0.00342
O21 0.00953 0.01154 0.01344
O22 -0.00456 0.00486 -0.00218
O23 -0.00035 0.00223 -0.00022
O24 0.00121 0.00011 -0.00125
O25 0.00047 0.00038 0.00075
O26 -0.00096 0.00133 -0.00514
O27 0.00369 -0.00362 0.00165
O28 -0.03637 -0.11580 0.09306
O29 -0.00163 0.00455 0.00266
O30 -0.00242 -0.00136 0.00047
O31 0.00009 -0.00087 -0.00198
O32 -0.00072 -0.00076 0.00196
O33 -0.00055 0.00112 0.00119
O34 -0.01152 -0.00033 -0.01155
O35 0.00090 -0.00393 -0.00370
O36 0.00362 -0.00044 -0.00115
Se1 0.00462 -0.00044 -0.00075
Se2 0.00055 -0.00088 -0.00170
Se3 0.00043 -0.00219 0.00290
Se4 -0.00384 -0.00081 0.00059
Se5 -0.00507 0.00400 0.00389
Se6 0.00314 -0.00329 -0.00060
Se7 -0.00226 -0.00153 0.00221
Se8 -0.00329 0.00666 0.00410
Se9 0.00021 -0.00386 -0.00265
Se10 0.03221 0.06045 -0.05632
Se11 -0.00402 0.00646 0.00449
Se12 -0.00461 -0.00118 -0.01180
Sr1 0.00046 -0.00339 0.00076
Sr2 -0.00368 -0.00833 -0.00258
Sr3 -0.00051 -0.00115 0.00131
Sr4 0.00130 -0.00308 0.00348
Cd1 -0.00090 -0.00044 0.00146
Cd2 0.00142 0.00301 -0.00079
Cd3 -0.00178 0.01363 0.00079
Cd4 0.00170 0.00117 -0.00101
Eu1 -0.00153 0.00175 0.00123
Eu2 0.00312 0.01234 0.01109
Eu3 0.00144 0.00045 0.00075
Eu4 -0.00052 0.00320 -0.00265

O28 moved by -0.00631 -0.01361 -0.00001
O1 -0.00203 -0.00019 0.00194
O2 0.00069 0.00305 0.00708
O3 0.00098 -0.00070 0.00008
O4 0.00016 -0.00177 0.00292
O5 0.00010 -0.00070 0.00178
O6 0.00052 0.00024 -0.00112
O7 0.00297 0.00024 -0.00139
O8 0.00224 0.00515 0.00047
O9 -0.00405 0.00323 0.00012
O10 0.00005 0.00146 0.00011
O11 0.00292 -0.00217 -0.00157
O12 0.00210 -0.00101 -0.00186
O13 -0.00427 -0.00128 0.00259
O14 0.00132 -0.00104 -0.00109
O15 -0.00028 -0.00486 -0.00020
O16 0.00018 -0.00263 0.00409
O17 -0.00161 -0.00052 0.00184
O18 -0.00124 0.00149 -0.00037
O19 -0.01508 -0.01339 0.03731
O20 -0.00199 -0.00583 -0.00255
O21 -0.01196 -0.00938 -0.00936
O22 -0.00350 -0.00004 -0.00068
O23 -0.00113 0.00117 0.00115
O24 -0.00183 -0.00032 -0.00411
O25 -0.00059 -0.00186 0.00128
O26 -0.00106 0.00171 -0.00337
O27 0.00259 -0.00071 0.00136
O28 0.03569 0.10924 -0.08991
O29 0.00180 -0.00540 0.00065
O30 0.00090 0.00237 -0.00243
O31 0.00025 0.00023 -0.00126
O32 0.00326 -0.00332 -0.00242
O33 0.00095 0.00016 0.00238
O34 0.00898 0.00282 0.01023
O35 -0.00237 0.00394 0.00120
O36 -0.00201 0.00141 -0.00201
Se1 0.00498 -0.00161 0.00000
Se2 0.00075 -0.00065 -0.00309
Se3 -0.00041 0.00180 0.00017
Se4 -0.00375 0.00275 -0.00006
Se5 0.00513 -0.00372 -0.00185
Se6 0.00044 0.00030 -0.00265
Se7 -0.00073 0.00670 0.00076
Se8 0.00236 -0.00441 -0.00095
Se9 0.00054 0.00092 -0.00076
Se10 -0.02792 -0.06547 0.05361
Se11 -0.00098 0.00243 0.00123
Se12 0.00473 -0.00089 0.01121
Sr1 0.00041 -0.00073 0.00048
Sr2 0.00609 0.00572 0.00050
Sr3 0.00145 0.00344 0.00029
Sr4 -0.00208 0.00662 -0.00298
Cd1 -0.00046 -0.00043 0.00101
Cd2 -0.00025 0.00152 -0.00010
Cd3 0.00028 -0.01375 -0.00015
Cd4 0.00243 0.00099 0.00090
Eu1 -0.00096 0.00017 -0.00073
Eu2 -0.00156 -0.01498 -0.00878
Eu3 0.00021 -0.00444 -0.00202
Eu4 -0.00431 -0.00309 0.00108

O28 moved by 0.00226 0.00079 0.01481
O1 -0.00578 -0.00390 0.01332
O2 0.00194 -0.00415 0.02156
O3 0.00348 -0.00188 0.00384
O4 0.00041 -0.00197 0.00487
O5 -0.00775 -0.00271 0.00301
O6 0.00021 0.00116 0.00059
O7 0.00226 -0.00099 -0.00152
O8 0.00617 0.00086 -0.00280
O9 0.00208 0.00000 0.00344
O10 0.00047 0.00141 0.00225
O11 0.00115 -0.00099 -0.00194
O12 0.00198 -0.00006 -0.00102
O13 -0.00383 -0.00210 0.00283
O14 0.00272 -0.00068 -0.00599
O15 0.00076 -0.00113 -0.00298
O16 -0.00019 -0.00247 0.00482
O17 -0.00291 -0.00314 0.00396
O18 0.00500 0.00407 -0.00591
O19 -0.01573 -0.03468 -0.01603
O20 -0.00124 -0.00232 0.00003
O21 -0.00379 0.00352 -0.00353
O22 -0.00455 0.00054 -0.00222
O23 -0.00106 0.00143 0.00379
O24 0.00552 -0.00058 0.00546
O25 -0.00067 -0.00140 0.00028
O26 -0.00179 0.00074 0.00003
O27 0.00234 -0.00109 0.00013
O28 0.05138 0.06727 -0.40754
O29 -0.00042 0.00189 -0.00260
O30 0.00268 0.00444 0.00059
O31 0.00069 0.00032 0.00042
O32 -0.00163 0.00046 0.00713
O33 0.00411 -0.00088 0.00738
O34 0.02759 -0.02123 0.01885
O35 -0.00949 -0.00140 0.00233
O36 -0.00218 0.00205 -0.00680
Se1 0.00593 0.00276 -0.01059
Se2 0.00048 -0.00020 -0.00587
Se3 -0.00057 0.00526 -0.00829
Se4 -0.00553 -0.00082 -0.00613
Se5 0.00992 0.00357 0.00374
Se6 0.00229 0.00017 -0.00250
Se7 -0.00220 0.00151 0.00604
Se8 -0.00759 -0.00184 0.00487
Se9 0.00028 0.00041 -0.00054
Se10 -0.06156 -0.03651 0.35721
Se11 0.00238 0.00768 0.00005
Se12 -0.00160 -0.00305 0.00442
Sr1 0.00079 -0.00069 -0.00279
Sr2 0.00611 0.00257 0.00529
Sr3 0.00059 0.00270 -0.00100
Sr4 -0.00170 0.01168 -0.00539
Cd1 -0.00089 0.00099 -0.00052
Cd2 0.00240 -0.00399 -0.00789
Cd3 -0.00292 0.00836 0.00610
Cd4 0.00243 0.00041 0.00482
Eu1 -0.00045 -0.00017 -0.00427
Eu2 0.00116 0.00606 0.01434
Eu3 -0.00455 -0.00555 -0.01093
Eu4 -0.00509 -0.00173 0.00978

O28 moved by -0.00226 -0.00079 -0.01481
O1 0.00148 0.00088 -0.00843
O2 -0.00228 0.00707 -0.02605
O3 -0.00406 0.00147 -0.00452
O4 0.00012 -0.00027 0.00050
O5 0.00636 -0.00176 0.00035
O6 0.00141 0.00193 -0.00395
O7 0.00227 0.00306 -0.00179
O8 -0.00734 -0.00046 0.00150
O9 -0.00467 0.00193 -0.00145
O10 -0.00056 0.00120 -0.00281
O11 -0.00007 0.00195 0.00393
O12 0.00174 -0.00107 -0.00168
O13 0.00562 0.00088 -0.00379
O14 0.00022 0.00254 0.00166
O15 -0.00018 -0.00350 0.00389
O16 0.00047 -0.00167 0.00151
O17 0.00051 0.00429 -0.00070
O18 -0.00460 -0.00243 0.00466
O19 0.01615 0.03495 0.01244
O20 0.00090 0.00187 0.00073
O21 0.00100 -0.00178 0.00719
O22 -0.00349 0.00422 -0.00061
O23 -0.00043 0.00193 -0.00286
O24 -0.00614 0.00034 -0.01078
O25 0.00055 -0.00012 0.00175
O26 -0.00023 0.00229 -0.00853
O27 0.00395 -0.00324 0.00284
O28 -0.04618 -0.06219 0.38544
O29 0.00056 -0.00266 0.00594
O30 -0.00409 -0.00332 -0.00264
O31 -0.00033 -0.00094 -0.00365
O32 0.00423 -0.00454 -0.00761
O33 -0.00368 0.00213 -0.00377
O34 -0.02942 0.02296 -0.01932
O35 0.00810 0.00148 -0.00484
O36 0.00373 -0.00109 0.00367
Se1 0.00371 -0.00472 0.00977
Se2 0.00082 -0.00133 0.00108
Se3 0.00058 -0.00562 0.01122
Se4 -0.00209 0.00281 0.00663
Se5 -0.00981 -0.00337 -0.00184
Se6 0.00126 -0.00312 -0.00081
Se7 -0.00083 0.00367 -0.00307
Se8 0.00666 0.00395 -0.00180
Se9 0.00048 -0.00327 -0.00280
Se10 0.05872 0.02286 -0.33254
Se11 -0.00734 0.00128 0.00569
Se12 0.00185 0.00095 -0.00463
Sr1 0.00008 -0.00340 0.00405
Sr2 -0.00368 -0.00509 -0.00736
Sr3 0.00036 -0.00036 0.00255
Sr4 0.00097 -0.00798 0.00587
Cd1 -0.00047 -0.00184 0.00294
Cd2 -0.00120 0.00835 0.00691
Cd3 0.00195 -0.00930 -0.00533
Cd4 0.00171 0.00172 -0.00485
Eu1 -0.00205 0.00207 0.00473
Eu2 0.00036 -0.00980 -0.01295
Eu3 0.00609 0.00145 0.00954
Eu4 0.00028 0.00176 -0.01122

O29 moved by 0.01500 0.00001 0.00002
O1 -0.00214 -0.00196 0.00284
O2 0.00067 -0.00157 -0.00199
O3 0.00053 -0.00095 -0.00051
O4 -0.00044 -0.00069 0.00088
O5 0.00025 -0.00140 0.00182
O6 -0.00138 0.00154 0.00000
O7 0.00303 -0.00434 -0.00399
O8 -0.00068 0.00067 -0.00048
O9 -0.00085 0.00121 0.00056
O10 -0.00069 0.00186 -0.00041
O11 -0.00069 -0.00194 0.00116
O12 0.00287 -0.00194 0.00040
O13 0.00224 0.00266 -0.00125
O14 0.00198 0.01743 -0.01953
O15 0.04449 0.02569 0.01694
O16 0.00151 -0.00332 -0.00454
O17 -0.00036 0.00060 0.00174
O18 0.00508 0.00173 -0.00197
O19 0.00101 -0.00357 -0.00454
O20 0.00109 0.00025 -0.00060
O21 0.00007 0.00116 0.00230
O22 0.00658 -0.00416 -0.00171
O23 0.00024 0.00151 0.00058
O24 0.00174 -0.00078 -0.00079
O25 0.00301 -0.00327 0.00574
O26 -0.00075 0.00137 -0.00387
O27 0.00576 -0.00093 0.00475
O28 -0.00130 -0.00413 0.00171
O29 -0.20969 -0.17735 -0.03485
O30 0.00052 0.00076 -0.00187
O31 0.00020 0.00058 -0.00169
O32 -0.00014 -0.00169 -0.00022
O33 -0.00043 0.00051 0.00219
O34 -0.00541 0.00248 0.00065
O35 -0.00213 0.00595 -0.00292
O36 0.00157 0.00562 -0.00213
Se1 0.00322 -0.00061 -0.00156
Se2 0.00088 -0.00201 -0.00187
Se3 -0.00062 0.00076 0.00070
Se4 -0.00246 0.00195 -0.00013
Se5 -0.00099 -0.00473 0.00198
Se6 -0.00154 0.00615 0.00454
Se7 0.12467 0.13061 0.02121
Se8 -0.00309 -0.00008 0.00300
Se9 0.00168 0.00394 -0.00701
Se10 0.00569 -0.00028 -0.00020
Se11 -0.00533 0.00447 0.00212
Se12 -0.00208 -0.00226 0.00077
Sr1 -0.00070 -0.00129 0.00160
Sr2 -0.00812 -0.00004 0.00249
Sr3 -0.00372 -0.00128 -0.00439
Sr4 0.00152 0.00362 0.00332
Cd1 0.00140 -0.00028 0.00132
Cd2 0.00008 0.00305 -0.00091
Cd3 -0.00181 0.00217 -0.00040
Cd4 0.00506 -0.00457 0.00114
Eu1 -0.00122 -0.00092 0.00177
Eu2 0.01688 -0.00591 0.01134
Eu3 0.00149 -0.00253 -0.00144
Eu4 0.01181 0.01049 0.00622

O29 moved by -0.01500 -0.00001 -0.00002
O1 -0.00213 -0.00105 0.00195
O2 -0.00091 0.00433 -0.00220
O3 -0.00109 0.00052 -0.00015
O4 0.00097 -0.00153 0.00448
O5 -0.00156 -0.00306 0.00156
O6 0.00300 0.00159 -0.00330
O7 0.00147 0.00631 0.00060
O8 -0.00062 -0.00032 -0.00091
O9 -0.00172 0.00070 0.00140
O10 0.00060 0.00075 -0.00015
O11 0.00170 0.00295 0.00092
O12 0.00086 0.00079 -0.00305
O13 -0.00037 -0.00384 0.00028
O14 0.00107 -0.01577 0.01508
O15 -0.04554 -0.03143 -0.01667
O16 -0.00123 -0.00082 0.01068
O17 -0.00206 0.00051 0.00152
O18 -0.00460 -0.00008 0.00068
O19 -0.00030 0.00432 0.00142
O20 -0.00137 -0.00063 0.00141
O21 -0.00268 0.00068 0.00156
O22 -0.01452 0.00881 -0.00113
O23 -0.00171 0.00188 0.00035
O24 -0.00231 0.00056 -0.00454
O25 -0.00307 0.00173 -0.00360
O26 -0.00127 0.00166 -0.00461
O27 0.00055 -0.00338 -0.00171
O28 0.00007 -0.00100 0.00232
O29 0.21359 0.18494 0.03945
O30 -0.00196 0.00031 -0.00012
O31 0.00015 -0.00121 -0.00154
O32 0.00267 -0.00239 -0.00019
O33 0.00084 0.00075 0.00142
O34 0.00303 -0.00030 -0.00189
O35 0.00061 -0.00583 0.00041
O36 0.00001 -0.00456 -0.00107
Se1 0.00639 -0.00140 0.00076
Se2 0.00042 0.00047 -0.00293
Se3 0.00064 -0.00111 0.00234
Se4 -0.00511 0.00002 0.00060
Se5 0.00108 0.00492 0.00007
Se6 0.00527 -0.00900 -0.00778
Se7 -0.13073 -0.13375 -0.01876
Se8 0.00215 0.00231 0.00023
Se9 -0.00087 -0.00679 0.00353
Se10 -0.00180 -0.00521 -0.00317
Se11 0.00032 0.00448 0.00359
Se12 0.00221 0.00015 -0.00118
Sr1 0.00156 -0.00280 -0.00034
Sr2 0.01047 -0.00254 -0.00460
Sr3 0.00462 0.00360 0.00599
Sr4 -0.00228 0.00000 -0.00277
Cd1 -0.00271 -0.00062 0.00111
Cd2 0.00110 0.00143 -0.00005
Cd3 0.00093 -0.00329 0.00132
Cd4 -0.00088 0.00664 -0.00119
Eu1 -0.00125 0.00280 -0.00127
Eu2 -0.01562 0.00380 -0.00903
Eu3 0.00012 -0.00149 0.00009
Eu4 -0.01609 -0.00951 -0.00725

O29 moved by 0.00631 0.01361 0.00001
O1 -0.00240 -0.00160 0.00302
O2 -0.00034 0.00406 -0.00403
O3 -0.00108 0.00035 -0.00078
O4 -0.00035 -0.00024 -0.00147
O5 0.00005 -0.00042 0.00183
O6 -0.00223 -0.00122 0.00321
O7 -0.00250 -0.00328 -0.00128
O8 -0.00245 0.00356 0.00025
O9 -0.00166 0.00263 0.00022
O10 -0.00098 0.00245 -0.00049
O11 -0.00234 -0.00135 -0.00045
O12 0.00176 -0.00155 -0.00094
O13 0.00820 0.00804 -0.00108
O14 0.01209 0.01686 -0.04352
O15 0.04238 -0.01638 0.01233
O16 0.00067 -0.00386 -0.00037
O17 0.00025 0.00224 0.00144
O18 0.00607 0.00123 -0.00287
O19 -0.00273 -0.00481 -0.00203
O20 0.00202 0.00039 -0.00148
O21 0.00088 0.00200 0.00252
O22 0.00351 -0.00249 -0.00179
O23 0.00004 0.00000 -0.00042
O24 -0.00258 -0.00258 -0.00363
O25 0.00146 -0.00535 0.00514
O26 -0.00073 0.00096 -0.00346
O27 0.00736 0.00018 0.00660
O28 -0.00471 0.00353 0.00420
O29 -0.24307 -0.37310 -0.03233
O30 0.00196 0.00201 -0.00294
O31 0.00099 0.00196 -0.00180
O32 0.00164 -0.00486 -0.00386
O33 -0.00056 -0.00073 0.00212
O34 -0.00536 0.00519 0.00613
O35 0.00119 0.01585 -0.00347
O36 0.00412 0.00976 -0.00146
Se1 0.00466 -0.00004 0.00039
Se2 0.00040 -0.00332 -0.00075
Se3 -0.00001 -0.00227 0.00443
Se4 -0.00134 0.00667 0.00000
Se5 -0.00634 -0.01396 0.00197
Se6 0.00030 0.00968 0.00271
Se7 0.16448 0.33440 0.04948
Se8 -0.00121 -0.00239 0.00255
Se9 0.00416 0.00526 -0.00380
Se10 0.00950 -0.00353 -0.00550
Se11 -0.00605 0.00475 0.00150
Se12 -0.00519 -0.00403 0.00222
Sr1 -0.00019 -0.00111 0.00159
Sr2 -0.00802 0.00271 0.00333
Sr3 -0.00448 -0.00030 -0.00631
Sr4 0.00138 0.00905 0.00387
Cd1 0.00283 -0.00394 -0.00341
Cd2 0.00049 0.00138 -0.00078
Cd3 0.00059 -0.00270 -0.00015
Cd4 0.00687 -0.01139 0.00377
Eu1 -0.00241 -0.00109 0.00243
Eu2 0.00838 0.00642 0.00331
Eu3 0.00062 -0.00348 -0.00205
Eu4 0.01007 0.01380 0.00610

O29 moved by -0.00631 -0.01361 -0.00001
O1 -0.00188 -0.00141 0.00178
O2 0.00010 -0.00135 -0.00014
O3 0.00053 -0.00077 0.00013
O4 0.00090 -0.00199 0.00689
O5 -0.00134 -0.00405 0.00155
O6 0.00388 0.00440 -0.00651
O7 0.00691 0.00542 -0.00200
O8 0.00118 -0.00322 -0.00164
O9 -0.00090 -0.00075 0.00173
O10 0.00091 0.00015 -0.00007
O11 0.00336 0.00243 0.00250
O12 0.00194 0.00043 -0.00174
O13 -0.00642 -0.00927 0.00002
O14 -0.00949 -0.01546 0.03992
O15 -0.04252 0.01211 -0.01167
O16 -0.00042 -0.00026 0.00674
O17 -0.00268 -0.00112 0.00183
O18 -0.00559 0.00038 0.00156
O19 0.00347 0.00550 -0.00115
O20 -0.00236 -0.00075 0.00233
O21 -0.00353 -0.00015 0.00132
O22 -0.01163 0.00731 -0.00105
O23 -0.00152 0.00338 0.00136
O24 0.00199 0.00236 -0.00171
O25 -0.00163 0.00380 -0.00314
O26 -0.00129 0.00205 -0.00500
O27 -0.00102 -0.00451 -0.00351
O28 0.00341 -0.00859 -0.00015
O29 0.26372 0.40328 0.03761
O30 -0.00345 -0.00094 0.00099
O31 -0.00065 -0.00260 -0.00142
O32 0.00089 0.00078 0.00348
O33 0.00100 0.00199 0.00149
O34 0.00296 -0.00300 -0.00730
O35 -0.00270 -0.01568 0.00089
O36 -0.00260 -0.00878 -0.00174
Se1 0.00496 -0.00196 -0.00120
Se2 0.00090 0.00180 -0.00405
Se3 0.00004 0.00190 -0.00144
Se4 -0.00626 -0.00470 0.00042
Se5 0.00654 0.01421 0.00010
Se6 0.00347 -0.01266 -0.00606
Se7 -0.18831 -0.36193 -0.04991
Se8 0.00028 0.00464 0.00067
Se9 -0.00335 -0.00822 0.00047
Se10 -0.00554 -0.00191 0.00210
Se11 0.00101 0.00424 0.00419
Se12 0.00543 0.00194 -0.00268
Sr1 0.00108 -0.00299 -0.00038
Sr2 0.01046 -0.00529 -0.00543
Sr3 0.00545 0.00261 0.00794
Sr4 -0.00218 -0.00551 -0.00333
Cd1 -0.00428 0.00304 0.00594
Cd2 0.00068 0.00307 -0.00017
Cd3 -0.00143 0.00149 0.00112
Cd4 -0.00282 0.01356 -0.00389
Eu1 -0.00008 0.00304 -0.00193
Eu2 -0.00705 -0.00874 -0.00062
Eu3 0.00099 -0.00053 0.00068
Eu4 -0.01344 -0.01219 -0.00674

O29 moved by 0.00226 0.00079 0.01481
O1 -0.00282 -0.00219 0.00422
O2 0.00040 -0.00189 -0.00088
O3 0.00036 -0.00042 0.00088
O4 -0.00021 -0.00146 0.00498
O5 -0.00052 -0.00206 0.00225
O6 0.00015 0.00260 0.00224
O7 -0.00004 0.00142 -0.00216
O8 -0.00063 0.00018 -0.00205
O9 -0.00140 0.00149 0.00016
O10 0.00021 0.00133 0.00083
O11 0.00131 -0.00164 0.00000
O12 0.00427 -0.00203 0.00143
O13 0.00348 0.00216 -0.00067
O14 -0.01184 -0.03206 -0.01638
O15 0.02036 0.00516 -0.00382
O16 0.00022 -0.00244 0.00366
O17 -0.00115 0.00037 0.00253
O18 0.00341 0.00098 -0.00285
O19 -0.00260 0.00060 -0.00117
O20 -0.00038 -0.00008 0.00057
O21 -0.00136 0.00135 0.00103
O22 -0.00416 0.00295 -0.00189
O23 -0.00052 0.00213 0.00197
O24 0.00238 -0.00038 -0.00003
O25 0.00335 -0.00219 0.00297
O26 -0.00118 0.00112 -0.00214
O27 0.00476 -0.00168 0.00357
O28 -0.00128 -0.00114 -0.00218
O29 -0.07799 -0.06770 -0.07527
O30 -0.00105 0.00058 -0.00006
O31 0.00010 -0.00046 -0.00077
O32 0.00070 -0.00204 0.00348
O33 0.00180 0.00030 0.00518
O34 -0.00438 0.00809 0.00484
O35 -0.00253 -0.00034 -0.00401
O36 -0.00074 0.00394 -0.00548
Se1 0.00402 -0.00035 -0.00340
Se2 0.00053 -0.00035 -0.00477
Se3 -0.00031 0.00056 -0.00131
Se4 -0.00361 0.00109 -0.00612
Se5 -0.00016 -0.00236 0.00607
Se6 0.00207 0.00029 -0.00111
Se7 0.04793 0.08633 0.07137
Se8 -0.00163 0.00037 0.00380
Se9 -0.00262 0.00316 -0.00579
Se10 0.00646 -0.00694 0.00011
Se11 -0.00373 0.00502 0.00083
Se12 0.00110 -0.00160 -0.00023
Sr1 -0.00005 -0.00223 -0.00146
Sr2 -0.00100 -0.00020 0.00321
Sr3 -0.00146 0.00003 -0.00247
Sr4 0.00259 0.00328 -0.00669
Cd1 0.00012 -0.00292 -0.00090
Cd2 0.00050 0.00296 -0.00235
Cd3 -0.00051 -0.00122 0.00362
Cd4 0.00163 0.00186 0.00124
Eu1 -0.00047 0.00160 -0.00064
Eu2 0.01258 -0.00683 0.01801
Eu3 0.00040 -0.00196 -0.00386
Eu4 0.00514 0.00589 0.00786

O29 moved by -0.00226 -0.00079 -0.01481
O1 -0.00147 -0.00081 0.00058
O2 -0.00065 0.00471 -0.00333
O3 -0.00092 -0.00001 -0.00153
O4 0.00074 -0.00077 0.00038
O5 -0.00080 -0.00242 0.00113
O6 0.00144 0.00047 -0.00565
O7 0.00458 0.00062 -0.00115
O8 -0.00068 0.00017 0.00066
O9 -0.00117 0.00042 0.00181
O10 -0.00030 0.00127 -0.00139
O11 -0.00029 0.00264 0.00204
O12 -0.00050 0.00086 -0.00407
O13 -0.00164 -0.00333 -0.00030
O14 0.01452 0.03377 0.01207
O15 -0.01981 -0.00996 0.00499
O16 0.00006 -0.00169 0.00267
O17 -0.00125 0.00078 0.00074
O18 -0.00295 0.00064 0.00156
O19 0.00328 0.00011 -0.00198
O20 0.00008 -0.00030 0.00023
O21 -0.00126 0.00051 0.00281
O22 -0.00386 0.00185 -0.00095
O23 -0.00096 0.00125 -0.00102
O24 -0.00298 0.00014 -0.00529
O25 -0.00341 0.00068 -0.00091
O26 -0.00084 0.00191 -0.00634
O27 0.00154 -0.00264 -0.00055
O28 0.00003 -0.00395 0.00621
O29 0.07812 0.06528 0.07770
O30 -0.00037 0.00051 -0.00194
O31 0.00025 -0.00016 -0.00246
O32 0.00184 -0.00201 -0.00394
O33 -0.00139 0.00096 -0.00158
O34 0.00196 -0.00575 -0.00598
O35 0.00103 0.00044 0.00151
O36 0.00231 -0.00291 0.00230
Se1 0.00560 -0.00165 0.00259
Se2 0.00077 -0.00119 -0.00003
Se3 0.00032 -0.00095 0.00437
Se4 -0.00400 0.00087 0.00666
Se5 0.00026 0.00252 -0.00402
Se6 0.00146 -0.00326 -0.00217
Se7 -0.05043 -0.08038 -0.06732
Se8 0.00072 0.00190 -0.00058
Se9 0.00332 -0.00601 0.00240
Se10 -0.00248 0.00144 -0.00347
Se11 -0.00127 0.00393 0.00489
Se12 -0.00097 -0.00052 -0.00015
Sr1 0.00090 -0.00187 0.00269
Sr2 0.00333 -0.00234 -0.00524
Sr3 0.00238 0.00228 0.00397
Sr4 -0.00327 0.00039 0.00714
Cd1 -0.00146 0.00205 0.00332
Cd2 0.00068 0.00152 0.00140
Cd3 -0.00038 0.00005 -0.00267
Cd4 0.00256 0.00020 -0.00130
Eu1 -0.00203 0.00030 0.00111
Eu2 -0.01170 0.00500 -0.01573
Eu3 0.00119 -0.00209 0.00251
Eu4 -0.00972 -0.00547 -0.00941

O30 moved by 0.01500 0.00001 0.00002
O1 0.00129 0.01228 -0.00691
O2 -0.00095 0.00136 -0.00598
O3 -0.00200 -0.00116 -0.01147
O4 0.00373 -0.00090 0.00592
O5 0.00379 0.00141 0.00300
O6 0.00135 0.00159 -0.00213
O7 0.00195 0.00007 -0.00257
O8 0.00013 0.00002 -0.00081
O9 -0.00085 0.00120 0.00003
O10 0.00419 0.00019 -0.00019
O11 0.00031 0.00227 0.00578
O12 0.01355 -0.01934 0.00616
O13 0.00171 0.00008 -0.00222
O14 0.00678 0.00426 -0.00814
O15 -0.00029 -0.00104 -0.00084
O16 0.00037 -0.00184 0.00210
O17 -0.00383 -0.00153 0.00236
O18 0.00056 0.00157 -0.00122
O19 0.00163 0.00785 0.00039
O20 -0.01159 0.02506 0.00711
O21 -0.04173 -0.00038 -0.00066
O22 -0.00529 0.00341 -0.00309
O23 -0.00013 0.00645 0.00182
O24 -0.00134 0.00128 -0.00541
O25 -0.00286 -0.00230 0.00391
O26 -0.00045 0.00137 -0.00424
O27 0.00622 -0.00401 0.00240
O28 -0.00280 -0.00336 0.00582
O29 0.00130 0.00201 0.00099
O30 -0.20606 -0.07259 0.13778
O31 0.00335 -0.00042 0.00082
O32 0.00155 -0.00290 0.00035
O33 0.00054 -0.00179 0.00210
O34 -0.00433 0.00235 -0.00031
O35 -0.00142 -0.00189 -0.00241
O36 0.00032 -0.00169 -0.00766
Se1 0.00101 -0.00671 0.00535
Se2 -0.00442 -0.00074 -0.00590
Se3 0.00833 0.00009 0.00838
Se4 -0.00510 0.00229 0.00072
Se5 0.00258 0.00094 0.00641
Se6 0.00328 -0.00168 -0.00051
Se7 -0.00249 -0.00009 0.00653
Se8 -0.00124 0.00069 0.00284
Se9 -0.00257 -0.00014 -0.01347
Se10 0.00717 -0.00707 -0.00730
Se11 -0.00615 0.00207 0.00215
Se12 0.20197 0.06256 -0.14274
Sr1 0.00540 0.00301 -0.00029
Sr2 0.00279 -0.00685 0.00237
Sr3 0.00110 0.00019 0.00219
Sr4 -0.00512 -0.00324 -0.00150
Cd1 -0.00331 0.00030 0.00343
Cd2 0.01688 0.00328 0.00128
Cd3 0.00363 0.00189 0.00272
Cd4 -0.00591 0.00326 0.00011
Eu1 -0.00266 0.00152 0.00082
Eu2 0.00199 -0.00241 0.00231
Eu3 0.01673 -0.01402 0.00313
Eu4 -0.00253 0.00197 -0.00160

O30 moved by -0.01500 -0.00001 -0.00002
O1 -0.00556 -0.01549 0.01180
O2 0.00072 0.00140 0.00178
O3 0.00146 0.00077 0.01098
O4 -0.00324 -0.00134 -0.00054
O5 -0.00518 -0.00595 0.00037
O6 0.00027 0.00154 -0.00124
O7 0.00258 0.00202 -0.00076
O8 -0.00143 0.00031 -0.00059
O9 -0.00172 0.00070 0.00194
O10 -0.00426 0.00240 -0.00041
O11 0.00068 -0.00122 -0.00375
O12 -0.00995 0.01855 -0.00887
O13 0.00008 -0.00129 0.00126
O14 -0.00382 -0.00234 0.00379
O15 0.00085 -0.00356 0.00173
O16 -0.00009 -0.00229 0.00420
O17 0.00142 0.00267 0.00087
O18 -0.00013 0.00005 -0.00005
O19 -0.00094 -0.00716 -0.00352
O20 0.01108 -0.02547 -0.00616
O21 0.03857 0.00210 0.00450
O22 -0.00272 0.00138 0.00026
O23 -0.00135 -0.00311 -0.00090
O24 0.00076 -0.00152 0.00011
O25 0.00277 0.00083 -0.00191
O26 -0.00157 0.00165 -0.00424
O27 0.00002 -0.00031 0.00061
O28 0.00157 -0.00172 -0.00179
O29 -0.00117 -0.00281 0.00231
O30 0.20438 0.06965 -0.13286
O31 -0.00299 -0.00024 -0.00403
O32 0.00099 -0.00115 -0.00079
O33 -0.00012 0.00306 0.00150
O34 0.00201 -0.00010 -0.00088
O35 -0.00009 0.00196 -0.00008
O36 0.00124 0.00266 0.00446
Se1 0.00861 0.00474 -0.00618
Se2 0.00573 -0.00080 0.00111
Se3 -0.00843 -0.00047 -0.00537
Se4 -0.00250 -0.00036 -0.00022
Se5 -0.00243 -0.00073 -0.00438
Se6 0.00026 -0.00130 -0.00276
Se7 -0.00048 0.00525 -0.00353
Se8 0.00033 0.00159 0.00037
Se9 0.00333 -0.00280 0.01015
Se10 -0.00333 0.00159 0.00391
Se11 0.00120 0.00692 0.00357
Se12 -0.19772 -0.05982 0.13419
Sr1 -0.00461 -0.00704 0.00157
Sr2 -0.00040 0.00433 -0.00447
Sr3 -0.00015 0.00214 -0.00062
Sr4 0.00440 0.00685 0.00199
Cd1 0.00196 -0.00116 -0.00097
Cd2 -0.01863 0.00085 -0.00150
Cd3 -0.00456 -0.00304 -0.00177
Cd4 0.01004 -0.00111 -0.00019
Eu1 0.00019 0.00039 -0.00035
Eu2 -0.00055 -0.00016 0.00049
Eu3 -0.01504 0.00941 -0.00423
Eu4 -0.00236 -0.00188 0.00009

O30 moved by 0.00631 0.01361 0.00001
O1 0.00667 0.01349 -0.00954
O2 -0.00018 -0.00013 -0.00585
O3 -0.00182 -0.00348 -0.00471
O4 0.00226 -0.00186 0.00600
O5 0.00265 -0.00003 0.00268
O6 0.00138 0.00263 -0.00311
O7 0.00165 0.00022 -0.00256
O8 -0.00002 -0.00040 -0.00092
O9 -0.00112 0.00084 -0.00004
O10 0.00152 0.00022 -0.00009
O11 -0.00067 0.00000 0.00303
O12 -0.00104 -0.00625 0.00132
O13 0.00194 -0.00015 -0.00204
O14 0.00514 0.00240 -0.00653
O15 0.00052 -0.00104 -0.00098
O16 0.00014 -0.00100 0.00237
O17 -0.00228 -0.00273 0.00440
O18 0.00039 0.00210 -0.00127
O19 0.00371 0.01071 0.00084
O20 0.02120 0.03715 -0.01632
O21 -0.02233 0.00061 -0.01695
O22 -0.00591 0.00380 -0.00375
O23 0.00068 0.00844 0.00251
O24 -0.00121 0.00159 -0.00568
O25 -0.00185 0.00007 0.00200
O26 -0.00164 0.00285 -0.00452
O27 0.00294 -0.00293 0.00348
O28 -0.00269 -0.00420 0.00739
O29 0.00079 0.00198 0.00130
O30 -0.15504 -0.16243 0.16829
O31 -0.00087 -0.00331 -0.00141
O32 0.00019 -0.00003 -0.00253
O33 0.00067 0.00424 0.00134
O34 -0.00032 0.00687 0.00364
O35 -0.00104 -0.00222 -0.00238
O36 0.00082 -0.00123 -0.00548
Se1 0.00100 -0.00826 0.00559
Se2 -0.00107 0.00148 -0.00601
Se3 0.00401 0.00608 0.00480
Se4 -0.00299 -0.00185 0.00197
Se5 0.00084 0.00183 0.00519
Se6 0.00392 -0.00200 0.00003
Se7 -0.00255 0.00010 0.00535
Se8 -0.00153 0.00070 0.00292
Se9 0.00050 -0.00124 -0.00487
Se10 0.00149 -0.00655 -0.01073
Se11 -0.00364 0.00134 0.00251
Se12 0.13970 0.10246 -0.12492
Sr1 0.00506 -0.00693 -0.00748
Sr2 0.00205 -0.00953 0.00458
Sr3 0.00000 -0.00019 0.00236
Sr4 -0.00772 -0.00517 -0.00210
Cd1 -0.00173 -0.00004 0.00285
Cd2 0.00608 0.00779 0.00013
Cd3 0.00415 0.00344 0.00393
Cd4 -0.00187 0.00362 -0.00069
Eu1 -0.00135 0.00131 0.00162
Eu2 0.00154 -0.00221 0.00275
Eu3 0.00004 0.00696 -0.00116
Eu4 -0.00114 0.00008 -0.00257

O30 moved by -0.00631 -0.01361 -0.00001
O1 -0.01108 -0.01681 0.01454
O2 -0.00007 0.00290 0.00163
O3 0.00130 0.00308 0.00402
O4 -0.00176 -0.00040 -0.00063
O5 -0.00401 -0.00446 0.00069
O6 0.00024 0.00049 -0.00025
O7 0.00287 0.00185 -0.00077
O8 -0.00128 0.00075 -0.00048
O9 -0.00146 0.00106 0.00201
O10 -0.00160 0.00239 -0.00050
O11 0.00171 0.00105 -0.00095
O12 0.00482 0.00504 -0.00397
O13 -0.00014 -0.00106 0.00107
O14 -0.00220 -0.00054 0.00221
O15 0.00005 -0.00358 0.00187
O16 0.00013 -0.00313 0.00395
O17 -0.00014 0.00386 -0.00115
O18 0.00004 -0.00048 -0.00001
O19 -0.00303 -0.01005 -0.00401
O20 -0.02058 -0.03635 0.01623
O21 0.01954 0.00112 0.02081
O22 -0.00213 0.00098 0.00091
O23 -0.00217 -0.00509 -0.00157
O24 0.00063 -0.00182 0.00038
O25 0.00173 -0.00159 0.00005
O26 -0.00038 0.00018 -0.00397
O27 0.00333 -0.00138 -0.00049
O28 0.00148 -0.00086 -0.00344
O29 -0.00066 -0.00281 0.00200
O30 0.14679 0.15959 -0.16026
O31 0.00119 0.00269 -0.00185
O32 0.00235 -0.00405 0.00211
O33 -0.00024 -0.00296 0.00227
O34 -0.00201 -0.00476 -0.00491
O35 -0.00047 0.00230 -0.00011
O36 0.00075 0.00223 0.00230
Se1 0.00859 0.00624 -0.00639
Se2 0.00238 -0.00299 0.00123
Se3 -0.00402 -0.00648 -0.00172
Se4 -0.00462 0.00383 -0.00146
Se5 -0.00072 -0.00163 -0.00317
Se6 -0.00037 -0.00097 -0.00331
Se7 -0.00043 0.00507 -0.00238
Se8 0.00063 0.00156 0.00031
Se9 0.00023 -0.00166 0.00143
Se10 0.00238 0.00104 0.00740
Se11 -0.00132 0.00762 0.00322
Se12 -0.13305 -0.10087 0.11496
Sr1 -0.00416 0.00294 0.00872
Sr2 0.00040 0.00700 -0.00661
Sr3 0.00094 0.00252 -0.00080
Sr4 0.00691 0.00882 0.00257
Cd1 0.00037 -0.00082 -0.00038
Cd2 -0.00550 -0.00328 -0.00088
Cd3 -0.00504 -0.00462 -0.00301
Cd4 0.00603 -0.00151 0.00060
Eu1 -0.00113 0.00059 -0.00114
Eu2 -0.00011 -0.00036 0.00005
Eu3 0.00184 -0.01142 -0.00005
Eu4 -0.00377 0.00003 0.00107

O30 moved by 0.00226 0.00079 0.01481
O1 -0.00748 -0.00980 0.00639
O2 -0.00096 0.00292 0.00944
O3 -0.00553 0.00211 0.01034
O4 -0.00145 -0.00065 -0.00270
O5 -0.00069 -0.00264 0.00022
O6 0.00033 0.00128 -0.00038
O7 0.00292 0.00272 0.00017
O8 -0.00095 0.00075 0.00059
O9 -0.00106 0.00007 0.00324
O10 -0.00071 0.00188 -0.00086
O11 0.00265 -0.00074 -0.00042
O12 0.00002 0.00159 -0.00731
O13 -0.00069 -0.00135 0.00208
O14 -0.00140 -0.00023 0.00103
O15 -0.00017 -0.00316 0.00263
O16 -0.00001 -0.00229 0.00577
O17 0.00080 0.00410 0.00663
O18 -0.00025 -0.00061 0.00083
O19 0.00000 0.00157 -0.00109
O20 0.00580 -0.01727 -0.01667
O21 -0.00392 -0.01475 0.03488
O22 -0.00112 0.00092 0.00222
O23 -0.00101 -0.00122 -0.00105
O24 0.00010 -0.00120 -0.00075
O25 0.00206 -0.00111 0.00000
O26 -0.00041 0.00188 -0.00629
O27 0.00342 -0.00164 -0.00047
O28 -0.00081 -0.00127 0.00435
O29 -0.00060 -0.00170 0.00272
O30 0.09454 0.09608 -0.19914
O31 0.00497 0.00150 -0.00070
O32 0.00177 -0.00313 0.00099
O33 -0.00059 -0.00242 0.00174
O34 -0.00326 0.00325 -0.00243
O35 -0.00092 0.00204 0.00076
O36 0.00078 0.00161 0.00161
Se1 0.00687 0.00243 -0.00354
Se2 -0.00232 -0.00511 0.00210
Se3 0.00006 -0.00213 -0.00933
Se4 -0.00409 0.00209 -0.00081
Se5 0.00088 -0.00123 -0.00482
Se6 -0.00075 -0.00129 -0.00459
Se7 -0.00019 0.00393 -0.00239
Se8 0.00017 0.00203 -0.00182
Se9 -0.00049 -0.00049 0.00302
Se10 0.00479 -0.00356 -0.00074
Se11 -0.00328 0.00516 0.00555
Se12 -0.10011 -0.05571 0.16232
Sr1 0.00113 -0.01209 0.00370
Sr2 0.00032 0.00632 -0.00453
Sr3 -0.00100 0.00048 -0.00247
Sr4 0.00332 0.00359 0.00410
Cd1 0.00251 -0.00105 -0.00210
Cd2 0.00823 0.00188 0.00404
Cd3 -0.00689 -0.00333 -0.00780
Cd4 0.00486 -0.00065 0.00049
Eu1 -0.00148 0.00131 -0.00140
Eu2 -0.00036 0.00042 -0.00244
Eu3 0.00320 -0.00166 0.00597
Eu4 -0.00151 -0.00045 -0.00090

O30 moved by -0.00226 -0.00079 -0.01481
O1 0.00316 0.00675 -0.00162
O2 0.00069 -0.00011 -0.01345
O3 0.00478 -0.00248 -0.01081
O4 0.00198 -0.00158 0.00805
O5 -0.00061 -0.00182 0.00315
O6 0.00130 0.00187 -0.00300
O7 0.00160 -0.00063 -0.00349
O8 -0.00036 -0.00041 -0.00197
O9 -0.00151 0.00181 -0.00126
O10 0.00062 0.00072 0.00028
O11 -0.00163 0.00180 0.00251
O12 0.00380 -0.00284 0.00467
O13 0.00249 0.00014 -0.00304
O14 0.00433 0.00212 -0.00532
O15 0.00076 -0.00145 -0.00173
O16 0.00028 -0.00183 0.00052
O17 -0.00317 -0.00290 -0.00326
O18 0.00067 0.00223 -0.00210
O19 0.00071 -0.00084 -0.00203
O20 -0.00627 0.01681 0.01771
O21 0.00171 0.01723 -0.03209
O22 -0.00694 0.00390 -0.00506
O23 -0.00047 0.00460 0.00197
O24 -0.00070 0.00097 -0.00459
O25 -0.00219 -0.00040 0.00206
O26 -0.00161 0.00116 -0.00223
O27 0.00285 -0.00268 0.00347
O28 -0.00044 -0.00382 -0.00025
O29 0.00073 0.00088 0.00060
O30 -0.10357 -0.10068 0.20376
O31 -0.00460 -0.00215 -0.00254
O32 0.00077 -0.00094 -0.00145
O33 0.00100 0.00369 0.00185
O34 0.00092 -0.00102 0.00125
O35 -0.00058 -0.00198 -0.00324
O36 0.00080 -0.00063 -0.00474
Se1 0.00274 -0.00444 0.00275
Se2 0.00359 0.00356 -0.00687
Se3 0.00004 0.00169 0.01232
Se4 -0.00350 -0.00016 0.00134
Se5 -0.00080 0.00147 0.00681
Se6 0.00432 -0.00170 0.00132
Se7 -0.00280 0.00125 0.00534
Se8 -0.00107 0.00024 0.00502
Se9 0.00123 -0.00243 -0.00648
Se10 -0.00094 -0.00202 -0.00275
Se11 -0.00171 0.00378 0.00020
Se12 0.10739 0.05895 -0.16906
Sr1 -0.00024 0.00797 -0.00236
Sr2 0.00207 -0.00892 0.00240
Sr3 0.00191 0.00181 0.00403
Sr4 -0.00405 0.00003 -0.00359
Cd1 -0.00383 0.00019 0.00454
Cd2 -0.00684 0.00257 -0.00490
Cd3 0.00606 0.00217 0.00870
Cd4 -0.00071 0.00278 -0.00059
Eu1 -0.00101 0.00061 0.00189
Eu2 0.00179 -0.00295 0.00521
Eu3 -0.00157 -0.00246 -0.00728
Eu4 -0.00337 0.00055 -0.00064

O31 moved by 0.01500 0.00001 0.00002
O1 0.00279 -0.00126 0.00130
O2 0.00087 0.00006 -0.00738
O3 0.01173 -0.00561 0.00026
O4 -0.00244 0.00881 -0.01446
O5 -0.00031 -0.00581 -0.00062
O6 0.00214 0.00598 -0.00282
O7 0.00264 0.00057 -0.00169
O8 0.00006 0.00036 -0.00064
O9 0.00088 0.00010 0.00308
O10 0.04793 0.02904 0.01080
O11 0.00153 0.00068 0.00031
O12 0.00323 0.00087 -0.00217
O13 -0.00169 -0.00059 0.00180
O14 0.00092 0.00166 -0.00385
O15 -0.00016 -0.00172 0.00003
O16 0.00054 -0.00516 0.00352
O17 0.00527 -0.00531 -0.00259
O18 0.00023 0.00038 -0.00012
O19 0.00139 0.00156 -0.00157
O20 -0.00077 -0.00211 0.00049
O21 -0.00050 0.00012 0.00360
O22 -0.00347 0.00154 -0.00138
O23 -0.00072 0.00214 0.00065
O24 0.00062 0.00025 -0.00298
O25 0.00095 -0.00015 0.00014
O26 -0.00178 -0.00162 -0.00517
O27 -0.00155 -0.00177 0.00304
O28 -0.00034 -0.00276 0.00251
O29 0.00009 0.00048 0.00153
O30 0.00242 -0.00205 0.00347
O31 -0.23005 -0.19622 -0.01776
O32 -0.00024 0.00432 -0.00224
O33 -0.00008 0.00580 0.00032
O34 0.00219 0.00173 0.00386
O35 -0.00236 0.00020 -0.00140
O36 0.00034 0.00030 -0.00120
Se1 0.00230 -0.00171 0.00069
Se2 0.14071 0.15400 -0.00534
Se3 -0.00883 0.00358 0.00712
Se4 -0.00438 -0.00436 0.00189
Se5 0.00154 0.00143 0.00051
Se6 0.00135 -0.00037 -0.00250
Se7 -0.00158 0.00153 0.00239
Se8 -0.00206 0.00140 0.00017
Se9 -0.00099 -0.00263 -0.00033
Se10 -0.00169 -0.00235 -0.00267
Se11 0.00086 0.00683 0.00474
Se12 0.00174 0.00321 -0.00566
Sr1 -0.00121 0.00031 -0.00039
Sr2 0.00079 -0.00070 -0.00133
Sr3 0.00263 0.00173 0.00075
Sr4 0.00068 -0.00261 0.00074
Cd1 -0.00454 -0.00331 -0.00517
Cd2 -0.00910 0.00436 0.00414
Cd3 -0.00177 0.00032 0.00162
Cd4 0.00283 0.00311 0.00351
Eu1 0.01966 -0.00792 0.01378
Eu2 0.00063 -0.00287 0.00307
Eu3 0.01964 0.01269 0.00923
Eu4 -0.00147 -0.00044 -0.00161

O31 moved by -0.01500 -0.00001 -0.00002
O1 -0.00713 -0.00176 0.00351
O2 -0.00111 0.00274 0.00330
O3 -0.01236 0.00528 -0.00090
O4 0.00286 -0.01099 0.02002
O5 -0.00104 0.00132 0.00398
O6 -0.00058 -0.00288 -0.00054
O7 0.00189 0.00152 -0.00162
O8 -0.00138 -0.00003 -0.00075
O9 -0.00347 0.00178 -0.00111
O10 -0.04631 -0.02531 -0.01105
O11 -0.00053 0.00036 0.00177
O12 0.00047 -0.00198 -0.00053
O13 0.00348 -0.00063 -0.00285
O14 0.00202 0.00021 -0.00045
O15 0.00073 -0.00289 0.00086
O16 -0.00026 0.00105 0.00278
O17 -0.00771 0.00658 0.00594
O18 0.00020 0.00124 -0.00114
O19 -0.00070 -0.00084 -0.00156
O20 0.00048 0.00176 0.00032
O21 -0.00213 0.00174 0.00022
O22 -0.00457 0.00326 -0.00146
O23 -0.00076 0.00122 0.00027
O24 -0.00123 -0.00048 -0.00234
O25 -0.00108 -0.00135 0.00189
O26 -0.00027 0.00471 -0.00332
O27 0.00786 -0.00251 0.00001
O28 -0.00090 -0.00232 0.00153
O29 0.00004 -0.00131 0.00178
O30 -0.00392 0.00317 -0.00554
O31 0.22618 0.18665 0.01496
O32 0.00281 -0.00846 0.00183
O33 0.00049 -0.00462 0.00330
O34 -0.00458 0.00048 -0.00513
O35 0.00087 -0.00011 -0.00110
O36 0.00123 0.00069 -0.00199
Se1 0.00735 -0.00026 -0.00150
Se2 -0.13593 -0.14620 -0.00033
Se3 0.00876 -0.00407 -0.00415
Se4 -0.00321 0.00634 -0.00140
Se5 -0.00146 -0.00123 0.00156
Se6 0.00220 -0.00263 -0.00077
Se7 -0.00140 0.00365 0.00058
Se8 0.00116 0.00087 0.00303
Se9 0.00178 -0.00029 -0.00305
Se10 0.00565 -0.00316 -0.00071
Se11 -0.00581 0.00210 0.00095
Se12 -0.00164 -0.00537 0.00533
Sr1 0.00207 -0.00446 0.00165
Sr2 0.00162 -0.00188 -0.00074
Sr3 -0.00174 0.00062 0.00086
Sr4 -0.00145 0.00630 -0.00028
Cd1 0.00324 0.00244 0.00757
Cd2 0.01031 0.00013 -0.00503
Cd3 0.00090 -0.00149 -0.00070
Cd4 0.00134 -0.00099 -0.00367
Eu1 -0.02185 0.00922 -0.01266
Eu2 0.00081 0.00032 -0.00029
Eu3 -0.01885 -0.01779 -0.01126
Eu4 -0.00344 0.00054 0.00010

O31 moved by 0.00631 0.01361 0.00001
O1 0.00362 -0.00168 0.00102
O2 0.00031 -0.00090 -0.00457
O3 0.00940 -0.00528 0.00041
O4 0.00621 0.00662 -0.04128
O5 -0.00296 -0.00999 0.00082
O6 0.00751 0.01087 -0.00243
O7 0.00320 0.00203 -0.00194
O8 -0.00025 -0.00080 -0.00157
O9 -0.00286 -0.00228 0.00083
O10 0.04422 -0.01229 0.00902
O11 0.00259 0.00052 -0.00047
O12 0.00395 0.00133 -0.00201
O13 -0.00212 -0.00308 0.00435
O14 0.00093 0.00258 -0.00662
O15 -0.00018 -0.00109 -0.00005
O16 0.00012 0.00074 0.00130
O17 -0.00402 -0.00238 0.00238
O18 -0.00011 0.00070 -0.00027
O19 0.00104 0.00245 -0.00172
O20 -0.00193 -0.00158 -0.00020
O21 -0.00159 0.00045 0.00226
O22 -0.00502 0.00279 -0.00164
O23 -0.00254 0.00578 0.00144
O24 -0.00007 0.00127 -0.00314
O25 0.00284 0.00134 -0.00090
O26 -0.00737 0.00797 0.00162
O27 -0.00105 -0.00201 0.00838
O28 -0.00014 -0.00334 0.00278
O29 0.00089 0.00187 0.00123
O30 0.00055 -0.00350 0.00277
O31 -0.28045 -0.42677 0.01156
O32 0.00297 0.01402 -0.00250
O33 0.00269 0.00935 0.00140
O34 0.00377 0.00243 0.00579
O35 -0.00049 -0.00307 -0.00534
O36 -0.00014 -0.00068 -0.00168
Se1 0.00453 -0.00416 -0.00009
Se2 0.20719 0.38700 -0.00402
Se3 -0.00470 0.01065 0.00493
Se4 -0.00921 -0.01345 0.00059
Se5 0.00274 0.00579 0.00125
Se6 0.00149 -0.00359 0.00116
Se7 -0.00242 0.00044 0.00409
Se8 -0.00051 0.00160 0.00226
Se9 -0.00451 -0.00415 0.00136
Se10 -0.00248 -0.00188 -0.00315
Se11 0.00514 0.00726 -0.00392
Se12 0.00374 0.00340 -0.00340
Sr1 0.00078 -0.00378 -0.00011
Sr2 0.00119 -0.00214 -0.00098
Sr3 0.00419 -0.00196 -0.00396
Sr4 0.00214 -0.00914 0.00351
Cd1 -0.00531 -0.00206 -0.00676
Cd2 -0.00893 0.00631 0.00510
Cd3 -0.00132 0.00069 0.00189
Cd4 0.00182 0.00844 0.00745
Eu1 0.00532 0.00876 0.00088
Eu2 -0.00069 -0.00314 0.00398
Eu3 0.01850 0.01624 0.00842
Eu4 -0.00216 -0.00150 -0.00157

O31 moved by -0.00631 -0.01361 -0.00001
O1 -0.00796 -0.00132 0.00382
O2 -0.00053 0.00369 0.00035
O3 -0.00988 0.00487 -0.00105
O4 -0.00553 -0.00869 0.04589
O5 0.00159 0.00549 0.00259
O6 -0.00586 -0.00775 -0.00086
O7 0.00135 0.00006 -0.00139
O8 -0.00106 0.00113 0.00017
O9 0.00027 0.00417 0.00114
O10 -0.04353 0.01460 -0.00948
O11 -0.00154 0.00052 0.00252
O12 -0.00020 -0.00247 -0.00066
O13 0.00388 0.00182 -0.00544
O14 0.00199 -0.00068 0.00224
O15 0.00074 -0.00351 0.00093
O16 0.00016 -0.00479 0.00498
O17 0.00181 0.00346 0.00082
O18 0.00055 0.00093 -0.00101
O19 -0.00036 -0.00171 -0.00142
O20 0.00161 0.00118 0.00102
O21 -0.00103 0.00139 0.00159
O22 -0.00303 0.00199 -0.00122
O23 0.00103 -0.00239 -0.00050
O24 -0.00053 -0.00149 -0.00218
O25 -0.00292 -0.00282 0.00291
O26 0.00542 -0.00493 -0.01011
O27 0.00734 -0.00227 -0.00537
O28 -0.00110 -0.00172 0.00123
O29 -0.00075 -0.00268 0.00207
O30 -0.00195 0.00461 -0.00472
O31 0.25900 0.39394 -0.01027
O32 -0.00042 -0.01824 0.00218
O33 -0.00222 -0.00807 0.00222
O34 -0.00619 -0.00020 -0.00711
O35 -0.00099 0.00314 0.00279
O36 0.00167 0.00167 -0.00154
Se1 0.00511 0.00217 -0.00075
Se2 -0.18334 -0.35430 -0.00358
Se3 0.00445 -0.01117 -0.00185
Se4 0.00154 0.01536 -0.00013
Se5 -0.00263 -0.00559 0.00090
Se6 0.00204 0.00059 -0.00438
Se7 -0.00057 0.00473 -0.00108
Se8 -0.00039 0.00066 0.00096
Se9 0.00519 0.00120 -0.00471
Se10 0.00645 -0.00366 -0.00020
Se11 -0.01010 0.00162 0.00960
Se12 -0.00360 -0.00548 0.00294
Sr1 0.00004 -0.00029 0.00132
Sr2 0.00123 -0.00043 -0.00109
Sr3 -0.00317 0.00438 0.00551
Sr4 -0.00282 0.01271 -0.00297
Cd1 0.00396 0.00122 0.00915
Cd2 0.01007 -0.00182 -0.00600
Cd3 0.00043 -0.00185 -0.00093
Cd4 0.00235 -0.00623 -0.00751
Eu1 -0.00770 -0.00706 -0.00029
Eu2 0.00213 0.00054 -0.00120
Eu3 -0.01871 -0.02180 -0.01091
Eu4 -0.00275 0.00158 0.00009

O31 moved by 0.00226 0.00079 0.01481
O1 0.00134 -0.00109 0.00010
O2 -0.00027 0.00099 -0.00200
O3 -0.00002 -0.00022 -0.00084
O4 -0.01527 -0.03655 -0.00367
O5 -0.00283 -0.00315 0.00217
O6 0.00251 0.00345 -0.00214
O7 0.00208 0.00061 -0.00097
O8 -0.00050 0.00085 0.00079
O9 0.00131 0.00101 0.00334
O10 0.01415 0.00706 -0.00865
O11 0.00045 0.00093 0.00164
O12 0.00145 0.00002 -0.00254
O13 0.00105 0.00178 0.00475
O14 0.00108 0.00104 -0.00020
O15 0.00063 -0.00223 0.00138
O16 0.00014 -0.00563 0.00448
O17 -0.00474 0.00218 0.00068
O18 -0.00017 0.00030 0.00079
O19 0.00061 0.00041 -0.00074
O20 0.00044 -0.00155 0.00020
O21 0.00028 0.00027 0.00420
O22 -0.00350 0.00203 -0.00025
O23 -0.00067 0.00220 -0.00063
O24 -0.00035 0.00017 -0.00351
O25 -0.00088 -0.00070 0.00188
O26 -0.00240 0.00395 -0.00799
O27 -0.00043 0.00327 0.00839
O28 -0.00090 -0.00285 0.00423
O29 0.00004 -0.00034 0.00248
O30 0.00212 -0.00089 0.00039
O31 -0.05990 -0.02740 -0.08070
O32 -0.00066 -0.00351 -0.00288
O33 -0.00134 0.00419 -0.00170
O34 0.00058 0.00108 0.00198
O35 -0.00143 -0.00004 0.00283
O36 0.00243 -0.00012 0.00194
Se1 0.00350 -0.00175 0.00201
Se2 0.02996 0.04400 0.05472
Se3 0.00155 0.00170 0.00294
Se4 -0.00334 -0.00023 0.00488
Se5 0.00101 0.00024 -0.00630
Se6 0.00185 -0.00044 -0.00436
Se7 -0.00160 0.00273 -0.00061
Se8 -0.00133 0.00161 -0.00135
Se9 0.00254 -0.00206 -0.00195
Se10 0.00059 -0.00189 -0.00387
Se11 0.00254 0.00072 0.00326
Se12 -0.00195 0.00187 -0.00421
Sr1 0.00049 -0.00228 0.00329
Sr2 0.00118 -0.00103 -0.00278
Sr3 0.00093 -0.00106 -0.00042
Sr4 -0.00131 0.00283 0.00124
Cd1 -0.00223 -0.00145 -0.00006
Cd2 -0.00123 0.00323 0.00325
Cd3 -0.00077 -0.00056 -0.00146
Cd4 0.00284 0.00170 -0.00481
Eu1 0.01420 -0.00874 0.01918
Eu2 0.00174 -0.00048 0.00055
Eu3 0.01518 0.00956 0.01170
Eu4 -0.00272 0.00027 -0.00411

O31 moved by -0.00226 -0.00079 -0.01481
O1 -0.00564 -0.00191 0.00470
O2 0.00002 0.00178 -0.00221
O3 -0.00060 -0.00019 0.00017
O4 0.01612 0.03471 0.00894
O5 0.00153 -0.00129 0.00122
O6 -0.00093 -0.00039 -0.00123
O7 0.00244 0.00145 -0.00236
O8 -0.00080 -0.00051 -0.00219
O9 -0.00387 0.00091 -0.00138
O10 -0.01439 -0.00436 0.00780
O11 0.00056 0.00011 0.00044
O12 0.00227 -0.00117 -0.00012
O13 0.00080 -0.00291 -0.00560
O14 0.00185 0.00084 -0.00409
O15 -0.00006 -0.00238 -0.00049
O16 0.00014 0.00145 0.00184
O17 0.00230 -0.00102 0.00255
O18 0.00061 0.00133 -0.00207
O19 0.00009 0.00032 -0.00239
O20 -0.00074 0.00119 0.00063
O21 -0.00293 0.00159 -0.00037
O22 -0.00454 0.00276 -0.00260
O23 -0.00080 0.00117 0.00156
O24 -0.00025 -0.00040 -0.00183
O25 0.00075 -0.00082 0.00017
O26 0.00038 -0.00089 -0.00048
O27 0.00680 -0.00772 -0.00553
O28 -0.00035 -0.00223 -0.00018
O29 0.00009 -0.00049 0.00083
O30 -0.00361 0.00198 -0.00239
O31 0.06131 0.03016 0.07763
O32 0.00319 -0.00063 0.00246
O33 0.00176 -0.00298 0.00531
O34 -0.00296 0.00112 -0.00320
O35 -0.00007 0.00009 -0.00528
O36 -0.00086 0.00110 -0.00510
Se1 0.00613 -0.00024 -0.00281
Se2 -0.03006 -0.04795 -0.05978
Se3 -0.00149 -0.00212 0.00010
Se4 -0.00423 0.00227 -0.00440
Se5 -0.00086 -0.00002 0.00825
Se6 0.00172 -0.00251 0.00107
Se7 -0.00138 0.00244 0.00357
Se8 0.00042 0.00065 0.00457
Se9 -0.00176 -0.00085 -0.00147
Se10 0.00335 -0.00362 0.00048
Se11 -0.00760 0.00823 0.00242
Se12 0.00212 -0.00403 0.00382
Sr1 0.00038 -0.00181 -0.00205
Sr2 0.00123 -0.00154 0.00070
Sr3 -0.00002 0.00338 0.00204
Sr4 0.00054 0.00083 -0.00078
Cd1 0.00089 0.00060 0.00262
Cd2 0.00248 0.00122 -0.00426
Cd3 -0.00010 -0.00060 0.00240
Cd4 0.00128 0.00037 0.00468
Eu1 -0.01599 0.00982 -0.01814
Eu2 -0.00028 -0.00207 0.00225
Eu3 -0.01415 -0.01410 -0.01304
Eu4 -0.00217 -0.00015 0.00260

O32 moved by 0.01500 0.00001 0.00002
O1 -0.00064 -0.00271 0.00360
O2 0.00036 -0.00031 -0.00176
O3 0.00159 -0.00225 -0.00009
O4 0.00013 -0.00016 0.00179
O5 0.00039 -0.00074 0.00133
O6 -0.01281 0.02681 0.00639
O7 0.00104 -0.00110 -0.00140
O8 0.00012 0.00025 -0.00030
O9 0.00310 0.00098 0.00448
O10 -0.00005 0.00432 -0.00106
O11 -0.00022 0.00060 0.00066
O12 0.00080 -0.00156 -0.00501
O13 0.00143 0.00069 -0.00079
O14 0.00138 0.00143 -0.00252
O15 0.00021 -0.00072 -0.00009
O16 0.00512 -0.00629 0.00721
O17 -0.00125 -0.00130 0.00171
O18 0.00079 0.00081 -0.00065
O19 0.00142 0.00093 -0.00154
O20 0.00044 -0.00050 -0.00002
O21 -0.00119 0.00059 0.00226
O22 -0.00240 0.00110 -0.00030
O23 0.00111 0.00312 0.00123
O24 0.01158 0.00013 -0.00163
O25 -0.00053 -0.00062 0.00088
O26 0.00378 0.00197 -0.01269
O27 0.00040 -0.00098 0.00145
O28 -0.00059 -0.00474 -0.00080
O29 -0.00134 0.00064 0.00124
O30 -0.00044 -0.00079 -0.00045
O31 -0.00136 0.00229 -0.00349
O32 -0.10058 -0.01857 0.00555
O33 -0.00833 0.02924 0.02232
O34 -0.00063 0.00140 0.00036
O35 -0.00326 0.00217 0.00156
O36 0.00087 0.00065 -0.00125
Se1 -0.00115 -0.00108 -0.00507
Se2 0.00135 -0.00295 -0.00143
Se3 -0.00088 0.00275 0.00125
Se4 0.06581 -0.04294 -0.01718
Se5 0.00019 -0.00079 0.00062
Se6 0.00174 0.00243 -0.00785
Se7 -0.00075 0.00149 0.00213
Se8 -0.00256 0.00200 0.00068
Se9 0.00320 -0.00260 -0.00013
Se10 0.00064 -0.00333 -0.00112
Se11 -0.00167 0.00100 0.00697
Se12 0.00050 -0.00022 -0.00079
Sr1 -0.00365 -0.00027 0.00207
Sr2 0.00005 -0.00128 -0.00102
Sr3 -0.00159 -0.00088 0.00166
Sr4 -0.00197 0.00073 -0.00080
Cd1 0.00046 -0.00192 0.00108
Cd2 -0.00095 0.00361 -0.00052
Cd3 -0.00103 0.00080 0.00026
Cd4 0.00241 0.00047 0.00029
Eu1 0.02167 0.00817 -0.00004
Eu2 0.01241 -0.00150 -0.00640
Eu3 0.00644 -0.00047 -0.00139
Eu4 -0.00110 0.00003 -0.00144

O32 moved by -0.01500 -0.00001 -0.00002
O1 -0.00361 -0.00027 0.00116
O2 -0.00061 0.00309 -0.00244
O3 -0.00217 0.00185 -0.00057
O4 0.00040 -0.00204 0.00358
O5 -0.00170 -0.00372 0.00205
O6 0.01465 -0.02369 -0.00975
O7 0.00346 0.00315 -0.00194
O8 -0.00142 0.00011 -0.00107
O9 -0.00562 0.00094 -0.00245
O10 -0.00003 -0.00165 0.00048
O11 0.00123 0.00046 0.00143
O12 0.00294 0.00045 0.00239
O13 0.00039 -0.00186 -0.00021
O14 0.00156 0.00046 -0.00181
O15 0.00038 -0.00390 0.00097
O16 -0.00472 0.00205 -0.00083
O17 -0.00117 0.00243 0.00154
O18 -0.00036 0.00081 -0.00062
O19 -0.00071 -0.00020 -0.00158
O20 -0.00075 0.00013 0.00085
O21 -0.00144 0.00127 0.00159
O22 -0.00563 0.00367 -0.00252
O23 -0.00256 0.00022 -0.00033
O24 -0.01241 -0.00037 -0.00370
O25 0.00040 -0.00090 0.00118
O26 -0.00574 0.00105 0.00405
O27 0.00586 -0.00334 0.00155
O28 -0.00066 -0.00033 0.00489
O29 0.00147 -0.00148 0.00207
O30 -0.00100 0.00186 -0.00152
O31 0.00169 -0.00287 0.00022
O32 0.10151 0.01141 -0.00730
O33 0.00899 -0.02806 -0.01892
O34 -0.00171 0.00080 -0.00155
O35 0.00176 -0.00206 -0.00398
O36 0.00070 0.00034 -0.00192
Se1 0.01076 -0.00090 0.00437
Se2 -0.00005 0.00136 -0.00336
Se3 0.00091 -0.00314 0.00180
Se4 -0.07383 0.04689 0.01857
Se5 -0.00008 0.00096 0.00140
Se6 0.00186 -0.00534 0.00450
Se7 -0.00224 0.00369 0.00088
Se8 0.00166 0.00026 0.00249
Se9 -0.00244 -0.00032 -0.00332
Se10 0.00326 -0.00216 -0.00230
Se11 -0.00328 0.00793 -0.00123
Se12 -0.00034 -0.00189 0.00037
Sr1 0.00458 -0.00382 -0.00082
Sr2 0.00235 -0.00128 -0.00107
Sr3 0.00245 0.00322 -0.00007
Sr4 0.00115 0.00287 0.00124
Cd1 -0.00178 0.00095 0.00141
Cd2 0.00212 0.00082 -0.00042
Cd3 0.00016 -0.00197 0.00067
Cd4 0.00174 0.00164 -0.00038
Eu1 -0.02255 -0.00528 0.00069
Eu2 -0.01109 -0.00089 0.00968
Eu3 -0.00485 -0.00345 0.00001
Eu4 -0.00378 0.00009 -0.00009

O32 moved by 0.00631 0.01361 0.00001
O1 -0.00215 -0.00317 0.00251
O2 -0.00082 0.00270 -0.00223
O3 -0.00435 0.00352 -0.00049
O4 0.00146 0.00234 0.00008
O5 0.00023 -0.00089 0.00171
O6 0.01221 0.04274 -0.01484
O7 -0.00063 -0.00056 -0.00319
O8 -0.00037 0.00185 0.00063
O9 0.00338 0.00241 0.00521
O10 0.00292 0.00667 0.00005
O11 0.00003 0.00309 0.00307
O12 0.00161 0.00202 0.00303
O13 0.00540 0.00466 -0.00429
O14 0.00196 0.00137 -0.00268
O15 0.00098 -0.00377 -0.00130
O16 -0.00009 -0.00632 0.00391
O17 -0.00084 0.00331 0.00190
O18 -0.00018 0.00003 -0.00004
O19 0.00052 -0.00091 -0.00101
O20 0.00018 0.00140 0.00102
O21 -0.00166 0.00140 0.00210
O22 -0.00386 0.00202 -0.00153
O23 0.00165 -0.00058 -0.00046
O24 0.00294 -0.00314 -0.00311
O25 -0.00164 -0.00228 0.00244
O26 0.00183 -0.00179 -0.00984
O27 0.00318 -0.00224 0.00085
O28 -0.00080 -0.00212 0.00305
O29 -0.00020 -0.00290 0.00156
O30 -0.00140 0.00235 -0.00177
O31 0.00534 0.01428 -0.00536
O32 -0.05584 -0.31540 -0.10309
O33 0.01942 0.00488 0.03622
O34 -0.00192 -0.00138 -0.00123
O35 0.00022 0.01052 0.00852
O36 0.00227 0.00182 0.00043
Se1 0.00199 0.00242 -0.00036
Se2 -0.00565 -0.01028 -0.00174
Se3 0.00322 -0.00431 0.00188
Se4 -0.00909 0.24696 0.08346
Se5 -0.00184 -0.00829 0.00070
Se6 0.00342 0.00202 -0.00333
Se7 -0.00154 0.00410 0.00502
Se8 -0.00086 0.00149 -0.00082
Se9 0.00154 -0.00198 -0.00700
Se10 0.00234 -0.00233 -0.00259
Se11 -0.00288 0.00304 0.00459
Se12 -0.00014 -0.00314 0.00020
Sr1 0.00535 -0.00203 0.00023
Sr2 0.00115 -0.00044 -0.00124
Sr3 -0.00713 -0.00048 0.00264
Sr4 -0.00633 0.00070 -0.00411
Cd1 0.00350 -0.01230 0.00476
Cd2 0.00046 -0.00010 0.00009
Cd3 0.00027 -0.00204 -0.00034
Cd4 0.00123 -0.00083 -0.00003
Eu1 0.00778 0.00781 -0.00104
Eu2 0.00762 0.00330 -0.00503
Eu3 0.00691 0.00655 0.00482
Eu4 -0.00228 0.00225 -0.00257

O32 moved by -0.00631 -0.01361 -0.00001
O1 -0.00211 0.00015 0.00229
O2 0.00057 0.00005 -0.00194
O3 0.00381 -0.00395 -0.00017
O4 -0.00091 -0.00455 0.00524
O5 -0.00155 -0.00361 0.00167
O6 -0.01075 -0.04125 0.01158
O7 0.00519 0.00268 -0.00013
O8 -0.00092 -0.00151 -0.00201
O9 -0.00588 -0.00051 -0.00317
O10 -0.00301 -0.00408 -0.00065
O11 0.00099 -0.00205 -0.00100
O12 0.00214 -0.00316 -0.00571
O13 -0.00364 -0.00591 0.00337
O14 0.00097 0.00053 -0.00165
O15 -0.00041 -0.00082 0.00219
O16 0.00028 0.00222 0.00234
O17 -0.00159 -0.00218 0.00137
O18 0.00062 0.00158 -0.00123
O19 0.00019 0.00166 -0.00212
O20 -0.00050 -0.00179 -0.00021
O21 -0.00098 0.00046 0.00174
O22 -0.00419 0.00279 -0.00132
O23 -0.00313 0.00398 0.00141
O24 -0.00344 0.00294 -0.00221
O25 0.00153 0.00078 -0.00041
O26 -0.00390 0.00478 0.00141
O27 0.00310 -0.00210 0.00215
O28 -0.00045 -0.00300 0.00094
O29 0.00034 0.00214 0.00172
O30 -0.00005 -0.00130 -0.00020
O31 -0.00496 -0.01478 0.00205
O32 0.05561 0.33308 0.11304
O33 -0.01917 -0.00380 -0.03337
O34 -0.00045 0.00361 0.00001
O35 -0.00173 -0.01044 -0.01088
O36 -0.00068 -0.00083 -0.00357
Se1 0.00757 -0.00442 -0.00049
Se2 0.00696 0.00878 -0.00303
Se3 -0.00320 0.00393 0.00113
Se4 0.00305 -0.26596 -0.09262
Se5 0.00196 0.00852 0.00129
Se6 0.00015 -0.00507 0.00014
Se7 -0.00147 0.00099 -0.00204
Se8 -0.00007 0.00081 0.00401
Se9 -0.00080 -0.00093 0.00363
Se10 0.00158 -0.00320 -0.00079
Se11 -0.00210 0.00595 0.00111
Se12 0.00031 0.00105 -0.00062
Sr1 -0.00447 -0.00211 0.00099
Sr2 0.00126 -0.00213 -0.00083
Sr3 0.00812 0.00273 -0.00109
Sr4 0.00559 0.00289 0.00460
Cd1 -0.00495 0.01150 -0.00234
Cd2 0.00069 0.00458 -0.00102
Cd3 -0.00115 0.00088 0.00128
Cd4 0.00290 0.00297 -0.00005
Eu1 -0.00887 -0.00523 0.00160
Eu2 -0.00602 -0.00574 0.00773
Eu3 -0.00533 -0.01049 -0.00624
Eu4 -0.00261 -0.00213 0.00106

O32 moved by 0.00226 0.00079 0.01481
O1 0.00085 -0.00159 0.00085
O2 -0.00079 0.00351 -0.00513
O3 -0.00186 0.00113 -0.00187
O4 0.00078 0.00040 0.00209
O5 -0.00134 -0.00331 0.00207
O6 0.00884 -0.00962 -0.02205
O7 0.00165 -0.00021 -0.00211
O8 -0.00097 0.00147 0.00075
O9 -0.00068 0.00151 0.00147
O10 -0.00062 0.00353 -0.00212
O11 0.00003 0.00260 0.00333
O12 0.00169 0.00082 0.00156
O13 0.00253 0.00136 -0.00254
O14 0.00111 0.00039 0.00111
O15 -0.00027 -0.00472 0.00075
O16 0.00297 -0.00554 0.00220
O17 -0.00095 0.00139 0.00048
O18 -0.00050 0.00041 0.00073
O19 0.00062 -0.00056 0.00009
O20 0.00008 0.00009 0.00130
O21 -0.00058 0.00088 0.00412
O22 -0.00304 0.00151 -0.00092
O23 0.00055 0.00032 -0.00153
O24 -0.00262 -0.00072 -0.00696
O25 -0.00123 -0.00164 0.00294
O26 -0.00616 0.00074 -0.00133
O27 0.00219 -0.00272 0.00360
O28 -0.00078 -0.00033 0.00900
O29 -0.00015 -0.00444 0.00555
O30 -0.00018 -0.00228 0.00032
O31 -0.00172 -0.00077 -0.00434
O32 -0.00737 -0.14103 -0.15400
O33 0.01544 0.03209 0.03093
O34 0.00195 0.00045 0.00352
O35 0.00204 0.01082 0.00583
O36 0.00282 0.00107 0.00176
Se1 0.00357 -0.00058 0.00428
Se2 0.00120 -0.00325 -0.00030
Se3 0.00107 -0.00188 0.00594
Se4 -0.01063 0.11219 0.10445
Se5 -0.00183 -0.00603 -0.00092
Se6 -0.00025 0.00199 -0.00389
Se7 0.00019 0.00750 -0.00091
Se8 0.00043 0.00064 0.00016
Se9 0.00167 -0.00250 -0.00659
Se10 0.00000 -0.00027 -0.00675
Se11 -0.00158 0.00638 0.00021
Se12 0.00074 -0.00015 -0.00371
Sr1 0.00335 -0.00243 0.00199
Sr2 0.00190 -0.00099 -0.00330
Sr3 -0.00095 0.00084 0.00328
Sr4 -0.00583 0.00062 -0.00465
Cd1 -0.00067 -0.00289 0.00347
Cd2 0.00040 0.00149 0.00040
Cd3 -0.00011 -0.00136 -0.00136
Cd4 0.00131 0.00129 -0.00255
Eu1 -0.00009 0.00038 0.00710
Eu2 -0.00738 0.00033 0.01735
Eu3 0.00275 0.00122 0.01043
Eu4 -0.00356 0.00044 -0.00556

O32 moved by -0.00226 -0.00079 -0.01481
O1 -0.00514 -0.00143 0.00397
O2 0.00053 -0.00071 0.00090
O3 0.00126 -0.00153 0.00121
O4 -0.00025 -0.00264 0.00332
O5 0.00002 -0.00117 0.00132
O6 -0.00725 0.01301 0.01858
O7 0.00286 0.00227 -0.00124
O8 -0.00034 -0.00112 -0.00214
O9 -0.00193 0.00039 0.00047
O10 0.00055 -0.00090 0.00157
O11 0.00100 -0.00155 -0.00124
O12 0.00206 -0.00195 -0.00417
O13 -0.00068 -0.00254 0.00151
O14 0.00182 0.00147 -0.00542
O15 0.00083 0.00008 0.00012
O16 -0.00267 0.00141 0.00406
O17 -0.00146 -0.00024 0.00278
O18 0.00093 0.00121 -0.00200
O19 0.00007 0.00129 -0.00321
O20 -0.00039 -0.00046 -0.00047
O21 -0.00205 0.00098 -0.00027
O22 -0.00500 0.00328 -0.00194
O23 -0.00203 0.00307 0.00247
O24 0.00209 0.00048 0.00161
O25 0.00112 0.00013 -0.00089
O26 0.00418 0.00227 -0.00714
O27 0.00411 -0.00162 -0.00060
O28 -0.00046 -0.00472 -0.00491
O29 0.00027 0.00356 -0.00219
O30 -0.00129 0.00340 -0.00230
O31 0.00207 0.00012 0.00111
O32 0.01147 0.14136 0.15464
O33 -0.01553 -0.03211 -0.02813
O34 -0.00431 0.00175 -0.00472
O35 -0.00348 -0.01060 -0.00821
O36 -0.00125 -0.00008 -0.00492
Se1 0.00603 -0.00142 -0.00511
Se2 0.00008 0.00172 -0.00454
Se3 -0.00104 0.00148 -0.00285
Se4 0.00307 -0.11458 -0.10431
Se5 0.00193 0.00620 0.00297
Se6 0.00378 -0.00493 0.00065
Se7 -0.00314 -0.00225 0.00391
Se8 -0.00131 0.00161 0.00307
Se9 -0.00095 -0.00039 0.00315
Se10 0.00393 -0.00523 0.00333
Se11 -0.00341 0.00259 0.00549
Se12 -0.00059 -0.00198 0.00331
Sr1 -0.00241 -0.00170 -0.00077
Sr2 0.00052 -0.00158 0.00122
Sr3 0.00183 0.00146 -0.00167
Sr4 0.00508 0.00299 0.00511
Cd1 -0.00064 0.00194 -0.00096
Cd2 0.00079 0.00296 -0.00136
Cd3 -0.00076 0.00018 0.00230
Cd4 0.00283 0.00085 0.00245
Eu1 -0.00241 0.00155 -0.00661
Eu2 0.00797 -0.00256 -0.01348
Eu3 -0.00151 -0.00472 -0.01285
Eu4 -0.00136 -0.00034 0.00403

O33 moved by 0.01500 0.00001 0.00002
O1 0.00183 -0.00756 0.00182
O2 -0.00019 0.00134 -0.00207
O3 0.00098 -0.00255 -0.00081
O4 0.00027 0.00363 0.00118
O5 0.00067 -0.00054 0.00142
O6 -0.03647 -0.00429 0.00241
O7 0.00275 0.00003 -0.00019
O8 -0.00039 -0.00001 -0.00024
O9 -0.00040 0.00037 0.00120
O10 -0.00269 0.00210 -0.00183
O11 -0.00076 0.00099 0.00114
O12 0.00158 -0.00353 -0.00578
O13 -0.00015 -0.00122 0.00005
O14 0.00041 0.00291 0.00346
O15 0.00002 -0.00255 0.00210
O16 0.00579 -0.00105 0.00808
O17 -0.00017 0.00066 0.00128
O18 0.00046 0.00087 -0.00020
O19 0.00230 -0.00257 0.00098
O20 0.00371 0.00289 0.00052
O21 -0.00043 0.00083 0.00329
O22 -0.00232 0.00133 0.00011
O23 0.01179 -0.00103 -0.00382
O24 -0.00110 -0.00113 -0.00824
O25 -0.00120 -0.00078 0.00126
O26 0.00287 0.00362 -0.00833
O27 0.00222 -0.00106 0.00131
O28 -0.00072 -0.00332 0.00602
O29 -0.00057 -0.00097 0.00340
O30 -0.00039 0.00086 -0.00185
O31 -0.00013 0.00251 -0.00331
O32 -0.00753 0.02338 0.01551
O33 -0.24044 0.02044 -0.21941
O34 0.00042 -0.00407 0.00392
O35 -0.00062 0.00175 0.00070
O36 0.00158 0.00060 -0.00008
Se1 -0.00068 0.00504 0.00624
Se2 0.00237 -0.00634 0.00199
Se3 -0.00095 -0.00005 0.00178
Se4 0.24372 -0.04583 0.18312
Se5 -0.00015 -0.00073 -0.00102
Se6 0.00051 0.00039 -0.00711
Se7 -0.00076 0.00399 -0.00348
Se8 -0.00119 0.00142 0.00117
Se9 0.00630 -0.00329 0.00022
Se10 -0.00029 0.00073 -0.00536
Se11 -0.00400 0.00173 0.00680
Se12 -0.00094 -0.00304 -0.00150
Sr1 -0.00850 -0.00064 0.00492
Sr2 -0.00034 -0.00160 -0.00282
Sr3 0.00112 -0.00135 0.00628
Sr4 0.01249 0.00406 0.00863
Cd1 -0.00106 0.00523 -0.00033
Cd2 -0.00011 0.00540 -0.00045
Cd3 -0.00107 0.00081 -0.00119
Cd4 0.00239 0.00003 -0.00140
Eu1 -0.00654 -0.00372 0.00074
Eu2 0.00517 -0.00303 -0.00285
Eu3 0.01067 0.00795 0.00337
Eu4 -0.00111 -0.00005 -0.00279

O33 moved by -0.01500 -0.00001 -0.00002
O1 -0.00612 0.00465 0.00296
O2 -0.00005 0.00143 -0.00212
O3 -0.00153 0.00210 0.00015
O4 0.00029 -0.00588 0.00421
O5 -0.00200 -0.00394 0.00195
O6 0.03747 0.00743 -0.00598
O7 0.00176 0.00202 -0.00313
O8 -0.00091 0.00035 -0.00115
O9 -0.00217 0.00153 0.00078
O10 0.00261 0.00050 0.00126
O11 0.00175 0.00012 0.00097
O12 0.00215 0.00235 0.00310
O13 0.00197 0.00001 -0.00102
O14 0.00255 -0.00107 -0.00783
O15 0.00056 -0.00206 -0.00122
O16 -0.00546 -0.00305 -0.00172
O17 -0.00225 0.00045 0.00198
O18 -0.00003 0.00076 -0.00107
O19 -0.00161 0.00337 -0.00414
O20 -0.00406 -0.00334 0.00027
O21 -0.00221 0.00102 0.00055
O22 -0.00572 0.00345 -0.00294
O23 -0.01351 0.00448 0.00482
O24 0.00052 0.00092 0.00296
O25 0.00105 -0.00073 0.00079
O26 -0.00490 -0.00058 -0.00016
O27 0.00402 -0.00328 0.00171
O28 -0.00052 -0.00175 -0.00200
O29 0.00071 0.00016 -0.00010
O30 -0.00104 0.00016 -0.00010
O31 0.00044 -0.00318 0.00006
O32 0.00977 -0.02727 -0.01589
O33 0.23462 -0.01652 0.21095
O34 -0.00273 0.00635 -0.00516
O35 -0.00089 -0.00169 -0.00319
O36 -0.00002 0.00039 -0.00310
Se1 0.01030 -0.00714 -0.00710
Se2 -0.00109 0.00484 -0.00678
Se3 0.00095 -0.00031 0.00126
Se4 -0.24286 0.04536 -0.16924
Se5 0.00027 0.00095 0.00304
Se6 0.00304 -0.00335 0.00379
Se7 -0.00224 0.00118 0.00649
Se8 0.00029 0.00084 0.00204
Se9 -0.00546 0.00031 -0.00369
Se10 0.00420 -0.00628 0.00197
Se11 -0.00094 0.00722 -0.00106
Se12 0.00112 0.00099 0.00108
Sr1 0.00939 -0.00345 -0.00363
Sr2 0.00277 -0.00097 0.00075
Sr3 -0.00020 0.00369 -0.00476
Sr4 -0.01423 -0.00079 -0.00927
Cd1 -0.00025 -0.00611 0.00279
Cd2 0.00130 -0.00096 -0.00048
Cd3 0.00020 -0.00198 0.00211
Cd4 0.00174 0.00210 0.00131
Eu1 0.00407 0.00561 -0.00025
Eu2 -0.00375 0.00047 0.00566
Eu3 -0.00926 -0.01202 -0.00475
Eu4 -0.00379 0.00016 0.00125

O33 moved by 0.00631 0.01361 0.00001
O1 -0.00592 -0.00192 0.00343
O2 -0.00040 0.00205 -0.00164
O3 -0.00120 0.00040 -0.00025
O4 0.00216 0.00452 0.00248
O5 0.00012 -0.00036 0.00166
O6 -0.01903 0.00190 -0.01702
O7 0.00143 0.00050 -0.00171
O8 -0.00066 0.00073 -0.00038
O9 -0.00095 0.00127 0.00123
O10 -0.00097 0.00367 -0.00076
O11 -0.00097 0.00280 0.00260
O12 -0.00163 0.00071 -0.00034
O13 0.00178 0.00034 -0.00159
O14 0.00170 0.00170 -0.00027
O15 0.00068 -0.00305 0.00061
O16 0.00104 -0.00274 0.00405
O17 -0.00041 0.00186 0.00167
O18 0.00030 0.00069 -0.00067
O19 0.00055 -0.00276 -0.00063
O20 0.00157 0.00264 0.00077
O21 -0.00161 0.00153 0.00136
O22 -0.00374 0.00215 -0.00124
O23 0.00494 -0.00265 -0.00171
O24 -0.00141 -0.00126 -0.00324
O25 -0.00260 -0.00240 0.00210
O26 0.00173 0.00138 -0.00504
O27 0.00596 -0.00154 -0.00047
O28 -0.00096 -0.00225 0.00232
O29 -0.00031 -0.00196 0.00216
O30 -0.00282 0.00535 -0.00410
O31 0.00478 0.00738 -0.00008
O32 0.02376 0.00088 0.03278
O33 -0.08217 -0.08387 -0.06599
O34 -0.00430 -0.00032 -0.00294
O35 -0.00051 0.00224 0.00017
O36 0.00120 0.00099 -0.00137
Se1 0.00595 0.00432 0.00032
Se2 -0.00185 -0.01075 0.00142
Se3 0.00043 -0.00224 0.00096
Se4 0.05701 0.04265 0.03941
Se5 -0.00070 -0.00182 0.00116
Se6 0.00190 -0.00018 -0.00306
Se7 -0.00150 0.00438 0.00083
Se8 -0.00042 0.00090 0.00131
Se9 0.00454 -0.00046 -0.00444
Se10 0.00454 -0.00160 -0.00115
Se11 -0.00563 0.00327 0.00453
Se12 -0.00181 -0.00509 0.00208
Sr1 -0.00058 -0.00171 0.00142
Sr2 0.00092 -0.00106 -0.00133
Sr3 -0.00201 0.00081 0.00417
Sr4 0.00988 0.00870 0.00806
Cd1 0.00055 -0.00196 0.00159
Cd2 0.00222 0.00031 -0.00053
Cd3 0.00018 -0.00117 -0.00027
Cd4 0.00155 -0.00133 -0.00075
Eu1 -0.00524 -0.00184 0.00000
Eu2 0.00323 -0.00113 -0.00187
Eu3 0.00818 0.02529 -0.00162
Eu4 -0.00242 0.00113 -0.00018

O33 moved by -0.00631 -0.01361 -0.00001
O1 0.00161 -0.00112 0.00139
O2 0.00016 0.00072 -0.00254
O3 0.00062 -0.00080 -0.00040
O4 -0.00167 -0.00686 0.00287
O5 -0.00144 -0.00413 0.00172
O6 0.02084 0.00149 0.01372
O7 0.00307 0.00158 -0.00165
O8 -0.00064 -0.00040 -0.00103
O9 -0.00163 0.00063 0.00074
O10 0.00095 -0.00108 0.00024
O11 0.00200 -0.00178 -0.00054
O12 0.00540 -0.00183 -0.00232
O13 0.00005 -0.00152 0.00061
O14 0.00124 0.00017 -0.00413
O15 -0.00011 -0.00155 0.00025
O16 -0.00082 -0.00140 0.00220
O17 -0.00202 -0.00072 0.00160
O18 0.00014 0.00093 -0.00062
O19 0.00014 0.00351 -0.00252
O20 -0.00190 -0.00301 0.00005
O21 -0.00104 0.00034 0.00244
O22 -0.00432 0.00266 -0.00162
O23 -0.00646 0.00608 0.00268
O24 0.00087 0.00101 -0.00208
O25 0.00251 0.00091 -0.00008
O26 -0.00372 0.00163 -0.00340
O27 0.00037 -0.00280 0.00344
O28 -0.00028 -0.00283 0.00169
O29 0.00044 0.00114 0.00112
O30 0.00130 -0.00419 0.00208
O31 -0.00441 -0.00806 -0.00311
O32 -0.02087 -0.00500 -0.03231
O33 0.08401 0.08284 0.07091
O34 0.00192 0.00255 0.00169
O35 -0.00100 -0.00218 -0.00268
O36 0.00035 0.00000 -0.00183
Se1 0.00363 -0.00630 -0.00119
Se2 0.00311 0.00930 -0.00628
Se3 -0.00039 0.00186 0.00205
Se4 -0.06634 -0.04104 -0.04019
Se5 0.00083 0.00204 0.00090
Se6 0.00167 -0.00282 -0.00014
Se7 -0.00149 0.00079 0.00222
Se8 -0.00049 0.00137 0.00192
Se9 -0.00382 -0.00245 0.00103
Se10 -0.00060 -0.00393 -0.00221
Se11 0.00062 0.00571 0.00119
Se12 0.00196 0.00294 -0.00242
Sr1 0.00153 -0.00243 -0.00026
Sr2 0.00149 -0.00151 -0.00071
Sr3 0.00290 0.00148 -0.00263
Sr4 -0.01101 -0.00503 -0.00802
Cd1 -0.00188 0.00098 0.00088
Cd2 -0.00104 0.00416 -0.00044
Cd3 -0.00104 0.00000 0.00124
Cd4 0.00259 0.00347 0.00071
Eu1 0.00277 0.00381 0.00045
Eu2 -0.00180 -0.00140 0.00472
Eu3 -0.00633 -0.02691 -0.00015
Eu4 -0.00248 -0.00102 -0.00129

O33 moved by 0.00226 0.00079 0.01481
O1 0.00139 -0.00285 -0.00148
O2 -0.00037 0.00174 -0.00207
O3 0.00091 -0.00172 -0.00195
O4 0.00167 0.00386 -0.00208
O5 -0.00017 -0.00147 0.00080
O6 -0.00021 -0.02322 0.03123
O7 0.00487 0.00096 0.00130
O8 -0.00025 0.00142 0.00150
O9 0.00035 0.00030 0.00297
O10 -0.00215 0.00148 -0.00408
O11 -0.00372 0.00753 0.00599
O12 -0.00304 0.00228 -0.00460
O13 -0.00198 -0.00277 0.00195
O14 0.00089 0.00299 0.00663
O15 0.00015 -0.00273 0.00406
O16 0.00376 -0.00227 0.00640
O17 -0.00126 0.00029 0.00079
O18 -0.00031 0.00037 0.00097
O19 0.00247 -0.00178 0.00125
O20 0.00313 0.00281 0.00036
O21 -0.00124 0.00097 0.00386
O22 -0.00251 0.00144 0.00104
O23 0.00231 0.00003 -0.00463
O24 -0.00578 0.00164 -0.00520
O25 -0.00493 -0.00228 0.00368
O26 -0.00045 0.00228 -0.00977
O27 0.00094 -0.00296 0.00232
O28 -0.00076 -0.00321 0.00815
O29 0.00035 -0.00040 0.00521
O30 -0.00051 0.00019 -0.00132
O31 -0.00107 0.00073 -0.00504
O32 0.02223 0.03012 0.02897
O33 -0.25606 0.02442 -0.34183
O34 0.00427 -0.00646 0.00613
O35 -0.00032 0.00243 0.00234
O36 0.00254 0.00005 0.00185
Se1 0.00492 -0.00046 0.00784
Se2 0.00186 -0.00402 0.00649
Se3 -0.00022 -0.00041 0.00230
Se4 0.20846 -0.04251 0.25389
Se5 0.00012 -0.00027 -0.00386
Se6 -0.00047 -0.00070 -0.00677
Se7 -0.00130 0.00331 -0.00813
Se8 -0.00097 0.00113 -0.00162
Se9 0.01127 -0.00566 -0.00363
Se10 -0.00245 0.00075 -0.00645
Se11 -0.00082 0.00363 0.00571
Se12 0.00038 -0.00267 -0.00224
Sr1 -0.00283 -0.00060 0.00660
Sr2 0.00146 -0.00149 -0.00466
Sr3 0.00666 0.00197 0.00105
Sr4 0.01142 0.00423 0.01459
Cd1 -0.00437 0.00966 -0.00071
Cd2 0.00015 0.00145 0.00275
Cd3 -0.00023 0.00021 -0.00414
Cd4 0.00052 -0.00007 -0.00238
Eu1 -0.00826 -0.00368 0.00172
Eu2 0.00560 -0.00545 -0.00740
Eu3 0.00558 0.00378 0.00990
Eu4 -0.00157 0.00171 -0.00658

O33 moved by -0.00226 -0.00079 -0.01481
O1 -0.00562 -0.00019 0.00630
O2 0.00012 0.00104 -0.00216
O3 -0.00146 0.00129 0.00128
O4 -0.00113 -0.00612 0.00752
O5 -0.00116 -0.00302 0.00259
O6 0.00229 0.02572 -0.03370
O7 -0.00031 0.00113 -0.00463
O8 -0.00105 -0.00110 -0.00291
O9 -0.00292 0.00159 -0.00102
O10 0.00205 0.00113 0.00350
O11 0.00483 -0.00660 -0.00396
O12 0.00677 -0.00337 0.00206
O13 0.00375 0.00155 -0.00292
O14 0.00204 -0.00114 -0.01097
O15 0.00040 -0.00186 -0.00318
O16 -0.00347 -0.00186 -0.00014
O17 -0.00116 0.00085 0.00246
O18 0.00075 0.00126 -0.00225
O19 -0.00179 0.00256 -0.00439
O20 -0.00350 -0.00325 0.00047
O21 -0.00138 0.00087 0.00000
O22 -0.00552 0.00335 -0.00389
O23 -0.00371 0.00335 0.00559
O24 0.00518 -0.00187 -0.00017
O25 0.00487 0.00080 -0.00163
O26 -0.00163 0.00072 0.00132
O27 0.00534 -0.00137 0.00071
O28 -0.00049 -0.00185 -0.00414
O29 -0.00021 -0.00041 -0.00191
O30 -0.00094 0.00083 -0.00061
O31 0.00140 -0.00136 0.00179
O32 -0.01881 -0.03348 -0.02858
O33 0.23795 -0.01840 0.32582
O34 -0.00667 0.00880 -0.00742
O35 -0.00118 -0.00235 -0.00482
O36 -0.00097 0.00094 -0.00502
Se1 0.00464 -0.00151 -0.00861
Se2 -0.00055 0.00246 -0.01133
Se3 0.00023 0.00004 0.00076
Se4 -0.19733 0.04018 -0.23438
Se5 0.00000 0.00049 0.00588
Se6 0.00400 -0.00230 0.00354
Se7 -0.00167 0.00183 0.01109
Se8 0.00006 0.00115 0.00485
Se9 -0.01068 0.00274 0.00001
Se10 0.00638 -0.00628 0.00305
Se11 -0.00414 0.00536 -0.00006
Se12 -0.00020 0.00062 0.00179
Sr1 0.00374 -0.00352 -0.00537
Sr2 0.00097 -0.00108 0.00259
Sr3 -0.00572 0.00031 0.00061
Sr4 -0.01354 -0.00099 -0.01509
Cd1 0.00297 -0.01046 0.00320
Cd2 0.00102 0.00301 -0.00371
Cd3 -0.00066 -0.00137 0.00510
Cd4 0.00363 0.00224 0.00227
Eu1 0.00573 0.00559 -0.00121
Eu2 -0.00411 0.00287 0.01021
Eu3 -0.00406 -0.00791 -0.01129
Eu4 -0.00335 -0.00162 0.00507

O34 moved by 0.01500 0.00001 0.00002
O1 -0.00243 -0.00180 -0.00306
O2 -0.00029 0.00102 0.00228
O3 -0.00011 -0.00047 0.00007
O4 0.00000 -0.00009 0.00153
O5 0.01009 0.00159 -0.00005
O6 0.00010 0.00010 0.00073
O7 0.00261 -0.00015 -0.00147
O8 0.00204 0.00068 0.00072
O9 0.00012 0.00063 0.00185
O10 0.00144 0.00090 -0.00040
O11 0.00225 -0.00412 -0.00098
O12 0.00322 -0.00240 -0.00064
O13 0.00030 -0.00007 -0.00079
O14 0.00013 0.00230 -0.00142
O15 -0.00200 -0.00028 0.00169
O16 0.00091 -0.00249 0.00308
O17 -0.00165 0.00042 0.00203
O18 0.00956 0.00177 -0.00198
O19 0.04524 0.02524 0.01094
O20 -0.00045 0.00278 -0.00041
O21 -0.00414 0.00049 0.00004
O22 -0.00247 0.00151 -0.00032
O23 -0.00078 0.00240 -0.00041
O24 -0.00054 0.00041 -0.00287
O25 0.00215 -0.00431 0.00186
O26 0.00101 0.00130 -0.00512
O27 0.02323 -0.00343 0.00424
O28 -0.01444 -0.00740 0.03317
O29 -0.00415 -0.00300 -0.00073
O30 -0.00390 0.00290 -0.00276
O31 0.00354 0.00360 -0.00056
O32 0.00181 -0.00310 0.00293
O33 0.00175 -0.00353 0.00732
O34 -0.32150 0.08658 -0.06800
O35 -0.00392 0.00168 -0.00234
O36 0.00025 0.00438 -0.00446
Se1 0.00399 -0.00247 0.00143
Se2 -0.00106 -0.00219 -0.00124
Se3 0.00076 0.00019 -0.00074
Se4 -0.00612 0.00248 -0.00350
Se5 0.00462 -0.00133 0.00303
Se6 0.00015 0.00049 -0.00155
Se7 0.00228 0.00282 0.00062
Se8 -0.00428 -0.00128 -0.00061
Se9 -0.00047 0.00469 -0.00110
Se10 0.24925 -0.11026 0.03348
Se11 -0.01731 0.00467 0.00252
Se12 0.00265 -0.00584 0.00191
Sr1 -0.00096 -0.00207 0.00094
Sr2 -0.00604 -0.00746 -0.00417
Sr3 0.00117 0.00050 0.00028
Sr4 0.01503 0.00567 0.00114
Cd1 -0.00140 0.00060 0.00061
Cd2 -0.00039 0.00626 0.00371
Cd3 -0.00332 0.00760 -0.00258
Cd4 -0.00077 0.00028 0.00047
Eu1 -0.00306 0.00087 -0.00003
Eu2 0.00329 -0.00454 -0.00474
Eu3 0.00554 -0.00265 0.00227
Eu4 0.00753 -0.00306 -0.00788

O34 moved by -0.01500 -0.00001 -0.00002
O1 -0.00177 -0.00121 0.00779
O2 0.00005 0.00176 -0.00649
O3 -0.00045 0.00004 -0.00074
O4 0.00051 -0.00212 0.00385
O5 -0.01137 -0.00601 0.00347
O6 0.00153 0.00303 -0.00411
O7 0.00191 0.00222 -0.00187
O8 -0.00333 -0.00033 -0.00213
O9 -0.00270 0.00128 0.00009
O10 -0.00154 0.00170 -0.00016
O11 -0.00124 0.00517 0.00304
O12 0.00052 0.00125 -0.00200
O13 0.00151 -0.00113 -0.00020
O14 0.00280 -0.00039 -0.00289
O15 0.00261 -0.00435 -0.00081
O16 -0.00063 -0.00163 0.00320
O17 -0.00076 0.00072 0.00122
O18 -0.00909 -0.00013 0.00068
O19 -0.04629 -0.02492 -0.01462
O20 0.00018 -0.00317 0.00125
O21 0.00154 0.00135 0.00383
O22 -0.00557 0.00327 -0.00254
O23 -0.00068 0.00100 0.00133
O24 -0.00008 -0.00063 -0.00250
O25 -0.00227 0.00277 0.00019
O26 -0.00303 0.00173 -0.00332
O27 -0.01674 -0.00084 -0.00120
O28 0.01352 0.00229 -0.02940
O29 0.00427 0.00224 0.00411
O30 0.00244 -0.00192 0.00077
O31 -0.00322 -0.00426 -0.00269
O32 0.00073 -0.00097 -0.00338
O33 -0.00140 0.00480 -0.00374
O34 0.33980 -0.09461 0.07540
O35 0.00239 -0.00159 -0.00017
O36 0.00131 -0.00336 0.00127
Se1 0.00561 0.00043 -0.00218
Se2 0.00237 0.00065 -0.00355
Se3 -0.00075 -0.00056 0.00379
Se4 -0.00147 -0.00053 0.00403
Se5 -0.00450 0.00153 -0.00098
Se6 0.00342 -0.00346 -0.00169
Se7 -0.00531 0.00232 0.00234
Se8 0.00337 0.00351 0.00389
Se9 0.00124 -0.00755 -0.00234
Se10 -0.26585 0.11568 -0.04407
Se11 0.01233 0.00426 0.00312
Se12 -0.00246 0.00377 -0.00239
Sr1 0.00181 -0.00202 0.00029
Sr2 0.00845 0.00496 0.00211
Sr3 -0.00023 0.00180 0.00131
Sr4 -0.01585 -0.00237 -0.00057
Cd1 0.00005 -0.00148 0.00186
Cd2 0.00153 -0.00177 -0.00471
Cd3 0.00243 -0.00877 0.00354
Cd4 0.00493 0.00181 -0.00057
Eu1 0.00057 0.00104 0.00053
Eu2 -0.00185 0.00200 0.00754
Eu3 -0.00378 -0.00123 -0.00323
Eu4 -0.01148 0.00296 0.00534

O34 moved by 0.00631 0.01361 0.00001
O1 -0.00248 -0.00446 0.00185
O2 -0.00027 0.00150 -0.00217
O3 -0.00083 0.00013 -0.00012
O4 -0.00044 0.00240 0.00058
O5 -0.00186 -0.00270 0.00231
O6 0.00063 0.00177 -0.00187
O7 0.00189 0.00124 -0.00159
O8 -0.00092 0.00000 -0.00100
O9 -0.00125 0.00078 0.00083
O10 -0.00017 0.00181 -0.00052
O11 -0.00076 0.00226 0.00174
O12 0.00033 0.00062 -0.00205
O13 0.00170 0.00024 -0.00143
O14 0.00176 0.00372 -0.00096
O15 0.00110 -0.00220 0.00139
O16 0.00024 -0.00218 0.00308
O17 -0.00092 0.00135 0.00178
O18 0.00151 0.00055 -0.00018
O19 0.04533 -0.01532 0.00813
O20 0.00251 0.00555 0.00138
O21 -0.00167 0.00274 0.00132
O22 -0.00376 0.00279 -0.00123
O23 0.00068 0.00007 -0.00212
O24 -0.00063 -0.00050 -0.00303
O25 -0.00053 -0.00134 0.00149
O26 -0.00070 0.00053 -0.00376
O27 0.00954 -0.00452 0.00192
O28 -0.00796 -0.00557 -0.00472
O29 -0.00045 0.00202 0.00659
O30 -0.00098 0.00692 -0.00018
O31 0.00216 0.00237 -0.00132
O32 0.00178 -0.00511 0.00063
O33 -0.00383 -0.00037 -0.00218
O34 -0.05831 -0.06851 -0.01151
O35 -0.00075 -0.00025 -0.00197
O36 0.00158 0.00186 -0.00357
Se1 0.00494 0.00098 0.00076
Se2 -0.00017 -0.00305 0.00028
Se3 0.00027 -0.00087 0.00095
Se4 -0.00243 0.00297 0.00243
Se5 -0.00006 -0.00101 0.00394
Se6 0.00206 -0.00138 -0.00180
Se7 -0.00312 0.00017 -0.00001
Se8 -0.00018 0.00223 0.00123
Se9 0.00334 -0.00288 -0.00218
Se10 0.00249 0.06462 -0.00427
Se11 -0.00519 0.00820 0.00287
Se12 -0.00199 -0.01026 0.00132
Sr1 0.00009 -0.00290 0.00056
Sr2 -0.00171 -0.00433 -0.00216
Sr3 0.00012 0.00036 0.00087
Sr4 0.00438 0.00615 0.00014
Cd1 -0.00059 -0.00103 0.00106
Cd2 0.00185 0.00122 -0.00215
Cd3 0.00045 -0.00247 0.00111
Cd4 0.00153 -0.00128 0.00011
Eu1 -0.00183 0.00120 0.00010
Eu2 0.00082 0.00103 0.00088
Eu3 0.00783 0.00857 0.01190
Eu4 0.00385 0.00358 -0.00549

O34 moved by -0.00631 -0.01361 -0.00001
O1 -0.00178 0.00147 0.00288
O2 0.00002 0.00126 -0.00196
O3 0.00028 -0.00057 -0.00052
O4 0.00101 -0.00470 0.00483
O5 0.00062 -0.00174 0.00105
O6 0.00098 0.00134 -0.00149
O7 0.00265 0.00082 -0.00173
O8 -0.00035 0.00034 -0.00039
O9 -0.00131 0.00111 0.00116
O10 0.00011 0.00078 -0.00003
O11 0.00180 -0.00126 0.00031
O12 0.00339 -0.00176 -0.00062
O13 0.00009 -0.00146 0.00047
O14 0.00118 -0.00185 -0.00342
O15 -0.00053 -0.00239 -0.00050
O16 0.00004 -0.00194 0.00324
O17 -0.00151 -0.00023 0.00150
O18 -0.00109 0.00108 -0.00109
O19 -0.04555 0.01617 -0.01158
O20 -0.00287 -0.00592 -0.00059
O21 -0.00102 -0.00089 0.00246
O22 -0.00427 0.00199 -0.00161
O23 -0.00218 0.00337 0.00311
O24 0.00004 0.00028 -0.00229
O25 0.00043 -0.00016 0.00053
O26 -0.00131 0.00251 -0.00474
O27 -0.00316 0.00019 0.00108
O28 0.00662 0.00033 0.00904
O29 0.00060 -0.00281 -0.00333
O30 -0.00052 -0.00570 -0.00172
O31 -0.00182 -0.00302 -0.00190
O32 0.00077 0.00104 -0.00102
O33 0.00428 0.00163 0.00583
O34 0.05551 0.07315 0.00875
O35 -0.00077 0.00030 -0.00051
O36 -0.00001 -0.00087 0.00035
Se1 0.00467 -0.00305 -0.00157
Se2 0.00145 0.00155 -0.00514
Se3 -0.00026 0.00053 0.00204
Se4 -0.00519 -0.00101 -0.00195
Se5 0.00024 0.00126 -0.00190
Se6 0.00150 -0.00159 -0.00148
Se7 0.00014 0.00498 0.00304
Se8 -0.00076 0.00003 0.00196
Se9 -0.00260 -0.00001 -0.00119
Se10 0.00332 -0.07125 0.00131
Se11 0.00016 0.00071 0.00286
Se12 0.00217 0.00809 -0.00165
Sr1 0.00079 -0.00122 0.00066
Sr2 0.00410 0.00171 0.00009
Sr3 0.00083 0.00196 0.00069
Sr4 -0.00572 -0.00377 0.00094
Cd1 -0.00077 0.00018 0.00139
Cd2 -0.00066 0.00329 0.00125
Cd3 -0.00135 0.00143 -0.00020
Cd4 0.00257 0.00344 -0.00018
Eu1 -0.00068 0.00071 0.00036
Eu2 0.00062 -0.00365 0.00184
Eu3 -0.00607 -0.01260 -0.01276
Eu4 -0.00880 -0.00356 0.00406

O34 moved by 0.00226 0.00079 0.01481
O1 -0.01093 -0.00006 0.01068
O2 -0.00037 0.00087 0.00447
O3 0.00014 0.00008 0.00111
O4 0.00088 -0.00165 0.00119
O5 0.00062 -0.00202 0.00070
O6 -0.00020 -0.00053 0.00196
O7 0.00233 0.00091 -0.00066
O8 0.00158 -0.00006 -0.00054
O9 0.00042 0.00031 0.00374
O10 0.00168 0.00108 0.00054
O11 0.00128 -0.00092 -0.00086
O12 0.00156 -0.00032 -0.00297
O13 -0.00037 -0.00137 0.00186
O14 0.00171 0.00183 -0.00535
O15 0.00116 -0.00160 0.00180
O16 -0.00001 -0.00256 0.00577
O17 -0.00170 0.00033 0.00275
O18 -0.00256 0.00003 0.00089
O19 0.02537 0.00771 -0.00640
O20 -0.00119 0.00055 -0.00139
O21 -0.00393 0.00079 -0.00196
O22 -0.00370 0.00221 -0.00037
O23 -0.00126 0.00025 0.00076
O24 0.00134 -0.00056 0.00077
O25 0.00098 0.00057 -0.00097
O26 0.00004 0.00140 -0.00590
O27 0.00937 -0.00313 -0.00197
O28 0.02800 -0.02927 0.02104
O29 0.00075 0.00609 0.00647
O30 -0.00087 0.00575 -0.00332
O31 0.00520 0.00535 0.00019
O32 0.00231 -0.00348 0.00429
O33 0.00467 -0.00460 0.00865
O34 -0.11596 0.02872 -0.14796
O35 -0.00146 -0.00048 0.00099
O36 0.00038 -0.00091 -0.00111
Se1 0.00568 0.00334 -0.00517
Se2 -0.00137 -0.00213 -0.00193
Se3 0.00027 0.00007 -0.00302
Se4 -0.00625 0.00313 -0.00511
Se5 0.00187 0.00212 -0.00215
Se6 0.00195 -0.00105 -0.00443
Se7 -0.00388 -0.00132 0.00220
Se8 -0.00275 0.00220 -0.00199
Se9 -0.00073 -0.00112 0.00186
Se10 0.06650 -0.02909 0.06681
Se11 -0.00607 0.00565 0.00537
Se12 -0.00047 -0.00384 0.00661
Sr1 0.00047 -0.00191 0.00055
Sr2 -0.00114 -0.00443 -0.00107
Sr3 0.00088 0.00189 -0.00182
Sr4 0.00284 0.00226 0.00861
Cd1 -0.00086 0.00061 -0.00120
Cd2 0.00158 0.00109 0.00074
Cd3 -0.00263 0.00647 -0.00025
Cd4 0.00183 0.00095 0.00290
Eu1 -0.00247 0.00064 -0.00281
Eu2 0.00056 -0.00394 -0.00688
Eu3 0.00854 0.00445 0.02652
Eu4 -0.01154 0.00267 0.01671

O34 moved by -0.00226 -0.00079 -0.01481
O1 0.00648 -0.00290 -0.00574
O2 0.00012 0.00190 -0.00863
O3 -0.00071 -0.00050 -0.00177
O4 -0.00034 -0.00057 0.00414
O5 -0.00182 -0.00242 0.00264
O6 0.00181 0.00363 -0.00529
O7 0.00221 0.00116 -0.00266
O8 -0.00288 0.00039 -0.00084
O9 -0.00298 0.00158 -0.00175
O10 -0.00173 0.00152 -0.00111
O11 -0.00025 0.00194 0.00292
O12 0.00216 -0.00083 0.00028
O13 0.00216 0.00015 -0.00281
O14 0.00121 0.00008 0.00104
O15 -0.00060 -0.00299 -0.00089
O16 0.00029 -0.00157 0.00055
O17 -0.00072 0.00081 0.00052
O18 0.00301 0.00159 -0.00216
O19 -0.02477 -0.00678 0.00354
O20 0.00089 -0.00091 0.00219
O21 0.00129 0.00106 0.00579
O22 -0.00433 0.00258 -0.00245
O23 -0.00021 0.00311 0.00015
O24 -0.00193 0.00033 -0.00608
O25 -0.00108 -0.00207 0.00300
O26 -0.00204 0.00164 -0.00264
O27 -0.00298 -0.00119 0.00493
O28 -0.03016 0.02500 -0.01750
O29 -0.00062 -0.00698 -0.00321
O30 -0.00060 -0.00463 0.00129
O31 -0.00475 -0.00587 -0.00340
O32 0.00025 -0.00063 -0.00467
O33 -0.00421 0.00576 -0.00495
O34 0.11521 -0.02930 0.14498
O35 -0.00006 0.00055 -0.00346
O36 0.00119 0.00189 -0.00205
Se1 0.00394 -0.00528 0.00436
Se2 0.00263 0.00058 -0.00282
Se3 -0.00024 -0.00046 0.00601
Se4 -0.00137 -0.00114 0.00558
Se5 -0.00174 -0.00190 0.00414
Se6 0.00159 -0.00192 0.00113
Se7 0.00093 0.00648 0.00074
Se8 0.00184 0.00008 0.00516
Se9 0.00148 -0.00177 -0.00523
Se10 -0.06503 0.02472 -0.07017
Se11 0.00098 0.00326 0.00039
Se12 0.00064 0.00173 -0.00697
Sr1 0.00039 -0.00219 0.00070
Sr2 0.00348 0.00180 -0.00103
Sr3 0.00007 0.00043 0.00337
Sr4 -0.00353 0.00127 -0.00807
Cd1 -0.00049 -0.00146 0.00364
Cd2 -0.00040 0.00340 -0.00161
Cd3 0.00175 -0.00761 0.00114
Cd4 0.00230 0.00119 -0.00298
Eu1 -0.00005 0.00127 0.00326
Eu2 0.00089 0.00136 0.00961
Eu3 -0.00586 -0.00766 -0.02581
Eu4 0.00733 -0.00268 -0.01846

O35 moved by 0.01500 0.00001 0.00002
O1 -0.00150 -0.00163 0.00231
O2 0.00503 -0.00209 0.00147
O3 0.00194 -0.00122 0.00050
O4 0.00016 -0.00079 0.00239
O5 0.00045 -0.00139 0.00176
O6 0.00125 0.00260 -0.00191
O7 0.00227 -0.00016 -0.00171
O8 0.00127 0.00123 0.00007
O9 0.00715 0.00213 0.00106
O10 0.00014 0.00277 -0.00061
O11 0.00086 0.00035 0.00082
O12 0.00212 -0.00080 -0.00089
O13 -0.01061 0.02722 0.00602
O14 0.00143 0.00300 -0.00356
O15 -0.00036 0.00131 -0.00103
O16 0.00032 -0.00395 0.00397
O17 -0.00185 -0.00103 0.00242
O18 0.00422 -0.00032 0.00085
O19 0.00152 0.00198 -0.00211
O20 -0.00061 -0.00030 0.00009
O21 -0.00201 0.00030 -0.00119
O22 -0.00201 0.00035 -0.00104
O23 -0.00007 0.00186 0.00076
O24 0.00409 -0.00019 0.00072
O25 0.00023 -0.00228 0.00153
O26 -0.00104 -0.00018 -0.00758
O27 0.00355 -0.00202 0.00220
O28 0.00570 -0.00368 -0.00771
O29 -0.00130 0.00234 -0.00008
O30 -0.00138 0.00054 -0.00107
O31 -0.00144 0.00071 -0.00210
O32 -0.00124 0.00019 0.00282
O33 0.00034 0.00083 0.00220
O34 -0.00432 0.00258 -0.00091
O35 -0.10462 -0.02400 0.00411
O36 -0.00473 0.02838 0.01718
Se1 0.00248 -0.00046 -0.00128
Se2 0.00121 -0.00157 -0.00165
Se3 -0.00140 0.00285 -0.00461
Se4 -0.00386 0.00003 -0.00014
Se5 0.06445 -0.03719 -0.01137
Se6 0.00114 0.00111 -0.00261
Se7 -0.00024 -0.00050 0.00309
Se8 -0.00735 0.00051 -0.00115
Se9 0.00097 -0.00050 -0.00230
Se10 0.00280 -0.00641 0.00327
Se11 -0.00390 0.00342 0.00348
Se12 0.00278 -0.00154 0.00129
Sr1 0.00004 -0.00093 0.00042
Sr2 -0.00031 0.00002 -0.00075
Sr3 0.00119 0.00084 -0.00056
Sr4 -0.00007 0.00118 0.00056
Cd1 -0.00267 -0.00249 0.00241
Cd2 -0.00067 0.00230 -0.00046
Cd3 -0.00376 0.00123 0.00159
Cd4 -0.00011 -0.00007 -0.00132
Eu1 0.01293 -0.00069 -0.01047
Eu2 0.02320 0.00557 0.00088
Eu3 0.00215 -0.00199 -0.00132
Eu4 0.00410 0.00065 0.00123

O35 moved by -0.01500 -0.00001 -0.00002
O1 -0.00277 -0.00136 0.00247
O2 -0.00540 0.00497 -0.00574
O3 -0.00252 0.00081 -0.00118
O4 0.00037 -0.00145 0.00299
O5 -0.00177 -0.00308 0.00161
O6 0.00035 0.00048 -0.00143
O7 0.00225 0.00223 -0.00161
O8 -0.00261 -0.00085 -0.00143
O9 -0.00957 -0.00018 0.00089
O10 -0.00024 -0.00015 0.00006
O11 0.00016 0.00070 0.00125
O12 0.00161 -0.00034 -0.00179
O13 0.01216 -0.02832 -0.00698
O14 0.00150 -0.00117 -0.00074
O15 0.00093 -0.00601 0.00195
O16 -0.00004 -0.00019 0.00235
O17 -0.00054 0.00219 0.00085
O18 -0.00377 0.00193 -0.00208
O19 -0.00082 -0.00126 -0.00102
O20 0.00031 -0.00011 0.00071
O21 -0.00062 0.00154 0.00497
O22 -0.00600 0.00441 -0.00179
O23 -0.00141 0.00150 0.00017
O24 -0.00474 -0.00004 -0.00611
O25 -0.00035 0.00080 0.00049
O26 -0.00098 0.00320 -0.00097
O27 0.00271 -0.00229 0.00078
O28 -0.00705 -0.00137 0.01194
O29 0.00144 -0.00323 0.00342
O30 -0.00005 0.00055 -0.00094
O31 0.00179 -0.00132 -0.00112
O32 0.00378 -0.00432 -0.00333
O33 0.00007 0.00042 0.00139
O34 0.00199 -0.00037 -0.00031
O35 0.10507 0.02692 -0.00543
O36 0.00604 -0.02723 -0.02018
Se1 0.00714 -0.00152 0.00052
Se2 0.00010 0.00003 -0.00318
Se3 0.00139 -0.00327 0.00774
Se4 -0.00372 0.00198 0.00065
Se5 -0.06410 0.03550 0.01272
Se6 0.00240 -0.00407 -0.00069
Se7 -0.00275 0.00575 -0.00013
Se8 0.00643 0.00174 0.00429
Se9 -0.00023 -0.00242 -0.00108
Se10 0.00107 0.00093 -0.00668
Se11 -0.00106 0.00551 0.00227
Se12 -0.00262 -0.00056 -0.00163
Sr1 0.00083 -0.00317 0.00083
Sr2 0.00273 -0.00256 -0.00133
Sr3 -0.00027 0.00158 0.00210
Sr4 -0.00068 0.00244 -0.00007
Cd1 0.00141 0.00161 0.00003
Cd2 0.00185 0.00216 -0.00048
Cd3 0.00284 -0.00242 -0.00067
Cd4 0.00434 0.00222 0.00130
Eu1 -0.01526 0.00240 0.01038
Eu2 -0.02345 -0.00915 0.00176
Eu3 -0.00057 -0.00206 0.00000
Eu4 -0.00904 -0.00064 -0.00274

O35 moved by 0.00631 0.01361 0.00001
O1 -0.00248 -0.00243 0.00322
O2 0.00039 -0.00267 -0.00107
O3 0.00045 -0.00067 -0.00007
O4 0.00069 -0.00121 0.00216
O5 -0.00043 -0.00327 0.00206
O6 0.00446 0.00734 -0.00549
O7 0.00316 0.00366 -0.00128
O8 0.00277 -0.00188 -0.00218
O9 0.00270 -0.00335 0.00134
O10 0.00056 -0.00042 -0.00229
O11 0.00076 0.00180 0.00152
O12 0.00161 0.00027 -0.00125
O13 0.01940 0.03817 -0.01874
O14 0.00287 0.00667 -0.00496
O15 0.00228 0.00414 -0.00034
O16 -0.00069 -0.00043 0.00267
O17 -0.00331 -0.00072 0.00092
O18 -0.00127 -0.00135 -0.00038
O19 0.00118 0.00143 -0.00171
O20 -0.00041 0.00240 0.00160
O21 -0.00241 0.00222 0.00639
O22 -0.00807 0.00575 -0.00158
O23 -0.00072 0.00372 0.00114
O24 0.00444 0.00114 0.00140
O25 -0.00032 0.00156 -0.00004
O26 -0.00103 0.00168 -0.00260
O27 0.00256 -0.00604 0.00171
O28 0.00283 -0.00729 -0.00335
O29 0.00482 0.01400 -0.00093
O30 -0.00276 -0.00092 0.00118
O31 -0.00037 -0.00309 -0.00171
O32 0.00211 0.00850 0.01005
O33 0.00182 0.00220 0.00383
O34 -0.00102 0.00077 -0.00139
O35 -0.06686 -0.32697 -0.08737
O36 0.02317 0.00335 0.03539
Se1 0.00435 -0.00128 -0.00266
Se2 0.00116 0.00112 0.00106
Se3 0.00064 0.00293 -0.00091
Se4 -0.00623 -0.00799 -0.00023
Se5 0.00221 0.26420 0.07216
Se6 0.00489 -0.00626 -0.00108
Se7 -0.00737 -0.00904 0.00245
Se8 -0.00307 0.00524 0.00077
Se9 -0.00018 -0.00377 -0.00132
Se10 0.00160 -0.00389 0.00002
Se11 -0.00276 0.00553 0.00164
Se12 0.00089 -0.00209 -0.00547
Sr1 0.00109 -0.00309 -0.00027
Sr2 0.00138 -0.00359 -0.00066
Sr3 0.00361 -0.00837 0.00435
Sr4 -0.00119 -0.00001 0.00012
Cd1 -0.01055 -0.00209 0.00446
Cd2 0.00035 0.00300 -0.00044
Cd3 0.00258 0.00034 0.00063
Cd4 -0.00572 -0.00070 -0.00580
Eu1 0.00655 0.00635 -0.00733
Eu2 0.00875 0.00589 0.00007
Eu3 0.00109 0.00018 -0.00230
Eu4 0.00310 0.00934 0.00290

O35 moved by -0.00631 -0.01361 -0.00001
O1 -0.00181 -0.00056 0.00156
O2 -0.00055 0.00543 -0.00308
O3 -0.00099 0.00023 -0.00057
O4 -0.00016 -0.00104 0.00323
O5 -0.00089 -0.00123 0.00132
O6 -0.00281 -0.00418 0.00207
O7 0.00138 -0.00159 -0.00205
O8 -0.00406 0.00220 0.00077
O9 -0.00533 0.00522 0.00062
O10 -0.00065 0.00300 0.00172
O11 0.00028 -0.00075 0.00055
O12 0.00212 -0.00141 -0.00143
O13 -0.01726 -0.03788 0.01749
O14 0.00004 -0.00480 0.00069
O15 -0.00171 -0.00874 0.00125
O16 0.00098 -0.00367 0.00362
O17 0.00088 0.00182 0.00235
O18 0.00165 0.00299 -0.00091
O19 -0.00047 -0.00066 -0.00142
O20 0.00009 -0.00278 -0.00078
O21 -0.00024 -0.00037 -0.00254
O22 0.00004 -0.00097 -0.00126
O23 -0.00078 -0.00033 -0.00023
O24 -0.00511 -0.00135 -0.00681
O25 0.00020 -0.00301 0.00206
O26 -0.00098 0.00138 -0.00583
O27 0.00374 0.00167 0.00132
O28 -0.00399 0.00224 0.00732
O29 -0.00471 -0.01492 0.00431
O30 0.00130 0.00199 -0.00315
O31 0.00071 0.00239 -0.00148
O32 0.00043 -0.01259 -0.01061
O33 -0.00142 -0.00094 -0.00027
O34 -0.00133 0.00146 0.00016
O35 0.06692 0.30421 0.07615
O36 -0.02132 -0.00211 -0.03779
Se1 0.00530 -0.00076 0.00189
Se2 0.00017 -0.00257 -0.00585
Se3 -0.00066 -0.00327 0.00387
Se4 -0.00138 0.00993 0.00076
Se5 -0.00260 -0.24198 -0.06188
Se6 -0.00136 0.00329 -0.00217
Se7 0.00438 0.01420 0.00049
Se8 0.00224 -0.00296 0.00247
Se9 0.00091 0.00082 -0.00207
Se10 0.00232 -0.00166 -0.00338
Se11 -0.00223 0.00345 0.00406
Se12 -0.00071 -0.00002 0.00505
Sr1 -0.00023 -0.00101 0.00152
Sr2 0.00105 0.00100 -0.00144
Sr3 -0.00261 0.01069 -0.00274
Sr4 0.00045 0.00361 0.00036
Cd1 0.00912 0.00130 -0.00197
Cd2 0.00083 0.00147 -0.00052
Cd3 -0.00347 -0.00147 0.00032
Cd4 0.00980 0.00285 0.00568
Eu1 -0.00920 -0.00456 0.00791
Eu2 -0.00875 -0.00916 0.00266
Eu3 0.00049 -0.00423 0.00096
Eu4 -0.00798 -0.00931 -0.00437

O35 moved by 0.00226 0.00079 0.01481
O1 -0.00331 -0.00219 0.00441
O2 0.00279 -0.00126 -0.00300
O3 0.00063 -0.00088 0.00024
O4 -0.00008 -0.00189 0.00646
O5 -0.00033 -0.00271 0.00299
O6 0.00190 0.00373 -0.00344
O7 0.00260 0.00148 -0.00266
O8 0.00092 -0.00118 -0.00291
O9 -0.00375 -0.00002 -0.00298
O10 -0.00088 -0.00103 0.00010
O11 0.00040 0.00037 0.00138
O12 0.00251 -0.00105 0.00113
O13 0.00758 -0.01532 -0.01806
O14 0.00216 0.00444 -0.00322
O15 -0.00061 0.00033 -0.00165
O16 -0.00019 0.00047 0.00018
O17 -0.00130 -0.00027 0.00148
O18 0.00413 0.00075 -0.00233
O19 -0.00043 -0.00083 -0.00130
O20 -0.00046 0.00131 0.00174
O21 -0.00159 0.00150 0.00386
O22 -0.00572 0.00356 -0.00279
O23 -0.00118 0.00291 0.00153
O24 0.00015 0.00032 -0.00236
O25 0.00066 -0.00530 0.00312
O26 -0.00104 0.00267 0.00333
O27 0.00633 -0.00298 0.00540
O28 -0.00684 -0.00228 0.00511
O29 -0.00147 -0.00082 -0.00115
O30 -0.00208 -0.00024 0.00133
O31 -0.00021 -0.00467 0.00260
O32 0.00370 0.00808 0.00683
O33 0.00223 0.00141 0.00522
O34 -0.00265 0.00099 0.00171
O35 -0.01395 -0.11381 -0.14985
O36 0.01734 0.03101 0.02551
Se1 0.00605 -0.00140 -0.00199
Se2 0.00266 0.00420 -0.00535
Se3 -0.00233 0.00208 -0.00091
Se4 -0.00567 -0.00520 -0.00206
Se5 -0.00078 0.09357 0.08566
Se6 0.00245 -0.00315 0.00266
Se7 -0.00115 -0.00015 0.00511
Se8 -0.00172 0.00066 0.00663
Se9 0.00179 0.00058 -0.00517
Se10 0.00339 -0.00108 -0.00436
Se11 -0.00491 0.00725 -0.00236
Se12 0.00126 -0.00207 -0.00413
Sr1 0.00063 -0.00280 -0.00122
Sr2 0.00093 -0.00166 -0.00040
Sr3 0.00020 -0.00040 0.00275
Sr4 -0.00077 0.00198 -0.00230
Cd1 -0.00171 -0.00072 0.00333
Cd2 0.00128 0.00264 -0.00264
Cd3 0.00089 -0.00117 0.00250
Cd4 -0.00423 -0.00025 -0.00554
Eu1 -0.01066 0.00455 0.01801
Eu2 0.00220 -0.00150 0.00838
Eu3 -0.00037 -0.00173 -0.00534
Eu4 0.00263 -0.00081 0.02079

O35 moved by -0.00226 -0.00079 -0.01481
O1 -0.00096 -0.00081 0.00038
O2 -0.00305 0.00404 -0.00115
O3 -0.00119 0.00046 -0.00089
O4 0.00062 -0.00033 -0.00108
O5 -0.00098 -0.00175 0.00038
O6 -0.00032 -0.00065 0.00012
O7 0.00192 0.00058 -0.00066
O8 -0.00222 0.00150 0.00150
O9 0.00111 0.00195 0.00497
O10 0.00081 0.00366 -0.00064
O11 0.00063 0.00065 0.00068
O12 0.00123 -0.00010 -0.00380
O13 -0.00580 0.01392 0.01728
O14 0.00077 -0.00253 -0.00113
O15 0.00117 -0.00496 0.00252
O16 0.00047 -0.00463 0.00616
O17 -0.00111 0.00141 0.00180
O18 -0.00369 0.00090 0.00103
O19 0.00113 0.00157 -0.00184
O20 0.00015 -0.00170 -0.00094
O21 -0.00105 0.00033 -0.00010
O22 -0.00228 0.00120 -0.00005
O23 -0.00029 0.00046 -0.00059
O24 -0.00071 -0.00056 -0.00294
O25 -0.00075 0.00373 -0.00107
O26 -0.00098 0.00034 -0.01187
O27 -0.00005 -0.00135 -0.00241
O28 0.00553 -0.00277 -0.00108
O29 0.00160 0.00001 0.00445
O30 0.00064 0.00133 -0.00333
O31 0.00057 0.00410 -0.00589
O32 -0.00121 -0.01229 -0.00737
O33 -0.00182 -0.00016 -0.00163
O34 0.00028 0.00124 -0.00293
O35 0.01046 0.11147 0.14653
O36 -0.01522 -0.02885 -0.02801
Se1 0.00354 -0.00059 0.00118
Se2 -0.00140 -0.00580 0.00053
Se3 0.00238 -0.00247 0.00392
Se4 -0.00190 0.00720 0.00254
Se5 0.00096 -0.09068 -0.08382
Se6 0.00109 0.00020 -0.00597
Se7 -0.00182 0.00533 -0.00209
Se8 0.00085 0.00160 -0.00339
Se9 -0.00102 -0.00346 0.00176
Se10 0.00054 -0.00445 0.00099
Se11 -0.00009 0.00169 0.00811
Se12 -0.00107 -0.00004 0.00379
Sr1 0.00023 -0.00129 0.00246
Sr2 0.00146 -0.00089 -0.00166
Sr3 0.00071 0.00279 -0.00123
Sr4 0.00003 0.00162 0.00279
Cd1 0.00044 -0.00013 -0.00091
Cd2 -0.00012 0.00182 0.00169
Cd3 -0.00182 0.00002 -0.00155
Cd4 0.00836 0.00238 0.00546
Eu1 0.00915 -0.00304 -0.01871
Eu2 -0.00073 -0.00108 -0.00559
Eu3 0.00198 -0.00230 0.00402
Eu4 -0.00705 0.00015 -0.02074

O36 moved by 0.01500 0.00001 0.00002
O1 -0.00202 -0.00158 0.00280
O2 0.00478 0.00251 0.00065
O3 0.00133 -0.00082 0.00059
O4 -0.00005 -0.00047 0.00736
O5 0.00119 -0.00217 0.00352
O6 0.00018 0.00024 -0.00098
O7 0.00321 0.00185 -0.00241
O8 0.01624 -0.00487 -0.00807
O9 -0.00328 0.00268 -0.00532
O10 0.00005 0.00124 0.00202
O11 0.00230 0.00247 0.00201
O12 0.00282 -0.00073 0.00012
O13 -0.03884 -0.00510 0.00357
O14 0.00111 0.01277 -0.00523
O15 -0.00275 -0.00126 -0.00184
O16 0.00009 -0.00188 0.00319
O17 -0.00039 -0.00004 0.00314
O18 0.00224 -0.00482 -0.00168
O19 0.00170 0.00212 -0.00186
O20 -0.00089 -0.00108 0.00024
O21 -0.00123 -0.00122 -0.00235
O22 -0.00184 -0.00006 -0.00167
O23 -0.00064 0.00132 0.00111
O24 0.00053 -0.00071 -0.00272
O25 0.00009 -0.00025 0.00036
O26 -0.00070 0.00048 0.00017
O27 0.00526 -0.01026 0.00876
O28 0.00382 -0.00150 -0.00171
O29 0.00087 0.00296 -0.00018
O30 -0.00118 0.00080 -0.00095
O31 -0.00028 -0.00111 0.00017
O32 0.00135 -0.00044 0.00175
O33 0.00101 0.00072 0.00346
O34 -0.00169 0.00223 -0.00100
O35 -0.00597 0.02703 0.01465
O36 -0.21172 0.00410 -0.19625
Se1 0.00443 -0.00059 -0.00077
Se2 0.00065 0.00106 -0.00693
Se3 -0.00201 0.00058 -0.00270
Se4 -0.00375 0.00016 -0.00191
Se5 0.22104 -0.03669 0.16779
Se6 0.00028 -0.00180 -0.00142
Se7 -0.00118 -0.00411 0.00973
Se8 -0.00359 0.00754 0.01036
Se9 -0.00094 -0.00306 -0.00363
Se10 -0.00023 -0.00515 0.00170
Se11 -0.00731 0.00748 -0.00102
Se12 0.00471 -0.00142 0.00240
Sr1 -0.00005 -0.00108 -0.00063
Sr2 0.00133 0.00132 -0.00094
Sr3 0.00054 0.00666 -0.00156
Sr4 -0.00012 0.00071 -0.00162
Cd1 0.00291 -0.00220 0.00360
Cd2 -0.00058 0.00184 -0.00207
Cd3 -0.00849 -0.00095 0.00339
Cd4 0.00787 0.00328 0.00261
Eu1 0.00333 -0.00086 -0.00446
Eu2 -0.00499 -0.00576 0.00217
Eu3 0.00217 -0.00220 -0.00255
Eu4 0.00732 0.01009 0.00302

O36 moved by -0.01500 -0.00001 -0.00002
O1 -0.00225 -0.00142 0.00199
O2 -0.00507 0.00023 -0.00488
O3 -0.00189 0.00040 -0.00126
O4 0.00058 -0.00175 -0.00194
O5 -0.00249 -0.00231 -0.00013
O6 0.00143 0.00290 -0.00239
O7 0.00132 0.00024 -0.00092
O8 -0.01721 0.00513 0.00659
O9 0.00071 -0.00081 0.00724
O10 -0.00014 0.00136 -0.00259
O11 -0.00127 -0.00140 0.00009
O12 0.00091 -0.00040 -0.00280
O13 0.04127 0.00383 -0.00432
O14 0.00174 -0.01081 0.00088
O15 0.00331 -0.00334 0.00272
O16 0.00019 -0.00224 0.00311
O17 -0.00203 0.00118 0.00010
O18 -0.00181 0.00639 0.00041
O19 -0.00099 -0.00138 -0.00127
O20 0.00061 0.00066 0.00056
O21 -0.00143 0.00312 0.00623
O22 -0.00621 0.00488 -0.00116
O23 -0.00084 0.00206 -0.00017
O24 -0.00113 0.00048 -0.00261
O25 -0.00022 -0.00120 0.00165
O26 -0.00132 0.00255 -0.00864
O27 0.00099 0.00581 -0.00568
O28 -0.00506 -0.00360 0.00575
O29 -0.00070 -0.00373 0.00351
O30 -0.00023 0.00029 -0.00105
O31 0.00062 0.00047 -0.00339
O32 0.00119 -0.00362 -0.00218
O33 -0.00059 0.00054 0.00014
O34 -0.00062 -0.00002 -0.00023
O35 0.00479 -0.02708 -0.01717
O36 0.21861 -0.00545 0.20414
Se1 0.00518 -0.00141 -0.00002
Se2 0.00066 -0.00260 0.00211
Se3 0.00204 -0.00095 0.00578
Se4 -0.00386 0.00179 0.00241
Se5 -0.22838 0.03896 -0.17814
Se6 0.00329 -0.00119 -0.00185
Se7 -0.00178 0.00925 -0.00676
Se8 0.00267 -0.00521 -0.00711
Se9 0.00168 0.00009 0.00024
Se10 0.00411 -0.00035 -0.00512
Se11 0.00230 0.00150 0.00673
Se12 -0.00465 -0.00063 -0.00275
Sr1 0.00091 -0.00302 0.00188
Sr2 0.00107 -0.00388 -0.00115
Sr3 0.00036 -0.00436 0.00316
Sr4 -0.00063 0.00289 0.00211
Cd1 -0.00424 0.00133 -0.00112
Cd2 0.00175 0.00262 0.00112
Cd3 0.00762 -0.00022 -0.00249
Cd4 -0.00284 -0.00074 -0.00163
Eu1 -0.00580 0.00275 0.00491
Eu2 0.00641 0.00321 0.00062
Eu3 -0.00057 -0.00183 0.00122
Eu4 -0.01203 -0.00995 -0.00449

O36 moved by 0.00631 0.01361 0.00001
O1 -0.00205 -0.00165 0.00228
O2 0.00067 0.00092 -0.00151
O3 0.00000 -0.00041 -0.00006
O4 0.00064 -0.00127 0.00404
O5 -0.00093 -0.00343 0.00195
O6 0.00148 0.00220 -0.00272
O7 0.00330 0.00232 -0.00178
O8 0.00651 -0.00495 -0.00443
O9 -0.00218 0.00011 0.00025
O10 0.00056 0.00069 -0.00001
O11 0.00164 0.00235 0.00200
O12 0.00189 0.00029 -0.00182
O13 -0.01721 -0.00216 -0.01373
O14 0.00533 0.01474 -0.00218
O15 -0.00125 0.00031 -0.00071
O16 -0.00008 -0.00148 0.00332
O17 -0.00163 0.00017 0.00178
O18 -0.00535 0.00090 0.00117
O19 0.00109 0.00202 -0.00138
O20 -0.00110 0.00105 0.00093
O21 -0.00341 0.00097 0.00222
O22 -0.00411 0.00262 -0.00132
O23 -0.00097 0.00215 0.00074
O24 -0.00004 0.00020 -0.00263
O25 -0.00132 0.00412 -0.00235
O26 -0.00116 0.00172 -0.00405
O27 0.00024 -0.00456 -0.00025
O28 0.00196 -0.00335 0.00182
O29 0.00500 0.00815 0.00292
O30 -0.00291 -0.00017 0.00041
O31 -0.00019 -0.00174 -0.00133
O32 0.00145 -0.00011 0.00105
O33 0.00065 0.00112 0.00206
O34 0.00208 0.00132 -0.00257
O35 0.02195 0.00242 0.02906
O36 -0.08600 -0.08447 -0.06789
Se1 0.00495 -0.00136 -0.00054
Se2 0.00044 0.00103 -0.00262
Se3 -0.00023 0.00061 0.00030
Se4 -0.00443 -0.00084 0.00038
Se5 0.06079 0.04066 0.04227
Se6 0.00157 -0.00351 -0.00202
Se7 -0.00509 -0.00855 0.00914
Se8 0.00245 0.00685 0.00262
Se9 -0.00229 -0.00579 -0.00057
Se10 -0.00148 -0.00336 -0.00098
Se11 -0.00108 0.00533 0.00304
Se12 0.00298 -0.00081 -0.00199
Sr1 0.00079 -0.00247 0.00026
Sr2 0.00337 -0.00296 -0.00118
Sr3 0.00160 0.00059 0.00101
Sr4 -0.00087 -0.00041 -0.00113
Cd1 -0.00213 -0.00042 0.00339
Cd2 0.00071 0.00246 -0.00057
Cd3 -0.00169 -0.00031 0.00103
Cd4 0.01095 0.00811 0.00568
Eu1 0.00116 0.00129 -0.00290
Eu2 -0.00314 -0.00418 0.00143
Eu3 0.00084 -0.00109 -0.00006
Eu4 0.00528 0.02601 -0.00132

O36 moved by -0.00631 -0.01361 -0.00001
O1 -0.00224 -0.00136 0.00253
O2 -0.00087 0.00187 -0.00264
O3 -0.00054 -0.00003 -0.00058
O4 -0.00011 -0.00096 0.00142
O5 -0.00037 -0.00103 0.00144
O6 0.00012 0.00089 -0.00063
O7 0.00124 -0.00026 -0.00156
O8 -0.00777 0.00523 0.00298
O9 -0.00045 0.00183 0.00169
O10 -0.00064 0.00191 -0.00051
O11 -0.00060 -0.00133 0.00007
O12 0.00185 -0.00145 -0.00081
O13 0.01877 0.00062 0.01284
O14 -0.00231 -0.01257 -0.00203
O15 0.00176 -0.00489 0.00156
O16 0.00036 -0.00265 0.00298
O17 -0.00077 0.00095 0.00151
O18 0.00583 0.00075 -0.00248
O19 -0.00039 -0.00128 -0.00176
O20 0.00078 -0.00144 -0.00011
O21 0.00075 0.00086 0.00159
O22 -0.00390 0.00214 -0.00154
O23 -0.00051 0.00123 0.00022
O24 -0.00056 -0.00043 -0.00270
O25 0.00126 -0.00571 0.00445
O26 -0.00085 0.00130 -0.00440
O27 0.00608 0.00018 0.00332
O28 -0.00323 -0.00171 0.00216
O29 -0.00488 -0.00892 0.00035
O30 0.00144 0.00125 -0.00237
O31 0.00054 0.00111 -0.00188
O32 0.00110 -0.00396 -0.00147
O33 -0.00022 0.00014 0.00156
O34 -0.00449 0.00091 0.00138
O35 -0.02391 -0.00240 -0.03257
O36 0.08623 0.08814 0.06305
Se1 0.00467 -0.00064 -0.00029
Se2 0.00086 -0.00255 -0.00226
Se3 0.00022 -0.00097 0.00267
Se4 -0.00317 0.00280 0.00009
Se5 -0.05898 -0.04029 -0.03881
Se6 0.00195 0.00055 -0.00124
Se7 0.00212 0.01363 -0.00609
Se8 -0.00332 -0.00461 0.00066
Se9 0.00306 0.00293 -0.00289
Se10 0.00543 -0.00217 -0.00239
Se11 -0.00395 0.00363 0.00265
Se12 -0.00278 -0.00130 0.00158
Sr1 0.00006 -0.00162 0.00095
Sr2 -0.00095 0.00039 -0.00088
Sr3 -0.00068 0.00183 0.00055
Sr4 0.00013 0.00401 0.00156
Cd1 0.00086 -0.00042 -0.00094
Cd2 0.00046 0.00201 -0.00042
Cd3 0.00076 -0.00084 -0.00003
Cd4 -0.00635 -0.00605 -0.00523
Eu1 -0.00365 0.00058 0.00333
Eu2 0.00458 0.00155 0.00140
Eu3 0.00075 -0.00295 -0.00132
Eu4 -0.01055 -0.02845 0.00027

O36 moved by 0.00226 0.00079 0.01481
O1 -0.00299 -0.00255 0.00449
O2 0.00357 0.00161 0.00030
O3 0.00075 -0.00080 0.00177
O4 0.00055 0.00011 0.01143
O5 0.00188 -0.00117 0.00385
O6 -0.00109 -0.00085 0.00038
O7 0.00218 0.00095 -0.00265
O8 0.00679 -0.00443 -0.01024
O9 -0.00720 0.00476 -0.00268
O10 -0.00012 0.00107 0.00394
O11 0.00132 0.00154 0.00127
O12 0.00214 -0.00053 0.00066
O13 -0.00737 -0.02021 0.03361
O14 0.00361 0.01460 -0.00885
O15 -0.00230 -0.00168 -0.00357
O16 0.00003 -0.00133 0.00312
O17 0.00056 0.00018 0.00387
O18 0.00115 -0.00005 -0.00414
O19 0.00096 0.00130 -0.00255
O20 -0.00320 0.00564 0.00235
O21 -0.00562 0.00287 -0.00092
O22 -0.00275 0.00108 -0.00289
O23 -0.00046 0.00184 0.00253
O24 0.00114 -0.00113 -0.00095
O25 -0.00011 -0.00140 0.00117
O26 -0.00045 0.00015 0.00293
O27 0.00993 -0.01462 0.01324
O28 0.00081 -0.00229 -0.00382
O29 -0.00005 0.00091 -0.00233
O30 -0.00693 -0.00094 0.00327
O31 0.00048 -0.00076 0.00210
O32 0.00161 0.00029 0.00328
O33 0.00182 0.00023 0.00525
O34 -0.00388 0.00044 0.00016
O35 0.01790 0.03450 0.02448
O36 -0.21955 0.01418 -0.31616
Se1 0.00461 -0.00054 -0.00358
Se2 0.00024 0.00069 -0.01249
Se3 -0.00233 0.00036 -0.00348
Se4 -0.00350 0.00048 -0.00443
Se5 0.19027 -0.03639 0.23964
Se6 0.00138 -0.00188 -0.00064
Se7 -0.00194 -0.00110 0.01521
Se8 0.00232 0.00302 0.01122
Se9 0.00050 -0.00198 -0.00396
Se10 0.00386 -0.00395 0.00162
Se11 -0.01046 0.00794 -0.00247
Se12 0.00973 -0.00483 -0.00222
Sr1 0.00051 -0.00163 -0.00317
Sr2 0.00141 -0.00182 0.00213
Sr3 -0.00225 0.00925 -0.00166
Sr4 -0.00151 0.00074 -0.00270
Cd1 0.00833 0.00060 -0.00063
Cd2 0.00139 0.00190 -0.00405
Cd3 -0.00374 -0.00026 0.00545
Cd4 0.00493 0.00173 0.00482
Eu1 0.00381 -0.00385 -0.00930
Eu2 -0.00663 -0.00590 0.00314
Eu3 0.00174 -0.00071 -0.00613
Eu4 0.00226 0.00462 0.01003

O36 moved by -0.00226 -0.00079 -0.01481
O1 -0.00129 -0.00046 0.00030
O2 -0.00384 0.00116 -0.00446
O3 -0.00131 0.00037 -0.00242
O4 0.00000 -0.00233 -0.00604
O5 -0.00317 -0.00331 -0.00046
O6 0.00273 0.00399 -0.00375
O7 0.00235 0.00113 -0.00067
O8 -0.00812 0.00474 0.00876
O9 0.00464 -0.00287 0.00469
O10 0.00006 0.00152 -0.00451
O11 -0.00030 -0.00051 0.00081
O12 0.00158 -0.00060 -0.00336
O13 0.00873 0.01953 -0.03559
O14 -0.00071 -0.01261 0.00444
O15 0.00288 -0.00294 0.00446
O16 0.00025 -0.00280 0.00321
O17 -0.00300 0.00095 -0.00061
O18 -0.00079 0.00171 0.00288
O19 -0.00025 -0.00054 -0.00059
O20 0.00285 -0.00594 -0.00155
O21 0.00298 -0.00104 0.00466
O22 -0.00528 0.00371 0.00006
O23 -0.00102 0.00155 -0.00159
O24 -0.00174 0.00092 -0.00438
O25 -0.00002 -0.00004 0.00081
O26 -0.00156 0.00287 -0.01140
O27 -0.00364 0.01004 -0.01004
O28 -0.00199 -0.00277 0.00784
O29 0.00021 -0.00172 0.00565
O30 0.00541 0.00200 -0.00524
O31 -0.00014 0.00011 -0.00533
O32 0.00092 -0.00438 -0.00373
O33 -0.00141 0.00103 -0.00166
O34 0.00153 0.00177 -0.00140
O35 -0.02021 -0.03516 -0.02767
O36 0.23964 -0.01763 0.33440
Se1 0.00501 -0.00147 0.00277
Se2 0.00104 -0.00218 0.00775
Se3 0.00237 -0.00071 0.00649
Se4 -0.00411 0.00148 0.00495
Se5 -0.20875 0.04073 -0.25828
Se6 0.00218 -0.00110 -0.00266
Se7 -0.00105 0.00631 -0.01220
Se8 -0.00313 -0.00075 -0.00806
Se9 0.00023 -0.00098 0.00061
Se10 0.00003 -0.00159 -0.00494
Se11 0.00547 0.00103 0.00820
Se12 -0.00944 0.00271 0.00199
Sr1 0.00036 -0.00248 0.00441
Sr2 0.00100 -0.00074 -0.00419
Sr3 0.00322 -0.00697 0.00320
Sr4 0.00076 0.00285 0.00321
Cd1 -0.00973 -0.00144 0.00304
Cd2 -0.00023 0.00256 0.00311
Cd3 0.00286 -0.00089 -0.00453
Cd4 0.00041 0.00080 -0.00408
Eu1 -0.00635 0.00578 0.00978
Eu2 0.00812 0.00333 -0.00038
Eu3 -0.00012 -0.00331 0.00480
Eu4 -0.00706 -0.00441 -0.01149

Se1 moved by 0.01500 0.00001 0.00002
O1 0.19545 0.07737 -0.13763
O2 -0.00039 -0.00148 -0.00374
O3 0.00065 -0.00424 -0.00270
O4 0.00029 -0.00067 0.00179
O5 0.00431 0.00327 0.00139
O6 -0.00103 0.00363 -0.00216
O7 0.00033 -0.00334 -0.00039
O8 0.00257 -0.00123 -0.00040
O9 0.00490 0.00240 0.01000
O10 0.00042 0.00427 -0.00160
O11 0.00055 0.00048 0.00117
O12 0.00163 -0.00107 -0.00098
O13 -0.00015 0.00091 -0.00042
O14 0.00119 0.00122 -0.00387
O15 -0.00214 0.00020 -0.00179
O16 -0.00451 -0.00701 0.01436
O17 -0.00216 -0.00507 0.00234
O18 0.00236 0.00042 -0.00052
O19 0.00173 0.00243 -0.00170
O20 -0.00031 -0.00295 -0.00140
O21 -0.00127 0.00023 0.00227
O22 0.00013 0.00041 -0.00048
O23 0.06988 -0.03617 -0.01441
O24 0.24290 -0.04797 0.17433
O25 -0.00066 -0.00141 0.00134
O26 -0.00557 0.00229 -0.01405
O27 0.00013 0.00048 -0.00069
O28 -0.00134 -0.00241 0.00321
O29 -0.00151 0.00017 0.00105
O30 -0.00451 -0.00188 0.00181
O31 -0.00236 0.00049 -0.00260
O32 -0.00473 -0.00232 -0.00054
O33 -0.00530 0.00451 0.00261
O34 -0.00196 0.00163 0.00037
O35 -0.00308 0.00058 0.00034
O36 0.00041 0.00082 -0.00176
Se1 -0.53653 0.00608 -0.02709
Se2 0.00178 -0.00124 -0.00168
Se3 0.00312 0.00926 0.00336
Se4 0.00292 -0.00063 0.00225
Se5 0.00054 -0.00070 0.00093
Se6 0.00097 0.00506 -0.01279
Se7 0.00078 0.00147 0.00287
Se8 -0.01134 0.00605 -0.00101
Se9 0.00103 -0.00088 -0.00260
Se10 0.00186 -0.00527 -0.00508
Se11 -0.00186 -0.00314 0.01820
Se12 0.00101 0.00224 -0.00111
Sr1 0.00879 0.01256 0.00373
Sr2 -0.00030 -0.00133 0.00031
Sr3 -0.00470 -0.01229 0.00180
Sr4 -0.00299 -0.00415 -0.00058
Cd1 -0.00108 -0.00262 0.00195
Cd2 -0.00923 0.00817 -0.00131
Cd3 -0.00132 0.00153 0.00059
Cd4 0.00222 -0.00017 0.00135
Eu1 0.03032 -0.01136 -0.01096
Eu2 0.01311 0.00003 0.01132
Eu3 0.01481 0.00231 -0.00826
Eu4 -0.00074 0.00004 -0.00073

Se1 moved by -0.01500 -0.00001 -0.00002
O1 -0.19517 -0.07474 0.13429
O2 0.00015 0.00423 -0.00043
O3 -0.00116 0.00386 0.00205
O4 0.00026 -0.00159 0.00360
O5 -0.00570 -0.00782 0.00198
O6 0.00267 -0.00043 -0.00126
O7 0.00421 0.00547 -0.00296
O8 -0.00388 0.00160 -0.00098
O9 -0.00757 -0.00047 -0.00798
O10 -0.00053 -0.00169 0.00104
O11 0.00047 0.00057 0.00090
O12 0.00208 -0.00004 -0.00168
O13 0.00196 -0.00214 -0.00054
O14 0.00176 0.00064 -0.00049
O15 0.00275 -0.00482 0.00269
O16 0.00473 0.00295 -0.00823
O17 -0.00029 0.00613 0.00093
O18 -0.00195 0.00118 -0.00073
O19 -0.00103 -0.00168 -0.00147
O20 -0.00002 0.00251 0.00215
O21 -0.00138 0.00162 0.00154
O22 -0.00823 0.00441 -0.00238
O23 -0.07140 0.04049 0.01581
O24 -0.23376 0.04473 -0.16575
O25 0.00055 -0.00008 0.00069
O26 0.00346 0.00071 0.00572
O27 0.00615 -0.00485 0.00375
O28 0.00012 -0.00268 0.00077
O29 0.00166 -0.00097 0.00224
O30 0.00309 0.00296 -0.00379
O31 0.00269 -0.00121 -0.00063
O32 0.00720 -0.00171 0.00009
O33 0.00567 -0.00315 0.00104
O34 -0.00034 0.00058 -0.00158
O35 0.00159 -0.00054 -0.00285
O36 0.00116 0.00016 -0.00142
Se1 0.53268 -0.01202 0.01984
Se2 -0.00049 -0.00021 -0.00313
Se3 -0.00319 -0.00956 -0.00033
Se4 -0.01047 0.00246 -0.00170
Se5 -0.00041 0.00095 0.00110
Se6 0.00262 -0.00811 0.00972
Se7 -0.00380 0.00368 0.00014
Se8 0.01046 -0.00384 0.00410
Se9 -0.00029 -0.00207 -0.00080
Se10 0.00200 -0.00024 0.00178
Se11 -0.00300 0.01222 -0.01272
Se12 -0.00084 -0.00429 0.00073
Sr1 -0.00773 -0.01676 -0.00253
Sr2 0.00274 -0.00125 -0.00237
Sr3 0.00543 0.01469 -0.00036
Sr4 0.00206 0.00776 0.00114
Cd1 -0.00026 0.00168 0.00049
Cd2 0.01047 -0.00385 0.00048
Cd3 0.00046 -0.00271 0.00037
Cd4 0.00192 0.00233 -0.00144
Eu1 -0.03336 0.01363 0.01174
Eu2 -0.01166 -0.00257 -0.00834
Eu3 -0.01310 -0.00619 0.00673
Eu4 -0.00417 0.00006 -0.00079

Se1 moved by 0.00631 0.01361 0.00001
O1 0.16221 0.13751 -0.14858
O2 -0.00101 -0.00114 -0.00416
O3 -0.00475 -0.00885 -0.00338
O4 0.00126 -0.00366 0.00386
O5 0.00754 0.00328 0.00566
O6 0.00198 0.00179 -0.00131
O7 0.00022 -0.00380 -0.00139
O8 0.00004 -0.00097 -0.00129
O9 0.00045 0.00254 0.00177
O10 0.00611 -0.00197 -0.00134
O11 0.00080 -0.00114 0.00095
O12 0.00029 -0.00344 -0.00227
O13 0.00147 -0.00285 0.00046
O14 0.00155 -0.00052 -0.00422
O15 0.00061 -0.00020 0.00106
O16 -0.00550 0.00005 0.01281
O17 -0.00666 -0.01444 0.00229
O18 0.00172 0.00252 -0.00173
O19 0.00187 0.00650 -0.00212
O20 -0.00121 -0.01039 -0.00574
O21 -0.00211 -0.00089 0.00164
O22 -0.00323 0.00031 0.00107
O23 -0.01180 0.25589 0.08633
O24 0.05966 0.04242 0.03380
O25 -0.00021 -0.00077 0.00151
O26 -0.00385 0.00786 -0.00998
O27 0.00161 0.00012 0.00155
O28 -0.00179 -0.00149 0.00603
O29 -0.00023 0.00062 0.00191
O30 -0.00752 -0.00531 0.00442
O31 -0.00155 -0.00283 -0.00246
O32 -0.00128 0.00130 -0.00014
O33 0.00343 0.00498 0.00161
O34 -0.00282 0.00395 0.00381
O35 -0.00124 -0.00021 -0.00101
O36 0.00099 0.00010 -0.00126
Se1 -0.21662 -0.49317 0.03773
Se2 -0.00291 0.00437 -0.00433
Se3 0.01198 0.01423 0.00683
Se4 -0.00287 -0.00169 -0.00111
Se5 0.00095 0.00152 -0.00020
Se6 0.00357 0.00512 -0.01059
Se7 -0.00159 0.00212 0.00176
Se8 -0.00211 0.00053 0.00745
Se9 -0.00007 -0.00004 -0.00163
Se10 0.00107 -0.00847 -0.01205
Se11 -0.00488 -0.00665 0.01249
Se12 0.00310 0.00859 -0.00200
Sr1 0.02480 0.01942 0.00580
Sr2 0.00089 -0.00274 -0.00040
Sr3 -0.01356 0.01970 -0.02324
Sr4 -0.01151 0.00083 0.01671
Cd1 -0.00242 0.00372 0.00337
Cd2 -0.00930 0.03026 -0.01322
Cd3 -0.00039 0.00295 -0.00005
Cd4 0.00099 0.00270 -0.00026
Eu1 0.00008 -0.00495 -0.00118
Eu2 0.00585 -0.00275 0.00534
Eu3 0.01951 -0.00125 -0.00560
Eu4 -0.00160 -0.00119 -0.00179

Se1 moved by -0.00631 -0.01361 -0.00001
O1 -0.15752 -0.13391 0.14030
O2 0.00077 0.00394 -0.00012
O3 0.00420 0.00840 0.00269
O4 -0.00073 0.00142 0.00153
O5 -0.00889 -0.00777 -0.00228
O6 -0.00033 0.00130 -0.00207
O7 0.00433 0.00588 -0.00194
O8 -0.00135 0.00136 -0.00007
O9 -0.00309 -0.00059 0.00032
O10 -0.00623 0.00462 0.00076
O11 0.00023 0.00219 0.00113
O12 0.00348 0.00230 -0.00037
O13 0.00032 0.00165 -0.00144
O14 0.00138 0.00240 -0.00008
O15 -0.00001 -0.00446 -0.00014
O16 0.00574 -0.00431 -0.00657
O17 0.00425 0.01564 0.00093
O18 -0.00131 -0.00092 0.00048
O19 -0.00118 -0.00580 -0.00101
O20 0.00089 0.01005 0.00659
O21 -0.00051 0.00274 0.00221
O22 -0.00485 0.00448 -0.00394
O23 0.01233 -0.27392 -0.09557
O24 -0.06117 -0.04337 -0.04027
O25 0.00009 -0.00073 0.00052
O26 0.00184 -0.00486 0.00153
O27 0.00467 -0.00446 0.00147
O28 0.00056 -0.00358 -0.00203
O29 0.00039 -0.00145 0.00140
O30 0.00608 0.00641 -0.00636
O31 0.00188 0.00218 -0.00075
O32 0.00389 -0.00536 -0.00031
O33 -0.00300 -0.00373 0.00197
O34 0.00051 -0.00174 -0.00505
O35 -0.00024 0.00029 -0.00151
O36 0.00056 0.00088 -0.00192
Se1 0.21620 0.50706 -0.01410
Se2 0.00422 -0.00585 -0.00049
Se3 -0.01193 -0.01460 -0.00368
Se4 -0.00480 0.00366 0.00165
Se5 -0.00082 -0.00131 0.00223
Se6 -0.00004 -0.00817 0.00746
Se7 -0.00143 0.00306 0.00120
Se8 0.00124 0.00169 -0.00433
Se9 0.00080 -0.00288 -0.00180
Se10 0.00283 0.00300 0.00877
Se11 -0.00006 0.01565 -0.00685
Se12 -0.00293 -0.01071 0.00156
Sr1 -0.02420 -0.02379 -0.00471
Sr2 0.00154 0.00020 -0.00170
Sr3 0.01479 -0.01744 0.02513
Sr4 0.01081 0.00279 -0.01630
Cd1 0.00103 -0.00460 -0.00088
Cd2 0.01039 -0.02563 0.01207
Cd3 -0.00050 -0.00414 0.00101
Cd4 0.00316 -0.00057 0.00015
Eu1 -0.00247 0.00688 0.00168
Eu2 -0.00455 0.00008 -0.00261
Eu3 -0.01793 -0.00282 0.00419
Eu4 -0.00331 0.00130 0.00027

Se1 moved by 0.00226 0.00079 0.01481
O1 -0.10472 -0.06968 0.16638
O2 -0.00300 -0.00366 0.00335
O3 0.00198 0.00037 0.00655
O4 0.00060 -0.00173 0.00395
O5 -0.00687 -0.00247 -0.00375
O6 -0.00427 0.00393 0.00173
O7 0.00257 0.00189 -0.00164
O8 0.00153 -0.00659 -0.00741
O9 0.00272 -0.00304 -0.00036
O10 -0.00120 0.00181 0.00360
O11 0.00020 -0.00034 -0.00171
O12 -0.00029 0.00074 -0.00335
O13 0.00146 0.00072 -0.00115
O14 0.00209 0.00117 -0.00888
O15 -0.00391 0.00219 -0.00487
O16 0.00239 -0.00088 0.00733
O17 -0.00060 -0.00179 0.00600
O18 0.00453 0.00240 -0.00594
O19 0.00044 0.00120 -0.00817
O20 -0.00048 -0.00193 -0.00262
O21 -0.00360 0.00178 -0.00264
O22 -0.00180 0.00457 -0.00423
O23 -0.01051 0.11647 0.10786
O24 0.21506 -0.04594 0.25240
O25 0.00030 -0.00031 -0.00128
O26 -0.00155 0.00443 -0.00007
O27 0.00031 -0.00131 -0.00165
O28 0.00024 -0.00334 -0.00789
O29 -0.00129 0.00112 -0.00131
O30 0.00412 0.00380 -0.00458
O31 0.00084 -0.00051 0.00047
O32 -0.00430 0.00037 0.00506
O33 0.00630 -0.00087 0.00923
O34 0.00039 0.00178 -0.00529
O35 -0.00195 -0.00198 -0.00238
O36 0.00038 0.00054 -0.00472
Se1 -0.11149 0.01183 -0.57062
Se2 0.00014 0.00027 -0.00447
Se3 0.00067 0.00654 -0.00935
Se4 -0.00115 -0.00161 -0.01064
Se5 -0.00083 0.00081 0.00471
Se6 -0.00215 -0.00384 0.00137
Se7 0.00153 -0.00034 0.00732
Se8 -0.00559 0.00937 0.02152
Se9 0.00110 -0.00195 0.00171
Se10 -0.00068 -0.00668 0.01319
Se11 0.00713 0.00592 0.00966
Se12 0.00021 -0.00145 0.00611
Sr1 0.01135 0.00592 -0.00257
Sr2 0.00177 -0.00237 0.00675
Sr3 0.00010 -0.03030 -0.00297
Sr4 -0.01018 0.01474 0.01473
Cd1 -0.00067 0.00242 -0.00282
Cd2 0.00711 -0.01946 0.00396
Cd3 0.00161 -0.00075 0.00453
Cd4 0.00220 -0.00036 0.00603
Eu1 -0.00840 0.00309 -0.00684
Eu2 0.02167 0.00448 0.01984
Eu3 -0.00964 -0.00171 -0.00387
Eu4 -0.00383 0.00051 0.00465

Se1 moved by -0.00226 -0.00079 -0.01481
O1 0.10744 0.07279 -0.16685
O2 0.00272 0.00639 -0.00746
O3 -0.00255 -0.00078 -0.00715
O4 -0.00005 -0.00051 0.00142
O5 0.00557 -0.00201 0.00710
O6 0.00588 -0.00080 -0.00508
O7 0.00196 0.00017 -0.00167
O8 -0.00281 0.00689 0.00598
O9 -0.00528 0.00500 0.00241
O10 0.00113 0.00078 -0.00413
O11 0.00082 0.00136 0.00376
O12 0.00398 -0.00188 0.00065
O13 0.00035 -0.00194 0.00018
O14 0.00085 0.00071 0.00454
O15 0.00446 -0.00678 0.00575
O16 -0.00215 -0.00325 -0.00096
O17 -0.00182 0.00290 -0.00270
O18 -0.00405 -0.00076 0.00462
O19 0.00024 -0.00048 0.00507
O20 0.00017 0.00156 0.00338
O21 0.00095 0.00008 0.00643
O22 -0.00622 0.00024 0.00138
O23 0.00980 -0.11827 -0.10732
O24 -0.19635 0.04119 -0.23828
O25 -0.00040 -0.00118 0.00329
O26 -0.00071 -0.00145 -0.00855
O27 0.00599 -0.00302 0.00461
O28 -0.00149 -0.00175 0.01192
O29 0.00142 -0.00193 0.00461
O30 -0.00551 -0.00267 0.00253
O31 -0.00048 -0.00015 -0.00369
O32 0.00685 -0.00441 -0.00545
O33 -0.00584 0.00212 -0.00563
O34 -0.00278 0.00044 0.00407
O35 0.00047 0.00203 -0.00014
O36 0.00118 0.00043 0.00153
Se1 0.09407 -0.00996 0.55591
Se2 0.00113 -0.00175 -0.00032
Se3 -0.00066 -0.00693 0.01226
Se4 -0.00646 0.00355 0.01108
Se5 0.00095 -0.00057 -0.00268
Se6 0.00567 0.00085 -0.00464
Se7 -0.00450 0.00549 -0.00432
Se8 0.00469 -0.00706 -0.01810
Se9 -0.00034 -0.00098 -0.00507
Se10 0.00465 0.00123 -0.01657
Se11 -0.01221 0.00300 -0.00388
Se12 -0.00004 -0.00066 -0.00645
Sr1 -0.01036 -0.01000 0.00385
Sr2 0.00063 -0.00024 -0.00879
Sr3 0.00083 0.03242 0.00438
Sr4 0.00949 -0.01130 -0.01421
Cd1 -0.00068 -0.00323 0.00523
Cd2 -0.00586 0.02396 -0.00485
Cd3 -0.00247 -0.00039 -0.00358
Cd4 0.00193 0.00251 -0.00608
Eu1 0.00593 -0.00121 0.00722
Eu2 -0.02013 -0.00707 -0.01699
Eu3 0.01116 -0.00230 0.00258
Eu4 -0.00107 -0.00041 -0.00614

Se2 moved by 0.01500 0.00001 0.00002
O1 -0.00552 0.00091 0.00180
O2 -0.00247 0.00116 0.00138
O3 -0.01877 0.00380 -0.00234
O4 0.05225 -0.00366 -0.03458
O5 0.00469 0.00629 0.00812
O6 0.00493 -0.00486 0.00139
O7 0.00046 -0.00044 -0.00227
O8 -0.00116 -0.00067 -0.00175
O9 -0.00414 0.00661 -0.00498
O10 0.26548 -0.11956 0.02735
O11 0.00193 0.00162 0.00237
O12 -0.00040 -0.00726 0.00596
O13 0.00912 -0.00016 -0.00151
O14 0.00192 0.00125 -0.00293
O15 0.00092 -0.00238 0.00043
O16 -0.00097 -0.00203 0.00387
O17 -0.01037 -0.00111 0.00474
O18 0.00098 0.00230 -0.00239
O19 -0.00030 0.00058 -0.00181
O20 -0.00164 0.00100 -0.00199
O21 -0.00336 0.00154 -0.00018
O22 -0.00535 0.00323 -0.00099
O23 -0.00159 0.00583 0.00150
O24 -0.00100 0.00062 -0.00259
O25 -0.00007 -0.00211 0.00288
O26 0.00209 -0.00027 -0.00671
O27 0.00783 -0.00547 -0.00150
O28 -0.00101 -0.00246 0.00189
O29 0.00030 -0.00078 0.00151
O30 -0.00583 0.00099 -0.00319
O31 0.13686 0.14584 0.00012
O32 0.00198 -0.00933 0.00065
O33 0.00198 -0.00287 0.00296
O34 -0.00290 0.00103 -0.00238
O35 -0.00020 0.00033 0.00071
O36 0.00075 0.00026 -0.00201
Se1 0.00594 -0.00546 -0.00084
Se2 -0.49588 -0.02512 -0.01040
Se3 0.02390 0.00450 -0.00286
Se4 -0.00110 0.01248 -0.00059
Se5 0.00084 -0.00203 -0.00092
Se6 0.00384 -0.00095 -0.00260
Se7 -0.00235 0.00313 0.00305
Se8 0.00164 0.00050 0.00557
Se9 -0.00359 0.00135 -0.01101
Se10 0.00430 -0.00356 -0.00151
Se11 -0.01121 0.00130 0.00552
Se12 0.00373 -0.00190 0.00713
Sr1 0.00682 -0.00396 0.00176
Sr2 0.00205 -0.00265 -0.00036
Sr3 -0.00049 -0.00802 -0.00773
Sr4 -0.00249 -0.00230 0.00363
Cd1 0.01303 0.00782 0.02744
Cd2 0.03018 -0.00660 -0.01632
Cd3 0.00150 -0.00075 -0.00019
Cd4 -0.00092 0.00216 0.00150
Eu1 -0.02144 -0.00620 -0.00087
Eu2 0.00138 0.00035 0.00053
Eu3 0.01614 0.01511 0.00671
Eu4 -0.00318 0.00101 -0.00019

Se2 moved by -0.01500 -0.00001 -0.00002
O1 0.00123 -0.00388 0.00300
O2 0.00224 0.00164 -0.00566
O3 0.01817 -0.00419 0.00163
O4 -0.05201 0.00074 0.04153
O5 -0.00589 -0.01073 -0.00464
O6 -0.00323 0.00803 -0.00463
O7 0.00408 0.00250 -0.00107
O8 -0.00013 0.00099 0.00033
O9 0.00157 -0.00470 0.00692
O10 -0.24381 0.11073 -0.02132
O11 -0.00083 -0.00055 -0.00030
O12 0.00415 0.00602 -0.00849
O13 -0.00731 -0.00102 0.00044
O14 0.00099 0.00070 -0.00154
O15 -0.00039 -0.00221 0.00041
O16 0.00126 -0.00212 0.00243
O17 0.00786 0.00227 -0.00144
O18 -0.00054 -0.00067 0.00111
O19 0.00099 0.00019 -0.00133
O20 0.00129 -0.00139 0.00283
O21 0.00071 0.00031 0.00403
O22 -0.00268 0.00154 -0.00187
O23 0.00010 -0.00246 -0.00054
O24 0.00040 -0.00085 -0.00274
O25 0.00000 0.00060 -0.00084
O26 -0.00408 0.00327 -0.00178
O27 -0.00152 0.00107 0.00450
O28 -0.00024 -0.00261 0.00213
O29 -0.00016 -0.00001 0.00178
O30 0.00434 0.00009 0.00129
O31 -0.13978 -0.15616 -0.00237
O32 0.00057 0.00523 -0.00105
O33 -0.00149 0.00421 0.00066
O34 0.00053 0.00122 0.00114
O35 -0.00131 -0.00026 -0.00320
O36 0.00077 0.00072 -0.00120
Se1 0.00366 0.00345 0.00005
Se2 0.47865 0.04538 -0.00400
Se3 -0.02399 -0.00510 0.00600
Se4 -0.00657 -0.01049 0.00106
Se5 -0.00070 0.00221 0.00299
Se6 -0.00030 -0.00201 -0.00065
Se7 -0.00064 0.00200 0.00002
Se8 -0.00255 0.00176 -0.00231
Se9 0.00415 -0.00427 0.00750
Se10 -0.00037 -0.00200 -0.00188
Se11 0.00614 0.00767 0.00022
Se12 -0.00349 -0.00019 -0.00762
Sr1 -0.00598 -0.00006 -0.00056
Sr2 0.00038 0.00009 -0.00170
Sr3 0.00152 0.01042 0.00939
Sr4 0.00185 0.00573 -0.00310
Cd1 -0.01427 -0.00862 -0.02469
Cd2 -0.02858 0.01089 0.01512
Cd3 -0.00238 -0.00041 0.00117
Cd4 0.00499 0.00012 -0.00134
Eu1 0.01876 0.00820 0.00125
Eu2 0.00009 -0.00294 0.00228
Eu3 -0.01444 -0.01921 -0.00803
Eu4 -0.00172 -0.00090 -0.00130

Se2 moved by 0.00631 0.01361 0.00001
O1 -0.00516 -0.00225 0.00280
O2 -0.00105 0.00277 0.00188
O3 -0.00576 0.00368 -0.00070
O4 0.02013 0.05874 -0.02519
O5 0.00244 0.00374 -0.00059
O6 -0.00273 -0.00223 -0.00053
O7 0.00090 0.00033 -0.00120
O8 -0.00095 0.00128 0.00033
O9 0.00054 0.00253 0.00175
O10 0.00692 0.06140 0.00089
O11 -0.00248 0.00065 0.00342
O12 -0.00196 -0.00170 0.00032
O13 0.00472 0.00569 -0.00363
O14 0.00227 -0.00137 0.00292
O15 0.00113 -0.00331 0.00086
O16 -0.00011 -0.00539 0.00497
O17 -0.00114 0.00920 0.00339
O18 0.00041 0.00071 -0.00063
O19 0.00070 -0.00171 -0.00114
O20 0.00207 0.00204 0.00113
O21 -0.00138 0.00162 0.00158
O22 -0.00308 0.00234 -0.00090
O23 0.00177 -0.00249 -0.00093
O24 -0.00034 -0.00175 -0.00290
O25 -0.00271 -0.00313 0.00292
O26 0.00152 -0.00373 -0.00818
O27 0.00610 -0.00335 -0.00467
O28 -0.00095 -0.00255 0.00252
O29 -0.00095 -0.00258 0.00225
O30 -0.00282 0.00293 -0.00600
O31 0.18339 0.35306 0.00499
O32 -0.00037 -0.01370 -0.00140
O33 -0.00413 -0.00851 0.00049
O34 -0.00317 -0.00063 -0.00228
O35 -0.00125 0.00230 0.00412
O36 0.00242 0.00140 -0.00075
Se1 0.00482 0.00248 0.00012
Se2 -0.22403 -0.52775 0.03580
Se3 0.01377 -0.00632 -0.00546
Se4 0.00629 0.01652 0.00418
Se5 -0.00276 -0.00472 -0.00322
Se6 0.00259 0.00021 -0.00469
Se7 -0.00060 0.00428 -0.00136
Se8 -0.00069 0.00084 0.00020
Se9 0.00536 0.00299 -0.00818
Se10 0.00337 -0.00209 -0.00155
Se11 -0.00867 0.00683 0.00960
Se12 -0.00198 -0.00667 0.00543
Sr1 0.00151 -0.00233 0.00254
Sr2 0.00090 -0.00062 -0.00130
Sr3 -0.00842 0.00709 0.01157
Sr4 -0.00598 0.01701 -0.01004
Cd1 0.00658 -0.00305 0.00783
Cd2 0.00827 -0.00241 -0.00269
Cd3 0.00073 -0.00186 -0.00191
Cd4 0.00256 -0.00864 -0.00699
Eu1 -0.02019 0.02725 -0.02085
Eu2 0.00188 0.00209 -0.00017
Eu3 0.02178 0.02096 0.01012
Eu4 -0.00202 0.00189 -0.00091

Se2 moved by -0.00631 -0.01361 -0.00001
O1 0.00094 -0.00081 0.00200
O2 0.00082 -0.00004 -0.00606
O3 0.00530 -0.00409 0.00007
O4 -0.02016 -0.06207 0.03080
O5 -0.00385 -0.00840 0.00397
O6 0.00438 0.00547 -0.00280
O7 0.00364 0.00178 -0.00214
O8 -0.00035 -0.00096 -0.00174
O9 -0.00313 -0.00070 0.00024
O10 -0.00833 -0.05864 -0.00178
O11 0.00357 0.00044 -0.00139
O12 0.00570 0.00064 -0.00298
O13 -0.00296 -0.00690 0.00274
O14 0.00065 0.00333 -0.00740
O15 -0.00059 -0.00126 -0.00003
O16 0.00037 0.00132 0.00128
O17 -0.00133 -0.00810 -0.00011
O18 0.00001 0.00090 -0.00062
O19 0.00001 0.00246 -0.00198
O20 -0.00242 -0.00242 -0.00034
O21 -0.00128 0.00023 0.00225
O22 -0.00496 0.00246 -0.00197
O23 -0.00324 0.00585 0.00187
O24 -0.00025 0.00151 -0.00244
O25 0.00263 0.00167 -0.00091
O26 -0.00364 0.00686 -0.00018
O27 0.00012 -0.00098 0.00780
O28 -0.00029 -0.00254 0.00153
O29 0.00111 0.00181 0.00103
O30 0.00139 -0.00190 0.00409
O31 -0.20551 -0.38900 -0.00590
O32 0.00293 0.00967 0.00092
O33 0.00454 0.00981 0.00310
O34 0.00085 0.00286 0.00111
O35 -0.00024 -0.00231 -0.00670
O36 -0.00088 -0.00044 -0.00243
Se1 0.00480 -0.00443 -0.00093
Se2 0.24998 0.56285 -0.04348
Se3 -0.01386 0.00600 0.00851
Se4 -0.01377 -0.01456 -0.00363
Se5 0.00291 0.00505 0.00527
Se6 0.00096 -0.00323 0.00149
Se7 -0.00240 0.00083 0.00444
Se8 -0.00022 0.00144 0.00301
Se9 -0.00469 -0.00603 0.00478
Se10 0.00051 -0.00340 -0.00186
Se11 0.00385 0.00214 -0.00406
Se12 0.00226 0.00464 -0.00586
Sr1 -0.00062 -0.00183 -0.00132
Sr2 0.00151 -0.00197 -0.00077
Sr3 0.00926 -0.00481 -0.00989
Sr4 0.00514 -0.01349 0.01039
Cd1 -0.00799 0.00202 -0.00548
Cd2 -0.00734 0.00693 0.00190
Cd3 -0.00161 0.00071 0.00288
Cd4 0.00157 0.01096 0.00707
Eu1 0.01809 -0.02568 0.02180
Eu2 -0.00046 -0.00465 0.00302
Eu3 -0.02054 -0.02523 -0.01159
Eu4 -0.00288 -0.00180 -0.00061

Se2 moved by 0.00226 0.00079 0.01481
O1 -0.00370 0.00009 0.00415
O2 0.00027 0.00264 -0.00472
O3 -0.00513 0.00036 -0.00046
O4 -0.02570 -0.00533 0.37678
O5 0.00522 -0.00720 0.00490
O6 -0.00345 -0.00577 0.00015
O7 0.00132 0.00006 -0.00384
O8 -0.00079 -0.00204 -0.00436
O9 -0.00488 0.00403 -0.00394
O10 0.06307 -0.02169 0.06784
O11 0.00405 -0.00008 -0.00222
O12 0.00687 -0.00389 0.00456
O13 0.00894 0.00081 -0.01280
O14 0.00178 0.00223 -0.01215
O15 -0.00170 -0.00185 -0.00353
O16 0.00000 -0.00080 0.00200
O17 0.00357 0.00250 0.00268
O18 0.00098 0.00236 -0.00328
O19 -0.00011 0.00358 -0.00398
O20 -0.00640 0.00006 -0.00162
O21 -0.00578 0.00159 -0.00291
O22 -0.00441 0.00254 -0.00403
O23 -0.00100 0.00263 0.00472
O24 -0.00024 -0.00062 -0.00210
O25 0.00588 0.00119 -0.00227
O26 -0.00181 0.00130 0.00174
O27 0.00324 -0.00712 0.00133
O28 0.00031 -0.00224 -0.00161
O29 0.00056 0.00095 -0.00086
O30 -0.00493 -0.00158 0.00352
O31 0.02696 0.04201 0.05636
O32 0.00221 -0.00343 0.00180
O33 0.00451 0.00183 0.01000
O34 -0.00039 0.00341 -0.00081
O35 0.00005 0.00368 -0.00390
O36 -0.00357 0.00241 -0.01115
Se1 0.00566 -0.00376 -0.00250
Se2 -0.08065 0.00381 -0.53977
Se3 -0.00058 -0.00592 0.00145
Se4 -0.00116 0.00841 -0.01127
Se5 -0.00531 -0.00937 0.01795
Se6 0.00251 -0.00145 0.00116
Se7 -0.00097 0.00061 0.01089
Se8 0.00111 0.00055 0.00816
Se9 -0.01581 -0.00498 0.00205
Se10 0.00099 -0.00511 0.00075
Se11 -0.00271 0.01020 -0.00093
Se12 0.01309 0.00250 0.00390
Sr1 0.00093 -0.00178 -0.00559
Sr2 0.00119 -0.00281 0.00314
Sr3 -0.00707 0.01532 0.01235
Sr4 0.00515 -0.02220 0.00280
Cd1 0.01463 0.00253 0.01735
Cd2 0.00477 0.00418 -0.01761
Cd3 -0.00063 0.00077 0.00599
Cd4 -0.00007 0.01186 0.02674
Eu1 -0.00263 -0.02016 0.00433
Eu2 0.00006 -0.00209 0.00387
Eu3 0.00399 0.00267 -0.00496
Eu4 -0.00223 -0.00237 0.00375

Se2 moved by -0.00226 -0.00079 -0.01481
O1 -0.00057 -0.00313 0.00063
O2 -0.00051 0.00012 0.00064
O3 0.00465 -0.00075 -0.00014
O4 0.02984 0.00994 -0.40757
O5 -0.00662 0.00282 -0.00159
O6 0.00499 0.00883 -0.00344
O7 0.00319 0.00201 0.00054
O8 -0.00054 0.00241 0.00301
O9 0.00232 -0.00211 0.00597
O10 -0.06059 0.02327 -0.06885
O11 -0.00305 0.00108 0.00426
O12 -0.00315 0.00282 -0.00731
O13 -0.00695 -0.00200 0.01186
O14 0.00114 -0.00040 0.00789
O15 0.00229 -0.00279 0.00443
O16 0.00027 -0.00334 0.00435
O17 -0.00598 -0.00132 0.00067
O18 -0.00056 -0.00074 0.00203
O19 0.00082 -0.00286 0.00085
O20 0.00614 -0.00045 0.00239
O21 0.00317 0.00026 0.00672
O22 -0.00361 0.00224 0.00121
O23 -0.00048 0.00078 -0.00378
O24 -0.00032 0.00037 -0.00318
O25 -0.00597 -0.00267 0.00427
O26 -0.00018 0.00170 -0.01033
O27 0.00303 0.00286 0.00161
O28 -0.00155 -0.00284 0.00564
O29 -0.00044 -0.00180 0.00417
O30 0.00353 0.00269 -0.00560
O31 -0.02558 -0.04131 -0.05975
O32 0.00031 -0.00074 -0.00220
O33 -0.00406 -0.00057 -0.00640
O34 -0.00199 -0.00120 -0.00045
O35 -0.00155 -0.00348 0.00145
O36 0.00514 -0.00138 0.00793
Se1 0.00392 0.00181 0.00165
Se2 0.07465 -0.01282 0.57164
Se3 0.00066 0.00558 0.00146
Se4 -0.00641 -0.00637 0.01165
Se5 0.00521 0.00934 -0.01570
Se6 0.00105 -0.00151 -0.00449
Se7 -0.00199 0.00461 -0.00797
Se8 -0.00202 0.00171 -0.00499
Se9 0.01653 0.00208 -0.00533
Se10 0.00295 -0.00040 -0.00411
Se11 -0.00229 -0.00135 0.00677
Se12 -0.01304 -0.00463 -0.00419
Sr1 -0.00003 -0.00236 0.00687
Sr2 0.00120 0.00026 -0.00522
Sr3 0.00781 -0.01276 -0.01074
Sr4 -0.00592 0.02594 -0.00219
Cd1 -0.01568 -0.00343 -0.01493
Cd2 -0.00371 0.00031 0.01690
Cd3 -0.00025 -0.00194 -0.00509
Cd4 0.00433 -0.00984 -0.02721
Eu1 0.00010 0.02212 -0.00415
Eu2 0.00136 -0.00045 -0.00113
Eu3 -0.00231 -0.00662 0.00379
Eu4 -0.00266 0.00244 -0.00525

Se3 moved by 0.01500 0.00001 0.00002
O1 0.00169 -0.00817 0.00520
O2 0.05196 -0.00040 -0.04060
O3 0.24326 -0.11124 0.02182
O4 -0.00212 -0.00121 0.00616
O5 -0.00247 -0.00368 0.00108
O6 -0.00250 0.00382 -0.00237
O7 0.00747 0.00952 0.00474
O8 0.00067 0.00121 0.00058
O9 -0.00364 -0.00567 0.00802
O10 -0.01845 0.00527 -0.00220
O11 -0.00002 -0.00039 -0.00011
O12 -0.00128 0.00487 -0.00756
O13 -0.00439 -0.00003 -0.00305
O14 0.00106 0.00101 -0.00222
O15 -0.00135 -0.00236 -0.00108
O16 0.00353 -0.00369 0.00070
O17 0.14304 0.16104 0.00073
O18 0.00017 -0.00053 0.00116
O19 0.00060 0.00001 -0.00169
O20 0.00048 0.00028 0.00256
O21 -0.00128 0.00077 0.00148
O22 0.00077 -0.00090 -0.00451
O23 -0.00039 -0.00613 0.00113
O24 0.00103 -0.00349 -0.00181
O25 0.00074 0.00082 -0.00086
O26 -0.00183 0.00173 -0.00354
O27 0.00169 -0.00134 0.00197
O28 -0.00016 -0.00232 0.00142
O29 -0.00055 -0.00016 0.00142
O30 0.00766 0.00106 -0.00225
O31 -0.00857 -0.00128 0.00130
O32 0.00038 0.00192 0.00077
O33 -0.00073 0.00152 0.00167
O34 -0.00040 0.00104 -0.00044
O35 -0.00213 0.00140 -0.00350
O36 -0.00124 0.00118 -0.00370
Se1 0.00801 0.01070 -0.00083
Se2 0.02464 0.00346 -0.00696
Se3 -0.48175 -0.04916 0.00370
Se4 -0.00227 -0.00359 -0.00003
Se5 0.00364 -0.00109 0.00876
Se6 -0.00700 -0.00482 0.00096
Se7 0.00074 0.00182 0.00161
Se8 -0.00425 0.00395 -0.00749
Se9 0.00248 -0.00211 0.00252
Se10 0.00102 -0.00216 -0.00025
Se11 -0.00041 0.00492 0.00202
Se12 0.00071 -0.00346 -0.00217
Sr1 -0.01909 -0.00920 -0.00008
Sr2 0.00049 -0.00037 -0.00051
Sr3 0.01511 0.01795 0.00826
Sr4 0.00041 0.00341 -0.00077
Cd1 0.02852 -0.00888 -0.01435
Cd2 0.01423 0.01059 0.02525
Cd3 -0.00338 0.00040 0.00183
Cd4 0.00402 0.00094 -0.00073
Eu1 0.00503 -0.00102 0.00147
Eu2 -0.00147 -0.00515 0.00439
Eu3 -0.00052 -0.01119 -0.00893
Eu4 -0.00158 -0.00140 -0.00009

Se3 moved by -0.01500 -0.00001 -0.00002
O1 -0.00604 0.00513 -0.00053
O2 -0.05190 0.00383 0.03485
O3 -0.26552 0.12229 -0.02908
O4 0.00265 -0.00105 -0.00070
O5 0.00114 -0.00078 0.00231
O6 0.00413 -0.00073 -0.00101
O7 -0.00306 -0.00748 -0.00817
O8 -0.00205 -0.00090 -0.00197
O9 0.00104 0.00766 -0.00620
O10 0.01841 -0.00270 0.00169
O11 0.00103 0.00144 0.00221
O12 0.00501 -0.00603 0.00492
O13 0.00623 -0.00119 0.00200
O14 0.00187 0.00086 -0.00209
O15 0.00194 -0.00228 0.00198
O16 -0.00329 -0.00039 0.00560
O17 -0.14194 -0.14996 0.00145
O18 0.00022 0.00216 -0.00244
O19 0.00009 0.00070 -0.00142
O20 -0.00078 -0.00066 -0.00175
O21 -0.00132 0.00109 0.00240
O22 -0.00883 0.00576 0.00167
O23 -0.00110 0.00956 -0.00022
O24 -0.00170 0.00320 -0.00355
O25 -0.00086 -0.00232 0.00290
O26 -0.00020 0.00132 -0.00494
O27 0.00458 -0.00298 0.00105
O28 -0.00107 -0.00283 0.00276
O29 0.00070 -0.00069 0.00190
O30 -0.00913 -0.00002 0.00038
O31 0.00901 0.00063 -0.00457
O32 0.00217 -0.00598 -0.00123
O33 0.00116 -0.00025 0.00193
O34 -0.00191 0.00116 -0.00072
O35 0.00067 -0.00132 0.00099
O36 0.00282 -0.00020 0.00052
Se1 0.00168 -0.01276 0.00007
Se2 -0.02325 -0.00477 0.00207
Se3 0.50001 0.02666 0.00903
Se4 -0.00532 0.00555 0.00053
Se5 -0.00360 0.00129 -0.00664
Se6 0.01065 0.00182 -0.00424
Se7 -0.00374 0.00339 0.00137
Se8 0.00352 -0.00169 0.01082
Se9 -0.00173 -0.00080 -0.00597
Se10 0.00290 -0.00332 -0.00323
Se11 -0.00455 0.00401 0.00370
Se12 -0.00057 0.00139 0.00171
Sr1 0.02014 0.00503 0.00139
Sr2 0.00192 -0.00220 -0.00158
Sr3 -0.01426 -0.01556 -0.00670
Sr4 -0.00119 0.00022 0.00124
Cd1 -0.03029 0.00819 0.01706
Cd2 -0.01317 -0.00619 -0.02649
Cd3 0.00258 -0.00170 -0.00113
Cd4 0.00013 0.00119 0.00060
Eu1 -0.00750 0.00285 -0.00095
Eu2 0.00279 0.00277 -0.00165
Eu3 0.00202 0.00707 0.00749
Eu4 -0.00333 0.00149 -0.00143

Se3 moved by 0.00631 0.01361 0.00001
O1 -0.00553 -0.00529 0.00346
O2 0.02046 0.06135 -0.02816
O3 0.00905 0.06074 0.00105
O4 -0.00081 0.00039 0.00695
O5 -0.00184 -0.00263 0.00216
O6 -0.00227 0.00057 -0.00130
O7 0.00545 0.00716 -0.00388
O8 -0.00360 0.00020 0.00155
O9 -0.00514 -0.00011 0.00243
O10 -0.00579 0.00534 -0.00058
O11 0.00021 0.00152 0.00195
O12 0.00361 0.00072 -0.00064
O13 -0.00158 0.00194 -0.00599
O14 0.00109 0.00079 -0.00138
O15 -0.00166 -0.00434 -0.00094
O16 0.00314 -0.00778 -0.00109
O17 0.20808 0.39288 0.00214
O18 -0.00230 -0.00147 0.00107
O19 -0.00068 -0.00171 -0.00096
O20 -0.00051 0.00206 0.00607
O21 0.00042 0.00186 0.00286
O22 -0.00082 0.00102 -0.00793
O23 -0.00249 -0.01051 -0.00066
O24 -0.00464 -0.00847 -0.00424
O25 0.00014 -0.00090 0.00092
O26 -0.00102 -0.00122 -0.00254
O27 0.00421 -0.00208 0.00182
O28 0.00015 -0.00474 0.00684
O29 0.00065 -0.00278 0.00225
O30 0.00308 0.00693 -0.00370
O31 -0.00004 0.00859 0.00034
O32 0.00356 -0.00572 -0.00146
O33 -0.00008 -0.00109 0.00163
O34 -0.00050 0.00021 -0.00028
O35 0.00146 0.00242 -0.00061
O36 0.00063 0.00125 -0.00211
Se1 0.01460 0.01439 0.00372
Se2 0.01513 -0.00723 -0.00982
Se3 -0.25343 -0.56586 0.04365
Se4 -0.00339 0.00418 0.00054
Se5 -0.00200 -0.00579 0.00722
Se6 -0.00495 0.00088 0.00554
Se7 -0.00017 0.00368 0.00142
Se8 0.00438 0.00551 -0.00448
Se9 0.00028 -0.00164 -0.00295
Se10 0.00293 -0.00126 -0.00444
Se11 -0.00191 0.00581 0.00018
Se12 -0.00268 -0.00605 -0.00476
Sr1 -0.01848 0.02381 -0.02022
Sr2 0.00171 0.00058 -0.00115
Sr3 0.02079 0.02371 0.01172
Sr4 0.00099 0.00530 -0.00161
Cd1 0.00704 -0.00473 -0.00095
Cd2 0.00762 -0.00021 0.00571
Cd3 0.00002 -0.01018 -0.00628
Cd4 0.00327 -0.00028 -0.00240
Eu1 -0.00025 0.00050 0.00207
Eu2 -0.00486 0.01375 -0.00854
Eu3 -0.00781 0.00345 0.00964
Eu4 -0.00285 0.00062 -0.00086

Se3 moved by -0.00631 -0.01361 -0.00001
O1 0.00122 0.00218 0.00130
O2 -0.02014 -0.05750 0.02364
O3 -0.00827 -0.06133 -0.00137
O4 0.00132 -0.00260 -0.00158
O5 0.00051 -0.00188 0.00123
O6 0.00384 0.00261 -0.00209
O7 -0.00084 -0.00490 0.00055
O8 0.00223 0.00008 -0.00292
O9 0.00255 0.00193 -0.00048
O10 0.00561 -0.00276 0.00000
O11 0.00080 -0.00047 0.00013
O12 0.00013 -0.00180 -0.00206
O13 0.00335 -0.00311 0.00495
O14 0.00183 0.00111 -0.00295
O15 0.00220 -0.00027 0.00179
O16 -0.00276 0.00354 0.00727
O17 -0.18772 -0.35663 -0.00158
O18 0.00270 0.00306 -0.00232
O19 0.00136 0.00241 -0.00215
O20 0.00019 -0.00237 -0.00517
O21 -0.00302 0.00002 0.00099
O22 -0.00716 0.00376 0.00496
O23 0.00099 0.01384 0.00164
O24 0.00405 0.00821 -0.00109
O25 -0.00024 -0.00058 0.00110
O26 -0.00099 0.00421 -0.00591
O27 0.00207 -0.00227 0.00120
O28 -0.00138 -0.00042 -0.00266
O29 -0.00052 0.00196 0.00105
O30 -0.00449 -0.00585 0.00165
O31 0.00043 -0.00921 -0.00358
O32 -0.00103 0.00167 0.00103
O33 0.00048 0.00237 0.00197
O34 -0.00182 0.00198 -0.00088
O35 -0.00292 -0.00236 -0.00186
O36 0.00095 -0.00026 -0.00106
Se1 -0.00510 -0.01639 -0.00455
Se2 -0.01374 0.00567 0.00500
Se3 0.22846 0.52899 -0.03726
Se4 -0.00421 -0.00229 -0.00001
Se5 0.00201 0.00594 -0.00517
Se6 0.00834 -0.00388 -0.00862
Se7 -0.00278 0.00147 0.00158
Se8 -0.00521 -0.00312 0.00770
Se9 0.00048 -0.00130 -0.00044
Se10 0.00100 -0.00420 0.00095
Se11 -0.00307 0.00317 0.00549
Se12 0.00281 0.00384 0.00432
Sr1 0.01894 -0.02756 0.02096
Sr2 0.00070 -0.00313 -0.00091
Sr3 -0.01946 -0.02112 -0.00999
Sr4 -0.00171 -0.00170 0.00204
Cd1 -0.00815 0.00383 0.00326
Cd2 -0.00639 0.00484 -0.00655
Cd3 -0.00089 0.00884 0.00705
Cd4 0.00089 0.00240 0.00229
Eu1 -0.00226 0.00147 -0.00157
Eu2 0.00639 -0.01623 0.01145
Eu3 0.00951 -0.00744 -0.01109
Eu4 -0.00205 -0.00050 -0.00066

Se3 moved by 0.00226 0.00079 0.01481
O1 -0.00616 -0.00868 0.00412
O2 -0.02961 -0.00527 0.40612
O3 0.05970 -0.02303 0.06876
O4 0.00065 0.00006 -0.00004
O5 -0.00161 -0.00329 -0.00046
O6 -0.00085 0.00329 0.00034
O7 0.00823 -0.00363 0.00176
O8 0.00278 -0.00036 -0.00382
O9 0.00370 -0.00248 0.00699
O10 -0.00516 0.00171 -0.00053
O11 0.00035 -0.00165 -0.00264
O12 -0.00191 0.00254 -0.00652
O13 -0.00330 -0.00256 0.00406
O14 0.00243 0.00142 -0.00605
O15 0.00116 0.00040 -0.00006
O16 -0.00065 -0.00215 0.00926
O17 0.02429 0.03994 0.06028
O18 0.00608 0.00253 -0.00374
O19 0.00080 0.00158 -0.00411
O20 0.00070 0.00325 -0.00235
O21 -0.00563 0.00272 -0.00766
O22 -0.00357 -0.00269 -0.00157
O23 -0.00001 0.00059 0.00233
O24 0.00387 0.00084 0.00538
O25 0.00071 0.00092 -0.00174
O26 -0.00101 0.00267 -0.00515
O27 0.00294 -0.00211 -0.00122
O28 -0.00030 -0.00122 -0.00768
O29 -0.00079 0.00307 -0.00125
O30 0.00726 0.00138 -0.01321
O31 0.00460 0.00116 -0.00067
O32 0.00101 -0.00122 0.00424
O33 0.00031 -0.00005 0.00252
O34 -0.00328 0.00151 -0.00477
O35 -0.00691 0.00058 -0.00297
O36 -0.00367 0.00128 -0.00625
Se1 0.00760 0.00620 -0.01150
Se2 0.00011 -0.00620 -0.00238
Se3 -0.07416 0.01188 -0.57069
Se4 -0.00299 -0.00178 -0.00218
Se5 0.01309 0.00316 0.00496
Se6 0.00126 0.00420 -0.00584
Se7 -0.00232 -0.00035 0.00428
Se8 -0.01622 -0.00219 0.00491
Se9 0.00192 -0.00214 0.00505
Se10 0.00260 -0.00468 0.00750
Se11 -0.00183 0.00465 0.00545
Se12 -0.00518 -0.00998 0.01650
Sr1 -0.00049 -0.02346 0.00532
Sr2 0.00127 -0.00356 0.00344
Sr3 0.00345 0.00561 -0.00382
Sr4 -0.00100 0.00105 0.00282
Cd1 0.00412 0.00130 -0.01621
Cd2 0.01559 0.00534 0.01564
Cd3 -0.00266 0.01000 0.02721
Cd4 0.00188 0.00232 0.00549
Eu1 -0.00087 0.00139 -0.00605
Eu2 0.00651 -0.02631 0.00419
Eu3 -0.00643 0.01188 0.01062
Eu4 -0.00236 -0.00134 0.00357

Se3 moved by -0.00226 -0.00079 -0.01481
O1 0.00196 0.00574 0.00060
O2 0.02580 0.00152 -0.37418
O3 -0.06283 0.02362 -0.06897
O4 -0.00012 -0.00228 0.00531
O5 0.00031 -0.00118 0.00382
O6 0.00246 -0.00011 -0.00370
O7 -0.00361 0.00561 -0.00502
O8 -0.00405 0.00074 0.00246
O9 -0.00626 0.00431 -0.00495
O10 0.00500 0.00086 -0.00009
O11 0.00070 0.00266 0.00467
O12 0.00563 -0.00369 0.00379
O13 0.00506 0.00131 -0.00493
O14 0.00048 0.00046 0.00174
O15 -0.00057 -0.00500 0.00099
O16 0.00090 -0.00194 -0.00286
O17 -0.02779 -0.04022 -0.05683
O18 -0.00567 -0.00093 0.00250
O19 -0.00008 -0.00081 0.00097
O20 -0.00102 -0.00376 0.00312
O21 0.00299 -0.00091 0.01154
O22 -0.00445 0.00739 -0.00122
O23 -0.00145 0.00290 -0.00143
O24 -0.00449 -0.00105 -0.01071
O25 -0.00081 -0.00241 0.00376
O26 -0.00101 0.00039 -0.00339
O27 0.00332 -0.00221 0.00421
O28 -0.00094 -0.00382 0.01166
O29 0.00092 -0.00386 0.00456
O30 -0.00891 -0.00030 0.01120
O31 -0.00427 -0.00185 -0.00266
O32 0.00153 -0.00287 -0.00468
O33 0.00008 0.00135 0.00103
O34 0.00091 0.00074 0.00355
O35 0.00536 -0.00050 0.00052
O36 0.00521 -0.00029 0.00310
Se1 0.00199 -0.00830 0.01081
Se2 0.00112 0.00466 -0.00230
Se3 0.08148 -0.00509 0.53705
Se4 -0.00457 0.00367 0.00274
Se5 -0.01286 -0.00292 -0.00306
Se6 0.00231 -0.00707 0.00245
Se7 -0.00068 0.00551 -0.00133
Se8 0.01534 0.00445 -0.00181
Se9 -0.00117 -0.00077 -0.00840
Se10 0.00130 -0.00088 -0.01083
Se11 -0.00316 0.00429 0.00033
Se12 0.00556 0.00811 -0.01712
Sr1 0.00139 0.01934 -0.00380
Sr2 0.00113 0.00102 -0.00553
Sr3 -0.00259 -0.00336 0.00523
Sr4 0.00027 0.00253 -0.00228
Cd1 -0.00535 -0.00219 0.01843
Cd2 -0.01472 -0.00083 -0.01655
Cd3 0.00167 -0.01105 -0.02590
Cd4 0.00227 -0.00017 -0.00553
Eu1 -0.00165 0.00056 0.00648
Eu2 -0.00505 0.02363 -0.00152
Eu3 0.00823 -0.01615 -0.01201
Eu4 -0.00252 0.00143 -0.00508

Se4 moved by 0.01500 0.00001 0.00002
O1 -0.00389 0.00059 0.00189
O2 -0.00022 0.00184 -0.00278
O3 -0.00020 0.00287 -0.00158
O4 0.00006 -0.00421 0.00097
O5 -0.00262 -0.00678 0.00292
O6 0.19465 0.07446 -0.13494
O7 0.00732 0.00661 -0.00190
O8 -0.00061 0.00011 -0.00058
O9 -0.00156 0.00045 0.00131
O10 0.00108 -0.00296 -0.00254
O11 0.00377 -0.00080 0.00148
O12 0.00809 0.00124 0.00824
O13 -0.00281 -0.00309 0.00231
O14 0.00081 0.00112 -0.00112
O15 -0.00049 -0.00165 0.00144
O16 -0.00455 -0.00172 -0.00703
O17 -0.00368 0.00098 0.00111
O18 -0.00031 0.00017 -0.00032
O19 -0.00116 0.00079 -0.00214
O20 -0.00224 0.00024 0.00148
O21 -0.00189 0.00129 0.00149
O22 -0.00686 0.00507 -0.00374
O23 -0.00657 0.00200 0.00034
O24 -0.00563 0.00378 -0.00166
O25 0.00213 -0.00112 0.00122
O26 -0.00578 -0.00400 0.00717
O27 0.00735 -0.00431 0.00242
O28 -0.00097 -0.00242 0.00033
O29 0.00140 0.00169 0.00155
O30 -0.00203 0.00205 -0.00117
O31 -0.00039 -0.00595 -0.00077
O32 0.07110 -0.04119 -0.01577
O33 0.23845 -0.04264 0.16567
O34 -0.00352 0.00372 -0.00288
O35 -0.00081 -0.00259 -0.00298
O36 0.00084 -0.00022 -0.00124
Se1 0.01148 -0.00298 0.00133
Se2 0.00343 0.00901 -0.00070
Se3 0.00153 -0.00047 0.00209
Se4 -0.53418 0.01244 -0.01932
Se5 0.00095 0.00329 0.00014
Se6 0.00216 -0.00910 0.01401
Se7 -0.00155 -0.00006 -0.00179
Se8 0.00012 0.00173 0.00073
Se9 -0.01093 0.00346 -0.00466
Se10 0.00428 -0.00371 -0.00024
Se11 -0.00331 0.01137 -0.00846
Se12 0.00064 -0.00174 0.00012
Sr1 0.03213 -0.01433 -0.01072
Sr2 0.00286 -0.00144 -0.00090
Sr3 0.01356 0.00532 -0.00705
Sr4 0.01116 0.00285 0.00959
Cd1 -0.01048 0.00541 0.00036
Cd2 0.00033 0.00001 0.00032
Cd3 -0.00022 -0.00186 0.00182
Cd4 0.00110 0.00323 0.00017
Eu1 0.00690 0.01590 0.00329
Eu2 -0.00172 -0.00713 0.00050
Eu3 -0.00450 -0.01666 0.00066
Eu4 -0.00400 0.00007 0.00049

Se4 moved by -0.01500 -0.00001 -0.00002
O1 -0.00042 -0.00366 0.00295
O2 -0.00004 0.00095 -0.00142
O3 -0.00034 -0.00329 0.00092
O4 0.00046 0.00200 0.00441
O5 0.00128 0.00225 0.00049
O6 -0.19747 -0.07686 0.13966
O7 -0.00272 -0.00447 -0.00142
O8 -0.00069 0.00022 -0.00081
O9 -0.00100 0.00142 0.00065
O10 -0.00122 0.00551 0.00197
O11 -0.00274 0.00181 0.00058
O12 -0.00427 -0.00241 -0.01095
O13 0.00458 0.00187 -0.00328
O14 0.00210 0.00076 -0.00315
O15 0.00100 -0.00295 -0.00056
O16 0.00491 -0.00238 0.01316
O17 0.00128 0.00022 0.00216
O18 0.00075 0.00145 -0.00095
O19 0.00185 -0.00006 -0.00098
O20 0.00192 -0.00060 -0.00065
O21 -0.00074 0.00058 0.00235
O22 -0.00119 -0.00024 0.00084
O23 0.00518 0.00136 0.00062
O24 0.00509 -0.00410 -0.00373
O25 -0.00222 -0.00036 0.00079
O26 0.00379 0.00696 -0.01547
O27 -0.00100 -0.00005 0.00060
O28 -0.00029 -0.00264 0.00374
O29 -0.00126 -0.00251 0.00179
O30 0.00057 -0.00096 -0.00081
O31 0.00077 0.00538 -0.00247
O32 -0.06852 0.03623 0.01489
O33 -0.24813 0.04697 -0.17617
O34 0.00113 -0.00149 0.00165
O35 -0.00067 0.00270 0.00055
O36 0.00074 0.00121 -0.00191
Se1 -0.00192 0.00111 -0.00218
Se2 -0.00204 -0.01060 -0.00410
Se3 -0.00151 0.00003 0.00094
Se4 0.54034 -0.00668 0.02649
Se5 -0.00084 -0.00312 0.00187
Se6 0.00127 0.00600 -0.01702
Se7 -0.00138 0.00522 0.00468
Se8 -0.00102 0.00056 0.00249
Se9 0.01166 -0.00632 0.00137
Se10 -0.00033 -0.00179 -0.00319
Se11 -0.00171 -0.00233 0.01397
Se12 -0.00049 -0.00039 -0.00053
Sr1 -0.03068 0.00986 0.01165
Sr2 -0.00044 -0.00113 -0.00116
Sr3 -0.01278 -0.00316 0.00881
Sr4 -0.01195 0.00072 -0.00933
Cd1 0.00907 -0.00613 0.00198
Cd2 0.00083 0.00454 -0.00125
Cd3 -0.00066 0.00067 -0.00087
Cd4 0.00303 -0.00107 -0.00027
Eu1 -0.00959 -0.01389 -0.00276
Eu2 0.00335 0.00455 0.00221
Eu3 0.00629 0.01252 -0.00186
Eu4 -0.00093 0.00003 -0.00202

Se4 moved by 0.00631 0.01361 0.00001
O1 -0.00109 -0.00113 0.00267
O2 0.00074 -0.00102 -0.00089
O3 0.00588 -0.00367 -0.00125
O4 -0.00060 -0.00382 0.00062
O5 -0.00261 -0.00702 0.00181
O6 0.15631 0.13270 -0.14051
O7 0.01056 0.00654 0.00237
O8 -0.00033 -0.00171 -0.00104
O9 -0.00305 -0.00203 -0.00025
O10 -0.00424 -0.00788 -0.00310
O11 0.00130 -0.00085 0.00026
O12 0.00357 0.00094 -0.00077
O13 -0.00582 -0.00664 0.00496
O14 0.00027 0.00198 0.00182
O15 -0.00148 0.00072 0.00514
O16 -0.00215 0.00387 -0.00235
O17 -0.00287 -0.00183 0.00098
O18 0.00031 0.00087 -0.00027
O19 0.00016 0.00152 -0.00136
O20 -0.00068 -0.00066 0.00060
O21 -0.00109 0.00047 0.00233
O22 -0.00515 0.00455 -0.00159
O23 -0.00359 0.00520 0.00062
O24 0.00220 0.00425 -0.00285
O25 0.00165 0.00108 -0.00021
O26 -0.00593 0.00349 0.00469
O27 0.00384 -0.00415 0.00389
O28 -0.00068 -0.00431 -0.00030
O29 0.00150 0.00578 0.00129
O30 -0.00006 -0.00224 -0.00002
O31 -0.00492 -0.01488 -0.00099
O32 -0.01139 0.26766 0.09417
O33 0.06161 0.04319 0.03924
O34 -0.00081 0.00359 0.00011
O35 -0.00165 -0.00965 -0.00711
O36 0.00007 -0.00129 -0.00172
Se1 0.00627 -0.00390 -0.00172
Se2 0.01218 0.01407 0.00288
Se3 -0.00351 0.00485 -0.00038
Se4 -0.21596 -0.49991 0.01613
Se5 0.00304 0.00944 -0.00094
Se6 -0.00098 -0.01231 0.00767
Se7 -0.00235 -0.00314 -0.00910
Se8 -0.00114 0.00258 0.00192
Se9 -0.00157 -0.00196 0.00461
Se10 0.00167 -0.00325 -0.00133
Se11 -0.00078 0.01112 -0.00562
Se12 0.00111 0.00073 -0.00163
Sr1 0.00130 -0.00756 -0.00060
Sr2 0.00197 -0.00262 -0.00199
Sr3 0.01840 0.00186 -0.00418
Sr4 0.00523 0.00038 0.00457
Cd1 -0.01072 0.02787 -0.01143
Cd2 -0.00126 0.00653 0.00167
Cd3 -0.00158 0.00119 0.00024
Cd4 0.00211 0.00470 -0.00044
Eu1 0.02359 0.02295 0.00567
Eu2 -0.01042 -0.00205 0.01853
Eu3 -0.01361 0.01636 -0.02526
Eu4 -0.00274 -0.00155 -0.00024

Se4 moved by -0.00631 -0.01361 -0.00001
O1 -0.00323 -0.00184 0.00214
O2 -0.00098 0.00379 -0.00331
O3 -0.00640 0.00320 0.00060
O4 0.00112 0.00155 0.00486
O5 0.00127 0.00253 0.00157
O6 -0.16354 -0.13603 0.15021
O7 -0.00600 -0.00445 -0.00569
O8 -0.00097 0.00202 -0.00037
O9 0.00044 0.00393 0.00217
O10 0.00415 0.01050 0.00257
O11 -0.00027 0.00183 0.00177
O12 0.00023 -0.00214 -0.00203
O13 0.00761 0.00541 -0.00596
O14 0.00264 -0.00011 -0.00610
O15 0.00200 -0.00531 -0.00422
O16 0.00243 -0.00796 0.00861
O17 0.00046 0.00298 0.00228
O18 0.00013 0.00076 -0.00101
O19 0.00052 -0.00077 -0.00178
O20 0.00035 0.00026 0.00023
O21 -0.00153 0.00138 0.00151
O22 -0.00289 0.00025 -0.00127
O23 0.00204 -0.00181 0.00034
O24 -0.00282 -0.00446 -0.00246
O25 -0.00173 -0.00255 0.00222
O26 0.00397 -0.00033 -0.01313
O27 0.00248 -0.00019 -0.00086
O28 -0.00057 -0.00077 0.00431
O29 -0.00136 -0.00655 0.00202
O30 -0.00138 0.00330 -0.00194
O31 0.00527 0.01419 -0.00220
O32 0.01202 -0.25049 -0.08456
O33 -0.06031 -0.04117 -0.03457
O34 -0.00157 -0.00131 -0.00135
O35 0.00015 0.00968 0.00458
O36 0.00149 0.00227 -0.00147
Se1 0.00343 0.00187 0.00089
Se2 -0.01093 -0.01560 -0.00780
Se3 0.00351 -0.00526 0.00343
Se4 0.21818 0.48602 -0.03983
Se5 -0.00293 -0.00921 0.00300
Se6 0.00450 0.00928 -0.01087
Se7 -0.00061 0.00827 0.01196
Se8 0.00025 -0.00031 0.00133
Se9 0.00229 -0.00091 -0.00791
Se10 0.00227 -0.00228 -0.00204
Se11 -0.00418 -0.00209 0.01121
Se12 -0.00095 -0.00282 0.00121
Sr1 -0.00054 0.00344 0.00184
Sr2 0.00045 0.00004 -0.00008
Sr3 -0.01746 0.00050 0.00582
Sr4 -0.00585 0.00332 -0.00403
Cd1 0.00945 -0.02888 0.01409
Cd2 0.00247 -0.00204 -0.00265
Cd3 0.00069 -0.00235 0.00073
Cd4 0.00205 -0.00254 0.00033
Eu1 -0.02585 -0.02079 -0.00505
Eu2 0.01184 -0.00054 -0.01570
Eu3 0.01492 -0.02037 0.02363
Eu4 -0.00217 0.00162 -0.00125

Se4 moved by 0.00226 0.00079 0.01481
O1 -0.00725 0.00083 0.00566
O2 0.00012 0.00073 -0.00040
O3 -0.00150 0.00043 0.00357
O4 -0.00266 -0.00640 0.00781
O5 -0.00034 -0.00139 0.00163
O6 -0.11109 -0.07390 0.17086
O7 -0.00400 0.00070 -0.00707
O8 -0.00092 -0.00082 -0.00350
O9 -0.00340 0.00222 -0.00108
O10 0.00252 0.00168 0.00677
O11 0.00264 -0.00629 -0.00561
O12 0.00555 -0.00453 -0.00291
O13 0.00577 0.00284 -0.00405
O14 0.00214 0.00035 -0.01182
O15 0.00164 -0.00165 -0.00421
O16 0.00009 0.00062 0.00752
O17 -0.00075 0.00049 0.00366
O18 0.00078 0.00125 -0.00292
O19 -0.00084 0.00147 -0.00443
O20 -0.00098 -0.00179 -0.00072
O21 -0.00181 0.00103 -0.00139
O22 -0.00684 0.00325 -0.00418
O23 -0.00667 0.00429 0.00566
O24 0.00549 -0.00158 0.00475
O25 0.00422 0.00110 -0.00428
O26 0.00130 0.00297 -0.00044
O27 0.00505 -0.00022 -0.00141
O28 -0.00008 -0.00255 -0.00480
O29 -0.00002 0.00016 -0.00473
O30 -0.00039 0.00222 -0.00219
O31 0.00142 -0.00223 0.00292
O32 -0.00878 0.11458 0.10476
O33 0.19864 -0.03766 0.23562
O34 -0.00515 0.00568 -0.00585
O35 -0.00120 -0.00123 -0.00401
O36 -0.00137 0.00144 -0.00595
Se1 0.00770 -0.00383 -0.01125
Se2 0.00087 0.00598 -0.01339
Se3 -0.00026 0.00048 -0.00097
Se4 -0.09284 0.01262 -0.55410
Se5 0.00014 -0.00065 0.00716
Se6 0.01150 0.00015 0.00478
Se7 -0.00390 -0.00109 0.01629
Se8 0.00009 0.00072 0.00502
Se9 -0.00499 0.00656 0.01828
Se10 0.00502 -0.00548 0.00415
Se11 -0.00615 0.00197 0.00617
Se12 -0.00095 -0.00087 0.00389
Sr1 -0.00656 -0.00001 -0.00603
Sr2 -0.00039 -0.00097 0.00414
Sr3 -0.00908 0.00150 -0.00284
Sr4 0.01939 0.00710 0.01774
Cd1 0.00600 -0.02223 0.00549
Cd2 0.00070 0.00519 -0.00442
Cd3 -0.00025 -0.00184 0.00645
Cd4 0.00406 0.00090 0.00415
Eu1 0.00959 0.00907 -0.00296
Eu2 -0.00902 0.01218 0.01619
Eu3 -0.00022 -0.03454 -0.00410
Eu4 -0.00175 -0.00101 0.00687

Se4 moved by -0.00226 -0.00079 -0.01481
O1 0.00298 -0.00384 -0.00090
O2 -0.00038 0.00204 -0.00378
O3 0.00093 -0.00084 -0.00425
O4 0.00324 0.00421 -0.00251
O5 -0.00098 -0.00308 0.00173
O6 0.10559 0.07080 -0.16877
O7 0.00851 0.00138 0.00377
O8 -0.00038 0.00117 0.00213
O9 0.00086 -0.00034 0.00308
O10 -0.00260 0.00090 -0.00738
O11 -0.00163 0.00737 0.00772
O12 -0.00183 0.00332 0.00016
O13 -0.00402 -0.00410 0.00315
O14 0.00081 0.00154 0.00751
O15 -0.00104 -0.00295 0.00511
O16 0.00044 -0.00470 -0.00107
O17 -0.00168 0.00066 -0.00041
O18 -0.00035 0.00037 0.00167
O19 0.00154 -0.00074 0.00130
O20 0.00065 0.00142 0.00155
O21 -0.00083 0.00083 0.00524
O22 -0.00121 0.00153 0.00137
O23 0.00519 -0.00093 -0.00476
O24 -0.00613 0.00137 -0.01008
O25 -0.00437 -0.00261 0.00635
O26 -0.00328 0.00008 -0.00812
O27 0.00121 -0.00413 0.00442
O28 -0.00117 -0.00253 0.00885
O29 0.00018 -0.00097 0.00801
O30 -0.00107 -0.00114 0.00021
O31 -0.00107 0.00161 -0.00619
O32 0.01060 -0.11354 -0.10479
O33 -0.21750 0.04331 -0.25100
O34 0.00281 -0.00348 0.00464
O35 -0.00031 0.00128 0.00157
O36 0.00296 -0.00046 0.00282
Se1 0.00192 0.00183 0.01051
Se2 0.00043 -0.00747 0.00872
Se3 0.00030 -0.00089 0.00399
Se4 0.11235 -0.01411 0.56785
Se5 -0.00002 0.00087 -0.00520
Se6 -0.00784 -0.00309 -0.00812
Se7 0.00087 0.00620 -0.01332
Se8 -0.00100 0.00156 -0.00185
Se9 0.00573 -0.00952 -0.02190
Se10 -0.00112 -0.00002 -0.00755
Se11 0.00121 0.00698 -0.00045
Se12 0.00112 -0.00125 -0.00431
Sr1 0.00741 -0.00406 0.00737
Sr2 0.00281 -0.00159 -0.00623
Sr3 0.01008 0.00079 0.00437
Sr4 -0.02028 -0.00348 -0.01734
Cd1 -0.00742 0.02134 -0.00308
Cd2 0.00047 -0.00079 0.00351
Cd3 -0.00061 0.00067 -0.00554
Cd4 0.00006 0.00121 -0.00424
Eu1 -0.01221 -0.00719 0.00340
Eu2 0.01042 -0.01459 -0.01344
Eu3 0.00183 0.03067 0.00294
Eu4 -0.00314 0.00115 -0.00842

Se5 moved by 0.01500 0.00001 0.00002
O1 -0.00279 -0.00213 0.00320
O2 -0.00496 0.00118 -0.00922
O3 -0.00427 0.00162 -0.00220
O4 -0.00018 -0.00040 0.00408
O5 -0.00211 -0.00206 0.00135
O6 -0.00140 0.00055 -0.00015
O7 -0.00081 -0.00001 -0.00193
O8 -0.00510 -0.00005 -0.00223
O9 -0.00781 0.00393 0.00224
O10 -0.00177 0.00188 -0.00024
O11 -0.00157 0.00066 0.00153
O12 0.00101 -0.00022 -0.00188
O13 0.20171 0.06152 -0.14447
O14 0.00088 -0.00393 -0.00350
O15 0.00300 -0.00598 -0.00030
O16 0.00030 -0.00150 0.00186
O17 0.00051 0.00369 -0.00085
O18 -0.00161 0.00327 -0.00071
O19 -0.00179 -0.00433 -0.00009
O20 0.00255 -0.00041 0.00129
O21 0.00329 0.00180 0.01105
O22 -0.00714 0.00643 -0.00272
O23 -0.00031 0.00126 0.00094
O24 -0.00117 -0.00154 -0.00220
O25 -0.00104 0.00039 0.00059
O26 -0.00127 0.00184 -0.00569
O27 0.00106 -0.00008 -0.00004
O28 -0.00583 -0.00573 0.01289
O29 -0.00097 -0.00706 0.00197
O30 0.00177 0.00024 -0.00051
O31 0.00167 0.00195 -0.00105
O32 0.00140 -0.00422 -0.00206
O33 -0.00001 -0.00012 0.00191
O34 0.00334 -0.00115 0.00063
O35 0.06355 -0.02635 -0.01015
O36 0.22994 -0.03899 0.17501
Se1 0.00528 -0.00026 -0.00141
Se2 0.00140 -0.00425 -0.00758
Se3 0.00365 -0.00403 0.01421
Se4 -0.00290 0.00388 0.00006
Se5 -0.50421 0.00905 -0.02763
Se6 0.00484 -0.00127 -0.00016
Se7 0.00124 0.01636 0.00344
Se8 0.00764 -0.00143 0.00424
Se9 0.00112 -0.00196 -0.00106
Se10 0.00172 0.00433 -0.01407
Se11 -0.00049 0.00360 0.00402
Se12 -0.01194 0.00122 -0.00591
Sr1 0.00082 -0.00319 0.00158
Sr2 0.00068 -0.00398 -0.00117
Sr3 -0.00836 0.00113 0.00356
Sr4 -0.00116 0.00406 0.00045
Cd1 0.01192 0.00387 -0.00665
Cd2 0.00242 0.00203 -0.00057
Cd3 0.01645 -0.00591 -0.00428
Cd4 0.01260 0.00082 0.00787
Eu1 -0.00414 -0.00775 -0.00214
Eu2 0.00940 0.01338 0.00413
Eu3 -0.00087 -0.00201 0.00007
Eu4 -0.00912 -0.01362 0.00065

Se5 moved by -0.01500 -0.00001 -0.00002
O1 -0.00149 -0.00087 0.00158
O2 0.00464 0.00157 0.00514
O3 0.00372 -0.00207 0.00159
O4 0.00073 -0.00184 0.00125
O5 0.00082 -0.00240 0.00202
O6 0.00304 0.00259 -0.00322
O7 0.00532 0.00202 -0.00139
O8 0.00374 0.00041 0.00080
O9 0.00517 -0.00195 -0.00021
O10 0.00175 0.00071 -0.00035
O11 0.00260 0.00035 0.00051
O12 0.00272 -0.00092 -0.00079
O13 -0.19451 -0.05788 0.13438
O14 0.00206 0.00581 -0.00081
O15 -0.00235 0.00146 0.00119
O16 -0.00002 -0.00265 0.00446
O17 -0.00300 -0.00262 0.00411
O18 0.00209 -0.00156 -0.00060
O19 0.00252 0.00514 -0.00308
O20 -0.00287 0.00004 -0.00049
O21 -0.00604 0.00005 -0.00724
O22 -0.00090 -0.00167 -0.00011
O23 -0.00118 0.00215 -0.00001
O24 0.00057 0.00134 -0.00312
O25 0.00093 -0.00192 0.00145
O26 -0.00073 0.00118 -0.00282
O27 0.00526 -0.00430 0.00308
O28 0.00455 0.00070 -0.00904
O29 0.00109 0.00620 0.00135
O30 -0.00325 0.00083 -0.00146
O31 -0.00133 -0.00258 -0.00223
O32 0.00112 0.00010 0.00157
O33 0.00041 0.00138 0.00166
O34 -0.00578 0.00341 -0.00187
O35 -0.06497 0.02735 0.00804
O36 -0.21949 0.03734 -0.16490
Se1 0.00433 -0.00177 0.00061
Se2 -0.00015 0.00273 0.00290
Se3 -0.00358 0.00374 -0.01140
Se4 -0.00469 -0.00188 0.00047
Se5 0.49043 -0.01214 0.02518
Se6 -0.00130 -0.00163 -0.00313
Se7 -0.00437 -0.01112 -0.00045
Se8 -0.00847 0.00355 -0.00099
Se9 -0.00036 -0.00093 -0.00232
Se10 0.00223 -0.00995 0.01094
Se11 -0.00454 0.00534 0.00173
Se12 0.01219 -0.00336 0.00547
Sr1 0.00004 -0.00089 -0.00035
Sr2 0.00175 0.00134 -0.00094
Sr3 0.00939 0.00100 -0.00184
Sr4 0.00043 -0.00049 0.00005
Cd1 -0.01320 -0.00459 0.00891
Cd2 -0.00127 0.00244 -0.00038
Cd3 -0.01751 0.00492 0.00530
Cd4 -0.00851 0.00132 -0.00780
Eu1 0.00144 0.00968 0.00272
Eu2 -0.00776 -0.01606 -0.00139
Eu3 0.00250 -0.00203 -0.00139
Eu4 0.00403 0.01387 -0.00235

Se5 moved by 0.00631 0.01361 0.00001
O1 -0.00224 -0.00151 0.00297
O2 -0.00272 0.00608 -0.00627
O3 -0.00244 0.00153 -0.00127
O4 -0.00035 0.00038 0.00662
O5 -0.00081 -0.00060 0.00204
O6 -0.00364 -0.00499 0.00345
O7 -0.00046 -0.00166 -0.00213
O8 -0.00326 0.00204 -0.00134
O9 -0.00265 0.00924 -0.00130
O10 -0.00180 0.00432 0.00447
O11 -0.00038 -0.00007 0.00078
O12 0.00184 -0.00134 -0.00079
O13 0.14352 0.10405 -0.13197
O14 0.00016 -0.00076 -0.00453
O15 -0.00294 -0.01186 -0.00119
O16 0.00095 -0.00438 0.00414
O17 0.00358 0.00447 0.00280
O18 0.00358 0.00181 -0.00080
O19 -0.00147 -0.00386 -0.00125
O20 0.00060 -0.00127 -0.00017
O21 0.00026 0.00178 0.00215
O22 -0.00128 0.00119 -0.00234
O23 0.00011 -0.00104 0.00103
O24 -0.00248 -0.00341 -0.00382
O25 0.00017 -0.00413 0.00240
O26 -0.00115 0.00056 -0.00692
O27 0.00331 0.00045 0.00171
O28 -0.00600 0.00136 0.00999
O29 -0.00473 -0.01521 0.00084
O30 0.00106 0.00178 -0.00220
O31 0.00199 0.00574 -0.00171
O32 0.00054 -0.01095 -0.00602
O33 -0.00064 -0.00126 0.00171
O34 -0.00058 -0.00038 0.00198
O35 -0.00651 0.24599 0.06611
O36 0.06057 0.04040 0.03614
Se1 0.00425 0.00107 -0.00019
Se2 -0.00093 -0.00619 -0.01262
Se3 0.00045 -0.00715 0.01010
Se4 -0.00052 0.01014 -0.00143
Se5 -0.20273 -0.44867 0.04163
Se6 0.00037 0.00414 -0.00273
Se7 0.01049 0.02094 0.00898
Se8 0.00095 -0.00232 0.00370
Se9 0.00196 0.00094 -0.00280
Se10 0.00386 0.00301 -0.01015
Se11 -0.00282 0.00325 0.00322
Se12 -0.00288 -0.00114 0.00462
Sr1 -0.00024 -0.00116 0.00072
Sr2 -0.00089 0.00233 0.00072
Sr3 -0.00910 0.02169 -0.01059
Sr4 -0.00018 0.00504 -0.00012
Cd1 0.02013 0.00086 -0.00639
Cd2 0.00180 0.00102 -0.00170
Cd3 0.00081 -0.00531 0.00000
Cd4 0.00598 -0.00064 0.00285
Eu1 -0.01351 -0.00193 0.01849
Eu2 0.02524 0.01996 0.00596
Eu3 0.00025 -0.00347 -0.00054
Eu4 -0.01640 0.01910 -0.02708

Se5 moved by -0.00631 -0.01361 -0.00001
O1 -0.00205 -0.00151 0.00184
O2 0.00249 -0.00335 0.00212
O3 0.00190 -0.00197 0.00063
O4 0.00090 -0.00262 -0.00128
O5 -0.00048 -0.00389 0.00135
O6 0.00526 0.00815 -0.00679
O7 0.00498 0.00374 -0.00119
O8 0.00204 -0.00172 -0.00010
O9 0.00010 -0.00737 0.00325
O10 0.00176 -0.00174 -0.00510
O11 0.00141 0.00113 0.00129
O12 0.00188 0.00022 -0.00189
O13 -0.13472 -0.10188 0.12039
O14 0.00279 0.00272 0.00012
O15 0.00354 0.00730 0.00203
O16 -0.00068 0.00026 0.00217
O17 -0.00602 -0.00335 0.00047
O18 -0.00315 -0.00024 -0.00048
O19 0.00219 0.00461 -0.00189
O20 -0.00092 0.00095 0.00099
O21 -0.00296 0.00007 0.00171
O22 -0.00681 0.00361 -0.00051
O23 -0.00159 0.00444 -0.00008
O24 0.00193 0.00319 -0.00147
O25 -0.00028 0.00267 -0.00039
O26 -0.00086 0.00247 -0.00152
O27 0.00300 -0.00489 0.00135
O28 0.00471 -0.00659 -0.00601
O29 0.00488 0.01447 0.00243
O30 -0.00256 -0.00073 0.00026
O31 -0.00167 -0.00644 -0.00153
O32 0.00199 0.00695 0.00564
O33 0.00107 0.00252 0.00190
O34 -0.00181 0.00260 -0.00322
O35 0.00592 -0.26819 -0.07715
O36 -0.05982 -0.04026 -0.04032
Se1 0.00535 -0.00308 -0.00065
Se2 0.00224 0.00473 0.00797
Se3 -0.00043 0.00684 -0.00716
Se4 -0.00709 -0.00823 0.00189
Se5 0.19595 0.46914 -0.01944
Se6 0.00321 -0.00711 -0.00054
Se7 -0.01343 -0.01577 -0.00585
Se8 -0.00191 0.00464 -0.00045
Se9 -0.00121 -0.00390 -0.00058
Se10 0.00003 -0.00859 0.00690
Se11 -0.00221 0.00573 0.00247
Se12 0.00309 -0.00103 -0.00515
Sr1 0.00111 -0.00295 0.00050
Sr2 0.00328 -0.00494 -0.00278
Sr3 0.00998 -0.01934 0.01204
Sr4 -0.00058 -0.00147 0.00062
Cd1 -0.02151 -0.00177 0.00879
Cd2 -0.00064 0.00345 0.00075
Cd3 -0.00171 0.00418 0.00098
Cd4 -0.00202 0.00264 -0.00303
Eu1 0.01110 0.00389 -0.01811
Eu2 -0.02408 -0.02281 -0.00329
Eu3 0.00137 -0.00053 -0.00083
Eu4 0.01181 -0.01906 0.02593

Se5 moved by 0.00226 0.00079 0.01481
O1 -0.00086 -0.00025 -0.00081
O2 -0.00119 0.00337 0.00133
O3 -0.00204 0.00028 -0.00240
O4 0.00036 -0.00157 -0.00843
O5 -0.00196 -0.00254 -0.00095
O6 0.00437 0.00649 -0.00541
O7 0.00324 0.00183 0.00040
O8 -0.00803 0.00428 0.00605
O9 0.00654 -0.00488 0.00985
O10 0.00125 0.00164 -0.00580
O11 0.00044 -0.00082 0.00003
O12 0.00137 -0.00025 -0.00491
O13 -0.09908 -0.05553 0.16481
O14 -0.00351 -0.00968 0.00346
O15 0.00279 -0.00271 0.00683
O16 0.00004 -0.00356 0.00517
O17 -0.00648 0.00001 -0.00200
O18 -0.00431 0.00253 0.00365
O19 0.00091 0.00149 -0.00157
O20 0.00153 -0.00633 -0.00327
O21 0.00179 -0.00168 0.00084
O22 -0.00313 0.00156 0.00200
O23 -0.00116 0.00203 -0.00250
O24 -0.00183 0.00205 -0.00455
O25 -0.00006 0.00111 -0.00070
O26 -0.00065 0.00210 -0.01160
O27 -0.00077 0.00271 -0.00413
O28 0.00139 -0.00097 0.00614
O29 0.00059 -0.00153 0.00654
O30 0.00506 0.00266 -0.00777
O31 -0.00005 0.00074 -0.00875
O32 0.00087 -0.00297 -0.00269
O33 -0.00188 0.00150 -0.00283
O34 0.00143 0.00301 -0.00387
O35 -0.00480 0.08825 0.08425
O36 0.21298 -0.03914 0.25712
Se1 0.00475 -0.00207 0.00328
Se2 -0.00126 -0.00522 0.01368
Se3 0.00805 0.00212 0.00635
Se4 -0.00436 0.00013 0.00657
Se5 -0.11380 0.02112 -0.55643
Se6 0.00079 -0.00116 -0.00504
Se7 0.00146 0.01106 -0.01436
Se8 0.00149 -0.00130 -0.01248
Se9 -0.00064 -0.00176 0.00259
Se10 -0.00295 -0.00514 0.00174
Se11 0.00139 0.00144 0.00911
Se12 -0.00697 0.00671 0.01986
Sr1 0.00050 -0.00224 0.00570
Sr2 0.00062 0.00189 -0.00399
Sr3 0.00691 -0.01703 0.00510
Sr4 0.00118 0.00190 0.00501
Cd1 -0.01807 -0.00109 0.00314
Cd2 -0.00172 0.00237 0.00479
Cd3 -0.00356 0.00071 -0.00623
Cd4 0.02307 0.00667 0.01923
Eu1 -0.01143 0.01690 0.01666
Eu2 0.01098 0.00573 -0.00239
Eu3 0.00197 -0.00293 0.00667
Eu4 -0.00352 -0.03404 -0.00212

Se5 moved by -0.00226 -0.00079 -0.01481
O1 -0.00341 -0.00274 0.00558
O2 0.00079 -0.00062 -0.00558
O3 0.00150 -0.00070 0.00172
O4 0.00015 -0.00067 0.01379
O5 0.00064 -0.00194 0.00433
O6 -0.00272 -0.00329 0.00197
O7 0.00132 0.00026 -0.00371
O8 0.00672 -0.00393 -0.00742
O9 -0.00908 0.00673 -0.00788
O10 -0.00138 0.00095 0.00520
O11 0.00060 0.00186 0.00204
O12 0.00236 -0.00089 0.00223
O13 0.10901 0.05997 -0.17253
O14 0.00636 0.01153 -0.00771
O15 -0.00222 -0.00188 -0.00591
O16 0.00024 -0.00057 0.00112
O17 0.00409 0.00113 0.00523
O18 0.00473 -0.00091 -0.00488
O19 -0.00020 -0.00075 -0.00155
O20 -0.00182 0.00590 0.00405
O21 -0.00447 0.00357 0.00309
O22 -0.00486 0.00319 -0.00481
O23 -0.00033 0.00135 0.00342
O24 0.00121 -0.00227 -0.00082
O25 -0.00005 -0.00260 0.00273
O26 -0.00136 0.00094 0.00309
O27 0.00702 -0.00704 0.00712
O28 -0.00266 -0.00409 -0.00205
O29 -0.00045 0.00071 -0.00318
O30 -0.00646 -0.00157 0.00574
O31 0.00037 -0.00140 0.00556
O32 0.00168 -0.00108 0.00221
O33 0.00227 -0.00023 0.00638
O34 -0.00376 -0.00077 0.00264
O35 0.00376 -0.09156 -0.08652
O36 -0.19207 0.03584 -0.23978
Se1 0.00487 0.00006 -0.00404
Se2 0.00263 0.00374 -0.01844
Se3 -0.00810 -0.00252 -0.00324
Se4 -0.00325 0.00182 -0.00600
Se5 0.08620 -0.01873 0.54425
Se6 0.00272 -0.00180 0.00177
Se7 -0.00445 -0.00593 0.01717
Se8 -0.00241 0.00356 0.01560
Se9 0.00138 -0.00116 -0.00598
Se10 0.00680 -0.00037 -0.00514
Se11 -0.00635 0.00750 -0.00337
Se12 0.00710 -0.00874 -0.02003
Sr1 0.00035 -0.00185 -0.00443
Sr2 0.00179 -0.00440 0.00187
Sr3 -0.00593 0.01939 -0.00349
Sr4 -0.00191 0.00172 -0.00451
Cd1 0.01660 0.00026 -0.00060
Cd2 0.00288 0.00209 -0.00572
Cd3 0.00261 -0.00187 0.00712
Cd4 -0.01882 -0.00454 -0.01925
Eu1 0.00900 -0.01517 -0.01612
Eu2 -0.00939 -0.00825 0.00522
Eu3 -0.00038 -0.00114 -0.00798
Eu4 -0.00140 0.03390 0.00042

Se6 moved by 0.01500 0.00001 0.00002
O1 -0.00233 -0.00232 0.00323
O2 0.00418 0.00051 -0.00323
O3 0.00522 -0.00424 -0.00506
O4 -0.00037 -0.00107 0.00288
O5 -0.00061 -0.00309 0.00175
O6 -0.00471 0.00377 -0.00711
O7 0.12288 0.11794 0.02231
O8 -0.00226 -0.00747 -0.00009
O9 -0.00155 -0.00366 0.00208
O10 -0.00154 0.00107 -0.00107
O11 0.00213 0.00097 0.00458
O12 0.00295 -0.00057 -0.00108
O13 -0.00287 -0.00026 -0.00066
O14 -0.00130 0.00067 0.00290
O15 -0.01477 0.00161 -0.00109
O16 0.06313 0.00381 -0.05670
O17 0.00209 0.00785 0.00620
O18 0.00386 -0.00468 0.00088
O19 -0.00215 -0.00183 -0.00216
O20 -0.00148 -0.00018 -0.00166
O21 -0.00642 0.00496 -0.00604
O22 0.28514 -0.11991 0.02956
O23 0.00001 0.00082 0.00132
O24 -0.00202 -0.00309 -0.00038
O25 0.00576 -0.00146 -0.00038
O26 -0.00042 0.00107 -0.00383
O27 0.00397 -0.00242 0.00200
O28 -0.00091 -0.00094 0.00251
O29 -0.00341 -0.00054 0.00255
O30 0.00080 0.00221 -0.00389
O31 -0.00026 -0.00040 -0.00149
O32 0.00118 -0.00021 -0.00234
O33 -0.00107 0.00135 -0.00031
O34 -0.00281 0.00217 -0.00024
O35 -0.00139 0.00377 -0.00063
O36 -0.00072 0.00098 -0.00179
Se1 0.00391 0.00137 -0.00438
Se2 0.00272 -0.00085 -0.00196
Se3 -0.00886 -0.00341 0.00251
Se4 -0.00330 -0.00223 0.01012
Se5 0.00313 -0.00288 -0.00029
Se6 -0.49948 0.00147 0.00134
Se7 0.02402 0.00470 -0.00574
Se8 0.00353 0.01252 0.00116
Se9 -0.00207 -0.00401 -0.00358
Se10 0.00344 -0.00303 -0.00178
Se11 -0.00302 0.00575 0.00315
Se12 0.00215 -0.00212 0.00379
Sr1 -0.00230 -0.00295 0.00022
Sr2 0.01516 0.00709 0.01901
Sr3 0.02514 -0.00275 -0.01235
Sr4 0.00192 0.00164 -0.00066
Cd1 0.01368 0.01407 0.01033
Cd2 -0.00021 0.00321 0.00057
Cd3 -0.02850 -0.01352 -0.00090
Cd4 0.00293 0.00280 -0.00182
Eu1 -0.00376 0.00128 0.00158
Eu2 0.00559 -0.00449 0.00238
Eu3 0.00138 -0.00356 0.00021
Eu4 -0.00508 -0.00728 -0.00645

Se6 moved by -0.01500 -0.00001 -0.00002
O1 -0.00192 -0.00070 0.00155
O2 -0.00438 0.00219 -0.00102
O3 -0.00574 0.00377 0.00437
O4 0.00090 -0.00115 0.00248
O5 -0.00070 -0.00138 0.00162
O6 0.00627 -0.00063 0.00384
O7 -0.12087 -0.12383 -0.02556
O8 0.00095 0.00777 -0.00127
O9 -0.00100 0.00553 -0.00009
O10 0.00144 0.00156 0.00049
O11 -0.00115 0.00010 -0.00246
O12 0.00075 -0.00056 -0.00162
O13 0.00464 -0.00092 -0.00030
O14 0.00425 0.00124 -0.00732
O15 0.01528 -0.00620 0.00195
O16 -0.06340 -0.00838 0.06348
O17 -0.00442 -0.00667 -0.00287
O18 -0.00329 0.00639 -0.00206
O19 0.00285 0.00253 -0.00099
O20 0.00120 -0.00019 0.00242
O21 0.00378 -0.00307 0.00984
O22 -0.27123 0.11225 -0.02550
O23 -0.00143 0.00257 -0.00039
O24 0.00146 0.00280 -0.00487
O25 -0.00586 -0.00002 0.00238
O26 -0.00160 0.00199 -0.00475
O27 0.00228 -0.00190 0.00096
O28 -0.00032 -0.00418 0.00155
O29 0.00337 -0.00023 0.00087
O30 -0.00223 -0.00113 0.00189
O31 0.00059 -0.00020 -0.00176
O32 0.00131 -0.00387 0.00192
O33 0.00146 -0.00008 0.00391
O34 0.00046 0.00003 -0.00099
O35 -0.00013 -0.00371 -0.00182
O36 0.00228 0.00001 -0.00138
Se1 0.00557 -0.00336 0.00353
Se2 -0.00141 -0.00072 -0.00283
Se3 0.00879 0.00303 0.00053
Se4 -0.00420 0.00422 -0.00970
Se5 -0.00302 0.00309 0.00230
Se6 0.48406 0.01652 -0.01254
Se7 -0.02720 0.00026 0.00885
Se8 -0.00447 -0.01017 0.00206
Se9 0.00283 0.00104 0.00022
Se10 0.00047 -0.00245 -0.00162
Se11 -0.00196 0.00318 0.00263
Se12 -0.00197 0.00000 -0.00413
Sr1 0.00313 -0.00107 0.00118
Sr2 -0.01268 -0.00958 -0.02080
Sr3 -0.02386 0.00495 0.01363
Sr4 -0.00267 0.00197 0.00119
Cd1 -0.01492 -0.01502 -0.00783
Cd2 0.00139 0.00126 -0.00150
Cd3 0.02739 0.01237 0.00174
Cd4 0.00126 -0.00071 0.00175
Eu1 0.00136 0.00043 -0.00104
Eu2 -0.00419 0.00202 0.00036
Eu3 0.00022 -0.00046 -0.00154
Eu4 0.00029 0.00748 0.00501

Se6 moved by 0.00631 0.01361 0.00001
O1 -0.00453 -0.00385 0.00452
O2 0.00307 -0.00448 -0.00613
O3 0.00285 -0.00474 -0.00705
O4 -0.00012 -0.00130 0.00345
O5 -0.00152 -0.00452 0.00218
O6 -0.00257 0.00824 -0.01047
O7 0.16096 0.30429 0.04193
O8 -0.00427 -0.01230 -0.00146
O9 -0.00381 -0.00746 0.00150
O10 -0.00182 -0.00067 -0.00064
O11 -0.00086 0.00365 0.01033
O12 0.00393 0.00134 0.00020
O13 -0.00280 -0.00275 0.00052
O14 0.00029 0.00278 0.00283
O15 -0.00584 0.00314 0.00066
O16 0.03266 0.06227 -0.06226
O17 0.00225 0.00528 -0.00024
O18 -0.00495 -0.00635 0.00062
O19 -0.00077 -0.00030 -0.00132
O20 -0.00139 0.00128 0.00192
O21 -0.00076 0.00203 0.00138
O22 -0.00027 0.06967 -0.00415
O23 -0.00356 0.00123 0.00299
O24 -0.00358 -0.00145 -0.00212
O25 0.00346 0.00307 -0.00436
O26 -0.00076 0.00045 -0.00051
O27 0.00353 -0.00327 0.00156
O28 -0.00011 -0.00395 0.00373
O29 0.00548 0.00755 0.00219
O30 -0.00027 0.00080 -0.00195
O31 0.00102 -0.00293 -0.00063
O32 0.00474 0.00065 0.00141
O33 0.00135 0.00147 0.00135
O34 -0.00008 0.00084 -0.00030
O35 0.00135 -0.00428 -0.00258
O36 -0.00011 -0.00121 -0.00188
Se1 0.01038 0.00381 -0.00534
Se2 0.00199 0.00072 -0.00235
Se3 -0.00665 0.00224 0.00729
Se4 -0.01037 -0.00796 0.00736
Se5 0.00150 0.00443 0.00044
Se6 -0.20147 -0.48251 0.04271
Se7 0.01147 -0.00851 -0.00773
Se8 0.00935 0.01940 0.00076
Se9 -0.00422 -0.01036 -0.00533
Se10 0.00214 -0.00123 -0.00411
Se11 -0.00151 0.00706 0.00104
Se12 0.00014 -0.00210 -0.00117
Sr1 -0.00103 -0.01072 -0.00383
Sr2 0.00930 -0.00340 0.00633
Sr3 0.00986 -0.00444 -0.00042
Sr4 0.00065 0.00065 -0.00167
Cd1 0.01968 0.02038 0.01467
Cd2 0.00119 0.00422 0.00053
Cd3 -0.02387 0.02725 -0.02474
Cd4 0.00381 0.00432 -0.00219
Eu1 -0.00572 0.01860 -0.00893
Eu2 0.00023 -0.00115 0.00259
Eu3 0.00035 -0.00117 -0.00054
Eu4 -0.00935 0.00626 0.00738

Se6 moved by -0.00631 -0.01361 -0.00001
O1 0.00028 0.00088 0.00024
O2 -0.00341 0.00734 0.00202
O3 -0.00345 0.00436 0.00652
O4 0.00066 -0.00094 0.00194
O5 0.00021 0.00007 0.00118
O6 0.00422 -0.00517 0.00719
O7 -0.17556 -0.33398 -0.04732
O8 0.00299 0.01266 0.00005
O9 0.00125 0.00932 0.00052
O10 0.00177 0.00327 0.00010
O11 0.00188 -0.00267 -0.00836
O12 -0.00023 -0.00250 -0.00290
O13 0.00463 0.00152 -0.00148
O14 0.00266 -0.00093 -0.00717
O15 0.00648 -0.00774 0.00022
O16 -0.03273 -0.06696 0.06616
O17 -0.00473 -0.00429 0.00350
O18 0.00545 0.00808 -0.00179
O19 0.00148 0.00107 -0.00182
O20 0.00111 -0.00168 -0.00113
O21 -0.00184 -0.00021 0.00252
O22 -0.00943 -0.06449 0.00092
O23 0.00213 0.00220 -0.00210
O24 0.00300 0.00126 -0.00317
O25 -0.00359 -0.00452 0.00644
O26 -0.00126 0.00263 -0.00808
O27 0.00273 -0.00105 0.00140
O28 -0.00115 -0.00112 0.00028
O29 -0.00539 -0.00829 0.00117
O30 -0.00120 0.00026 0.00000
O31 -0.00067 0.00229 -0.00260
O32 -0.00225 -0.00471 -0.00187
O33 -0.00098 -0.00020 0.00223
O34 -0.00228 0.00139 -0.00094
O35 -0.00284 0.00431 0.00010
O36 0.00171 0.00218 -0.00128
Se1 -0.00087 -0.00593 0.00454
Se2 -0.00071 -0.00223 -0.00246
Se3 0.00682 -0.00261 -0.00442
Se4 0.00295 0.00999 -0.00686
Se5 -0.00141 -0.00416 0.00158
Se6 0.22606 0.51174 -0.04176
Se7 -0.01453 0.01378 0.01075
Se8 -0.01011 -0.01704 0.00235
Se9 0.00502 0.00753 0.00193
Se10 0.00178 -0.00430 0.00075
Se11 -0.00348 0.00185 0.00476
Se12 0.00001 0.00002 0.00075
Sr1 0.00192 0.00676 0.00518
Sr2 -0.00695 0.00065 -0.00846
Sr3 -0.00912 0.00677 0.00207
Sr4 -0.00142 0.00295 0.00217
Cd1 -0.02137 -0.02147 -0.01235
Cd2 -0.00001 0.00023 -0.00150
Cd3 0.02353 -0.02874 0.02620
Cd4 0.00030 -0.00217 0.00216
Eu1 0.00318 -0.01680 0.00931
Eu2 0.00125 -0.00147 0.00018
Eu3 0.00124 -0.00287 -0.00080
Eu4 0.00432 -0.00613 -0.00877

Se6 moved by 0.00226 0.00079 0.01481
O1 0.00219 0.00053 -0.00175
O2 -0.00040 0.00205 0.00420
O3 -0.00201 -0.00296 0.00127
O4 0.00087 -0.00050 -0.00116
O5 -0.00033 -0.00106 -0.00028
O6 -0.00335 -0.00168 0.00221
O7 0.04768 0.07214 0.06285
O8 -0.00155 -0.00256 0.00041
O9 0.00272 0.00222 0.00741
O10 0.00034 0.00341 -0.00159
O11 0.00229 0.00251 -0.00192
O12 -0.00148 0.00088 -0.00875
O13 -0.00056 -0.00046 0.00250
O14 0.00204 0.00231 -0.00417
O15 -0.00254 -0.00153 0.00261
O16 -0.05540 -0.03056 0.34745
O17 0.00120 -0.00670 0.00268
O18 -0.00532 -0.00737 0.00224
O19 -0.00060 -0.00093 -0.00343
O20 -0.00010 -0.00163 -0.00446
O21 -0.00585 0.00354 -0.00410
O22 0.07539 -0.02851 0.06416
O23 0.00327 0.00204 -0.00268
O24 0.00350 -0.00033 0.00016
O25 0.00561 -0.00003 -0.00757
O26 -0.00038 0.00347 -0.01310
O27 0.00127 -0.00176 -0.00169
O28 -0.00062 -0.00132 0.00130
O29 0.00607 0.00202 0.00133
O30 0.00060 0.00207 -0.00460
O31 -0.00068 0.00292 -0.00431
O32 -0.00460 -0.00072 -0.00180
O33 -0.00523 0.00167 -0.00288
O34 -0.00124 0.00102 -0.00331
O35 -0.00166 0.00129 0.00315
O36 0.00076 -0.00008 -0.00061
Se1 -0.00608 -0.00506 0.00380
Se2 0.00003 -0.00360 0.00079
Se3 0.00106 0.00601 -0.00283
Se4 0.01109 0.00302 0.00592
Se5 0.00198 -0.00187 -0.00273
Se6 -0.07012 0.00743 -0.50598
Se7 -0.00529 -0.00474 -0.00025
Se8 0.00286 0.00809 -0.00872
Se9 -0.00353 -0.00766 0.01159
Se10 0.00223 -0.00285 0.00104
Se11 -0.00208 0.00258 0.01041
Se12 0.00140 -0.00149 0.00644
Sr1 -0.00121 0.00681 0.02467
Sr2 0.01681 0.00336 0.01528
Sr3 -0.00394 0.00605 -0.01080
Sr4 -0.00030 0.00301 0.00535
Cd1 -0.00044 0.00298 -0.00358
Cd2 0.00043 0.00004 0.00304
Cd3 -0.00598 -0.02374 0.00426
Cd4 0.00135 -0.00028 0.00219
Eu1 0.00322 -0.02019 0.00263
Eu2 0.00058 -0.00098 -0.00479
Eu3 0.00101 -0.00390 0.00320
Eu4 -0.00695 0.01156 0.00727

Se6 moved by -0.00226 -0.00079 -0.01481
O1 -0.00646 -0.00353 0.00652
O2 0.00018 0.00064 -0.00855
O3 0.00147 0.00260 -0.00199
O4 -0.00032 -0.00174 0.00654
O5 -0.00100 -0.00344 0.00366
O6 0.00499 0.00487 -0.00569
O7 -0.04277 -0.07007 -0.06581
O8 0.00021 0.00276 -0.00176
O9 -0.00530 -0.00040 -0.00544
O10 -0.00043 -0.00082 0.00102
O11 -0.00127 -0.00139 0.00407
O12 0.00524 -0.00198 0.00609
O13 0.00235 -0.00077 -0.00349
O14 0.00089 -0.00043 -0.00007
O15 0.00314 -0.00303 -0.00171
O16 0.06247 0.03527 -0.37059
O17 -0.00366 0.00797 0.00054
O18 0.00564 0.00889 -0.00344
O19 0.00129 0.00165 0.00032
O20 -0.00024 0.00130 0.00534
O21 0.00325 -0.00168 0.00801
O22 -0.08072 0.03222 -0.06753
O23 -0.00480 0.00130 0.00360
O24 -0.00411 0.00012 -0.00554
O25 -0.00561 -0.00145 0.00965
O26 -0.00165 -0.00048 0.00466
O27 0.00502 -0.00259 0.00470
O28 -0.00063 -0.00378 0.00279
O29 -0.00587 -0.00277 0.00206
O30 -0.00207 -0.00099 0.00264
O31 0.00103 -0.00357 0.00108
O32 0.00719 -0.00337 0.00132
O33 0.00570 -0.00041 0.00647
O34 -0.00109 0.00120 0.00211
O35 0.00017 -0.00122 -0.00564
O36 0.00083 0.00104 -0.00253
Se1 0.01569 0.00311 -0.00453
Se2 0.00128 0.00208 -0.00558
Se3 -0.00106 -0.00649 0.00601
Se4 -0.01885 -0.00108 -0.00531
Se5 -0.00191 0.00213 0.00473
Se6 0.06357 -0.01837 0.53228
Se7 0.00241 0.00988 0.00310
Se8 -0.00370 -0.00568 0.01187
Se9 0.00416 0.00459 -0.01493
Se10 0.00169 -0.00264 -0.00449
Se11 -0.00289 0.00642 -0.00473
Se12 -0.00125 -0.00065 -0.00690
Sr1 0.00214 -0.01101 -0.02381
Sr2 -0.01417 -0.00597 -0.01737
Sr3 0.00491 -0.00377 0.01255
Sr4 -0.00046 0.00059 -0.00490
Cd1 -0.00081 -0.00377 0.00626
Cd2 0.00075 0.00441 -0.00398
Cd3 0.00507 0.02267 -0.00360
Cd4 0.00277 0.00243 -0.00232
Eu1 -0.00574 0.02224 -0.00208
Eu2 0.00091 -0.00161 0.00762
Eu3 0.00057 -0.00011 -0.00455
Eu4 0.00193 -0.01129 -0.00876

Se7 moved by 0.01500 0.00001 0.00002
O1 -0.00167 -0.00019 0.00070
O2 -0.00143 0.00200 -0.00112
O3 -0.00193 0.00088 0.00050
O4 0.00120 -0.00153 0.00437
O5 -0.00100 -0.00200 0.00141
O6 0.00719 0.00080 -0.00180
O7 -0.00167 0.00100 -0.00057
O8 -0.00080 0.00356 0.00000
O9 -0.00171 0.00207 0.00109
O10 0.00122 0.00082 -0.00014
O11 0.00043 0.00259 -0.00315
O12 -0.00029 0.00043 -0.00383
O13 0.00618 -0.00391 0.00155
O14 0.06819 0.00214 -0.07084
O15 0.25242 -0.11534 0.03090
O16 -0.00263 -0.00244 0.00865
O17 -0.00449 -0.00227 0.00102
O18 -0.00316 0.00245 -0.00094
O19 0.00402 0.00736 0.00225
O20 0.00060 -0.00109 0.00185
O21 -0.00363 -0.00201 0.00458
O22 -0.01901 0.00597 -0.00248
O23 -0.00192 0.00246 -0.00100
O24 -0.00239 0.00401 -0.00690
O25 -0.00558 -0.00067 -0.00082
O26 -0.00146 0.00154 -0.00427
O27 0.00189 -0.00291 0.00027
O28 0.00108 -0.00416 0.00115
O29 0.12922 0.13918 0.02509
O30 -0.00175 -0.00016 0.00053
O31 0.00008 -0.00131 -0.00166
O32 0.00202 -0.00242 0.00138
O33 0.00096 0.00029 0.00189
O34 0.00261 -0.00243 -0.00343
O35 0.00050 -0.00703 -0.00073
O36 0.00104 -0.00367 -0.00187
Se1 0.00710 -0.00215 0.00235
Se2 -0.00021 0.00064 -0.00184
Se3 0.00226 0.00020 0.00032
Se4 -0.00389 0.00005 -0.00210
Se5 0.00294 0.01200 0.00295
Se6 0.02751 0.00106 -0.00965
Se7 -0.49013 -0.03013 0.01042
Se8 0.00101 -0.00269 0.00017
Se9 0.00422 -0.00152 0.00763
Se10 -0.00502 -0.00413 -0.00012
Se11 -0.00091 0.00413 0.00308
Se12 -0.00020 0.00138 -0.00555
Sr1 0.00256 -0.00226 -0.00039
Sr2 0.02739 -0.00752 -0.01548
Sr3 0.01453 0.00788 0.02229
Sr4 -0.00421 0.00030 0.00037
Cd1 -0.00348 -0.00760 -0.00640
Cd2 0.00119 0.00055 0.00031
Cd3 0.00539 -0.00372 0.00187
Cd4 -0.00337 0.00129 0.00292
Eu1 -0.00088 0.00312 -0.00072
Eu2 -0.01890 -0.01004 -0.00079
Eu3 0.00038 -0.00105 -0.00010
Eu4 0.01045 0.01617 0.00484

Se7 moved by -0.01500 -0.00001 -0.00002
O1 -0.00262 -0.00281 0.00411
O2 0.00117 0.00080 -0.00306
O3 0.00136 -0.00129 -0.00113
O4 -0.00065 -0.00072 0.00113
O5 -0.00031 -0.00249 0.00197
O6 -0.00557 0.00230 -0.00148
O7 0.00635 0.00102 -0.00286
O8 -0.00047 -0.00322 -0.00144
O9 -0.00085 -0.00016 0.00088
O10 -0.00127 0.00177 -0.00040
O11 0.00067 -0.00154 0.00516
O12 0.00404 -0.00157 0.00116
O13 -0.00444 0.00259 -0.00268
O14 -0.06458 0.00015 0.06627
O15 -0.27320 0.12286 -0.03705
O16 0.00289 -0.00172 -0.00224
O17 0.00207 0.00343 0.00226
O18 0.00360 -0.00087 -0.00034
O19 -0.00339 -0.00666 -0.00543
O20 -0.00097 0.00071 -0.00105
O21 0.00097 0.00393 -0.00082
O22 0.01100 -0.00119 -0.00033
O23 0.00042 0.00093 0.00198
O24 0.00179 -0.00426 0.00158
O25 0.00554 -0.00084 0.00279
O26 -0.00056 0.00147 -0.00421
O27 0.00442 -0.00145 0.00276
O28 -0.00236 -0.00088 0.00288
O29 -0.12618 -0.13122 -0.02129
O30 0.00026 0.00124 -0.00250
O31 0.00025 0.00065 -0.00156
O32 0.00053 -0.00166 -0.00181
O33 -0.00051 0.00097 0.00174
O34 -0.00499 0.00469 0.00223
O35 -0.00202 0.00710 -0.00179
O36 0.00042 0.00456 -0.00135
Se1 0.00252 0.00015 -0.00319
Se2 0.00150 -0.00213 -0.00301
Se3 -0.00223 -0.00060 0.00270
Se4 -0.00371 0.00193 0.00256
Se5 -0.00267 -0.01181 -0.00087
Se6 -0.02372 -0.00382 0.00625
Se7 0.50498 0.01399 -0.00019
Se8 -0.00189 0.00496 0.00304
Se9 -0.00355 -0.00138 -0.01094
Se10 0.00900 -0.00141 -0.00328
Se11 -0.00410 0.00486 0.00263
Se12 0.00050 -0.00350 0.00519
Sr1 -0.00169 -0.00184 0.00159
Sr2 -0.02529 0.00510 0.01364
Sr3 -0.01366 -0.00562 -0.02096
Sr4 0.00350 0.00321 -0.00005
Cd1 0.00200 0.00665 0.00875
Cd2 -0.00003 0.00391 -0.00127
Cd3 -0.00622 0.00246 -0.00087
Cd4 0.00732 0.00109 -0.00309
Eu1 -0.00164 -0.00117 0.00119
Eu2 0.02052 0.00737 0.00369
Eu3 0.00123 -0.00298 -0.00126
Eu4 -0.01545 -0.01602 -0.00638

Se7 moved by 0.00631 0.01361 0.00001
O1 -0.00204 -0.00163 0.00220
O2 0.00007 -0.00197 -0.00012
O3 0.00074 -0.00043 0.00040
O4 0.00100 -0.00166 0.00718
O5 -0.00022 -0.00397 0.00191
O6 0.00406 0.00706 -0.00515
O7 0.00747 0.00899 -0.00123
O8 0.00239 -0.00356 -0.00261
O9 -0.00055 -0.00083 0.00104
O10 0.00121 0.00040 -0.00021
O11 0.00411 0.00437 0.00206
O12 0.00131 0.00084 -0.00171
O13 -0.00085 -0.00419 0.00059
O14 0.03350 0.06217 -0.06064
O15 0.00607 0.06230 -0.00029
O16 -0.00092 -0.00052 0.00834
O17 -0.00253 -0.00032 0.00213
O18 -0.00316 -0.00080 0.00027
O19 0.00414 0.00136 -0.00403
O20 -0.00331 -0.00029 0.00313
O21 -0.00453 -0.00003 0.00227
O22 -0.00943 0.00779 -0.00089
O23 -0.00161 0.00295 0.00203
O24 0.00210 0.00140 -0.00164
O25 -0.00185 0.00212 -0.00388
O26 -0.00124 0.00124 -0.00378
O27 0.00178 -0.00468 0.00057
O28 0.00087 -0.00773 0.00075
O29 0.18405 0.36591 0.05613
O30 -0.00359 -0.00113 0.00134
O31 -0.00084 -0.00245 -0.00126
O32 0.00057 -0.00014 0.00502
O33 0.00181 0.00171 0.00226
O34 0.00067 -0.00292 -0.00532
O35 -0.00305 -0.01326 -0.00254
O36 -0.00514 -0.00952 -0.00374
Se1 0.00478 -0.00150 -0.00176
Se2 0.00080 0.00134 -0.00419
Se3 0.00024 0.00144 -0.00168
Se4 -0.00624 -0.00408 -0.00347
Se5 0.01359 0.01766 0.00701
Se6 0.01461 -0.01259 -0.01138
Se7 -0.24211 -0.53882 0.02218
Se8 -0.00033 0.00510 0.00159
Se9 -0.00060 -0.00971 0.00382
Se10 -0.00210 0.00139 0.00122
Se11 -0.00193 0.00590 0.00288
Se12 0.00655 0.00316 -0.00589
Sr1 0.00138 -0.00297 -0.00126
Sr2 0.00923 -0.00695 -0.00195
Sr3 0.00730 -0.00105 0.00751
Sr4 -0.00340 -0.00740 0.00031
Cd1 -0.00783 0.00310 0.00882
Cd2 0.00029 0.00259 -0.00034
Cd3 -0.00057 -0.00072 0.00228
Cd4 -0.00692 0.01961 -0.01280
Eu1 -0.00023 0.00468 -0.00081
Eu2 -0.01740 0.02807 -0.01956
Eu3 0.00152 -0.00023 -0.00047
Eu4 0.01633 0.02342 0.00734

Se7 moved by -0.00631 -0.01361 -0.00001
O1 -0.00224 -0.00136 0.00258
O2 -0.00030 0.00468 -0.00402
O3 -0.00129 -0.00001 -0.00103
O4 -0.00045 -0.00061 -0.00167
O5 -0.00110 -0.00052 0.00146
O6 -0.00240 -0.00397 0.00169
O7 -0.00289 -0.00701 -0.00213
O8 -0.00371 0.00390 0.00120
O9 -0.00204 0.00274 0.00093
O10 -0.00127 0.00218 -0.00031
O11 -0.00300 -0.00333 0.00005
O12 0.00244 -0.00198 -0.00093
O13 0.00260 0.00286 -0.00164
O14 -0.03012 -0.05949 0.05792
O15 -0.00414 -0.06718 0.00158
O16 0.00118 -0.00358 -0.00201
O17 0.00009 0.00140 0.00114
O18 0.00355 0.00246 -0.00155
O19 -0.00336 -0.00053 0.00088
O20 0.00295 -0.00013 -0.00226
O21 0.00188 0.00185 0.00154
O22 0.00130 -0.00300 -0.00194
O23 0.00011 0.00047 -0.00107
O24 -0.00268 -0.00158 -0.00370
O25 0.00171 -0.00356 0.00585
O26 -0.00078 0.00180 -0.00472
O27 0.00447 0.00034 0.00239
O28 -0.00206 0.00257 0.00322
O29 -0.16328 -0.33296 -0.04874
O30 0.00211 0.00218 -0.00329
O31 0.00117 0.00177 -0.00196
O32 0.00195 -0.00386 -0.00537
O33 -0.00137 -0.00041 0.00135
O34 -0.00299 0.00510 0.00402
O35 0.00153 0.01330 0.00008
O36 0.00671 0.01049 0.00055
Se1 0.00486 -0.00053 0.00096
Se2 0.00050 -0.00281 -0.00069
Se3 -0.00023 -0.00177 0.00464
Se4 -0.00140 0.00590 0.00397
Se5 -0.01367 -0.01751 -0.00506
Se6 -0.01100 0.00953 0.00807
Se7 0.21660 0.50950 -0.02474
Se8 -0.00056 -0.00287 0.00162
Se9 0.00123 0.00669 -0.00724
Se10 0.00592 -0.00688 -0.00451
Se11 -0.00303 0.00305 0.00286
Se12 -0.00628 -0.00515 0.00548
Sr1 -0.00051 -0.00114 0.00247
Sr2 -0.00660 0.00433 -0.00022
Sr3 -0.00626 0.00352 -0.00581
Sr4 0.00261 0.01083 0.00010
Cd1 0.00657 -0.00392 -0.00647
Cd2 0.00088 0.00189 -0.00062
Cd3 -0.00033 -0.00038 -0.00132
Cd4 0.01115 -0.01732 0.01287
Eu1 -0.00224 -0.00278 0.00123
Eu2 0.01847 -0.03026 0.02191
Eu3 0.00008 -0.00379 -0.00086
Eu4 -0.02096 -0.02313 -0.00876

Se7 moved by 0.00226 0.00079 0.01481
O1 -0.00125 0.00017 -0.00068
O2 -0.00046 0.00217 -0.00319
O3 -0.00029 -0.00056 -0.00300
O4 0.00037 -0.00026 -0.01058
O5 -0.00073 0.00006 0.00043
O6 0.00881 0.00284 -0.01240
O7 0.00796 0.00290 -0.00122
O8 -0.00216 0.00332 0.00498
O9 -0.00091 -0.00015 0.00225
O10 -0.00254 0.00183 -0.00426
O11 -0.00852 -0.00002 -0.00058
O12 -0.00253 0.00041 -0.00674
O13 -0.00395 -0.00873 0.00206
O14 -0.06726 -0.02137 0.36132
O15 0.07231 -0.03311 0.06927
O16 0.00076 -0.00075 0.00151
O17 -0.00240 -0.00070 -0.00043
O18 -0.00049 0.00161 0.00066
O19 0.00248 -0.00403 0.00060
O20 0.00484 -0.00021 -0.00284
O21 0.00181 -0.00010 0.00533
O22 -0.00729 0.00290 0.00083
O23 -0.00055 0.00050 -0.00420
O24 -0.00400 0.00273 -0.00745
O25 -0.00574 -0.00377 0.00448
O26 -0.00030 0.00243 -0.00785
O27 0.00304 0.00011 0.00081
O28 -0.00126 -0.00182 0.00649
O29 0.04583 0.08213 0.07130
O30 0.00394 0.00226 -0.00537
O31 0.00100 0.00185 -0.00396
O32 0.00195 0.00152 -0.00244
O33 -0.00452 0.00215 -0.00709
O34 -0.00144 -0.00086 -0.00028
O35 0.00088 -0.00125 0.00207
O36 0.00860 0.00393 0.01049
Se1 0.00645 -0.00149 0.00553
Se2 0.00203 -0.00434 0.00701
Se3 0.00042 -0.00019 0.00401
Se4 -0.00709 -0.00928 0.01547
Se5 0.00311 0.00978 -0.01477
Se6 -0.00148 -0.00853 -0.00335
Se7 -0.06614 -0.00454 -0.53794
Se8 -0.00059 -0.00167 -0.00189
Se9 0.01301 0.00372 0.00581
Se10 0.00258 -0.00008 -0.00463
Se11 -0.00252 0.00198 0.00576
Se12 -0.01229 -0.00489 0.00439
Sr1 0.00014 -0.00064 0.00571
Sr2 -0.00045 0.00307 -0.01438
Sr3 0.01661 0.00520 0.01945
Sr4 -0.00207 0.01286 0.02404
Cd1 -0.00648 0.01187 0.01095
Cd2 0.00045 0.00023 0.00340
Cd3 -0.00024 -0.00008 -0.00659
Cd4 0.01238 -0.02984 0.00637
Eu1 -0.00174 0.00029 0.00232
Eu2 -0.00282 -0.02246 0.00272
Eu3 0.00070 -0.00454 0.00314
Eu4 0.00010 0.00344 -0.00291

Se7 moved by -0.00226 -0.00079 -0.01481
O1 -0.00303 -0.00318 0.00546
O2 0.00022 0.00063 -0.00106
O3 -0.00030 0.00015 0.00232
O4 0.00017 -0.00193 0.01590
O5 -0.00058 -0.00452 0.00295
O6 -0.00735 0.00025 0.00899
O7 -0.00350 -0.00089 -0.00220
O8 0.00085 -0.00299 -0.00635
O9 -0.00170 0.00208 -0.00033
O10 0.00245 0.00080 0.00371
O11 0.00948 0.00107 0.00273
O12 0.00622 -0.00153 0.00409
O13 0.00584 0.00759 -0.00312
O14 0.06277 0.01581 -0.33622
O15 -0.07481 0.02978 -0.06812
O16 -0.00048 -0.00336 0.00469
O17 -0.00001 0.00184 0.00368
O18 0.00093 0.00005 -0.00194
O19 -0.00175 0.00470 -0.00366
O20 -0.00510 -0.00012 0.00368
O21 -0.00443 0.00193 -0.00145
O22 -0.00079 0.00185 -0.00369
O23 -0.00090 0.00284 0.00508
O24 0.00338 -0.00297 0.00204
O25 0.00556 0.00222 -0.00236
O26 -0.00173 0.00059 -0.00062
O27 0.00327 -0.00444 0.00223
O28 -0.00001 -0.00323 -0.00240
O29 -0.04589 -0.08249 -0.06852
O30 -0.00542 -0.00118 0.00343
O31 -0.00064 -0.00246 0.00072
O32 0.00060 -0.00571 0.00195
O33 0.00493 -0.00093 0.01071
O34 -0.00092 0.00304 -0.00088
O35 -0.00234 0.00143 -0.00459
O36 -0.00703 -0.00290 -0.01363
Se1 0.00319 -0.00049 -0.00628
Se2 -0.00075 0.00277 -0.01175
Se3 -0.00040 -0.00020 -0.00091
Se4 -0.00037 0.01150 -0.01516
Se5 -0.00306 -0.00962 0.01693
Se6 0.00494 0.00557 0.00023
Se7 0.07400 0.01580 0.51157
Se8 -0.00028 0.00388 0.00515
Se9 -0.01210 -0.00661 -0.00928
Se10 0.00136 -0.00541 0.00115
Se11 -0.00248 0.00698 -0.00006
Se12 0.01246 0.00273 -0.00488
Sr1 0.00075 -0.00346 -0.00445
Sr2 0.00290 -0.00561 0.01209
Sr3 -0.01591 -0.00281 -0.01782
Sr4 0.00124 -0.00910 -0.02321
Cd1 0.00531 -0.01295 -0.00854
Cd2 0.00075 0.00421 -0.00435
Cd3 -0.00067 -0.00106 0.00749
Cd4 -0.00814 0.03164 -0.00646
Eu1 -0.00073 0.00160 -0.00180
Eu2 0.00429 0.01973 0.00038
Eu3 0.00088 0.00054 -0.00451
Eu4 -0.00508 -0.00343 0.00126

Se8 moved by 0.01500 0.00001 0.00002
O1 -0.00037 -0.00227 0.00283
O2 -0.00384 -0.00208 0.01008
O3 0.00761 -0.00194 -0.00110
O4 -0.00001 -0.00055 0.00106
O5 0.00064 0.00084 -0.00009
O6 0.00056 0.00278 -0.00181
O7 0.00140 -0.00331 -0.00166
O8 0.07341 -0.03656 -0.02934
O9 0.17583 -0.05747 0.13596
O10 -0.00219 0.00288 -0.00295
O11 -0.00158 -0.00349 -0.00101
O12 0.00179 -0.00128 -0.00144
O13 -0.00218 0.00065 -0.00079
O14 0.00221 0.00047 -0.00234
O15 -0.00037 0.00132 -0.00071
O16 -0.00032 -0.00481 0.00173
O17 -0.00261 -0.00392 0.00420
O18 0.23607 0.11515 -0.11889
O19 0.00171 0.00378 -0.00491
O20 0.00041 -0.00096 0.00149
O21 -0.00244 -0.00123 0.00234
O22 -0.00397 -0.00237 -0.00217
O23 0.00205 0.00165 0.00140
O24 0.00567 0.00141 0.00701
O25 -0.00309 -0.00393 0.00357
O26 -0.00133 0.00171 -0.00349
O27 0.00325 -0.00094 0.00324
O28 -0.00439 -0.00388 -0.00460
O29 -0.00254 0.00002 0.00085
O30 -0.00151 -0.00029 -0.00020
O31 -0.00145 0.00035 -0.00228
O32 -0.00084 -0.00148 0.00097
O33 -0.00053 0.00102 0.00137
O34 -0.00500 0.00321 -0.00249
O35 -0.00761 0.00028 -0.00150
O36 -0.00232 0.00507 0.00138
Se1 -0.00611 0.00224 -0.00402
Se2 0.00277 -0.00199 -0.00108
Se3 -0.00392 0.00694 -0.01442
Se4 -0.00323 -0.00007 0.00077
Se5 0.00808 -0.00199 0.00182
Se6 0.00579 0.00738 0.00060
Se7 -0.00005 0.00200 0.00115
Se8 -0.52048 -0.01819 0.00006
Se9 0.00161 0.00332 -0.00096
Se10 0.00593 -0.00557 0.01065
Se11 -0.00472 0.00046 -0.00040
Se12 0.00081 0.00008 -0.00121
Sr1 -0.00038 -0.00063 0.00070
Sr2 -0.00725 0.00185 -0.00302
Sr3 -0.00001 -0.00064 0.00152
Sr4 -0.00003 0.00026 0.00127
Cd1 -0.00200 -0.01457 0.00590
Cd2 -0.00080 0.00280 0.00095
Cd3 0.00652 0.01629 0.00499
Cd4 -0.00410 -0.00154 0.00421
Eu1 0.00986 0.00220 0.01142
Eu2 0.02988 -0.01268 -0.00674
Eu3 0.00279 -0.00193 -0.00075
Eu4 0.01694 0.00412 -0.00910

Se8 moved by -0.01500 -0.00001 -0.00002
O1 -0.00388 -0.00072 0.00193
O2 0.00364 0.00484 -0.01403
O3 -0.00806 0.00147 0.00046
O4 0.00052 -0.00168 0.00434
O5 -0.00195 -0.00536 0.00354
O6 0.00106 0.00036 -0.00156
O7 0.00317 0.00545 -0.00168
O8 -0.07475 0.03575 0.02726
O9 -0.18325 0.06306 -0.14323
O10 0.00206 -0.00026 0.00234
O11 0.00266 0.00464 0.00315
O12 0.00197 0.00014 -0.00117
O13 0.00390 -0.00192 -0.00011
O14 0.00070 0.00145 -0.00199
O15 0.00097 -0.00592 0.00159
O16 0.00060 0.00071 0.00456
O17 0.00016 0.00497 -0.00088
O18 -0.24478 -0.12377 0.12650
O19 -0.00092 -0.00299 0.00180
O20 -0.00072 0.00056 -0.00068
O21 -0.00019 0.00306 0.00148
O22 -0.00408 0.00712 -0.00067
O23 -0.00352 0.00170 -0.00047
O24 -0.00615 -0.00164 -0.01238
O25 0.00297 0.00246 -0.00154
O26 -0.00071 0.00132 -0.00495
O27 0.00298 -0.00341 -0.00024
O28 0.00323 -0.00119 0.00852
O29 0.00269 -0.00076 0.00246
O30 0.00006 0.00136 -0.00177
O31 0.00177 -0.00101 -0.00093
O32 0.00338 -0.00256 -0.00138
O33 0.00095 0.00025 0.00223
O34 0.00266 -0.00097 0.00122
O35 0.00617 -0.00026 -0.00098
O36 0.00392 -0.00419 -0.00463
Se1 0.01569 -0.00419 0.00334
Se2 -0.00142 0.00048 -0.00376
Se3 0.00384 -0.00723 0.01712
Se4 -0.00438 0.00199 -0.00028
Se5 -0.00804 0.00234 0.00014
Se6 -0.00221 -0.01038 -0.00385
Se7 -0.00294 0.00309 0.00185
Se8 0.53287 0.02831 0.00434
Se9 -0.00086 -0.00629 -0.00247
Se10 -0.00213 -0.00002 -0.01385
Se11 -0.00020 0.00853 0.00606
Se12 -0.00064 -0.00217 0.00082
Sr1 0.00122 -0.00345 0.00051
Sr2 0.00964 -0.00426 0.00083
Sr3 0.00094 0.00303 0.00008
Sr4 -0.00072 0.00332 -0.00078
Cd1 0.00074 0.01364 -0.00334
Cd2 0.00194 0.00166 -0.00191
Cd3 -0.00757 -0.01728 -0.00396
Cd4 0.00847 0.00364 -0.00441
Eu1 -0.01236 -0.00031 -0.01114
Eu2 -0.02795 0.00977 0.00933
Eu3 -0.00118 -0.00211 -0.00059
Eu4 -0.02196 -0.00416 0.00779

Se8 moved by 0.00631 0.01361 0.00001
O1 -0.00134 -0.00014 0.00093
O2 -0.00211 0.00617 0.00530
O3 0.00272 -0.00201 0.00100
O4 0.00050 -0.00143 0.00178
O5 0.00062 0.00497 -0.00301
O6 0.00117 0.00053 -0.00130
O7 -0.00300 -0.01536 -0.00129
O8 -0.00998 0.24630 0.12887
O9 0.01525 0.05780 -0.00506
O10 -0.00049 0.00208 -0.00125
O11 -0.00106 -0.01049 -0.00614
O12 0.00112 -0.00220 -0.00168
O13 0.00064 -0.00027 -0.00002
O14 0.00297 -0.00231 -0.00034
O15 0.00571 -0.00493 -0.00029
O16 -0.00176 -0.00547 0.00149
O17 -0.00281 -0.00339 0.00240
O18 0.20547 0.17756 -0.12420
O19 0.00591 0.00639 0.00047
O20 0.00076 -0.00306 0.00224
O21 -0.00313 -0.00304 0.00193
O22 -0.00860 -0.00624 -0.00300
O23 -0.00057 0.00152 -0.00003
O24 0.00072 0.00258 -0.00224
O25 -0.00733 -0.00787 0.00690
O26 -0.00180 0.00312 -0.00137
O27 0.00397 0.00193 0.00425
O28 -0.00556 0.00398 -0.00330
O29 -0.00211 -0.00324 0.00093
O30 -0.00146 -0.00005 0.00023
O31 -0.00027 0.00033 -0.00152
O32 0.00116 -0.00184 -0.00027
O33 0.00017 0.00043 0.00159
O34 -0.00497 0.00410 -0.00021
O35 -0.00423 0.00449 -0.00193
O36 0.00525 0.00549 0.00037
Se1 0.00470 -0.00228 0.00511
Se2 0.00099 -0.00133 -0.00227
Se3 0.00093 0.00596 -0.00881
Se4 -0.00304 0.00174 -0.00006
Se5 0.00124 -0.00322 -0.00043
Se6 0.01374 0.01574 0.00331
Se7 -0.00437 0.00793 -0.00097
Se8 -0.23419 -0.53455 0.00565
Se9 0.00520 0.00850 -0.00120
Se10 0.00379 -0.01259 0.00885
Se11 -0.00558 -0.00521 -0.00340
Se12 0.00008 0.00157 -0.00058
Sr1 0.00067 0.00026 0.00024
Sr2 -0.00793 0.02286 -0.01572
Sr3 -0.00112 0.00523 0.00336
Sr4 -0.00135 0.00240 0.00011
Cd1 -0.00848 0.00874 -0.01310
Cd2 0.00067 0.00177 -0.00010
Cd3 0.02702 0.02508 0.00454
Cd4 -0.01280 0.00729 0.01792
Eu1 0.00244 -0.00233 0.00639
Eu2 0.00175 -0.00665 0.00063
Eu3 0.00145 -0.00286 -0.00148
Eu4 0.02271 -0.00046 -0.01025

Se8 moved by -0.00631 -0.01361 -0.00001
O1 -0.00291 -0.00284 0.00383
O2 0.00204 -0.00320 -0.00949
O3 -0.00320 0.00158 -0.00165
O4 0.00002 -0.00079 0.00357
O5 -0.00192 -0.00944 0.00640
O6 0.00046 0.00260 -0.00206
O7 0.00753 0.01733 -0.00199
O8 0.00674 -0.22959 -0.11780
O9 -0.01705 -0.05654 0.00875
O10 0.00036 0.00057 0.00062
O11 0.00212 0.01153 0.00818
O12 0.00261 0.00107 -0.00099
O13 0.00105 -0.00090 -0.00091
O14 -0.00004 0.00421 -0.00400
O15 -0.00512 0.00030 0.00119
O16 0.00204 0.00133 0.00488
O17 0.00038 0.00452 0.00087
O18 -0.22180 -0.18936 0.13719
O19 -0.00520 -0.00565 -0.00361
O20 -0.00108 0.00268 -0.00145
O21 0.00047 0.00492 0.00188
O22 0.00058 0.01106 0.00018
O23 -0.00090 0.00181 0.00094
O24 -0.00124 -0.00283 -0.00319
O25 0.00723 0.00637 -0.00488
O26 -0.00024 -0.00010 -0.00711
O27 0.00227 -0.00627 -0.00122
O28 0.00429 -0.00903 0.00728
O29 0.00226 0.00245 0.00236
O30 0.00002 0.00113 -0.00222
O31 0.00060 -0.00096 -0.00172
O32 0.00136 -0.00224 -0.00013
O33 0.00026 0.00083 0.00201
O34 0.00260 -0.00187 -0.00104
O35 0.00268 -0.00446 -0.00055
O36 -0.00368 -0.00450 -0.00352
Se1 0.00490 0.00034 -0.00581
Se2 0.00036 -0.00022 -0.00251
Se3 -0.00093 -0.00626 0.01168
Se4 -0.00458 0.00022 0.00056
Se5 -0.00104 0.00346 0.00238
Se6 -0.01019 -0.01863 -0.00662
Se7 0.00136 -0.00280 0.00397
Se8 0.25067 0.53401 -0.03111
Se9 -0.00445 -0.01139 -0.00216
Se10 0.00010 0.00703 -0.01214
Se11 0.00060 0.01415 0.00905
Se12 0.00010 -0.00369 0.00020
Sr1 0.00020 -0.00435 0.00098
Sr2 0.01039 -0.02557 0.01381
Sr3 0.00210 -0.00291 -0.00182
Sr4 0.00060 0.00120 0.00039
Cd1 0.00694 -0.00976 0.01542
Cd2 0.00048 0.00268 -0.00082
Cd3 -0.02749 -0.02586 -0.00339
Cd4 0.01692 -0.00516 -0.01793
Eu1 -0.00479 0.00437 -0.00586
Eu2 -0.00035 0.00403 0.00214
Eu3 0.00016 -0.00118 0.00015
Eu4 -0.02759 0.00057 0.00879

Se8 moved by 0.00226 0.00079 0.01481
O1 0.00200 0.00079 -0.00405
O2 0.00247 0.00203 0.00595
O3 0.00728 0.00210 -0.00626
O4 0.00043 -0.00045 -0.00437
O5 -0.00080 -0.00160 -0.00483
O6 0.00179 0.00244 -0.00180
O7 0.00463 0.00146 0.00476
O8 -0.02309 0.15562 0.14927
O9 0.15656 -0.06455 0.22546
O10 -0.00508 0.00461 -0.00788
O11 0.00060 -0.00517 -0.00451
O12 -0.00046 0.00065 -0.00663
O13 -0.01105 0.00140 0.00584
O14 0.00189 -0.00037 -0.00081
O15 0.00101 -0.00282 0.00367
O16 -0.00307 -0.00691 0.00902
O17 -0.00017 0.00216 0.00153
O18 -0.07945 -0.05889 0.10684
O19 -0.00469 0.00106 -0.00538
O20 -0.00060 0.00022 -0.00238
O21 -0.00359 0.00215 -0.00004
O22 -0.00308 0.00336 0.00252
O23 0.00104 -0.00433 -0.00403
O24 0.00264 -0.00331 -0.00314
O25 0.00125 0.00000 -0.00049
O26 -0.00040 0.00158 -0.01422
O27 0.00426 -0.00128 -0.00275
O28 -0.00378 0.00156 0.00442
O29 0.00096 -0.00013 0.00346
O30 0.00035 0.00125 -0.00446
O31 -0.00146 0.00115 -0.00451
O32 0.00010 -0.00415 -0.00126
O33 -0.00031 0.00054 -0.00142
O34 -0.00413 0.00218 -0.00406
O35 -0.00453 0.00064 0.00406
O36 0.00924 -0.00155 0.00738
Se1 0.00088 0.00687 0.01913
Se2 0.00482 -0.00427 0.00392
Se3 -0.00943 -0.00135 0.00379
Se4 -0.00456 0.00160 0.00383
Se5 0.00374 0.00070 -0.01342
Se6 0.00256 0.00002 -0.01117
Se7 -0.00288 0.00345 -0.00204
Se8 -0.07331 -0.02063 -0.52447
Se9 0.00164 0.00009 0.00462
Se10 0.01230 -0.00163 0.00667
Se11 -0.00522 0.00019 0.01580
Se12 0.00070 -0.00200 0.00368
Sr1 0.00191 -0.00286 0.00442
Sr2 0.00420 -0.01469 0.00244
Sr3 0.00070 0.00308 -0.00241
Sr4 -0.00026 0.00061 0.00555
Cd1 0.00102 -0.03647 0.00461
Cd2 0.00136 0.00148 0.00804
Cd3 0.01793 0.01240 -0.00533
Cd4 -0.00944 0.01289 0.01539
Eu1 0.01912 0.00850 0.01500
Eu2 -0.00432 0.00019 -0.00603
Eu3 -0.00027 -0.00161 0.00460
Eu4 -0.01193 0.00001 -0.00152

Se8 moved by -0.00226 -0.00079 -0.01481
O1 -0.00632 -0.00381 0.00889
O2 -0.00272 0.00071 -0.01017
O3 -0.00787 -0.00257 0.00561
O4 0.00009 -0.00179 0.00977
O5 -0.00050 -0.00288 0.00819
O6 -0.00017 0.00071 -0.00159
O7 -0.00012 0.00060 -0.00814
O8 0.02089 -0.14478 -0.14670
O9 -0.17418 0.07488 -0.24270
O10 0.00500 -0.00203 0.00730
O11 0.00042 0.00623 0.00664
O12 0.00421 -0.00180 0.00402
O13 0.01286 -0.00263 -0.00684
O14 0.00103 0.00227 -0.00350
O15 -0.00044 -0.00176 -0.00281
O16 0.00340 0.00284 -0.00283
O17 -0.00226 -0.00104 0.00173
O18 0.07687 0.05832 -0.10808
O19 0.00539 -0.00033 0.00234
O20 0.00030 -0.00059 0.00323
O21 0.00098 -0.00031 0.00391
O22 -0.00495 0.00139 -0.00539
O23 -0.00254 0.00775 0.00499
O24 -0.00321 0.00304 -0.00235
O25 -0.00139 -0.00154 0.00258
O26 -0.00160 0.00146 0.00576
O27 0.00205 -0.00306 0.00578
O28 0.00266 -0.00662 -0.00031
O29 -0.00085 -0.00067 -0.00016
O30 -0.00182 -0.00018 0.00251
O31 0.00181 -0.00182 0.00129
O32 0.00243 0.00011 0.00085
O33 0.00072 0.00074 0.00504
O34 0.00172 0.00005 0.00289
O35 0.00301 -0.00059 -0.00661
O36 -0.00771 0.00256 -0.01056
Se1 0.00874 -0.00895 -0.02016
Se2 -0.00352 0.00277 -0.00875
Se3 0.00953 0.00101 -0.00078
Se4 -0.00304 0.00032 -0.00333
Se5 -0.00362 -0.00047 0.01552
Se6 0.00102 -0.00291 0.00807
Se7 -0.00008 0.00168 0.00501
Se8 0.09138 0.00570 0.54321
Se9 -0.00088 -0.00299 -0.00805
Se10 -0.00827 -0.00386 -0.01009
Se11 0.00016 0.00873 -0.01008
Se12 -0.00054 -0.00009 -0.00413
Sr1 -0.00106 -0.00125 -0.00320
Sr2 -0.00186 0.01217 -0.00463
Sr3 0.00023 -0.00081 0.00404
Sr4 -0.00048 0.00298 -0.00511
Cd1 -0.00243 0.03591 -0.00209
Cd2 -0.00018 0.00303 -0.00902
Cd3 -0.01888 -0.01351 0.00623
Cd4 0.01354 -0.01061 -0.01551
Eu1 -0.02177 -0.00659 -0.01460
Eu2 0.00577 -0.00274 0.00891
Eu3 0.00187 -0.00242 -0.00597
Eu4 0.00718 0.00006 -0.00009

Se9 moved by 0.01500 0.00001 0.00002
O1 -0.00239 -0.00042 0.00225
O2 -0.00037 0.00196 -0.00363
O3 -0.00234 0.00133 -0.00288
O4 -0.00380 -0.00510 0.01514
O5 -0.00166 -0.00697 0.00161
O6 0.00266 0.00081 -0.00119
O7 0.00361 0.00416 -0.00350
O8 -0.00277 -0.00397 -0.00285
O9 -0.00142 0.00024 0.00081
O10 0.00772 -0.00042 -0.00099
O11 0.07473 -0.03600 -0.02629
O12 0.18411 -0.06166 0.14497
O13 0.00002 -0.00153 0.00043
O14 -0.00276 -0.00060 -0.00908
O15 -0.00342 -0.00026 -0.00135
O16 -0.00014 -0.00185 0.00392
O17 -0.00271 0.00107 0.00107
O18 -0.00277 -0.00251 0.00194
O19 -0.00217 0.00045 -0.00203
O20 -0.00718 0.00070 0.00026
O21 -0.00431 0.00576 0.00502
O22 -0.00379 0.00361 0.00048
O23 -0.00267 0.00210 0.00122
O24 -0.00115 0.00024 -0.00319
O25 0.24996 0.12174 -0.12767
O26 -0.00151 -0.00157 -0.00566
O27 0.00339 -0.00676 0.00084
O28 0.00022 -0.00313 0.00183
O29 0.00130 0.00312 -0.00175
O30 -0.00365 0.00209 -0.00152
O31 -0.00120 -0.00497 0.00100
O32 0.00408 -0.00204 0.00068
O33 0.00602 0.00251 0.01193
O34 -0.00204 0.00478 -0.00178
O35 -0.00015 -0.00084 0.00013
O36 -0.00053 -0.00184 -0.00112
Se1 0.00547 -0.00178 0.00028
Se2 -0.00317 0.00653 -0.01840
Se3 0.00209 -0.00129 0.00285
Se4 -0.01507 0.00407 -0.00364
Se5 0.00080 0.00150 -0.00020
Se6 -0.00070 -0.00548 -0.00490
Se7 0.00244 -0.00019 0.01368
Se8 0.00078 0.00591 0.00246
Se9 -0.53581 -0.02666 -0.00473
Se10 0.00345 -0.00294 -0.00190
Se11 0.00132 0.01385 0.00490
Se12 0.00817 -0.00382 0.00054
Sr1 0.01094 -0.00119 0.01177
Sr2 0.01985 0.00281 -0.00987
Sr3 0.00236 0.00118 0.00066
Sr4 0.02864 -0.00914 -0.00779
Cd1 -0.00199 0.00014 0.00259
Cd2 -0.00105 -0.01153 0.00384
Cd3 -0.00692 -0.00327 0.00483
Cd4 0.00931 0.01780 0.00445
Eu1 -0.00204 0.00243 0.00028
Eu2 0.00096 -0.00292 0.00240
Eu3 0.00041 -0.00405 0.00008
Eu4 -0.01116 0.00380 -0.00322

Se9 moved by -0.01500 -0.00001 -0.00002
O1 -0.00190 -0.00259 0.00255
O2 0.00015 0.00080 -0.00057
O3 0.00183 -0.00178 0.00226
O4 0.00430 0.00290 -0.01003
O5 0.00029 0.00243 0.00179
O6 -0.00106 0.00230 -0.00216
O7 0.00091 -0.00204 0.00010
O8 0.00141 0.00421 0.00138
O9 -0.00118 0.00166 0.00110
O10 -0.00792 0.00306 0.00041
O11 -0.07368 0.03821 0.02904
O12 -0.17573 0.05693 -0.13849
O13 0.00177 0.00032 -0.00141
O14 0.00562 0.00248 0.00490
O15 0.00398 -0.00437 0.00229
O16 0.00043 -0.00227 0.00234
O17 0.00032 0.00008 0.00217
O18 0.00321 0.00410 -0.00322
O19 0.00285 0.00022 -0.00111
O20 0.00679 -0.00105 0.00054
O21 0.00164 -0.00380 -0.00110
O22 -0.00419 0.00119 -0.00333
O23 0.00120 0.00127 -0.00030
O24 0.00055 -0.00047 -0.00215
O25 -0.24069 -0.11298 0.12061
O26 -0.00050 0.00458 -0.00282
O27 0.00290 0.00246 0.00215
O28 -0.00144 -0.00199 0.00222
O29 -0.00125 -0.00399 0.00504
O30 0.00228 -0.00094 -0.00053
O31 0.00157 0.00442 -0.00429
O32 -0.00155 -0.00199 -0.00110
O33 -0.00572 -0.00125 -0.00831
O34 -0.00034 -0.00256 0.00057
O35 -0.00135 0.00093 -0.00263
O36 0.00209 0.00284 -0.00204
Se1 0.00416 -0.00021 -0.00108
Se2 0.00456 -0.00814 0.01396
Se3 -0.00213 0.00090 0.00022
Se4 0.00752 -0.00218 0.00404
Se5 -0.00068 -0.00131 0.00221
Se6 0.00419 0.00246 0.00169
Se7 -0.00532 0.00544 -0.01090
Se8 -0.00168 -0.00359 0.00078
Se9 0.52319 0.01572 0.00045
Se10 0.00046 -0.00251 -0.00150
Se11 -0.00632 -0.00488 0.00081
Se12 -0.00793 0.00158 -0.00088
Sr1 -0.01004 -0.00288 -0.01030
Sr2 -0.01728 -0.00523 0.00760
Sr3 -0.00144 0.00115 0.00091
Sr4 -0.02991 0.01310 0.00848
Cd1 0.00067 -0.00100 -0.00011
Cd2 0.00213 0.01606 -0.00489
Cd3 0.00582 0.00214 -0.00379
Cd4 -0.00500 -0.01584 -0.00462
Eu1 -0.00043 -0.00055 0.00022
Eu2 0.00047 0.00038 0.00039
Eu3 0.00118 -0.00006 -0.00145
Eu4 0.00628 -0.00387 0.00183

Se9 moved by 0.00631 0.01361 0.00001
O1 -0.00178 -0.00258 0.00281
O2 0.00016 0.00102 -0.00291
O3 -0.00069 0.00044 -0.00118
O4 -0.00203 0.00313 0.01045
O5 -0.00600 -0.01872 0.00187
O6 0.00161 0.00284 -0.00308
O7 0.00352 0.00822 -0.00640
O8 -0.00229 -0.01099 -0.00796
O9 -0.00212 -0.00065 0.00059
O10 0.00291 -0.00058 0.00114
O11 -0.00728 0.23302 0.11627
O12 0.01830 0.05662 -0.00840
O13 0.00001 -0.00142 0.00101
O14 -0.00334 0.00721 -0.00758
O15 -0.00305 0.00044 0.00049
O16 -0.00055 -0.00045 0.00595
O17 -0.00158 0.00104 0.00185
O18 -0.00707 -0.00637 0.00523
O19 -0.00173 -0.00226 -0.00209
O20 -0.00386 0.00443 -0.00024
O21 0.00312 0.00583 0.00387
O22 -0.00320 0.00651 0.00145
O23 -0.00094 0.00184 0.00038
O24 -0.00038 -0.00031 -0.00289
O25 0.22395 0.18392 -0.13621
O26 -0.00300 -0.00217 -0.00597
O27 -0.00114 -0.01049 -0.00013
O28 0.00106 -0.00579 0.00359
O29 0.00546 0.00557 0.00346
O30 -0.00071 0.00081 -0.00050
O31 -0.00146 -0.00448 -0.00078
O32 0.00142 -0.00206 -0.00064
O33 0.00101 0.00318 0.00240
O34 0.00400 -0.00134 -0.00145
O35 0.00037 -0.00304 0.00122
O36 -0.00118 -0.00420 -0.00142
Se1 0.00564 -0.00017 -0.00070
Se2 0.00158 0.00562 -0.01293
Se3 0.00027 -0.00053 0.00151
Se4 -0.00411 -0.00033 0.00543
Se5 -0.00011 0.00334 0.00015
Se6 -0.00153 -0.01103 -0.00784
Se7 0.00009 -0.00675 0.01180
Se8 0.00442 0.01104 0.00226
Se9 -0.25001 -0.53176 0.03207
Se10 -0.00099 0.00256 -0.00388
Se11 0.00931 0.02209 0.00771
Se12 0.00114 -0.00443 -0.00160
Sr1 0.00429 -0.00533 0.00698
Sr2 0.02483 -0.00180 -0.01025
Sr3 0.00114 0.00039 0.00002
Sr4 0.00067 -0.00331 -0.00047
Cd1 -0.00051 -0.00080 0.00150
Cd2 -0.00718 0.01188 -0.01526
Cd3 -0.01535 0.00556 0.01856
Cd4 0.02922 0.02624 0.00397
Eu1 -0.00095 0.00327 -0.00026
Eu2 -0.00047 -0.00088 0.00127
Eu3 -0.00075 0.00186 0.00182
Eu4 -0.01213 0.02509 -0.01604

Se9 moved by -0.00631 -0.01361 -0.00001
O1 -0.00251 -0.00042 0.00198
O2 -0.00039 0.00174 -0.00125
O3 0.00018 -0.00092 0.00059
O4 0.00239 -0.00556 -0.00507
O5 0.00469 0.01434 0.00146
O6 -0.00002 0.00027 -0.00025
O7 0.00098 -0.00615 0.00306
O8 0.00095 0.01133 0.00659
O9 -0.00046 0.00255 0.00137
O10 -0.00308 0.00318 -0.00170
O11 0.01026 -0.24881 -0.12660
O12 -0.01536 -0.05717 0.00396
O13 0.00178 0.00020 -0.00196
O14 0.00630 -0.00536 0.00332
O15 0.00364 -0.00506 0.00042
O16 0.00085 -0.00366 0.00035
O17 -0.00081 0.00009 0.00143
O18 0.00750 0.00800 -0.00649
O19 0.00242 0.00298 -0.00103
O20 0.00361 -0.00478 0.00104
O21 -0.00576 -0.00398 -0.00005
O22 -0.00480 -0.00171 -0.00432
O23 -0.00052 0.00156 0.00054
O24 -0.00023 0.00009 -0.00244
O25 -0.20748 -0.17251 0.12411
O26 0.00098 0.00523 -0.00259
O27 0.00741 0.00613 0.00311
O28 -0.00230 0.00070 0.00046
O29 -0.00533 -0.00639 -0.00014
O30 -0.00063 0.00022 -0.00152
O31 0.00182 0.00385 -0.00245
O32 0.00111 -0.00195 0.00023
O33 -0.00067 -0.00189 0.00130
O34 -0.00639 0.00359 0.00022
O35 -0.00187 0.00310 -0.00368
O36 0.00278 0.00516 -0.00173
Se1 0.00400 -0.00185 -0.00009
Se2 -0.00027 -0.00722 0.00831
Se3 -0.00031 0.00018 0.00150
Se4 -0.00347 0.00221 -0.00504
Se5 0.00021 -0.00311 0.00184
Se6 0.00508 0.00807 0.00464
Se7 -0.00305 0.01196 -0.00892
Se8 -0.00533 -0.00880 0.00091
Se9 0.23349 0.53271 -0.00697
Se10 0.00494 -0.00804 0.00047
Se11 -0.01430 -0.01322 -0.00195
Se12 -0.00106 0.00230 0.00126
Sr1 -0.00355 0.00110 -0.00578
Sr2 -0.02242 -0.00078 0.00811
Sr3 -0.00021 0.00193 0.00154
Sr4 -0.00136 0.00696 0.00097
Cd1 -0.00082 -0.00004 0.00093
Cd2 0.00855 -0.00726 0.01446
Cd3 0.01450 -0.00673 -0.01770
Cd4 -0.02548 -0.02450 -0.00426
Eu1 -0.00154 -0.00138 0.00076
Eu2 0.00191 -0.00168 0.00150
Eu3 0.00230 -0.00590 -0.00314
Eu4 0.00719 -0.02487 0.01438

Se9 moved by 0.00226 0.00079 0.01481
O1 -0.00114 -0.00057 0.00223
O2 -0.00004 0.00209 -0.00912
O3 -0.00551 0.00331 -0.00803
O4 0.00298 -0.00017 0.01062
O5 0.00153 -0.00188 0.00808
O6 0.00504 0.00385 -0.00819
O7 0.00196 0.00157 -0.00816
O8 -0.00054 -0.00539 -0.00614
O9 -0.00366 0.00219 -0.00432
O10 0.00760 0.00386 -0.00638
O11 -0.02021 0.14385 0.14372
O12 0.17733 -0.07373 0.24857
O13 0.00210 0.00016 -0.00407
O14 -0.00173 0.00480 -0.00014
O15 -0.00247 -0.00113 -0.00279
O16 0.00052 -0.00194 -0.00663
O17 -0.00280 0.00173 -0.00118
O18 0.00162 0.00175 -0.00229
O19 0.00121 0.00070 0.00010
O20 -0.00408 0.00044 0.00572
O21 0.00728 -0.00120 0.01086
O22 -0.00311 0.00325 -0.00576
O23 -0.00152 -0.00030 -0.00062
O24 -0.00086 -0.00023 -0.00590
O25 -0.07869 -0.05715 0.10906
O26 -0.00446 -0.00383 0.00163
O27 0.00398 -0.00124 0.00552
O28 -0.00027 -0.00391 0.00324
O29 -0.00466 0.00048 -0.00202
O30 -0.01277 0.00274 0.00542
O31 0.00125 0.00153 -0.00182
O32 0.00323 -0.00858 -0.00490
O33 0.00292 -0.00283 0.00128
O34 -0.00037 0.00060 0.00271
O35 -0.00122 0.00043 -0.00435
O36 -0.00142 0.00208 -0.00365
Se1 0.00405 -0.00054 0.00316
Se2 -0.00897 -0.00229 0.00018
Se3 0.00448 -0.00366 0.00795
Se4 -0.00826 0.00953 0.02029
Se5 0.00076 -0.00102 0.00510
Se6 -0.00058 -0.00561 0.01129
Se7 0.00819 0.00344 0.00971
Se8 0.00072 0.00248 0.00798
Se9 -0.09235 -0.00440 -0.54522
Se10 0.00051 -0.00191 -0.00512
Se11 -0.00158 0.00603 -0.00704
Se12 0.00369 -0.00053 -0.01488
Sr1 0.02030 0.00499 0.01466
Sr2 -0.00795 -0.00133 -0.00179
Sr3 -0.00084 0.00156 0.00586
Sr4 -0.00511 0.00324 -0.00701
Cd1 0.00012 -0.00124 0.00979
Cd2 0.00226 -0.03460 0.00248
Cd3 -0.01166 0.01115 0.01570
Cd4 0.02012 0.01356 -0.00575
Eu1 0.00028 0.00010 0.00424
Eu2 0.00088 -0.00236 0.00683
Eu3 0.00102 -0.00004 -0.00396
Eu4 0.00091 -0.01389 0.00322

Se9 moved by -0.00226 -0.00079 -0.01481
O1 -0.00315 -0.00245 0.00258
O2 -0.00020 0.00069 0.00492
O3 0.00494 -0.00372 0.00738
O4 -0.00244 -0.00204 -0.00521
O5 -0.00284 -0.00259 -0.00465
O6 -0.00337 -0.00071 0.00478
O7 0.00254 0.00050 0.00485
O8 -0.00077 0.00570 0.00468
O9 0.00106 -0.00028 0.00623
O10 -0.00766 -0.00122 0.00581
O11 0.02211 -0.15292 -0.14521
O12 -0.15841 0.06416 -0.23147
O13 -0.00028 -0.00135 0.00308
O14 0.00454 -0.00294 -0.00424
O15 0.00309 -0.00348 0.00364
O16 -0.00026 -0.00219 0.01291
O17 0.00038 -0.00057 0.00443
O18 -0.00115 -0.00009 0.00096
O19 -0.00049 0.00003 -0.00322
O20 0.00379 -0.00081 -0.00485
O21 -0.00988 0.00303 -0.00702
O22 -0.00496 0.00154 0.00289
O23 0.00006 0.00366 0.00154
O24 0.00027 0.00000 0.00055
O25 0.08163 0.05788 -0.10708
O26 0.00239 0.00680 -0.01001
O27 0.00229 -0.00305 -0.00250
O28 -0.00097 -0.00119 0.00078
O29 0.00479 -0.00129 0.00524
O30 0.01131 -0.00163 -0.00737
O31 -0.00090 -0.00215 -0.00140
O32 -0.00067 0.00446 0.00445
O33 -0.00253 0.00414 0.00247
O34 -0.00198 0.00160 -0.00389
O35 -0.00030 -0.00036 0.00183
O36 0.00296 -0.00108 0.00044
Se1 0.00557 -0.00144 -0.00397
Se2 0.01018 0.00073 -0.00496
Se3 -0.00446 0.00327 -0.00490
Se4 0.00065 -0.00750 -0.01956
Se5 -0.00064 0.00122 -0.00303
Se6 0.00420 0.00267 -0.01456
Se7 -0.01128 0.00171 -0.00670
Se8 -0.00163 -0.00024 -0.00473
Se9 0.07389 0.01825 0.52535
Se10 0.00338 -0.00357 0.00173
Se11 -0.00342 0.00284 0.01260
Se12 -0.00352 -0.00158 0.01440
Sr1 -0.01925 -0.00909 -0.01332
Sr2 0.01024 -0.00121 -0.00019
Sr3 0.00176 0.00075 -0.00426
Sr4 0.00437 0.00035 0.00740
Cd1 -0.00148 0.00033 -0.00730
Cd2 -0.00104 0.03876 -0.00349
Cd3 0.01083 -0.01245 -0.01473
Cd4 -0.01590 -0.01148 0.00570
Eu1 -0.00275 0.00182 -0.00375
Eu2 0.00055 -0.00018 -0.00400
Eu3 0.00058 -0.00396 0.00257
Eu4 -0.00572 0.01393 -0.00461

Se10 moved by 0.01500 0.00001 0.00002
O1 0.00398 -0.00219 0.00260
O2 0.00075 0.00101 -0.00074
O3 0.00100 -0.00070 -0.00019
O4 -0.00078 -0.00048 0.00399
O5 -0.00494 -0.00212 0.00293
O6 0.00136 0.00296 -0.00356
O7 0.00202 0.00145 -0.00195
O8 -0.00082 0.00216 -0.00515
O9 -0.00350 0.00194 -0.00156
O10 -0.00184 0.00236 0.00051
O11 0.00032 0.00409 0.00183
O12 0.00134 0.00059 -0.00124
O13 -0.00001 -0.00124 0.00083
O14 0.00337 -0.00086 -0.00311
O15 0.00408 -0.00599 -0.00257
O16 -0.00038 -0.00201 0.00328
O17 -0.00131 -0.00044 0.00157
O18 -0.00619 0.00078 -0.00246
O19 0.12795 0.13404 0.02167
O20 0.00063 -0.00788 0.00075
O21 -0.00129 -0.00284 0.00129
O22 -0.00527 0.00176 -0.00247
O23 0.00005 0.00139 0.00234
O24 0.00052 -0.00044 -0.00249
O25 -0.00327 0.00081 0.00047
O26 -0.00390 0.00122 0.00136
O27 -0.01166 0.00152 0.00051
O28 0.06548 -0.00043 -0.06856
O29 0.00385 0.00616 0.00528
O30 0.00454 -0.00235 0.00136
O31 -0.00349 -0.00356 -0.00229
O32 -0.00002 -0.00101 -0.00209
O33 -0.00203 0.00452 -0.00255
O34 0.26692 -0.12481 0.03678
O35 0.00015 -0.00077 0.00011
O36 -0.00137 -0.00234 0.00088
Se1 0.00474 -0.00198 -0.00299
Se2 0.00298 -0.00025 -0.00377
Se3 -0.00093 0.00129 0.00227
Se4 -0.00150 -0.00043 0.00311
Se5 -0.00027 0.00234 -0.00402
Se6 0.00328 -0.00200 -0.00155
Se7 -0.00854 0.00143 0.00325
Se8 0.00362 0.00129 0.01137
Se9 0.00186 -0.00543 -0.00316
Se10 -0.50172 -0.01804 0.00177
Se11 0.02321 0.00660 -0.00526
Se12 0.00297 0.01097 0.00222
Sr1 0.00105 0.00007 -0.00056
Sr2 0.01409 0.01426 0.00491
Sr3 0.00008 0.00216 0.00139
Sr4 -0.01951 -0.00607 -0.00213
Cd1 -0.00011 -0.00214 0.00212
Cd2 -0.00191 -0.00498 -0.00807
Cd3 -0.00570 -0.00083 0.00360
Cd4 0.00771 -0.00199 0.00117
Eu1 0.00110 0.00073 -0.00069
Eu2 -0.00309 -0.00284 0.00188
Eu3 0.01569 0.00549 0.02166
Eu4 0.02473 -0.00598 -0.01588

Se10 moved by -0.01500 -0.00001 -0.00002
O1 -0.00825 -0.00078 0.00211
O2 -0.00101 0.00178 -0.00357
O3 -0.00160 0.00029 -0.00049
O4 0.00133 -0.00179 0.00138
O5 0.00348 -0.00230 0.00055
O6 0.00028 0.00017 0.00017
O7 0.00250 0.00064 -0.00138
O8 -0.00055 -0.00184 0.00382
O9 0.00091 -0.00004 0.00354
O10 0.00177 0.00023 -0.00110
O11 0.00068 -0.00306 0.00028
O12 0.00238 -0.00173 -0.00143
O13 0.00184 0.00001 -0.00181
O14 -0.00041 0.00270 -0.00122
O15 -0.00348 0.00134 0.00345
O16 0.00066 -0.00209 0.00301
O17 -0.00109 0.00159 0.00168
O18 0.00654 0.00084 0.00125
O19 -0.13021 -0.14218 -0.02535
O20 -0.00092 0.00749 0.00010
O21 -0.00124 0.00478 0.00259
O22 -0.00280 0.00306 -0.00040
O23 -0.00153 0.00201 -0.00140
O24 -0.00115 0.00022 -0.00287
O25 0.00315 -0.00226 0.00156
O26 0.00190 0.00184 -0.00995
O27 0.01792 -0.00583 0.00246
O28 -0.06743 -0.00506 0.07273
O29 -0.00364 -0.00694 -0.00193
O30 -0.00593 0.00353 -0.00317
O31 0.00384 0.00289 -0.00096
O32 0.00259 -0.00305 0.00161
O33 0.00245 -0.00323 0.00613
O34 -0.24820 0.11501 -0.03102
O35 -0.00159 0.00082 -0.00260
O36 0.00297 0.00326 -0.00398
Se1 0.00488 -0.00006 0.00224
Se2 -0.00170 -0.00125 -0.00102
Se3 0.00095 -0.00170 0.00080
Se4 -0.00611 0.00237 -0.00257
Se5 0.00026 -0.00210 0.00600
Se6 0.00031 -0.00102 -0.00171
Se7 0.00549 0.00376 -0.00026
Se8 -0.00445 0.00096 -0.00825
Se9 -0.00114 0.00250 -0.00022
Se10 0.48819 0.03382 -0.01222
Se11 -0.02841 0.00213 0.01111
Se12 -0.00295 -0.01305 -0.00268
Sr1 -0.00015 -0.00422 0.00180
Sr2 -0.01159 -0.01689 -0.00696
Sr3 0.00086 0.00015 0.00020
Sr4 0.01858 0.00977 0.00252
Cd1 -0.00123 0.00129 0.00035
Cd2 0.00321 0.00953 0.00722
Cd3 0.00501 -0.00057 -0.00257
Cd4 -0.00361 0.00422 -0.00131
Eu1 -0.00359 0.00119 0.00121
Eu2 0.00449 0.00038 0.00111
Eu3 -0.01404 -0.00947 -0.02278
Eu4 -0.02933 0.00595 0.01416

Se10 moved by 0.00631 0.01361 0.00001
O1 0.00089 0.00398 -0.00062
O2 0.00054 0.00105 0.00207
O3 0.00092 -0.00098 -0.00033
O4 0.00049 -0.00372 0.00451
O5 0.00421 0.00582 0.00227
O6 0.00095 0.00156 -0.00196
O7 0.00280 -0.00058 -0.00143
O8 0.00291 0.00418 0.00023
O9 -0.00189 0.00243 0.00050
O10 0.00078 0.00123 0.00034
O11 0.00349 -0.00297 -0.00074
O12 0.00246 -0.00224 -0.00134
O13 -0.00184 -0.00210 0.00161
O14 0.00307 -0.00442 -0.00344
O15 0.00226 -0.00646 -0.00444
O16 -0.00012 -0.00239 0.00374
O17 -0.00216 -0.00137 0.00195
O18 -0.00203 0.00376 -0.00581
O19 0.16506 0.33768 0.04900
O20 -0.00261 -0.01408 -0.00094
O21 -0.00748 -0.00841 -0.00063
O22 -0.00513 -0.00010 -0.00205
O23 -0.00133 0.00346 0.00592
O24 0.00150 0.00090 -0.00202
O25 -0.00346 -0.00249 0.00179
O26 -0.00222 0.00305 0.00123
O27 -0.00239 0.00333 0.00212
O28 0.03162 0.05891 -0.05973
O29 0.00385 0.00045 -0.00091
O30 -0.00243 -0.00260 0.00000
O31 -0.00099 -0.00094 -0.00120
O32 0.00020 -0.00094 0.00132
O33 0.00243 0.00193 0.00274
O34 0.00402 0.06627 -0.00188
O35 -0.00369 0.00014 0.00134
O36 -0.00229 -0.00026 -0.00132
Se1 0.00252 -0.00601 -0.00453
Se2 0.00093 0.00041 -0.00506
Se3 0.00014 0.00164 -0.00003
Se4 -0.00371 0.00032 -0.00092
Se5 0.00638 0.00379 -0.00442
Se6 0.00213 -0.00003 -0.00175
Se7 -0.00563 0.00679 0.00456
Se8 -0.00121 -0.00739 0.00761
Se9 0.00080 0.00229 -0.00182
Se10 -0.21851 -0.51387 0.02604
Se11 0.01080 -0.00663 -0.00732
Se12 0.01374 0.01645 0.00643
Sr1 0.00156 0.00172 -0.00054
Sr2 0.01908 0.02104 0.00710
Sr3 0.00109 0.00285 0.00100
Sr4 -0.01775 0.03022 -0.01971
Cd1 -0.00098 -0.00022 0.00150
Cd2 -0.00644 0.00546 0.00701
Cd3 -0.00947 0.01750 -0.01234
Cd4 0.00190 0.00067 0.00156
Eu1 -0.00020 0.00002 -0.00161
Eu2 -0.00218 -0.01045 0.00119
Eu3 0.00743 -0.00438 0.00556
Eu4 0.00525 -0.00527 -0.00140

Se10 moved by -0.00631 -0.01361 -0.00001
O1 -0.00520 -0.00695 0.00550
O2 -0.00079 0.00176 -0.00638
O3 -0.00150 0.00058 -0.00036
O4 0.00003 0.00153 0.00082
O5 -0.00558 -0.01020 0.00114
O6 0.00067 0.00155 -0.00139
O7 0.00173 0.00267 -0.00188
O8 -0.00429 -0.00384 -0.00166
O9 -0.00071 -0.00053 0.00145
O10 -0.00087 0.00138 -0.00092
O11 -0.00245 0.00400 0.00281
O12 0.00128 0.00107 -0.00133
O13 0.00367 0.00091 -0.00261
O14 -0.00020 0.00639 -0.00081
O15 -0.00173 0.00190 0.00542
O16 0.00040 -0.00175 0.00256
O17 -0.00024 0.00255 0.00130
O18 0.00249 -0.00219 0.00459
O19 -0.18510 -0.37075 -0.05630
O20 0.00233 0.01375 0.00172
O21 0.00484 0.01027 0.00448
O22 -0.00288 0.00489 -0.00076
O23 -0.00014 -0.00013 -0.00507
O24 -0.00212 -0.00116 -0.00332
O25 0.00339 0.00095 0.00025
O26 0.00022 -0.00005 -0.00975
O27 0.00876 -0.00766 0.00086
O28 -0.03329 -0.06479 0.06201
O29 -0.00379 -0.00136 0.00424
O30 0.00102 0.00380 -0.00191
O31 0.00136 0.00034 -0.00204
O32 0.00237 -0.00316 -0.00177
O33 -0.00203 -0.00071 0.00087
O34 -0.00771 -0.06376 0.00025
O35 0.00224 -0.00004 -0.00387
O36 0.00388 0.00128 -0.00182
Se1 0.00713 0.00414 0.00374
Se2 0.00037 -0.00197 0.00032
Se3 -0.00013 -0.00206 0.00313
Se4 -0.00391 0.00165 0.00143
Se5 -0.00635 -0.00368 0.00645
Se6 0.00140 -0.00294 -0.00153
Se7 0.00275 -0.00165 -0.00168
Se8 0.00043 0.00975 -0.00439
Se9 -0.00007 -0.00516 -0.00158
Se10 0.24505 0.54290 -0.02366
Se11 -0.01583 0.01566 0.01308
Se12 -0.01339 -0.01849 -0.00677
Sr1 -0.00072 -0.00581 0.00183
Sr2 -0.01697 -0.02383 -0.00930
Sr3 -0.00015 -0.00055 0.00056
Sr4 0.01739 -0.02702 0.02067
Cd1 -0.00037 -0.00066 0.00097
Cd2 0.00752 -0.00103 -0.00784
Cd3 0.00850 -0.01879 0.01312
Cd4 0.00227 0.00140 -0.00166
Eu1 -0.00230 0.00190 0.00211
Eu2 0.00366 0.00807 0.00169
Eu3 -0.00595 0.00019 -0.00703
Eu4 -0.01037 0.00542 -0.00001

Se10 moved by 0.00226 0.00079 0.01481
O1 0.00578 -0.00033 -0.00814
O2 0.00005 0.00207 -0.01496
O3 -0.00270 0.00018 -0.00418
O4 0.00007 -0.00059 0.00201
O5 0.00509 -0.00034 0.00224
O6 0.00167 0.00317 -0.00478
O7 0.00218 0.00333 -0.00292
O8 -0.00964 -0.00047 -0.00244
O9 -0.00572 0.00191 -0.00435
O10 -0.00006 0.00093 -0.00284
O11 -0.00096 0.00347 0.00655
O12 0.00226 -0.00165 -0.00002
O13 0.00544 0.00083 -0.00471
O14 0.00094 0.00157 0.00199
O15 0.00019 -0.00414 0.00077
O16 0.00082 -0.00110 -0.00035
O17 -0.00038 0.00255 -0.00066
O18 -0.00581 -0.00212 0.00259
O19 0.04713 0.08423 0.06975
O20 0.00112 -0.00165 0.00362
O21 0.00646 0.00433 0.01376
O22 -0.00431 0.00465 -0.00222
O23 -0.00001 0.00521 -0.00175
O24 -0.00513 0.00138 -0.01156
O25 -0.00076 -0.00019 0.00238
O26 -0.00045 0.00275 -0.00579
O27 0.00000 -0.00152 0.00388
O28 -0.06277 -0.01968 0.33275
O29 0.00221 -0.00431 0.00375
O30 -0.00574 -0.00735 0.00164
O31 -0.00133 -0.00193 -0.00363
O32 0.00161 -0.00307 -0.00539
O33 -0.00354 0.00345 -0.00297
O34 0.07133 -0.03160 0.06725
O35 0.00407 -0.00051 -0.00434
O36 0.00368 -0.00069 0.00152
Se1 0.00119 -0.01131 0.01504
Se2 0.00114 -0.00053 -0.00037
Se3 0.00136 -0.00348 0.01062
Se4 -0.00206 0.00046 0.00615
Se5 -0.01195 -0.00292 0.00562
Se6 0.00192 -0.00407 0.00130
Se7 -0.00107 0.00506 -0.00131
Se8 0.01201 0.00646 0.00946
Se9 0.00038 -0.00399 -0.00518
Se10 -0.07173 -0.01597 -0.50988
Se11 -0.00571 -0.00260 0.00082
Se12 0.00324 0.00854 -0.01588
Sr1 -0.00006 -0.00263 0.00248
Sr2 0.00376 0.00208 -0.00285
Sr3 0.00040 -0.00116 0.00450
Sr4 -0.00350 -0.01915 0.00132
Cd1 -0.00080 -0.00229 0.00501
Cd2 -0.00527 0.01467 0.00913
Cd3 0.00961 -0.03066 0.00672
Cd4 0.00234 0.00161 -0.00688
Eu1 -0.00141 0.00231 0.00530
Eu2 -0.00106 0.01016 0.02579
Eu3 0.01780 0.00226 0.01856
Eu4 -0.00327 0.00437 -0.01399

Se10 moved by -0.00226 -0.00079 -0.01481
O1 -0.00992 -0.00264 0.01298
O2 -0.00030 0.00067 0.01083
O3 0.00215 -0.00064 0.00352
O4 0.00046 -0.00166 0.00342
O5 -0.00635 -0.00408 0.00123
O6 -0.00005 -0.00004 0.00143
O7 0.00234 -0.00126 -0.00042
O8 0.00840 0.00079 0.00096
O9 0.00318 -0.00003 0.00629
O10 0.00001 0.00166 0.00229
O11 0.00198 -0.00243 -0.00450
O12 0.00151 0.00048 -0.00260
O13 -0.00362 -0.00204 0.00371
O14 0.00202 0.00027 -0.00637
O15 0.00039 -0.00043 0.00005
O16 -0.00053 -0.00301 0.00663
O17 -0.00205 -0.00145 0.00393
O18 0.00631 0.00379 -0.00395
O19 -0.04625 -0.08397 -0.07232
O20 -0.00147 0.00115 -0.00278
O21 -0.00910 -0.00252 -0.00996
O22 -0.00375 0.00013 -0.00066
O23 -0.00147 -0.00171 0.00274
O24 0.00455 -0.00156 0.00622
O25 0.00063 -0.00134 -0.00034
O26 -0.00157 0.00027 -0.00260
O27 0.00632 -0.00276 -0.00086
O28 0.06910 0.02215 -0.35783
O29 -0.00211 0.00356 -0.00051
O30 0.00420 0.00836 -0.00353
O31 0.00166 0.00128 0.00041
O32 0.00089 -0.00095 0.00503
O33 0.00399 -0.00218 0.00665
O34 -0.07058 0.03255 -0.06871
O35 -0.00562 0.00053 0.00182
O36 -0.00213 0.00169 -0.00474
Se1 0.00827 0.00904 -0.01566
Se2 0.00015 -0.00097 -0.00449
Se3 -0.00133 0.00315 -0.00765
Se4 -0.00556 0.00146 -0.00571
Se5 0.01206 0.00318 -0.00351
Se6 0.00166 0.00109 -0.00454
Se7 -0.00193 0.00007 0.00439
Se8 -0.01307 -0.00422 -0.00616
Se9 0.00033 0.00113 0.00174
Se10 0.06470 0.00435 0.53544
Se11 0.00083 0.01153 0.00475
Se12 -0.00300 -0.01059 0.01534
Sr1 0.00090 -0.00145 -0.00129
Sr2 -0.00128 -0.00457 0.00090
Sr3 0.00055 0.00344 -0.00291
Sr4 0.00273 0.02287 -0.00113
Cd1 -0.00057 0.00145 -0.00254
Cd2 0.00627 -0.00998 -0.01003
Cd3 -0.01058 0.02982 -0.00577
Cd4 0.00184 0.00050 0.00683
Eu1 -0.00110 -0.00040 -0.00485
Eu2 0.00259 -0.01287 -0.02332
Eu3 -0.01597 -0.00637 -0.01999
Eu4 -0.00170 -0.00428 0.01271

Se11 moved by 0.01500 0.00001 0.00002
O1 -0.00812 0.00051 -0.00305
O2 -0.00080 0.00147 -0.00177
O3 -0.00182 -0.00041 -0.00113
O4 0.00447 -0.00233 0.00148
O5 0.12158 0.12220 0.02762
O6 0.00065 0.00081 -0.00097
O7 0.00226 0.00006 -0.00161
O8 0.00095 0.00054 0.00300
O9 -0.00015 0.00088 0.00138
O10 0.00524 -0.00267 -0.00509
O11 -0.00106 -0.00710 0.00165
O12 0.00154 -0.00511 -0.00033
O13 0.00243 0.00103 -0.00340
O14 0.00111 0.00248 -0.00147
O15 -0.00142 -0.00120 0.00079
O16 0.00074 -0.00248 0.00348
O17 -0.00162 0.00061 0.00169
O18 0.00578 0.00020 -0.00138
O19 -0.00320 -0.00043 -0.00065
O20 -0.00075 0.00390 0.00106
O21 -0.00273 0.00130 0.00185
O22 -0.00323 0.00208 -0.00102
O23 -0.00080 0.00334 -0.00189
O24 -0.00163 0.00054 -0.00480
O25 0.00359 -0.00561 0.00263
O26 0.06252 0.00965 -0.06608
O27 0.26495 -0.11172 0.02359
O28 -0.00354 -0.00288 0.00746
O29 -0.00275 -0.00297 0.00099
O30 -0.00439 0.00094 -0.00124
O31 0.00346 0.00650 0.00261
O32 0.00205 -0.00283 0.00063
O33 -0.00134 -0.00207 0.00383
O34 -0.01598 0.00502 -0.00211
O35 -0.00218 0.00039 -0.00347
O36 -0.00401 0.00429 -0.00911
Se1 0.00533 -0.00395 0.00952
Se2 -0.00799 -0.00363 -0.00114
Se3 0.00207 -0.00049 0.00189
Se4 -0.00454 0.00321 -0.00345
Se5 0.00208 -0.00116 0.00467
Se6 0.00125 -0.00015 -0.00123
Se7 0.00011 0.00243 0.00124
Se8 -0.00272 -0.00121 -0.00065
Se9 0.00421 0.00976 -0.00197
Se10 0.02787 0.00004 -0.00918
Se11 -0.47995 -0.01620 0.01497
Se12 0.00292 -0.00411 -0.00163
Sr1 -0.00212 -0.00196 0.00216
Sr2 -0.00115 -0.00888 -0.00705
Sr3 0.00100 -0.00033 0.00176
Sr4 0.00462 -0.00148 0.00117
Cd1 -0.00143 0.00061 0.00233
Cd2 0.01499 0.01677 0.00853
Cd3 0.00045 0.00129 -0.00139
Cd4 -0.02566 -0.01110 -0.00189
Eu1 -0.00394 -0.00014 -0.00016
Eu2 0.00323 -0.00153 0.00050
Eu3 0.02577 -0.00563 -0.01379
Eu4 0.01186 0.00888 0.01961

Se11 moved by -0.01500 -0.00001 -0.00002
O1 0.00391 -0.00353 0.00775
O2 0.00056 0.00129 -0.00241
O3 0.00129 -0.00005 0.00048
O4 -0.00399 0.00016 0.00396
O5 -0.12041 -0.11875 -0.02420
O6 0.00093 0.00233 -0.00239
O7 0.00226 0.00200 -0.00171
O8 -0.00221 -0.00023 -0.00444
O9 -0.00239 0.00101 0.00061
O10 -0.00537 0.00531 0.00457
O11 0.00210 0.00818 0.00037
O12 0.00217 0.00399 -0.00236
O13 -0.00065 -0.00225 0.00245
O14 0.00180 -0.00056 -0.00288
O15 0.00198 -0.00339 0.00012
O16 -0.00046 -0.00168 0.00291
O17 -0.00079 0.00049 0.00159
O18 -0.00535 0.00140 0.00014
O19 0.00408 0.00111 -0.00260
O20 0.00046 -0.00427 -0.00028
O21 0.00010 0.00055 0.00199
O22 -0.00478 0.00270 -0.00179
O23 -0.00063 0.00006 0.00282
O24 0.00106 -0.00076 -0.00053
O25 -0.00384 0.00400 -0.00070
O26 -0.06397 -0.00616 0.05718
O27 -0.28031 0.11973 -0.02730
O28 0.00227 -0.00223 -0.00331
O29 0.00290 0.00220 0.00234
O30 0.00297 0.00010 -0.00074
O31 -0.00320 -0.00719 -0.00591
O32 0.00043 -0.00123 -0.00106
O33 0.00172 0.00340 -0.00031
O34 0.01367 -0.00282 0.00092
O35 0.00065 -0.00034 0.00104
O36 0.00558 -0.00333 0.00597
Se1 0.00418 0.00189 -0.01023
Se2 0.00936 0.00211 -0.00367
Se3 -0.00207 0.00016 0.00114
Se4 -0.00293 -0.00128 0.00400
Se5 -0.00197 0.00139 -0.00271
Se6 0.00231 -0.00281 -0.00209
Se7 -0.00309 0.00270 0.00175
Se8 0.00181 0.00352 0.00383
Se9 -0.00343 -0.01276 -0.00144
Se10 -0.02375 -0.00534 0.00565
Se11 0.49360 0.00435 -0.00168
Se12 -0.00275 0.00202 0.00123
Sr1 0.00290 -0.00195 -0.00097
Sr2 0.00346 0.00622 0.00492
Sr3 -0.00006 0.00264 -0.00020
Sr4 -0.00533 0.00499 -0.00063
Cd1 0.00008 -0.00147 0.00011
Cd2 -0.01393 -0.01222 -0.00953
Cd3 -0.00137 -0.00240 0.00232
Cd4 0.03004 0.01322 0.00191
Eu1 0.00149 0.00195 0.00044
Eu2 -0.00178 -0.00105 0.00225
Eu3 -0.02449 0.00170 0.01271
Eu4 -0.01682 -0.00884 -0.02140

Se11 moved by 0.00631 0.01361 0.00001
O1 -0.00570 0.00522 -0.00644
O2 -0.00051 0.00131 -0.00150
O3 -0.00193 -0.00191 -0.00081
O4 0.00346 -0.00710 -0.00156
O5 0.17726 0.33361 0.05232
O6 -0.00167 -0.00077 0.00051
O7 0.00142 -0.00126 -0.00114
O8 -0.00211 0.00347 0.00892
O9 0.00105 0.00287 0.00273
O10 0.00303 -0.00314 -0.00718
O11 -0.00318 -0.01216 0.00034
O12 -0.00083 -0.00912 -0.00088
O13 0.00136 -0.00017 -0.00148
O14 0.00197 -0.00046 -0.00038
O15 0.00117 -0.00257 0.00088
O16 0.00035 -0.00318 0.00710
O17 -0.00056 -0.00164 0.00234
O18 0.00363 0.00452 -0.00607
O19 0.00586 0.00800 -0.00113
O20 0.00205 -0.00476 -0.00096
O21 -0.00221 -0.00062 0.00151
O22 -0.00351 0.00128 -0.00126
O23 0.00291 0.00435 0.00228
O24 0.00096 0.00073 -0.00300
O25 -0.00567 -0.00770 0.00208
O26 0.03269 0.06928 -0.07143
O27 0.00762 0.06415 -0.00092
O28 -0.00190 -0.00063 0.00713
O29 -0.00113 -0.00125 0.00186
O30 -0.00449 -0.00139 -0.00002
O31 0.00375 0.00445 -0.00370
O32 -0.00156 -0.00239 0.00238
O33 -0.00294 -0.00060 0.00224
O34 -0.00727 0.00642 -0.00037
O35 -0.00231 0.00167 0.00044
O36 0.00146 0.00170 -0.00201
Se1 -0.00201 -0.01019 0.00658
Se2 -0.00598 0.00172 0.00377
Se3 0.00130 0.00080 0.00172
Se4 0.00213 0.00570 -0.00477
Se5 0.00013 -0.00131 -0.00005
Se6 0.00272 0.00115 -0.00354
Se7 -0.00115 0.00411 -0.00097
Se8 -0.00508 -0.00789 -0.00227
Se9 0.01039 0.01695 -0.00232
Se10 0.01489 -0.01376 -0.01099
Se11 -0.22711 -0.51175 0.04297
Se12 0.00154 0.00320 -0.00064
Sr1 -0.00396 0.01550 -0.00863
Sr2 -0.00550 0.00490 0.00719
Sr3 0.00011 0.00204 0.00090
Sr4 -0.00092 0.00203 0.00144
Cd1 -0.00021 0.00147 0.00233
Cd2 0.02121 0.02323 0.01289
Cd3 0.00134 0.00259 -0.00165
Cd4 -0.02175 0.02969 -0.02609
Eu1 -0.00258 -0.00839 -0.00492
Eu2 0.00186 -0.00241 -0.00057
Eu3 0.01040 -0.00762 -0.00186
Eu4 0.00572 -0.00196 0.00666

Se11 moved by -0.00631 -0.01361 -0.00001
O1 0.00139 -0.00817 0.01114
O2 0.00025 0.00147 -0.00269
O3 0.00134 0.00149 0.00013
O4 -0.00283 0.00478 0.00686
O5 -0.15947 -0.30619 -0.04628
O6 0.00326 0.00386 -0.00386
O7 0.00310 0.00331 -0.00217
O8 0.00082 -0.00306 -0.01021
O9 -0.00359 -0.00096 -0.00073
O10 -0.00308 0.00569 0.00650
O11 0.00418 0.01318 0.00174
O12 0.00454 0.00802 -0.00184
O13 0.00045 -0.00103 0.00049
O14 0.00098 0.00232 -0.00391
O15 -0.00061 -0.00205 0.00003
O16 -0.00008 -0.00099 -0.00070
O17 -0.00186 0.00277 0.00092
O18 -0.00318 -0.00294 0.00475
O19 -0.00511 -0.00734 -0.00205
O20 -0.00238 0.00442 0.00177
O21 -0.00045 0.00249 0.00232
O22 -0.00451 0.00349 -0.00154
O23 -0.00434 -0.00097 -0.00132
O24 -0.00151 -0.00096 -0.00231
O25 0.00550 0.00608 -0.00016
O26 -0.03440 -0.06577 0.06573
O27 0.00029 -0.06891 0.00432
O28 0.00064 -0.00442 -0.00308
O29 0.00126 0.00040 0.00145
O30 0.00301 0.00249 -0.00197
O31 -0.00335 -0.00495 0.00047
O32 0.00406 -0.00172 -0.00277
O33 0.00333 0.00183 0.00132
O34 0.00484 -0.00420 -0.00084
O35 0.00078 -0.00160 -0.00291
O36 0.00008 -0.00068 -0.00123
Se1 0.01145 0.00811 -0.00738
Se2 0.00712 -0.00324 -0.00840
Se3 -0.00126 -0.00118 0.00132
Se4 -0.00963 -0.00364 0.00527
Se5 0.00000 0.00151 0.00208
Se6 0.00084 -0.00409 0.00020
Se7 -0.00183 0.00107 0.00391
Se8 0.00413 0.01006 0.00548
Se9 -0.00979 -0.01996 -0.00097
Se10 -0.01091 0.00814 0.00755
Se11 0.20120 0.48853 -0.04243
Se12 -0.00135 -0.00535 0.00024
Sr1 0.00489 -0.01952 0.00999
Sr2 0.00803 -0.00751 -0.00939
Sr3 0.00083 0.00029 0.00067
Sr4 0.00013 0.00163 -0.00094
Cd1 -0.00115 -0.00232 0.00016
Cd2 -0.01971 -0.01854 -0.01371
Cd3 -0.00219 -0.00377 0.00253
Cd4 0.02536 -0.02722 0.02548
Eu1 0.00007 0.01014 0.00526
Eu2 -0.00040 -0.00016 0.00334
Eu3 -0.00859 0.00358 0.00044
Eu4 -0.01055 0.00226 -0.00810

Se11 moved by 0.00226 0.00079 0.01481
O1 -0.00661 -0.00481 0.00618
O2 0.00039 0.00197 -0.00558
O3 -0.00018 0.00165 -0.00144
O4 -0.00002 -0.00045 0.00880
O5 0.04592 0.07265 0.06713
O6 0.00505 0.00347 -0.00581
O7 0.00266 0.00226 -0.00359
O8 0.00111 0.00204 -0.00368
O9 -0.00485 0.00228 -0.00630
O10 -0.00183 -0.00119 0.00145
O11 -0.00038 -0.00226 0.00217
O12 0.00591 0.00095 0.00506
O13 0.00224 0.00076 -0.00404
O14 0.00143 0.00203 -0.00292
O15 0.00000 -0.00231 -0.00210
O16 0.00085 -0.00021 -0.00571
O17 -0.00170 0.00358 -0.00059
O18 0.00544 0.00180 -0.00912
O19 0.00670 0.00319 -0.00200
O20 -0.00106 0.00101 0.00456
O21 -0.00138 0.00054 0.00272
O22 -0.00574 0.00281 -0.00440
O23 -0.00676 0.00269 -0.00137
O24 -0.00589 0.00080 -0.00744
O25 -0.00571 -0.00853 0.00395
O26 -0.06347 -0.04269 0.36596
O27 0.07653 -0.03129 0.06580
O28 -0.00005 -0.00116 -0.00009
O29 -0.00107 -0.00191 -0.00028
O30 -0.00211 0.00042 0.00183
O31 0.00269 -0.00747 -0.00060
O32 0.00528 -0.00212 -0.00321
O33 0.00371 0.00023 0.00440
O34 -0.00371 0.00204 0.00173
O35 -0.00040 -0.00145 -0.00671
O36 -0.00362 0.00302 -0.00745
Se1 0.01982 0.00155 0.00545
Se2 0.00180 0.00529 -0.00654
Se3 -0.00049 -0.00268 0.00439
Se4 -0.01463 -0.00251 0.00467
Se5 0.00144 -0.00023 0.00752
Se6 0.00201 -0.00333 0.00598
Se7 -0.00105 0.00255 0.00422
Se8 -0.00415 -0.00491 0.01479
Se9 0.00344 0.00529 -0.01210
Se10 -0.00215 -0.01040 -0.00345
Se11 -0.06240 0.02087 -0.52847
Se12 0.00210 -0.00295 -0.00367
Sr1 0.00462 -0.02214 0.00274
Sr2 -0.00314 0.01001 0.00707
Sr3 0.00062 -0.00075 0.00446
Sr4 -0.00043 0.00210 -0.00578
Cd1 -0.00072 -0.00247 0.00457
Cd2 0.00094 0.00571 -0.00490
Cd3 -0.00113 -0.00195 0.00256
Cd4 -0.00363 -0.02163 0.00350
Eu1 -0.00307 0.01044 0.02543
Eu2 0.00096 -0.00004 0.00657
Eu3 -0.00335 0.00304 -0.01242
Eu4 0.01323 0.00479 0.01610

Se11 moved by -0.00226 -0.00079 -0.01481
O1 0.00230 0.00174 -0.00127
O2 -0.00064 0.00080 0.00139
O3 -0.00037 -0.00207 0.00080
O4 0.00051 -0.00170 -0.00327
O5 -0.04753 -0.07693 -0.06416
O6 -0.00344 -0.00034 0.00247
O7 0.00187 -0.00016 0.00026
O8 -0.00240 -0.00179 0.00220
O9 0.00224 -0.00042 0.00825
O10 0.00172 0.00373 -0.00195
O11 0.00144 0.00342 -0.00014
O12 -0.00217 -0.00202 -0.00773
O13 -0.00043 -0.00198 0.00305
O14 0.00151 -0.00013 -0.00145
O15 0.00056 -0.00229 0.00297
O16 -0.00057 -0.00387 0.01196
O17 -0.00072 -0.00243 0.00385
O18 -0.00510 -0.00020 0.00779
O19 -0.00606 -0.00251 -0.00122
O20 0.00075 -0.00140 -0.00374
O21 -0.00128 0.00134 0.00107
O22 -0.00231 0.00200 0.00155
O23 0.00523 0.00071 0.00236
O24 0.00525 -0.00102 0.00213
O25 0.00572 0.00713 -0.00199
O26 0.05461 0.03646 -0.34553
O27 -0.07288 0.02800 -0.06229
O28 -0.00118 -0.00392 0.00404
O29 0.00122 0.00110 0.00358
O30 0.00066 0.00067 -0.00379
O31 -0.00230 0.00669 -0.00258
O32 -0.00270 -0.00191 0.00280
O33 -0.00328 0.00102 -0.00076
O34 0.00134 0.00014 -0.00297
O35 -0.00107 0.00146 0.00415
O36 0.00515 -0.00204 0.00421
Se1 -0.01004 -0.00354 -0.00636
Se2 -0.00048 -0.00670 0.00160
Se3 0.00050 0.00230 -0.00137
Se4 0.00704 0.00442 -0.00424
Se5 -0.00132 0.00049 -0.00544
Se6 0.00154 0.00031 -0.00921
Se7 -0.00194 0.00259 -0.00119
Se8 0.00337 0.00732 -0.01163
Se9 -0.00275 -0.00835 0.00877
Se10 0.00597 0.00491 0.00018
Se11 0.06735 -0.00366 0.50524
Se12 -0.00189 0.00080 0.00328
Sr1 -0.00373 0.01789 -0.00158
Sr2 0.00567 -0.01275 -0.00917
Sr3 0.00033 0.00305 -0.00289
Sr4 -0.00037 0.00153 0.00623
Cd1 -0.00063 0.00164 -0.00211
Cd2 0.00012 -0.00132 0.00373
Cd3 0.00028 0.00078 -0.00158
Cd4 0.00781 0.02366 -0.00330
Eu1 0.00051 -0.00843 -0.02460
Eu2 0.00048 -0.00252 -0.00374
Eu3 0.00494 -0.00704 0.01088
Eu4 -0.01835 -0.00464 -0.01758

Se12 moved by 0.01500 0.00001 0.00002
O1 -0.00432 -0.00254 0.00393
O2 -0.00058 0.00203 -0.00056
O3 -0.00210 0.00023 -0.00020
O4 -0.00471 -0.00103 -0.00474
O5 -0.00365 -0.00322 0.00138
O6 0.00005 0.00085 -0.00076
O7 0.00074 0.00118 -0.00194
O8 -0.00272 0.00028 -0.00019
O9 -0.00211 0.00123 0.00052
O10 -0.00406 0.00318 -0.00223
O11 -0.00404 0.00027 -0.00052
O12 -0.00457 0.00220 -0.00021
O13 0.00349 -0.00082 -0.00010
O14 -0.00394 -0.00215 0.00938
O15 0.00497 -0.00457 0.00179
O16 -0.00007 -0.00158 0.00179
O17 0.00040 0.00278 0.00226
O18 -0.00057 0.00189 -0.00092
O19 -0.00096 -0.00639 -0.00146
O20 0.06506 -0.02657 -0.00794
O21 0.21717 -0.03703 0.16679
O22 -0.00629 0.00436 -0.00296
O23 -0.00069 -0.00055 -0.00136
O24 -0.00052 -0.00081 -0.00256
O25 -0.00206 0.00176 0.00097
O26 -0.00066 0.00201 -0.00562
O27 0.00024 0.00185 0.00016
O28 -0.00130 -0.00739 0.00063
O29 -0.00209 -0.00531 0.00331
O30 0.19632 0.05571 -0.13493
O31 0.00189 0.00297 -0.00412
O32 0.00170 -0.00249 0.00042
O33 -0.00081 -0.00098 0.00233
O34 0.00134 -0.00241 -0.00137
O35 0.00195 -0.00035 -0.00046
O36 0.00551 0.00150 0.00736
Se1 0.00572 0.00187 -0.00058
Se2 0.00422 -0.00481 0.01062
Se3 0.00068 -0.00352 -0.00388
Se4 -0.00323 0.00186 -0.00092
Se5 -0.01205 0.00244 -0.00435
Se6 0.00386 -0.00237 -0.00057
Se7 -0.00185 0.00987 -0.01152
Se8 0.00026 0.00078 0.00214
Se9 0.00839 -0.00391 0.00082
Se10 0.00499 0.01081 0.00027
Se11 0.00034 0.00472 0.00444
Se12 -0.49036 0.01158 -0.02694
Sr1 -0.00241 -0.01074 -0.00187
Sr2 -0.00512 -0.01375 0.00016
Sr3 -0.00116 0.00111 0.00156
Sr4 0.00834 0.01633 0.00313
Cd1 0.00118 -0.00059 0.00107
Cd2 0.01326 0.00641 -0.00809
Cd3 0.01006 -0.00085 0.00820
Cd4 0.01928 -0.00457 -0.00485
Eu1 -0.00095 -0.00025 0.00123
Eu2 -0.00002 0.00110 0.00150
Eu3 -0.00834 -0.00101 0.00136
Eu4 -0.00306 -0.00259 -0.00080

Se12 moved by -0.01500 -0.00001 -0.00002
O1 0.00002 -0.00048 0.00086
O2 0.00031 0.00074 -0.00358
O3 0.00147 -0.00064 -0.00042
O4 0.00531 -0.00118 0.01000
O5 0.00235 -0.00119 0.00199
O6 0.00156 0.00226 -0.00259
O7 0.00375 0.00088 -0.00137
O8 0.00141 0.00009 -0.00117
O9 -0.00046 0.00067 0.00146
O10 0.00396 -0.00055 0.00162
O11 0.00513 0.00075 0.00261
O12 0.00837 -0.00342 -0.00252
O13 -0.00166 -0.00039 -0.00087
O14 0.00689 0.00398 -0.01349
O15 -0.00431 -0.00007 -0.00087
O16 0.00033 -0.00253 0.00454
O17 -0.00281 -0.00166 0.00105
O18 0.00100 -0.00024 -0.00037
O19 0.00168 0.00718 -0.00169
O20 -0.06547 0.02518 0.00837
O21 -0.22831 0.04144 -0.17608
O22 -0.00178 0.00048 0.00008
O23 -0.00076 0.00399 0.00236
O24 -0.00006 0.00059 -0.00274
O25 0.00191 -0.00334 0.00110
O26 -0.00137 0.00106 -0.00289
O27 0.00605 -0.00616 0.00282
O28 0.00005 0.00231 0.00339
O29 0.00220 0.00441 0.00004
O30 -0.20338 -0.05950 0.14220
O31 -0.00148 -0.00355 0.00088
O32 0.00085 -0.00160 -0.00084
O33 0.00124 0.00222 0.00127
O34 -0.00377 0.00455 0.00016
O35 -0.00344 0.00040 -0.00202
O36 -0.00383 -0.00051 -0.01051
Se1 0.00388 -0.00393 -0.00025
Se2 -0.00298 0.00321 -0.01520
Se3 -0.00061 0.00314 0.00680
Se4 -0.00437 0.00012 0.00143
Se5 0.01208 -0.00218 0.00641
Se6 -0.00026 -0.00059 -0.00273
Se7 -0.00117 -0.00459 0.01423
Se8 -0.00118 0.00146 0.00106
Se9 -0.00771 0.00114 -0.00426
Se10 -0.00093 -0.01639 -0.00366
Se11 -0.00531 0.00415 0.00131
Se12 0.50427 -0.01025 0.03074
Sr1 0.00348 0.00663 0.00302
Sr2 0.00772 0.01106 -0.00206
Sr3 0.00207 0.00121 -0.00001
Sr4 -0.00928 -0.01261 -0.00259
Cd1 -0.00251 -0.00028 0.00139
Cd2 -0.01216 -0.00209 0.00735
Cd3 -0.01088 -0.00032 -0.00741
Cd4 -0.01494 0.00652 0.00469
Eu1 -0.00154 0.00214 -0.00075
Eu2 0.00145 -0.00364 0.00127
Eu3 0.00985 -0.00281 -0.00287
Eu4 -0.00186 0.00276 -0.00069

Se12 moved by 0.00631 0.01361 0.00001
O1 -0.00661 -0.00793 0.00738
O2 -0.00063 0.00279 0.00181
O3 -0.00196 0.00261 0.00441
O4 -0.00287 0.00385 -0.00195
O5 -0.00329 -0.00488 0.00117
O6 0.00038 0.00126 -0.00070
O7 0.00195 0.00246 -0.00128
O8 -0.00152 -0.00025 -0.00083
O9 -0.00134 0.00026 0.00140
O10 -0.00237 0.00310 -0.00137
O11 -0.00217 0.00234 0.00034
O12 0.00098 0.00753 -0.00361
O13 0.00263 0.00059 -0.00162
O14 -0.00471 0.00517 0.00691
O15 0.00101 -0.00402 0.00334
O16 0.00019 -0.00283 0.00073
O17 0.00080 0.00667 0.00131
O18 0.00053 -0.00201 0.00067
O19 -0.00478 -0.01511 -0.00233
O20 -0.00633 0.27617 0.07668
O21 0.06011 0.04263 0.04210
O22 -0.00398 0.00474 -0.00135
O23 -0.00161 -0.00784 -0.00581
O24 -0.00132 -0.00200 -0.00299
O25 0.00368 0.00012 0.00110
O26 0.00013 -0.00099 -0.00347
O27 0.00584 -0.00321 0.00048
O28 -0.00200 -0.00426 -0.00020
O29 -0.00194 -0.00494 0.00215
O30 0.13545 0.09907 -0.11939
O31 0.00478 0.00370 -0.00070
O32 0.00221 -0.00467 0.00090
O33 -0.00207 -0.00321 0.00094
O34 -0.00447 -0.00752 -0.00242
O35 -0.00005 -0.00098 -0.00174
O36 0.00243 0.00133 -0.00126
Se1 0.00816 0.00851 -0.00171
Se2 0.00139 -0.00778 0.00676
Se3 -0.00192 -0.00554 -0.00856
Se4 -0.00417 0.00339 -0.00007
Se5 -0.00297 0.00010 0.00564
Se6 0.00171 -0.00249 -0.00137
Se7 0.00060 0.00879 -0.00802
Se8 0.00087 0.00316 0.00067
Se9 0.00134 -0.00477 0.00033
Se10 0.01407 0.01537 0.00552
Se11 -0.00410 0.01016 0.00193
Se12 -0.19555 -0.47647 0.01621
Sr1 -0.01199 -0.00493 0.01856
Sr2 -0.01303 0.01816 -0.02771
Sr3 -0.00004 -0.00017 0.00110
Sr4 0.02439 0.02305 0.00502
Cd1 0.00064 -0.00147 -0.00001
Cd2 0.02112 0.00358 -0.00782
Cd3 0.00333 -0.00205 0.00320
Cd4 0.00357 -0.00392 -0.00064
Eu1 -0.00206 0.00163 0.00043
Eu2 0.00097 0.00197 0.00082
Eu3 -0.00899 0.01846 -0.01201
Eu4 -0.00438 0.00353 0.00091

Se12 moved by -0.00631 -0.01361 -0.00001
O1 0.00233 0.00490 -0.00261
O2 0.00037 -0.00002 -0.00596
O3 0.00137 -0.00302 -0.00500
O4 0.00339 -0.00605 0.00728
O5 0.00198 0.00040 0.00220
O6 0.00124 0.00188 -0.00267
O7 0.00255 -0.00037 -0.00206
O8 0.00021 0.00057 -0.00056
O9 -0.00122 0.00162 0.00057
O10 0.00226 -0.00049 0.00079
O11 0.00311 -0.00128 0.00177
O12 0.00273 -0.00864 0.00095
O13 -0.00078 -0.00178 0.00061
O14 0.00766 -0.00314 -0.01115
O15 -0.00040 -0.00059 -0.00242
O16 0.00008 -0.00129 0.00552
O17 -0.00320 -0.00548 0.00195
O18 -0.00009 0.00361 -0.00193
O19 0.00547 0.01576 -0.00077
O20 0.00512 -0.25378 -0.06726
O21 -0.06189 -0.03993 -0.03721
O22 -0.00409 0.00015 -0.00155
O23 0.00013 0.01116 0.00668
O24 0.00071 0.00177 -0.00235
O25 -0.00378 -0.00157 0.00095
O26 -0.00215 0.00402 -0.00503
O27 0.00049 -0.00113 0.00253
O28 0.00074 -0.00090 0.00433
O29 0.00205 0.00411 0.00116
O30 -0.14383 -0.10123 0.12776
O31 -0.00441 -0.00432 -0.00255
O32 0.00033 0.00059 -0.00134
O33 0.00245 0.00447 0.00262
O34 0.00208 0.00971 0.00124
O35 -0.00144 0.00099 -0.00076
O36 -0.00079 -0.00034 -0.00192
Se1 0.00146 -0.01047 0.00095
Se2 -0.00009 0.00619 -0.01146
Se3 0.00191 0.00511 0.01146
Se4 -0.00342 -0.00145 0.00060
Se5 0.00304 0.00019 -0.00350
Se6 0.00190 -0.00052 -0.00187
Se7 -0.00355 -0.00355 0.01083
Se8 -0.00178 -0.00087 0.00253
Se9 -0.00053 0.00181 -0.00376
Se10 -0.01018 -0.02090 -0.00905
Se11 -0.00091 -0.00121 0.00380
Se12 0.20253 0.45338 -0.03664
Sr1 0.01276 0.00079 -0.01719
Sr2 0.01512 -0.02062 0.02524
Sr3 0.00096 0.00246 0.00050
Sr4 -0.02481 -0.01915 -0.00440
Cd1 -0.00198 0.00061 0.00247
Cd2 -0.01992 0.00094 0.00694
Cd3 -0.00403 0.00102 -0.00217
Cd4 0.00060 0.00602 0.00051
Eu1 -0.00044 0.00028 0.00008
Eu2 0.00049 -0.00451 0.00195
Eu3 0.01063 -0.02252 0.01078
Eu4 -0.00049 -0.00339 -0.00244

Se12 moved by 0.00226 0.00079 0.01481
O1 0.00133 0.00325 -0.00124
O2 -0.00007 0.00098 -0.01328
O3 0.00109 0.00014 -0.00584
O4 -0.00091 0.00105 0.00597
O5 0.00031 -0.00152 0.00368
O6 0.00198 0.00284 -0.00496
O7 0.00084 0.00062 -0.00432
O8 -0.00080 -0.00138 -0.00175
O9 -0.00178 0.00113 -0.00242
O10 -0.00177 0.00188 -0.00236
O11 -0.00694 0.00455 0.00792
O12 0.00992 -0.00644 0.00752
O13 0.00669 0.00135 -0.00716
O14 0.00365 0.00244 0.00202
O15 0.00321 -0.00010 -0.00277
O16 0.00050 -0.00137 -0.00404
O17 -0.00130 0.00192 -0.00586
O18 0.00042 0.00244 -0.00190
O19 0.00027 -0.00125 0.00301
O20 -0.00405 0.09391 0.08770
O21 0.19153 -0.03694 0.24518
O22 -0.00831 0.00728 -0.00732
O23 -0.00101 0.00031 -0.00213
O24 -0.00249 0.00068 -0.00740
O25 -0.00449 0.00116 0.00539
O26 -0.00113 0.00003 -0.00263
O27 0.00408 -0.00303 0.00490
O28 -0.00562 -0.01349 0.00750
O29 0.00064 0.00093 0.00158
O30 -0.10822 -0.05615 0.16778
O31 -0.00477 -0.00061 -0.00499
O32 0.00081 -0.00153 -0.00352
O33 -0.00131 0.00324 -0.00015
O34 0.00107 0.00079 0.00561
O35 0.00107 -0.00644 -0.00500
O36 0.00403 -0.00247 -0.00280
Se1 0.00421 -0.00160 0.00597
Se2 0.00845 0.00111 0.00251
Se3 -0.00200 -0.00499 0.01756
Se4 -0.00343 -0.00047 0.00421
Se5 -0.00727 0.00828 0.02086
Se6 0.00593 -0.00451 0.00473
Se7 -0.00668 0.00013 0.00496
Se8 -0.00129 0.00125 0.00568
Se9 0.00217 -0.00385 -0.01586
Se10 0.00548 0.00609 -0.01724
Se11 -0.00361 0.00501 -0.00026
Se12 -0.08843 0.01398 -0.54679
Sr1 -0.00984 0.01389 0.01654
Sr2 0.00075 -0.03413 -0.00228
Sr3 0.00150 0.00030 0.00820
Sr4 0.00951 0.00846 -0.00370
Cd1 -0.00292 -0.00015 0.00648
Cd2 -0.01667 0.00156 0.00141
Cd3 0.02107 0.00530 0.01985
Cd4 -0.00085 0.00247 -0.00673
Eu1 -0.00112 0.00067 0.00542
Eu2 0.00234 -0.00123 0.00631
Eu3 0.00744 -0.02087 0.00399
Eu4 -0.00313 0.00308 -0.00371

Se12 moved by -0.00226 -0.00079 -0.01481
O1 -0.00564 -0.00633 0.00610
O2 -0.00016 0.00180 0.00911
O3 -0.00161 -0.00056 0.00522
O4 0.00160 -0.00326 -0.00054
O5 -0.00166 -0.00297 -0.00031
O6 -0.00037 0.00027 0.00161
O7 0.00369 0.00145 0.00100
O8 -0.00051 0.00171 0.00035
O9 -0.00079 0.00078 0.00440
O10 0.00167 0.00071 0.00183
O11 0.00797 -0.00352 -0.00588
O12 -0.00623 0.00535 -0.01020
O13 -0.00494 -0.00257 0.00624
O14 -0.00070 -0.00059 -0.00639
O15 -0.00268 -0.00452 0.00368
O16 -0.00023 -0.00276 0.01036
O17 -0.00109 -0.00076 0.00908
O18 0.00002 -0.00082 0.00063
O19 0.00043 0.00200 -0.00619
O20 0.00328 -0.09098 -0.08717
O21 -0.21362 0.04313 -0.26248
O22 0.00032 -0.00250 0.00449
O23 -0.00047 0.00306 0.00312
O24 0.00192 -0.00091 0.00212
O25 0.00439 -0.00266 -0.00340
O26 -0.00090 0.00301 -0.00585
O27 0.00216 -0.00126 -0.00194
O28 0.00446 0.00845 -0.00353
O29 -0.00051 -0.00175 0.00172
O30 0.09875 0.05177 -0.16317
O31 0.00510 -0.00004 0.00180
O32 0.00174 -0.00253 0.00311
O33 0.00176 -0.00198 0.00378
O34 -0.00342 0.00141 -0.00685
O35 -0.00259 0.00655 0.00254
O36 -0.00242 0.00342 -0.00046
Se1 0.00542 -0.00041 -0.00684
Se2 -0.00709 -0.00261 -0.00739
Se3 0.00193 0.00457 -0.01456
Se4 -0.00417 0.00242 -0.00374
Se5 0.00742 -0.00814 -0.01907
Se6 -0.00239 0.00154 -0.00802
Se7 0.00377 0.00504 -0.00198
Se8 0.00039 0.00102 -0.00246
Se9 -0.00141 0.00094 0.01255
Se10 -0.00156 -0.01158 0.01402
Se11 -0.00133 0.00392 0.00599
Se12 0.11636 -0.01854 0.56145
Sr1 0.01063 -0.01780 -0.01535
Sr2 0.00167 0.03185 0.00037
Sr3 -0.00055 0.00206 -0.00666
Sr4 -0.01040 -0.00489 0.00415
Cd1 0.00158 -0.00071 -0.00404
Cd2 0.01796 0.00287 -0.00244
Cd3 -0.02206 -0.00647 -0.01898
Cd4 0.00508 -0.00033 0.00670
Eu1 -0.00136 0.00122 -0.00498
Eu2 -0.00091 -0.00135 -0.00353
Eu3 -0.00589 0.01681 -0.00537
Eu4 -0.00177 -0.00302 0.00224

Sr1 moved by 0.01500 0.00001 0.00002
O1 -0.00594 -0.00819 0.00641
O2 0.00218 0.00290 -0.00486
O3 0.01372 -0.00283 0.00019
O4 -0.00286 -0.00035 0.00349
O5 0.00056 -0.00085 0.00109
O6 -0.00740 -0.00002 0.00321
O7 0.00374 0.00159 -0.00060
O8 -0.00036 -0.00125 -0.00193
O9 -0.00102 -0.00001 -0.00016
O10 -0.00351 0.00143 0.00068
O11 -0.00077 -0.00477 -0.00500
O12 0.01813 0.00695 0.00691
O13 -0.00052 -0.00022 -0.00053
O14 -0.00058 0.00147 -0.00106
O15 -0.00141 -0.00202 -0.00025
O16 0.00638 -0.00159 0.00321
O17 0.01904 -0.00123 0.01276
O18 0.00118 0.00082 -0.00129
O19 0.00026 -0.00109 -0.00060
O20 0.01340 0.00251 -0.01067
O21 0.00326 0.00153 0.00645
O22 -0.00187 0.00134 -0.00184
O23 0.02191 0.00072 -0.00169
O24 -0.00572 -0.00213 -0.00902
O25 0.00209 0.00258 -0.00458
O26 0.00644 0.00060 -0.00580
O27 0.00182 -0.00082 0.00083
O28 -0.00080 -0.00244 0.00240
O29 -0.00107 -0.00059 0.00135
O30 0.00428 0.00327 -0.00123
O31 -0.00146 0.00087 -0.00137
O32 -0.00284 0.00526 0.00293
O33 -0.00874 0.00361 -0.00033
O34 -0.00256 0.00136 -0.00037
O35 -0.00115 0.00094 -0.00104
O36 0.00030 0.00112 -0.00148
Se1 0.01313 0.02230 0.00812
Se2 0.00705 -0.00259 -0.00280
Se3 -0.01966 -0.01163 0.00414
Se4 0.02721 -0.01238 -0.01074
Se5 0.00045 -0.00082 0.00110
Se6 -0.00093 -0.00183 -0.00291
Se7 0.00064 0.00264 0.00087
Se8 -0.00126 0.00177 0.00321
Se9 0.01077 -0.00202 0.01666
Se10 0.00256 -0.00177 -0.00233
Se11 -0.00501 0.00071 0.00773
Se12 -0.00287 -0.01330 -0.00943
Sr1 -0.12557 -0.00367 -0.01233
Sr2 -0.00219 0.00022 -0.00224
Sr3 0.01082 0.00031 0.01075
Sr4 0.01262 0.00284 -0.00622
Cd1 0.00095 0.00332 -0.00178
Cd2 -0.00047 0.01520 -0.00130
Cd3 -0.00323 0.00075 0.00209
Cd4 0.00465 0.00127 0.00034
Eu1 -0.00420 -0.00128 -0.00100
Eu2 0.00349 -0.00238 0.00118
Eu3 0.00436 -0.00607 0.00007
Eu4 -0.00139 -0.00203 0.00059

Sr1 moved by -0.01500 -0.00001 -0.00002
O1 0.00162 0.00515 -0.00160
O2 -0.00243 -0.00015 0.00070
O3 -0.01439 0.00211 -0.00070
O4 0.00339 -0.00186 0.00190
O5 -0.00185 -0.00357 0.00229
O6 0.00902 0.00316 -0.00659
O7 0.00075 0.00044 -0.00272
O8 -0.00094 0.00158 0.00053
O9 -0.00155 0.00190 0.00211
O10 0.00342 0.00120 -0.00126
O11 0.00179 0.00584 0.00709
O12 -0.01567 -0.00869 -0.01061
O13 0.00233 -0.00097 -0.00046
O14 0.00353 0.00042 -0.00326
O15 0.00198 -0.00258 0.00112
O16 -0.00616 -0.00255 0.00312
O17 -0.02101 0.00172 -0.00885
O18 -0.00074 0.00081 0.00002
O19 0.00046 0.00182 -0.00252
O20 -0.01340 -0.00309 0.01073
O21 -0.00591 0.00033 -0.00262
O22 -0.00612 0.00342 -0.00099
O23 -0.02163 0.00363 0.00280
O24 0.00509 0.00189 0.00367
O25 -0.00223 -0.00412 0.00667
O26 -0.00847 0.00254 -0.00275
O27 0.00443 -0.00349 0.00215
O28 -0.00045 -0.00265 0.00165
O29 0.00119 -0.00023 0.00196
O30 -0.00572 -0.00222 -0.00078
O31 0.00182 -0.00146 -0.00187
O32 0.00539 -0.00938 -0.00338
O33 0.00913 -0.00235 0.00390
O34 0.00020 0.00085 -0.00083
O35 -0.00036 -0.00088 -0.00145
O36 0.00127 -0.00014 -0.00170
Se1 -0.00338 -0.02410 -0.00886
Se2 -0.00575 0.00100 -0.00199
Se3 0.01957 0.01146 -0.00119
Se4 -0.03561 0.01470 0.01158
Se5 -0.00033 0.00103 0.00094
Se6 0.00450 -0.00107 -0.00047
Se7 -0.00361 0.00253 0.00212
Se8 0.00034 0.00050 0.00002
Se9 -0.01019 -0.00094 -0.02030
Se10 0.00136 -0.00372 -0.00108
Se11 0.00001 0.00814 -0.00188
Se12 0.00300 0.01120 0.00903
Sr1 0.12616 -0.00025 0.01428
Sr2 0.00458 -0.00280 0.00019
Sr3 -0.00983 0.00198 -0.00901
Sr4 -0.01326 0.00079 0.00656
Cd1 -0.00226 -0.00421 0.00428
Cd2 0.00169 -0.01080 0.00035
Cd3 0.00236 -0.00190 -0.00117
Cd4 -0.00051 0.00084 -0.00043
Eu1 0.00173 0.00313 0.00147
Eu2 -0.00205 -0.00017 0.00164
Eu3 -0.00276 0.00208 -0.00143
Eu4 -0.00350 0.00214 -0.00211

Sr1 moved by 0.00631 0.01361 0.00001
O1 -0.00790 -0.00977 0.00665
O2 0.00064 -0.00087 0.00569
O3 0.00637 0.00131 -0.00035
O4 -0.00048 -0.00131 0.00226
O5 -0.00405 -0.01018 0.00251
O6 0.00020 0.00282 -0.00227
O7 0.00456 0.00706 -0.00057
O8 -0.00120 -0.00128 -0.00087
O9 -0.00211 -0.00177 0.00056
O10 -0.00305 -0.00029 -0.00006
O11 -0.00097 -0.00316 -0.00294
O12 0.01376 0.01065 0.00469
O13 0.00085 -0.00049 -0.00022
O14 0.00124 0.00160 -0.00296
O15 -0.00056 -0.00186 -0.00021
O16 0.00419 0.00701 0.00491
O17 -0.00014 0.01047 -0.00080
O18 -0.00038 0.00030 0.00038
O19 -0.00141 -0.00157 -0.00021
O20 0.00399 0.00721 -0.00088
O21 -0.00098 0.00218 -0.00032
O22 -0.00579 0.00563 -0.00341
O23 0.01544 0.00568 -0.00188
O24 -0.00672 -0.00190 -0.00878
O25 0.00347 0.00426 -0.00296
O26 -0.00175 0.01284 0.00191
O27 0.00832 -0.00653 0.00467
O28 -0.00081 -0.00378 0.00352
O29 0.00028 0.00014 0.00122
O30 0.00589 -0.00539 -0.01057
O31 0.00166 -0.00258 -0.00191
O32 0.00114 0.00036 0.00058
O33 -0.00230 0.00167 0.00206
O34 -0.00179 0.00039 -0.00033
O35 0.00010 -0.00110 -0.00193
O36 0.00146 -0.00008 -0.00124
Se1 0.02173 0.02429 0.00769
Se2 0.00154 -0.00093 -0.00207
Se3 -0.01450 0.02355 -0.01744
Se4 -0.00147 -0.00517 -0.00091
Se5 -0.00082 0.00110 0.00095
Se6 -0.00021 -0.00998 0.00661
Se7 -0.00079 0.00178 0.00259
Se8 0.00049 0.00311 0.00126
Se9 0.00552 -0.00525 0.01260
Se10 0.00417 0.00052 -0.00296
Se11 -0.00358 0.02049 -0.01449
Se12 -0.00899 -0.00529 0.01163
Sr1 -0.05399 -0.09852 -0.00456
Sr2 0.00048 -0.00389 -0.00146
Sr3 0.00321 -0.00536 0.00511
Sr4 0.00623 -0.00136 -0.00553
Cd1 0.00469 -0.00028 -0.00396
Cd2 0.01011 0.01945 0.00409
Cd3 -0.00028 -0.00102 0.00049
Cd4 0.00267 0.00441 -0.00109
Eu1 -0.00454 0.00864 0.00486
Eu2 0.00176 0.00111 0.00171
Eu3 -0.00118 0.00208 0.00009
Eu4 -0.00335 -0.00116 -0.00115

Sr1 moved by -0.00631 -0.01361 -0.00001
O1 0.00357 0.00679 -0.00185
O2 -0.00092 0.00362 -0.00987
O3 -0.00746 -0.00278 0.00024
O4 0.00103 -0.00094 0.00313
O5 0.00275 0.00570 0.00087
O6 0.00137 0.00030 -0.00106
O7 -0.00004 -0.00502 -0.00278
O8 -0.00010 0.00161 -0.00053
O9 -0.00046 0.00366 0.00139
O10 0.00301 0.00287 -0.00050
O11 0.00199 0.00418 0.00498
O12 -0.01095 -0.01203 -0.00808
O13 0.00095 -0.00072 -0.00075
O14 0.00170 0.00028 -0.00136
O15 0.00113 -0.00274 0.00110
O16 -0.00395 -0.01106 0.00174
O17 -0.00222 -0.00958 0.00420
O18 0.00082 0.00133 -0.00165
O19 0.00211 0.00231 -0.00290
O20 -0.00436 -0.00773 0.00175
O21 -0.00168 -0.00035 0.00414
O22 -0.00224 -0.00085 0.00057
O23 -0.01541 -0.00157 0.00296
O24 0.00606 0.00170 0.00343
O25 -0.00360 -0.00577 0.00501
O26 -0.00057 -0.00870 -0.01062
O27 -0.00201 0.00217 -0.00168
O28 -0.00044 -0.00131 0.00054
O29 -0.00015 -0.00095 0.00209
O30 -0.00747 0.00640 0.00869
O31 -0.00130 0.00194 -0.00132
O32 0.00138 -0.00438 -0.00099
O33 0.00267 -0.00038 0.00152
O34 -0.00058 0.00183 -0.00088
O35 -0.00160 0.00116 -0.00057
O36 0.00011 0.00106 -0.00194
Se1 -0.01178 -0.02610 -0.00837
Se2 -0.00030 -0.00057 -0.00275
Se3 0.01489 -0.02408 0.02076
Se4 -0.00594 0.00704 0.00136
Se5 0.00094 -0.00087 0.00107
Se6 0.00378 0.00703 -0.00989
Se7 -0.00219 0.00338 0.00039
Se8 -0.00139 -0.00084 0.00197
Se9 -0.00482 0.00234 -0.01603
Se10 -0.00023 -0.00602 -0.00046
Se11 -0.00149 -0.01140 0.02014
Se12 0.00927 0.00343 -0.01204
Sr1 0.05487 0.09415 0.00523
Sr2 0.00192 0.00127 -0.00058
Sr3 -0.00230 0.00761 -0.00353
Sr4 -0.00695 0.00491 0.00597
Cd1 -0.00607 -0.00056 0.00646
Cd2 -0.00908 -0.01515 -0.00514
Cd3 -0.00059 -0.00012 0.00045
Cd4 0.00146 -0.00226 0.00099
Eu1 0.00199 -0.00668 -0.00432
Eu2 -0.00030 -0.00368 0.00109
Eu3 0.00279 -0.00612 -0.00143
Eu4 -0.00155 0.00125 -0.00037

Sr1 moved by 0.00226 0.00079 0.01481
O1 -0.00470 -0.00442 0.00703
O2 0.00053 0.00448 -0.00835
O3 0.00297 -0.00038 0.00786
O4 -0.00010 -0.00174 0.00749
O5 0.00005 0.00018 0.00258
O6 0.00036 0.00063 -0.00072
O7 0.00564 0.00589 -0.00685
O8 -0.00019 -0.00076 -0.00344
O9 -0.00186 0.00155 -0.00140
O10 -0.00011 0.00081 0.00303
O11 -0.00083 -0.00408 -0.00469
O12 0.01386 0.00616 0.01127
O13 0.00129 0.00058 -0.00226
O14 0.00271 0.00135 -0.00687
O15 -0.00035 -0.00211 -0.00243
O16 0.00399 0.00501 0.01208
O17 0.01360 -0.00357 0.01890
O18 0.00050 0.00140 -0.00375
O19 0.00184 0.00200 -0.00266
O20 -0.00727 -0.00385 0.01799
O21 -0.00534 -0.00027 -0.00636
O22 -0.00967 0.00566 -0.00883
O23 0.00301 0.00092 0.00746
O24 -0.00098 -0.00093 -0.00233
O25 -0.00218 0.00192 -0.00627
O26 0.00009 0.00287 0.00161
O27 0.00110 -0.00038 0.00152
O28 -0.00038 -0.00256 -0.00131
O29 0.00090 0.00022 -0.00066
O30 -0.00063 -0.00783 0.00200
O31 -0.00096 -0.00061 0.00124
O32 0.00216 -0.00202 0.00147
O33 0.00313 0.00003 0.00693
O34 -0.00107 0.00090 -0.00068
O35 -0.00095 -0.00080 -0.00302
O36 -0.00047 0.00074 -0.00516
Se1 0.00991 0.00762 -0.00283
Se2 0.00266 0.00057 -0.00892
Se3 -0.00407 -0.02238 0.00653
Se4 -0.01065 0.00267 -0.00648
Se5 0.00101 -0.00027 0.00594
Se6 0.00078 -0.00665 0.02348
Se7 -0.00217 0.00097 0.00679
Se8 -0.00041 0.00089 0.00559
Se9 0.01274 0.00009 0.01369
Se10 0.00100 -0.00319 0.00026
Se11 -0.00134 -0.00591 0.00509
Se12 -0.00318 0.01761 0.01449
Sr1 -0.03198 -0.00668 -0.11649
Sr2 0.00029 -0.00388 0.01175
Sr3 0.01273 0.00167 0.00688
Sr4 -0.00521 -0.00145 -0.00302
Cd1 -0.00640 -0.00270 0.00202
Cd2 0.00267 0.01078 -0.00876
Cd3 0.00105 -0.00173 0.00957
Cd4 0.00264 0.00155 0.00233
Eu1 -0.00310 0.00675 -0.00279
Eu2 0.00154 -0.00233 0.00423
Eu3 0.00199 -0.00046 -0.00557
Eu4 -0.00217 -0.00049 0.00380

Sr1 moved by -0.00226 -0.00079 -0.01481
O1 0.00044 0.00147 -0.00226
O2 -0.00079 -0.00170 0.00420
O3 -0.00355 -0.00022 -0.00843
O4 0.00064 -0.00049 -0.00213
O5 -0.00134 -0.00463 0.00075
O6 0.00119 0.00248 -0.00259
O7 -0.00107 -0.00379 0.00345
O8 -0.00111 0.00111 0.00205
O9 -0.00071 0.00034 0.00339
O10 0.00002 0.00179 -0.00359
O11 0.00187 0.00515 0.00673
O12 -0.01130 -0.00779 -0.01462
O13 0.00050 -0.00179 0.00131
O14 0.00022 0.00053 0.00253
O15 0.00091 -0.00250 0.00332
O16 -0.00373 -0.00825 -0.00417
O17 -0.01527 0.00395 -0.01500
O18 -0.00008 0.00019 0.00248
O19 -0.00115 -0.00128 -0.00048
O20 0.00792 0.00310 -0.01852
O21 0.00268 0.00216 0.01019
O22 0.00161 -0.00085 0.00594
O23 -0.00439 0.00259 -0.00647
O24 0.00041 0.00071 -0.00293
O25 0.00219 -0.00342 0.00834
O26 -0.00211 0.00026 -0.01022
O27 0.00516 -0.00394 0.00142
O28 -0.00086 -0.00251 0.00535
O29 -0.00076 -0.00104 0.00397
O30 -0.00083 0.00894 -0.00406
O31 0.00131 -0.00002 -0.00447
O32 0.00036 -0.00200 -0.00186
O33 -0.00274 0.00124 -0.00336
O34 -0.00129 0.00132 -0.00055
O35 -0.00055 0.00086 0.00054
O36 0.00203 0.00025 0.00199
Se1 -0.00031 -0.00975 0.00190
Se2 -0.00137 -0.00210 0.00413
Se3 0.00404 0.02190 -0.00362
Se4 0.00321 -0.00077 0.00691
Se5 -0.00088 0.00049 -0.00394
Se6 0.00271 0.00379 -0.02631
Se7 -0.00082 0.00419 -0.00381
Se8 -0.00049 0.00139 -0.00241
Se9 -0.01226 -0.00311 -0.01710
Se10 0.00293 -0.00232 -0.00364
Se11 -0.00367 0.01486 0.00089
Se12 0.00351 -0.01993 -0.01498
Sr1 0.03214 0.00353 0.11744
Sr2 0.00217 0.00135 -0.01393
Sr3 -0.01161 0.00065 -0.00531
Sr4 0.00446 0.00508 0.00357
Cd1 0.00502 0.00182 0.00039
Cd2 -0.00149 -0.00634 0.00788
Cd3 -0.00193 0.00053 -0.00862
Cd4 0.00150 0.00057 -0.00240
Eu1 0.00059 -0.00481 0.00320
Eu2 -0.00010 -0.00024 -0.00146
Eu3 -0.00039 -0.00358 0.00425
Eu4 -0.00274 0.00062 -0.00530

Sr2 moved by 0.01500 0.00001 0.00002
O1 -0.00161 -0.00215 0.00132
O2 0.00080 -0.00021 -0.00203
O3 0.00068 -0.00099 -0.00029
O4 -0.00161 -0.00037 0.00228
O5 0.00132 -0.00015 0.00223
O6 -0.00102 0.00177 0.00076
O7 -0.00218 -0.00269 -0.00280
O8 0.00066 0.00224 -0.00038
O9 -0.00109 0.00244 -0.00154
O10 -0.00117 0.00165 0.00012
O11 -0.00346 -0.00757 -0.00091
O12 0.00300 -0.00540 0.00575
O13 0.00084 0.00094 0.00038
O14 -0.00953 0.00819 -0.00313
O15 0.01137 -0.00047 -0.01184
O16 0.00024 -0.00150 -0.00204
O17 -0.00039 0.00032 0.00118
O18 0.01526 -0.00797 0.00295
O19 0.01394 0.00604 0.00304
O20 0.00681 0.00290 0.00382
O21 0.00810 0.00471 0.00471
O22 0.00096 0.00739 0.00451
O23 0.00044 0.00136 -0.00084
O24 0.00112 -0.00067 -0.00192
O25 0.02107 -0.00371 -0.00333
O26 -0.00137 0.00230 -0.00256
O27 0.00259 -0.00045 0.00198
O28 -0.00220 -0.00724 0.00748
O29 -0.00922 -0.00629 0.00123
O30 0.00085 0.00069 -0.00209
O31 -0.00024 -0.00014 -0.00159
O32 0.00012 -0.00157 0.00064
O33 -0.00135 0.00104 0.00225
O34 -0.00842 0.00125 -0.00186
O35 -0.00227 0.00091 -0.00132
O36 0.00092 0.00281 -0.00152
Se1 0.00329 -0.00065 0.00040
Se2 0.00148 -0.00149 -0.00249
Se3 -0.00071 0.00071 0.00164
Se4 -0.00215 0.00105 -0.00161
Se5 -0.00049 -0.00193 0.00062
Se6 0.01576 0.00096 0.01174
Se7 0.02496 -0.00095 -0.00422
Se8 -0.00894 -0.00512 0.00633
Se9 0.01871 0.01587 -0.01453
Se10 0.01485 0.01130 -0.00182
Se11 -0.00477 -0.00192 -0.00091
Se12 -0.00643 -0.01351 0.00086
Sr1 -0.00293 -0.00128 0.00014
Sr2 -0.12367 -0.00712 -0.00995
Sr3 -0.00487 -0.00057 -0.00329
Sr4 0.01082 0.00031 0.01238
Cd1 0.00170 -0.00134 0.00092
Cd2 -0.00108 0.00577 -0.00110
Cd3 -0.00103 0.00897 0.00147
Cd4 0.00656 -0.00268 0.00141
Eu1 -0.00018 -0.00051 0.00040
Eu2 0.00321 0.00391 -0.00456
Eu3 0.00277 -0.00208 0.00031
Eu4 0.00921 -0.00708 0.00116

Sr2 moved by -0.01500 -0.00001 -0.00002
O1 -0.00268 -0.00086 0.00347
O2 -0.00105 0.00297 -0.00216
O3 -0.00125 0.00056 -0.00037
O4 0.00216 -0.00185 0.00308
O5 -0.00263 -0.00430 0.00115
O6 0.00265 0.00136 -0.00412
O7 0.00665 0.00476 -0.00051
O8 -0.00196 -0.00185 -0.00099
O9 -0.00149 -0.00052 0.00347
O10 0.00109 0.00096 -0.00069
O11 0.00452 0.00870 0.00296
O12 0.00072 0.00434 -0.00852
O13 0.00097 -0.00215 -0.00134
O14 0.01236 -0.00619 -0.00113
O15 -0.00966 -0.00430 0.01162
O16 0.00001 -0.00259 0.00836
O17 -0.00203 0.00081 0.00208
O18 -0.01490 0.01010 -0.00450
O19 -0.01252 -0.00439 -0.00570
O20 -0.00706 -0.00336 -0.00285
O21 -0.01067 -0.00296 -0.00082
O22 -0.00919 -0.00279 -0.00775
O23 -0.00191 0.00204 0.00178
O24 -0.00170 0.00044 -0.00341
O25 -0.02376 0.00224 0.00637
O26 -0.00066 0.00074 -0.00590
O27 0.00365 -0.00387 0.00101
O28 0.00094 0.00210 -0.00344
O29 0.00935 0.00546 0.00212
O30 -0.00235 0.00034 0.00020
O31 0.00060 -0.00048 -0.00164
O32 0.00242 -0.00251 -0.00106
O33 0.00176 0.00022 0.00133
O34 0.00608 0.00093 0.00063
O35 0.00077 -0.00087 -0.00116
O36 0.00066 -0.00183 -0.00166
Se1 0.00633 -0.00135 -0.00120
Se2 -0.00019 -0.00005 -0.00231
Se3 0.00073 -0.00107 0.00137
Se4 -0.00545 0.00090 0.00212
Se5 0.00058 0.00217 0.00142
Se6 -0.01211 -0.00404 -0.01517
Se7 -0.02769 0.00601 0.00689
Se8 0.00796 0.00726 -0.00304
Se9 -0.01842 -0.01899 0.01145
Se10 -0.01084 -0.01658 -0.00149
Se11 -0.00016 0.01082 0.00660
Se12 0.00641 0.01162 -0.00147
Sr1 0.00384 -0.00283 0.00105
Sr2 0.12735 0.00341 0.00801
Sr3 0.00577 0.00289 0.00489
Sr4 -0.01152 0.00328 -0.01172
Cd1 -0.00305 0.00046 0.00153
Cd2 0.00229 -0.00133 0.00016
Cd3 0.00023 -0.01017 -0.00055
Cd4 -0.00243 0.00475 -0.00148
Eu1 -0.00230 0.00242 0.00007
Eu2 -0.00176 -0.00643 0.00730
Eu3 -0.00119 -0.00192 -0.00166
Eu4 -0.01419 0.00735 -0.00270

Sr2 moved by 0.00631 0.01361 0.00001
O1 -0.00244 -0.00262 0.00153
O2 -0.00120 -0.00091 -0.00016
O3 -0.00062 -0.00113 0.00080
O4 0.00091 -0.00124 0.00379
O5 -0.00012 -0.00611 0.00011
O6 0.00047 0.00211 -0.00143
O7 -0.00218 -0.00218 -0.00256
O8 -0.00026 -0.00708 -0.00290
O9 0.00276 -0.00352 0.00613
O10 0.00041 0.00033 0.00030
O11 -0.00340 -0.00355 0.00078
O12 0.00025 -0.00177 0.00179
O13 0.00257 -0.00079 -0.00080
O14 0.00278 0.00443 -0.00514
O15 0.00247 0.00370 -0.00212
O16 -0.00045 0.00054 -0.00230
O17 -0.00130 -0.00087 0.00180
O18 -0.00636 0.01253 -0.00222
O19 0.01511 0.01206 0.00388
O20 0.00336 0.00920 0.00129
O21 0.01032 0.02325 0.00464
O22 -0.00246 0.01588 0.00705
O23 -0.00026 0.00372 0.00017
O24 0.00023 0.00069 -0.00088
O25 0.00802 0.00280 -0.00081
O26 0.00058 0.00171 -0.00977
O27 0.00666 -0.00475 0.00075
O28 -0.00445 -0.01010 0.00862
O29 -0.00269 0.00063 0.00210
O30 -0.00514 -0.00530 0.00662
O31 0.00053 -0.00135 -0.00140
O32 0.00078 -0.00098 0.00037
O33 -0.00073 0.00117 0.00183
O34 -0.00988 0.00077 -0.00311
O35 -0.00023 -0.00242 -0.00166
O36 0.00318 -0.00129 -0.00227
Se1 0.00414 -0.00232 -0.00095
Se2 -0.00024 0.00019 -0.00373
Se3 0.00054 0.00167 -0.00074
Se4 -0.00325 -0.00026 -0.00015
Se5 -0.00256 0.00400 0.00383
Se6 0.01524 -0.00597 0.00745
Se7 0.00377 -0.00187 0.00417
Se8 -0.00134 0.02149 -0.01046
Se9 0.01179 0.00375 -0.00765
Se10 0.02164 0.01915 -0.00163
Se11 -0.01037 0.01119 0.01232
Se12 -0.01372 0.01820 -0.02943
Sr1 0.00038 -0.00494 -0.00203
Sr2 -0.05650 -0.12114 0.00319
Sr3 -0.00323 -0.00101 0.00284
Sr4 0.00358 -0.00557 0.00635
Cd1 0.00042 0.00257 0.00043
Cd2 0.00346 0.00669 -0.00097
Cd3 0.00877 0.01380 0.00504
Cd4 0.00088 0.00483 0.00128
Eu1 -0.00264 0.00006 0.00018
Eu2 0.00543 0.00002 -0.00398
Eu3 0.00066 0.00096 0.00035
Eu4 -0.00405 -0.00303 -0.00055

Sr2 moved by -0.00631 -0.01361 -0.00001
O1 -0.00184 -0.00038 0.00324
O2 0.00095 0.00367 -0.00400
O3 0.00007 0.00070 -0.00146
O4 -0.00039 -0.00100 0.00160
O5 -0.00117 0.00166 0.00327
O6 0.00116 0.00102 -0.00196
O7 0.00667 0.00421 -0.00076
O8 -0.00099 0.00743 0.00150
O9 -0.00528 0.00541 -0.00418
O10 -0.00049 0.00227 -0.00086
O11 0.00448 0.00453 0.00125
O12 0.00351 0.00060 -0.00444
O13 -0.00079 -0.00045 -0.00016
O14 0.00021 -0.00258 0.00084
O15 -0.00184 -0.00834 0.00304
O16 0.00072 -0.00464 0.00857
O17 -0.00113 0.00198 0.00146
O18 0.00639 -0.01027 0.00059
O19 -0.01282 -0.00980 -0.00612
O20 -0.00362 -0.00975 -0.00042
O21 -0.01331 -0.02398 -0.00038
O22 -0.00601 -0.01140 -0.01068
O23 -0.00121 -0.00032 0.00076
O24 -0.00083 -0.00090 -0.00447
O25 -0.00848 -0.00420 0.00300
O26 -0.00259 0.00132 0.00126
O27 -0.00037 0.00043 0.00225
O28 0.00317 0.00497 -0.00456
O29 0.00286 -0.00138 0.00123
O30 0.00368 0.00638 -0.00862
O31 -0.00019 0.00071 -0.00184
O32 0.00176 -0.00308 -0.00080
O33 0.00114 0.00010 0.00177
O34 0.00748 0.00147 0.00189
O35 -0.00129 0.00250 -0.00083
O36 -0.00164 0.00229 -0.00091
Se1 0.00548 0.00030 0.00017
Se2 0.00154 -0.00170 -0.00108
Se3 -0.00052 -0.00202 0.00376
Se4 -0.00435 0.00220 0.00067
Se5 0.00273 -0.00379 -0.00184
Se6 -0.01159 0.00299 -0.01072
Se7 -0.00692 0.00702 -0.00121
Se8 0.00021 -0.01917 0.01360
Se9 -0.01112 -0.00651 0.00427
Se10 -0.01741 -0.02434 -0.00158
Se11 0.00531 -0.00222 -0.00653
Se12 0.01414 -0.02044 0.02943
Sr1 0.00049 0.00084 0.00324
Sr2 0.05851 0.11929 -0.00608
Sr3 0.00417 0.00336 -0.00120
Sr4 -0.00434 0.00908 -0.00587
Cd1 -0.00177 -0.00340 0.00204
Cd2 -0.00230 -0.00222 0.00003
Cd3 -0.00978 -0.01506 -0.00420
Cd4 0.00325 -0.00266 -0.00137
Eu1 0.00015 0.00184 0.00031
Eu2 -0.00395 -0.00264 0.00672
Eu3 0.00094 -0.00500 -0.00168
Eu4 -0.00079 0.00308 -0.00097

Sr2 moved by 0.00226 0.00079 0.01481
O1 -0.00097 -0.00020 -0.00113
O2 0.00068 0.00083 -0.00498
O3 -0.00049 -0.00006 -0.00322
O4 -0.00058 -0.00048 0.00028
O5 -0.00101 -0.00726 0.00025
O6 0.00237 0.00259 -0.00464
O7 -0.00367 -0.00479 -0.00372
O8 -0.00036 0.00505 0.00311
O9 -0.00336 0.00287 -0.00207
O10 -0.00059 0.00156 -0.00261
O11 0.00111 0.00292 0.00447
O12 0.00444 -0.00015 -0.00194
O13 0.00019 -0.00206 -0.00037
O14 -0.00226 0.00124 0.00849
O15 -0.00415 -0.00355 0.01740
O16 -0.00051 -0.00026 -0.00685
O17 -0.00173 -0.00008 -0.00155
O18 0.00929 -0.00434 0.00715
O19 0.00881 0.00510 0.00684
O20 0.00277 0.00486 0.02050
O21 0.00418 0.00088 0.01277
O22 -0.00310 0.01276 0.02022
O23 -0.00116 -0.00010 -0.00435
O24 -0.00207 0.00143 -0.00820
O25 -0.00231 -0.00040 0.00712
O26 0.00037 0.00037 -0.01019
O27 0.00698 -0.00540 0.00225
O28 -0.00195 -0.00483 0.00961
O29 0.00223 0.00206 0.00513
O30 0.00260 0.00475 -0.00490
O31 -0.00015 -0.00016 -0.00330
O32 0.00112 -0.00215 -0.00233
O33 -0.00180 0.00120 -0.00151
O34 -0.00568 0.00132 -0.00046
O35 -0.00063 0.00030 -0.00072
O36 0.00103 0.00047 0.00153
Se1 0.00589 -0.00091 0.00722
Se2 0.00136 -0.00139 0.00161
Se3 0.00046 -0.00034 0.00583
Se4 -0.00344 -0.00019 0.00521
Se5 -0.00027 0.00203 -0.00187
Se6 0.02381 -0.00254 0.01388
Se7 -0.01222 0.00759 -0.01038
Se8 -0.00350 -0.01366 0.00620
Se9 -0.00521 -0.00488 -0.00291
Se10 0.01059 0.00651 -0.00481
Se11 -0.00919 0.01591 0.01135
Se12 -0.00047 -0.03097 -0.00179
Sr1 -0.00123 -0.00206 0.01347
Sr2 -0.02703 0.00068 -0.11999
Sr3 -0.00375 0.00507 0.01387
Sr4 0.01237 0.00177 0.00700
Cd1 0.00099 0.00022 0.00480
Cd2 -0.00026 0.00213 0.00283
Cd3 -0.00074 0.00716 -0.00688
Cd4 0.00262 0.00178 -0.00468
Eu1 0.00012 -0.00036 0.00470
Eu2 -0.00213 -0.00482 0.00214
Eu3 0.00087 -0.00329 0.00272
Eu4 0.00078 -0.00170 -0.00761

Sr2 moved by -0.00226 -0.00079 -0.01481
O1 -0.00332 -0.00283 0.00595
O2 -0.00092 0.00195 0.00078
O3 -0.00006 -0.00036 0.00257
O4 0.00110 -0.00175 0.00512
O5 -0.00032 0.00276 0.00313
O6 -0.00075 0.00054 0.00127
O7 0.00822 0.00692 0.00041
O8 -0.00092 -0.00469 -0.00452
O9 0.00078 -0.00095 0.00398
O10 0.00050 0.00104 0.00205
O11 -0.00009 -0.00193 -0.00242
O12 -0.00064 -0.00101 -0.00066
O13 0.00161 0.00086 -0.00061
O14 0.00520 0.00065 -0.01280
O15 0.00542 -0.00116 -0.01692
O16 0.00080 -0.00385 0.01318
O17 -0.00068 0.00124 0.00482
O18 -0.00906 0.00642 -0.00856
O19 -0.00764 -0.00385 -0.00986
O20 -0.00256 -0.00593 -0.01809
O21 -0.00670 0.00106 -0.00886
O22 -0.00588 -0.00893 -0.02483
O23 -0.00033 0.00346 0.00527
O24 0.00146 -0.00169 0.00289
O25 0.00216 -0.00113 -0.00508
O26 -0.00239 0.00264 0.00173
O27 -0.00066 0.00105 0.00075
O28 0.00070 -0.00026 -0.00560
O29 -0.00208 -0.00286 -0.00185
O30 -0.00405 -0.00366 0.00295
O31 0.00050 -0.00048 0.00008
O32 0.00142 -0.00192 0.00190
O33 0.00222 0.00007 0.00513
O34 0.00337 0.00089 -0.00073
O35 -0.00088 -0.00023 -0.00179
O36 0.00052 0.00052 -0.00472
Se1 0.00373 -0.00104 -0.00805
Se2 -0.00006 -0.00013 -0.00643
Se3 -0.00046 -0.00004 -0.00279
Se4 -0.00417 0.00214 -0.00472
Se5 0.00040 -0.00182 0.00394
Se6 -0.02053 -0.00053 -0.01734
Se7 0.00922 -0.00245 0.01340
Se8 0.00252 0.01590 -0.00286
Se9 0.00599 0.00209 -0.00061
Se10 -0.00666 -0.01197 0.00145
Se11 0.00415 -0.00680 -0.00558
Se12 0.00056 0.02858 0.00118
Sr1 0.00206 -0.00208 -0.01214
Sr2 0.02889 -0.00226 0.11856
Sr3 0.00478 -0.00285 -0.01248
Sr4 -0.01293 0.00183 -0.00649
Cd1 -0.00236 -0.00110 -0.00233
Cd2 0.00143 0.00235 -0.00381
Cd3 -0.00015 -0.00836 0.00791
Cd4 0.00154 0.00037 0.00458
Eu1 -0.00261 0.00230 -0.00421
Eu2 0.00360 0.00226 0.00070
Eu3 0.00072 -0.00074 -0.00408
Eu4 -0.00563 0.00177 0.00612

Sr3 moved by 0.01500 0.00001 0.00002
O1 -0.00094 -0.00093 0.00132
O2 -0.00142 -0.00383 0.00333
O3 -0.00818 0.00029 -0.00190
O4 -0.00025 0.00013 0.00545
O5 -0.00102 -0.00191 0.00179
O6 0.01418 0.00179 0.00108
O7 -0.00710 -0.00516 -0.00222
O8 -0.00157 0.00039 -0.00007
O9 -0.00241 0.00203 0.00072
O10 -0.00146 0.00350 0.00075
O11 -0.00107 0.00095 0.00232
O12 0.00015 -0.00006 -0.00109
O13 0.01580 -0.00828 -0.00017
O14 0.00146 0.00149 -0.00711
O15 0.00573 0.00258 0.00721
O16 -0.01141 0.00334 0.00385
O17 0.01673 0.01075 0.01189
O18 0.00048 0.00276 0.00014
O19 0.00094 -0.00015 -0.00207
O20 0.00104 -0.00047 -0.00099
O21 0.00007 0.00030 0.00273
O22 0.00062 0.00457 -0.00599
O23 0.00493 0.00614 0.00078
O24 0.00900 0.00312 0.00009
O25 -0.00133 -0.00049 0.00266
O26 -0.00261 0.00225 -0.00429
O27 0.00261 -0.00171 0.00130
O28 0.00014 -0.00397 0.00209
O29 -0.00408 -0.00395 0.00052
O30 -0.00010 -0.00026 -0.00252
O31 0.00235 0.00270 -0.00163
O32 -0.00075 -0.00956 -0.00091
O33 0.00089 -0.00241 0.00818
O34 -0.00047 0.00039 -0.00027
O35 -0.00003 0.00310 -0.00178
O36 0.00088 0.00170 -0.00443
Se1 -0.00016 -0.01439 0.00079
Se2 -0.00039 -0.01000 -0.00926
Se3 0.01465 0.01509 0.00144
Se4 0.00953 0.01473 -0.01234
Se5 -0.00881 -0.00624 0.00917
Se6 0.02614 -0.00235 -0.00967
Se7 0.01258 0.00355 0.01587
Se8 -0.00092 -0.00042 0.00198
Se9 0.00228 -0.00160 -0.00330
Se10 0.00156 -0.00189 -0.00175
Se11 -0.00196 0.00384 0.00296
Se12 -0.00153 -0.00086 0.00108
Sr1 0.01073 -0.00380 0.01139
Sr2 -0.00409 -0.00289 -0.00445
Sr3 -0.10937 -0.01238 -0.02537
Sr4 -0.00378 0.00280 0.00023
Cd1 0.01173 -0.00725 0.00272
Cd2 0.00301 0.00196 0.00071
Cd3 0.00168 0.00414 -0.00519
Cd4 0.00363 -0.00061 -0.00007
Eu1 0.00234 -0.00296 0.00121
Eu2 0.00086 0.00997 0.00339
Eu3 -0.00097 0.00149 -0.00137
Eu4 -0.00050 -0.00105 -0.00095

Sr3 moved by -0.01500 -0.00001 -0.00002
O1 -0.00331 -0.00201 0.00339
O2 0.00119 0.00667 -0.00751
O3 0.00761 -0.00069 0.00126
O4 0.00079 -0.00238 -0.00011
O5 -0.00031 -0.00257 0.00158
O6 -0.01049 0.00147 -0.00478
O7 0.01163 0.00726 -0.00115
O8 0.00026 -0.00004 -0.00132
O9 -0.00017 -0.00012 0.00126
O10 0.00143 -0.00092 -0.00130
O11 0.00210 0.00010 -0.00026
O12 0.00359 -0.00107 -0.00156
O13 -0.01381 0.00649 -0.00058
O14 0.00150 0.00036 0.00278
O15 -0.00497 -0.00706 -0.00592
O16 0.01179 -0.00756 0.00236
O17 -0.02005 -0.01074 -0.00937
O18 -0.00006 -0.00115 -0.00142
O19 -0.00024 0.00089 -0.00106
O20 -0.00135 0.00008 0.00181
O21 -0.00271 0.00155 0.00110
O22 -0.00953 0.00021 0.00395
O23 -0.00652 -0.00267 -0.00001
O24 -0.00967 -0.00324 -0.00549
O25 0.00121 -0.00102 -0.00063
O26 0.00056 0.00077 -0.00419
O27 0.00367 -0.00263 0.00170
O28 -0.00138 -0.00111 0.00194
O29 0.00427 0.00314 0.00277
O30 -0.00135 0.00135 0.00055
O31 -0.00202 -0.00337 -0.00160
O32 0.00328 0.00538 0.00049
O33 -0.00044 0.00362 -0.00448
O34 -0.00188 0.00183 -0.00094
O35 -0.00148 -0.00308 -0.00072
O36 0.00070 -0.00073 0.00128
Se1 0.00997 0.01220 -0.00140
Se2 0.00163 0.00851 0.00446
Se3 -0.01475 -0.01571 0.00148
Se4 -0.01681 -0.01259 0.01258
Se5 0.00894 0.00657 -0.00724
Se6 -0.02284 -0.00057 0.00672
Se7 -0.01564 0.00168 -0.01271
Se8 0.00003 0.00267 0.00120
Se9 -0.00153 -0.00133 -0.00011
Se10 0.00235 -0.00363 -0.00163
Se11 -0.00302 0.00513 0.00276
Se12 0.00170 -0.00125 -0.00149
Sr1 -0.00991 -0.00029 -0.01032
Sr2 0.00655 0.00032 0.00234
Sr3 0.10956 0.01621 0.02681
Sr4 0.00298 0.00081 0.00029
Cd1 -0.01302 0.00624 -0.00024
Cd2 -0.00183 0.00246 -0.00166
Cd3 -0.00255 -0.00534 0.00618
Cd4 0.00050 0.00274 -0.00001
Eu1 -0.00480 0.00493 -0.00074
Eu2 0.00051 -0.01248 -0.00057
Eu3 0.00253 -0.00550 0.00001
Eu4 -0.00440 0.00118 -0.00056

Sr3 moved by 0.00631 0.01361 0.00001
O1 -0.00537 -0.00835 0.00953
O2 -0.00373 -0.00521 0.00413
O3 -0.00947 -0.00005 -0.00240
O4 0.00117 -0.00167 -0.00294
O5 0.00000 -0.00317 0.00206
O6 0.00496 0.00738 -0.00051
O7 -0.00108 0.00099 -0.00157
O8 0.00019 -0.00184 -0.00157
O9 0.00089 -0.00253 0.00072
O10 0.00317 -0.00083 -0.00079
O11 -0.00015 0.00100 0.00140
O12 0.00099 0.00041 -0.00158
O13 -0.00247 0.00959 0.00079
O14 0.00066 0.00381 -0.00748
O15 0.00191 0.01017 0.00848
O16 0.00077 0.00197 0.00036
O17 0.01860 0.01678 0.01351
O18 0.00130 0.00012 -0.00076
O19 0.00014 -0.00103 -0.00158
O20 0.00039 0.00179 -0.00004
O21 -0.00090 0.00156 0.00342
O22 -0.00237 0.00903 -0.00351
O23 0.00318 0.01040 0.00352
O24 0.01148 0.02449 0.00060
O25 0.00000 -0.00057 0.00135
O26 -0.00023 0.00123 -0.00275
O27 0.00379 -0.00335 0.00226
O28 -0.00165 -0.00482 0.00374
O29 -0.00388 -0.00230 0.00051
O30 -0.00135 -0.00075 -0.00205
O31 0.00158 -0.00247 -0.00355
O32 -0.00146 -0.00590 -0.00046
O33 -0.00182 0.00011 0.00554
O34 -0.00148 0.00029 0.00033
O35 -0.00080 -0.00806 -0.00238
O36 0.00579 -0.00193 0.00406
Se1 -0.00966 0.01770 -0.02837
Se2 -0.00812 0.00521 0.00833
Se3 0.02120 0.02151 0.00238
Se4 0.00565 0.00557 -0.00520
Se5 -0.00349 0.01787 -0.01337
Se6 0.00865 -0.00583 0.00019
Se7 0.01050 -0.00214 0.01050
Se8 -0.00235 0.00533 0.00357
Se9 0.00119 -0.00229 -0.00196
Se10 0.00271 -0.00112 -0.00404
Se11 -0.00361 0.00570 0.00128
Se12 -0.00064 -0.00226 -0.00041
Sr1 0.00402 -0.00889 0.00610
Sr2 -0.00260 -0.00344 0.00145
Sr3 -0.05800 -0.12533 -0.01432
Sr4 -0.00049 -0.00097 -0.00211
Cd1 -0.00107 -0.00440 0.00138
Cd2 0.00015 0.00560 0.00102
Cd3 0.00288 0.00058 -0.00399
Cd4 0.00069 0.00003 0.00013
Eu1 -0.00334 0.00509 0.00223
Eu2 0.01140 0.01484 0.00809
Eu3 0.00327 0.00286 -0.00128
Eu4 -0.00167 0.00249 -0.00202

Sr3 moved by -0.00631 -0.01361 -0.00001
O1 0.00110 0.00534 -0.00472
O2 0.00354 0.00804 -0.00833
O3 0.00894 -0.00041 0.00176
O4 -0.00063 -0.00058 0.00830
O5 -0.00131 -0.00131 0.00132
O6 -0.00293 -0.00425 -0.00296
O7 0.00557 0.00103 -0.00177
O8 -0.00148 0.00216 0.00016
O9 -0.00344 0.00440 0.00125
O10 -0.00324 0.00341 0.00022
O11 0.00118 0.00004 0.00067
O12 0.00275 -0.00156 -0.00108
O13 0.00464 -0.01142 -0.00151
O14 0.00228 -0.00196 0.00320
O15 -0.00100 -0.01464 -0.00699
O16 -0.00055 -0.00609 0.00592
O17 -0.02291 -0.01719 -0.01151
O18 -0.00084 0.00153 -0.00052
O19 0.00057 0.00179 -0.00155
O20 -0.00070 -0.00218 0.00086
O21 -0.00172 0.00028 0.00043
O22 -0.00585 -0.00422 0.00074
O23 -0.00470 -0.00683 -0.00264
O24 -0.01184 -0.02219 -0.00630
O25 -0.00012 -0.00093 0.00070
O26 -0.00178 0.00181 -0.00574
O27 0.00249 -0.00098 0.00075
O28 0.00041 -0.00026 0.00027
O29 0.00405 0.00154 0.00280
O30 -0.00011 0.00182 0.00009
O31 -0.00128 0.00178 0.00034
O32 0.00396 0.00187 0.00005
O33 0.00220 0.00118 -0.00193
O34 -0.00088 0.00194 -0.00154
O35 -0.00076 0.00810 -0.00011
O36 -0.00427 0.00292 -0.00723
Se1 0.01903 -0.01959 0.02721
Se2 0.00950 -0.00667 -0.01320
Se3 -0.02153 -0.02218 0.00044
Se4 -0.01312 -0.00371 0.00569
Se5 0.00384 -0.01771 0.01542
Se6 -0.00496 0.00289 -0.00344
Se7 -0.01361 0.00732 -0.00756
Se8 0.00139 -0.00305 -0.00032
Se9 -0.00044 -0.00063 -0.00145
Se10 0.00121 -0.00441 0.00066
Se11 -0.00137 0.00325 0.00444
Se12 0.00080 0.00017 -0.00002
Sr1 -0.00315 0.00485 -0.00486
Sr2 0.00502 0.00083 -0.00360
Sr3 0.05985 0.12696 0.01715
Sr4 -0.00027 0.00456 0.00261
Cd1 -0.00034 0.00358 0.00110
Cd2 0.00101 -0.00112 -0.00198
Cd3 -0.00378 -0.00168 0.00496
Cd4 0.00345 0.00212 -0.00021
Eu1 0.00086 -0.00319 -0.00174
Eu2 -0.00978 -0.01726 -0.00514
Eu3 -0.00166 -0.00690 -0.00009
Eu4 -0.00323 -0.00241 0.00051

Sr3 moved by 0.00226 0.00079 0.01481
O1 0.00035 0.00272 -0.00039
O2 -0.00092 -0.00123 0.00757
O3 -0.00541 0.00007 0.00010
O4 0.00145 -0.00286 -0.00510
O5 -0.00107 -0.00278 0.00013
O6 0.00134 0.00082 0.00562
O7 0.00421 0.00369 0.00133
O8 -0.00120 0.00049 -0.00050
O9 -0.00095 0.00125 0.00435
O10 0.00436 -0.00253 0.00030
O11 0.00055 0.00003 -0.00115
O12 0.00015 0.00024 -0.00456
O13 0.00580 -0.00337 0.00633
O14 0.00063 0.00308 -0.01292
O15 0.00363 0.01040 0.02709
O16 -0.00363 -0.00224 0.01359
O17 0.01125 0.00809 0.01421
O18 -0.00053 -0.00147 -0.00031
O19 -0.00020 -0.00099 -0.00456
O20 -0.00055 -0.00172 -0.00426
O21 -0.00297 0.00246 -0.00329
O22 -0.00430 0.00111 0.01184
O23 -0.00108 0.01079 0.00988
O24 0.00539 -0.00069 0.00798
O25 0.00155 0.00003 -0.00141
O26 -0.00195 0.00240 -0.00608
O27 0.00219 -0.00199 -0.00074
O28 0.00031 -0.00272 0.00022
O29 -0.00582 -0.00638 -0.00071
O30 0.00071 0.00145 -0.00478
O31 0.00048 -0.00518 -0.00268
O32 0.00171 -0.00155 0.00194
O33 0.00558 0.00139 0.00211
O34 -0.00161 0.00130 -0.00304
O35 -0.00199 0.00441 0.00058
O36 -0.00123 0.00183 -0.00374
Se1 0.00445 -0.02831 -0.00418
Se2 -0.00840 0.01389 0.00930
Se3 0.01048 0.01139 -0.00456
Se4 -0.00941 0.00112 -0.00387
Se5 0.00143 -0.01322 0.00575
Se6 -0.00752 0.00275 -0.01255
Se7 0.02248 -0.00019 0.01946
Se8 0.00009 0.00367 -0.00172
Se9 0.00054 -0.00230 0.00321
Se10 0.00254 -0.00258 0.00177
Se11 -0.00153 0.00415 0.00634
Se12 0.00060 -0.00116 0.00727
Sr1 0.01161 -0.00249 0.00689
Sr2 -0.00380 0.00250 0.01235
Sr3 -0.04223 -0.01337 -0.11124
Sr4 -0.00184 0.00191 0.01187
Cd1 0.00230 -0.00234 -0.00546
Cd2 0.00046 0.00088 0.00295
Cd3 -0.00229 -0.00408 0.00121
Cd4 0.00363 -0.00067 0.00483
Eu1 -0.00020 0.00126 -0.00460
Eu2 0.00157 0.00781 -0.00421
Eu3 0.00004 -0.00167 0.00189
Eu4 -0.00119 0.00074 0.00234

Sr3 moved by -0.00226 -0.00079 -0.01481
O1 -0.00462 -0.00572 0.00515
O2 0.00068 0.00402 -0.01175
O3 0.00482 -0.00049 -0.00077
O4 -0.00092 0.00063 0.01042
O5 -0.00025 -0.00170 0.00324
O6 0.00029 0.00231 -0.00903
O7 0.00031 -0.00163 -0.00464
O8 -0.00010 -0.00015 -0.00089
O9 -0.00160 0.00064 -0.00236
O10 -0.00447 0.00514 -0.00087
O11 0.00047 0.00102 0.00322
O12 0.00358 -0.00137 0.00187
O13 -0.00394 0.00198 -0.00725
O14 0.00229 -0.00120 0.00856
O15 -0.00193 -0.01408 -0.02400
O16 0.00388 -0.00190 -0.00729
O17 -0.01440 -0.00766 -0.01115
O18 0.00097 0.00308 -0.00094
O19 0.00089 0.00170 0.00142
O20 0.00025 0.00136 0.00508
O21 0.00035 -0.00058 0.00711
O22 -0.00432 0.00371 -0.01424
O23 -0.00077 -0.00698 -0.01003
O24 -0.00610 0.00038 -0.01336
O25 -0.00165 -0.00153 0.00344
O26 -0.00006 0.00063 -0.00243
O27 0.00409 -0.00235 0.00373
O28 -0.00156 -0.00237 0.00384
O29 0.00593 0.00550 0.00400
O30 -0.00215 -0.00035 0.00277
O31 -0.00013 0.00455 -0.00056
O32 0.00084 -0.00248 -0.00237
O33 -0.00526 -0.00013 0.00143
O34 -0.00075 0.00091 0.00183
O35 0.00046 -0.00437 -0.00305
O36 0.00281 -0.00086 0.00062
Se1 0.00523 0.02650 0.00358
Se2 0.00984 -0.01566 -0.01423
Se3 -0.01051 -0.01183 0.00754
Se4 0.00181 0.00074 0.00453
Se5 -0.00123 0.01342 -0.00388
Se6 0.01112 -0.00570 0.00923
Se7 -0.02514 0.00542 -0.01623
Se8 -0.00100 -0.00139 0.00489
Se9 0.00022 -0.00063 -0.00659
Se10 0.00139 -0.00292 -0.00517
Se11 -0.00346 0.00481 -0.00060
Se12 -0.00044 -0.00099 -0.00765
Sr1 -0.01090 -0.00160 -0.00568
Sr2 0.00610 -0.00499 -0.01424
Sr3 0.04356 0.01534 0.11143
Sr4 0.00112 0.00173 -0.01145
Cd1 -0.00370 0.00151 0.00790
Cd2 0.00072 0.00358 -0.00388
Cd3 0.00140 0.00292 -0.00030
Cd4 0.00053 0.00277 -0.00491
Eu1 -0.00229 0.00065 0.00509
Eu2 -0.00013 -0.01034 0.00690
Eu3 0.00155 -0.00237 -0.00321
Eu4 -0.00369 -0.00062 -0.00386

Sr4 moved by 0.01500 0.00001 0.00002
O1 0.00099 0.00125 0.00257
O2 -0.00030 0.00113 -0.00171
O3 -0.00176 0.00018 0.00005
O4 0.00752 -0.00565 0.00208
O5 -0.00167 -0.00026 0.00171
O6 0.00263 0.00534 -0.00829
O7 0.00112 0.00061 -0.00168
O8 -0.00080 0.00158 0.00002
O9 -0.00187 0.00165 0.00118
O10 -0.00150 0.00277 -0.00107
O11 -0.00377 0.00746 0.00546
O12 -0.00641 0.00355 -0.00400
O13 0.00214 -0.00025 -0.00175
O14 0.00736 0.00041 -0.00319
O15 0.00277 -0.00337 -0.00020
O16 -0.00198 -0.00181 0.00404
O17 -0.00143 -0.00115 0.00286
O18 -0.00105 0.00166 -0.00110
O19 0.01602 0.00220 0.00679
O20 0.02143 -0.00264 -0.00174
O21 -0.00710 -0.00076 -0.00468
O22 -0.00572 0.00271 -0.00232
O23 0.01017 0.00439 -0.00707
O24 0.00418 0.00066 0.00172
O25 -0.00976 -0.00223 0.00489
O26 -0.00389 0.00239 -0.00349
O27 0.00076 -0.00162 0.00184
O28 0.00166 -0.00171 0.00025
O29 0.00199 0.00070 0.00427
O30 -0.00547 -0.00532 0.00379
O31 0.00122 0.00189 -0.00283
O32 -0.00028 -0.00790 -0.00520
O33 0.01411 0.00615 0.01269
O34 0.01433 -0.00031 0.00029
O35 -0.00045 -0.00101 -0.00165
O36 0.00103 -0.00018 -0.00274
Se1 0.00230 -0.01211 -0.00935
Se2 -0.00154 -0.00585 0.00375
Se3 0.00081 0.00092 0.00070
Se4 0.00784 0.00174 0.01869
Se5 -0.00073 0.00070 0.00267
Se6 0.00406 -0.00142 -0.00190
Se7 -0.00535 0.00102 0.00059
Se8 -0.00010 -0.00010 0.00174
Se9 0.03001 -0.01409 -0.01043
Se10 -0.01703 -0.01342 -0.00134
Se11 0.00248 0.00163 0.00222
Se12 0.00881 0.02189 0.00727
Sr1 0.01332 -0.00081 -0.00626
Sr2 0.01235 -0.00209 0.01002
Sr3 -0.00290 0.00260 -0.00027
Sr4 -0.11880 0.00063 -0.01941
Cd1 0.00065 -0.00273 0.00241
Cd2 0.00434 -0.00189 -0.00031
Cd3 0.00290 -0.00157 0.00025
Cd4 -0.00010 -0.00201 -0.00173
Eu1 0.00149 0.00077 0.00059
Eu2 -0.00180 -0.00001 0.00306
Eu3 0.00087 0.00948 -0.00051
Eu4 -0.00006 0.00419 -0.00421

Sr4 moved by -0.01500 -0.00001 -0.00002
O1 -0.00528 -0.00423 0.00225
O2 0.00005 0.00165 -0.00249
O3 0.00121 -0.00059 -0.00072
O4 -0.00697 0.00331 0.00337
O5 0.00034 -0.00426 0.00166
O6 -0.00100 -0.00218 0.00485
O7 0.00342 0.00147 -0.00164
O8 -0.00050 -0.00124 -0.00141
O9 -0.00070 0.00024 0.00080
O10 0.00147 -0.00020 0.00052
O11 0.00479 -0.00636 -0.00336
O12 0.01015 -0.00468 0.00134
O13 -0.00034 -0.00098 0.00079
O14 -0.00439 0.00149 -0.00113
O15 -0.00225 -0.00121 0.00107
O16 0.00225 -0.00232 0.00226
O17 -0.00100 0.00229 0.00039
O18 0.00148 -0.00005 -0.00016
O19 -0.01563 -0.00097 -0.01039
O20 -0.02358 0.00126 0.00240
O21 0.00450 0.00262 0.00854
O22 -0.00231 0.00208 -0.00051
O23 -0.01192 -0.00084 0.00864
O24 -0.00476 -0.00088 -0.00706
O25 0.00964 0.00074 -0.00284
O26 0.00187 0.00062 -0.00501
O27 0.00553 -0.00275 0.00116
O28 -0.00290 -0.00333 0.00375
O29 -0.00181 -0.00147 -0.00096
O30 0.00406 0.00641 -0.00578
O31 -0.00091 -0.00258 -0.00039
O32 0.00283 0.00381 0.00476
O33 -0.01260 -0.00453 -0.00797
O34 -0.01656 0.00290 -0.00163
O35 -0.00105 0.00108 -0.00084
O36 0.00052 0.00116 -0.00043
Se1 0.00732 0.01011 0.00856
Se2 0.00281 0.00441 -0.00867
Se3 -0.00079 -0.00131 0.00235
Se4 -0.01525 0.00024 -0.01794
Se5 0.00086 -0.00048 -0.00065
Se6 -0.00052 -0.00157 -0.00137
Se7 0.00235 0.00408 0.00252
Se8 -0.00079 0.00237 0.00147
Se9 -0.02854 0.01081 0.00681
Se10 0.02107 0.00768 -0.00196
Se11 -0.00747 0.00739 0.00350
Se12 -0.00880 -0.02421 -0.00773
Sr1 -0.01257 -0.00332 0.00765
Sr2 -0.01000 -0.00046 -0.01229
Sr3 0.00386 -0.00028 0.00183
Sr4 0.11856 0.00320 0.01884
Cd1 -0.00201 0.00187 0.00006
Cd2 -0.00318 0.00631 -0.00061
Cd3 -0.00378 0.00038 0.00066
Cd4 0.00420 0.00420 0.00165
Eu1 -0.00397 0.00116 -0.00010
Eu2 0.00324 -0.00256 -0.00024
Eu3 0.00069 -0.01345 -0.00082
Eu4 -0.00486 -0.00404 0.00265

Sr4 moved by 0.00631 0.01361 0.00001
O1 0.00349 -0.00674 -0.00514
O2 -0.00035 0.00043 -0.00033
O3 -0.00050 -0.00094 0.00006
O4 -0.00149 0.01719 0.00736
O5 0.00138 -0.00452 0.00117
O6 0.00310 0.00610 -0.00726
O7 0.00237 0.00133 -0.00204
O8 0.00055 -0.00066 -0.00081
O9 -0.00041 0.00008 0.00165
O10 0.00628 -0.00297 0.00308
O11 0.00041 0.00255 0.00226
O12 -0.00032 0.00122 -0.00157
O13 0.00045 -0.00102 0.00070
O14 0.00536 0.01283 0.00271
O15 -0.00159 0.00101 -0.00198
O16 -0.00027 -0.00153 0.00232
O17 -0.00282 -0.00146 0.00322
O18 -0.00035 0.00124 -0.00024
O19 0.00269 0.01001 -0.00262
O20 0.01504 0.00326 -0.00176
O21 -0.00765 -0.00092 -0.00426
O22 -0.00496 0.00300 -0.00212
O23 0.00335 0.00783 -0.00149
O24 0.00011 0.00101 -0.00424
O25 -0.00079 0.00083 0.00036
O26 -0.00154 0.00145 -0.00439
O27 0.00165 -0.00436 0.00189
O28 -0.00031 -0.00674 0.01067
O29 0.00250 0.00657 0.00349
O30 -0.00727 -0.00681 0.00361
O31 -0.00344 -0.00844 -0.00011
O32 -0.00035 -0.00512 -0.00321
O33 0.00830 0.00874 0.00817
O34 0.00931 0.00435 -0.00075
O35 -0.00120 -0.00195 -0.00107
O36 -0.00010 -0.00154 -0.00279
Se1 -0.00172 -0.00428 0.00854
Se2 -0.00383 0.01396 -0.02222
Se3 0.00178 0.00311 0.00013
Se4 0.00205 -0.00063 0.01277
Se5 0.00179 0.00266 0.00134
Se6 0.00259 -0.00253 -0.00056
Se7 -0.00443 -0.00656 0.01182
Se8 -0.00170 0.00186 0.00072
Se9 0.00252 -0.00712 -0.00240
Se10 -0.01342 0.02490 -0.02166
Se11 -0.00332 0.00481 0.00323
Se12 0.01673 0.02356 0.00623
Sr1 0.00680 -0.00506 -0.00524
Sr2 0.00457 -0.00830 0.00419
Sr3 -0.00005 -0.00140 0.00044
Sr4 -0.05136 -0.10763 -0.00784
Cd1 -0.00134 -0.00161 0.00054
Cd2 -0.00098 0.00632 0.00045
Cd3 0.00043 0.00269 0.00076
Cd4 -0.00198 0.00917 0.00424
Eu1 -0.00100 0.00371 -0.00052
Eu2 0.00081 -0.00206 0.00093
Eu3 0.01119 0.01414 0.00563
Eu4 0.00326 0.00098 -0.00604

Sr4 moved by -0.00631 -0.01361 -0.00001
O1 -0.00764 0.00375 0.00980
O2 0.00011 0.00234 -0.00387
O3 -0.00005 0.00051 -0.00072
O4 0.00249 -0.02075 -0.00170
O5 -0.00269 0.00005 0.00220
O6 -0.00149 -0.00299 0.00388
O7 0.00216 0.00074 -0.00129
O8 -0.00186 0.00100 -0.00058
O9 -0.00216 0.00182 0.00032
O10 -0.00639 0.00560 -0.00364
O11 0.00063 -0.00156 -0.00021
O12 0.00409 -0.00240 -0.00108
O13 0.00134 -0.00021 -0.00167
O14 -0.00236 -0.01119 -0.00761
O15 0.00215 -0.00562 0.00287
O16 0.00054 -0.00260 0.00400
O17 0.00040 0.00258 0.00003
O18 0.00078 0.00038 -0.00103
O19 -0.00205 -0.00898 -0.00065
O20 -0.01691 -0.00438 0.00244
O21 0.00507 0.00275 0.00811
O22 -0.00308 0.00178 -0.00071
O23 -0.00480 -0.00430 0.00244
O24 -0.00068 -0.00121 -0.00106
O25 0.00073 -0.00231 0.00165
O26 -0.00049 0.00160 -0.00412
O27 0.00459 0.00004 0.00111
O28 -0.00090 0.00167 -0.00662
O29 -0.00236 -0.00738 -0.00017
O30 0.00588 0.00787 -0.00560
O31 0.00375 0.00779 -0.00313
O32 0.00290 0.00110 0.00280
O33 -0.00731 -0.00743 -0.00401
O34 -0.01098 -0.00085 -0.00098
O35 -0.00031 0.00202 -0.00141
O36 0.00166 0.00253 -0.00037
Se1 0.01123 0.00202 -0.00934
Se2 0.00524 -0.01560 0.01750
Se3 -0.00178 -0.00349 0.00292
Se4 -0.00959 0.00258 -0.01226
Se5 -0.00167 -0.00244 0.00066
Se6 0.00096 -0.00044 -0.00272
Se7 0.00146 0.01172 -0.00886
Se8 0.00079 0.00041 0.00249
Se9 -0.00194 0.00427 -0.00095
Se10 0.01695 -0.03014 0.01793
Se11 -0.00163 0.00411 0.00251
Se12 -0.01690 -0.02585 -0.00673
Sr1 -0.00596 0.00102 0.00651
Sr2 -0.00214 0.00579 -0.00627
Sr3 0.00099 0.00376 0.00110
Sr4 0.05067 0.11174 0.00921
Cd1 -0.00001 0.00076 0.00193
Cd2 0.00214 -0.00184 -0.00140
Cd3 -0.00133 -0.00384 0.00017
Cd4 0.00618 -0.00708 -0.00437
Eu1 -0.00148 -0.00182 0.00101
Eu2 0.00062 -0.00053 0.00186
Eu3 -0.00944 -0.01801 -0.00684
Eu4 -0.00811 -0.00089 0.00448

Sr4 moved by 0.00226 0.00079 0.01481
O1 -0.00213 -0.00971 0.00504
O2 0.00001 0.00197 -0.00580
O3 -0.00071 -0.00027 -0.00084
O4 0.00146 -0.00147 0.00971
O5 -0.00141 -0.00157 0.00424
O6 0.00197 0.00542 -0.01053
O7 0.00309 0.00138 -0.00368
O8 -0.00060 -0.00098 -0.00246
O9 -0.00276 0.00103 -0.00289
O10 -0.00270 0.00355 0.00019
O11 0.00145 0.00140 0.00274
O12 0.00410 -0.00122 0.00392
O13 0.00197 0.00029 -0.00454
O14 0.00533 0.00953 0.01024
O15 -0.00499 0.00009 -0.00690
O16 0.00092 -0.00120 -0.00191
O17 0.00048 0.00258 0.00054
O18 0.00067 0.00217 -0.00242
O19 0.01136 0.00017 0.01361
O20 0.00335 -0.00128 0.00747
O21 -0.00173 0.00028 0.00239
O22 -0.00489 0.00256 -0.00403
O23 -0.00657 -0.00133 0.01587
O24 -0.00403 -0.00168 -0.01030
O25 -0.00098 -0.00132 0.00205
O26 -0.00133 0.00051 0.00026
O27 0.00344 -0.00208 0.00408
O28 0.00049 0.00046 -0.00364
O29 0.00344 0.00267 -0.00537
O30 -0.00345 -0.00240 0.00411
O31 0.00059 0.00279 -0.00089
O32 -0.00003 -0.00723 -0.00551
O33 0.01186 0.00664 0.01724
O34 0.00220 0.00031 0.00777
O35 -0.00043 -0.00050 -0.00386
O36 -0.00107 -0.00032 -0.00446
Se1 0.00316 0.01585 0.01265
Se2 0.00345 -0.01324 -0.00025
Se3 -0.00079 -0.00138 0.00411
Se4 0.00746 0.00135 0.01947
Se5 0.00024 -0.00016 0.00601
Se6 0.00120 -0.00320 0.00375
Se7 -0.00195 0.00178 0.02538
Se8 0.00052 0.00040 0.00679
Se9 -0.00389 -0.00040 -0.00894
Se10 -0.00359 -0.02339 -0.00004
Se11 -0.00101 0.00501 -0.00340
Se12 0.00501 0.00718 -0.00338
Sr1 -0.00386 -0.00541 -0.00280
Sr2 0.01460 -0.00067 0.00555
Sr3 -0.00005 -0.00138 0.01248
Sr4 -0.03703 -0.00549 -0.11523
Cd1 -0.00028 -0.00125 0.00558
Cd2 0.00196 0.00432 -0.00507
Cd3 0.00053 -0.00181 0.00303
Cd4 -0.00054 0.00758 -0.00429
Eu1 -0.00113 0.00154 0.00314
Eu2 0.00206 -0.00247 0.01017
Eu3 0.00329 0.00657 -0.00648
Eu4 -0.00771 -0.00255 0.00033

Sr4 moved by -0.00226 -0.00079 -0.01481
O1 -0.00214 0.00665 -0.00019
O2 -0.00026 0.00080 0.00161
O3 0.00016 -0.00016 0.00019
O4 -0.00092 -0.00078 -0.00422
O5 0.00009 -0.00292 -0.00086
O6 -0.00040 -0.00227 0.00715
O7 0.00143 0.00070 0.00036
O8 -0.00071 0.00131 0.00105
O9 0.00019 0.00086 0.00485
O10 0.00262 -0.00094 -0.00070
O11 -0.00041 -0.00041 -0.00072
O12 -0.00034 0.00007 -0.00654
O13 -0.00016 -0.00148 0.00356
O14 -0.00235 -0.00880 -0.01606
O15 0.00558 -0.00469 0.00784
O16 -0.00064 -0.00292 0.00822
O17 -0.00288 -0.00143 0.00273
O18 -0.00023 -0.00055 0.00114
O19 -0.01131 0.00129 -0.01734
O20 -0.00374 0.00077 -0.00669
O21 -0.00093 0.00157 0.00138
O22 -0.00314 0.00224 0.00118
O23 0.00430 0.00505 -0.01373
O24 0.00346 0.00143 0.00496
O25 0.00093 -0.00016 -0.00006
O26 -0.00070 0.00252 -0.00872
O27 0.00285 -0.00226 -0.00109
O28 -0.00173 -0.00554 0.00763
O29 -0.00335 -0.00347 0.00878
O30 0.00198 0.00342 -0.00605
O31 -0.00026 -0.00342 -0.00228
O32 0.00256 0.00316 0.00509
O33 -0.01006 -0.00497 -0.01257
O34 -0.00456 0.00204 -0.00900
O35 -0.00108 0.00055 0.00137
O36 0.00264 0.00132 0.00126
Se1 0.00630 -0.01767 -0.01336
Se2 -0.00213 0.01165 -0.00483
Se3 0.00079 0.00101 -0.00109
Se4 -0.01477 0.00065 -0.01882
Se5 -0.00014 0.00037 -0.00396
Se6 0.00237 0.00023 -0.00702
Se7 -0.00098 0.00318 -0.02276
Se8 -0.00143 0.00187 -0.00356
Se9 0.00449 -0.00246 0.00559
Se10 0.00757 0.01788 -0.00320
Se11 -0.00396 0.00394 0.00910
Se12 -0.00483 -0.00915 0.00309
Sr1 0.00473 0.00129 0.00396
Sr2 -0.01239 -0.00191 -0.00762
Sr3 0.00095 0.00366 -0.01082
Sr4 0.03637 0.00876 0.11535
Cd1 -0.00106 0.00037 -0.00313
Cd2 -0.00079 0.00016 0.00409
Cd3 -0.00140 0.00064 -0.00206
Cd4 0.00471 -0.00548 0.00428
Eu1 -0.00135 0.00038 -0.00267
Eu2 -0.00062 -0.00005 -0.00738
Eu3 -0.00171 -0.01055 0.00505
Eu4 0.00283 0.00267 -0.00179

Cd1 moved by 0.01500 0.00001 0.00002
O1 -0.00193 0.00058 0.00308
O2 -0.00749 0.00594 -0.00723
O3 0.01280 0.00226 -0.01452
O4 -0.00003 -0.00096 -0.00237
O5 -0.00020 -0.00299 0.00077
O6 0.01677 -0.00721 -0.00336
O7 0.01851 0.00558 0.01125
O8 0.00179 0.00344 -0.00350
O9 0.00362 0.00552 0.00134
O10 0.00495 0.00410 0.00309
O11 0.00197 0.00010 -0.00108
O12 0.00382 -0.00116 -0.00062
O13 0.01546 -0.00350 0.00563
O14 0.00078 0.00218 -0.00032
O15 -0.00058 -0.00037 0.00156
O16 -0.00156 -0.00721 0.01003
O17 -0.01104 -0.00517 0.00154
O18 0.00085 0.00030 -0.00232
O19 -0.00008 0.00054 -0.00155
O20 -0.00132 0.00000 0.00125
O21 -0.00254 0.00159 0.00284
O22 -0.01294 0.00234 -0.00315
O23 -0.00217 0.00211 0.00065
O24 -0.00109 0.00177 -0.00307
O25 0.00046 -0.00159 0.00030
O26 -0.00017 0.00018 -0.00435
O27 0.00371 -0.00309 0.00204
O28 -0.00263 -0.00184 0.00207
O29 0.00212 0.00256 0.00198
O30 -0.00336 0.00060 0.00262
O31 -0.00375 -0.00363 -0.00241
O32 0.00239 0.00213 -0.00062
O33 -0.00020 0.00216 -0.00196
O34 -0.00191 0.00155 -0.00071
O35 -0.00277 -0.00981 -0.00150
O36 0.00434 -0.00279 0.00714
Se1 0.00440 -0.00270 -0.00023
Se2 0.01436 0.00089 0.01069
Se3 0.02956 -0.00552 0.00193
Se4 -0.01362 -0.00569 0.00896
Se5 0.01247 0.01716 -0.01925
Se6 0.01612 0.01457 -0.00444
Se7 -0.00420 -0.00408 -0.00369
Se8 -0.00190 -0.00671 0.00388
Se9 -0.00096 -0.00067 -0.00072
Se10 0.00251 -0.00335 -0.00186
Se11 -0.00324 0.00535 0.00289
Se12 0.00193 -0.00046 -0.00279
Sr1 0.00204 0.00315 -0.00572
Sr2 0.00357 -0.00116 0.00030
Sr3 0.01281 -0.00492 0.00225
Sr4 0.00096 0.00046 0.00051
Cd1 -0.11268 -0.00787 -0.00346
Cd2 -0.00637 0.00031 -0.00552
Cd3 0.00610 -0.00396 0.00998
Cd4 -0.00178 0.00167 0.00014
Eu1 -0.00233 0.01197 0.00177
Eu2 0.00451 -0.00495 0.00244
Eu3 0.00329 -0.00370 -0.00107
Eu4 -0.00408 0.00406 -0.00154

Cd1 moved by -0.01500 -0.00001 -0.00002
O1 -0.00235 -0.00357 0.00171
O2 0.00715 -0.00308 0.00305
O3 -0.01172 -0.00303 0.01230
O4 0.00053 -0.00124 0.00777
O5 -0.00112 -0.00150 0.00261
O6 -0.01524 0.01104 -0.00025
O7 -0.01282 -0.00221 -0.01345
O8 -0.00304 -0.00308 0.00219
O9 -0.00608 -0.00333 0.00060
O10 -0.00516 -0.00162 -0.00399
O11 -0.00095 0.00095 0.00315
O12 -0.00008 0.00002 -0.00205
O13 -0.01660 0.00198 -0.00586
O14 0.00214 -0.00029 -0.00398
O15 0.00112 -0.00423 -0.00068
O16 0.00183 0.00304 -0.00374
O17 0.00861 0.00630 0.00175
O18 -0.00045 0.00128 0.00111
O19 0.00079 0.00020 -0.00158
O20 0.00102 -0.00038 -0.00044
O21 -0.00009 0.00026 0.00100
O22 0.00495 0.00244 0.00029
O23 0.00069 0.00126 0.00029
O24 0.00050 -0.00200 -0.00227
O25 -0.00057 0.00009 0.00173
O26 -0.00184 0.00285 -0.00414
O27 0.00256 -0.00123 0.00096
O28 0.00140 -0.00323 0.00196
O29 -0.00198 -0.00335 0.00133
O30 0.00191 0.00048 -0.00459
O31 0.00405 0.00300 -0.00079
O32 0.00016 -0.00614 0.00020
O33 0.00060 -0.00088 0.00551
O34 -0.00045 0.00067 -0.00050
O35 0.00129 0.00997 -0.00102
O36 -0.00279 0.00382 -0.01042
Se1 0.00521 0.00072 -0.00055
Se2 -0.01298 -0.00250 -0.01570
Se3 -0.02921 0.00500 0.00081
Se4 0.00594 0.00748 -0.00831
Se5 -0.01267 -0.01709 0.02156
Se6 -0.01251 -0.01747 0.00129
Se7 0.00129 0.00922 0.00666
Se8 0.00084 0.00905 -0.00085
Se9 0.00171 -0.00225 -0.00268
Se10 0.00140 -0.00217 -0.00153
Se11 -0.00174 0.00361 0.00283
Se12 -0.00177 -0.00164 0.00238
Sr1 -0.00118 -0.00721 0.00691
Sr2 -0.00117 -0.00138 -0.00238
Sr3 -0.01194 0.00736 -0.00069
Sr4 -0.00170 0.00315 -0.00003
Cd1 0.11171 0.00560 0.00631
Cd2 0.00749 0.00415 0.00456
Cd3 -0.00697 0.00279 -0.00893
Cd4 0.00596 0.00046 -0.00024
Eu1 -0.00010 -0.01013 -0.00132
Eu2 -0.00308 0.00234 0.00035
Eu3 -0.00169 -0.00036 -0.00027
Eu4 -0.00079 -0.00398 0.00003

Cd1 moved by 0.00631 0.01361 0.00001
O1 -0.00089 -0.00163 0.00230
O2 0.00044 0.00442 -0.00462
O3 0.00344 0.00478 -0.00416
O4 -0.00112 0.00094 -0.00258
O5 -0.00096 -0.00384 0.00154
O6 -0.00880 0.01419 0.00092
O7 0.01919 0.00896 0.01129
O8 0.00316 0.00819 0.00734
O9 0.01011 0.04534 0.00035
O10 0.00015 0.01274 0.00653
O11 0.00133 0.00245 0.00013
O12 0.00257 0.00088 0.00006
O13 0.00822 0.00328 0.00133
O14 0.00252 0.00150 -0.00726
O15 0.00340 -0.00427 -0.00059
O16 -0.00402 -0.00855 0.00968
O17 -0.00349 0.00106 0.00208
O18 -0.00473 -0.00734 0.00661
O19 0.00095 -0.00063 -0.00097
O20 -0.00056 0.00045 0.00086
O21 -0.00220 0.00166 0.00195
O22 -0.01413 0.00174 -0.00394
O23 -0.00008 -0.00087 -0.00008
O24 0.00223 -0.00255 -0.00375
O25 -0.00042 -0.00179 0.00059
O26 -0.00231 -0.00089 -0.00270
O27 0.00276 -0.00313 0.00245
O28 -0.00022 -0.00284 0.00319
O29 0.00110 -0.00271 -0.00033
O30 -0.00117 0.00065 -0.00016
O31 -0.00408 -0.00216 -0.00247
O32 0.00048 -0.01158 -0.00180
O33 0.00520 -0.00259 0.00890
O34 -0.00054 0.00025 0.00021
O35 -0.00345 -0.00498 -0.00131
O36 0.00070 -0.00017 0.00325
Se1 0.00270 0.00334 0.00228
Se2 0.01388 -0.00604 0.00506
Se3 0.00454 -0.00308 0.00455
Se4 -0.00275 0.02423 -0.01839
Se5 0.00912 0.00690 -0.00875
Se6 0.02108 0.02012 -0.00244
Se7 -0.00915 0.00628 0.01138
Se8 -0.01372 0.01292 -0.02943
Se9 0.00033 -0.00175 -0.00205
Se10 0.00064 -0.00206 -0.00330
Se11 -0.00186 0.00631 0.00075
Se12 0.00071 -0.00179 -0.00096
Sr1 0.00454 -0.00134 -0.00457
Sr2 0.00139 0.00212 0.00008
Sr3 -0.00043 -0.00259 0.00063
Sr4 -0.00190 0.00101 -0.00006
Cd1 -0.05409 -0.13100 -0.00232
Cd2 -0.00405 0.00054 0.00167
Cd3 0.00158 -0.00904 0.00641
Cd4 0.00204 -0.00209 -0.00184
Eu1 0.01012 0.01746 0.00645
Eu2 -0.00129 0.00308 0.00403
Eu3 0.00169 0.00078 -0.00221
Eu4 0.00015 0.00473 -0.00183

Cd1 moved by -0.00631 -0.01361 -0.00001
O1 -0.00340 -0.00140 0.00250
O2 -0.00066 -0.00166 0.00048
O3 -0.00396 -0.00532 0.00350
O4 0.00165 -0.00316 0.00794
O5 -0.00037 -0.00066 0.00183
O6 0.00974 -0.01013 -0.00466
O7 -0.01275 -0.00561 -0.01314
O8 -0.00448 -0.00795 -0.00875
O9 -0.01243 -0.04794 0.00281
O10 -0.00049 -0.01025 -0.00771
O11 -0.00030 -0.00141 0.00193
O12 0.00115 -0.00200 -0.00274
O13 -0.00719 -0.00443 -0.00206
O14 0.00041 0.00039 0.00293
O15 -0.00282 -0.00033 0.00148
O16 0.00425 0.00439 -0.00341
O17 0.00112 0.00013 0.00119
O18 0.00517 0.00896 -0.00786
O19 -0.00025 0.00136 -0.00216
O20 0.00025 -0.00082 -0.00004
O21 -0.00043 0.00020 0.00189
O22 0.00609 0.00307 0.00109
O23 -0.00141 0.00427 0.00103
O24 -0.00283 0.00234 -0.00159
O25 0.00031 0.00030 0.00143
O26 0.00028 0.00392 -0.00576
O27 0.00352 -0.00121 0.00055
O28 -0.00103 -0.00225 0.00086
O29 -0.00094 0.00192 0.00363
O30 -0.00027 0.00043 -0.00184
O31 0.00441 0.00149 -0.00074
O32 0.00212 0.00753 0.00137
O33 -0.00474 0.00384 -0.00530
O34 -0.00181 0.00197 -0.00142
O35 0.00198 0.00500 -0.00122
O36 0.00090 0.00113 -0.00642
Se1 0.00695 -0.00534 -0.00311
Se2 -0.01252 0.00452 -0.00987
Se3 -0.00469 0.00272 -0.00158
Se4 -0.00502 -0.02211 0.01876
Se5 -0.00913 -0.00657 0.01077
Se6 -0.01733 -0.02296 -0.00062
Se7 0.00611 -0.00114 -0.00835
Se8 0.01295 -0.01081 0.03282
Se9 0.00042 -0.00118 -0.00134
Se10 0.00328 -0.00344 -0.00010
Se11 -0.00312 0.00267 0.00495
Se12 -0.00056 -0.00033 0.00056
Sr1 -0.00365 -0.00281 0.00577
Sr2 0.00102 -0.00470 -0.00215
Sr3 0.00140 0.00487 0.00094
Sr4 0.00115 0.00258 0.00054
Cd1 0.05231 0.13265 0.00271
Cd2 0.00524 0.00396 -0.00256
Cd3 -0.00244 0.00784 -0.00547
Cd4 0.00210 0.00423 0.00176
Eu1 -0.01277 -0.01573 -0.00606
Eu2 0.00272 -0.00562 -0.00123
Eu3 -0.00010 -0.00478 0.00087
Eu4 -0.00505 -0.00462 0.00033

Cd1 moved by 0.00226 0.00079 0.01481
O1 -0.00280 -0.00387 0.00300
O2 -0.00254 0.00186 0.00920
O3 -0.00479 -0.00232 0.01808
O4 -0.00156 0.00114 -0.00844
O5 -0.00148 -0.00451 -0.00197
O6 0.00595 -0.00104 0.00255
O7 0.01517 0.00354 0.01353
O8 -0.00448 0.00832 -0.00689
O9 0.00048 0.00026 0.00698
O10 -0.00462 0.01188 0.01487
O11 0.00065 -0.00197 -0.00409
O12 0.00035 0.00214 -0.00772
O13 0.00525 -0.00062 0.00454
O14 0.00301 0.00005 -0.00982
O15 0.00435 -0.00609 0.00117
O16 -0.00128 -0.00513 0.01330
O17 0.00192 0.00364 0.00453
O18 0.00135 0.00256 -0.00247
O19 -0.00008 0.00008 -0.00329
O20 -0.00026 -0.00005 -0.00157
O21 -0.00308 0.00168 -0.00136
O22 -0.01182 0.00255 -0.00243
O23 -0.00111 0.00232 0.00128
O24 -0.00016 -0.00001 0.00053
O25 0.00110 0.00042 -0.00224
O26 -0.00034 0.00136 -0.00560
O27 0.00224 -0.00219 -0.00092
O28 -0.00125 -0.00204 0.00042
O29 0.00049 -0.00534 -0.00028
O30 0.00109 0.00130 -0.00418
O31 -0.00682 -0.00655 -0.00183
O32 0.00121 0.00190 0.00167
O33 -0.00111 0.00174 -0.00008
O34 -0.00185 0.00122 -0.00290
O35 0.00000 0.00142 0.00050
O36 0.00360 0.00131 -0.00243
Se1 0.00536 0.00102 -0.00444
Se2 0.02869 -0.00556 0.01204
Se3 -0.01154 0.00387 -0.01345
Se4 -0.00581 -0.01203 0.00549
Se5 -0.00552 -0.00200 0.00109
Se6 0.01368 0.01236 -0.00888
Se7 -0.00984 0.01384 0.01171
Se8 0.00312 -0.01693 0.00352
Se9 0.00152 -0.00166 0.00675
Se10 0.00283 -0.00291 0.00183
Se11 -0.00146 0.00535 0.00588
Se12 0.00018 -0.00230 0.00478
Sr1 -0.00211 -0.00564 0.00104
Sr2 0.00121 -0.00180 0.00284
Sr3 0.00347 -0.00037 -0.00591
Sr4 0.00086 0.00031 0.00451
Cd1 -0.02322 -0.00959 -0.07561
Cd2 -0.00544 0.00649 0.01185
Cd3 0.00751 -0.00301 0.00564
Cd4 0.00094 0.00163 0.00959
Eu1 -0.00156 0.00886 -0.00779
Eu2 0.00123 -0.00048 -0.00310
Eu3 0.00232 -0.00100 0.00243
Eu4 -0.00314 0.00060 0.00253

Cd1 moved by -0.00226 -0.00079 -0.01481
O1 -0.00148 0.00088 0.00178
O2 0.00230 0.00092 -0.01336
O3 0.00514 0.00175 -0.01921
O4 0.00210 -0.00337 0.01386
O5 0.00017 0.00006 0.00535
O6 -0.00434 0.00441 -0.00593
O7 -0.00949 -0.00055 -0.01634
O8 0.00313 -0.00778 0.00555
O9 -0.00297 0.00179 -0.00500
O10 0.00362 -0.01026 -0.01743
O11 0.00037 0.00300 0.00615
O12 0.00337 -0.00331 0.00508
O13 -0.00331 -0.00061 -0.00548
O14 -0.00007 0.00182 0.00548
O15 -0.00372 0.00145 -0.00027
O16 0.00155 0.00099 -0.00700
O17 -0.00431 -0.00249 -0.00127
O18 -0.00091 -0.00095 0.00127
O19 0.00078 0.00066 0.00016
O20 -0.00004 -0.00033 0.00238
O21 0.00045 0.00018 0.00521
O22 0.00380 0.00224 -0.00040
O23 -0.00037 0.00106 -0.00036
O24 -0.00046 -0.00021 -0.00588
O25 -0.00122 -0.00194 0.00429
O26 -0.00168 0.00168 -0.00291
O27 0.00405 -0.00214 0.00392
O28 -0.00001 -0.00304 0.00365
O29 -0.00036 0.00447 0.00358
O30 -0.00254 -0.00022 0.00219
O31 0.00723 0.00599 -0.00140
O32 0.00136 -0.00591 -0.00211
O33 0.00149 -0.00047 0.00360
O34 -0.00051 0.00100 0.00169
O35 -0.00151 -0.00140 -0.00299
O36 -0.00196 -0.00033 -0.00070
Se1 0.00427 -0.00302 0.00368
Se2 -0.02773 0.00399 -0.01707
Se3 0.01146 -0.00425 0.01647
Se4 -0.00187 0.01395 -0.00479
Se5 0.00561 0.00228 0.00079
Se6 -0.01011 -0.01529 0.00565
Se7 0.00675 -0.00850 -0.00865
Se8 -0.00411 0.01894 -0.00064
Se9 -0.00078 -0.00122 -0.01017
Se10 0.00110 -0.00260 -0.00524
Se11 -0.00354 0.00358 -0.00015
Se12 -0.00003 0.00019 -0.00519
Sr1 0.00298 0.00153 0.00023
Sr2 0.00119 -0.00076 -0.00493
Sr3 -0.00249 0.00267 0.00749
Sr4 -0.00161 0.00332 -0.00402
Cd1 0.02084 0.00854 0.08022
Cd2 0.00673 -0.00210 -0.01294
Cd3 -0.00828 0.00185 -0.00470
Cd4 0.00317 0.00048 -0.00966
Eu1 -0.00091 -0.00697 0.00836
Eu2 0.00022 -0.00208 0.00587
Eu3 -0.00074 -0.00306 -0.00376
Eu4 -0.00175 -0.00048 -0.00407

Cd2 moved by 0.01500 0.00001 0.00002
O1 0.01362 -0.01118 0.00114
O2 -0.00043 0.00161 -0.00728
O3 0.00472 0.00273 0.00265
O4 -0.00701 0.00319 -0.00224
O5 0.01452 0.00101 0.01317
O6 0.00101 0.00368 -0.00102
O7 0.00271 0.00024 -0.00258
O8 0.00082 -0.00025 -0.00280
O9 0.00067 0.00044 0.00168
O10 0.01233 0.00344 -0.01362
O11 0.00301 0.00383 -0.00195
O12 0.00700 0.00362 -0.00081
O13 -0.00171 -0.00060 0.00308
O14 -0.00065 0.00162 -0.00208
O15 -0.00050 -0.00186 0.00040
O16 0.00102 -0.00357 0.00319
O17 -0.00524 -0.00260 0.00069
O18 0.00068 0.00005 -0.00135
O19 0.00243 0.00319 -0.00113
O20 -0.00227 -0.00998 0.00029
O21 0.00227 -0.00223 0.01082
O22 -0.00329 0.00137 -0.00089
O23 0.00044 0.00559 0.00001
O24 -0.00066 0.00130 -0.00631
O25 0.00064 -0.00122 -0.00071
O26 -0.00280 -0.00330 0.00262
O27 -0.00614 -0.00216 -0.00019
O28 -0.00130 -0.00131 0.00386
O29 -0.00045 -0.00028 0.00163
O30 0.01856 -0.00112 0.00363
O31 -0.00952 -0.00628 -0.00170
O32 -0.00026 -0.00144 -0.00021
O33 -0.00050 0.00276 0.00136
O34 -0.00212 0.00293 0.00045
O35 -0.00201 0.00036 -0.00036
O36 -0.00039 0.00117 -0.00063
Se1 -0.00500 -0.00721 0.00794
Se2 0.02984 -0.00570 -0.00219
Se3 0.01369 0.00122 0.01482
Se4 -0.00404 -0.00097 0.00049
Se5 0.00190 0.00060 -0.00162
Se6 0.00097 -0.00045 -0.00173
Se7 -0.00087 0.00198 0.00128
Se8 -0.00182 0.00187 0.00257
Se9 -0.00115 -0.00944 0.00072
Se10 -0.00063 -0.00923 -0.00677
Se11 0.01196 0.02031 0.00016
Se12 0.01297 0.01574 -0.02073
Sr1 -0.00068 0.00908 0.00231
Sr2 -0.00049 0.00268 -0.00185
Sr3 0.00289 -0.00042 0.00037
Sr4 0.00339 -0.00163 0.00124
Cd1 -0.00758 -0.00233 -0.00376
Cd2 -0.11500 -0.00374 -0.00325
Cd3 -0.00443 0.00002 0.00066
Cd4 0.00870 -0.00222 0.00935
Eu1 0.00047 0.00617 -0.00603
Eu2 0.00211 -0.00268 0.00168
Eu3 0.01359 -0.00852 0.00099
Eu4 0.00002 0.00016 0.00057

Cd2 moved by -0.01500 -0.00001 -0.00002
O1 -0.01782 0.00747 0.00389
O2 0.00022 0.00114 0.00307
O3 -0.00514 -0.00303 -0.00297
O4 0.00763 -0.00551 0.00761
O5 -0.01703 -0.00680 -0.01092
O6 0.00060 -0.00056 -0.00235
O7 0.00182 0.00184 -0.00074
O8 -0.00213 0.00058 0.00140
O9 -0.00326 0.00146 0.00029
O10 -0.01408 -0.00048 0.01467
O11 -0.00205 -0.00281 0.00394
O12 -0.00339 -0.00503 -0.00184
O13 0.00351 -0.00062 -0.00406
O14 0.00357 0.00025 -0.00222
O15 0.00107 -0.00275 0.00049
O16 -0.00074 -0.00055 0.00311
O17 0.00286 0.00373 0.00255
O18 -0.00024 0.00157 0.00008
O19 -0.00173 -0.00247 -0.00201
O20 0.00194 0.00951 0.00055
O21 -0.00489 0.00404 -0.00687
O22 -0.00474 0.00342 -0.00195
O23 -0.00193 -0.00227 0.00092
O24 0.00008 -0.00154 0.00103
O25 -0.00073 -0.00023 0.00268
O26 0.00079 0.00638 -0.01110
O27 0.01238 -0.00216 0.00320
O28 0.00006 -0.00378 0.00016
O29 0.00057 -0.00054 0.00167
O30 -0.01694 0.00253 -0.00640
O31 0.00987 0.00565 -0.00156
O32 0.00280 -0.00261 -0.00022
O33 0.00091 -0.00149 0.00225
O34 -0.00021 -0.00071 -0.00165
O35 0.00051 -0.00029 -0.00213
O36 0.00195 -0.00018 -0.00254
Se1 0.01471 0.00537 -0.00888
Se2 -0.02887 0.00432 -0.00230
Se3 -0.01376 -0.00150 -0.01158
Se4 -0.00355 0.00290 -0.00001
Se5 -0.00178 -0.00038 0.00364
Se6 0.00257 -0.00253 -0.00154
Se7 -0.00210 0.00320 0.00170
Se8 0.00091 0.00040 0.00064
Se9 0.00204 0.00644 -0.00393
Se10 0.00449 0.00375 0.00339
Se11 -0.01699 -0.01144 0.00546
Se12 -0.01248 -0.01770 0.02004
Sr1 0.00148 -0.01311 -0.00104
Sr2 0.00288 -0.00523 -0.00024
Sr3 -0.00195 0.00276 0.00120
Sr4 -0.00413 0.00528 -0.00076
Cd1 0.00628 0.00147 0.00622
Cd2 0.11571 0.00957 0.00191
Cd3 0.00352 -0.00118 0.00030
Cd4 -0.00456 0.00436 -0.00954
Eu1 -0.00296 -0.00430 0.00656
Eu2 -0.00068 0.00011 0.00112
Eu3 -0.01193 0.00436 -0.00232
Eu4 -0.00491 -0.00008 -0.00207

Cd2 moved by 0.00631 0.01361 0.00001
O1 -0.01104 0.01058 0.00514
O2 -0.00155 0.00348 -0.00741
O3 -0.00011 0.01153 0.00606
O4 0.00090 0.00202 0.00000
O5 0.01444 0.00441 0.01275
O6 0.00210 0.00144 -0.00178
O7 0.00197 -0.00062 -0.00177
O8 0.00016 0.00217 -0.00154
O9 -0.00055 0.00241 0.00232
O10 0.00399 0.00606 -0.00435
O11 0.00439 0.00883 0.00922
O12 0.01352 0.04666 -0.00184
O13 0.00043 -0.00042 0.00033
O14 0.00186 0.00065 -0.00079
O15 0.00094 -0.00324 0.00126
O16 -0.00120 -0.00451 0.00489
O17 -0.00554 -0.00131 0.00074
O18 -0.00016 -0.00014 -0.00107
O19 0.00143 -0.00181 -0.00356
O20 -0.00298 -0.00519 0.00038
O21 -0.00145 0.00042 0.00674
O22 -0.00425 0.00133 -0.00036
O23 -0.00139 -0.00754 -0.00094
O24 0.00464 -0.00322 0.00452
O25 -0.00509 -0.00900 0.00841
O26 -0.00518 -0.00476 0.00226
O27 -0.00713 -0.00279 -0.00118
O28 0.00048 -0.00192 -0.00309
O29 0.00059 -0.00153 0.00226
O30 0.00822 0.00477 0.00025
O31 -0.00201 0.00032 -0.00119
O32 0.00190 -0.00472 -0.00093
O33 0.00281 -0.00174 0.00063
O34 0.00206 -0.00085 -0.00164
O35 -0.00122 0.00090 -0.00055
O36 -0.00006 0.00117 -0.00146
Se1 0.00622 0.02168 -0.01895
Se2 0.00515 -0.00387 0.00070
Se3 0.01335 -0.00568 0.00907
Se4 -0.00598 0.00539 0.00315
Se5 0.00065 -0.00080 0.00011
Se6 0.00233 0.00052 -0.00389
Se7 -0.00276 0.00338 -0.00025
Se8 -0.00051 0.00076 0.00125
Se9 -0.01284 0.01065 -0.03343
Se10 -0.00569 0.00082 0.00813
Se11 0.01663 0.02587 0.00207
Se12 0.00935 0.00546 -0.00994
Sr1 0.01183 0.01454 0.00680
Sr2 0.00372 0.00334 -0.00213
Sr3 0.00126 0.00394 -0.00078
Sr4 -0.00251 0.00614 0.00283
Cd1 -0.00534 -0.00215 0.00337
Cd2 -0.05368 -0.12974 -0.00098
Cd3 -0.00050 -0.00380 -0.00146
Cd4 0.00404 -0.00739 0.00586
Eu1 0.00280 0.00159 -0.00491
Eu2 -0.00085 -0.00213 0.00109
Eu3 -0.00028 -0.00596 -0.00072
Eu4 -0.00226 0.00361 0.00029

Cd2 moved by -0.00631 -0.01361 -0.00001
O1 0.00745 -0.01455 0.00003
O2 0.00131 -0.00072 0.00324
O3 -0.00019 -0.01184 -0.00613
O4 -0.00039 -0.00425 0.00533
O5 -0.01769 -0.01017 -0.01083
O6 -0.00046 0.00171 -0.00159
O7 0.00257 0.00271 -0.00155
O8 -0.00147 -0.00183 0.00016
O9 -0.00201 -0.00054 -0.00034
O10 -0.00411 -0.00335 0.00378
O11 -0.00335 -0.00769 -0.00714
O12 -0.01001 -0.04338 -0.00195
O13 0.00136 -0.00080 -0.00127
O14 0.00108 0.00124 -0.00354
O15 -0.00037 -0.00136 -0.00037
O16 0.00148 0.00039 0.00138
O17 0.00314 0.00247 0.00251
O18 0.00060 0.00176 -0.00019
O19 -0.00075 0.00252 0.00044
O20 0.00264 0.00485 0.00047
O21 -0.00123 0.00145 -0.00290
O22 -0.00379 0.00347 -0.00248
O23 -0.00014 0.01091 0.00188
O24 -0.00528 0.00300 -0.00986
O25 0.00498 0.00751 -0.00640
O26 0.00320 0.00783 -0.01073
O27 0.01342 -0.00156 0.00419
O28 -0.00173 -0.00316 0.00713
O29 -0.00045 0.00072 0.00105
O30 -0.00887 -0.00375 -0.00248
O31 0.00232 -0.00101 -0.00205
O32 0.00065 0.00064 0.00049
O33 -0.00238 0.00300 0.00297
O34 -0.00442 0.00307 0.00042
O35 -0.00029 -0.00084 -0.00194
O36 0.00163 -0.00019 -0.00172
Se1 0.00357 -0.02386 0.01828
Se2 -0.00368 0.00233 -0.00544
Se3 -0.01340 0.00530 -0.00603
Se4 -0.00166 -0.00344 -0.00262
Se5 -0.00052 0.00104 0.00190
Se6 0.00123 -0.00352 0.00064
Se7 -0.00023 0.00178 0.00324
Se8 -0.00040 0.00152 0.00195
Se9 0.01345 -0.01341 0.02985
Se10 0.00966 -0.00631 -0.01157
Se11 -0.02181 -0.01706 0.00345
Se12 -0.00906 -0.00768 0.00954
Sr1 -0.01081 -0.01846 -0.00547
Sr2 -0.00130 -0.00591 0.00005
Sr3 -0.00032 -0.00165 0.00235
Sr4 0.00177 -0.00256 -0.00235
Cd1 0.00398 0.00125 -0.00096
Cd2 0.05523 0.13179 0.00204
Cd3 -0.00037 0.00263 0.00240
Cd4 0.00009 0.00957 -0.00595
Eu1 -0.00531 0.00036 0.00542
Eu2 0.00230 -0.00043 0.00171
Eu3 0.00185 0.00197 -0.00062
Eu4 -0.00264 -0.00350 -0.00181

Cd2 moved by 0.00226 0.00079 0.01481
O1 0.00294 -0.00446 0.00665
O2 -0.00198 0.00380 -0.01336
O3 -0.00434 0.01126 0.01544
O4 -0.00220 -0.00064 0.01399
O5 0.01084 -0.00086 0.01561
O6 0.00015 -0.00082 -0.00108
O7 0.00148 -0.00118 -0.00536
O8 -0.00051 -0.00236 -0.00585
O9 -0.00276 0.00369 -0.00534
O10 -0.00621 -0.00026 0.01914
O11 -0.00341 0.00888 -0.00539
O12 0.00376 -0.00101 0.00490
O13 0.00270 0.00016 -0.00368
O14 0.00085 0.00140 -0.00391
O15 -0.00036 -0.00210 -0.00173
O16 0.00081 -0.00232 0.00166
O17 -0.00827 -0.00525 0.00134
O18 0.00139 0.00197 -0.00386
O19 0.00082 -0.00428 -0.00354
O20 0.00071 0.00109 0.00212
O21 0.00135 0.00168 0.00101
O22 -0.00490 0.00239 -0.00381
O23 -0.00071 0.00534 0.00231
O24 -0.00168 0.00094 -0.00457
O25 0.00108 0.00115 -0.00091
O26 -0.00251 -0.00145 0.00569
O27 -0.00492 -0.00198 0.00046
O28 0.00095 -0.00345 -0.00562
O29 -0.00039 -0.00059 -0.00012
O30 0.00332 0.00047 0.00397
O31 0.00333 0.00290 0.00125
O32 0.00106 -0.00149 0.00060
O33 0.00029 0.00071 0.00491
O34 0.00302 -0.00253 0.00020
O35 -0.00093 0.00016 -0.00326
O36 -0.00098 0.00126 -0.00484
Se1 0.00280 -0.01380 0.00473
Se2 -0.01084 0.00312 -0.01734
Se3 0.02821 -0.00548 0.01620
Se4 -0.00318 0.00298 -0.00376
Se5 0.00024 -0.00116 0.00597
Se6 0.00274 -0.00060 0.00154
Se7 -0.00072 0.00235 0.00514
Se8 0.00077 0.00093 0.01004
Se9 0.00376 -0.01979 0.00022
Se10 -0.00632 0.00813 0.00831
Se11 0.00937 0.01805 -0.00376
Se12 -0.00538 -0.00309 0.00006
Sr1 0.00015 0.00572 -0.00734
Sr2 0.00051 -0.00078 0.00224
Sr3 0.00199 0.00222 0.00381
Sr4 0.00012 0.00255 -0.00412
Cd1 -0.00688 0.00388 0.01370
Cd2 -0.01910 -0.00662 -0.07792
Cd3 -0.00161 0.00003 0.01018
Cd4 0.01000 -0.00123 0.00506
Eu1 -0.00381 -0.00272 0.00056
Eu2 0.00201 -0.00287 0.00573
Eu3 0.00380 -0.00345 -0.00747
Eu4 -0.00238 -0.00055 0.00320

Cd2 moved by -0.00226 -0.00079 -0.01481
O1 -0.00721 0.00122 -0.00184
O2 0.00174 -0.00104 0.00912
O3 0.00465 -0.01073 -0.01418
O4 0.00273 -0.00161 -0.00865
O5 -0.01329 -0.00450 -0.01271
O6 0.00147 0.00394 -0.00227
O7 0.00304 0.00322 0.00203
O8 -0.00079 0.00271 0.00447
O9 0.00020 -0.00177 0.00728
O10 0.00518 0.00302 -0.01920
O11 0.00449 -0.00804 0.00740
O12 -0.00012 -0.00029 -0.00760
O13 -0.00090 -0.00138 0.00272
O14 0.00209 0.00048 -0.00044
O15 0.00094 -0.00250 0.00262
O16 -0.00053 -0.00182 0.00466
O17 0.00579 0.00631 0.00192
O18 -0.00094 -0.00032 0.00257
O19 -0.00011 0.00508 0.00041
O20 -0.00101 -0.00142 -0.00131
O21 -0.00406 0.00017 0.00278
O22 -0.00315 0.00239 0.00097
O23 -0.00080 -0.00201 -0.00136
O24 0.00112 -0.00117 -0.00068
O25 -0.00120 -0.00265 0.00287
O26 0.00049 0.00450 -0.01418
O27 0.01118 -0.00236 0.00254
O28 -0.00221 -0.00161 0.00968
O29 0.00052 -0.00023 0.00342
O30 -0.00492 0.00062 -0.00598
O31 -0.00300 -0.00356 -0.00448
O32 0.00148 -0.00257 -0.00102
O33 0.00014 0.00055 -0.00130
O34 -0.00543 0.00479 -0.00143
O35 -0.00058 -0.00010 0.00077
O36 0.00255 -0.00028 0.00165
Se1 0.00691 0.01183 -0.00573
Se2 0.01222 -0.00463 0.01256
Se3 -0.02786 0.00516 -0.01295
Se4 -0.00443 -0.00103 0.00422
Se5 -0.00010 0.00139 -0.00394
Se6 0.00083 -0.00235 -0.00482
Se7 -0.00227 0.00282 -0.00214
Se8 -0.00168 0.00130 -0.00681
Se9 -0.00292 0.01714 -0.00327
Se10 0.01035 -0.01381 -0.01179
Se11 -0.01437 -0.00914 0.00945
Se12 0.00557 0.00092 -0.00032
Sr1 0.00071 -0.00980 0.00849
Sr2 0.00189 -0.00181 -0.00429
Sr3 -0.00104 0.00012 -0.00226
Sr4 -0.00088 0.00105 0.00464
Cd1 0.00541 -0.00466 -0.01110
Cd2 0.02136 0.01127 0.07486
Cd3 0.00076 -0.00117 -0.00926
Cd4 -0.00597 0.00337 -0.00515
Eu1 0.00131 0.00464 -0.00011
Eu2 -0.00056 0.00027 -0.00295
Eu3 -0.00225 -0.00056 0.00612
Eu4 -0.00251 0.00065 -0.00470

Cd3 moved by 0.01500 0.00001 0.00002
O1 -0.00092 -0.00077 0.00086
O2 0.00420 0.00052 -0.00167
O3 0.00307 -0.00180 -0.00125
O4 -0.00206 -0.00095 0.00383
O5 -0.00036 -0.00434 0.00342
O6 -0.00033 0.00195 -0.00217
O7 0.01883 0.00722 0.00554
O8 0.02497 0.00024 -0.00798
O9 -0.00596 0.00036 -0.00709
O10 -0.00130 0.00168 -0.00041
O11 0.01279 0.00292 -0.00755
O12 0.00669 -0.00094 0.00479
O13 -0.00697 -0.00120 0.00353
O14 -0.00178 0.00198 -0.00133
O15 -0.00266 -0.00162 0.00067
O16 0.00384 -0.00065 0.00165
O17 -0.00046 0.00005 0.00228
O18 -0.00493 -0.00805 0.00195
O19 0.00336 0.00416 -0.00255
O20 -0.00242 -0.00764 -0.00536
O21 0.00525 0.00893 0.00352
O22 0.01285 -0.00520 0.00197
O23 -0.00046 0.00057 -0.00041
O24 0.00002 -0.00079 -0.00428
O25 0.00520 0.00245 -0.00060
O26 -0.00124 0.00113 -0.00363
O27 0.00155 -0.00203 0.00203
O28 0.00952 -0.00860 -0.00158
O29 -0.00130 0.00132 0.00171
O30 0.00339 0.00372 -0.00839
O31 -0.00115 -0.00066 -0.00173
O32 0.00068 -0.00098 0.00015
O33 -0.00043 0.00160 0.00207
O34 -0.00402 0.00342 -0.00249
O35 -0.00407 0.00494 0.00039
O36 -0.00729 0.00289 -0.00383
Se1 0.00393 -0.00053 0.00177
Se2 0.00258 -0.00038 -0.00291
Se3 -0.00296 0.00163 -0.00023
Se4 -0.00358 -0.00038 0.00047
Se5 0.01718 -0.00645 -0.00443
Se6 -0.02612 -0.01477 -0.00222
Se7 0.00431 -0.00020 0.00097
Se8 0.00652 0.02782 0.01770
Se9 -0.00600 -0.01494 -0.01136
Se10 -0.00340 -0.01014 0.00965
Se11 -0.00158 0.00600 0.00193
Se12 0.01061 -0.00185 0.02020
Sr1 -0.00236 -0.00059 0.00249
Sr2 0.00056 0.00927 -0.00180
Sr3 0.00256 0.00386 -0.00156
Sr4 0.00297 0.00123 0.00075
Cd1 0.00587 -0.00123 0.00822
Cd2 -0.00338 0.00400 -0.00115
Cd3 -0.09300 0.00284 -0.00724
Cd4 0.01470 0.00110 -0.00713
Eu1 0.00137 0.00043 0.00049
Eu2 -0.00139 -0.00483 -0.00080
Eu3 0.00244 -0.00438 0.00083
Eu4 0.00210 -0.00335 -0.00075

Cd3 moved by -0.01500 -0.00001 -0.00002
O1 -0.00337 -0.00224 0.00394
O2 -0.00448 0.00232 -0.00252
O3 -0.00369 0.00140 0.00058
O4 0.00258 -0.00128 0.00155
O5 -0.00097 -0.00014 -0.00006
O6 0.00194 0.00117 -0.00119
O7 -0.01475 -0.00456 -0.00954
O8 -0.02857 -0.00132 0.00676
O9 0.00341 0.00155 0.00910
O10 0.00121 0.00092 -0.00014
O11 -0.01220 -0.00147 0.01062
O12 -0.00294 -0.00020 -0.00745
O13 0.00869 -0.00003 -0.00444
O14 0.00471 -0.00012 -0.00300
O15 0.00324 -0.00301 0.00022
O16 -0.00356 -0.00345 0.00462
O17 -0.00192 0.00113 0.00097
O18 0.00539 0.00969 -0.00324
O19 -0.00270 -0.00347 -0.00058
O20 0.00211 0.00725 0.00616
O21 -0.00676 -0.00657 0.00148
O22 -0.02075 0.01030 -0.00496
O23 -0.00102 0.00282 0.00135
O24 -0.00062 0.00057 -0.00104
O25 -0.00529 -0.00395 0.00262
O26 -0.00078 0.00191 -0.00486
O27 0.00473 -0.00229 0.00095
O28 -0.01070 0.00301 0.00580
O29 0.00143 -0.00217 0.00160
O30 -0.00483 -0.00262 0.00635
O31 0.00151 0.00003 -0.00149
O32 0.00187 -0.00309 -0.00058
O33 0.00085 -0.00034 0.00155
O34 0.00171 -0.00123 0.00131
O35 0.00254 -0.00478 -0.00285
O36 0.00881 -0.00188 0.00063
Se1 0.00570 -0.00147 -0.00259
Se2 -0.00130 -0.00115 -0.00191
Se3 0.00299 -0.00209 0.00337
Se4 -0.00402 0.00233 0.00002
Se5 -0.01679 0.00652 0.00634
Se6 0.02978 0.01159 -0.00096
Se7 -0.00730 0.00543 0.00202
Se8 -0.00754 -0.02578 -0.01456
Se9 0.00668 0.01203 0.00799
Se10 0.00733 0.00472 -0.01322
Se11 -0.00340 0.00295 0.00380
Se12 -0.01030 -0.00025 -0.02044
Sr1 0.00322 -0.00352 -0.00124
Sr2 0.00182 -0.01179 -0.00025
Sr3 -0.00166 -0.00151 0.00310
Sr4 -0.00371 0.00240 -0.00026
Cd1 -0.00721 0.00041 -0.00587
Cd2 0.00457 0.00047 0.00020
Cd3 0.09391 -0.00366 0.00638
Cd4 -0.01064 0.00103 0.00718
Eu1 -0.00387 0.00146 -0.00004
Eu2 0.00280 0.00231 0.00361
Eu3 -0.00086 0.00035 -0.00217
Eu4 -0.00702 0.00341 -0.00073

Cd3 moved by 0.00631 0.01361 0.00001
O1 -0.00279 -0.00177 0.00376
O2 0.00061 0.01229 0.00071
O3 -0.00293 0.00306 -0.00198
O4 -0.00018 -0.00082 0.00151
O5 -0.00204 -0.00327 0.00347
O6 0.00099 0.00078 -0.00068
O7 0.00829 0.01123 -0.00159
O8 0.01777 0.00472 -0.00687
O9 -0.00715 0.00116 -0.00726
O10 -0.00091 0.00204 -0.00084
O11 0.00487 0.00454 -0.00053
O12 0.00235 -0.00019 -0.00261
O13 -0.00045 0.00069 -0.00070
O14 0.00080 0.00108 -0.00244
O15 -0.00178 -0.00417 0.00066
O16 0.00111 -0.00584 0.01335
O17 0.00094 0.00669 0.00194
O18 -0.00771 -0.00994 0.00243
O19 -0.00322 -0.00764 0.00007
O20 -0.00207 -0.00479 -0.00304
O21 0.00337 0.01070 0.00217
O22 0.00823 -0.00264 0.00140
O23 -0.00119 -0.00040 0.00051
O24 -0.00121 -0.00232 -0.00414
O25 0.00289 -0.00416 -0.00300
O26 -0.00144 0.00037 -0.00245
O27 0.00240 -0.00257 0.00218
O28 -0.00570 0.01257 0.00926
O29 0.00197 -0.00291 0.00088
O30 0.00324 0.00486 -0.00713
O31 0.00044 0.00043 -0.00182
O32 0.00228 -0.00363 -0.00085
O33 0.00120 -0.00013 0.00251
O34 0.00503 -0.00330 0.00423
O35 -0.00048 0.00220 -0.00137
O36 -0.00292 0.00191 -0.00221
Se1 0.00636 0.00185 -0.00010
Se2 0.00131 -0.00181 -0.00129
Se3 -0.00030 -0.00940 0.01084
Se4 -0.00486 0.00271 -0.00076
Se5 0.00226 -0.00507 0.00082
Se6 -0.02196 0.02656 -0.02342
Se7 -0.00183 0.00251 0.00210
Se8 0.01749 0.03067 0.01691
Se9 -0.00484 0.00006 0.00506
Se10 -0.00032 0.01227 -0.02559
Se11 -0.00044 0.00752 0.00084
Se12 0.00425 -0.00280 0.01386
Sr1 0.00046 -0.00246 0.00023
Sr2 0.00967 0.01361 0.00394
Sr3 0.00568 0.00142 -0.00405
Sr4 0.00015 0.00522 -0.00073
Cd1 -0.00097 -0.00777 0.00280
Cd2 -0.00053 -0.00047 -0.00011
Cd3 -0.03661 -0.10248 -0.00025
Cd4 0.00749 -0.00428 -0.00649
Eu1 0.00001 0.00405 0.00054
Eu2 -0.00298 0.00675 0.00656
Eu3 -0.00011 -0.00348 -0.00138
Eu4 -0.00392 0.00398 0.00011

Cd3 moved by -0.00631 -0.01361 -0.00001
O1 -0.00150 -0.00124 0.00104
O2 -0.00071 -0.00960 -0.00542
O3 0.00234 -0.00347 0.00132
O4 0.00071 -0.00141 0.00389
O5 0.00073 -0.00122 -0.00011
O6 0.00062 0.00235 -0.00269
O7 -0.00377 -0.00896 -0.00184
O8 -0.02119 -0.00536 0.00561
O9 0.00465 0.00070 0.00929
O10 0.00083 0.00055 0.00029
O11 -0.00377 -0.00348 0.00250
O12 0.00140 -0.00093 -0.00002
O13 0.00227 -0.00191 -0.00028
O14 0.00211 0.00082 -0.00190
O15 0.00231 -0.00041 0.00023
O16 -0.00081 0.00174 -0.00700
O17 -0.00333 -0.00550 0.00134
O18 0.00821 0.01153 -0.00374
O19 0.00388 0.00836 -0.00321
O20 0.00178 0.00445 0.00387
O21 -0.00532 -0.00878 0.00228
O22 -0.01551 0.00857 -0.00485
O23 -0.00029 0.00380 0.00044
O24 0.00061 0.00209 -0.00116
O25 -0.00289 0.00268 0.00494
O26 -0.00057 0.00266 -0.00604
O27 0.00389 -0.00177 0.00082
O28 0.00518 -0.01889 -0.00487
O29 -0.00183 0.00210 0.00242
O30 -0.00470 -0.00379 0.00513
O31 -0.00008 -0.00107 -0.00141
O32 0.00027 -0.00043 0.00043
O33 -0.00078 0.00140 0.00110
O34 -0.00739 0.00553 -0.00543
O35 -0.00102 -0.00216 -0.00112
O36 0.00451 -0.00094 -0.00096
Se1 0.00326 -0.00385 -0.00074
Se2 -0.00001 0.00029 -0.00353
Se3 0.00032 0.00893 -0.00776
Se4 -0.00275 -0.00077 0.00125
Se5 -0.00220 0.00532 0.00121
Se6 0.02501 -0.02924 0.01976
Se7 -0.00111 0.00263 0.00090
Se8 -0.01883 -0.02869 -0.01384
Se9 0.00544 -0.00317 -0.00846
Se10 0.00438 -0.01787 0.02228
Se11 -0.00456 0.00143 0.00490
Se12 -0.00405 0.00071 -0.01427
Sr1 0.00040 -0.00167 0.00100
Sr2 -0.00714 -0.01606 -0.00590
Sr3 -0.00470 0.00088 0.00558
Sr4 -0.00089 -0.00163 0.00122
Cd1 -0.00036 0.00696 -0.00036
Cd2 0.00171 0.00498 -0.00085
Cd3 0.03599 0.10224 0.00172
Cd4 -0.00335 0.00647 0.00645
Eu1 -0.00252 -0.00213 -0.00008
Eu2 0.00448 -0.00934 -0.00381
Eu3 0.00170 -0.00053 0.00005
Eu4 -0.00100 -0.00388 -0.00161

Cd3 moved by 0.00226 0.00079 0.01481
O1 -0.00134 -0.00077 -0.00130
O2 -0.00036 0.00948 0.00390
O3 -0.00703 0.00268 -0.00798
O4 0.00088 -0.00067 -0.00292
O5 0.00103 -0.00009 0.00051
O6 0.00066 0.00334 -0.00399
O7 0.01048 0.00363 0.01085
O8 0.00164 0.00240 0.00584
O9 -0.00219 -0.00058 0.00264
O10 -0.00117 0.00175 -0.00295
O11 -0.00755 0.00006 0.01544
O12 -0.00153 -0.00078 -0.00950
O13 -0.00001 -0.00141 0.00057
O14 0.00137 -0.00015 0.00300
O15 0.00034 -0.00257 0.00328
O16 0.00166 0.00175 -0.00344
O17 0.00254 0.00689 -0.00383
O18 -0.00181 -0.00070 0.00278
O19 0.00160 0.00383 -0.00057
O20 -0.00201 -0.00675 -0.00549
O21 0.00274 0.00796 0.00633
O22 0.00046 0.00404 0.00611
O23 -0.00036 0.00140 -0.00214
O24 -0.00147 -0.00042 -0.00501
O25 -0.00306 -0.00753 0.00394
O26 -0.00065 0.00215 -0.00758
O27 0.00339 -0.00228 0.00161
O28 0.00134 -0.00235 0.00756
O29 -0.00085 -0.00063 0.00491
O30 0.00223 0.00394 -0.01103
O31 0.00117 0.00069 -0.00380
O32 0.00105 -0.00278 -0.00197
O33 -0.00144 0.00065 -0.00250
O34 -0.00418 0.00326 -0.00087
O35 -0.00004 0.00042 0.00082
O36 0.00244 0.00011 0.00269
Se1 0.00488 -0.00140 0.00398
Se2 0.00026 -0.00307 0.00337
Se3 0.00108 -0.00848 0.02838
Se4 -0.00251 0.00003 0.00607
Se5 -0.00241 0.00066 -0.00571
Se6 -0.00437 -0.02856 0.00268
Se7 0.00059 0.00356 -0.00587
Se8 0.00591 0.00857 -0.00193
Se9 0.00342 0.01475 0.01113
Se10 0.00422 -0.01814 0.00484
Se11 -0.00410 0.00342 0.00504
Se12 0.00943 -0.00188 0.02151
Sr1 0.00168 -0.00259 0.00972
Sr2 0.00262 0.00549 -0.00867
Sr3 -0.00456 -0.00074 0.00196
Sr4 -0.00013 0.00235 0.00280
Cd1 0.00940 0.00117 0.00584
Cd2 0.00017 0.00010 0.00929
Cd3 -0.02091 -0.00457 -0.09583
Cd4 -0.00308 -0.00303 -0.00301
Eu1 -0.00037 -0.00034 0.00276
Eu2 -0.00152 0.00436 -0.00292
Eu3 0.00099 -0.00230 0.00435
Eu4 -0.00061 0.00071 -0.00573

Cd3 moved by -0.00226 -0.00079 -0.01481
O1 -0.00294 -0.00221 0.00609
O2 0.00044 -0.00791 -0.01005
O3 0.00650 -0.00311 0.00738
O4 -0.00035 -0.00156 0.00831
O5 -0.00233 -0.00437 0.00288
O6 0.00097 -0.00021 0.00061
O7 -0.00674 -0.00075 -0.01495
O8 -0.00287 -0.00208 -0.00724
O9 -0.00040 0.00250 -0.00075
O10 0.00109 0.00086 0.00238
O11 0.00748 0.00162 -0.01215
O12 0.00529 -0.00038 0.00684
O13 0.00183 0.00020 -0.00156
O14 0.00156 0.00203 -0.00730
O15 0.00024 -0.00204 -0.00240
O16 -0.00138 -0.00586 0.00968
O17 -0.00499 -0.00579 0.00717
O18 0.00223 0.00227 -0.00405
O19 -0.00093 -0.00311 -0.00251
O20 0.00169 0.00636 0.00632
O21 -0.00406 -0.00566 -0.00159
O22 -0.00852 0.00096 -0.00905
O23 -0.00113 0.00198 0.00307
O24 0.00087 0.00021 -0.00034
O25 0.00297 0.00598 -0.00189
O26 -0.00136 0.00088 -0.00091
O27 0.00290 -0.00206 0.00140
O28 -0.00257 -0.00282 -0.00345
O29 0.00098 -0.00019 -0.00160
O30 -0.00372 -0.00285 0.00903
O31 -0.00083 -0.00132 0.00057
O32 0.00149 -0.00129 0.00153
O33 0.00186 0.00062 0.00610
O34 0.00185 -0.00105 -0.00027
O35 -0.00146 -0.00036 -0.00333
O36 -0.00089 0.00088 -0.00585
Se1 0.00473 -0.00061 -0.00476
Se2 0.00105 0.00155 -0.00817
Se3 -0.00099 0.00797 -0.02576
Se4 -0.00509 0.00193 -0.00555
Se5 0.00247 -0.00041 0.00776
Se6 0.00802 0.02573 -0.00581
Se7 -0.00355 0.00161 0.00884
Se8 -0.00683 -0.00620 0.00535
Se9 -0.00283 -0.01755 -0.01443
Se10 -0.00025 0.01252 -0.00847
Se11 -0.00090 0.00553 0.00066
Se12 -0.00906 -0.00018 -0.02181
Sr1 -0.00081 -0.00147 -0.00848
Sr2 -0.00021 -0.00803 0.00654
Sr3 0.00551 0.00308 -0.00035
Sr4 -0.00062 0.00127 -0.00233
Cd1 -0.01086 -0.00203 -0.00338
Cd2 0.00098 0.00433 -0.01021
Cd3 0.02013 0.00256 0.09737
Cd4 0.00722 0.00514 0.00287
Eu1 -0.00212 0.00224 -0.00226
Eu2 0.00297 -0.00696 0.00578
Eu3 0.00061 -0.00175 -0.00570
Eu4 -0.00429 -0.00060 0.00420

Cd4 moved by 0.01500 0.00001 0.00002
O1 -0.00329 -0.00113 0.00190
O2 -0.00240 0.00158 -0.00095
O3 -0.00157 0.00019 -0.00046
O4 0.00475 -0.00204 0.00326
O5 0.01614 0.00341 0.00963
O6 0.00207 0.00231 -0.00326
O7 0.00261 -0.00110 0.00011
O8 0.01229 0.00202 -0.01030
O9 0.00352 0.00053 0.00713
O10 0.00329 -0.00025 -0.00118
O11 0.02805 0.00162 -0.00606
O12 -0.00277 -0.00120 -0.00944
O13 0.00482 0.00235 -0.00761
O14 0.01161 -0.00478 -0.00610
O15 -0.00252 0.00007 -0.00155
O16 -0.00010 -0.00249 0.00375
O17 -0.00252 0.00019 0.00156
O18 0.00537 0.00407 -0.00215
O19 -0.00098 0.00222 -0.00150
O20 -0.00352 0.00448 0.00199
O21 -0.00942 0.00320 -0.00037
O22 -0.00557 0.00254 -0.00088
O23 -0.00123 0.00273 0.00086
O24 -0.00095 0.00077 -0.00238
O25 -0.00516 -0.00972 0.00382
O26 0.00265 0.00287 -0.00573
O27 0.01956 -0.00998 0.00492
O28 -0.00376 -0.00148 0.00282
O29 0.00305 0.00358 0.00051
O30 -0.00867 -0.00012 0.00306
O31 0.00090 -0.00097 -0.00091
O32 0.00161 -0.00311 -0.00099
O33 0.00054 -0.00009 0.00020
O34 -0.00403 0.00187 -0.00045
O35 -0.00297 -0.00749 -0.00688
O36 0.00561 0.00732 -0.00106
Se1 0.00496 -0.00227 -0.00020
Se2 -0.00232 0.00119 -0.00430
Se3 0.00196 0.00023 0.00101
Se4 -0.00477 0.00145 0.00241
Se5 0.01053 -0.00038 0.02060
Se6 0.00261 0.00007 -0.00257
Se7 -0.00684 -0.00495 0.01318
Se8 -0.00668 -0.01231 -0.00834
Se9 0.00757 0.02550 0.01405
Se10 0.00762 -0.00561 -0.00217
Se11 -0.03039 -0.00849 0.00197
Se12 0.01705 -0.00728 -0.00544
Sr1 0.00301 -0.00257 0.00085
Sr2 0.00571 -0.00466 -0.00102
Sr3 0.00204 -0.00109 0.00224
Sr4 -0.00251 -0.00171 -0.00191
Cd1 -0.00456 0.00133 0.00061
Cd2 0.00721 0.00131 0.00671
Cd3 0.01227 -0.00049 -0.00676
Cd4 -0.09135 0.00502 -0.00581
Eu1 -0.00404 0.00242 0.00208
Eu2 0.00403 -0.00198 0.00195
Eu3 0.00299 0.00069 -0.00299
Eu4 -0.00310 0.01065 -0.00151

Cd4 moved by -0.01500 -0.00001 -0.00002
O1 -0.00098 -0.00186 0.00288
O2 0.00216 0.00120 -0.00325
O3 0.00102 -0.00062 -0.00021
O4 -0.00418 -0.00025 0.00212
O5 -0.01703 -0.00847 -0.00560
O6 -0.00044 0.00082 -0.00012
O7 0.00193 0.00317 -0.00342
O8 -0.01314 -0.00210 0.00790
O9 -0.00611 0.00138 -0.00516
O10 -0.00332 0.00283 0.00063
O11 -0.02473 0.00082 0.00798
O12 0.00648 0.00004 0.00673
O13 -0.00302 -0.00359 0.00670
O14 -0.00874 0.00717 0.00158
O15 0.00304 -0.00464 0.00240
O16 0.00038 -0.00164 0.00256
O17 0.00009 0.00094 0.00170
O18 -0.00496 -0.00245 0.00089
O19 0.00169 -0.00145 -0.00162
O20 0.00324 -0.00496 -0.00120
O21 0.00684 -0.00138 0.00423
O22 -0.00247 0.00223 -0.00194
O23 -0.00025 0.00065 0.00007
O24 0.00035 -0.00099 -0.00297
O25 0.00502 0.00821 -0.00178
O26 -0.00467 0.00015 -0.00273
O27 -0.01343 0.00533 -0.00177
O28 0.00252 -0.00358 0.00123
O29 -0.00288 -0.00435 0.00279
O30 0.00729 0.00121 -0.00510
O31 -0.00059 0.00028 -0.00232
O32 0.00093 -0.00096 0.00055
O33 -0.00012 0.00136 0.00338
O34 0.00167 0.00038 -0.00077
O35 0.00146 0.00757 0.00440
O36 -0.00510 -0.00682 -0.00325
Se1 0.00466 0.00027 -0.00059
Se2 0.00359 -0.00262 -0.00062
Se3 -0.00193 -0.00059 0.00203
Se4 -0.00284 0.00049 -0.00189
Se5 -0.01055 0.00059 -0.01873
Se6 0.00094 -0.00303 -0.00071
Se7 0.00386 0.01002 -0.01003
Se8 0.00585 0.01457 0.01152
Se9 -0.00671 -0.02820 -0.01737
Se10 -0.00370 0.00004 -0.00123
Se11 0.02531 0.01765 0.00366
Se12 -0.01717 0.00532 0.00514
Sr1 -0.00215 -0.00151 0.00042
Sr2 -0.00328 0.00213 -0.00109
Sr3 -0.00109 0.00340 -0.00067
Sr4 0.00179 0.00527 0.00238
Cd1 0.00319 -0.00219 0.00185
Cd2 -0.00605 0.00312 -0.00756
Cd3 -0.01307 -0.00067 0.00757
Cd4 0.09364 -0.00322 0.00750
Eu1 0.00155 -0.00049 -0.00162
Eu2 -0.00260 -0.00061 0.00085
Eu3 -0.00137 -0.00475 0.00169
Eu4 -0.00178 -0.01060 -0.00002

Cd4 moved by 0.00631 0.01361 0.00001
O1 -0.00209 -0.00220 0.00340
O2 -0.00057 0.00162 -0.00320
O3 -0.00118 0.00060 -0.00091
O4 0.00095 0.01017 0.00561
O5 0.00511 0.00766 0.00179
O6 0.00014 0.00123 -0.00029
O7 0.00085 -0.00007 0.00016
O8 0.00350 0.00417 -0.00196
O9 -0.00084 0.00133 -0.00032
O10 -0.00272 0.00461 -0.00198
O11 0.02043 0.00564 -0.00491
O12 -0.00397 -0.00046 -0.00955
O13 0.00478 0.00366 -0.00650
O14 -0.00440 0.01753 0.00527
O15 0.00632 -0.00684 0.00530
O16 -0.00030 -0.00320 0.00498
O17 -0.00101 0.00129 0.00139
O18 0.00281 -0.00232 -0.00437
O19 0.00228 -0.00201 -0.00242
O20 0.00017 0.00194 0.00016
O21 -0.00500 0.00243 0.00125
O22 -0.00467 0.00193 -0.00069
O23 0.00023 0.00018 0.00002
O24 0.00075 -0.00088 -0.00188
O25 -0.00808 -0.01148 0.00437
O26 -0.00023 -0.00226 0.00573
O27 0.01396 -0.00805 0.00437
O28 -0.00120 -0.00236 0.00167
O29 -0.00374 -0.00885 0.00326
O30 -0.00211 0.00190 -0.00123
O31 0.00233 0.00587 -0.00135
O32 0.00089 -0.00415 -0.00017
O33 -0.00059 -0.00164 0.00030
O34 -0.00305 -0.00062 -0.00044
O35 -0.00273 -0.00445 -0.00461
O36 0.00452 0.00967 -0.00163
Se1 0.00374 0.00063 -0.00158
Se2 0.00032 -0.01014 0.00718
Se3 0.00072 -0.00130 0.00254
Se4 -0.00226 0.00389 0.00058
Se5 0.00425 -0.00164 0.01455
Se6 0.00373 0.00167 -0.00366
Se7 -0.00370 0.01790 -0.02292
Se8 -0.00538 0.00289 0.00820
Se9 0.01883 0.02827 0.01317
Se10 0.00150 -0.00299 -0.00102
Se11 -0.02498 0.03240 -0.01823
Se12 0.00228 -0.00635 -0.00023
Sr1 0.00172 0.00096 0.00097
Sr2 -0.00027 0.00259 -0.00015
Sr3 -0.00039 -0.00013 0.00006
Sr4 -0.00413 0.00978 0.00529
Cd1 -0.00176 -0.00312 0.00160
Cd2 0.00038 -0.00527 0.00126
Cd3 0.00493 -0.00596 -0.00604
Cd4 -0.03314 -0.10149 -0.00121
Eu1 -0.00118 0.00048 -0.00015
Eu2 0.00128 0.00220 0.00041
Eu3 0.00605 -0.00181 -0.00550
Eu4 0.00595 0.01493 0.00423

Cd4 moved by -0.00631 -0.01361 -0.00001
O1 -0.00218 -0.00081 0.00139
O2 0.00033 0.00115 -0.00101
O3 0.00062 -0.00102 0.00025
O4 -0.00056 -0.01231 0.00030
O5 -0.00642 -0.01235 0.00170
O6 0.00149 0.00191 -0.00309
O7 0.00367 0.00216 -0.00347
O8 -0.00488 -0.00385 0.00067
O9 -0.00176 0.00055 0.00225
O10 0.00267 -0.00203 0.00143
O11 -0.01733 -0.00367 0.00687
O12 0.00764 -0.00065 0.00682
O13 -0.00297 -0.00488 0.00555
O14 0.00660 -0.01441 -0.00994
O15 -0.00574 0.00222 -0.00442
O16 0.00057 -0.00093 0.00133
O17 -0.00142 -0.00016 0.00187
O18 -0.00248 0.00392 0.00319
O19 -0.00158 0.00274 -0.00071
O20 -0.00049 -0.00230 0.00065
O21 0.00234 -0.00056 0.00259
O22 -0.00338 0.00287 -0.00215
O23 -0.00172 0.00321 0.00091
O24 -0.00134 0.00066 -0.00347
O25 0.00790 0.01001 -0.00230
O26 -0.00182 0.00528 -0.01428
O27 -0.00845 0.00256 -0.00075
O28 -0.00003 -0.00274 0.00240
O29 0.00392 0.00806 0.00006
O30 0.00063 -0.00082 -0.00073
O31 -0.00201 -0.00656 -0.00190
O32 0.00166 0.00007 -0.00027
O33 0.00101 0.00290 0.00327
O34 0.00074 0.00282 -0.00078
O35 0.00121 0.00447 0.00209
O36 -0.00362 -0.00875 -0.00216
Se1 0.00589 -0.00262 0.00078
Se2 0.00097 0.00871 -0.01203
Se3 -0.00070 0.00093 0.00051
Se4 -0.00534 -0.00195 -0.00005
Se5 -0.00415 0.00184 -0.01252
Se6 -0.00016 -0.00465 0.00037
Se7 0.00057 -0.01265 0.02582
Se8 0.00462 -0.00043 -0.00498
Se9 -0.01765 -0.03091 -0.01643
Se10 0.00238 -0.00249 -0.00240
Se11 0.02050 -0.02375 0.02433
Se12 -0.00206 0.00421 -0.00018
Sr1 -0.00084 -0.00508 0.00029
Sr2 0.00270 -0.00516 -0.00194
Sr3 0.00133 0.00243 0.00150
Sr4 0.00333 -0.00615 -0.00476
Cd1 0.00040 0.00223 0.00087
Cd2 0.00077 0.00969 -0.00219
Cd3 -0.00581 0.00474 0.00694
Cd4 0.03706 0.10274 0.00054
Eu1 -0.00130 0.00146 0.00064
Eu2 0.00015 -0.00475 0.00238
Eu3 -0.00449 -0.00220 0.00420
Eu4 -0.01096 -0.01495 -0.00586

Cd4 moved by 0.00226 0.00079 0.01481
O1 -0.00222 0.00028 0.00013
O2 0.00044 0.00182 -0.00768
O3 -0.00143 0.00019 -0.00294
O4 -0.00019 0.00846 0.00998
O5 0.00839 -0.00017 0.01510
O6 0.00158 0.00224 -0.00544
O7 0.00395 0.00317 -0.00289
O8 -0.00776 -0.00081 0.01219
O9 -0.00484 0.00075 -0.00719
O10 -0.00684 0.00436 -0.00800
O11 0.00286 0.00270 0.00758
O12 0.00101 -0.00208 0.00043
O13 0.00390 0.00261 -0.01040
O14 0.00346 0.00111 0.00328
O15 -0.00257 -0.00011 0.00011
O16 0.00050 -0.00129 -0.00023
O17 -0.00010 0.00156 -0.00055
O18 -0.00290 -0.00567 0.00217
O19 -0.00064 0.00030 0.00159
O20 0.00050 0.00027 0.00251
O21 0.00033 0.00057 0.00625
O22 -0.00396 0.00227 -0.00134
O23 -0.00087 0.00082 -0.00128
O24 -0.00203 -0.00012 -0.00706
O25 -0.00197 -0.00246 0.00454
O26 0.00062 0.00521 -0.01081
O27 0.00802 -0.00081 0.00912
O28 -0.00062 -0.00363 0.00692
O29 0.00139 0.00325 0.00248
O30 -0.00168 -0.00024 0.00008
O31 0.00396 0.00648 -0.00718
O32 0.00163 -0.00244 -0.00285
O33 -0.00113 0.00022 -0.00059
O34 -0.00114 0.00102 0.00229
O35 -0.00243 -0.00682 -0.00716
O36 0.00313 0.00667 0.00197
Se1 0.00614 -0.00193 0.00544
Se2 0.00159 -0.00930 0.02534
Se3 -0.00037 -0.00245 0.00724
Se4 -0.00362 0.00069 0.00473
Se5 0.00925 -0.00047 0.02231
Se6 0.00024 -0.00266 0.00075
Se7 0.00065 -0.01276 0.00844
Se8 0.00277 0.01701 0.01455
Se9 0.00683 0.00600 -0.00549
Se10 0.00388 -0.00195 -0.00881
Se11 -0.00925 -0.02280 0.00659
Se12 -0.00230 -0.00061 -0.00697
Sr1 0.00121 -0.00325 0.00303
Sr2 0.00312 -0.00071 -0.00587
Sr3 0.00058 0.00100 0.00580
Sr4 -0.00254 0.00730 -0.00409
Cd1 -0.00104 -0.00239 0.01087
Cd2 0.01078 0.00379 0.00409
Cd3 -0.00558 -0.00463 -0.00244
Cd4 -0.01816 -0.00190 -0.09617
Eu1 0.00004 0.00031 0.00948
Eu2 0.00094 -0.00084 0.00411
Eu3 -0.00433 -0.00399 0.00037
Eu4 -0.00113 0.00689 -0.00837

Cd4 moved by -0.00226 -0.00079 -0.01481
O1 -0.00206 -0.00328 0.00468
O2 -0.00068 0.00095 0.00348
O3 0.00086 -0.00062 0.00229
O4 0.00042 -0.00950 -0.00268
O5 -0.00893 -0.00511 -0.01095
O6 0.00003 0.00087 0.00207
O7 0.00056 -0.00112 -0.00044
O8 0.00754 0.00051 -0.01477
O9 0.00224 0.00117 0.00915
O10 0.00673 -0.00175 0.00738
O11 -0.00189 -0.00164 -0.00550
O12 0.00273 0.00092 -0.00302
O13 -0.00206 -0.00384 0.00945
O14 -0.00055 0.00087 -0.00766
O15 0.00312 -0.00448 0.00071
O16 -0.00022 -0.00283 0.00653
O17 -0.00231 -0.00043 0.00381
O18 0.00331 0.00734 -0.00345
O19 0.00135 0.00045 -0.00472
O20 -0.00081 -0.00064 -0.00168
O21 -0.00295 0.00128 -0.00242
O22 -0.00409 0.00253 -0.00151
O23 -0.00060 0.00256 0.00223
O24 0.00143 -0.00010 0.00173
O25 0.00188 0.00102 -0.00252
O26 -0.00265 -0.00218 0.00238
O27 -0.00172 -0.00374 -0.00602
O28 -0.00062 -0.00145 -0.00290
O29 -0.00122 -0.00403 0.00078
O30 0.00020 0.00131 -0.00204
O31 -0.00358 -0.00708 0.00387
O32 0.00091 -0.00162 0.00243
O33 0.00155 0.00103 0.00421
O34 -0.00122 0.00120 -0.00350
O35 0.00093 0.00690 0.00465
O36 -0.00287 -0.00613 -0.00607
Se1 0.00349 -0.00007 -0.00625
Se2 -0.00037 0.00791 -0.02972
Se3 0.00038 0.00207 -0.00421
Se4 -0.00397 0.00127 -0.00424
Se5 -0.00933 0.00063 -0.02040
Se6 0.00333 -0.00032 -0.00400
Se7 -0.00368 0.01804 -0.00522
Se8 -0.00351 -0.01486 -0.01143
Se9 -0.00607 -0.00903 0.00188
Se10 0.00002 -0.00357 0.00543
Se11 0.00418 0.03160 -0.00100
Se12 0.00252 -0.00151 0.00653
Sr1 -0.00035 -0.00085 -0.00181
Sr2 -0.00070 -0.00186 0.00381
Sr3 0.00035 0.00133 -0.00421
Sr4 0.00178 -0.00367 0.00451
Cd1 -0.00029 0.00156 -0.00843
Cd2 -0.00950 0.00067 -0.00504
Cd3 0.00470 0.00350 0.00344
Cd4 0.02219 0.00488 0.09550
Eu1 -0.00253 0.00156 -0.00900
Eu2 0.00050 -0.00175 -0.00130
Eu3 0.00592 -0.00007 -0.00175
Eu4 -0.00376 -0.00682 0.00692

Eu1 moved by 0.01500 0.00001 0.00002
O1 -0.01037 -0.00314 0.00728
O2 -0.00315 0.00218 -0.00133
O3 -0.00377 -0.00010 0.00070
O4 0.00256 0.00034 0.00004
O5 0.00085 -0.00173 0.00280
O6 -0.00285 -0.00506 0.00235
O7 0.00348 0.00234 -0.00232
O8 -0.00204 -0.00508 -0.00691
O9 0.01542 0.01003 0.00985
O10 0.01427 -0.00128 0.00024
O11 0.00079 -0.00096 -0.00023
O12 0.00210 -0.00155 -0.00252
O13 0.00574 0.00192 -0.00064
O14 0.00132 0.00102 -0.00185
O15 -0.00101 -0.00215 0.00071
O16 0.00737 -0.00273 0.00143
O17 -0.00288 0.00181 0.00189
O18 0.00239 0.00419 -0.00628
O19 -0.00085 0.00010 -0.00185
O20 -0.00048 0.00083 0.00072
O21 -0.00183 0.00152 0.00200
O22 -0.00529 0.00379 -0.00217
O23 -0.00489 0.00860 0.00352
O24 -0.00910 0.00275 -0.00466
O25 0.00095 -0.00081 0.00036
O26 0.00517 0.00250 -0.00345
O27 0.00529 -0.00317 0.00113
O28 -0.00261 -0.00194 0.00309
O29 0.00007 -0.00169 0.00250
O30 -0.00215 0.00107 -0.00103
O31 0.02071 -0.00244 0.01033
O32 0.02250 -0.00358 -0.00243
O33 -0.00507 -0.00132 -0.00436
O34 -0.00299 0.00132 -0.00156
O35 0.01319 0.00228 -0.01311
O36 0.00534 0.00102 0.00282
Se1 0.03705 -0.01454 -0.01201
Se2 -0.01940 -0.01264 -0.00005
Se3 0.00628 -0.00195 0.00104
Se4 0.00437 0.02430 0.00873
Se5 -0.00271 -0.01213 -0.00822
Se6 -0.00078 -0.00515 0.00342
Se7 -0.00111 0.00351 0.00088
Se8 0.01074 -0.00002 0.02084
Se9 -0.00043 -0.00076 -0.00008
Se10 0.00430 -0.00269 -0.00221
Se11 -0.00521 0.00421 0.00157
Se12 0.00038 -0.00208 -0.00007
Sr1 -0.00254 -0.00423 -0.00068
Sr2 0.00226 -0.00332 0.00030
Sr3 0.00403 -0.00282 0.00152
Sr4 0.00235 0.00079 -0.00002
Cd1 -0.00181 0.01276 0.00036
Cd2 0.00228 0.00592 -0.00355
Cd3 0.00219 -0.00038 0.00095
Cd4 -0.00073 0.00242 0.00164
Eu1 -0.12832 -0.00034 -0.01381
Eu2 0.01338 -0.00049 -0.00484
Eu3 0.01126 -0.00286 0.00908
Eu4 -0.00600 0.00164 -0.00185

Eu1 moved by -0.01500 -0.00001 -0.00002
O1 0.00610 0.00013 -0.00248
O2 0.00290 0.00057 -0.00287
O3 0.00321 -0.00036 -0.00134
O4 -0.00203 -0.00255 0.00530
O5 -0.00213 -0.00270 0.00057
O6 0.00450 0.00822 -0.00573
O7 0.00101 -0.00033 -0.00101
O8 0.00074 0.00538 0.00549
O9 -0.01676 -0.00750 -0.00685
O10 -0.01424 0.00419 -0.00096
O11 0.00023 0.00200 0.00230
O12 0.00163 0.00042 -0.00014
O13 -0.00395 -0.00311 -0.00029
O14 0.00161 0.00087 -0.00248
O15 0.00158 -0.00243 0.00017
O16 -0.00707 -0.00150 0.00493
O17 0.00045 -0.00071 0.00138
O18 -0.00193 -0.00252 0.00494
O19 0.00157 0.00064 -0.00129
O20 0.00018 -0.00122 0.00009
O21 -0.00079 0.00034 0.00185
O22 -0.00271 0.00097 -0.00064
O23 0.00342 -0.00518 -0.00257
O24 0.00855 -0.00297 -0.00063
O25 -0.00107 -0.00070 0.00167
O26 -0.00711 0.00055 -0.00512
O27 0.00094 -0.00113 0.00186
O28 0.00135 -0.00315 0.00094
O29 0.00004 0.00089 0.00079
O30 0.00069 -0.00001 -0.00093
O31 -0.02079 0.00245 -0.01421
O32 -0.02174 -0.00144 0.00184
O33 0.00552 0.00260 0.00798
O34 0.00064 0.00090 0.00037
O35 -0.01500 -0.00201 0.01143
O36 -0.00376 -0.00004 -0.00599
Se1 -0.02663 0.01217 0.01084
Se2 0.02081 0.01094 -0.00468
Se3 -0.00626 0.00164 0.00199
Se4 -0.01210 -0.02260 -0.00831
Se5 0.00285 0.01236 0.01025
Se6 0.00435 0.00228 -0.00682
Se7 -0.00187 0.00164 0.00211
Se8 -0.01146 0.00231 -0.01736
Se9 0.00119 -0.00216 -0.00333
Se10 -0.00039 -0.00283 -0.00119
Se11 0.00022 0.00465 0.00426
Se12 -0.00021 -0.00002 -0.00035
Sr1 0.00339 0.00019 0.00192
Sr2 0.00014 0.00075 -0.00237
Sr3 -0.00311 0.00510 0.00007
Sr4 -0.00311 0.00279 0.00048
Cd1 0.00042 -0.01354 0.00210
Cd2 -0.00115 -0.00142 0.00256
Cd3 -0.00305 -0.00075 -0.00001
Cd4 0.00487 -0.00030 -0.00169
Eu1 0.12597 0.00200 0.01362
Eu2 -0.01204 -0.00210 0.00777
Eu3 -0.00972 -0.00114 -0.01059
Eu4 0.00111 -0.00152 0.00032

Eu1 moved by 0.00631 0.01361 0.00001
O1 -0.00264 -0.00018 0.00175
O2 -0.00084 0.00128 -0.00266
O3 -0.00337 -0.00174 -0.00016
O4 0.00097 -0.00332 0.01060
O5 0.00168 0.00398 0.00293
O6 -0.00496 -0.00681 0.00263
O7 -0.00127 -0.00703 -0.00072
O8 -0.00224 -0.00348 -0.00479
O9 0.01139 0.01336 0.00745
O10 0.00745 0.00399 -0.00120
O11 -0.00007 -0.00092 0.00092
O12 0.00106 -0.00336 -0.00176
O13 0.00759 -0.00614 -0.01011
O14 0.00130 -0.00028 -0.00061
O15 -0.00020 -0.00311 0.00076
O16 -0.00063 0.00889 0.01054
O17 0.00037 -0.00158 0.00119
O18 0.00370 0.00589 -0.00467
O19 0.00051 0.00084 -0.00204
O20 0.00067 -0.00117 -0.00008
O21 -0.00060 0.00035 0.00232
O22 0.00107 -0.00200 0.00191
O23 -0.00078 0.00391 0.00110
O24 -0.00258 0.00102 -0.00236
O25 -0.00073 -0.00125 0.00205
O26 0.00320 0.01101 -0.00284
O27 0.00136 0.00111 -0.00046
O28 -0.00083 -0.00179 0.00132
O29 -0.00161 -0.00224 0.00293
O30 -0.00082 0.00089 -0.00077
O31 0.00109 0.01033 -0.00450
O32 0.01592 0.00087 -0.00284
O33 -0.00621 -0.00107 -0.00435
O34 -0.00202 0.00148 -0.00130
O35 0.00381 0.00713 -0.00307
O36 0.00108 0.00184 -0.00395
Se1 0.00677 -0.00724 -0.00143
Se2 -0.01454 0.02385 -0.02159
Se3 0.00092 -0.00062 0.00196
Se4 0.01299 0.02633 0.00834
Se5 -0.00910 -0.00441 0.01304
Se6 0.00114 0.01439 -0.01993
Se7 0.00060 0.00580 0.00020
Se8 0.00538 -0.00323 0.01663
Se9 0.00139 0.00053 -0.00211
Se10 0.00274 -0.00357 -0.00059
Se11 -0.00459 -0.00445 0.01158
Se12 -0.00088 -0.00032 -0.00030
Sr1 -0.00280 0.00558 0.00519
Sr2 0.00032 -0.00240 -0.00148
Sr3 -0.00162 0.00529 0.00161
Sr4 0.00059 0.00423 0.00054
Cd1 0.00894 0.01713 0.00601
Cd2 0.00608 0.00218 -0.00581
Cd3 0.00020 0.00280 -0.00062
Cd4 0.00221 0.00053 -0.00006
Eu1 -0.05579 -0.09713 -0.00450
Eu2 0.00700 -0.00460 -0.00456
Eu3 0.00344 -0.00883 0.00369
Eu4 -0.00322 -0.00257 -0.00097

Eu1 moved by -0.00631 -0.01361 -0.00001
O1 -0.00159 -0.00281 0.00302
O2 0.00058 0.00150 -0.00154
O3 0.00276 0.00133 -0.00049
O4 -0.00040 0.00112 -0.00526
O5 -0.00298 -0.00844 0.00047
O6 0.00664 0.00993 -0.00600
O7 0.00577 0.00911 -0.00261
O8 0.00094 0.00384 0.00342
O9 -0.01300 -0.01116 -0.00474
O10 -0.00697 -0.00032 0.00007
O11 0.00109 0.00197 0.00116
O12 0.00267 0.00223 -0.00088
O13 -0.00567 0.00499 0.00903
O14 0.00164 0.00217 -0.00373
O15 0.00078 -0.00150 0.00012
O16 0.00123 -0.01416 -0.00403
O17 -0.00281 0.00272 0.00207
O18 -0.00326 -0.00426 0.00338
O19 0.00020 -0.00011 -0.00110
O20 -0.00098 0.00080 0.00090
O21 -0.00204 0.00151 0.00152
O22 -0.00914 0.00681 -0.00475
O23 -0.00068 -0.00058 -0.00017
O24 0.00203 -0.00127 -0.00295
O25 0.00062 -0.00026 -0.00002
O26 -0.00518 -0.00805 -0.00601
O27 0.00491 -0.00544 0.00345
O28 -0.00042 -0.00329 0.00272
O29 0.00175 0.00142 0.00036
O30 -0.00064 0.00019 -0.00121
O31 -0.00083 -0.01065 0.00109
O32 -0.01488 -0.00560 0.00228
O33 0.00670 0.00231 0.00797
O34 -0.00033 0.00074 0.00009
O35 -0.00523 -0.00689 0.00051
O36 0.00051 -0.00083 0.00080
Se1 0.00266 0.00531 0.00068
Se2 0.01541 -0.02522 0.01649
Se3 -0.00084 0.00023 0.00109
Se4 -0.02093 -0.02460 -0.00797
Se5 0.00909 0.00439 -0.01100
Se6 0.00250 -0.01752 0.01677
Se7 -0.00361 -0.00065 0.00281
Se8 -0.00622 0.00550 -0.01337
Se9 -0.00064 -0.00345 -0.00131
Se10 0.00118 -0.00194 -0.00281
Se11 -0.00040 0.01338 -0.00586
Se12 0.00105 -0.00180 -0.00011
Sr1 0.00372 -0.00974 -0.00402
Sr2 0.00209 -0.00015 -0.00058
Sr3 0.00254 -0.00297 -0.00004
Sr4 -0.00135 -0.00062 -0.00006
Cd1 -0.01015 -0.01782 -0.00346
Cd2 -0.00487 0.00227 0.00481
Cd3 -0.00107 -0.00398 0.00157
Cd4 0.00192 0.00159 -0.00002
Eu1 0.05317 0.09906 0.00563
Eu2 -0.00557 0.00210 0.00740
Eu3 -0.00181 0.00488 -0.00504
Eu4 -0.00166 0.00272 -0.00058

Eu1 moved by 0.00226 0.00079 0.01481
O1 -0.00261 -0.00238 0.00334
O2 -0.00050 0.00082 0.00273
O3 -0.00033 -0.00060 0.00299
O4 0.00101 0.00194 -0.00369
O5 0.00266 0.00268 -0.00348
O6 -0.00175 -0.00153 0.00317
O7 0.00298 0.00341 -0.00082
O8 -0.00204 -0.00444 -0.00655
O9 0.01177 0.00883 0.01402
O10 0.00343 0.00084 0.00812
O11 0.00099 -0.00038 -0.00175
O12 0.00121 -0.00003 -0.00386
O13 0.00094 -0.00872 0.00270
O14 0.00169 0.00093 -0.00556
O15 0.00020 -0.00247 0.00030
O16 0.00124 -0.00011 0.00867
O17 -0.00253 0.00039 0.00448
O18 -0.00164 0.00352 -0.00792
O19 0.00123 0.00097 -0.00391
O20 -0.00029 -0.00111 -0.00136
O21 -0.00263 0.00115 -0.00183
O22 -0.00582 0.00419 -0.00139
O23 0.00018 0.00168 0.00218
O24 0.00291 -0.00068 0.00285
O25 0.00016 0.00007 -0.00224
O26 0.00293 0.00869 0.00198
O27 -0.00291 0.00105 -0.00603
O28 0.00059 -0.00204 -0.00262
O29 0.00148 0.00101 0.00065
O30 -0.00033 0.00186 -0.00279
O31 0.01548 -0.00502 0.01640
O32 0.00453 -0.00332 0.00632
O33 -0.00036 -0.00019 0.00204
O34 -0.00172 0.00115 -0.00377
O35 -0.00953 -0.00262 0.01791
O36 -0.00322 -0.00063 -0.00994
Se1 -0.00233 0.00061 -0.00738
Se2 -0.00378 -0.02348 0.00245
Se3 0.00206 0.00099 -0.00505
Se4 0.00122 0.00994 -0.00201
Se5 -0.00334 0.01946 0.01622
Se6 0.00273 -0.01155 0.00054
Se7 -0.00227 0.00222 0.00357
Se8 0.01255 0.00228 0.01794
Se9 0.00035 -0.00183 0.00252
Se10 0.00137 -0.00438 0.00361
Se11 -0.00325 -0.00152 0.02832
Se12 0.00103 -0.00140 0.00488
Sr1 -0.00134 0.00366 -0.00235
Sr2 0.00145 -0.00177 0.00354
Sr3 0.00176 0.00262 -0.00416
Sr4 0.00037 0.00083 0.00315
Cd1 0.00127 0.00837 -0.00728
Cd2 -0.00508 -0.00004 0.00029
Cd3 0.00019 -0.00013 0.00292
Cd4 0.00354 -0.00005 0.00920
Eu1 -0.03348 -0.00473 -0.11769
Eu2 -0.00411 -0.00486 -0.00230
Eu3 0.01309 -0.00140 0.00552
Eu4 -0.00334 -0.00274 0.01222

Eu1 moved by -0.00226 -0.00079 -0.01481
O1 -0.00158 -0.00059 0.00138
O2 0.00025 0.00194 -0.00690
O3 -0.00022 0.00017 -0.00365
O4 -0.00047 -0.00418 0.00903
O5 -0.00402 -0.00719 0.00693
O6 0.00336 0.00461 -0.00651
O7 0.00152 -0.00137 -0.00246
O8 0.00072 0.00476 0.00518
O9 -0.01317 -0.00642 -0.01139
O10 -0.00350 0.00195 -0.00876
O11 0.00003 0.00141 0.00382
O12 0.00251 -0.00110 0.00117
O13 0.00087 0.00749 -0.00358
O14 0.00124 0.00094 0.00124
O15 0.00038 -0.00213 0.00061
O16 -0.00097 -0.00410 -0.00222
O17 0.00011 0.00073 -0.00122
O18 0.00196 -0.00189 0.00661
O19 -0.00054 -0.00023 0.00078
O20 -0.00002 0.00073 0.00217
O21 0.00001 0.00070 0.00567
O22 -0.00219 0.00059 -0.00139
O23 -0.00163 0.00165 -0.00129
O24 -0.00347 0.00045 -0.00814
O25 -0.00026 -0.00155 0.00427
O26 -0.00494 -0.00656 -0.01202
O27 0.00921 -0.00540 0.00908
O28 -0.00184 -0.00304 0.00667
O29 -0.00133 -0.00181 0.00268
O30 -0.00112 -0.00078 0.00080
O31 -0.01594 0.00520 -0.02028
O32 -0.00211 -0.00089 -0.00680
O33 0.00075 0.00144 0.00148
O34 -0.00062 0.00108 0.00254
O35 0.00702 0.00306 -0.01903
O36 0.00482 0.00157 0.00676
Se1 0.01177 -0.00255 0.00665
Se2 0.00514 0.02208 -0.00714
Se3 -0.00204 -0.00135 0.00807
Se4 -0.00881 -0.00785 0.00264
Se5 0.00329 -0.01899 -0.01410
Se6 0.00086 0.00858 -0.00407
Se7 -0.00072 0.00295 -0.00061
Se8 -0.01317 0.00008 -0.01468
Se9 0.00039 -0.00110 -0.00589
Se10 0.00256 -0.00113 -0.00700
Se11 -0.00167 0.01037 -0.02306
Se12 -0.00088 -0.00070 -0.00527
Sr1 0.00223 -0.00779 0.00366
Sr2 0.00097 -0.00083 -0.00562
Sr3 -0.00083 -0.00028 0.00572
Sr4 -0.00111 0.00278 -0.00263
Cd1 -0.00263 -0.00919 0.00966
Cd2 0.00628 0.00452 -0.00119
Cd3 -0.00106 -0.00101 -0.00200
Cd4 0.00061 0.00223 -0.00929
Eu1 0.03178 0.00555 0.11837
Eu2 0.00556 0.00227 0.00502
Eu3 -0.01168 -0.00264 -0.00686
Eu4 -0.00161 0.00280 -0.01364

Eu2 moved by 0.01500 0.00001 0.00002
O1 -0.00027 0.00243 -0.00430
O2 0.00680 -0.00303 -0.00287
O3 -0.00185 0.00134 -0.00115
O4 0.00013 -0.00134 0.00307
O5 -0.00191 -0.00274 0.00164
O6 0.00393 0.00406 -0.00159
O7 0.00127 0.00306 -0.00161
O8 -0.00498 0.00689 0.00377
O9 -0.00964 0.00507 -0.00166
O10 -0.00149 0.00154 0.00012
O11 0.00038 0.00203 0.00181
O12 0.00125 0.00019 -0.00121
O13 -0.00387 -0.00632 0.00418
O14 0.00377 0.00170 -0.00366
O15 0.01619 -0.00471 0.00169
O16 -0.00272 -0.00116 0.00394
O17 0.00002 0.00277 0.00048
O18 -0.00939 -0.00061 0.00328
O19 0.00219 0.00144 0.00103
O20 0.00008 -0.00131 -0.00016
O21 -0.00106 0.00039 0.00070
O22 -0.00644 0.00291 -0.00098
O23 -0.00246 -0.00402 -0.00473
O24 0.01261 0.00641 0.00712
O25 -0.00125 0.00031 0.00048
O26 -0.00304 0.00185 -0.00338
O27 0.00135 -0.00198 0.00033
O28 0.00497 -0.00255 0.00160
O29 0.01647 0.00031 0.01167
O30 0.00055 0.00086 -0.00230
O31 0.00009 -0.00183 -0.00049
O32 0.01315 -0.00006 -0.01021
O33 0.00465 0.00133 0.00599
O34 0.00141 0.00002 -0.00111
O35 0.02352 -0.00063 -0.00318
O36 -0.00493 -0.00113 -0.00812
Se1 0.01707 -0.00102 0.01877
Se2 0.00129 0.00024 -0.00322
Se3 -0.00211 -0.00545 0.00803
Se4 -0.00632 -0.01010 -0.00859
Se5 0.00871 0.02346 0.00881
Se6 0.00667 -0.00435 -0.00241
Se7 -0.02127 -0.00796 0.00142
Se8 0.02812 -0.01094 -0.00717
Se9 0.00061 -0.00289 -0.00148
Se10 -0.00182 -0.00419 -0.00292
Se11 0.00002 0.00457 0.00273
Se12 -0.00066 -0.00045 0.00153
Sr1 0.00320 -0.00221 0.00104
Sr2 0.00370 0.00271 -0.00451
Sr3 0.00066 0.01273 0.00099
Sr4 -0.00289 0.00307 0.00191
Cd1 0.00313 -0.00438 0.00135
Cd2 0.00199 -0.00014 0.00074
Cd3 -0.00251 -0.00374 -0.00132
Cd4 0.00539 0.00016 -0.00027
Eu1 0.01152 0.00200 -0.00673
Eu2 -0.11995 -0.00327 -0.01766
Eu3 -0.00279 -0.00057 -0.00159
Eu4 0.00880 -0.00081 0.01033

Eu2 moved by -0.01500 -0.00001 -0.00002
O1 -0.00402 -0.00547 0.00917
O2 -0.00706 0.00591 -0.00139
O3 0.00124 -0.00175 0.00047
O4 0.00040 -0.00090 0.00233
O5 0.00058 -0.00175 0.00174
O6 -0.00230 -0.00095 -0.00180
O7 0.00328 -0.00094 -0.00171
O8 0.00367 -0.00660 -0.00520
O9 0.00704 -0.00318 0.00361
O10 0.00140 0.00104 -0.00067
O11 0.00064 -0.00099 0.00026
O12 0.00248 -0.00133 -0.00147
O13 0.00562 0.00508 -0.00513
O14 -0.00084 0.00015 -0.00061
O15 -0.01576 -0.00028 -0.00065
O16 0.00300 -0.00293 0.00236
O17 -0.00241 -0.00159 0.00278
O18 0.00983 0.00223 -0.00456
O19 -0.00154 -0.00074 -0.00416
O20 -0.00039 0.00093 0.00098
O21 -0.00156 0.00147 0.00313
O22 -0.00161 0.00191 -0.00187
O23 0.00098 0.00743 0.00568
O24 -0.01431 -0.00702 -0.01361
O25 0.00114 -0.00179 0.00154
O26 0.00103 0.00119 -0.00510
O27 0.00493 -0.00236 0.00265
O28 -0.00628 -0.00254 0.00246
O29 -0.01603 -0.00162 -0.00789
O30 -0.00200 0.00022 0.00031
O31 0.00027 0.00118 -0.00272
O32 -0.01036 -0.00419 0.00910
O33 -0.00425 -0.00007 -0.00239
O34 -0.00371 0.00217 -0.00008
O35 -0.02315 0.00170 0.00084
O36 0.00646 0.00210 0.00491
Se1 -0.00768 -0.00101 -0.01985
Se2 0.00000 -0.00175 -0.00160
Se3 0.00215 0.00499 -0.00487
Se4 -0.00128 0.01203 0.00908
Se5 -0.00843 -0.02298 -0.00671
Se6 -0.00311 0.00130 -0.00085
Se7 0.01815 0.01332 0.00147
Se8 -0.02972 0.01356 0.01061
Se9 0.00012 -0.00004 -0.00191
Se10 0.00575 -0.00124 -0.00061
Se11 -0.00498 0.00439 0.00300
Se12 0.00081 -0.00166 -0.00193
Sr1 -0.00234 -0.00191 0.00019
Sr2 -0.00126 -0.00532 0.00248
Sr3 0.00031 -0.01049 0.00058
Sr4 0.00214 0.00054 -0.00146
Cd1 -0.00447 0.00355 0.00108
Cd2 -0.00080 0.00462 -0.00170
Cd3 0.00168 0.00251 0.00226
Cd4 -0.00124 0.00200 0.00020
Eu1 -0.01390 -0.00006 0.00707
Eu2 0.12098 0.00047 0.02154
Eu3 0.00438 -0.00346 0.00027
Eu4 -0.01364 0.00089 -0.01165

Eu2 moved by 0.00631 0.01361 0.00001
O1 0.00020 0.00318 -0.00326
O2 -0.00265 0.02230 0.00301
O3 0.00621 -0.00446 0.00312
O4 0.00006 -0.00204 0.00453
O5 -0.00059 -0.00199 0.00129
O6 0.00650 -0.00376 -0.00913
O7 0.00445 -0.00127 -0.00222
O8 -0.00072 0.00221 0.00057
O9 -0.00346 0.00281 0.00077
O10 -0.00024 0.00057 0.00009
O11 0.00176 -0.00022 0.00096
O12 0.00274 -0.00144 -0.00076
O13 -0.00584 -0.00791 0.00401
O14 0.00180 -0.00340 0.00681
O15 0.01107 -0.00086 0.00095
O16 -0.00034 -0.00217 0.00300
O17 -0.00458 -0.00725 0.00334
O18 -0.00058 0.00237 -0.00120
O19 0.00280 0.00743 0.00027
O20 -0.00071 -0.00215 0.00058
O21 -0.00227 -0.00107 0.00066
O22 -0.00551 0.00006 -0.00106
O23 -0.00245 -0.00162 -0.00271
O24 0.00735 0.00892 0.00280
O25 -0.00046 -0.00010 0.00126
O26 -0.00134 0.00217 -0.00509
O27 0.00222 -0.00167 0.00080
O28 0.00325 0.01051 0.00849
O29 0.00255 0.00944 0.00058
O30 -0.00121 0.00023 0.00019
O31 -0.00132 -0.00211 -0.00012
O32 0.00592 0.00339 -0.00316
O33 0.00048 0.00178 -0.00008
O34 -0.00306 0.00438 -0.00301
O35 0.01653 0.00433 -0.00348
O36 -0.00571 -0.00115 -0.00790
Se1 0.01115 -0.00297 0.01295
Se2 0.00242 0.00233 -0.00388
Se3 -0.00451 0.01433 -0.01913
Se4 -0.01011 -0.00185 0.00954
Se5 0.01717 0.02518 0.00789
Se6 0.00086 -0.00113 -0.00131
Se7 -0.01745 0.03079 -0.01829
Se8 0.00161 -0.00467 0.00078
Se9 -0.00102 -0.00097 -0.00244
Se10 -0.00111 -0.01195 0.00911
Se11 -0.00166 0.00349 0.00404
Se12 0.00192 0.00144 0.00014
Sr1 0.00059 0.00075 -0.00016
Sr2 0.00692 -0.00043 -0.00641
Sr3 0.01063 0.01729 0.00698
Sr4 -0.00027 0.00104 -0.00026
Cd1 -0.00238 0.00378 0.00221
Cd2 -0.00009 0.00097 -0.00120
Cd3 -0.00460 0.00767 0.00493
Cd4 0.00285 0.00444 0.00018
Eu1 0.00485 -0.00233 -0.00587
Eu2 -0.05160 -0.11455 -0.00848
Eu3 0.00024 -0.00474 -0.00072
Eu4 0.00075 -0.00737 0.00447

Eu2 moved by -0.00631 -0.01361 -0.00001
O1 -0.00447 -0.00617 0.00806
O2 0.00190 -0.01815 -0.00746
O3 -0.00675 0.00400 -0.00377
O4 0.00047 -0.00019 0.00086
O5 -0.00073 -0.00249 0.00209
O6 -0.00501 0.00686 0.00590
O7 0.00008 0.00333 -0.00110
O8 -0.00060 -0.00183 -0.00194
O9 0.00084 -0.00088 0.00118
O10 0.00014 0.00204 -0.00064
O11 -0.00073 0.00126 0.00110
O12 0.00099 0.00030 -0.00192
O13 0.00757 0.00672 -0.00497
O14 0.00109 0.00527 -0.01114
O15 -0.01123 -0.00503 0.00045
O16 0.00063 -0.00197 0.00332
O17 0.00219 0.00838 -0.00007
O18 0.00095 -0.00077 -0.00005
O19 -0.00210 -0.00670 -0.00342
O20 0.00040 0.00176 0.00022
O21 -0.00036 0.00292 0.00316
O22 -0.00248 0.00470 -0.00179
O23 0.00096 0.00496 0.00362
O24 -0.00857 -0.00919 -0.00872
O25 0.00035 -0.00140 0.00077
O26 -0.00067 0.00087 -0.00341
O27 0.00406 -0.00265 0.00219
O28 -0.00457 -0.01536 -0.00384
O29 -0.00232 -0.01061 0.00291
O30 -0.00024 0.00086 -0.00217
O31 0.00166 0.00149 -0.00309
O32 -0.00341 -0.00764 0.00272
O33 -0.00009 -0.00054 0.00365
O34 0.00071 -0.00215 0.00179
O35 -0.01644 -0.00356 0.00112
O36 0.00721 0.00216 0.00471
Se1 -0.00160 0.00095 -0.01376
Se2 -0.00111 -0.00385 -0.00094
Se3 0.00443 -0.01458 0.02203
Se4 0.00264 0.00406 -0.00905
Se5 -0.01671 -0.02475 -0.00577
Se6 0.00265 -0.00181 -0.00198
Se7 0.01491 -0.02590 0.02161
Se8 -0.00235 0.00687 0.00238
Se9 0.00176 -0.00195 -0.00095
Se10 0.00502 0.00644 -0.01245
Se11 -0.00332 0.00546 0.00169
Se12 -0.00176 -0.00355 -0.00052
Sr1 0.00027 -0.00484 0.00140
Sr2 -0.00456 -0.00212 0.00439
Sr3 -0.00985 -0.01514 -0.00555
Sr4 -0.00047 0.00258 0.00076
Cd1 0.00104 -0.00465 0.00024
Cd2 0.00126 0.00349 0.00024
Cd3 0.00367 -0.00879 -0.00394
Cd4 0.00131 -0.00232 -0.00025
Eu1 -0.00732 0.00418 0.00631
Eu2 0.05299 0.11153 0.01034
Eu3 0.00135 0.00067 -0.00058
Eu4 -0.00567 0.00740 -0.00597

Eu2 moved by 0.00226 0.00079 0.01481
O1 -0.00079 0.00251 -0.00658
O2 0.00103 0.00182 0.00418
O3 -0.00283 0.00198 0.00000
O4 0.00041 -0.00067 -0.00104
O5 0.00014 -0.00192 -0.00036
O6 0.00090 -0.00671 0.00109
O7 0.00144 0.00175 0.00096
O8 0.00034 0.00106 0.00111
O9 0.00112 0.00031 0.00641
O10 -0.00051 0.00126 -0.00085
O11 0.00057 -0.00064 -0.00072
O12 0.00040 -0.00048 -0.00535
O13 -0.00194 -0.00341 0.00464
O14 0.00254 0.00411 -0.00776
O15 0.00356 -0.00371 0.00914
O16 -0.00024 -0.00300 0.00783
O17 -0.00068 0.00356 0.00227
O18 -0.00089 0.00023 0.00059
O19 0.00380 0.00322 -0.00866
O20 0.00019 -0.00056 -0.00222
O21 -0.00320 0.00002 -0.00102
O22 -0.00366 0.00244 0.00110
O23 -0.00222 -0.00324 -0.00496
O24 0.01037 0.00650 0.01125
O25 0.00036 0.00075 -0.00079
O26 -0.00022 0.00249 -0.00930
O27 0.00235 -0.00214 -0.00140
O28 0.00321 0.00827 0.01577
O29 0.01264 -0.00261 0.01859
O30 0.00031 0.00160 -0.00510
O31 0.00173 0.00143 -0.00261
O32 -0.00451 -0.00488 0.01457
O33 -0.00342 -0.00083 -0.00585
O34 -0.00703 0.00346 -0.00827
O35 0.00276 -0.00102 0.00549
O36 0.00046 -0.00015 -0.00108
Se1 0.01627 -0.00131 0.01967
Se2 -0.00003 -0.00179 0.00013
Se3 0.00245 -0.01223 0.00433
Se4 -0.00529 0.01831 0.01355
Se5 0.00485 0.00820 -0.00209
Se6 0.00334 -0.00098 -0.00811
Se7 -0.00716 -0.01866 0.00292
Se8 -0.00452 0.00208 -0.00600
Se9 0.00131 -0.00220 0.00357
Se10 0.00163 -0.00382 0.02351
Se11 -0.00300 0.00270 0.00829
Se12 0.00021 -0.00149 0.00496
Sr1 0.00056 -0.00147 0.00349
Sr2 -0.00401 -0.00385 -0.00004
Sr3 0.00305 0.00984 -0.00497
Sr4 0.00093 0.00063 0.00902
Cd1 0.00074 0.00169 -0.00345
Cd2 0.00099 0.00140 0.00397
Cd3 -0.00314 0.00618 -0.00391
Cd4 0.00307 -0.00017 0.00261
Eu1 -0.00550 -0.00271 -0.00346
Eu2 -0.03682 -0.00922 -0.11603
Eu3 0.00041 -0.00477 0.01113
Eu4 0.01125 0.00082 0.00583

Eu2 moved by -0.00226 -0.00079 -0.01481
O1 -0.00344 -0.00553 0.01140
O2 -0.00127 0.00096 -0.00849
O3 0.00225 -0.00241 -0.00071
O4 0.00013 -0.00156 0.00642
O5 -0.00144 -0.00256 0.00374
O6 0.00071 0.00989 -0.00452
O7 0.00309 0.00034 -0.00429
O8 -0.00166 -0.00066 -0.00246
O9 -0.00373 0.00159 -0.00449
O10 0.00042 0.00134 0.00027
O11 0.00046 0.00169 0.00280
O12 0.00333 -0.00066 0.00269
O13 0.00376 0.00225 -0.00565
O14 0.00038 -0.00222 0.00349
O15 -0.00298 -0.00103 -0.00823
O16 0.00052 -0.00112 -0.00156
O17 -0.00172 -0.00242 0.00093
O18 0.00124 0.00137 -0.00181
O19 -0.00305 -0.00250 0.00543
O20 -0.00049 0.00019 0.00304
O21 0.00056 0.00182 0.00488
O22 -0.00438 0.00235 -0.00394
O23 0.00076 0.00664 0.00588
O24 -0.01234 -0.00714 -0.01760
O25 -0.00047 -0.00225 0.00283
O26 -0.00180 0.00054 0.00080
O27 0.00392 -0.00221 0.00441
O28 -0.00451 -0.01216 -0.01023
O29 -0.01182 0.00102 -0.01467
O30 -0.00177 -0.00055 0.00313
O31 -0.00139 -0.00208 -0.00063
O32 0.00789 0.00047 -0.01625
O33 0.00380 0.00213 0.00946
O34 0.00465 -0.00123 0.00701
O35 -0.00416 0.00123 -0.00796
O36 0.00113 0.00113 -0.00202
Se1 -0.00697 -0.00073 -0.02065
Se2 0.00133 0.00026 -0.00491
Se3 -0.00246 0.01192 -0.00101
Se4 -0.00215 -0.01658 -0.01315
Se5 -0.00474 -0.00813 0.00400
Se6 0.00020 -0.00200 0.00486
Se7 0.00411 0.02379 -0.00008
Se8 0.00378 0.00013 0.00916
Se9 -0.00056 -0.00073 -0.00699
Se10 0.00224 -0.00149 -0.02649
Se11 -0.00199 0.00625 -0.00257
Se12 -0.00003 -0.00060 -0.00539
Sr1 0.00030 -0.00265 -0.00224
Sr2 0.00640 0.00126 -0.00209
Sr3 -0.00210 -0.00758 0.00663
Sr4 -0.00168 0.00292 -0.00854
Cd1 -0.00209 -0.00257 0.00594
Cd2 0.00018 0.00309 -0.00491
Cd3 0.00223 -0.00730 0.00478
Cd4 0.00107 0.00231 -0.00273
Eu1 0.00301 0.00465 0.00402
Eu2 0.03810 0.00705 0.11919
Eu3 0.00123 0.00079 -0.01255
Eu4 -0.01595 -0.00070 -0.00736

Eu3 moved by 0.01500 0.00001 0.00002
O1 0.00992 -0.00175 0.00588
O2 -0.00063 0.00261 0.00068
O3 -0.00180 0.00201 0.00078
O4 -0.00108 -0.00629 0.00819
O5 -0.01026 -0.00847 0.00109
O6 0.00193 0.00186 -0.00251
O7 0.00192 0.00142 -0.00156
O8 -0.00233 0.00056 0.00054
O9 -0.00325 0.00136 0.00102
O10 -0.00815 0.00182 -0.00196
O11 -0.00047 0.00075 0.00168
O12 0.00074 0.00056 -0.00158
O13 0.00154 -0.00136 -0.00212
O14 0.00228 -0.00052 -0.00195
O15 0.00108 -0.00309 0.00075
O16 -0.00146 -0.00112 0.00307
O17 0.00119 0.00348 0.00171
O18 -0.00091 0.00111 0.00090
O19 -0.00417 -0.00328 -0.00286
O20 0.00069 0.00290 -0.00015
O21 -0.00126 0.00214 -0.00097
O22 -0.00466 0.00289 -0.00160
O23 -0.00292 -0.00567 -0.00012
O24 0.00055 -0.00301 0.00388
O25 0.00021 0.00113 0.00179
O26 -0.01216 0.00681 -0.00370
O27 0.00882 0.00022 -0.00404
O28 -0.00068 -0.00182 -0.00341
O29 0.00075 -0.00093 0.00118
O30 0.01507 -0.00751 -0.00067
O31 0.01989 0.01186 0.01010
O32 0.00696 0.00208 0.00096
O33 0.01022 0.00394 0.00504
O34 0.00338 0.00658 0.00550
O35 0.00061 -0.00027 -0.00264
O36 0.00216 -0.00009 -0.00083
Se1 0.01859 0.01306 -0.01369
Se2 0.01602 0.01564 -0.00236
Se3 -0.00124 -0.00915 -0.00521
Se4 -0.00930 -0.01217 0.00062
Se5 -0.00163 0.00027 0.00246
Se6 0.00235 -0.00226 -0.00145
Se7 -0.00191 0.00358 0.00141
Se8 0.00154 0.00093 0.00024
Se9 -0.00002 -0.00294 -0.00132
Se10 0.01688 -0.00231 0.01304
Se11 0.02276 0.00326 -0.00529
Se12 -0.00902 -0.00770 0.00833
Sr1 0.00398 -0.00592 0.00148
Sr2 0.00319 -0.00237 -0.00121
Sr3 -0.00127 0.00468 0.00011
Sr4 -0.00025 0.01312 0.00214
Cd1 0.00181 -0.00058 0.00241
Cd2 0.01331 -0.00478 0.00100
Cd3 0.00122 -0.00234 0.00051
Cd4 0.00425 0.00588 -0.00585
Eu1 0.00926 -0.00103 0.01138
Eu2 -0.00284 -0.00024 0.00146
Eu3 -0.11303 -0.01779 -0.02829
Eu4 -0.00835 -0.00168 -0.00399

Eu3 moved by -0.01500 -0.00001 -0.00002
O1 -0.01635 -0.00138 -0.00075
O2 0.00037 0.00018 -0.00482
O3 0.00116 -0.00240 -0.00145
O4 0.00160 0.00399 -0.00281
O5 0.00894 0.00397 0.00233
O6 -0.00034 0.00119 -0.00076
O7 0.00262 0.00067 -0.00176
O8 0.00102 -0.00024 -0.00194
O9 0.00067 0.00052 0.00093
O10 0.00807 0.00075 0.00138
O11 0.00149 0.00027 0.00039
O12 0.00300 -0.00172 -0.00110
O13 0.00025 0.00014 0.00114
O14 0.00065 0.00240 -0.00236
O15 -0.00052 -0.00151 0.00014
O16 0.00176 -0.00299 0.00322
O17 -0.00359 -0.00231 0.00155
O18 0.00135 0.00052 -0.00217
O19 0.00481 0.00401 -0.00024
O20 -0.00099 -0.00323 0.00098
O21 -0.00138 -0.00028 0.00478
O22 -0.00338 0.00190 -0.00124
O23 0.00145 0.00917 0.00103
O24 -0.00118 0.00283 -0.00932
O25 -0.00030 -0.00262 0.00025
O26 0.01005 -0.00368 -0.00470
O27 -0.00163 -0.00455 0.00620
O28 -0.00059 -0.00323 0.00747
O29 -0.00062 0.00011 0.00213
O30 -0.01671 0.00920 -0.00156
O31 -0.01859 -0.01133 -0.01254
O32 -0.00431 -0.00621 -0.00122
O33 -0.00971 -0.00283 -0.00135
O34 -0.00592 -0.00448 -0.00712
O35 -0.00211 0.00034 0.00014
O36 -0.00058 0.00107 -0.00234
Se1 -0.00933 -0.01528 0.01319
Se2 -0.01458 -0.01688 -0.00232
Se3 0.00131 0.00872 0.00825
Se4 0.00149 0.01431 -0.00033
Se5 0.00175 -0.00005 -0.00044
Se6 0.00119 -0.00073 -0.00181
Se7 -0.00106 0.00159 0.00156
Se8 -0.00244 0.00135 0.00298
Se9 0.00075 0.00004 -0.00204
Se10 -0.01288 -0.00326 -0.01662
Se11 -0.02748 0.00563 0.01069
Se12 0.00917 0.00550 -0.00866
Sr1 -0.00314 0.00176 -0.00024
Sr2 -0.00078 -0.00022 -0.00087
Sr3 0.00223 -0.00238 0.00147
Sr4 -0.00043 -0.00958 -0.00168
Cd1 -0.00316 -0.00024 0.00004
Cd2 -0.01221 0.00941 -0.00197
Cd3 -0.00209 0.00118 0.00042
Cd4 -0.00011 -0.00370 0.00572
Eu1 -0.01171 0.00292 -0.01073
Eu2 0.00433 -0.00233 0.00129
Eu3 0.11535 0.01224 0.02706
Eu4 0.00341 0.00179 0.00251

Eu3 moved by 0.00631 0.01361 0.00001
O1 0.00164 0.00391 0.00403
O2 0.00076 0.00098 -0.00771
O3 0.00291 -0.00220 -0.00092
O4 -0.00350 -0.00763 0.00883
O5 -0.00412 -0.00219 0.00179
O6 -0.00241 -0.00536 0.00567
O7 0.00295 0.00016 -0.00129
O8 -0.00139 0.00073 -0.00029
O9 -0.00228 0.00191 0.00066
O10 -0.00937 0.00157 -0.00252
O11 0.00136 -0.00147 0.00022
O12 0.00415 -0.00413 -0.00168
O13 0.00025 -0.00181 -0.00164
O14 0.00033 -0.00131 -0.00004
O15 0.00011 -0.00325 0.00148
O16 0.00095 -0.00214 0.00471
O17 0.00045 -0.00125 -0.00044
O18 0.00035 0.00103 -0.00039
O19 -0.00390 -0.00183 -0.00277
O20 -0.00001 -0.00802 -0.00046
O21 0.00371 -0.00140 0.00777
O22 -0.00334 0.00114 -0.00065
O23 -0.00364 -0.00236 0.00021
O24 -0.00214 -0.00057 0.00114
O25 0.00102 -0.00142 0.00097
O26 -0.00017 0.00555 -0.00724
O27 0.00475 0.00426 -0.00056
O28 -0.00148 0.00060 -0.00353
O29 -0.00012 -0.00190 0.00165
O30 -0.00488 0.01145 0.00030
O31 0.02305 0.01792 0.01188
O32 0.00501 0.00750 0.00239
O33 0.01330 0.02268 0.00612
O34 -0.00005 0.01424 0.00679
O35 -0.00015 0.00209 -0.00170
O36 0.00118 0.00126 -0.00011
Se1 0.01447 0.00400 -0.00631
Se2 0.02283 0.02212 -0.00127
Se3 -0.00888 0.00530 0.01237
Se4 -0.01913 0.01984 -0.02860
Se5 -0.00064 -0.00130 0.00089
Se6 0.00062 -0.00031 -0.00316
Se7 -0.00079 0.00438 -0.00109
Se8 0.00047 0.00016 0.00145
Se9 -0.00158 0.00263 0.00026
Se10 0.01506 -0.00799 0.00777
Se11 0.00468 -0.00010 0.00485
Se12 -0.00302 0.01631 -0.01517
Sr1 -0.00178 0.00216 0.00266
Sr2 0.00197 0.00129 -0.00242
Sr3 0.00290 0.00605 0.00016
Sr4 0.00996 0.01775 0.00664
Cd1 -0.00114 0.00298 0.00273
Cd2 0.00015 -0.00203 -0.00023
Cd3 -0.00189 -0.00181 0.00058
Cd4 0.00547 0.00211 -0.00462
Eu1 0.00239 -0.00641 0.00593
Eu2 0.00053 -0.00415 -0.00115
Eu3 -0.06122 -0.12968 -0.01669
Eu4 -0.00664 -0.00203 0.00172

Eu3 moved by -0.00631 -0.01361 -0.00001
O1 -0.00632 -0.00690 0.00087
O2 -0.00101 0.00180 0.00354
O3 -0.00350 0.00180 0.00027
O4 0.00398 0.00534 -0.00343
O5 0.00283 -0.00223 0.00161
O6 0.00402 0.00849 -0.00906
O7 0.00157 0.00192 -0.00204
O8 0.00008 -0.00040 -0.00112
O9 -0.00030 -0.00001 0.00130
O10 0.00924 0.00106 0.00193
O11 -0.00035 0.00253 0.00187
O12 -0.00044 0.00301 -0.00099
O13 0.00156 0.00060 0.00064
O14 0.00259 0.00319 -0.00425
O15 0.00046 -0.00136 -0.00059
O16 -0.00067 -0.00199 0.00159
O17 -0.00281 0.00245 0.00369
O18 0.00010 0.00059 -0.00090
O19 0.00456 0.00251 -0.00036
O20 -0.00025 0.00766 0.00127
O21 -0.00630 0.00325 -0.00395
O22 -0.00470 0.00365 -0.00220
O23 0.00221 0.00571 0.00071
O24 0.00158 0.00032 -0.00649
O25 -0.00116 -0.00010 0.00108
O26 -0.00179 -0.00253 -0.00123
O27 0.00171 -0.00861 0.00349
O28 0.00022 -0.00565 0.00752
O29 0.00025 0.00106 0.00165
O30 0.00303 -0.00976 -0.00254
O31 -0.02077 -0.01705 -0.01383
O32 -0.00242 -0.01177 -0.00273
O33 -0.01317 -0.02397 -0.00218
O34 -0.00266 -0.01218 -0.00866
O35 -0.00136 -0.00202 -0.00081
O36 0.00037 -0.00026 -0.00308
Se1 -0.00499 -0.00591 0.00553
Se2 -0.02115 -0.02331 -0.00333
Se3 0.00880 -0.00575 -0.00927
Se4 0.01183 -0.01801 0.02952
Se5 0.00076 0.00151 0.00116
Se6 0.00294 -0.00267 -0.00010
Se7 -0.00219 0.00081 0.00406
Se8 -0.00137 0.00210 0.00179
Se9 0.00238 -0.00555 -0.00369
Se10 -0.01102 0.00246 -0.01113
Se11 -0.00979 0.00901 0.00086
Se12 0.00297 -0.01836 0.01473
Sr1 0.00263 -0.00624 -0.00144
Sr2 0.00044 -0.00384 0.00036
Sr3 -0.00197 -0.00373 0.00143
Sr4 -0.01089 -0.01430 -0.00632
Cd1 -0.00019 -0.00385 -0.00025
Cd2 0.00109 0.00646 -0.00074
Cd3 0.00101 0.00063 0.00035
Cd4 -0.00131 -0.00003 0.00450
Eu1 -0.00488 0.00824 -0.00544
Eu2 0.00092 0.00160 0.00394
Eu3 0.06190 0.12645 0.01405
Eu4 0.00173 0.00218 -0.00316

Eu3 moved by 0.00226 0.00079 0.01481
O1 -0.00131 -0.00215 0.00961
O2 0.00099 -0.00024 -0.00989
O3 0.00402 -0.00396 0.00030
O4 -0.00058 -0.00358 0.01227
O5 0.00127 0.00048 0.00472
O6 0.00330 0.00572 -0.00454
O7 0.00187 0.00049 -0.00326
O8 -0.00064 -0.00037 -0.00298
O9 -0.00320 0.00170 -0.00242
O10 -0.00524 0.00157 0.00013
O11 -0.00007 0.00086 0.00124
O12 0.00208 -0.00024 0.00208
O13 0.00240 0.00032 -0.00432
O14 0.00245 0.00068 -0.00402
O15 -0.00013 -0.00201 -0.00197
O16 -0.00076 -0.00115 0.00114
O17 -0.00083 -0.00411 0.00058
O18 0.00207 0.00167 -0.00316
O19 -0.00566 -0.00533 -0.00413
O20 -0.00111 0.00401 0.00208
O21 -0.00334 0.00232 -0.00043
O22 -0.00498 0.00260 -0.00359
O23 -0.00027 0.00203 0.00262
O24 0.00462 0.00050 -0.00239
O25 -0.00092 -0.00291 0.00141
O26 -0.00462 0.00120 0.00604
O27 0.00237 -0.00361 0.01516
O28 -0.00139 -0.00043 -0.00919
O29 -0.00060 -0.00169 -0.00141
O30 0.00464 -0.00208 0.00533
O31 0.01436 0.00835 0.01116
O32 0.00170 0.00514 0.01207
O33 0.00630 -0.00019 0.01260
O34 0.00161 0.01425 0.02463
O35 -0.00120 -0.00137 -0.00595
O36 -0.00088 0.00200 -0.00666
Se1 -0.00026 -0.00077 -0.00451
Se2 0.01117 0.01109 -0.00825
Se3 -0.00886 0.01415 0.01311
Se4 -0.00416 -0.02688 -0.00375
Se5 0.00052 -0.00010 0.00840
Se6 0.00265 -0.00177 0.00204
Se7 -0.00094 0.00275 0.00507
Se8 -0.00024 0.00020 0.00676
Se9 0.00097 0.00093 -0.00502
Se10 0.02632 -0.00633 0.01669
Se11 -0.01198 0.00886 -0.00791
Se12 0.00080 -0.01423 0.00515
Sr1 0.00151 -0.00180 -0.00421
Sr2 0.00246 -0.00063 0.00208
Sr3 -0.00029 0.00156 0.00332
Sr4 0.00040 0.01086 -0.00524
Cd1 -0.00079 -0.00174 0.00469
Cd2 0.00384 0.00026 -0.00726
Cd3 0.00116 -0.00233 0.00535
Cd4 0.00024 -0.00247 0.00061
Eu1 0.01007 0.00052 0.00667
Eu2 -0.00069 -0.00098 0.01325
Eu3 -0.04466 -0.01521 -0.11423
Eu4 -0.00752 0.00360 0.01227

Eu3 moved by -0.00226 -0.00079 -0.01481
O1 -0.00300 -0.00087 -0.00476
O2 -0.00124 0.00301 0.00577
O3 -0.00456 0.00353 -0.00094
O4 0.00111 0.00133 -0.00691
O5 -0.00258 -0.00495 -0.00137
O6 -0.00168 -0.00258 0.00120
O7 0.00266 0.00159 -0.00006
O8 -0.00066 0.00070 0.00158
O9 0.00062 0.00019 0.00440
O10 0.00519 0.00103 -0.00067
O11 0.00109 0.00017 0.00082
O12 0.00163 -0.00088 -0.00477
O13 -0.00062 -0.00155 0.00338
O14 0.00048 0.00121 -0.00032
O15 0.00071 -0.00258 0.00286
O16 0.00103 -0.00297 0.00519
O17 -0.00159 0.00524 0.00269
O18 -0.00165 -0.00005 0.00189
O19 0.00640 0.00613 0.00102
O20 0.00083 -0.00435 -0.00128
O21 0.00069 -0.00046 0.00422
O22 -0.00306 0.00219 0.00075
O23 -0.00121 0.00132 -0.00169
O24 -0.00512 -0.00072 -0.00289
O25 0.00081 0.00143 0.00061
O26 0.00263 0.00185 -0.01453
O27 0.00453 -0.00074 -0.01261
O28 0.00015 -0.00465 0.01327
O29 0.00074 0.00090 0.00473
O30 -0.00616 0.00336 -0.00733
O31 -0.01324 -0.00825 -0.01421
O32 0.00124 -0.00969 -0.01132
O33 -0.00576 0.00154 -0.00894
O34 -0.00509 -0.01303 -0.02807
O35 -0.00032 0.00141 0.00346
O36 0.00244 -0.00104 0.00350
Se1 0.00987 -0.00114 0.00355
Se2 -0.00983 -0.01254 0.00351
Se3 0.00874 -0.01430 -0.00995
Se4 -0.00351 0.02861 0.00404
Se5 -0.00040 0.00037 -0.00640
Se6 0.00091 -0.00120 -0.00533
Se7 -0.00205 0.00239 -0.00209
Se8 -0.00068 0.00207 -0.00356
Se9 -0.00022 -0.00386 0.00167
Se10 -0.02278 0.00079 -0.02036
Se11 0.00697 0.00007 0.01369
Se12 -0.00072 0.01214 -0.00541
Sr1 -0.00063 -0.00230 0.00543
Sr2 -0.00007 -0.00196 -0.00414
Sr3 0.00123 0.00076 -0.00178
Sr4 -0.00116 -0.00731 0.00582
Cd1 -0.00056 0.00088 -0.00225
Cd2 -0.00262 0.00417 0.00634
Cd3 -0.00204 0.00119 -0.00442
Cd4 0.00391 0.00461 -0.00067
Eu1 -0.01240 0.00138 -0.00617
Eu2 0.00211 -0.00161 -0.01040
Eu3 0.04576 0.01167 0.11416
Eu4 0.00273 -0.00357 -0.01395

Eu4 moved by 0.01500 0.00001 0.00002
O1 -0.00390 -0.00126 0.00480
O2 -0.00203 0.00231 -0.00246
O3 -0.00150 0.00017 0.00006
O4 0.00118 -0.00260 0.00269
O5 -0.00517 -0.00608 0.00044
O6 0.00141 0.00089 -0.00281
O7 0.00432 0.00301 -0.00116
O8 -0.00480 -0.00813 -0.00274
O9 -0.00003 -0.00408 0.00837
O10 0.00091 0.00056 -0.00027
O11 0.00182 0.00257 0.00131
O12 0.00204 0.00093 -0.00391
O13 0.00244 -0.00059 -0.00151
O14 0.00002 -0.00388 0.00331
O15 -0.00677 -0.00216 -0.00086
O16 -0.00018 -0.00133 0.00476
O17 -0.00156 0.00080 0.00168
O18 0.02257 -0.00357 -0.00495
O19 -0.00926 -0.00536 -0.00215
O20 -0.00159 0.00064 0.00052
O21 -0.00128 0.00310 0.00204
O22 -0.00440 0.00422 -0.00083
O23 -0.00186 0.00201 0.00121
O24 -0.00218 0.00024 -0.00239
O25 0.01611 -0.01049 0.00516
O26 -0.00085 0.00208 -0.00968
O27 0.00760 0.00355 0.00808
O28 -0.01106 0.00435 0.00051
O29 0.01366 0.00562 0.00647
O30 -0.00082 0.00202 -0.00012
O31 0.00116 -0.00045 -0.00204
O32 0.00261 -0.00247 -0.00151
O33 0.00154 0.00005 0.00252
O34 0.00776 0.00376 -0.01119
O35 0.00579 0.00314 0.00244
O36 0.01042 0.00482 0.00141
Se1 0.00652 -0.00086 -0.00207
Se2 -0.00009 0.00005 -0.00210
Se3 0.00088 -0.00103 0.00151
Se4 -0.00534 0.00137 0.00118
Se5 -0.00641 -0.01252 0.00171
Se6 -0.00094 -0.00773 -0.00535
Se7 0.01142 0.01702 0.00130
Se8 0.01925 0.01996 -0.01223
Se9 -0.00832 -0.00801 0.00332
Se10 0.02883 -0.00661 -0.00628
Se11 0.01182 0.00684 0.01664
Se12 -0.00051 -0.00292 -0.00071
Sr1 0.00148 -0.00354 0.00083
Sr2 0.01295 -0.00860 0.00082
Sr3 0.00242 0.00109 0.00176
Sr4 0.00203 0.00692 -0.00572
Cd1 -0.00234 0.00322 0.00059
Cd2 0.00305 0.00132 -0.00073
Cd3 0.00413 -0.00426 0.00182
Cd4 0.00137 0.01073 0.00087
Eu1 -0.00483 0.00175 -0.00009
Eu2 0.01192 -0.00294 0.01346
Eu3 -0.00506 -0.00390 -0.00486
Eu4 -0.12834 -0.00572 -0.01290

Eu4 moved by -0.01500 -0.00001 -0.00002
O1 -0.00038 -0.00175 -0.00001
O2 0.00177 0.00045 -0.00171
O3 0.00094 -0.00060 -0.00071
O4 -0.00065 0.00038 0.00269
O5 0.00391 0.00160 0.00292
O6 0.00021 0.00225 -0.00055
O7 0.00020 -0.00098 -0.00217
O8 0.00347 0.00836 0.00136
O9 -0.00253 0.00589 -0.00630
O10 -0.00098 0.00203 -0.00029
O11 -0.00080 -0.00158 0.00074
O12 0.00170 -0.00210 0.00128
O13 -0.00059 -0.00057 0.00044
O14 0.00292 0.00583 -0.00763
O15 0.00733 -0.00241 0.00176
O16 0.00048 -0.00280 0.00151
O17 -0.00087 0.00032 0.00158
O18 -0.01962 0.00513 0.00271
O19 0.00996 0.00610 -0.00102
O20 0.00128 -0.00099 0.00028
O21 -0.00137 -0.00123 0.00181
O22 -0.00359 0.00055 -0.00200
O23 0.00038 0.00139 -0.00027
O24 0.00159 -0.00046 -0.00293
O25 -0.01615 0.00846 -0.00284
O26 -0.00114 0.00092 0.00117
O27 -0.00116 -0.00770 -0.00469
O28 0.00990 -0.00954 0.00347
O29 -0.01424 -0.00737 -0.00365
O30 -0.00064 -0.00095 -0.00187
O31 -0.00081 -0.00018 -0.00119
O32 -0.00008 -0.00160 0.00108
O33 -0.00113 0.00122 0.00108
O34 -0.01126 -0.00137 0.01107
O35 -0.00735 -0.00301 -0.00507
O36 -0.00894 -0.00368 -0.00465
Se1 0.00309 -0.00115 0.00125
Se2 0.00138 -0.00158 -0.00268
Se3 -0.00086 0.00067 0.00152
Se4 -0.00227 0.00058 -0.00068
Se5 0.00673 0.01254 0.00054
Se6 0.00443 0.00481 0.00211
Se7 -0.01451 -0.01211 0.00159
Se8 -0.01966 -0.01744 0.01510
Se9 0.00913 0.00521 -0.00678
Se10 -0.02519 0.00122 0.00319
Se11 -0.01688 0.00221 -0.01076
Se12 0.00070 0.00079 0.00029
Sr1 -0.00063 -0.00057 0.00041
Sr2 -0.01046 0.00586 -0.00286
Sr3 -0.00148 0.00118 -0.00018
Sr4 -0.00278 -0.00337 0.00626
Cd1 0.00095 -0.00405 0.00187
Cd2 -0.00188 0.00317 -0.00021
Cd3 -0.00499 0.00317 -0.00090
Cd4 0.00270 -0.00856 -0.00095
Eu1 0.00228 0.00017 0.00062
Eu2 -0.01052 0.00039 -0.01086
Eu3 0.00670 -0.00014 0.00349
Eu4 0.12224 0.00701 0.01122

Eu4 moved by 0.00631 0.01361 0.00001
O1 -0.00246 -0.00099 0.00272
O2 0.00053 0.00151 -0.00112
O3 0.00016 -0.00120 0.00024
O4 -0.00087 -0.00339 0.00472
O5 -0.00520 -0.00554 0.00077
O6 0.00051 0.00045 -0.00259
O7 0.00286 -0.00288 -0.00328
O8 -0.00478 -0.00399 -0.00099
O9 -0.00293 -0.00028 0.00420
O10 -0.00041 0.00040 0.00085
O11 0.00082 -0.00695 -0.00114
O12 0.00578 -0.00509 0.00399
O13 -0.00354 -0.00643 0.00723
O14 -0.00237 -0.00674 0.00441
O15 -0.00840 -0.00260 -0.00207
O16 0.00168 -0.00190 -0.00245
O17 -0.00074 -0.00034 0.00184
O18 0.00805 0.00352 -0.00204
O19 -0.00271 0.00118 -0.00116
O20 0.00046 -0.00257 0.00016
O21 0.00120 -0.00096 0.00126
O22 -0.00059 -0.00016 -0.00223
O23 -0.00122 0.00261 0.00086
O24 -0.00142 0.00043 -0.00279
O25 -0.00664 0.00952 0.00050
O26 -0.00155 0.00426 -0.00965
O27 0.00498 0.01248 0.01120
O28 0.00059 0.00092 -0.00111
O29 0.01419 0.01036 0.00669
O30 0.00100 0.00039 -0.00132
O31 0.00015 -0.00170 -0.00146
O32 0.00181 -0.00002 -0.00051
O33 0.00068 0.00150 0.00359
O34 0.00006 0.00704 -0.00269
O35 0.00257 0.01048 -0.00072
O36 0.01413 0.02664 0.00101
Se1 0.00552 -0.00217 -0.00062
Se2 0.00121 0.00100 -0.00469
Se3 -0.00094 0.00062 0.00038
Se4 -0.00442 -0.00044 -0.00028
Se5 -0.01530 0.01978 -0.02962
Se6 -0.00603 0.00517 0.00779
Se7 0.01838 0.02504 0.00138
Se8 0.01152 0.00667 -0.00463
Se9 0.00029 0.01911 -0.01411
Se10 0.00799 -0.00723 0.00128
Se11 0.01153 -0.00038 0.01204
Se12 -0.00263 0.00275 0.00253
Sr1 -0.00102 -0.00299 0.00050
Sr2 -0.00045 -0.00431 -0.00085
Sr3 0.00027 0.00406 0.00181
Sr4 0.00436 0.00319 -0.00518
Cd1 0.00228 0.00407 0.00073
Cd2 0.00173 0.00534 -0.00134
Cd3 -0.00158 0.00319 0.00183
Cd4 0.01149 0.01564 0.00466
Eu1 -0.00130 -0.00203 -0.00249
Eu2 0.00468 -0.00896 0.00770
Eu3 -0.00325 -0.00420 0.00114
Eu4 -0.06065 -0.12286 0.00307

Eu4 moved by -0.00631 -0.01361 -0.00001
O1 -0.00183 -0.00201 0.00210
O2 -0.00077 0.00127 -0.00308
O3 -0.00071 0.00077 -0.00090
O4 0.00140 0.00117 0.00063
O5 0.00393 0.00111 0.00260
O6 0.00111 0.00267 -0.00076
O7 0.00163 0.00492 -0.00005
O8 0.00342 0.00438 -0.00036
O9 0.00033 0.00221 -0.00224
O10 0.00032 0.00222 -0.00141
O11 0.00016 0.00798 0.00320
O12 -0.00210 0.00395 -0.00663
O13 0.00535 0.00522 -0.00817
O14 0.00534 0.00867 -0.00876
O15 0.00902 -0.00202 0.00297
O16 -0.00140 -0.00223 0.00877
O17 -0.00168 0.00148 0.00143
O18 -0.00730 -0.00200 0.00061
O19 0.00338 -0.00051 -0.00200
O20 -0.00075 0.00217 0.00065
O21 -0.00381 0.00281 0.00257
O22 -0.00745 0.00494 -0.00061
O23 -0.00026 0.00077 0.00008
O24 0.00083 -0.00066 -0.00253
O25 0.00694 -0.01164 0.00189
O26 -0.00047 -0.00125 0.00119
O27 0.00175 -0.01646 -0.00735
O28 -0.00190 -0.00597 0.00513
O29 -0.01569 -0.01269 -0.00431
O30 -0.00242 0.00071 -0.00068
O31 0.00021 0.00109 -0.00177
O32 0.00074 -0.00406 0.00009
O33 -0.00025 -0.00025 0.00002
O34 -0.00247 -0.00480 0.00143
O35 -0.00412 -0.01021 -0.00185
O36 -0.01217 -0.02297 -0.00459
Se1 0.00410 0.00018 -0.00020
Se2 0.00009 -0.00256 -0.00010
Se3 0.00095 -0.00100 0.00265
Se4 -0.00317 0.00241 0.00076
Se5 0.01511 -0.01941 0.03119
Se6 0.00966 -0.00816 -0.01112
Se7 -0.02170 -0.02023 0.00142
Se8 -0.01236 -0.00455 0.00782
Se9 0.00067 -0.02207 0.01078
Se10 -0.00391 0.00174 -0.00466
Se11 -0.01661 0.00934 -0.00632
Se12 0.00274 -0.00486 -0.00291
Sr1 0.00188 -0.00110 0.00073
Sr2 0.00280 0.00180 -0.00121
Sr3 0.00066 -0.00174 -0.00026
Sr4 -0.00514 0.00045 0.00572
Cd1 -0.00362 -0.00495 0.00171
Cd2 -0.00056 -0.00090 0.00038
Cd3 0.00072 -0.00438 -0.00089
Cd4 -0.00720 -0.01342 -0.00464
Eu1 -0.00119 0.00393 0.00299
Eu2 -0.00322 0.00650 -0.00491
Eu3 0.00485 0.00013 -0.00256
Eu4 0.05617 0.12203 -0.00370

Eu4 moved by 0.00226 0.00079 0.01481
O1 -0.00035 -0.00038 -0.00066
O2 -0.00090 0.00208 -0.00465
O3 -0.00082 -0.00003 -0.00268
O4 0.00113 -0.00171 -0.00020
O5 -0.00668 -0.00819 -0.00053
O6 0.00202 0.00290 -0.00530
O7 0.00200 -0.00397 -0.00305
O8 -0.00011 0.00269 0.00293
O9 0.00094 0.00138 0.00023
O10 -0.00027 0.00157 -0.00324
O11 0.00085 0.00554 0.00481
O12 -0.00010 0.00146 -0.00444
O13 0.00418 0.00339 -0.00438
O14 0.00024 -0.00136 0.00554
O15 -0.00396 -0.00218 0.00058
O16 0.00144 -0.00305 -0.00281
O17 -0.00148 0.00061 -0.00006
O18 -0.00139 0.00162 0.00476
O19 0.00242 0.00276 0.00201
O20 -0.00024 0.00017 0.00094
O21 -0.00109 0.00092 0.00517
O22 -0.00051 -0.00086 -0.00066
O23 -0.00085 0.00150 -0.00169
O24 -0.00248 0.00039 -0.00624
O25 0.00996 -0.00580 0.00833
O26 -0.00164 0.00320 -0.01460
O27 0.00542 0.01044 0.02603
O28 -0.00414 -0.00246 0.01255
O29 0.00908 0.00471 0.00998
O30 -0.00147 -0.00089 -0.00081
O31 -0.00055 -0.00094 -0.00486
O32 0.00081 -0.00363 -0.00500
O33 -0.00158 0.00215 -0.00362
O34 -0.00679 -0.00034 0.01676
O35 0.00194 0.00443 0.01873
O36 0.00640 -0.00013 0.00925
Se1 0.00510 -0.00219 0.00483
Se2 0.00113 -0.00096 0.00194
Se3 0.00072 -0.00066 0.00571
Se4 -0.00280 0.00089 0.00781
Se5 -0.00012 -0.02970 -0.00049
Se6 -0.00467 0.00945 0.00669
Se7 0.00685 0.01191 -0.00181
Se8 -0.00565 -0.00273 0.00049
Se9 -0.00319 -0.01648 0.00328
Se10 -0.00909 0.00263 -0.01356
Se11 0.02052 0.00317 0.01905
Se12 -0.00021 0.00079 -0.00320
Sr1 0.00181 -0.00335 0.00504
Sr2 0.00448 -0.00302 -0.00793
Sr3 0.00051 0.00004 0.00418
Sr4 -0.00319 -0.00163 0.00095
Cd1 -0.00149 -0.00053 0.00460
Cd2 0.00227 0.00285 0.00316
Cd3 0.00006 0.00010 -0.00429
Cd4 0.00181 0.00899 -0.00755
Eu1 -0.00277 0.00118 0.01307
Eu2 0.01312 -0.00130 0.00819
Eu3 -0.00346 0.00181 0.01237
Eu4 -0.03317 0.00078 -0.12165

Eu4 moved by -0.00226 -0.00079 -0.01481
O1 -0.00393 -0.00262 0.00546
O2 0.00067 0.00069 0.00043
O3 0.00027 -0.00039 0.00202
O4 -0.00060 -0.00054 0.00559
O5 0.00534 0.00366 0.00389
O6 -0.00039 0.00024 0.00190
O7 0.00254 0.00605 -0.00029
O8 -0.00118 -0.00231 -0.00430
O9 -0.00358 0.00054 0.00167
O10 0.00017 0.00103 0.00267
O11 0.00015 -0.00452 -0.00274
O12 0.00383 -0.00262 0.00184
O13 -0.00238 -0.00461 0.00338
O14 0.00269 0.00325 -0.00982
O15 0.00448 -0.00241 0.00029
O16 -0.00116 -0.00106 0.00907
O17 -0.00094 0.00052 0.00332
O18 0.00186 0.00004 -0.00605
O19 -0.00173 -0.00203 -0.00512
O20 -0.00006 -0.00055 -0.00011
O21 -0.00153 0.00093 -0.00131
O22 -0.00756 0.00566 -0.00218
O23 -0.00064 0.00189 0.00262
O24 0.00188 -0.00062 0.00089
O25 -0.00986 0.00383 -0.00617
O26 -0.00039 -0.00017 0.00608
O27 0.00180 -0.01374 -0.02122
O28 0.00288 -0.00263 -0.00851
O29 -0.00945 -0.00608 -0.00677
O30 0.00002 0.00195 -0.00115
O31 0.00089 0.00027 0.00162
O32 0.00173 -0.00042 0.00457
O33 0.00201 -0.00086 0.00720
O34 0.00374 0.00265 -0.01758
O35 -0.00398 -0.00364 -0.02289
O36 -0.00496 0.00106 -0.01251
Se1 0.00453 0.00018 -0.00562
Se2 0.00017 -0.00054 -0.00674
Se3 -0.00071 0.00029 -0.00265
Se4 -0.00480 0.00101 -0.00728
Se5 0.00032 0.03024 0.00273
Se6 0.00827 -0.01256 -0.01000
Se7 -0.00984 -0.00680 0.00475
Se8 0.00471 0.00487 0.00285
Se9 0.00402 0.01359 -0.00679
Se10 0.01300 -0.00809 0.01011
Se11 -0.02519 0.00586 -0.01312
Se12 0.00036 -0.00289 0.00274
Sr1 -0.00094 -0.00078 -0.00380
Sr2 -0.00212 0.00048 0.00583
Sr3 0.00043 0.00228 -0.00258
Sr4 0.00243 0.00522 -0.00051
Cd1 0.00014 -0.00034 -0.00211
Cd2 -0.00108 0.00165 -0.00412
Cd3 -0.00095 -0.00128 0.00524
Cd4 0.00234 -0.00680 0.00737
Eu1 0.00032 0.00076 -0.01267
Eu2 -0.01186 -0.00128 -0.00542
Eu3 0.00496 -0.00576 -0.01355
Eu4 0.02887 -0.00173 0.11956
```

### The stretched cell

Its vectors, as rows in Å, are:

```
 9.5359  -0.0513   0.0009
 4.0347   8.8133   0.0236
 1.6354   0.6017  10.7562
```

It returned this stress in GPa, positive in tension:

```
 0.6905   0.0013   0.0040
 0.0013   0.6930  -0.0015
 0.0040  -0.0015   0.6923
```

So its pressure is -0.6907 GPa from the relaxed cell's -0.0013, at a volume +1.20% from it. The largest force left on an atom is 6.1 meV/Å. Its displaced cells returned these forces in eV/Å, with the shifts in Å:

```
at rest
O1 -0.00205 -0.00168 0.00226
O2 -0.00016 0.00136 -0.00201
O3 -0.00025 -0.00030 -0.00045
O4 0.00030 -0.00108 0.00261
O5 -0.00030 -0.00250 0.00168
O6 0.00071 0.00175 -0.00155
O7 0.00192 0.00132 -0.00165
O8 -0.00051 0.00033 -0.00080
O9 -0.00112 0.00064 0.00109
O10 -0.00008 0.00138 -0.00016
O11 0.00038 0.00036 0.00115
O12 0.00170 -0.00026 -0.00141
O13 0.00088 -0.00076 -0.00052
O14 0.00132 0.00095 -0.00208
O15 0.00036 -0.00236 0.00024
O16 0.00033 -0.00204 0.00306
O17 -0.00111 0.00023 0.00165
O18 0.00024 0.00098 -0.00072
O19 0.00012 0.00069 -0.00152
O20 -0.00002 -0.00010 0.00043
O21 -0.00128 0.00075 0.00199
O22 -0.00419 0.00235 -0.00111
O23 -0.00087 0.00154 0.00049
O24 -0.00044 0.00014 -0.00272
O25 -0.00006 -0.00091 0.00108
O26 -0.00122 0.00148 -0.00416
O27 0.00331 -0.00211 0.00118
O28 -0.00047 -0.00254 0.00194
O29 0.00031 -0.00072 0.00161
O30 -0.00070 0.00069 -0.00095
O31 0.00006 0.00001 -0.00163
O32 0.00139 -0.00188 -0.00024
O33 0.00035 0.00038 0.00186
O34 -0.00127 0.00117 -0.00039
O35 -0.00089 -0.00006 -0.00127
O36 0.00076 0.00067 -0.00164
Se1 0.00477 -0.00076 -0.00014
Se2 0.00066 -0.00112 -0.00232
Se3 0.00001 0.00018 0.00144
Se4 -0.00376 0.00073 -0.00001
Se5 -0.00005 0.00034 0.00129
Se6 0.00198 -0.00167 -0.00168
Se7 -0.00160 0.00280 0.00152
Se8 -0.00047 0.00085 0.00154
Se9 0.00039 -0.00119 -0.00164
Se10 0.00207 -0.00298 -0.00174
Se11 -0.00270 0.00464 0.00292
Se12 0.00020 -0.00127 -0.00048
Sr1 0.00044 -0.00220 0.00061
Sr2 0.00135 -0.00110 -0.00095
Sr3 0.00028 0.00103 0.00069
Sr4 -0.00035 0.00188 0.00024
Cd1 -0.00052 -0.00030 0.00127
Cd2 0.00042 0.00212 -0.00052
Cd3 -0.00036 -0.00045 0.00043
Cd4 0.00199 0.00093 0.00000
Eu1 -0.00127 0.00108 0.00026
Eu2 0.00071 -0.00138 0.00137
Eu3 0.00105 -0.00189 -0.00058
Eu4 -0.00265 -0.00012 -0.00083

O1 moved by 0.01500 -0.00008 0.00000
O1 -0.18986 -0.08715 0.12507
O2 -0.00162 0.00221 0.00169
O3 -0.00339 0.00105 -0.00037
O4 0.00066 -0.00114 0.00272
O5 0.00510 -0.00134 0.00643
O6 -0.00070 0.00084 0.00010
O7 0.00268 0.00335 -0.00229
O8 -0.00115 -0.00072 -0.00196
O9 -0.00217 -0.00166 -0.00267
O10 0.00339 -0.00065 -0.00007
O11 0.00018 -0.00017 0.00078
O12 0.00159 0.00040 -0.00172
O13 0.00137 -0.00052 -0.00103
O14 0.00159 0.00111 -0.00268
O15 -0.00031 -0.00214 -0.00066
O16 0.00429 0.00169 -0.00200
O17 0.00027 0.00696 0.00276
O18 0.00071 0.00137 -0.00172
O19 -0.00189 -0.00159 -0.00172
O20 0.00052 0.00368 0.00138
O21 -0.00194 0.00175 0.00008
O22 -0.00493 0.00357 -0.00215
O23 -0.01516 0.01940 0.01047
O24 -0.03743 -0.00494 0.00108
O25 0.00026 -0.00080 0.00071
O26 0.00203 0.00118 -0.00059
O27 0.01097 -0.00332 -0.00167
O28 -0.00046 -0.00263 -0.00151
O29 0.00029 -0.00102 0.00098
O30 0.00242 0.00867 -0.00724
O31 0.00497 0.00399 0.00087
O32 0.00290 -0.00273 0.00253
O33 0.00403 -0.00544 0.00488
O34 -0.00196 0.00090 -0.00834
O35 -0.00032 -0.00071 -0.00238
O36 0.00089 0.00072 -0.00247
Se1 0.19530 0.08285 -0.13403
Se2 -0.00275 -0.00296 -0.00320
Se3 0.00401 -0.00528 -0.00287
Se4 -0.00549 0.00284 -0.00480
Se5 -0.00066 0.00052 0.00257
Se6 0.00189 -0.00428 0.00277
Se7 -0.00112 0.00270 0.00231
Se8 0.00118 0.00097 0.00527
Se9 0.00018 -0.00071 -0.00069
Se10 0.00797 -0.00246 0.00472
Se11 -0.00858 0.00377 -0.00089
Se12 -0.00186 -0.00521 0.00341
Sr1 -0.00323 -0.00674 -0.00114
Sr2 0.00189 -0.00169 0.00018
Sr3 0.00145 -0.00306 0.00313
Sr4 0.00256 0.00600 -0.00070
Cd1 -0.00035 0.00091 0.00050
Cd2 0.01593 -0.01375 0.00269
Cd3 0.00089 -0.00168 0.00106
Cd4 0.00087 0.00151 0.00005
Eu1 -0.00936 0.00432 0.00080
Eu2 0.00255 0.00039 0.00224
Eu3 0.01327 -0.00352 -0.00181
Eu4 -0.00433 0.00035 0.00113

O1 moved by -0.01500 0.00008 0.00000
O1 0.18575 0.08803 -0.12614
O2 0.00127 0.00052 -0.00568
O3 0.00283 -0.00169 -0.00058
O4 -0.00005 -0.00101 0.00249
O5 -0.00569 -0.00360 -0.00310
O6 0.00210 0.00263 -0.00318
O7 0.00116 -0.00072 -0.00100
O8 0.00015 0.00137 0.00034
O9 -0.00006 0.00296 0.00484
O10 -0.00351 0.00340 -0.00026
O11 0.00058 0.00089 0.00153
O12 0.00181 -0.00095 -0.00109
O13 0.00039 -0.00100 -0.00002
O14 0.00104 0.00079 -0.00148
O15 0.00102 -0.00257 0.00113
O16 -0.00365 -0.00581 0.00815
O17 -0.00249 -0.00643 0.00056
O18 -0.00022 0.00059 0.00027
O19 0.00212 0.00295 -0.00132
O20 -0.00055 -0.00383 -0.00051
O21 -0.00061 -0.00024 0.00388
O22 -0.00344 0.00113 -0.00007
O23 0.01361 -0.01620 -0.00966
O24 0.03696 0.00539 -0.00657
O25 -0.00038 -0.00103 0.00146
O26 -0.00440 0.00177 -0.00769
O27 -0.00423 -0.00091 0.00395
O28 -0.00048 -0.00244 0.00538
O29 0.00032 -0.00043 0.00223
O30 -0.00385 -0.00718 0.00528
O31 -0.00479 -0.00389 -0.00410
O32 -0.00009 -0.00107 -0.00297
O33 -0.00329 0.00610 -0.00114
O34 -0.00061 0.00144 0.00742
O35 -0.00147 0.00059 -0.00016
O36 0.00062 0.00062 -0.00082
Se1 -0.18845 -0.08967 0.14029
Se2 0.00401 0.00070 -0.00144
Se3 -0.00387 0.00561 0.00574
Se4 -0.00204 -0.00133 0.00475
Se5 0.00055 0.00016 0.00002
Se6 0.00206 0.00095 -0.00613
Se7 -0.00207 0.00291 0.00074
Se8 -0.00214 0.00073 -0.00218
Se9 0.00060 -0.00165 -0.00261
Se10 -0.00373 -0.00352 -0.00815
Se11 0.00311 0.00550 0.00671
Se12 0.00225 0.00265 -0.00436
Sr1 0.00408 0.00234 0.00235
Sr2 0.00081 -0.00052 -0.00207
Sr3 -0.00089 0.00507 -0.00172
Sr4 -0.00319 -0.00228 0.00115
Cd1 -0.00071 -0.00150 0.00204
Cd2 -0.01510 0.01868 -0.00395
Cd3 -0.00161 0.00078 -0.00020
Cd4 0.00310 0.00035 -0.00004
Eu1 0.00680 -0.00220 -0.00028
Eu2 -0.00107 -0.00313 0.00051
Eu3 -0.00931 -0.00020 0.00026
Eu4 -0.00098 -0.00059 -0.00276

O1 moved by 0.00624 0.01364 0.00004
O1 -0.15622 -0.20482 0.17439
O2 -0.00109 0.00119 0.00395
O3 0.00350 0.00705 0.00735
O4 0.00019 0.00018 0.00197
O5 -0.00526 -0.00849 -0.00057
O6 -0.00072 0.00316 -0.00139
O7 0.00262 0.00404 -0.00162
O8 -0.00052 -0.00160 -0.00277
O9 -0.00142 -0.00228 -0.00162
O10 -0.00413 0.00292 0.00175
O11 -0.00025 0.00076 0.00047
O12 0.00110 0.00161 -0.00177
O13 0.00112 0.00022 -0.00099
O14 0.00157 0.00216 -0.00315
O15 -0.00138 -0.00124 -0.00192
O16 0.00373 0.00047 -0.00156
O17 0.00359 0.01078 0.00276
O18 0.00089 0.00107 -0.00171
O19 -0.00076 -0.00285 -0.00057
O20 0.00112 0.00680 0.00255
O21 -0.00282 0.00234 -0.00098
O22 -0.00403 0.00393 -0.00256
O23 0.01482 0.03939 -0.00937
O24 -0.02186 0.00118 -0.02330
O25 0.00011 -0.00039 0.00022
O26 0.00104 -0.00006 0.00107
O27 0.00536 -0.00356 -0.00067
O28 0.00014 -0.00412 -0.00152
O29 -0.00013 -0.00075 0.00077
O30 0.01301 0.01334 -0.01381
O31 0.00230 0.00126 -0.00024
O32 0.00084 -0.00330 0.00109
O33 -0.00333 -0.00009 0.00281
O34 -0.00180 -0.00155 -0.00227
O35 -0.00081 -0.00124 -0.00229
O36 0.00073 0.00058 -0.00293
Se1 0.15125 0.13963 -0.13447
Se2 0.00139 -0.00344 -0.00144
Se3 -0.00446 -0.00321 -0.00613
Se4 -0.00262 0.00096 -0.00023
Se5 -0.00085 0.00070 0.00305
Se6 0.00117 -0.00485 0.00230
Se7 -0.00014 0.00202 0.00331
Se8 -0.00047 0.00261 0.00511
Se9 0.00127 -0.00250 -0.00034
Se10 0.00388 0.00271 0.00181
Se11 -0.00324 0.01033 -0.00238
Se12 -0.00146 -0.00904 0.00586
Sr1 -0.00719 -0.00964 -0.00160
Sr2 0.00098 -0.00223 0.00093
Sr3 0.00128 -0.00801 0.00578
Sr4 0.00325 -0.00247 -0.00739
Cd1 0.00149 -0.00089 -0.00151
Cd2 -0.00068 0.00971 -0.00081
Cd3 0.00085 -0.00149 0.00125
Cd4 0.00190 0.00032 0.00167
Eu1 -0.00619 0.00457 -0.00022
Eu2 0.00515 0.00255 0.00480
Eu3 0.00531 0.00311 -0.00185
Eu4 -0.00308 0.00045 0.00095

O1 moved by -0.00624 -0.01364 -0.00004
O1 0.16116 0.20896 -0.18275
O2 0.00074 0.00153 -0.00786
O3 -0.00401 -0.00753 -0.00815
O4 0.00042 -0.00235 0.00324
O5 0.00471 0.00347 0.00398
O6 0.00215 0.00034 -0.00172
O7 0.00122 -0.00140 -0.00167
O8 -0.00050 0.00226 0.00117
O9 -0.00083 0.00356 0.00380
O10 0.00399 -0.00018 -0.00209
O11 0.00101 -0.00004 0.00184
O12 0.00226 -0.00214 -0.00107
O13 0.00064 -0.00175 -0.00004
O14 0.00107 -0.00026 -0.00101
O15 0.00211 -0.00347 0.00241
O16 -0.00308 -0.00454 0.00770
O17 -0.00580 -0.01026 0.00057
O18 -0.00041 0.00089 0.00027
O19 0.00101 0.00422 -0.00247
O20 -0.00115 -0.00698 -0.00171
O21 0.00025 -0.00083 0.00493
O22 -0.00435 0.00078 0.00035
O23 -0.01733 -0.03764 0.01107
O24 0.02118 -0.00074 0.01795
O25 -0.00023 -0.00142 0.00194
O26 -0.00343 0.00304 -0.00936
O27 0.00129 -0.00064 0.00303
O28 -0.00108 -0.00097 0.00543
O29 0.00075 -0.00069 0.00245
O30 -0.01417 -0.01172 0.01172
O31 -0.00217 -0.00125 -0.00304
O32 0.00193 -0.00046 -0.00157
O33 0.00401 0.00088 0.00090
O34 -0.00077 0.00389 0.00153
O35 -0.00097 0.00111 -0.00025
O36 0.00080 0.00075 -0.00035
Se1 -0.15016 -0.14879 0.14665
Se2 -0.00011 0.00122 -0.00321
Se3 0.00454 0.00358 0.00898
Se4 -0.00488 0.00048 0.00025
Se5 0.00074 -0.00001 -0.00048
Se6 0.00278 0.00150 -0.00565
Se7 -0.00307 0.00359 -0.00027
Se8 -0.00047 -0.00090 -0.00205
Se9 -0.00049 0.00012 -0.00294
Se10 0.00027 -0.00866 -0.00534
Se11 -0.00221 -0.00110 0.00821
Se12 0.00189 0.00652 -0.00683
Sr1 0.00816 0.00521 0.00284
Sr2 0.00172 0.00001 -0.00283
Sr3 -0.00077 0.01005 -0.00445
Sr4 -0.00399 0.00616 0.00790
Cd1 -0.00251 0.00028 0.00403
Cd2 0.00093 -0.00453 -0.00055
Cd3 -0.00157 0.00059 -0.00041
Cd4 0.00207 0.00156 -0.00169
Eu1 0.00363 -0.00241 0.00076
Eu2 -0.00372 -0.00530 -0.00205
Eu3 -0.00292 -0.00690 0.00061
Eu4 -0.00222 -0.00071 -0.00262

O1 moved by 0.00225 0.00083 0.01481
O1 0.09245 0.11506 -0.18712
O2 -0.00049 0.00202 0.00015
O3 -0.00230 0.00109 -0.00309
O4 0.00047 -0.00137 0.00114
O5 0.00884 0.00088 0.00613
O6 0.00207 0.00116 -0.00216
O7 0.00140 0.00028 -0.00087
O8 -0.00075 0.00216 0.00194
O9 -0.00107 0.00189 0.00347
O10 0.00149 0.00055 -0.00221
O11 0.00069 -0.00022 0.00179
O12 0.00163 -0.00106 -0.00201
O13 0.00051 -0.00178 0.00059
O14 0.00105 0.00058 0.00003
O15 0.00255 -0.00366 0.00316
O16 -0.00208 -0.00367 0.00590
O17 -0.00169 0.00117 0.00170
O18 -0.00091 0.00061 0.00111
O19 0.00118 0.00437 0.00156
O20 -0.00029 -0.00311 -0.00086
O21 -0.00059 -0.00043 0.00375
O22 -0.00437 0.00146 0.00072
O23 0.00715 -0.01059 -0.02013
O24 -0.00225 -0.01926 0.02804
O25 -0.00002 -0.00085 0.00167
O26 -0.00257 0.00265 -0.01044
O27 0.00511 -0.00138 0.00126
O28 -0.00214 -0.00144 0.01191
O29 0.00076 -0.00030 0.00313
O30 -0.00853 -0.00637 0.00372
O31 -0.00034 -0.00045 -0.00326
O32 0.00279 -0.00250 -0.00153
O33 -0.00002 0.00114 -0.00145
O34 -0.00589 0.00287 0.00629
O35 -0.00082 0.00072 0.00031
O36 0.00117 0.00036 0.00016
Se1 -0.09498 -0.08032 0.16396
Se2 -0.00024 -0.00077 -0.00081
Se3 0.00319 -0.00074 0.00179
Se4 -0.00433 0.00147 0.00269
Se5 0.00054 0.00061 -0.00158
Se6 0.00271 -0.00022 -0.00502
Se7 -0.00321 0.00334 -0.00102
Se8 0.00012 -0.00077 -0.00381
Se9 0.00020 -0.00068 -0.00175
Se10 0.00307 -0.00627 -0.01093
Se11 -0.00849 -0.00213 0.00693
Se12 0.00121 0.00266 -0.00376
Sr1 0.00340 -0.00047 0.00404
Sr2 0.00043 -0.00156 -0.00403
Sr3 -0.00062 0.00819 -0.00152
Sr4 0.00027 -0.00508 0.00268
Cd1 0.00026 -0.00052 0.00163
Cd2 0.00058 0.00477 0.00412
Cd3 -0.00163 0.00140 -0.00289
Cd4 0.00136 0.00227 -0.00213
Eu1 0.00212 -0.00125 0.00081
Eu2 -0.00530 -0.00407 -0.00591
Eu3 0.00588 -0.00167 0.00574
Eu4 -0.00071 -0.00078 -0.00371

O1 moved by -0.00225 -0.00083 -0.01481
O1 -0.09075 -0.11213 0.18667
O2 0.00016 0.00070 -0.00422
O3 0.00178 -0.00169 0.00217
O4 0.00013 -0.00080 0.00411
O5 -0.00954 -0.00587 -0.00280
O6 -0.00064 0.00234 -0.00096
O7 0.00244 0.00236 -0.00243
O8 -0.00028 -0.00150 -0.00356
O9 -0.00119 -0.00061 -0.00134
O10 -0.00162 0.00219 0.00188
O11 0.00007 0.00095 0.00053
O12 0.00176 0.00053 -0.00079
O13 0.00125 0.00026 -0.00165
O14 0.00159 0.00131 -0.00418
O15 -0.00181 -0.00107 -0.00267
O16 0.00275 -0.00041 0.00019
O17 -0.00055 -0.00071 0.00161
O18 0.00140 0.00135 -0.00256
O19 -0.00095 -0.00304 -0.00466
O20 0.00026 0.00294 0.00173
O21 -0.00196 0.00194 0.00023
O22 -0.00402 0.00324 -0.00294
O23 -0.00874 0.01373 0.02094
O24 0.00101 0.01878 -0.03249
O25 -0.00011 -0.00098 0.00050
O26 0.00013 0.00029 0.00217
O27 0.00148 -0.00283 0.00112
O28 0.00125 -0.00366 -0.00820
O29 -0.00013 -0.00115 0.00008
O30 0.00720 0.00782 -0.00563
O31 0.00045 0.00046 -0.00001
O32 0.00000 -0.00127 0.00104
O33 0.00069 -0.00035 0.00516
O34 0.00348 -0.00056 -0.00717
O35 -0.00095 -0.00084 -0.00287
O36 0.00035 0.00098 -0.00346
Se1 0.09899 0.07301 -0.15972
Se2 0.00155 -0.00145 -0.00386
Se3 -0.00312 0.00115 0.00114
Se4 -0.00318 -0.00002 -0.00267
Se5 -0.00066 0.00007 0.00419
Se6 0.00125 -0.00313 0.00170
Se7 -0.00001 0.00228 0.00406
Se8 -0.00102 0.00245 0.00692
Se9 0.00058 -0.00170 -0.00156
Se10 0.00098 0.00035 0.00746
Se11 0.00315 0.01143 -0.00111
Se12 -0.00081 -0.00520 0.00279
Sr1 -0.00254 -0.00395 -0.00286
Sr2 0.00230 -0.00062 0.00214
Sr3 0.00118 -0.00611 0.00295
Sr4 -0.00099 0.00886 -0.00227
Cd1 -0.00132 -0.00009 0.00092
Cd2 0.00029 -0.00047 -0.00517
Cd3 0.00091 -0.00233 0.00378
Cd4 0.00262 -0.00041 0.00212
Eu1 -0.00470 0.00340 -0.00029
Eu2 0.00669 0.00130 0.00869
Eu3 -0.00390 -0.00208 -0.00697
Eu4 -0.00462 0.00053 0.00206

O2 moved by 0.01500 -0.00008 0.00000
O1 -0.00348 -0.00201 0.00217
O2 -0.05498 0.00832 0.01778
O3 -0.00850 0.00163 0.02798
O4 0.00073 -0.00116 0.00217
O5 -0.00014 -0.00219 0.00135
O6 0.00112 0.00146 -0.00145
O7 0.00297 -0.00777 -0.00237
O8 0.00263 0.00005 -0.00448
O9 0.00356 0.00173 0.00114
O10 0.00183 0.00068 -0.00018
O11 0.00050 -0.00014 0.00056
O12 0.00204 -0.00097 -0.00079
O13 0.00418 -0.00022 -0.00265
O14 0.00160 0.00092 -0.00189
O15 0.00010 -0.00330 0.00099
O16 0.00002 -0.00222 0.00459
O17 -0.00451 0.00663 -0.01389
O18 0.00518 0.00269 -0.00350
O19 -0.00052 0.00039 -0.00182
O20 -0.00014 0.00032 0.00011
O21 -0.00159 0.00123 0.00234
O22 -0.00677 0.00447 -0.00075
O23 -0.00099 0.00282 0.00093
O24 -0.00056 0.00187 -0.00171
O25 0.00002 -0.00121 0.00111
O26 -0.00097 0.00156 -0.00446
O27 0.00399 -0.00238 0.00112
O28 -0.00205 -0.00263 0.00422
O29 0.00109 -0.00135 0.00209
O30 -0.00155 0.00099 -0.00156
O31 0.00100 0.00008 -0.00196
O32 0.00189 -0.00290 -0.00097
O33 0.00029 0.00011 0.00164
O34 -0.00140 0.00108 -0.00057
O35 0.00395 -0.00184 0.00083
O36 0.00555 -0.00072 0.00136
Se1 0.00453 -0.00159 -0.00266
Se2 -0.00162 -0.00110 -0.00166
Se3 0.05165 -0.00240 -0.02897
Se4 -0.00385 0.00169 0.00023
Se5 -0.00496 -0.00033 0.00096
Se6 0.00623 0.00007 -0.00268
Se7 -0.00281 0.00362 0.00130
Se8 -0.00420 0.00032 0.00453
Se9 0.00013 -0.00078 -0.00162
Se10 0.00286 -0.00267 -0.00175
Se11 -0.00336 0.00454 0.00349
Se12 -0.00016 -0.00157 -0.00042
Sr1 0.00267 -0.00231 0.00082
Sr2 0.00229 -0.00261 -0.00024
Sr3 -0.00093 -0.00226 0.00041
Sr4 -0.00053 0.00171 0.00039
Cd1 -0.00751 0.00343 -0.00015
Cd2 0.00005 0.00061 -0.00235
Cd3 0.00438 -0.00204 -0.00086
Cd4 -0.00025 0.00145 0.00077
Eu1 -0.00416 0.00170 0.00033
Eu2 0.00739 -0.00620 0.00161
Eu3 0.00063 -0.00077 0.00047
Eu4 -0.00452 0.00145 -0.00139

O2 moved by -0.01500 0.00008 0.00000
O1 -0.00059 -0.00133 0.00236
O2 0.05523 -0.00515 -0.02410
O3 0.00804 -0.00205 -0.02931
O4 -0.00014 -0.00100 0.00306
O5 -0.00046 -0.00281 0.00202
O6 0.00030 0.00203 -0.00165
O7 0.00090 0.01051 -0.00091
O8 -0.00366 0.00062 0.00296
O9 -0.00592 -0.00051 0.00104
O10 -0.00199 0.00209 -0.00016
O11 0.00027 0.00088 0.00176
O12 0.00137 0.00043 -0.00201
O13 -0.00242 -0.00127 0.00156
O14 0.00104 0.00098 -0.00225
O15 0.00062 -0.00142 -0.00051
O16 0.00066 -0.00188 0.00152
O17 0.00207 -0.00623 0.01698
O18 -0.00474 -0.00077 0.00209
O19 0.00076 0.00097 -0.00122
O20 0.00010 -0.00052 0.00077
O21 -0.00095 0.00027 0.00168
O22 -0.00161 0.00021 -0.00147
O23 -0.00074 0.00024 0.00005
O24 -0.00033 -0.00160 -0.00375
O25 -0.00015 -0.00062 0.00106
O26 -0.00147 0.00138 -0.00384
O27 0.00264 -0.00184 0.00126
O28 0.00111 -0.00247 -0.00029
O29 -0.00047 -0.00009 0.00112
O30 0.00013 0.00037 -0.00029
O31 -0.00091 -0.00006 -0.00131
O32 0.00089 -0.00088 0.00048
O33 0.00041 0.00065 0.00208
O34 -0.00112 0.00125 -0.00019
O35 -0.00565 0.00167 -0.00332
O36 -0.00396 0.00204 -0.00459
Se1 0.00501 0.00008 0.00242
Se2 0.00295 -0.00114 -0.00300
Se3 -0.05210 0.00247 0.03466
Se4 -0.00367 -0.00022 -0.00023
Se5 0.00485 0.00100 0.00165
Se6 -0.00231 -0.00337 -0.00063
Se7 -0.00041 0.00199 0.00174
Se8 0.00325 0.00138 -0.00153
Se9 0.00065 -0.00159 -0.00170
Se10 0.00128 -0.00329 -0.00175
Se11 -0.00203 0.00474 0.00234
Se12 0.00057 -0.00096 -0.00060
Sr1 -0.00181 -0.00204 0.00035
Sr2 0.00041 0.00043 -0.00168
Sr3 0.00153 0.00433 0.00103
Sr4 -0.00016 0.00205 0.00008
Cd1 0.00648 -0.00411 0.00276
Cd2 0.00076 0.00361 0.00128
Cd3 -0.00502 0.00098 0.00155
Cd4 0.00422 0.00039 -0.00081
Eu1 0.00162 0.00047 0.00024
Eu2 -0.00601 0.00342 0.00118
Eu3 0.00151 -0.00305 -0.00169
Eu4 -0.00078 -0.00167 -0.00029

O2 moved by 0.00624 0.01364 0.00004
O1 -0.00185 -0.00231 0.00274
O2 -0.01747 -0.09643 0.06044
O3 -0.00623 -0.00465 -0.00767
O4 0.00044 -0.00134 0.00183
O5 -0.00019 -0.00266 0.00134
O6 0.00077 0.00301 -0.00174
O7 -0.00375 0.00706 -0.00086
O8 0.00066 -0.00319 -0.00298
O9 0.00230 -0.00048 0.00171
O10 -0.00014 0.00056 -0.00018
O11 -0.00001 0.00001 0.00111
O12 0.00090 0.00006 -0.00228
O13 0.00243 -0.00133 -0.00083
O14 0.00159 0.00168 -0.00309
O15 0.00130 0.00055 -0.00038
O16 0.00028 -0.00023 0.00166
O17 0.00591 0.00531 -0.03933
O18 0.00601 0.00257 -0.00333
O19 0.00026 0.00121 -0.00207
O20 0.00021 -0.00009 -0.00050
O21 -0.00076 0.00050 0.00323
O22 -0.00398 0.00840 0.00016
O23 -0.00016 0.00512 0.00169
O24 0.00340 0.00385 0.00105
O25 0.00003 -0.00034 0.00092
O26 -0.00115 0.00210 -0.00453
O27 0.00313 -0.00229 0.00108
O28 -0.00094 -0.00410 -0.00220
O29 -0.00191 0.00290 -0.00091
O30 -0.00107 -0.00064 0.00026
O31 -0.00079 -0.00160 -0.00181
O32 0.00008 -0.00022 0.00152
O33 0.00028 0.00093 0.00203
O34 -0.00169 0.00143 -0.00092
O35 -0.00195 -0.00329 -0.00218
O36 0.00363 -0.00079 -0.00038
Se1 0.00216 -0.00252 -0.00521
Se2 -0.00040 0.00041 -0.00103
Se3 0.01903 0.05972 -0.01632
Se4 -0.00346 -0.00142 -0.00036
Se5 -0.00219 0.00467 0.00268
Se6 0.00316 -0.00635 -0.00099
Se7 -0.00167 -0.00033 0.00221
Se8 -0.00517 0.00631 0.00364
Se9 0.00079 -0.00161 -0.00103
Se10 0.00206 -0.00316 -0.00092
Se11 -0.00286 0.00448 0.00369
Se12 0.00060 -0.00018 -0.00099
Sr1 0.00279 -0.00512 0.00341
Sr2 0.00030 -0.00334 -0.00091
Sr3 -0.00499 -0.00464 -0.00082
Sr4 -0.00068 0.00095 0.00096
Cd1 0.00048 0.00242 0.00048
Cd2 0.00047 0.00351 0.00076
Cd3 0.00072 0.00965 0.00610
Cd4 0.00127 0.00131 0.00071
Eu1 -0.00173 0.00081 -0.00032
Eu2 0.00046 0.01525 0.00192
Eu3 0.00194 -0.00234 -0.00172
Eu4 -0.00259 0.00021 -0.00053

O2 moved by -0.00624 -0.01364 -0.00004
O1 -0.00220 -0.00099 0.00177
O2 0.01711 0.10096 -0.06586
O3 0.00598 0.00387 0.00687
O4 0.00016 -0.00082 0.00341
O5 -0.00042 -0.00234 0.00203
O6 0.00066 0.00047 -0.00137
O7 0.00752 -0.00445 -0.00242
O8 -0.00170 0.00391 0.00141
O9 -0.00460 0.00180 0.00044
O10 0.00002 0.00219 -0.00014
O11 0.00078 0.00072 0.00121
O12 0.00252 -0.00062 -0.00051
O13 -0.00068 -0.00019 -0.00022
O14 0.00104 0.00020 -0.00103
O15 -0.00058 -0.00530 0.00088
O16 0.00038 -0.00386 0.00445
O17 -0.00788 -0.00450 0.04169
O18 -0.00564 -0.00063 0.00194
O19 -0.00001 0.00016 -0.00097
O20 -0.00026 -0.00013 0.00137
O21 -0.00178 0.00099 0.00077
O22 -0.00443 -0.00363 -0.00235
O23 -0.00159 -0.00205 -0.00073
O24 -0.00437 -0.00366 -0.00658
O25 -0.00017 -0.00150 0.00126
O26 -0.00129 0.00084 -0.00378
O27 0.00349 -0.00192 0.00129
O28 0.00001 -0.00094 0.00615
O29 0.00257 -0.00441 0.00418
O30 -0.00037 0.00201 -0.00210
O31 0.00089 0.00161 -0.00145
O32 0.00272 -0.00355 -0.00203
O33 0.00042 -0.00017 0.00168
O34 -0.00083 0.00091 0.00016
O35 0.00016 0.00319 -0.00038
O36 -0.00209 0.00212 -0.00289
Se1 0.00741 0.00097 0.00505
Se2 0.00171 -0.00262 -0.00363
Se3 -0.01952 -0.06003 0.02072
Se4 -0.00406 0.00291 0.00036
Se5 0.00209 -0.00399 -0.00008
Se6 0.00085 0.00302 -0.00234
Se7 -0.00153 0.00599 0.00082
Se8 0.00426 -0.00472 -0.00053
Se9 -0.00002 -0.00076 -0.00230
Se10 0.00207 -0.00280 -0.00256
Se11 -0.00253 0.00479 0.00214
Se12 -0.00018 -0.00234 -0.00001
Sr1 -0.00188 0.00078 -0.00223
Sr2 0.00241 0.00116 -0.00102
Sr3 0.00554 0.00672 0.00224
Sr4 -0.00002 0.00281 -0.00049
Cd1 -0.00161 -0.00303 0.00213
Cd2 0.00033 0.00068 -0.00187
Cd3 -0.00159 -0.01064 -0.00498
Cd4 0.00271 0.00055 -0.00074
Eu1 -0.00081 0.00133 0.00086
Eu2 0.00138 -0.01911 0.00101
Eu3 0.00019 -0.00148 0.00050
Eu4 -0.00271 -0.00047 -0.00114

O2 moved by 0.00225 0.00083 0.01481
O1 0.00144 0.00295 0.00368
O2 0.01193 0.05177 -0.40842
O3 0.03297 -0.02007 0.01035
O4 -0.00011 -0.00165 0.00675
O5 -0.00018 -0.00205 0.00386
O6 0.00093 0.00094 -0.00319
O7 -0.00402 0.00838 -0.00914
O8 -0.00873 -0.00341 0.00153
O9 -0.00405 0.00408 -0.00609
O10 0.00196 0.00198 -0.00049
O11 0.00019 0.00289 0.00452
O12 0.00563 -0.00274 0.00476
O13 0.00441 0.00129 -0.00658
O14 0.00093 0.00082 0.00024
O15 -0.00057 -0.00413 -0.00045
O16 0.00194 -0.00280 -0.00307
O17 -0.01780 -0.03710 -0.00458
O18 -0.00519 -0.00121 0.00145
O19 -0.00163 -0.00286 0.00102
O20 -0.00020 -0.00039 0.00423
O21 0.00352 0.00018 0.01037
O22 -0.00345 0.00895 -0.00511
O23 -0.00156 -0.00087 0.00025
O24 -0.00210 0.00095 -0.00710
O25 -0.00086 -0.00224 0.00350
O26 -0.00126 0.00018 -0.00231
O27 0.00322 -0.00225 0.00380
O28 0.00160 -0.01379 0.02522
O29 0.00039 -0.00275 0.00275
O30 -0.00448 -0.00157 0.01082
O31 -0.00488 -0.00014 -0.00086
O32 0.00171 -0.00229 -0.00315
O33 0.00034 0.00083 0.00191
O34 0.00299 -0.00087 0.00529
O35 0.00301 -0.00106 -0.00248
O36 0.00421 -0.00023 0.00076
Se1 0.00308 -0.00247 0.00508
Se2 0.00357 0.00157 -0.00546
Se3 -0.02577 -0.00374 0.37145
Se4 -0.00428 0.00233 0.00148
Se5 -0.00786 -0.00075 0.00575
Se6 0.00154 -0.00574 0.00489
Se7 -0.00082 0.00439 0.00030
Se8 0.01024 0.00362 0.00821
Se9 -0.00121 -0.00129 -0.00827
Se10 0.00329 0.00112 -0.01470
Se11 -0.00257 0.00509 -0.00040
Se12 0.00135 0.00234 -0.01199
Sr1 -0.00199 0.00733 -0.00548
Sr2 0.00151 0.00055 -0.00369
Sr3 0.00513 0.00431 0.00910
Sr4 0.00000 0.00360 -0.00352
Cd1 -0.00656 0.00003 0.01290
Cd2 -0.00477 -0.00142 -0.01086
Cd3 0.00115 0.00190 0.00560
Cd4 0.00272 -0.00069 -0.00537
Eu1 -0.00098 0.00021 0.00483
Eu2 0.00064 0.00571 0.00770
Eu3 0.00365 -0.00905 -0.00820
Eu4 -0.00322 0.00132 -0.00334

O2 moved by -0.00225 -0.00083 -0.01481
O1 -0.00555 -0.00635 0.00090
O2 -0.01441 -0.05818 0.43724
O3 -0.03395 0.01975 -0.01170
O4 0.00071 -0.00051 -0.00154
O5 -0.00043 -0.00296 -0.00050
O6 0.00048 0.00258 0.00010
O7 0.00786 -0.00579 0.00577
O8 0.00758 0.00397 -0.00312
O9 0.00186 -0.00278 0.00824
O10 -0.00215 0.00076 0.00016
O11 0.00059 -0.00219 -0.00227
O12 -0.00227 0.00224 -0.00763
O13 -0.00265 -0.00283 0.00553
O14 0.00172 0.00109 -0.00443
O15 0.00133 -0.00053 0.00092
O16 -0.00128 -0.00126 0.00922
O17 0.01597 0.03812 0.00816
O18 0.00568 0.00315 -0.00291
O19 0.00186 0.00421 -0.00408
O20 0.00018 0.00022 -0.00337
O21 -0.00606 0.00134 -0.00639
O22 -0.00493 -0.00417 0.00285
O23 -0.00016 0.00400 0.00077
O24 0.00130 -0.00059 0.00174
O25 0.00074 0.00043 -0.00135
O26 -0.00117 0.00277 -0.00599
O27 0.00341 -0.00197 -0.00146
O28 -0.00238 0.00838 -0.02105
O29 0.00019 0.00137 0.00041
O30 0.00309 0.00297 -0.01284
O31 0.00503 0.00014 -0.00239
O32 0.00105 -0.00142 0.00274
O33 0.00037 -0.00008 0.00184
O34 -0.00551 0.00320 -0.00607
O35 -0.00485 0.00089 -0.00014
O36 -0.00269 0.00155 -0.00406
Se1 0.00640 0.00092 -0.00550
Se2 -0.00226 -0.00381 0.00082
Se3 0.02827 0.01139 -0.40347
Se4 -0.00324 -0.00092 -0.00153
Se5 0.00777 0.00153 -0.00308
Se6 0.00247 0.00242 -0.00825
Se7 -0.00240 0.00116 0.00278
Se8 -0.01117 -0.00186 -0.00500
Se9 0.00201 -0.00109 0.00502
Se10 0.00084 -0.00708 0.01130
Se11 -0.00282 0.00420 0.00624
Se12 -0.00099 -0.00493 0.01106
Sr1 0.00288 -0.01183 0.00672
Sr2 0.00118 -0.00277 0.00182
Sr3 -0.00460 -0.00228 -0.00777
Sr4 -0.00071 0.00015 0.00401
Cd1 0.00550 -0.00060 -0.01048
Cd2 0.00567 0.00572 0.00989
Cd3 -0.00220 -0.00169 -0.00290
Cd4 0.00127 0.00255 0.00539
Eu1 -0.00155 0.00194 -0.00437
Eu2 0.00083 -0.00850 -0.00477
Eu3 -0.00157 0.00539 0.00705
Eu4 -0.00208 -0.00157 0.00174

O3 moved by 0.01500 -0.00008 0.00000
O1 -0.00512 0.00390 0.00034
O2 -0.00854 -0.00166 0.03368
O3 -0.34327 0.09004 -0.05299
O4 0.00222 -0.00206 0.00437
O5 0.00063 -0.00065 0.00281
O6 0.00408 -0.00412 -0.00016
O7 -0.00731 -0.00467 -0.00773
O8 -0.00274 -0.00080 -0.00155
O9 -0.00236 0.01065 -0.00797
O10 0.03326 -0.00090 0.00785
O11 0.00039 0.00174 0.00305
O12 0.00455 -0.00651 0.00699
O13 0.00509 -0.00098 -0.00174
O14 0.00196 0.00050 -0.00155
O15 0.00166 -0.00330 0.00157
O16 -0.00173 -0.00029 0.00474
O17 0.04646 0.02582 0.00740
O18 -0.00066 0.00223 -0.00243
O19 -0.00058 -0.00007 -0.00116
O20 0.00007 0.00033 -0.00066
O21 -0.00113 0.00132 0.00199
O22 -0.00748 0.00506 0.00010
O23 -0.00072 0.00530 -0.00014
O24 -0.00277 0.00034 -0.00429
O25 -0.00109 -0.00260 0.00334
O26 -0.00136 0.00250 -0.00462
O27 0.00479 -0.00227 0.00103
O28 -0.00078 -0.00385 0.00591
O29 0.00116 -0.00199 0.00222
O30 -0.00284 -0.00019 -0.00511
O31 0.01189 0.00487 -0.00344
O32 0.00318 -0.00698 -0.00184
O33 0.00158 -0.00119 0.00295
O34 -0.00102 0.00049 0.00004
O35 0.00134 -0.00027 -0.00066
O36 0.00238 0.00022 -0.00079
Se1 0.00558 -0.00598 0.00233
Se2 -0.01768 0.00127 -0.00459
Se3 0.26208 -0.11177 0.03093
Se4 -0.00359 0.00736 -0.00165
Se5 -0.00396 -0.00023 0.00020
Se6 0.00759 -0.00057 -0.00425
Se7 -0.00324 0.00468 0.00153
Se8 0.00728 0.00038 0.00810
Se9 -0.00182 -0.00063 -0.00679
Se10 0.00326 -0.00221 -0.00441
Se11 -0.00422 0.00352 0.00330
Se12 -0.00151 -0.00202 0.00110
Sr1 0.01434 -0.00162 0.00201
Sr2 0.00239 -0.00191 -0.00130
Sr3 -0.00777 -0.00537 -0.00308
Sr4 -0.00189 0.00232 0.00008
Cd1 0.00875 -0.00136 -0.00239
Cd2 0.00522 -0.00060 -0.00656
Cd3 0.00327 -0.00504 -0.00693
Cd4 0.00068 0.00055 -0.00097
Eu1 -0.00463 -0.00066 0.00082
Eu2 -0.00090 0.00657 -0.00148
Eu3 -0.00047 0.00241 0.00377
Eu4 -0.00390 0.00094 -0.00127

O3 moved by -0.01500 0.00008 0.00000
O1 0.00105 -0.00711 0.00417
O2 0.00806 0.00432 -0.03718
O3 0.32219 -0.08115 0.04404
O4 -0.00162 -0.00008 0.00077
O5 -0.00122 -0.00436 0.00055
O6 -0.00269 0.00769 -0.00296
O7 0.01117 0.00726 0.00434
O8 0.00171 0.00146 -0.00004
O9 0.00013 -0.00945 0.01018
O10 -0.03390 0.00350 -0.00836
O11 0.00038 -0.00100 -0.00073
O12 -0.00109 0.00596 -0.00979
O13 -0.00330 -0.00055 0.00072
O14 0.00067 0.00139 -0.00258
O15 -0.00091 -0.00142 -0.00105
O16 0.00239 -0.00383 0.00137
O17 -0.04672 -0.02487 -0.00382
O18 0.00113 -0.00029 0.00100
O19 0.00082 0.00144 -0.00187
O20 -0.00013 -0.00055 0.00153
O21 -0.00139 0.00018 0.00204
O22 -0.00093 -0.00033 -0.00230
O23 -0.00104 -0.00217 0.00111
O24 0.00184 -0.00004 -0.00120
O25 0.00096 0.00078 -0.00117
O26 -0.00106 0.00042 -0.00369
O27 0.00185 -0.00195 0.00133
O28 -0.00016 -0.00125 -0.00198
O29 -0.00053 0.00054 0.00101
O30 0.00132 0.00156 0.00334
O31 -0.01176 -0.00490 0.00014
O32 -0.00039 0.00321 0.00136
O33 -0.00089 0.00195 0.00075
O34 -0.00152 0.00186 -0.00082
O35 -0.00311 0.00014 -0.00187
O36 -0.00085 0.00111 -0.00247
Se1 0.00392 0.00438 -0.00251
Se2 0.01892 -0.00348 0.00002
Se3 -0.24092 0.10196 -0.02168
Se4 -0.00394 -0.00593 0.00169
Se5 0.00384 0.00092 0.00233
Se6 -0.00357 -0.00273 0.00092
Se7 0.00001 0.00094 0.00149
Se8 -0.00819 0.00132 -0.00503
Se9 0.00258 -0.00174 0.00346
Se10 0.00089 -0.00376 0.00090
Se11 -0.00118 0.00578 0.00253
Se12 0.00191 -0.00047 -0.00212
Sr1 -0.01336 -0.00259 -0.00086
Sr2 0.00032 -0.00028 -0.00062
Sr3 0.00829 0.00736 0.00441
Sr4 0.00121 0.00141 0.00041
Cd1 -0.01143 0.00111 0.00641
Cd2 -0.00462 0.00468 0.00515
Cd3 -0.00398 0.00409 0.00774
Cd4 0.00329 0.00132 0.00096
Eu1 0.00206 0.00285 -0.00031
Eu2 0.00233 -0.00928 0.00418
Eu3 0.00263 -0.00619 -0.00488
Eu4 -0.00141 -0.00117 -0.00040

O3 moved by 0.00624 0.01364 0.00004
O1 -0.00202 0.00726 0.00214
O2 -0.00190 -0.00487 -0.00575
O3 -0.06104 -0.06348 -0.00742
O4 0.00044 -0.00199 0.00393
O5 0.00052 -0.00130 0.00204
O6 0.00030 0.00175 -0.00163
O7 0.00078 0.00216 0.00411
O8 -0.00069 -0.00085 -0.00189
O9 0.00019 0.00462 -0.00451
O10 0.01171 -0.00180 0.00174
O11 0.00009 -0.00062 0.00095
O12 -0.00113 -0.00223 -0.00385
O13 0.00157 -0.00147 -0.00027
O14 0.00134 0.00075 -0.00177
O15 0.00056 -0.00198 0.00062
O16 0.00100 0.00150 0.00509
O17 0.04364 -0.01463 0.00666
O18 0.00111 0.00260 -0.00222
O19 0.00032 0.00124 -0.00144
O20 0.00131 -0.00199 -0.00210
O21 -0.00119 0.00040 0.00190
O22 -0.00332 0.00236 -0.00006
O23 0.00150 0.00689 0.00139
O24 -0.00082 0.00207 -0.00356
O25 0.00001 -0.00051 0.00100
O26 -0.00141 0.00458 -0.00575
O27 0.00299 -0.00162 0.00109
O28 -0.00064 -0.00254 0.00203
O29 0.00002 -0.00039 0.00173
O30 -0.00250 -0.00243 -0.00020
O31 0.00007 -0.00056 -0.00149
O32 0.00038 0.00031 0.00033
O33 -0.00113 0.00126 0.00121
O34 -0.00140 0.00136 0.00004
O35 -0.00087 -0.00017 -0.00148
O36 0.00088 0.00056 -0.00173
Se1 0.00149 -0.00971 0.00242
Se2 -0.00330 0.00206 -0.00350
Se3 -0.00041 0.06558 0.00250
Se4 -0.00111 -0.00115 -0.00015
Se5 -0.00004 0.00106 0.00097
Se6 0.00069 -0.00400 -0.00476
Se7 -0.00135 0.00291 0.00113
Se8 0.00121 -0.00039 0.00658
Se9 0.00087 -0.00100 -0.00080
Se10 0.00213 -0.00329 -0.00234
Se11 -0.00344 0.00259 0.00489
Se12 -0.00011 0.00111 0.00024
Sr1 0.00358 0.00027 0.00167
Sr2 0.00105 -0.00201 -0.00085
Sr3 -0.00255 -0.00160 -0.00067
Sr4 -0.00064 0.00125 0.00014
Cd1 0.00651 0.00340 -0.00332
Cd2 0.00490 0.01177 0.00574
Cd3 -0.00042 0.00161 0.00009
Cd4 0.00186 0.00142 -0.00013
Eu1 -0.00255 -0.00128 0.00022
Eu2 0.00144 -0.00291 0.00226
Eu3 0.00242 -0.00309 -0.00232
Eu4 -0.00282 -0.00083 -0.00083

O3 moved by -0.00624 -0.01364 -0.00004
O1 -0.00203 -0.01080 0.00232
O2 0.00156 0.00768 0.00143
O3 0.06128 0.06111 0.00827
O4 0.00015 -0.00017 0.00129
O5 -0.00113 -0.00370 0.00131
O6 0.00111 0.00175 -0.00146
O7 0.00304 0.00043 -0.00735
O8 -0.00030 0.00152 0.00028
O9 -0.00247 -0.00337 0.00679
O10 -0.01206 0.00456 -0.00210
O11 0.00067 0.00134 0.00135
O12 0.00449 0.00170 0.00099
O13 0.00017 -0.00005 -0.00076
O14 0.00130 0.00114 -0.00239
O15 0.00017 -0.00273 -0.00014
O16 -0.00033 -0.00555 0.00111
O17 -0.04490 0.01501 -0.00322
O18 -0.00062 -0.00065 0.00078
O19 -0.00006 0.00014 -0.00161
O20 -0.00132 0.00174 0.00292
O21 -0.00137 0.00110 0.00207
O22 -0.00505 0.00231 -0.00215
O23 -0.00320 -0.00382 -0.00038
O24 -0.00003 -0.00179 -0.00185
O25 -0.00014 -0.00131 0.00115
O26 -0.00104 -0.00158 -0.00259
O27 0.00361 -0.00258 0.00125
O28 -0.00029 -0.00253 0.00179
O29 0.00059 -0.00105 0.00148
O30 0.00109 0.00380 -0.00166
O31 0.00000 0.00055 -0.00177
O32 0.00239 -0.00404 -0.00078
O33 0.00184 -0.00050 0.00252
O34 -0.00114 0.00099 -0.00084
O35 -0.00094 0.00005 -0.00107
O36 0.00063 0.00078 -0.00156
Se1 0.00805 0.00825 -0.00277
Se2 0.00465 -0.00427 -0.00114
Se3 -0.00146 -0.06421 -0.00006
Se4 -0.00640 0.00259 0.00013
Se5 -0.00002 -0.00037 0.00162
Se6 0.00327 0.00069 0.00134
Se7 -0.00185 0.00270 0.00192
Se8 -0.00221 0.00208 -0.00354
Se9 -0.00008 -0.00137 -0.00247
Se10 0.00199 -0.00269 -0.00109
Se11 -0.00194 0.00667 0.00100
Se12 0.00053 -0.00361 -0.00120
Sr1 -0.00228 -0.00380 -0.00099
Sr2 0.00165 -0.00019 -0.00104
Sr3 0.00312 0.00370 0.00205
Sr4 -0.00007 0.00251 0.00036
Cd1 -0.00742 -0.00392 0.00568
Cd2 -0.00423 -0.00759 -0.00726
Cd3 -0.00032 -0.00246 0.00085
Cd4 0.00213 0.00044 0.00015
Eu1 0.00004 0.00342 0.00028
Eu2 -0.00001 0.00006 0.00050
Eu3 -0.00031 -0.00072 0.00111
Eu4 -0.00248 0.00058 -0.00081

O3 moved by 0.00225 0.00083 0.01481
O1 -0.00226 0.00785 -0.00106
O2 0.02729 -0.02050 0.01031
O3 -0.09344 0.02120 -0.12717
O4 0.00054 -0.00125 0.00258
O5 0.00059 -0.00146 0.00274
O6 0.00118 0.00294 -0.00352
O7 0.00467 0.01208 0.00782
O8 -0.00101 0.00094 0.00136
O9 -0.00292 -0.00468 0.00395
O10 0.01279 -0.00057 -0.00369
O11 0.00065 0.00248 0.00472
O12 0.00833 -0.00871 0.00985
O13 0.00152 -0.00071 -0.00119
O14 0.00099 0.00063 0.00055
O15 0.00041 -0.00274 0.00124
O16 0.00064 -0.00024 -0.00117
O17 0.01706 0.00695 -0.00769
O18 -0.00082 -0.00011 0.00163
O19 -0.00010 0.00043 -0.00040
O20 -0.00035 -0.00201 0.00068
O21 0.00100 0.00006 0.00588
O22 -0.00218 0.00300 0.00034
O23 -0.00117 0.00320 -0.00109
O24 -0.00219 0.00051 -0.00632
O25 -0.00129 -0.00314 0.00449
O26 -0.00081 0.00071 -0.00456
O27 0.00414 -0.00224 0.00208
O28 -0.00075 -0.00308 0.00651
O29 0.00026 -0.00131 0.00287
O30 -0.01129 0.00071 0.00985
O31 0.00205 0.00114 -0.00244
O32 0.00176 -0.00267 -0.00190
O33 -0.00008 0.00055 0.00047
O34 -0.00084 0.00113 0.00099
O35 0.00016 -0.00021 -0.00078
O36 0.00187 0.00045 0.00035
Se1 0.00237 -0.00429 0.00732
Se2 -0.00376 -0.00017 -0.00266
Se3 0.05476 -0.01859 0.06951
Se4 -0.00465 0.00098 0.00361
Se5 -0.00233 0.00017 -0.00053
Se6 -0.00194 -0.00694 0.00047
Se7 -0.00108 0.00349 -0.00116
Se8 -0.00021 0.00249 -0.00309
Se9 -0.00243 -0.00087 -0.00961
Se10 0.00230 -0.00288 -0.00579
Se11 -0.00374 0.00417 0.00215
Se12 0.00012 0.00373 -0.00589
Sr1 0.00315 -0.00176 0.00864
Sr2 0.00150 -0.00008 -0.00390
Sr3 -0.00248 -0.00145 0.00085
Sr4 -0.00020 0.00218 -0.00031
Cd1 -0.01041 0.00145 0.01935
Cd2 0.00333 0.00703 0.01151
Cd3 -0.00079 -0.00217 -0.00788
Cd4 0.00161 0.00033 -0.00263
Eu1 -0.00082 0.00040 0.00343
Eu2 -0.00022 0.00361 0.00132
Eu3 0.00204 -0.00261 0.00029
Eu4 -0.00245 0.00044 -0.00325

O3 moved by -0.00225 -0.00083 -0.01481
O1 -0.00179 -0.01135 0.00566
O2 -0.02675 0.02263 -0.01388
O3 0.09228 -0.01969 0.12790
O4 0.00006 -0.00092 0.00267
O5 -0.00117 -0.00353 0.00063
O6 0.00024 0.00053 0.00044
O7 -0.00084 -0.00927 -0.01095
O8 0.00001 -0.00029 -0.00298
O9 0.00066 0.00595 -0.00179
O10 -0.01312 0.00334 0.00346
O11 0.00011 -0.00178 -0.00244
O12 -0.00503 0.00840 -0.01288
O13 0.00024 -0.00080 0.00013
O14 0.00165 0.00127 -0.00472
O15 0.00031 -0.00198 -0.00077
O16 0.00003 -0.00387 0.00726
O17 -0.01943 -0.00667 0.01079
O18 0.00130 0.00208 -0.00308
O19 0.00034 0.00094 -0.00264
O20 0.00031 0.00186 0.00020
O21 -0.00357 0.00145 -0.00193
O22 -0.00619 0.00169 -0.00257
O23 -0.00057 -0.00015 0.00209
O24 0.00132 -0.00023 0.00089
O25 0.00118 0.00135 -0.00236
O26 -0.00162 0.00224 -0.00374
O27 0.00248 -0.00197 0.00028
O28 -0.00019 -0.00201 -0.00265
O29 0.00035 -0.00014 0.00034
O30 0.01013 0.00064 -0.01199
O31 -0.00199 -0.00115 -0.00082
O32 0.00102 -0.00108 0.00143
O33 0.00080 0.00021 0.00327
O34 -0.00169 0.00121 -0.00177
O35 -0.00194 0.00009 -0.00177
O36 -0.00035 0.00089 -0.00364
Se1 0.00718 0.00278 -0.00766
Se2 0.00512 -0.00204 -0.00200
Se3 -0.05320 0.01817 -0.06690
Se4 -0.00285 0.00047 -0.00366
Se5 0.00222 0.00050 0.00315
Se6 0.00586 0.00361 -0.00376
Se7 -0.00212 0.00212 0.00422
Se8 -0.00072 -0.00079 0.00618
Se9 0.00323 -0.00149 0.00637
Se10 0.00182 -0.00308 0.00233
Se11 -0.00164 0.00511 0.00369
Se12 0.00030 -0.00634 0.00495
Sr1 -0.00228 -0.00256 -0.00751
Sr2 0.00120 -0.00213 0.00201
Sr3 0.00308 0.00357 0.00057
Sr4 -0.00050 0.00157 0.00078
Cd1 0.00859 -0.00198 -0.01655
Cd2 -0.00339 -0.00370 -0.01427
Cd3 0.00006 0.00128 0.00876
Cd4 0.00237 0.00154 0.00263
Eu1 -0.00172 0.00175 -0.00292
Eu2 0.00165 -0.00639 0.00145
Eu3 0.00006 -0.00119 -0.00153
Eu4 -0.00285 -0.00070 0.00161

O4 moved by 0.01500 -0.00008 0.00000
O1 -0.00169 -0.00198 0.00241
O2 0.00027 0.00132 -0.00249
O3 0.00167 -0.00101 -0.00045
O4 -0.05556 0.00508 0.02438
O5 0.00060 -0.01159 0.00096
O6 -0.00084 0.00131 -0.00163
O7 0.00207 0.00163 -0.00201
O8 -0.00040 -0.00020 -0.00143
O9 -0.00083 -0.00007 0.00162
O10 -0.00853 0.00308 0.02872
O11 0.00364 -0.00001 -0.00278
O12 0.00662 0.00088 -0.00138
O13 0.00009 -0.00038 -0.00130
O14 -0.00032 0.00085 0.00032
O15 0.00022 -0.00246 0.00011
O16 0.00064 -0.00189 0.00272
O17 -0.00010 0.00043 0.00126
O18 0.00033 0.00073 -0.00074
O19 0.00080 -0.00010 -0.00103
O20 0.00493 -0.00160 0.00272
O21 0.00346 -0.00052 0.00501
O22 -0.00356 0.00206 -0.00120
O23 -0.00037 0.00037 -0.00032
O24 -0.00055 -0.00012 -0.00301
O25 0.00498 0.00087 -0.00177
O26 -0.00151 0.00134 -0.00261
O27 0.00079 0.00002 0.00154
O28 -0.00022 -0.00256 0.00207
O29 -0.00036 -0.00107 0.00130
O30 0.00266 0.00132 -0.00311
O31 -0.00305 0.00692 -0.01671
O32 0.00124 -0.00060 0.00020
O33 0.00022 0.00230 0.00296
O34 -0.00149 0.00051 0.00027
O35 -0.00102 0.00042 -0.00163
O36 0.00045 0.00122 -0.00137
Se1 0.00478 0.00028 0.00013
Se2 0.05294 -0.00367 -0.03559
Se3 -0.00232 0.00007 0.00213
Se4 -0.00394 -0.00011 -0.00266
Se5 -0.00043 -0.00010 0.00147
Se6 0.00135 -0.00180 -0.00102
Se7 -0.00077 0.00316 0.00146
Se8 -0.00074 0.00122 0.00168
Se9 -0.00358 -0.00173 0.00159
Se10 0.00110 -0.00224 -0.00184
Se11 0.00155 0.00626 0.00191
Se12 -0.00491 -0.00238 -0.00104
Sr1 -0.00254 -0.00159 0.00065
Sr2 -0.00050 0.00044 -0.00154
Sr3 -0.00019 0.00221 0.00186
Sr4 0.00666 -0.00272 0.00044
Cd1 -0.00082 -0.00176 -0.00051
Cd2 -0.00659 0.00602 -0.00206
Cd3 -0.00263 0.00010 0.00129
Cd4 0.00677 -0.00045 -0.00104
Eu1 0.00098 0.00082 0.00059
Eu2 0.00057 -0.00154 0.00153
Eu3 -0.00023 -0.00527 -0.00096
Eu4 -0.00173 -0.00171 -0.00003

O4 moved by -0.01500 0.00008 0.00000
O1 -0.00240 -0.00138 0.00213
O2 -0.00060 0.00141 -0.00154
O3 -0.00217 0.00041 -0.00043
O4 0.05558 -0.00775 -0.01682
O5 -0.00123 0.00649 0.00239
O6 0.00223 0.00216 -0.00147
O7 0.00178 0.00101 -0.00129
O8 -0.00062 0.00085 -0.00019
O9 -0.00143 0.00137 0.00053
O10 0.00834 -0.00050 -0.02862
O11 -0.00286 0.00072 0.00500
O12 -0.00311 -0.00134 -0.00145
O13 0.00168 -0.00113 0.00020
O14 0.00297 0.00105 -0.00454
O15 0.00050 -0.00225 0.00036
O16 0.00003 -0.00218 0.00340
O17 -0.00209 0.00003 0.00206
O18 0.00015 0.00124 -0.00071
O19 -0.00055 0.00147 -0.00201
O20 -0.00506 0.00144 -0.00191
O21 -0.00607 0.00204 -0.00108
O22 -0.00482 0.00265 -0.00103
O23 -0.00136 0.00272 0.00132
O24 -0.00033 0.00040 -0.00243
O25 -0.00505 -0.00266 0.00390
O26 -0.00093 0.00164 -0.00568
O27 0.00584 -0.00420 0.00083
O28 -0.00071 -0.00253 0.00179
O29 0.00098 -0.00036 0.00190
O30 -0.00408 0.00004 0.00125
O31 0.00338 -0.00683 0.01365
O32 0.00155 -0.00314 -0.00067
O33 0.00049 -0.00153 0.00079
O34 -0.00103 0.00184 -0.00105
O35 -0.00076 -0.00054 -0.00094
O36 0.00106 0.00012 -0.00195
Se1 0.00477 -0.00182 -0.00043
Se2 -0.05116 0.00173 0.02809
Se3 0.00232 0.00029 0.00076
Se4 -0.00357 0.00156 0.00260
Se5 0.00031 0.00076 0.00117
Se6 0.00261 -0.00155 -0.00231
Se7 -0.00244 0.00245 0.00161
Se8 -0.00020 0.00048 0.00143
Se9 0.00438 -0.00065 -0.00480
Se10 0.00303 -0.00372 -0.00163
Se11 -0.00692 0.00298 0.00390
Se12 0.00530 -0.00015 0.00005
Sr1 0.00342 -0.00283 0.00052
Sr2 0.00319 -0.00267 -0.00034
Sr3 0.00072 -0.00011 -0.00043
Sr4 -0.00731 0.00652 0.00000
Cd1 -0.00019 0.00117 0.00308
Cd2 0.00741 -0.00171 0.00094
Cd3 0.00190 -0.00098 -0.00039
Cd4 -0.00287 0.00247 0.00120
Eu1 -0.00349 0.00127 -0.00003
Eu2 0.00086 -0.00123 0.00123
Eu3 0.00228 0.00148 -0.00026
Eu4 -0.00358 0.00144 -0.00161

O4 moved by 0.00624 0.01364 0.00004
O1 -0.00195 -0.00050 0.00199
O2 -0.00006 0.00112 -0.00271
O3 -0.00036 -0.00109 -0.00044
O4 -0.01749 -0.10166 0.06991
O5 -0.00574 0.00340 0.00240
O6 0.00084 0.00105 -0.00101
O7 0.00208 0.00124 -0.00200
O8 -0.00089 -0.00007 -0.00089
O9 -0.00194 0.00090 0.00021
O10 -0.00611 -0.00273 -0.00730
O11 0.00164 -0.00333 -0.00118
O12 0.00530 -0.00137 -0.00083
O13 0.00052 -0.00206 0.00074
O14 0.00079 -0.00061 -0.00649
O15 -0.00013 -0.00202 -0.00030
O16 0.00046 -0.00129 0.00266
O17 -0.00200 -0.00132 0.00151
O18 0.00038 0.00153 -0.00092
O19 -0.00169 0.00380 -0.00344
O20 -0.00102 -0.00323 -0.00043
O21 0.00146 -0.00065 0.00317
O22 -0.00434 0.00221 -0.00124
O23 -0.00228 0.00338 0.00229
O24 -0.00058 0.00070 -0.00256
O25 0.00598 0.00076 -0.00170
O26 -0.00118 0.00324 -0.00552
O27 0.00376 0.00357 0.00234
O28 -0.00025 -0.00195 0.00114
O29 0.00046 -0.00008 0.00109
O30 0.00079 0.00012 -0.00133
O31 0.00692 0.00557 -0.04162
O32 0.00215 0.00169 0.00106
O33 0.00446 0.00474 0.00591
O34 -0.00049 0.00389 -0.00085
O35 -0.00064 -0.00009 -0.00220
O36 0.00125 0.00046 -0.00047
Se1 0.00513 -0.00302 -0.00045
Se2 0.02017 0.05997 -0.02544
Se3 -0.00092 0.00165 0.00265
Se4 -0.00658 -0.00105 -0.00544
Se5 0.00038 0.00142 0.00081
Se6 0.00178 -0.00191 -0.00082
Se7 -0.00161 0.00247 0.00246
Se8 -0.00007 0.00046 0.00220
Se9 -0.00490 0.00427 0.00081
Se10 0.00215 -0.00554 -0.00124
Se11 -0.00194 0.00005 0.00357
Se12 -0.00178 0.00298 0.00091
Sr1 -0.00010 -0.00251 -0.00003
Sr2 0.00126 -0.00092 -0.00068
Sr3 0.00116 0.00050 -0.00047
Sr4 -0.00088 0.01846 -0.00002
Cd1 -0.00050 0.00113 0.00250
Cd2 0.00138 0.00504 -0.00137
Cd3 -0.00112 0.00001 0.00119
Cd4 0.00328 0.01137 0.00563
Eu1 0.00099 -0.00191 0.00310
Eu2 0.00044 -0.00230 0.00197
Eu3 -0.00413 -0.00751 -0.00202
Eu4 -0.00363 -0.00244 -0.00076

O4 moved by -0.00624 -0.01364 -0.00004
O1 -0.00215 -0.00284 0.00254
O2 -0.00027 0.00161 -0.00133
O3 -0.00016 0.00050 -0.00046
O4 0.01808 0.09771 -0.06335
O5 0.00522 -0.00838 0.00095
O6 0.00053 0.00238 -0.00208
O7 0.00177 0.00139 -0.00131
O8 -0.00014 0.00073 -0.00073
O9 -0.00033 0.00041 0.00193
O10 0.00571 0.00568 0.00688
O11 -0.00086 0.00399 0.00345
O12 -0.00185 0.00081 -0.00197
O13 0.00126 0.00056 -0.00185
O14 0.00184 0.00246 0.00226
O15 0.00084 -0.00270 0.00077
O16 0.00021 -0.00278 0.00346
O17 -0.00020 0.00179 0.00179
O18 0.00011 0.00043 -0.00054
O19 0.00190 -0.00238 0.00035
O20 0.00099 0.00301 0.00131
O21 -0.00402 0.00215 0.00080
O22 -0.00404 0.00250 -0.00098
O23 0.00052 -0.00028 -0.00127
O24 -0.00031 -0.00042 -0.00288
O25 -0.00600 -0.00256 0.00382
O26 -0.00125 -0.00028 -0.00277
O27 0.00289 -0.00785 -0.00001
O28 -0.00068 -0.00312 0.00270
O29 0.00016 -0.00136 0.00212
O30 -0.00219 0.00126 -0.00056
O31 -0.00705 -0.00592 0.03931
O32 0.00065 -0.00544 -0.00151
O33 -0.00367 -0.00388 -0.00210
O34 -0.00204 -0.00151 0.00005
O35 -0.00114 -0.00002 -0.00035
O36 0.00027 0.00089 -0.00284
Se1 0.00442 0.00146 0.00015
Se2 -0.01831 -0.06149 0.01933
Se3 0.00094 -0.00132 0.00024
Se4 -0.00097 0.00253 0.00529
Se5 -0.00050 -0.00077 0.00182
Se6 0.00217 -0.00142 -0.00252
Se7 -0.00159 0.00313 0.00060
Se8 -0.00086 0.00124 0.00091
Se9 0.00564 -0.00653 -0.00412
Se10 0.00198 -0.00047 -0.00222
Se11 -0.00350 0.00922 0.00226
Se12 0.00217 -0.00552 -0.00189
Sr1 0.00098 -0.00189 0.00122
Sr2 0.00145 -0.00128 -0.00121
Sr3 -0.00064 0.00162 0.00190
Sr4 -0.00022 -0.01365 0.00030
Cd1 -0.00050 -0.00170 0.00011
Cd2 -0.00045 -0.00079 0.00027
Cd3 0.00039 -0.00091 -0.00031
Cd4 0.00085 -0.00942 -0.00591
Eu1 -0.00355 0.00400 -0.00257
Eu2 0.00099 -0.00047 0.00078
Eu3 0.00623 0.00372 0.00083
Eu4 -0.00169 0.00217 -0.00087

O4 moved by 0.00225 0.00083 0.01481
O1 -0.00189 -0.00239 0.00080
O2 -0.00055 0.00068 0.00214
O3 0.00178 0.00019 -0.00080
O4 0.01417 0.06242 -0.43808
O5 -0.00616 0.00482 -0.00565
O6 0.00418 0.00639 -0.00009
O7 0.00202 0.00169 0.00060
O8 -0.00074 0.00297 0.00269
O9 0.00286 -0.00172 0.00724
O10 0.03341 -0.01879 0.01087
O11 -0.00788 -0.00319 0.00359
O12 -0.00126 0.00315 -0.00860
O13 -0.00290 -0.00317 0.01148
O14 0.00328 -0.00981 0.02152
O15 0.00445 -0.00451 0.00579
O16 0.00031 -0.00354 0.00518
O17 -0.00623 -0.00022 0.00246
O18 -0.00056 -0.00032 0.00167
O19 0.00013 -0.00164 -0.00053
O20 0.00407 -0.00082 -0.00060
O21 0.00214 -0.00002 0.00447
O22 -0.00398 0.00214 0.00144
O23 -0.00056 0.00107 -0.00232
O24 -0.00028 0.00047 -0.00244
O25 -0.00561 -0.00323 0.00339
O26 0.00035 0.00083 -0.01022
O27 0.00428 0.00430 -0.00275
O28 -0.00088 -0.00255 0.00413
O29 -0.00153 -0.00454 0.00422
O30 0.00295 0.00294 -0.00702
O31 -0.01679 -0.03851 -0.00829
O32 0.00052 -0.00399 -0.00048
O33 -0.00117 0.00113 -0.00243
O34 -0.00239 -0.00050 -0.00156
O35 -0.00112 -0.00036 0.00250
O36 0.00551 0.00004 0.00664
Se1 0.00406 0.00093 0.00102
Se2 -0.02786 -0.01459 0.40456
Se3 0.00286 0.00319 -0.00172
Se4 -0.00544 -0.00103 0.00511
Se5 0.00105 0.00410 -0.01014
Se6 0.00199 -0.00101 -0.00534
Se7 -0.00017 0.00704 -0.01188
Se8 -0.00219 0.00072 -0.00514
Se9 0.01148 0.00167 0.00470
Se10 0.00323 -0.00158 -0.00268
Se11 -0.00335 0.00045 0.00919
Se12 -0.00782 -0.00288 0.00372
Sr1 0.00072 -0.00295 0.00522
Sr2 0.00076 0.00046 -0.00341
Sr3 0.00292 -0.00621 -0.00686
Sr4 -0.00033 0.00822 0.00697
Cd1 -0.00566 -0.00387 -0.00906
Cd2 -0.00540 0.00224 0.01123
Cd3 0.00034 -0.00216 -0.00498
Cd4 0.00399 0.00165 0.00268
Eu1 -0.00359 0.01080 -0.00594
Eu2 0.00105 0.00043 -0.00242
Eu3 0.00602 0.00128 0.00782
Eu4 -0.00255 0.00170 -0.00360

O4 moved by -0.00225 -0.00083 -0.01481
O1 -0.00220 -0.00099 0.00372
O2 0.00022 0.00204 -0.00615
O3 -0.00224 -0.00077 -0.00010
O4 -0.01137 -0.05518 0.41041
O5 0.00557 -0.00977 0.00909
O6 -0.00274 -0.00286 -0.00306
O7 0.00183 0.00096 -0.00388
O8 -0.00030 -0.00229 -0.00425
O9 -0.00507 0.00298 -0.00503
O10 -0.03309 0.02128 -0.01075
O11 0.00878 0.00401 -0.00130
O12 0.00460 -0.00369 0.00581
O13 0.00464 0.00163 -0.01241
O14 -0.00079 0.01202 -0.02596
O15 -0.00374 -0.00018 -0.00531
O16 0.00036 -0.00055 0.00094
O17 0.00397 0.00070 0.00083
O18 0.00104 0.00226 -0.00310
O19 0.00014 0.00295 -0.00247
O20 -0.00405 0.00067 0.00154
O21 -0.00469 0.00154 -0.00047
O22 -0.00441 0.00257 -0.00364
O23 -0.00114 0.00195 0.00325
O24 -0.00062 -0.00018 -0.00303
O25 0.00548 0.00142 -0.00121
O26 -0.00278 0.00210 0.00189
O27 0.00236 -0.00859 0.00516
O28 -0.00006 -0.00254 -0.00023
O29 0.00217 0.00312 -0.00100
O30 -0.00436 -0.00155 0.00512
O31 0.01653 0.03796 0.00473
O32 0.00225 0.00017 -0.00002
O33 0.00177 -0.00046 0.00606
O34 -0.00016 0.00280 0.00078
O35 -0.00068 0.00020 -0.00505
O36 -0.00401 0.00128 -0.00992
Se1 0.00549 -0.00240 -0.00127
Se2 0.02666 0.00477 -0.37427
Se3 -0.00284 -0.00283 0.00459
Se4 -0.00202 0.00251 -0.00498
Se5 -0.00112 -0.00337 0.01269
Se6 0.00196 -0.00234 0.00199
Se7 -0.00303 -0.00144 0.01486
Se8 0.00123 0.00099 0.00818
Se9 -0.01071 -0.00409 -0.00813
Se10 0.00092 -0.00434 -0.00082
Se11 -0.00210 0.00882 -0.00334
Se12 0.00820 0.00023 -0.00477
Sr1 0.00015 -0.00146 -0.00396
Sr2 0.00195 -0.00266 0.00147
Sr3 -0.00234 0.00817 0.00824
Sr4 -0.00040 -0.00440 -0.00665
Cd1 0.00457 0.00321 0.01153
Cd2 0.00626 0.00196 -0.01216
Cd3 -0.00107 0.00126 0.00581
Cd4 0.00029 -0.00090 -0.00450
Eu1 0.00105 -0.00856 0.00643
Eu2 0.00039 -0.00319 0.00516
Eu3 -0.00388 -0.00503 -0.00894
Eu4 -0.00275 -0.00193 0.00192

O5 moved by 0.01500 -0.00008 0.00000
O1 0.00335 -0.00968 0.01128
O2 -0.00001 0.00142 -0.00191
O3 0.00067 0.00019 0.00026
O4 0.00124 -0.00755 -0.00316
O5 -0.19542 -0.16254 -0.03925
O6 0.00145 0.00213 -0.00219
O7 0.00196 0.00194 -0.00170
O8 -0.00298 0.00074 -0.00024
O9 -0.00177 0.00035 0.00135
O10 -0.00930 0.00441 0.00400
O11 -0.00118 0.00486 -0.00104
O12 0.00193 0.00527 -0.00265
O13 0.00052 -0.00132 0.00025
O14 0.00142 0.00024 -0.00209
O15 0.00086 -0.00290 0.00030
O16 -0.00007 -0.00160 0.00217
O17 -0.00067 0.00091 0.00152
O18 -0.00120 0.00082 0.00063
O19 0.00006 -0.00385 -0.00313
O20 0.00006 0.00089 0.00071
O21 -0.00055 0.00137 0.00161
O22 -0.00454 0.00279 -0.00132
O23 -0.00202 -0.00096 0.00019
O24 0.00002 -0.00096 -0.00020
O25 0.00212 0.00328 0.00036
O26 -0.00318 0.00950 -0.02126
O27 0.04877 0.02958 0.01651
O28 0.00070 -0.00385 -0.00483
O29 0.00120 -0.00035 0.00162
O30 0.00401 0.00235 -0.00193
O31 0.00041 -0.00251 -0.00368
O32 0.00237 -0.00142 -0.00101
O33 0.00162 0.00063 0.00206
O34 0.00899 -0.00487 -0.00057
O35 0.00017 -0.00030 -0.00107
O36 0.00263 -0.00049 0.00074
Se1 0.00974 0.00595 -0.00720
Se2 0.00585 -0.00018 0.00303
Se3 -0.00177 -0.00024 0.00070
Se4 -0.00548 -0.00042 0.00065
Se5 -0.00145 0.00090 0.00008
Se6 0.00207 -0.00262 -0.00126
Se7 -0.00197 0.00337 0.00145
Se8 0.00068 0.00165 0.00115
Se9 -0.00032 -0.00645 0.00125
Se10 -0.00186 0.00447 0.00434
Se11 0.11221 0.12340 0.02387
Se12 -0.00258 -0.00298 0.00121
Sr1 0.00155 -0.00643 0.00125
Sr2 0.00310 -0.00156 -0.00148
Sr3 -0.00013 0.00191 0.00029
Sr4 -0.00132 0.00436 -0.00042
Cd1 -0.00002 -0.00083 0.00037
Cd2 0.01579 0.01130 0.00843
Cd3 -0.00006 -0.00200 0.00219
Cd4 0.01806 -0.00001 0.00568
Eu1 0.00011 0.00286 0.00325
Eu2 -0.00052 -0.00077 0.00221
Eu3 -0.00832 -0.00116 0.00270
Eu4 -0.00697 -0.00307 -0.00601

O5 moved by -0.01500 0.00008 0.00000
O1 -0.00734 0.00616 -0.00657
O2 -0.00032 0.00131 -0.00210
O3 -0.00117 -0.00077 -0.00117
O4 -0.00061 0.00539 0.00836
O5 0.19801 0.16422 0.04293
O6 -0.00002 0.00136 -0.00091
O7 0.00189 0.00070 -0.00159
O8 0.00193 -0.00008 -0.00130
O9 -0.00048 0.00094 0.00084
O10 0.00905 -0.00167 -0.00434
O11 0.00191 -0.00410 0.00330
O12 0.00146 -0.00569 -0.00020
O13 0.00124 -0.00021 -0.00130
O14 0.00122 0.00163 -0.00205
O15 -0.00013 -0.00182 0.00019
O16 0.00073 -0.00248 0.00395
O17 -0.00155 -0.00044 0.00178
O18 0.00168 0.00114 -0.00204
O19 0.00017 0.00512 0.00002
O20 -0.00011 -0.00105 0.00016
O21 -0.00200 0.00015 0.00236
O22 -0.00384 0.00192 -0.00089
O23 0.00026 0.00401 0.00080
O24 -0.00090 0.00122 -0.00520
O25 -0.00216 -0.00504 0.00180
O26 0.00079 -0.00666 0.01268
O27 -0.04399 -0.03515 -0.01466
O28 -0.00164 -0.00125 0.00855
O29 -0.00058 -0.00111 0.00159
O30 -0.00531 -0.00092 0.00000
O31 -0.00028 0.00254 0.00041
O32 0.00044 -0.00235 0.00053
O33 -0.00089 0.00011 0.00168
O34 -0.01142 0.00710 -0.00023
O35 -0.00194 0.00018 -0.00149
O36 -0.00109 0.00183 -0.00402
Se1 -0.00012 -0.00739 0.00682
Se2 -0.00456 -0.00204 -0.00762
Se3 0.00178 0.00059 0.00216
Se4 -0.00207 0.00188 -0.00067
Se5 0.00133 -0.00022 0.00251
Se6 0.00188 -0.00072 -0.00208
Se7 -0.00124 0.00226 0.00159
Se8 -0.00161 0.00004 0.00189
Se9 0.00108 0.00402 -0.00447
Se10 0.00606 -0.01031 -0.00771
Se11 -0.11999 -0.12082 -0.01807
Se12 0.00294 0.00038 -0.00214
Sr1 -0.00063 0.00194 -0.00001
Sr2 -0.00035 -0.00068 -0.00046
Sr3 0.00067 0.00015 0.00109
Sr4 0.00063 -0.00056 0.00090
Cd1 -0.00102 0.00022 0.00216
Cd2 -0.01398 -0.00599 -0.00849
Cd3 -0.00064 0.00108 -0.00131
Cd4 -0.01438 0.00240 -0.00628
Eu1 -0.00266 -0.00069 -0.00268
Eu2 0.00194 -0.00199 0.00054
Eu3 0.01037 -0.00262 -0.00392
Eu4 0.00162 0.00284 0.00440

O5 moved by 0.00624 0.01364 0.00004
O1 0.00116 -0.01146 0.00928
O2 0.00018 0.00110 -0.00156
O3 0.00182 0.00031 0.00052
O4 -0.00755 0.00586 0.00763
O5 -0.22391 -0.33446 -0.03621
O6 0.00288 0.00377 -0.00316
O7 0.00248 0.00323 -0.00218
O8 -0.00018 -0.00365 -0.00626
O9 -0.00218 -0.00109 0.00090
O10 -0.00932 0.00599 0.01243
O11 0.00466 0.01769 -0.00351
O12 0.00361 0.01055 -0.00257
O13 -0.00015 -0.00150 0.00152
O14 0.00071 0.00183 -0.00408
O15 -0.00027 -0.00187 0.00015
O16 0.00020 -0.00100 0.00027
O17 -0.00127 0.00148 0.00141
O18 -0.00270 -0.00108 0.00406
O19 -0.00417 -0.00359 -0.00126
O20 -0.00098 0.00344 0.00100
O21 -0.00032 0.00179 0.00159
O22 -0.00435 0.00342 -0.00132
O23 -0.00331 -0.00009 -0.00051
O24 -0.00130 -0.00042 -0.00171
O25 0.00977 0.01093 -0.00042
O26 0.00603 0.01094 -0.04531
O27 0.04985 -0.01528 0.01377
O28 0.00024 -0.00460 -0.00078
O29 0.00147 0.00098 0.00160
O30 0.00483 0.00201 -0.00235
O31 -0.00297 -0.00735 -0.00260
O32 0.00307 -0.00099 -0.00166
O33 0.00234 0.00164 0.00229
O34 0.00612 -0.00304 -0.00066
O35 0.00030 -0.00160 -0.00169
O36 0.00155 -0.00108 0.00033
Se1 0.01197 0.00511 -0.00409
Se2 0.01045 0.00203 -0.00598
Se3 -0.00208 0.00024 0.00031
Se4 -0.00839 -0.00249 0.00179
Se5 -0.00044 0.00221 0.00043
Se6 0.00130 -0.00408 -0.00006
Se7 -0.00158 0.00117 0.00372
Se8 0.00284 0.00692 0.00112
Se9 -0.00391 -0.01790 0.00127
Se10 0.00047 0.00725 0.00166
Se11 0.14188 0.30857 0.04773
Se12 -0.00182 -0.00421 0.00119
Sr1 0.00203 -0.01258 0.00321
Sr2 0.00376 -0.00602 -0.00553
Sr3 0.00039 0.00031 0.00009
Sr4 0.00096 -0.00035 0.00040
Cd1 -0.00100 -0.00180 -0.00109
Cd2 0.00974 0.01110 0.00341
Cd3 -0.00214 -0.00104 0.00352
Cd4 0.01423 0.00774 0.00397
Eu1 -0.00045 0.00785 0.00587
Eu2 -0.00022 -0.00071 0.00203
Eu3 -0.00834 0.00105 0.00412
Eu4 -0.00793 -0.00322 -0.00801

O5 moved by -0.00624 -0.01364 -0.00004
O1 -0.00530 0.00808 -0.00482
O2 -0.00051 0.00162 -0.00243
O3 -0.00233 -0.00093 -0.00144
O4 0.00807 -0.00803 -0.00242
O5 0.24141 0.35816 0.03967
O6 -0.00149 -0.00030 0.00009
O7 0.00136 -0.00061 -0.00111
O8 -0.00087 0.00432 0.00481
O9 -0.00004 0.00238 0.00131
O10 0.00909 -0.00329 -0.01270
O11 -0.00389 -0.01687 0.00563
O12 -0.00021 -0.01095 -0.00028
O13 0.00190 -0.00003 -0.00256
O14 0.00193 0.00007 -0.00008
O15 0.00100 -0.00285 0.00034
O16 0.00047 -0.00309 0.00590
O17 -0.00095 -0.00104 0.00191
O18 0.00322 0.00307 -0.00552
O19 0.00433 0.00500 -0.00176
O20 0.00096 -0.00365 -0.00015
O21 -0.00225 -0.00030 0.00237
O22 -0.00403 0.00128 -0.00090
O23 0.00159 0.00321 0.00150
O24 0.00041 0.00071 -0.00374
O25 -0.00995 -0.01280 0.00252
O26 -0.00873 -0.00843 0.03771
O27 -0.04413 0.01147 -0.01168
O28 -0.00120 -0.00047 0.00472
O29 -0.00086 -0.00243 0.00162
O30 -0.00618 -0.00063 0.00044
O31 0.00311 0.00739 -0.00069
O32 -0.00031 -0.00277 0.00121
O33 -0.00166 -0.00089 0.00143
O34 -0.00875 0.00542 -0.00013
O35 -0.00209 0.00148 -0.00084
O36 0.00000 0.00243 -0.00361
Se1 -0.00247 -0.00671 0.00386
Se2 -0.00916 -0.00421 0.00139
Se3 0.00210 0.00013 0.00254
Se4 0.00096 0.00397 -0.00185
Se5 0.00033 -0.00152 0.00214
Se6 0.00267 0.00075 -0.00331
Se7 -0.00162 0.00444 -0.00068
Se8 -0.00382 -0.00532 0.00186
Se9 0.00475 0.01558 -0.00450
Se10 0.00379 -0.01323 -0.00518
Se11 -0.16556 -0.32964 -0.04357
Se12 0.00222 0.00166 -0.00213
Sr1 -0.00120 0.00827 -0.00205
Sr2 -0.00112 0.00381 0.00369
Sr3 0.00016 0.00175 0.00129
Sr4 -0.00164 0.00407 0.00009
Cd1 -0.00004 0.00122 0.00361
Cd2 -0.00710 -0.00563 -0.00314
Cd3 0.00143 0.00019 -0.00265
Cd4 -0.01046 -0.00561 -0.00415
Eu1 -0.00213 -0.00578 -0.00539
Eu2 0.00167 -0.00207 0.00069
Eu3 0.01052 -0.00485 -0.00532
Eu4 0.00268 0.00297 0.00643

O5 moved by 0.00225 0.00083 0.01481
O1 0.00355 -0.00792 0.00785
O2 -0.00045 0.00113 0.00027
O3 0.00112 -0.00031 0.00059
O4 -0.00076 -0.00035 -0.00513
O5 -0.08027 -0.06773 -0.08093
O6 0.00034 0.00228 -0.00088
O7 0.00190 0.00097 -0.00079
O8 -0.00300 0.00247 0.00899
O9 0.00079 0.00024 0.00500
O10 -0.00758 0.01104 0.01113
O11 -0.00200 -0.00354 -0.00041
O12 0.00069 0.00312 -0.00484
O13 -0.00012 -0.00145 0.00166
O14 0.00148 0.00056 -0.00205
O15 0.00062 -0.00244 0.00111
O16 -0.00004 -0.00244 0.00470
O17 -0.00114 0.00010 0.00226
O18 0.00058 0.00149 0.00044
O19 -0.00186 0.00061 -0.00196
O20 -0.00014 0.00070 -0.00043
O21 -0.00187 0.00111 0.00104
O22 -0.00402 0.00239 -0.00032
O23 -0.00093 -0.00051 0.00006
O24 0.00099 -0.00070 0.00040
O25 0.00261 0.00182 0.00047
O26 -0.01276 -0.02751 -0.02279
O27 0.02171 0.00768 -0.00307
O28 -0.00053 -0.00280 0.00211
O29 0.00064 -0.00048 0.00213
O30 0.00160 0.00151 -0.00281
O31 -0.00228 -0.00075 -0.00118
O32 0.00128 -0.00159 -0.00002
O33 0.00039 0.00061 0.00103
O34 -0.00118 0.00156 -0.00116
O35 -0.00057 0.00019 -0.00004
O36 0.00293 -0.00015 0.00076
Se1 0.00573 0.00484 -0.00670
Se2 0.00833 -0.00609 0.00071
Se3 -0.00100 0.00095 -0.00081
Se4 -0.00314 -0.00008 0.00013
Se5 -0.00062 0.00110 -0.00153
Se6 0.00201 -0.00139 -0.00347
Se7 -0.00195 0.00314 0.00048
Se8 -0.00208 -0.00298 -0.00443
Se9 0.00008 -0.00257 0.00534
Se10 0.00259 -0.00156 -0.00055
Se11 0.04629 0.08075 0.06840
Se12 -0.00053 -0.00215 0.00188
Sr1 0.00013 -0.00223 0.00177
Sr2 0.00230 -0.00342 -0.00266
Sr3 0.00032 0.00143 -0.00095
Sr4 -0.00039 0.00146 0.00257
Cd1 -0.00139 -0.00022 -0.00252
Cd2 0.01459 0.01034 0.01288
Cd3 0.00137 0.00050 -0.00069
Cd4 0.01152 -0.00135 0.01243
Eu1 -0.00003 0.00257 -0.00431
Eu2 0.00045 -0.00167 -0.00043
Eu3 -0.00144 -0.00115 0.00315
Eu4 -0.00479 -0.00113 -0.00385

O5 moved by -0.00225 -0.00083 -0.01481
O1 -0.00753 0.00449 -0.00327
O2 0.00013 0.00160 -0.00429
O3 -0.00159 -0.00027 -0.00149
O4 0.00137 -0.00184 0.01034
O5 0.07858 0.06010 0.08334
O6 0.00109 0.00123 -0.00223
O7 0.00195 0.00169 -0.00251
O8 0.00203 -0.00182 -0.01079
O9 -0.00304 0.00103 -0.00283
O10 0.00735 -0.00809 -0.01127
O11 0.00279 0.00436 0.00269
O12 0.00271 -0.00361 0.00201
O13 0.00186 -0.00007 -0.00269
O14 0.00116 0.00132 -0.00209
O15 0.00012 -0.00228 -0.00062
O16 0.00070 -0.00164 0.00142
O17 -0.00108 0.00036 0.00104
O18 -0.00013 0.00044 -0.00184
O19 0.00211 0.00073 -0.00108
O20 0.00010 -0.00089 0.00129
O21 -0.00067 0.00040 0.00294
O22 -0.00436 0.00231 -0.00189
O23 -0.00081 0.00357 0.00092
O24 -0.00186 0.00097 -0.00583
O25 -0.00269 -0.00358 0.00168
O26 0.01008 0.03028 0.01453
O27 -0.01506 -0.01212 0.00574
O28 -0.00041 -0.00229 0.00178
O29 -0.00001 -0.00096 0.00109
O30 -0.00298 -0.00012 0.00090
O31 0.00238 0.00076 -0.00209
O32 0.00152 -0.00217 -0.00046
O33 0.00032 0.00015 0.00269
O34 -0.00133 0.00078 0.00037
O35 -0.00121 -0.00032 -0.00249
O36 -0.00141 0.00148 -0.00404
Se1 0.00381 -0.00630 0.00637
Se2 -0.00696 0.00385 -0.00531
Se3 0.00100 -0.00059 0.00368
Se4 -0.00440 0.00153 -0.00012
Se5 0.00051 -0.00041 0.00410
Se6 0.00194 -0.00196 0.00012
Se7 -0.00126 0.00246 0.00256
Se8 0.00118 0.00476 0.00753
Se9 0.00067 0.00011 -0.00861
Se10 0.00151 -0.00440 -0.00292
Se11 -0.05094 -0.07017 -0.06178
Se12 0.00091 -0.00040 -0.00283
Sr1 0.00078 -0.00223 -0.00054
Sr2 0.00042 0.00120 0.00072
Sr3 0.00023 0.00063 0.00232
Sr4 -0.00031 0.00229 -0.00208
Cd1 0.00034 -0.00040 0.00505
Cd2 -0.01264 -0.00527 -0.01356
Cd3 -0.00212 -0.00141 0.00155
Cd4 -0.00821 0.00395 -0.01303
Eu1 -0.00248 -0.00037 0.00482
Eu2 0.00096 -0.00109 0.00317
Eu3 0.00348 -0.00262 -0.00427
Eu4 -0.00055 0.00086 0.00214

O6 moved by 0.01500 -0.00008 0.00000
O1 -0.00343 -0.00263 0.00389
O2 0.00024 0.00122 -0.00183
O3 0.00314 -0.00230 -0.00038
O4 -0.00121 -0.00022 0.00626
O5 0.00044 -0.00045 0.00107
O6 -0.18658 -0.08811 0.12842
O7 0.00706 0.00230 0.00305
O8 -0.00071 -0.00018 -0.00114
O9 -0.00119 0.00133 0.00081
O10 -0.00327 0.00282 -0.00014
O11 -0.00033 -0.00068 0.00004
O12 0.00064 -0.00270 -0.00530
O13 0.00414 0.00741 -0.00692
O14 0.00126 0.00089 -0.00548
O15 -0.00033 -0.00267 -0.00776
O16 0.00341 -0.00216 0.00638
O17 0.00353 0.00401 0.00367
O18 0.00056 0.00110 -0.00108
O19 0.00011 0.00030 -0.00212
O20 0.00061 -0.00053 -0.00039
O21 -0.00104 0.00081 0.00126
O22 0.00254 0.00135 -0.00312
O23 0.00059 0.00053 0.00309
O24 0.00337 -0.00563 0.00019
O25 0.00030 -0.00049 0.00014
O26 0.00277 0.00540 -0.00919
O27 0.00253 -0.00092 0.00017
O28 -0.00016 -0.00236 0.00138
O29 -0.00175 -0.00305 0.00139
O30 -0.00020 0.00106 -0.00151
O31 0.00140 0.00675 -0.00047
O32 -0.01310 0.01623 0.01006
O33 -0.03713 -0.00506 0.00670
O34 -0.00193 0.00131 -0.00128
O35 -0.00046 0.00360 -0.00039
O36 0.00011 0.00171 -0.00353
Se1 0.00294 0.00142 -0.00484
Se2 0.00473 -0.00683 -0.00680
Se3 -0.00328 -0.00165 0.00047
Se4 0.19002 0.08941 -0.14272
Se5 -0.00215 -0.00355 0.00523
Se6 -0.00332 -0.00262 -0.00521
Se7 0.00442 0.00343 0.00813
Se8 -0.00068 0.00130 0.00248
Se9 0.00215 -0.00108 0.00209
Se10 0.00260 -0.00306 -0.00100
Se11 -0.00271 0.00194 0.00728
Se12 -0.00051 -0.00139 0.00073
Sr1 -0.00753 0.00095 0.00125
Sr2 -0.00040 -0.00064 0.00077
Sr3 0.01001 -0.00036 -0.00032
Sr4 0.00136 0.00361 0.00096
Cd1 0.01525 -0.01694 0.00473
Cd2 0.00061 0.00335 -0.00129
Cd3 -0.00145 0.00027 0.00038
Cd4 0.00327 -0.00035 0.00060
Eu1 -0.00481 -0.00357 -0.00148
Eu2 0.00353 0.00296 0.00052
Eu3 0.00217 -0.00589 0.00184
Eu4 -0.00205 -0.00073 0.00031

O6 moved by -0.01500 0.00008 0.00000
O1 -0.00064 -0.00072 0.00061
O2 -0.00058 0.00150 -0.00218
O3 -0.00367 0.00171 -0.00051
O4 0.00184 -0.00195 -0.00106
O5 -0.00104 -0.00455 0.00229
O6 0.18809 0.08747 -0.12597
O7 -0.00323 0.00027 -0.00631
O8 -0.00031 0.00084 -0.00047
O9 -0.00106 -0.00002 0.00135
O10 0.00318 -0.00002 -0.00014
O11 0.00108 0.00141 0.00228
O12 0.00274 0.00216 0.00248
O13 -0.00235 -0.00905 0.00593
O14 0.00139 0.00100 0.00133
O15 0.00109 -0.00204 0.00838
O16 -0.00279 -0.00191 -0.00028
O17 -0.00582 -0.00364 -0.00040
O18 -0.00008 0.00086 -0.00037
O19 0.00014 0.00108 -0.00092
O20 -0.00064 0.00033 0.00125
O21 -0.00151 0.00069 0.00273
O22 -0.01103 0.00337 0.00097
O23 -0.00234 0.00259 -0.00214
O24 -0.00430 0.00601 -0.00566
O25 -0.00043 -0.00133 0.00203
O26 -0.00518 -0.00241 0.00086
O27 0.00408 -0.00329 0.00219
O28 -0.00077 -0.00273 0.00250
O29 0.00239 0.00162 0.00181
O30 -0.00120 0.00031 -0.00040
O31 -0.00129 -0.00680 -0.00281
O32 0.01570 -0.02012 -0.01036
O33 0.03743 0.00565 -0.00293
O34 -0.00058 0.00102 0.00051
O35 -0.00133 -0.00377 -0.00216
O36 0.00142 -0.00037 0.00026
Se1 0.00662 -0.00301 0.00460
Se2 -0.00354 0.00463 0.00215
Se3 0.00334 0.00205 0.00239
Se4 -0.19498 -0.08274 0.13621
Se5 0.00205 0.00424 -0.00266
Se6 0.00735 -0.00071 0.00188
Se7 -0.00774 0.00219 -0.00514
Se8 -0.00025 0.00038 0.00061
Se9 -0.00135 -0.00129 -0.00540
Se10 0.00152 -0.00290 -0.00248
Se11 -0.00268 0.00733 -0.00143
Se12 0.00091 -0.00115 -0.00170
Sr1 0.00845 -0.00533 -0.00004
Sr2 0.00311 -0.00156 -0.00269
Sr3 -0.01127 0.00237 0.00210
Sr4 -0.00211 0.00013 -0.00048
Cd1 -0.01627 0.01563 -0.00197
Cd2 0.00025 0.00087 0.00025
Cd3 0.00073 -0.00117 0.00047
Cd4 0.00071 0.00221 -0.00060
Eu1 0.00230 0.00573 0.00200
Eu2 -0.00216 -0.00570 0.00226
Eu3 -0.00007 0.00216 -0.00303
Eu4 -0.00325 0.00049 -0.00197

O6 moved by 0.00624 0.01364 0.00004
O1 -0.00343 -0.00030 0.00243
O2 -0.00025 0.00270 -0.00273
O3 -0.00420 0.00133 0.00137
O4 -0.00071 -0.00121 0.00845
O5 0.00037 0.00022 0.00175
O6 -0.16238 -0.20788 0.18499
O7 -0.00324 -0.00467 -0.00402
O8 -0.00115 0.00081 -0.00137
O9 -0.00160 0.00258 0.00088
O10 0.00355 0.00888 0.00753
O11 0.00032 -0.00152 -0.00075
O12 0.00140 -0.00323 -0.00423
O13 0.01434 0.01210 -0.01340
O14 0.00189 -0.00059 -0.00550
O15 -0.00005 -0.00523 -0.00177
O16 0.00235 -0.00344 0.00810
O17 0.00120 0.00167 0.00285
O18 0.00036 0.00144 -0.00152
O19 -0.00035 0.00048 -0.00234
O20 0.00020 -0.00098 -0.00036
O21 -0.00127 0.00071 0.00071
O22 -0.00261 0.00093 -0.00246
O23 -0.00145 0.00002 0.00171
O24 -0.00385 -0.00037 -0.00179
O25 0.00052 -0.00077 0.00011
O26 0.00207 0.00407 -0.00860
O27 0.00349 -0.00063 -0.00024
O28 -0.00020 -0.00123 0.00113
O29 -0.00059 -0.00437 0.00253
O30 -0.00049 0.00194 -0.00154
O31 0.00476 0.01056 -0.00039
O32 0.01777 0.03773 -0.01071
O33 -0.02109 0.00128 -0.01826
O34 -0.00297 0.00215 -0.00260
O35 0.00018 0.00677 0.00078
O36 -0.00079 0.00234 -0.00461
Se1 0.00577 -0.00053 -0.00033
Se2 -0.00361 -0.00484 -0.01003
Se3 0.00069 -0.00240 0.00238
Se4 0.15097 0.14750 -0.14868
Se5 -0.00176 -0.00760 0.00775
Se6 0.00186 0.00396 -0.00687
Se7 0.00024 0.00860 0.00532
Se8 0.00051 -0.00046 0.00273
Se9 0.00045 0.00048 0.00193
Se10 0.00363 -0.00366 -0.00004
Se11 -0.00343 0.00146 0.00674
Se12 -0.00071 -0.00133 0.00133
Sr1 -0.00435 0.00115 0.00012
Sr2 0.00085 -0.00047 0.00067
Sr3 0.00431 0.00642 -0.00075
Sr4 0.00386 0.00573 0.00346
Cd1 -0.00068 0.00575 0.00145
Cd2 0.00245 0.00151 -0.00329
Cd3 -0.00041 -0.00112 0.00208
Cd4 0.00322 -0.00020 0.00079
Eu1 -0.00892 -0.00650 -0.00209
Eu2 0.00415 -0.00559 -0.00637
Eu3 0.00191 -0.01091 0.00454
Eu4 -0.00303 -0.00122 0.00108

O6 moved by -0.00624 -0.01364 -0.00004
O1 -0.00067 -0.00307 0.00211
O2 -0.00009 0.00003 -0.00128
O3 0.00370 -0.00191 -0.00225
O4 0.00134 -0.00094 -0.00333
O5 -0.00097 -0.00524 0.00160
O6 0.15496 0.20403 -0.17521
O7 0.00703 0.00732 0.00068
O8 0.00014 -0.00015 -0.00023
O9 -0.00061 -0.00129 0.00131
O10 -0.00370 -0.00623 -0.00795
O11 0.00045 0.00225 0.00305
O12 0.00200 0.00270 0.00140
O13 -0.01282 -0.01385 0.01254
O14 0.00075 0.00248 0.00132
O15 0.00080 0.00052 0.00221
O16 -0.00172 -0.00067 -0.00199
O17 -0.00343 -0.00120 0.00047
O18 0.00012 0.00051 0.00007
O19 0.00059 0.00088 -0.00071
O20 -0.00024 0.00079 0.00122
O21 -0.00129 0.00080 0.00326
O22 -0.00580 0.00377 0.00025
O23 -0.00027 0.00306 -0.00072
O24 0.00299 0.00062 -0.00365
O25 -0.00064 -0.00105 0.00205
O26 -0.00449 -0.00113 0.00028
O27 0.00314 -0.00359 0.00260
O28 -0.00074 -0.00385 0.00275
O29 0.00120 0.00292 0.00068
O30 -0.00091 -0.00055 -0.00037
O31 -0.00465 -0.01061 -0.00289
O32 -0.01420 -0.04016 0.00951
O33 0.02160 -0.00068 0.02190
O34 0.00043 0.00019 0.00181
O35 -0.00198 -0.00692 -0.00330
O36 0.00233 -0.00100 0.00136
Se1 0.00375 -0.00097 0.00002
Se2 0.00485 0.00261 0.00541
Se3 -0.00065 0.00276 0.00048
Se4 -0.15019 -0.13856 0.13622
Se5 0.00161 0.00826 -0.00516
Se6 0.00215 -0.00725 0.00353
Se7 -0.00346 -0.00301 -0.00222
Se8 -0.00145 0.00217 0.00033
Se9 0.00033 -0.00286 -0.00521
Se10 0.00051 -0.00230 -0.00344
Se11 -0.00197 0.00783 -0.00090
Se12 0.00111 -0.00122 -0.00228
Sr1 0.00527 -0.00557 0.00106
Sr2 0.00185 -0.00172 -0.00256
Sr3 -0.00407 -0.00435 0.00221
Sr4 -0.00457 -0.00199 -0.00299
Cd1 0.00022 -0.00727 0.00141
Cd2 -0.00163 0.00272 0.00227
Cd3 -0.00031 0.00020 -0.00121
Cd4 0.00075 0.00206 -0.00078
Eu1 0.00630 0.00867 0.00258
Eu2 -0.00268 0.00289 0.00908
Eu3 0.00025 0.00715 -0.00564
Eu4 -0.00227 0.00099 -0.00273

O6 moved by 0.00225 0.00083 0.01481
O1 -0.00069 -0.00228 0.00167
O2 -0.00002 0.00119 -0.00369
O3 0.00130 -0.00115 -0.00247
O4 -0.00002 -0.00037 0.00492
O5 -0.00081 -0.00355 0.00247
O6 0.09100 0.11310 -0.18986
O7 0.01115 0.00470 0.00281
O8 -0.00021 -0.00027 -0.00021
O9 -0.00128 -0.00019 0.00038
O10 -0.00222 0.00273 -0.00282
O11 0.00016 0.00221 0.00390
O12 0.00178 0.00103 0.00110
O13 -0.00701 -0.00813 0.00417
O14 -0.00028 0.00199 0.00797
O15 -0.00417 -0.00050 0.00726
O16 -0.00095 -0.00086 -0.00336
O17 -0.00125 -0.00007 0.00012
O18 0.00027 0.00108 -0.00016
O19 0.00054 0.00131 -0.00001
O20 -0.00010 0.00046 0.00191
O21 -0.00088 0.00040 0.00387
O22 -0.00262 0.00312 -0.00112
O23 0.00066 0.00084 -0.00078
O24 -0.00097 0.00085 -0.00615
O25 -0.00115 -0.00133 0.00291
O26 -0.00362 -0.00031 -0.00129
O27 0.00321 -0.00293 0.00308
O28 -0.00074 -0.00297 0.00404
O29 0.00147 0.00325 0.00472
O30 -0.00103 -0.00054 0.00034
O31 -0.00065 0.00108 -0.00166
O32 0.00914 -0.01464 -0.02074
O33 -0.00104 -0.01861 0.03204
O34 0.00095 -0.00009 0.00265
O35 -0.00104 -0.00321 -0.00259
O36 0.00143 -0.00056 0.00009
Se1 0.00424 0.00009 0.00263
Se2 0.00396 -0.00213 -0.00204
Se3 -0.00096 0.00053 0.00322
Se4 -0.09910 -0.07359 0.16245
Se5 0.00095 0.00441 -0.00199
Se6 -0.00390 -0.00847 0.00260
Se7 -0.00085 -0.00071 -0.00775
Se8 -0.00063 0.00131 0.00152
Se9 0.00098 -0.00277 -0.00705
Se10 0.00034 -0.00249 -0.00429
Se11 -0.00208 0.00619 -0.00047
Se12 0.00089 -0.00067 -0.00351
Sr1 0.00386 -0.00450 0.00110
Sr2 0.00334 -0.00181 -0.00378
Sr3 0.00483 0.00107 0.00725
Sr4 -0.00616 -0.00079 -0.00697
Cd1 -0.00055 0.00262 0.00593
Cd2 0.00119 0.00192 -0.00019
Cd3 -0.00099 0.00091 -0.00173
Cd4 0.00068 0.00286 -0.00341
Eu1 0.00177 0.00285 0.00388
Eu2 0.00133 -0.00840 0.00408
Eu3 0.00026 0.00545 -0.00298
Eu4 -0.00365 -0.00065 -0.00396

O6 moved by -0.00225 -0.00083 -0.01481
O1 -0.00341 -0.00109 0.00287
O2 -0.00031 0.00154 -0.00035
O3 -0.00182 0.00058 0.00158
O4 0.00063 -0.00179 0.00036
O5 0.00020 -0.00146 0.00090
O6 -0.09548 -0.11605 0.19196
O7 -0.00721 -0.00207 -0.00608
O8 -0.00080 0.00092 -0.00140
O9 -0.00097 0.00148 0.00178
O10 0.00209 0.00003 0.00252
O11 0.00061 -0.00148 -0.00158
O12 0.00162 -0.00156 -0.00386
O13 0.00869 0.00655 -0.00522
O14 0.00287 -0.00008 -0.01196
O15 0.00477 -0.00417 -0.00667
O16 0.00163 -0.00321 0.00945
O17 -0.00097 0.00054 0.00319
O18 0.00022 0.00088 -0.00129
O19 -0.00030 0.00007 -0.00303
O20 0.00005 -0.00066 -0.00103
O21 -0.00167 0.00111 0.00012
O22 -0.00573 0.00158 -0.00112
O23 -0.00240 0.00225 0.00178
O24 0.00012 -0.00061 0.00071
O25 0.00102 -0.00050 -0.00074
O26 0.00119 0.00325 -0.00699
O27 0.00343 -0.00128 -0.00072
O28 -0.00019 -0.00211 -0.00017
O29 -0.00084 -0.00466 -0.00145
O30 -0.00038 0.00192 -0.00223
O31 0.00078 -0.00106 -0.00160
O32 -0.00651 0.01082 0.02045
O33 0.00208 0.02014 -0.02933
O34 -0.00349 0.00245 -0.00344
O35 -0.00075 0.00306 0.00003
O36 0.00009 0.00189 -0.00337
Se1 0.00529 -0.00161 -0.00295
Se2 -0.00271 -0.00016 -0.00267
Se3 0.00099 -0.00017 -0.00031
Se4 0.09726 0.08099 -0.16719
Se5 -0.00106 -0.00373 0.00459
Se6 0.00780 0.00511 -0.00593
Se7 -0.00228 0.00628 0.01079
Se8 -0.00031 0.00039 0.00158
Se9 -0.00023 0.00042 0.00372
Se10 0.00381 -0.00348 0.00081
Se11 -0.00332 0.00310 0.00628
Se12 -0.00049 -0.00187 0.00252
Sr1 -0.00294 0.00009 0.00010
Sr2 -0.00062 -0.00040 0.00186
Sr3 -0.00418 0.00096 -0.00581
Sr4 0.00550 0.00455 0.00742
Cd1 -0.00052 -0.00330 -0.00337
Cd2 -0.00034 0.00231 -0.00086
Cd3 0.00026 -0.00181 0.00258
Cd4 0.00328 -0.00097 0.00338
Eu1 -0.00428 -0.00069 -0.00334
Eu2 0.00013 0.00560 -0.00127
Eu3 0.00183 -0.00925 0.00177
Eu4 -0.00168 0.00038 0.00230

O7 moved by 0.01500 -0.00008 0.00000
O1 -0.00130 -0.00127 0.00161
O2 0.00087 -0.00534 -0.00784
O3 -0.00939 0.00267 0.00352
O4 0.00045 -0.00098 0.00268
O5 -0.00027 -0.00192 0.00162
O6 0.00575 -0.00615 0.00731
O7 -0.19742 -0.16515 -0.04047
O8 -0.00208 0.00460 -0.00289
O9 -0.00091 0.00624 -0.00017
O10 0.00083 0.00195 0.00049
O11 -0.00210 0.00080 0.00179
O12 0.00112 -0.00053 -0.00110
O13 0.00550 0.00095 -0.00148
O14 0.00243 -0.00036 -0.00870
O15 0.01066 -0.00846 0.00006
O16 -0.00181 0.00606 -0.01416
O17 -0.00086 -0.00239 -0.00035
O18 0.00231 0.00522 -0.00140
O19 0.00088 0.00090 -0.00157
O20 0.00096 -0.00018 0.00063
O21 0.00069 -0.00046 0.00450
O22 0.04263 0.03554 0.01404
O23 0.00014 0.00208 -0.00028
O24 0.00089 0.00049 -0.00255
O25 -0.00158 -0.00103 0.00251
O26 -0.00162 0.00192 -0.00509
O27 0.00301 -0.00169 0.00094
O28 -0.00040 -0.00328 0.00196
O29 0.00031 -0.00544 0.00006
O30 -0.00104 0.00015 -0.00019
O31 0.00044 0.00083 -0.00187
O32 0.00027 -0.00443 -0.00056
O33 0.00081 -0.00075 0.00437
O34 -0.00087 0.00064 -0.00034
O35 -0.00083 0.00093 -0.00097
O36 0.00152 0.00132 -0.00200
Se1 0.00308 -0.00203 0.00053
Se2 -0.00112 -0.00173 -0.00301
Se3 0.00520 0.00112 0.00673
Se4 0.00115 0.00744 -0.00702
Se5 -0.00285 -0.00138 0.00294
Se6 0.12027 0.12349 0.01782
Se7 -0.00543 0.01034 0.00749
Se8 -0.00108 -0.00432 0.00451
Se9 0.00157 -0.00040 -0.00213
Se10 0.00179 -0.00237 -0.00183
Se11 -0.00264 0.00374 0.00338
Se12 -0.00122 -0.00083 -0.00181
Sr1 0.00183 -0.00047 0.00355
Sr2 -0.00279 -0.00397 -0.00613
Sr3 -0.00881 0.00181 0.00401
Sr4 -0.00149 0.00247 0.00109
Cd1 0.01385 0.00782 0.00954
Cd2 0.00090 0.00159 -0.00136
Cd3 0.01615 -0.00168 0.00656
Cd4 0.00231 -0.00064 0.00175
Eu1 -0.00016 -0.00322 0.00091
Eu2 -0.00027 0.00121 0.00064
Eu3 0.00066 -0.00097 -0.00097
Eu4 -0.00087 -0.00051 -0.00128

O7 moved by -0.01500 0.00008 0.00000
O1 -0.00280 -0.00210 0.00292
O2 -0.00123 0.00806 0.00384
O3 0.00899 -0.00323 -0.00441
O4 0.00016 -0.00119 0.00254
O5 -0.00034 -0.00309 0.00174
O6 -0.00444 0.00979 -0.01059
O7 0.19796 0.16104 0.03696
O8 0.00110 -0.00398 0.00132
O9 -0.00134 -0.00506 0.00237
O10 -0.00098 0.00079 -0.00080
O11 0.00289 -0.00008 0.00045
O12 0.00227 0.00000 -0.00174
O13 -0.00385 -0.00253 0.00046
O14 0.00021 0.00227 0.00470
O15 -0.01004 0.00386 0.00043
O16 0.00243 -0.01002 0.02055
O17 -0.00137 0.00285 0.00366
O18 -0.00190 -0.00332 -0.00003
O19 -0.00063 0.00049 -0.00147
O20 -0.00101 -0.00003 0.00025
O21 -0.00326 0.00196 -0.00052
O22 -0.04917 -0.02946 -0.01577
O23 -0.00190 0.00101 0.00127
O24 -0.00181 -0.00020 -0.00291
O25 0.00145 -0.00079 -0.00038
O26 -0.00081 0.00102 -0.00321
O27 0.00362 -0.00252 0.00142
O28 -0.00054 -0.00179 0.00190
O29 0.00032 0.00409 0.00322
O30 -0.00037 0.00123 -0.00171
O31 -0.00031 -0.00082 -0.00139
O32 0.00254 0.00070 0.00009
O33 -0.00011 0.00152 -0.00069
O34 -0.00167 0.00171 -0.00045
O35 -0.00095 -0.00109 -0.00158
O36 0.00000 0.00000 -0.00127
Se1 0.00650 0.00051 -0.00081
Se2 0.00244 -0.00049 -0.00163
Se3 -0.00517 -0.00077 -0.00391
Se4 -0.00875 -0.00606 0.00711
Se5 0.00278 0.00212 -0.00039
Se6 -0.11386 -0.12008 -0.02122
Se7 0.00215 -0.00485 -0.00455
Se8 0.00015 0.00607 -0.00151
Se9 -0.00080 -0.00196 -0.00112
Se10 0.00234 -0.00361 -0.00163
Se11 -0.00275 0.00555 0.00245
Se12 0.00163 -0.00171 0.00084
Sr1 -0.00094 -0.00395 -0.00240
Sr2 0.00555 0.00175 0.00419
Sr3 0.00942 0.00025 -0.00258
Sr4 0.00079 0.00127 -0.00063
Cd1 -0.01585 -0.00950 -0.00799
Cd2 -0.00006 0.00264 0.00033
Cd3 -0.01656 0.00024 -0.00510
Cd4 0.00165 0.00253 -0.00177
Eu1 -0.00241 0.00545 -0.00042
Eu2 0.00170 -0.00402 0.00212
Eu3 0.00145 -0.00281 -0.00020
Eu4 -0.00448 0.00030 -0.00034

O7 moved by 0.00624 0.01364 0.00004
O1 0.00015 0.00038 0.00063
O2 -0.00798 0.00813 0.00282
O3 -0.00947 0.00430 0.01170
O4 0.00065 -0.00124 0.00294
O5 0.00029 -0.00059 0.00114
O6 0.00376 -0.00800 0.00557
O7 -0.23993 -0.35768 -0.03500
O8 0.00365 0.01734 -0.00515
O9 0.00074 0.01156 -0.00010
O10 0.00204 0.00223 0.00070
O11 0.00069 -0.00354 -0.00432
O12 0.00074 -0.00198 -0.00156
O13 0.00634 0.00072 -0.00195
O14 0.00202 -0.00109 -0.00486
O15 0.00808 -0.00670 -0.00002
O16 0.00743 0.00712 -0.03901
O17 -0.00411 -0.00710 0.00058
O18 0.00995 0.01291 -0.00216
O19 0.00111 0.00214 -0.00160
O20 0.00099 -0.00138 0.00012
O21 -0.00038 -0.00102 0.00414
O22 0.04260 -0.01122 0.01142
O23 0.00097 0.00247 -0.00100
O24 0.00165 0.00146 -0.00233
O25 -0.00311 -0.00298 0.00591
O26 -0.00138 0.00256 -0.00701
O27 0.00329 -0.00107 0.00103
O28 -0.00111 -0.00170 0.00006
O29 -0.00397 -0.00499 0.00180
O30 -0.00171 0.00007 0.00103
O31 -0.00020 0.00158 -0.00212
O32 -0.00101 -0.00361 -0.00118
O33 -0.00047 -0.00020 0.00293
O34 -0.00212 0.00165 -0.00043
O35 -0.00187 0.00344 -0.00065
O36 0.00176 0.00184 -0.00208
Se1 0.00013 -0.00417 0.00171
Se2 -0.00146 -0.00149 -0.00332
Se3 0.00980 0.00322 -0.00191
Se4 0.00349 0.00668 -0.00413
Se5 -0.00211 -0.00269 0.00298
Se6 0.16576 0.33165 0.04079
Se7 -0.00335 0.01315 0.00499
Se8 -0.00452 -0.01586 0.00446
Se9 0.00376 0.00494 -0.00212
Se10 0.00226 -0.00455 0.00042
Se11 -0.00351 0.00229 0.00460
Se12 -0.00023 0.00031 -0.00147
Sr1 0.00138 0.00442 0.00615
Sr2 -0.00382 -0.00407 -0.00814
Sr3 -0.00908 0.00397 0.00537
Sr4 -0.00121 0.00258 0.00094
Cd1 0.00706 0.00749 0.00425
Cd2 -0.00012 0.00054 -0.00275
Cd3 0.01215 0.00628 0.00431
Cd4 0.00018 0.00020 0.00310
Eu1 0.00038 -0.00961 0.00294
Eu2 0.00201 -0.00354 0.00150
Eu3 0.00121 -0.00257 -0.00118
Eu4 -0.00021 -0.00501 -0.00546

O7 moved by -0.00624 -0.01364 -0.00004
O1 -0.00420 -0.00372 0.00387
O2 0.00772 -0.00539 -0.00682
O3 0.00905 -0.00484 -0.01264
O4 -0.00004 -0.00091 0.00226
O5 -0.00089 -0.00440 0.00222
O6 -0.00229 0.01151 -0.00860
O7 0.22565 0.33179 0.03216
O8 -0.00468 -0.01677 0.00372
O9 -0.00299 -0.01041 0.00229
O10 -0.00218 0.00055 -0.00100
O11 0.00010 0.00425 0.00646
O12 0.00262 0.00144 -0.00130
O13 -0.00463 -0.00224 0.00091
O14 0.00064 0.00298 0.00065
O15 -0.00726 0.00194 0.00051
O16 -0.00651 -0.01079 0.04441
O17 0.00186 0.00754 0.00275
O18 -0.00940 -0.01090 0.00078
O19 -0.00085 -0.00077 -0.00144
O20 -0.00102 0.00117 0.00074
O21 -0.00220 0.00251 -0.00016
O22 -0.05008 0.01552 -0.01336
O23 -0.00268 0.00061 0.00196
O24 -0.00251 -0.00118 -0.00311
O25 0.00294 0.00112 -0.00373
O26 -0.00106 0.00040 -0.00134
O27 0.00334 -0.00313 0.00132
O28 0.00018 -0.00339 0.00381
O29 0.00467 0.00350 0.00139
O30 0.00031 0.00131 -0.00294
O31 0.00032 -0.00154 -0.00116
O32 0.00378 -0.00019 0.00070
O33 0.00117 0.00095 0.00079
O34 -0.00043 0.00069 -0.00036
O35 0.00006 -0.00354 -0.00189
O36 -0.00023 -0.00050 -0.00118
Se1 0.00933 0.00262 -0.00195
Se2 0.00276 -0.00076 -0.00132
Se3 -0.00976 -0.00291 0.00473
Se4 -0.01096 -0.00514 0.00406
Se5 0.00199 0.00337 -0.00042
Se6 -0.14350 -0.30479 -0.04297
Se7 0.00000 -0.00752 -0.00190
Se8 0.00353 0.01751 -0.00144
Se9 -0.00293 -0.00722 -0.00108
Se10 0.00187 -0.00143 -0.00389
Se11 -0.00190 0.00698 0.00125
Se12 0.00063 -0.00286 0.00053
Sr1 -0.00046 -0.00875 -0.00492
Sr2 0.00648 0.00187 0.00617
Sr3 0.00957 -0.00190 -0.00396
Sr4 0.00049 0.00119 -0.00043
Cd1 -0.00990 -0.00934 -0.00304
Cd2 0.00096 0.00367 0.00173
Cd3 -0.01266 -0.00744 -0.00327
Cd4 0.00378 0.00161 -0.00311
Eu1 -0.00287 0.01166 -0.00237
Eu2 -0.00059 0.00080 0.00122
Eu3 0.00090 -0.00121 0.00002
Eu4 -0.00503 0.00477 0.00373

O7 moved by 0.00225 0.00083 0.01481
O1 -0.00246 -0.00120 0.00295
O2 -0.00123 0.00215 -0.00985
O3 -0.00783 0.00915 0.01049
O4 -0.00002 -0.00130 0.00495
O5 -0.00032 -0.00288 0.00254
O6 0.00607 -0.00448 0.00398
O7 -0.07466 -0.05743 -0.08304
O8 -0.00295 -0.00388 -0.00230
O9 -0.00216 0.00407 -0.00235
O10 0.00123 0.00138 0.00088
O11 -0.00211 0.00248 0.01112
O12 0.00361 -0.00064 0.00254
O13 0.00314 0.00004 -0.00241
O14 0.00127 0.00068 -0.00196
O15 0.00044 -0.00189 -0.00048
O16 -0.01124 -0.03127 -0.01470
O17 -0.00330 -0.00051 0.00199
O18 0.00272 0.00357 -0.00134
O19 0.00039 0.00089 -0.00103
O20 0.00029 0.00016 0.00158
O21 0.00092 -0.00007 0.00442
O22 0.01355 0.01257 -0.00603
O23 -0.00097 0.00175 0.00073
O24 -0.00048 0.00036 -0.00362
O25 0.00030 -0.00030 0.00217
O26 -0.00158 0.00107 -0.00249
O27 0.00350 -0.00207 0.00200
O28 -0.00031 -0.00296 0.00194
O29 -0.00168 -0.00056 0.00115
O30 -0.00168 -0.00001 0.00123
O31 0.00008 -0.00008 -0.00100
O32 0.00136 -0.00401 -0.00069
O33 0.00172 -0.00049 0.00495
O34 -0.00106 0.00111 0.00052
O35 -0.00099 0.00067 -0.00217
O36 0.00014 0.00106 -0.00263
Se1 0.00549 -0.00146 0.00002
Se2 -0.00032 -0.00040 -0.00461
Se3 0.00768 -0.00475 0.00459
Se4 -0.00276 0.00633 -0.00653
Se5 -0.00074 -0.00052 0.00370
Se6 0.04855 0.06906 0.06187
Se7 -0.00106 0.00414 0.00270
Se8 -0.00063 -0.00033 0.00858
Se9 -0.00124 -0.00515 -0.00766
Se10 0.00174 -0.00263 -0.00277
Se11 -0.00269 0.00496 0.00118
Se12 -0.00033 -0.00054 -0.00335
Sr1 0.00162 -0.00089 -0.00390
Sr2 -0.00064 -0.00209 -0.00378
Sr3 -0.00203 0.00173 0.00431
Sr4 -0.00055 0.00160 -0.00153
Cd1 0.01282 0.00739 0.01503
Cd2 -0.00045 0.00224 -0.00431
Cd3 0.00971 -0.00324 0.01323
Cd4 0.00377 0.00190 -0.00116
Eu1 -0.00166 0.00122 0.00133
Eu2 0.00070 -0.00183 0.00376
Eu3 0.00109 -0.00147 -0.00226
Eu4 -0.00174 -0.00244 -0.00243

O7 moved by -0.00225 -0.00083 -0.01481
O1 -0.00165 -0.00218 0.00159
O2 0.00090 0.00060 0.00584
O3 0.00741 -0.00994 -0.01157
O4 0.00061 -0.00086 0.00027
O5 -0.00029 -0.00215 0.00082
O6 -0.00476 0.00804 -0.00713
O7 0.07973 0.06285 0.08068
O8 0.00189 0.00444 0.00073
O9 -0.00009 -0.00282 0.00453
O10 -0.00141 0.00137 -0.00121
O11 0.00283 -0.00175 -0.00862
O12 -0.00020 0.00012 -0.00536
O13 -0.00141 -0.00157 0.00138
O14 0.00136 0.00122 -0.00221
O15 0.00026 -0.00282 0.00096
O16 0.01217 0.02740 0.02077
O17 0.00110 0.00099 0.00133
O18 -0.00229 -0.00168 -0.00009
O19 -0.00016 0.00047 -0.00202
O20 -0.00033 -0.00035 -0.00073
O21 -0.00347 0.00159 -0.00045
O22 -0.02195 -0.00764 0.00350
O23 -0.00078 0.00134 0.00026
O24 -0.00042 -0.00008 -0.00182
O25 -0.00038 -0.00149 -0.00005
O26 -0.00085 0.00188 -0.00580
O27 0.00313 -0.00214 0.00035
O28 -0.00062 -0.00211 0.00193
O29 0.00229 -0.00085 0.00207
O30 0.00029 0.00139 -0.00315
O31 0.00004 0.00009 -0.00227
O32 0.00143 0.00027 0.00023
O33 -0.00103 0.00126 -0.00124
O34 -0.00148 0.00124 -0.00132
O35 -0.00080 -0.00081 -0.00038
O36 0.00137 0.00027 -0.00065
Se1 0.00407 -0.00005 -0.00032
Se2 0.00165 -0.00182 -0.00004
Se3 -0.00772 0.00512 -0.00176
Se4 -0.00476 -0.00493 0.00656
Se5 0.00065 0.00121 -0.00112
Se6 -0.04543 -0.07386 -0.06593
Se7 -0.00212 0.00146 0.00033
Se8 -0.00027 0.00212 -0.00552
Se9 0.00198 0.00270 0.00434
Se10 0.00239 -0.00333 -0.00069
Se11 -0.00270 0.00433 0.00466
Se12 0.00073 -0.00202 0.00239
Sr1 -0.00077 -0.00357 0.00512
Sr2 0.00337 -0.00010 0.00194
Sr3 0.00265 0.00032 -0.00297
Sr4 -0.00013 0.00215 0.00202
Cd1 -0.01501 -0.00886 -0.01289
Cd2 0.00129 0.00201 0.00329
Cd3 -0.00977 0.00161 -0.01179
Cd4 0.00023 -0.00002 0.00116
Eu1 -0.00091 0.00098 -0.00083
Eu2 0.00073 -0.00093 -0.00102
Eu3 0.00102 -0.00231 0.00110
Eu4 -0.00358 0.00221 0.00081

O8 moved by 0.01500 -0.00008 0.00000
O1 -0.00270 -0.00139 0.00211
O2 0.00300 0.00124 -0.01081
O3 -0.00248 0.00052 -0.00067
O4 0.00041 -0.00155 0.00238
O5 -0.00274 -0.00098 -0.00059
O6 0.00051 0.00113 -0.00118
O7 0.00032 0.00656 -0.00415
O8 -0.10822 -0.01675 0.01731
O9 -0.01090 0.02201 0.02010
O10 -0.00008 0.00106 0.00010
O11 -0.00400 0.00550 0.00768
O12 0.00182 -0.00036 -0.00132
O13 0.00051 -0.00199 0.00168
O14 0.00184 -0.00182 -0.00133
O15 0.00191 -0.00437 0.00081
O16 0.00042 -0.00108 0.00256
O17 -0.00013 0.00189 0.00137
O18 -0.01227 0.02907 0.01423
O19 -0.00111 -0.00193 -0.00047
O20 0.00032 0.00000 0.00036
O21 0.00047 0.00121 0.00257
O22 -0.00380 0.00354 -0.00117
O23 -0.00159 0.00136 0.00011
O24 -0.00159 -0.00092 -0.00660
O25 0.00081 -0.00011 0.00030
O26 -0.00124 0.00228 -0.00528
O27 0.00371 0.00040 -0.00111
O28 0.00902 -0.01036 0.00787
O29 0.00037 -0.00257 0.00175
O30 0.00001 0.00100 -0.00131
O31 0.00078 0.00012 -0.00158
O32 0.00216 -0.00191 -0.00062
O33 0.00063 0.00025 0.00224
O34 0.00152 -0.00040 0.00156
O35 0.00102 0.00277 -0.00011
O36 0.01709 0.00074 0.00329
Se1 0.00782 -0.00144 0.00161
Se2 0.00014 -0.00121 -0.00237
Se3 0.00141 -0.00357 0.00480
Se4 -0.00374 0.00103 -0.00032
Se5 -0.00434 -0.00039 -0.00547
Se6 0.00041 -0.00487 -0.00208
Se7 -0.00185 0.00606 -0.00012
Se8 0.07371 -0.04165 -0.02999
Se9 -0.00168 -0.00190 -0.00116
Se10 0.00191 0.00118 -0.01117
Se11 -0.00120 0.00236 0.00459
Se12 -0.00181 -0.00127 -0.00047
Sr1 0.00076 -0.00295 0.00104
Sr2 0.00275 -0.00140 -0.00081
Sr3 -0.00066 0.00236 0.00020
Sr4 -0.00056 0.00327 0.00021
Cd1 0.00181 0.00279 -0.00293
Cd2 0.00194 0.00235 -0.00059
Cd3 0.02736 0.00905 -0.00197
Cd4 0.01364 0.00024 -0.00728
Eu1 -0.00266 -0.00007 -0.00088
Eu2 -0.00358 0.00056 0.00297
Eu3 -0.00062 -0.00192 -0.00038
Eu4 -0.00675 -0.00278 0.00054

O8 moved by -0.01500 0.00008 0.00000
O1 -0.00141 -0.00199 0.00245
O2 -0.00330 0.00144 0.00662
O3 0.00195 -0.00110 -0.00021
O4 0.00019 -0.00062 0.00284
O5 0.00215 -0.00405 0.00396
O6 0.00091 0.00237 -0.00192
O7 0.00349 -0.00386 0.00081
O8 0.10518 0.01379 -0.02096
O9 0.00894 -0.02071 -0.01790
O10 -0.00007 0.00168 -0.00041
O11 0.00468 -0.00472 -0.00531
O12 0.00158 -0.00016 -0.00148
O13 0.00129 0.00048 -0.00277
O14 0.00079 0.00373 -0.00283
O15 -0.00120 -0.00033 -0.00032
O16 0.00025 -0.00298 0.00357
O17 -0.00209 -0.00142 0.00194
O18 0.01291 -0.02730 -0.01564
O19 0.00132 0.00326 -0.00257
O20 -0.00036 -0.00018 0.00051
O21 -0.00301 0.00032 0.00141
O22 -0.00458 0.00118 -0.00104
O23 -0.00016 0.00175 0.00090
O24 0.00071 0.00121 0.00118
O25 -0.00091 -0.00167 0.00185
O26 -0.00118 0.00067 -0.00301
O27 0.00292 -0.00465 0.00348
O28 -0.00968 0.00506 -0.00388
O29 0.00026 0.00113 0.00147
O30 -0.00141 0.00038 -0.00059
O31 -0.00065 -0.00011 -0.00168
O32 0.00063 -0.00184 0.00016
O33 0.00008 0.00051 0.00149
O34 -0.00402 0.00272 -0.00231
O35 -0.00278 -0.00294 -0.00246
O36 -0.01591 0.00061 -0.00659
Se1 0.00173 -0.00009 -0.00195
Se2 0.00116 -0.00101 -0.00228
Se3 -0.00135 0.00389 -0.00192
Se4 -0.00378 0.00042 0.00030
Se5 0.00421 0.00108 0.00815
Se6 0.00352 0.00149 -0.00127
Se7 -0.00135 -0.00047 0.00317
Se8 -0.07490 0.04552 0.03446
Se9 0.00247 -0.00050 -0.00213
Se10 0.00227 -0.00708 0.00756
Se11 -0.00422 0.00694 0.00124
Se12 0.00220 -0.00129 -0.00052
Sr1 0.00012 -0.00147 0.00016
Sr2 -0.00002 -0.00087 -0.00105
Sr3 0.00121 -0.00033 0.00119
Sr4 -0.00014 0.00049 0.00026
Cd1 -0.00288 -0.00330 0.00546
Cd2 -0.00109 0.00189 -0.00046
Cd3 -0.02597 -0.00856 0.00268
Cd4 -0.00987 0.00197 0.00804
Eu1 0.00004 0.00221 0.00136
Eu2 0.00507 -0.00331 -0.00021
Eu3 0.00273 -0.00185 -0.00080
Eu4 0.00137 0.00257 -0.00216

O8 moved by 0.00624 0.01364 0.00004
O1 -0.00327 -0.00306 0.00411
O2 0.00085 -0.00213 -0.00880
O3 -0.00220 -0.00068 0.00023
O4 -0.00014 -0.00146 0.00503
O5 -0.00097 -0.00602 0.00287
O6 0.00017 0.00218 -0.00192
O7 0.00525 0.01885 -0.00806
O8 -0.06194 -0.28342 -0.15105
O9 0.01345 -0.00959 0.02965
O10 0.00110 -0.00027 0.00180
O11 0.00339 0.02521 0.02276
O12 0.00412 0.00005 0.00298
O13 0.00239 -0.00249 -0.00095
O14 -0.00010 0.00322 -0.00334
O15 -0.00280 0.00021 -0.00040
O16 0.00187 0.00149 0.00060
O17 -0.00056 0.00089 0.00187
O18 0.01703 0.04254 -0.00113
O19 -0.00259 -0.00124 -0.00262
O20 0.00008 0.00123 0.00049
O21 0.00128 0.00174 0.00295
O22 -0.00116 0.00557 -0.00086
O23 -0.00106 0.00380 0.00205
O24 -0.00056 0.00169 0.00164
O25 0.00502 0.00491 -0.00252
O26 -0.00096 0.00145 -0.00388
O27 0.00324 -0.00281 -0.00006
O28 0.00334 -0.01087 0.00517
O29 0.00074 0.00150 0.00141
O30 -0.00053 0.00029 -0.00051
O31 0.00055 -0.00097 -0.00097
O32 0.00179 -0.00030 0.00065
O33 0.00031 0.00095 0.00314
O34 0.00038 0.00013 0.00016
O35 0.00089 -0.00136 -0.00207
O36 0.00294 -0.00231 -0.00308
Se1 0.00478 -0.00153 -0.00526
Se2 -0.00040 0.00035 -0.00436
Se3 0.00157 -0.00176 0.00221
Se4 -0.00380 -0.00088 -0.00097
Se5 -0.00199 0.00196 0.00229
Se6 -0.00542 -0.01216 -0.00266
Se7 0.00122 -0.00078 0.00370
Se8 -0.00112 0.22312 0.11365
Se9 -0.00442 -0.01073 -0.00568
Se10 0.00379 0.00176 -0.00660
Se11 -0.00163 0.00699 0.00509
Se12 -0.00065 -0.00169 -0.00193
Sr1 -0.00070 -0.00334 0.00017
Sr2 0.00369 -0.00937 0.00368
Sr3 0.00005 -0.00040 0.00087
Sr4 0.00082 0.00106 -0.00090
Cd1 0.00334 0.00778 0.00559
Cd2 0.00070 0.00433 -0.00296
Cd3 0.01228 0.00843 0.00127
Cd4 0.00927 0.00377 -0.00492
Eu1 -0.00659 -0.00099 -0.00377
Eu2 0.00496 -0.00140 0.00194
Eu3 0.00073 -0.00150 -0.00106
Eu4 -0.01179 -0.00193 0.00330

O8 moved by -0.00624 -0.01364 -0.00004
O1 -0.00082 -0.00030 0.00040
O2 -0.00119 0.00481 0.00479
O3 0.00173 0.00008 -0.00113
O4 0.00074 -0.00070 0.00019
O5 0.00036 0.00106 0.00039
O6 0.00125 0.00131 -0.00119
O7 -0.00141 -0.01603 0.00461
O8 0.05760 0.29938 0.16234
O9 -0.01577 0.01106 -0.02780
O10 -0.00127 0.00303 -0.00215
O11 -0.00259 -0.02416 -0.02000
O12 -0.00071 -0.00059 -0.00576
O13 -0.00065 0.00095 -0.00006
O14 0.00274 -0.00134 -0.00079
O15 0.00354 -0.00493 0.00089
O16 -0.00118 -0.00555 0.00546
O17 -0.00166 -0.00045 0.00144
O18 -0.01697 -0.04226 -0.00067
O19 0.00283 0.00264 -0.00043
O20 -0.00011 -0.00143 0.00038
O21 -0.00382 -0.00025 0.00103
O22 -0.00719 -0.00091 -0.00135
O23 -0.00068 -0.00072 -0.00107
O24 -0.00032 -0.00141 -0.00711
O25 -0.00515 -0.00671 0.00470
O26 -0.00147 0.00153 -0.00446
O27 0.00341 -0.00136 0.00240
O28 -0.00436 0.00575 -0.00133
O29 -0.00014 -0.00295 0.00182
O30 -0.00087 0.00109 -0.00140
O31 -0.00043 0.00099 -0.00230
O32 0.00099 -0.00346 -0.00112
O33 0.00039 -0.00018 0.00058
O34 -0.00295 0.00223 -0.00096
O35 -0.00269 0.00127 -0.00046
O36 -0.00129 0.00369 -0.00014
Se1 0.00476 0.00000 0.00501
Se2 0.00172 -0.00258 -0.00028
Se3 -0.00158 0.00214 0.00063
Se4 -0.00372 0.00234 0.00097
Se5 0.00186 -0.00128 0.00021
Se6 0.00936 0.00887 -0.00065
Se7 -0.00441 0.00640 -0.00069
Se8 0.00162 -0.23696 -0.12277
Se9 0.00518 0.00843 0.00241
Se10 0.00039 -0.00777 0.00321
Se11 -0.00380 0.00219 0.00077
Se12 0.00103 -0.00084 0.00096
Sr1 0.00158 -0.00107 0.00106
Sr2 -0.00105 0.00720 -0.00564
Sr3 0.00048 0.00248 0.00053
Sr4 -0.00150 0.00269 0.00139
Cd1 -0.00435 -0.00834 -0.00310
Cd2 0.00016 -0.00006 0.00194
Cd3 -0.01087 -0.00829 -0.00053
Cd4 -0.00519 -0.00183 0.00487
Eu1 0.00407 0.00313 0.00430
Eu2 -0.00354 -0.00139 0.00078
Eu3 0.00137 -0.00228 -0.00009
Eu4 0.00658 0.00160 -0.00500

O8 moved by 0.00225 0.00083 0.01481
O1 -0.00334 -0.00335 0.00538
O2 -0.00338 0.00043 -0.00055
O3 -0.00138 -0.00106 0.00190
O4 -0.00033 -0.00098 0.00627
O5 -0.00015 -0.00882 0.01173
O6 0.00031 0.00122 -0.00085
O7 -0.00016 -0.00084 -0.00330
O8 0.00110 -0.19202 -0.19453
O9 0.01340 0.01923 0.03844
O10 0.00178 0.00018 0.00334
O11 0.00666 0.02293 0.01537
O12 0.00398 -0.00017 0.00294
O13 0.00541 -0.00103 -0.00244
O14 0.00005 0.00404 -0.00504
O15 -0.00164 -0.00073 -0.00135
O16 0.00083 -0.00095 0.00335
O17 -0.00164 -0.00063 0.00235
O18 0.01646 0.00467 -0.02247
O19 -0.00004 -0.00134 -0.00239
O20 -0.00008 0.00055 0.00084
O21 0.00011 0.00142 0.00219
O22 -0.00470 0.00392 -0.00218
O23 -0.00125 0.00384 0.00274
O24 -0.00043 0.00170 0.00197
O25 0.00320 0.00313 -0.00161
O26 -0.00176 -0.00014 0.00081
O27 0.00109 -0.00489 0.00266
O28 0.00369 -0.00668 0.00034
O29 0.00056 0.00017 0.00025
O30 -0.00066 0.00053 0.00025
O31 0.00025 -0.00099 -0.00010
O32 0.00191 -0.00055 0.00105
O33 0.00082 0.00052 0.00405
O34 0.00063 -0.00008 -0.00017
O35 0.00024 -0.00180 -0.00336
O36 -0.00439 -0.00024 -0.00950
Se1 0.00527 -0.00149 -0.00677
Se2 -0.00057 0.00056 -0.00599
Se3 0.00153 0.00135 -0.00136
Se4 -0.00367 0.00026 -0.00282
Se5 -0.00218 0.00034 0.00750
Se6 0.00188 -0.00377 -0.00087
Se7 -0.00072 0.00064 0.00690
Se8 -0.01985 0.15300 0.15094
Se9 -0.00243 -0.00862 -0.00658
Se10 -0.00209 0.00093 -0.00428
Se11 0.00141 0.01332 -0.00085
Se12 0.00027 -0.00167 -0.00163
Sr1 -0.00078 -0.00198 -0.00192
Sr2 0.00202 -0.00435 0.00334
Sr3 0.00078 -0.00009 0.00080
Sr4 0.00040 0.00155 -0.00160
Cd1 -0.00270 0.01055 -0.00521
Cd2 -0.00149 0.00225 -0.00552
Cd3 -0.00419 -0.00255 0.00831
Cd4 -0.00329 0.00326 0.01106
Eu1 -0.00783 -0.00094 -0.00507
Eu2 0.00499 -0.00186 0.00273
Eu3 0.00203 -0.00196 -0.00298
Eu4 -0.00589 0.00008 0.00353

O8 moved by -0.00225 -0.00083 -0.01481
O1 -0.00074 -0.00002 -0.00084
O2 0.00306 0.00229 -0.00340
O3 0.00091 0.00047 -0.00278
O4 0.00092 -0.00118 -0.00107
O5 -0.00044 0.00375 -0.00818
O6 0.00110 0.00226 -0.00224
O7 0.00402 0.00342 0.00005
O8 -0.00089 0.20303 0.19715
O9 -0.01607 -0.01910 -0.03759
O10 -0.00195 0.00259 -0.00367
O11 -0.00572 -0.02186 -0.01291
O12 -0.00058 -0.00035 -0.00574
O13 -0.00367 -0.00051 0.00142
O14 0.00257 -0.00212 0.00087
O15 0.00237 -0.00399 0.00183
O16 -0.00017 -0.00316 0.00281
O17 -0.00059 0.00107 0.00096
O18 -0.01607 -0.00264 0.02117
O19 0.00031 0.00270 -0.00065
O20 0.00004 -0.00075 0.00002
O21 -0.00266 0.00009 0.00178
O22 -0.00369 0.00078 -0.00003
O23 -0.00047 -0.00077 -0.00175
O24 -0.00042 -0.00143 -0.00738
O25 -0.00330 -0.00493 0.00375
O26 -0.00068 0.00307 -0.00910
O27 0.00549 0.00066 -0.00029
O28 -0.00465 0.00165 0.00343
O29 0.00006 -0.00161 0.00296
O30 -0.00073 0.00086 -0.00216
O31 -0.00014 0.00102 -0.00317
O32 0.00086 -0.00322 -0.00151
O33 -0.00011 0.00023 -0.00032
O34 -0.00317 0.00242 -0.00064
O35 -0.00204 0.00169 0.00083
O36 0.00597 0.00157 0.00622
Se1 0.00423 0.00000 0.00648
Se2 0.00190 -0.00281 0.00134
Se3 -0.00153 -0.00096 0.00419
Se4 -0.00384 0.00120 0.00280
Se5 0.00207 0.00033 -0.00497
Se6 0.00210 0.00048 -0.00250
Se7 -0.00249 0.00496 -0.00382
Se8 0.01911 -0.16143 -0.15236
Se9 0.00318 0.00628 0.00333
Se10 0.00614 -0.00689 0.00090
Se11 -0.00675 -0.00397 0.00668
Se12 0.00013 -0.00088 0.00068
Sr1 0.00167 -0.00242 0.00312
Sr2 0.00070 0.00214 -0.00521
Sr3 -0.00022 0.00215 0.00057
Sr4 -0.00109 0.00220 0.00208
Cd1 0.00164 -0.01121 0.00769
Cd2 0.00231 0.00197 0.00447
Cd3 0.00333 0.00162 -0.00740
Cd4 0.00630 -0.00080 -0.01008
Eu1 0.00533 0.00311 0.00558
Eu2 -0.00354 -0.00093 0.00000
Eu3 0.00009 -0.00181 0.00181
Eu4 0.00057 -0.00034 -0.00515

O9 moved by 0.01500 -0.00008 0.00000
O1 -0.00310 -0.00152 0.00248
O2 0.00461 0.00301 -0.00584
O3 -0.00158 0.00174 -0.00213
O4 0.00059 -0.00211 0.00664
O5 -0.00095 -0.00338 0.00376
O6 0.00064 0.00123 -0.00166
O7 0.00210 0.00319 -0.00285
O8 -0.01057 0.02100 0.01435
O9 -0.17460 0.04149 -0.16830
O10 0.00258 -0.00278 0.00624
O11 0.00053 0.00298 0.00333
O12 0.00213 -0.00064 0.00035
O13 0.01209 -0.00853 -0.00393
O14 0.00117 0.00073 -0.00190
O15 0.00165 -0.00458 -0.00015
O16 0.00039 0.00135 0.00037
O17 0.00025 0.00180 0.00096
O18 -0.03710 -0.00012 -0.00495
O19 0.00107 0.00006 0.00068
O20 0.00023 -0.00047 0.00098
O21 -0.00027 0.00043 0.00222
O22 -0.00489 0.00248 -0.00214
O23 -0.00186 0.00167 0.00040
O24 -0.00111 -0.00279 -0.00713
O25 -0.00056 -0.00087 0.00170
O26 -0.00244 0.00261 0.00152
O27 0.00337 -0.00222 0.00223
O28 0.00405 -0.00165 0.00482
O29 0.00073 -0.00134 0.00140
O30 -0.00029 0.00067 -0.00076
O31 0.00223 -0.00251 0.00071
O32 0.00562 0.00107 -0.00032
O33 0.00126 0.00032 0.00343
O34 0.00017 0.00052 0.00115
O35 0.00750 0.00044 -0.00510
O36 -0.00139 0.00072 -0.00737
Se1 0.01035 -0.00146 0.00282
Se2 -0.00240 0.00217 -0.00572
Se3 -0.00214 -0.00291 0.00683
Se4 -0.00401 -0.00101 -0.00212
Se5 -0.00638 0.00183 0.01013
Se6 0.00188 -0.00413 0.00241
Se7 -0.00204 0.00383 0.00200
Se8 0.18131 -0.06802 0.14657
Se9 0.00025 -0.00197 -0.00399
Se10 -0.00009 -0.00240 -0.00598
Se11 -0.00163 0.00666 -0.00091
Se12 -0.00064 -0.00096 -0.00089
Sr1 0.00074 -0.00318 0.00003
Sr2 0.00151 0.00332 -0.00327
Sr3 -0.00097 0.00386 0.00101
Sr4 -0.00097 0.00312 -0.00121
Cd1 0.00457 0.00964 0.00145
Cd2 0.00242 0.00199 -0.00233
Cd3 -0.00512 -0.00490 0.00051
Cd4 0.00689 -0.00088 -0.00421
Eu1 0.01204 0.00578 0.00768
Eu2 -0.00770 0.00017 0.00495
Eu3 -0.00087 -0.00204 -0.00221
Eu4 -0.00120 -0.00253 0.00131

O9 moved by -0.01500 0.00008 0.00000
O1 -0.00102 -0.00185 0.00207
O2 -0.00487 -0.00027 0.00181
O3 0.00100 -0.00233 0.00128
O4 0.00000 -0.00004 -0.00145
O5 0.00035 -0.00163 -0.00041
O6 0.00078 0.00226 -0.00143
O7 0.00171 -0.00062 -0.00045
O8 0.00928 -0.02027 -0.01599
O9 0.17103 -0.03637 0.16342
O10 -0.00273 0.00559 -0.00664
O11 0.00024 -0.00228 -0.00104
O12 0.00126 0.00012 -0.00318
O13 -0.01043 0.00717 0.00290
O14 0.00147 0.00117 -0.00225
O15 -0.00092 -0.00015 0.00064
O16 0.00029 -0.00546 0.00578
O17 -0.00250 -0.00135 0.00234
O18 0.03714 0.00211 0.00335
O19 -0.00082 0.00131 -0.00370
O20 -0.00027 0.00027 -0.00012
O21 -0.00229 0.00108 0.00176
O22 -0.00350 0.00223 -0.00007
O23 0.00010 0.00145 0.00060
O24 0.00023 0.00303 0.00167
O25 0.00045 -0.00095 0.00046
O26 0.00003 0.00032 -0.00990
O27 0.00325 -0.00199 0.00012
O28 -0.00497 -0.00340 -0.00094
O29 -0.00010 -0.00012 0.00182
O30 -0.00112 0.00071 -0.00114
O31 -0.00211 0.00256 -0.00399
O32 -0.00288 -0.00488 -0.00016
O33 -0.00056 0.00043 0.00028
O34 -0.00271 0.00182 -0.00193
O35 -0.00946 -0.00054 0.00263
O36 0.00293 0.00063 0.00413
Se1 -0.00076 -0.00010 -0.00313
Se2 0.00372 -0.00443 0.00109
Se3 0.00223 0.00325 -0.00389
Se4 -0.00350 0.00251 0.00213
Se5 0.00628 -0.00123 -0.00760
Se6 0.00209 0.00083 -0.00579
Se7 -0.00118 0.00179 0.00104
Se8 -0.17885 0.06655 -0.13528
Se9 0.00053 -0.00040 0.00071
Se10 0.00421 -0.00359 0.00249
Se11 -0.00377 0.00261 0.00678
Se12 0.00104 -0.00160 -0.00007
Sr1 0.00014 -0.00121 0.00117
Sr2 0.00123 -0.00551 0.00136
Sr3 0.00154 -0.00182 0.00038
Sr4 0.00028 0.00062 0.00169
Cd1 -0.00582 -0.01056 0.00106
Cd2 -0.00160 0.00225 0.00129
Cd3 0.00445 0.00401 0.00033
Cd4 -0.00293 0.00276 0.00424
Eu1 -0.01558 -0.00419 -0.00810
Eu2 0.00915 -0.00293 -0.00219
Eu3 0.00300 -0.00173 0.00105
Eu4 -0.00414 0.00230 -0.00299

O9 moved by 0.00624 0.01364 0.00004
O1 -0.00459 -0.00358 0.00393
O2 0.00286 0.00043 -0.00049
O3 0.00842 0.00038 -0.00749
O4 -0.00023 -0.00096 0.00218
O5 -0.00085 -0.00448 0.00231
O6 0.00132 0.00316 -0.00255
O7 0.00724 0.01079 -0.00021
O8 0.01479 -0.01042 0.02162
O9 -0.03763 -0.11822 0.00397
O10 -0.00477 0.00017 -0.00461
O11 0.00032 0.00176 0.00212
O12 0.00151 0.00041 -0.00195
O13 -0.01112 -0.00209 0.00279
O14 0.00107 0.00136 -0.00158
O15 -0.00068 -0.00134 0.00047
O16 0.00173 0.00192 0.00062
O17 0.00075 0.00204 0.00163
O18 -0.01560 0.01168 -0.02613
O19 -0.00072 0.00006 -0.00171
O20 -0.00008 0.00066 0.00030
O21 -0.00103 0.00140 0.00215
O22 -0.00282 0.00400 -0.00081
O23 -0.00219 0.00437 0.00167
O24 -0.00282 0.00088 -0.00218
O25 0.00132 0.00059 0.00005
O26 -0.00118 0.00209 -0.00181
O27 0.00369 -0.00299 0.00117
O28 -0.00029 -0.00366 0.00243
O29 0.00070 0.00054 0.00192
O30 -0.00032 0.00048 -0.00167
O31 0.00015 -0.00388 -0.00036
O32 0.00327 0.00087 0.00016
O33 0.00021 0.00092 0.00193
O34 -0.00099 0.00090 -0.00033
O35 0.00370 -0.00470 -0.00374
O36 0.00157 -0.00094 -0.00061
Se1 0.00875 -0.00025 -0.00265
Se2 0.00463 -0.00053 -0.00165
Se3 -0.00685 0.00067 0.00124
Se4 -0.00434 -0.00282 0.00052
Se5 -0.00001 0.00821 -0.00113
Se6 -0.00216 -0.00913 0.00211
Se7 -0.00083 0.00107 0.00066
Se8 0.01810 0.05760 -0.00068
Se9 -0.00030 -0.00281 -0.00126
Se10 0.00210 -0.00180 -0.00267
Se11 -0.00232 0.00743 0.00242
Se12 0.00010 -0.00192 -0.00046
Sr1 -0.00028 -0.00488 0.00124
Sr2 0.00277 -0.00447 -0.00012
Sr3 0.00071 -0.00155 0.00116
Sr4 0.00003 0.00122 -0.00027
Cd1 0.00535 0.04678 -0.00250
Cd2 0.00077 0.00374 0.00127
Cd3 -0.00277 -0.00160 -0.00097
Cd4 0.00344 0.00075 -0.00174
Eu1 0.01149 0.01183 0.00819
Eu2 0.00098 -0.00067 0.00164
Eu3 0.00065 -0.00119 -0.00063
Eu4 -0.00665 -0.00025 0.00115

O9 moved by -0.00624 -0.01364 -0.00004
O1 0.00053 0.00022 0.00057
O2 -0.00312 0.00229 -0.00347
O3 -0.00879 -0.00096 0.00649
O4 0.00083 -0.00119 0.00299
O5 0.00024 -0.00052 0.00102
O6 0.00013 0.00028 -0.00053
O7 -0.00331 -0.00804 -0.00302
O8 -0.01578 0.01081 -0.02282
O9 0.03754 0.11475 0.00110
O10 0.00458 0.00263 0.00419
O11 0.00043 -0.00107 0.00015
O12 0.00186 -0.00093 -0.00091
O13 0.01277 0.00052 -0.00378
O14 0.00157 0.00053 -0.00256
O15 0.00139 -0.00335 0.00003
O16 -0.00109 -0.00606 0.00552
O17 -0.00297 -0.00158 0.00168
O18 0.01639 -0.00970 0.02526
O19 0.00095 0.00132 -0.00137
O20 0.00005 -0.00085 0.00054
O21 -0.00153 0.00011 0.00182
O22 -0.00551 0.00070 -0.00137
O23 0.00048 -0.00131 -0.00069
O24 0.00198 -0.00060 -0.00325
O25 -0.00143 -0.00240 0.00210
O26 -0.00124 0.00085 -0.00656
O27 0.00293 -0.00121 0.00117
O28 -0.00069 -0.00143 0.00139
O29 -0.00008 -0.00197 0.00131
O30 -0.00107 0.00091 -0.00026
O31 -0.00005 0.00395 -0.00293
O32 -0.00051 -0.00465 -0.00063
O33 0.00049 -0.00016 0.00178
O34 -0.00156 0.00145 -0.00049
O35 -0.00553 0.00461 0.00124
O36 0.00001 0.00226 -0.00265
Se1 0.00073 -0.00125 0.00236
Se2 -0.00329 -0.00174 -0.00296
Se3 0.00681 -0.00029 0.00161
Se4 -0.00316 0.00429 -0.00052
Se5 -0.00014 -0.00752 0.00364
Se6 0.00610 0.00583 -0.00552
Se7 -0.00236 0.00453 0.00237
Se8 -0.02075 -0.05482 0.00164
Se9 0.00109 0.00044 -0.00199
Se10 0.00206 -0.00417 -0.00073
Se11 -0.00308 0.00183 0.00347
Se12 0.00030 -0.00063 -0.00047
Sr1 0.00117 0.00048 0.00001
Sr2 -0.00006 0.00219 -0.00175
Sr3 -0.00018 0.00360 0.00021
Sr4 -0.00072 0.00252 0.00078
Cd1 -0.00665 -0.04340 0.00401
Cd2 0.00007 0.00049 -0.00225
Cd3 0.00210 0.00077 0.00177
Cd4 0.00049 0.00114 0.00181
Eu1 -0.01467 -0.00979 -0.00825
Eu2 0.00053 -0.00211 0.00104
Eu3 0.00147 -0.00258 -0.00050
Eu4 0.00131 -0.00001 -0.00280

O9 moved by 0.00225 0.00083 0.01481
O1 -0.00603 -0.00302 0.00544
O2 0.00062 0.00218 -0.00959
O3 -0.00885 -0.00204 0.00329
O4 0.00083 -0.00239 0.00920
O5 -0.00017 -0.00308 0.00589
O6 0.00046 0.00165 -0.00226
O7 0.00098 0.00138 -0.00494
O8 0.01849 0.02494 0.03700
O9 -0.19543 0.08005 -0.31950
O10 0.00795 -0.00527 0.01061
O11 0.00051 0.00545 0.00552
O12 0.00345 -0.00164 0.00308
O13 0.00887 -0.00221 -0.00775
O14 0.00099 0.00155 -0.00175
O15 0.00114 -0.00360 -0.00131
O16 0.00128 0.00135 -0.00183
O17 -0.00166 0.00026 0.00051
O18 -0.01164 -0.02495 0.02253
O19 0.00181 0.00019 0.00112
O20 0.00042 -0.00019 0.00257
O21 0.00039 -0.00022 0.00378
O22 -0.00544 0.00180 -0.00352
O23 -0.00429 0.00702 0.00327
O24 -0.00462 0.00223 -0.00634
O25 -0.00171 -0.00219 0.00319
O26 -0.00172 0.00202 0.00401
O27 0.00362 -0.00250 0.00422
O28 0.00360 -0.00329 0.00434
O29 -0.00004 -0.00137 0.00083
O30 -0.00153 0.00000 0.00140
O31 0.00245 -0.00154 0.00075
O32 0.00540 0.00151 -0.00030
O33 0.00073 0.00054 0.00403
O34 -0.00017 0.00048 0.00236
O35 0.00051 0.00006 -0.00585
O36 -0.00567 0.00266 -0.00515
Se1 0.01404 -0.00411 -0.00231
Se2 -0.00559 0.00289 -0.00698
Se3 0.00633 -0.00184 0.00700
Se4 -0.00354 -0.00113 -0.00239
Se5 0.00042 -0.00210 0.01096
Se6 0.00285 -0.00245 0.00505
Se7 -0.00150 0.00290 0.00279
Se8 0.16539 -0.07977 0.23847
Se9 0.00008 -0.00158 -0.00709
Se10 -0.00064 -0.00205 -0.00718
Se11 -0.00216 0.00681 -0.00477
Se12 -0.00042 -0.00056 -0.00378
Sr1 -0.00059 -0.00235 -0.00165
Sr2 -0.00103 0.00601 -0.00405
Sr3 -0.00012 0.00118 0.00397
Sr4 -0.00029 0.00269 -0.00375
Cd1 0.00077 0.00299 0.00715
Cd2 0.00144 0.00324 -0.00715
Cd3 -0.00922 -0.00657 0.00368
Cd4 0.00874 -0.00361 -0.00934
Eu1 0.00725 0.00433 0.01160
Eu2 -0.00299 -0.00016 0.00740
Eu3 0.00078 -0.00225 -0.00415
Eu4 0.00450 -0.00032 -0.00231

O9 moved by -0.00225 -0.00083 -0.01481
O1 0.00197 -0.00033 -0.00090
O2 -0.00103 0.00051 0.00560
O3 0.00834 0.00146 -0.00412
O4 -0.00024 0.00024 -0.00400
O5 -0.00043 -0.00194 -0.00251
O6 0.00095 0.00182 -0.00081
O7 0.00279 0.00117 0.00161
O8 -0.01867 -0.02381 -0.03727
O9 0.17906 -0.06965 0.30198
O10 -0.00818 0.00813 -0.01108
O11 0.00025 -0.00467 -0.00318
O12 -0.00005 0.00110 -0.00588
O13 -0.00696 0.00064 0.00672
O14 0.00165 0.00035 -0.00243
O15 -0.00041 -0.00113 0.00179
O16 -0.00060 -0.00543 0.00799
O17 -0.00058 0.00018 0.00282
O18 0.01221 0.02625 -0.02336
O19 -0.00155 0.00118 -0.00416
O20 -0.00046 -0.00001 -0.00171
O21 -0.00294 0.00172 0.00019
O22 -0.00296 0.00290 0.00129
O23 0.00261 -0.00402 -0.00229
O24 0.00375 -0.00191 0.00100
O25 0.00158 0.00037 -0.00102
O26 -0.00071 0.00093 -0.01232
O27 0.00298 -0.00171 -0.00187
O28 -0.00450 -0.00181 -0.00050
O29 0.00066 -0.00008 0.00237
O30 0.00013 0.00139 -0.00329
O31 -0.00234 0.00157 -0.00402
O32 -0.00267 -0.00532 -0.00017
O33 -0.00002 0.00021 -0.00030
O34 -0.00236 0.00186 -0.00316
O35 -0.00222 -0.00016 0.00330
O36 0.00716 -0.00131 0.00181
Se1 -0.00465 0.00257 0.00188
Se2 0.00690 -0.00512 0.00230
Se3 -0.00626 0.00223 -0.00421
Se4 -0.00397 0.00263 0.00235
Se5 -0.00061 0.00278 -0.00828
Se6 0.00113 -0.00085 -0.00840
Se7 -0.00172 0.00272 0.00029
Se8 -0.15199 0.07309 -0.21696
Se9 0.00069 -0.00080 0.00379
Se10 0.00474 -0.00392 0.00372
Se11 -0.00322 0.00246 0.01059
Se12 0.00081 -0.00198 0.00283
Sr1 0.00149 -0.00203 0.00284
Sr2 0.00371 -0.00817 0.00216
Sr3 0.00067 0.00090 -0.00260
Sr4 -0.00041 0.00106 0.00424
Cd1 -0.00187 -0.00362 -0.00470
Cd2 -0.00062 0.00097 0.00611
Cd3 0.00842 0.00563 -0.00274
Cd4 -0.00467 0.00545 0.00932
Eu1 -0.01077 -0.00261 -0.01167
Eu2 0.00443 -0.00263 -0.00464
Eu3 0.00135 -0.00153 0.00298
Eu4 -0.00976 0.00004 0.00071

O10 moved by 0.01500 -0.00008 0.00000
O1 0.00139 -0.00777 0.00367
O2 0.00175 0.00039 -0.00013
O3 0.03357 -0.00253 0.00781
O4 -0.00808 -0.00375 0.03757
O5 -0.00953 -0.00839 -0.00415
O6 -0.00250 0.00708 -0.00354
O7 0.00283 0.00321 -0.00055
O8 -0.00051 0.00163 0.00101
O9 0.00149 -0.00571 0.00924
O10 -0.32368 0.08166 -0.04416
O11 -0.00187 -0.00079 0.00037
O12 0.00041 0.00992 -0.01062
O13 -0.00105 -0.00149 -0.00486
O14 0.00103 -0.00036 0.00194
O15 0.00070 -0.00308 0.00076
O16 0.00019 -0.00062 0.00245
O17 0.01099 0.00538 -0.00026
O18 -0.00076 -0.00065 0.00143
O19 0.00089 -0.00038 -0.00106
O20 0.00222 -0.00023 0.00110
O21 0.00033 0.00035 0.00283
O22 -0.00297 0.00222 -0.00126
O23 0.00081 -0.00354 -0.00105
O24 0.00067 -0.00132 -0.00172
O25 -0.00095 0.00036 -0.00068
O26 -0.00309 0.00320 -0.00245
O27 0.00017 0.00048 0.00231
O28 0.00017 -0.00298 0.00245
O29 -0.00033 -0.00150 0.00199
O30 0.00338 0.00046 -0.00228
O31 0.04555 0.02653 0.00374
O32 0.00139 0.00144 -0.00096
O33 -0.00214 0.00054 0.00017
O34 0.00021 0.00036 0.00116
O35 -0.00074 0.00046 -0.00225
O36 0.00089 0.00127 -0.00168
Se1 0.00532 0.00575 -0.00183
Se2 0.24167 -0.10403 0.02133
Se3 -0.01823 0.00235 -0.00108
Se4 -0.00269 -0.00420 0.00260
Se5 -0.00174 -0.00061 0.00291
Se6 0.00053 -0.00300 -0.00099
Se7 -0.00048 0.00364 -0.00118
Se8 -0.00269 0.00143 -0.00338
Se9 0.00809 -0.00161 0.00498
Se10 0.00029 -0.00126 -0.00171
Se11 0.00267 0.00568 0.00030
Se12 -0.00370 -0.00200 -0.00147
Sr1 -0.00286 -0.00395 0.00116
Sr2 0.00020 -0.00008 -0.00139
Sr3 -0.00127 0.00530 0.00511
Sr4 -0.00190 0.00957 -0.00267
Cd1 0.00464 -0.00264 -0.00410
Cd2 0.01234 0.00063 -0.00656
Cd3 -0.00163 -0.00082 -0.00053
Cd4 0.00552 -0.00363 -0.00732
Eu1 0.01277 0.00166 0.00187
Eu2 -0.00080 -0.00089 0.00116
Eu3 -0.00718 -0.00823 -0.00439
Eu4 -0.00164 -0.00097 -0.00116

O10 moved by -0.01500 0.00008 0.00000
O1 -0.00546 0.00432 0.00088
O2 -0.00207 0.00231 -0.00381
O3 -0.03358 0.00208 -0.00852
O4 0.00884 0.00164 -0.03288
O5 0.00892 0.00344 0.00761
O6 0.00390 -0.00375 0.00046
O7 0.00100 -0.00057 -0.00274
O8 -0.00051 -0.00098 -0.00263
O9 -0.00380 0.00702 -0.00709
O10 0.34412 -0.08829 0.05192
O11 0.00264 0.00151 0.00193
O12 0.00297 -0.01037 0.00777
O13 0.00292 -0.00002 0.00369
O14 0.00161 0.00226 -0.00615
O15 0.00003 -0.00164 -0.00029
O16 0.00046 -0.00343 0.00367
O17 -0.01323 -0.00488 0.00361
O18 0.00124 0.00262 -0.00288
O19 -0.00066 0.00176 -0.00200
O20 -0.00226 0.00004 -0.00025
O21 -0.00289 0.00116 0.00112
O22 -0.00543 0.00249 -0.00096
O23 -0.00256 0.00664 0.00204
O24 -0.00155 0.00159 -0.00369
O25 0.00084 -0.00216 0.00283
O26 0.00066 -0.00022 -0.00585
O27 0.00649 -0.00473 0.00003
O28 -0.00110 -0.00211 0.00141
O29 0.00096 0.00006 0.00122
O30 -0.00482 0.00093 0.00035
O31 -0.04740 -0.02705 -0.00729
O32 0.00143 -0.00525 0.00052
O33 0.00289 0.00020 0.00360
O34 -0.00277 0.00198 -0.00198
O35 -0.00103 -0.00057 -0.00030
O36 0.00060 0.00007 -0.00165
Se1 0.00423 -0.00725 0.00149
Se2 -0.26151 0.11191 -0.03234
Se3 0.01832 -0.00200 0.00387
Se4 -0.00480 0.00573 -0.00272
Se5 0.00164 0.00123 -0.00026
Se6 0.00343 -0.00035 -0.00234
Se7 -0.00274 0.00197 0.00427
Se8 0.00177 0.00027 0.00650
Se9 -0.00735 -0.00076 -0.00827
Se10 0.00387 -0.00472 -0.00174
Se11 -0.00813 0.00356 0.00552
Se12 0.00411 -0.00055 0.00056
Sr1 0.00378 -0.00050 0.00005
Sr2 0.00251 -0.00213 -0.00051
Sr3 0.00177 -0.00323 -0.00378
Sr4 0.00120 -0.00587 0.00319
Cd1 -0.00544 0.00218 0.00702
Cd2 -0.00983 0.00323 0.00400
Cd3 0.00091 -0.00009 0.00139
Cd4 -0.00157 0.00555 0.00736
Eu1 -0.01541 0.00030 -0.00131
Eu2 0.00221 -0.00185 0.00157
Eu3 0.00933 0.00454 0.00328
Eu4 -0.00368 0.00070 -0.00047

O10 moved by 0.00624 0.01364 0.00004
O1 -0.00245 -0.00181 0.00222
O2 -0.00001 0.00044 -0.00055
O3 0.01183 -0.00352 0.00158
O4 -0.00154 -0.00720 -0.00102
O5 -0.00133 -0.00156 0.00745
O6 0.00069 0.01106 -0.00170
O7 0.00283 0.00270 -0.00129
O8 -0.00080 -0.00064 -0.00101
O9 -0.00381 -0.00149 -0.00111
O10 -0.06263 -0.05897 -0.00992
O11 0.00019 -0.00086 0.00000
O12 0.00303 0.00393 -0.00734
O13 -0.00097 -0.00385 0.00034
O14 0.00114 0.00098 -0.00205
O15 0.00019 -0.00214 0.00065
O16 0.00000 0.00145 0.00134
O17 -0.00110 -0.00029 0.00188
O18 0.00027 0.00130 -0.00077
O19 -0.00013 0.00097 -0.00140
O20 0.00002 -0.00017 0.00022
O21 -0.00117 0.00064 0.00185
O22 -0.00454 0.00292 -0.00130
O23 -0.00192 0.00371 0.00106
O24 -0.00193 0.00097 -0.00335
O25 0.00085 0.00078 -0.00053
O26 -0.00057 0.00460 -0.00236
O27 0.00418 -0.00211 0.00216
O28 -0.00044 -0.00278 0.00229
O29 0.00054 -0.00012 0.00168
O30 0.00000 -0.00003 -0.00080
O31 0.04366 -0.01394 0.00321
O32 0.00397 0.00355 0.00086
O33 -0.00006 0.00244 0.00101
O34 -0.00100 0.00150 0.00010
O35 0.00043 -0.00213 -0.00382
O36 0.00081 0.00032 -0.00176
Se1 0.00748 -0.00251 -0.00038
Se2 0.00362 0.06118 0.00002
Se3 -0.00399 0.00341 0.00006
Se4 -0.00711 -0.00867 0.00260
Se5 -0.00025 0.00277 0.00196
Se6 0.00119 -0.00402 0.00062
Se7 -0.00153 0.00241 0.00095
Se8 0.00000 0.00111 0.00225
Se9 0.00210 -0.00247 0.00364
Se10 0.00223 -0.00279 -0.00215
Se11 -0.00405 0.00240 0.00016
Se12 0.00018 -0.00060 -0.00071
Sr1 -0.00087 -0.00457 0.00049
Sr2 0.00118 -0.00178 -0.00089
Sr3 0.00165 -0.00026 -0.00102
Sr4 0.00035 0.00033 0.00112
Cd1 0.00415 0.00933 0.00819
Cd2 0.00712 0.00566 -0.00484
Cd3 -0.00051 -0.00001 0.00032
Cd4 0.00196 0.00296 -0.00030
Eu1 0.00136 0.00292 0.00150
Eu2 0.00034 -0.00195 0.00127
Eu3 -0.00184 -0.00450 -0.00200
Eu4 -0.00293 -0.00105 -0.00064

O10 moved by -0.00624 -0.01364 -0.00004
O1 -0.00164 -0.00156 0.00229
O2 -0.00031 0.00228 -0.00346
O3 -0.01213 0.00293 -0.00245
O4 0.00215 0.00495 0.00655
O5 0.00075 -0.00340 -0.00414
O6 0.00069 -0.00741 -0.00133
O7 0.00101 -0.00008 -0.00199
O8 -0.00022 0.00131 -0.00058
O9 0.00159 0.00278 0.00331
O10 0.06177 0.06348 0.00786
O11 0.00055 0.00157 0.00231
O12 0.00040 -0.00442 0.00441
O13 0.00273 0.00234 -0.00143
O14 0.00150 0.00090 -0.00205
O15 0.00054 -0.00258 -0.00015
O16 0.00069 -0.00558 0.00481
O17 -0.00107 0.00078 0.00142
O18 0.00021 0.00065 -0.00066
O19 0.00038 0.00039 -0.00164
O20 -0.00003 -0.00003 0.00065
O21 -0.00137 0.00086 0.00214
O22 -0.00381 0.00177 -0.00090
O23 0.00020 -0.00066 -0.00009
O24 0.00104 -0.00070 -0.00210
O25 -0.00098 -0.00260 0.00270
O26 -0.00187 -0.00168 -0.00602
O27 0.00244 -0.00207 0.00019
O28 -0.00050 -0.00231 0.00160
O29 0.00007 -0.00134 0.00155
O30 -0.00138 0.00142 -0.00112
O31 -0.04451 0.01403 -0.00661
O32 -0.00121 -0.00729 -0.00135
O33 0.00072 -0.00168 0.00267
O34 -0.00154 0.00084 -0.00088
O35 -0.00224 0.00205 0.00131
O36 0.00072 0.00102 -0.00150
Se1 0.00205 0.00101 0.00011
Se2 -0.00043 -0.06440 -0.00424
Se3 0.00396 -0.00308 0.00281
Se4 -0.00041 0.01006 -0.00256
Se5 0.00012 -0.00214 0.00062
Se6 0.00275 0.00071 -0.00402
Se7 -0.00166 0.00321 0.00205
Se8 -0.00095 0.00058 0.00080
Se9 -0.00126 0.00011 -0.00689
Se10 0.00190 -0.00317 -0.00132
Se11 -0.00134 0.00686 0.00575
Se12 0.00018 -0.00196 -0.00026
Sr1 0.00173 0.00017 0.00074
Sr2 0.00151 -0.00041 -0.00102
Sr3 -0.00110 0.00236 0.00245
Sr4 -0.00105 0.00352 -0.00066
Cd1 -0.00502 -0.00988 -0.00515
Cd2 -0.00641 -0.00152 0.00399
Cd3 -0.00022 -0.00089 0.00052
Cd4 0.00204 -0.00114 0.00021
Eu1 -0.00432 -0.00164 -0.00047
Eu2 0.00110 -0.00082 0.00146
Eu3 0.00393 0.00069 0.00084
Eu4 -0.00238 0.00080 -0.00103

O10 moved by 0.00225 0.00083 0.01481
O1 -0.00154 -0.00039 0.00026
O2 0.00007 0.00117 -0.00203
O3 0.01275 -0.00235 -0.00406
O4 0.02689 -0.02212 0.01422
O5 0.00267 0.00843 0.01113
O6 0.00034 0.01144 -0.00499
O7 0.00272 0.00226 -0.00058
O8 -0.00026 0.00246 0.00277
O9 0.00540 -0.00809 0.01239
O10 -0.09238 0.01940 -0.12961
O11 -0.00016 0.00097 0.00338
O12 -0.00008 -0.00570 0.00155
O13 -0.00980 -0.00085 0.01027
O14 0.00105 0.00040 0.00262
O15 0.00086 -0.00242 0.00164
O16 0.00085 -0.00289 0.00283
O17 0.00098 0.00131 0.00084
O18 -0.00100 -0.00122 0.00265
O19 0.00002 0.00015 -0.00034
O20 0.00102 -0.00016 0.00096
O21 -0.00015 0.00057 0.00403
O22 -0.00336 0.00216 -0.00019
O23 -0.00049 0.00077 -0.00112
O24 -0.00090 0.00031 -0.00414
O25 -0.00111 -0.00208 0.00352
O26 -0.00087 0.00316 -0.00851
O27 0.00544 -0.00143 0.00263
O28 -0.00078 -0.00283 0.00453
O29 0.00011 -0.00099 0.00274
O30 -0.00005 0.00079 -0.00165
O31 0.01907 0.00758 -0.01071
O32 0.00085 -0.00028 -0.00193
O33 -0.00150 0.00074 -0.00187
O34 -0.00117 0.00090 0.00067
O35 -0.00113 -0.00215 -0.00109
O36 0.00303 -0.00006 0.00219
Se1 0.00385 -0.00062 0.00348
Se2 0.05290 -0.01877 0.06577
Se3 -0.00441 0.00117 0.00102
Se4 -0.00603 -0.00265 0.00772
Se5 -0.00019 0.00551 -0.00411
Se6 0.00095 -0.00208 -0.00258
Se7 -0.00139 0.00295 -0.00267
Se8 -0.00338 0.00114 -0.00634
Se9 0.00070 0.00051 -0.00644
Se10 0.00254 -0.00240 -0.00434
Se11 -0.00672 -0.00066 0.00510
Se12 -0.00210 -0.00158 -0.00234
Sr1 0.00084 -0.00279 0.00377
Sr2 0.00158 -0.00053 -0.00336
Sr3 0.00118 0.00046 0.00162
Sr4 -0.00126 0.00675 0.00024
Cd1 0.00398 0.00629 0.01615
Cd2 -0.00929 0.00386 0.01779
Cd3 -0.00075 -0.00104 -0.00224
Cd4 0.00157 -0.00086 -0.00833
Eu1 0.00160 0.00108 0.00868
Eu2 0.00087 -0.00110 0.00078
Eu3 -0.00186 -0.00454 -0.00049
Eu4 -0.00252 0.00091 -0.00384

O10 moved by -0.00225 -0.00083 -0.01481
O1 -0.00255 -0.00295 0.00426
O2 -0.00040 0.00156 -0.00202
O3 -0.01307 0.00174 0.00307
O4 -0.02715 0.02055 -0.00944
O5 -0.00326 -0.01361 -0.00794
O6 0.00104 -0.00781 0.00182
O7 0.00110 0.00036 -0.00272
O8 -0.00075 -0.00178 -0.00435
O9 -0.00756 0.00916 -0.01000
O10 0.09283 -0.01877 0.12761
O11 0.00091 -0.00024 -0.00106
O12 0.00349 0.00520 -0.00436
O13 0.01131 -0.00064 -0.01109
O14 0.00159 0.00149 -0.00677
O15 -0.00013 -0.00229 -0.00116
O16 -0.00018 -0.00119 0.00329
O17 -0.00313 -0.00081 0.00245
O18 0.00147 0.00315 -0.00406
O19 0.00023 0.00122 -0.00269
O20 -0.00106 -0.00005 -0.00009
O21 -0.00239 0.00094 -0.00003
O22 -0.00502 0.00254 -0.00202
O23 -0.00124 0.00230 0.00210
O24 0.00001 -0.00003 -0.00133
O25 0.00098 0.00025 -0.00135
O26 -0.00156 -0.00019 0.00023
O27 0.00117 -0.00276 -0.00026
O28 -0.00016 -0.00225 -0.00064
O29 0.00051 -0.00046 0.00048
O30 -0.00136 0.00058 -0.00023
O31 -0.01881 -0.00738 0.00765
O32 0.00194 -0.00346 0.00144
O33 0.00219 0.00002 0.00557
O34 -0.00136 0.00144 -0.00144
O35 -0.00065 0.00198 -0.00147
O36 -0.00149 0.00139 -0.00544
Se1 0.00568 -0.00090 -0.00373
Se2 -0.05313 0.01730 -0.07016
Se3 0.00437 -0.00083 0.00187
Se4 -0.00150 0.00410 -0.00767
Se5 0.00006 -0.00476 0.00667
Se6 0.00299 -0.00125 -0.00077
Se7 -0.00182 0.00265 0.00570
Se8 0.00242 0.00054 0.00935
Se9 0.00007 -0.00288 0.00313
Se10 0.00158 -0.00357 0.00085
Se11 0.00136 0.00994 0.00068
Se12 0.00250 -0.00096 0.00134
Sr1 0.00003 -0.00161 -0.00256
Sr2 0.00112 -0.00166 0.00145
Sr3 -0.00063 0.00163 -0.00017
Sr4 0.00056 -0.00298 0.00021
Cd1 -0.00409 -0.00596 -0.01182
Cd2 0.01093 0.00028 -0.01910
Cd3 0.00001 0.00013 0.00310
Cd4 0.00241 0.00271 0.00830
Eu1 -0.00411 0.00100 -0.00809
Eu2 0.00056 -0.00166 0.00197
Eu3 0.00392 0.00071 -0.00071
Eu4 -0.00277 -0.00115 0.00217

O11 moved by 0.01500 -0.00008 0.00000
O1 -0.00225 -0.00229 0.00264
O2 -0.00005 0.00088 -0.00222
O3 -0.00026 -0.00060 -0.00018
O4 0.00354 -0.00113 -0.00621
O5 -0.00183 0.00277 -0.00077
O6 0.00002 0.00201 -0.00171
O7 -0.00057 0.00282 -0.00387
O8 -0.00481 0.00542 0.00568
O9 -0.00100 0.00051 0.00117
O10 -0.00231 0.00221 -0.00042
O11 -0.10469 -0.01334 0.02102
O12 -0.00864 0.02138 0.01726
O13 0.00161 -0.00042 -0.00092
O14 0.01038 -0.00648 0.00388
O15 0.00305 -0.00389 0.00215
O16 0.00029 -0.00124 0.00191
O17 -0.00042 0.00034 0.00169
O18 0.00112 0.00175 -0.00149
O19 0.00013 -0.00112 -0.00149
O20 0.00189 0.00267 0.00160
O21 0.01531 0.00069 0.00680
O22 -0.00391 0.00488 -0.00342
O23 -0.00020 0.00152 0.00022
O24 -0.00015 0.00003 -0.00233
O25 -0.01285 0.02776 0.01571
O26 -0.00111 0.00244 -0.00467
O27 0.00372 -0.00097 0.00108
O28 0.00002 -0.00531 0.00263
O29 -0.00088 -0.00333 0.00268
O30 -0.00102 -0.00063 0.00139
O31 0.00104 0.00175 -0.00194
O32 0.00071 -0.00209 -0.00060
O33 -0.00076 -0.00076 -0.00201
O34 0.00034 -0.00086 0.00017
O35 -0.00055 0.00004 -0.00141
O36 0.00251 0.00111 -0.00107
Se1 0.00480 -0.00049 -0.00048
Se2 0.00203 -0.00494 0.00115
Se3 -0.00050 0.00009 0.00134
Se4 -0.00070 0.00014 0.00175
Se5 -0.00207 0.00033 0.00139
Se6 0.00357 -0.00390 0.00002
Se7 -0.00179 0.00687 -0.00777
Se8 -0.00256 0.00020 0.00199
Se9 0.07490 -0.04619 -0.03372
Se10 0.00180 0.00022 -0.00335
Se11 -0.00423 0.00142 0.00249
Se12 -0.00421 -0.00192 -0.00740
Sr1 -0.00076 -0.00327 -0.00049
Sr2 -0.00254 -0.00369 0.00042
Sr3 -0.00131 0.00102 0.00092
Sr4 -0.00463 0.00372 0.00175
Cd1 0.00097 -0.00007 0.00121
Cd2 0.00287 0.00511 -0.00485
Cd3 0.01137 -0.00130 -0.00754
Cd4 0.02729 0.00864 -0.00208
Eu1 -0.00097 0.00032 0.00073
Eu2 0.00053 0.00005 0.00135
Eu3 0.00005 -0.00048 -0.00110
Eu4 -0.00128 -0.00040 -0.00065

O11 moved by -0.01500 0.00008 0.00000
O1 -0.00185 -0.00108 0.00189
O2 -0.00028 0.00185 -0.00180
O3 -0.00025 0.00003 -0.00074
O4 -0.00297 -0.00099 0.01160
O5 0.00125 -0.00784 0.00417
O6 0.00142 0.00150 -0.00141
O7 0.00441 -0.00016 0.00057
O8 0.00387 -0.00481 -0.00736
O9 -0.00125 0.00077 0.00099
O10 0.00219 0.00054 0.00008
O11 0.10749 0.01768 -0.01669
O12 0.01173 -0.02192 -0.02011
O13 0.00015 -0.00110 -0.00013
O14 -0.00801 0.00859 -0.00815
O15 -0.00235 -0.00080 -0.00170
O16 0.00038 -0.00284 0.00420
O17 -0.00182 0.00012 0.00161
O18 -0.00066 0.00018 0.00007
O19 0.00011 0.00249 -0.00155
O20 -0.00195 -0.00282 -0.00070
O21 -0.01752 0.00081 -0.00280
O22 -0.00447 -0.00014 0.00119
O23 -0.00154 0.00156 0.00076
O24 -0.00074 0.00025 -0.00313
O25 0.01256 -0.02940 -0.01359
O26 -0.00132 0.00049 -0.00364
O27 0.00291 -0.00325 0.00127
O28 -0.00095 0.00021 0.00125
O29 0.00153 0.00193 0.00054
O30 -0.00043 0.00200 -0.00325
O31 -0.00093 -0.00174 -0.00133
O32 0.00209 -0.00169 0.00011
O33 0.00146 0.00151 0.00571
O34 -0.00285 0.00319 -0.00096
O35 -0.00123 -0.00018 -0.00114
O36 -0.00100 0.00020 -0.00221
Se1 0.00474 -0.00103 0.00020
Se2 -0.00076 0.00275 -0.00580
Se3 0.00053 0.00027 0.00154
Se4 -0.00683 0.00132 -0.00171
Se5 0.00197 0.00036 0.00122
Se6 0.00040 0.00055 -0.00337
Se7 -0.00147 -0.00133 0.01094
Se8 0.00162 0.00152 0.00108
Se9 -0.07387 0.04164 0.02907
Se10 0.00232 -0.00617 -0.00013
Se11 -0.00114 0.00791 0.00336
Se12 0.00462 -0.00064 0.00634
Sr1 0.00172 -0.00112 0.00174
Sr2 0.00532 0.00145 -0.00235
Sr3 0.00187 0.00104 0.00048
Sr4 0.00388 0.00002 -0.00129
Cd1 -0.00202 -0.00054 0.00134
Cd2 -0.00201 -0.00098 0.00382
Cd3 -0.01190 0.00006 0.00765
Cd4 -0.02543 -0.00815 0.00221
Eu1 -0.00157 0.00185 -0.00021
Eu2 0.00090 -0.00282 0.00141
Eu3 0.00205 -0.00327 -0.00007
Eu4 -0.00405 0.00022 -0.00105

O11 moved by 0.00624 0.01364 0.00004
O1 -0.00261 -0.00131 0.00192
O2 -0.00058 0.00102 0.00034
O3 0.00100 -0.00199 0.00155
O4 0.00130 -0.00459 -0.00417
O5 0.00322 0.01503 -0.00441
O6 -0.00054 0.00039 0.00033
O7 0.00127 -0.00218 -0.00037
O8 0.00246 0.02485 0.02041
O9 0.00133 0.00091 0.00540
O10 -0.00208 0.00100 0.00050
O11 -0.05772 -0.30207 -0.16107
O12 0.01636 -0.01048 0.02786
O13 0.00108 -0.00105 -0.00018
O14 0.00511 -0.00716 0.00118
O15 0.00182 -0.00333 0.00092
O16 0.00062 -0.00210 0.00328
O17 -0.00061 -0.00061 0.00228
O18 0.00537 0.00678 -0.00432
O19 0.00050 0.00269 -0.00174
O20 0.00196 -0.00136 -0.00032
O21 0.00083 -0.00230 0.00050
O22 -0.00429 0.00163 -0.00240
O23 -0.00061 0.00295 0.00128
O24 -0.00049 0.00068 -0.00149
O25 0.01738 0.04244 0.00027
O26 0.00037 0.00510 -0.00646
O27 0.00632 0.00104 0.00147
O28 -0.00195 -0.00027 0.00082
O29 -0.00237 -0.00270 0.00056
O30 0.00082 -0.00108 -0.00143
O31 0.00061 0.00068 -0.00141
O32 0.00117 0.00049 0.00139
O33 0.00019 0.00203 0.00630
O34 -0.00453 0.00372 -0.00100
O35 -0.00087 0.00134 -0.00148
O36 0.00333 0.00193 -0.00074
Se1 0.00474 -0.00219 -0.00103
Se2 0.00227 -0.00309 -0.00150
Se3 -0.00114 0.00156 -0.00055
Se4 -0.00366 -0.00020 -0.00525
Se5 -0.00084 -0.00032 0.00007
Se6 0.00315 0.00068 0.00050
Se7 0.00014 0.00741 -0.00334
Se8 -0.00524 -0.00864 -0.00267
Se9 -0.00229 0.23989 0.12178
Se10 0.00503 -0.00645 0.00030
Se11 -0.01007 -0.00611 0.00172
Se12 -0.00178 0.00032 0.00053
Sr1 -0.00489 -0.00421 -0.00343
Sr2 -0.00769 -0.00269 0.00314
Sr3 0.00001 0.00134 0.00023
Sr4 0.00404 0.00183 0.00082
Cd1 -0.00029 0.00182 -0.00115
Cd2 0.00433 0.01031 0.00408
Cd3 0.00684 0.00233 -0.00449
Cd4 0.01208 0.00840 0.00102
Eu1 -0.00247 -0.00004 -0.00014
Eu2 0.00197 -0.00213 0.00019
Eu3 0.00084 -0.00333 -0.00042
Eu4 -0.00021 -0.00868 0.00405

O11 moved by -0.00624 -0.01364 -0.00004
O1 -0.00148 -0.00205 0.00261
O2 0.00026 0.00172 -0.00435
O3 -0.00148 0.00139 -0.00243
O4 -0.00069 0.00246 0.00938
O5 -0.00382 -0.02023 0.00793
O6 0.00196 0.00309 -0.00342
O7 0.00258 0.00476 -0.00282
O8 -0.00351 -0.02452 -0.02247
O9 -0.00359 0.00040 -0.00327
O10 0.00190 0.00177 -0.00083
O11 0.06177 0.28704 0.15051
O12 -0.01288 0.00977 -0.03035
O13 0.00067 -0.00046 -0.00086
O14 -0.00239 0.00909 -0.00530
O15 -0.00107 -0.00141 -0.00042
O16 0.00004 -0.00201 0.00288
O17 -0.00161 0.00107 0.00103
O18 -0.00489 -0.00484 0.00286
O19 -0.00024 -0.00132 -0.00131
O20 -0.00199 0.00113 0.00116
O21 -0.00351 0.00377 0.00342
O22 -0.00411 0.00303 0.00021
O23 -0.00112 0.00013 -0.00029
O24 -0.00039 -0.00041 -0.00395
O25 -0.01709 -0.04258 0.00222
O26 -0.00282 -0.00218 -0.00179
O27 0.00027 -0.00520 0.00088
O28 0.00102 -0.00479 0.00303
O29 0.00299 0.00122 0.00267
O30 -0.00221 0.00248 -0.00051
O31 -0.00049 -0.00064 -0.00186
O32 0.00162 -0.00426 -0.00185
O33 0.00050 -0.00127 -0.00255
O34 0.00198 -0.00138 0.00021
O35 -0.00092 -0.00146 -0.00107
O36 -0.00182 -0.00057 -0.00254
Se1 0.00479 0.00068 0.00074
Se2 -0.00094 0.00084 -0.00311
Se3 0.00115 -0.00120 0.00342
Se4 -0.00386 0.00166 0.00521
Se5 0.00075 0.00098 0.00252
Se6 0.00084 -0.00392 -0.00387
Se7 -0.00340 -0.00176 0.00631
Se8 0.00432 0.01027 0.00572
Se9 0.00164 -0.22630 -0.11289
Se10 -0.00092 0.00047 -0.00374
Se11 0.00470 0.01533 0.00408
Se12 0.00220 -0.00287 -0.00142
Sr1 0.00577 -0.00019 0.00463
Sr2 0.01031 0.00056 -0.00501
Sr3 0.00054 0.00072 0.00113
Sr4 -0.00473 0.00195 -0.00031
Cd1 -0.00077 -0.00246 0.00367
Cd2 -0.00351 -0.00612 -0.00507
Cd3 -0.00767 -0.00332 0.00539
Cd4 -0.01022 -0.00756 -0.00092
Eu1 -0.00007 0.00219 0.00064
Eu2 -0.00055 -0.00062 0.00255
Eu3 0.00129 -0.00047 -0.00076
Eu4 -0.00502 0.00840 -0.00564

O11 moved by 0.00225 0.00083 0.01481
O1 -0.00248 -0.00230 0.00300
O2 -0.00076 0.00149 0.00159
O3 0.00169 -0.00152 0.00306
O4 -0.00308 -0.00206 0.00412
O5 -0.00244 -0.00470 -0.00003
O6 -0.00057 0.00014 0.00154
O7 0.00219 -0.00484 0.00817
O8 0.00556 0.02251 0.01327
O9 0.00120 0.00071 0.00537
O10 -0.00127 0.00056 0.00223
O11 0.00056 -0.20130 -0.19380
O12 0.01622 0.02040 0.03715
O13 0.00090 -0.00086 0.00064
O14 0.00538 -0.00313 -0.00344
O15 0.00200 -0.00355 0.00057
O16 -0.00013 -0.00368 0.00790
O17 -0.00093 -0.00058 0.00312
O18 0.00349 0.00494 -0.00332
O19 0.00037 0.00141 -0.00283
O20 0.00131 -0.00178 -0.00161
O21 -0.00663 -0.00012 -0.00590
O22 -0.00619 -0.00038 0.00037
O23 -0.00055 0.00265 0.00167
O24 0.00001 0.00026 -0.00057
O25 0.01602 0.00238 -0.02073
O26 -0.00068 0.00268 -0.00382
O27 0.00274 -0.00060 0.00011
O28 -0.00173 0.00052 -0.00087
O29 0.00002 -0.00280 0.00074
O30 0.00401 0.00042 -0.00293
O31 -0.00047 -0.00096 -0.00091
O32 0.00095 0.00055 0.00203
O33 0.00030 0.00200 0.00643
O34 -0.00326 0.00273 -0.00196
O35 -0.00103 0.00069 -0.00097
O36 0.00216 0.00146 -0.00143
Se1 0.00488 -0.00099 -0.00289
Se2 0.00226 0.00015 -0.00518
Se3 -0.00136 0.00179 -0.00218
Se4 -0.00308 -0.00024 -0.00662
Se5 0.00004 -0.00021 0.00021
Se6 0.00585 0.00680 -0.00545
Se7 -0.00538 0.00662 -0.00109
Se8 -0.00322 -0.00652 -0.00360
Se9 -0.01860 0.15927 0.14912
Se10 0.00303 -0.00502 0.00345
Se11 -0.00278 0.00251 0.00378
Se12 -0.00199 -0.00133 0.00591
Sr1 -0.00599 -0.00414 -0.00458
Sr2 -0.00173 -0.00083 0.00319
Sr3 0.00130 0.00088 -0.00161
Sr4 0.00385 0.00142 0.00155
Cd1 -0.00243 -0.00021 -0.00368
Cd2 -0.00181 0.01322 -0.00710
Cd3 -0.00475 0.00117 0.01084
Cd4 -0.00147 -0.00102 0.00778
Eu1 -0.00254 0.00136 -0.00229
Eu2 0.00152 -0.00168 -0.00049
Eu3 0.00156 -0.00298 -0.00046
Eu4 -0.00200 -0.00337 0.00344

O11 moved by -0.00225 -0.00083 -0.01481
O1 -0.00161 -0.00106 0.00152
O2 0.00044 0.00124 -0.00559
O3 -0.00217 0.00091 -0.00396
O4 0.00367 -0.00009 0.00103
O5 0.00183 -0.00025 0.00334
O6 0.00198 0.00336 -0.00465
O7 0.00164 0.00755 -0.01166
O8 -0.00676 -0.02219 -0.01502
O9 -0.00345 0.00057 -0.00322
O10 0.00109 0.00220 -0.00257
O11 -0.00105 0.19198 0.19223
O12 -0.01241 -0.01974 -0.03866
O13 0.00084 -0.00067 -0.00168
O14 -0.00272 0.00498 -0.00061
O15 -0.00127 -0.00117 -0.00005
O16 0.00080 -0.00038 -0.00179
O17 -0.00128 0.00103 0.00018
O18 -0.00303 -0.00301 0.00190
O19 -0.00012 -0.00004 -0.00021
O20 -0.00133 0.00157 0.00246
O21 0.00402 0.00164 0.00989
O22 -0.00215 0.00511 -0.00259
O23 -0.00117 0.00044 -0.00069
O24 -0.00090 0.00002 -0.00488
O25 -0.01606 -0.00429 0.02275
O26 -0.00174 0.00030 -0.00453
O27 0.00389 -0.00361 0.00225
O28 0.00081 -0.00563 0.00476
O29 0.00058 0.00136 0.00248
O30 -0.00540 0.00097 0.00101
O31 0.00059 0.00099 -0.00237
O32 0.00183 -0.00430 -0.00251
O33 0.00038 -0.00123 -0.00273
O34 0.00073 -0.00039 0.00117
O35 -0.00075 -0.00081 -0.00157
O36 -0.00064 -0.00012 -0.00184
Se1 0.00466 -0.00054 0.00261
Se2 -0.00093 -0.00242 0.00057
Se3 0.00135 -0.00141 0.00506
Se4 -0.00440 0.00167 0.00662
Se5 -0.00015 0.00089 0.00236
Se6 -0.00195 -0.01021 0.00211
Se7 0.00225 -0.00101 0.00405
Se8 0.00231 0.00819 0.00663
Se9 0.01922 -0.15184 -0.14825
Se10 0.00111 -0.00094 -0.00696
Se11 -0.00264 0.00673 0.00208
Se12 0.00239 -0.00120 -0.00683
Sr1 0.00684 -0.00029 0.00581
Sr2 0.00445 -0.00136 -0.00513
Sr3 -0.00076 0.00118 0.00300
Sr4 -0.00458 0.00236 -0.00105
Cd1 0.00142 -0.00038 0.00623
Cd2 0.00267 -0.00893 0.00613
Cd3 0.00500 -0.00267 -0.01099
Cd4 0.00557 0.00290 -0.00784
Eu1 0.00001 0.00078 0.00281
Eu2 -0.00010 -0.00108 0.00323
Eu3 0.00054 -0.00080 -0.00069
Eu4 -0.00332 0.00313 -0.00512

O12 moved by 0.01500 -0.00008 0.00000
O1 -0.00216 -0.00227 0.00225
O2 0.00017 0.00030 0.00204
O3 0.00258 -0.00471 0.00622
O4 0.00513 0.00063 -0.00121
O5 -0.00007 -0.00053 0.00050
O6 -0.00031 0.00191 -0.00133
O7 0.00134 0.00055 0.00042
O8 -0.00037 0.00292 0.00135
O9 -0.00069 0.00024 0.00283
O10 -0.00136 0.00341 -0.00188
O11 -0.00967 0.02109 0.01596
O12 -0.17147 0.03613 -0.16545
O13 0.00128 -0.00076 -0.00033
O14 0.00588 0.00185 0.00079
O15 0.00182 -0.00305 0.00159
O16 -0.00075 -0.00091 0.00836
O17 0.00113 -0.00208 0.00403
O18 -0.00028 0.00099 -0.00012
O19 0.00055 0.00026 -0.00181
O20 0.00862 -0.00010 -0.00362
O21 -0.00362 0.00070 -0.00382
O22 -0.00423 0.00233 -0.00010
O23 0.00283 0.00438 0.00080
O24 0.00049 0.00010 -0.00114
O25 -0.03711 -0.00168 -0.00362
O26 -0.00114 0.00510 -0.00677
O27 0.00266 -0.00195 0.00009
O28 -0.00059 -0.00273 0.00205
O29 0.00127 -0.00138 0.00374
O30 0.01071 -0.00775 -0.00430
O31 0.00138 0.00159 -0.00231
O32 0.00047 -0.00181 -0.00027
O33 -0.00030 -0.00262 -0.00242
O34 0.00006 -0.00103 -0.00082
O35 -0.00062 -0.00046 -0.00065
O36 0.00175 0.00023 -0.00143
Se1 0.00458 -0.00238 -0.00228
Se2 -0.00150 -0.00420 0.00302
Se3 -0.00332 0.00352 -0.00210
Se4 0.00169 0.00001 0.00271
Se5 -0.00093 0.00072 0.00088
Se6 0.00304 0.00010 -0.00532
Se7 -0.00372 0.00342 -0.00264
Se8 -0.00058 0.00014 -0.00081
Se9 0.17919 -0.06656 0.13744
Se10 0.00155 -0.00209 -0.00126
Se11 -0.00284 0.00202 0.00705
Se12 -0.00611 0.00084 0.00863
Sr1 0.01549 0.00289 0.00895
Sr2 0.00272 -0.00348 0.00150
Sr3 -0.00144 0.00087 -0.00079
Sr4 -0.00870 0.00331 0.00360
Cd1 0.00148 -0.00045 -0.00057
Cd2 0.00603 0.01277 -0.00022
Cd3 0.00457 -0.00226 -0.00368
Cd4 -0.00278 -0.00345 0.00011
Eu1 -0.00100 0.00012 -0.00038
Eu2 0.00006 -0.00011 -0.00006
Eu3 -0.00023 0.00111 -0.00038
Eu4 -0.00257 0.00421 -0.00304

O12 moved by -0.01500 0.00008 0.00000
O1 -0.00193 -0.00109 0.00228
O2 -0.00049 0.00241 -0.00602
O3 -0.00308 0.00406 -0.00704
O4 -0.00460 -0.00282 0.00644
O5 -0.00050 -0.00441 0.00287
O6 0.00176 0.00159 -0.00178
O7 0.00250 0.00208 -0.00370
O8 -0.00065 -0.00225 -0.00294
O9 -0.00156 0.00104 -0.00064
O10 0.00128 -0.00065 0.00151
O11 0.01071 -0.02044 -0.01360
O12 0.17596 -0.04038 0.16953
O13 0.00048 -0.00076 -0.00072
O14 -0.00324 0.00002 -0.00495
O15 -0.00109 -0.00167 -0.00110
O16 0.00139 -0.00315 -0.00217
O17 -0.00334 0.00250 -0.00070
O18 0.00075 0.00096 -0.00132
O19 -0.00031 0.00112 -0.00124
O20 -0.00849 -0.00014 0.00440
O21 0.00105 0.00079 0.00776
O22 -0.00415 0.00238 -0.00211
O23 -0.00452 -0.00125 0.00020
O24 -0.00137 0.00018 -0.00429
O25 0.03743 -0.00018 0.00594
O26 -0.00130 -0.00212 -0.00157
O27 0.00398 -0.00227 0.00225
O28 -0.00034 -0.00235 0.00182
O29 -0.00066 -0.00006 -0.00055
O30 -0.01202 0.00896 0.00238
O31 -0.00124 -0.00156 -0.00095
O32 0.00235 -0.00200 -0.00022
O33 0.00099 0.00342 0.00616
O34 -0.00261 0.00339 0.00003
O35 -0.00116 0.00033 -0.00189
O36 -0.00023 0.00110 -0.00185
Se1 0.00496 0.00081 0.00198
Se2 0.00274 0.00199 -0.00774
Se3 0.00333 -0.00313 0.00496
Se4 -0.00927 0.00149 -0.00270
Se5 0.00082 -0.00004 0.00170
Se6 0.00092 -0.00343 0.00195
Se7 0.00052 0.00221 0.00570
Se8 -0.00036 0.00156 0.00387
Se9 -0.18163 0.06724 -0.14887
Se10 0.00259 -0.00388 -0.00221
Se11 -0.00257 0.00723 -0.00118
Se12 0.00650 -0.00329 -0.00954
Sr1 -0.01355 -0.00672 -0.00677
Sr2 0.00003 0.00126 -0.00338
Sr3 0.00197 0.00119 0.00217
Sr4 0.00797 0.00044 -0.00314
Cd1 -0.00250 -0.00016 0.00311
Cd2 -0.00497 -0.00823 -0.00079
Cd3 -0.00527 0.00135 0.00451
Cd4 0.00670 0.00530 -0.00011
Eu1 -0.00154 0.00202 0.00090
Eu2 0.00136 -0.00264 0.00281
Eu3 0.00232 -0.00487 -0.00079
Eu4 -0.00277 -0.00447 0.00139

O12 moved by 0.00624 0.01364 0.00004
O1 -0.00149 -0.00031 0.00133
O2 -0.00066 0.00155 -0.00253
O3 -0.00471 -0.00151 -0.00469
O4 0.00329 -0.00191 0.00407
O5 0.00479 0.00672 0.00302
O6 -0.00197 -0.00015 0.00021
O7 0.00143 -0.00060 -0.00099
O8 -0.00054 0.00180 0.00019
O9 -0.00127 0.00130 0.00058
O10 0.00854 0.00218 -0.00724
O11 0.01580 -0.00998 0.02379
O12 -0.03794 -0.11220 -0.00348
O13 0.00125 -0.00091 -0.00127
O14 0.00152 -0.00014 -0.00155
O15 0.00061 -0.00262 0.00034
O16 0.00048 -0.00146 0.00528
O17 -0.00096 -0.00313 0.00281
O18 0.00162 0.00248 -0.00178
O19 0.00050 0.00186 -0.00127
O20 0.00469 -0.00489 -0.00208
O21 -0.00048 -0.00080 0.00295
O22 -0.00386 0.00147 -0.00117
O23 0.00087 0.00406 0.00097
O24 -0.00058 0.00066 -0.00268
O25 -0.01612 0.00951 -0.02516
O26 0.00033 0.00589 -0.00655
O27 0.00453 -0.00045 0.00143
O28 -0.00074 -0.00211 0.00242
O29 -0.00049 -0.00135 0.00145
O30 -0.01280 -0.00049 0.00241
O31 0.00188 0.00192 -0.00164
O32 0.00000 0.00113 0.00101
O33 -0.00202 0.00116 0.00240
O34 -0.00229 0.00211 -0.00015
O35 -0.00098 0.00069 -0.00147
O36 0.00102 0.00143 -0.00155
Se1 0.00417 -0.00413 0.00040
Se2 -0.00610 -0.00080 -0.00245
Se3 0.00366 0.00056 0.00211
Se4 0.00057 0.00101 -0.00261
Se5 -0.00010 -0.00040 0.00142
Se6 0.00240 0.00101 -0.00206
Se7 -0.00157 0.00393 0.00056
Se8 -0.00115 -0.00077 0.00189
Se9 0.02156 0.05415 -0.00034
Se10 0.00283 -0.00466 -0.00256
Se11 -0.00679 -0.00310 0.00691
Se12 0.00019 0.00664 -0.00279
Sr1 0.01333 0.00810 0.00867
Sr2 -0.00255 -0.00119 0.00114
Sr3 0.00003 0.00171 0.00071
Sr4 -0.00013 0.00253 0.00048
Cd1 -0.00024 0.00131 0.00300
Cd2 0.00659 0.04400 -0.00284
Cd3 0.00117 -0.00069 -0.00131
Cd4 -0.00047 -0.00037 -0.00129
Eu1 -0.00204 -0.00165 0.00077
Eu2 0.00113 -0.00203 0.00085
Eu3 0.00156 -0.00453 -0.00014
Eu4 -0.00121 -0.00354 0.00013

O12 moved by -0.00624 -0.01364 -0.00004
O1 -0.00263 -0.00301 0.00317
O2 0.00033 0.00116 -0.00144
O3 0.00426 0.00088 0.00389
O4 -0.00276 -0.00024 0.00110
O5 -0.00547 -0.01183 0.00028
O6 0.00336 0.00364 -0.00328
O7 0.00242 0.00323 -0.00228
O8 -0.00047 -0.00110 -0.00177
O9 -0.00096 -0.00003 0.00163
O10 -0.00882 0.00057 0.00703
O11 -0.01507 0.01098 -0.02191
O12 0.03919 0.11639 -0.00222
O13 0.00049 -0.00061 0.00025
O14 0.00117 0.00204 -0.00256
O15 0.00014 -0.00211 0.00018
O16 0.00018 -0.00262 0.00091
O17 -0.00124 0.00356 0.00053
O18 -0.00115 -0.00054 0.00035
O19 -0.00025 -0.00050 -0.00179
O20 -0.00469 0.00466 0.00290
O21 -0.00214 0.00233 0.00101
O22 -0.00451 0.00323 -0.00102
O23 -0.00258 -0.00095 0.00002
O24 -0.00030 -0.00038 -0.00276
O25 0.01569 -0.01137 0.02677
O26 -0.00273 -0.00287 -0.00177
O27 0.00205 -0.00375 0.00090
O28 -0.00019 -0.00297 0.00145
O29 0.00113 -0.00010 0.00180
O30 0.01150 0.00193 -0.00437
O31 -0.00177 -0.00190 -0.00163
O32 0.00277 -0.00487 -0.00147
O33 0.00268 -0.00041 0.00131
O34 -0.00023 0.00020 -0.00064
O35 -0.00081 -0.00082 -0.00106
O36 0.00051 -0.00010 -0.00172
Se1 0.00535 0.00259 -0.00069
Se2 0.00746 -0.00145 -0.00218
Se3 -0.00367 -0.00016 0.00072
Se4 -0.00803 0.00043 0.00260
Se5 -0.00001 0.00109 0.00114
Se6 0.00156 -0.00433 -0.00134
Se7 -0.00165 0.00169 0.00241
Se8 0.00021 0.00247 0.00114
Se9 -0.01904 -0.05759 -0.00079
Se10 0.00128 -0.00129 -0.00090
Se11 0.00140 0.01234 -0.00100
Se12 0.00025 -0.00920 0.00190
Sr1 -0.01183 -0.01242 -0.00689
Sr2 0.00530 -0.00101 -0.00305
Sr3 0.00052 0.00034 0.00064
Sr4 -0.00064 0.00124 0.00007
Cd1 -0.00079 -0.00191 -0.00051
Cd2 -0.00551 -0.04368 0.00279
Cd3 -0.00186 -0.00024 0.00209
Cd4 0.00439 0.00216 0.00135
Eu1 -0.00051 0.00380 -0.00030
Eu2 0.00030 -0.00071 0.00187
Eu3 0.00056 0.00076 -0.00101
Eu4 -0.00409 0.00337 -0.00182

O12 moved by 0.00225 0.00083 0.01481
O1 -0.00233 -0.00190 0.00164
O2 0.00045 -0.00001 0.00464
O3 0.00811 -0.00740 0.01065
O4 0.00117 -0.00028 -0.00503
O5 -0.00114 -0.00233 -0.00157
O6 -0.00345 0.00034 0.00172
O7 0.00214 0.00082 0.00256
O8 -0.00039 0.00540 0.00357
O9 0.00065 -0.00074 0.00555
O10 -0.00879 -0.00055 0.00361
O11 0.01823 0.02508 0.03753
O12 -0.18026 0.06859 -0.30815
O13 -0.00003 -0.00149 0.00191
O14 0.00538 0.00027 0.00050
O15 0.00151 -0.00318 0.00280
O16 0.00005 -0.00143 0.01111
O17 0.00138 -0.00115 0.00403
O18 -0.00145 -0.00035 0.00141
O19 -0.00019 0.00012 -0.00225
O20 0.00123 -0.00006 -0.00414
O21 -0.00760 0.00269 -0.00156
O22 -0.00383 0.00199 0.00195
O23 0.00240 0.00460 0.00065
O24 -0.00006 0.00031 -0.00060
O25 -0.01209 -0.02604 0.02394
O26 -0.00020 0.00505 -0.00902
O27 0.00219 -0.00261 -0.00126
O28 -0.00074 -0.00188 0.00230
O29 0.00198 -0.00129 0.00423
O30 0.00711 -0.00079 -0.00824
O31 -0.00051 -0.00007 -0.00275
O32 -0.00227 0.00423 0.00281
O33 -0.00381 0.00246 -0.00174
O34 -0.00050 -0.00008 -0.00206
O35 -0.00042 -0.00018 0.00109
O36 0.00237 -0.00055 0.00021
Se1 0.00501 -0.00233 -0.00243
Se2 0.00704 -0.00302 0.00326
Se3 -0.00657 0.00427 -0.00336
Se4 0.00616 -0.00298 -0.00232
Se5 -0.00074 0.00122 -0.00216
Se6 0.00240 0.00033 -0.00941
Se7 -0.00423 0.00382 -0.00401
Se8 -0.00076 0.00051 -0.00395
Se9 0.15386 -0.07376 0.22207
Se10 0.00215 -0.00295 -0.00050
Se11 -0.00191 0.00383 0.00961
Se12 0.00068 -0.00362 0.00914
Sr1 0.01041 0.00155 0.01265
Sr2 0.00823 -0.00128 -0.00234
Sr3 0.00020 0.00066 -0.00267
Sr4 -0.00406 0.00305 0.00602
Cd1 0.00054 0.00089 -0.00546
Cd2 0.00194 0.00662 0.00559
Cd3 0.00629 -0.00497 -0.00886
Cd4 -0.00677 -0.00506 0.00320
Eu1 -0.00237 0.00091 -0.00209
Eu2 0.00072 -0.00062 -0.00275
Eu3 0.00069 -0.00182 0.00277
Eu4 -0.00509 0.00713 -0.00402

O12 moved by -0.00225 -0.00083 -0.01481
O1 -0.00175 -0.00145 0.00286
O2 -0.00076 0.00273 -0.00864
O3 -0.00854 0.00670 -0.01141
O4 -0.00049 -0.00185 0.01022
O5 0.00061 -0.00259 0.00496
O6 0.00484 0.00314 -0.00483
O7 0.00171 0.00183 -0.00587
O8 -0.00063 -0.00479 -0.00521
O9 -0.00291 0.00203 -0.00340
O10 0.00865 0.00329 -0.00401
O11 -0.01828 -0.02483 -0.03654
O12 0.19783 -0.07825 0.32540
O13 0.00178 -0.00003 -0.00296
O14 -0.00277 0.00163 -0.00462
O15 -0.00079 -0.00154 -0.00231
O16 0.00062 -0.00264 -0.00498
O17 -0.00359 0.00159 -0.00073
O18 0.00193 0.00230 -0.00286
O19 0.00043 0.00126 -0.00078
O20 -0.00134 -0.00015 0.00500
O21 0.00507 -0.00120 0.00560
O22 -0.00453 0.00271 -0.00417
O23 -0.00408 -0.00147 0.00034
O24 -0.00083 -0.00003 -0.00486
O25 0.01188 0.02488 -0.02242
O26 -0.00224 -0.00209 0.00068
O27 0.00446 -0.00159 0.00363
O28 -0.00019 -0.00321 0.00160
O29 -0.00138 -0.00016 -0.00102
O30 -0.00868 0.00223 0.00633
O31 0.00065 0.00012 -0.00053
O32 0.00500 -0.00790 -0.00326
O33 0.00450 -0.00175 0.00536
O34 -0.00204 0.00243 0.00128
O35 -0.00136 0.00006 -0.00363
O36 -0.00085 0.00189 -0.00349
Se1 0.00452 0.00076 0.00217
Se2 -0.00579 0.00076 -0.00782
Se3 0.00659 -0.00391 0.00626
Se4 -0.01353 0.00445 0.00245
Se5 0.00064 -0.00054 0.00474
Se6 0.00154 -0.00367 0.00608
Se7 0.00105 0.00180 0.00705
Se8 -0.00018 0.00120 0.00703
Se9 -0.16753 0.07977 -0.24426
Se10 0.00199 -0.00302 -0.00301
Se11 -0.00351 0.00542 -0.00377
Se12 -0.00021 0.00107 -0.01020
Sr1 -0.00850 -0.00551 -0.01084
Sr2 -0.00556 -0.00089 0.00038
Sr3 0.00034 0.00140 0.00406
Sr4 0.00335 0.00073 -0.00555
Cd1 -0.00155 -0.00148 0.00801
Cd2 -0.00104 -0.00236 -0.00654
Cd3 -0.00710 0.00410 0.00973
Cd4 0.01082 0.00695 -0.00328
Eu1 -0.00018 0.00121 0.00263
Eu2 0.00072 -0.00214 0.00548
Eu3 0.00142 -0.00197 -0.00391
Eu4 -0.00018 -0.00742 0.00236

O13 moved by 0.01500 -0.00008 0.00000
O1 -0.00156 -0.00165 0.00182
O2 0.00315 0.00156 0.00104
O3 0.00393 -0.00144 -0.00035
O4 -0.00050 -0.00110 -0.00107
O5 -0.00067 -0.00347 0.00079
O6 0.00398 0.01523 -0.01075
O7 0.00665 0.00523 -0.00027
O8 -0.00088 0.00216 0.00377
O9 0.01015 -0.01781 0.00846
O10 -0.00208 0.00028 -0.01057
O11 0.00111 0.00026 0.00109
O12 0.00209 -0.00003 -0.00240
O13 -0.19461 -0.07211 0.12844
O14 -0.00075 0.00010 0.00166
O15 -0.00287 -0.00124 0.00052
O16 0.00096 -0.00213 0.00303
O17 0.00193 0.00028 0.00395
O18 -0.00247 -0.00061 0.00212
O19 0.00124 0.00288 -0.00206
O20 -0.00066 -0.00187 -0.00071
O21 -0.00149 -0.00136 -0.00367
O22 -0.00087 0.00068 -0.00035
O23 -0.00069 0.00075 0.00085
O24 -0.00005 -0.00166 -0.00241
O25 0.00026 -0.00004 0.00046
O26 -0.00096 0.00182 -0.00508
O27 0.00206 -0.00121 -0.00048
O28 0.00448 0.00062 -0.00336
O29 0.00156 0.00670 0.00362
O30 0.00011 0.00143 -0.00265
O31 -0.00244 -0.00205 -0.00102
O32 0.00185 0.00275 0.00112
O33 -0.00075 0.00185 -0.00094
O34 -0.00184 0.00231 -0.00158
O35 -0.01286 0.02480 0.00699
O36 -0.03949 -0.00072 -0.00379
Se1 0.00376 0.00030 0.00039
Se2 0.00876 -0.00080 0.00392
Se3 -0.00507 0.00013 -0.00195
Se4 -0.00727 -0.00506 0.00552
Se5 0.19597 0.06105 -0.13240
Se6 -0.00177 -0.00423 -0.00227
Se7 0.00373 -0.00163 -0.00415
Se8 -0.00344 0.00210 -0.01003
Se9 -0.00043 -0.00175 -0.00037
Se10 0.00127 -0.00555 0.00282
Se11 -0.00114 0.00444 0.00401
Se12 0.00249 -0.00060 0.00480
Sr1 -0.00095 -0.00165 0.00123
Sr2 0.00120 0.00071 -0.00179
Sr3 0.01449 -0.00849 0.00362
Sr4 0.00089 0.00088 0.00115
Cd1 0.01459 0.00048 0.00310
Cd2 -0.00208 0.00282 0.00159
Cd3 -0.00781 0.00162 0.00041
Cd4 0.00598 0.00345 0.00226
Eu1 0.00333 0.00566 -0.00093
Eu2 -0.00401 -0.00643 -0.00048
Eu3 0.00168 -0.00290 0.00088
Eu4 -0.00114 -0.00576 0.00247

O13 moved by -0.01500 0.00008 0.00000
O1 -0.00253 -0.00172 0.00271
O2 -0.00344 0.00117 -0.00505
O3 -0.00444 0.00085 -0.00051
O4 0.00109 -0.00105 0.00629
O5 0.00005 -0.00155 0.00257
O6 -0.00257 -0.01154 0.00756
O7 -0.00273 -0.00252 -0.00301
O8 -0.00012 -0.00151 -0.00534
O9 -0.01226 0.01875 -0.00623
O10 0.00190 0.00244 0.01009
O11 -0.00035 0.00047 0.00123
O12 0.00130 -0.00050 -0.00043
O13 0.19652 0.07474 -0.13600
O14 0.00337 0.00179 -0.00580
O15 0.00357 -0.00351 -0.00005
O16 -0.00029 -0.00195 0.00308
O17 -0.00417 0.00019 -0.00066
O18 0.00293 0.00255 -0.00353
O19 -0.00099 -0.00152 -0.00098
O20 0.00063 0.00167 0.00157
O21 -0.00105 0.00288 0.00766
O22 -0.00745 0.00401 -0.00186
O23 -0.00104 0.00233 0.00014
O24 -0.00083 0.00193 -0.00303
O25 -0.00039 -0.00177 0.00170
O26 -0.00147 0.00114 -0.00323
O27 0.00455 -0.00300 0.00282
O28 -0.00543 -0.00573 0.00725
O29 -0.00093 -0.00809 -0.00039
O30 -0.00150 -0.00005 0.00074
O31 0.00255 0.00206 -0.00221
O32 0.00094 -0.00646 -0.00158
O33 0.00144 -0.00108 0.00463
O34 -0.00068 0.00003 0.00079
O35 0.01127 -0.02487 -0.00968
O36 0.04152 0.00220 0.00050
Se1 0.00577 -0.00181 -0.00067
Se2 -0.00734 -0.00143 -0.00853
Se3 0.00507 0.00025 0.00480
Se4 -0.00025 0.00648 -0.00551
Se5 -0.19978 -0.06529 0.14270
Se6 0.00569 0.00086 -0.00107
Se7 -0.00686 0.00721 0.00718
Se8 0.00249 -0.00038 0.01303
Se9 0.00121 -0.00064 -0.00292
Se10 0.00285 -0.00040 -0.00630
Se11 -0.00424 0.00484 0.00183
Se12 -0.00212 -0.00194 -0.00577
Sr1 0.00183 -0.00276 -0.00001
Sr2 0.00149 -0.00289 -0.00011
Sr3 -0.01405 0.01108 -0.00246
Sr4 -0.00158 0.00288 -0.00067
Cd1 -0.01301 -0.00083 -0.00127
Cd2 0.00292 0.00142 -0.00262
Cd3 0.00708 -0.00254 0.00044
Cd4 -0.00195 -0.00159 -0.00228
Eu1 -0.00581 -0.00356 0.00140
Eu2 0.00541 0.00366 0.00322
Eu3 0.00042 -0.00088 -0.00204
Eu4 -0.00416 0.00546 -0.00410

O13 moved by 0.00624 0.01364 0.00004
O1 -0.00162 -0.00078 0.00106
O2 0.00169 0.00066 0.00113
O3 0.00130 -0.00139 -0.00030
O4 0.00030 -0.00255 -0.00106
O5 -0.00096 -0.00340 0.00078
O6 0.00967 0.01701 -0.01390
O7 0.00548 0.00369 -0.00062
O8 -0.00180 -0.00012 0.00108
O9 -0.00363 -0.00495 0.00378
O10 -0.00162 -0.00187 -0.00426
O11 0.00099 -0.00012 0.00101
O12 0.00187 -0.00032 -0.00248
O13 -0.14435 -0.16403 0.16016
O14 -0.00070 -0.00074 0.00362
O15 0.00124 0.00382 0.00451
O16 0.00012 -0.00073 0.00254
O17 -0.00227 -0.00268 0.00173
O18 -0.00143 0.00171 0.00029
O19 0.00076 0.00294 -0.00172
O20 -0.00034 -0.00213 -0.00060
O21 -0.00114 -0.00094 -0.00159
O22 -0.00452 0.00184 0.00072
O23 -0.00192 0.00340 -0.00119
O24 -0.00023 0.00352 -0.00302
O25 0.00012 0.00057 0.00037
O26 -0.00115 0.00257 -0.00482
O27 0.00148 -0.00085 -0.00115
O28 0.00282 -0.00104 -0.00186
O29 0.00384 0.01004 0.00426
O30 0.00024 0.00117 -0.00243
O31 -0.00100 -0.00321 0.00071
O32 0.00265 0.00474 0.00176
O33 -0.00074 0.00222 -0.00134
O34 -0.00102 0.00231 -0.00171
O35 0.01812 0.03555 -0.01514
O36 -0.02041 0.00106 -0.02051
Se1 0.00568 -0.00313 0.00125
Se2 0.00443 0.00481 0.00112
Se3 -0.00151 0.00246 -0.00199
Se4 -0.00735 -0.00678 0.00594
Se5 0.13537 0.10543 -0.11840
Se6 0.00069 -0.00493 -0.00162
Se7 -0.00217 -0.00147 -0.00804
Se8 -0.00057 0.00114 -0.00164
Se9 -0.00077 -0.00183 -0.00027
Se10 0.00116 -0.00534 0.00166
Se11 -0.00052 0.00424 0.00451
Se12 0.00093 0.00024 0.00344
Sr1 0.00017 -0.00200 0.00191
Sr2 0.00270 -0.00123 -0.00282
Sr3 0.00038 0.00918 0.00011
Sr4 0.00053 0.00093 0.00139
Cd1 0.00221 0.00527 0.00243
Cd2 -0.00057 0.00258 0.00107
Cd3 -0.00400 0.00204 -0.00034
Cd4 0.00651 0.00517 0.00344
Eu1 0.00280 -0.00360 -0.00750
Eu2 -0.00643 -0.00841 -0.00097
Eu3 0.00066 -0.00322 0.00109
Eu4 -0.00209 -0.00851 0.00447

O13 moved by -0.00624 -0.01364 -0.00004
O1 -0.00247 -0.00258 0.00347
O2 -0.00199 0.00208 -0.00513
O3 -0.00179 0.00080 -0.00057
O4 0.00030 0.00039 0.00631
O5 0.00035 -0.00161 0.00258
O6 -0.00813 -0.01322 0.01061
O7 -0.00159 -0.00104 -0.00267
O8 0.00077 0.00077 -0.00270
O9 0.00134 0.00632 -0.00162
O10 0.00143 0.00460 0.00396
O11 -0.00023 0.00084 0.00129
O12 0.00153 -0.00022 -0.00034
O13 0.15320 0.16686 -0.17169
O14 0.00330 0.00261 -0.00769
O15 -0.00053 -0.00844 -0.00396
O16 0.00055 -0.00335 0.00358
O17 0.00008 0.00313 0.00160
O18 0.00192 0.00027 -0.00175
O19 -0.00051 -0.00156 -0.00133
O20 0.00031 0.00192 0.00146
O21 -0.00142 0.00244 0.00557
O22 -0.00384 0.00285 -0.00293
O23 0.00018 -0.00030 0.00216
O24 -0.00068 -0.00324 -0.00243
O25 -0.00025 -0.00239 0.00179
O26 -0.00127 0.00039 -0.00350
O27 0.00515 -0.00335 0.00351
O28 -0.00376 -0.00402 0.00572
O29 -0.00320 -0.01139 -0.00100
O30 -0.00163 0.00021 0.00052
O31 0.00112 0.00324 -0.00396
O32 0.00015 -0.00847 -0.00224
O33 0.00142 -0.00145 0.00503
O34 -0.00152 0.00004 0.00092
O35 -0.02079 -0.03680 0.01345
O36 0.02210 0.00042 0.01723
Se1 0.00386 0.00158 -0.00153
Se2 -0.00310 -0.00702 -0.00581
Se3 0.00150 -0.00212 0.00484
Se4 -0.00014 0.00825 -0.00595
Se5 -0.14223 -0.10900 0.13104
Se6 0.00324 0.00159 -0.00172
Se7 -0.00099 0.00707 0.01101
Se8 -0.00035 0.00054 0.00476
Se9 0.00155 -0.00053 -0.00302
Se10 0.00298 -0.00064 -0.00512
Se11 -0.00488 0.00503 0.00133
Se12 -0.00054 -0.00277 -0.00439
Sr1 0.00071 -0.00239 -0.00069
Sr2 0.00002 -0.00098 0.00090
Sr3 -0.00011 -0.00668 0.00113
Sr4 -0.00121 0.00282 -0.00092
Cd1 -0.00276 -0.00590 -0.00007
Cd2 0.00142 0.00165 -0.00211
Cd3 0.00326 -0.00292 0.00121
Cd4 -0.00251 -0.00328 -0.00342
Eu1 -0.00538 0.00567 0.00802
Eu2 0.00793 0.00561 0.00373
Eu3 0.00145 -0.00058 -0.00226
Eu4 -0.00326 0.00822 -0.00617

O13 moved by 0.00225 0.00083 0.01481
O1 -0.00246 -0.00192 0.00335
O2 -0.00172 0.00197 -0.00720
O3 -0.00083 0.00032 -0.00094
O4 -0.00052 0.00052 0.01380
O5 0.00039 -0.00084 0.00346
O6 -0.00472 -0.00680 0.00286
O7 0.00175 0.00083 -0.00310
O8 0.00155 -0.00096 -0.00231
O9 -0.00327 0.00319 -0.00485
O10 -0.00454 0.00388 0.00937
O11 0.00013 0.00086 0.00231
O12 0.00194 -0.00115 0.00084
O13 0.10224 0.10348 -0.20290
O14 0.00115 0.00206 0.00004
O15 -0.00164 -0.00037 -0.00156
O16 0.00067 -0.00164 0.00110
O17 0.00369 0.00221 0.00265
O18 0.00232 0.00078 -0.00183
O19 -0.00049 -0.00041 -0.00060
O20 -0.00014 0.00168 0.00232
O21 -0.00131 0.00177 0.00489
O22 -0.00389 0.00267 -0.00299
O23 -0.00031 0.00028 0.00152
O24 -0.00115 -0.00245 -0.00312
O25 -0.00043 -0.00246 0.00260
O26 -0.00134 0.00109 -0.00170
O27 0.00617 -0.00350 0.00478
O28 -0.00307 -0.00371 0.00468
O29 -0.00015 0.00052 0.00193
O30 -0.00219 -0.00006 0.00147
O31 0.00180 0.00370 0.00262
O32 0.00123 -0.00496 -0.00175
O33 0.00081 -0.00080 0.00385
O34 -0.00167 0.00050 0.00173
O35 0.00600 -0.01701 -0.01941
O36 -0.00159 -0.01624 0.03116
Se1 0.00464 0.00027 -0.00073
Se2 0.00058 -0.00376 -0.01303
Se3 -0.00301 -0.00427 0.00568
Se4 -0.00175 0.00446 -0.00322
Se5 -0.10705 -0.06325 0.17088
Se6 0.00136 -0.00096 0.00087
Se7 0.00127 0.00243 0.00257
Se8 -0.00113 0.00163 0.00636
Se9 0.00103 -0.00016 -0.00501
Se10 0.00313 -0.00178 -0.00513
Se11 -0.00533 0.00485 0.00014
Se12 0.00098 -0.00241 -0.00584
Sr1 0.00025 -0.00181 -0.00100
Sr2 0.00223 -0.00153 -0.00103
Sr3 0.00190 0.00195 0.00755
Sr4 -0.00137 0.00346 -0.00343
Cd1 0.00693 -0.00075 0.00558
Cd2 0.00341 0.00149 -0.00373
Cd3 0.00219 -0.00207 0.00109
Cd4 -0.00436 -0.00186 -0.00812
Eu1 -0.00073 -0.00826 0.00326
Eu2 0.00428 0.00025 0.00520
Eu3 -0.00039 -0.00247 -0.00383
Eu4 -0.00342 0.00749 -0.00412

O13 moved by -0.00225 -0.00083 -0.01481
O1 -0.00164 -0.00146 0.00119
O2 0.00138 0.00074 0.00321
O3 0.00035 -0.00091 0.00006
O4 0.00115 -0.00272 -0.00876
O5 -0.00099 -0.00419 -0.00011
O6 0.00617 0.01034 -0.00594
O7 0.00208 0.00179 -0.00019
O8 -0.00257 0.00160 0.00068
O9 0.00094 -0.00180 0.00701
O10 0.00456 -0.00118 -0.00987
O11 0.00064 -0.00014 -0.00002
O12 0.00145 0.00063 -0.00368
O13 -0.09314 -0.09917 0.19541
O14 0.00149 -0.00016 -0.00426
O15 0.00235 -0.00437 0.00201
O16 0.00000 -0.00245 0.00505
O17 -0.00594 -0.00175 0.00067
O18 -0.00182 0.00119 0.00037
O19 0.00073 0.00179 -0.00245
O20 0.00010 -0.00187 -0.00147
O21 -0.00126 -0.00026 -0.00096
O22 -0.00447 0.00202 0.00078
O23 -0.00143 0.00281 -0.00052
O24 0.00027 0.00272 -0.00230
O25 0.00031 0.00065 -0.00045
O26 -0.00109 0.00185 -0.00660
O27 0.00047 -0.00074 -0.00242
O28 0.00213 -0.00138 -0.00084
O29 0.00076 -0.00196 0.00128
O30 0.00078 0.00145 -0.00339
O31 -0.00171 -0.00373 -0.00598
O32 0.00156 0.00121 0.00129
O33 -0.00010 0.00156 -0.00013
O34 -0.00088 0.00185 -0.00253
O35 -0.00762 0.01697 0.01665
O36 0.00271 0.01693 -0.03345
Se1 0.00489 -0.00178 0.00041
Se2 0.00066 0.00159 0.00845
Se3 0.00305 0.00465 -0.00285
Se4 -0.00576 -0.00299 0.00320
Se5 0.10003 0.05835 -0.16212
Se6 0.00260 -0.00237 -0.00424
Se7 -0.00440 0.00326 0.00057
Se8 0.00020 0.00007 -0.00322
Se9 -0.00026 -0.00222 0.00175
Se10 0.00101 -0.00420 0.00170
Se11 -0.00008 0.00444 0.00571
Se12 -0.00054 -0.00017 0.00492
Sr1 0.00063 -0.00259 0.00221
Sr2 0.00046 -0.00066 -0.00085
Sr3 -0.00141 0.00023 -0.00622
Sr4 0.00069 0.00026 0.00394
Cd1 -0.00815 0.00016 -0.00313
Cd2 -0.00260 0.00276 0.00272
Cd3 -0.00292 0.00116 -0.00022
Cd4 0.00830 0.00372 0.00816
Eu1 -0.00184 0.01045 -0.00284
Eu2 -0.00287 -0.00302 -0.00249
Eu3 0.00253 -0.00129 0.00267
Eu4 -0.00187 -0.00770 0.00251

O14 moved by 0.01500 -0.00008 0.00000
O1 -0.00178 -0.00154 0.00195
O2 0.00012 0.00153 -0.00245
O3 0.00040 -0.00057 -0.00085
O4 -0.00134 -0.00090 0.00500
O5 -0.00020 -0.00323 0.00187
O6 0.00064 0.00240 -0.00316
O7 0.00301 0.00158 -0.00187
O8 0.00003 -0.00150 -0.00209
O9 -0.00127 0.00044 0.00078
O10 -0.00036 0.00131 -0.00038
O11 0.00972 0.00027 0.00391
O12 0.00626 -0.00216 0.00216
O13 -0.00118 -0.00200 -0.00032
O14 -0.06748 -0.00270 0.05235
O15 -0.01340 -0.00379 0.03202
O16 0.00080 -0.00215 0.00229
O17 -0.00083 0.00064 0.00130
O18 0.00042 0.00014 -0.00022
O19 -0.00045 -0.00377 -0.00188
O20 0.00622 0.00113 -0.00620
O21 0.00312 0.00149 0.00285
O22 -0.00232 0.00184 -0.00059
O23 -0.00073 0.00116 0.00004
O24 -0.00051 -0.00029 -0.00278
O25 0.00397 0.00088 -0.00085
O26 -0.00103 0.00129 -0.00411
O27 0.00312 -0.00188 0.00144
O28 -0.00053 -0.00243 0.00319
O29 -0.00018 0.00994 -0.01148
O30 0.00434 0.00222 -0.00454
O31 -0.00045 -0.00029 -0.00188
O32 0.00127 -0.00134 -0.00058
O33 -0.00079 0.00109 0.00138
O34 -0.00263 0.00205 -0.00001
O35 -0.00097 0.00139 -0.00072
O36 0.00027 0.00450 -0.00002
Se1 0.00448 -0.00051 0.00040
Se2 0.00108 -0.00050 -0.00215
Se3 -0.00042 -0.00002 0.00238
Se4 -0.00426 -0.00025 0.00072
Se5 -0.00054 -0.00087 -0.00311
Se6 -0.00058 -0.00170 -0.00075
Se7 0.06284 0.00657 -0.06944
Se8 0.00021 0.00204 0.00185
Se9 -0.00376 -0.00465 -0.00405
Se10 0.00396 -0.00193 -0.00261
Se11 -0.00299 0.00531 0.00285
Se12 -0.00538 -0.00543 0.00241
Sr1 -0.00158 -0.00159 0.00197
Sr2 -0.00896 0.00485 -0.00316
Sr3 0.00022 0.00007 -0.00019
Sr4 0.00548 0.00297 0.00274
Cd1 -0.00112 0.00104 0.00266
Cd2 -0.00161 0.00358 -0.00090
Cd3 -0.00353 0.00037 0.00089
Cd4 0.01176 -0.00836 0.00068
Eu1 -0.00143 0.00096 0.00049
Eu2 0.00295 -0.00188 0.00202
Eu3 0.00188 -0.00338 0.00032
Eu4 -0.00392 -0.00348 -0.00153

O14 moved by -0.01500 0.00008 0.00000
O1 -0.00232 -0.00184 0.00260
O2 -0.00045 0.00119 -0.00155
O3 -0.00089 -0.00002 -0.00002
O4 0.00195 -0.00126 0.00027
O5 -0.00041 -0.00179 0.00149
O6 0.00077 0.00107 0.00011
O7 0.00077 0.00106 -0.00141
O8 -0.00104 0.00214 0.00046
O9 -0.00097 0.00085 0.00139
O10 0.00021 0.00144 0.00007
O11 -0.00875 0.00039 -0.00154
O12 -0.00283 0.00162 -0.00494
O13 0.00295 0.00050 -0.00072
O14 0.07134 0.00509 -0.05768
O15 0.01413 -0.00066 -0.03190
O16 -0.00014 -0.00194 0.00385
O17 -0.00139 -0.00018 0.00202
O18 0.00005 0.00182 -0.00123
O19 0.00072 0.00516 -0.00117
O20 -0.00634 -0.00132 0.00722
O21 -0.00574 -0.00002 0.00113
O22 -0.00608 0.00287 -0.00164
O23 -0.00100 0.00192 0.00095
O24 -0.00036 0.00056 -0.00265
O25 -0.00408 -0.00266 0.00298
O26 -0.00140 0.00166 -0.00419
O27 0.00350 -0.00234 0.00090
O28 -0.00039 -0.00268 0.00067
O29 0.00062 -0.01143 0.01444
O30 -0.00580 -0.00087 0.00269
O31 0.00057 0.00031 -0.00138
O32 0.00152 -0.00243 0.00012
O33 0.00149 -0.00033 0.00237
O34 0.00010 0.00027 -0.00079
O35 -0.00082 -0.00153 -0.00182
O36 0.00126 -0.00319 -0.00328
Se1 0.00506 -0.00100 -0.00072
Se2 0.00024 -0.00173 -0.00252
Se3 0.00043 0.00038 0.00047
Se4 -0.00324 0.00173 -0.00078
Se5 0.00042 0.00158 0.00574
Se6 0.00458 -0.00163 -0.00261
Se7 -0.06723 -0.00115 0.07401
Se8 -0.00115 -0.00034 0.00123
Se9 0.00459 0.00223 0.00080
Se10 0.00016 -0.00400 -0.00085
Se11 -0.00239 0.00397 0.00299
Se12 0.00578 0.00290 -0.00345
Sr1 0.00247 -0.00284 -0.00079
Sr2 0.01172 -0.00715 0.00132
Sr3 0.00030 0.00197 0.00154
Sr4 -0.00620 0.00064 -0.00240
Cd1 0.00008 -0.00169 -0.00016
Cd2 0.00247 0.00068 -0.00016
Cd3 0.00281 -0.00126 0.00002
Cd4 -0.00784 0.00996 -0.00058
Eu1 -0.00111 0.00120 0.00001
Eu2 -0.00154 -0.00082 0.00069
Eu3 0.00022 -0.00037 -0.00150
Eu4 -0.00133 0.00326 -0.00008

O14 moved by 0.00624 0.01364 0.00004
O1 -0.00179 -0.00049 0.00172
O2 -0.00007 0.00218 -0.00235
O3 -0.00038 -0.00042 -0.00084
O4 -0.00047 -0.00247 -0.00627
O5 -0.00089 -0.00164 0.00143
O6 0.00060 0.00049 -0.00111
O7 0.00114 -0.00007 -0.00172
O8 -0.00278 0.00298 0.00168
O9 -0.00138 0.00107 0.00152
O10 -0.00137 0.00193 -0.00059
O11 -0.00266 -0.00463 -0.00016
O12 0.00443 -0.00253 -0.00060
O13 -0.00072 -0.00256 0.00077
O14 -0.03181 -0.10583 0.08770
O15 -0.00926 -0.00428 -0.01005
O16 0.00040 -0.00220 0.00224
O17 -0.00108 -0.00013 0.00127
O18 0.00079 0.00210 -0.00109
O19 -0.00163 0.00560 -0.00046
O20 0.00148 -0.00374 -0.00176
O21 0.00138 -0.00009 0.00248
O22 -0.00377 0.00100 -0.00098
O23 -0.00232 0.00250 0.00205
O24 -0.00135 0.00057 -0.00352
O25 0.00130 -0.00163 0.00074
O26 -0.00125 0.00202 -0.00499
O27 0.00300 0.00020 0.00065
O28 -0.00036 -0.00059 0.00085
O29 0.01468 0.01303 -0.03722
O30 0.00421 0.00149 -0.00392
O31 0.00054 0.00126 -0.00182
O32 0.00180 -0.00148 -0.00101
O33 0.00167 0.00062 0.00321
O34 -0.00067 0.00380 0.00031
O35 0.00093 0.00540 0.00158
O36 0.01082 0.01044 0.00894
Se1 0.00489 -0.00221 0.00043
Se2 0.00114 -0.00338 -0.00090
Se3 -0.00007 -0.00008 0.00227
Se4 -0.00386 0.00138 -0.00031
Se5 -0.00463 0.00001 -0.00965
Se6 0.00079 0.00027 -0.00021
Se7 0.02598 0.06579 -0.05070
Se8 -0.00064 -0.00153 0.00066
Se9 -0.00256 0.00435 0.00108
Se10 0.00137 -0.00714 -0.00100
Se11 -0.00159 0.00290 0.00378
Se12 -0.00504 0.00203 0.00239
Sr1 0.00010 -0.00153 0.00146
Sr2 0.00319 0.00186 -0.00266
Sr3 0.00074 0.00331 0.00207
Sr4 0.00128 0.01409 0.00875
Cd1 0.00031 0.00035 0.00096
Cd2 0.00024 0.00214 -0.00028
Cd3 -0.00066 -0.00053 -0.00056
Cd4 0.00240 0.01173 0.00116
Eu1 -0.00130 -0.00025 0.00045
Eu2 0.00245 -0.00628 0.00464
Eu3 0.00007 -0.00411 -0.00020
Eu4 -0.00767 -0.00711 -0.00232

O14 moved by -0.00624 -0.01364 -0.00004
O1 -0.00231 -0.00289 0.00283
O2 -0.00026 0.00054 -0.00166
O3 -0.00011 -0.00017 -0.00004
O4 0.00109 0.00033 0.01161
O5 0.00028 -0.00336 0.00191
O6 0.00079 0.00298 -0.00191
O7 0.00265 0.00269 -0.00156
O8 0.00180 -0.00235 -0.00332
O9 -0.00086 0.00022 0.00066
O10 0.00123 0.00082 0.00029
O11 0.00341 0.00538 0.00243
O12 -0.00102 0.00199 -0.00222
O13 0.00254 0.00111 -0.00184
O14 0.03394 0.10910 -0.09096
O15 0.01017 -0.00070 0.01064
O16 0.00026 -0.00189 0.00391
O17 -0.00114 0.00060 0.00205
O18 -0.00030 -0.00016 -0.00036
O19 0.00184 -0.00421 -0.00259
O20 -0.00154 0.00359 0.00263
O21 -0.00397 0.00161 0.00148
O22 -0.00460 0.00370 -0.00124
O23 0.00058 0.00060 -0.00104
O24 0.00049 -0.00031 -0.00189
O25 -0.00141 -0.00018 0.00141
O26 -0.00118 0.00093 -0.00331
O27 0.00364 -0.00445 0.00172
O28 -0.00058 -0.00451 0.00300
O29 -0.01362 -0.01396 0.03933
O30 -0.00569 -0.00011 0.00207
O31 -0.00042 -0.00126 -0.00144
O32 0.00098 -0.00230 0.00054
O33 -0.00095 0.00013 0.00055
O34 -0.00187 -0.00145 -0.00110
O35 -0.00274 -0.00556 -0.00418
O36 -0.00949 -0.00939 -0.01244
Se1 0.00464 0.00069 -0.00076
Se2 0.00017 0.00117 -0.00378
Se3 0.00009 0.00044 0.00059
Se4 -0.00364 0.00012 0.00025
Se5 0.00456 0.00063 0.01241
Se6 0.00319 -0.00355 -0.00315
Se7 -0.02957 -0.06065 0.05314
Se8 -0.00029 0.00326 0.00242
Se9 0.00335 -0.00671 -0.00430
Se10 0.00277 0.00117 -0.00245
Se11 -0.00382 0.00639 0.00205
Se12 0.00550 -0.00463 -0.00338
Sr1 0.00079 -0.00288 -0.00027
Sr2 -0.00055 -0.00406 0.00081
Sr3 -0.00024 -0.00130 -0.00076
Sr4 -0.00208 -0.01030 -0.00785
Cd1 -0.00135 -0.00102 0.00152
Cd2 0.00061 0.00210 -0.00076
Cd3 -0.00005 -0.00039 0.00144
Cd4 0.00215 -0.01084 -0.00089
Eu1 -0.00125 0.00241 0.00005
Eu2 -0.00098 0.00359 -0.00192
Eu3 0.00204 0.00036 -0.00099
Eu4 0.00237 0.00690 0.00068

O14 moved by 0.00225 0.00083 0.01481
O1 -0.00259 -0.00247 0.00443
O2 0.00005 0.00024 0.00030
O3 0.00033 -0.00024 0.00203
O4 0.00245 -0.00711 0.02619
O5 -0.00036 -0.00469 0.00183
O6 -0.00267 -0.00043 0.00883
O7 -0.00457 0.00129 -0.00054
O8 0.00012 -0.00141 -0.00374
O9 -0.00098 0.00109 0.00138
O10 0.00380 -0.00044 0.00398
O11 0.00722 0.00082 -0.00100
O12 0.00526 -0.00141 0.00124
O13 0.00420 0.00340 0.00096
O14 0.04264 0.06183 -0.38137
O15 0.02825 -0.02367 0.01680
O16 -0.00034 -0.00281 0.00701
O17 -0.00087 0.00056 0.00368
O18 -0.00035 0.00024 -0.00131
O19 -0.00039 0.00323 -0.00572
O20 -0.00844 -0.00203 0.00355
O21 -0.00416 0.00222 -0.00332
O22 -0.00463 0.00341 -0.00231
O23 -0.00313 0.00442 0.00701
O24 0.00356 -0.00134 0.00285
O25 0.00467 0.00251 -0.00420
O26 -0.00154 0.00112 -0.00240
O27 0.00252 -0.00394 0.00016
O28 0.00073 -0.00409 -0.00184
O29 -0.01532 -0.03626 -0.01273
O30 -0.00521 -0.00109 0.00229
O31 -0.00169 -0.00406 0.00071
O32 0.00108 -0.00211 0.00305
O33 0.00589 0.00009 0.00965
O34 -0.00070 0.00245 -0.00366
O35 -0.00220 -0.00207 -0.00176
O36 -0.00199 0.00264 -0.00714
Se1 0.00293 -0.00229 -0.00626
Se2 -0.00015 0.00479 -0.01228
Se3 -0.00018 0.00103 -0.00217
Se4 -0.00307 0.00447 -0.00969
Se5 -0.00152 -0.00182 0.00619
Se6 0.00630 0.00126 -0.00443
Se7 -0.05341 -0.02393 0.33338
Se8 -0.00049 0.00290 0.00274
Se9 -0.00726 -0.00391 0.00146
Se10 0.00134 -0.00419 0.00250
Se11 -0.00194 0.00627 0.00207
Se12 0.00997 0.00284 0.00245
Sr1 0.00117 -0.00341 -0.00379
Sr2 -0.00134 -0.00272 0.00921
Sr3 -0.00461 -0.00254 -0.00913
Sr4 -0.00080 0.00828 0.01387
Cd1 0.00111 -0.00621 -0.00577
Cd2 0.00014 0.00379 -0.00239
Cd3 -0.00005 -0.00088 0.00536
Cd4 -0.00100 0.01153 0.00594
Eu1 -0.00094 0.00259 -0.00318
Eu2 -0.00062 0.00877 -0.00427
Eu3 0.00135 -0.00011 -0.00231
Eu4 0.00244 0.00357 0.00562

O14 moved by -0.00225 -0.00083 -0.01481
O1 -0.00149 -0.00086 0.00009
O2 -0.00037 0.00249 -0.00430
O3 -0.00082 -0.00035 -0.00292
O4 -0.00177 0.00481 -0.02071
O5 -0.00025 -0.00031 0.00152
O6 0.00411 0.00393 -0.01202
O7 0.00847 0.00133 -0.00273
O8 -0.00119 0.00214 0.00221
O9 -0.00126 0.00019 0.00083
O10 -0.00393 0.00317 -0.00429
O11 -0.00659 -0.00015 0.00321
O12 -0.00186 0.00084 -0.00409
O13 -0.00249 -0.00495 -0.00193
O14 -0.04574 -0.07025 0.40335
O15 -0.02802 0.01940 -0.01698
O16 0.00101 -0.00127 -0.00088
O17 -0.00136 -0.00011 -0.00037
O18 0.00084 0.00173 -0.00013
O19 0.00063 -0.00190 0.00263
O20 0.00830 0.00180 -0.00269
O21 0.00162 -0.00070 0.00726
O22 -0.00376 0.00128 0.00012
O23 0.00134 -0.00132 -0.00598
O24 -0.00446 0.00164 -0.00831
O25 -0.00478 -0.00434 0.00634
O26 -0.00088 0.00184 -0.00594
O27 0.00410 -0.00025 0.00218
O28 -0.00167 -0.00097 0.00572
O29 0.01623 0.03529 0.01640
O30 0.00382 0.00248 -0.00422
O31 0.00180 0.00406 -0.00397
O32 0.00172 -0.00163 -0.00351
O33 -0.00516 0.00068 -0.00594
O34 -0.00185 -0.00008 0.00284
O35 0.00045 0.00201 -0.00073
O36 0.00367 -0.00119 0.00403
Se1 0.00662 0.00072 0.00597
Se2 0.00147 -0.00703 0.00772
Se3 0.00019 -0.00066 0.00503
Se4 -0.00447 -0.00305 0.00969
Se5 0.00132 0.00249 -0.00380
Se6 -0.00236 -0.00460 0.00107
Se7 0.05629 0.03793 -0.35839
Se8 -0.00046 -0.00125 0.00028
Se9 0.00805 0.00170 -0.00461
Se10 0.00283 -0.00180 -0.00596
Se11 -0.00345 0.00299 0.00381
Se12 -0.00957 -0.00537 -0.00329
Sr1 -0.00028 -0.00099 0.00502
Sr2 0.00395 0.00060 -0.01118
Sr3 0.00520 0.00466 0.01055
Sr4 -0.00002 -0.00340 -0.01197
Cd1 -0.00218 0.00569 0.00833
Cd2 0.00070 0.00043 0.00139
Cd3 -0.00067 -0.00002 -0.00455
Cd4 0.00507 -0.00989 -0.00575
Eu1 -0.00161 -0.00045 0.00368
Eu2 0.00202 -0.01163 0.00702
Eu3 0.00075 -0.00369 0.00117
Eu4 -0.00777 -0.00387 -0.00729

O15 moved by 0.01500 -0.00008 0.00000
O1 -0.00272 -0.00330 0.00467
O2 -0.00040 0.00248 -0.00298
O3 0.00104 -0.00068 -0.00057
O4 0.00015 -0.00156 0.00683
O5 0.00020 -0.00343 0.00191
O6 -0.00004 0.00164 -0.00593
O7 0.01231 0.00500 -0.00336
O8 0.00104 -0.00387 -0.00284
O9 0.00016 -0.00108 0.00177
O10 0.00026 0.00103 0.00031
O11 0.00308 0.00071 0.00239
O12 0.00315 -0.00068 -0.00042
O13 -0.00233 0.00170 -0.00220
O14 -0.01262 -0.00350 0.02903
O15 -0.34357 0.09385 -0.07475
O16 0.00222 -0.00233 0.00257
O17 0.00192 0.00384 0.00278
O18 0.00264 -0.00286 -0.00006
O19 -0.00413 -0.00236 -0.00428
O20 -0.00286 0.00133 -0.00073
O21 -0.00172 0.00477 -0.00132
O22 0.01571 0.00108 0.00157
O23 -0.00034 0.00103 0.00328
O24 0.00144 -0.00442 0.00327
O25 0.00807 -0.00020 -0.00044
O26 -0.00052 0.00104 -0.00385
O27 0.00487 -0.00280 0.00255
O28 -0.00171 -0.00144 0.00252
O29 0.04529 0.02628 0.01371
O30 -0.00125 0.00122 -0.00140
O31 -0.00039 -0.00033 -0.00121
O32 0.00126 -0.00115 -0.00087
O33 0.00013 0.00091 0.00185
O34 -0.00372 0.00319 0.00078
O35 -0.00157 0.00247 -0.00222
O36 -0.00216 0.00043 -0.00381
Se1 0.00220 0.00067 -0.00426
Se2 0.00120 -0.00041 -0.00449
Se3 -0.00162 -0.00118 0.00260
Se4 -0.00444 -0.00059 0.00141
Se5 0.00259 -0.00421 0.00364
Se6 -0.01272 -0.00157 -0.00219
Se7 0.27303 -0.11720 0.04260
Se8 -0.00111 0.00678 0.00205
Se9 -0.00329 -0.00325 -0.00384
Se10 0.00602 -0.00243 -0.00238
Se11 -0.00442 0.00637 0.00270
Se12 0.00474 -0.00271 0.00208
Sr1 -0.00123 -0.00233 0.00021
Sr2 0.00899 -0.00313 -0.00423
Sr3 0.00513 -0.00054 0.00110
Sr4 0.00226 -0.00145 -0.00542
Cd1 -0.00140 0.00337 0.00505
Cd2 -0.00043 0.00324 -0.00113
Cd3 -0.00325 -0.00124 0.00096
Cd4 -0.00089 0.00901 -0.00286
Eu1 -0.00261 0.00117 0.00041
Eu2 0.01631 0.00247 0.00245
Eu3 0.00194 -0.00244 -0.00113
Eu4 -0.00982 -0.00640 -0.00388

O15 moved by -0.01500 0.00008 0.00000
O1 -0.00137 -0.00007 -0.00014
O2 0.00010 0.00021 -0.00103
O3 -0.00153 0.00008 -0.00032
O4 0.00045 -0.00060 -0.00159
O5 -0.00079 -0.00157 0.00145
O6 0.00138 0.00187 0.00291
O7 -0.00849 -0.00241 0.00003
O8 -0.00205 0.00453 0.00124
O9 -0.00242 0.00238 0.00038
O10 -0.00041 0.00173 -0.00063
O11 -0.00233 0.00001 -0.00007
O12 0.00025 0.00014 -0.00237
O13 0.00409 -0.00312 0.00116
O14 0.01495 0.00540 -0.03289
O15 0.32311 -0.08839 0.06673
O16 -0.00156 -0.00174 0.00350
O17 -0.00413 -0.00337 0.00053
O18 -0.00215 0.00486 -0.00141
O19 0.00440 0.00368 0.00116
O20 0.00285 -0.00155 0.00161
O21 -0.00082 -0.00330 0.00531
O22 -0.02427 0.00356 -0.00383
O23 -0.00139 0.00207 -0.00228
O24 -0.00225 0.00470 -0.00870
O25 -0.00825 -0.00164 0.00264
O26 -0.00191 0.00191 -0.00444
O27 0.00176 -0.00140 -0.00018
O28 0.00078 -0.00367 0.00132
O29 -0.04296 -0.02728 -0.00998
O30 -0.00016 0.00015 -0.00049
O31 0.00051 0.00035 -0.00205
O32 0.00150 -0.00262 0.00042
O33 0.00059 -0.00016 0.00191
O34 0.00115 -0.00083 -0.00156
O35 -0.00026 -0.00258 -0.00035
O36 0.00365 0.00092 0.00049
Se1 0.00733 -0.00220 0.00394
Se2 0.00012 -0.00182 -0.00018
Se3 0.00162 0.00156 0.00025
Se4 -0.00306 0.00209 -0.00148
Se5 -0.00273 0.00486 -0.00096
Se6 0.01667 -0.00173 -0.00108
Se7 -0.25518 0.11192 -0.03244
Se8 0.00016 -0.00514 0.00107
Se9 0.00407 0.00091 0.00049
Se10 -0.00184 -0.00351 -0.00107
Se11 -0.00098 0.00290 0.00312
Se12 -0.00434 0.00019 -0.00307
Sr1 0.00212 -0.00208 0.00099
Sr2 -0.00724 0.00114 0.00330
Sr3 -0.00475 0.00245 -0.00009
Sr4 -0.00295 0.00519 0.00590
Cd1 0.00039 -0.00399 -0.00247
Cd2 0.00127 0.00101 0.00009
Cd3 0.00251 0.00038 -0.00009
Cd4 0.00488 -0.00714 0.00284
Eu1 0.00009 0.00097 0.00010
Eu2 -0.01480 -0.00493 0.00022
Eu3 0.00017 -0.00132 -0.00006
Eu4 0.00451 0.00608 0.00221

O15 moved by 0.00624 0.01364 0.00004
O1 -0.00213 -0.00132 0.00198
O2 -0.00113 0.00519 -0.00415
O3 -0.00058 0.00032 -0.00076
O4 0.00015 -0.00089 0.00234
O5 -0.00059 -0.00217 0.00173
O6 0.00008 -0.00105 -0.00145
O7 0.00059 0.00108 -0.00096
O8 -0.00170 0.00200 -0.00006
O9 -0.00259 0.00185 0.00043
O10 -0.00059 0.00176 0.00003
O11 0.00008 0.00020 0.00079
O12 0.00167 -0.00040 -0.00167
O13 0.00063 0.00584 0.00011
O14 -0.00573 -0.00198 -0.00890
O15 -0.05584 -0.07038 -0.01071
O16 0.00058 -0.00303 0.00384
O17 0.00095 0.00299 0.00201
O18 -0.00018 0.00037 -0.00033
O19 -0.00042 0.00302 0.00333
O20 0.00001 -0.00041 -0.00047
O21 -0.00043 0.00236 -0.00029
O22 0.00208 0.00004 -0.00061
O23 -0.00052 -0.00101 0.00092
O24 -0.00434 -0.00091 -0.00654
O25 0.00108 -0.00135 0.00142
O26 -0.00118 0.00136 -0.00415
O27 0.00359 -0.00166 0.00144
O28 -0.00017 0.00013 0.00305
O29 0.04579 -0.01600 0.01074
O30 0.00020 0.00169 -0.00213
O31 0.00040 0.00085 -0.00154
O32 0.00275 -0.00369 -0.00275
O33 0.00007 -0.00006 0.00155
O34 -0.00038 0.00123 0.00048
O35 0.00198 0.00571 -0.00001
O36 0.00042 0.00268 -0.00225
Se1 0.00597 0.00086 0.00193
Se2 0.00082 -0.00186 -0.00268
Se3 -0.00070 -0.00237 0.00447
Se4 -0.00345 0.00297 0.00088
Se5 -0.00220 -0.00937 0.00287
Se6 -0.00059 0.00200 -0.00205
Se7 0.00057 0.06887 0.00052
Se8 0.00231 -0.00058 0.00104
Se9 0.00074 -0.00015 -0.00183
Se10 0.00035 -0.00538 -0.00313
Se11 -0.00249 0.00463 0.00274
Se12 0.00014 -0.00262 0.00292
Sr1 0.00004 -0.00192 0.00057
Sr2 0.00680 0.00350 -0.00435
Sr3 0.00616 0.01092 0.01027
Sr4 -0.00031 0.00429 0.00007
Cd1 0.00079 -0.00146 -0.00050
Cd2 0.00048 0.00144 -0.00057
Cd3 -0.00094 -0.00298 0.00042
Cd4 0.00292 -0.00122 0.00074
Eu1 -0.00168 0.00031 0.00022
Eu2 0.00446 0.00155 0.00141
Eu3 0.00068 -0.00272 -0.00043
Eu4 -0.00546 -0.00303 -0.00197

O15 moved by -0.00624 -0.01364 -0.00004
O1 -0.00196 -0.00203 0.00253
O2 0.00076 -0.00240 0.00011
O3 0.00006 -0.00090 -0.00014
O4 0.00045 -0.00126 0.00282
O5 -0.00002 -0.00283 0.00162
O6 0.00132 0.00453 -0.00159
O7 0.00318 0.00153 -0.00231
O8 0.00067 -0.00131 -0.00153
O9 0.00035 -0.00056 0.00175
O10 0.00043 0.00101 -0.00038
O11 0.00064 0.00053 0.00151
O12 0.00171 -0.00013 -0.00117
O13 0.00117 -0.00750 -0.00122
O14 0.00846 0.00402 0.00447
O15 0.05712 0.06353 0.01258
O16 0.00008 -0.00106 0.00231
O17 -0.00317 -0.00252 0.00129
O18 0.00066 0.00158 -0.00110
O19 0.00066 -0.00167 -0.00634
O20 -0.00003 0.00023 0.00132
O21 -0.00212 -0.00086 0.00432
O22 -0.01055 0.00466 -0.00160
O23 -0.00122 0.00409 0.00003
O24 0.00343 0.00120 0.00106
O25 -0.00120 -0.00047 0.00074
O26 -0.00126 0.00159 -0.00417
O27 0.00304 -0.00254 0.00090
O28 -0.00077 -0.00521 0.00087
O29 -0.04424 0.01445 -0.00721
O30 -0.00159 -0.00030 0.00021
O31 -0.00027 -0.00082 -0.00174
O32 0.00005 -0.00012 0.00224
O33 0.00063 0.00081 0.00215
O34 -0.00215 0.00109 -0.00127
O35 -0.00371 -0.00585 -0.00251
O36 0.00117 -0.00133 -0.00097
Se1 0.00358 -0.00239 -0.00219
Se2 0.00049 -0.00039 -0.00192
Se3 0.00073 0.00270 -0.00154
Se4 -0.00405 -0.00146 -0.00089
Se5 0.00207 0.01012 -0.00036
Se6 0.00459 -0.00529 -0.00131
Se7 -0.00569 -0.06220 0.00212
Se8 -0.00324 0.00226 0.00200
Se9 0.00007 -0.00221 -0.00144
Se10 0.00378 -0.00057 -0.00038
Se11 -0.00290 0.00465 0.00312
Se12 0.00021 0.00005 -0.00391
Sr1 0.00086 -0.00249 0.00066
Sr2 -0.00406 -0.00563 0.00238
Sr3 -0.00578 -0.00888 -0.00934
Sr4 -0.00039 -0.00049 0.00049
Cd1 -0.00185 0.00081 0.00300
Cd2 0.00037 0.00279 -0.00045
Cd3 0.00024 0.00205 0.00042
Cd4 0.00108 0.00297 -0.00072
Eu1 -0.00087 0.00185 0.00031
Eu2 -0.00252 -0.00325 0.00082
Eu3 0.00143 -0.00105 -0.00072
Eu4 0.00017 0.00283 0.00031

O15 moved by 0.00225 0.00083 0.01481
O1 -0.00302 -0.00380 0.00569
O2 0.00048 0.00071 -0.00298
O3 0.00117 -0.00049 0.00034
O4 0.00015 -0.00167 0.00871
O5 -0.00021 -0.00273 0.00257
O6 -0.00729 0.00300 0.00593
O7 0.00290 0.00155 -0.00248
O8 0.00016 -0.00103 -0.00263
O9 -0.00144 0.00093 -0.00037
O10 0.00046 0.00155 0.00122
O11 0.00260 0.00026 0.00131
O12 0.00319 -0.00085 0.00106
O13 0.00078 0.00439 -0.00274
O14 0.03102 -0.02583 0.01514
O15 -0.11494 0.02569 -0.13624
O16 0.00113 -0.00219 0.00176
O17 0.00306 0.00484 0.00342
O18 0.00119 0.00217 -0.00262
O19 0.00079 0.00765 0.00335
O20 -0.00068 -0.00087 0.00255
O21 -0.00183 -0.00064 0.00231
O22 0.00186 0.00143 -0.00421
O23 0.00013 0.00077 0.00443
O24 0.00416 -0.00517 0.00419
O25 -0.00195 -0.00136 0.00215
O26 -0.00129 0.00099 -0.00172
O27 0.00363 -0.00230 0.00227
O28 -0.00015 -0.00171 -0.00146
O29 0.02494 0.00679 -0.00389
O30 -0.00192 -0.00015 0.00126
O31 -0.00037 -0.00034 -0.00061
O32 0.00088 -0.00343 0.00004
O33 0.00184 -0.00011 0.00505
O34 -0.00025 0.00186 0.00093
O35 -0.00214 0.00054 -0.00306
O36 -0.00182 0.00061 -0.00550
Se1 0.00231 0.00112 -0.00562
Se2 0.00069 -0.00054 -0.00642
Se3 -0.00175 -0.00101 0.00157
Se4 -0.00279 0.00497 -0.00465
Se5 -0.00058 -0.00231 0.00795
Se6 -0.00131 -0.00045 0.00033
Se7 0.06293 -0.02248 0.06987
Se8 -0.00138 0.00116 0.00483
Se9 -0.00182 -0.00057 -0.00472
Se10 -0.00052 -0.00708 -0.00084
Se11 -0.00262 0.00521 0.00040
Se12 0.00195 0.00096 -0.00337
Sr1 -0.00048 -0.00259 -0.00211
Sr2 -0.00671 0.00117 0.01467
Sr3 0.00591 0.00586 0.02265
Sr4 -0.00064 -0.00062 -0.00754
Cd1 0.00047 -0.00155 0.00212
Cd2 0.00027 0.00315 -0.00277
Cd3 -0.00051 -0.00063 0.00327
Cd4 -0.00018 0.00794 -0.00063
Eu1 -0.00123 0.00130 0.00011
Eu2 0.00441 0.00009 0.00975
Eu3 0.00143 -0.00106 -0.00309
Eu4 -0.00502 -0.00313 -0.00090

O15 moved by -0.00225 -0.00083 -0.01481
O1 -0.00106 0.00046 -0.00120
O2 -0.00081 0.00200 -0.00099
O3 -0.00169 -0.00010 -0.00123
O4 0.00046 -0.00049 -0.00351
O5 -0.00040 -0.00228 0.00078
O6 0.00887 0.00045 -0.00916
O7 0.00084 0.00105 -0.00078
O8 -0.00118 0.00171 0.00103
O9 -0.00080 0.00037 0.00257
O10 -0.00060 0.00120 -0.00155
O11 -0.00183 0.00047 0.00098
O12 0.00018 0.00032 -0.00391
O13 0.00100 -0.00595 0.00176
O14 -0.02749 0.02695 -0.01885
O15 0.11414 -0.02785 0.13855
O16 -0.00049 -0.00190 0.00442
O17 -0.00538 -0.00449 -0.00014
O18 -0.00073 -0.00021 0.00118
O19 -0.00055 -0.00620 -0.00635
O20 0.00066 0.00066 -0.00170
O21 -0.00073 0.00215 0.00165
O22 -0.01035 0.00326 0.00203
O23 -0.00189 0.00235 -0.00349
O24 -0.00510 0.00556 -0.00973
O25 0.00180 -0.00045 0.00001
O26 -0.00115 0.00196 -0.00661
O27 0.00298 -0.00192 0.00007
O28 -0.00077 -0.00339 0.00531
O29 -0.02422 -0.00844 0.00685
O30 0.00053 0.00154 -0.00319
O31 0.00050 0.00035 -0.00266
O32 0.00190 -0.00030 -0.00049
O33 -0.00114 0.00087 -0.00135
O34 -0.00227 0.00046 -0.00174
O35 0.00035 -0.00068 0.00053
O36 0.00335 0.00073 0.00222
Se1 0.00725 -0.00268 0.00536
Se2 0.00062 -0.00167 0.00181
Se3 0.00180 0.00141 0.00125
Se4 -0.00474 -0.00358 0.00466
Se5 0.00047 0.00300 -0.00541
Se6 0.00537 -0.00285 -0.00371
Se7 -0.06393 0.02712 -0.06694
Se8 0.00044 0.00052 -0.00179
Se9 0.00260 -0.00182 0.00147
Se10 0.00461 0.00112 -0.00259
Se11 -0.00275 0.00407 0.00546
Se12 -0.00157 -0.00351 0.00243
Sr1 0.00139 -0.00182 0.00334
Sr2 0.00884 -0.00327 -0.01639
Sr3 -0.00634 -0.00457 -0.02320
Sr4 -0.00007 0.00439 0.00808
Cd1 -0.00151 0.00092 0.00033
Cd2 0.00058 0.00107 0.00176
Cd3 -0.00021 -0.00028 -0.00242
Cd4 0.00417 -0.00609 0.00068
Eu1 -0.00130 0.00085 0.00038
Eu2 -0.00305 -0.00280 -0.00708
Eu3 0.00068 -0.00272 0.00195
Eu4 -0.00022 0.00294 -0.00072

O16 moved by 0.01500 -0.00008 0.00000
O1 0.00193 0.00026 -0.00091
O2 -0.00049 0.00145 -0.00032
O3 -0.00232 0.00137 0.00009
O4 0.00061 -0.00109 0.00254
O5 -0.00071 -0.00247 0.00136
O6 0.00381 0.00256 -0.00336
O7 -0.00009 0.00998 -0.01337
O8 -0.00042 0.00196 -0.00041
O9 -0.00108 0.00216 0.00194
O10 -0.00022 0.00104 0.00040
O11 0.00034 0.00070 0.00067
O12 0.00062 0.00038 -0.00159
O13 0.00150 -0.00130 -0.00024
O14 0.00179 0.00081 -0.00283
O15 0.00226 -0.00295 0.00082
O16 -0.05698 -0.00667 0.04634
O17 -0.00160 -0.00680 0.00069
O18 -0.00122 0.00054 0.00003
O19 0.00042 0.00093 -0.00176
O20 0.00010 -0.00030 0.00011
O21 -0.00093 0.00035 0.00261
O22 -0.01920 -0.00041 0.03159
O23 0.00378 0.00288 -0.00497
O24 0.00337 0.00127 -0.00258
O25 -0.00040 -0.00064 -0.00005
O26 -0.00260 0.00170 -0.00435
O27 0.00284 -0.00206 0.00080
O28 -0.00029 -0.00268 0.00160
O29 0.00152 -0.00070 0.00147
O30 -0.00049 0.00057 -0.00108
O31 0.00043 -0.00019 -0.00164
O32 0.00612 -0.00441 0.00185
O33 0.00608 -0.00123 0.00477
O34 -0.00052 0.00090 -0.00057
O35 -0.00070 -0.00105 -0.00163
O36 0.00071 0.00047 -0.00178
Se1 0.00004 -0.00445 0.00269
Se2 -0.00038 -0.00090 -0.00238
Se3 0.00333 0.00194 0.00013
Se4 -0.00854 0.00045 0.00056
Se5 0.00004 0.00109 0.00127
Se6 0.06341 0.00371 -0.06505
Se7 -0.00416 0.00287 0.00249
Se8 -0.00087 -0.00094 -0.00119
Se9 0.00021 -0.00182 -0.00122
Se10 0.00153 -0.00302 -0.00105
Se11 -0.00213 0.00456 0.00352
Se12 0.00000 -0.00109 -0.00017
Sr1 0.00662 -0.00093 0.00310
Sr2 0.00143 -0.00190 -0.00170
Sr3 -0.01055 0.00656 -0.00143
Sr4 -0.00246 0.00234 0.00118
Cd1 -0.00204 -0.00399 0.00045
Cd2 0.00133 0.00030 0.00009
Cd3 0.00324 -0.00093 0.00130
Cd4 0.00177 0.00057 0.00039
Eu1 0.00579 -0.00258 0.00031
Eu2 -0.00203 -0.00058 0.00147
Eu3 -0.00058 -0.00018 -0.00134
Eu4 -0.00291 0.00158 0.00035

O16 moved by -0.01500 0.00008 0.00000
O1 -0.00599 -0.00360 0.00539
O2 0.00015 0.00130 -0.00367
O3 0.00181 -0.00193 -0.00096
O4 0.00000 -0.00107 0.00267
O5 0.00010 -0.00253 0.00199
O6 -0.00240 0.00089 0.00030
O7 0.00414 -0.00723 0.01035
O8 -0.00059 -0.00128 -0.00120
O9 -0.00115 -0.00085 0.00025
O10 0.00007 0.00171 -0.00073
O11 0.00043 0.00002 0.00162
O12 0.00277 -0.00091 -0.00126
O13 0.00025 -0.00023 -0.00079
O14 0.00085 0.00108 -0.00134
O15 -0.00151 -0.00178 -0.00031
O16 0.05657 0.00228 -0.03868
O17 -0.00066 0.00720 0.00262
O18 0.00168 0.00140 -0.00145
O19 -0.00018 0.00044 -0.00130
O20 -0.00015 0.00011 0.00075
O21 -0.00164 0.00116 0.00134
O22 0.01079 0.00485 -0.03342
O23 -0.00546 0.00021 0.00584
O24 -0.00420 -0.00095 -0.00288
O25 0.00029 -0.00117 0.00218
O26 0.00017 0.00126 -0.00401
O27 0.00378 -0.00214 0.00153
O28 -0.00064 -0.00239 0.00227
O29 -0.00083 -0.00074 0.00174
O30 -0.00090 0.00083 -0.00084
O31 -0.00030 0.00021 -0.00162
O32 -0.00342 0.00070 -0.00238
O33 -0.00545 0.00201 -0.00109
O34 -0.00202 0.00144 -0.00024
O35 -0.00108 0.00093 -0.00090
O36 0.00081 0.00087 -0.00150
Se1 0.00949 0.00289 -0.00290
Se2 0.00169 -0.00132 -0.00226
Se3 -0.00328 -0.00161 0.00271
Se4 0.00101 0.00103 -0.00062
Se5 -0.00014 -0.00042 0.00130
Se6 -0.05849 -0.00676 0.05969
Se7 0.00091 0.00273 0.00056
Se8 -0.00007 0.00261 0.00422
Se9 0.00056 -0.00057 -0.00203
Se10 0.00261 -0.00295 -0.00240
Se11 -0.00327 0.00471 0.00236
Se12 0.00041 -0.00146 -0.00077
Sr1 -0.00572 -0.00337 -0.00177
Sr2 0.00130 -0.00027 -0.00017
Sr3 0.01103 -0.00440 0.00275
Sr4 0.00177 0.00142 -0.00065
Cd1 0.00092 0.00336 0.00203
Cd2 -0.00049 0.00391 -0.00111
Cd3 -0.00395 -0.00004 -0.00041
Cd4 0.00220 0.00128 -0.00037
Eu1 -0.00829 0.00472 0.00016
Eu2 0.00345 -0.00219 0.00123
Eu3 0.00268 -0.00362 0.00020
Eu4 -0.00240 -0.00178 -0.00197

O16 moved by 0.00624 0.01364 0.00004
O1 0.00306 0.00008 -0.00115
O2 -0.00044 0.00328 -0.00211
O3 0.00053 0.00316 0.00104
O4 0.00056 -0.00039 0.00113
O5 -0.00006 -0.00163 0.00107
O6 0.00189 0.00076 -0.00114
O7 0.00826 0.01033 -0.03464
O8 0.00041 0.00412 0.00009
O9 0.00203 0.00386 0.00397
O10 0.00116 0.00419 -0.00108
O11 0.00109 0.00014 -0.00065
O12 0.00228 0.00013 -0.00107
O13 0.00105 0.00037 -0.00009
O14 0.00142 0.00079 -0.00308
O15 0.00088 -0.00347 0.00044
O16 -0.02776 -0.10076 0.09919
O17 -0.00434 0.00476 0.00351
O18 0.00027 0.00058 0.00049
O19 0.00016 0.00037 -0.00194
O20 -0.00116 0.00046 0.00127
O21 -0.00216 0.00129 0.00095
O22 -0.01364 0.00015 -0.00885
O23 0.00136 -0.00132 -0.00225
O24 0.00295 -0.00039 -0.00211
O25 -0.00013 -0.00175 0.00136
O26 -0.00161 0.00083 -0.00910
O27 0.00252 -0.00168 0.00040
O28 -0.00056 -0.00194 0.00140
O29 -0.00025 -0.00190 0.00147
O30 -0.00039 0.00161 -0.00136
O31 -0.00249 0.00396 -0.00460
O32 -0.00042 -0.00546 -0.00194
O33 0.00354 -0.00134 0.00273
O34 -0.00136 0.00112 -0.00086
O35 -0.00248 0.00201 0.00109
O36 0.00091 0.00107 -0.00109
Se1 -0.00178 0.00191 0.00252
Se2 0.00021 -0.00437 -0.00099
Se3 0.00017 -0.00390 0.00125
Se4 -0.00525 0.00637 0.00239
Se5 0.00040 -0.00190 0.00002
Se6 0.03206 0.06361 -0.06265
Se7 -0.00287 0.00444 0.00300
Se8 -0.00308 -0.00217 -0.00349
Se9 0.00051 0.00005 -0.00144
Se10 0.00190 -0.00331 -0.00057
Se11 -0.00277 0.00356 0.00502
Se12 0.00052 -0.00216 0.00035
Sr1 0.00323 0.00697 0.00665
Sr2 0.00188 0.00095 0.00022
Sr3 0.00047 0.00488 -0.00123
Sr4 -0.00096 0.00247 0.00136
Cd1 -0.00596 -0.00615 -0.00102
Cd2 -0.00061 -0.00047 -0.00023
Cd3 0.00251 -0.00505 0.00440
Cd4 0.00147 -0.00018 0.00103
Eu1 0.00141 0.00980 0.00195
Eu2 0.00042 -0.00160 0.00044
Eu3 0.00122 -0.00168 -0.00014
Eu4 -0.00214 0.00054 -0.00129

O16 moved by -0.00624 -0.01364 -0.00004
O1 -0.00706 -0.00342 0.00561
O2 0.00011 -0.00054 -0.00188
O3 -0.00102 -0.00379 -0.00192
O4 0.00004 -0.00176 0.00406
O5 -0.00054 -0.00337 0.00228
O6 -0.00047 0.00272 -0.00194
O7 -0.00462 -0.00802 0.03236
O8 -0.00142 -0.00345 -0.00167
O9 -0.00422 -0.00252 -0.00174
O10 -0.00130 -0.00139 0.00074
O11 -0.00031 0.00060 0.00295
O12 0.00111 -0.00064 -0.00177
O13 0.00069 -0.00187 -0.00093
O14 0.00122 0.00112 -0.00109
O15 -0.00015 -0.00125 0.00006
O16 0.02849 0.09531 -0.09444
O17 0.00216 -0.00430 -0.00020
O18 0.00019 0.00133 -0.00189
O19 0.00009 0.00099 -0.00111
O20 0.00111 -0.00066 -0.00042
O21 -0.00042 0.00024 0.00298
O22 0.00506 0.00483 0.00659
O23 -0.00307 0.00434 0.00321
O24 -0.00379 0.00066 -0.00332
O25 0.00003 -0.00007 0.00074
O26 -0.00082 0.00213 0.00069
O27 0.00409 -0.00252 0.00193
O28 -0.00037 -0.00313 0.00246
O29 0.00094 0.00047 0.00173
O30 -0.00100 -0.00021 -0.00057
O31 0.00257 -0.00387 0.00127
O32 0.00322 0.00166 0.00150
O33 -0.00284 0.00210 0.00099
O34 -0.00117 0.00122 0.00006
O35 0.00067 -0.00212 -0.00359
O36 0.00060 0.00027 -0.00219
Se1 0.01124 -0.00336 -0.00279
Se2 0.00110 0.00208 -0.00362
Se3 -0.00018 0.00427 0.00159
Se4 -0.00228 -0.00489 -0.00243
Se5 -0.00049 0.00256 0.00253
Se6 -0.02769 -0.06659 0.06025
Se7 -0.00037 0.00112 0.00005
Se8 0.00211 0.00386 0.00647
Se9 0.00025 -0.00247 -0.00181
Se10 0.00223 -0.00265 -0.00288
Se11 -0.00263 0.00570 0.00087
Se12 -0.00011 -0.00040 -0.00127
Sr1 -0.00227 -0.01129 -0.00563
Sr2 0.00088 -0.00309 -0.00205
Sr3 0.00015 -0.00281 0.00255
Sr4 0.00026 0.00129 -0.00084
Cd1 0.00488 0.00550 0.00351
Cd2 0.00144 0.00467 -0.00077
Cd3 -0.00328 0.00405 -0.00352
Cd4 0.00251 0.00202 -0.00102
Eu1 -0.00418 -0.00673 -0.00160
Eu2 0.00099 -0.00115 0.00228
Eu3 0.00089 -0.00209 -0.00102
Eu4 -0.00317 -0.00071 -0.00033

O16 moved by 0.00225 0.00083 0.01481
O1 -0.00627 -0.00407 0.00544
O2 0.00128 -0.00070 -0.00806
O3 0.00123 0.00152 -0.00483
O4 0.00002 -0.00133 0.00472
O5 -0.00122 -0.00509 0.00353
O6 0.00446 0.00578 -0.00886
O7 -0.01541 -0.03454 -0.01843
O8 -0.00095 -0.00166 -0.00023
O9 -0.00362 -0.00043 -0.00307
O10 -0.00064 -0.00012 -0.00019
O11 -0.00072 0.00110 0.00595
O12 0.00676 -0.00020 0.00584
O13 0.00093 -0.00131 -0.00241
O14 0.00061 0.00036 0.00185
O15 0.00018 -0.00145 -0.00100
O16 0.03650 0.08393 -0.40038
O17 -0.00235 0.00646 -0.00222
O18 0.00361 0.00517 -0.00069
O19 0.00040 0.00124 0.00036
O20 -0.00250 0.00335 0.00750
O21 0.00308 -0.00118 0.00862
O22 0.02414 -0.01941 0.01223
O23 -0.00783 -0.00120 0.00330
O24 -0.00381 0.00121 -0.00777
O25 -0.00222 -0.00200 0.00900
O26 -0.00152 -0.00406 0.00857
O27 0.00605 -0.00352 0.00467
O28 -0.00044 -0.00356 0.00356
O29 -0.00650 -0.00081 0.00305
O30 -0.00162 0.00016 0.00169
O31 0.00032 -0.00198 -0.00051
O32 0.00583 -0.00357 -0.00162
O33 0.00649 -0.00125 0.00498
O34 -0.00111 0.00106 0.00206
O35 -0.00020 -0.00104 -0.00416
O36 0.00077 0.00080 -0.00164
Se1 0.01454 0.00388 0.00268
Se2 0.00119 0.00041 -0.00359
Se3 -0.00181 -0.00335 0.00785
Se4 -0.01466 -0.00030 0.00620
Se5 -0.00112 0.00204 0.00310
Se6 -0.04493 -0.04598 0.37194
Se7 0.00302 0.00586 -0.00080
Se8 -0.00195 -0.00063 0.00689
Se9 0.00099 0.00144 -0.01153
Se10 0.00203 -0.00243 -0.00499
Se11 -0.00256 0.00879 -0.00584
Se12 -0.00134 -0.00320 -0.00712
Sr1 0.00134 -0.00097 0.00771
Sr2 -0.00382 -0.00465 -0.01003
Sr3 -0.00100 -0.00119 0.01045
Sr4 0.00011 0.00064 -0.00458
Cd1 0.00588 0.00265 0.01010
Cd2 0.00059 0.00363 -0.00193
Cd3 -0.00147 0.01083 -0.00627
Cd4 0.00258 0.00256 -0.00345
Eu1 -0.00190 0.01038 0.00565
Eu2 0.00099 -0.00172 0.00581
Eu3 0.00076 0.00016 -0.00275
Eu4 -0.00113 -0.00651 -0.00633

O16 moved by -0.00225 -0.00083 -0.01481
O1 0.00217 0.00071 -0.00090
O2 -0.00161 0.00341 0.00403
O3 -0.00170 -0.00213 0.00396
O4 0.00058 -0.00084 0.00054
O5 0.00063 0.00010 -0.00017
O6 -0.00307 -0.00228 0.00581
O7 0.01898 0.03681 0.01466
O8 -0.00007 0.00228 -0.00140
O9 0.00134 0.00165 0.00522
O10 0.00046 0.00284 -0.00011
O11 0.00147 -0.00040 -0.00366
O12 -0.00343 -0.00035 -0.00868
O13 0.00082 -0.00022 0.00136
O14 0.00203 0.00154 -0.00602
O15 0.00056 -0.00326 0.00147
O16 -0.03104 -0.07667 0.37961
O17 0.00013 -0.00593 0.00559
O18 -0.00316 -0.00325 -0.00081
O19 -0.00014 0.00014 -0.00341
O20 0.00253 -0.00358 -0.00671
O21 -0.00562 0.00267 -0.00463
O22 -0.03213 0.02372 -0.01399
O23 0.00619 0.00434 -0.00231
O24 0.00291 -0.00095 0.00238
O25 0.00209 0.00019 -0.00678
O26 -0.00092 0.00712 -0.01700
O27 0.00056 -0.00067 -0.00234
O28 -0.00049 -0.00153 0.00030
O29 0.00709 -0.00060 0.00015
O30 0.00021 0.00119 -0.00358
O31 -0.00017 0.00194 -0.00271
O32 -0.00299 -0.00015 0.00124
O33 -0.00584 0.00205 -0.00126
O34 -0.00143 0.00128 -0.00284
O35 -0.00156 0.00085 0.00157
O36 0.00074 0.00054 -0.00167
Se1 -0.00503 -0.00545 -0.00308
Se2 0.00014 -0.00259 -0.00110
Se3 0.00179 0.00370 -0.00498
Se4 0.00714 0.00164 -0.00636
Se5 0.00101 -0.00131 -0.00047
Se6 0.04375 0.03303 -0.34650
Se7 -0.00621 -0.00026 0.00387
Se8 0.00106 0.00239 -0.00376
Se9 -0.00018 -0.00379 0.00824
Se10 0.00210 -0.00354 0.00153
Se11 -0.00284 0.00047 0.01169
Se12 0.00173 0.00070 0.00617
Sr1 -0.00034 -0.00432 -0.00805
Sr2 0.00648 0.00240 0.00812
Sr3 0.00167 0.00318 -0.00904
Sr4 -0.00081 0.00311 0.00505
Cd1 -0.00690 -0.00324 -0.00754
Cd2 0.00027 0.00064 0.00087
Cd3 0.00078 -0.01167 0.00714
Cd4 0.00141 -0.00069 0.00346
Eu1 -0.00068 -0.00815 -0.00533
Eu2 0.00042 -0.00104 -0.00304
Eu3 0.00134 -0.00394 0.00155
Eu4 -0.00417 0.00620 0.00471

O17 moved by 0.01500 -0.00008 0.00000
O1 -0.00065 0.00281 0.00122
O2 -0.00338 0.01044 -0.01902
O3 0.04552 0.02657 0.00925
O4 0.00128 -0.00251 -0.00268
O5 0.00013 -0.00290 0.00160
O6 0.00539 0.00216 -0.00243
O7 0.00219 -0.00203 -0.00372
O8 0.00048 0.00049 -0.00149
O9 0.00027 0.00204 0.00027
O10 0.01201 -0.00421 0.00038
O11 0.00109 0.00059 0.00121
O12 0.00394 -0.00111 0.00081
O13 0.00393 -0.00346 0.00408
O14 0.00160 0.00085 -0.00186
O15 0.00339 -0.00149 0.00401
O16 -0.00010 -0.00545 0.00203
O17 -0.22258 -0.18271 -0.00956
O18 0.00120 0.00156 -0.00156
O19 0.00019 0.00155 -0.00167
O20 -0.00164 -0.00010 0.00003
O21 -0.00183 0.00055 0.00222
O22 -0.00888 0.00262 0.00021
O23 -0.00228 0.00857 -0.00122
O24 -0.00041 0.00480 -0.00363
O25 -0.00006 -0.00137 0.00154
O26 -0.00091 -0.00094 -0.00389
O27 0.00373 -0.00288 0.00117
O28 -0.00095 -0.00181 0.00022
O29 0.00115 0.00052 0.00149
O30 -0.00322 0.00069 0.00130
O31 0.00557 -0.00553 -0.00518
O32 0.00140 -0.00147 0.00002
O33 0.00133 0.00078 0.00162
O34 -0.00172 0.00169 -0.00084
O35 -0.00149 -0.00199 -0.00117
O36 0.00155 -0.00017 -0.00001
Se1 0.00391 -0.00638 0.00093
Se2 -0.00822 0.00356 0.00348
Se3 0.13819 0.14273 -0.00212
Se4 -0.00609 -0.00005 0.00087
Se5 0.00161 0.00466 -0.00421
Se6 0.00511 0.00062 0.00031
Se7 -0.00486 0.00290 0.00076
Se8 -0.00168 -0.00023 0.00282
Se9 -0.00110 -0.00089 -0.00308
Se10 0.00199 -0.00401 -0.00080
Se11 -0.00315 0.00549 0.00242
Se12 0.00174 0.00020 -0.00083
Sr1 0.01956 -0.00932 0.01121
Sr2 0.00221 -0.00157 -0.00156
Sr3 0.01776 0.01375 0.00948
Sr4 -0.00061 0.00019 0.00215
Cd1 -0.01020 0.00175 0.00565
Cd2 -0.00359 -0.00089 -0.00687
Cd3 0.00023 0.00146 0.00403
Cd4 0.00063 0.00176 0.00125
Eu1 -0.00286 0.00347 -0.00090
Eu2 0.00192 -0.00561 0.00192
Eu3 0.00332 -0.00132 -0.00059
Eu4 -0.00303 0.00055 -0.00107

O17 moved by -0.01500 0.00008 0.00000
O1 -0.00338 -0.00615 0.00330
O2 0.00317 -0.00776 0.01481
O3 -0.04768 -0.02828 -0.01041
O4 -0.00069 0.00033 0.00779
O5 -0.00074 -0.00213 0.00175
O6 -0.00392 0.00135 -0.00068
O7 0.00168 0.00467 0.00043
O8 -0.00147 0.00017 -0.00012
O9 -0.00248 -0.00077 0.00194
O10 -0.01210 0.00687 -0.00072
O11 -0.00032 0.00013 0.00109
O12 -0.00054 0.00060 -0.00364
O13 -0.00214 0.00190 -0.00503
O14 0.00104 0.00104 -0.00229
O15 -0.00263 -0.00321 -0.00347
O16 0.00080 0.00133 0.00409
O17 0.22457 0.19196 0.01221
O18 -0.00070 0.00039 0.00011
O19 0.00006 -0.00017 -0.00138
O20 0.00159 -0.00011 0.00084
O21 -0.00073 0.00095 0.00177
O22 0.00049 0.00203 -0.00247
O23 0.00052 -0.00541 0.00219
O24 -0.00048 -0.00444 -0.00183
O25 -0.00006 -0.00045 0.00061
O26 -0.00152 0.00389 -0.00442
O27 0.00289 -0.00134 0.00118
O28 0.00001 -0.00327 0.00363
O29 -0.00052 -0.00195 0.00173
O30 0.00182 0.00070 -0.00314
O31 -0.00544 0.00542 0.00184
O32 0.00139 -0.00227 -0.00048
O33 -0.00061 0.00000 0.00209
O34 -0.00082 0.00066 0.00004
O35 -0.00031 0.00184 -0.00137
O36 -0.00003 0.00150 -0.00325
Se1 0.00562 0.00482 -0.00120
Se2 0.00959 -0.00568 -0.00805
Se3 -0.14164 -0.15150 0.00601
Se4 -0.00145 0.00147 -0.00086
Se5 -0.00167 -0.00392 0.00671
Se6 -0.00120 -0.00393 -0.00363
Se7 0.00162 0.00270 0.00227
Se8 0.00070 0.00193 0.00023
Se9 0.00187 -0.00148 -0.00020
Se10 0.00214 -0.00197 -0.00266
Se11 -0.00224 0.00380 0.00343
Se12 -0.00131 -0.00273 -0.00018
Sr1 -0.01897 0.00550 -0.01060
Sr2 0.00051 -0.00063 -0.00034
Sr3 -0.01642 -0.01070 -0.00745
Sr4 -0.00007 0.00354 -0.00164
Cd1 0.00911 -0.00238 -0.00318
Cd2 0.00438 0.00514 0.00590
Cd3 -0.00098 -0.00234 -0.00309
Cd4 0.00334 0.00012 -0.00123
Eu1 0.00031 -0.00127 0.00139
Eu2 -0.00047 0.00277 0.00084
Eu3 -0.00116 -0.00249 -0.00061
Eu4 -0.00227 -0.00079 -0.00058

O17 moved by 0.00624 0.01364 0.00004
O1 0.00466 0.00792 0.00129
O2 0.00426 0.00732 -0.04445
O3 0.04177 -0.01411 0.00779
O4 0.00087 -0.00332 0.00009
O5 0.00049 -0.00169 0.00138
O6 0.00617 0.00176 -0.00274
O7 -0.00038 -0.00630 -0.00250
O8 0.00140 0.00038 -0.00209
O9 0.00088 0.00239 0.00050
O10 0.00956 -0.00360 0.00047
O11 0.00077 -0.00042 0.00048
O12 0.00054 -0.00301 -0.00129
O13 0.00215 -0.00482 0.00335
O14 0.00181 0.00036 -0.00168
O15 0.00494 -0.00076 0.00560
O16 -0.00623 0.00397 0.00889
O17 -0.25617 -0.38658 0.01605
O18 0.00286 0.00296 -0.00243
O19 0.00095 0.00289 -0.00199
O20 0.00002 -0.00332 -0.00401
O21 -0.00231 -0.00043 0.00173
O22 -0.00867 0.00261 0.00590
O23 0.00101 0.01922 -0.00170
O24 0.00221 0.00820 -0.00243
O25 -0.00041 -0.00104 0.00153
O26 -0.00151 0.00399 -0.00605
O27 0.00220 -0.00179 0.00103
O28 -0.00090 -0.00096 -0.00226
O29 0.00073 0.00149 0.00129
O30 -0.00361 -0.00161 0.00361
O31 -0.00251 -0.00299 -0.00120
O32 -0.00019 0.00166 0.00073
O33 0.00084 0.00174 0.00142
O34 -0.00161 0.00225 -0.00083
O35 -0.00255 -0.00141 -0.00175
O36 0.00052 0.00020 -0.00125
Se1 -0.00051 -0.01603 -0.00038
Se2 -0.00429 0.00960 0.00116
Se3 0.18610 0.35284 -0.00098
Se4 -0.00431 -0.00205 0.00034
Se5 0.00347 0.00458 -0.00198
Se6 0.00980 0.00116 -0.00843
Se7 -0.00557 0.00316 0.00038
Se8 -0.00474 -0.00159 0.00417
Se9 0.00022 -0.00078 -0.00133
Se10 0.00114 -0.00504 0.00076
Se11 -0.00279 0.00277 0.00558
Se12 0.00287 0.00453 -0.00001
Sr1 0.00800 0.00460 0.00228
Sr2 0.00150 -0.00261 -0.00173
Sr3 0.01609 0.01758 0.00878
Sr4 -0.00208 -0.00005 0.00331
Cd1 -0.00970 0.00342 0.00655
Cd2 -0.00415 0.00017 -0.00809
Cd3 -0.00083 0.00653 0.00762
Cd4 0.00111 0.00213 0.00140
Eu1 -0.00086 -0.00065 -0.00047
Eu2 0.00316 -0.01180 0.00443
Eu3 0.00446 -0.00487 -0.00501
Eu4 -0.00262 -0.00083 -0.00084

O17 moved by -0.00624 -0.01364 -0.00004
O1 -0.00877 -0.01127 0.00316
O2 -0.00470 -0.00471 0.04115
O3 -0.04296 0.01381 -0.00877
O4 -0.00030 0.00115 0.00516
O5 -0.00111 -0.00332 0.00198
O6 -0.00469 0.00173 -0.00039
O7 0.00426 0.00895 -0.00082
O8 -0.00244 0.00028 0.00051
O9 -0.00314 -0.00110 0.00169
O10 -0.00979 0.00634 -0.00082
O11 -0.00001 0.00115 0.00184
O12 0.00287 0.00248 -0.00154
O13 -0.00044 0.00327 -0.00442
O14 0.00083 0.00152 -0.00243
O15 -0.00415 -0.00397 -0.00500
O16 0.00684 -0.00807 -0.00277
O17 0.27561 0.41849 -0.01779
O18 -0.00241 -0.00102 0.00100
O19 -0.00071 -0.00153 -0.00105
O20 -0.00008 0.00310 0.00493
O21 -0.00022 0.00193 0.00230
O22 0.00028 0.00204 -0.00812
O23 -0.00275 -0.01598 0.00257
O24 -0.00314 -0.00792 -0.00303
O25 0.00029 -0.00079 0.00064
O26 -0.00092 -0.00108 -0.00225
O27 0.00443 -0.00242 0.00133
O28 -0.00002 -0.00414 0.00618
O29 -0.00009 -0.00294 0.00193
O30 0.00224 0.00305 -0.00541
O31 0.00244 0.00306 -0.00201
O32 0.00301 -0.00543 -0.00121
O33 -0.00014 -0.00098 0.00228
O34 -0.00091 0.00009 0.00005
O35 0.00077 0.00130 -0.00080
O36 0.00099 0.00115 -0.00204
Se1 0.01011 0.01452 0.00013
Se2 0.00584 -0.01170 -0.00585
Se3 -0.20849 -0.38590 0.00727
Se4 -0.00322 0.00349 -0.00032
Se5 -0.00356 -0.00393 0.00461
Se6 -0.00587 -0.00444 0.00512
Se7 0.00231 0.00249 0.00262
Se8 0.00386 0.00331 -0.00114
Se9 0.00056 -0.00160 -0.00197
Se10 0.00299 -0.00093 -0.00425
Se11 -0.00259 0.00652 0.00024
Se12 -0.00246 -0.00707 -0.00108
Sr1 -0.00724 -0.00879 -0.00119
Sr2 0.00122 0.00043 -0.00021
Sr3 -0.01383 -0.01411 -0.00630
Sr4 0.00140 0.00384 -0.00281
Cd1 0.00869 -0.00404 -0.00407
Cd2 0.00499 0.00404 0.00711
Cd3 0.00009 -0.00751 -0.00679
Cd4 0.00289 -0.00027 -0.00143
Eu1 -0.00165 0.00277 0.00100
Eu2 -0.00180 0.00907 -0.00175
Eu3 -0.00243 0.00099 0.00387
Eu4 -0.00269 0.00058 -0.00082

O17 moved by 0.00225 0.00083 0.01481
O1 -0.00035 0.00019 0.00192
O2 -0.01589 -0.03424 -0.00864
O3 0.01379 0.00506 -0.00881
O4 0.00007 -0.00137 0.00269
O5 -0.00033 -0.00271 0.00229
O6 0.00364 0.00217 -0.00360
O7 -0.00018 0.00013 -0.00132
O8 -0.00054 0.00071 -0.00026
O9 -0.00150 0.00121 -0.00013
O10 0.00014 0.00150 -0.00063
O11 0.00053 0.00099 0.00254
O12 0.00423 -0.00039 0.00089
O13 0.00363 -0.00232 0.00099
O14 0.00103 0.00064 0.00007
O15 0.00214 -0.00227 0.00266
O16 -0.00106 0.00035 -0.00061
O17 -0.05647 -0.02609 -0.07484
O18 -0.00052 0.00112 0.00002
O19 0.00010 0.00070 -0.00075
O20 -0.00061 0.00003 0.00470
O21 0.00043 0.00020 0.00552
O22 -0.00816 0.00775 0.00573
O23 -0.00258 -0.00003 -0.00205
O24 -0.00181 0.00326 -0.00586
O25 -0.00041 -0.00147 0.00245
O26 -0.00109 -0.00118 -0.00326
O27 0.00369 -0.00233 0.00223
O28 -0.00081 -0.00246 0.00380
O29 0.00057 -0.00069 0.00243
O30 -0.00053 0.00293 0.00371
O31 -0.00287 0.00141 -0.00260
O32 0.00139 -0.00140 -0.00127
O33 0.00013 0.00073 0.00102
O34 -0.00096 0.00126 0.00053
O35 -0.00033 -0.00145 -0.00149
O36 0.00226 0.00001 0.00053
Se1 0.00504 -0.00203 0.00419
Se2 0.00219 0.00032 -0.00090
Se3 0.02934 0.04360 0.05981
Se4 -0.00454 -0.00006 0.00215
Se5 -0.00188 0.00340 -0.00276
Se6 0.00742 -0.00515 -0.00116
Se7 -0.00291 0.00368 -0.00061
Se8 0.00145 0.00020 0.00147
Se9 -0.00037 -0.00066 -0.00445
Se10 0.00195 -0.00282 -0.00367
Se11 -0.00278 0.00535 0.00089
Se12 0.00090 -0.00161 -0.00774
Sr1 0.01240 -0.00888 0.01646
Sr2 0.00102 -0.00087 -0.00416
Sr3 0.01326 0.01144 0.01268
Sr4 0.00081 0.00276 -0.00071
Cd1 -0.00243 0.00077 0.00496
Cd2 -0.00126 0.00113 -0.00188
Cd3 0.00027 0.00025 -0.00408
Cd4 0.00168 0.00088 -0.00183
Eu1 -0.00123 0.00066 0.00273
Eu2 -0.00009 -0.00021 0.00231
Eu3 0.00169 -0.00425 -0.00181
Eu4 -0.00266 0.00010 -0.00249

O17 moved by -0.00225 -0.00083 -0.01481
O1 -0.00370 -0.00349 0.00261
O2 0.01524 0.03656 0.00474
O3 -0.01411 -0.00575 0.00820
O4 0.00054 -0.00080 0.00255
O5 -0.00027 -0.00229 0.00107
O6 -0.00220 0.00132 0.00049
O7 0.00401 0.00246 -0.00199
O8 -0.00046 -0.00005 -0.00136
O9 -0.00073 0.00008 0.00229
O10 -0.00024 0.00124 0.00030
O11 0.00022 -0.00027 -0.00024
O12 -0.00085 -0.00016 -0.00371
O13 -0.00183 0.00078 -0.00202
O14 0.00161 0.00126 -0.00422
O15 -0.00139 -0.00244 -0.00216
O16 0.00174 -0.00446 0.00672
O17 0.05306 0.02323 0.07799
O18 0.00101 0.00085 -0.00148
O19 0.00015 0.00068 -0.00230
O20 0.00058 -0.00022 -0.00389
O21 -0.00300 0.00131 -0.00156
O22 -0.00031 -0.00294 -0.00781
O23 0.00086 0.00319 0.00302
O24 0.00093 -0.00293 0.00041
O25 0.00028 -0.00035 -0.00028
O26 -0.00134 0.00418 -0.00507
O27 0.00293 -0.00187 0.00013
O28 -0.00013 -0.00262 0.00004
O29 0.00005 -0.00074 0.00079
O30 -0.00092 -0.00163 -0.00572
O31 0.00301 -0.00142 -0.00064
O32 0.00139 -0.00235 0.00080
O33 0.00058 0.00004 0.00271
O34 -0.00158 0.00108 -0.00132
O35 -0.00146 0.00130 -0.00107
O36 -0.00073 0.00131 -0.00380
Se1 0.00447 0.00042 -0.00446
Se2 -0.00092 -0.00251 -0.00376
Se3 -0.02788 -0.04075 -0.05678
Se4 -0.00298 0.00151 -0.00217
Se5 0.00176 -0.00267 0.00533
Se6 -0.00339 0.00181 -0.00215
Se7 -0.00031 0.00192 0.00365
Se8 -0.00241 0.00149 0.00163
Se9 0.00116 -0.00171 0.00116
Se10 0.00218 -0.00315 0.00022
Se11 -0.00262 0.00391 0.00497
Se12 -0.00053 -0.00094 0.00685
Sr1 -0.01212 0.00520 -0.01574
Sr2 0.00168 -0.00135 0.00226
Sr3 -0.01217 -0.00888 -0.01125
Sr4 -0.00152 0.00097 0.00119
Cd1 0.00130 -0.00136 -0.00237
Cd2 0.00209 0.00310 0.00075
Cd3 -0.00098 -0.00110 0.00497
Cd4 0.00229 0.00099 0.00183
Eu1 -0.00131 0.00148 -0.00222
Eu2 0.00154 -0.00262 0.00045
Eu3 0.00044 0.00048 0.00059
Eu4 -0.00264 -0.00035 0.00084

O18 moved by 0.01500 -0.00008 0.00000
O1 -0.00159 -0.00118 0.00100
O2 0.00483 0.00552 -0.00851
O3 -0.00116 0.00106 -0.00145
O4 0.00039 -0.00098 0.00179
O5 -0.00175 -0.00509 0.00240
O6 0.00103 0.00173 -0.00157
O7 0.00405 0.01085 0.00001
O8 -0.01328 0.02446 0.01630
O9 -0.03850 -0.00016 -0.00511
O10 -0.00106 0.00186 -0.00127
O11 0.00129 0.00552 0.00399
O12 0.00119 0.00147 -0.00312
O13 -0.00180 -0.00137 0.00201
O14 0.00151 0.00145 -0.00272
O15 0.00274 -0.00391 0.00093
O16 -0.00109 -0.00134 0.00664
O17 -0.00016 0.00269 0.00059
O18 -0.23950 -0.13496 0.12030
O19 0.00341 0.00126 0.00150
O20 0.00014 -0.00055 0.00090
O21 -0.00110 -0.00028 0.00203
O22 -0.00696 0.00460 -0.00054
O23 -0.00131 0.00021 -0.00054
O24 -0.00148 -0.00200 -0.00701
O25 0.00333 0.00714 -0.00508
O26 -0.00149 0.00154 -0.00626
O27 0.00072 -0.00344 -0.00351
O28 0.00357 -0.00297 0.00627
O29 0.00499 0.00334 0.00387
O30 -0.00038 0.00072 -0.00143
O31 0.00007 -0.00037 -0.00197
O32 0.00192 -0.00255 -0.00091
O33 0.00060 0.00036 0.00131
O34 0.00792 -0.00170 -0.00412
O35 0.00306 -0.00369 0.00214
O36 0.00257 -0.00629 -0.00074
Se1 0.00684 -0.00015 0.00366
Se2 0.00144 -0.00125 -0.00168
Se3 0.00005 -0.00255 0.00732
Se4 -0.00426 0.00102 0.00060
Se5 -0.00174 0.00498 -0.00305
Se6 0.00523 -0.00885 -0.00711
Se7 -0.00490 0.00070 0.00150
Se8 0.23948 0.12815 -0.12181
Se9 -0.00253 -0.00775 0.00041
Se10 -0.00401 -0.00237 -0.00700
Se11 0.00268 0.00589 0.00704
Se12 -0.00057 -0.00064 -0.00028
Sr1 0.00141 -0.00328 0.00082
Sr2 0.01591 -0.01416 0.00611
Sr3 0.00043 0.00204 -0.00016
Sr4 -0.00159 0.00184 0.00088
Cd1 0.00013 -0.00591 0.00260
Cd2 0.00088 0.00149 0.00062
Cd3 -0.00553 -0.00679 -0.00051
Cd4 0.00708 0.00116 -0.00390
Eu1 0.00077 0.00394 -0.00220
Eu2 -0.00867 0.00216 0.00153
Eu3 -0.00006 -0.00121 0.00134
Eu4 0.01484 -0.00139 -0.00479

O18 moved by -0.01500 0.00008 0.00000
O1 -0.00252 -0.00219 0.00354
O2 -0.00512 -0.00275 0.00445
O3 0.00063 -0.00165 0.00057
O4 0.00021 -0.00118 0.00344
O5 0.00116 0.00007 0.00096
O6 0.00039 0.00176 -0.00153
O7 -0.00021 -0.00833 -0.00331
O8 0.01195 -0.02388 -0.01774
O9 0.03573 0.00113 0.00742
O10 0.00092 0.00088 0.00096
O11 -0.00053 -0.00485 -0.00172
O12 0.00221 -0.00202 0.00033
O13 0.00359 -0.00013 -0.00308
O14 0.00112 0.00044 -0.00141
O15 -0.00208 -0.00079 -0.00044
O16 0.00179 -0.00273 -0.00054
O17 -0.00207 -0.00221 0.00271
O18 0.23590 0.12765 -0.11551
O19 -0.00320 0.00007 -0.00455
O20 -0.00018 0.00038 -0.00006
O21 -0.00145 0.00182 0.00195
O22 -0.00135 0.00017 -0.00165
O23 -0.00044 0.00289 0.00153
O24 0.00057 0.00226 0.00158
O25 -0.00348 -0.00908 0.00734
O26 -0.00092 0.00139 -0.00208
O27 0.00596 -0.00077 0.00592
O28 -0.00455 -0.00210 -0.00241
O29 -0.00442 -0.00487 -0.00068
O30 -0.00102 0.00067 -0.00048
O31 0.00006 0.00040 -0.00130
O32 0.00087 -0.00122 0.00042
O33 0.00011 0.00039 0.00242
O34 -0.01059 0.00409 0.00341
O35 -0.00491 0.00365 -0.00473
O36 -0.00105 0.00771 -0.00254
Se1 0.00271 -0.00138 -0.00398
Se2 -0.00015 -0.00098 -0.00297
Se3 -0.00001 0.00289 -0.00441
Se4 -0.00326 0.00044 -0.00061
Se5 0.00164 -0.00439 0.00567
Se6 -0.00141 0.00556 0.00379
Se7 0.00175 0.00494 0.00155
Se8 -0.23310 -0.11645 0.11700
Se9 0.00334 0.00544 -0.00372
Se10 0.00823 -0.00360 0.00358
Se11 -0.00816 0.00344 -0.00118
Se12 0.00097 -0.00194 -0.00067
Sr1 -0.00053 -0.00113 0.00039
Sr2 -0.01322 0.01144 -0.00771
Sr3 0.00014 0.00000 0.00153
Sr4 0.00091 0.00192 -0.00041
Cd1 -0.00119 0.00538 -0.00008
Cd2 -0.00004 0.00276 -0.00166
Cd3 0.00483 0.00589 0.00136
Cd4 -0.00313 0.00074 0.00392
Eu1 -0.00338 -0.00180 0.00274
Eu2 0.01013 -0.00487 0.00122
Eu3 0.00217 -0.00257 -0.00253
Eu4 -0.02228 0.00116 0.00404

O18 moved by 0.00624 0.01364 0.00004
O1 -0.00150 -0.00155 0.00135
O2 0.00349 0.00396 -0.00701
O3 0.00053 0.00136 -0.00211
O4 0.00011 -0.00038 0.00108
O5 -0.00107 -0.00560 0.00260
O6 0.00095 0.00216 -0.00151
O7 0.00673 0.01537 0.00027
O8 0.02066 0.04167 0.00380
O9 -0.01758 0.01152 -0.02575
O10 -0.00197 0.00259 -0.00247
O11 0.00149 0.00799 0.00561
O12 0.00152 0.00196 -0.00342
O13 -0.00168 0.00035 0.00050
O14 0.00064 0.00264 -0.00301
O15 -0.00215 -0.00200 0.00210
O16 -0.00064 -0.00194 0.00848
O17 -0.00017 0.00299 0.00116
O18 -0.22764 -0.26307 0.16921
O19 -0.00097 -0.00267 -0.00123
O20 -0.00116 0.00230 -0.00248
O21 -0.00101 0.00459 0.00105
O22 -0.00185 0.01008 0.00216
O23 -0.00095 -0.00036 -0.00059
O24 -0.00097 -0.00237 -0.00544
O25 0.00892 0.00792 -0.00782
O26 -0.00107 0.00059 -0.00615
O27 0.00185 -0.00429 0.00015
O28 0.00290 -0.00428 0.00668
O29 0.00301 0.00098 0.00261
O30 0.00011 0.00167 -0.00260
O31 -0.00034 -0.00012 -0.00218
O32 0.00159 -0.00292 -0.00082
O33 0.00049 0.00025 0.00121
O34 0.00345 -0.00075 -0.00272
O35 -0.00028 -0.00333 0.00031
O36 -0.00340 0.00003 -0.00136
Se1 0.00529 0.00128 0.00261
Se2 0.00240 -0.00190 -0.00080
Se3 -0.00120 -0.00264 0.00569
Se4 -0.00454 0.00114 0.00075
Se5 0.00139 0.00232 0.00067
Se6 -0.00184 -0.00977 -0.01030
Se7 -0.00152 -0.00028 0.00221
Se8 0.21382 0.19367 -0.13183
Se9 -0.00389 -0.00981 0.00077
Se10 -0.00036 0.00047 -0.00691
Se11 -0.00090 0.00895 0.00539
Se12 0.00080 -0.00419 0.00110
Sr1 0.00087 -0.00317 0.00128
Sr2 0.00058 0.00658 -0.00138
Sr3 0.00204 -0.00010 -0.00183
Sr4 -0.00010 0.00188 0.00162
Cd1 -0.00070 -0.01066 0.00392
Cd2 -0.00010 0.00124 0.00120
Cd3 -0.01074 -0.01011 0.00031
Cd4 0.00701 -0.00339 -0.00762
Eu1 0.00254 0.00607 0.00097
Eu2 -0.00443 0.00228 0.00101
Eu3 0.00087 -0.00150 0.00097
Eu4 0.00073 0.00428 -0.00141

O18 moved by -0.00624 -0.01364 -0.00004
O1 -0.00259 -0.00182 0.00318
O2 -0.00380 -0.00125 0.00298
O3 -0.00102 -0.00196 0.00121
O4 0.00049 -0.00178 0.00414
O5 0.00045 0.00055 0.00075
O6 0.00046 0.00134 -0.00160
O7 -0.00293 -0.01285 -0.00362
O8 -0.02064 -0.03976 -0.00571
O9 0.01525 -0.01025 0.02758
O10 0.00181 0.00017 0.00213
O11 -0.00075 -0.00725 -0.00326
O12 0.00189 -0.00250 0.00063
O13 0.00342 -0.00189 -0.00152
O14 0.00199 -0.00074 -0.00115
O15 0.00286 -0.00269 -0.00162
O16 0.00135 -0.00211 -0.00243
O17 -0.00205 -0.00253 0.00214
O18 0.21146 0.25058 -0.15695
O19 0.00114 0.00404 -0.00187
O20 0.00113 -0.00250 0.00336
O21 -0.00152 -0.00307 0.00294
O22 -0.00649 -0.00549 -0.00441
O23 -0.00078 0.00346 0.00157
O24 0.00009 0.00265 0.00001
O25 -0.00912 -0.00982 0.01010
O26 -0.00135 0.00236 -0.00223
O27 0.00480 0.00007 0.00216
O28 -0.00384 -0.00085 -0.00279
O29 -0.00240 -0.00240 0.00062
O30 -0.00151 -0.00030 0.00069
O31 0.00046 0.00014 -0.00109
O32 0.00120 -0.00084 0.00035
O33 0.00021 0.00052 0.00251
O34 -0.00601 0.00308 0.00194
O35 -0.00147 0.00319 -0.00285
O36 0.00494 0.00128 -0.00191
Se1 0.00424 -0.00280 -0.00291
Se2 -0.00108 -0.00033 -0.00385
Se3 0.00121 0.00300 -0.00282
Se4 -0.00298 0.00030 -0.00075
Se5 -0.00152 -0.00160 0.00188
Se6 0.00573 0.00646 0.00704
Se7 -0.00166 0.00588 0.00084
Se8 -0.19900 -0.17808 0.12147
Se9 0.00466 0.00742 -0.00406
Se10 0.00455 -0.00637 0.00344
Se11 -0.00450 0.00037 0.00053
Se12 -0.00041 0.00166 -0.00207
Sr1 0.00001 -0.00125 -0.00005
Sr2 0.00246 -0.00933 -0.00025
Sr3 -0.00151 0.00215 0.00322
Sr4 -0.00059 0.00186 -0.00113
Cd1 -0.00031 0.01007 -0.00136
Cd2 0.00095 0.00303 -0.00223
Cd3 0.00989 0.00922 0.00054
Cd4 -0.00298 0.00531 0.00759
Eu1 -0.00508 -0.00392 -0.00048
Eu2 0.00588 -0.00504 0.00171
Eu3 0.00123 -0.00227 -0.00212
Eu4 -0.00626 -0.00448 -0.00015

O18 moved by 0.00225 0.00083 0.01481
O1 -0.00294 -0.00225 0.00408
O2 -0.00210 0.00043 -0.00040
O3 -0.00200 -0.00088 0.00199
O4 0.00028 -0.00122 0.00481
O5 0.00082 0.00160 0.00250
O6 0.00041 0.00106 -0.00089
O7 0.00180 0.00209 -0.00176
O8 0.01383 -0.00113 -0.02210
O9 -0.01074 -0.02436 0.02345
O10 0.00180 0.00047 0.00265
O11 -0.00023 -0.00208 -0.00053
O12 0.00220 -0.00135 0.00037
O13 0.00317 -0.00094 -0.00165
O14 0.00180 0.00049 -0.00285
O15 0.00118 -0.00242 -0.00157
O16 0.00082 -0.00101 0.00376
O17 -0.00177 -0.00079 0.00246
O18 0.07299 0.09144 -0.12257
O19 0.00510 0.00292 0.00011
O20 0.00048 -0.00149 0.00199
O21 -0.00166 -0.00190 0.00215
O22 -0.00574 0.00403 -0.00318
O23 -0.00103 0.00268 0.00208
O24 -0.00040 0.00064 -0.00096
O25 -0.00535 -0.00617 0.00473
O26 -0.00250 0.00235 0.00367
O27 0.00175 -0.00018 0.00499
O28 -0.00167 -0.00207 -0.00229
O29 -0.00033 -0.00192 0.00007
O30 -0.00114 0.00034 0.00039
O31 0.00055 0.00011 -0.00042
O32 0.00150 -0.00137 0.00087
O33 0.00081 0.00015 0.00328
O34 -0.00132 0.00185 0.00062
O35 0.00112 -0.00111 -0.00261
O36 -0.00029 0.00231 -0.00490
Se1 0.00508 -0.00168 -0.00446
Se2 -0.00089 -0.00036 -0.00452
Se3 0.00162 0.00072 -0.00088
Se4 -0.00359 0.00104 -0.00216
Se5 -0.00019 0.00083 0.00493
Se6 0.00343 -0.00251 -0.00049
Se7 -0.00218 0.00350 0.00268
Se8 -0.07551 -0.05625 0.10758
Se9 0.00228 0.00273 -0.00345
Se10 -0.00060 -0.00747 0.00112
Se11 -0.00258 -0.00054 -0.00414
Se12 -0.00013 0.00013 -0.00159
Sr1 -0.00005 -0.00102 -0.00233
Sr2 0.00607 -0.00441 0.00687
Sr3 0.00114 0.00069 0.00071
Sr4 -0.00090 0.00252 -0.00129
Cd1 -0.00211 0.00699 -0.00055
Cd2 -0.00024 0.00187 -0.00337
Cd3 0.00089 0.00039 0.00316
Cd4 0.00145 -0.00230 0.00229
Eu1 -0.00618 -0.00009 -0.00630
Eu2 0.00307 -0.00312 0.00213
Eu3 0.00232 -0.00221 -0.00290
Eu4 -0.00333 0.00020 0.00464

O18 moved by -0.00225 -0.00083 -0.01481
O1 -0.00116 -0.00112 0.00047
O2 0.00175 0.00228 -0.00355
O3 0.00153 0.00028 -0.00287
O4 0.00032 -0.00093 0.00041
O5 -0.00141 -0.00654 0.00085
O6 0.00100 0.00243 -0.00220
O7 0.00204 0.00053 -0.00152
O8 -0.01498 0.00170 0.02041
O9 0.00900 0.02650 -0.02180
O10 -0.00197 0.00229 -0.00298
O11 0.00098 0.00275 0.00279
O12 0.00118 0.00081 -0.00320
O13 -0.00143 -0.00059 0.00063
O14 0.00084 0.00140 -0.00131
O15 -0.00045 -0.00230 0.00205
O16 -0.00017 -0.00310 0.00239
O17 -0.00046 0.00123 0.00086
O18 -0.07481 -0.09164 0.12126
O19 -0.00476 -0.00153 -0.00313
O20 -0.00052 0.00128 -0.00113
O21 -0.00090 0.00339 0.00183
O22 -0.00263 0.00067 0.00097
O23 -0.00070 0.00041 -0.00108
O24 -0.00047 -0.00034 -0.00444
O25 0.00517 0.00429 -0.00252
O26 0.00004 0.00062 -0.01185
O27 0.00482 -0.00399 -0.00257
O28 0.00072 -0.00300 0.00611
O29 0.00095 0.00048 0.00314
O30 -0.00026 0.00104 -0.00229
O31 -0.00043 -0.00008 -0.00284
O32 0.00128 -0.00239 -0.00133
O33 -0.00011 0.00061 0.00045
O34 -0.00119 0.00049 -0.00143
O35 -0.00292 0.00100 0.00007
O36 0.00185 -0.00099 0.00162
Se1 0.00443 0.00016 0.00414
Se2 0.00221 -0.00188 -0.00014
Se3 -0.00162 -0.00033 0.00368
Se4 -0.00392 0.00042 0.00213
Se5 0.00007 -0.00014 -0.00236
Se6 0.00054 -0.00082 -0.00290
Se7 -0.00104 0.00212 0.00037
Se8 0.07622 0.05979 -0.10420
Se9 -0.00148 -0.00507 0.00018
Se10 0.00468 0.00144 -0.00455
Se11 -0.00278 0.00972 0.00993
Se12 0.00053 -0.00267 0.00063
Sr1 0.00093 -0.00337 0.00352
Sr2 -0.00323 0.00195 -0.00873
Sr3 -0.00059 0.00137 0.00067
Sr4 0.00020 0.00124 0.00177
Cd1 0.00106 -0.00761 0.00305
Cd2 0.00107 0.00236 0.00232
Cd3 -0.00155 -0.00125 -0.00229
Cd4 0.00250 0.00414 -0.00221
Eu1 0.00365 0.00221 0.00680
Eu2 -0.00159 0.00034 0.00060
Eu3 -0.00018 -0.00157 0.00172
Eu4 -0.00183 -0.00048 -0.00636

O19 moved by 0.01500 -0.00008 0.00000
O1 -0.00404 -0.00172 0.00360
O2 -0.00080 0.00180 -0.00368
O3 -0.00094 0.00022 -0.00059
O4 0.00096 -0.00337 0.00264
O5 -0.00034 -0.00708 -0.00004
O6 0.00069 0.00124 -0.00109
O7 0.00268 0.00204 -0.00152
O8 -0.00171 -0.00207 -0.00065
O9 -0.00018 -0.00070 0.00272
O10 0.00070 0.00074 -0.00035
O11 0.00041 0.00074 0.00137
O12 0.00213 -0.00006 -0.00180
O13 0.00197 -0.00058 -0.00131
O14 0.00074 -0.00071 -0.00242
O15 -0.00387 -0.00101 0.00147
O16 0.00063 -0.00213 0.00329
O17 -0.00105 0.00110 0.00157
O18 0.00351 -0.00166 0.00386
O19 -0.20607 -0.17958 -0.03797
O20 -0.00118 0.00641 -0.00098
O21 -0.00028 0.00516 0.00196
O22 -0.00185 0.00349 0.00157
O23 -0.00226 0.00179 0.00022
O24 -0.00122 0.00001 -0.00253
O25 0.00457 0.00001 -0.00009
O26 0.00001 0.00036 -0.01122
O27 0.01374 -0.00825 0.00067
O28 -0.00070 0.01308 -0.01446
O29 0.00095 -0.00431 -0.00123
O30 0.00047 0.00380 -0.00174
O31 0.00109 0.00032 -0.00152
O32 0.00240 -0.00218 -0.00008
O33 0.00232 -0.00031 0.00379
O34 0.04432 0.03141 0.01649
O35 0.00019 0.00030 -0.00216
O36 0.00202 0.00088 -0.00132
Se1 0.00606 0.00025 -0.00020
Se2 0.00001 -0.00051 -0.00279
Se3 0.00029 -0.00105 0.00192
Se4 -0.00522 0.00126 -0.00110
Se5 -0.00195 -0.00061 0.00217
Se6 -0.00051 -0.00170 -0.00227
Se7 0.00199 0.00519 0.00308
Se8 0.00078 0.00622 -0.00369
Se9 -0.00198 -0.00232 -0.00040
Se10 0.12865 0.12843 0.01829
Se11 -0.00624 0.01234 0.00942
Se12 -0.00100 -0.00625 -0.00010
Sr1 0.00026 -0.00403 0.00229
Sr2 0.01353 0.00651 0.00432
Sr3 0.00089 0.00054 0.00008
Sr4 0.01507 -0.00266 0.00907
Cd1 -0.00098 0.00054 0.00086
Cd2 0.00226 0.00234 -0.00027
Cd3 0.00255 -0.00563 0.00142
Cd4 0.00070 0.00345 -0.00085
Eu1 -0.00248 0.00177 0.00120
Eu2 0.00252 0.00037 0.00437
Eu3 -0.00318 -0.00457 -0.00586
Eu4 -0.01197 0.00099 0.00260

O19 moved by -0.01500 0.00008 0.00000
O1 -0.00005 -0.00164 0.00087
O2 0.00048 0.00091 -0.00032
O3 0.00045 -0.00082 -0.00030
O4 -0.00036 0.00122 0.00258
O5 -0.00024 0.00217 0.00345
O6 0.00072 0.00226 -0.00200
O7 0.00116 0.00059 -0.00177
O8 0.00072 0.00276 -0.00096
O9 -0.00206 0.00200 -0.00056
O10 -0.00085 0.00202 0.00003
O11 0.00036 -0.00003 0.00093
O12 0.00126 -0.00048 -0.00102
O13 -0.00023 -0.00094 0.00027
O14 0.00188 0.00264 -0.00172
O15 0.00462 -0.00367 -0.00095
O16 0.00004 -0.00195 0.00283
O17 -0.00118 -0.00065 0.00174
O18 -0.00307 0.00366 -0.00540
O19 0.20287 0.17303 0.03372
O20 0.00116 -0.00667 0.00186
O21 -0.00228 -0.00373 0.00203
O22 -0.00655 0.00120 -0.00383
O23 0.00053 0.00130 0.00075
O24 0.00034 0.00027 -0.00292
O25 -0.00474 -0.00185 0.00227
O26 -0.00244 0.00261 0.00306
O27 -0.00722 0.00417 0.00169
O28 -0.00035 -0.01797 0.01850
O29 -0.00034 0.00286 0.00443
O30 -0.00194 -0.00246 -0.00016
O31 -0.00096 -0.00028 -0.00175
O32 0.00038 -0.00159 -0.00038
O33 -0.00163 0.00107 -0.00007
O34 -0.04528 -0.02793 -0.01668
O35 -0.00200 -0.00042 -0.00037
O36 -0.00052 0.00047 -0.00198
Se1 0.00345 -0.00179 -0.00005
Se2 0.00131 -0.00173 -0.00186
Se3 -0.00028 0.00142 0.00094
Se4 -0.00229 0.00020 0.00108
Se5 0.00187 0.00130 0.00041
Se6 0.00449 -0.00163 -0.00107
Se7 -0.00517 0.00040 -0.00006
Se8 -0.00177 -0.00460 0.00683
Se9 0.00279 -0.00001 -0.00290
Se10 -0.12177 -0.12657 -0.02130
Se11 0.00072 -0.00318 -0.00363
Se12 0.00143 0.00374 -0.00088
Sr1 0.00062 -0.00036 -0.00109
Sr2 -0.01143 -0.00953 -0.00669
Sr3 -0.00035 0.00152 0.00131
Sr4 -0.01559 0.00597 -0.00814
Cd1 -0.00006 -0.00115 0.00168
Cd2 -0.00146 0.00193 -0.00073
Cd3 -0.00331 0.00479 -0.00060
Cd4 0.00328 -0.00163 0.00087
Eu1 -0.00006 0.00037 -0.00071
Eu2 -0.00107 -0.00314 -0.00170
Eu3 0.00533 0.00078 0.00466
Eu4 0.00673 -0.00123 -0.00421

O19 moved by 0.00624 0.01364 0.00004
O1 -0.00497 -0.00432 0.00669
O2 -0.00070 0.00220 -0.00598
O3 -0.00122 0.00079 -0.00069
O4 -0.00012 0.00140 0.00041
O5 -0.00438 -0.00688 0.00164
O6 0.00035 0.00149 -0.00073
O7 0.00242 0.00299 -0.00151
O8 -0.00338 -0.00156 -0.00219
O9 -0.00128 -0.00030 0.00143
O10 -0.00072 0.00185 -0.00063
O11 -0.00125 0.00328 0.00201
O12 0.00149 0.00119 -0.00211
O13 0.00336 0.00065 -0.00225
O14 -0.00293 0.00701 0.00037
O15 -0.00412 0.00181 0.00735
O16 0.00067 -0.00248 0.00364
O17 -0.00029 0.00245 0.00141
O18 0.00216 -0.00372 0.00340
O19 -0.25781 -0.40085 -0.03781
O20 0.00238 0.01728 -0.00156
O21 0.00237 0.00920 0.00290
O22 -0.00038 0.00448 0.00304
O23 -0.00060 -0.00137 -0.00364
O24 -0.00143 -0.00123 -0.00263
O25 0.00559 -0.00044 -0.00084
O26 -0.00057 -0.00019 -0.00745
O27 0.01083 -0.00663 0.00066
O28 0.00928 0.01271 -0.03992
O29 -0.00294 -0.00589 0.00130
O30 0.00663 0.00956 -0.00165
O31 0.00162 0.00176 -0.00180
O32 0.00234 -0.00355 -0.00104
O33 -0.00142 -0.00190 0.00130
O34 0.04126 -0.01301 0.01109
O35 0.00099 0.00045 -0.00290
O36 0.00282 0.00166 -0.00100
Se1 0.00713 0.00502 0.00009
Se2 0.00054 -0.00302 0.00056
Se3 -0.00016 -0.00235 0.00298
Se4 -0.00398 0.00194 0.00042
Se5 -0.00497 -0.00222 0.00340
Se6 -0.00110 -0.00152 -0.00281
Se7 0.00626 0.00199 -0.00263
Se8 0.00319 0.00755 -0.00058
Se9 -0.00050 -0.00420 -0.00069
Se10 0.18726 0.36315 0.05083
Se11 -0.00508 0.01508 0.00746
Se12 -0.00645 -0.01623 -0.00025
Sr1 -0.00102 -0.00426 0.00321
Sr2 0.00938 0.00924 0.00330
Sr3 0.00007 -0.00039 -0.00066
Sr4 0.00829 0.00819 0.00343
Cd1 -0.00057 -0.00100 0.00092
Cd2 0.00368 -0.00106 -0.00464
Cd3 0.00441 -0.01240 0.00395
Cd4 0.00299 -0.00121 -0.00059
Eu1 -0.00201 0.00194 0.00121
Eu2 0.00235 0.00609 0.00499
Eu3 -0.00407 -0.00375 -0.00770
Eu4 -0.01165 0.00355 0.00349

O19 moved by -0.00624 -0.01364 -0.00004
O1 0.00086 0.00091 -0.00223
O2 0.00036 0.00052 0.00193
O3 0.00072 -0.00138 -0.00021
O4 0.00072 -0.00352 0.00479
O5 0.00387 0.00182 0.00168
O6 0.00107 0.00200 -0.00237
O7 0.00140 -0.00036 -0.00179
O8 0.00236 0.00217 0.00060
O9 -0.00093 0.00157 0.00076
O10 0.00057 0.00090 0.00030
O11 0.00198 -0.00256 0.00030
O12 0.00189 -0.00171 -0.00070
O13 -0.00158 -0.00217 0.00119
O14 0.00562 -0.00513 -0.00452
O15 0.00490 -0.00650 -0.00690
O16 -0.00001 -0.00158 0.00245
O17 -0.00193 -0.00198 0.00190
O18 -0.00163 0.00572 -0.00482
O19 0.23791 0.37138 0.03276
O20 -0.00241 -0.01760 0.00251
O21 -0.00489 -0.00771 0.00110
O22 -0.00806 0.00022 -0.00535
O23 -0.00113 0.00447 0.00458
O24 0.00052 0.00152 -0.00283
O25 -0.00577 -0.00136 0.00304
O26 -0.00184 0.00313 -0.00094
O27 -0.00411 0.00239 0.00169
O28 -0.00992 -0.01735 0.04312
O29 0.00352 0.00449 0.00196
O30 -0.00802 -0.00817 -0.00017
O31 -0.00148 -0.00173 -0.00147
O32 0.00045 -0.00022 0.00056
O33 0.00211 0.00265 0.00243
O34 -0.04312 0.01503 -0.01167
O35 -0.00275 -0.00058 0.00033
O36 -0.00127 -0.00033 -0.00228
Se1 0.00241 -0.00655 -0.00029
Se2 0.00076 0.00079 -0.00519
Se3 0.00018 0.00271 -0.00011
Se4 -0.00354 -0.00049 -0.00042
Se5 0.00479 0.00290 -0.00077
Se6 0.00512 -0.00185 -0.00051
Se7 -0.00951 0.00355 0.00567
Se8 -0.00418 -0.00581 0.00359
Se9 0.00130 0.00184 -0.00261
Se10 -0.16264 -0.33660 -0.05097
Se11 -0.00050 -0.00579 -0.00153
Se12 0.00678 0.01367 -0.00076
Sr1 0.00191 -0.00019 -0.00202
Sr2 -0.00814 -0.01286 -0.00605
Sr3 0.00047 0.00243 0.00207
Sr4 -0.00885 -0.00470 -0.00283
Cd1 -0.00047 0.00041 0.00162
Cd2 -0.00275 0.00533 0.00355
Cd3 -0.00505 0.01147 -0.00306
Cd4 0.00096 0.00312 0.00056
Eu1 -0.00055 0.00022 -0.00068
Eu2 -0.00087 -0.00878 -0.00230
Eu3 0.00615 -0.00001 0.00647
Eu4 0.00631 -0.00379 -0.00512

O19 moved by 0.00225 0.00083 0.01481
O1 -0.00265 -0.00071 0.00580
O2 -0.00057 0.00100 0.00017
O3 -0.00004 -0.00024 0.00059
O4 0.00083 -0.00351 0.00351
O5 -0.00211 -0.00236 0.00119
O6 0.00009 0.00105 0.00019
O7 0.00200 0.00144 -0.00112
O8 0.00019 -0.00172 -0.00179
O9 0.00112 -0.00074 0.00368
O10 0.00044 0.00124 0.00089
O11 0.00032 0.00034 -0.00007
O12 0.00146 0.00026 -0.00222
O13 0.00063 -0.00063 0.00029
O14 0.00064 0.00244 -0.00616
O15 -0.00306 0.00445 0.00568
O16 0.00016 -0.00243 0.00507
O17 -0.00121 0.00003 0.00245
O18 0.00372 -0.00066 0.00132
O19 -0.07598 -0.06598 -0.07545
O20 -0.00157 -0.00048 -0.00222
O21 -0.00267 0.00359 -0.00156
O22 -0.00257 0.00285 0.00072
O23 -0.00144 0.00171 0.00449
O24 0.00123 -0.00014 0.00062
O25 0.00272 -0.00069 -0.00088
O26 -0.00122 0.00121 -0.00372
O27 0.00310 -0.00153 0.00072
O28 -0.01257 -0.03465 -0.01386
O29 -0.00268 -0.00073 0.00203
O30 0.00183 0.00345 -0.00104
O31 0.00029 0.00000 -0.00084
O32 0.00162 -0.00145 0.00126
O33 0.00296 0.00002 0.00441
O34 0.01925 0.00859 -0.00509
O35 -0.00115 0.00009 -0.00116
O36 0.00079 0.00110 -0.00250
Se1 0.00482 -0.00108 -0.00645
Se2 0.00030 -0.00061 -0.00449
Se3 -0.00010 0.00059 -0.00083
Se4 -0.00454 0.00138 -0.00282
Se5 0.00076 -0.00029 0.00143
Se6 0.00083 -0.00109 -0.00362
Se7 0.00318 -0.00129 0.00322
Se8 -0.00311 0.00554 -0.00265
Se9 -0.00036 -0.00192 0.00033
Se10 0.05084 0.08048 0.06854
Se11 -0.00234 0.00598 0.00343
Se12 -0.00020 -0.00375 0.00426
Sr1 0.00137 -0.00148 -0.00030
Sr2 0.00730 0.00340 0.00759
Sr3 -0.00017 0.00110 -0.00237
Sr4 0.00992 -0.00282 0.01546
Cd1 -0.00058 0.00035 -0.00050
Cd2 0.00130 -0.00033 -0.00253
Cd3 -0.00071 0.00039 0.00168
Cd4 0.00194 0.00018 0.00285
Eu1 -0.00171 0.00085 -0.00175
Eu2 0.00346 0.00019 -0.00525
Eu3 -0.00108 -0.00305 -0.00394
Eu4 -0.00498 0.00102 0.00333

O19 moved by -0.00225 -0.00083 -0.01481
O1 -0.00141 -0.00260 -0.00124
O2 0.00025 0.00172 -0.00417
O3 -0.00044 -0.00036 -0.00149
O4 -0.00022 0.00131 0.00172
O5 0.00150 -0.00263 0.00215
O6 0.00133 0.00244 -0.00330
O7 0.00184 0.00119 -0.00217
O8 -0.00120 0.00242 0.00021
O9 -0.00340 0.00206 -0.00152
O10 -0.00060 0.00152 -0.00122
O11 0.00045 0.00038 0.00237
O12 0.00194 -0.00080 -0.00061
O13 0.00111 -0.00090 -0.00131
O14 0.00200 -0.00054 0.00202
O15 0.00386 -0.00929 -0.00528
O16 0.00050 -0.00165 0.00106
O17 -0.00102 0.00042 0.00085
O18 -0.00329 0.00263 -0.00279
O19 0.07631 0.06890 0.07337
O20 0.00152 0.00024 0.00310
O21 0.00011 -0.00213 0.00554
O22 -0.00583 0.00184 -0.00294
O23 -0.00030 0.00137 -0.00346
O24 -0.00211 0.00042 -0.00607
O25 -0.00287 -0.00113 0.00305
O26 -0.00121 0.00175 -0.00462
O27 0.00351 -0.00268 0.00164
O28 0.01187 0.02974 0.01772
O29 0.00333 -0.00069 0.00120
O30 -0.00327 -0.00212 -0.00086
O31 -0.00019 0.00001 -0.00243
O32 0.00116 -0.00231 -0.00174
O33 -0.00225 0.00076 -0.00070
O34 -0.02178 -0.00606 0.00402
O35 -0.00064 -0.00021 -0.00137
O36 0.00072 0.00023 -0.00078
Se1 0.00473 -0.00046 0.00613
Se2 0.00102 -0.00161 -0.00018
Se3 0.00012 -0.00022 0.00370
Se4 -0.00297 0.00007 0.00282
Se5 -0.00083 0.00098 0.00114
Se6 0.00314 -0.00224 0.00027
Se7 -0.00645 0.00690 -0.00021
Se8 0.00221 -0.00392 0.00573
Se9 0.00114 -0.00045 -0.00362
Se10 -0.04718 -0.08725 -0.07309
Se11 -0.00303 0.00329 0.00242
Se12 0.00062 0.00127 -0.00525
Sr1 -0.00047 -0.00292 0.00152
Sr2 -0.00493 -0.00593 -0.00950
Sr3 0.00072 0.00098 0.00376
Sr4 -0.01012 0.00591 -0.01451
Cd1 -0.00046 -0.00097 0.00304
Cd2 -0.00048 0.00458 0.00154
Cd3 -0.00006 -0.00123 -0.00085
Cd4 0.00205 0.00169 -0.00286
Eu1 -0.00082 0.00130 0.00227
Eu2 -0.00210 -0.00301 0.00803
Eu3 0.00321 -0.00071 0.00284
Eu4 -0.00026 -0.00129 -0.00503

O20 moved by 0.01500 -0.00008 0.00000
O1 -0.00151 -0.00069 0.00186
O2 -0.00028 0.00168 -0.00220
O3 -0.00013 0.00111 -0.00087
O4 0.00534 -0.00451 0.00619
O5 -0.00023 -0.00362 0.00161
O6 0.00133 0.00170 -0.00172
O7 0.00292 0.00197 -0.00152
O8 -0.00016 0.00027 -0.00092
O9 -0.00087 0.00045 0.00151
O10 0.00217 0.00037 0.00062
O11 0.00231 0.00165 0.00212
O12 0.01018 0.00098 -0.00148
O13 0.00023 -0.00082 -0.00054
O14 0.00763 -0.00023 -0.01152
O15 -0.00251 -0.00102 -0.00007
O16 0.00045 -0.00334 0.00057
O17 -0.00272 0.00103 0.00125
O18 0.00040 -0.00037 -0.00015
O19 -0.00107 0.00380 -0.00309
O20 -0.10123 -0.02381 0.00242
O21 -0.00701 0.02872 0.02032
O22 -0.00370 0.00233 -0.00030
O23 -0.00324 0.00376 0.00331
O24 -0.00035 0.00036 -0.00240
O25 0.00419 -0.00217 0.00274
O26 -0.00105 -0.00043 -0.00348
O27 0.00512 -0.00395 0.00152
O28 -0.00046 -0.00054 0.00069
O29 0.00147 0.00105 0.00112
O30 -0.01257 0.02779 0.00618
O31 -0.00051 -0.00161 -0.00088
O32 0.00198 -0.00176 -0.00007
O33 0.00419 0.00057 0.00463
O34 -0.00160 0.00410 -0.00148
O35 -0.00133 -0.00013 -0.00150
O36 0.00017 -0.00008 -0.00446
Se1 0.00464 -0.00187 -0.00039
Se2 -0.00084 0.00193 -0.00836
Se3 0.00067 -0.00044 0.00218
Se4 -0.00577 0.00113 -0.00065
Se5 0.00252 -0.00002 0.00269
Se6 0.00071 -0.00242 -0.00144
Se7 -0.00090 -0.00084 0.00651
Se8 0.00006 0.00156 0.00094
Se9 -0.00643 -0.00205 -0.00456
Se10 0.00281 -0.00598 -0.00039
Se11 -0.00334 0.00717 0.00200
Se12 0.06580 -0.03825 -0.01307
Sr1 0.01251 -0.00349 -0.00649
Sr2 0.00821 -0.00010 -0.00033
Sr3 0.00144 0.00108 0.00010
Sr4 0.02053 0.00802 -0.00014
Cd1 -0.00169 -0.00023 0.00128
Cd2 -0.00153 -0.00003 0.00083
Cd3 -0.00269 -0.00160 -0.00107
Cd4 -0.00134 0.00277 0.00100
Eu1 -0.00163 0.00211 0.00011
Eu2 0.00096 -0.00209 0.00170
Eu3 0.00193 -0.00219 -0.00161
Eu4 -0.00411 0.00124 -0.00082

O20 moved by -0.01500 0.00008 0.00000
O1 -0.00256 -0.00263 0.00264
O2 -0.00004 0.00105 -0.00182
O3 -0.00034 -0.00171 -0.00003
O4 -0.00463 0.00225 -0.00090
O5 -0.00037 -0.00138 0.00175
O6 0.00008 0.00178 -0.00137
O7 0.00094 0.00066 -0.00177
O8 -0.00085 0.00039 -0.00069
O9 -0.00137 0.00083 0.00067
O10 -0.00230 0.00237 -0.00093
O11 -0.00151 -0.00096 0.00015
O12 -0.00694 -0.00156 -0.00132
O13 0.00150 -0.00071 -0.00048
O14 -0.00490 0.00209 0.00719
O15 0.00321 -0.00369 0.00056
O16 0.00022 -0.00074 0.00560
O17 0.00050 -0.00059 0.00206
O18 0.00009 0.00232 -0.00129
O19 0.00131 -0.00236 0.00002
O20 0.09944 0.02078 -0.00267
O21 0.00471 -0.02737 -0.01651
O22 -0.00465 0.00235 -0.00188
O23 0.00150 -0.00061 -0.00224
O24 -0.00053 -0.00007 -0.00303
O25 -0.00433 0.00038 -0.00062
O26 -0.00138 0.00340 -0.00484
O27 0.00148 -0.00023 0.00083
O28 -0.00046 -0.00449 0.00316
O29 -0.00085 -0.00248 0.00209
O30 0.01142 -0.02653 -0.00810
O31 0.00061 0.00160 -0.00238
O32 0.00081 -0.00198 -0.00039
O33 -0.00344 0.00021 -0.00086
O34 -0.00094 -0.00167 0.00066
O35 -0.00046 0.00003 -0.00103
O36 0.00135 0.00143 0.00123
Se1 0.00488 0.00028 0.00010
Se2 0.00218 -0.00411 0.00361
Se3 -0.00066 0.00082 0.00071
Se4 -0.00175 0.00031 0.00060
Se5 -0.00262 0.00070 -0.00017
Se6 0.00322 -0.00090 -0.00193
Se7 -0.00227 0.00642 -0.00344
Se8 -0.00100 0.00013 0.00212
Se9 0.00722 -0.00030 0.00135
Se10 0.00132 -0.00007 -0.00305
Se11 -0.00203 0.00209 0.00386
Se12 -0.06564 0.03768 0.01283
Sr1 -0.01176 -0.00072 0.00819
Sr2 -0.00548 -0.00200 -0.00160
Sr3 -0.00088 0.00100 0.00127
Sr4 -0.01968 -0.00336 0.00077
Cd1 0.00064 -0.00037 0.00124
Cd2 0.00228 0.00429 -0.00183
Cd3 0.00187 0.00068 0.00186
Cd4 0.00536 -0.00088 -0.00099
Eu1 -0.00091 0.00004 0.00038
Eu2 0.00046 -0.00069 0.00104
Eu3 0.00021 -0.00168 0.00048
Eu4 -0.00120 -0.00152 -0.00083

O20 moved by 0.00624 0.01364 0.00004
O1 0.00161 0.00405 -0.00150
O2 0.00017 0.00134 -0.00242
O3 0.00019 -0.00175 -0.00235
O4 0.00094 -0.00498 0.00373
O5 0.00063 0.00018 0.00207
O6 0.00057 0.00101 -0.00100
O7 0.00226 0.00035 -0.00128
O8 -0.00028 0.00159 -0.00033
O9 -0.00135 0.00147 0.00119
O10 0.00072 0.00096 0.00012
O11 0.00366 -0.00147 -0.00022
O12 0.00527 -0.00451 -0.00114
O13 -0.00101 -0.00208 0.00143
O14 0.00496 -0.00372 -0.00762
O15 0.00048 -0.00273 -0.00073
O16 0.00020 -0.00195 0.00520
O17 -0.00179 -0.00263 0.00177
O18 -0.00010 0.00299 -0.00184
O19 0.00567 0.01674 -0.00429
O20 -0.06440 -0.30575 -0.08194
O21 0.02035 0.00277 0.03697
O22 -0.00429 -0.00113 -0.00054
O23 -0.00003 0.01229 0.01085
O24 0.00129 0.00172 -0.00052
O25 -0.00206 -0.00316 0.00128
O26 -0.00228 0.00342 -0.00458
O27 -0.00061 0.00095 0.00111
O28 0.00100 0.00326 -0.00117
O29 0.00119 0.00038 0.00141
O30 0.01679 0.03686 -0.01827
O31 -0.00185 -0.00119 -0.00221
O32 0.00136 -0.00014 0.00007
O33 0.00475 0.00203 0.00529
O34 0.00134 0.00671 -0.00072
O35 -0.00116 0.00249 -0.00012
O36 -0.00037 0.00199 0.00223
Se1 0.00229 -0.01020 -0.00106
Se2 0.00108 0.00173 -0.00481
Se3 0.00082 0.00203 0.00454
Se4 -0.00423 0.00034 -0.00180
Se5 0.00085 -0.00076 -0.00354
Se6 0.00137 -0.00039 -0.00307
Se7 -0.00211 0.00160 0.00370
Se8 -0.00091 -0.00135 0.00185
Se9 -0.00152 0.00272 -0.00260
Se10 -0.00455 -0.01499 -0.00088
Se11 0.00051 -0.00040 0.00361
Se12 0.00359 0.24550 0.06598
Sr1 0.00826 0.00342 -0.00696
Sr2 0.00748 0.00707 0.00474
Sr3 0.00052 0.00310 -0.00105
Sr4 0.00547 0.00868 -0.00094
Cd1 -0.00084 0.00027 0.00131
Cd2 -0.00919 0.00038 0.00280
Cd3 -0.00821 -0.00266 -0.00515
Cd4 0.00463 0.00184 0.00026
Eu1 -0.00053 0.00010 -0.00069
Eu2 -0.00017 -0.00314 0.00141
Eu3 0.00420 -0.01106 0.00289
Eu4 -0.00257 -0.00220 -0.00043

O20 moved by -0.00624 -0.01364 -0.00004
O1 -0.00573 -0.00744 0.00607
O2 -0.00050 0.00140 -0.00162
O3 -0.00067 0.00118 0.00146
O4 -0.00043 0.00283 0.00145
O5 -0.00124 -0.00518 0.00129
O6 0.00084 0.00246 -0.00209
O7 0.00159 0.00230 -0.00201
O8 -0.00075 -0.00094 -0.00128
O9 -0.00089 -0.00018 0.00099
O10 -0.00090 0.00181 -0.00046
O11 -0.00291 0.00222 0.00255
O12 -0.00182 0.00401 -0.00168
O13 0.00277 0.00056 -0.00247
O14 -0.00241 0.00558 0.00355
O15 0.00025 -0.00200 0.00123
O16 0.00047 -0.00215 0.00088
O17 -0.00043 0.00314 0.00150
O18 0.00058 -0.00107 0.00040
O19 -0.00540 -0.01526 0.00117
O20 0.06299 0.32854 0.09178
O21 -0.02316 -0.00149 -0.03372
O22 -0.00410 0.00586 -0.00169
O23 -0.00171 -0.00920 -0.00975
O24 -0.00215 -0.00143 -0.00488
O25 0.00200 0.00132 0.00090
O26 -0.00016 -0.00049 -0.00371
O27 0.00723 -0.00515 0.00124
O28 -0.00191 -0.00833 0.00498
O29 -0.00058 -0.00186 0.00181
O30 -0.01850 -0.03692 0.01661
O31 0.00198 0.00124 -0.00106
O32 0.00144 -0.00363 -0.00053
O33 -0.00398 -0.00128 -0.00151
O34 -0.00387 -0.00437 -0.00008
O35 -0.00062 -0.00261 -0.00243
O36 0.00191 -0.00065 -0.00552
Se1 0.00726 0.00869 0.00075
Se2 0.00026 -0.00400 0.00024
Se3 -0.00083 -0.00174 -0.00167
Se4 -0.00331 0.00115 0.00176
Se5 -0.00098 0.00144 0.00613
Se6 0.00259 -0.00296 -0.00027
Se7 -0.00109 0.00405 -0.00070
Se8 -0.00001 0.00307 0.00122
Se9 0.00222 -0.00510 -0.00071
Se10 0.00869 0.00903 -0.00255
Se11 -0.00587 0.00966 0.00222
Se12 -0.00278 -0.27029 -0.07543
Sr1 -0.00726 -0.00772 0.00811
Sr2 -0.00478 -0.00918 -0.00672
Sr3 0.00004 -0.00102 0.00244
Sr4 -0.00481 -0.00426 0.00150
Cd1 -0.00021 -0.00088 0.00123
Cd2 0.01011 0.00379 -0.00387
Cd3 0.00754 0.00175 0.00604
Cd4 -0.00064 -0.00001 -0.00027
Eu1 -0.00201 0.00204 0.00120
Eu2 0.00159 0.00039 0.00134
Eu3 -0.00215 0.00730 -0.00410
Eu4 -0.00276 0.00197 -0.00120

O20 moved by 0.00225 0.00083 0.01481
O1 -0.00079 0.00070 0.00041
O2 -0.00049 0.00052 0.00185
O3 -0.00131 -0.00245 -0.00010
O4 0.00324 -0.00373 0.00180
O5 0.00004 -0.00197 0.00076
O6 -0.00004 0.00121 0.00009
O7 0.00225 0.00091 -0.00046
O8 -0.00053 0.00050 -0.00037
O9 -0.00057 0.00029 0.00322
O10 0.00091 0.00069 0.00040
O11 0.00195 -0.00090 -0.00093
O12 -0.00096 -0.00126 -0.00534
O13 -0.00045 -0.00146 0.00170
O14 -0.00427 0.00114 0.00052
O15 -0.00113 -0.00267 0.00247
O16 0.00003 -0.00115 0.01001
O17 -0.00179 -0.00456 0.00626
O18 0.00068 -0.00242 0.00096
O19 -0.00109 0.00050 -0.00424
O20 -0.01352 -0.11569 -0.14293
O21 0.01501 0.03071 0.02883
O22 -0.00115 0.00135 0.00256
O23 0.00133 0.01180 0.00745
O24 0.00169 0.00092 0.00071
O25 0.00363 -0.00112 -0.00053
O26 -0.00175 0.00413 -0.00682
O27 0.00162 -0.00103 -0.00008
O28 0.00023 0.00096 0.00094
O29 -0.00040 -0.00193 0.00191
O30 0.00658 -0.01312 -0.01910
O31 -0.00006 -0.00095 -0.00175
O32 0.00105 -0.00092 0.00067
O33 0.00129 0.00086 0.00236
O34 -0.00195 0.00332 -0.00220
O35 -0.00125 0.00151 0.00006
O36 0.00044 0.00128 0.00015
Se1 0.00286 -0.00730 -0.00264
Se2 -0.00174 0.00124 -0.00485
Se3 0.00246 0.00556 -0.00163
Se4 -0.00304 0.00051 -0.00139
Se5 0.00116 -0.00071 -0.00243
Se6 -0.00032 0.00092 -0.00631
Se7 -0.00011 0.00434 -0.00104
Se8 0.00055 0.00221 -0.00141
Se9 -0.00065 -0.00167 0.00317
Se10 0.00207 -0.00569 0.00158
Se11 -0.00188 0.00281 0.00686
Se12 -0.00033 0.09184 0.08823
Sr1 -0.00630 0.00110 0.01603
Sr2 0.00467 0.00046 0.01464
Sr3 -0.00095 0.00129 -0.00384
Sr4 0.00014 0.00157 0.00766
Cd1 0.00013 -0.00013 -0.00076
Cd2 -0.00078 0.00179 0.00163
Cd3 -0.00701 -0.00196 -0.00517
Cd4 0.00328 0.00027 0.00199
Eu1 -0.00096 0.00047 -0.00154
Eu2 0.00012 -0.00116 -0.00107
Eu3 0.00089 -0.00331 0.00137
Eu4 -0.00269 -0.00042 -0.00028

O20 moved by -0.00225 -0.00083 -0.01481
O1 -0.00326 -0.00401 0.00407
O2 0.00016 0.00219 -0.00586
O3 0.00080 0.00183 -0.00082
O4 -0.00262 0.00156 0.00338
O5 -0.00064 -0.00302 0.00259
O6 0.00145 0.00229 -0.00318
O7 0.00159 0.00171 -0.00283
O8 -0.00049 0.00017 -0.00123
O9 -0.00168 0.00100 -0.00105
O10 -0.00107 0.00207 -0.00074
O11 -0.00119 0.00163 0.00325
O12 0.00440 0.00070 0.00249
O13 0.00219 -0.00007 -0.00272
O14 0.00695 0.00073 -0.00464
O15 0.00188 -0.00206 -0.00198
O16 0.00064 -0.00291 -0.00383
O17 -0.00045 0.00494 -0.00289
O18 -0.00022 0.00444 -0.00241
O19 0.00135 0.00088 0.00120
O20 0.01527 0.11818 0.14452
O21 -0.01812 -0.03040 -0.02554
O22 -0.00722 0.00335 -0.00477
O23 -0.00302 -0.00858 -0.00637
O24 -0.00256 -0.00063 -0.00614
O25 -0.00376 -0.00072 0.00272
O26 -0.00069 -0.00114 -0.00153
O27 0.00497 -0.00316 0.00243
O28 -0.00116 -0.00607 0.00296
O29 0.00102 0.00048 0.00131
O30 -0.00796 0.01469 0.01701
O31 0.00018 0.00097 -0.00153
O32 0.00173 -0.00283 -0.00115
O33 -0.00061 -0.00008 0.00133
O34 -0.00057 -0.00096 0.00142
O35 -0.00053 -0.00162 -0.00259
O36 0.00109 0.00007 -0.00336
Se1 0.00665 0.00571 0.00236
Se2 0.00302 -0.00345 0.00022
Se3 -0.00240 -0.00512 0.00452
Se4 -0.00446 0.00094 0.00139
Se5 -0.00129 0.00140 0.00496
Se6 0.00429 -0.00424 0.00294
Se7 -0.00311 0.00129 0.00405
Se8 -0.00151 -0.00053 0.00449
Se9 0.00140 -0.00071 -0.00649
Se10 0.00205 -0.00029 -0.00508
Se11 -0.00350 0.00644 -0.00097
Se12 0.00065 -0.09720 -0.08902
Sr1 0.00634 -0.00512 -0.01373
Sr2 -0.00237 -0.00199 -0.01787
Sr3 0.00147 0.00077 0.00521
Sr4 -0.00083 0.00222 -0.00716
Cd1 -0.00116 -0.00047 0.00329
Cd2 0.00154 0.00243 -0.00261
Cd3 0.00630 0.00106 0.00602
Cd4 0.00075 0.00159 -0.00199
Eu1 -0.00157 0.00167 0.00205
Eu2 0.00129 -0.00161 0.00380
Eu3 0.00126 -0.00054 -0.00248
Eu4 -0.00260 0.00015 -0.00138

O21 moved by 0.01500 -0.00008 0.00000
O1 -0.00272 -0.00307 0.00315
O2 -0.00048 0.00205 0.00284
O3 -0.00012 -0.00026 0.00185
O4 0.00509 -0.00024 0.00532
O5 0.00042 -0.00179 0.00092
O6 0.00094 0.00165 -0.00117
O7 0.00390 0.00142 0.00027
O8 0.00123 0.00231 0.00021
O9 -0.00011 0.00045 0.00264
O10 0.00153 0.00074 0.00077
O11 0.01661 -0.00468 -0.00641
O12 -0.00062 0.00175 -0.00758
O13 0.00065 -0.00051 -0.00052
O14 0.00575 0.00188 -0.00574
O15 -0.00013 -0.00123 -0.00029
O16 0.00068 -0.00317 0.00748
O17 -0.00166 -0.00067 0.00352
O18 0.00043 0.00113 -0.00112
O19 0.00111 0.00415 -0.00330
O20 -0.00605 0.02651 0.01645
O21 -0.21182 0.00830 -0.19923
O22 -0.00170 -0.00531 0.00614
O23 -0.00083 0.00322 0.00252
O24 0.00038 0.00020 -0.00094
O25 0.00190 -0.00653 -0.00009
O26 -0.00130 0.00166 -0.00407
O27 0.00531 -0.00434 0.00083
O28 -0.00080 0.00891 -0.00148
O29 0.00161 0.00097 0.00129
O30 -0.04164 -0.00412 0.00297
O31 0.00085 -0.00069 -0.00018
O32 0.00154 -0.00232 0.00048
O33 0.00128 -0.00037 0.00187
O34 -0.00399 0.00200 -0.00261
O35 -0.00144 -0.00104 -0.00141
O36 0.00055 -0.00118 -0.00541
Se1 0.00488 -0.00153 -0.00245
Se2 -0.00133 -0.00017 -0.00648
Se3 0.00002 0.00216 -0.00306
Se4 -0.00435 0.00126 -0.00044
Se5 0.00388 0.00009 0.00358
Se6 -0.00310 0.00130 -0.00569
Se7 -0.00383 0.00045 0.00493
Se8 -0.00157 -0.00067 -0.00061
Se9 -0.00222 0.00499 0.00723
Se10 0.00214 -0.00928 0.00660
Se11 -0.00402 0.00437 0.00316
Se12 0.22361 -0.03944 0.17471
Sr1 0.00498 -0.00397 -0.00407
Sr2 0.01071 0.00704 0.00270
Sr3 0.00168 0.00084 -0.00114
Sr4 -0.00620 -0.00238 0.00086
Cd1 -0.00181 -0.00072 -0.00036
Cd2 0.00428 0.00028 0.00135
Cd3 0.00446 0.00120 0.00156
Cd4 -0.00596 0.00060 0.00286
Eu1 -0.00180 0.00212 -0.00103
Eu2 0.00102 -0.00255 -0.00044
Eu3 0.00101 0.00362 -0.00299
Eu4 -0.00280 0.00256 -0.00074

O21 moved by -0.01500 0.00008 0.00000
O1 -0.00136 -0.00030 0.00138
O2 0.00016 0.00066 -0.00689
O3 -0.00037 -0.00033 -0.00274
O4 -0.00446 -0.00190 -0.00007
O5 -0.00103 -0.00324 0.00244
O6 0.00047 0.00184 -0.00192
O7 -0.00007 0.00122 -0.00358
O8 -0.00226 -0.00168 -0.00184
O9 -0.00213 0.00083 -0.00046
O10 -0.00168 0.00201 -0.00109
O11 -0.01617 0.00547 0.00879
O12 0.00402 -0.00225 0.00479
O13 0.00107 -0.00102 -0.00050
O14 -0.00312 0.00003 0.00159
O15 0.00081 -0.00349 0.00079
O16 -0.00002 -0.00091 -0.00138
O17 -0.00056 0.00112 -0.00022
O18 0.00006 0.00078 -0.00030
O19 -0.00088 -0.00282 0.00024
O20 0.00569 -0.02661 -0.01558
O21 0.20451 -0.00442 0.19265
O22 -0.00665 0.01013 -0.00844
O23 -0.00091 -0.00014 -0.00154
O24 -0.00127 0.00008 -0.00450
O25 -0.00202 0.00477 0.00225
O26 -0.00113 0.00128 -0.00423
O27 0.00133 0.00011 0.00152
O28 -0.00006 -0.01406 0.00537
O29 -0.00101 -0.00242 0.00192
O30 0.03962 0.00555 -0.00509
O31 -0.00072 0.00070 -0.00307
O32 0.00124 -0.00145 -0.00095
O33 -0.00058 0.00114 0.00185
O34 0.00146 0.00034 0.00183
O35 -0.00036 0.00096 -0.00112
O36 0.00098 0.00248 0.00210
Se1 0.00466 0.00001 0.00216
Se2 0.00263 -0.00206 0.00179
Se3 -0.00001 -0.00179 0.00596
Se4 -0.00317 0.00019 0.00042
Se5 -0.00389 0.00053 -0.00105
Se6 0.00707 -0.00466 0.00236
Se7 0.00067 0.00515 -0.00186
Se8 0.00064 0.00241 0.00369
Se9 0.00300 -0.00743 -0.01055
Se10 0.00197 0.00334 -0.01007
Se11 -0.00138 0.00492 0.00268
Se12 -0.21631 0.03483 -0.16378
Sr1 -0.00411 -0.00042 0.00531
Sr2 -0.00816 -0.00927 -0.00466
Sr3 -0.00114 0.00122 0.00251
Sr4 0.00554 0.00613 -0.00037
Cd1 0.00078 0.00012 0.00289
Cd2 -0.00347 0.00397 -0.00240
Cd3 -0.00613 -0.00256 -0.00178
Cd4 0.00994 0.00128 -0.00283
Eu1 -0.00073 0.00003 0.00153
Eu2 0.00041 -0.00021 0.00318
Eu3 0.00114 -0.00739 0.00180
Eu4 -0.00250 -0.00282 -0.00091

O21 moved by 0.00624 0.01364 0.00004
O1 -0.00141 -0.00107 0.00133
O2 0.00014 0.00121 -0.00058
O3 0.00032 -0.00087 -0.00019
O4 0.00110 -0.00161 0.00322
O5 0.00056 -0.00141 0.00157
O6 0.00086 0.00164 -0.00173
O7 0.00164 0.00010 -0.00137
O8 0.00062 0.00198 0.00013
O9 -0.00100 0.00135 0.00082
O10 0.00022 0.00118 0.00010
O11 0.00713 -0.00474 -0.00264
O12 0.00070 -0.00100 -0.00209
O13 -0.00115 -0.00146 0.00075
O14 0.00386 0.00016 -0.00227
O15 0.00387 -0.00196 -0.00184
O16 0.00011 -0.00181 0.00314
O17 -0.00153 -0.00124 0.00201
O18 -0.00064 0.00536 -0.00346
O19 0.00463 0.00873 -0.00060
O20 0.02331 0.00143 0.03254
O21 -0.08233 -0.08612 -0.05844
O22 -0.00726 0.00036 -0.00311
O23 -0.00070 0.00353 0.00179
O24 0.00000 0.00064 -0.00241
O25 -0.00577 -0.00071 0.00295
O26 -0.00142 0.00205 -0.00409
O27 0.00319 -0.00190 0.00126
O28 0.00285 0.01038 0.00138
O29 0.00109 0.00095 0.00179
O30 -0.01874 -0.00046 -0.01399
O31 -0.00034 -0.00040 -0.00150
O32 0.00115 -0.00146 0.00001
O33 0.00064 0.00072 0.00187
O34 -0.00275 0.00346 -0.00145
O35 -0.00175 0.00112 -0.00080
O36 -0.00085 0.00072 -0.00161
Se1 0.00421 -0.00260 -0.00011
Se2 0.00040 -0.00033 -0.00352
Se3 -0.00010 0.00207 0.00114
Se4 -0.00367 0.00036 -0.00007
Se5 0.00273 0.00058 -0.00007
Se6 0.00359 -0.00092 -0.00145
Se7 -0.00523 0.00218 0.00224
Se8 -0.00286 -0.00292 0.00220
Se9 0.00362 0.00431 -0.00073
Se10 -0.00120 -0.01324 0.00582
Se11 -0.00291 0.00291 0.00272
Se12 0.05483 0.04219 0.03424
Sr1 0.00286 -0.00202 -0.00251
Sr2 0.00862 0.02402 -0.00132
Sr3 0.00028 0.00184 0.00140
Sr4 -0.00425 -0.00090 0.00019
Cd1 -0.00044 -0.00005 0.00118
Cd2 -0.00089 0.00213 0.00141
Cd3 0.00868 0.00737 0.00561
Cd4 0.00071 0.00132 0.00051
Eu1 -0.00096 0.00069 -0.00008
Eu2 0.00035 -0.00362 0.00000
Eu3 0.00217 -0.00253 -0.00029
Eu4 -0.00082 -0.00167 -0.00095

O21 moved by -0.00624 -0.01364 -0.00004
O1 -0.00267 -0.00225 0.00318
O2 -0.00047 0.00151 -0.00351
O3 -0.00082 0.00028 -0.00074
O4 -0.00055 -0.00057 0.00195
O5 -0.00117 -0.00359 0.00181
O6 0.00056 0.00185 -0.00139
O7 0.00219 0.00253 -0.00193
O8 -0.00165 -0.00131 -0.00173
O9 -0.00126 -0.00004 0.00132
O10 -0.00039 0.00159 -0.00045
O11 -0.00640 0.00552 0.00500
O12 0.00275 0.00042 -0.00071
O13 0.00292 -0.00006 -0.00181
O14 -0.00120 0.00171 -0.00182
O15 -0.00308 -0.00277 0.00230
O16 0.00055 -0.00226 0.00294
O17 -0.00070 0.00170 0.00127
O18 0.00108 -0.00332 0.00196
O19 -0.00437 -0.00738 -0.00241
O20 -0.02291 -0.00160 -0.03066
O21 0.08127 0.08501 0.06423
O22 -0.00116 0.00439 0.00081
O23 -0.00104 -0.00044 -0.00081
O24 -0.00090 -0.00036 -0.00306
O25 0.00561 -0.00114 -0.00075
O26 -0.00102 0.00090 -0.00422
O27 0.00341 -0.00228 0.00111
O28 -0.00386 -0.01573 0.00240
O29 -0.00046 -0.00241 0.00143
O30 0.01760 0.00216 0.01202
O31 0.00045 0.00043 -0.00179
O32 0.00163 -0.00231 -0.00050
O33 0.00006 0.00005 0.00184
O34 0.00027 -0.00113 0.00070
O35 -0.00003 -0.00125 -0.00174
O36 0.00240 0.00063 -0.00165
Se1 0.00532 0.00107 -0.00014
Se2 0.00093 -0.00191 -0.00106
Se3 0.00012 -0.00171 0.00181
Se4 -0.00384 0.00109 0.00009
Se5 -0.00287 0.00011 0.00266
Se6 0.00042 -0.00242 -0.00186
Se7 0.00198 0.00345 0.00077
Se8 0.00191 0.00457 0.00093
Se9 -0.00288 -0.00666 -0.00263
Se10 0.00531 0.00736 -0.00937
Se11 -0.00246 0.00636 0.00311
Se12 -0.05622 -0.04477 -0.03682
Sr1 -0.00198 -0.00234 0.00378
Sr2 -0.00560 -0.02385 -0.00102
Sr3 0.00027 0.00022 0.00002
Sr4 0.00358 0.00471 0.00027
Cd1 -0.00060 -0.00056 0.00139
Cd2 0.00164 0.00208 -0.00243
Cd3 -0.00992 -0.00823 -0.00532
Cd4 0.00333 0.00054 -0.00057
Eu1 -0.00157 0.00145 0.00062
Eu2 0.00107 0.00087 0.00280
Eu3 -0.00004 -0.00135 -0.00086
Eu4 -0.00449 0.00142 -0.00072

O21 moved by 0.00225 0.00083 0.01481
O1 -0.00399 -0.00417 0.00449
O2 0.00014 0.00259 0.00695
O3 -0.00023 -0.00041 0.00378
O4 0.00396 -0.00111 0.00499
O5 -0.00053 -0.00260 0.00069
O6 0.00002 0.00067 0.00053
O7 0.00463 0.00245 0.00060
O8 0.00036 0.00146 -0.00054
O9 -0.00076 0.00072 0.00304
O10 0.00098 0.00074 0.00189
O11 0.00758 -0.00429 -0.00839
O12 -0.00436 0.00361 -0.00516
O13 -0.00485 -0.00209 0.00341
O14 0.00285 0.00117 -0.00796
O15 -0.00277 -0.00319 0.00095
O16 0.00098 -0.00356 0.01022
O17 -0.00098 -0.00038 0.00544
O18 0.00025 0.00020 -0.00071
O19 0.00048 0.00262 -0.00529
O20 0.01942 0.03358 0.02745
O21 -0.23472 0.02128 -0.33201
O22 0.00323 -0.00964 0.01057
O23 -0.00064 0.00408 0.00405
O24 0.00128 -0.00026 0.00089
O25 0.00061 -0.00172 -0.00248
O26 -0.00139 0.00223 -0.00392
O27 0.00442 -0.00328 -0.00035
O28 0.00146 0.01063 -0.00495
O29 0.00081 0.00001 0.00063
O30 -0.00950 -0.01996 0.03301
O31 0.00171 -0.00052 0.00051
O32 0.00173 -0.00189 0.00193
O33 0.00191 -0.00096 0.00363
O34 -0.00358 0.00161 -0.00424
O35 -0.00392 0.00573 0.00077
O36 -0.00311 0.00225 -0.00479
Se1 0.00507 -0.00128 -0.00495
Se2 -0.00161 -0.00032 -0.00723
Se3 -0.00049 0.00191 -0.00841
Se4 -0.00430 0.00150 -0.00323
Se5 0.00947 -0.00339 -0.00040
Se6 -0.00649 0.00178 -0.00719
Se7 0.00059 0.00154 0.00505
Se8 -0.00041 0.00022 -0.00073
Se9 0.00349 0.00064 0.00791
Se10 0.00145 -0.00679 0.01164
Se11 -0.00291 0.00420 0.00376
Se12 0.20542 -0.04161 0.25833
Sr1 0.00560 -0.00679 -0.00878
Sr2 0.00566 0.00320 0.00987
Sr3 0.00132 0.00227 -0.00487
Sr4 -0.00794 -0.00252 0.00193
Cd1 0.00006 -0.00078 -0.00235
Cd2 0.00956 0.00294 -0.00272
Cd3 0.00031 -0.00069 0.00401
Cd4 -0.00130 0.00120 0.00485
Eu1 -0.00127 0.00163 -0.00356
Eu2 -0.00038 -0.00244 -0.00161
Eu3 -0.00179 0.00645 -0.00320
Eu4 -0.00250 -0.00048 0.00230

O21 moved by -0.00225 -0.00083 -0.01481
O1 -0.00012 0.00079 0.00004
O2 -0.00049 0.00012 -0.01098
O3 -0.00029 -0.00017 -0.00466
O4 -0.00334 -0.00105 0.00020
O5 -0.00008 -0.00241 0.00265
O6 0.00140 0.00282 -0.00363
O7 -0.00081 0.00019 -0.00390
O8 -0.00137 -0.00080 -0.00107
O9 -0.00148 0.00055 -0.00084
O10 -0.00114 0.00201 -0.00223
O11 -0.00678 0.00504 0.01078
O12 0.00773 -0.00414 0.00230
O13 0.00665 0.00059 -0.00445
O14 -0.00027 0.00070 0.00383
O15 0.00348 -0.00152 -0.00043
O16 -0.00032 -0.00050 -0.00411
O17 -0.00124 0.00086 -0.00212
O18 0.00024 0.00171 -0.00070
O19 -0.00026 -0.00125 0.00224
O20 -0.01864 -0.03306 -0.02586
O21 0.21399 -0.01515 0.31439
O22 -0.01162 0.01457 -0.01297
O23 -0.00109 -0.00098 -0.00304
O24 -0.00216 0.00054 -0.00631
O25 -0.00065 -0.00013 0.00463
O26 -0.00104 0.00072 -0.00442
O27 0.00221 -0.00094 0.00269
O28 -0.00235 -0.01580 0.00890
O29 -0.00020 -0.00148 0.00260
O30 0.00852 0.02081 -0.03398
O31 -0.00157 0.00055 -0.00377
O32 0.00106 -0.00188 -0.00240
O33 -0.00120 0.00171 0.00009
O34 0.00104 0.00074 0.00344
O35 0.00217 -0.00592 -0.00331
O36 0.00464 -0.00088 0.00159
Se1 0.00446 -0.00025 0.00465
Se2 0.00290 -0.00193 0.00260
Se3 0.00051 -0.00158 0.01123
Se4 -0.00321 -0.00003 0.00322
Se5 -0.00968 0.00407 0.00283
Se6 0.01044 -0.00513 0.00384
Se7 -0.00376 0.00409 -0.00207
Se8 -0.00051 0.00152 0.00377
Se9 -0.00280 -0.00301 -0.01114
Se10 0.00269 0.00079 -0.01512
Se11 -0.00248 0.00508 0.00212
Se12 -0.18678 0.03472 -0.23843
Sr1 -0.00466 0.00236 0.00999
Sr2 -0.00303 -0.00546 -0.01183
Sr3 -0.00080 -0.00022 0.00624
Sr4 0.00720 0.00627 -0.00140
Cd1 -0.00109 0.00018 0.00488
Cd2 -0.00867 0.00127 0.00174
Cd3 -0.00223 -0.00063 -0.00395
Cd4 0.00529 0.00065 -0.00483
Eu1 -0.00127 0.00051 0.00407
Eu2 0.00181 -0.00030 0.00432
Eu3 0.00387 -0.01017 0.00205
Eu4 -0.00281 0.00022 -0.00396

O22 moved by 0.01500 -0.00008 0.00000
O1 -0.00279 -0.00116 0.00217
O2 -0.00275 0.00279 -0.00094
O3 -0.00349 0.00214 0.00193
O4 0.00094 -0.00154 0.00274
O5 -0.00065 -0.00252 0.00190
O6 0.00751 0.00042 -0.00095
O7 0.04689 0.03103 0.00738
O8 -0.00010 0.00343 -0.00155
O9 -0.00180 0.00241 -0.00014
O10 0.00115 0.00041 0.00054
O11 0.00067 0.00016 -0.00093
O12 0.00165 0.00012 -0.00110
O13 0.00415 -0.00265 -0.00061
O14 0.00320 0.00055 -0.00276
O15 0.02045 -0.00454 0.00355
O16 -0.01454 -0.00554 0.03399
O17 -0.00583 -0.00252 -0.00145
O18 -0.00257 0.00471 -0.00209
O19 0.00248 0.00381 -0.00041
O20 0.00045 -0.00042 0.00345
O21 0.00116 -0.00374 0.00941
O22 -0.33852 0.09081 -0.07400
O23 -0.00333 0.00262 -0.00019
O24 -0.00132 0.00392 -0.00554
O25 -0.00270 -0.00130 0.00005
O26 -0.00168 0.00081 -0.00144
O27 0.00336 -0.00248 0.00145
O28 -0.00068 -0.00295 0.00142
O29 0.01065 0.00262 -0.00025
O30 -0.00198 -0.00088 0.00228
O31 0.00064 -0.00133 -0.00112
O32 0.00309 -0.00245 0.00054
O33 0.00215 -0.00013 0.00317
O34 0.00028 0.00075 -0.00027
O35 0.00096 -0.00508 -0.00298
O36 0.00279 -0.00044 -0.00070
Se1 0.00906 -0.00197 0.00192
Se2 -0.00068 0.00055 -0.00265
Se3 0.00495 0.00146 0.00118
Se4 -0.00674 0.00073 -0.00230
Se5 -0.00294 0.00479 0.00226
Se6 0.27436 -0.11908 0.03428
Se7 -0.01638 0.00360 0.00040
Se8 -0.00030 -0.00416 0.00264
Se9 0.00062 -0.00035 -0.00077
Se10 0.00082 -0.00374 -0.00175
Se11 -0.00201 0.00491 0.00106
Se12 -0.00211 -0.00014 -0.00464
Sr1 0.00275 -0.00525 -0.00543
Sr2 0.00612 -0.00220 -0.00146
Sr3 0.00388 0.00063 0.00116
Sr4 -0.00207 0.00164 -0.00038
Cd1 -0.00955 -0.00721 -0.00513
Cd2 0.00121 0.00149 -0.00150
Cd3 0.01571 0.00298 0.00291
Cd4 0.00042 0.00098 0.00033
Eu1 -0.00249 0.00747 -0.00176
Eu2 -0.00171 -0.00198 0.00209
Eu3 0.00034 -0.00082 -0.00151
Eu4 -0.00312 0.00379 0.00251

O22 moved by -0.01500 0.00008 0.00000
O1 -0.00129 -0.00218 0.00234
O2 0.00242 0.00001 -0.00299
O3 0.00307 -0.00276 -0.00284
O4 -0.00033 -0.00063 0.00245
O5 0.00005 -0.00248 0.00145
O6 -0.00606 0.00311 -0.00219
O7 -0.04488 -0.02903 -0.01117
O8 -0.00090 -0.00280 -0.00003
O9 -0.00042 -0.00117 0.00236
O10 -0.00130 0.00234 -0.00088
O11 0.00014 0.00057 0.00319
O12 0.00173 -0.00064 -0.00177
O13 -0.00243 0.00110 -0.00040
O14 -0.00056 0.00134 -0.00134
O15 -0.01952 -0.00013 -0.00300
O16 0.01546 0.00144 -0.02819
O17 0.00357 0.00300 0.00482
O18 0.00302 -0.00287 0.00066
O19 -0.00224 -0.00244 -0.00264
O20 -0.00049 0.00020 -0.00261
O21 -0.00383 0.00527 -0.00552
O22 0.35323 -0.09683 0.07995
O23 0.00157 0.00047 0.00115
O24 0.00042 -0.00360 0.00008
O25 0.00263 -0.00054 0.00202
O26 -0.00075 0.00215 -0.00690
O27 0.00327 -0.00174 0.00090
O28 -0.00026 -0.00210 0.00244
O29 -0.00999 -0.00402 0.00351
O30 0.00059 0.00227 -0.00419
O31 -0.00053 0.00135 -0.00216
O32 -0.00030 -0.00130 -0.00103
O33 -0.00146 0.00090 0.00051
O34 -0.00282 0.00160 -0.00053
O35 -0.00274 0.00493 0.00044
O36 -0.00124 0.00177 -0.00255
Se1 0.00047 0.00042 -0.00218
Se2 0.00201 -0.00277 -0.00197
Se3 -0.00499 -0.00110 0.00162
Se4 -0.00080 0.00069 0.00236
Se5 0.00283 -0.00405 0.00028
Se6 -0.29281 0.12732 -0.04475
Se7 0.01316 0.00199 0.00256
Se8 -0.00062 0.00591 0.00035
Se9 0.00012 -0.00205 -0.00244
Se10 0.00332 -0.00224 -0.00170
Se11 -0.00338 0.00437 0.00480
Se12 0.00251 -0.00241 0.00373
Sr1 -0.00187 0.00086 0.00665
Sr2 -0.00323 0.00018 -0.00012
Sr3 -0.00259 0.00139 -0.00049
Sr4 0.00137 0.00211 0.00088
Cd1 0.00856 0.00671 0.00777
Cd2 -0.00038 0.00273 0.00049
Cd3 -0.01662 -0.00435 -0.00189
Cd4 0.00353 0.00088 -0.00034
Eu1 -0.00006 -0.00533 0.00229
Eu2 0.00316 -0.00083 0.00064
Eu3 0.00177 -0.00297 0.00036
Eu4 -0.00222 -0.00401 -0.00420

O22 moved by 0.00624 0.01364 0.00004
O1 -0.00125 -0.00041 0.00118
O2 0.00072 0.00701 0.00380
O3 0.00084 -0.00036 0.00084
O4 0.00030 -0.00129 0.00253
O5 -0.00005 -0.00163 0.00171
O6 0.00260 0.00019 -0.00039
O7 0.04995 -0.01301 0.00837
O8 0.00076 0.00440 0.00001
O9 -0.00130 0.00299 -0.00007
O10 0.00031 0.00161 -0.00006
O11 0.00275 -0.00145 -0.00246
O12 0.00166 -0.00097 -0.00154
O13 0.00073 -0.00135 -0.00005
O14 0.00163 -0.00035 -0.00126
O15 0.00760 -0.00507 0.00103
O16 -0.00827 -0.00482 -0.00330
O17 -0.00279 -0.00072 0.00525
O18 0.00112 0.00952 -0.00042
O19 0.00217 0.00365 -0.00084
O20 0.00016 -0.00372 0.00100
O21 -0.00722 0.00008 -0.00501
O22 -0.06381 -0.05894 -0.01879
O23 -0.00094 0.00137 -0.00052
O24 0.00022 0.00202 -0.00502
O25 -0.00244 -0.00276 0.00272
O26 -0.00138 0.00162 -0.00432
O27 0.00304 -0.00163 0.00145
O28 -0.00033 -0.00049 -0.00004
O29 -0.00098 -0.00120 0.00226
O30 -0.00032 0.00107 -0.00115
O31 -0.00044 0.00021 -0.00165
O32 0.00099 -0.00197 -0.00053
O33 0.00012 0.00036 0.00171
O34 -0.00135 0.00173 -0.00042
O35 -0.00177 0.00166 -0.00093
O36 -0.00043 0.00141 -0.00211
Se1 0.00489 -0.00243 0.00312
Se2 0.00083 -0.00084 -0.00244
Se3 -0.00106 0.00062 -0.00277
Se4 -0.00258 0.00176 -0.00067
Se5 0.00214 -0.00066 0.00074
Se6 0.01633 0.05963 -0.00023
Se7 -0.00454 0.00688 0.00081
Se8 -0.00449 -0.00777 0.00382
Se9 0.00158 0.00255 -0.00100
Se10 0.00099 -0.00541 0.00039
Se11 -0.00264 0.00376 0.00260
Se12 0.00100 0.00054 0.00188
Sr1 0.00038 0.00014 0.00092
Sr2 0.00744 0.00965 0.00701
Sr3 0.00369 0.00664 -0.00057
Sr4 -0.00074 0.00228 0.00004
Cd1 -0.00439 -0.00392 -0.00134
Cd2 -0.00019 0.00122 -0.00081
Cd3 -0.00217 -0.00412 0.00573
Cd4 0.00149 0.00046 0.00004
Eu1 -0.00058 -0.00108 0.00108
Eu2 0.00011 -0.00411 0.00177
Eu3 0.00118 -0.00290 -0.00078
Eu4 -0.00126 -0.00167 -0.00230

O22 moved by -0.00624 -0.01364 -0.00004
O1 -0.00285 -0.00296 0.00335
O2 -0.00107 -0.00438 -0.00797
O3 -0.00135 -0.00021 -0.00173
O4 0.00031 -0.00087 0.00270
O5 -0.00056 -0.00339 0.00166
O6 -0.00118 0.00332 -0.00272
O7 -0.04726 0.01579 -0.01203
O8 -0.00176 -0.00369 -0.00161
O9 -0.00097 -0.00169 0.00221
O10 -0.00047 0.00114 -0.00027
O11 -0.00202 0.00220 0.00482
O12 0.00174 0.00045 -0.00127
O13 0.00102 -0.00017 -0.00099
O14 0.00102 0.00225 -0.00290
O15 -0.00677 0.00035 -0.00054
O16 0.00887 0.00058 0.00972
O17 0.00058 0.00124 -0.00195
O18 -0.00066 -0.00737 -0.00098
O19 -0.00191 -0.00227 -0.00220
O20 -0.00018 0.00352 -0.00009
O21 0.00473 0.00141 0.00908
O22 0.05466 0.06542 0.01518
O23 -0.00081 0.00170 0.00152
O24 -0.00111 -0.00173 -0.00047
O25 0.00231 0.00094 -0.00058
O26 -0.00105 0.00132 -0.00394
O27 0.00359 -0.00259 0.00091
O28 -0.00060 -0.00461 0.00393
O29 0.00168 -0.00022 0.00094
O30 -0.00109 0.00030 -0.00074
O31 0.00057 -0.00020 -0.00161
O32 0.00182 -0.00180 0.00006
O33 0.00060 0.00039 0.00203
O34 -0.00117 0.00060 -0.00036
O35 -0.00001 -0.00182 -0.00163
O36 0.00194 -0.00007 -0.00118
Se1 0.00470 0.00092 -0.00338
Se2 0.00048 -0.00138 -0.00222
Se3 0.00107 -0.00033 0.00570
Se4 -0.00498 -0.00031 0.00064
Se5 -0.00225 0.00138 0.00186
Se6 -0.01034 -0.06409 -0.00267
Se7 0.00127 -0.00132 0.00223
Se8 0.00352 0.00938 -0.00068
Se9 -0.00082 -0.00497 -0.00230
Se10 0.00313 -0.00054 -0.00389
Se11 -0.00274 0.00553 0.00321
Se12 -0.00062 -0.00306 -0.00288
Sr1 0.00051 -0.00459 0.00021
Sr2 -0.00449 -0.01171 -0.00835
Sr3 -0.00309 -0.00463 0.00196
Sr4 0.00003 0.00147 0.00043
Cd1 0.00332 0.00328 0.00386
Cd2 0.00104 0.00301 -0.00023
Cd3 0.00106 0.00239 -0.00445
Cd4 0.00250 0.00140 -0.00005
Eu1 -0.00197 0.00332 -0.00060
Eu2 0.00128 0.00137 0.00098
Eu3 0.00092 -0.00086 -0.00040
Eu4 -0.00404 0.00146 0.00069

O22 moved by 0.00225 0.00083 0.01481
O1 -0.00313 -0.00265 0.00425
O2 -0.00008 0.00311 -0.00559
O3 0.00059 0.00060 0.00119
O4 0.00030 -0.00126 0.00519
O5 -0.00055 -0.00258 0.00254
O6 -0.00034 0.00092 -0.00105
O7 0.02535 0.01100 -0.00714
O8 -0.00044 0.00126 -0.00194
O9 -0.00223 0.00179 -0.00143
O10 -0.00005 0.00112 0.00088
O11 -0.00173 -0.00016 0.00251
O12 0.00268 -0.00081 0.00157
O13 0.00204 0.00061 -0.00260
O14 0.00210 0.00073 -0.00342
O15 0.00601 -0.00347 -0.00280
O16 0.02945 -0.02532 0.01587
O17 -0.00045 0.00674 0.00761
O18 0.00050 0.00528 -0.00325
O19 0.00326 0.00462 -0.00010
O20 0.00084 -0.00012 0.00439
O21 0.00588 -0.00535 0.01356
O22 -0.12602 0.02553 -0.12583
O23 -0.00128 0.00090 0.00242
O24 -0.00092 -0.00137 -0.00229
O25 -0.00547 0.00018 0.00587
O26 -0.00158 0.00071 -0.00036
O27 0.00360 -0.00201 0.00201
O28 -0.00027 -0.00331 0.00093
O29 0.00113 -0.00054 0.00104
O30 -0.00250 -0.00134 0.00340
O31 0.00014 -0.00042 -0.00047
O32 0.00266 -0.00261 0.00018
O33 0.00212 -0.00019 0.00423
O34 0.00005 0.00087 0.00049
O35 -0.00039 -0.00090 -0.00281
O36 0.00064 0.00082 -0.00297
Se1 0.00615 0.00130 -0.00274
Se2 0.00088 -0.00049 -0.00497
Se3 -0.00247 -0.00518 0.00172
Se4 -0.00639 0.00170 -0.00266
Se5 -0.00145 0.00041 0.00483
Se6 0.06113 -0.02567 0.06531
Se7 -0.00456 0.00420 0.00351
Se8 -0.00143 -0.00179 0.00585
Se9 0.00222 0.00133 -0.00602
Se10 0.00078 -0.00361 -0.00213
Se11 -0.00228 0.00469 -0.00025
Se12 -0.00152 -0.00017 -0.00655
Sr1 0.00035 -0.00432 -0.00728
Sr2 0.00770 0.00579 0.01982
Sr3 -0.00226 0.00143 0.01272
Sr4 -0.00151 0.00152 -0.00228
Cd1 -0.00359 -0.00330 -0.00036
Cd2 0.00102 0.00287 -0.00315
Cd3 0.00561 0.00304 0.00738
Cd4 0.00229 0.00148 0.00000
Eu1 -0.00204 0.00566 -0.00002
Eu2 0.00080 -0.00150 0.00392
Eu3 0.00079 -0.00086 -0.00287
Eu4 -0.00205 -0.00094 0.00013

O22 moved by -0.00225 -0.00083 -0.01481
O1 -0.00097 -0.00072 0.00030
O2 -0.00027 -0.00035 0.00164
O3 -0.00110 -0.00118 -0.00204
O4 0.00031 -0.00090 0.00005
O5 -0.00006 -0.00242 0.00083
O6 0.00178 0.00255 -0.00202
O7 -0.02153 -0.00815 0.00405
O8 -0.00057 -0.00060 0.00031
O9 -0.00001 -0.00049 0.00360
O10 -0.00010 0.00164 -0.00120
O11 0.00247 0.00086 -0.00021
O12 0.00072 0.00027 -0.00437
O13 -0.00027 -0.00213 0.00156
O14 0.00056 0.00117 -0.00077
O15 -0.00518 -0.00125 0.00326
O16 -0.02968 0.02196 -0.01015
O17 -0.00178 -0.00640 -0.00439
O18 -0.00005 -0.00333 0.00175
O19 -0.00295 -0.00317 -0.00293
O20 -0.00086 -0.00010 -0.00349
O21 -0.00834 0.00673 -0.00940
O22 0.11884 -0.02323 0.12188
O23 -0.00046 0.00219 -0.00141
O24 0.00003 0.00164 -0.00314
O25 0.00524 -0.00196 -0.00360
O26 -0.00085 0.00224 -0.00793
O27 0.00302 -0.00219 0.00034
O28 -0.00066 -0.00177 0.00291
O29 -0.00040 -0.00088 0.00214
O30 0.00108 0.00270 -0.00526
O31 -0.00002 0.00044 -0.00279
O32 0.00013 -0.00116 -0.00065
O33 -0.00141 0.00095 -0.00049
O34 -0.00256 0.00146 -0.00128
O35 -0.00139 0.00074 0.00025
O36 0.00088 0.00051 -0.00033
Se1 0.00340 -0.00282 0.00243
Se2 0.00042 -0.00173 0.00030
Se3 0.00252 0.00559 0.00109
Se4 -0.00111 -0.00023 0.00261
Se5 0.00134 0.00029 -0.00222
Se6 -0.05895 0.02315 -0.06830
Se7 0.00125 0.00137 -0.00044
Se8 0.00051 0.00348 -0.00276
Se9 -0.00139 -0.00365 0.00270
Se10 0.00333 -0.00237 -0.00132
Se11 -0.00310 0.00457 0.00607
Se12 0.00193 -0.00237 0.00558
Sr1 0.00054 -0.00010 0.00844
Sr2 -0.00415 -0.00716 -0.02018
Sr3 0.00323 0.00060 -0.01153
Sr4 0.00079 0.00223 0.00274
Cd1 0.00247 0.00264 0.00284
Cd2 -0.00017 0.00137 0.00209
Cd3 -0.00629 -0.00402 -0.00639
Cd4 0.00169 0.00039 0.00002
Eu1 -0.00051 -0.00348 0.00049
Eu2 0.00062 -0.00126 -0.00117
Eu3 0.00132 -0.00291 0.00169
Eu4 -0.00325 0.00072 -0.00171

O23 moved by 0.01500 -0.00008 0.00000
O1 -0.01650 0.02230 0.01122
O2 -0.00029 0.00218 -0.00273
O3 -0.00010 0.00216 -0.00091
O4 0.00079 -0.00286 0.00294
O5 -0.00143 -0.00465 0.00193
O6 0.00216 0.00042 -0.00013
O7 0.00295 0.00284 -0.00198
O8 -0.00122 0.00042 -0.00112
O9 -0.00211 -0.00039 -0.00224
O10 0.00163 -0.00059 0.00007
O11 0.00105 0.00032 0.00136
O12 0.00533 -0.00008 0.00126
O13 0.00105 -0.00201 0.00009
O14 0.00145 -0.00071 -0.00430
O15 0.00088 -0.00219 0.00117
O16 0.00492 -0.00167 -0.00468
O17 -0.00253 0.00282 0.00001
O18 -0.00018 0.00110 -0.00085
O19 -0.00127 0.00164 -0.00194
O20 -0.00239 0.00182 0.00280
O21 -0.00125 0.00091 0.00219
O22 -0.00663 0.00340 -0.00121
O23 -0.09745 -0.00569 0.00684
O24 -0.01018 0.02870 0.01796
O25 0.00056 -0.00083 0.00101
O26 0.00372 -0.00279 -0.00016
O27 0.00504 -0.00335 0.00226
O28 -0.00057 -0.00207 0.00162
O29 0.00123 -0.00028 0.00167
O30 -0.00019 0.00183 -0.00136
O31 0.00011 -0.00188 -0.00145
O32 0.00316 -0.00003 0.00077
O33 0.01302 0.00077 0.00293
O34 -0.00137 0.00273 -0.00105
O35 -0.00023 -0.00035 -0.00179
O36 0.00088 0.00037 -0.00136
Se1 0.07709 -0.05070 -0.02156
Se2 -0.00021 0.00194 -0.00272
Se3 0.00035 -0.00169 0.00223
Se4 -0.00953 0.00032 -0.00521
Se5 0.00037 0.00108 0.00076
Se6 0.00267 -0.00496 0.00244
Se7 -0.00271 0.00235 0.00184
Se8 0.00216 -0.00018 0.00310
Se9 -0.00149 -0.00051 -0.00223
Se10 0.00292 -0.00405 -0.00108
Se11 -0.00294 0.00860 -0.00323
Se12 0.00025 -0.00215 -0.00069
Sr1 0.01952 0.00290 0.00041
Sr2 0.00250 -0.00114 -0.00153
Sr3 0.00576 0.00297 -0.00124
Sr4 0.00946 0.00147 -0.00472
Cd1 -0.00195 0.00114 0.00100
Cd2 0.00155 0.00103 -0.00056
Cd3 -0.00007 -0.00103 0.00080
Cd4 0.00145 0.00222 -0.00013
Eu1 -0.00558 0.00296 0.00169
Eu2 -0.00086 -0.00250 0.00027
Eu3 -0.00092 -0.00422 0.00033
Eu4 -0.00377 -0.00016 -0.00078

O23 moved by -0.01500 0.00008 0.00000
O1 0.01220 -0.02568 -0.00669
O2 -0.00004 0.00052 -0.00128
O3 -0.00040 -0.00282 0.00004
O4 -0.00019 0.00069 0.00230
O5 0.00086 -0.00033 0.00144
O6 -0.00077 0.00305 -0.00293
O7 0.00089 -0.00022 -0.00130
O8 0.00021 0.00021 -0.00051
O9 -0.00014 0.00166 0.00439
O10 -0.00177 0.00332 -0.00039
O11 -0.00029 0.00039 0.00093
O12 -0.00199 -0.00047 -0.00413
O13 0.00070 0.00049 -0.00114
O14 0.00119 0.00260 0.00011
O15 -0.00017 -0.00251 -0.00071
O16 -0.00431 -0.00240 0.01094
O17 0.00032 -0.00242 0.00333
O18 0.00068 0.00087 -0.00061
O19 0.00151 -0.00025 -0.00110
O20 0.00235 -0.00206 -0.00200
O21 -0.00131 0.00059 0.00178
O22 -0.00173 0.00130 -0.00101
O23 0.09711 0.01182 -0.00457
O24 0.00905 -0.02836 -0.02322
O25 -0.00067 -0.00098 0.00114
O26 -0.00627 0.00587 -0.00823
O27 0.00157 -0.00084 0.00007
O28 -0.00037 -0.00302 0.00225
O29 -0.00062 -0.00115 0.00154
O30 -0.00124 -0.00048 -0.00052
O31 0.00001 0.00189 -0.00181
O32 -0.00039 -0.00368 -0.00121
O33 -0.01208 0.00000 0.00078
O34 -0.00119 -0.00037 0.00026
O35 -0.00156 0.00022 -0.00076
O36 0.00064 0.00096 -0.00194
Se1 -0.06708 0.04720 0.02035
Se2 0.00151 -0.00415 -0.00195
Se3 -0.00034 0.00212 0.00063
Se4 0.00202 0.00112 0.00509
Se5 -0.00047 -0.00039 0.00184
Se6 0.00125 0.00165 -0.00581
Se7 -0.00048 0.00324 0.00122
Se8 -0.00311 0.00189 0.00002
Se9 0.00227 -0.00186 -0.00102
Se10 0.00122 -0.00193 -0.00242
Se11 -0.00249 0.00061 0.00916
Se12 0.00016 -0.00034 -0.00027
Sr1 -0.02012 -0.00821 0.00064
Sr2 0.00019 -0.00107 -0.00035
Sr3 -0.00519 -0.00103 0.00268
Sr4 -0.01003 0.00211 0.00479
Cd1 0.00091 -0.00172 0.00153
Cd2 -0.00075 0.00332 -0.00051
Cd3 -0.00066 0.00015 0.00006
Cd4 0.00252 -0.00034 0.00014
Eu1 0.00297 -0.00082 -0.00118
Eu2 0.00236 -0.00026 0.00252
Eu3 0.00311 0.00042 -0.00151
Eu4 -0.00153 -0.00010 -0.00086

O23 moved by 0.00624 0.01364 0.00004
O1 0.00846 0.04021 -0.00955
O2 0.00097 0.00475 -0.00488
O3 0.00324 0.00454 0.00018
O4 -0.00056 0.00051 0.00235
O5 -0.00306 -0.00404 0.00027
O6 0.00037 0.00011 -0.00143
O7 0.00284 0.00268 -0.00171
O8 -0.00097 0.00271 0.00110
O9 -0.00142 0.00300 0.00464
O10 -0.00400 0.00487 -0.00032
O11 0.00064 0.00176 0.00218
O12 0.00576 0.00115 0.00201
O13 0.00024 0.00090 -0.00145
O14 0.00103 0.00138 -0.00032
O15 0.00011 -0.00463 0.00012
O16 0.00346 -0.00525 -0.00275
O17 0.00472 0.01595 -0.00229
O18 -0.00117 -0.00033 0.00054
O19 -0.00025 -0.00198 -0.00137
O20 0.00105 0.01054 0.00993
O21 0.00027 0.00210 0.00409
O22 -0.00423 0.00218 -0.00186
O23 -0.04949 -0.32833 -0.11911
O24 0.01795 0.00372 0.03113
O25 -0.00026 -0.00161 0.00159
O26 -0.00112 -0.00290 -0.00330
O27 0.00372 -0.00253 0.00101
O28 -0.00010 -0.00206 0.00158
O29 0.00053 -0.00215 0.00214
O30 0.00380 0.00588 -0.00480
O31 0.00049 0.00293 -0.00140
O32 0.00348 -0.00403 -0.00121
O33 0.00291 -0.00268 0.00128
O34 -0.00075 -0.00010 -0.00190
O35 -0.00042 0.00172 -0.00054
O36 0.00048 0.00114 -0.00139
Se1 -0.00307 0.26426 0.09694
Se2 0.00385 -0.00548 -0.00163
Se3 -0.00703 -0.00941 0.00228
Se4 -0.00572 0.00391 0.00012
Se5 -0.00027 -0.00183 0.00155
Se6 0.00153 -0.00314 0.00051
Se7 -0.00148 0.00367 0.00036
Se8 0.00062 0.00024 -0.00315
Se9 -0.00005 -0.00092 -0.00373
Se10 0.00222 -0.00131 0.00145
Se11 -0.00138 0.00812 0.00097
Se12 -0.00184 -0.01014 -0.00109
Sr1 0.00547 0.00359 -0.00030
Sr2 0.00153 0.00099 -0.00293
Sr3 0.00689 0.00811 0.00808
Sr4 0.00620 0.00647 -0.00586
Cd1 -0.00075 -0.00238 0.00181
Cd2 0.00454 -0.00930 0.00296
Cd3 -0.00126 -0.00227 0.00056
Cd4 0.00268 -0.00048 -0.00084
Eu1 0.00321 0.00113 -0.00001
Eu2 -0.00519 -0.00293 -0.00285
Eu3 -0.00653 -0.00366 0.00131
Eu4 -0.00280 0.00065 -0.00107

O23 moved by -0.00624 -0.01364 -0.00004
O1 -0.01243 -0.04198 0.01403
O2 -0.00131 -0.00205 0.00093
O3 -0.00373 -0.00513 -0.00104
O4 0.00116 -0.00266 0.00285
O5 0.00243 -0.00101 0.00308
O6 0.00102 0.00340 -0.00169
O7 0.00101 -0.00001 -0.00158
O8 -0.00005 -0.00206 -0.00270
O9 -0.00083 -0.00171 -0.00246
O10 0.00383 -0.00212 -0.00001
O11 0.00010 -0.00104 0.00011
O12 -0.00244 -0.00167 -0.00490
O13 0.00151 -0.00241 0.00040
O14 0.00161 0.00054 -0.00380
O15 0.00063 -0.00009 0.00037
O16 -0.00275 0.00121 0.00883
O17 -0.00698 -0.01563 0.00568
O18 0.00165 0.00228 -0.00198
O19 0.00049 0.00330 -0.00164
O20 -0.00108 -0.01075 -0.00918
O21 -0.00284 -0.00059 -0.00015
O22 -0.00414 0.00253 -0.00036
O23 0.05070 0.31032 0.10950
O24 -0.01870 -0.00329 -0.03586
O25 0.00014 -0.00020 0.00056
O26 -0.00121 0.00583 -0.00495
O27 0.00293 -0.00171 0.00135
O28 -0.00083 -0.00304 0.00231
O29 0.00009 0.00070 0.00108
O30 -0.00516 -0.00448 0.00285
O31 -0.00036 -0.00292 -0.00188
O32 -0.00070 0.00025 0.00073
O33 -0.00230 0.00342 0.00242
O34 -0.00180 0.00242 0.00111
O35 -0.00136 -0.00185 -0.00201
O36 0.00105 0.00019 -0.00190
Se1 0.01086 -0.24541 -0.08736
Se2 -0.00256 0.00326 -0.00300
Se3 0.00703 0.00975 0.00055
Se4 -0.00174 -0.00246 -0.00008
Se5 0.00016 0.00251 0.00104
Se6 0.00243 -0.00023 -0.00383
Se7 -0.00172 0.00195 0.00268
Se8 -0.00155 0.00146 0.00621
Se9 0.00085 -0.00148 0.00047
Se10 0.00194 -0.00458 -0.00492
Se11 -0.00402 0.00122 0.00479
Se12 0.00223 0.00758 0.00016
Sr1 -0.00593 -0.00865 0.00141
Sr2 0.00117 -0.00321 0.00103
Sr3 -0.00633 -0.00616 -0.00660
Sr4 -0.00700 -0.00282 0.00639
Cd1 -0.00027 0.00176 0.00070
Cd2 -0.00361 0.01348 -0.00395
Cd3 0.00054 0.00136 0.00029
Cd4 0.00130 0.00235 0.00084
Eu1 -0.00576 0.00106 0.00054
Eu2 0.00660 0.00018 0.00559
Eu3 0.00859 -0.00006 -0.00246
Eu4 -0.00251 -0.00090 -0.00059

O23 moved by 0.00225 0.00083 0.01481
O1 0.00668 -0.01184 -0.01846
O2 0.00033 0.00279 -0.00268
O3 -0.00063 0.00154 -0.00204
O4 -0.00048 0.00109 -0.00014
O5 -0.00091 -0.00381 0.00130
O6 0.00345 0.00163 -0.00305
O7 0.00134 0.00034 -0.00127
O8 -0.00101 0.00235 0.00147
O9 -0.00137 0.00197 0.00359
O10 -0.00161 0.00266 -0.00159
O11 0.00022 0.00141 0.00241
O12 0.00271 0.00022 -0.00076
O13 0.00121 -0.00281 0.00058
O14 0.00087 0.00261 0.00419
O15 0.00315 -0.00325 0.00393
O16 -0.00425 -0.00271 0.00537
O17 -0.00262 0.00000 -0.00099
O18 -0.00092 0.00021 0.00111
O19 -0.00036 -0.00366 0.00266
O20 0.00252 0.01061 0.00720
O21 0.00082 0.00134 0.00535
O22 -0.00517 0.00167 0.00089
O23 -0.01172 -0.14747 -0.15274
O24 0.01541 0.03306 0.02820
O25 -0.00038 -0.00124 0.00226
O26 0.00184 -0.00231 -0.00508
O27 0.00450 -0.00301 0.00168
O28 -0.00087 -0.00307 0.00534
O29 0.00058 -0.00177 0.00311
O30 0.00102 0.00280 -0.00306
O31 0.00029 0.00096 -0.00271
O32 0.00256 -0.00324 -0.00222
O33 -0.00238 -0.00020 -0.00242
O34 -0.00215 -0.00104 0.00001
O35 -0.00046 0.00064 -0.00035
O36 0.00136 0.00064 0.00030
Se1 -0.00346 0.11868 0.11084
Se2 0.00175 -0.00297 0.00169
Se3 0.00025 -0.00226 0.00332
Se4 -0.00467 0.00111 0.00457
Se5 0.00045 0.00064 -0.00168
Se6 0.00295 -0.00002 -0.00418
Se7 -0.00326 0.00516 -0.00288
Se8 0.00079 -0.00021 -0.00303
Se9 0.00079 -0.00149 -0.00301
Se10 0.00412 0.00233 -0.00431
Se11 -0.00483 0.00828 0.00040
Se12 -0.00176 -0.00777 -0.00257
Sr1 0.00066 -0.00287 0.00801
Sr2 0.00023 -0.00070 -0.00567
Sr3 0.00112 0.00572 0.00901
Sr4 -0.00384 0.00273 0.01112
Cd1 -0.00054 -0.00095 0.00211
Cd2 0.00048 -0.00020 0.00168
Cd3 -0.00128 -0.00024 -0.00192
Cd4 0.00233 0.00032 -0.00178
Eu1 0.00158 0.00058 0.00168
Eu2 -0.00505 -0.00281 -0.00365
Eu3 -0.00028 -0.00221 0.00189
Eu4 -0.00207 0.00004 -0.00301

O23 moved by -0.00225 -0.00083 -0.01481
O1 -0.01074 0.00822 0.02308
O2 -0.00066 -0.00006 -0.00136
O3 0.00012 -0.00215 0.00113
O4 0.00109 -0.00328 0.00539
O5 0.00032 -0.00119 0.00208
O6 -0.00203 0.00188 -0.00007
O7 0.00251 0.00230 -0.00203
O8 -0.00001 -0.00170 -0.00309
O9 -0.00090 -0.00070 -0.00147
O10 0.00148 0.00007 0.00127
O11 0.00055 -0.00069 -0.00010
O12 0.00070 -0.00076 -0.00204
O13 0.00056 0.00126 -0.00162
O14 0.00176 -0.00075 -0.00839
O15 -0.00242 -0.00146 -0.00345
O16 0.00489 -0.00135 0.00073
O17 0.00040 0.00047 0.00430
O18 0.00141 0.00175 -0.00257
O19 0.00061 0.00510 -0.00577
O20 -0.00261 -0.01095 -0.00643
O21 -0.00339 0.00016 -0.00139
O22 -0.00323 0.00304 -0.00311
O23 0.00872 0.14556 0.15247
O24 -0.01579 -0.03148 -0.03278
O25 0.00026 -0.00058 -0.00010
O26 -0.00430 0.00527 -0.00318
O27 0.00212 -0.00120 0.00069
O28 -0.00006 -0.00200 -0.00148
O29 0.00005 0.00033 0.00010
O30 -0.00247 -0.00146 0.00121
O31 -0.00017 -0.00096 -0.00055
O32 0.00023 -0.00053 0.00174
O33 0.00302 0.00097 0.00617
O34 -0.00037 0.00341 -0.00078
O35 -0.00132 -0.00077 -0.00221
O36 0.00016 0.00070 -0.00359
Se1 0.01288 -0.11543 -0.11056
Se2 -0.00046 0.00076 -0.00639
Se3 -0.00022 0.00263 -0.00042
Se4 -0.00283 0.00034 -0.00456
Se5 -0.00055 0.00006 0.00426
Se6 0.00101 -0.00333 0.00086
Se7 0.00005 0.00044 0.00595
Se8 -0.00170 0.00189 0.00615
Se9 -0.00003 -0.00087 -0.00030
Se10 -0.00003 -0.00838 0.00083
Se11 -0.00053 0.00097 0.00541
Se12 0.00218 0.00527 0.00158
Sr1 0.00022 -0.00157 -0.00682
Sr2 0.00250 -0.00150 0.00379
Sr3 -0.00028 -0.00409 -0.00677
Sr4 0.00386 0.00070 -0.01158
Cd1 -0.00052 0.00036 0.00043
Cd2 0.00032 0.00452 -0.00276
Cd3 0.00056 -0.00066 0.00278
Cd4 0.00164 0.00156 0.00178
Eu1 -0.00419 0.00160 -0.00116
Eu2 0.00647 0.00005 0.00641
Eu3 0.00245 -0.00155 -0.00309
Eu4 -0.00325 -0.00030 0.00137

O24 moved by 0.01500 -0.00008 0.00000
O1 -0.03894 -0.00834 0.00685
O2 -0.00028 0.00567 -0.00396
O3 -0.00255 0.00032 -0.00191
O4 0.00019 -0.00118 0.00280
O5 0.00016 -0.00364 0.00312
O6 0.00455 -0.00381 -0.00237
O7 0.00329 0.00298 -0.00197
O8 -0.00163 0.00068 -0.00068
O9 -0.00178 -0.00167 -0.00293
O10 0.00103 -0.00075 -0.00068
O11 0.00068 0.00016 0.00158
O12 0.00263 -0.00085 -0.00113
O13 0.00127 -0.00069 -0.00130
O14 0.00124 -0.00005 0.00207
O15 0.00219 -0.00751 0.00499
O16 0.00413 -0.00006 -0.00104
O17 -0.00107 0.00314 0.00009
O18 -0.00076 0.00088 -0.00054
O19 -0.00067 -0.00002 0.00033
O20 0.00008 0.00174 0.00246
O21 -0.00045 0.00086 0.00360
O22 -0.00505 0.00348 -0.00152
O23 -0.01034 0.02597 0.01620
O24 -0.22511 0.01925 -0.20560
O25 0.00030 -0.00089 0.00150
O26 0.00441 0.00212 0.00113
O27 0.00517 -0.00319 0.00290
O28 -0.00183 -0.00033 0.00798
O29 0.00235 -0.00403 0.00415
O30 -0.00181 0.00009 -0.00022
O31 0.00093 -0.00017 -0.00186
O32 0.01344 -0.00406 -0.00454
O33 -0.00061 -0.00041 -0.00339
O34 -0.00146 0.00094 0.00121
O35 0.00350 0.00313 -0.00155
O36 0.00164 0.00056 -0.00022
Se1 0.23832 -0.04454 0.16431
Se2 -0.00001 -0.00081 -0.00214
Se3 0.00138 -0.00481 0.00577
Se4 -0.00885 0.00602 0.00641
Se5 -0.00087 -0.00171 -0.00016
Se6 0.00032 -0.00439 0.00239
Se7 -0.00394 0.00641 -0.00216
Se8 0.00470 -0.00048 0.00356
Se9 -0.00047 -0.00088 -0.00214
Se10 0.00291 -0.00137 -0.00677
Se11 -0.00399 0.00690 -0.00272
Se12 -0.00001 -0.00216 -0.00266
Sr1 -0.00498 -0.00672 0.00089
Sr2 0.00284 -0.00118 -0.00293
Sr3 0.00969 0.00908 0.00466
Sr4 0.00404 0.00023 -0.00413
Cd1 -0.00145 0.00273 0.00141
Cd2 -0.00009 0.00782 -0.00216
Cd3 -0.00002 -0.00158 -0.00066
Cd4 0.00127 0.00243 -0.00173
Eu1 -0.01023 0.00273 0.00465
Eu2 0.01310 0.00088 0.00933
Eu3 0.00217 -0.00443 0.00421
Eu4 -0.00457 -0.00048 -0.00275

O24 moved by -0.01500 0.00008 0.00000
O1 0.03546 0.00497 -0.00212
O2 -0.00007 -0.00293 -0.00006
O3 0.00206 -0.00091 0.00101
O4 0.00041 -0.00098 0.00242
O5 -0.00075 -0.00134 0.00023
O6 -0.00312 0.00722 -0.00071
O7 0.00057 -0.00034 -0.00132
O8 0.00065 -0.00008 -0.00096
O9 -0.00045 0.00298 0.00511
O10 -0.00119 0.00352 0.00034
O11 0.00008 0.00055 0.00072
O12 0.00077 0.00032 -0.00170
O13 0.00047 -0.00079 0.00023
O14 0.00140 0.00193 -0.00620
O15 -0.00150 0.00274 -0.00447
O16 -0.00345 -0.00403 0.00716
O17 -0.00113 -0.00264 0.00323
O18 0.00128 0.00108 -0.00092
O19 0.00090 0.00139 -0.00337
O20 -0.00011 -0.00193 -0.00160
O21 -0.00210 0.00064 0.00038
O22 -0.00328 0.00123 -0.00071
O23 0.00894 -0.02305 -0.01523
O24 0.23021 -0.02170 0.21191
O25 -0.00042 -0.00094 0.00066
O26 -0.00689 0.00081 -0.00949
O27 0.00146 -0.00101 -0.00056
O28 0.00087 -0.00472 -0.00406
O29 -0.00172 0.00253 -0.00091
O30 0.00040 0.00129 -0.00168
O31 -0.00081 0.00021 -0.00141
O32 -0.01043 0.00024 0.00400
O33 0.00130 0.00116 0.00706
O34 -0.00108 0.00140 -0.00200
O35 -0.00524 -0.00319 -0.00098
O36 -0.00011 0.00078 -0.00306
Se1 -0.23689 0.04549 -0.17760
Se2 0.00133 -0.00144 -0.00250
Se3 -0.00134 0.00516 -0.00290
Se4 0.00133 -0.00446 -0.00637
Se5 0.00074 0.00234 0.00275
Se6 0.00358 0.00106 -0.00576
Se7 0.00075 -0.00077 0.00519
Se8 -0.00572 0.00224 -0.00043
Se9 0.00125 -0.00148 -0.00115
Se10 0.00124 -0.00460 0.00328
Se11 -0.00140 0.00236 0.00861
Se12 0.00041 -0.00039 0.00169
Sr1 0.00584 0.00233 0.00032
Sr2 -0.00012 -0.00103 0.00105
Sr3 -0.00898 -0.00699 -0.00324
Sr4 -0.00471 0.00351 0.00460
Cd1 0.00039 -0.00331 0.00111
Cd2 0.00090 -0.00356 0.00113
Cd3 -0.00070 0.00067 0.00153
Cd4 0.00270 -0.00056 0.00174
Eu1 0.00766 -0.00059 -0.00419
Eu2 -0.01075 -0.00329 -0.00556
Eu3 -0.00004 0.00063 -0.00532
Eu4 -0.00077 0.00023 0.00109

O24 moved by 0.00624 0.01364 0.00004
O1 -0.02231 -0.00149 -0.01286
O2 0.00141 0.00624 -0.00253
O3 -0.00106 0.00182 -0.00087
O4 0.00003 -0.00046 0.00298
O5 -0.00109 -0.00309 0.00168
O6 -0.00297 0.00139 -0.00055
O7 0.00280 0.00319 -0.00169
O8 -0.00196 0.00250 0.00076
O9 -0.00407 0.00162 0.00161
O10 -0.00092 0.00191 -0.00011
O11 0.00041 0.00088 0.00143
O12 0.00205 0.00003 -0.00116
O13 -0.00054 0.00335 -0.00319
O14 0.00090 0.00115 -0.00167
O15 -0.00299 -0.00366 -0.00212
O16 0.00291 -0.00219 0.00222
O17 0.00313 0.00758 0.00284
O18 -0.00215 -0.00070 0.00021
O19 -0.00033 -0.00093 -0.00090
O20 0.00023 0.00216 0.00189
O21 -0.00087 0.00127 0.00227
O22 -0.00116 0.00314 -0.00319
O23 0.02097 0.00341 0.03298
O24 -0.07832 -0.08114 -0.06678
O25 0.00008 -0.00104 0.00105
O26 -0.00017 0.00071 -0.00302
O27 0.00372 -0.00242 0.00144
O28 -0.00046 -0.00166 0.00407
O29 0.00053 -0.00439 0.00264
O30 0.00012 0.00157 -0.00192
O31 0.00075 0.00110 -0.00158
O32 0.00657 -0.00595 -0.00249
O33 -0.00094 -0.00066 0.00139
O34 -0.00089 0.00045 -0.00012
O35 0.00096 0.00261 -0.00106
O36 0.00057 0.00119 -0.00196
Se1 0.06221 0.04396 0.03500
Se2 0.00100 -0.00283 -0.00268
Se3 -0.00239 -0.00872 0.00498
Se4 -0.00235 0.00560 0.00068
Se5 -0.00171 -0.00325 0.00298
Se6 -0.00144 -0.00286 0.00001
Se7 0.00127 0.00412 0.00205
Se8 0.00352 0.00200 -0.00063
Se9 0.00035 -0.00140 -0.00196
Se10 0.00214 -0.00103 -0.00268
Se11 -0.00265 0.00608 0.00127
Se12 -0.00050 -0.00324 -0.00047
Sr1 -0.00361 -0.00498 0.00032
Sr2 0.00144 -0.00011 -0.00029
Sr3 0.00661 0.02339 0.00086
Sr4 0.00218 0.00181 -0.00316
Cd1 0.00077 -0.00212 0.00130
Cd2 0.00155 0.00074 -0.00025
Cd3 -0.00083 -0.00283 -0.00010
Cd4 0.00251 0.00041 -0.00079
Eu1 -0.00248 0.00169 0.00124
Eu2 0.01179 0.00613 0.00951
Eu3 -0.00115 -0.00214 0.00236
Eu4 -0.00311 0.00010 -0.00125

O24 moved by -0.00624 -0.01364 -0.00004
O1 0.01802 -0.00214 0.01730
O2 -0.00171 -0.00343 -0.00147
O3 0.00050 -0.00239 -0.00006
O4 0.00058 -0.00170 0.00223
O5 0.00051 -0.00192 0.00170
O6 0.00442 0.00213 -0.00258
O7 0.00104 -0.00054 -0.00160
O8 0.00093 -0.00183 -0.00235
O9 0.00179 -0.00034 0.00056
O10 0.00079 0.00082 -0.00023
O11 0.00035 -0.00015 0.00089
O12 0.00134 -0.00056 -0.00166
O13 0.00234 -0.00495 0.00219
O14 0.00174 0.00074 -0.00244
O15 0.00375 -0.00107 0.00265
O16 -0.00226 -0.00187 0.00386
O17 -0.00538 -0.00709 0.00043
O18 0.00261 0.00265 -0.00164
O19 0.00057 0.00230 -0.00213
O20 -0.00026 -0.00235 -0.00101
O21 -0.00167 0.00023 0.00173
O22 -0.00727 0.00157 0.00100
O23 -0.02302 -0.00024 -0.03288
O24 0.07587 0.08368 0.05991
O25 -0.00021 -0.00078 0.00112
O26 -0.00221 0.00226 -0.00523
O27 0.00293 -0.00181 0.00094
O28 -0.00049 -0.00341 -0.00013
O29 0.00010 0.00292 0.00060
O30 -0.00155 -0.00022 0.00003
O31 -0.00062 -0.00109 -0.00170
O32 -0.00374 0.00215 0.00198
O33 0.00158 0.00145 0.00232
O34 -0.00164 0.00189 -0.00064
O35 -0.00272 -0.00275 -0.00150
O36 0.00096 0.00013 -0.00129
Se1 -0.05090 -0.04529 -0.03388
Se2 0.00030 0.00060 -0.00195
Se3 0.00244 0.00901 -0.00205
Se4 -0.00513 -0.00417 -0.00062
Se5 0.00161 0.00397 -0.00045
Se6 0.00543 -0.00049 -0.00334
Se7 -0.00449 0.00152 0.00096
Se8 -0.00443 -0.00031 0.00371
Se9 0.00043 -0.00098 -0.00135
Se10 0.00200 -0.00493 -0.00087
Se11 -0.00276 0.00322 0.00451
Se12 0.00089 0.00069 -0.00053
Sr1 0.00447 0.00051 0.00092
Sr2 0.00127 -0.00209 -0.00165
Sr3 -0.00622 -0.02359 0.00093
Sr4 -0.00286 0.00191 0.00358
Cd1 -0.00181 0.00152 0.00125
Cd2 -0.00073 0.00362 -0.00079
Cd3 0.00011 0.00192 0.00092
Cd4 0.00146 0.00148 0.00076
Eu1 -0.00013 0.00049 -0.00066
Eu2 -0.00997 -0.00893 -0.00632
Eu3 0.00331 -0.00161 -0.00350
Eu4 -0.00221 -0.00035 -0.00044

O24 moved by 0.00225 0.00083 0.01481
O1 -0.00449 -0.02632 0.03254
O2 0.00094 0.00588 -0.00709
O3 -0.00210 -0.00031 -0.00401
O4 -0.00001 -0.00076 0.00300
O5 0.00216 -0.00273 0.00460
O6 0.00382 0.00076 -0.00545
O7 0.00233 0.00199 -0.00264
O8 -0.00458 0.00703 0.00422
O9 -0.00572 0.00296 -0.00259
O10 0.00097 0.00003 -0.00170
O11 0.00082 0.00152 0.00325
O12 0.00338 -0.00099 0.00057
O13 0.00114 -0.00094 -0.00124
O14 0.00122 -0.00004 0.00411
O15 0.00628 -0.00997 0.00717
O16 0.00115 -0.00119 -0.00265
O17 -0.00172 0.00178 -0.00150
O18 -0.00430 -0.00017 0.00180
O19 0.00019 0.00050 0.00206
O20 0.00033 0.00247 0.00401
O21 0.00060 0.00034 0.00556
O22 -0.00688 0.00134 -0.00039
O23 0.01931 0.03127 0.02990
O24 -0.23039 0.02144 -0.31977
O25 -0.00041 -0.00138 0.00266
O26 0.00248 0.00096 -0.00072
O27 0.00485 -0.00299 0.00383
O28 -0.00132 -0.00049 0.01074
O29 0.00247 -0.00311 0.00435
O30 -0.00349 -0.00143 0.00162
O31 -0.00011 -0.00031 -0.00242
O32 0.00416 -0.00340 -0.00526
O33 -0.00520 0.00205 -0.00050
O34 -0.00134 0.00081 0.00311
O35 0.00317 0.00340 -0.00159
O36 0.00084 0.00073 0.00022
Se1 0.19316 -0.03906 0.23067
Se2 0.00065 -0.00139 -0.00184
Se3 0.00098 -0.00300 0.00997
Se4 -0.00320 0.00100 0.00777
Se5 0.00013 -0.00171 -0.00062
Se6 0.00398 -0.00266 0.00169
Se7 -0.00615 0.00642 -0.00318
Se8 0.00964 -0.00324 0.00021
Se9 -0.00029 -0.00112 -0.00483
Se10 0.00235 -0.00194 -0.01087
Se11 -0.00487 0.00573 -0.00234
Se12 0.00014 -0.00173 -0.00543
Sr1 -0.00674 -0.00665 0.00196
Sr2 0.00237 0.00058 -0.00696
Sr3 0.00453 0.00663 0.01133
Sr4 0.00456 -0.00193 -0.00844
Cd1 -0.00098 -0.00091 0.00451
Cd2 -0.00321 0.01221 -0.00263
Cd3 -0.00189 -0.00160 -0.00168
Cd4 0.00215 0.00185 -0.00461
Eu1 -0.00457 0.00257 0.00638
Eu2 0.01203 0.00074 0.01451
Eu3 0.00749 -0.00115 -0.00076
Eu4 -0.00273 -0.00043 -0.00461

O24 moved by -0.00225 -0.00083 -0.01481
O1 -0.00004 0.02358 -0.02883
O2 -0.00128 -0.00314 0.00303
O3 0.00162 -0.00028 0.00313
O4 0.00061 -0.00140 0.00225
O5 -0.00279 -0.00230 -0.00125
O6 -0.00245 0.00277 0.00233
O7 0.00153 0.00067 -0.00067
O8 0.00350 -0.00628 -0.00578
O9 0.00346 -0.00171 0.00465
O10 -0.00113 0.00273 0.00139
O11 -0.00006 -0.00079 -0.00094
O12 0.00000 0.00046 -0.00339
O13 0.00061 -0.00053 0.00015
O14 0.00143 0.00192 -0.00824
O15 -0.00551 0.00513 -0.00661
O16 -0.00042 -0.00286 0.00874
O17 -0.00048 -0.00132 0.00482
O18 0.00474 0.00210 -0.00325
O19 0.00005 0.00086 -0.00511
O20 -0.00037 -0.00268 -0.00317
O21 -0.00316 0.00116 -0.00159
O22 -0.00148 0.00336 -0.00186
O23 -0.02194 -0.02891 -0.02980
O24 0.24782 -0.02609 0.33406
O25 0.00029 -0.00044 -0.00050
O26 -0.00493 0.00199 -0.00755
O27 0.00177 -0.00122 -0.00146
O28 0.00039 -0.00458 -0.00686
O29 -0.00183 0.00163 -0.00112
O30 0.00211 0.00282 -0.00353
O31 0.00023 0.00033 -0.00083
O32 -0.00145 -0.00036 0.00477
O33 0.00590 -0.00129 0.00426
O34 -0.00117 0.00153 -0.00390
O35 -0.00489 -0.00347 -0.00097
O36 0.00067 0.00061 -0.00352
Se1 -0.20198 0.04207 -0.24997
Se2 0.00066 -0.00084 -0.00283
Se3 -0.00098 0.00339 -0.00707
Se4 -0.00425 0.00043 -0.00782
Se5 -0.00026 0.00234 0.00325
Se6 -0.00006 -0.00070 -0.00497
Se7 0.00294 -0.00080 0.00624
Se8 -0.01044 0.00495 0.00304
Se9 0.00107 -0.00127 0.00152
Se10 0.00177 -0.00400 0.00742
Se11 -0.00050 0.00358 0.00815
Se12 0.00026 -0.00081 0.00448
Sr1 0.00767 0.00225 -0.00079
Sr2 0.00035 -0.00277 0.00506
Sr3 -0.00392 -0.00450 -0.00989
Sr4 -0.00531 0.00568 0.00891
Cd1 -0.00006 0.00029 -0.00196
Cd2 0.00410 -0.00804 0.00157
Cd3 0.00116 0.00067 0.00256
Cd4 0.00184 0.00002 0.00459
Eu1 0.00200 -0.00040 -0.00587
Eu2 -0.00936 -0.00314 -0.01093
Eu3 -0.00539 -0.00259 -0.00049
Eu4 -0.00260 0.00018 0.00295

O25 moved by 0.01500 -0.00008 0.00000
O1 -0.00172 -0.00164 0.00226
O2 -0.00007 0.00143 -0.00283
O3 -0.00127 0.00026 -0.00157
O4 0.00531 0.00319 -0.00398
O5 0.00188 0.00733 0.00348
O6 0.00108 0.00222 -0.00273
O7 0.00039 -0.00129 -0.00093
O8 0.00037 0.00550 0.00206
O9 -0.00162 0.00239 -0.00061
O10 -0.00096 0.00279 -0.00117
O11 -0.01219 0.02488 0.01786
O12 -0.03531 -0.00060 -0.00779
O13 0.00120 -0.00072 -0.00093
O14 0.00535 0.00058 0.00211
O15 0.00858 -0.00484 -0.00279
O16 -0.00002 -0.00195 0.00095
O17 -0.00112 -0.00016 0.00133
O18 0.00366 0.00936 -0.00706
O19 0.00482 0.00483 0.00038
O20 0.00426 -0.00431 0.00379
O21 0.00068 -0.00645 0.00273
O22 -0.00689 0.00099 -0.00608
O23 -0.00026 0.00105 0.00011
O24 -0.00009 0.00014 -0.00313
O25 -0.24190 -0.12734 0.11919
O26 -0.00270 0.00227 -0.00055
O27 0.00035 0.00010 0.00163
O28 -0.00030 -0.00204 0.00123
O29 0.00315 -0.00049 0.00435
O30 -0.00351 -0.00003 0.00170
O31 0.00101 0.00259 -0.00270
O32 0.00098 -0.00333 -0.00127
O33 -0.00063 -0.00187 -0.00248
O34 0.00101 -0.00033 0.00035
O35 -0.00062 -0.00047 -0.00060
O36 0.00093 -0.00079 -0.00156
Se1 0.00420 -0.00069 0.00028
Se2 0.00067 -0.00399 0.00357
Se3 0.00084 0.00001 0.00206
Se4 -0.00168 0.00151 0.00380
Se5 -0.00102 0.00100 0.00131
Se6 0.00766 -0.00043 0.00272
Se7 -0.00699 0.00358 -0.00348
Se8 -0.00346 -0.00575 0.00356
Se9 0.23762 0.11640 -0.11968
Se10 -0.00113 -0.00526 -0.00176
Se11 0.00081 -0.00305 -0.00275
Se12 -0.00161 0.00390 -0.00477
Sr1 0.00253 0.00073 -0.00226
Sr2 0.02234 -0.00240 -0.00656
Sr3 -0.00096 0.00170 0.00240
Sr4 -0.00980 0.00539 0.00052
Cd1 -0.00001 -0.00095 0.00240
Cd2 0.00111 -0.00365 0.00081
Cd3 0.00483 -0.00005 -0.00342
Cd4 -0.00312 -0.00547 -0.00083
Eu1 -0.00025 -0.00010 0.00038
Eu2 -0.00048 -0.00128 0.00196
Eu3 0.00117 -0.00083 -0.00153
Eu4 0.01295 -0.01359 0.00655

O25 moved by -0.01500 0.00008 0.00000
O1 -0.00237 -0.00172 0.00227
O2 -0.00025 0.00130 -0.00119
O3 0.00075 -0.00084 0.00067
O4 -0.00475 -0.00540 0.00924
O5 -0.00247 -0.01223 -0.00010
O6 0.00035 0.00128 -0.00038
O7 0.00344 0.00394 -0.00237
O8 -0.00139 -0.00479 -0.00363
O9 -0.00063 -0.00108 0.00275
O10 0.00083 -0.00003 0.00083
O11 0.01326 -0.02409 -0.01573
O12 0.03923 0.00037 0.00483
O13 0.00055 -0.00082 -0.00010
O14 -0.00267 0.00130 -0.00625
O15 -0.00771 0.00008 0.00320
O16 0.00067 -0.00212 0.00520
O17 -0.00111 0.00061 0.00198
O18 -0.00316 -0.00728 0.00551
O19 -0.00452 -0.00338 -0.00340
O20 -0.00422 0.00403 -0.00287
O21 -0.00323 0.00787 0.00124
O22 -0.00155 0.00371 0.00381
O23 -0.00148 0.00204 0.00089
O24 -0.00080 0.00015 -0.00232
O25 0.24598 0.13475 -0.12340
O26 0.00023 0.00067 -0.00774
O27 0.00621 -0.00436 0.00071
O28 -0.00062 -0.00305 0.00263
O29 -0.00249 -0.00092 -0.00112
O30 0.00207 0.00139 -0.00357
O31 -0.00089 -0.00259 -0.00056
O32 0.00181 -0.00045 0.00079
O33 0.00135 0.00264 0.00618
O34 -0.00348 0.00265 -0.00114
O35 -0.00115 0.00032 -0.00191
O36 0.00058 0.00210 -0.00171
Se1 0.00534 -0.00084 -0.00057
Se2 0.00062 0.00178 -0.00826
Se3 -0.00081 0.00035 0.00081
Se4 -0.00586 -0.00005 -0.00378
Se5 0.00090 -0.00028 0.00127
Se6 -0.00361 -0.00296 -0.00608
Se7 0.00369 0.00203 0.00648
Se8 0.00249 0.00739 -0.00047
Se9 -0.24434 -0.12879 0.12446
Se10 0.00520 -0.00074 -0.00172
Se11 -0.00607 0.01227 0.00855
Se12 0.00200 -0.00635 0.00378
Sr1 -0.00158 -0.00513 0.00345
Sr2 -0.01743 0.00019 0.00373
Sr3 0.00151 0.00037 -0.00100
Sr4 0.00907 -0.00167 -0.00004
Cd1 -0.00104 0.00033 0.00015
Cd2 -0.00026 0.00781 -0.00184
Cd3 -0.00552 -0.00089 0.00426
Cd4 0.00708 0.00733 0.00084
Eu1 -0.00228 0.00226 0.00013
Eu2 0.00188 -0.00149 0.00079
Eu3 0.00092 -0.00292 0.00037
Eu4 -0.01824 0.01390 -0.00853

O25 moved by 0.00624 0.01364 0.00004
O1 -0.00181 -0.00121 0.00229
O2 -0.00039 0.00210 -0.00358
O3 -0.00219 0.00104 -0.00280
O4 0.00399 0.00164 -0.00257
O5 0.00447 0.01175 0.00380
O6 0.00124 0.00191 -0.00247
O7 0.00118 -0.00174 -0.00066
O8 0.00061 0.00793 0.00366
O9 -0.00129 0.00285 -0.00089
O10 0.00070 0.00314 -0.00189
O11 0.02082 0.04053 0.00563
O12 -0.01441 0.01029 -0.02782
O13 0.00180 0.00039 -0.00231
O14 0.00459 -0.00065 0.00265
O15 0.00441 -0.00412 -0.00148
O16 0.00041 -0.00295 0.00123
O17 -0.00153 0.00014 0.00107
O18 0.00910 0.00998 -0.00965
O19 0.00291 0.00246 -0.00067
O20 0.00056 -0.00354 0.00190
O21 -0.00561 0.00036 0.00219
O22 -0.00567 0.00010 -0.00199
O23 -0.00055 0.00060 0.00006
O24 -0.00027 0.00000 -0.00331
O25 -0.21370 -0.24549 0.15785
O26 -0.00227 0.00161 0.00119
O27 0.00514 0.00531 0.00436
O28 -0.00128 -0.00081 0.00108
O29 -0.00087 -0.00419 0.00190
O30 -0.00327 0.00191 -0.00003
O31 0.00101 0.00291 -0.00220
O32 0.00135 -0.00398 -0.00141
O33 -0.00011 -0.00216 -0.00106
O34 -0.00354 0.00144 0.00153
O35 -0.00213 0.00265 -0.00487
O36 0.00129 0.00477 -0.00255
Se1 0.00394 -0.00049 0.00053
Se2 -0.00056 -0.00414 0.00213
Se3 0.00183 -0.00072 0.00305
Se4 -0.00320 0.00292 0.00298
Se5 0.00056 -0.00320 0.00304
Se6 0.00376 0.00271 0.00059
Se7 -0.00366 0.00609 -0.00356
Se8 -0.00466 -0.00773 0.00380
Se9 0.19917 0.17397 -0.12128
Se10 0.00210 -0.00616 -0.00120
Se11 -0.00579 -0.00365 -0.00571
Se12 0.00173 0.00061 -0.00087
Sr1 0.00424 0.00275 0.00115
Sr2 0.00675 0.00338 -0.00254
Sr3 0.00003 0.00137 0.00207
Sr4 -0.00558 0.00557 -0.00004
Cd1 -0.00110 -0.00127 0.00302
Cd2 0.00021 -0.00839 0.00222
Cd3 0.00459 -0.00501 -0.00733
Cd4 -0.00833 -0.00876 -0.00028
Eu1 -0.00087 0.00012 0.00107
Eu2 0.00116 -0.00117 0.00281
Eu3 0.00277 -0.00293 -0.00308
Eu4 -0.00376 0.00711 -0.00070

O25 moved by -0.00624 -0.01364 -0.00004
O1 -0.00228 -0.00217 0.00225
O2 0.00007 0.00063 -0.00044
O3 0.00171 -0.00163 0.00191
O4 -0.00341 -0.00379 0.00781
O5 -0.00503 -0.01664 -0.00038
O6 0.00018 0.00159 -0.00062
O7 0.00268 0.00441 -0.00263
O8 -0.00160 -0.00729 -0.00531
O9 -0.00097 -0.00155 0.00303
O10 -0.00085 -0.00037 0.00156
O11 -0.02111 -0.04105 -0.00300
O12 0.01788 -0.01081 0.02534
O13 -0.00005 -0.00190 0.00127
O14 -0.00195 0.00258 -0.00681
O15 -0.00366 -0.00059 0.00196
O16 0.00024 -0.00113 0.00495
O17 -0.00069 0.00032 0.00224
O18 -0.00855 -0.00794 0.00809
O19 -0.00266 -0.00110 -0.00238
O20 -0.00064 0.00336 -0.00104
O21 0.00303 0.00117 0.00178
O22 -0.00273 0.00461 -0.00017
O23 -0.00119 0.00248 0.00093
O24 -0.00061 0.00028 -0.00213
O25 0.23005 0.25768 -0.16929
O26 -0.00020 0.00131 -0.00942
O27 0.00145 -0.00941 -0.00197
O28 0.00035 -0.00427 0.00280
O29 0.00156 0.00275 0.00137
O30 0.00189 -0.00051 -0.00190
O31 -0.00089 -0.00289 -0.00107
O32 0.00143 0.00020 0.00094
O33 0.00081 0.00292 0.00477
O34 0.00102 0.00087 -0.00232
O35 0.00034 -0.00277 0.00231
O36 0.00021 -0.00346 -0.00073
Se1 0.00560 -0.00102 -0.00083
Se2 0.00188 0.00191 -0.00677
Se3 -0.00182 0.00108 -0.00018
Se4 -0.00430 -0.00146 -0.00298
Se5 -0.00067 0.00387 -0.00046
Se6 0.00019 -0.00608 -0.00402
Se7 0.00040 -0.00054 0.00661
Se8 0.00374 0.00945 -0.00072
Se9 -0.21401 -0.18976 0.13129
Se10 0.00200 0.00021 -0.00228
Se11 0.00046 0.01291 0.01146
Se12 -0.00131 -0.00320 -0.00006
Sr1 -0.00335 -0.00715 0.00009
Sr2 -0.00378 -0.00564 0.00052
Sr3 0.00053 0.00068 -0.00070
Sr4 0.00485 -0.00181 0.00055
Cd1 0.00005 0.00064 -0.00049
Cd2 0.00060 0.01261 -0.00328
Cd3 -0.00537 0.00404 0.00821
Cd4 0.01244 0.01061 0.00029
Eu1 -0.00167 0.00204 -0.00057
Eu2 0.00026 -0.00157 -0.00007
Eu3 -0.00065 -0.00084 0.00190
Eu4 -0.00185 -0.00686 -0.00119

O25 moved by 0.00225 0.00083 0.01481
O1 -0.00236 -0.00241 0.00295
O2 -0.00014 0.00121 0.00022
O3 0.00173 -0.00125 0.00242
O4 -0.00164 -0.00209 0.00426
O5 -0.00046 -0.00167 0.00159
O6 -0.00015 0.00119 0.00024
O7 0.00313 0.00534 -0.00086
O8 -0.00111 -0.00209 -0.00252
O9 -0.00059 -0.00039 0.00285
O10 -0.00189 0.00070 0.00235
O11 0.01457 -0.00163 -0.01995
O12 -0.00905 -0.02614 0.02182
O13 0.00036 -0.00118 0.00096
O14 0.00014 0.00131 -0.00625
O15 0.00010 -0.00172 0.00101
O16 -0.00079 -0.00128 0.01063
O17 -0.00067 0.00044 0.00285
O18 -0.00493 -0.00432 0.00288
O19 -0.00029 -0.00026 -0.00293
O20 0.00221 -0.00138 -0.00091
O21 -0.00246 0.00239 -0.00143
O22 -0.00554 0.00424 0.00294
O23 -0.00083 0.00201 0.00157
O24 0.00002 -0.00010 -0.00129
O25 0.07742 0.09110 -0.12207
O26 -0.00067 0.00278 -0.00339
O27 0.00149 -0.00054 -0.00096
O28 0.00011 -0.00297 0.00111
O29 0.00489 0.00134 0.00303
O30 0.00163 0.00043 -0.00206
O31 -0.00060 -0.00112 -0.00079
O32 0.00119 -0.00065 0.00136
O33 0.00042 0.00094 0.00356
O34 -0.00035 0.00112 -0.00222
O35 -0.00044 -0.00128 0.00054
O36 0.00023 -0.00256 -0.00125
Se1 0.00493 -0.00037 -0.00231
Se2 0.00234 -0.00044 -0.00471
Se3 -0.00166 0.00090 -0.00082
Se4 -0.00333 -0.00031 -0.00430
Se5 -0.00056 0.00187 -0.00025
Se6 0.00152 -0.00650 -0.00877
Se7 -0.00406 -0.00129 0.00447
Se8 0.00138 0.00477 -0.00022
Se9 -0.07706 -0.05920 0.10448
Se10 0.00128 -0.00236 -0.00050
Se11 -0.00102 0.00356 0.00424
Se12 0.00006 -0.00049 0.00330
Sr1 -0.00448 -0.00327 -0.00604
Sr2 -0.00014 -0.00089 0.00525
Sr3 0.00160 0.00073 -0.00156
Sr4 0.00187 0.00013 0.00089
Cd1 -0.00117 -0.00053 -0.00162
Cd2 -0.00114 0.00958 -0.00233
Cd3 -0.00094 -0.00380 0.00276
Cd4 0.00338 0.00189 0.00278
Eu1 -0.00176 0.00225 -0.00280
Eu2 0.00012 -0.00084 -0.00017
Eu3 0.00190 -0.00215 -0.00050
Eu4 0.00232 -0.00276 0.00648

O25 moved by -0.00225 -0.00083 -0.01481
O1 -0.00173 -0.00095 0.00157
O2 -0.00018 0.00151 -0.00424
O3 -0.00222 0.00066 -0.00331
O4 0.00227 -0.00005 0.00089
O5 -0.00015 -0.00332 0.00175
O6 0.00157 0.00231 -0.00335
O7 0.00070 -0.00276 -0.00243
O8 0.00010 0.00280 0.00095
O9 -0.00165 0.00169 -0.00068
O10 0.00171 0.00206 -0.00269
O11 -0.01367 0.00245 0.02234
O12 0.01193 0.02475 -0.02409
O13 0.00140 -0.00035 -0.00201
O14 0.00251 0.00057 0.00215
O15 0.00060 -0.00300 -0.00051
O16 0.00148 -0.00282 -0.00463
O17 -0.00155 0.00001 0.00045
O18 0.00547 0.00633 -0.00437
O19 0.00054 0.00163 -0.00011
O20 -0.00223 0.00117 0.00177
O21 -0.00013 -0.00086 0.00541
O22 -0.00278 0.00042 -0.00523
O23 -0.00090 0.00108 -0.00059
O24 -0.00091 0.00038 -0.00417
O25 -0.07521 -0.09071 0.12404
O26 -0.00174 0.00020 -0.00494
O27 0.00515 -0.00367 0.00331
O28 -0.00105 -0.00211 0.00277
O29 -0.00435 -0.00281 0.00016
O30 -0.00302 0.00096 0.00014
O31 0.00072 0.00117 -0.00249
O32 0.00159 -0.00312 -0.00185
O33 0.00026 -0.00021 0.00011
O34 -0.00219 0.00122 0.00144
O35 -0.00134 0.00116 -0.00308
O36 0.00131 0.00392 -0.00203
Se1 0.00460 -0.00116 0.00203
Se2 -0.00101 -0.00182 0.00013
Se3 0.00167 -0.00053 0.00370
Se4 -0.00416 0.00177 0.00433
Se5 0.00046 -0.00120 0.00283
Se6 0.00241 0.00326 0.00547
Se7 0.00091 0.00696 -0.00147
Se8 -0.00234 -0.00311 0.00328
Se9 0.07611 0.05496 -0.10804
Se10 0.00287 -0.00361 -0.00298
Se11 -0.00439 0.00572 0.00165
Se12 0.00036 -0.00207 -0.00424
Sr1 0.00536 -0.00111 0.00727
Sr2 0.00273 -0.00128 -0.00709
Sr3 -0.00108 0.00133 0.00296
Sr4 -0.00262 0.00365 -0.00040
Cd1 0.00014 -0.00007 0.00416
Cd2 0.00199 -0.00533 0.00133
Cd3 0.00024 0.00291 -0.00198
Cd4 0.00053 -0.00008 -0.00280
Eu1 -0.00078 -0.00012 0.00333
Eu2 0.00131 -0.00192 0.00292
Eu3 0.00020 -0.00163 -0.00066
Eu4 -0.00776 0.00275 -0.00816

O26 moved by 0.01500 -0.00008 0.00000
O1 0.00118 -0.00067 0.00033
O2 0.00008 0.00132 -0.00207
O3 -0.00040 -0.00045 0.00000
O4 0.00002 -0.00093 0.00422
O5 -0.00239 0.00644 -0.01008
O6 0.00465 0.00352 -0.00465
O7 0.00151 0.00132 -0.00195
O8 -0.00054 0.00063 -0.00134
O9 -0.00236 0.00124 0.00074
O10 -0.00195 0.00292 0.00036
O11 0.00049 0.00203 0.00158
O12 0.00176 0.00135 -0.00051
O13 0.00112 -0.00082 -0.00067
O14 0.00151 0.00081 -0.00243
O15 0.00106 -0.00263 0.00009
O16 -0.00105 -0.00184 0.00301
O17 -0.00080 -0.00025 0.00177
O18 -0.00005 0.00127 -0.00196
O19 0.00132 0.00083 -0.00172
O20 0.00015 -0.00136 -0.00009
O21 -0.00136 0.00057 0.00183
O22 -0.00465 0.00238 -0.00139
O23 0.00419 -0.00071 0.00302
O24 0.00523 -0.00133 0.00029
O25 -0.00153 -0.00137 0.00186
O26 -0.05750 -0.00409 0.03721
O27 -0.01182 -0.00482 0.03300
O28 -0.00002 -0.00267 0.00116
O29 0.00061 -0.00051 0.00142
O30 -0.00014 -0.00004 -0.00055
O31 -0.00046 -0.00640 -0.00254
O32 0.00579 -0.00104 -0.00544
O33 0.00397 0.00126 0.00197
O34 0.00062 0.00063 0.00023
O35 -0.00080 -0.00008 -0.00134
O36 0.00112 0.00030 -0.00101
Se1 0.00019 -0.00173 0.00023
Se2 0.00364 0.00042 -0.00358
Se3 -0.00074 0.00048 0.00144
Se4 -0.00861 -0.00216 0.00277
Se5 -0.00033 0.00036 0.00160
Se6 0.00255 -0.00170 -0.00119
Se7 -0.00209 0.00278 0.00222
Se8 -0.00066 0.00016 0.00213
Se9 -0.00006 -0.00303 -0.00448
Se10 -0.00057 -0.00302 -0.00079
Se11 0.05764 0.01055 -0.05842
Se12 0.00045 -0.00028 -0.00053
Sr1 0.00766 -0.00561 0.00066
Sr2 0.00109 0.00059 0.00026
Sr3 -0.00132 0.00271 -0.00014
Sr4 -0.00311 0.00266 0.00046
Cd1 0.00035 -0.00202 0.00186
Cd2 -0.00110 -0.00156 -0.00134
Cd3 -0.00056 -0.00080 0.00079
Cd4 0.00554 0.00038 0.00095
Eu1 0.00474 0.00237 0.00268
Eu2 -0.00135 -0.00090 0.00225
Eu3 -0.00926 0.00347 -0.00256
Eu4 -0.00261 -0.00093 -0.00160

O26 moved by -0.01500 0.00008 0.00000
O1 -0.00527 -0.00267 0.00417
O2 -0.00041 0.00141 -0.00193
O3 -0.00009 -0.00014 -0.00089
O4 0.00059 -0.00125 0.00098
O5 0.00158 -0.01155 0.01316
O6 -0.00327 -0.00006 0.00160
O7 0.00233 0.00131 -0.00134
O8 -0.00048 0.00003 -0.00024
O9 0.00012 0.00005 0.00146
O10 0.00180 -0.00019 -0.00072
O11 0.00027 -0.00133 0.00073
O12 0.00162 -0.00190 -0.00233
O13 0.00062 -0.00071 -0.00036
O14 0.00113 0.00108 -0.00172
O15 -0.00033 -0.00209 0.00041
O16 0.00172 -0.00225 0.00316
O17 -0.00143 0.00071 0.00153
O18 0.00052 0.00068 0.00056
O19 -0.00114 0.00054 -0.00132
O20 -0.00019 0.00115 0.00093
O21 -0.00119 0.00094 0.00215
O22 -0.00373 0.00232 -0.00080
O23 -0.00583 0.00374 -0.00197
O24 -0.00604 0.00159 -0.00568
O25 0.00142 -0.00043 0.00029
O26 0.05610 0.00742 -0.04703
O27 0.01848 0.00088 -0.03102
O28 -0.00092 -0.00241 0.00273
O29 0.00001 -0.00094 0.00180
O30 -0.00127 0.00144 -0.00138
O31 0.00061 0.00648 -0.00073
O32 -0.00305 -0.00273 0.00508
O33 -0.00332 -0.00055 0.00177
O34 -0.00318 0.00172 -0.00105
O35 -0.00097 -0.00004 -0.00120
O36 0.00042 0.00102 -0.00225
Se1 0.00937 0.00019 -0.00047
Se2 -0.00236 -0.00263 -0.00104
Se3 0.00076 -0.00013 0.00142
Se4 0.00111 0.00366 -0.00285
Se5 0.00022 0.00033 0.00096
Se6 0.00141 -0.00163 -0.00219
Se7 -0.00112 0.00283 0.00081
Se8 -0.00027 0.00156 0.00090
Se9 0.00084 0.00068 0.00123
Se10 0.00475 -0.00293 -0.00268
Se11 -0.06401 -0.00157 0.06624
Se12 -0.00006 -0.00226 -0.00042
Sr1 -0.00681 0.00120 0.00059
Sr2 0.00162 -0.00284 -0.00220
Sr3 0.00187 -0.00063 0.00150
Sr4 0.00242 0.00110 0.00008
Cd1 -0.00139 0.00144 0.00066
Cd2 0.00201 0.00581 0.00036
Cd3 -0.00016 -0.00009 0.00005
Cd4 -0.00158 0.00155 -0.00099
Eu1 -0.00729 -0.00034 -0.00230
Eu2 0.00277 -0.00188 0.00045
Eu3 0.01145 -0.00734 0.00145
Eu4 -0.00273 0.00065 -0.00009

O26 moved by 0.00624 0.01364 0.00004
O1 -0.00097 -0.00268 0.00265
O2 0.00002 0.00194 -0.00326
O3 0.00065 0.00226 -0.00126
O4 0.00006 0.00079 0.00259
O5 0.00634 0.00772 -0.03187
O6 0.00586 0.00346 -0.00505
O7 0.00216 0.00220 -0.00225
O8 0.00020 0.00008 -0.00259
O9 -0.00057 0.00103 0.00130
O10 0.00072 0.00447 0.00122
O11 0.00133 0.00428 0.00210
O12 0.00500 0.00324 0.00156
O13 0.00129 0.00015 -0.00102
O14 0.00123 0.00151 -0.00256
O15 0.00026 -0.00240 -0.00020
O16 -0.00004 -0.00270 -0.00204
O17 -0.00315 0.00354 -0.00061
O18 0.00017 0.00018 -0.00036
O19 -0.00045 -0.00045 -0.00162
O20 -0.00166 0.00211 0.00273
O21 -0.00114 0.00117 0.00256
O22 -0.00497 0.00279 -0.00184
O23 -0.00274 -0.00193 -0.00124
O24 0.00251 -0.00152 -0.00198
O25 0.00007 -0.00126 0.00247
O26 -0.03058 -0.09968 0.09878
O27 -0.00638 -0.00417 -0.00651
O28 -0.00039 -0.00274 0.00099
O29 0.00029 -0.00111 0.00121
O30 -0.00047 0.00166 -0.00061
O31 -0.00304 0.00441 0.00011
O32 0.00360 -0.00491 -0.00302
O33 0.00366 -0.00028 0.00243
O34 -0.00072 0.00011 -0.00015
O35 -0.00230 0.00083 -0.00009
O36 -0.00002 0.00114 -0.00254
Se1 0.00380 0.00483 0.00238
Se2 0.00060 -0.00491 -0.00257
Se3 -0.00018 -0.00242 0.00259
Se4 -0.01071 0.00358 0.00294
Se5 0.00009 -0.00071 0.00202
Se6 0.00186 -0.00269 0.00048
Se7 -0.00175 0.00252 0.00265
Se8 -0.00035 0.00209 0.00173
Se9 -0.00247 -0.00440 -0.00695
Se10 0.00083 -0.00135 -0.00034
Se11 0.02836 0.07216 -0.06561
Se12 0.00061 -0.00351 -0.00171
Sr1 0.00315 0.00513 0.00192
Sr2 0.00190 -0.00049 -0.00156
Sr3 0.00029 0.00108 0.00111
Sr4 -0.00063 0.00166 -0.00070
Cd1 -0.00140 -0.00286 0.00158
Cd2 -0.00476 -0.00360 -0.00275
Cd3 -0.00085 -0.00156 0.00132
Cd4 0.00486 -0.00359 0.00390
Eu1 0.00175 0.01045 0.00734
Eu2 0.00019 -0.00070 0.00254
Eu3 0.00120 0.00202 -0.00252
Eu4 -0.00214 0.00203 0.00018

O26 moved by -0.00624 -0.01364 -0.00004
O1 -0.00312 -0.00067 0.00186
O2 -0.00035 0.00078 -0.00072
O3 -0.00115 -0.00289 0.00038
O4 0.00054 -0.00297 0.00261
O5 -0.00673 -0.01238 0.03421
O6 -0.00454 0.00001 0.00202
O7 0.00168 0.00042 -0.00103
O8 -0.00123 0.00057 0.00099
O9 -0.00167 0.00024 0.00090
O10 -0.00087 -0.00168 -0.00156
O11 -0.00057 -0.00357 0.00018
O12 -0.00166 -0.00384 -0.00444
O13 0.00045 -0.00169 0.00000
O14 0.00141 0.00038 -0.00159
O15 0.00047 -0.00231 0.00070
O16 0.00072 -0.00138 0.00826
O17 0.00095 -0.00314 0.00397
O18 0.00029 0.00177 -0.00102
O19 0.00062 0.00181 -0.00141
O20 0.00165 -0.00233 -0.00191
O21 -0.00141 0.00033 0.00141
O22 -0.00338 0.00190 -0.00035
O23 0.00099 0.00504 0.00220
O24 -0.00339 0.00180 -0.00346
O25 -0.00017 -0.00052 -0.00036
O26 0.02807 0.10390 -0.10536
O27 0.01321 -0.00031 0.00889
O28 -0.00055 -0.00236 0.00291
O29 0.00034 -0.00032 0.00202
O30 -0.00092 -0.00030 -0.00131
O31 0.00311 -0.00438 -0.00337
O32 -0.00085 0.00121 0.00257
O33 -0.00301 0.00106 0.00128
O34 -0.00182 0.00224 -0.00065
O35 0.00052 -0.00094 -0.00244
O36 0.00158 0.00017 -0.00070
Se1 0.00576 -0.00638 -0.00263
Se2 0.00074 0.00267 -0.00205
Se3 0.00020 0.00283 0.00026
Se4 0.00328 -0.00220 -0.00297
Se5 -0.00021 0.00141 0.00053
Se6 0.00210 -0.00063 -0.00388
Se7 -0.00146 0.00308 0.00038
Se8 -0.00056 -0.00036 0.00129
Se9 0.00329 0.00204 0.00375
Se10 0.00334 -0.00456 -0.00314
Se11 -0.03417 -0.06317 0.07014
Se12 -0.00023 0.00099 0.00077
Sr1 -0.00202 -0.01044 -0.00053
Sr2 0.00081 -0.00178 -0.00038
Sr3 0.00026 0.00098 0.00026
Sr4 -0.00005 0.00208 0.00120
Cd1 0.00037 0.00228 0.00093
Cd2 0.00563 0.00788 0.00175
Cd3 0.00012 0.00068 -0.00048
Cd4 -0.00083 0.00555 -0.00394
Eu1 -0.00437 -0.00839 -0.00662
Eu2 0.00124 -0.00207 0.00018
Eu3 0.00085 -0.00582 0.00141
Eu4 -0.00322 -0.00233 -0.00189

O26 moved by 0.00225 0.00083 0.01481
O1 0.00197 0.00244 -0.00504
O2 -0.00043 0.00113 -0.00021
O3 -0.00067 -0.00164 -0.00071
O4 0.00175 -0.00310 -0.00334
O5 -0.01696 -0.03784 -0.01554
O6 -0.00344 -0.00048 0.00159
O7 0.00093 -0.00129 0.00023
O8 -0.00158 0.00118 0.00411
O9 0.00442 0.00073 0.00837
O10 0.00141 0.00300 -0.00472
O11 -0.00006 -0.00147 0.00184
O12 -0.00064 -0.00121 -0.00548
O13 0.00002 -0.00100 0.00203
O14 0.00137 0.00004 -0.00033
O15 0.00074 -0.00253 0.00260
O16 -0.00005 -0.00736 0.01590
O17 -0.00096 -0.00178 0.00249
O18 -0.00187 -0.00024 0.00726
O19 -0.00679 0.00031 -0.00001
O20 0.00055 -0.00086 -0.00217
O21 -0.00120 0.00079 0.00226
O22 -0.00160 0.00093 0.00228
O23 0.00358 0.00011 -0.00085
O24 0.00569 -0.00137 0.00038
O25 0.00335 0.00315 0.00130
O26 0.02970 0.08140 -0.37570
O27 0.03193 -0.02360 0.01365
O28 -0.00124 -0.00308 0.00606
O29 0.00075 -0.00006 0.00355
O30 -0.00074 0.00035 -0.00265
O31 -0.00121 0.00606 -0.00565
O32 -0.00554 -0.00419 0.00241
O33 -0.00290 0.00156 -0.00306
O34 -0.00168 0.00193 -0.00167
O35 -0.00418 0.00354 0.00678
O36 0.00512 -0.00118 0.00499
Se1 -0.00585 -0.00216 0.00611
Se2 -0.00121 -0.00448 0.00407
Se3 0.00056 0.00155 0.00051
Se4 0.00596 0.00474 0.00271
Se5 -0.00170 -0.00200 -0.00547
Se6 0.00228 0.00233 -0.01050
Se7 -0.00178 0.00331 -0.00183
Se8 0.00003 0.00354 -0.00854
Se9 -0.00117 -0.00274 0.00348
Se10 0.00685 0.00030 -0.00414
Se11 -0.04564 -0.03371 0.34493
Se12 -0.00091 0.00021 0.00091
Sr1 0.00006 0.00584 0.00659
Sr2 0.00291 -0.00730 -0.00650
Sr3 -0.00001 0.00298 -0.00125
Sr4 -0.00009 0.00156 0.00447
Cd1 -0.00050 0.00101 0.00007
Cd2 0.00676 0.00500 0.00808
Cd3 0.00023 0.00113 -0.00300
Cd4 0.00082 0.01195 -0.00673
Eu1 0.00027 0.00281 0.00770
Eu2 0.00117 -0.00258 -0.00342
Eu3 -0.00054 -0.00415 0.00907
Eu4 -0.00799 -0.00349 -0.01021

O26 moved by -0.00225 -0.00083 -0.01481
O1 -0.00603 -0.00582 0.00953
O2 0.00010 0.00161 -0.00384
O3 0.00019 0.00108 -0.00021
O4 -0.00116 0.00096 0.00857
O5 0.01663 0.03321 0.01940
O6 0.00487 0.00397 -0.00470
O7 0.00290 0.00390 -0.00352
O8 0.00058 -0.00049 -0.00570
O9 -0.00661 0.00057 -0.00618
O10 -0.00159 -0.00022 0.00437
O11 0.00083 0.00224 0.00049
O12 0.00408 0.00075 0.00268
O13 0.00174 -0.00049 -0.00309
O14 0.00127 0.00187 -0.00381
O15 -0.00001 -0.00219 -0.00211
O16 0.00074 0.00319 -0.00966
O17 -0.00129 0.00229 0.00077
O18 0.00235 0.00218 -0.00876
O19 0.00707 0.00103 -0.00302
O20 -0.00062 0.00073 0.00308
O21 -0.00135 0.00072 0.00175
O22 -0.00676 0.00376 -0.00447
O23 -0.00538 0.00293 0.00174
O24 -0.00653 0.00161 -0.00582
O25 -0.00344 -0.00494 0.00093
O26 -0.03698 -0.09014 0.39382
O27 -0.02569 0.01978 -0.01172
O28 0.00031 -0.00200 -0.00217
O29 -0.00014 -0.00139 -0.00033
O30 -0.00065 0.00104 0.00075
O31 0.00133 -0.00610 0.00232
O32 0.00824 0.00037 -0.00288
O33 0.00361 -0.00078 0.00672
O34 -0.00086 0.00041 0.00090
O35 0.00233 -0.00364 -0.00925
O36 -0.00361 0.00253 -0.00827
Se1 0.01541 0.00076 -0.00624
Se2 0.00256 0.00226 -0.00871
Se3 -0.00056 -0.00122 0.00240
Se4 -0.01345 -0.00324 -0.00260
Se5 0.00160 0.00264 0.00804
Se6 0.00168 -0.00564 0.00715
Se7 -0.00143 0.00230 0.00486
Se8 -0.00099 -0.00187 0.01162
Se9 0.00189 0.00031 -0.00683
Se10 -0.00272 -0.00626 0.00064
Se11 0.04539 0.05303 -0.36740
Se12 0.00130 -0.00280 -0.00192
Sr1 0.00086 -0.01035 -0.00520
Sr2 -0.00021 0.00515 0.00455
Sr3 0.00056 -0.00092 0.00267
Sr4 -0.00058 0.00218 -0.00401
Cd1 -0.00055 -0.00164 0.00250
Cd2 -0.00595 -0.00078 -0.00913
Cd3 -0.00097 -0.00204 0.00384
Cd4 0.00312 -0.01014 0.00672
Eu1 -0.00290 0.00020 -0.00572
Eu2 0.00027 -0.00018 0.00617
Eu3 0.00254 0.00045 -0.01026
Eu4 0.00273 0.00330 0.00856

O27 moved by 0.01500 -0.00008 0.00000
O1 0.00554 -0.00294 0.00304
O2 0.00051 0.00086 -0.00216
O3 0.00121 -0.00131 0.00024
O4 -0.00223 0.00048 0.00380
O5 0.04699 0.02834 0.01175
O6 -0.00008 0.00227 -0.00155
O7 0.00161 0.00142 -0.00141
O8 -0.00015 0.00007 -0.00303
O9 -0.00105 0.00104 0.00140
O10 -0.00328 0.00380 0.00235
O11 0.00079 0.00350 0.00031
O12 0.00104 0.00141 -0.00257
O13 -0.00039 -0.00222 0.00265
O14 0.00113 0.00066 -0.00282
O15 0.00193 -0.00278 0.00036
O16 -0.00014 -0.00270 0.00597
O17 -0.00069 -0.00119 0.00206
O18 -0.00240 0.00057 -0.00182
O19 0.01064 0.00409 -0.00355
O20 0.00178 -0.00524 -0.00126
O21 0.00071 -0.00028 0.00285
O22 -0.00414 0.00203 -0.00080
O23 0.00087 0.00117 0.00146
O24 0.00142 -0.00028 -0.00140
O25 -0.00297 0.00248 -0.00053
O26 -0.01650 -0.00242 0.02784
O27 -0.34833 0.09630 -0.07757
O28 0.00140 -0.00285 0.00101
O29 0.00296 0.00269 0.00270
O30 0.00249 -0.00101 -0.00099
O31 -0.00470 -0.00252 -0.00459
O32 -0.00125 -0.00067 -0.00090
O33 -0.00055 0.00404 -0.00070
O34 0.01810 -0.00108 0.00290
O35 -0.00050 -0.00070 0.00195
O36 0.00302 -0.00357 0.00534
Se1 0.00165 -0.00112 -0.00247
Se2 0.00553 0.00001 -0.00281
Se3 -0.00144 0.00200 0.00130
Se4 0.00052 -0.00057 0.00176
Se5 -0.00223 0.00151 -0.00252
Se6 0.00273 -0.00153 -0.00371
Se7 -0.00288 0.00183 0.00167
Se8 -0.00026 0.00179 0.00250
Se9 0.00072 -0.00601 -0.00058
Se10 -0.01252 -0.00249 -0.00272
Se11 0.28671 -0.12277 0.04323
Se12 -0.00249 0.00296 0.00059
Sr1 -0.00079 0.00427 -0.00162
Sr2 0.00080 0.00293 0.00270
Sr3 -0.00033 0.00202 -0.00025
Sr4 -0.00275 0.00135 0.00091
Cd1 0.00013 -0.00100 0.00027
Cd2 -0.00899 -0.00492 -0.00723
Cd3 -0.00195 -0.00048 0.00095
Cd4 0.01793 0.00420 0.00278
Eu1 0.00108 -0.00203 -0.00624
Eu2 -0.00108 -0.00155 0.00083
Eu3 0.00396 -0.00256 -0.00047
Eu4 0.00123 -0.00129 -0.00119

O27 moved by -0.01500 0.00008 0.00000
O1 -0.00966 -0.00046 0.00153
O2 -0.00084 0.00187 -0.00182
O3 -0.00171 0.00072 -0.00112
O4 0.00283 -0.00271 0.00134
O5 -0.04575 -0.03270 -0.00789
O6 0.00148 0.00120 -0.00152
O7 0.00223 0.00121 -0.00187
O8 -0.00091 0.00059 0.00148
O9 -0.00118 0.00024 0.00081
O10 0.00305 -0.00101 -0.00266
O11 -0.00004 -0.00275 0.00197
O12 0.00233 -0.00189 -0.00029
O13 0.00213 0.00069 -0.00368
O14 0.00152 0.00121 -0.00133
O15 -0.00118 -0.00195 0.00013
O16 0.00081 -0.00138 0.00018
O17 -0.00153 0.00165 0.00126
O18 0.00283 0.00140 0.00047
O19 -0.01043 -0.00276 0.00046
O20 -0.00182 0.00506 0.00212
O21 -0.00328 0.00179 0.00109
O22 -0.00423 0.00268 -0.00141
O23 -0.00261 0.00190 -0.00047
O24 -0.00230 0.00055 -0.00401
O25 0.00287 -0.00419 0.00268
O26 0.01381 0.00539 -0.03581
O27 0.33206 -0.08989 0.07191
O28 -0.00233 -0.00223 0.00281
O29 -0.00232 -0.00412 0.00052
O30 -0.00387 0.00242 -0.00094
O31 0.00485 0.00252 0.00126
O32 0.00406 -0.00311 0.00045
O33 0.00126 -0.00332 0.00443
O34 -0.02084 0.00337 -0.00375
O35 -0.00128 0.00060 -0.00447
O36 -0.00137 0.00488 -0.00854
Se1 0.00791 -0.00037 0.00211
Se2 -0.00416 -0.00225 -0.00176
Se3 0.00145 -0.00166 0.00153
Se4 -0.00803 0.00206 -0.00180
Se5 0.00211 -0.00082 0.00505
Se6 0.00123 -0.00181 0.00033
Se7 -0.00033 0.00380 0.00136
Se8 -0.00064 -0.00006 0.00049
Se9 0.00004 0.00358 -0.00263
Se10 0.01666 -0.00346 -0.00067
Se11 -0.26995 0.12055 -0.03046
Se12 0.00289 -0.00555 -0.00151
Sr1 0.00168 -0.00867 0.00281
Sr2 0.00194 -0.00516 -0.00457
Sr3 0.00088 0.00005 0.00161
Sr4 0.00203 0.00244 -0.00041
Cd1 -0.00116 0.00041 0.00224
Cd2 0.00978 0.00905 0.00609
Cd3 0.00125 -0.00042 -0.00009
Cd4 -0.01376 -0.00186 -0.00295
Eu1 -0.00362 0.00416 0.00674
Eu2 0.00250 -0.00121 0.00189
Eu3 -0.00258 -0.00117 0.00001
Eu4 -0.00670 0.00088 -0.00074

O27 moved by 0.00624 0.01364 0.00004
O1 0.00001 -0.00317 0.00347
O2 -0.00013 0.00108 -0.00216
O3 0.00022 -0.00017 -0.00030
O4 0.00121 0.00445 0.00857
O5 0.04896 -0.01672 0.01212
O6 0.00148 0.00296 -0.00254
O7 0.00218 0.00223 -0.00163
O8 0.00195 -0.00156 -0.00457
O9 -0.00121 -0.00004 0.00091
O10 0.00098 0.00126 0.00120
O11 0.00160 0.00428 0.00189
O12 0.00159 0.00200 -0.00246
O13 0.00117 -0.00049 -0.00065
O14 0.00146 0.00307 -0.00426
O15 0.00037 -0.00180 0.00017
O16 0.00018 -0.00190 0.00291
O17 -0.00164 0.00028 0.00168
O18 -0.00208 -0.00083 0.00087
O19 -0.00121 0.00016 -0.00085
O20 -0.00095 0.00160 0.00076
O21 -0.00246 0.00144 0.00152
O22 -0.00450 0.00285 -0.00088
O23 -0.00130 0.00151 0.00022
O24 -0.00067 0.00012 -0.00286
O25 0.00080 0.00683 0.00116
O26 -0.01001 -0.00082 -0.01063
O27 -0.05386 -0.06518 -0.01532
O28 -0.00012 -0.00384 0.00264
O29 0.00251 0.00251 0.00225
O30 -0.00088 0.00005 -0.00037
O31 -0.00158 -0.00099 0.00214
O32 0.00130 -0.00199 -0.00113
O33 0.00100 0.00209 -0.00019
O34 0.00560 -0.00149 0.00032
O35 -0.00065 -0.00419 -0.00058
O36 -0.00540 -0.00012 -0.00887
Se1 0.00593 0.00026 -0.00080
Se2 -0.00040 -0.00051 -0.00668
Se3 0.00013 0.00067 0.00132
Se4 -0.00380 -0.00085 0.00293
Se5 0.00096 0.00245 0.00379
Se6 0.00209 -0.00262 -0.00203
Se7 -0.00274 0.00028 0.00377
Se8 0.00073 0.00463 0.00228
Se9 -0.00341 -0.00936 0.00043
Se10 -0.00065 0.00107 -0.00235
Se11 0.00781 0.06689 0.00348
Se12 0.00246 -0.00220 -0.00109
Sr1 0.00107 -0.00433 0.00135
Sr2 0.00258 -0.00260 -0.00229
Sr3 0.00042 0.00005 0.00048
Sr4 -0.00086 -0.00076 0.00065
Cd1 -0.00112 -0.00117 0.00094
Cd2 -0.00352 -0.00146 -0.00318
Cd3 -0.00090 -0.00089 0.00057
Cd4 0.00048 -0.00200 0.00500
Eu1 -0.00130 0.00348 0.00044
Eu2 0.00019 -0.00101 0.00114
Eu3 0.00464 0.00338 -0.00241
Eu4 0.00334 0.01108 0.00774

O27 moved by -0.00624 -0.01364 -0.00004
O1 -0.00410 -0.00021 0.00106
O2 -0.00020 0.00164 -0.00186
O3 -0.00071 -0.00041 -0.00060
O4 -0.00059 -0.00652 -0.00320
O5 -0.04842 0.01156 -0.00839
O6 -0.00004 0.00054 -0.00057
O7 0.00167 0.00042 -0.00167
O8 -0.00293 0.00219 0.00292
O9 -0.00104 0.00132 0.00125
O10 -0.00113 0.00147 -0.00153
O11 -0.00086 -0.00360 0.00042
O12 0.00183 -0.00255 -0.00033
O13 0.00059 -0.00103 -0.00041
O14 0.00118 -0.00116 0.00009
O15 0.00034 -0.00291 0.00031
O16 0.00050 -0.00217 0.00317
O17 -0.00059 0.00019 0.00162
O18 0.00256 0.00278 -0.00228
O19 0.00137 0.00117 -0.00218
O20 0.00090 -0.00176 0.00012
O21 -0.00008 0.00007 0.00247
O22 -0.00388 0.00186 -0.00134
O23 -0.00046 0.00158 0.00076
O24 -0.00024 0.00017 -0.00260
O25 -0.00090 -0.00883 0.00096
O26 0.00766 0.00394 0.00202
O27 0.06119 0.05917 0.01907
O28 -0.00082 -0.00126 0.00125
O29 -0.00190 -0.00396 0.00096
O30 -0.00052 0.00134 -0.00154
O31 0.00169 0.00095 -0.00539
O32 0.00151 -0.00177 0.00065
O33 -0.00030 -0.00135 0.00395
O34 -0.00824 0.00383 -0.00111
O35 -0.00115 0.00407 -0.00202
O36 0.00686 0.00147 0.00550
Se1 0.00365 -0.00178 0.00053
Se2 0.00171 -0.00165 0.00197
Se3 -0.00011 -0.00032 0.00156
Se4 -0.00377 0.00230 -0.00296
Se5 -0.00106 -0.00179 -0.00117
Se6 0.00185 -0.00073 -0.00129
Se7 -0.00045 0.00531 -0.00070
Se8 -0.00165 -0.00289 0.00080
Se9 0.00422 0.00707 -0.00378
Se10 0.00485 -0.00698 -0.00113
Se11 -0.01520 -0.05647 0.00193
Se12 -0.00205 -0.00038 0.00011
Sr1 -0.00018 -0.00017 -0.00011
Sr2 0.00012 0.00035 0.00034
Sr3 0.00014 0.00199 0.00092
Sr4 0.00020 0.00449 -0.00017
Cd1 0.00007 0.00056 0.00160
Cd2 0.00439 0.00573 0.00216
Cd3 0.00017 -0.00001 0.00030
Cd4 0.00389 0.00469 -0.00544
Eu1 -0.00125 -0.00127 0.00016
Eu2 0.00126 -0.00175 0.00162
Eu3 -0.00257 -0.00709 0.00122
Eu4 -0.00888 -0.01147 -0.00997

O27 moved by 0.00225 0.00083 0.01481
O1 -0.00377 -0.00266 0.00296
O2 -0.00015 0.00120 0.00060
O3 -0.00019 -0.00043 0.00056
O4 0.00041 0.00056 -0.00098
O5 0.02390 0.00710 -0.00370
O6 -0.00034 0.00080 0.00049
O7 0.00166 0.00133 -0.00075
O8 -0.00257 -0.00011 0.00053
O9 -0.00008 0.00017 0.00402
O10 0.00073 0.00221 0.00145
O11 0.00041 0.00136 0.00003
O12 0.00055 0.00085 -0.00395
O13 -0.00089 -0.00271 0.00379
O14 0.00157 0.00034 -0.00330
O15 0.00189 -0.00270 0.00117
O16 -0.00010 -0.00279 0.00700
O17 -0.00110 -0.00011 0.00276
O18 -0.00483 0.00182 0.00361
O19 0.00080 0.00074 -0.00208
O20 0.00049 -0.00085 -0.00105
O21 -0.00144 0.00091 0.00059
O22 -0.00393 0.00251 -0.00027
O23 0.00040 0.00082 0.00096
O24 0.00148 -0.00043 -0.00017
O25 0.00011 0.00321 -0.00147
O26 0.02826 -0.02231 0.00879
O27 -0.11666 0.02215 -0.12147
O28 0.00033 -0.00277 0.00062
O29 0.00398 0.00387 0.00318
O30 0.00050 0.00217 -0.00306
O31 0.00081 0.00649 0.00459
O32 0.00098 -0.00239 0.00170
O33 0.00004 -0.00110 0.00238
O34 0.00413 -0.00008 -0.00360
O35 -0.00012 -0.00038 0.00286
O36 0.00754 -0.00507 0.00936
Se1 0.00214 0.00033 -0.00311
Se2 -0.00179 -0.00636 -0.00202
Se3 0.00024 0.00061 -0.00124
Se4 -0.00245 0.00266 -0.00271
Se5 -0.00180 0.00155 -0.00443
Se6 0.00252 -0.00173 -0.00506
Se7 -0.00308 0.00195 0.00125
Se8 0.00116 0.00325 -0.00269
Se9 -0.00046 -0.00385 0.00267
Se10 -0.00065 -0.00151 0.00032
Se11 0.05523 -0.01909 0.06775
Se12 -0.00119 -0.00135 0.00307
Sr1 -0.00023 0.00216 0.00038
Sr2 0.00183 -0.00181 -0.00001
Sr3 0.00000 0.00203 -0.00164
Sr4 -0.00035 0.00184 0.00286
Cd1 0.00006 0.00032 -0.00136
Cd2 -0.00258 -0.00101 -0.00214
Cd3 -0.00007 0.00003 0.00045
Cd4 0.00778 0.00389 0.00693
Eu1 -0.00131 -0.00102 -0.00783
Eu2 -0.00069 -0.00161 -0.00138
Eu3 -0.00201 -0.00132 0.01225
Eu4 0.00296 0.00629 0.01955

O27 moved by -0.00225 -0.00083 -0.01481
O1 -0.00036 -0.00069 0.00155
O2 -0.00018 0.00153 -0.00463
O3 -0.00031 -0.00016 -0.00147
O4 0.00021 -0.00276 0.00613
O5 -0.02446 -0.01231 0.00685
O6 0.00177 0.00270 -0.00361
O7 0.00218 0.00130 -0.00254
O8 0.00157 0.00079 -0.00213
O9 -0.00217 0.00113 -0.00186
O10 -0.00087 0.00053 -0.00182
O11 0.00034 -0.00064 0.00230
O12 0.00285 -0.00140 0.00113
O13 0.00266 0.00121 -0.00488
O14 0.00107 0.00155 -0.00082
O15 -0.00119 -0.00201 -0.00068
O16 0.00077 -0.00129 -0.00090
O17 -0.00113 0.00057 0.00054
O18 0.00541 0.00010 -0.00516
O19 -0.00066 0.00060 -0.00093
O20 -0.00053 0.00068 0.00192
O21 -0.00111 0.00060 0.00340
O22 -0.00444 0.00219 -0.00194
O23 -0.00213 0.00227 0.00002
O24 -0.00237 0.00071 -0.00530
O25 -0.00020 -0.00503 0.00369
O26 -0.02982 0.02455 -0.01671
O27 0.12219 -0.02396 0.12556
O28 -0.00128 -0.00232 0.00330
O29 -0.00344 -0.00541 0.00002
O30 -0.00192 -0.00079 0.00116
O31 -0.00068 -0.00635 -0.00776
O32 0.00182 -0.00138 -0.00219
O33 0.00066 0.00186 0.00133
O34 -0.00677 0.00241 0.00284
O35 -0.00168 0.00028 -0.00544
O36 -0.00611 0.00653 -0.01283
Se1 0.00738 -0.00186 0.00286
Se2 0.00306 0.00409 -0.00256
Se3 -0.00021 -0.00025 0.00414
Se4 -0.00508 -0.00120 0.00272
Se5 0.00167 -0.00089 0.00701
Se6 0.00143 -0.00159 0.00173
Se7 -0.00010 0.00367 0.00177
Se8 -0.00214 -0.00160 0.00580
Se9 0.00123 0.00148 -0.00597
Se10 0.00488 -0.00442 -0.00382
Se11 -0.05892 0.02758 -0.06223
Se12 0.00160 -0.00121 -0.00406
Sr1 0.00112 -0.00660 0.00087
Sr2 0.00087 -0.00042 -0.00196
Sr3 0.00055 0.00002 0.00305
Sr4 -0.00033 0.00191 -0.00238
Cd1 -0.00111 -0.00093 0.00392
Cd2 0.00350 0.00531 0.00116
Cd3 -0.00066 -0.00094 0.00038
Cd4 -0.00384 -0.00194 -0.00707
Eu1 -0.00123 0.00318 0.00839
Eu2 0.00214 -0.00115 0.00414
Eu3 0.00367 -0.00242 -0.01321
Eu4 -0.00911 -0.00739 -0.02278

O28 moved by 0.01500 -0.00008 0.00000
O1 -0.00202 -0.00100 0.00048
O2 -0.00174 0.00156 0.00027
O3 -0.00055 -0.00035 -0.00069
O4 0.00055 -0.00096 0.00214
O5 0.00091 -0.00224 0.00142
O6 0.00102 0.00190 -0.00189
O7 0.00200 0.00058 -0.00146
O8 0.00878 0.00034 0.00198
O9 0.00335 -0.00119 0.00459
O10 0.00056 0.00112 -0.00057
O11 0.00087 -0.00150 -0.00011
O12 0.00157 -0.00051 -0.00166
O13 0.00585 0.00061 -0.00400
O14 0.00124 0.00110 -0.00084
O15 -0.00089 -0.00146 0.00070
O16 0.00051 -0.00223 0.00308
O17 -0.00160 -0.00004 0.00139
O18 0.00431 0.00282 -0.00264
O19 0.00001 0.01130 -0.01416
O20 -0.00002 0.00148 0.00103
O21 -0.00169 0.00456 0.00371
O22 -0.00440 0.00258 -0.00088
O23 -0.00097 0.00199 0.00007
O24 -0.00180 0.00077 -0.00344
O25 0.00010 -0.00189 0.00171
O26 -0.00076 0.00136 -0.00501
O27 0.00519 -0.00257 0.00175
O28 -0.07053 -0.00758 0.05825
O29 -0.00029 -0.00487 0.00128
O30 -0.00276 -0.00055 -0.00076
O31 0.00037 0.00041 -0.00195
O32 0.00152 -0.00209 -0.00045
O33 0.00032 0.00002 0.00184
O34 -0.01518 -0.00046 0.03129
O35 0.00504 0.00078 -0.00773
O36 0.00501 0.00129 -0.00085
Se1 0.00418 -0.00171 0.00084
Se2 0.00025 -0.00129 -0.00140
Se3 0.00041 0.00075 0.00163
Se4 -0.00410 0.00086 0.00053
Se5 -0.00542 -0.00307 0.00407
Se6 0.00172 -0.00100 -0.00172
Se7 0.00015 0.00371 0.00059
Se8 -0.00433 -0.00281 -0.00102
Se9 0.00114 0.00014 -0.00142
Se10 0.06773 0.00160 -0.07506
Se11 -0.00541 0.00457 0.00387
Se12 -0.00036 -0.00254 -0.00501
Sr1 0.00026 -0.00233 0.00087
Sr2 -0.00008 -0.00439 -0.00178
Sr3 0.00105 -0.00036 0.00156
Sr4 0.00189 0.00126 0.00097
Cd1 -0.00248 0.00111 0.00089
Cd2 -0.00019 0.00354 0.00096
Cd3 0.00940 -0.00940 0.00097
Cd4 -0.00108 0.00177 0.00047
Eu1 -0.00323 0.00170 0.00161
Eu2 0.00632 -0.00003 0.00403
Eu3 0.00100 -0.00286 -0.00137
Eu4 -0.01261 0.00570 -0.00294

O28 moved by -0.01500 0.00008 0.00000
O1 -0.00205 -0.00235 0.00400
O2 0.00141 0.00116 -0.00434
O3 0.00005 -0.00024 -0.00023
O4 0.00005 -0.00120 0.00307
O5 -0.00145 -0.00277 0.00193
O6 0.00041 0.00161 -0.00123
O7 0.00185 0.00207 -0.00183
O8 -0.01001 0.00038 -0.00366
O9 -0.00564 0.00249 -0.00246
O10 -0.00072 0.00164 0.00022
O11 -0.00011 0.00224 0.00243
O12 0.00183 -0.00002 -0.00116
O13 -0.00404 -0.00211 0.00291
O14 0.00139 0.00082 -0.00329
O15 0.00161 -0.00323 -0.00020
O16 0.00016 -0.00185 0.00304
O17 -0.00062 0.00050 0.00191
O18 -0.00384 -0.00090 0.00123
O19 0.00042 -0.00988 0.01138
O20 -0.00001 -0.00166 -0.00017
O21 -0.00087 -0.00303 0.00029
O22 -0.00398 0.00212 -0.00132
O23 -0.00076 0.00110 0.00090
O24 0.00091 -0.00049 -0.00203
O25 -0.00021 0.00006 0.00046
O26 -0.00166 0.00159 -0.00332
O27 0.00146 -0.00165 0.00063
O28 0.06838 0.00199 -0.05329
O29 0.00089 0.00341 0.00194
O30 0.00134 0.00192 -0.00114
O31 -0.00025 -0.00039 -0.00133
O32 0.00125 -0.00167 -0.00002
O33 0.00037 0.00074 0.00186
O34 0.01264 0.00254 -0.03172
O35 -0.00674 -0.00092 0.00503
O36 -0.00343 0.00008 -0.00244
Se1 0.00534 0.00017 -0.00108
Se2 0.00107 -0.00095 -0.00323
Se3 -0.00041 -0.00039 0.00126
Se4 -0.00342 0.00059 -0.00051
Se5 0.00531 0.00374 -0.00141
Se6 0.00223 -0.00234 -0.00162
Se7 -0.00333 0.00187 0.00244
Se8 0.00334 0.00456 0.00406
Se9 -0.00036 -0.00251 -0.00188
Se10 -0.06241 -0.00739 0.07015
Se11 -0.00004 0.00470 0.00198
Se12 0.00077 -0.00003 0.00400
Sr1 0.00062 -0.00208 0.00036
Sr2 0.00273 0.00216 -0.00016
Sr3 -0.00050 0.00239 -0.00016
Sr4 -0.00256 0.00243 -0.00045
Cd1 0.00143 -0.00175 0.00167
Cd2 0.00102 0.00073 -0.00195
Cd3 -0.01007 0.00877 -0.00021
Cd4 0.00505 0.00009 -0.00053
Eu1 0.00069 0.00047 -0.00106
Eu2 -0.00487 -0.00257 -0.00113
Eu3 0.00114 -0.00089 0.00023
Eu4 0.00724 -0.00585 0.00122

O28 moved by 0.00624 0.01364 0.00004
O1 -0.00213 -0.00294 0.00264
O2 -0.00091 -0.00010 -0.01119
O3 -0.00156 0.00022 -0.00089
O4 0.00039 -0.00044 0.00238
O5 -0.00099 -0.00391 0.00160
O6 0.00101 0.00305 -0.00218
O7 0.00128 0.00216 -0.00192
O8 -0.00364 -0.00478 -0.00211
O9 0.00154 -0.00160 0.00184
O10 -0.00021 0.00122 -0.00053
O11 -0.00193 0.00300 0.00367
O12 0.00147 0.00014 -0.00090
O13 0.00586 -0.00003 -0.00351
O14 0.00141 0.00292 -0.00313
O15 0.00088 0.00021 0.00092
O16 0.00027 -0.00146 0.00211
O17 -0.00065 0.00140 0.00145
O18 0.00154 0.00022 -0.00095
O19 0.01398 0.01340 -0.03868
O20 0.00182 0.00553 0.00339
O21 0.00915 0.01072 0.01294
O22 -0.00466 0.00469 -0.00180
O23 -0.00047 0.00202 -0.00025
O24 0.00100 0.00036 -0.00142
O25 0.00046 0.00021 0.00079
O26 -0.00115 0.00130 -0.00498
O27 0.00380 -0.00346 0.00131
O28 -0.03392 -0.11195 0.09202
O29 -0.00140 0.00400 0.00262
O30 -0.00240 -0.00124 0.00051
O31 -0.00003 -0.00054 -0.00199
O32 -0.00045 -0.00055 0.00183
O33 -0.00043 0.00086 0.00120
O34 -0.01159 -0.00027 -0.01091
O35 0.00057 -0.00382 -0.00348
O36 0.00337 -0.00031 -0.00116
Se1 0.00458 -0.00011 -0.00049
Se2 0.00058 -0.00121 -0.00167
Se3 0.00048 -0.00192 0.00287
Se4 -0.00382 -0.00099 0.00042
Se5 -0.00539 0.00393 0.00416
Se6 0.00321 -0.00347 -0.00066
Se7 -0.00225 -0.00121 0.00224
Se8 -0.00312 0.00640 0.00430
Se9 0.00017 -0.00349 -0.00259
Se10 0.03116 0.06122 -0.05585
Se11 -0.00399 0.00657 0.00440
Se12 -0.00444 -0.00152 -0.01196
Sr1 0.00043 -0.00356 0.00080
Sr2 -0.00355 -0.00799 -0.00250
Sr3 -0.00071 -0.00120 0.00116
Sr4 0.00137 -0.00299 0.00340
Cd1 -0.00067 -0.00030 0.00154
Cd2 0.00125 0.00291 -0.00078
Cd3 -0.00040 0.01110 0.00139
Cd4 0.00172 0.00094 -0.00098
Eu1 -0.00151 0.00181 0.00118
Eu2 0.00275 0.01142 0.01026
Eu3 0.00168 0.00061 0.00085
Eu4 -0.00077 0.00278 -0.00266

O28 moved by -0.00624 -0.01364 -0.00004
O1 -0.00193 -0.00041 0.00181
O2 0.00056 0.00281 0.00705
O3 0.00104 -0.00080 -0.00003
O4 0.00021 -0.00172 0.00283
O5 0.00045 -0.00108 0.00175
O6 0.00041 0.00046 -0.00094
O7 0.00257 0.00048 -0.00136
O8 0.00263 0.00541 0.00054
O9 -0.00380 0.00289 0.00033
O10 0.00005 0.00153 0.00019
O11 0.00265 -0.00224 -0.00133
O12 0.00192 -0.00068 -0.00192
O13 -0.00403 -0.00149 0.00241
O14 0.00123 -0.00101 -0.00100
O15 -0.00014 -0.00494 -0.00043
O16 0.00039 -0.00262 0.00400
O17 -0.00157 -0.00093 0.00185
O18 -0.00107 0.00173 -0.00047
O19 -0.01418 -0.01254 0.03675
O20 -0.00183 -0.00570 -0.00248
O21 -0.01151 -0.00893 -0.00874
O22 -0.00373 0.00004 -0.00042
O23 -0.00126 0.00108 0.00123
O24 -0.00190 -0.00007 -0.00405
O25 -0.00059 -0.00201 0.00138
O26 -0.00128 0.00166 -0.00335
O27 0.00282 -0.00075 0.00105
O28 0.03350 0.10551 -0.08916
O29 0.00206 -0.00547 0.00061
O30 0.00093 0.00256 -0.00238
O31 0.00015 0.00055 -0.00129
O32 0.00324 -0.00323 -0.00233
O33 0.00111 -0.00008 0.00248
O34 0.00887 0.00288 0.01003
O35 -0.00233 0.00364 0.00093
O36 -0.00181 0.00162 -0.00210
Se1 0.00494 -0.00146 0.00025
Se2 0.00073 -0.00102 -0.00297
Se3 -0.00046 0.00226 0.00003
Se4 -0.00368 0.00244 -0.00040
Se5 0.00521 -0.00319 -0.00156
Se6 0.00076 0.00012 -0.00267
Se7 -0.00097 0.00682 0.00079
Se8 0.00217 -0.00471 -0.00129
Se9 0.00061 0.00109 -0.00071
Se10 -0.02666 -0.06674 0.05313
Se11 -0.00143 0.00266 0.00145
Se12 0.00480 -0.00100 0.01081
Sr1 0.00046 -0.00086 0.00042
Sr2 0.00625 0.00574 0.00059
Sr3 0.00126 0.00324 0.00025
Sr4 -0.00209 0.00667 -0.00290
Cd1 -0.00038 -0.00031 0.00101
Cd2 -0.00042 0.00139 -0.00020
Cd3 -0.00088 -0.01102 -0.00081
Cd4 0.00224 0.00094 0.00096
Eu1 -0.00103 0.00035 -0.00065
Eu2 -0.00120 -0.01423 -0.00796
Eu3 0.00048 -0.00433 -0.00194
Eu4 -0.00448 -0.00302 0.00095

O28 moved by 0.00225 0.00083 0.01481
O1 -0.00547 -0.00392 0.01282
O2 0.00175 -0.00423 0.02069
O3 0.00351 -0.00193 0.00357
O4 0.00047 -0.00194 0.00474
O5 -0.00683 -0.00251 0.00280
O6 0.00021 0.00120 0.00061
O7 0.00191 -0.00077 -0.00151
O8 0.00634 0.00092 -0.00296
O9 0.00244 -0.00045 0.00362
O10 0.00051 0.00147 0.00226
O11 0.00100 -0.00124 -0.00172
O12 0.00178 0.00020 -0.00112
O13 -0.00345 -0.00228 0.00253
O14 0.00255 -0.00065 -0.00586
O15 0.00084 -0.00118 -0.00317
O16 0.00002 -0.00246 0.00473
O17 -0.00284 -0.00353 0.00395
O18 0.00512 0.00435 -0.00599
O19 -0.01564 -0.03493 -0.01685
O20 -0.00116 -0.00236 -0.00001
O21 -0.00415 0.00278 -0.00368
O22 -0.00476 0.00059 -0.00192
O23 -0.00117 0.00135 0.00386
O24 0.00540 -0.00024 0.00520
O25 -0.00070 -0.00158 0.00045
O26 -0.00194 0.00075 -0.00005
O27 0.00270 -0.00108 -0.00003
O28 0.04736 0.06952 -0.39970
O29 -0.00023 0.00166 -0.00265
O30 0.00264 0.00472 0.00045
O31 0.00059 0.00062 0.00036
O32 -0.00145 0.00088 0.00709
O33 0.00436 -0.00117 0.00749
O34 0.02820 -0.02072 0.01724
O35 -0.00890 -0.00157 0.00160
O36 -0.00207 0.00221 -0.00671
Se1 0.00564 0.00301 -0.01010
Se2 0.00042 -0.00055 -0.00565
Se3 -0.00078 0.00566 -0.00825
Se4 -0.00568 -0.00107 -0.00622
Se5 0.00929 0.00369 0.00410
Se6 0.00252 0.00001 -0.00253
Se7 -0.00231 0.00166 0.00598
Se8 -0.00766 -0.00211 0.00474
Se9 0.00038 0.00068 -0.00049
Se10 -0.05778 -0.03874 0.35478
Se11 0.00187 0.00756 0.00011
Se12 -0.00123 -0.00336 0.00450
Sr1 0.00084 -0.00079 -0.00276
Sr2 0.00643 0.00266 0.00542
Sr3 0.00046 0.00252 -0.00099
Sr4 -0.00186 0.01185 -0.00538
Cd1 -0.00080 0.00117 -0.00051
Cd2 0.00210 -0.00389 -0.00759
Cd3 -0.00328 0.00969 0.00622
Cd4 0.00227 0.00042 0.00477
Eu1 -0.00055 -0.00001 -0.00412
Eu2 0.00089 0.00466 0.01332
Eu3 -0.00435 -0.00549 -0.01087
Eu4 -0.00569 -0.00175 0.00940

O28 moved by -0.00225 -0.00083 -0.01481
O1 0.00136 0.00055 -0.00820
O2 -0.00216 0.00709 -0.02498
O3 -0.00402 0.00135 -0.00448
O4 0.00013 -0.00022 0.00046
O5 0.00617 -0.00248 0.00054
O6 0.00121 0.00226 -0.00369
O7 0.00194 0.00340 -0.00176
O8 -0.00722 -0.00020 0.00145
O9 -0.00469 0.00177 -0.00141
O10 -0.00067 0.00129 -0.00259
O11 -0.00019 0.00190 0.00395
O12 0.00160 -0.00072 -0.00174
O13 0.00519 0.00075 -0.00355
O14 0.00009 0.00252 0.00171
O15 -0.00010 -0.00356 0.00369
O16 0.00065 -0.00163 0.00143
O17 0.00063 0.00401 -0.00065
O18 -0.00466 -0.00239 0.00457
O19 0.01561 0.03584 0.01334
O20 0.00109 0.00209 0.00082
O21 0.00143 -0.00139 0.00749
O22 -0.00362 0.00409 -0.00028
O23 -0.00058 0.00171 -0.00288
O24 -0.00632 0.00050 -0.01063
O25 0.00057 -0.00025 0.00171
O26 -0.00049 0.00219 -0.00827
O27 0.00393 -0.00312 0.00236
O28 -0.04241 -0.06421 0.37768
O29 0.00086 -0.00306 0.00590
O30 -0.00400 -0.00330 -0.00244
O31 -0.00046 -0.00059 -0.00363
O32 0.00429 -0.00466 -0.00762
O33 -0.00364 0.00191 -0.00376
O34 -0.03023 0.02261 -0.01737
O35 0.00721 0.00148 -0.00415
O36 0.00358 -0.00089 0.00347
Se1 0.00392 -0.00449 0.00980
Se2 0.00089 -0.00169 0.00101
Se3 0.00079 -0.00530 0.01104
Se4 -0.00185 0.00257 0.00621
Se5 -0.00940 -0.00303 -0.00164
Se6 0.00143 -0.00332 -0.00085
Se7 -0.00093 0.00397 -0.00296
Se8 0.00670 0.00365 -0.00182
Se9 0.00041 -0.00300 -0.00275
Se10 0.05569 0.02430 -0.33044
Se11 -0.00724 0.00172 0.00574
Se12 0.00171 0.00082 -0.00527
Sr1 0.00005 -0.00361 0.00399
Sr2 -0.00370 -0.00482 -0.00732
Sr3 0.00011 -0.00044 0.00235
Sr4 0.00119 -0.00801 0.00585
Cd1 -0.00024 -0.00177 0.00301
Cd2 -0.00124 0.00803 0.00653
Cd3 0.00246 -0.01036 -0.00556
Cd4 0.00169 0.00145 -0.00472
Eu1 -0.00201 0.00216 0.00461
Eu2 0.00065 -0.00855 -0.01197
Eu3 0.00641 0.00165 0.00966
Eu4 0.00047 0.00143 -0.01098

O29 moved by 0.01500 -0.00008 0.00000
O1 -0.00206 -0.00216 0.00274
O2 0.00060 -0.00148 -0.00185
O3 0.00060 -0.00100 -0.00058
O4 -0.00037 -0.00061 0.00083
O5 0.00059 -0.00163 0.00182
O6 -0.00135 0.00172 -0.00006
O7 0.00190 -0.00345 -0.00342
O8 -0.00044 0.00078 -0.00059
O9 -0.00070 0.00088 0.00066
O10 -0.00072 0.00193 -0.00030
O11 -0.00083 -0.00203 0.00120
O12 0.00265 -0.00160 0.00023
O13 0.00213 0.00251 -0.00136
O14 0.00101 0.01654 -0.01876
O15 0.04371 0.02643 0.01646
O16 0.00150 -0.00321 -0.00401
O17 -0.00029 0.00028 0.00179
O18 0.00495 0.00181 -0.00213
O19 0.00077 -0.00312 -0.00445
O20 0.00115 0.00034 -0.00048
O21 0.00004 0.00099 0.00230
O22 0.00613 -0.00387 -0.00155
O23 0.00006 0.00137 0.00063
O24 0.00162 -0.00054 -0.00080
O25 0.00276 -0.00353 0.00552
O26 -0.00092 0.00131 -0.00374
O27 0.00595 -0.00090 0.00447
O28 -0.00103 -0.00423 0.00155
O29 -0.20145 -0.17196 -0.03404
O30 0.00042 0.00092 -0.00177
O31 0.00007 0.00091 -0.00171
O32 -0.00001 -0.00154 -0.00031
O33 -0.00031 0.00025 0.00218
O34 -0.00555 0.00248 0.00076
O35 -0.00224 0.00598 -0.00291
O36 0.00146 0.00563 -0.00217
Se1 0.00321 -0.00033 -0.00138
Se2 0.00092 -0.00235 -0.00177
Se3 -0.00063 0.00106 0.00056
Se4 -0.00249 0.00168 -0.00029
Se5 -0.00100 -0.00446 0.00224
Se6 -0.00120 0.00602 0.00447
Se7 0.12089 0.12543 0.02055
Se8 -0.00298 -0.00039 0.00288
Se9 0.00166 0.00411 -0.00663
Se10 0.00567 -0.00052 -0.00011
Se11 -0.00555 0.00467 0.00216
Se12 -0.00171 -0.00241 0.00043
Sr1 -0.00069 -0.00147 0.00150
Sr2 -0.00772 0.00015 0.00246
Sr3 -0.00369 -0.00150 -0.00446
Sr4 0.00147 0.00360 0.00328
Cd1 0.00133 -0.00018 0.00144
Cd2 -0.00011 0.00291 -0.00094
Cd3 -0.00169 0.00210 -0.00036
Cd4 0.00488 -0.00459 0.00109
Eu1 -0.00133 -0.00073 0.00183
Eu2 0.01639 -0.00554 0.01055
Eu3 0.00179 -0.00239 -0.00134
Eu4 0.01082 0.00893 0.00575

O29 moved by -0.01500 0.00008 0.00000
O1 -0.00203 -0.00121 0.00179
O2 -0.00093 0.00419 -0.00216
O3 -0.00109 0.00041 -0.00031
O4 0.00097 -0.00155 0.00438
O5 -0.00119 -0.00336 0.00154
O6 0.00276 0.00177 -0.00298
O7 0.00191 0.00599 0.00008
O8 -0.00057 -0.00010 -0.00101
O9 -0.00154 0.00042 0.00151
O10 0.00056 0.00084 -0.00003
O11 0.00158 0.00273 0.00111
O12 0.00074 0.00106 -0.00304
O13 -0.00031 -0.00399 0.00032
O14 0.00175 -0.01483 0.01445
O15 -0.04456 -0.03229 -0.01656
O16 -0.00084 -0.00089 0.00999
O17 -0.00194 0.00016 0.00152
O18 -0.00442 0.00016 0.00067
O19 -0.00051 0.00449 0.00141
O20 -0.00116 -0.00053 0.00134
O21 -0.00257 0.00050 0.00170
O22 -0.01441 0.00845 -0.00066
O23 -0.00178 0.00172 0.00035
O24 -0.00248 0.00083 -0.00464
O25 -0.00285 0.00168 -0.00326
O26 -0.00152 0.00164 -0.00456
O27 0.00070 -0.00329 -0.00207
O28 0.00012 -0.00090 0.00232
O29 0.20554 0.17839 0.03845
O30 -0.00181 0.00046 -0.00015
O31 0.00005 -0.00088 -0.00156
O32 0.00278 -0.00224 -0.00014
O33 0.00101 0.00050 0.00155
O34 0.00299 -0.00018 -0.00158
O35 0.00044 -0.00604 0.00035
O36 0.00007 -0.00422 -0.00113
Se1 0.00631 -0.00120 0.00109
Se2 0.00040 0.00011 -0.00286
Se3 0.00065 -0.00069 0.00231
Se4 -0.00500 -0.00020 0.00024
Se5 0.00086 0.00510 0.00037
Se6 0.00529 -0.00923 -0.00778
Se7 -0.12684 -0.12758 -0.01796
Se8 0.00201 0.00205 0.00021
Se9 -0.00083 -0.00641 0.00327
Se10 -0.00157 -0.00542 -0.00333
Se11 0.00013 0.00460 0.00367
Se12 0.00208 -0.00015 -0.00139
Sr1 0.00158 -0.00293 -0.00027
Sr2 0.01037 -0.00236 -0.00440
Sr3 0.00419 0.00357 0.00586
Sr4 -0.00218 0.00016 -0.00272
Cd1 -0.00233 -0.00046 0.00106
Cd2 0.00095 0.00133 -0.00009
Cd3 0.00096 -0.00296 0.00119
Cd4 -0.00086 0.00638 -0.00106
Eu1 -0.00120 0.00286 -0.00131
Eu2 -0.01515 0.00323 -0.00827
Eu3 0.00033 -0.00138 0.00017
Eu4 -0.01552 -0.00836 -0.00693

O29 moved by 0.00624 0.01364 0.00004
O1 -0.00232 -0.00179 0.00290
O2 -0.00039 0.00407 -0.00397
O3 -0.00104 0.00027 -0.00091
O4 -0.00029 -0.00008 -0.00164
O5 0.00044 -0.00059 0.00183
O6 -0.00228 -0.00092 0.00322
O7 -0.00248 -0.00288 -0.00144
O8 -0.00213 0.00350 0.00019
O9 -0.00149 0.00225 0.00031
O10 -0.00104 0.00254 -0.00041
O11 -0.00252 -0.00148 -0.00034
O12 0.00148 -0.00116 -0.00114
O13 0.00816 0.00823 -0.00123
O14 0.01078 0.01629 -0.04370
O15 0.04267 -0.01635 0.01180
O16 0.00082 -0.00372 0.00016
O17 0.00036 0.00195 0.00147
O18 0.00596 0.00130 -0.00300
O19 -0.00289 -0.00462 -0.00207
O20 0.00206 0.00048 -0.00131
O21 0.00080 0.00183 0.00251
O22 0.00305 -0.00206 -0.00149
O23 -0.00010 -0.00014 -0.00038
O24 -0.00258 -0.00243 -0.00353
O25 0.00127 -0.00558 0.00499
O26 -0.00090 0.00091 -0.00335
O27 0.00755 0.00020 0.00629
O28 -0.00447 0.00323 0.00416
O29 -0.23606 -0.36797 -0.03164
O30 0.00186 0.00220 -0.00286
O31 0.00090 0.00234 -0.00185
O32 0.00175 -0.00478 -0.00403
O33 -0.00044 -0.00103 0.00211
O34 -0.00555 0.00517 0.00634
O35 0.00123 0.01624 -0.00339
O36 0.00395 0.00962 -0.00135
Se1 0.00464 0.00024 0.00057
Se2 0.00044 -0.00377 -0.00059
Se3 -0.00002 -0.00192 0.00436
Se4 -0.00138 0.00650 -0.00019
Se5 -0.00636 -0.01401 0.00221
Se6 0.00038 0.00866 0.00216
Se7 0.16001 0.33243 0.04958
Se8 -0.00121 -0.00254 0.00246
Se9 0.00425 0.00535 -0.00342
Se10 0.00958 -0.00356 -0.00545
Se11 -0.00636 0.00487 0.00155
Se12 -0.00475 -0.00413 0.00182
Sr1 -0.00016 -0.00130 0.00152
Sr2 -0.00762 0.00284 0.00342
Sr3 -0.00462 -0.00059 -0.00654
Sr4 0.00125 0.00916 0.00409
Cd1 0.00276 -0.00375 -0.00302
Cd2 0.00031 0.00127 -0.00076
Cd3 0.00058 -0.00273 -0.00021
Cd4 0.00680 -0.01162 0.00368
Eu1 -0.00252 -0.00088 0.00259
Eu2 0.00888 0.00590 0.00372
Eu3 0.00090 -0.00336 -0.00196
Eu4 0.00818 0.01187 0.00520

O29 moved by -0.00624 -0.01364 -0.00004
O1 -0.00177 -0.00158 0.00163
O2 0.00007 -0.00140 -0.00003
O3 0.00055 -0.00086 0.00003
O4 0.00091 -0.00207 0.00690
O5 -0.00102 -0.00441 0.00154
O6 0.00372 0.00446 -0.00626
O7 0.00624 0.00558 -0.00182
O8 0.00115 -0.00284 -0.00179
O9 -0.00074 -0.00097 0.00186
O10 0.00090 0.00022 0.00008
O11 0.00328 0.00224 0.00263
O12 0.00188 0.00065 -0.00170
O13 -0.00643 -0.00977 0.00010
O14 -0.00844 -0.01487 0.04026
O15 -0.04265 0.01196 -0.01154
O16 -0.00018 -0.00036 0.00604
O17 -0.00260 -0.00150 0.00184
O18 -0.00543 0.00064 0.00152
O19 0.00317 0.00594 -0.00102
O20 -0.00212 -0.00066 0.00220
O21 -0.00338 -0.00032 0.00147
O22 -0.01152 0.00680 -0.00072
O23 -0.00164 0.00322 0.00137
O24 0.00170 0.00271 -0.00193
O25 -0.00144 0.00373 -0.00285
O26 -0.00153 0.00202 -0.00493
O27 -0.00086 -0.00441 -0.00385
O28 0.00349 -0.00830 -0.00028
O29 0.25675 0.39739 0.03673
O30 -0.00330 -0.00082 0.00098
O31 -0.00079 -0.00233 -0.00141
O32 0.00102 0.00100 0.00360
O33 0.00116 0.00178 0.00163
O34 0.00297 -0.00286 -0.00710
O35 -0.00302 -0.01625 0.00075
O36 -0.00247 -0.00829 -0.00195
Se1 0.00490 -0.00175 -0.00086
Se2 0.00087 0.00155 -0.00407
Se3 0.00005 0.00228 -0.00153
Se4 -0.00614 -0.00503 0.00010
Se5 0.00632 0.01472 0.00041
Se6 0.00376 -0.01202 -0.00559
Se7 -0.18358 -0.35930 -0.04976
Se8 0.00025 0.00422 0.00062
Se9 -0.00341 -0.00776 0.00020
Se10 -0.00541 -0.00234 0.00197
Se11 0.00091 0.00444 0.00426
Se12 0.00522 0.00159 -0.00283
Sr1 0.00107 -0.00311 -0.00034
Sr2 0.01036 -0.00505 -0.00534
Sr3 0.00520 0.00263 0.00798
Sr4 -0.00200 -0.00547 -0.00354
Cd1 -0.00389 0.00310 0.00562
Cd2 0.00053 0.00295 -0.00027
Cd3 -0.00128 0.00178 0.00110
Cd4 -0.00291 0.01352 -0.00372
Eu1 -0.00002 0.00307 -0.00206
Eu2 -0.00758 -0.00840 -0.00109
Eu3 0.00122 -0.00039 0.00077
Eu4 -0.01204 -0.01073 -0.00600

O29 moved by 0.00225 0.00083 0.01481
O1 -0.00269 -0.00239 0.00402
O2 0.00038 -0.00178 -0.00085
O3 0.00041 -0.00049 0.00069
O4 -0.00012 -0.00139 0.00479
O5 -0.00013 -0.00230 0.00222
O6 0.00005 0.00264 0.00197
O7 0.00010 0.00140 -0.00212
O8 -0.00047 0.00030 -0.00207
O9 -0.00130 0.00120 0.00023
O10 0.00016 0.00141 0.00088
O11 0.00110 -0.00169 0.00011
O12 0.00393 -0.00167 0.00118
O13 0.00349 0.00216 -0.00075
O14 -0.01123 -0.03180 -0.01731
O15 0.02019 0.00473 -0.00424
O16 0.00038 -0.00238 0.00350
O17 -0.00103 0.00005 0.00252
O18 0.00343 0.00116 -0.00292
O19 -0.00279 0.00079 -0.00114
O20 -0.00022 -0.00001 0.00057
O21 -0.00129 0.00119 0.00110
O22 -0.00430 0.00288 -0.00154
O23 -0.00064 0.00195 0.00192
O24 0.00217 -0.00015 -0.00017
O25 0.00309 -0.00248 0.00296
O26 -0.00135 0.00106 -0.00206
O27 0.00499 -0.00160 0.00331
O28 -0.00110 -0.00115 -0.00228
O29 -0.07605 -0.06724 -0.07348
O30 -0.00098 0.00076 -0.00011
O31 -0.00001 -0.00014 -0.00083
O32 0.00084 -0.00185 0.00360
O33 0.00194 0.00006 0.00512
O34 -0.00462 0.00810 0.00512
O35 -0.00263 -0.00036 -0.00406
O36 -0.00086 0.00407 -0.00549
Se1 0.00397 -0.00008 -0.00305
Se2 0.00054 -0.00071 -0.00455
Se3 -0.00036 0.00088 -0.00125
Se4 -0.00372 0.00063 -0.00610
Se5 -0.00024 -0.00223 0.00641
Se6 0.00226 -0.00023 -0.00124
Se7 0.04694 0.08649 0.07169
Se8 -0.00154 0.00002 0.00372
Se9 -0.00231 0.00332 -0.00555
Se10 0.00667 -0.00710 0.00007
Se11 -0.00403 0.00522 0.00090
Se12 0.00110 -0.00185 -0.00039
Sr1 -0.00002 -0.00237 -0.00139
Sr2 -0.00090 0.00007 0.00317
Sr3 -0.00165 -0.00012 -0.00254
Sr4 0.00248 0.00347 -0.00643
Cd1 0.00027 -0.00273 -0.00074
Cd2 0.00031 0.00279 -0.00233
Cd3 -0.00045 -0.00113 0.00339
Cd4 0.00154 0.00165 0.00120
Eu1 -0.00043 0.00178 -0.00060
Eu2 0.01162 -0.00602 0.01713
Eu3 0.00065 -0.00184 -0.00375
Eu4 0.00448 0.00501 0.00785

O29 moved by -0.00225 -0.00083 -0.01481
O1 -0.00141 -0.00098 0.00051
O2 -0.00071 0.00454 -0.00318
O3 -0.00090 -0.00010 -0.00158
O4 0.00072 -0.00077 0.00041
O5 -0.00047 -0.00270 0.00114
O6 0.00134 0.00079 -0.00509
O7 0.00375 0.00122 -0.00116
O8 -0.00056 0.00036 0.00047
O9 -0.00095 0.00010 0.00195
O10 -0.00032 0.00135 -0.00121
O11 -0.00034 0.00238 0.00217
O12 -0.00051 0.00111 -0.00399
O13 -0.00170 -0.00364 -0.00029
O14 0.01364 0.03352 0.01317
O15 -0.01947 -0.00964 0.00501
O16 0.00029 -0.00171 0.00265
O17 -0.00118 0.00042 0.00079
O18 -0.00293 0.00079 0.00147
O19 0.00300 0.00055 -0.00192
O20 0.00019 -0.00019 0.00027
O21 -0.00125 0.00032 0.00288
O22 -0.00406 0.00183 -0.00067
O23 -0.00110 0.00113 -0.00093
O24 -0.00306 0.00041 -0.00526
O25 -0.00316 0.00064 -0.00077
O26 -0.00108 0.00189 -0.00624
O27 0.00166 -0.00260 -0.00094
O28 0.00017 -0.00394 0.00613
O29 0.07660 0.06419 0.07579
O30 -0.00040 0.00063 -0.00181
O31 0.00013 0.00017 -0.00244
O32 0.00195 -0.00191 -0.00411
O33 -0.00124 0.00070 -0.00139
O34 0.00202 -0.00563 -0.00583
O35 0.00085 0.00028 0.00150
O36 0.00238 -0.00269 0.00220
Se1 0.00557 -0.00143 0.00276
Se2 0.00078 -0.00154 -0.00010
Se3 0.00037 -0.00053 0.00414
Se4 -0.00380 0.00084 0.00612
Se5 0.00011 0.00285 -0.00380
Se6 0.00167 -0.00309 -0.00212
Se7 -0.04967 -0.08007 -0.06761
Se8 0.00060 0.00167 -0.00064
Se9 0.00305 -0.00562 0.00226
Se10 -0.00247 0.00114 -0.00351
Se11 -0.00138 0.00406 0.00494
Se12 -0.00073 -0.00072 -0.00055
Sr1 0.00089 -0.00204 0.00259
Sr2 0.00353 -0.00225 -0.00502
Sr3 0.00218 0.00217 0.00386
Sr4 -0.00311 0.00035 0.00688
Cd1 -0.00130 0.00211 0.00324
Cd2 0.00053 0.00146 0.00129
Cd3 -0.00029 0.00021 -0.00253
Cd4 0.00248 0.00014 -0.00118
Eu1 -0.00213 0.00036 0.00110
Eu2 -0.01071 0.00396 -0.01486
Eu3 0.00146 -0.00195 0.00258
Eu4 -0.00945 -0.00494 -0.00952

O30 moved by 0.01500 -0.00008 0.00000
O1 0.00113 0.01166 -0.00686
O2 -0.00100 0.00138 -0.00571
O3 -0.00231 -0.00125 -0.01085
O4 0.00365 -0.00099 0.00578
O5 0.00433 0.00136 0.00306
O6 0.00121 0.00174 -0.00195
O7 0.00159 0.00038 -0.00254
O8 0.00020 0.00019 -0.00087
O9 -0.00070 0.00087 0.00018
O10 0.00403 0.00027 -0.00008
O11 0.00009 0.00215 0.00585
O12 0.01294 -0.01865 0.00589
O13 0.00168 -0.00010 -0.00218
O14 0.00641 0.00409 -0.00759
O15 -0.00018 -0.00113 -0.00098
O16 0.00054 -0.00180 0.00210
O17 -0.00364 -0.00181 0.00232
O18 0.00056 0.00171 -0.00126
O19 0.00135 0.00809 0.00044
O20 -0.01213 0.02453 0.00839
O21 -0.04214 -0.00070 -0.00078
O22 -0.00545 0.00336 -0.00277
O23 -0.00033 0.00616 0.00191
O24 -0.00153 0.00156 -0.00545
O25 -0.00284 -0.00247 0.00393
O26 -0.00065 0.00145 -0.00428
O27 0.00647 -0.00376 0.00201
O28 -0.00251 -0.00344 0.00563
O29 0.00144 0.00159 0.00102
O30 -0.20070 -0.07338 0.13544
O31 0.00289 -0.00007 0.00052
O32 0.00169 -0.00273 0.00031
O33 0.00068 -0.00195 0.00220
O34 -0.00443 0.00229 -0.00014
O35 -0.00149 -0.00192 -0.00242
O36 0.00051 -0.00153 -0.00724
Se1 0.00117 -0.00656 0.00529
Se2 -0.00419 -0.00091 -0.00578
Se3 0.00816 0.00037 0.00777
Se4 -0.00499 0.00196 0.00033
Se5 0.00221 0.00115 0.00653
Se6 0.00350 -0.00186 -0.00057
Se7 -0.00247 0.00015 0.00624
Se8 -0.00121 0.00042 0.00270
Se9 -0.00249 0.00017 -0.01325
Se10 0.00726 -0.00735 -0.00745
Se11 -0.00635 0.00204 0.00237
Se12 0.20171 0.06406 -0.14173
Sr1 0.00511 0.00244 -0.00048
Sr2 0.00293 -0.00668 0.00236
Sr3 0.00089 0.00008 0.00207
Sr4 -0.00506 -0.00302 -0.00148
Cd1 -0.00304 0.00042 0.00338
Cd2 0.01447 0.00273 0.00160
Cd3 0.00376 0.00209 0.00268
Cd4 -0.00560 0.00307 -0.00001
Eu1 -0.00267 0.00160 0.00088
Eu2 0.00199 -0.00245 0.00225
Eu3 0.01642 -0.01282 0.00298
Eu4 -0.00282 0.00172 -0.00170

O30 moved by -0.01500 0.00008 0.00000
O1 -0.00521 -0.01522 0.01148
O2 0.00068 0.00134 0.00168
O3 0.00185 0.00070 0.01011
O4 -0.00308 -0.00118 -0.00056
O5 -0.00501 -0.00644 0.00029
O6 0.00021 0.00175 -0.00115
O7 0.00227 0.00227 -0.00076
O8 -0.00122 0.00046 -0.00074
O9 -0.00154 0.00042 0.00200
O10 -0.00417 0.00248 -0.00028
O11 0.00065 -0.00142 -0.00358
O12 -0.00968 0.01846 -0.00876
O13 0.00007 -0.00142 0.00114
O14 -0.00375 -0.00216 0.00342
O15 0.00090 -0.00359 0.00147
O16 0.00012 -0.00229 0.00403
O17 0.00142 0.00228 0.00095
O18 -0.00008 0.00023 -0.00018
O19 -0.00111 -0.00678 -0.00349
O20 0.01190 -0.02478 -0.00738
O21 0.03907 0.00206 0.00476
O22 -0.00291 0.00134 0.00057
O23 -0.00141 -0.00312 -0.00093
O24 0.00066 -0.00129 0.00003
O25 0.00274 0.00067 -0.00180
O26 -0.00179 0.00149 -0.00402
O27 0.00011 -0.00045 0.00035
O28 0.00159 -0.00165 -0.00177
O29 -0.00082 -0.00303 0.00220
O30 0.19900 0.07063 -0.13076
O31 -0.00276 0.00008 -0.00377
O32 0.00110 -0.00103 -0.00079
O33 0.00003 0.00271 0.00152
O34 0.00193 0.00008 -0.00063
O35 -0.00030 0.00180 -0.00012
O36 0.00100 0.00285 0.00394
Se1 0.00838 0.00507 -0.00561
Se2 0.00552 -0.00133 0.00115
Se3 -0.00825 -0.00001 -0.00492
Se4 -0.00252 -0.00052 -0.00035
Se5 -0.00230 -0.00047 -0.00395
Se6 0.00044 -0.00147 -0.00278
Se7 -0.00072 0.00545 -0.00318
Se8 0.00027 0.00129 0.00038
Se9 0.00328 -0.00257 0.01003
Se10 -0.00320 0.00142 0.00399
Se11 0.00099 0.00727 0.00346
Se12 -0.19741 -0.06167 0.13291
Sr1 -0.00429 -0.00679 0.00174
Sr2 -0.00023 0.00453 -0.00428
Sr3 -0.00034 0.00199 -0.00069
Sr4 0.00440 0.00678 0.00197
Cd1 0.00201 -0.00103 -0.00086
Cd2 -0.01636 0.00122 -0.00188
Cd3 -0.00454 -0.00299 -0.00181
Cd4 0.00957 -0.00119 0.00001
Eu1 0.00014 0.00055 -0.00038
Eu2 -0.00057 -0.00032 0.00049
Eu3 -0.01420 0.00848 -0.00390
Eu4 -0.00248 -0.00198 0.00004

O30 moved by 0.00624 0.01364 0.00004
O1 0.00647 0.01299 -0.00961
O2 -0.00024 -0.00008 -0.00559
O3 -0.00191 -0.00344 -0.00448
O4 0.00226 -0.00189 0.00594
O5 0.00311 -0.00025 0.00274
O6 0.00126 0.00283 -0.00296
O7 0.00129 0.00053 -0.00256
O8 0.00007 -0.00025 -0.00099
O9 -0.00097 0.00053 0.00008
O10 0.00141 0.00029 0.00003
O11 -0.00092 -0.00012 0.00312
O12 -0.00119 -0.00574 0.00127
O13 0.00188 -0.00031 -0.00202
O14 0.00484 0.00240 -0.00623
O15 0.00063 -0.00108 -0.00116
O16 0.00030 -0.00098 0.00216
O17 -0.00218 -0.00295 0.00418
O18 0.00040 0.00226 -0.00133
O19 0.00351 0.01129 0.00098
O20 0.02035 0.03630 -0.01482
O21 -0.02266 0.00082 -0.01727
O22 -0.00614 0.00381 -0.00350
O23 0.00043 0.00814 0.00263
O24 -0.00143 0.00187 -0.00578
O25 -0.00186 -0.00007 0.00205
O26 -0.00165 0.00275 -0.00450
O27 0.00306 -0.00272 0.00311
O28 -0.00243 -0.00429 0.00739
O29 0.00099 0.00164 0.00131
O30 -0.15346 -0.16373 0.16762
O31 -0.00115 -0.00293 -0.00156
O32 0.00033 0.00008 -0.00243
O33 0.00074 0.00399 0.00143
O34 -0.00049 0.00677 0.00373
O35 -0.00114 -0.00227 -0.00241
O36 0.00091 -0.00107 -0.00524
Se1 0.00116 -0.00815 0.00555
Se2 -0.00086 0.00125 -0.00593
Se3 0.00392 0.00607 0.00449
Se4 -0.00293 -0.00205 0.00165
Se5 0.00059 0.00200 0.00533
Se6 0.00417 -0.00223 0.00006
Se7 -0.00261 0.00031 0.00522
Se8 -0.00151 0.00043 0.00281
Se9 0.00050 -0.00094 -0.00478
Se10 0.00168 -0.00703 -0.01102
Se11 -0.00385 0.00149 0.00275
Se12 0.14119 0.10581 -0.12626
Sr1 0.00480 -0.00721 -0.00737
Sr2 0.00215 -0.00951 0.00456
Sr3 -0.00018 -0.00031 0.00232
Sr4 -0.00770 -0.00501 -0.00211
Cd1 -0.00148 0.00008 0.00286
Cd2 0.00409 0.00776 0.00045
Cd3 0.00440 0.00375 0.00397
Cd4 -0.00175 0.00351 -0.00075
Eu1 -0.00139 0.00141 0.00165
Eu2 0.00156 -0.00225 0.00269
Eu3 0.00104 0.00588 -0.00080
Eu4 -0.00139 -0.00020 -0.00265

O30 moved by -0.00624 -0.01364 -0.00004
O1 -0.01068 -0.01665 0.01433
O2 -0.00009 0.00280 0.00154
O3 0.00146 0.00287 0.00356
O4 -0.00169 -0.00029 -0.00074
O5 -0.00376 -0.00477 0.00062
O6 0.00016 0.00065 -0.00014
O7 0.00256 0.00210 -0.00073
O8 -0.00109 0.00092 -0.00061
O9 -0.00128 0.00076 0.00209
O10 -0.00156 0.00246 -0.00038
O11 0.00170 0.00086 -0.00080
O12 0.00462 0.00513 -0.00407
O13 -0.00013 -0.00121 0.00097
O14 -0.00219 -0.00052 0.00208
O15 0.00010 -0.00365 0.00165
O16 0.00036 -0.00311 0.00398
O17 -0.00005 0.00341 -0.00088
O18 0.00008 -0.00030 -0.00012
O19 -0.00329 -0.01001 -0.00407
O20 -0.01949 -0.03538 0.01483
O21 0.01993 0.00055 0.02125
O22 -0.00224 0.00089 0.00128
O23 -0.00218 -0.00509 -0.00163
O24 0.00056 -0.00160 0.00037
O25 0.00173 -0.00177 0.00013
O26 -0.00079 0.00020 -0.00380
O27 0.00355 -0.00148 -0.00076
O28 0.00154 -0.00076 -0.00361
O29 -0.00037 -0.00310 0.00191
O30 0.14502 0.16087 -0.15928
O31 0.00124 0.00297 -0.00173
O32 0.00247 -0.00386 0.00197
O33 -0.00003 -0.00321 0.00229
O34 -0.00202 -0.00452 -0.00457
O35 -0.00065 0.00216 -0.00013
O36 0.00061 0.00242 0.00196
Se1 0.00836 0.00661 -0.00584
Se2 0.00219 -0.00347 0.00130
Se3 -0.00392 -0.00573 -0.00158
Se4 -0.00458 0.00353 -0.00166
Se5 -0.00070 -0.00133 -0.00275
Se6 -0.00022 -0.00110 -0.00342
Se7 -0.00059 0.00531 -0.00220
Se8 0.00057 0.00127 0.00027
Se9 0.00026 -0.00142 0.00145
Se10 0.00240 0.00106 0.00762
Se11 -0.00152 0.00779 0.00309
Se12 -0.13408 -0.10426 0.11549
Sr1 -0.00387 0.00289 0.00857
Sr2 0.00060 0.00735 -0.00642
Sr3 0.00073 0.00239 -0.00094
Sr4 0.00695 0.00881 0.00257
Cd1 0.00043 -0.00068 -0.00031
Cd2 -0.00377 -0.00350 -0.00129
Cd3 -0.00514 -0.00468 -0.00313
Cd4 0.00574 -0.00167 0.00074
Eu1 -0.00115 0.00073 -0.00114
Eu2 -0.00014 -0.00052 0.00006
Eu3 0.00133 -0.01007 -0.00024
Eu4 -0.00394 -0.00004 0.00102

O30 moved by 0.00225 0.00083 0.01481
O1 -0.00738 -0.01015 0.00662
O2 -0.00090 0.00282 0.00924
O3 -0.00485 0.00208 0.00948
O4 -0.00131 -0.00053 -0.00258
O5 -0.00046 -0.00294 0.00027
O6 0.00026 0.00143 -0.00030
O7 0.00260 0.00296 0.00016
O8 -0.00074 0.00092 0.00041
O9 -0.00088 -0.00020 0.00329
O10 -0.00077 0.00194 -0.00070
O11 0.00255 -0.00097 -0.00036
O12 -0.00030 0.00223 -0.00740
O13 -0.00064 -0.00149 0.00192
O14 -0.00141 -0.00019 0.00089
O15 -0.00013 -0.00320 0.00236
O16 0.00023 -0.00232 0.00556
O17 0.00074 0.00368 0.00610
O18 -0.00019 -0.00043 0.00068
O19 -0.00030 0.00182 -0.00106
O20 0.00656 -0.01692 -0.01726
O21 -0.00354 -0.01510 0.03377
O22 -0.00129 0.00089 0.00247
O23 -0.00116 -0.00143 -0.00105
O24 0.00007 -0.00097 -0.00071
O25 0.00207 -0.00123 0.00002
O26 -0.00076 0.00175 -0.00598
O27 0.00366 -0.00169 -0.00074
O28 -0.00065 -0.00129 0.00410
O29 -0.00032 -0.00200 0.00259
O30 0.09362 0.09647 -0.19383
O31 0.00451 0.00179 -0.00078
O32 0.00190 -0.00294 0.00098
O33 -0.00035 -0.00270 0.00182
O34 -0.00344 0.00314 -0.00229
O35 -0.00105 0.00186 0.00065
O36 0.00073 0.00173 0.00131
Se1 0.00677 0.00287 -0.00331
Se2 -0.00209 -0.00526 0.00195
Se3 -0.00028 -0.00189 -0.00923
Se4 -0.00413 0.00187 -0.00107
Se5 0.00075 -0.00090 -0.00416
Se6 -0.00061 -0.00147 -0.00454
Se7 -0.00038 0.00414 -0.00209
Se8 0.00007 0.00170 -0.00176
Se9 -0.00041 -0.00025 0.00317
Se10 0.00501 -0.00366 -0.00080
Se11 -0.00338 0.00535 0.00532
Se12 -0.09903 -0.05706 0.16001
Sr1 0.00098 -0.01166 0.00360
Sr2 0.00045 0.00646 -0.00430
Sr3 -0.00111 0.00047 -0.00252
Sr4 0.00336 0.00361 0.00403
Cd1 0.00253 -0.00091 -0.00196
Cd2 0.00760 0.00164 0.00390
Cd3 -0.00685 -0.00326 -0.00781
Cd4 0.00461 -0.00075 0.00063
Eu1 -0.00147 0.00142 -0.00134
Eu2 -0.00036 0.00024 -0.00239
Eu3 0.00308 -0.00099 0.00594
Eu4 -0.00175 -0.00056 -0.00089

O30 moved by -0.00225 -0.00083 -0.01481
O1 0.00325 0.00673 -0.00211
O2 0.00055 -0.00006 -0.01308
O3 0.00419 -0.00262 -0.01021
O4 0.00191 -0.00162 0.00777
O5 -0.00013 -0.00205 0.00309
O6 0.00117 0.00207 -0.00281
O7 0.00124 -0.00031 -0.00344
O8 -0.00028 -0.00026 -0.00200
O9 -0.00137 0.00147 -0.00110
O10 0.00061 0.00081 0.00036
O11 -0.00178 0.00172 0.00269
O12 0.00378 -0.00286 0.00460
O13 0.00240 -0.00003 -0.00295
O14 0.00405 0.00209 -0.00501
O15 0.00087 -0.00152 -0.00186
O16 0.00043 -0.00176 0.00056
O17 -0.00293 -0.00317 -0.00270
O18 0.00066 0.00238 -0.00211
O19 0.00055 -0.00046 -0.00197
O20 -0.00676 0.01664 0.01834
O21 0.00141 0.01722 -0.03077
O22 -0.00710 0.00384 -0.00469
O23 -0.00058 0.00450 0.00202
O24 -0.00096 0.00124 -0.00474
O25 -0.00221 -0.00060 0.00216
O26 -0.00167 0.00121 -0.00236
O27 0.00295 -0.00251 0.00310
O28 -0.00029 -0.00380 -0.00017
O29 0.00094 0.00055 0.00064
O30 -0.10232 -0.10076 0.19823
O31 -0.00436 -0.00178 -0.00249
O32 0.00089 -0.00082 -0.00148
O33 0.00104 0.00346 0.00189
O34 0.00092 -0.00078 0.00154
O35 -0.00073 -0.00199 -0.00318
O36 0.00080 -0.00040 -0.00454
Se1 0.00276 -0.00441 0.00304
Se2 0.00338 0.00301 -0.00656
Se3 0.00037 0.00219 0.01204
Se4 -0.00338 -0.00043 0.00109
Se5 -0.00089 0.00161 0.00671
Se6 0.00458 -0.00188 0.00118
Se7 -0.00284 0.00148 0.00510
Se8 -0.00100 0.00001 0.00481
Se9 0.00118 -0.00212 -0.00653
Se10 -0.00094 -0.00238 -0.00276
Se11 -0.00202 0.00392 0.00054
Se12 0.10627 0.05990 -0.16700
Sr1 -0.00007 0.00722 -0.00229
Sr2 0.00224 -0.00869 0.00235
Sr3 0.00163 0.00158 0.00390
Sr4 -0.00403 0.00015 -0.00353
Cd1 -0.00354 0.00030 0.00448
Cd2 -0.00657 0.00258 -0.00486
Cd3 0.00617 0.00236 0.00862
Cd4 -0.00063 0.00262 -0.00065
Eu1 -0.00107 0.00073 0.00186
Eu2 0.00177 -0.00297 0.00511
Eu3 -0.00092 -0.00289 -0.00706
Eu4 -0.00355 0.00031 -0.00079

O31 moved by 0.01500 -0.00008 0.00000
O1 0.00279 -0.00146 0.00112
O2 0.00079 0.00004 -0.00704
O3 0.01149 -0.00560 0.00011
O4 -0.00296 0.00810 -0.01398
O5 0.00002 -0.00595 -0.00054
O6 0.00201 0.00623 -0.00273
O7 0.00229 0.00086 -0.00165
O8 0.00020 0.00055 -0.00072
O9 0.00105 -0.00024 0.00324
O10 0.04724 0.02921 0.01054
O11 0.00135 0.00052 0.00047
O12 0.00299 0.00115 -0.00230
O13 -0.00161 -0.00078 0.00158
O14 0.00081 0.00170 -0.00377
O15 -0.00008 -0.00179 -0.00016
O16 0.00069 -0.00500 0.00343
O17 0.00439 -0.00492 -0.00184
O18 0.00024 0.00054 -0.00020
O19 0.00115 0.00190 -0.00150
O20 -0.00057 -0.00193 0.00050
O21 -0.00049 -0.00004 0.00357
O22 -0.00360 0.00153 -0.00106
O23 -0.00080 0.00195 0.00068
O24 0.00042 0.00048 -0.00304
O25 0.00087 -0.00031 0.00025
O26 -0.00175 -0.00167 -0.00521
O27 -0.00144 -0.00170 0.00262
O28 -0.00016 -0.00278 0.00243
O29 0.00032 0.00018 0.00149
O30 0.00209 -0.00188 0.00320
O31 -0.22287 -0.18960 -0.01551
O32 -0.00011 0.00459 -0.00217
O33 -0.00003 0.00537 0.00045
O34 0.00203 0.00185 0.00408
O35 -0.00249 0.00008 -0.00152
O36 0.00028 0.00047 -0.00135
Se1 0.00242 -0.00154 0.00090
Se2 0.13823 0.14860 -0.00592
Se3 -0.00863 0.00427 0.00684
Se4 -0.00428 -0.00462 0.00162
Se5 0.00135 0.00166 0.00091
Se6 0.00150 -0.00060 -0.00256
Se7 -0.00165 0.00174 0.00243
Se8 -0.00205 0.00113 0.00005
Se9 -0.00078 -0.00231 -0.00031
Se10 -0.00155 -0.00257 -0.00275
Se11 0.00056 0.00693 0.00494
Se12 0.00175 0.00280 -0.00557
Sr1 -0.00112 0.00002 -0.00034
Sr2 0.00090 -0.00052 -0.00124
Sr3 0.00230 0.00152 0.00068
Sr4 0.00070 -0.00242 0.00071
Cd1 -0.00432 -0.00329 -0.00516
Cd2 -0.00910 0.00429 0.00395
Cd3 -0.00174 0.00044 0.00154
Cd4 0.00263 0.00285 0.00351
Eu1 0.01891 -0.00705 0.01263
Eu2 0.00056 -0.00296 0.00310
Eu3 0.01852 0.01061 0.00826
Eu4 -0.00164 -0.00062 -0.00166

O31 moved by -0.01500 0.00008 0.00000
O1 -0.00694 -0.00192 0.00342
O2 -0.00111 0.00271 0.00314
O3 -0.01205 0.00510 -0.00099
O4 0.00345 -0.01021 0.01940
O5 -0.00065 0.00094 0.00389
O6 -0.00065 -0.00277 -0.00036
O7 0.00155 0.00179 -0.00163
O8 -0.00123 0.00011 -0.00088
O9 -0.00331 0.00150 -0.00106
O10 -0.04572 -0.02533 -0.01058
O11 -0.00061 0.00020 0.00185
O12 0.00037 -0.00165 -0.00056
O13 0.00336 -0.00075 -0.00269
O14 0.00183 0.00018 -0.00036
O15 0.00081 -0.00294 0.00065
O16 -0.00002 0.00093 0.00269
O17 -0.00663 0.00551 0.00522
O18 0.00023 0.00142 -0.00123
O19 -0.00091 -0.00054 -0.00154
O20 0.00055 0.00175 0.00036
O21 -0.00206 0.00155 0.00039
O22 -0.00477 0.00318 -0.00115
O23 -0.00093 0.00111 0.00030
O24 -0.00132 -0.00022 -0.00240
O25 -0.00101 -0.00151 0.00192
O26 -0.00072 0.00467 -0.00309
O27 0.00808 -0.00246 -0.00022
O28 -0.00078 -0.00230 0.00144
O29 0.00030 -0.00164 0.00173
O30 -0.00353 0.00330 -0.00520
O31 0.21892 0.18104 0.01275
O32 0.00292 -0.00843 0.00173
O33 0.00073 -0.00469 0.00329
O34 -0.00460 0.00048 -0.00493
O35 0.00072 -0.00019 -0.00104
O36 0.00124 0.00087 -0.00194
Se1 0.00715 0.00005 -0.00121
Se2 -0.13363 -0.14192 0.00035
Se3 0.00857 -0.00402 -0.00403
Se4 -0.00323 0.00611 -0.00164
Se5 -0.00150 -0.00100 0.00172
Se6 0.00245 -0.00274 -0.00079
Se7 -0.00155 0.00389 0.00059
Se8 0.00112 0.00057 0.00301
Se9 0.00160 -0.00007 -0.00296
Se10 0.00572 -0.00339 -0.00071
Se11 -0.00591 0.00233 0.00087
Se12 -0.00140 -0.00541 0.00468
Sr1 0.00201 -0.00447 0.00157
Sr2 0.00181 -0.00168 -0.00067
Sr3 -0.00179 0.00058 0.00073
Sr4 -0.00142 0.00626 -0.00025
Cd1 0.00334 0.00267 0.00763
Cd2 0.00998 -0.00004 -0.00493
Cd3 0.00102 -0.00135 -0.00071
Cd4 0.00137 -0.00101 -0.00359
Eu1 -0.02115 0.00860 -0.01150
Eu2 0.00085 0.00022 -0.00039
Eu3 -0.01721 -0.01538 -0.01009
Eu4 -0.00368 0.00036 0.00001

O31 moved by 0.00624 0.01364 0.00004
O1 0.00355 -0.00197 0.00085
O2 0.00030 -0.00082 -0.00419
O3 0.00913 -0.00511 0.00032
O4 0.00528 0.00569 -0.04115
O5 -0.00252 -0.01027 0.00078
O6 0.00749 0.01139 -0.00240
O7 0.00285 0.00234 -0.00191
O8 -0.00011 -0.00061 -0.00165
O9 -0.00254 -0.00258 0.00107
O10 0.04393 -0.01256 0.00888
O11 0.00239 0.00036 -0.00028
O12 0.00369 0.00157 -0.00216
O13 -0.00206 -0.00317 0.00417
O14 0.00084 0.00266 -0.00660
O15 -0.00013 -0.00114 -0.00025
O16 0.00032 0.00076 0.00120
O17 -0.00372 -0.00272 0.00226
O18 -0.00011 0.00083 -0.00037
O19 0.00082 0.00281 -0.00166
O20 -0.00172 -0.00142 -0.00017
O21 -0.00157 0.00029 0.00227
O22 -0.00516 0.00277 -0.00135
O23 -0.00255 0.00543 0.00151
O24 -0.00025 0.00146 -0.00318
O25 0.00271 0.00117 -0.00080
O26 -0.00723 0.00723 0.00150
O27 -0.00097 -0.00185 0.00806
O28 0.00002 -0.00334 0.00267
O29 0.00114 0.00163 0.00118
O30 0.00042 -0.00330 0.00264
O31 -0.27362 -0.41683 0.01471
O32 0.00319 0.01454 -0.00239
O33 0.00264 0.00875 0.00162
O34 0.00355 0.00256 0.00592
O35 -0.00069 -0.00326 -0.00552
O36 -0.00023 -0.00052 -0.00187
Se1 0.00461 -0.00380 0.00011
Se2 0.20341 0.38250 -0.00552
Se3 -0.00446 0.01053 0.00440
Se4 -0.00902 -0.01396 0.00032
Se5 0.00260 0.00609 0.00161
Se6 0.00172 -0.00379 0.00112
Se7 -0.00248 0.00056 0.00417
Se8 -0.00051 0.00135 0.00211
Se9 -0.00414 -0.00376 0.00130
Se10 -0.00236 -0.00216 -0.00322
Se11 0.00482 0.00753 -0.00360
Se12 0.00378 0.00298 -0.00346
Sr1 0.00074 -0.00401 -0.00016
Sr2 0.00129 -0.00193 -0.00086
Sr3 0.00381 -0.00220 -0.00394
Sr4 0.00217 -0.00894 0.00345
Cd1 -0.00516 -0.00209 -0.00680
Cd2 -0.00896 0.00618 0.00499
Cd3 -0.00125 0.00080 0.00181
Cd4 0.00146 0.00815 0.00762
Eu1 0.00586 0.00831 0.00143
Eu2 -0.00078 -0.00318 0.00409
Eu3 0.01618 0.01371 0.00693
Eu4 -0.00235 -0.00168 -0.00163

O31 moved by -0.00624 -0.01364 -0.00004
O1 -0.00770 -0.00140 0.00371
O2 -0.00060 0.00356 0.00014
O3 -0.00954 0.00453 -0.00118
O4 -0.00455 -0.00771 0.04561
O5 0.00188 0.00524 0.00261
O6 -0.00605 -0.00790 -0.00062
O7 0.00102 0.00031 -0.00138
O8 -0.00091 0.00126 0.00004
O9 0.00029 0.00387 0.00111
O10 -0.04334 0.01503 -0.00911
O11 -0.00160 0.00036 0.00256
O12 -0.00028 -0.00210 -0.00068
O13 0.00377 0.00160 -0.00532
O14 0.00179 -0.00076 0.00239
O15 0.00085 -0.00357 0.00073
O16 0.00035 -0.00477 0.00490
O17 0.00169 0.00313 0.00099
O18 0.00059 0.00113 -0.00108
O19 -0.00060 -0.00144 -0.00140
O20 0.00168 0.00120 0.00104
O21 -0.00097 0.00121 0.00171
O22 -0.00322 0.00193 -0.00088
O23 0.00079 -0.00234 -0.00052
O24 -0.00064 -0.00118 -0.00224
O25 -0.00281 -0.00297 0.00294
O26 0.00487 -0.00427 -0.00981
O27 0.00761 -0.00232 -0.00569
O28 -0.00096 -0.00172 0.00116
O29 -0.00051 -0.00306 0.00203
O30 -0.00177 0.00471 -0.00451
O31 0.25226 0.38508 -0.01327
O32 -0.00040 -0.01845 0.00203
O33 -0.00190 -0.00797 0.00211
O34 -0.00614 -0.00022 -0.00681
O35 -0.00107 0.00314 0.00292
O36 0.00172 0.00187 -0.00146
Se1 0.00494 0.00230 -0.00043
Se2 -0.17996 -0.35109 -0.00222
Se3 0.00423 -0.01028 -0.00149
Se4 0.00144 0.01538 -0.00037
Se5 -0.00272 -0.00541 0.00110
Se6 0.00221 0.00044 -0.00443
Se7 -0.00073 0.00505 -0.00110
Se8 -0.00042 0.00035 0.00097
Se9 0.00486 0.00136 -0.00454
Se10 0.00655 -0.00383 -0.00021
Se11 -0.01019 0.00169 0.00940
Se12 -0.00340 -0.00550 0.00245
Sr1 0.00011 -0.00037 0.00134
Sr2 0.00142 -0.00027 -0.00104
Sr3 -0.00318 0.00436 0.00530
Sr4 -0.00280 0.01266 -0.00291
Cd1 0.00412 0.00150 0.00927
Cd2 0.00977 -0.00193 -0.00597
Cd3 0.00050 -0.00171 -0.00093
Cd4 0.00253 -0.00620 -0.00759
Eu1 -0.00829 -0.00639 -0.00081
Eu2 0.00220 0.00038 -0.00137
Eu3 -0.01575 -0.01886 -0.00916
Eu4 -0.00297 0.00141 0.00000

O31 moved by 0.00225 0.00083 0.01481
O1 0.00135 -0.00127 0.00001
O2 -0.00034 0.00101 -0.00197
O3 0.00000 -0.00029 -0.00093
O4 -0.01482 -0.03630 -0.00432
O5 -0.00241 -0.00350 0.00212
O6 0.00242 0.00369 -0.00201
O7 0.00178 0.00091 -0.00097
O8 -0.00034 0.00100 0.00064
O9 0.00139 0.00068 0.00336
O10 0.01376 0.00684 -0.00861
O11 0.00032 0.00076 0.00174
O12 0.00130 0.00033 -0.00259
O13 0.00101 0.00138 0.00417
O14 0.00098 0.00104 -0.00017
O15 0.00069 -0.00229 0.00113
O16 0.00035 -0.00544 0.00429
O17 -0.00405 0.00144 0.00068
O18 -0.00011 0.00047 0.00065
O19 0.00041 0.00073 -0.00073
O20 0.00055 -0.00136 0.00025
O21 0.00022 0.00013 0.00415
O22 -0.00366 0.00202 -0.00002
O23 -0.00078 0.00200 -0.00054
O24 -0.00055 0.00043 -0.00356
O25 -0.00084 -0.00085 0.00189
O26 -0.00253 0.00375 -0.00791
O27 -0.00036 0.00328 0.00802
O28 -0.00070 -0.00287 0.00410
O29 0.00028 -0.00068 0.00239
O30 0.00181 -0.00074 0.00036
O31 -0.05684 -0.02434 -0.07857
O32 -0.00050 -0.00334 -0.00287
O33 -0.00127 0.00380 -0.00153
O34 0.00048 0.00118 0.00222
O35 -0.00151 -0.00007 0.00294
O36 0.00242 0.00009 0.00177
Se1 0.00359 -0.00160 0.00215
Se2 0.02921 0.04236 0.05526
Se3 0.00153 0.00178 0.00279
Se4 -0.00327 -0.00053 0.00459
Se5 0.00066 0.00024 -0.00578
Se6 0.00195 -0.00067 -0.00425
Se7 -0.00171 0.00298 -0.00047
Se8 -0.00136 0.00132 -0.00132
Se9 0.00241 -0.00181 -0.00183
Se10 0.00064 -0.00209 -0.00389
Se11 0.00241 0.00105 0.00338
Se12 -0.00163 0.00148 -0.00425
Sr1 0.00048 -0.00248 0.00310
Sr2 0.00130 -0.00087 -0.00261
Sr3 0.00077 -0.00121 -0.00049
Sr4 -0.00125 0.00290 0.00120
Cd1 -0.00206 -0.00130 0.00003
Cd2 -0.00137 0.00318 0.00310
Cd3 -0.00071 -0.00043 -0.00142
Cd4 0.00265 0.00155 -0.00454
Eu1 0.01274 -0.00728 0.01785
Eu2 0.00181 -0.00053 0.00051
Eu3 0.01429 0.00823 0.01144
Eu4 -0.00293 0.00009 -0.00413

O31 moved by -0.00225 -0.00083 -0.01481
O1 -0.00547 -0.00209 0.00452
O2 0.00001 0.00172 -0.00207
O3 -0.00055 -0.00029 0.00003
O4 0.01574 0.03453 0.00943
O5 0.00182 -0.00146 0.00125
O6 -0.00105 -0.00027 -0.00109
O7 0.00206 0.00172 -0.00232
O8 -0.00067 -0.00034 -0.00225
O9 -0.00362 0.00063 -0.00120
O10 -0.01408 -0.00398 0.00799
O11 0.00043 -0.00004 0.00058
O12 0.00208 -0.00087 -0.00023
O13 0.00079 -0.00282 -0.00512
O14 0.00166 0.00084 -0.00395
O15 0.00004 -0.00243 -0.00064
O16 0.00032 0.00131 0.00186
O17 0.00181 -0.00095 0.00261
O18 0.00060 0.00149 -0.00210
O19 -0.00016 0.00063 -0.00231
O20 -0.00058 0.00118 0.00063
O21 -0.00279 0.00138 -0.00018
O22 -0.00471 0.00268 -0.00219
O23 -0.00095 0.00106 0.00152
O24 -0.00034 -0.00016 -0.00188
O25 0.00070 -0.00099 0.00029
O26 0.00010 -0.00077 -0.00038
O27 0.00707 -0.00761 -0.00580
O28 -0.00023 -0.00221 -0.00023
O29 0.00033 -0.00078 0.00082
O30 -0.00325 0.00214 -0.00228
O31 0.05809 0.02768 0.07547
O32 0.00327 -0.00051 0.00241
O33 0.00197 -0.00310 0.00526
O34 -0.00304 0.00115 -0.00302
O35 -0.00028 -0.00007 -0.00544
O36 -0.00089 0.00125 -0.00504
Se1 0.00595 0.00008 -0.00244
Se2 -0.02928 -0.04703 -0.06011
Se3 -0.00147 -0.00146 0.00010
Se4 -0.00422 0.00207 -0.00463
Se5 -0.00074 0.00045 0.00829
Se6 0.00201 -0.00265 0.00087
Se7 -0.00149 0.00264 0.00349
Se8 0.00041 0.00038 0.00440
Se9 -0.00161 -0.00055 -0.00148
Se10 0.00351 -0.00387 0.00042
Se11 -0.00788 0.00822 0.00242
Se12 0.00204 -0.00407 0.00330
Sr1 0.00041 -0.00192 -0.00189
Sr2 0.00140 -0.00133 0.00071
Sr3 -0.00024 0.00327 0.00192
Sr4 0.00053 0.00092 -0.00074
Cd1 0.00103 0.00070 0.00261
Cd2 0.00229 0.00103 -0.00419
Cd3 0.00000 -0.00048 0.00227
Cd4 0.00131 0.00026 0.00450
Eu1 -0.01465 0.00867 -0.01683
Eu2 -0.00036 -0.00222 0.00223
Eu3 -0.01273 -0.01249 -0.01263
Eu4 -0.00238 -0.00032 0.00247

O32 moved by 0.01500 -0.00008 0.00000
O1 -0.00054 -0.00296 0.00350
O2 0.00033 -0.00032 -0.00166
O3 0.00155 -0.00223 -0.00024
O4 0.00014 -0.00019 0.00171
O5 0.00067 -0.00109 0.00133
O6 -0.01355 0.02566 0.00730
O7 0.00078 -0.00080 -0.00138
O8 0.00026 0.00041 -0.00039
O9 0.00314 0.00077 0.00453
O10 -0.00010 0.00424 -0.00089
O11 -0.00031 0.00043 0.00081
O12 0.00075 -0.00135 -0.00490
O13 0.00132 0.00040 -0.00082
O14 0.00119 0.00145 -0.00241
O15 0.00026 -0.00082 -0.00034
O16 0.00515 -0.00627 0.00709
O17 -0.00112 -0.00154 0.00175
O18 0.00077 0.00095 -0.00069
O19 0.00114 0.00127 -0.00147
O20 0.00057 -0.00041 0.00002
O21 -0.00112 0.00042 0.00233
O22 -0.00249 0.00111 0.00000
O23 0.00092 0.00302 0.00132
O24 0.01139 0.00036 -0.00170
O25 -0.00048 -0.00076 0.00094
O26 0.00323 0.00193 -0.01189
O27 0.00065 -0.00100 0.00110
O28 -0.00035 -0.00462 -0.00086
O29 -0.00108 0.00032 0.00120
O30 -0.00040 -0.00064 -0.00041
O31 -0.00148 0.00262 -0.00346
O32 -0.09612 -0.01256 0.00532
O33 -0.00898 0.02878 0.02228
O34 -0.00074 0.00147 0.00056
O35 -0.00337 0.00184 0.00129
O36 0.00081 0.00081 -0.00135
Se1 -0.00108 -0.00088 -0.00490
Se2 0.00134 -0.00312 -0.00135
Se3 -0.00090 0.00304 0.00109
Se4 0.06726 -0.04656 -0.01999
Se5 0.00009 -0.00048 0.00092
Se6 0.00179 0.00221 -0.00780
Se7 -0.00081 0.00167 0.00216
Se8 -0.00253 0.00173 0.00054
Se9 0.00305 -0.00225 0.00001
Se10 0.00082 -0.00360 -0.00123
Se11 -0.00189 0.00133 0.00702
Se12 0.00061 -0.00044 -0.00109
Sr1 -0.00374 -0.00041 0.00204
Sr2 0.00020 -0.00111 -0.00096
Sr3 -0.00162 -0.00113 0.00155
Sr4 -0.00183 0.00077 -0.00074
Cd1 0.00058 -0.00169 0.00117
Cd2 -0.00112 0.00353 -0.00060
Cd3 -0.00101 0.00091 0.00021
Cd4 0.00234 0.00037 0.00033
Eu1 0.01958 0.00687 -0.00021
Eu2 0.01105 -0.00134 -0.00394
Eu3 0.00643 0.00001 -0.00220
Eu4 -0.00133 -0.00016 -0.00150

O32 moved by -0.01500 0.00008 0.00000
O1 -0.00353 -0.00039 0.00098
O2 -0.00066 0.00305 -0.00237
O3 -0.00206 0.00166 -0.00067
O4 0.00046 -0.00195 0.00350
O5 -0.00127 -0.00390 0.00203
O6 0.01518 -0.02214 -0.01039
O7 0.00304 0.00341 -0.00192
O8 -0.00127 0.00026 -0.00120
O9 -0.00533 0.00054 -0.00230
O10 -0.00006 -0.00141 0.00055
O11 0.00107 0.00032 0.00152
O12 0.00265 0.00084 0.00212
O13 0.00046 -0.00188 -0.00026
O14 0.00145 0.00045 -0.00174
O15 0.00049 -0.00392 0.00082
O16 -0.00437 0.00207 -0.00089
O17 -0.00110 0.00201 0.00155
O18 -0.00029 0.00099 -0.00075
O19 -0.00089 0.00009 -0.00156
O20 -0.00060 0.00022 0.00085
O21 -0.00143 0.00109 0.00166
O22 -0.00587 0.00358 -0.00219
O23 -0.00263 0.00002 -0.00036
O24 -0.01250 -0.00009 -0.00374
O25 0.00034 -0.00107 0.00125
O26 -0.00561 0.00101 0.00344
O27 0.00596 -0.00321 0.00126
O28 -0.00059 -0.00045 0.00478
O29 0.00170 -0.00179 0.00201
O30 -0.00099 0.00201 -0.00150
O31 0.00159 -0.00255 0.00016
O32 0.09747 0.00581 -0.00707
O33 0.00993 -0.02809 -0.01874
O34 -0.00178 0.00085 -0.00133
O35 0.00159 -0.00191 -0.00377
O36 0.00072 0.00054 -0.00192
Se1 0.01061 -0.00062 0.00471
Se2 -0.00002 0.00081 -0.00329
Se3 0.00093 -0.00270 0.00180
Se4 -0.07524 0.04993 0.02087
Se5 -0.00020 0.00111 0.00166
Se6 0.00220 -0.00549 0.00437
Se7 -0.00241 0.00395 0.00091
Se8 0.00159 -0.00004 0.00250
Se9 -0.00226 -0.00013 -0.00335
Se10 0.00330 -0.00234 -0.00226
Se11 -0.00348 0.00793 -0.00116
Se12 -0.00021 -0.00211 0.00011
Sr1 0.00469 -0.00399 -0.00082
Sr2 0.00250 -0.00107 -0.00096
Sr3 0.00209 0.00321 -0.00015
Sr4 0.00107 0.00298 0.00118
Cd1 -0.00158 0.00097 0.00140
Cd2 0.00196 0.00067 -0.00042
Cd3 0.00028 -0.00182 0.00063
Cd4 0.00164 0.00147 -0.00034
Eu1 -0.02060 -0.00382 0.00088
Eu2 -0.00973 -0.00125 0.00711
Eu3 -0.00434 -0.00367 0.00099
Eu4 -0.00397 -0.00007 -0.00018

O32 moved by 0.00624 0.01364 0.00004
O1 -0.00217 -0.00330 0.00240
O2 -0.00087 0.00274 -0.00223
O3 -0.00411 0.00320 -0.00063
O4 0.00141 0.00234 -0.00006
O5 0.00052 -0.00124 0.00170
O6 0.01143 0.04227 -0.01394
O7 -0.00087 -0.00018 -0.00311
O8 -0.00021 0.00196 0.00052
O9 0.00339 0.00221 0.00520
O10 0.00298 0.00658 0.00029
O11 -0.00008 0.00285 0.00314
O12 0.00141 0.00223 0.00255
O13 0.00526 0.00440 -0.00437
O14 0.00176 0.00135 -0.00252
O15 0.00098 -0.00380 -0.00143
O16 -0.00007 -0.00626 0.00361
O17 -0.00074 0.00287 0.00189
O18 -0.00016 0.00020 -0.00009
O19 0.00027 -0.00061 -0.00097
O20 0.00033 0.00147 0.00103
O21 -0.00161 0.00122 0.00216
O22 -0.00401 0.00201 -0.00125
O23 0.00152 -0.00073 -0.00050
O24 0.00259 -0.00291 -0.00323
O25 -0.00156 -0.00234 0.00244
O26 0.00134 -0.00176 -0.00934
O27 0.00331 -0.00227 0.00055
O28 -0.00060 -0.00200 0.00326
O29 0.00004 -0.00331 0.00158
O30 -0.00134 0.00245 -0.00171
O31 0.00545 0.01495 -0.00543
O32 -0.05025 -0.30582 -0.10604
O33 0.01944 0.00395 0.03581
O34 -0.00180 -0.00134 -0.00083
O35 0.00004 0.01006 0.00797
O36 0.00217 0.00193 0.00029
Se1 0.00220 0.00261 -0.00004
Se2 -0.00572 -0.01046 -0.00163
Se3 0.00305 -0.00377 0.00202
Se4 -0.01056 0.24043 0.08488
Se5 -0.00194 -0.00801 0.00092
Se6 0.00349 0.00162 -0.00322
Se7 -0.00155 0.00445 0.00483
Se8 -0.00090 0.00124 -0.00090
Se9 0.00149 -0.00172 -0.00667
Se10 0.00235 -0.00240 -0.00276
Se11 -0.00305 0.00332 0.00463
Se12 -0.00002 -0.00330 -0.00011
Sr1 0.00530 -0.00228 0.00023
Sr2 0.00133 -0.00027 -0.00117
Sr3 -0.00723 -0.00059 0.00264
Sr4 -0.00628 0.00055 -0.00413
Cd1 0.00367 -0.01215 0.00487
Cd2 0.00027 -0.00011 0.00003
Cd3 0.00030 -0.00194 -0.00033
Cd4 0.00115 -0.00089 0.00001
Eu1 0.00548 0.00688 -0.00111
Eu2 0.00710 0.00310 -0.00458
Eu3 0.00741 0.00631 0.00561
Eu4 -0.00249 0.00202 -0.00267

O32 moved by -0.00624 -0.01364 -0.00004
O1 -0.00190 -0.00008 0.00214
O2 0.00054 -0.00004 -0.00176
O3 0.00364 -0.00379 -0.00026
O4 -0.00080 -0.00448 0.00522
O5 -0.00113 -0.00379 0.00166
O6 -0.01013 -0.04039 0.01091
O7 0.00475 0.00286 -0.00016
O8 -0.00079 -0.00129 -0.00211
O9 -0.00557 -0.00092 -0.00295
O10 -0.00314 -0.00383 -0.00065
O11 0.00084 -0.00212 -0.00083
O12 0.00200 -0.00276 -0.00538
O13 -0.00355 -0.00595 0.00338
O14 0.00088 0.00056 -0.00164
O15 -0.00024 -0.00090 0.00192
O16 0.00065 0.00221 0.00246
O17 -0.00150 -0.00241 0.00143
O18 0.00064 0.00174 -0.00134
O19 -0.00002 0.00199 -0.00208
O20 -0.00038 -0.00167 -0.00017
O21 -0.00095 0.00029 0.00183
O22 -0.00438 0.00272 -0.00097
O23 -0.00325 0.00383 0.00150
O24 -0.00338 0.00321 -0.00220
O25 0.00144 0.00052 -0.00029
O26 -0.00382 0.00467 0.00108
O27 0.00331 -0.00195 0.00181
O28 -0.00034 -0.00311 0.00056
O29 0.00059 0.00190 0.00160
O30 -0.00006 -0.00109 -0.00019
O31 -0.00529 -0.01479 0.00208
O32 0.05026 0.32309 0.11604
O33 -0.01889 -0.00335 -0.03282
O34 -0.00075 0.00369 0.00003
O35 -0.00182 -0.01016 -0.01040
O36 -0.00063 -0.00059 -0.00353
Se1 0.00728 -0.00413 -0.00029
Se2 0.00705 0.00826 -0.00298
Se3 -0.00302 0.00413 0.00083
Se4 0.00469 -0.25922 -0.09461
Se5 0.00184 0.00870 0.00163
Se6 0.00047 -0.00502 -0.00005
Se7 -0.00167 0.00109 -0.00179
Se8 -0.00006 0.00049 0.00394
Se9 -0.00072 -0.00065 0.00340
Se10 0.00178 -0.00358 -0.00070
Se11 -0.00234 0.00599 0.00118
Se12 0.00043 0.00076 -0.00086
Sr1 -0.00440 -0.00216 0.00097
Sr2 0.00137 -0.00193 -0.00073
Sr3 0.00783 0.00259 -0.00127
Sr4 0.00560 0.00319 0.00462
Cd1 -0.00480 0.01160 -0.00238
Cd2 0.00055 0.00436 -0.00104
Cd3 -0.00103 0.00103 0.00118
Cd4 0.00282 0.00276 -0.00001
Eu1 -0.00673 -0.00412 0.00170
Eu2 -0.00554 -0.00574 0.00725
Eu3 -0.00532 -0.00998 -0.00686
Eu4 -0.00280 -0.00225 0.00102

O32 moved by 0.00225 0.00083 0.01481
O1 0.00085 -0.00175 0.00073
O2 -0.00085 0.00351 -0.00496
O3 -0.00185 0.00101 -0.00193
O4 0.00078 0.00043 0.00199
O5 -0.00090 -0.00346 0.00204
O6 0.00957 -0.00809 -0.02250
O7 0.00128 0.00009 -0.00207
O8 -0.00078 0.00157 0.00061
O9 -0.00041 0.00123 0.00166
O10 -0.00061 0.00360 -0.00188
O11 -0.00007 0.00244 0.00346
O12 0.00156 0.00111 0.00138
O13 0.00256 0.00129 -0.00263
O14 0.00098 0.00033 0.00123
O15 -0.00027 -0.00468 0.00056
O16 0.00299 -0.00564 0.00198
O17 -0.00084 0.00112 0.00055
O18 -0.00038 0.00059 0.00054
O19 0.00040 -0.00026 0.00005
O20 0.00024 0.00021 0.00129
O21 -0.00057 0.00069 0.00411
O22 -0.00319 0.00150 -0.00065
O23 0.00046 0.00010 -0.00150
O24 -0.00296 -0.00051 -0.00698
O25 -0.00123 -0.00180 0.00295
O26 -0.00569 0.00066 -0.00195
O27 0.00233 -0.00265 0.00322
O28 -0.00066 -0.00042 0.00895
O29 0.00001 -0.00489 0.00569
O30 -0.00019 -0.00198 0.00036
O31 -0.00173 -0.00027 -0.00435
O32 -0.00759 -0.14241 -0.15099
O33 0.01566 0.03111 0.03147
O34 0.00180 0.00041 0.00358
O35 0.00177 0.01020 0.00538
O36 0.00274 0.00120 0.00159
Se1 0.00363 -0.00033 0.00451
Se2 0.00114 -0.00364 -0.00037
Se3 0.00109 -0.00154 0.00571
Se4 -0.01221 0.11355 0.10768
Se5 -0.00196 -0.00576 -0.00064
Se6 0.00003 0.00171 -0.00385
Se7 0.00021 0.00799 -0.00093
Se8 0.00030 0.00041 0.00010
Se9 0.00159 -0.00216 -0.00642
Se10 0.00007 -0.00046 -0.00663
Se11 -0.00173 0.00633 0.00047
Se12 0.00085 -0.00044 -0.00383
Sr1 0.00349 -0.00264 0.00192
Sr2 0.00206 -0.00077 -0.00312
Sr3 -0.00122 0.00077 0.00320
Sr4 -0.00587 0.00056 -0.00471
Cd1 -0.00037 -0.00297 0.00356
Cd2 0.00024 0.00136 0.00036
Cd3 -0.00005 -0.00128 -0.00134
Cd4 0.00118 0.00110 -0.00242
Eu1 -0.00092 0.00016 0.00718
Eu2 -0.00512 -0.00040 0.01386
Eu3 0.00217 0.00260 0.00829
Eu4 -0.00377 0.00025 -0.00553

O32 moved by -0.00225 -0.00083 -0.01481
O1 -0.00495 -0.00164 0.00382
O2 0.00051 -0.00076 0.00091
O3 0.00132 -0.00158 0.00103
O4 -0.00018 -0.00260 0.00326
O5 0.00029 -0.00155 0.00132
O6 -0.00817 0.01185 0.01931
O7 0.00255 0.00254 -0.00124
O8 -0.00025 -0.00091 -0.00221
O9 -0.00187 0.00007 0.00048
O10 0.00047 -0.00082 0.00156
O11 0.00084 -0.00170 -0.00113
O12 0.00186 -0.00162 -0.00415
O13 -0.00077 -0.00277 0.00153
O14 0.00165 0.00155 -0.00537
O15 0.00098 -0.00006 -0.00009
O16 -0.00230 0.00155 0.00410
O17 -0.00138 -0.00064 0.00275
O18 0.00086 0.00136 -0.00198
O19 -0.00016 0.00163 -0.00309
O20 -0.00028 -0.00040 -0.00042
O21 -0.00198 0.00082 -0.00013
O22 -0.00518 0.00320 -0.00158
O23 -0.00220 0.00299 0.00249
O24 0.00214 0.00078 0.00152
O25 0.00110 -0.00003 -0.00078
O26 0.00328 0.00227 -0.00634
O27 0.00432 -0.00157 -0.00085
O28 -0.00027 -0.00463 -0.00503
O29 0.00060 0.00338 -0.00241
O30 -0.00124 0.00340 -0.00227
O31 0.00186 0.00028 0.00109
O32 0.01175 0.14350 0.15179
O33 -0.01545 -0.03164 -0.02858
O34 -0.00434 0.00192 -0.00435
O35 -0.00350 -0.01018 -0.00783
O36 -0.00120 0.00014 -0.00486
Se1 0.00589 -0.00119 -0.00482
Se2 0.00016 0.00140 -0.00431
Se3 -0.00106 0.00187 -0.00278
Se4 0.00478 -0.11678 -0.10827
Se5 0.00183 0.00639 0.00324
Se6 0.00389 -0.00501 0.00052
Se7 -0.00338 -0.00229 0.00398
Se8 -0.00121 0.00128 0.00299
Se9 -0.00084 -0.00019 0.00308
Se10 0.00408 -0.00549 0.00314
Se11 -0.00367 0.00296 0.00534
Se12 -0.00046 -0.00213 0.00287
Sr1 -0.00254 -0.00179 -0.00072
Sr2 0.00066 -0.00142 0.00121
Sr3 0.00170 0.00128 -0.00178
Sr4 0.00517 0.00320 0.00517
Cd1 -0.00063 0.00227 -0.00097
Cd2 0.00062 0.00286 -0.00141
Cd3 -0.00067 0.00035 0.00220
Cd4 0.00279 0.00076 0.00240
Eu1 -0.00164 0.00202 -0.00665
Eu2 0.00580 -0.00204 -0.01016
Eu3 -0.00037 -0.00592 -0.01039
Eu4 -0.00156 -0.00051 0.00386

O33 moved by 0.01500 -0.00008 0.00000
O1 0.00161 -0.00735 0.00165
O2 -0.00022 0.00131 -0.00202
O3 0.00099 -0.00251 -0.00096
O4 0.00019 0.00342 0.00089
O5 0.00095 -0.00089 0.00143
O6 -0.03689 -0.00468 0.00291
O7 0.00238 0.00019 -0.00025
O8 -0.00023 0.00016 -0.00036
O9 -0.00021 0.00007 0.00136
O10 -0.00259 0.00209 -0.00169
O11 -0.00074 0.00072 0.00127
O12 0.00105 -0.00256 -0.00542
O13 -0.00023 -0.00145 0.00016
O14 0.00020 0.00287 0.00356
O15 0.00013 -0.00256 0.00180
O16 0.00613 -0.00117 0.00842
O17 -0.00014 0.00031 0.00127
O18 0.00049 0.00102 -0.00029
O19 0.00208 -0.00212 0.00097
O20 0.00379 0.00290 0.00063
O21 -0.00035 0.00064 0.00343
O22 -0.00239 0.00125 0.00048
O23 0.01154 -0.00127 -0.00395
O24 -0.00140 -0.00078 -0.00813
O25 -0.00106 -0.00095 0.00132
O26 0.00242 0.00349 -0.00813
O27 0.00237 -0.00098 0.00096
O28 -0.00050 -0.00338 0.00604
O29 -0.00035 -0.00130 0.00336
O30 -0.00035 0.00091 -0.00169
O31 -0.00034 0.00262 -0.00339
O32 -0.00824 0.02356 0.01538
O33 -0.23536 0.02170 -0.21458
O34 0.00054 -0.00408 0.00437
O35 -0.00078 0.00156 0.00060
O36 0.00155 0.00074 -0.00011
Se1 -0.00041 0.00523 0.00644
Se2 0.00236 -0.00619 0.00205
Se3 -0.00090 0.00037 0.00175
Se4 0.24271 -0.04703 0.17919
Se5 -0.00024 -0.00038 -0.00077
Se6 0.00075 0.00049 -0.00727
Se7 -0.00085 0.00421 -0.00334
Se8 -0.00123 0.00114 0.00106
Se9 0.00560 -0.00271 0.00014
Se10 -0.00042 0.00050 -0.00545
Se11 -0.00409 0.00198 0.00669
Se12 -0.00074 -0.00321 -0.00193
Sr1 -0.00854 -0.00069 0.00483
Sr2 -0.00022 -0.00141 -0.00274
Sr3 0.00117 -0.00156 0.00600
Sr4 0.01110 0.00372 0.00689
Cd1 -0.00103 0.00538 -0.00028
Cd2 -0.00041 0.00515 -0.00045
Cd3 -0.00106 0.00099 -0.00123
Cd4 0.00233 -0.00006 -0.00127
Eu1 -0.00658 -0.00358 0.00066
Eu2 0.00506 -0.00312 -0.00285
Eu3 0.01088 0.00752 0.00347
Eu4 -0.00125 -0.00023 -0.00285

O33 moved by -0.01500 0.00008 0.00000
O1 -0.00571 0.00407 0.00286
O2 -0.00011 0.00142 -0.00200
O3 -0.00148 0.00190 0.00007
O4 0.00044 -0.00559 0.00434
O5 -0.00157 -0.00412 0.00192
O6 0.03769 0.00818 -0.00620
O7 0.00145 0.00242 -0.00303
O8 -0.00079 0.00051 -0.00124
O9 -0.00203 0.00123 0.00082
O10 0.00244 0.00067 0.00136
O11 0.00146 0.00007 0.00107
O12 0.00233 0.00201 0.00258
O13 0.00199 -0.00007 -0.00120
O14 0.00247 -0.00101 -0.00776
O15 0.00060 -0.00216 -0.00132
O16 -0.00541 -0.00289 -0.00224
O17 -0.00208 0.00013 0.00204
O18 -0.00001 0.00094 -0.00115
O19 -0.00185 0.00355 -0.00404
O20 -0.00387 -0.00316 0.00022
O21 -0.00221 0.00086 0.00055
O22 -0.00599 0.00344 -0.00268
O23 -0.01352 0.00442 0.00501
O24 0.00052 0.00107 0.00274
O25 0.00090 -0.00087 0.00086
O26 -0.00487 -0.00054 -0.00018
O27 0.00421 -0.00323 0.00142
O28 -0.00044 -0.00169 -0.00219
O29 0.00097 -0.00015 -0.00014
O30 -0.00103 0.00042 -0.00019
O31 0.00044 -0.00264 0.00011
O32 0.01071 -0.02715 -0.01582
O33 0.22982 -0.01824 0.20636
O34 -0.00304 0.00648 -0.00518
O35 -0.00100 -0.00169 -0.00315
O36 -0.00003 0.00060 -0.00317
Se1 0.00995 -0.00685 -0.00678
Se2 -0.00107 0.00398 -0.00670
Se3 0.00091 0.00001 0.00113
Se4 -0.24181 0.04602 -0.16602
Se5 0.00013 0.00107 0.00336
Se6 0.00320 -0.00380 0.00387
Se7 -0.00237 0.00141 0.00640
Se8 0.00030 0.00055 0.00200
Se9 -0.00473 0.00028 -0.00349
Se10 0.00454 -0.00650 0.00199
Se11 -0.00125 0.00729 -0.00083
Se12 0.00116 0.00072 0.00095
Sr1 0.00945 -0.00370 -0.00356
Sr2 0.00295 -0.00079 0.00085
Sr3 -0.00064 0.00364 -0.00466
Sr4 -0.01273 -0.00032 -0.00745
Cd1 0.00002 -0.00601 0.00281
Cd2 0.00126 -0.00095 -0.00056
Cd3 0.00034 -0.00190 0.00206
Cd4 0.00164 0.00193 0.00126
Eu1 0.00406 0.00572 -0.00015
Eu2 -0.00365 0.00037 0.00561
Eu3 -0.00895 -0.01133 -0.00468
Eu4 -0.00406 -0.00001 0.00117

O33 moved by 0.00624 0.01364 0.00004
O1 -0.00578 -0.00216 0.00340
O2 -0.00043 0.00201 -0.00158
O3 -0.00117 0.00033 -0.00036
O4 0.00200 0.00427 0.00214
O5 0.00047 -0.00068 0.00169
O6 -0.01956 0.00240 -0.01686
O7 0.00107 0.00076 -0.00172
O8 -0.00050 0.00087 -0.00050
O9 -0.00079 0.00096 0.00133
O10 -0.00093 0.00366 -0.00060
O11 -0.00111 0.00262 0.00273
O12 -0.00130 0.00083 -0.00083
O13 0.00176 0.00018 -0.00160
O14 0.00150 0.00170 -0.00010
O15 0.00076 -0.00310 0.00040
O16 0.00124 -0.00274 0.00401
O17 -0.00035 0.00147 0.00170
O18 0.00033 0.00086 -0.00075
O19 0.00030 -0.00247 -0.00062
O20 0.00174 0.00275 0.00084
O21 -0.00158 0.00137 0.00141
O22 -0.00391 0.00210 -0.00092
O23 0.00467 -0.00283 -0.00178
O24 -0.00154 -0.00099 -0.00329
O25 -0.00254 -0.00252 0.00211
O26 0.00113 0.00125 -0.00478
O27 0.00630 -0.00145 -0.00081
O28 -0.00080 -0.00227 0.00224
O29 -0.00009 -0.00232 0.00213
O30 -0.00269 0.00541 -0.00407
O31 0.00452 0.00735 -0.00022
O32 0.02354 0.00045 0.03225
O33 -0.07851 -0.08187 -0.06236
O34 -0.00439 -0.00029 -0.00274
O35 -0.00066 0.00205 0.00007
O36 0.00114 0.00115 -0.00146
Se1 0.00599 0.00452 0.00057
Se2 -0.00180 -0.01069 0.00147
Se3 0.00040 -0.00175 0.00093
Se4 0.05533 0.04322 0.03715
Se5 -0.00078 -0.00155 0.00146
Se6 0.00213 -0.00033 -0.00310
Se7 -0.00159 0.00470 0.00079
Se8 -0.00044 0.00063 0.00126
Se9 0.00462 -0.00037 -0.00417
Se10 0.00467 -0.00179 -0.00118
Se11 -0.00587 0.00355 0.00428
Se12 -0.00168 -0.00534 0.00173
Sr1 -0.00061 -0.00185 0.00138
Sr2 0.00109 -0.00089 -0.00124
Sr3 -0.00215 0.00066 0.00400
Sr4 0.00912 0.00898 0.00713
Cd1 0.00071 -0.00195 0.00163
Cd2 0.00196 0.00029 -0.00059
Cd3 0.00025 -0.00105 -0.00028
Cd4 0.00148 -0.00143 -0.00063
Eu1 -0.00521 -0.00160 -0.00001
Eu2 0.00315 -0.00137 -0.00184
Eu3 0.00806 0.02332 -0.00102
Eu4 -0.00262 0.00095 -0.00019

O33 moved by -0.00624 -0.01364 -0.00004
O1 0.00166 -0.00123 0.00116
O2 0.00010 0.00072 -0.00242
O3 0.00065 -0.00090 -0.00051
O4 -0.00143 -0.00653 0.00305
O5 -0.00107 -0.00434 0.00167
O6 0.02118 0.00135 0.01385
O7 0.00275 0.00189 -0.00160
O8 -0.00051 -0.00022 -0.00112
O9 -0.00146 0.00033 0.00084
O10 0.00084 -0.00092 0.00030
O11 0.00188 -0.00191 -0.00044
O12 0.00473 -0.00135 -0.00199
O13 0.00002 -0.00168 0.00054
O14 0.00115 0.00018 -0.00412
O15 -0.00003 -0.00161 0.00006
O16 -0.00062 -0.00136 0.00205
O17 -0.00188 -0.00100 0.00162
O18 0.00015 0.00109 -0.00070
O19 -0.00007 0.00386 -0.00245
O20 -0.00180 -0.00294 0.00003
O21 -0.00099 0.00015 0.00253
O22 -0.00449 0.00262 -0.00132
O23 -0.00644 0.00596 0.00280
O24 0.00072 0.00124 -0.00215
O25 0.00243 0.00071 0.00004
O26 -0.00354 0.00167 -0.00348
O27 0.00037 -0.00277 0.00314
O28 -0.00013 -0.00281 0.00160
O29 0.00071 0.00086 0.00106
O30 0.00123 -0.00395 0.00212
O31 -0.00438 -0.00737 -0.00301
O32 -0.02042 -0.00429 -0.03185
O33 0.08069 0.08043 0.06741
O34 0.00183 0.00264 0.00191
O35 -0.00113 -0.00218 -0.00263
O36 0.00037 0.00019 -0.00185
Se1 0.00350 -0.00602 -0.00092
Se2 0.00307 0.00853 -0.00618
Se3 -0.00036 0.00210 0.00192
Se4 -0.06459 -0.04203 -0.03847
Se5 0.00067 0.00223 0.00116
Se6 0.00184 -0.00302 -0.00018
Se7 -0.00162 0.00091 0.00233
Se8 -0.00050 0.00107 0.00184
Se9 -0.00387 -0.00199 0.00088
Se10 -0.00051 -0.00420 -0.00225
Se11 0.00045 0.00575 0.00155
Se12 0.00206 0.00276 -0.00263
Sr1 0.00158 -0.00259 -0.00024
Sr2 0.00162 -0.00131 -0.00063
Sr3 0.00265 0.00138 -0.00265
Sr4 -0.01020 -0.00519 -0.00709
Cd1 -0.00173 0.00122 0.00091
Cd2 -0.00112 0.00395 -0.00046
Cd3 -0.00097 0.00013 0.00116
Cd4 0.00249 0.00329 0.00067
Eu1 0.00270 0.00381 0.00049
Eu2 -0.00174 -0.00136 0.00464
Eu3 -0.00574 -0.02480 -0.00055
Eu4 -0.00269 -0.00119 -0.00143

O33 moved by 0.00225 0.00083 0.01481
O1 0.00117 -0.00275 -0.00147
O2 -0.00040 0.00168 -0.00195
O3 0.00093 -0.00173 -0.00201
O4 0.00148 0.00366 -0.00223
O5 0.00009 -0.00181 0.00078
O6 -0.00033 -0.02333 0.02981
O7 0.00444 0.00116 0.00124
O8 -0.00010 0.00155 0.00133
O9 0.00056 -0.00004 0.00309
O10 -0.00215 0.00149 -0.00384
O11 -0.00359 0.00701 0.00603
O12 -0.00278 0.00207 -0.00487
O13 -0.00198 -0.00300 0.00203
O14 0.00071 0.00287 0.00652
O15 0.00032 -0.00275 0.00366
O16 0.00400 -0.00236 0.00647
O17 -0.00118 -0.00004 0.00082
O18 -0.00028 0.00052 0.00086
O19 0.00227 -0.00133 0.00119
O20 0.00326 0.00287 0.00045
O21 -0.00116 0.00078 0.00391
O22 -0.00263 0.00142 0.00130
O23 0.00213 -0.00018 -0.00459
O24 -0.00578 0.00181 -0.00516
O25 -0.00460 -0.00221 0.00363
O26 -0.00054 0.00229 -0.00961
O27 0.00084 -0.00301 0.00202
O28 -0.00051 -0.00333 0.00812
O29 0.00052 -0.00078 0.00506
O30 -0.00044 0.00036 -0.00126
O31 -0.00112 0.00118 -0.00498
O32 0.02240 0.02962 0.02946
O33 -0.25032 0.02567 -0.33332
O34 0.00447 -0.00652 0.00654
O35 -0.00048 0.00221 0.00218
O36 0.00255 0.00017 0.00179
Se1 0.00502 -0.00023 0.00773
Se2 0.00196 -0.00421 0.00628
Se3 -0.00022 0.00002 0.00216
Se4 0.20457 -0.04278 0.24801
Se5 -0.00008 0.00011 -0.00352
Se6 -0.00019 -0.00074 -0.00677
Se7 -0.00142 0.00362 -0.00759
Se8 -0.00106 0.00091 -0.00164
Se9 0.01073 -0.00539 -0.00343
Se10 -0.00260 0.00056 -0.00650
Se11 -0.00079 0.00370 0.00591
Se12 0.00045 -0.00293 -0.00251
Sr1 -0.00287 -0.00077 0.00636
Sr2 0.00152 -0.00132 -0.00450
Sr3 0.00641 0.00176 0.00081
Sr4 0.00972 0.00399 0.01290
Cd1 -0.00425 0.00976 -0.00068
Cd2 -0.00006 0.00146 0.00261
Cd3 -0.00024 0.00037 -0.00405
Cd4 0.00049 -0.00017 -0.00223
Eu1 -0.00833 -0.00352 0.00161
Eu2 0.00548 -0.00539 -0.00726
Eu3 0.00571 0.00442 0.01000
Eu4 -0.00169 0.00154 -0.00670

O33 moved by -0.00225 -0.00083 -0.01481
O1 -0.00522 -0.00065 0.00602
O2 0.00007 0.00104 -0.00210
O3 -0.00142 0.00114 0.00110
O4 -0.00088 -0.00584 0.00750
O5 -0.00070 -0.00321 0.00260
O6 0.00221 0.02621 -0.03207
O7 -0.00056 0.00149 -0.00453
O8 -0.00092 -0.00090 -0.00294
O9 -0.00280 0.00133 -0.00093
O10 0.00198 0.00127 0.00350
O11 0.00442 -0.00639 -0.00377
O12 0.00618 -0.00256 0.00216
O13 0.00371 0.00146 -0.00307
O14 0.00193 -0.00099 -0.01069
O15 0.00039 -0.00196 -0.00318
O16 -0.00332 -0.00173 -0.00039
O17 -0.00104 0.00050 0.00248
O18 0.00076 0.00143 -0.00230
O19 -0.00204 0.00274 -0.00425
O20 -0.00336 -0.00313 0.00042
O21 -0.00138 0.00072 0.00009
O22 -0.00574 0.00328 -0.00353
O23 -0.00378 0.00325 0.00560
O24 0.00489 -0.00153 -0.00033
O25 0.00452 0.00041 -0.00145
O26 -0.00194 0.00063 0.00134
O27 0.00578 -0.00120 0.00037
O28 -0.00043 -0.00174 -0.00428
O29 0.00011 -0.00066 -0.00185
O30 -0.00095 0.00096 -0.00059
O31 0.00122 -0.00115 0.00170
O32 -0.01873 -0.03269 -0.02908
O33 0.23281 -0.02008 0.31787
O34 -0.00705 0.00899 -0.00740
O35 -0.00130 -0.00232 -0.00471
O36 -0.00102 0.00116 -0.00506
Se1 0.00445 -0.00126 -0.00799
Se2 -0.00064 0.00195 -0.01096
Se3 0.00023 0.00034 0.00074
Se4 -0.19379 0.03987 -0.22950
Se5 -0.00003 0.00056 0.00610
Se6 0.00412 -0.00262 0.00346
Se7 -0.00177 0.00197 0.01061
Se8 0.00012 0.00080 0.00473
Se9 -0.01009 0.00302 -0.00004
Se10 0.00674 -0.00654 0.00302
Se11 -0.00458 0.00561 -0.00014
Se12 -0.00003 0.00045 0.00150
Sr1 0.00380 -0.00366 -0.00515
Sr2 0.00120 -0.00088 0.00260
Sr3 -0.00586 0.00027 0.00065
Sr4 -0.01169 -0.00062 -0.01332
Cd1 0.00316 -0.01031 0.00325
Cd2 0.00090 0.00278 -0.00366
Cd3 -0.00050 -0.00128 0.00492
Cd4 0.00349 0.00207 0.00220
Eu1 0.00574 0.00567 -0.00107
Eu2 -0.00400 0.00263 0.01001
Eu3 -0.00367 -0.00828 -0.01122
Eu4 -0.00364 -0.00181 0.00506

O34 moved by 0.01500 -0.00008 0.00000
O1 -0.00268 -0.00192 -0.00241
O2 -0.00030 0.00094 0.00235
O3 0.00001 -0.00055 -0.00004
O4 0.00007 -0.00013 0.00147
O5 0.00997 0.00103 0.00002
O6 0.00003 0.00018 0.00089
O7 0.00232 0.00020 -0.00143
O8 0.00228 0.00089 0.00067
O9 0.00031 0.00030 0.00199
O10 0.00141 0.00099 -0.00028
O11 0.00196 -0.00395 -0.00088
O12 0.00304 -0.00203 -0.00072
O13 0.00030 -0.00022 -0.00087
O14 -0.00005 0.00223 -0.00135
O15 -0.00205 -0.00028 0.00151
O16 0.00109 -0.00249 0.00313
O17 -0.00156 0.00004 0.00204
O18 0.00954 0.00196 -0.00227
O19 0.04405 0.02643 0.01071
O20 -0.00033 0.00288 -0.00038
O21 -0.00399 0.00033 0.00010
O22 -0.00264 0.00154 0.00002
O23 -0.00095 0.00218 -0.00043
O24 -0.00064 0.00064 -0.00283
O25 0.00216 -0.00446 0.00188
O26 0.00068 0.00121 -0.00483
O27 0.02288 -0.00337 0.00384
O28 -0.01424 -0.00750 0.03390
O29 -0.00399 -0.00343 -0.00095
O30 -0.00388 0.00291 -0.00282
O31 0.00338 0.00379 -0.00057
O32 0.00190 -0.00269 0.00283
O33 0.00211 -0.00387 0.00769
O34 -0.31797 0.08618 -0.06690
O35 -0.00392 0.00147 -0.00238
O36 0.00031 0.00461 -0.00464
Se1 0.00402 -0.00200 0.00156
Se2 -0.00103 -0.00256 -0.00119
Se3 0.00064 0.00064 -0.00080
Se4 -0.00621 0.00217 -0.00391
Se5 0.00442 -0.00117 0.00355
Se6 0.00035 0.00024 -0.00169
Se7 0.00231 0.00314 0.00072
Se8 -0.00427 -0.00169 -0.00068
Se9 -0.00038 0.00468 -0.00108
Se10 0.25087 -0.10907 0.03037
Se11 -0.01721 0.00474 0.00259
Se12 0.00276 -0.00581 0.00154
Sr1 -0.00101 -0.00219 0.00098
Sr2 -0.00600 -0.00716 -0.00424
Sr3 0.00105 0.00037 0.00017
Sr4 0.01461 0.00460 0.00162
Cd1 -0.00131 0.00074 0.00064
Cd2 -0.00059 0.00599 0.00342
Cd3 -0.00336 0.00786 -0.00259
Cd4 -0.00079 0.00021 0.00049
Eu1 -0.00306 0.00101 -0.00003
Eu2 0.00336 -0.00474 -0.00487
Eu3 0.00536 -0.00321 0.00075
Eu4 0.00492 -0.00287 -0.00534

O34 moved by -0.01500 0.00008 0.00000
O1 -0.00133 -0.00146 0.00686
O2 -0.00002 0.00179 -0.00638
O3 -0.00050 -0.00004 -0.00086
O4 0.00051 -0.00200 0.00375
O5 -0.01055 -0.00599 0.00338
O6 0.00139 0.00332 -0.00400
O7 0.00152 0.00243 -0.00187
O8 -0.00328 -0.00022 -0.00229
O9 -0.00257 0.00099 0.00016
O10 -0.00158 0.00177 -0.00006
O11 -0.00121 0.00468 0.00318
O12 0.00037 0.00149 -0.00208
O13 0.00147 -0.00129 -0.00019
O14 0.00268 -0.00030 -0.00278
O15 0.00281 -0.00445 -0.00103
O16 -0.00041 -0.00159 0.00297
O17 -0.00066 0.00042 0.00126
O18 -0.00901 0.00001 0.00080
O19 -0.04551 -0.02549 -0.01428
O20 0.00033 -0.00309 0.00127
O21 0.00147 0.00116 0.00392
O22 -0.00574 0.00316 -0.00225
O23 -0.00076 0.00092 0.00139
O24 -0.00027 -0.00036 -0.00265
O25 -0.00230 0.00260 0.00030
O26 -0.00312 0.00173 -0.00343
O27 -0.01607 -0.00078 -0.00144
O28 0.01362 0.00240 -0.03031
O29 0.00459 0.00204 0.00424
O30 0.00247 -0.00163 0.00091
O31 -0.00328 -0.00379 -0.00271
O32 0.00088 -0.00108 -0.00333
O33 -0.00148 0.00464 -0.00399
O34 0.33645 -0.09395 0.07456
O35 0.00211 -0.00158 -0.00019
O36 0.00120 -0.00324 0.00135
Se1 0.00550 0.00043 -0.00179
Se2 0.00236 0.00032 -0.00345
Se3 -0.00062 -0.00028 0.00370
Se4 -0.00130 -0.00071 0.00392
Se5 -0.00453 0.00183 -0.00095
Se6 0.00362 -0.00357 -0.00163
Se7 -0.00556 0.00245 0.00231
Se8 0.00333 0.00335 0.00382
Se9 0.00118 -0.00700 -0.00225
Se10 -0.26758 0.11392 -0.04091
Se11 0.01182 0.00451 0.00318
Se12 -0.00233 0.00330 -0.00259
Sr1 0.00188 -0.00221 0.00023
Sr2 0.00871 0.00502 0.00235
Sr3 -0.00051 0.00167 0.00124
Sr4 -0.01538 -0.00114 -0.00105
Cd1 0.00027 -0.00136 0.00191
Cd2 0.00139 -0.00174 -0.00450
Cd3 0.00262 -0.00877 0.00346
Cd4 0.00478 0.00162 -0.00050
Eu1 0.00052 0.00115 0.00056
Eu2 -0.00194 0.00200 0.00762
Eu3 -0.00308 -0.00042 -0.00157
Eu4 -0.00931 0.00242 0.00275

O34 moved by 0.00624 0.01364 0.00004
O1 -0.00260 -0.00438 0.00209
O2 -0.00030 0.00148 -0.00203
O3 -0.00076 0.00006 -0.00023
O4 -0.00036 0.00226 0.00055
O5 -0.00146 -0.00277 0.00226
O6 0.00056 0.00200 -0.00176
O7 0.00161 0.00156 -0.00157
O8 -0.00075 0.00016 -0.00110
O9 -0.00110 0.00049 0.00094
O10 -0.00018 0.00187 -0.00038
O11 -0.00078 0.00193 0.00183
O12 0.00024 0.00088 -0.00210
O13 0.00167 0.00012 -0.00147
O14 0.00158 0.00372 -0.00089
O15 0.00118 -0.00225 0.00119
O16 0.00040 -0.00217 0.00304
O17 -0.00083 0.00101 0.00179
O18 0.00144 0.00067 -0.00028
O19 0.04523 -0.01482 0.00765
O20 0.00247 0.00548 0.00140
O21 -0.00168 0.00252 0.00134
O22 -0.00393 0.00275 -0.00088
O23 0.00048 -0.00008 -0.00202
O24 -0.00072 -0.00027 -0.00301
O25 -0.00048 -0.00147 0.00151
O26 -0.00092 0.00053 -0.00363
O27 0.00943 -0.00438 0.00152
O28 -0.00760 -0.00565 -0.00427
O29 -0.00024 0.00161 0.00648
O30 -0.00101 0.00689 -0.00034
O31 0.00209 0.00270 -0.00132
O32 0.00188 -0.00487 0.00048
O33 -0.00368 -0.00065 -0.00215
O34 -0.05642 -0.06595 -0.01284
O35 -0.00090 -0.00039 -0.00198
O36 0.00160 0.00205 -0.00369
Se1 0.00494 0.00136 0.00087
Se2 -0.00015 -0.00336 0.00027
Se3 0.00024 -0.00051 0.00089
Se4 -0.00244 0.00264 0.00217
Se5 -0.00011 -0.00078 0.00429
Se6 0.00220 -0.00161 -0.00186
Se7 -0.00321 0.00043 0.00001
Se8 -0.00017 0.00191 0.00118
Se9 0.00314 -0.00253 -0.00205
Se10 0.00340 0.06380 -0.00358
Se11 -0.00522 0.00815 0.00285
Se12 -0.00175 -0.01024 0.00108
Sr1 0.00010 -0.00299 0.00059
Sr2 -0.00153 -0.00407 -0.00211
Sr3 -0.00007 0.00024 0.00073
Sr4 0.00313 0.00364 0.00121
Cd1 -0.00045 -0.00092 0.00111
Cd2 0.00161 0.00114 -0.00206
Cd3 0.00048 -0.00225 0.00105
Cd4 0.00147 -0.00139 0.00014
Eu1 -0.00180 0.00136 0.00011
Eu2 0.00078 0.00092 0.00084
Eu3 0.00737 0.00852 0.01079
Eu4 0.00292 0.00384 -0.00459

O34 moved by -0.00624 -0.01364 -0.00004
O1 -0.00148 0.00103 0.00238
O2 -0.00003 0.00123 -0.00192
O3 0.00027 -0.00066 -0.00065
O4 0.00100 -0.00448 0.00470
O5 0.00093 -0.00221 0.00108
O6 0.00086 0.00148 -0.00133
O7 0.00225 0.00107 -0.00171
O8 -0.00023 0.00049 -0.00050
O9 -0.00113 0.00079 0.00126
O10 0.00004 0.00087 0.00006
O11 0.00155 -0.00124 0.00046
O12 0.00314 -0.00141 -0.00073
O13 0.00007 -0.00165 0.00044
O14 0.00106 -0.00184 -0.00331
O15 -0.00046 -0.00245 -0.00070
O16 0.00027 -0.00192 0.00310
O17 -0.00141 -0.00056 0.00153
O18 -0.00097 0.00129 -0.00116
O19 -0.04591 0.01630 -0.01101
O20 -0.00256 -0.00567 -0.00057
O21 -0.00093 -0.00102 0.00259
O22 -0.00445 0.00195 -0.00132
O23 -0.00224 0.00321 0.00305
O24 -0.00016 0.00056 -0.00242
O25 0.00036 -0.00035 0.00064
O26 -0.00150 0.00243 -0.00470
O27 -0.00272 0.00017 0.00083
O28 0.00658 0.00041 0.00842
O29 0.00087 -0.00303 -0.00330
O30 -0.00044 -0.00538 -0.00150
O31 -0.00197 -0.00269 -0.00193
O32 0.00091 0.00110 -0.00092
O33 0.00441 0.00141 0.00591
O34 0.05338 0.07049 0.01064
O35 -0.00090 0.00025 -0.00056
O36 -0.00008 -0.00070 0.00037
Se1 0.00459 -0.00293 -0.00117
Se2 0.00144 0.00115 -0.00497
Se3 -0.00022 0.00090 0.00193
Se4 -0.00509 -0.00117 -0.00222
Se5 0.00006 0.00148 -0.00168
Se6 0.00175 -0.00172 -0.00150
Se7 0.00001 0.00517 0.00307
Se8 -0.00080 -0.00022 0.00187
Se9 -0.00237 0.00018 -0.00121
Se10 0.00263 -0.07086 0.00052
Se11 -0.00022 0.00108 0.00300
Se12 0.00217 0.00763 -0.00198
Sr1 0.00080 -0.00143 0.00061
Sr2 0.00422 0.00183 0.00021
Sr3 0.00063 0.00182 0.00063
Sr4 -0.00433 -0.00096 -0.00021
Cd1 -0.00060 0.00032 0.00141
Cd2 -0.00076 0.00314 0.00107
Cd3 -0.00123 0.00146 -0.00021
Cd4 0.00248 0.00328 -0.00013
Eu1 -0.00075 0.00079 0.00038
Eu2 0.00065 -0.00373 0.00183
Eu3 -0.00510 -0.01227 -0.01149
Eu4 -0.00827 -0.00416 0.00302

O34 moved by 0.00225 0.00083 0.01481
O1 -0.01001 -0.00039 0.00957
O2 -0.00038 0.00080 0.00429
O3 0.00018 -0.00002 0.00092
O4 0.00088 -0.00153 0.00109
O5 0.00078 -0.00228 0.00077
O6 -0.00028 -0.00044 0.00205
O7 0.00201 0.00113 -0.00069
O8 0.00173 0.00012 -0.00067
O9 0.00058 -0.00002 0.00377
O10 0.00167 0.00118 0.00063
O11 0.00106 -0.00099 -0.00066
O12 0.00136 0.00004 -0.00301
O13 -0.00033 -0.00154 0.00174
O14 0.00155 0.00188 -0.00524
O15 0.00126 -0.00167 0.00160
O16 0.00027 -0.00254 0.00558
O17 -0.00159 -0.00002 0.00272
O18 -0.00225 0.00024 0.00075
O19 0.02484 0.00793 -0.00658
O20 -0.00096 0.00076 -0.00128
O21 -0.00384 0.00066 -0.00179
O22 -0.00384 0.00218 -0.00007
O23 -0.00145 0.00017 0.00078
O24 0.00110 -0.00028 0.00055
O25 0.00094 0.00037 -0.00084
O26 -0.00032 0.00137 -0.00561
O27 0.00944 -0.00312 -0.00217
O28 0.02788 -0.02854 0.01935
O29 0.00093 0.00577 0.00647
O30 -0.00086 0.00576 -0.00338
O31 0.00512 0.00557 0.00020
O32 0.00242 -0.00309 0.00409
O33 0.00504 -0.00495 0.00891
O34 -0.11416 0.02631 -0.13902
O35 -0.00160 -0.00058 0.00087
O36 0.00034 -0.00068 -0.00118
Se1 0.00570 0.00331 -0.00477
Se2 -0.00139 -0.00261 -0.00177
Se3 0.00019 0.00050 -0.00290
Se4 -0.00624 0.00280 -0.00541
Se5 0.00163 0.00233 -0.00170
Se6 0.00208 -0.00117 -0.00436
Se7 -0.00397 -0.00112 0.00224
Se8 -0.00274 0.00184 -0.00186
Se9 -0.00057 -0.00096 0.00177
Se10 0.06351 -0.02684 0.06568
Se11 -0.00606 0.00584 0.00519
Se12 -0.00035 -0.00412 0.00608
Sr1 0.00044 -0.00203 0.00061
Sr2 -0.00104 -0.00416 -0.00111
Sr3 0.00067 0.00173 -0.00186
Sr4 0.00318 0.00312 0.00849
Cd1 -0.00072 0.00077 -0.00113
Cd2 0.00133 0.00096 0.00057
Cd3 -0.00249 0.00655 -0.00030
Cd4 0.00178 0.00076 0.00291
Eu1 -0.00250 0.00078 -0.00271
Eu2 0.00056 -0.00393 -0.00685
Eu3 0.00729 0.00382 0.02426
Eu4 -0.00973 0.00225 0.01443

O34 moved by -0.00225 -0.00083 -0.01481
O1 0.00576 -0.00294 -0.00492
O2 0.00005 0.00192 -0.00827
O3 -0.00068 -0.00056 -0.00181
O4 -0.00027 -0.00062 0.00408
O5 -0.00128 -0.00270 0.00256
O6 0.00169 0.00390 -0.00511
O7 0.00184 0.00151 -0.00259
O8 -0.00275 0.00053 -0.00092
O9 -0.00281 0.00131 -0.00157
O10 -0.00179 0.00158 -0.00097
O11 -0.00029 0.00169 0.00296
O12 0.00203 -0.00058 0.00017
O13 0.00207 0.00001 -0.00277
O14 0.00108 0.00003 0.00111
O15 -0.00055 -0.00303 -0.00109
O16 0.00040 -0.00155 0.00056
O17 -0.00064 0.00049 0.00059
O18 0.00274 0.00170 -0.00219
O19 -0.02469 -0.00636 0.00380
O20 0.00093 -0.00094 0.00212
O21 0.00128 0.00084 0.00576
O22 -0.00452 0.00252 -0.00213
O23 -0.00029 0.00289 0.00018
O24 -0.00198 0.00055 -0.00597
O25 -0.00105 -0.00219 0.00299
O26 -0.00209 0.00159 -0.00274
O27 -0.00271 -0.00108 0.00449
O28 -0.02970 0.02423 -0.01592
O29 -0.00032 -0.00730 -0.00330
O30 -0.00057 -0.00434 0.00141
O31 -0.00490 -0.00543 -0.00344
O32 0.00038 -0.00071 -0.00451
O33 -0.00429 0.00561 -0.00509
O34 0.11318 -0.02659 0.13644
O35 -0.00019 0.00047 -0.00340
O36 0.00118 0.00202 -0.00209
Se1 0.00384 -0.00478 0.00447
Se2 0.00267 0.00035 -0.00283
Se3 -0.00016 -0.00017 0.00573
Se4 -0.00129 -0.00131 0.00537
Se5 -0.00172 -0.00164 0.00426
Se6 0.00186 -0.00216 0.00098
Se7 0.00079 0.00673 0.00076
Se8 0.00180 -0.00013 0.00489
Se9 0.00135 -0.00140 -0.00503
Se10 -0.06163 0.02190 -0.06909
Se11 0.00056 0.00340 0.00069
Se12 0.00076 0.00156 -0.00700
Sr1 0.00044 -0.00238 0.00063
Sr2 0.00368 0.00190 -0.00083
Sr3 -0.00012 0.00033 0.00322
Sr4 -0.00382 0.00056 -0.00794
Cd1 -0.00032 -0.00136 0.00364
Cd2 -0.00049 0.00330 -0.00152
Cd3 0.00175 -0.00744 0.00111
Cd4 0.00218 0.00111 -0.00291
Eu1 -0.00007 0.00137 0.00320
Eu2 0.00088 0.00116 0.00952
Eu3 -0.00419 -0.00680 -0.02347
Eu4 0.00501 -0.00260 -0.01627

O35 moved by 0.01500 -0.00008 0.00000
O1 -0.00147 -0.00185 0.00224
O2 0.00458 -0.00193 0.00140
O3 0.00197 -0.00127 0.00033
O4 0.00017 -0.00074 0.00239
O5 0.00076 -0.00166 0.00180
O6 0.00112 0.00268 -0.00179
O7 0.00197 0.00021 -0.00169
O8 0.00137 0.00146 0.00003
O9 0.00744 0.00189 0.00110
O10 0.00006 0.00280 -0.00050
O11 0.00072 0.00023 0.00096
O12 0.00196 -0.00049 -0.00097
O13 -0.01130 0.02596 0.00681
O14 0.00124 0.00295 -0.00350
O15 -0.00028 0.00099 -0.00110
O16 0.00052 -0.00388 0.00384
O17 -0.00168 -0.00131 0.00241
O18 0.00425 -0.00020 0.00081
O19 0.00123 0.00223 -0.00203
O20 -0.00045 -0.00022 0.00012
O21 -0.00181 0.00005 -0.00103
O22 -0.00231 0.00051 -0.00077
O23 -0.00020 0.00173 0.00081
O24 0.00389 0.00014 0.00065
O25 0.00019 -0.00239 0.00158
O26 -0.00114 -0.00011 -0.00742
O27 0.00370 -0.00198 0.00189
O28 0.00537 -0.00358 -0.00697
O29 -0.00104 0.00211 -0.00009
O30 -0.00127 0.00071 -0.00105
O31 -0.00154 0.00098 -0.00206
O32 -0.00108 0.00018 0.00260
O33 0.00045 0.00057 0.00223
O34 -0.00427 0.00255 -0.00073
O35 -0.09997 -0.02010 0.00289
O36 -0.00501 0.02835 0.01702
Se1 0.00252 -0.00020 -0.00113
Se2 0.00125 -0.00188 -0.00164
Se3 -0.00145 0.00309 -0.00438
Se4 -0.00379 -0.00020 -0.00037
Se5 0.06485 -0.03884 -0.01251
Se6 0.00129 0.00079 -0.00262
Se7 -0.00039 -0.00013 0.00308
Se8 -0.00720 0.00020 -0.00131
Se9 0.00095 -0.00027 -0.00225
Se10 0.00282 -0.00646 0.00309
Se11 -0.00400 0.00358 0.00344
Se12 0.00276 -0.00170 0.00114
Sr1 0.00002 -0.00111 0.00043
Sr2 -0.00018 0.00025 -0.00073
Sr3 0.00102 0.00073 -0.00058
Sr4 -0.00003 0.00127 0.00055
Cd1 -0.00231 -0.00240 0.00246
Cd2 -0.00083 0.00217 -0.00055
Cd3 -0.00366 0.00126 0.00146
Cd4 -0.00020 -0.00027 -0.00127
Eu1 0.01151 -0.00036 -0.00798
Eu2 0.02079 0.00402 0.00060
Eu3 0.00237 -0.00187 -0.00122
Eu4 0.00382 0.00081 0.00012

O35 moved by -0.01500 0.00008 0.00000
O1 -0.00262 -0.00151 0.00227
O2 -0.00501 0.00476 -0.00549
O3 -0.00248 0.00070 -0.00124
O4 0.00043 -0.00142 0.00283
O5 -0.00137 -0.00334 0.00156
O6 0.00028 0.00076 -0.00128
O7 0.00187 0.00243 -0.00160
O8 -0.00242 -0.00076 -0.00160
O9 -0.00953 -0.00055 0.00105
O10 -0.00023 -0.00003 0.00018
O11 0.00004 0.00050 0.00134
O12 0.00142 -0.00004 -0.00187
O13 0.01280 -0.02738 -0.00784
O14 0.00139 -0.00110 -0.00063
O15 0.00102 -0.00580 0.00162
O16 0.00015 -0.00021 0.00230
O17 -0.00051 0.00179 0.00090
O18 -0.00375 0.00213 -0.00220
O19 -0.00099 -0.00087 -0.00101
O20 0.00042 0.00000 0.00072
O21 -0.00074 0.00144 0.00496
O22 -0.00604 0.00417 -0.00144
O23 -0.00154 0.00133 0.00016
O24 -0.00483 0.00013 -0.00615
O25 -0.00032 0.00059 0.00057
O26 -0.00129 0.00305 -0.00094
O27 0.00291 -0.00221 0.00044
O28 -0.00640 -0.00147 0.01101
O29 0.00167 -0.00363 0.00334
O30 -0.00011 0.00069 -0.00088
O31 0.00166 -0.00094 -0.00120
O32 0.00387 -0.00400 -0.00315
O33 0.00025 0.00017 0.00148
O34 0.00176 -0.00022 -0.00007
O35 0.10000 0.02275 -0.00431
O36 0.00628 -0.02686 -0.02013
Se1 0.00702 -0.00131 0.00088
Se2 0.00007 -0.00037 -0.00303
Se3 0.00145 -0.00278 0.00734
Se4 -0.00371 0.00172 0.00037
Se5 -0.06471 0.03763 0.01441
Se6 0.00265 -0.00410 -0.00075
Se7 -0.00282 0.00583 -0.00006
Se8 0.00625 0.00149 0.00431
Se9 -0.00018 -0.00210 -0.00102
Se10 0.00127 0.00053 -0.00658
Se11 -0.00137 0.00568 0.00242
Se12 -0.00236 -0.00084 -0.00204
Sr1 0.00087 -0.00329 0.00080
Sr2 0.00289 -0.00241 -0.00118
Sr3 -0.00050 0.00143 0.00193
Sr4 -0.00067 0.00250 -0.00006
Cd1 0.00136 0.00177 0.00004
Cd2 0.00168 0.00206 -0.00048
Cd3 0.00289 -0.00219 -0.00062
Cd4 0.00427 0.00215 0.00133
Eu1 -0.01392 0.00231 0.00799
Eu2 -0.02095 -0.00770 0.00200
Eu3 -0.00027 -0.00192 0.00008
Eu4 -0.00916 -0.00116 -0.00177

O35 moved by 0.00624 0.01364 0.00004
O1 -0.00241 -0.00265 0.00312
O2 0.00026 -0.00255 -0.00107
O3 0.00050 -0.00074 -0.00022
O4 0.00068 -0.00118 0.00222
O5 -0.00008 -0.00360 0.00208
O6 0.00429 0.00748 -0.00539
O7 0.00288 0.00393 -0.00130
O8 0.00287 -0.00172 -0.00234
O9 0.00279 -0.00373 0.00139
O10 0.00043 -0.00034 -0.00215
O11 0.00063 0.00166 0.00168
O12 0.00146 0.00056 -0.00133
O13 0.01882 0.03692 -0.01824
O14 0.00263 0.00667 -0.00501
O15 0.00242 0.00379 -0.00037
O16 -0.00048 -0.00031 0.00249
O17 -0.00311 -0.00099 0.00100
O18 -0.00147 -0.00123 -0.00047
O19 0.00091 0.00171 -0.00167
O20 -0.00026 0.00244 0.00162
O21 -0.00241 0.00205 0.00618
O22 -0.00795 0.00541 -0.00125
O23 -0.00085 0.00353 0.00121
O24 0.00422 0.00151 0.00132
O25 -0.00030 0.00136 0.00006
O26 -0.00119 0.00172 -0.00218
O27 0.00288 -0.00593 0.00150
O28 0.00276 -0.00704 -0.00313
O29 0.00528 0.01416 -0.00098
O30 -0.00265 -0.00075 0.00114
O31 -0.00051 -0.00288 -0.00162
O32 0.00213 0.00831 0.00953
O33 0.00188 0.00190 0.00379
O34 -0.00114 0.00080 -0.00117
O35 -0.06292 -0.32102 -0.09058
O36 0.02339 0.00269 0.03507
Se1 0.00433 -0.00095 -0.00247
Se2 0.00131 0.00091 0.00085
Se3 0.00057 0.00310 -0.00085
Se4 -0.00613 -0.00820 -0.00055
Se5 0.00149 0.26181 0.07415
Se6 0.00486 -0.00636 -0.00092
Se7 -0.00748 -0.00886 0.00239
Se8 -0.00277 0.00497 0.00073
Se9 -0.00017 -0.00348 -0.00132
Se10 0.00168 -0.00404 -0.00001
Se11 -0.00301 0.00587 0.00156
Se12 0.00101 -0.00223 -0.00558
Sr1 0.00106 -0.00325 -0.00026
Sr2 0.00150 -0.00332 -0.00057
Sr3 0.00347 -0.00841 0.00430
Sr4 -0.00113 0.00009 0.00012
Cd1 -0.01033 -0.00187 0.00473
Cd2 0.00018 0.00287 -0.00052
Cd3 0.00243 0.00044 0.00065
Cd4 -0.00600 -0.00112 -0.00583
Eu1 0.00606 0.00640 -0.00691
Eu2 0.00613 0.00462 -0.00019
Eu3 0.00133 0.00025 -0.00222
Eu4 0.00329 0.00884 0.00385

O35 moved by -0.00624 -0.01364 -0.00004
O1 -0.00168 -0.00070 0.00140
O2 -0.00051 0.00526 -0.00290
O3 -0.00097 0.00013 -0.00066
O4 -0.00008 -0.00099 0.00301
O5 -0.00052 -0.00142 0.00128
O6 -0.00284 -0.00396 0.00224
O7 0.00097 -0.00130 -0.00200
O8 -0.00388 0.00236 0.00072
O9 -0.00509 0.00498 0.00077
O10 -0.00060 0.00308 0.00182
O11 0.00014 -0.00093 0.00063
O12 0.00194 -0.00109 -0.00150
O13 -0.01676 -0.03698 0.01696
O14 -0.00002 -0.00479 0.00091
O15 -0.00169 -0.00850 0.00087
O16 0.00115 -0.00375 0.00362
O17 0.00087 0.00142 0.00231
O18 0.00189 0.00320 -0.00098
O19 -0.00066 -0.00031 -0.00138
O20 0.00022 -0.00264 -0.00076
O21 -0.00016 -0.00055 -0.00219
O22 -0.00042 -0.00071 -0.00096
O23 -0.00090 -0.00045 -0.00024
O24 -0.00518 -0.00121 -0.00683
O25 0.00017 -0.00314 0.00209
O26 -0.00123 0.00126 -0.00606
O27 0.00376 0.00169 0.00088
O28 -0.00361 0.00199 0.00693
O29 -0.00469 -0.01571 0.00427
O30 0.00124 0.00213 -0.00304
O31 0.00062 0.00285 -0.00161
O32 0.00066 -0.01209 -0.01013
O33 -0.00119 -0.00114 -0.00011
O34 -0.00139 0.00155 0.00037
O35 0.06252 0.29833 0.07913
O36 -0.02160 -0.00112 -0.03761
Se1 0.00524 -0.00060 0.00221
Se2 0.00003 -0.00307 -0.00549
Se3 -0.00058 -0.00271 0.00365
Se4 -0.00139 0.00965 0.00057
Se5 -0.00203 -0.23937 -0.06319
Se6 -0.00093 0.00303 -0.00241
Se7 0.00427 0.01445 0.00061
Se8 0.00191 -0.00327 0.00237
Se9 0.00093 0.00108 -0.00196
Se10 0.00245 -0.00196 -0.00343
Se11 -0.00239 0.00344 0.00426
Se12 -0.00059 -0.00032 0.00461
Sr1 -0.00017 -0.00115 0.00148
Sr2 0.00123 0.00111 -0.00136
Sr3 -0.00286 0.01046 -0.00288
Sr4 0.00044 0.00365 0.00036
Cd1 0.00921 0.00133 -0.00216
Cd2 0.00066 0.00137 -0.00051
Cd3 -0.00316 -0.00131 0.00022
Cd4 0.00992 0.00299 0.00579
Eu1 -0.00874 -0.00437 0.00750
Eu2 -0.00602 -0.00802 0.00287
Eu3 0.00077 -0.00404 0.00106
Eu4 -0.00859 -0.00917 -0.00544

O35 moved by 0.00225 0.00083 0.01481
O1 -0.00309 -0.00237 0.00410
O2 0.00249 -0.00120 -0.00288
O3 0.00066 -0.00094 0.00010
O4 -0.00004 -0.00189 0.00643
O5 0.00005 -0.00302 0.00294
O6 0.00184 0.00401 -0.00333
O7 0.00229 0.00187 -0.00260
O8 0.00109 -0.00106 -0.00300
O9 -0.00367 -0.00041 -0.00282
O10 -0.00100 -0.00088 0.00015
O11 0.00030 0.00025 0.00148
O12 0.00232 -0.00075 0.00095
O13 0.00858 -0.01445 -0.01879
O14 0.00195 0.00444 -0.00321
O15 -0.00051 0.00021 -0.00172
O16 -0.00003 0.00053 0.00018
O17 -0.00121 -0.00059 0.00152
O18 0.00403 0.00088 -0.00240
O19 -0.00058 -0.00041 -0.00128
O20 -0.00031 0.00139 0.00174
O21 -0.00156 0.00131 0.00387
O22 -0.00585 0.00345 -0.00241
O23 -0.00128 0.00271 0.00153
O24 0.00013 0.00058 -0.00231
O25 0.00059 -0.00518 0.00304
O26 -0.00127 0.00257 0.00348
O27 0.00650 -0.00299 0.00499
O28 -0.00585 -0.00246 0.00430
O29 -0.00117 -0.00095 -0.00122
O30 -0.00203 -0.00011 0.00128
O31 -0.00043 -0.00448 0.00276
O32 0.00364 0.00773 0.00641
O33 0.00231 0.00110 0.00515
O34 -0.00273 0.00105 0.00183
O35 -0.01505 -0.11610 -0.14451
O36 0.01760 0.03055 0.02593
Se1 0.00592 -0.00107 -0.00168
Se2 0.00285 0.00405 -0.00530
Se3 -0.00220 0.00232 -0.00084
Se4 -0.00562 -0.00538 -0.00233
Se5 -0.00166 0.09576 0.08786
Se6 0.00269 -0.00342 0.00246
Se7 -0.00128 0.00007 0.00500
Se8 -0.00161 0.00041 0.00646
Se9 0.00171 0.00073 -0.00493
Se10 0.00350 -0.00149 -0.00413
Se11 -0.00522 0.00746 -0.00215
Se12 0.00134 -0.00219 -0.00424
Sr1 0.00063 -0.00296 -0.00119
Sr2 0.00109 -0.00148 -0.00032
Sr3 0.00009 -0.00063 0.00270
Sr4 -0.00075 0.00203 -0.00221
Cd1 -0.00174 -0.00056 0.00340
Cd2 0.00110 0.00253 -0.00260
Cd3 0.00092 -0.00102 0.00240
Cd4 -0.00456 -0.00051 -0.00561
Eu1 -0.00854 0.00414 0.01483
Eu2 0.00140 -0.00194 0.00838
Eu3 -0.00011 -0.00162 -0.00513
Eu4 0.00140 0.00040 0.01750

O35 moved by -0.00225 -0.00083 -0.01481
O1 -0.00099 -0.00099 0.00042
O2 -0.00283 0.00393 -0.00110
O3 -0.00116 0.00035 -0.00098
O4 0.00064 -0.00025 -0.00122
O5 -0.00065 -0.00198 0.00041
O6 -0.00046 -0.00057 0.00029
O7 0.00155 0.00075 -0.00069
O8 -0.00210 0.00170 0.00137
O9 0.00137 0.00172 0.00502
O10 0.00085 0.00366 -0.00046
O11 0.00046 0.00046 0.00081
O12 0.00107 0.00021 -0.00377
O13 -0.00685 0.01273 0.01792
O14 0.00069 -0.00252 -0.00097
O15 0.00123 -0.00495 0.00220
O16 0.00070 -0.00464 0.00599
O17 -0.00101 0.00106 0.00180
O18 -0.00354 0.00110 0.00093
O19 0.00083 0.00178 -0.00177
O20 0.00027 -0.00160 -0.00090
O21 -0.00100 0.00018 0.00004
O22 -0.00249 0.00123 0.00020
O23 -0.00045 0.00036 -0.00054
O24 -0.00098 -0.00032 -0.00309
O25 -0.00069 0.00329 -0.00086
O26 -0.00117 0.00036 -0.01185
O27 0.00012 -0.00121 -0.00264
O28 0.00488 -0.00260 -0.00045
O29 0.00178 -0.00049 0.00443
O30 0.00063 0.00151 -0.00321
O31 0.00056 0.00458 -0.00610
O32 -0.00091 -0.01163 -0.00698
O33 -0.00162 -0.00036 -0.00144
O34 0.00017 0.00131 -0.00262
O35 0.01142 0.11326 0.14111
O36 -0.01553 -0.02803 -0.02852
Se1 0.00359 -0.00044 0.00138
Se2 -0.00158 -0.00636 0.00064
Se3 0.00224 -0.00198 0.00369
Se4 -0.00187 0.00690 0.00230
Se5 0.00163 -0.09219 -0.08536
Se6 0.00124 0.00012 -0.00586
Se7 -0.00190 0.00556 -0.00192
Se8 0.00070 0.00129 -0.00336
Se9 -0.00091 -0.00307 0.00163
Se10 0.00064 -0.00449 0.00069
Se11 -0.00019 0.00180 0.00801
Se12 -0.00091 -0.00036 0.00334
Sr1 0.00025 -0.00143 0.00240
Sr2 0.00160 -0.00071 -0.00157
Sr3 0.00042 0.00276 -0.00137
Sr4 0.00007 0.00173 0.00270
Cd1 0.00078 -0.00004 -0.00092
Cd2 -0.00027 0.00170 0.00157
Cd3 -0.00170 0.00012 -0.00154
Cd4 0.00852 0.00238 0.00562
Eu1 0.00687 -0.00238 -0.01540
Eu2 0.00005 -0.00084 -0.00565
Eu3 0.00225 -0.00215 0.00398
Eu4 -0.00628 -0.00134 -0.01775

O36 moved by 0.01500 -0.00008 0.00000
O1 -0.00191 -0.00178 0.00266
O2 0.00458 0.00232 0.00069
O3 0.00136 -0.00089 0.00046
O4 0.00000 -0.00041 0.00746
O5 0.00157 -0.00250 0.00361
O6 0.00004 0.00033 -0.00069
O7 0.00269 0.00207 -0.00243
O8 0.01612 -0.00488 -0.00830
O9 -0.00327 0.00250 -0.00522
O10 0.00006 0.00136 0.00211
O11 0.00215 0.00239 0.00220
O12 0.00269 -0.00044 0.00008
O13 -0.03932 -0.00563 0.00393
O14 0.00083 0.01231 -0.00553
O15 -0.00254 -0.00145 -0.00199
O16 0.00028 -0.00185 0.00307
O17 -0.00032 -0.00039 0.00308
O18 0.00205 -0.00446 -0.00179
O19 0.00141 0.00234 -0.00178
O20 -0.00060 -0.00111 0.00024
O21 -0.00150 -0.00091 -0.00181
O22 -0.00218 0.00014 -0.00140
O23 -0.00075 0.00117 0.00110
O24 0.00043 -0.00048 -0.00273
O25 0.00011 -0.00040 0.00048
O26 -0.00086 0.00042 0.00030
O27 0.00547 -0.00992 0.00827
O28 0.00376 -0.00162 -0.00163
O29 0.00101 0.00247 -0.00032
O30 -0.00091 0.00097 -0.00098
O31 -0.00043 -0.00084 0.00017
O32 0.00144 -0.00038 0.00167
O33 0.00115 0.00044 0.00354
O34 -0.00171 0.00230 -0.00081
O35 -0.00637 0.02715 0.01467
O36 -0.20636 0.00557 -0.19174
Se1 0.00437 -0.00032 -0.00052
Se2 0.00065 0.00079 -0.00687
Se3 -0.00196 0.00100 -0.00265
Se4 -0.00366 0.00004 -0.00220
Se5 0.21809 -0.03732 0.16431
Se6 0.00059 -0.00194 -0.00141
Se7 -0.00120 -0.00339 0.00984
Se8 -0.00321 0.00718 0.01037
Se9 -0.00090 -0.00286 -0.00368
Se10 -0.00007 -0.00526 0.00143
Se11 -0.00750 0.00767 -0.00099
Se12 0.00406 -0.00148 0.00194
Sr1 -0.00006 -0.00123 -0.00060
Sr2 0.00129 0.00146 -0.00085
Sr3 0.00022 0.00652 -0.00170
Sr4 -0.00004 0.00080 -0.00155
Cd1 0.00336 -0.00214 0.00323
Cd2 -0.00082 0.00171 -0.00214
Cd3 -0.00824 -0.00088 0.00327
Cd4 0.00715 0.00304 0.00194
Eu1 0.00325 -0.00076 -0.00446
Eu2 -0.00508 -0.00578 0.00203
Eu3 0.00245 -0.00208 -0.00240
Eu4 0.00716 0.00931 0.00303

O36 moved by -0.01500 0.00008 0.00000
O1 -0.00218 -0.00158 0.00186
O2 -0.00495 0.00038 -0.00474
O3 -0.00186 0.00031 -0.00137
O4 0.00060 -0.00174 -0.00221
O5 -0.00216 -0.00251 -0.00023
O6 0.00137 0.00317 -0.00241
O7 0.00116 0.00059 -0.00086
O8 -0.01682 0.00547 0.00662
O9 0.00102 -0.00124 0.00736
O10 -0.00022 0.00140 -0.00244
O11 -0.00138 -0.00163 0.00013
O12 0.00071 -0.00008 -0.00291
O13 0.04171 0.00406 -0.00477
O14 0.00174 -0.01034 0.00135
O15 0.00327 -0.00327 0.00247
O16 0.00038 -0.00223 0.00305
O17 -0.00190 0.00085 0.00021
O18 -0.00158 0.00636 0.00035
O19 -0.00115 -0.00097 -0.00126
O20 0.00058 0.00088 0.00061
O21 -0.00107 0.00245 0.00581
O22 -0.00621 0.00459 -0.00080
O23 -0.00099 0.00191 -0.00011
O24 -0.00131 0.00075 -0.00271
O25 -0.00025 -0.00137 0.00165
O26 -0.00156 0.00252 -0.00858
O27 0.00112 0.00559 -0.00583
O28 -0.00468 -0.00348 0.00550
O29 -0.00036 -0.00387 0.00356
O30 -0.00045 0.00042 -0.00095
O31 0.00054 0.00086 -0.00343
O32 0.00134 -0.00338 -0.00214
O33 -0.00044 0.00032 0.00017
O34 -0.00079 0.00004 0.00001
O35 0.00492 -0.02739 -0.01724
O36 0.21294 -0.00661 0.19923
Se1 0.00517 -0.00120 0.00023
Se2 0.00068 -0.00303 0.00220
Se3 0.00199 -0.00064 0.00556
Se4 -0.00386 0.00141 0.00219
Se5 -0.22543 0.04010 -0.17378
Se6 0.00337 -0.00141 -0.00194
Se7 -0.00199 0.00897 -0.00681
Se8 0.00227 -0.00541 -0.00726
Se9 0.00166 0.00043 0.00039
Se10 0.00416 -0.00069 -0.00493
Se11 0.00208 0.00163 0.00681
Se12 -0.00375 -0.00101 -0.00286
Sr1 0.00094 -0.00318 0.00183
Sr2 0.00141 -0.00365 -0.00107
Sr3 0.00028 -0.00447 0.00310
Sr4 -0.00066 0.00296 0.00204
Cd1 -0.00438 0.00152 -0.00067
Cd2 0.00165 0.00252 0.00111
Cd3 0.00752 -0.00004 -0.00245
Cd4 -0.00229 -0.00074 -0.00089
Eu1 -0.00577 0.00289 0.00495
Eu2 0.00649 0.00303 0.00070
Eu3 -0.00034 -0.00170 0.00125
Eu4 -0.01228 -0.00953 -0.00464

O36 moved by 0.00624 0.01364 0.00004
O1 -0.00195 -0.00184 0.00216
O2 0.00059 0.00090 -0.00143
O3 0.00003 -0.00048 -0.00019
O4 0.00067 -0.00124 0.00406
O5 -0.00057 -0.00376 0.00197
O6 0.00137 0.00237 -0.00252
O7 0.00285 0.00252 -0.00176
O8 0.00642 -0.00489 -0.00463
O9 -0.00202 -0.00017 0.00037
O10 0.00053 0.00077 0.00009
O11 0.00154 0.00225 0.00219
O12 0.00173 0.00060 -0.00188
O13 -0.01745 -0.00202 -0.01376
O14 0.00473 0.01413 -0.00271
O15 -0.00109 0.00014 -0.00086
O16 0.00014 -0.00148 0.00319
O17 -0.00153 -0.00016 0.00179
O18 -0.00535 0.00102 0.00117
O19 0.00084 0.00229 -0.00131
O20 -0.00096 0.00114 0.00093
O21 -0.00305 0.00085 0.00204
O22 -0.00433 0.00261 -0.00101
O23 -0.00108 0.00198 0.00074
O24 -0.00017 0.00045 -0.00268
O25 -0.00125 0.00397 -0.00219
O26 -0.00139 0.00167 -0.00397
O27 0.00041 -0.00440 -0.00065
O28 0.00183 -0.00336 0.00183
O29 0.00511 0.00751 0.00282
O30 -0.00282 -0.00003 0.00039
O31 -0.00033 -0.00145 -0.00131
O32 0.00155 -0.00005 0.00097
O33 0.00076 0.00085 0.00209
O34 0.00209 0.00139 -0.00233
O35 0.02169 0.00170 0.02869
O36 -0.08261 -0.08298 -0.06395
Se1 0.00491 -0.00109 -0.00026
Se2 0.00047 0.00078 -0.00264
Se3 -0.00020 0.00095 0.00028
Se4 -0.00433 -0.00103 0.00012
Se5 0.05818 0.04181 0.03983
Se6 0.00179 -0.00355 -0.00199
Se7 -0.00499 -0.00800 0.00922
Se8 0.00261 0.00652 0.00255
Se9 -0.00224 -0.00558 -0.00062
Se10 -0.00133 -0.00350 -0.00125
Se11 -0.00120 0.00556 0.00309
Se12 0.00313 -0.00112 -0.00208
Sr1 0.00080 -0.00261 0.00029
Sr2 0.00337 -0.00267 -0.00109
Sr3 0.00139 0.00040 0.00093
Sr4 -0.00082 -0.00032 -0.00109
Cd1 -0.00190 -0.00032 0.00330
Cd2 0.00053 0.00232 -0.00062
Cd3 -0.00160 -0.00020 0.00097
Cd4 0.01069 0.00845 0.00537
Eu1 0.00108 0.00129 -0.00282
Eu2 -0.00311 -0.00413 0.00135
Eu3 0.00110 -0.00098 0.00007
Eu4 0.00481 0.02419 -0.00122

O36 moved by -0.00624 -0.01364 -0.00004
O1 -0.00215 -0.00153 0.00239
O2 -0.00087 0.00185 -0.00254
O3 -0.00051 -0.00012 -0.00068
O4 -0.00007 -0.00092 0.00124
O5 -0.00001 -0.00123 0.00141
O6 0.00003 0.00108 -0.00056
O7 0.00100 0.00011 -0.00155
O8 -0.00740 0.00549 0.00297
O9 -0.00028 0.00151 0.00179
O10 -0.00068 0.00198 -0.00039
O11 -0.00077 -0.00155 0.00011
O12 0.00168 -0.00115 -0.00090
O13 0.01895 0.00017 0.01278
O14 -0.00201 -0.01197 -0.00135
O15 0.00176 -0.00484 0.00131
O16 0.00053 -0.00261 0.00293
O17 -0.00068 0.00061 0.00154
O18 0.00587 0.00096 -0.00265
O19 -0.00060 -0.00091 -0.00174
O20 0.00091 -0.00133 -0.00007
O21 0.00047 0.00064 0.00192
O22 -0.00402 0.00207 -0.00121
O23 -0.00065 0.00110 0.00027
O24 -0.00071 -0.00018 -0.00276
O25 0.00118 -0.00588 0.00442
O26 -0.00103 0.00127 -0.00430
O27 0.00626 0.00015 0.00308
O28 -0.00277 -0.00170 0.00198
O29 -0.00451 -0.00893 0.00036
O30 0.00141 0.00141 -0.00228
O31 0.00045 0.00148 -0.00193
O32 0.00124 -0.00372 -0.00143
O33 -0.00004 -0.00010 0.00166
O34 -0.00467 0.00097 0.00157
O35 -0.02391 -0.00185 -0.03224
O36 0.08271 0.08696 0.05892
Se1 0.00463 -0.00043 -0.00005
Se2 0.00084 -0.00301 -0.00209
Se3 0.00019 -0.00058 0.00253
Se4 -0.00318 0.00250 -0.00017
Se5 -0.05655 -0.04106 -0.03572
Se6 0.00214 0.00023 -0.00134
Se7 0.00180 0.01353 -0.00610
Se8 -0.00351 -0.00485 0.00059
Se9 0.00304 0.00326 -0.00272
Se10 0.00550 -0.00249 -0.00219
Se11 -0.00424 0.00373 0.00271
Se12 -0.00270 -0.00143 0.00111
Sr1 0.00008 -0.00179 0.00090
Sr2 -0.00066 0.00047 -0.00080
Sr3 -0.00085 0.00177 0.00044
Sr4 0.00013 0.00407 0.00152
Cd1 0.00095 -0.00026 -0.00077
Cd2 0.00031 0.00192 -0.00044
Cd3 0.00081 -0.00069 -0.00006
Cd4 -0.00621 -0.00663 -0.00481
Eu1 -0.00361 0.00082 0.00328
Eu2 0.00452 0.00131 0.00142
Eu3 0.00102 -0.00280 -0.00128
Eu4 -0.01048 -0.02688 0.00000

O36 moved by 0.00225 0.00083 0.01481
O1 -0.00284 -0.00274 0.00430
O2 0.00340 0.00147 0.00034
O3 0.00080 -0.00086 0.00158
O4 0.00059 0.00014 0.01148
O5 0.00228 -0.00153 0.00393
O6 -0.00121 -0.00076 0.00065
O7 0.00171 0.00117 -0.00266
O8 0.00681 -0.00444 -0.01039
O9 -0.00709 0.00453 -0.00254
O10 -0.00002 0.00119 0.00396
O11 0.00124 0.00144 0.00143
O12 0.00203 -0.00024 0.00055
O13 -0.00773 -0.02072 0.03246
O14 0.00312 0.01406 -0.00903
O15 -0.00220 -0.00181 -0.00365
O16 0.00018 -0.00133 0.00308
O17 0.00055 -0.00019 0.00378
O18 0.00097 0.00022 -0.00412
O19 0.00066 0.00155 -0.00249
O20 -0.00295 0.00536 0.00231
O21 -0.00511 0.00226 -0.00124
O22 -0.00304 0.00118 -0.00254
O23 -0.00058 0.00167 0.00248
O24 0.00107 -0.00092 -0.00101
O25 -0.00006 -0.00154 0.00122
O26 -0.00057 0.00005 0.00303
O27 0.01020 -0.01426 0.01271
O28 0.00101 -0.00230 -0.00374
O29 0.00019 0.00075 -0.00235
O30 -0.00641 -0.00071 0.00297
O31 0.00026 -0.00056 0.00199
O32 0.00170 0.00034 0.00313
O33 0.00198 -0.00007 0.00529
O34 -0.00407 0.00047 0.00037
O35 0.01789 0.03400 0.02490
O36 -0.21434 0.01626 -0.30939
Se1 0.00449 -0.00020 -0.00321
Se2 0.00019 0.00051 -0.01205
Se3 -0.00224 0.00078 -0.00334
Se4 -0.00348 0.00040 -0.00465
Se5 0.18598 -0.03672 0.23493
Se6 0.00164 -0.00197 -0.00074
Se7 -0.00183 -0.00070 0.01502
Se8 0.00264 0.00270 0.01105
Se9 0.00042 -0.00178 -0.00390
Se10 0.00401 -0.00426 0.00161
Se11 -0.01074 0.00815 -0.00240
Se12 0.00966 -0.00481 -0.00203
Sr1 0.00048 -0.00172 -0.00303
Sr2 0.00148 -0.00148 0.00208
Sr3 -0.00251 0.00906 -0.00180
Sr4 -0.00139 0.00082 -0.00262
Cd1 0.00850 0.00058 -0.00093
Cd2 0.00104 0.00172 -0.00410
Cd3 -0.00360 -0.00016 0.00519
Cd4 0.00381 0.00140 0.00435
Eu1 0.00370 -0.00358 -0.00918
Eu2 -0.00675 -0.00595 0.00297
Eu3 0.00207 -0.00062 -0.00601
Eu4 0.00207 0.00469 0.01007

O36 moved by -0.00225 -0.00083 -0.01481
O1 -0.00125 -0.00063 0.00023
O2 -0.00374 0.00126 -0.00433
O3 -0.00129 0.00027 -0.00247
O4 0.00003 -0.00228 -0.00624
O5 -0.00286 -0.00349 -0.00055
O6 0.00265 0.00427 -0.00375
O7 0.00214 0.00148 -0.00062
O8 -0.00785 0.00508 0.00870
O9 0.00486 -0.00324 0.00476
O10 -0.00011 0.00156 -0.00430
O11 -0.00048 -0.00072 0.00088
O12 0.00136 -0.00028 -0.00340
O13 0.00904 0.01973 -0.03445
O14 -0.00052 -0.01207 0.00480
O15 0.00294 -0.00292 0.00414
O16 0.00048 -0.00276 0.00307
O17 -0.00279 0.00063 -0.00047
O18 -0.00057 0.00176 0.00269
O19 -0.00040 -0.00016 -0.00057
O20 0.00288 -0.00549 -0.00145
O21 0.00255 -0.00078 0.00514
O22 -0.00534 0.00353 0.00034
O23 -0.00116 0.00142 -0.00149
O24 -0.00196 0.00121 -0.00443
O25 -0.00009 -0.00023 0.00089
O26 -0.00185 0.00288 -0.01132
O27 -0.00356 0.00982 -0.01016
O28 -0.00189 -0.00276 0.00759
O29 0.00045 -0.00219 0.00558
O30 0.00496 0.00208 -0.00487
O31 -0.00015 0.00056 -0.00526
O32 0.00108 -0.00412 -0.00362
O33 -0.00128 0.00083 -0.00159
O34 0.00155 0.00187 -0.00119
O35 -0.02050 -0.03484 -0.02817
O36 0.23394 -0.01952 0.32710
Se1 0.00505 -0.00133 0.00292
Se2 0.00111 -0.00271 0.00746
Se3 0.00228 -0.00040 0.00619
Se4 -0.00403 0.00107 0.00465
Se5 -0.20420 0.04167 -0.25264
Se6 0.00231 -0.00137 -0.00264
Se7 -0.00138 0.00635 -0.01197
Se8 -0.00349 -0.00100 -0.00804
Se9 0.00034 -0.00064 0.00065
Se10 0.00009 -0.00173 -0.00502
Se11 0.00535 0.00114 0.00825
Se12 -0.00916 0.00226 0.00122
Sr1 0.00041 -0.00269 0.00424
Sr2 0.00123 -0.00072 -0.00397
Sr3 0.00309 -0.00704 0.00316
Sr4 0.00070 0.00291 0.00313
Cd1 -0.00959 -0.00117 0.00342
Cd2 -0.00022 0.00251 0.00307
Cd3 0.00286 -0.00072 -0.00436
Cd4 0.00134 0.00088 -0.00355
Eu1 -0.00630 0.00576 0.00970
Eu2 0.00823 0.00320 -0.00026
Eu3 0.00007 -0.00315 0.00485
Eu4 -0.00728 -0.00484 -0.01167

Se1 moved by 0.01500 -0.00008 0.00000
O1 0.19190 0.07847 -0.13285
O2 -0.00041 -0.00140 -0.00348
O3 0.00061 -0.00421 -0.00277
O4 0.00031 -0.00069 0.00186
O5 0.00459 0.00311 0.00155
O6 -0.00112 0.00373 -0.00194
O7 0.00021 -0.00291 -0.00043
O8 0.00253 -0.00104 -0.00065
O9 0.00440 0.00250 0.00965
O10 0.00043 0.00413 -0.00133
O11 0.00040 0.00034 0.00126
O12 0.00150 -0.00079 -0.00110
O13 -0.00013 0.00071 -0.00058
O14 0.00104 0.00122 -0.00393
O15 -0.00218 0.00012 -0.00201
O16 -0.00442 -0.00705 0.01387
O17 -0.00199 -0.00517 0.00239
O18 0.00229 0.00059 -0.00067
O19 0.00143 0.00266 -0.00180
O20 -0.00016 -0.00274 -0.00132
O21 -0.00118 0.00010 0.00231
O22 0.00007 0.00051 -0.00028
O23 0.07121 -0.04011 -0.01679
O24 0.24200 -0.04867 0.17092
O25 -0.00063 -0.00155 0.00137
O26 -0.00584 0.00247 -0.01420
O27 0.00020 0.00056 -0.00113
O28 -0.00103 -0.00248 0.00284
O29 -0.00123 -0.00015 0.00099
O30 -0.00427 -0.00159 0.00173
O31 -0.00231 0.00089 -0.00252
O32 -0.00449 -0.00201 -0.00050
O33 -0.00486 0.00414 0.00276
O34 -0.00197 0.00168 0.00061
O35 -0.00314 0.00045 0.00021
O36 0.00036 0.00100 -0.00189
Se1 -0.53015 0.00850 -0.02651
Se2 0.00166 -0.00163 -0.00181
Se3 0.00284 0.00891 0.00302
Se4 0.00272 -0.00093 0.00180
Se5 0.00034 -0.00046 0.00135
Se6 0.00083 0.00486 -0.01248
Se7 0.00069 0.00168 0.00297
Se8 -0.01072 0.00534 -0.00130
Se9 0.00100 -0.00061 -0.00249
Se10 0.00178 -0.00543 -0.00458
Se11 -0.00211 -0.00340 0.01817
Se12 0.00096 0.00193 -0.00127
Sr1 0.00858 0.01225 0.00384
Sr2 -0.00015 -0.00112 0.00047
Sr3 -0.00433 -0.01244 0.00174
Sr4 -0.00283 -0.00328 -0.00003
Cd1 -0.00082 -0.00239 0.00204
Cd2 -0.00903 0.00801 -0.00147
Cd3 -0.00127 0.00152 0.00057
Cd4 0.00215 -0.00031 0.00138
Eu1 0.02750 -0.01033 -0.00988
Eu2 0.01281 0.00011 0.01107
Eu3 0.01444 0.00249 -0.00806
Eu4 -0.00098 -0.00008 -0.00069

Se1 moved by -0.01500 0.00008 0.00000
O1 -0.19176 -0.07623 0.12976
O2 0.00009 0.00411 -0.00052
O3 -0.00106 0.00366 0.00188
O4 0.00031 -0.00150 0.00337
O5 -0.00527 -0.00819 0.00180
O6 0.00256 -0.00017 -0.00121
O7 0.00366 0.00560 -0.00288
O8 -0.00356 0.00173 -0.00094
O9 -0.00674 -0.00117 -0.00742
O10 -0.00062 -0.00139 0.00100
O11 0.00035 0.00040 0.00104
O12 0.00187 0.00029 -0.00173
O13 0.00188 -0.00225 -0.00046
O14 0.00161 0.00065 -0.00025
O15 0.00294 -0.00485 0.00251
O16 0.00504 0.00303 -0.00792
O17 -0.00027 0.00555 0.00093
O18 -0.00183 0.00135 -0.00075
O19 -0.00118 -0.00127 -0.00128
O20 0.00010 0.00249 0.00212
O21 -0.00139 0.00140 0.00164
O22 -0.00851 0.00421 -0.00194
O23 -0.07303 0.04402 0.01822
O24 -0.23319 0.04589 -0.16264
O25 0.00051 -0.00025 0.00079
O26 0.00332 0.00045 0.00605
O27 0.00643 -0.00480 0.00355
O28 0.00012 -0.00261 0.00097
O29 0.00187 -0.00128 0.00222
O30 0.00290 0.00297 -0.00364
O31 0.00241 -0.00095 -0.00075
O32 0.00720 -0.00173 0.00000
O33 0.00552 -0.00329 0.00102
O34 -0.00051 0.00066 -0.00139
O35 0.00136 -0.00060 -0.00277
O36 0.00116 0.00033 -0.00139
Se1 0.52651 -0.01374 0.01950
Se2 -0.00034 -0.00052 -0.00285
Se3 -0.00290 -0.00849 -0.00016
Se4 -0.01018 0.00226 -0.00177
Se5 -0.00044 0.00117 0.00124
Se6 0.00317 -0.00828 0.00932
Se7 -0.00393 0.00392 0.00010
Se8 0.00979 -0.00369 0.00425
Se9 -0.00023 -0.00179 -0.00080
Se10 0.00230 -0.00053 0.00119
Se11 -0.00317 0.01281 -0.01258
Se12 -0.00054 -0.00443 0.00033
Sr1 -0.00751 -0.01675 -0.00267
Sr2 0.00288 -0.00108 -0.00236
Sr3 0.00468 0.01457 -0.00048
Sr4 0.00197 0.00704 0.00057
Cd1 -0.00020 0.00171 0.00048
Cd2 0.00994 -0.00391 0.00055
Cd3 0.00055 -0.00245 0.00030
Cd4 0.00183 0.00221 -0.00139
Eu1 -0.03051 0.01281 0.01065
Eu2 -0.01137 -0.00284 -0.00814
Eu3 -0.01221 -0.00611 0.00671
Eu4 -0.00434 -0.00017 -0.00097

Se1 moved by 0.00624 0.01364 0.00004
O1 0.16133 0.14249 -0.14757
O2 -0.00104 -0.00117 -0.00402
O3 -0.00465 -0.00876 -0.00357
O4 0.00124 -0.00360 0.00385
O5 0.00782 0.00296 0.00566
O6 0.00196 0.00184 -0.00118
O7 0.00004 -0.00331 -0.00145
O8 0.00014 -0.00071 -0.00131
O9 0.00056 0.00222 0.00165
O10 0.00602 -0.00192 -0.00116
O11 0.00063 -0.00119 0.00105
O12 0.00016 -0.00318 -0.00232
O13 0.00140 -0.00294 0.00040
O14 0.00142 -0.00049 -0.00418
O15 0.00062 -0.00032 0.00080
O16 -0.00497 -0.00005 0.01216
O17 -0.00663 -0.01491 0.00233
O18 0.00166 0.00260 -0.00174
O19 0.00161 0.00685 -0.00238
O20 -0.00110 -0.01015 -0.00562
O21 -0.00195 -0.00103 0.00184
O22 -0.00351 0.00040 0.00136
O23 -0.01305 0.24891 0.08775
O24 0.05772 0.04349 0.03182
O25 -0.00023 -0.00095 0.00154
O26 -0.00396 0.00789 -0.00988
O27 0.00168 0.00018 0.00121
O28 -0.00154 -0.00146 0.00582
O29 0.00007 0.00032 0.00187
O30 -0.00750 -0.00521 0.00462
O31 -0.00166 -0.00233 -0.00250
O32 -0.00112 0.00149 -0.00012
O33 0.00373 0.00467 0.00171
O34 -0.00264 0.00402 0.00375
O35 -0.00132 -0.00024 -0.00101
O36 0.00098 0.00030 -0.00126
Se1 -0.21292 -0.49117 0.03703
Se2 -0.00266 0.00362 -0.00436
Se3 0.01159 0.01428 0.00652
Se4 -0.00299 -0.00198 -0.00143
Se5 0.00079 0.00165 0.00008
Se6 0.00372 0.00468 -0.01013
Se7 -0.00170 0.00229 0.00176
Se8 -0.00211 0.00026 0.00693
Se9 -0.00006 0.00016 -0.00160
Se10 0.00099 -0.00910 -0.01129
Se11 -0.00510 -0.00639 0.01235
Se12 0.00314 0.00839 -0.00234
Sr1 0.02477 0.01885 0.00593
Sr2 0.00108 -0.00246 -0.00036
Sr3 -0.01349 0.01896 -0.02241
Sr4 -0.01112 0.00192 0.01656
Cd1 -0.00220 0.00366 0.00335
Cd2 -0.00957 0.03001 -0.01289
Cd3 -0.00036 0.00291 -0.00006
Cd4 0.00095 0.00257 -0.00031
Eu1 -0.00016 -0.00436 -0.00097
Eu2 0.00567 -0.00287 0.00527
Eu3 0.01976 -0.00132 -0.00565
Eu4 -0.00190 -0.00129 -0.00182

Se1 moved by -0.00624 -0.01364 -0.00004
O1 -0.15628 -0.13853 0.13883
O2 0.00072 0.00392 -0.00008
O3 0.00416 0.00814 0.00265
O4 -0.00064 0.00143 0.00138
O5 -0.00845 -0.00798 -0.00230
O6 -0.00051 0.00161 -0.00193
O7 0.00382 0.00595 -0.00184
O8 -0.00117 0.00143 -0.00026
O9 -0.00286 -0.00087 0.00064
O10 -0.00621 0.00471 0.00082
O11 0.00014 0.00193 0.00127
O12 0.00326 0.00265 -0.00047
O13 0.00035 0.00142 -0.00146
O14 0.00122 0.00237 0.00005
O15 0.00014 -0.00445 -0.00028
O16 0.00560 -0.00416 -0.00608
O17 0.00442 0.01545 0.00094
O18 -0.00121 -0.00066 0.00032
O19 -0.00138 -0.00552 -0.00067
O20 0.00106 0.00999 0.00652
O21 -0.00060 0.00253 0.00215
O22 -0.00490 0.00430 -0.00359
O23 0.01342 -0.26651 -0.09704
O24 -0.05952 -0.04385 -0.03844
O25 0.00010 -0.00087 0.00063
O26 0.00154 -0.00498 0.00162
O27 0.00495 -0.00440 0.00117
O28 0.00063 -0.00361 -0.00198
O29 0.00057 -0.00178 0.00136
O30 0.00611 0.00661 -0.00650
O31 0.00177 0.00234 -0.00076
O32 0.00397 -0.00525 -0.00038
O33 -0.00301 -0.00393 0.00199
O34 0.00015 -0.00169 -0.00456
O35 -0.00044 0.00013 -0.00156
O36 0.00053 0.00104 -0.00202
Se1 0.21218 0.50398 -0.01255
Se2 0.00399 -0.00582 -0.00030
Se3 -0.01154 -0.01392 -0.00354
Se4 -0.00460 0.00346 0.00145
Se5 -0.00089 -0.00098 0.00252
Se6 0.00021 -0.00808 0.00691
Se7 -0.00154 0.00334 0.00126
Se8 0.00120 0.00140 -0.00394
Se9 0.00082 -0.00253 -0.00172
Se10 0.00312 0.00317 0.00792
Se11 -0.00025 0.01571 -0.00658
Se12 -0.00273 -0.01095 0.00134
Sr1 -0.02414 -0.02351 -0.00487
Sr2 0.00164 0.00028 -0.00156
Sr3 0.01432 -0.01695 0.02410
Sr4 0.01047 0.00184 -0.01614
Cd1 0.00111 -0.00428 -0.00079
Cd2 0.01033 -0.02561 0.01167
Cd3 -0.00038 -0.00384 0.00094
Cd4 0.00304 -0.00071 0.00028
Eu1 -0.00230 0.00654 0.00150
Eu2 -0.00439 0.00000 -0.00259
Eu3 -0.01765 -0.00250 0.00441
Eu4 -0.00342 0.00105 0.00016

Se1 moved by 0.00225 0.00083 0.01481
O1 -0.10102 -0.07119 0.16225
O2 -0.00280 -0.00358 0.00365
O3 0.00198 0.00041 0.00612
O4 0.00064 -0.00164 0.00372
O5 -0.00610 -0.00260 -0.00352
O6 -0.00410 0.00393 0.00183
O7 0.00226 0.00219 -0.00150
O8 0.00165 -0.00628 -0.00737
O9 0.00260 -0.00305 -0.00010
O10 -0.00127 0.00198 0.00347
O11 0.00006 -0.00054 -0.00150
O12 -0.00053 0.00105 -0.00352
O13 0.00132 0.00056 -0.00119
O14 0.00184 0.00131 -0.00866
O15 -0.00397 0.00218 -0.00511
O16 0.00216 -0.00093 0.00738
O17 -0.00052 -0.00215 0.00601
O18 0.00438 0.00232 -0.00574
O19 0.00029 0.00156 -0.00789
O20 -0.00034 -0.00190 -0.00259
O21 -0.00359 0.00163 -0.00252
O22 -0.00156 0.00461 -0.00389
O23 -0.01241 0.11816 0.11133
O24 0.21082 -0.04570 0.24660
O25 0.00028 -0.00044 -0.00113
O26 -0.00172 0.00452 0.00014
O27 0.00058 -0.00131 -0.00179
O28 0.00033 -0.00328 -0.00776
O29 -0.00111 0.00075 -0.00125
O30 0.00386 0.00379 -0.00451
O31 0.00071 -0.00022 0.00036
O32 -0.00422 0.00061 0.00501
O33 0.00645 -0.00109 0.00895
O34 0.00019 0.00177 -0.00491
O35 -0.00219 -0.00210 -0.00234
O36 0.00036 0.00074 -0.00467
Se1 -0.10973 0.01096 -0.56095
Se2 0.00017 -0.00020 -0.00420
Se3 0.00036 0.00639 -0.00923
Se4 -0.00136 -0.00182 -0.01059
Se5 -0.00088 0.00107 0.00486
Se6 -0.00211 -0.00376 0.00059
Se7 0.00163 -0.00018 0.00722
Se8 -0.00571 0.00889 0.01964
Se9 0.00120 -0.00169 0.00177
Se10 -0.00036 -0.00688 0.01239
Se11 0.00640 0.00572 0.00962
Se12 0.00044 -0.00173 0.00558
Sr1 0.01163 0.00585 -0.00226
Sr2 0.00184 -0.00225 0.00680
Sr3 -0.00008 -0.02950 -0.00363
Sr4 -0.00956 0.01384 0.01393
Cd1 -0.00038 0.00214 -0.00273
Cd2 0.00683 -0.01862 0.00382
Cd3 0.00167 -0.00060 0.00427
Cd4 0.00217 -0.00044 0.00585
Eu1 -0.00765 0.00305 -0.00648
Eu2 0.02140 0.00487 0.01949
Eu3 -0.00923 -0.00152 -0.00349
Eu4 -0.00393 0.00033 0.00440

Se1 moved by -0.00225 -0.00083 -0.01481
O1 0.10350 0.07384 -0.16256
O2 0.00243 0.00626 -0.00758
O3 -0.00248 -0.00097 -0.00697
O4 -0.00003 -0.00053 0.00149
O5 0.00552 -0.00242 0.00686
O6 0.00550 -0.00043 -0.00490
O7 0.00159 0.00045 -0.00178
O8 -0.00264 0.00689 0.00573
O9 -0.00483 0.00440 0.00234
O10 0.00112 0.00076 -0.00378
O11 0.00070 0.00125 0.00379
O12 0.00389 -0.00157 0.00066
O13 0.00044 -0.00208 0.00016
O14 0.00080 0.00059 0.00449
O15 0.00468 -0.00688 0.00559
O16 -0.00154 -0.00315 -0.00120
O17 -0.00172 0.00259 -0.00267
O18 -0.00386 -0.00035 0.00426
O19 -0.00007 -0.00021 0.00487
O20 0.00031 0.00172 0.00341
O21 0.00101 -0.00012 0.00645
O22 -0.00679 0.00011 0.00167
O23 0.01148 -0.12064 -0.11097
O24 -0.19284 0.04137 -0.23311
O25 -0.00040 -0.00137 0.00327
O26 -0.00096 -0.00161 -0.00859
O27 0.00607 -0.00290 0.00410
O28 -0.00128 -0.00182 0.01163
O29 0.00173 -0.00219 0.00446
O30 -0.00521 -0.00236 0.00254
O31 -0.00057 0.00022 -0.00361
O32 0.00701 -0.00435 -0.00545
O33 -0.00570 0.00184 -0.00523
O34 -0.00276 0.00057 0.00411
O35 0.00042 0.00196 -0.00023
O36 0.00117 0.00059 0.00137
Se1 0.09310 -0.00809 0.54711
Se2 0.00112 -0.00200 -0.00044
Se3 -0.00035 -0.00605 0.01198
Se4 -0.00617 0.00327 0.01052
Se5 0.00077 -0.00037 -0.00227
Se6 0.00602 0.00043 -0.00395
Se7 -0.00483 0.00578 -0.00416
Se8 0.00477 -0.00715 -0.01639
Se9 -0.00041 -0.00069 -0.00502
Se10 0.00454 0.00097 -0.01585
Se11 -0.01189 0.00352 -0.00372
Se12 -0.00004 -0.00082 -0.00649
Sr1 -0.01064 -0.01024 0.00351
Sr2 0.00086 0.00001 -0.00867
Sr3 0.00062 0.03137 0.00487
Sr4 0.00891 -0.01024 -0.01340
Cd1 -0.00066 -0.00270 0.00522
Cd2 -0.00592 0.02287 -0.00480
Cd3 -0.00238 -0.00028 -0.00340
Cd4 0.00180 0.00232 -0.00582
Eu1 0.00511 -0.00092 0.00691
Eu2 -0.01987 -0.00765 -0.01669
Eu3 0.01126 -0.00223 0.00238
Eu4 -0.00138 -0.00058 -0.00603

Se2 moved by 0.01500 -0.00008 0.00000
O1 -0.00541 0.00071 0.00173
O2 -0.00245 0.00124 0.00125
O3 -0.01856 0.00371 -0.00241
O4 0.05223 -0.00435 -0.03183
O5 0.00500 0.00586 0.00824
O6 0.00488 -0.00477 0.00163
O7 0.00015 -0.00019 -0.00230
O8 -0.00102 -0.00061 -0.00194
O9 -0.00417 0.00642 -0.00514
O10 0.26231 -0.11765 0.02511
O11 0.00184 0.00151 0.00248
O12 -0.00043 -0.00682 0.00586
O13 0.00893 -0.00032 -0.00184
O14 0.00173 0.00134 -0.00308
O15 0.00088 -0.00241 0.00017
O16 -0.00070 -0.00205 0.00374
O17 -0.01009 -0.00131 0.00468
O18 0.00105 0.00253 -0.00251
O19 -0.00053 0.00089 -0.00181
O20 -0.00156 0.00103 -0.00182
O21 -0.00327 0.00137 -0.00003
O22 -0.00553 0.00316 -0.00073
O23 -0.00172 0.00547 0.00154
O24 -0.00112 0.00084 -0.00267
O25 -0.00001 -0.00226 0.00285
O26 0.00179 0.00004 -0.00642
O27 0.00814 -0.00550 -0.00180
O28 -0.00088 -0.00243 0.00174
O29 0.00058 -0.00105 0.00146
O30 -0.00558 0.00123 -0.00296
O31 0.13446 0.14146 -0.00057
O32 0.00205 -0.00916 0.00059
O33 0.00211 -0.00300 0.00314
O34 -0.00296 0.00110 -0.00219
O35 -0.00030 0.00036 0.00083
O36 0.00071 0.00047 -0.00212
Se1 0.00574 -0.00490 -0.00054
Se2 -0.48848 -0.02243 -0.01137
Se3 0.02305 0.00418 -0.00262
Se4 -0.00131 0.01179 -0.00115
Se5 0.00054 -0.00203 -0.00043
Se6 0.00398 -0.00103 -0.00257
Se7 -0.00246 0.00330 0.00313
Se8 0.00166 0.00018 0.00572
Se9 -0.00366 0.00160 -0.01078
Se10 0.00434 -0.00381 -0.00144
Se11 -0.01133 0.00137 0.00530
Se12 0.00363 -0.00211 0.00621
Sr1 0.00637 -0.00387 0.00164
Sr2 0.00225 -0.00245 -0.00029
Sr3 -0.00072 -0.00738 -0.00705
Sr4 -0.00219 -0.00239 0.00366
Cd1 0.01322 0.00847 0.02760
Cd2 0.02927 -0.00658 -0.01586
Cd3 0.00160 -0.00062 -0.00014
Cd4 -0.00109 0.00240 0.00192
Eu1 -0.02118 -0.00617 -0.00077
Eu2 0.00148 0.00015 0.00042
Eu3 0.01627 0.01462 0.00680
Eu4 -0.00347 0.00082 -0.00025

Se2 moved by -0.01500 0.00008 0.00000
O1 0.00131 -0.00404 0.00280
O2 0.00213 0.00151 -0.00535
O3 0.01803 -0.00427 0.00148
O4 -0.05186 0.00151 0.03861
O5 -0.00549 -0.01083 -0.00478
O6 -0.00339 0.00830 -0.00461
O7 0.00371 0.00281 -0.00101
O8 0.00001 0.00126 0.00032
O9 0.00192 -0.00511 0.00728
O10 -0.24082 0.10918 -0.01899
O11 -0.00100 -0.00075 -0.00017
O12 0.00384 0.00619 -0.00854
O13 -0.00716 -0.00117 0.00070
O14 0.00089 0.00062 -0.00121
O15 -0.00019 -0.00229 0.00027
O16 0.00138 -0.00206 0.00238
O17 0.00778 0.00179 -0.00135
O18 -0.00056 -0.00058 0.00106
O19 0.00077 0.00051 -0.00125
O20 0.00148 -0.00124 0.00270
O21 0.00070 0.00013 0.00401
O22 -0.00283 0.00153 -0.00150
O23 -0.00002 -0.00240 -0.00053
O24 0.00022 -0.00057 -0.00278
O25 -0.00007 0.00043 -0.00068
O26 -0.00419 0.00287 -0.00189
O27 -0.00149 0.00122 0.00415
O28 -0.00006 -0.00264 0.00211
O29 0.00005 -0.00037 0.00175
O30 0.00414 0.00016 0.00113
O31 -0.13742 -0.15073 -0.00166
O32 0.00075 0.00536 -0.00105
O33 -0.00134 0.00383 0.00061
O34 0.00041 0.00127 0.00138
O35 -0.00149 -0.00047 -0.00337
O36 0.00077 0.00087 -0.00120
Se1 0.00378 0.00337 0.00027
Se2 0.47114 0.04138 -0.00279
Se3 -0.02314 -0.00402 0.00559
Se4 -0.00627 -0.01029 0.00110
Se5 -0.00063 0.00267 0.00306
Se6 -0.00004 -0.00228 -0.00077
Se7 -0.00076 0.00228 -0.00001
Se8 -0.00259 0.00151 -0.00259
Se9 0.00426 -0.00396 0.00737
Se10 -0.00019 -0.00219 -0.00202
Se11 0.00585 0.00792 0.00055
Se12 -0.00316 -0.00042 -0.00726
Sr1 -0.00551 -0.00046 -0.00047
Sr2 0.00047 0.00026 -0.00161
Sr3 0.00135 0.00952 0.00852
Sr4 0.00160 0.00597 -0.00313
Cd1 -0.01415 -0.00900 -0.02477
Cd2 -0.02801 0.01065 0.01459
Cd3 -0.00234 -0.00028 0.00104
Cd4 0.00499 -0.00039 -0.00168
Eu1 0.01845 0.00838 0.00120
Eu2 -0.00003 -0.00295 0.00234
Eu3 -0.01406 -0.01846 -0.00794
Eu4 -0.00185 -0.00106 -0.00139

Se2 moved by 0.00624 0.01364 0.00004
O1 -0.00509 -0.00229 0.00271
O2 -0.00108 0.00279 0.00176
O3 -0.00564 0.00354 -0.00083
O4 0.01949 0.05902 -0.02291
O5 0.00272 0.00361 -0.00048
O6 -0.00280 -0.00228 -0.00026
O7 0.00062 0.00060 -0.00118
O8 -0.00080 0.00143 0.00020
O9 0.00060 0.00224 0.00179
O10 0.00626 0.06198 0.00115
O11 -0.00249 0.00049 0.00342
O12 -0.00198 -0.00132 0.00020
O13 0.00454 0.00522 -0.00389
O14 0.00204 -0.00141 0.00295
O15 0.00121 -0.00340 0.00068
O16 0.00007 -0.00532 0.00486
O17 -0.00058 0.00831 0.00309
O18 0.00044 0.00089 -0.00070
O19 0.00040 -0.00138 -0.00114
O20 0.00208 0.00197 0.00113
O21 -0.00127 0.00141 0.00172
O22 -0.00325 0.00227 -0.00060
O23 0.00153 -0.00246 -0.00089
O24 -0.00044 -0.00142 -0.00289
O25 -0.00266 -0.00326 0.00294
O26 0.00135 -0.00349 -0.00809
O27 0.00632 -0.00340 -0.00498
O28 -0.00079 -0.00253 0.00240
O29 -0.00070 -0.00299 0.00221
O30 -0.00252 0.00316 -0.00573
O31 0.17995 0.34978 0.00378
O32 -0.00016 -0.01342 -0.00148
O33 -0.00360 -0.00851 0.00069
O34 -0.00327 -0.00051 -0.00219
O35 -0.00131 0.00238 0.00433
O36 0.00247 0.00167 -0.00070
Se1 0.00470 0.00249 0.00030
Se2 -0.21923 -0.52229 0.03476
Se3 0.01268 -0.00636 -0.00498
Se4 0.00564 0.01605 0.00335
Se5 -0.00300 -0.00488 -0.00280
Se6 0.00267 0.00004 -0.00468
Se7 -0.00078 0.00463 -0.00136
Se8 -0.00072 0.00053 0.00018
Se9 0.00517 0.00308 -0.00775
Se10 0.00356 -0.00236 -0.00153
Se11 -0.00889 0.00670 0.00954
Se12 -0.00203 -0.00660 0.00465
Sr1 0.00143 -0.00224 0.00247
Sr2 0.00111 -0.00042 -0.00123
Sr3 -0.00792 0.00673 0.01054
Sr4 -0.00578 0.01660 -0.00946
Cd1 0.00688 -0.00279 0.00790
Cd2 0.00786 -0.00226 -0.00270
Cd3 0.00076 -0.00175 -0.00191
Cd4 0.00291 -0.00860 -0.00728
Eu1 -0.02001 0.02667 -0.01997
Eu2 0.00195 0.00193 -0.00037
Eu3 0.02167 0.02003 0.01025
Eu4 -0.00225 0.00170 -0.00094

Se2 moved by -0.00624 -0.01364 -0.00004
O1 0.00106 -0.00113 0.00183
O2 0.00077 -0.00010 -0.00576
O3 0.00525 -0.00412 -0.00004
O4 -0.01943 -0.06225 0.02835
O5 -0.00340 -0.00880 0.00384
O6 0.00424 0.00587 -0.00279
O7 0.00323 0.00207 -0.00213
O8 -0.00020 -0.00078 -0.00181
O9 -0.00285 -0.00102 0.00041
O10 -0.00770 -0.05906 -0.00178
O11 0.00332 0.00028 -0.00115
O12 0.00539 0.00087 -0.00301
O13 -0.00282 -0.00673 0.00292
O14 0.00059 0.00338 -0.00725
O15 -0.00051 -0.00129 -0.00024
O16 0.00058 0.00130 0.00121
O17 -0.00168 -0.00786 0.00023
O18 0.00003 0.00105 -0.00073
O19 -0.00015 0.00277 -0.00190
O20 -0.00216 -0.00217 -0.00029
O21 -0.00131 0.00010 0.00225
O22 -0.00514 0.00244 -0.00164
O23 -0.00325 0.00553 0.00188
O24 -0.00044 0.00169 -0.00256
O25 0.00257 0.00148 -0.00080
O26 -0.00387 0.00653 -0.00009
O27 0.00024 -0.00081 0.00747
O28 -0.00014 -0.00257 0.00147
O29 0.00134 0.00159 0.00099
O30 0.00114 -0.00184 0.00389
O31 -0.20189 -0.38449 -0.00443
O32 0.00297 0.00971 0.00096
O33 0.00430 0.00930 0.00303
O34 0.00077 0.00286 0.00145
O35 -0.00046 -0.00257 -0.00696
O36 -0.00098 -0.00036 -0.00260
Se1 0.00484 -0.00396 -0.00061
Se2 0.24471 0.55606 -0.04257
Se3 -0.01276 0.00678 0.00786
Se4 -0.01304 -0.01459 -0.00333
Se5 0.00293 0.00568 0.00541
Se6 0.00128 -0.00341 0.00140
Se7 -0.00245 0.00093 0.00450
Se8 -0.00022 0.00119 0.00289
Se9 -0.00447 -0.00556 0.00446
Se10 0.00053 -0.00359 -0.00196
Se11 0.00366 0.00260 -0.00387
Se12 0.00254 0.00412 -0.00564
Sr1 -0.00052 -0.00222 -0.00128
Sr2 0.00160 -0.00180 -0.00066
Sr3 0.00836 -0.00469 -0.00905
Sr4 0.00500 -0.01293 0.00982
Cd1 -0.00798 0.00202 -0.00547
Cd2 -0.00725 0.00655 0.00183
Cd3 -0.00150 0.00085 0.00279
Cd4 0.00105 0.01065 0.00745
Eu1 0.01785 -0.02485 0.02094
Eu2 -0.00055 -0.00468 0.00316
Eu3 -0.01992 -0.02404 -0.01155
Eu4 -0.00306 -0.00196 -0.00072

Se2 moved by 0.00225 0.00083 0.01481
O1 -0.00351 -0.00009 0.00380
O2 0.00017 0.00254 -0.00461
O3 -0.00510 0.00022 -0.00065
O4 -0.02208 -0.00531 0.37351
O5 0.00571 -0.00743 0.00490
O6 -0.00349 -0.00569 0.00030
O7 0.00093 0.00032 -0.00382
O8 -0.00066 -0.00188 -0.00440
O9 -0.00474 0.00373 -0.00387
O10 0.05920 -0.01940 0.06695
O11 0.00379 -0.00020 -0.00191
O12 0.00649 -0.00370 0.00442
O13 0.00834 0.00065 -0.01260
O14 0.00160 0.00233 -0.01195
O15 -0.00163 -0.00188 -0.00355
O16 0.00014 -0.00080 0.00197
O17 0.00351 0.00175 0.00266
O18 0.00099 0.00253 -0.00330
O19 -0.00038 0.00390 -0.00381
O20 -0.00596 0.00013 -0.00146
O21 -0.00559 0.00141 -0.00261
O22 -0.00462 0.00248 -0.00360
O23 -0.00120 0.00270 0.00459
O24 -0.00034 -0.00036 -0.00221
O25 0.00564 0.00095 -0.00203
O26 -0.00193 0.00125 0.00183
O27 0.00355 -0.00701 0.00100
O28 0.00037 -0.00222 -0.00155
O29 0.00082 0.00072 -0.00077
O30 -0.00483 -0.00144 0.00336
O31 0.02611 0.04093 0.05676
O32 0.00233 -0.00327 0.00161
O33 0.00466 0.00155 0.00978
O34 -0.00049 0.00337 -0.00052
O35 -0.00014 0.00333 -0.00389
O36 -0.00360 0.00250 -0.01083
Se1 0.00537 -0.00348 -0.00201
Se2 -0.08039 0.00326 -0.53323
Se3 -0.00045 -0.00519 0.00157
Se4 -0.00141 0.00799 -0.01132
Se5 -0.00479 -0.00878 0.01748
Se6 0.00275 -0.00158 0.00101
Se7 -0.00104 0.00070 0.01060
Se8 0.00116 0.00023 0.00801
Se9 -0.01495 -0.00426 0.00153
Se10 0.00113 -0.00533 0.00059
Se11 -0.00313 0.01035 -0.00088
Se12 0.01248 0.00209 0.00323
Sr1 0.00096 -0.00191 -0.00535
Sr2 0.00136 -0.00260 0.00306
Sr3 -0.00648 0.01400 0.01115
Sr4 0.00511 -0.02158 0.00264
Cd1 0.01467 0.00282 0.01728
Cd2 0.00530 0.00375 -0.01747
Cd3 -0.00044 0.00088 0.00579
Cd4 -0.00042 0.01132 0.02630
Eu1 -0.00256 -0.01936 0.00426
Eu2 0.00007 -0.00225 0.00378
Eu3 0.00413 0.00278 -0.00499
Eu4 -0.00246 -0.00245 0.00349

Se2 moved by -0.00225 -0.00083 -0.01481
O1 -0.00057 -0.00332 0.00072
O2 -0.00049 0.00017 0.00071
O3 0.00468 -0.00077 -0.00019
O4 0.02574 0.01013 -0.40408
O5 -0.00641 0.00253 -0.00161
O6 0.00482 0.00912 -0.00332
O7 0.00290 0.00232 0.00055
O8 -0.00038 0.00257 0.00283
O9 0.00250 -0.00242 0.00611
O10 -0.05688 0.02119 -0.06771
O11 -0.00306 0.00088 0.00419
O12 -0.00311 0.00323 -0.00733
O13 -0.00642 -0.00215 0.01159
O14 0.00103 -0.00048 0.00787
O15 0.00237 -0.00287 0.00405
O16 0.00052 -0.00330 0.00420
O17 -0.00573 -0.00125 0.00073
O18 -0.00052 -0.00058 0.00188
O19 0.00063 -0.00255 0.00076
O20 0.00597 -0.00034 0.00228
O21 0.00306 0.00009 0.00657
O22 -0.00374 0.00222 0.00141
O23 -0.00054 0.00041 -0.00360
O24 -0.00052 0.00061 -0.00319
O25 -0.00574 -0.00275 0.00416
O26 -0.00048 0.00167 -0.01024
O27 0.00307 0.00288 0.00130
O28 -0.00129 -0.00285 0.00541
O29 -0.00021 -0.00220 0.00399
O30 0.00347 0.00285 -0.00536
O31 -0.02498 -0.03958 -0.06023
O32 0.00044 -0.00061 -0.00206
O33 -0.00394 -0.00080 -0.00607
O34 -0.00207 -0.00104 -0.00031
O35 -0.00164 -0.00333 0.00139
O36 0.00513 -0.00112 0.00752
Se1 0.00413 0.00201 0.00168
Se2 0.07506 -0.01314 0.56493
Se3 0.00052 0.00558 0.00118
Se4 -0.00607 -0.00644 0.01121
Se5 0.00449 0.00923 -0.01469
Se6 0.00120 -0.00174 -0.00442
Se7 -0.00214 0.00496 -0.00763
Se8 -0.00211 0.00146 -0.00498
Se9 0.01572 0.00190 -0.00471
Se10 0.00303 -0.00063 -0.00403
Se11 -0.00228 -0.00117 0.00683
Se12 -0.01218 -0.00467 -0.00409
Sr1 -0.00004 -0.00253 0.00661
Sr2 0.00133 0.00042 -0.00497
Sr3 0.00686 -0.01173 -0.00974
Sr4 -0.00583 0.02547 -0.00205
Cd1 -0.01541 -0.00346 -0.01478
Cd2 -0.00458 0.00051 0.01668
Cd3 -0.00030 -0.00179 -0.00497
Cd4 0.00452 -0.00957 -0.02669
Eu1 -0.00002 0.02157 -0.00404
Eu2 0.00133 -0.00049 -0.00109
Eu3 -0.00194 -0.00648 0.00400
Eu4 -0.00284 0.00217 -0.00513

Se3 moved by 0.01500 -0.00008 0.00000
O1 0.00185 -0.00844 0.00518
O2 0.05182 -0.00113 -0.03775
O3 0.24041 -0.10969 0.01946
O4 -0.00202 -0.00107 0.00587
O5 -0.00209 -0.00398 0.00102
O6 -0.00258 0.00399 -0.00217
O7 0.00709 0.00963 0.00487
O8 0.00086 0.00141 0.00047
O9 -0.00333 -0.00584 0.00810
O10 -0.01832 0.00534 -0.00204
O11 -0.00015 -0.00066 -0.00008
O12 -0.00161 0.00528 -0.00789
O13 -0.00417 -0.00011 -0.00287
O14 0.00090 0.00105 -0.00220
O15 -0.00124 -0.00240 -0.00129
O16 0.00360 -0.00331 0.00083
O17 0.14048 0.15543 0.00016
O18 0.00026 -0.00035 0.00098
O19 0.00040 0.00037 -0.00166
O20 0.00066 0.00048 0.00273
O21 -0.00126 0.00062 0.00150
O22 0.00074 -0.00104 -0.00416
O23 -0.00055 -0.00626 0.00113
O24 0.00090 -0.00312 -0.00175
O25 0.00077 0.00072 -0.00082
O26 -0.00197 0.00163 -0.00349
O27 0.00186 -0.00131 0.00159
O28 -0.00005 -0.00223 0.00109
O29 -0.00033 -0.00047 0.00133
O30 0.00749 0.00120 -0.00250
O31 -0.00852 -0.00089 0.00122
O32 0.00049 0.00190 0.00078
O33 -0.00055 0.00122 0.00173
O34 -0.00062 0.00114 -0.00029
O35 -0.00233 0.00124 -0.00339
O36 -0.00121 0.00136 -0.00367
Se1 0.00768 0.01053 -0.00087
Se2 0.02379 0.00245 -0.00654
Se3 -0.47427 -0.04505 0.00245
Se4 -0.00242 -0.00351 -0.00026
Se5 0.00331 -0.00084 0.00837
Se6 -0.00671 -0.00505 0.00063
Se7 0.00054 0.00200 0.00174
Se8 -0.00435 0.00364 -0.00739
Se9 0.00252 -0.00187 0.00278
Se10 0.00114 -0.00244 -0.00023
Se11 -0.00067 0.00518 0.00214
Se12 0.00066 -0.00390 -0.00224
Sr1 -0.01880 -0.00940 -0.00003
Sr2 0.00056 -0.00020 -0.00041
Sr3 0.01482 0.01725 0.00812
Sr4 0.00055 0.00340 -0.00086
Cd1 0.02792 -0.00863 -0.01383
Cd2 0.01412 0.01098 0.02534
Cd3 -0.00339 0.00089 0.00217
Cd4 0.00397 0.00081 -0.00060
Eu1 0.00457 -0.00065 0.00138
Eu2 -0.00118 -0.00545 0.00442
Eu3 -0.00025 -0.01030 -0.00810
Eu4 -0.00173 -0.00156 -0.00017

Se3 moved by -0.01500 0.00008 0.00000
O1 -0.00601 0.00504 -0.00077
O2 -0.05192 0.00449 0.03219
O3 -0.26251 0.12037 -0.02682
O4 0.00262 -0.00111 -0.00057
O5 0.00147 -0.00101 0.00235
O6 0.00400 -0.00053 -0.00094
O7 -0.00336 -0.00703 -0.00826
O8 -0.00195 -0.00078 -0.00207
O9 0.00107 0.00722 -0.00607
O10 0.01821 -0.00262 0.00176
O11 0.00090 0.00139 0.00241
O12 0.00501 -0.00583 0.00510
O13 0.00596 -0.00142 0.00175
O14 0.00174 0.00083 -0.00193
O15 0.00199 -0.00235 0.00180
O16 -0.00297 -0.00074 0.00529
O17 -0.13939 -0.14542 0.00203
O18 0.00018 0.00231 -0.00243
O19 -0.00017 0.00098 -0.00138
O20 -0.00069 -0.00068 -0.00187
O21 -0.00126 0.00088 0.00252
O22 -0.00915 0.00582 0.00195
O23 -0.00118 0.00939 -0.00016
O24 -0.00184 0.00334 -0.00372
O25 -0.00090 -0.00254 0.00300
O26 -0.00047 0.00134 -0.00482
O27 0.00476 -0.00289 0.00079
O28 -0.00087 -0.00291 0.00291
O29 0.00096 -0.00101 0.00191
O30 -0.00892 0.00015 0.00070
O31 0.00873 0.00090 -0.00452
O32 0.00231 -0.00566 -0.00128
O33 0.00126 -0.00046 0.00200
O34 -0.00187 0.00119 -0.00045
O35 0.00059 -0.00135 0.00083
O36 0.00275 -0.00002 0.00039
Se1 0.00192 -0.01210 0.00062
Se2 -0.02239 -0.00449 0.00180
Se3 0.49268 0.02389 0.01002
Se4 -0.00508 0.00498 0.00024
Se5 -0.00349 0.00150 -0.00570
Se6 0.01076 0.00170 -0.00399
Se7 -0.00376 0.00365 0.00129
Se8 0.00359 -0.00195 0.01058
Se9 -0.00175 -0.00049 -0.00612
Se10 0.00299 -0.00349 -0.00332
Se11 -0.00470 0.00408 0.00370
Se12 -0.00028 0.00139 0.00123
Sr1 0.01988 0.00494 0.00131
Sr2 0.00215 -0.00200 -0.00151
Sr3 -0.01435 -0.01512 -0.00675
Sr4 -0.00128 0.00038 0.00133
Cd1 -0.02938 0.00819 0.01660
Cd2 -0.01340 -0.00682 -0.02667
Cd3 0.00274 -0.00194 -0.00155
Cd4 0.00002 0.00105 0.00056
Eu1 -0.00709 0.00273 -0.00084
Eu2 0.00250 0.00287 -0.00173
Eu3 0.00228 0.00644 0.00684
Eu4 -0.00359 0.00130 -0.00149

Se3 moved by 0.00624 0.01364 0.00004
O1 -0.00540 -0.00569 0.00343
O2 0.01973 0.06161 -0.02573
O3 0.00835 0.06112 0.00106
O4 -0.00077 0.00047 0.00665
O5 -0.00143 -0.00291 0.00216
O6 -0.00238 0.00090 -0.00113
O7 0.00502 0.00755 -0.00375
O8 -0.00335 0.00036 0.00134
O9 -0.00483 -0.00035 0.00249
O10 -0.00574 0.00536 -0.00048
O11 0.00009 0.00135 0.00204
O12 0.00334 0.00105 -0.00077
O13 -0.00129 0.00186 -0.00575
O14 0.00096 0.00082 -0.00133
O15 -0.00158 -0.00433 -0.00123
O16 0.00334 -0.00745 -0.00114
O17 0.20436 0.38825 0.00097
O18 -0.00223 -0.00128 0.00095
O19 -0.00090 -0.00148 -0.00092
O20 -0.00031 0.00232 0.00632
O21 0.00053 0.00178 0.00304
O22 -0.00093 0.00087 -0.00759
O23 -0.00253 -0.01053 -0.00070
O24 -0.00444 -0.00800 -0.00417
O25 0.00014 -0.00105 0.00100
O26 -0.00126 -0.00124 -0.00247
O27 0.00438 -0.00205 0.00151
O28 0.00022 -0.00478 0.00672
O29 0.00082 -0.00307 0.00215
O30 0.00296 0.00673 -0.00392
O31 0.00032 0.00832 -0.00002
O32 0.00360 -0.00544 -0.00148
O33 0.00012 -0.00127 0.00175
O34 -0.00058 0.00025 -0.00005
O35 0.00119 0.00215 -0.00066
O36 0.00069 0.00138 -0.00208
Se1 0.01391 0.01443 0.00345
Se2 0.01400 -0.00798 -0.00914
Se3 -0.24808 -0.55903 0.04251
Se4 -0.00347 0.00374 0.00023
Se5 -0.00227 -0.00524 0.00695
Se6 -0.00473 0.00043 0.00534
Se7 -0.00022 0.00385 0.00151
Se8 0.00418 0.00504 -0.00420
Se9 0.00027 -0.00140 -0.00285
Se10 0.00296 -0.00137 -0.00452
Se11 -0.00221 0.00598 0.00027
Se12 -0.00271 -0.00665 -0.00489
Sr1 -0.01823 0.02292 -0.01938
Sr2 0.00183 0.00075 -0.00102
Sr3 0.02028 0.02260 0.01161
Sr4 0.00109 0.00531 -0.00178
Cd1 0.00694 -0.00435 -0.00089
Cd2 0.00761 -0.00021 0.00571
Cd3 0.00052 -0.00989 -0.00665
Cd4 0.00315 -0.00041 -0.00232
Eu1 -0.00035 0.00087 0.00203
Eu2 -0.00469 0.01317 -0.00799
Eu3 -0.00689 0.00338 0.00881
Eu4 -0.00300 0.00046 -0.00096

Se3 moved by -0.00624 -0.01364 -0.00004
O1 0.00128 0.00222 0.00106
O2 -0.01952 -0.05784 0.02140
O3 -0.00755 -0.06187 -0.00164
O4 0.00135 -0.00260 -0.00144
O5 0.00081 -0.00212 0.00121
O6 0.00375 0.00265 -0.00199
O7 -0.00110 -0.00473 0.00046
O8 0.00227 0.00025 -0.00292
O9 0.00257 0.00157 -0.00033
O10 0.00548 -0.00262 0.00013
O11 0.00067 -0.00061 0.00028
O12 0.00006 -0.00152 -0.00208
O13 0.00302 -0.00333 0.00464
O14 0.00167 0.00109 -0.00283
O15 0.00227 -0.00040 0.00169
O16 -0.00257 0.00326 0.00714
O17 -0.18422 -0.35322 -0.00063
O18 0.00269 0.00320 -0.00237
O19 0.00113 0.00281 -0.00211
O20 0.00026 -0.00245 -0.00538
O21 -0.00306 -0.00025 0.00096
O22 -0.00738 0.00383 0.00524
O23 0.00077 0.01355 0.00173
O24 0.00356 0.00825 -0.00128
O25 -0.00025 -0.00075 0.00114
O26 -0.00116 0.00415 -0.00580
O27 0.00225 -0.00217 0.00087
O28 -0.00114 -0.00038 -0.00271
O29 -0.00020 0.00162 0.00106
O30 -0.00432 -0.00536 0.00195
O31 -0.00016 -0.00830 -0.00327
O32 -0.00082 0.00169 0.00100
O33 0.00056 0.00204 0.00197
O34 -0.00192 0.00207 -0.00069
O35 -0.00294 -0.00228 -0.00186
O36 0.00085 -0.00004 -0.00119
Se1 -0.00447 -0.01595 -0.00376
Se2 -0.01260 0.00570 0.00448
Se3 0.22361 0.52350 -0.03602
Se4 -0.00405 -0.00234 -0.00022
Se5 0.00206 0.00586 -0.00434
Se6 0.00852 -0.00379 -0.00850
Se7 -0.00296 0.00174 0.00155
Se8 -0.00505 -0.00323 0.00728
Se9 0.00052 -0.00099 -0.00043
Se10 0.00118 -0.00455 0.00095
Se11 -0.00318 0.00333 0.00552
Se12 0.00308 0.00400 0.00389
Sr1 0.01872 -0.02698 0.02011
Sr2 0.00087 -0.00293 -0.00087
Sr3 -0.01933 -0.02027 -0.01007
Sr4 -0.00176 -0.00157 0.00222
Cd1 -0.00775 0.00370 0.00327
Cd2 -0.00671 0.00461 -0.00664
Cd3 -0.00123 0.00881 0.00734
Cd4 0.00084 0.00227 0.00229
Eu1 -0.00221 0.00134 -0.00150
Eu2 0.00619 -0.01584 0.01085
Eu3 0.00910 -0.00712 -0.01008
Eu4 -0.00231 -0.00069 -0.00070

Se3 moved by 0.00225 0.00083 0.01481
O1 -0.00600 -0.00898 0.00400
O2 -0.02555 -0.00554 0.40263
O3 0.05606 -0.02093 0.06758
O4 0.00063 0.00003 -0.00011
O5 -0.00131 -0.00359 -0.00047
O6 -0.00083 0.00345 0.00023
O7 0.00803 -0.00332 0.00179
O8 0.00282 -0.00016 -0.00374
O9 0.00366 -0.00289 0.00705
O10 -0.00518 0.00172 -0.00048
O11 0.00020 -0.00182 -0.00245
O12 -0.00209 0.00285 -0.00663
O13 -0.00325 -0.00273 0.00381
O14 0.00218 0.00144 -0.00582
O15 0.00123 0.00025 -0.00019
O16 -0.00037 -0.00213 0.00917
O17 0.02369 0.03828 0.06076
O18 0.00588 0.00263 -0.00366
O19 0.00060 0.00199 -0.00393
O20 0.00079 0.00310 -0.00230
O21 -0.00561 0.00247 -0.00724
O22 -0.00361 -0.00269 -0.00125
O23 -0.00013 0.00046 0.00220
O24 0.00376 0.00108 0.00508
O25 0.00069 0.00076 -0.00160
O26 -0.00129 0.00260 -0.00501
O27 0.00307 -0.00207 -0.00143
O28 -0.00018 -0.00113 -0.00767
O29 -0.00058 0.00277 -0.00116
O30 0.00673 0.00158 -0.01296
O31 0.00437 0.00112 -0.00073
O32 0.00107 -0.00085 0.00406
O33 0.00051 -0.00028 0.00252
O34 -0.00337 0.00159 -0.00437
O35 -0.00675 0.00045 -0.00288
O36 -0.00355 0.00144 -0.00610
Se1 0.00728 0.00629 -0.01108
Se2 0.00024 -0.00622 -0.00210
Se3 -0.07458 0.01200 -0.56400
Se4 -0.00320 -0.00201 -0.00217
Se5 0.01223 0.00322 0.00487
Se6 0.00125 0.00399 -0.00588
Se7 -0.00241 -0.00011 0.00418
Se8 -0.01547 -0.00205 0.00429
Se9 0.00201 -0.00190 0.00502
Se10 0.00275 -0.00503 0.00716
Se11 -0.00199 0.00486 0.00540
Se12 -0.00445 -0.00987 0.01551
Sr1 -0.00040 -0.02290 0.00519
Sr2 0.00140 -0.00329 0.00333
Sr3 0.00316 0.00550 -0.00402
Sr4 -0.00096 0.00106 0.00276
Cd1 0.00494 0.00113 -0.01599
Cd2 0.01533 0.00538 0.01551
Cd3 -0.00286 0.00976 0.02673
Cd4 0.00192 0.00217 0.00537
Eu1 -0.00087 0.00153 -0.00578
Eu2 0.00643 -0.02584 0.00400
Eu3 -0.00545 0.01087 0.00966
Eu4 -0.00254 -0.00150 0.00333

Se3 moved by -0.00225 -0.00083 -0.01481
O1 0.00199 0.00568 0.00046
O2 0.02220 0.00160 -0.37089
O3 -0.05904 0.02131 -0.06805
O4 -0.00003 -0.00217 0.00521
O5 0.00072 -0.00142 0.00381
O6 0.00224 0.00009 -0.00332
O7 -0.00409 0.00585 -0.00502
O8 -0.00381 0.00086 0.00217
O9 -0.00589 0.00411 -0.00479
O10 0.00495 0.00099 0.00010
O11 0.00058 0.00251 0.00472
O12 0.00547 -0.00340 0.00374
O13 0.00496 0.00118 -0.00476
O14 0.00044 0.00045 0.00167
O15 -0.00048 -0.00495 0.00072
O16 0.00100 -0.00192 -0.00294
O17 -0.02696 -0.03923 -0.05721
O18 -0.00542 -0.00070 0.00225
O19 -0.00034 -0.00059 0.00087
O20 -0.00083 -0.00342 0.00312
O21 0.00305 -0.00100 0.01124
O22 -0.00475 0.00731 -0.00091
O23 -0.00158 0.00274 -0.00124
O24 -0.00467 -0.00079 -0.01052
O25 -0.00080 -0.00258 0.00375
O26 -0.00114 0.00038 -0.00335
O27 0.00353 -0.00213 0.00377
O28 -0.00074 -0.00391 0.01149
O29 0.00120 -0.00419 0.00437
O30 -0.00830 -0.00020 0.01102
O31 -0.00425 -0.00115 -0.00262
O32 0.00172 -0.00294 -0.00454
O33 0.00016 0.00107 0.00116
O34 0.00082 0.00078 0.00357
O35 0.00492 -0.00056 0.00037
O36 0.00505 -0.00010 0.00284
Se1 0.00223 -0.00791 0.01089
Se2 0.00101 0.00397 -0.00243
Se3 0.08125 -0.00432 0.53052
Se4 -0.00428 0.00341 0.00221
Se5 -0.01224 -0.00252 -0.00239
Se6 0.00272 -0.00722 0.00241
Se7 -0.00082 0.00571 -0.00117
Se8 0.01455 0.00373 -0.00133
Se9 -0.00123 -0.00047 -0.00826
Se10 0.00137 -0.00099 -0.01057
Se11 -0.00341 0.00440 0.00050
Se12 0.00504 0.00755 -0.01666
Sr1 0.00133 0.01847 -0.00370
Sr2 0.00130 0.00112 -0.00525
Sr3 -0.00268 -0.00350 0.00524
Sr4 0.00028 0.00267 -0.00222
Cd1 -0.00586 -0.00177 0.01828
Cd2 -0.01478 -0.00111 -0.01650
Cd3 0.00201 -0.01056 -0.02549
Cd4 0.00206 -0.00029 -0.00533
Eu1 -0.00170 0.00066 0.00625
Eu2 -0.00499 0.02296 -0.00137
Eu3 0.00774 -0.01485 -0.01086
Eu4 -0.00275 0.00124 -0.00498

Se4 moved by 0.01500 -0.00008 0.00000
O1 -0.00378 0.00032 0.00185
O2 -0.00026 0.00176 -0.00255
O3 -0.00008 0.00256 -0.00154
O4 0.00010 -0.00405 0.00108
O5 -0.00203 -0.00687 0.00284
O6 0.19110 0.07593 -0.13034
O7 0.00690 0.00700 -0.00173
O8 -0.00049 0.00028 -0.00072
O9 -0.00136 0.00012 0.00138
O10 0.00096 -0.00275 -0.00238
O11 0.00345 -0.00094 0.00142
O12 0.00724 0.00191 0.00760
O13 -0.00263 -0.00309 0.00215
O14 0.00081 0.00105 -0.00129
O15 -0.00034 -0.00174 0.00127
O16 -0.00440 -0.00148 -0.00737
O17 -0.00342 0.00074 0.00120
O18 -0.00026 0.00034 -0.00044
O19 -0.00135 0.00110 -0.00212
O20 -0.00203 0.00032 0.00144
O21 -0.00187 0.00112 0.00150
O22 -0.00715 0.00505 -0.00352
O23 -0.00659 0.00196 0.00042
O24 -0.00551 0.00392 -0.00166
O25 0.00203 -0.00127 0.00120
O26 -0.00607 -0.00407 0.00679
O27 0.00762 -0.00408 0.00197
O28 -0.00081 -0.00244 0.00006
O29 0.00157 0.00128 0.00136
O30 -0.00194 0.00219 -0.00124
O31 -0.00045 -0.00538 -0.00077
O32 0.07271 -0.04466 -0.01813
O33 0.23760 -0.04373 0.16253
O34 -0.00374 0.00375 -0.00269
O35 -0.00093 -0.00257 -0.00296
O36 0.00087 0.00000 -0.00132
Se1 0.01118 -0.00275 0.00142
Se2 0.00317 0.00790 -0.00088
Se3 0.00136 -0.00017 0.00181
Se4 -0.52779 0.01403 -0.01892
Se5 0.00067 0.00344 0.00054
Se6 0.00234 -0.00970 0.01389
Se7 -0.00185 0.00025 -0.00124
Se8 0.00007 0.00143 0.00072
Se9 -0.01020 0.00329 -0.00475
Se10 0.00441 -0.00398 -0.00019
Se11 -0.00387 0.01149 -0.00801
Se12 0.00067 -0.00198 -0.00005
Sr1 0.02931 -0.01355 -0.00962
Sr2 0.00297 -0.00119 -0.00072
Sr3 0.01281 0.00527 -0.00703
Sr4 0.01093 0.00308 0.00939
Cd1 -0.00997 0.00551 0.00027
Cd2 0.00025 0.00001 0.00032
Cd3 -0.00014 -0.00173 0.00178
Cd4 0.00100 0.00295 0.00023
Eu1 0.00666 0.01584 0.00342
Eu2 -0.00159 -0.00641 0.00106
Eu3 -0.00362 -0.01654 0.00078
Eu4 -0.00419 -0.00009 0.00051

Se4 moved by -0.01500 0.00008 0.00000
O1 -0.00033 -0.00375 0.00273
O2 -0.00008 0.00099 -0.00147
O3 -0.00040 -0.00314 0.00065
O4 0.00049 0.00191 0.00413
O5 0.00141 0.00181 0.00054
O6 -0.19380 -0.07795 0.13482
O7 -0.00299 -0.00429 -0.00156
O8 -0.00053 0.00037 -0.00089
O9 -0.00087 0.00115 0.00080
O10 -0.00116 0.00546 0.00204
O11 -0.00268 0.00163 0.00087
O12 -0.00375 -0.00247 -0.01047
O13 0.00435 0.00156 -0.00319
O14 0.00181 0.00084 -0.00281
O15 0.00102 -0.00298 -0.00079
O16 0.00514 -0.00258 0.01332
O17 0.00121 -0.00022 0.00212
O18 0.00074 0.00160 -0.00100
O19 0.00158 0.00026 -0.00091
O20 0.00199 -0.00050 -0.00057
O21 -0.00069 0.00039 0.00248
O22 -0.00124 -0.00030 0.00124
O23 0.00495 0.00109 0.00059
O24 0.00468 -0.00374 -0.00384
O25 -0.00214 -0.00054 0.00094
O26 0.00368 0.00695 -0.01492
O27 -0.00093 -0.00016 0.00040
O28 -0.00013 -0.00263 0.00383
O29 -0.00095 -0.00274 0.00189
O30 0.00053 -0.00079 -0.00067
O31 0.00060 0.00547 -0.00251
O32 -0.06984 0.04010 0.01723
O33 -0.24694 0.04760 -0.17270
O34 0.00117 -0.00140 0.00189
O35 -0.00083 0.00249 0.00047
O36 0.00067 0.00133 -0.00193
Se1 -0.00170 0.00135 -0.00175
Se2 -0.00178 -0.01019 -0.00376
Se3 -0.00134 0.00047 0.00106
Se4 0.53374 -0.00897 0.02583
Se5 -0.00079 -0.00280 0.00203
Se6 0.00150 0.00623 -0.01697
Se7 -0.00130 0.00535 0.00420
Se8 -0.00100 0.00029 0.00235
Se9 0.01096 -0.00561 0.00158
Se10 -0.00024 -0.00198 -0.00330
Se11 -0.00156 -0.00212 0.01365
Se12 -0.00028 -0.00058 -0.00091
Sr1 -0.02793 0.00882 0.01057
Sr2 -0.00025 -0.00101 -0.00117
Sr3 -0.01241 -0.00337 0.00860
Sr4 -0.01167 0.00063 -0.00913
Cd1 0.00886 -0.00599 0.00216
Cd2 0.00058 0.00431 -0.00134
Cd3 -0.00059 0.00080 -0.00091
Cd4 0.00296 -0.00106 -0.00026
Eu1 -0.00940 -0.01359 -0.00287
Eu2 0.00319 0.00363 0.00161
Eu3 0.00592 0.01269 -0.00182
Eu4 -0.00115 -0.00016 -0.00217

Se4 moved by 0.00624 0.01364 0.00004
O1 -0.00089 -0.00144 0.00253
O2 0.00066 -0.00104 -0.00072
O3 0.00586 -0.00376 -0.00131
O4 -0.00056 -0.00379 0.00060
O5 -0.00209 -0.00706 0.00173
O6 0.15508 0.13740 -0.13912
O7 0.01015 0.00676 0.00239
O8 -0.00023 -0.00144 -0.00116
O9 -0.00287 -0.00238 -0.00015
O10 -0.00420 -0.00761 -0.00306
O11 0.00113 -0.00090 0.00047
O12 0.00335 0.00121 -0.00108
O13 -0.00586 -0.00685 0.00510
O14 0.00021 0.00202 0.00179
O15 -0.00114 0.00067 0.00465
O16 -0.00188 0.00396 -0.00243
O17 -0.00277 -0.00201 0.00098
O18 0.00030 0.00102 -0.00039
O19 -0.00001 0.00186 -0.00131
O20 -0.00050 -0.00052 0.00063
O21 -0.00104 0.00031 0.00245
O22 -0.00540 0.00450 -0.00129
O23 -0.00366 0.00508 0.00070
O24 0.00223 0.00444 -0.00286
O25 0.00155 0.00082 -0.00006
O26 -0.00584 0.00334 0.00424
O27 0.00391 -0.00395 0.00353
O28 -0.00049 -0.00427 -0.00048
O29 0.00172 0.00551 0.00095
O30 -0.00010 -0.00200 0.00001
O31 -0.00511 -0.01471 -0.00099
O32 -0.01258 0.26066 0.09561
O33 0.05998 0.04370 0.03747
O34 -0.00099 0.00358 0.00025
O35 -0.00182 -0.00965 -0.00706
O36 0.00016 -0.00108 -0.00166
Se1 0.00603 -0.00368 -0.00153
Se2 0.01178 0.01337 0.00272
Se3 -0.00328 0.00484 -0.00059
Se4 -0.21190 -0.49726 0.01474
Se5 0.00285 0.00974 -0.00071
Se6 -0.00080 -0.01239 0.00741
Se7 -0.00264 -0.00333 -0.00830
Se8 -0.00113 0.00220 0.00185
Se9 -0.00150 -0.00168 0.00415
Se10 0.00179 -0.00356 -0.00139
Se11 -0.00104 0.01099 -0.00508
Se12 0.00119 0.00041 -0.00191
Sr1 0.00113 -0.00728 -0.00043
Sr2 0.00203 -0.00235 -0.00187
Sr3 0.01818 0.00157 -0.00440
Sr4 0.00509 0.00045 0.00453
Cd1 -0.01066 0.02784 -0.01102
Cd2 -0.00135 0.00621 0.00156
Cd3 -0.00147 0.00134 0.00011
Cd4 0.00198 0.00440 -0.00038
Eu1 0.02353 0.02263 0.00583
Eu2 -0.01004 -0.00112 0.01835
Eu3 -0.01307 0.01590 -0.02423
Eu4 -0.00291 -0.00162 -0.00034

Se4 moved by -0.00624 -0.01364 -0.00004
O1 -0.00323 -0.00188 0.00201
O2 -0.00099 0.00377 -0.00331
O3 -0.00633 0.00314 0.00043
O4 0.00115 0.00160 0.00471
O5 0.00147 0.00205 0.00163
O6 -0.16268 -0.14108 0.14930
O7 -0.00628 -0.00411 -0.00568
O8 -0.00079 0.00208 -0.00046
O9 0.00058 0.00367 0.00228
O10 0.00404 0.01039 0.00276
O11 -0.00035 0.00157 0.00180
O12 0.00010 -0.00180 -0.00187
O13 0.00760 0.00531 -0.00617
O14 0.00241 -0.00013 -0.00590
O15 0.00183 -0.00538 -0.00414
O16 0.00254 -0.00801 0.00851
O17 0.00056 0.00249 0.00231
O18 0.00018 0.00094 -0.00106
O19 0.00024 -0.00048 -0.00175
O20 0.00044 0.00030 0.00025
O21 -0.00151 0.00119 0.00154
O22 -0.00298 0.00022 -0.00095
O23 0.00186 -0.00200 0.00031
O24 -0.00314 -0.00415 -0.00257
O25 -0.00165 -0.00262 0.00221
O26 0.00347 -0.00026 -0.01252
O27 0.00275 -0.00026 -0.00115
O28 -0.00044 -0.00081 0.00432
O29 -0.00109 -0.00691 0.00227
O30 -0.00129 0.00336 -0.00190
O31 0.00523 0.01467 -0.00224
O32 0.01335 -0.24389 -0.08594
O33 -0.05839 -0.04227 -0.03263
O34 -0.00157 -0.00118 -0.00107
O35 0.00005 0.00949 0.00449
O36 0.00136 0.00242 -0.00163
Se1 0.00358 0.00214 0.00121
Se2 -0.01050 -0.01561 -0.00748
Se3 0.00328 -0.00452 0.00348
Se4 0.21446 0.48441 -0.03930
Se5 -0.00296 -0.00905 0.00333
Se6 0.00472 0.00901 -0.01069
Se7 -0.00055 0.00890 0.01124
Se8 0.00021 -0.00051 0.00126
Se9 0.00225 -0.00064 -0.00736
Se10 0.00237 -0.00242 -0.00206
Se11 -0.00433 -0.00165 0.01080
Se12 -0.00079 -0.00294 0.00093
Sr1 -0.00032 0.00285 0.00163
Sr2 0.00068 0.00015 -0.00003
Sr3 -0.01765 0.00053 0.00585
Sr4 -0.00565 0.00340 -0.00399
Cd1 0.00970 -0.02860 0.01375
Cd2 0.00223 -0.00195 -0.00262
Cd3 0.00073 -0.00224 0.00077
Cd4 0.00201 -0.00251 0.00035
Eu1 -0.02584 -0.02024 -0.00518
Eu2 0.01144 -0.00166 -0.01556
Eu3 0.01491 -0.01966 0.02277
Eu4 -0.00242 0.00134 -0.00128

Se4 moved by 0.00225 0.00083 0.01481
O1 -0.00688 0.00047 0.00550
O2 0.00010 0.00077 -0.00049
O3 -0.00150 0.00045 0.00320
O4 -0.00238 -0.00624 0.00795
O5 0.00003 -0.00165 0.00175
O6 -0.10710 -0.07499 0.16654
O7 -0.00395 0.00112 -0.00681
O8 -0.00080 -0.00068 -0.00351
O9 -0.00333 0.00192 -0.00107
O10 0.00244 0.00188 0.00656
O11 0.00248 -0.00628 -0.00535
O12 0.00513 -0.00397 -0.00286
O13 0.00546 0.00251 -0.00407
O14 0.00193 0.00042 -0.01151
O15 0.00163 -0.00177 -0.00424
O16 0.00033 0.00074 0.00757
O17 -0.00066 0.00012 0.00358
O18 0.00078 0.00144 -0.00292
O19 -0.00114 0.00176 -0.00429
O20 -0.00093 -0.00172 -0.00063
O21 -0.00176 0.00089 -0.00120
O22 -0.00694 0.00316 -0.00369
O23 -0.00683 0.00422 0.00568
O24 0.00536 -0.00131 0.00437
O25 0.00402 0.00068 -0.00392
O26 0.00069 0.00283 -0.00019
O27 0.00564 -0.00008 -0.00170
O28 0.00000 -0.00241 -0.00474
O29 0.00030 -0.00011 -0.00455
O30 -0.00048 0.00236 -0.00215
O31 0.00129 -0.00193 0.00288
O32 -0.01052 0.11703 0.10846
O33 0.19500 -0.03785 0.23058
O34 -0.00539 0.00578 -0.00568
O35 -0.00132 -0.00141 -0.00405
O36 -0.00141 0.00164 -0.00597
Se1 0.00740 -0.00353 -0.01069
Se2 0.00056 0.00507 -0.01310
Se3 -0.00026 0.00077 -0.00082
Se4 -0.09175 0.01086 -0.54539
Se5 0.00013 -0.00047 0.00721
Se6 0.01119 -0.00038 0.00466
Se7 -0.00382 -0.00084 0.01557
Se8 0.00018 0.00039 0.00497
Se9 -0.00504 0.00663 0.01652
Se10 0.00534 -0.00578 0.00397
Se11 -0.00651 0.00241 0.00548
Se12 -0.00077 -0.00107 0.00344
Sr1 -0.00581 -0.00029 -0.00573
Sr2 -0.00012 -0.00078 0.00404
Sr3 -0.00917 0.00141 -0.00263
Sr4 0.01916 0.00762 0.01744
Cd1 0.00602 -0.02111 0.00544
Cd2 0.00067 0.00465 -0.00442
Cd3 -0.00013 -0.00167 0.00619
Cd4 0.00396 0.00077 0.00396
Eu1 0.00985 0.00926 -0.00261
Eu2 -0.00845 0.01105 0.01530
Eu3 0.00012 -0.03353 -0.00457
Eu4 -0.00204 -0.00124 0.00677

Se4 moved by -0.00225 -0.00083 -0.01481
O1 0.00281 -0.00383 -0.00100
O2 -0.00043 0.00196 -0.00351
O3 0.00100 -0.00102 -0.00412
O4 0.00302 0.00412 -0.00282
O5 -0.00064 -0.00335 0.00160
O6 0.10183 0.07234 -0.16461
O7 0.00777 0.00152 0.00354
O8 -0.00022 0.00136 0.00193
O9 0.00112 -0.00064 0.00328
O10 -0.00259 0.00086 -0.00694
O11 -0.00173 0.00705 0.00769
O12 -0.00174 0.00337 -0.00003
O13 -0.00377 -0.00408 0.00309
O14 0.00072 0.00148 0.00737
O15 -0.00087 -0.00294 0.00474
O16 0.00060 -0.00478 -0.00130
O17 -0.00158 0.00036 -0.00029
O18 -0.00031 0.00050 0.00150
O19 0.00138 -0.00039 0.00125
O20 0.00088 0.00153 0.00150
O21 -0.00080 0.00062 0.00519
O22 -0.00145 0.00154 0.00152
O23 0.00509 -0.00116 -0.00473
O24 -0.00629 0.00160 -0.00981
O25 -0.00419 -0.00251 0.00613
O26 -0.00308 0.00012 -0.00817
O27 0.00097 -0.00415 0.00406
O28 -0.00094 -0.00268 0.00862
O29 0.00034 -0.00133 0.00774
O30 -0.00093 -0.00097 0.00025
O31 -0.00116 0.00197 -0.00618
O32 0.01254 -0.11534 -0.10831
O33 -0.21316 0.04308 -0.24536
O34 0.00287 -0.00346 0.00489
O35 -0.00046 0.00126 0.00155
O36 0.00296 -0.00031 0.00273
Se1 0.00215 0.00201 0.01046
Se2 0.00076 -0.00728 0.00858
Se3 0.00030 -0.00044 0.00368
Se4 0.11048 -0.01336 0.55832
Se5 -0.00024 0.00115 -0.00468
Se6 -0.00715 -0.00292 -0.00807
Se7 0.00057 0.00640 -0.01253
Se8 -0.00113 0.00132 -0.00193
Se9 0.00583 -0.00905 -0.01999
Se10 -0.00122 -0.00017 -0.00745
Se11 0.00116 0.00687 0.00037
Se12 0.00118 -0.00150 -0.00441
Sr1 0.00670 -0.00409 0.00702
Sr2 0.00284 -0.00141 -0.00597
Sr3 0.00977 0.00063 0.00397
Sr4 -0.01999 -0.00385 -0.01703
Cd1 -0.00713 0.02048 -0.00297
Cd2 0.00017 -0.00046 0.00343
Cd3 -0.00058 0.00075 -0.00537
Cd4 0.00000 0.00107 -0.00397
Eu1 -0.01252 -0.00713 0.00308
Eu2 0.00984 -0.01366 -0.01261
Eu3 0.00201 0.02991 0.00357
Eu4 -0.00326 0.00103 -0.00845

Se5 moved by 0.01500 -0.00008 0.00000
O1 -0.00265 -0.00228 0.00299
O2 -0.00510 0.00124 -0.00911
O3 -0.00413 0.00146 -0.00223
O4 -0.00006 -0.00044 0.00368
O5 -0.00168 -0.00229 0.00129
O6 -0.00137 0.00090 -0.00019
O7 -0.00090 0.00034 -0.00186
O8 -0.00481 0.00017 -0.00230
O9 -0.00748 0.00360 0.00245
O10 -0.00173 0.00192 -0.00011
O11 -0.00164 0.00040 0.00154
O12 0.00082 0.00009 -0.00201
O13 0.20134 0.06349 -0.14300
O14 0.00082 -0.00387 -0.00315
O15 0.00306 -0.00582 -0.00048
O16 0.00043 -0.00159 0.00195
O17 0.00049 0.00331 -0.00062
O18 -0.00144 0.00338 -0.00075
O19 -0.00179 -0.00375 -0.00019
O20 0.00255 -0.00026 0.00129
O21 0.00257 0.00202 0.01103
O22 -0.00708 0.00609 -0.00229
O23 -0.00046 0.00114 0.00096
O24 -0.00125 -0.00128 -0.00231
O25 -0.00102 0.00022 0.00064
O26 -0.00149 0.00177 -0.00580
O27 0.00116 -0.00003 -0.00035
O28 -0.00585 -0.00593 0.01230
O29 -0.00063 -0.00721 0.00195
O30 0.00154 0.00036 -0.00044
O31 0.00149 0.00225 -0.00129
O32 0.00152 -0.00400 -0.00205
O33 0.00016 -0.00032 0.00189
O34 0.00317 -0.00095 0.00072
O35 0.06397 -0.02876 -0.01147
O36 0.22684 -0.03977 0.17103
Se1 0.00516 -0.00004 -0.00109
Se2 0.00121 -0.00460 -0.00681
Se3 0.00342 -0.00371 0.01342
Se4 -0.00302 0.00356 -0.00007
Se5 -0.49873 0.00961 -0.02415
Se6 0.00482 -0.00135 -0.00049
Se7 0.00057 0.01578 0.00318
Se8 0.00730 -0.00183 0.00410
Se9 0.00111 -0.00161 -0.00092
Se10 0.00164 0.00392 -0.01334
Se11 -0.00071 0.00371 0.00416
Se12 -0.01111 0.00071 -0.00671
Sr1 0.00084 -0.00330 0.00151
Sr2 0.00101 -0.00378 -0.00100
Sr3 -0.00820 0.00098 0.00336
Sr4 -0.00116 0.00402 0.00050
Cd1 0.01113 0.00400 -0.00637
Cd2 0.00222 0.00197 -0.00052
Cd3 0.01499 -0.00521 -0.00372
Cd4 0.01261 0.00078 0.00794
Eu1 -0.00422 -0.00676 -0.00137
Eu2 0.00936 0.01289 0.00414
Eu3 -0.00056 -0.00186 0.00021
Eu4 -0.00899 -0.01345 0.00035

Se5 moved by -0.01500 0.00008 0.00000
O1 -0.00143 -0.00108 0.00152
O2 0.00470 0.00147 0.00521
O3 0.00365 -0.00207 0.00139
O4 0.00068 -0.00172 0.00149
O5 0.00110 -0.00270 0.00206
O6 0.00281 0.00261 -0.00291
O7 0.00473 0.00223 -0.00143
O8 0.00373 0.00050 0.00067
O9 0.00516 -0.00223 -0.00021
O10 0.00164 0.00082 -0.00025
O11 0.00241 0.00029 0.00074
O12 0.00257 -0.00063 -0.00083
O13 -0.19439 -0.06005 0.13315
O14 0.00183 0.00577 -0.00099
O15 -0.00226 0.00119 0.00097
O16 0.00025 -0.00252 0.00420
O17 -0.00278 -0.00290 0.00393
O18 0.00196 -0.00135 -0.00073
O19 0.00206 0.00519 -0.00289
O20 -0.00260 0.00007 -0.00044
O21 -0.00522 -0.00052 -0.00708
O22 -0.00130 -0.00141 0.00009
O23 -0.00129 0.00196 0.00003
O24 0.00036 0.00159 -0.00313
O25 0.00090 -0.00206 0.00153
O26 -0.00093 0.00116 -0.00253
O27 0.00550 -0.00422 0.00275
O28 0.00489 0.00091 -0.00862
O29 0.00124 0.00572 0.00127
O30 -0.00296 0.00102 -0.00146
O31 -0.00137 -0.00222 -0.00202
O32 0.00124 0.00019 0.00152
O33 0.00052 0.00108 0.00180
O34 -0.00578 0.00332 -0.00153
O35 -0.06568 0.02954 0.00931
O36 -0.21668 0.03845 -0.16135
Se1 0.00437 -0.00151 0.00080
Se2 0.00005 0.00237 0.00227
Se3 -0.00335 0.00415 -0.01075
Se4 -0.00448 -0.00205 0.00008
Se5 0.48513 -0.01227 0.02227
Se6 -0.00088 -0.00191 -0.00288
Se7 -0.00391 -0.01011 -0.00013
Se8 -0.00816 0.00339 -0.00099
Se9 -0.00032 -0.00073 -0.00236
Se10 0.00253 -0.00999 0.01011
Se11 -0.00473 0.00555 0.00171
Se12 0.01159 -0.00329 0.00572
Sr1 0.00004 -0.00108 -0.00030
Sr2 0.00172 0.00151 -0.00093
Sr3 0.00882 0.00091 -0.00184
Sr4 0.00048 -0.00030 0.00000
Cd1 -0.01210 -0.00446 0.00871
Cd2 -0.00140 0.00227 -0.00051
Cd3 -0.01587 0.00446 0.00464
Cd4 -0.00868 0.00110 -0.00777
Eu1 0.00147 0.00892 0.00197
Eu2 -0.00774 -0.01576 -0.00145
Eu3 0.00271 -0.00192 -0.00135
Eu4 0.00349 0.01332 -0.00217

Se5 moved by 0.00624 0.01364 0.00004
O1 -0.00213 -0.00166 0.00278
O2 -0.00278 0.00591 -0.00618
O3 -0.00237 0.00139 -0.00132
O4 -0.00023 0.00045 0.00646
O5 -0.00036 -0.00079 0.00204
O6 -0.00374 -0.00490 0.00368
O7 -0.00086 -0.00137 -0.00215
O8 -0.00292 0.00219 -0.00143
O9 -0.00229 0.00906 -0.00122
O10 -0.00158 0.00442 0.00453
O11 -0.00048 -0.00025 0.00085
O12 0.00167 -0.00102 -0.00086
O13 0.14456 0.10778 -0.13249
O14 -0.00001 -0.00084 -0.00439
O15 -0.00268 -0.01165 -0.00144
O16 0.00104 -0.00439 0.00419
O17 0.00347 0.00398 0.00277
O18 0.00378 0.00196 -0.00092
O19 -0.00155 -0.00333 -0.00129
O20 0.00071 -0.00110 -0.00008
O21 0.00012 0.00161 0.00233
O22 -0.00139 0.00106 -0.00199
O23 -0.00004 -0.00110 0.00100
O24 -0.00262 -0.00322 -0.00397
O25 0.00010 -0.00422 0.00243
O26 -0.00132 0.00054 -0.00691
O27 0.00349 0.00036 0.00142
O28 -0.00579 0.00094 0.00956
O29 -0.00449 -0.01575 0.00076
O30 0.00097 0.00188 -0.00208
O31 0.00188 0.00611 -0.00207
O32 0.00068 -0.01073 -0.00600
O33 -0.00040 -0.00150 0.00186
O34 -0.00079 -0.00022 0.00212
O35 -0.00697 0.24330 0.06737
O36 0.05808 0.04156 0.03344
Se1 0.00419 0.00119 0.00014
Se2 -0.00126 -0.00683 -0.01185
Se3 0.00034 -0.00650 0.00953
Se4 -0.00057 0.00998 -0.00168
Se5 -0.20091 -0.44872 0.04364
Se6 0.00077 0.00370 -0.00295
Se7 0.00967 0.02098 0.00884
Se8 0.00063 -0.00269 0.00364
Se9 0.00195 0.00119 -0.00269
Se10 0.00393 0.00246 -0.00953
Se11 -0.00308 0.00334 0.00327
Se12 -0.00270 -0.00137 0.00392
Sr1 -0.00017 -0.00131 0.00065
Sr2 -0.00061 0.00229 0.00069
Sr3 -0.00927 0.02114 -0.01030
Sr4 -0.00020 0.00501 -0.00008
Cd1 0.02021 0.00080 -0.00671
Cd2 0.00158 0.00097 -0.00168
Cd3 0.00076 -0.00482 0.00006
Cd4 0.00566 -0.00086 0.00282
Eu1 -0.01320 -0.00086 0.01844
Eu2 0.02519 0.01918 0.00606
Eu3 0.00058 -0.00326 -0.00046
Eu4 -0.01620 0.01853 -0.02649

Se5 moved by -0.00624 -0.01364 -0.00004
O1 -0.00196 -0.00172 0.00176
O2 0.00246 -0.00322 0.00221
O3 0.00190 -0.00199 0.00045
O4 0.00085 -0.00261 -0.00128
O5 -0.00023 -0.00422 0.00133
O6 0.00515 0.00842 -0.00675
O7 0.00470 0.00401 -0.00113
O8 0.00199 -0.00155 -0.00022
O9 0.00006 -0.00780 0.00338
O10 0.00146 -0.00169 -0.00492
O11 0.00124 0.00100 0.00146
O12 0.00172 0.00050 -0.00197
O13 -0.13560 -0.10548 0.12060
O14 0.00266 0.00281 0.00015
O15 0.00344 0.00697 0.00189
O16 -0.00038 0.00032 0.00194
O17 -0.00571 -0.00354 0.00055
O18 -0.00331 -0.00005 -0.00053
O19 0.00182 0.00471 -0.00175
O20 -0.00077 0.00096 0.00095
O21 -0.00274 -0.00011 0.00167
O22 -0.00702 0.00366 -0.00023
O23 -0.00170 0.00419 0.00000
O24 0.00178 0.00349 -0.00143
O25 -0.00023 0.00244 -0.00028
O26 -0.00111 0.00240 -0.00135
O27 0.00317 -0.00467 0.00099
O28 0.00482 -0.00616 -0.00575
O29 0.00513 0.01438 0.00242
O30 -0.00242 -0.00052 0.00021
O31 -0.00178 -0.00615 -0.00119
O32 0.00210 0.00703 0.00558
O33 0.00111 0.00226 0.00187
O34 -0.00177 0.00256 -0.00294
O35 0.00603 -0.26544 -0.07861
O36 -0.05740 -0.04098 -0.03780
Se1 0.00533 -0.00271 -0.00046
Se2 0.00259 0.00465 0.00734
Se3 -0.00032 0.00691 -0.00675
Se4 -0.00695 -0.00855 0.00163
Se5 0.19377 0.46886 -0.02042
Se6 0.00320 -0.00703 -0.00040
Se7 -0.01284 -0.01537 -0.00566
Se8 -0.00162 0.00444 -0.00053
Se9 -0.00117 -0.00360 -0.00058
Se10 0.00017 -0.00848 0.00619
Se11 -0.00236 0.00597 0.00254
Se12 0.00315 -0.00125 -0.00500
Sr1 0.00106 -0.00310 0.00054
Sr2 0.00330 -0.00453 -0.00258
Sr3 0.00977 -0.01904 0.01157
Sr4 -0.00050 -0.00128 0.00059
Cd1 -0.02128 -0.00145 0.00918
Cd2 -0.00075 0.00327 0.00065
Cd3 -0.00151 0.00394 0.00083
Cd4 -0.00186 0.00260 -0.00292
Eu1 0.01074 0.00304 -0.01805
Eu2 -0.02406 -0.02220 -0.00344
Eu3 0.00156 -0.00049 -0.00073
Eu4 0.01119 -0.01884 0.02521

Se5 moved by 0.00225 0.00083 0.01481
O1 -0.00085 -0.00040 -0.00078
O2 -0.00134 0.00326 0.00119
O3 -0.00191 0.00016 -0.00242
O4 0.00036 -0.00149 -0.00843
O5 -0.00168 -0.00275 -0.00096
O6 0.00411 0.00649 -0.00527
O7 0.00307 0.00213 0.00040
O8 -0.00789 0.00460 0.00600
O9 0.00675 -0.00510 0.00978
O10 0.00116 0.00166 -0.00551
O11 0.00016 -0.00103 0.00018
O12 0.00119 0.00007 -0.00486
O13 -0.09816 -0.05720 0.16260
O14 -0.00329 -0.00975 0.00391
O15 0.00278 -0.00267 0.00636
O16 0.00037 -0.00349 0.00485
O17 -0.00601 -0.00025 -0.00174
O18 -0.00406 0.00263 0.00351
O19 0.00066 0.00174 -0.00143
O20 0.00174 -0.00608 -0.00309
O21 0.00154 -0.00153 0.00135
O22 -0.00339 0.00166 0.00214
O23 -0.00130 0.00185 -0.00235
O24 -0.00212 0.00228 -0.00462
O25 -0.00014 0.00092 -0.00054
O26 -0.00093 0.00214 -0.01138
O27 -0.00068 0.00272 -0.00441
O28 0.00124 -0.00088 0.00608
O29 0.00082 -0.00192 0.00656
O30 0.00489 0.00276 -0.00732
O31 -0.00006 0.00114 -0.00859
O32 0.00100 -0.00289 -0.00271
O33 -0.00176 0.00129 -0.00272
O34 0.00157 0.00305 -0.00355
O35 -0.00587 0.09019 0.08605
O36 0.20815 -0.03976 0.25173
Se1 0.00483 -0.00191 0.00341
Se2 -0.00110 -0.00558 0.01309
Se3 0.00738 0.00220 0.00589
Se4 -0.00422 -0.00022 0.00608
Se5 -0.10964 0.02145 -0.54796
Se6 0.00092 -0.00142 -0.00479
Se7 0.00090 0.01056 -0.01433
Se8 0.00116 -0.00158 -0.01235
Se9 -0.00050 -0.00141 0.00250
Se10 -0.00270 -0.00503 0.00094
Se11 0.00136 0.00155 0.00905
Se12 -0.00725 0.00614 0.01753
Sr1 0.00051 -0.00240 0.00546
Sr2 0.00091 0.00163 -0.00390
Sr3 0.00674 -0.01638 0.00488
Sr4 0.00117 0.00199 0.00485
Cd1 -0.01758 -0.00082 0.00382
Cd2 -0.00176 0.00229 0.00463
Cd3 -0.00309 0.00077 -0.00589
Cd4 0.02336 0.00700 0.01939
Eu1 -0.01090 0.01612 0.01590
Eu2 0.01123 0.00557 -0.00205
Eu3 0.00215 -0.00285 0.00667
Eu4 -0.00396 -0.03323 -0.00280

Se5 moved by -0.00225 -0.00083 -0.01481
O1 -0.00323 -0.00295 0.00528
O2 0.00086 -0.00055 -0.00526
O3 0.00142 -0.00075 0.00150
O4 0.00022 -0.00068 0.01363
O5 0.00107 -0.00226 0.00432
O6 -0.00266 -0.00293 0.00210
O7 0.00081 0.00053 -0.00368
O8 0.00687 -0.00394 -0.00758
O9 -0.00896 0.00634 -0.00760
O10 -0.00136 0.00109 0.00515
O11 0.00062 0.00176 0.00213
O12 0.00221 -0.00061 0.00203
O13 0.10775 0.06137 -0.17007
O14 0.00584 0.01160 -0.00799
O15 -0.00205 -0.00203 -0.00585
O16 0.00031 -0.00060 0.00126
O17 0.00381 0.00072 0.00502
O18 0.00452 -0.00068 -0.00491
O19 -0.00041 -0.00037 -0.00161
O20 -0.00176 0.00583 0.00392
O21 -0.00415 0.00308 0.00270
O22 -0.00495 0.00301 -0.00432
O23 -0.00044 0.00122 0.00331
O24 0.00120 -0.00200 -0.00085
O25 0.00002 -0.00273 0.00270
O26 -0.00149 0.00082 0.00305
O27 0.00727 -0.00693 0.00676
O28 -0.00220 -0.00418 -0.00216
O29 -0.00020 0.00047 -0.00329
O30 -0.00624 -0.00137 0.00537
O31 0.00015 -0.00113 0.00537
O32 0.00179 -0.00085 0.00219
O33 0.00244 -0.00052 0.00639
O34 -0.00407 -0.00069 0.00274
O35 0.00452 -0.09392 -0.08846
O36 -0.18777 0.03666 -0.23487
Se1 0.00471 0.00038 -0.00366
Se2 0.00248 0.00339 -0.01771
Se3 -0.00742 -0.00186 -0.00294
Se4 -0.00330 0.00167 -0.00603
Se5 0.08259 -0.01826 0.53650
Se6 0.00299 -0.00191 0.00144
Se7 -0.00411 -0.00498 0.01720
Se8 -0.00211 0.00328 0.01534
Se9 0.00127 -0.00096 -0.00579
Se10 0.00677 -0.00093 -0.00442
Se11 -0.00673 0.00772 -0.00319
Se12 0.00760 -0.00862 -0.01829
Sr1 0.00037 -0.00199 -0.00421
Sr2 0.00179 -0.00379 0.00195
Sr3 -0.00615 0.01848 -0.00345
Sr4 -0.00184 0.00178 -0.00435
Cd1 0.01644 0.00025 -0.00120
Cd2 0.00258 0.00194 -0.00565
Cd3 0.00229 -0.00168 0.00670
Cd4 -0.01927 -0.00513 -0.01932
Eu1 0.00841 -0.01413 -0.01534
Eu2 -0.00966 -0.00829 0.00483
Eu3 -0.00005 -0.00097 -0.00780
Eu4 -0.00137 0.03275 0.00097

Se6 moved by 0.01500 -0.00008 0.00000
O1 -0.00211 -0.00253 0.00305
O2 0.00412 0.00068 -0.00309
O3 0.00532 -0.00426 -0.00501
O4 -0.00033 -0.00100 0.00271
O5 -0.00020 -0.00328 0.00174
O6 -0.00463 0.00401 -0.00671
O7 0.11787 0.11193 0.02146
O8 -0.00210 -0.00704 -0.00023
O9 -0.00123 -0.00382 0.00224
O10 -0.00153 0.00121 -0.00097
O11 0.00196 0.00089 0.00481
O12 0.00273 -0.00029 -0.00116
O13 -0.00286 -0.00042 -0.00060
O14 -0.00125 0.00080 0.00265
O15 -0.01434 0.00150 -0.00114
O16 0.06104 0.00242 -0.05064
O17 0.00211 0.00739 0.00630
O18 0.00362 -0.00463 0.00060
O19 -0.00239 -0.00161 -0.00220
O20 -0.00126 -0.00020 -0.00175
O21 -0.00636 0.00485 -0.00608
O22 0.29090 -0.11950 0.02673
O23 -0.00012 0.00072 0.00141
O24 -0.00206 -0.00292 -0.00021
O25 0.00557 -0.00153 -0.00018
O26 -0.00065 0.00111 -0.00398
O27 0.00405 -0.00231 0.00161
O28 -0.00071 -0.00109 0.00244
O29 -0.00306 -0.00112 0.00248
O30 0.00085 0.00241 -0.00393
O31 -0.00043 -0.00001 -0.00160
O32 0.00115 -0.00014 -0.00227
O33 -0.00090 0.00110 -0.00018
O34 -0.00290 0.00216 -0.00010
O35 -0.00157 0.00345 -0.00061
O36 -0.00063 0.00113 -0.00179
Se1 0.00351 0.00170 -0.00423
Se2 0.00267 -0.00131 -0.00183
Se3 -0.00877 -0.00313 0.00217
Se4 -0.00326 -0.00245 0.00935
Se5 0.00278 -0.00233 -0.00004
Se6 -0.49576 0.00839 -0.00256
Se7 0.02224 0.00410 -0.00525
Se8 0.00300 0.01178 0.00106
Se9 -0.00199 -0.00377 -0.00344
Se10 0.00354 -0.00309 -0.00182
Se11 -0.00327 0.00577 0.00330
Se12 0.00225 -0.00240 0.00371
Sr1 -0.00232 -0.00270 0.00050
Sr2 0.01490 0.00762 0.01918
Sr3 0.02408 -0.00281 -0.01184
Sr4 0.00193 0.00169 -0.00053
Cd1 0.01362 0.01370 0.01031
Cd2 -0.00047 0.00310 0.00056
Cd3 -0.02775 -0.01305 -0.00085
Cd4 0.00289 0.00254 -0.00176
Eu1 -0.00348 0.00083 0.00177
Eu2 0.00524 -0.00419 0.00219
Eu3 0.00176 -0.00342 0.00030
Eu4 -0.00498 -0.00667 -0.00599

Se6 moved by -0.01500 0.00008 0.00000
O1 -0.00196 -0.00085 0.00147
O2 -0.00439 0.00198 -0.00098
O3 -0.00578 0.00362 0.00408
O4 0.00093 -0.00115 0.00249
O5 -0.00040 -0.00172 0.00161
O6 0.00599 -0.00050 0.00370
O7 -0.11618 -0.11662 -0.02463
O8 0.00106 0.00765 -0.00133
O9 -0.00100 0.00508 -0.00004
O10 0.00136 0.00157 0.00063
O11 -0.00124 -0.00014 -0.00246
O12 0.00063 -0.00023 -0.00169
O13 0.00458 -0.00106 -0.00043
O14 0.00390 0.00112 -0.00690
O15 0.01501 -0.00620 0.00160
O16 -0.06084 -0.00701 0.05755
O17 -0.00425 -0.00688 -0.00292
O18 -0.00303 0.00665 -0.00196
O19 0.00263 0.00294 -0.00087
O20 0.00124 0.00001 0.00256
O21 0.00380 -0.00331 0.01002
O22 -0.27636 0.11185 -0.02219
O23 -0.00156 0.00236 -0.00041
O24 0.00120 0.00313 -0.00515
O25 -0.00568 -0.00027 0.00231
O26 -0.00178 0.00188 -0.00442
O27 0.00255 -0.00189 0.00071
O28 -0.00021 -0.00403 0.00145
O29 0.00352 -0.00028 0.00085
O30 -0.00223 -0.00103 0.00200
O31 0.00053 0.00007 -0.00168
O32 0.00159 -0.00363 0.00181
O33 0.00157 -0.00034 0.00390
O34 0.00038 0.00016 -0.00070
O35 -0.00023 -0.00358 -0.00191
O36 0.00215 0.00021 -0.00149
Se1 0.00590 -0.00320 0.00389
Se2 -0.00134 -0.00097 -0.00281
Se3 0.00870 0.00347 0.00070
Se4 -0.00415 0.00395 -0.00944
Se5 -0.00289 0.00299 0.00262
Se6 0.47933 0.00857 -0.00892
Se7 -0.02561 0.00134 0.00843
Se8 -0.00397 -0.00999 0.00202
Se9 0.00278 0.00135 0.00018
Se10 0.00059 -0.00285 -0.00166
Se11 -0.00211 0.00348 0.00260
Se12 -0.00184 -0.00017 -0.00460
Sr1 0.00316 -0.00162 0.00088
Sr2 -0.01212 -0.00974 -0.02078
Sr3 -0.02319 0.00477 0.01296
Sr4 -0.00263 0.00207 0.00106
Cd1 -0.01456 -0.01440 -0.00774
Cd2 0.00131 0.00114 -0.00157
Cd3 0.02679 0.01214 0.00162
Cd4 0.00112 -0.00072 0.00176
Eu1 0.00103 0.00113 -0.00121
Eu2 -0.00384 0.00152 0.00051
Eu3 0.00036 -0.00035 -0.00146
Eu4 -0.00024 0.00651 0.00441

Se6 moved by 0.00624 0.01364 0.00004
O1 -0.00445 -0.00410 0.00440
O2 0.00309 -0.00425 -0.00609
O3 0.00300 -0.00470 -0.00713
O4 -0.00007 -0.00125 0.00329
O5 -0.00113 -0.00483 0.00221
O6 -0.00233 0.00866 -0.01013
O7 0.15419 0.30074 0.04113
O8 -0.00410 -0.01190 -0.00158
O9 -0.00345 -0.00766 0.00158
O10 -0.00188 -0.00050 -0.00059
O11 -0.00097 0.00375 0.01058
O12 0.00373 0.00165 0.00016
O13 -0.00299 -0.00284 0.00058
O14 0.00023 0.00278 0.00250
O15 -0.00561 0.00285 0.00057
O16 0.03046 0.06256 -0.06033
O17 0.00228 0.00497 -0.00006
O18 -0.00495 -0.00645 0.00037
O19 -0.00095 -0.00007 -0.00128
O20 -0.00121 0.00144 0.00191
O21 -0.00067 0.00194 0.00147
O22 0.00148 0.06751 -0.00291
O23 -0.00355 0.00114 0.00284
O24 -0.00359 -0.00115 -0.00219
O25 0.00345 0.00274 -0.00434
O26 -0.00102 0.00032 -0.00039
O27 0.00373 -0.00318 0.00132
O28 0.00002 -0.00400 0.00369
O29 0.00592 0.00632 0.00182
O30 -0.00024 0.00092 -0.00193
O31 0.00082 -0.00255 -0.00071
O32 0.00478 0.00057 0.00137
O33 0.00176 0.00114 0.00153
O34 -0.00022 0.00086 -0.00006
O35 0.00103 -0.00431 -0.00264
O36 -0.00005 -0.00093 -0.00183
Se1 0.01021 0.00385 -0.00488
Se2 0.00206 0.00027 -0.00221
Se3 -0.00660 0.00232 0.00709
Se4 -0.01075 -0.00794 0.00661
Se5 0.00140 0.00450 0.00062
Se6 -0.19378 -0.47393 0.03972
Se7 0.00958 -0.00852 -0.00694
Se8 0.00857 0.01858 0.00080
Se9 -0.00427 -0.01015 -0.00508
Se10 0.00222 -0.00143 -0.00413
Se11 -0.00184 0.00729 0.00097
Se12 0.00021 -0.00238 -0.00141
Sr1 -0.00072 -0.01081 -0.00407
Sr2 0.00947 -0.00283 0.00665
Sr3 0.00913 -0.00413 -0.00058
Sr4 0.00062 0.00073 -0.00159
Cd1 0.01990 0.01997 0.01523
Cd2 0.00102 0.00413 0.00058
Cd3 -0.02342 0.02619 -0.02400
Cd4 0.00379 0.00399 -0.00230
Eu1 -0.00548 0.01841 -0.00841
Eu2 0.00015 -0.00084 0.00251
Eu3 0.00069 -0.00097 -0.00050
Eu4 -0.00862 0.00552 0.00626

Se6 moved by -0.00624 -0.01364 -0.00004
O1 0.00038 0.00077 0.00011
O2 -0.00352 0.00706 0.00215
O3 -0.00354 0.00416 0.00637
O4 0.00068 -0.00092 0.00193
O5 0.00054 -0.00014 0.00114
O6 0.00378 -0.00523 0.00713
O7 -0.16874 -0.32943 -0.04632
O8 0.00311 0.01259 -0.00004
O9 0.00122 0.00892 0.00065
O10 0.00176 0.00326 0.00028
O11 0.00171 -0.00310 -0.00838
O12 -0.00037 -0.00220 -0.00301
O13 0.00477 0.00130 -0.00162
O14 0.00242 -0.00092 -0.00667
O15 0.00642 -0.00757 -0.00008
O16 -0.03020 -0.06721 0.06417
O17 -0.00456 -0.00465 0.00337
O18 0.00550 0.00851 -0.00173
O19 0.00121 0.00147 -0.00177
O20 0.00120 -0.00165 -0.00107
O21 -0.00185 -0.00047 0.00258
O22 -0.01156 -0.06246 0.00034
O23 0.00186 0.00199 -0.00189
O24 0.00272 0.00146 -0.00321
O25 -0.00360 -0.00451 0.00654
O26 -0.00141 0.00268 -0.00801
O27 0.00288 -0.00101 0.00100
O28 -0.00097 -0.00107 0.00015
O29 -0.00534 -0.00768 0.00144
O30 -0.00117 0.00044 0.00006
O31 -0.00070 0.00258 -0.00255
O32 -0.00204 -0.00432 -0.00187
O33 -0.00110 -0.00037 0.00216
O34 -0.00231 0.00149 -0.00075
O35 -0.00280 0.00417 0.00010
O36 0.00161 0.00225 -0.00144
Se1 -0.00077 -0.00548 0.00459
Se2 -0.00077 -0.00250 -0.00244
Se3 0.00678 -0.00196 -0.00438
Se4 0.00341 0.00948 -0.00662
Se5 -0.00153 -0.00378 0.00196
Se6 0.21811 0.50243 -0.03913
Se7 -0.01283 0.01424 0.01002
Se8 -0.00938 -0.01681 0.00217
Se9 0.00510 0.00787 0.00180
Se10 0.00191 -0.00456 0.00070
Se11 -0.00356 0.00194 0.00494
Se12 0.00018 -0.00014 0.00044
Sr1 0.00163 0.00655 0.00541
Sr2 -0.00683 0.00045 -0.00861
Sr3 -0.00877 0.00620 0.00204
Sr4 -0.00132 0.00303 0.00210
Cd1 -0.02130 -0.02082 -0.01284
Cd2 -0.00018 0.00009 -0.00163
Cd3 0.02322 -0.02741 0.02537
Cd4 0.00015 -0.00212 0.00235
Eu1 0.00288 -0.01636 0.00882
Eu2 0.00132 -0.00198 0.00021
Eu3 0.00142 -0.00282 -0.00066
Eu4 0.00320 -0.00573 -0.00780

Se6 moved by 0.00225 0.00083 0.01481
O1 0.00221 0.00037 -0.00168
O2 -0.00042 0.00207 0.00419
O3 -0.00191 -0.00317 0.00117
O4 0.00084 -0.00044 -0.00113
O5 0.00007 -0.00117 -0.00022
O6 -0.00365 -0.00156 0.00224
O7 0.04603 0.07126 0.06297
O8 -0.00135 -0.00231 0.00016
O9 0.00278 0.00181 0.00723
O10 0.00031 0.00345 -0.00143
O11 0.00217 0.00230 -0.00189
O12 -0.00161 0.00114 -0.00854
O13 -0.00042 -0.00054 0.00216
O14 0.00186 0.00222 -0.00411
O15 -0.00237 -0.00169 0.00222
O16 -0.04914 -0.03245 0.34843
O17 0.00137 -0.00674 0.00277
O18 -0.00514 -0.00717 0.00195
O19 -0.00086 -0.00062 -0.00338
O20 -0.00003 -0.00161 -0.00428
O21 -0.00582 0.00338 -0.00404
O22 0.07153 -0.02510 0.06336
O23 0.00311 0.00188 -0.00242
O24 0.00317 -0.00034 0.00031
O25 0.00525 -0.00022 -0.00719
O26 -0.00063 0.00349 -0.01289
O27 0.00145 -0.00169 -0.00187
O28 -0.00051 -0.00135 0.00123
O29 0.00633 0.00112 0.00120
O30 0.00061 0.00232 -0.00448
O31 -0.00080 0.00325 -0.00419
O32 -0.00440 -0.00050 -0.00174
O33 -0.00518 0.00145 -0.00275
O34 -0.00143 0.00110 -0.00298
O35 -0.00177 0.00133 0.00295
O36 0.00081 0.00014 -0.00071
Se1 -0.00582 -0.00447 0.00325
Se2 0.00009 -0.00394 0.00077
Se3 0.00082 0.00631 -0.00290
Se4 0.01103 0.00263 0.00551
Se5 0.00154 -0.00162 -0.00211
Se6 -0.07222 0.00686 -0.50467
Se7 -0.00537 -0.00404 0.00012
Se8 0.00260 0.00759 -0.00808
Se9 -0.00308 -0.00691 0.01123
Se10 0.00242 -0.00303 0.00087
Se11 -0.00221 0.00257 0.01022
Se12 0.00160 -0.00179 0.00604
Sr1 -0.00135 0.00656 0.02459
Sr2 0.01669 0.00369 0.01518
Sr3 -0.00267 0.00534 -0.01068
Sr4 -0.00019 0.00308 0.00523
Cd1 -0.00041 0.00327 -0.00368
Cd2 0.00021 -0.00005 0.00288
Cd3 -0.00563 -0.02256 0.00410
Cd4 0.00122 -0.00051 0.00221
Eu1 0.00289 -0.01978 0.00240
Eu2 0.00067 -0.00106 -0.00457
Eu3 0.00132 -0.00382 0.00316
Eu4 -0.00655 0.01028 0.00636

Se6 moved by -0.00225 -0.00083 -0.01481
O1 -0.00629 -0.00374 0.00619
O2 0.00012 0.00058 -0.00836
O3 0.00143 0.00265 -0.00212
O4 -0.00023 -0.00172 0.00635
O5 -0.00068 -0.00385 0.00359
O6 0.00509 0.00512 -0.00545
O7 -0.04183 -0.06860 -0.06593
O8 0.00029 0.00285 -0.00173
O9 -0.00503 -0.00060 -0.00506
O10 -0.00047 -0.00070 0.00109
O11 -0.00142 -0.00149 0.00428
O12 0.00504 -0.00163 0.00574
O13 0.00217 -0.00100 -0.00321
O14 0.00078 -0.00033 0.00005
O15 0.00312 -0.00298 -0.00171
O16 0.05578 0.03753 -0.37197
O17 -0.00364 0.00734 0.00050
O18 0.00551 0.00902 -0.00332
O19 0.00109 0.00198 0.00035
O20 -0.00004 0.00146 0.00521
O21 0.00329 -0.00187 0.00809
O22 -0.07741 0.02887 -0.06615
O23 -0.00489 0.00115 0.00340
O24 -0.00408 0.00063 -0.00580
O25 -0.00528 -0.00157 0.00940
O26 -0.00181 -0.00058 0.00463
O27 0.00519 -0.00254 0.00424
O28 -0.00042 -0.00376 0.00268
O29 -0.00565 -0.00251 0.00210
O30 -0.00202 -0.00094 0.00259
O31 0.00093 -0.00324 0.00093
O32 0.00724 -0.00329 0.00122
O33 0.00593 -0.00070 0.00646
O34 -0.00109 0.00124 0.00221
O35 -0.00001 -0.00145 -0.00550
O36 0.00074 0.00117 -0.00253
Se1 0.01536 0.00300 -0.00346
Se2 0.00123 0.00172 -0.00540
Se3 -0.00082 -0.00606 0.00592
Se4 -0.01870 -0.00118 -0.00542
Se5 -0.00169 0.00235 0.00467
Se6 0.06713 -0.01865 0.53125
Se7 0.00225 0.00963 0.00279
Se8 -0.00348 -0.00576 0.01109
Se9 0.00374 0.00440 -0.01447
Se10 0.00171 -0.00291 -0.00439
Se11 -0.00317 0.00675 -0.00443
Se12 -0.00120 -0.00079 -0.00706
Sr1 0.00231 -0.01107 -0.02376
Sr2 -0.01377 -0.00592 -0.01710
Sr3 0.00324 -0.00331 0.01224
Sr4 -0.00051 0.00066 -0.00479
Cd1 -0.00053 -0.00381 0.00644
Cd2 0.00063 0.00426 -0.00392
Cd3 0.00487 0.02175 -0.00352
Cd4 0.00274 0.00239 -0.00226
Eu1 -0.00546 0.02208 -0.00182
Eu2 0.00080 -0.00172 0.00735
Eu3 0.00078 0.00007 -0.00433
Eu4 0.00114 -0.01038 -0.00800

Se7 moved by 0.01500 -0.00008 0.00000
O1 -0.00156 -0.00029 0.00050
O2 -0.00137 0.00187 -0.00105
O3 -0.00188 0.00073 0.00028
O4 0.00114 -0.00148 0.00399
O5 -0.00066 -0.00231 0.00137
O6 0.00678 0.00096 -0.00165
O7 -0.00184 0.00114 -0.00057
O8 -0.00075 0.00356 -0.00005
O9 -0.00154 0.00170 0.00121
O10 0.00106 0.00093 -0.00008
O11 0.00024 0.00238 -0.00285
O12 -0.00041 0.00074 -0.00383
O13 0.00615 -0.00387 0.00164
O14 0.06666 0.00174 -0.06745
O15 0.25363 -0.11436 0.02780
O16 -0.00222 -0.00229 0.00817
O17 -0.00437 -0.00260 0.00099
O18 -0.00306 0.00256 -0.00089
O19 0.00369 0.00768 0.00242
O20 0.00065 -0.00097 0.00188
O21 -0.00354 -0.00216 0.00467
O22 -0.01893 0.00589 -0.00200
O23 -0.00198 0.00218 -0.00104
O24 -0.00279 0.00437 -0.00722
O25 -0.00537 -0.00071 -0.00064
O26 -0.00170 0.00153 -0.00425
O27 0.00205 -0.00278 -0.00009
O28 0.00124 -0.00399 0.00106
O29 0.12548 0.13322 0.02423
O30 -0.00158 -0.00001 0.00046
O31 0.00001 -0.00093 -0.00168
O32 0.00220 -0.00221 0.00145
O33 0.00111 0.00004 0.00196
O34 0.00264 -0.00235 -0.00317
O35 0.00029 -0.00700 -0.00075
O36 0.00112 -0.00323 -0.00172
Se1 0.00707 -0.00191 0.00284
Se2 -0.00019 0.00019 -0.00172
Se3 0.00217 0.00068 0.00029
Se4 -0.00403 -0.00024 -0.00213
Se5 0.00225 0.01158 0.00284
Se6 0.02600 -0.00012 -0.00929
Se7 -0.48315 -0.02485 0.00925
Se8 0.00089 -0.00263 0.00012
Se9 0.00412 -0.00131 0.00720
Se10 -0.00493 -0.00447 -0.00028
Se11 -0.00112 0.00424 0.00321
Se12 -0.00027 0.00119 -0.00564
Sr1 0.00257 -0.00243 -0.00030
Sr2 0.02658 -0.00708 -0.01468
Sr3 0.01400 0.00819 0.02216
Sr4 -0.00414 0.00065 0.00041
Cd1 -0.00297 -0.00677 -0.00559
Cd2 0.00108 0.00045 0.00025
Cd3 0.00502 -0.00328 0.00167
Cd4 -0.00289 0.00083 0.00301
Eu1 -0.00076 0.00313 -0.00079
Eu2 -0.01853 -0.01025 -0.00077
Eu3 0.00054 -0.00093 0.00000
Eu4 0.01013 0.01541 0.00489

Se7 moved by -0.01500 0.00008 0.00000
O1 -0.00254 -0.00308 0.00405
O2 0.00103 0.00089 -0.00295
O3 0.00138 -0.00131 -0.00115
O4 -0.00052 -0.00070 0.00135
O5 0.00007 -0.00271 0.00199
O6 -0.00537 0.00251 -0.00137
O7 0.00583 0.00144 -0.00281
O8 -0.00025 -0.00290 -0.00159
O9 -0.00069 -0.00040 0.00097
O10 -0.00118 0.00181 -0.00022
O11 0.00059 -0.00164 0.00509
O12 0.00382 -0.00128 0.00100
O13 -0.00446 0.00225 -0.00284
O14 -0.06337 0.00059 0.06288
O15 -0.27456 0.12162 -0.03418
O16 0.00286 -0.00182 -0.00194
O17 0.00214 0.00308 0.00233
O18 0.00355 -0.00066 -0.00055
O19 -0.00352 -0.00635 -0.00551
O20 -0.00075 0.00078 -0.00103
O21 0.00096 0.00373 -0.00077
O22 0.01059 -0.00120 -0.00019
O23 0.00023 0.00091 0.00207
O24 0.00190 -0.00412 0.00180
O25 0.00532 -0.00111 0.00275
O26 -0.00073 0.00141 -0.00404
O27 0.00460 -0.00146 0.00247
O28 -0.00220 -0.00106 0.00281
O29 -0.12230 -0.12642 -0.02059
O30 0.00015 0.00140 -0.00236
O31 0.00011 0.00093 -0.00158
O32 0.00059 -0.00157 -0.00192
O33 -0.00038 0.00071 0.00180
O34 -0.00520 0.00473 0.00240
O35 -0.00209 0.00688 -0.00182
O36 0.00030 0.00448 -0.00161
Se1 0.00246 0.00039 -0.00316
Se2 0.00150 -0.00239 -0.00297
Se3 -0.00215 -0.00034 0.00257
Se4 -0.00349 0.00173 0.00208
Se5 -0.00222 -0.01092 -0.00020
Se6 -0.02185 -0.00303 0.00580
Se7 0.49844 0.00982 0.00114
Se8 -0.00180 0.00434 0.00295
Se9 -0.00341 -0.00105 -0.01041
Se10 0.00913 -0.00152 -0.00320
Se11 -0.00430 0.00507 0.00262
Se12 0.00080 -0.00375 0.00473
Sr1 -0.00167 -0.00198 0.00148
Sr2 -0.02419 0.00502 0.01299
Sr3 -0.01352 -0.00619 -0.02103
Sr4 0.00349 0.00300 -0.00009
Cd1 0.00182 0.00607 0.00802
Cd2 -0.00025 0.00378 -0.00128
Cd3 -0.00571 0.00228 -0.00076
Cd4 0.00669 0.00126 -0.00310
Eu1 -0.00181 -0.00094 0.00129
Eu2 0.02014 0.00741 0.00360
Eu3 0.00158 -0.00284 -0.00118
Eu4 -0.01554 -0.01561 -0.00657

Se7 moved by 0.00624 0.01364 0.00004
O1 -0.00194 -0.00183 0.00206
O2 0.00007 -0.00197 -0.00001
O3 0.00078 -0.00055 0.00026
O4 0.00097 -0.00174 0.00708
O5 0.00004 -0.00429 0.00189
O6 0.00386 0.00696 -0.00531
O7 0.00733 0.00838 -0.00141
O8 0.00233 -0.00326 -0.00264
O9 -0.00039 -0.00107 0.00121
O10 0.00115 0.00044 -0.00006
O11 0.00408 0.00407 0.00231
O12 0.00137 0.00102 -0.00162
O13 -0.00100 -0.00454 0.00074
O14 0.03229 0.06320 -0.05995
O15 0.00731 0.06162 -0.00003
O16 -0.00066 -0.00050 0.00790
O17 -0.00239 -0.00068 0.00216
O18 -0.00311 -0.00054 0.00027
O19 0.00384 0.00188 -0.00389
O20 -0.00305 -0.00020 0.00295
O21 -0.00436 -0.00015 0.00224
O22 -0.00963 0.00759 -0.00049
O23 -0.00174 0.00285 0.00203
O24 0.00185 0.00174 -0.00177
O25 -0.00159 0.00220 -0.00373
O26 -0.00144 0.00124 -0.00373
O27 0.00186 -0.00448 0.00009
O28 0.00109 -0.00758 0.00060
O29 0.17915 0.36328 0.05589
O30 -0.00348 -0.00101 0.00131
O31 -0.00096 -0.00219 -0.00124
O32 0.00069 0.00017 0.00528
O33 0.00194 0.00157 0.00237
O34 0.00068 -0.00283 -0.00513
O35 -0.00317 -0.01338 -0.00255
O36 -0.00473 -0.00912 -0.00358
Se1 0.00472 -0.00131 -0.00148
Se2 0.00078 0.00108 -0.00420
Se3 0.00016 0.00181 -0.00172
Se4 -0.00624 -0.00481 -0.00355
Se5 0.01266 0.01778 0.00653
Se6 0.01313 -0.01306 -0.01066
Se7 -0.23575 -0.53323 0.02077
Se8 -0.00031 0.00462 0.00146
Se9 -0.00103 -0.00930 0.00328
Se10 -0.00205 0.00095 0.00115
Se11 -0.00196 0.00600 0.00299
Se12 0.00643 0.00271 -0.00574
Sr1 0.00133 -0.00313 -0.00122
Sr2 0.00892 -0.00640 -0.00179
Sr3 0.00718 -0.00110 0.00750
Sr4 -0.00310 -0.00744 -0.00008
Cd1 -0.00700 0.00301 0.00797
Cd2 0.00015 0.00254 -0.00045
Cd3 -0.00064 -0.00025 0.00219
Cd4 -0.00663 0.01903 -0.01193
Eu1 -0.00015 0.00473 -0.00098
Eu2 -0.01735 0.02710 -0.01873
Eu3 0.00174 -0.00010 -0.00035
Eu4 0.01600 0.02248 0.00757

Se7 moved by -0.00624 -0.01364 -0.00004
O1 -0.00215 -0.00152 0.00246
O2 -0.00038 0.00463 -0.00395
O3 -0.00127 -0.00005 -0.00114
O4 -0.00036 -0.00045 -0.00174
O5 -0.00065 -0.00074 0.00146
O6 -0.00241 -0.00351 0.00212
O7 -0.00343 -0.00584 -0.00191
O8 -0.00335 0.00392 0.00103
O9 -0.00187 0.00238 0.00097
O10 -0.00128 0.00229 -0.00023
O11 -0.00324 -0.00334 0.00003
O12 0.00205 -0.00156 -0.00118
O13 0.00270 0.00290 -0.00187
O14 -0.02920 -0.06055 0.05749
O15 -0.00521 -0.06659 0.00090
O16 0.00130 -0.00355 -0.00175
O17 0.00014 0.00110 0.00116
O18 0.00354 0.00252 -0.00171
O19 -0.00352 -0.00041 0.00083
O20 0.00296 -0.00004 -0.00204
O21 0.00178 0.00161 0.00170
O22 0.00116 -0.00289 -0.00171
O23 -0.00002 0.00026 -0.00102
O24 -0.00272 -0.00141 -0.00368
O25 0.00144 -0.00396 0.00583
O26 -0.00099 0.00172 -0.00458
O27 0.00474 0.00027 0.00223
O28 -0.00197 0.00242 0.00320
O29 -0.15841 -0.33120 -0.04875
O30 0.00205 0.00237 -0.00319
O31 0.00106 0.00217 -0.00201
O32 0.00208 -0.00387 -0.00567
O33 -0.00122 -0.00079 0.00136
O34 -0.00318 0.00513 0.00425
O35 0.00137 0.01322 0.00004
O36 0.00625 0.01044 0.00028
Se1 0.00484 -0.00024 0.00118
Se2 0.00053 -0.00326 -0.00051
Se3 -0.00015 -0.00142 0.00452
Se4 -0.00130 0.00614 0.00353
Se5 -0.01294 -0.01717 -0.00398
Se6 -0.00915 0.00964 0.00728
Se7 0.21057 0.50465 -0.02321
Se8 -0.00062 -0.00295 0.00162
Se9 0.00169 0.00684 -0.00659
Se10 0.00607 -0.00689 -0.00453
Se11 -0.00340 0.00327 0.00287
Se12 -0.00594 -0.00515 0.00476
Sr1 -0.00043 -0.00128 0.00241
Sr2 -0.00600 0.00415 -0.00021
Sr3 -0.00653 0.00331 -0.00599
Sr4 0.00237 0.01103 0.00049
Cd1 0.00604 -0.00359 -0.00554
Cd2 0.00069 0.00171 -0.00059
Cd3 -0.00011 -0.00060 -0.00131
Cd4 0.01068 -0.01702 0.01207
Eu1 -0.00237 -0.00258 0.00144
Eu2 0.01840 -0.02949 0.02104
Eu3 0.00037 -0.00366 -0.00081
Eu4 -0.02104 -0.02254 -0.00912

Se7 moved by 0.00225 0.00083 0.01481
O1 -0.00119 0.00008 -0.00073
O2 -0.00051 0.00209 -0.00305
O3 -0.00038 -0.00061 -0.00299
O4 0.00038 -0.00007 -0.01041
O5 -0.00038 -0.00017 0.00049
O6 0.00814 0.00307 -0.01213
O7 0.00769 0.00272 -0.00131
O8 -0.00197 0.00362 0.00462
O9 -0.00068 -0.00046 0.00233
O10 -0.00255 0.00192 -0.00396
O11 -0.00869 -0.00016 -0.00035
O12 -0.00272 0.00084 -0.00667
O13 -0.00416 -0.00910 0.00209
O14 -0.06322 -0.02406 0.35879
O15 0.06896 -0.03040 0.06801
O16 0.00092 -0.00080 0.00139
O17 -0.00234 -0.00104 -0.00037
O18 -0.00039 0.00185 0.00043
O19 0.00233 -0.00361 0.00063
O20 0.00482 -0.00004 -0.00253
O21 0.00160 -0.00042 0.00546
O22 -0.00745 0.00281 0.00096
O23 -0.00074 0.00029 -0.00402
O24 -0.00423 0.00301 -0.00755
O25 -0.00579 -0.00399 0.00452
O26 -0.00060 0.00238 -0.00763
O27 0.00324 0.00002 0.00056
O28 -0.00108 -0.00183 0.00632
O29 0.04524 0.08184 0.07156
O30 0.00367 0.00241 -0.00503
O31 0.00092 0.00223 -0.00388
O32 0.00208 0.00146 -0.00246
O33 -0.00426 0.00178 -0.00654
O34 -0.00146 -0.00084 -0.00007
O35 0.00068 -0.00144 0.00191
O36 0.00872 0.00412 0.01024
Se1 0.00648 -0.00132 0.00568
Se2 0.00208 -0.00475 0.00677
Se3 0.00051 0.00020 0.00378
Se4 -0.00662 -0.00899 0.01442
Se5 0.00265 0.00993 -0.01455
Se6 -0.00118 -0.00827 -0.00306
Se7 -0.06690 -0.00445 -0.53224
Se8 -0.00079 -0.00186 -0.00189
Se9 0.01272 0.00385 0.00557
Se10 0.00256 -0.00029 -0.00464
Se11 -0.00272 0.00213 0.00570
Se12 -0.01140 -0.00474 0.00325
Sr1 0.00026 -0.00084 0.00554
Sr2 0.00081 0.00276 -0.01400
Sr3 0.01628 0.00528 0.01926
Sr4 -0.00222 0.01279 0.02393
Cd1 -0.00569 0.01084 0.01007
Cd2 0.00034 0.00011 0.00326
Cd3 -0.00012 0.00000 -0.00641
Cd4 0.01217 -0.02935 0.00603
Eu1 -0.00176 0.00032 0.00224
Eu2 -0.00271 -0.02175 0.00258
Eu3 0.00094 -0.00432 0.00307
Eu4 -0.00026 0.00322 -0.00296

Se7 moved by -0.00225 -0.00083 -0.01481
O1 -0.00289 -0.00344 0.00524
O2 0.00018 0.00066 -0.00102
O3 -0.00014 0.00003 0.00208
O4 0.00023 -0.00205 0.01557
O5 -0.00022 -0.00483 0.00288
O6 -0.00686 0.00038 0.00901
O7 -0.00391 -0.00014 -0.00206
O8 0.00096 -0.00296 -0.00620
O9 -0.00160 0.00178 -0.00020
O10 0.00239 0.00086 0.00364
O11 0.00938 0.00090 0.00273
O12 0.00607 -0.00135 0.00386
O13 0.00601 0.00766 -0.00321
O14 0.05898 0.01814 -0.33380
O15 -0.07115 0.02684 -0.06722
O16 -0.00025 -0.00327 0.00463
O17 0.00013 0.00151 0.00366
O18 0.00088 0.00013 -0.00188
O19 -0.00206 0.00491 -0.00361
O20 -0.00480 -0.00011 0.00341
O21 -0.00415 0.00190 -0.00143
O22 -0.00097 0.00185 -0.00319
O23 -0.00097 0.00275 0.00495
O24 0.00331 -0.00274 0.00203
O25 0.00560 0.00213 -0.00228
O26 -0.00185 0.00056 -0.00066
O27 0.00341 -0.00423 0.00184
O28 0.00013 -0.00323 -0.00239
O29 -0.04479 -0.08284 -0.06885
O30 -0.00509 -0.00103 0.00316
O31 -0.00079 -0.00217 0.00060
O32 0.00070 -0.00534 0.00192
O33 0.00496 -0.00106 0.01027
O34 -0.00108 0.00313 -0.00067
O35 -0.00243 0.00143 -0.00448
O36 -0.00719 -0.00274 -0.01349
Se1 0.00308 -0.00018 -0.00590
Se2 -0.00078 0.00248 -0.01136
Se3 -0.00049 0.00014 -0.00085
Se4 -0.00077 0.01070 -0.01460
Se5 -0.00283 -0.00931 0.01726
Se6 0.00506 0.00496 -0.00015
Se7 0.07381 0.01660 0.50614
Se8 -0.00012 0.00350 0.00501
Se9 -0.01180 -0.00619 -0.00894
Se10 0.00158 -0.00564 0.00109
Se11 -0.00269 0.00715 0.00012
Se12 0.01179 0.00215 -0.00429
Sr1 0.00065 -0.00357 -0.00430
Sr2 0.00193 -0.00493 0.01188
Sr3 -0.01597 -0.00315 -0.01782
Sr4 0.00144 -0.00887 -0.02309
Cd1 0.00480 -0.01164 -0.00757
Cd2 0.00051 0.00411 -0.00429
Cd3 -0.00063 -0.00088 0.00723
Cd4 -0.00810 0.03089 -0.00603
Eu1 -0.00076 0.00180 -0.00168
Eu2 0.00417 0.01882 0.00045
Eu3 0.00116 0.00057 -0.00425
Eu4 -0.00513 -0.00356 0.00117

Se8 moved by 0.01500 -0.00008 0.00000
O1 -0.00038 -0.00245 0.00263
O2 -0.00389 -0.00218 0.00970
O3 0.00753 -0.00196 -0.00127
O4 0.00002 -0.00051 0.00089
O5 0.00086 0.00058 -0.00026
O6 0.00050 0.00293 -0.00175
O7 0.00134 -0.00270 -0.00151
O8 0.07382 -0.03698 -0.03095
O9 0.17653 -0.05928 0.13361
O10 -0.00233 0.00293 -0.00287
O11 -0.00171 -0.00381 -0.00102
O12 0.00160 -0.00095 -0.00162
O13 -0.00212 0.00044 -0.00079
O14 0.00198 0.00048 -0.00218
O15 -0.00027 0.00101 -0.00077
O16 -0.00007 -0.00467 0.00175
O17 -0.00233 -0.00397 0.00406
O18 0.23215 0.11389 -0.11561
O19 0.00143 0.00416 -0.00461
O20 0.00051 -0.00083 0.00143
O21 -0.00238 -0.00135 0.00232
O22 -0.00402 -0.00209 -0.00185
O23 0.00177 0.00151 0.00136
O24 0.00485 0.00208 0.00655
O25 -0.00302 -0.00411 0.00357
O26 -0.00141 0.00167 -0.00361
O27 0.00348 -0.00092 0.00274
O28 -0.00425 -0.00371 -0.00474
O29 -0.00217 -0.00033 0.00088
O30 -0.00144 -0.00012 -0.00025
O31 -0.00153 0.00067 -0.00232
O32 -0.00067 -0.00139 0.00083
O33 -0.00041 0.00077 0.00136
O34 -0.00503 0.00325 -0.00227
O35 -0.00758 0.00040 -0.00144
O36 -0.00197 0.00520 0.00157
Se1 -0.00551 0.00216 -0.00404
Se2 0.00280 -0.00235 -0.00093
Se3 -0.00399 0.00712 -0.01370
Se4 -0.00324 -0.00027 0.00063
Se5 0.00764 -0.00188 0.00189
Se6 0.00545 0.00649 0.00039
Se7 -0.00024 0.00230 0.00103
Se8 -0.51375 -0.01646 0.00010
Se9 0.00154 0.00362 -0.00075
Se10 0.00590 -0.00617 0.01032
Se11 -0.00489 0.00061 0.00013
Se12 0.00091 -0.00017 -0.00138
Sr1 -0.00037 -0.00088 0.00075
Sr2 -0.00684 0.00186 -0.00281
Sr3 -0.00002 -0.00076 0.00139
Sr4 0.00003 0.00036 0.00126
Cd1 -0.00160 -0.01419 0.00593
Cd2 -0.00092 0.00268 0.00098
Cd3 0.00674 0.01635 0.00498
Cd4 -0.00444 -0.00098 0.00471
Eu1 0.00953 0.00243 0.01123
Eu2 0.02700 -0.01165 -0.00589
Eu3 0.00297 -0.00178 -0.00055
Eu4 0.01599 0.00393 -0.00921

Se8 moved by -0.01500 0.00008 0.00000
O1 -0.00369 -0.00090 0.00187
O2 0.00360 0.00489 -0.01349
O3 -0.00792 0.00133 0.00040
O4 0.00056 -0.00164 0.00434
O5 -0.00145 -0.00563 0.00369
O6 0.00092 0.00057 -0.00135
O7 0.00255 0.00540 -0.00180
O8 -0.07486 0.03654 0.02867
O9 -0.18369 0.06436 -0.14063
O10 0.00212 -0.00016 0.00250
O11 0.00252 0.00464 0.00339
O12 0.00181 0.00042 -0.00115
O13 0.00380 -0.00203 -0.00019
O14 0.00064 0.00145 -0.00198
O15 0.00103 -0.00572 0.00125
O16 0.00074 0.00062 0.00436
O17 0.00009 0.00436 -0.00070
O18 -0.24039 -0.12197 0.12262
O19 -0.00110 -0.00273 0.00159
O20 -0.00054 0.00062 -0.00056
O21 -0.00017 0.00284 0.00165
O22 -0.00436 0.00676 -0.00036
O23 -0.00350 0.00154 -0.00038
O24 -0.00562 -0.00181 -0.01203
O25 0.00289 0.00233 -0.00141
O26 -0.00104 0.00128 -0.00465
O27 0.00309 -0.00331 -0.00038
O28 0.00339 -0.00136 0.00849
O29 0.00281 -0.00105 0.00234
O30 0.00004 0.00149 -0.00165
O31 0.00163 -0.00068 -0.00093
O32 0.00345 -0.00234 -0.00128
O33 0.00112 0.00000 0.00236
O34 0.00252 -0.00089 0.00143
O35 0.00587 -0.00056 -0.00109
O36 0.00353 -0.00397 -0.00494
Se1 0.01502 -0.00363 0.00386
Se2 -0.00144 0.00014 -0.00375
Se3 0.00391 -0.00667 0.01626
Se4 -0.00429 0.00170 -0.00065
Se5 -0.00783 0.00269 0.00064
Se6 -0.00149 -0.00984 -0.00372
Se7 -0.00296 0.00324 0.00204
Se8 0.52587 0.02563 0.00451
Se9 -0.00077 -0.00604 -0.00258
Se10 -0.00187 0.00012 -0.01360
Se11 -0.00044 0.00871 0.00565
Se12 -0.00051 -0.00236 0.00043
Sr1 0.00124 -0.00350 0.00044
Sr2 0.00953 -0.00392 0.00080
Sr3 0.00057 0.00289 0.00001
Sr4 -0.00072 0.00337 -0.00077
Cd1 0.00065 0.01353 -0.00331
Cd2 0.00173 0.00155 -0.00203
Cd3 -0.00764 -0.01708 -0.00404
Cd4 0.00864 0.00281 -0.00481
Eu1 -0.01209 -0.00030 -0.01093
Eu2 -0.02517 0.00858 0.00845
Eu3 -0.00085 -0.00200 -0.00062
Eu4 -0.02143 -0.00432 0.00775

Se8 moved by 0.00624 0.01364 0.00004
O1 -0.00122 -0.00028 0.00079
O2 -0.00209 0.00571 0.00511
O3 0.00259 -0.00202 0.00083
O4 0.00052 -0.00138 0.00172
O5 0.00096 0.00458 -0.00316
O6 0.00104 0.00073 -0.00118
O7 -0.00314 -0.01494 -0.00113
O8 -0.00899 0.24115 0.13070
O9 0.01370 0.05881 -0.00644
O10 -0.00051 0.00207 -0.00114
O11 -0.00113 -0.01057 -0.00597
O12 0.00099 -0.00187 -0.00167
O13 0.00069 -0.00044 -0.00005
O14 0.00266 -0.00214 -0.00021
O15 0.00552 -0.00487 -0.00047
O16 -0.00147 -0.00544 0.00155
O17 -0.00261 -0.00350 0.00231
O18 0.20234 0.17821 -0.12132
O19 0.00559 0.00654 0.00054
O20 0.00083 -0.00291 0.00213
O21 -0.00318 -0.00321 0.00190
O22 -0.00873 -0.00594 -0.00276
O23 -0.00071 0.00132 0.00002
O24 0.00054 0.00266 -0.00259
O25 -0.00730 -0.00811 0.00698
O26 -0.00193 0.00306 -0.00145
O27 0.00424 0.00176 0.00375
O28 -0.00540 0.00409 -0.00339
O29 -0.00184 -0.00343 0.00087
O30 -0.00140 0.00012 0.00018
O31 -0.00036 0.00068 -0.00156
O32 0.00133 -0.00169 -0.00031
O33 0.00031 0.00019 0.00168
O34 -0.00513 0.00415 -0.00005
O35 -0.00429 0.00451 -0.00189
O36 0.00539 0.00563 0.00041
Se1 0.00458 -0.00197 0.00522
Se2 0.00097 -0.00170 -0.00218
Se3 0.00090 0.00606 -0.00809
Se4 -0.00302 0.00144 -0.00030
Se5 0.00082 -0.00307 -0.00026
Se6 0.01341 0.01493 0.00305
Se7 -0.00420 0.00784 -0.00098
Se8 -0.23038 -0.52970 0.00178
Se9 0.00527 0.00874 -0.00106
Se10 0.00371 -0.01277 0.00856
Se11 -0.00588 -0.00507 -0.00265
Se12 0.00028 0.00128 -0.00074
Sr1 0.00066 0.00000 0.00025
Sr2 -0.00773 0.02282 -0.01515
Sr3 -0.00116 0.00477 0.00304
Sr4 -0.00125 0.00246 0.00009
Cd1 -0.00788 0.00815 -0.01216
Cd2 0.00055 0.00173 -0.00016
Cd3 0.02735 0.02510 0.00436
Cd4 -0.01252 0.00779 0.01745
Eu1 0.00233 -0.00226 0.00647
Eu2 0.00155 -0.00632 0.00063
Eu3 0.00164 -0.00270 -0.00133
Eu4 0.02224 -0.00079 -0.01053

Se8 moved by -0.00624 -0.01364 -0.00004
O1 -0.00285 -0.00307 0.00371
O2 0.00192 -0.00281 -0.00913
O3 -0.00301 0.00143 -0.00172
O4 0.00007 -0.00077 0.00347
O5 -0.00154 -0.00959 0.00654
O6 0.00039 0.00276 -0.00191
O7 0.00698 0.01748 -0.00211
O8 0.00619 -0.22460 -0.11969
O9 -0.01523 -0.05819 0.01027
O10 0.00030 0.00073 0.00075
O11 0.00192 0.01130 0.00825
O12 0.00240 0.00134 -0.00115
O13 0.00095 -0.00104 -0.00095
O14 -0.00003 0.00406 -0.00396
O15 -0.00477 0.00014 0.00097
O16 0.00214 0.00134 0.00465
O17 0.00038 0.00396 0.00100
O18 -0.21844 -0.18992 0.13392
O19 -0.00534 -0.00517 -0.00360
O20 -0.00088 0.00271 -0.00129
O21 0.00060 0.00474 0.00205
O22 0.00037 0.01068 0.00057
O23 -0.00102 0.00171 0.00095
O24 -0.00136 -0.00241 -0.00293
O25 0.00719 0.00630 -0.00484
O26 -0.00052 -0.00012 -0.00685
O27 0.00235 -0.00598 -0.00137
O28 0.00444 -0.00915 0.00720
O29 0.00248 0.00201 0.00233
O30 0.00001 0.00127 -0.00210
O31 0.00046 -0.00066 -0.00171
O32 0.00143 -0.00209 -0.00014
O33 0.00041 0.00057 0.00204
O34 0.00259 -0.00180 -0.00077
O35 0.00245 -0.00467 -0.00064
O36 -0.00387 -0.00430 -0.00366
Se1 0.00494 0.00052 -0.00542
Se2 0.00040 -0.00055 -0.00244
Se3 -0.00090 -0.00563 0.01081
Se4 -0.00451 0.00003 0.00029
Se5 -0.00085 0.00377 0.00278
Se6 -0.00946 -0.01818 -0.00644
Se7 0.00098 -0.00226 0.00404
Se8 0.24653 0.52939 -0.02722
Se9 -0.00449 -0.01109 -0.00218
Se10 0.00039 0.00677 -0.01193
Se11 0.00049 0.01434 0.00843
Se12 0.00014 -0.00384 -0.00019
Sr1 0.00023 -0.00440 0.00095
Sr2 0.01049 -0.02517 0.01341
Sr3 0.00175 -0.00271 -0.00169
Sr4 0.00056 0.00129 0.00041
Cd1 0.00666 -0.00892 0.01457
Cd2 0.00027 0.00249 -0.00085
Cd3 -0.02767 -0.02563 -0.00331
Cd4 0.01648 -0.00593 -0.01738
Eu1 -0.00475 0.00454 -0.00592
Eu2 -0.00015 0.00351 0.00208
Eu3 0.00049 -0.00108 0.00017
Eu4 -0.02754 0.00055 0.00893

Se8 moved by 0.00225 0.00083 0.01481
O1 0.00188 0.00051 -0.00381
O2 0.00224 0.00205 0.00596
O3 0.00737 0.00191 -0.00623
O4 0.00040 -0.00037 -0.00437
O5 -0.00043 -0.00190 -0.00478
O6 0.00163 0.00272 -0.00178
O7 0.00451 0.00163 0.00487
O8 -0.02320 0.15761 0.15384
O9 0.15374 -0.06468 0.21867
O10 -0.00523 0.00464 -0.00784
O11 0.00045 -0.00556 -0.00444
O12 -0.00065 0.00101 -0.00665
O13 -0.01087 0.00111 0.00588
O14 0.00178 -0.00039 -0.00071
O15 0.00108 -0.00283 0.00334
O16 -0.00250 -0.00674 0.00872
O17 -0.00007 0.00176 0.00158
O18 -0.07710 -0.05756 0.10513
O19 -0.00458 0.00159 -0.00515
O20 -0.00047 0.00025 -0.00222
O21 -0.00363 0.00190 0.00002
O22 -0.00330 0.00318 0.00271
O23 0.00095 -0.00420 -0.00391
O24 0.00223 -0.00274 -0.00315
O25 0.00111 -0.00023 -0.00036
O26 -0.00066 0.00159 -0.01408
O27 0.00441 -0.00136 -0.00287
O28 -0.00367 0.00190 0.00424
O29 0.00118 -0.00045 0.00342
O30 0.00031 0.00141 -0.00429
O31 -0.00161 0.00141 -0.00442
O32 0.00015 -0.00397 -0.00128
O33 -0.00021 0.00033 -0.00132
O34 -0.00422 0.00227 -0.00366
O35 -0.00471 0.00064 0.00395
O36 0.00937 -0.00137 0.00728
Se1 0.00078 0.00658 0.01763
Se2 0.00502 -0.00465 0.00391
Se3 -0.00927 -0.00076 0.00326
Se4 -0.00445 0.00131 0.00359
Se5 0.00348 0.00099 -0.01298
Se6 0.00265 -0.00010 -0.01053
Se7 -0.00298 0.00360 -0.00197
Se8 -0.07291 -0.02508 -0.51918
Se9 0.00182 0.00037 0.00457
Se10 0.01186 -0.00235 0.00637
Se11 -0.00532 0.00047 0.01553
Se12 0.00090 -0.00223 0.00329
Sr1 0.00188 -0.00303 0.00432
Sr2 0.00432 -0.01382 0.00203
Sr3 0.00052 0.00265 -0.00233
Sr4 -0.00021 0.00068 0.00532
Cd1 0.00109 -0.03571 0.00513
Cd2 0.00116 0.00138 0.00797
Cd3 0.01861 0.01302 -0.00549
Cd4 -0.00938 0.01249 0.01500
Eu1 0.01866 0.00893 0.01484
Eu2 -0.00393 -0.00011 -0.00556
Eu3 0.00007 -0.00148 0.00455
Eu4 -0.01200 -0.00020 -0.00152

Se8 moved by -0.00225 -0.00083 -0.01481
O1 -0.00601 -0.00389 0.00838
O2 -0.00257 0.00065 -0.01000
O3 -0.00788 -0.00254 0.00534
O4 0.00019 -0.00179 0.00960
O5 -0.00015 -0.00310 0.00812
O6 -0.00021 0.00079 -0.00133
O7 -0.00067 0.00099 -0.00821
O8 0.02136 -0.14596 -0.15091
O9 -0.17064 0.07439 -0.23494
O10 0.00508 -0.00190 0.00749
O11 0.00031 0.00631 0.00681
O12 0.00406 -0.00156 0.00388
O13 0.01262 -0.00266 -0.00695
O14 0.00085 0.00230 -0.00342
O15 -0.00036 -0.00187 -0.00288
O16 0.00321 0.00271 -0.00270
O17 -0.00216 -0.00132 0.00172
O18 0.07474 0.05744 -0.10660
O19 0.00482 -0.00022 0.00218
O20 0.00045 -0.00045 0.00311
O21 0.00110 -0.00041 0.00399
O22 -0.00506 0.00148 -0.00495
O23 -0.00270 0.00733 0.00492
O24 -0.00309 0.00296 -0.00243
O25 -0.00126 -0.00163 0.00258
O26 -0.00175 0.00137 0.00579
O27 0.00225 -0.00286 0.00526
O28 0.00286 -0.00695 -0.00031
O29 -0.00058 -0.00098 -0.00022
O30 -0.00172 -0.00004 0.00241
O31 0.00174 -0.00142 0.00116
O32 0.00263 0.00024 0.00082
O33 0.00091 0.00044 0.00505
O34 0.00163 0.00009 0.00291
O35 0.00292 -0.00078 -0.00655
O36 -0.00787 0.00273 -0.01056
Se1 0.00877 -0.00818 -0.01810
Se2 -0.00371 0.00244 -0.00858
Se3 0.00937 0.00116 -0.00041
Se4 -0.00307 0.00012 -0.00360
Se5 -0.00358 -0.00030 0.01563
Se6 0.00133 -0.00316 0.00733
Se7 -0.00021 0.00198 0.00500
Se8 0.09029 0.00902 0.53648
Se9 -0.00104 -0.00271 -0.00790
Se10 -0.00763 -0.00360 -0.00986
Se11 -0.00014 0.00878 -0.00969
Se12 -0.00051 -0.00030 -0.00430
Sr1 -0.00101 -0.00139 -0.00312
Sr2 -0.00169 0.01168 -0.00405
Sr3 0.00002 -0.00063 0.00377
Sr4 -0.00047 0.00305 -0.00487
Cd1 -0.00219 0.03539 -0.00255
Cd2 -0.00031 0.00291 -0.00903
Cd3 -0.01939 -0.01387 0.00631
Cd4 0.01332 -0.01048 -0.01503
Eu1 -0.02136 -0.00678 -0.01441
Eu2 0.00538 -0.00264 0.00839
Eu3 0.00204 -0.00229 -0.00574
Eu4 0.00684 -0.00009 -0.00023

Se9 moved by 0.01500 -0.00008 0.00000
O1 -0.00225 -0.00062 0.00205
O2 -0.00041 0.00193 -0.00364
O3 -0.00242 0.00122 -0.00305
O4 -0.00371 -0.00509 0.01455
O5 -0.00102 -0.00688 0.00175
O6 0.00244 0.00099 -0.00114
O7 0.00311 0.00444 -0.00365
O8 -0.00263 -0.00398 -0.00308
O9 -0.00128 -0.00004 0.00082
O10 0.00758 -0.00027 -0.00094
O11 0.07480 -0.03654 -0.02771
O12 0.18451 -0.06312 0.14219
O13 0.00005 -0.00166 0.00030
O14 -0.00288 -0.00042 -0.00904
O15 -0.00330 -0.00033 -0.00153
O16 0.00017 -0.00182 0.00363
O17 -0.00259 0.00073 0.00107
O18 -0.00267 -0.00236 0.00179
O19 -0.00226 0.00077 -0.00193
O20 -0.00688 0.00096 0.00037
O21 -0.00391 0.00554 0.00534
O22 -0.00391 0.00354 0.00060
O23 -0.00275 0.00189 0.00116
O24 -0.00130 0.00049 -0.00330
O25 0.24536 0.12015 -0.12370
O26 -0.00167 -0.00147 -0.00545
O27 0.00366 -0.00639 0.00052
O28 0.00029 -0.00312 0.00184
O29 0.00151 0.00287 -0.00153
O30 -0.00354 0.00217 -0.00144
O31 -0.00114 -0.00434 0.00081
O32 0.00405 -0.00187 0.00060
O33 0.00548 0.00264 0.01153
O34 -0.00207 0.00457 -0.00144
O35 -0.00034 -0.00090 0.00000
O36 -0.00053 -0.00161 -0.00127
Se1 0.00538 -0.00152 0.00063
Se2 -0.00324 0.00596 -0.01748
Se3 0.00212 -0.00094 0.00284
Se4 -0.01432 0.00350 -0.00415
Se5 0.00066 0.00170 0.00020
Se6 -0.00045 -0.00568 -0.00448
Se7 0.00219 -0.00034 0.01342
Se8 0.00069 0.00565 0.00255
Se9 -0.52872 -0.02428 -0.00488
Se10 0.00346 -0.00313 -0.00212
Se11 0.00061 0.01325 0.00479
Se12 0.00795 -0.00414 0.00005
Sr1 0.01068 -0.00123 0.01158
Sr2 0.01931 0.00299 -0.00980
Sr3 0.00209 0.00108 0.00068
Sr4 0.02586 -0.00797 -0.00693
Cd1 -0.00179 0.00026 0.00271
Cd2 -0.00094 -0.01143 0.00384
Cd3 -0.00711 -0.00243 0.00525
Cd4 0.00938 0.01758 0.00452
Eu1 -0.00207 0.00244 0.00036
Eu2 0.00099 -0.00298 0.00237
Eu3 0.00084 -0.00390 0.00015
Eu4 -0.01108 0.00346 -0.00315

Se9 moved by -0.01500 0.00008 0.00000
O1 -0.00184 -0.00276 0.00249
O2 0.00010 0.00079 -0.00039
O3 0.00197 -0.00184 0.00219
O4 0.00429 0.00296 -0.00957
O5 0.00037 0.00181 0.00163
O6 -0.00105 0.00248 -0.00194
O7 0.00072 -0.00176 0.00028
O8 0.00156 0.00453 0.00141
O9 -0.00099 0.00133 0.00131
O10 -0.00785 0.00307 0.00060
O11 -0.07402 0.03839 0.03069
O12 -0.17637 0.05890 -0.13591
O13 0.00169 0.00014 -0.00135
O14 0.00544 0.00230 0.00502
O15 0.00402 -0.00441 0.00207
O16 0.00052 -0.00225 0.00245
O17 0.00038 -0.00025 0.00222
O18 0.00316 0.00428 -0.00324
O19 0.00249 0.00054 -0.00112
O20 0.00675 -0.00112 0.00048
O21 0.00133 -0.00393 -0.00128
O22 -0.00441 0.00118 -0.00282
O23 0.00101 0.00117 -0.00019
O24 0.00041 -0.00022 -0.00214
O25 -0.23654 -0.11190 0.11721
O26 -0.00076 0.00440 -0.00284
O27 0.00297 0.00221 0.00183
O28 -0.00120 -0.00200 0.00205
O29 -0.00096 -0.00437 0.00473
O30 0.00222 -0.00072 -0.00054
O31 0.00128 0.00444 -0.00413
O32 -0.00127 -0.00187 -0.00107
O33 -0.00489 -0.00188 -0.00778
O34 -0.00048 -0.00224 0.00065
O35 -0.00145 0.00079 -0.00255
O36 0.00204 0.00297 -0.00200
Se1 0.00417 0.00002 -0.00091
Se2 0.00464 -0.00828 0.01316
Se3 -0.00215 0.00129 0.00007
Se4 0.00685 -0.00209 0.00403
Se5 -0.00078 -0.00104 0.00237
Se6 0.00434 0.00231 0.00119
Se7 -0.00530 0.00604 -0.01058
Se8 -0.00162 -0.00390 0.00055
Se9 0.51636 0.01427 0.00034
Se10 0.00067 -0.00277 -0.00136
Se11 -0.00601 -0.00395 0.00103
Se12 -0.00746 0.00145 -0.00096
Sr1 -0.00975 -0.00314 -0.01014
Sr2 -0.01645 -0.00504 0.00769
Sr3 -0.00155 0.00099 0.00070
Sr4 -0.02699 0.01203 0.00760
Cd1 0.00078 -0.00087 -0.00016
Cd2 0.00169 0.01572 -0.00496
Cd3 0.00616 0.00155 -0.00430
Cd4 -0.00524 -0.01589 -0.00460
Eu1 -0.00045 -0.00032 0.00017
Eu2 0.00043 0.00024 0.00038
Eu3 0.00127 0.00006 -0.00134
Eu4 0.00580 -0.00387 0.00161

Se9 moved by 0.00624 0.01364 0.00004
O1 -0.00172 -0.00274 0.00266
O2 0.00010 0.00100 -0.00280
O3 -0.00064 0.00028 -0.00131
O4 -0.00190 0.00278 0.01006
O5 -0.00543 -0.01882 0.00201
O6 0.00154 0.00306 -0.00296
O7 0.00315 0.00838 -0.00654
O8 -0.00208 -0.01073 -0.00799
O9 -0.00191 -0.00093 0.00079
O10 0.00271 -0.00043 0.00119
O11 -0.00657 0.22797 0.11865
O12 0.01628 0.05839 -0.01014
O13 0.00003 -0.00156 0.00088
O14 -0.00350 0.00735 -0.00747
O15 -0.00304 0.00038 0.00026
O16 -0.00029 -0.00043 0.00569
O17 -0.00145 0.00072 0.00184
O18 -0.00702 -0.00628 0.00518
O19 -0.00193 -0.00182 -0.00205
O20 -0.00361 0.00463 -0.00015
O21 0.00333 0.00561 0.00404
O22 -0.00327 0.00625 0.00157
O23 -0.00102 0.00169 0.00038
O24 -0.00053 -0.00004 -0.00292
O25 0.22072 0.18482 -0.13300
O26 -0.00312 -0.00220 -0.00573
O27 -0.00095 -0.01012 -0.00054
O28 0.00104 -0.00564 0.00358
O29 0.00563 0.00514 0.00346
O30 -0.00063 0.00095 -0.00045
O31 -0.00147 -0.00390 -0.00092
O32 0.00153 -0.00197 -0.00065
O33 0.00112 0.00277 0.00216
O34 0.00369 -0.00119 -0.00122
O35 0.00016 -0.00308 0.00104
O36 -0.00128 -0.00402 -0.00156
Se1 0.00557 0.00002 -0.00042
Se2 0.00156 0.00498 -0.01202
Se3 0.00025 -0.00019 0.00144
Se4 -0.00412 -0.00051 0.00504
Se5 -0.00015 0.00350 0.00054
Se6 -0.00140 -0.01126 -0.00720
Se7 -0.00017 -0.00653 0.01159
Se8 0.00446 0.01073 0.00225
Se9 -0.24607 -0.52756 0.02781
Se10 -0.00062 0.00202 -0.00400
Se11 0.00859 0.02159 0.00755
Se12 0.00094 -0.00471 -0.00200
Sr1 0.00422 -0.00555 0.00704
Sr2 0.02472 -0.00177 -0.01037
Sr3 0.00087 0.00030 0.00000
Sr4 0.00047 -0.00283 -0.00044
Cd1 -0.00030 -0.00060 0.00153
Cd2 -0.00686 0.01098 -0.01428
Cd3 -0.01493 0.00636 0.01799
Cd4 0.02940 0.02604 0.00386
Eu1 -0.00101 0.00329 -0.00021
Eu2 -0.00041 -0.00099 0.00123
Eu3 -0.00035 0.00170 0.00172
Eu4 -0.01227 0.02472 -0.01562

Se9 moved by -0.00624 -0.01364 -0.00004
O1 -0.00239 -0.00063 0.00186
O2 -0.00042 0.00171 -0.00118
O3 0.00019 -0.00092 0.00048
O4 0.00234 -0.00512 -0.00484
O5 0.00483 0.01392 0.00130
O6 -0.00014 0.00041 -0.00010
O7 0.00067 -0.00574 0.00324
O8 0.00104 0.01139 0.00642
O9 -0.00033 0.00222 0.00138
O10 -0.00295 0.00318 -0.00152
O11 0.00911 -0.24357 -0.12891
O12 -0.01363 -0.05828 0.00561
O13 0.00172 0.00003 -0.00190
O14 0.00617 -0.00548 0.00338
O15 0.00378 -0.00511 0.00026
O16 0.00097 -0.00364 0.00042
O17 -0.00075 -0.00026 0.00148
O18 0.00749 0.00823 -0.00660
O19 0.00217 0.00317 -0.00098
O20 0.00363 -0.00479 0.00100
O21 -0.00589 -0.00411 -0.00008
O22 -0.00507 -0.00154 -0.00381
O23 -0.00069 0.00141 0.00059
O24 -0.00036 0.00033 -0.00252
O25 -0.20443 -0.17345 0.12124
O26 0.00069 0.00517 -0.00265
O27 0.00757 0.00588 0.00287
O28 -0.00197 0.00053 0.00030
O29 -0.00501 -0.00658 -0.00023
O30 -0.00067 0.00039 -0.00150
O31 0.00160 0.00392 -0.00235
O32 0.00124 -0.00174 0.00019
O33 -0.00049 -0.00198 0.00165
O34 -0.00625 0.00355 0.00042
O35 -0.00194 0.00295 -0.00356
O36 0.00283 0.00534 -0.00169
Se1 0.00398 -0.00155 0.00014
Se2 -0.00023 -0.00728 0.00753
Se3 -0.00029 0.00058 0.00140
Se4 -0.00338 0.00191 -0.00515
Se5 0.00002 -0.00280 0.00201
Se6 0.00535 0.00794 0.00392
Se7 -0.00301 0.01218 -0.00865
Se8 -0.00540 -0.00906 0.00078
Se9 0.22988 0.52817 -0.00270
Se10 0.00478 -0.00795 0.00051
Se11 -0.01399 -0.01240 -0.00167
Se12 -0.00062 0.00214 0.00111
Sr1 -0.00345 0.00101 -0.00586
Sr2 -0.02199 -0.00044 0.00840
Sr3 -0.00033 0.00176 0.00137
Sr4 -0.00113 0.00662 0.00095
Cd1 -0.00072 0.00001 0.00097
Cd2 0.00788 -0.00659 0.01338
Cd3 0.01422 -0.00727 -0.01721
Cd4 -0.02583 -0.02455 -0.00406
Eu1 -0.00154 -0.00115 0.00074
Eu2 0.00183 -0.00177 0.00149
Eu3 0.00242 -0.00547 -0.00286
Eu4 0.00692 -0.02485 0.01382

Se9 moved by 0.00225 0.00083 0.01481
O1 -0.00110 -0.00064 0.00198
O2 -0.00013 0.00210 -0.00896
O3 -0.00559 0.00317 -0.00822
O4 0.00283 -0.00011 0.01045
O5 0.00213 -0.00223 0.00817
O6 0.00471 0.00393 -0.00768
O7 0.00164 0.00182 -0.00809
O8 -0.00041 -0.00548 -0.00632
O9 -0.00351 0.00194 -0.00416
O10 0.00762 0.00381 -0.00611
O11 -0.02069 0.14559 0.14843
O12 0.17356 -0.07345 0.24022
O13 0.00200 0.00001 -0.00397
O14 -0.00193 0.00516 -0.00014
O15 -0.00241 -0.00117 -0.00281
O16 0.00067 -0.00188 -0.00666
O17 -0.00274 0.00133 -0.00106
O18 0.00149 0.00183 -0.00229
O19 0.00095 0.00101 0.00016
O20 -0.00400 0.00062 0.00567
O21 0.00745 -0.00137 0.01089
O22 -0.00329 0.00308 -0.00524
O23 -0.00172 -0.00041 -0.00059
O24 -0.00104 0.00006 -0.00590
O25 -0.07645 -0.05631 0.10750
O26 -0.00425 -0.00366 0.00148
O27 0.00411 -0.00131 0.00507
O28 -0.00006 -0.00393 0.00317
O29 -0.00410 0.00036 -0.00188
O30 -0.01254 0.00276 0.00553
O31 0.00114 0.00180 -0.00180
O32 0.00337 -0.00811 -0.00482
O33 0.00280 -0.00272 0.00138
O34 -0.00048 0.00071 0.00279
O35 -0.00136 0.00028 -0.00421
O36 -0.00153 0.00216 -0.00369
Se1 0.00406 -0.00036 0.00343
Se2 -0.00879 -0.00240 -0.00019
Se3 0.00466 -0.00332 0.00778
Se4 -0.00820 0.00865 0.01819
Se5 0.00074 -0.00078 0.00526
Se6 -0.00030 -0.00568 0.01091
Se7 0.00760 0.00319 0.00950
Se8 0.00088 0.00222 0.00781
Se9 -0.09118 -0.00818 -0.53845
Se10 0.00064 -0.00221 -0.00513
Se11 -0.00193 0.00626 -0.00624
Se12 0.00367 -0.00069 -0.01498
Sr1 0.01991 0.00514 0.01452
Sr2 -0.00766 -0.00118 -0.00164
Sr3 -0.00093 0.00144 0.00563
Sr4 -0.00477 0.00315 -0.00651
Cd1 0.00024 -0.00110 0.00980
Cd2 0.00202 -0.03404 0.00304
Cd3 -0.01148 0.01101 0.01524
Cd4 0.02066 0.01395 -0.00583
Eu1 0.00023 0.00020 0.00416
Eu2 0.00090 -0.00247 0.00657
Eu3 0.00130 -0.00022 -0.00369
Eu4 0.00066 -0.01334 0.00261

Se9 moved by -0.00225 -0.00083 -0.01481
O1 -0.00300 -0.00274 0.00257
O2 -0.00019 0.00063 0.00493
O3 0.00509 -0.00374 0.00735
O4 -0.00223 -0.00202 -0.00521
O5 -0.00273 -0.00277 -0.00476
O6 -0.00324 -0.00043 0.00454
O7 0.00219 0.00081 0.00482
O8 -0.00060 0.00612 0.00466
O9 0.00125 -0.00063 0.00628
O10 -0.00776 -0.00102 0.00578
O11 0.02225 -0.15553 -0.15029
O12 -0.15538 0.06449 -0.22411
O13 -0.00023 -0.00151 0.00290
O14 0.00445 -0.00329 -0.00407
O15 0.00318 -0.00356 0.00327
O16 -0.00002 -0.00221 0.01276
O17 0.00051 -0.00085 0.00435
O18 -0.00098 0.00016 0.00080
O19 -0.00068 0.00035 -0.00320
O20 0.00397 -0.00081 -0.00476
O21 -0.00998 0.00286 -0.00691
O22 -0.00512 0.00163 0.00300
O23 -0.00001 0.00347 0.00156
O24 0.00016 0.00021 0.00045
O25 0.07920 0.05660 -0.10533
O26 0.00178 0.00656 -0.00968
O27 0.00251 -0.00286 -0.00269
O28 -0.00087 -0.00116 0.00068
O29 0.00471 -0.00181 0.00502
O30 0.01113 -0.00135 -0.00740
O31 -0.00101 -0.00176 -0.00146
O32 -0.00056 0.00430 0.00432
O33 -0.00213 0.00352 0.00248
O34 -0.00204 0.00161 -0.00355
O35 -0.00043 -0.00040 0.00164
O36 0.00303 -0.00081 0.00039
Se1 0.00548 -0.00113 -0.00372
Se2 0.01002 0.00014 -0.00443
Se3 -0.00464 0.00366 -0.00489
Se4 0.00066 -0.00712 -0.01801
Se5 -0.00084 0.00145 -0.00263
Se6 0.00432 0.00238 -0.01427
Se7 -0.01090 0.00241 -0.00644
Se8 -0.00182 -0.00055 -0.00470
Se9 0.07344 0.02324 0.52008
Se10 0.00347 -0.00372 0.00167
Se11 -0.00349 0.00294 0.01193
Se12 -0.00326 -0.00186 0.01395
Sr1 -0.01883 -0.00954 -0.01321
Sr2 0.01024 -0.00098 -0.00017
Sr3 0.00147 0.00062 -0.00422
Sr4 0.00406 0.00060 0.00691
Cd1 -0.00129 0.00044 -0.00724
Cd2 -0.00113 0.03798 -0.00412
Cd3 0.01079 -0.01206 -0.01436
Cd4 -0.01663 -0.01215 0.00587
Eu1 -0.00275 0.00196 -0.00364
Eu2 0.00052 -0.00027 -0.00379
Eu3 0.00082 -0.00352 0.00248
Eu4 -0.00589 0.01302 -0.00415

Se10 moved by 0.01500 -0.00008 0.00000
O1 0.00380 -0.00239 0.00245
O2 0.00061 0.00100 -0.00095
O3 0.00091 -0.00075 -0.00037
O4 -0.00066 -0.00055 0.00389
O5 -0.00437 -0.00253 0.00287
O6 0.00126 0.00322 -0.00349
O7 0.00164 0.00167 -0.00196
O8 -0.00073 0.00226 -0.00504
O9 -0.00328 0.00165 -0.00137
O10 -0.00187 0.00237 0.00052
O11 0.00011 0.00377 0.00200
O12 0.00117 0.00083 -0.00132
O13 0.00011 -0.00140 0.00070
O14 0.00322 -0.00068 -0.00302
O15 0.00428 -0.00603 -0.00273
O16 -0.00021 -0.00197 0.00309
O17 -0.00118 -0.00073 0.00159
O18 -0.00592 0.00107 -0.00241
O19 0.12405 0.12916 0.02099
O20 0.00071 -0.00764 0.00078
O21 -0.00113 -0.00277 0.00159
O22 -0.00545 0.00178 -0.00219
O23 -0.00002 0.00130 0.00245
O24 0.00037 -0.00017 -0.00256
O25 -0.00321 0.00063 0.00067
O26 -0.00387 0.00130 0.00104
O27 -0.01128 0.00153 0.00037
O28 0.06425 -0.00095 -0.06505
O29 0.00399 0.00586 0.00536
O30 0.00456 -0.00203 0.00151
O31 -0.00360 -0.00323 -0.00237
O32 0.00017 -0.00100 -0.00217
O33 -0.00213 0.00438 -0.00274
O34 0.26862 -0.12354 0.03393
O35 -0.00007 -0.00085 0.00010
O36 -0.00134 -0.00215 0.00086
Se1 0.00452 -0.00179 -0.00249
Se2 0.00292 -0.00048 -0.00365
Se3 -0.00091 0.00156 0.00223
Se4 -0.00144 -0.00066 0.00308
Se5 -0.00058 0.00261 -0.00357
Se6 0.00346 -0.00220 -0.00151
Se7 -0.00867 0.00154 0.00315
Se8 0.00347 0.00092 0.01077
Se9 0.00175 -0.00482 -0.00308
Se10 -0.49542 -0.01375 0.00029
Se11 0.02131 0.00581 -0.00477
Se12 0.00253 0.01014 0.00154
Sr1 0.00120 -0.00018 -0.00065
Sr2 0.01412 0.01388 0.00507
Sr3 -0.00021 0.00203 0.00131
Sr4 -0.01913 -0.00616 -0.00206
Cd1 0.00010 -0.00200 0.00213
Cd2 -0.00175 -0.00439 -0.00735
Cd3 -0.00505 -0.00101 0.00360
Cd4 0.00720 -0.00181 0.00108
Eu1 0.00106 0.00083 -0.00057
Eu2 -0.00306 -0.00264 0.00194
Eu3 0.01560 0.00605 0.02170
Eu4 0.02350 -0.00591 -0.01521

Se10 moved by -0.01500 0.00008 0.00000
O1 -0.00788 -0.00095 0.00200
O2 -0.00096 0.00174 -0.00319
O3 -0.00144 0.00017 -0.00054
O4 0.00127 -0.00164 0.00133
O5 0.00363 -0.00241 0.00058
O6 0.00016 0.00027 0.00037
O7 0.00219 0.00098 -0.00134
O8 -0.00036 -0.00162 0.00349
O9 0.00102 -0.00036 0.00355
O10 0.00172 0.00037 -0.00088
O11 0.00063 -0.00305 0.00034
O12 0.00221 -0.00137 -0.00151
O13 0.00168 -0.00014 -0.00175
O14 -0.00055 0.00253 -0.00113
O15 -0.00353 0.00127 0.00320
O16 0.00087 -0.00210 0.00302
O17 -0.00103 0.00121 0.00171
O18 0.00632 0.00089 0.00103
O19 -0.12643 -0.13613 -0.02451
O20 -0.00073 0.00744 0.00011
O21 -0.00133 0.00435 0.00244
O22 -0.00296 0.00295 -0.00005
O23 -0.00172 0.00180 -0.00146
O24 -0.00129 0.00045 -0.00291
O25 0.00308 -0.00240 0.00149
O26 0.00146 0.00167 -0.00945
O27 0.01787 -0.00573 0.00196
O28 -0.06585 -0.00456 0.06924
O29 -0.00330 -0.00727 -0.00210
O30 -0.00591 0.00351 -0.00325
O31 0.00371 0.00322 -0.00092
O32 0.00264 -0.00277 0.00165
O33 0.00282 -0.00359 0.00644
O34 -0.24976 0.11401 -0.02789
O35 -0.00165 0.00071 -0.00264
O36 0.00289 0.00343 -0.00407
Se1 0.00502 0.00024 0.00224
Se2 -0.00162 -0.00173 -0.00099
Se3 0.00093 -0.00123 0.00068
Se4 -0.00608 0.00211 -0.00305
Se5 0.00035 -0.00191 0.00611
Se6 0.00052 -0.00117 -0.00183
Se7 0.00539 0.00409 -0.00009
Se8 -0.00433 0.00077 -0.00778
Se9 -0.00100 0.00243 -0.00020
Se10 0.48141 0.02841 -0.01093
Se11 -0.02689 0.00328 0.01074
Se12 -0.00227 -0.01266 -0.00255
Sr1 -0.00028 -0.00427 0.00186
Sr2 -0.01132 -0.01614 -0.00695
Sr3 0.00075 0.00003 0.00009
Sr4 0.01826 0.00997 0.00247
Cd1 -0.00113 0.00140 0.00040
Cd2 0.00270 0.00871 0.00642
Cd3 0.00451 -0.00012 -0.00266
Cd4 -0.00326 0.00377 -0.00113
Eu1 -0.00361 0.00133 0.00111
Eu2 0.00444 -0.00001 0.00099
Eu3 -0.01342 -0.00976 -0.02264
Eu4 -0.02852 0.00554 0.01336

Se10 moved by 0.00624 0.01364 0.00004
O1 0.00090 0.00352 -0.00107
O2 0.00044 0.00091 0.00213
O3 0.00093 -0.00110 -0.00042
O4 0.00055 -0.00367 0.00445
O5 0.00480 0.00469 0.00206
O6 0.00086 0.00171 -0.00184
O7 0.00237 -0.00034 -0.00143
O8 0.00314 0.00418 0.00027
O9 -0.00149 0.00200 0.00077
O10 0.00075 0.00126 0.00044
O11 0.00316 -0.00300 -0.00054
O12 0.00229 -0.00188 -0.00135
O13 -0.00178 -0.00229 0.00152
O14 0.00299 -0.00426 -0.00341
O15 0.00245 -0.00648 -0.00465
O16 0.00008 -0.00233 0.00361
O17 -0.00207 -0.00178 0.00200
O18 -0.00173 0.00416 -0.00578
O19 0.16028 0.33590 0.04913
O20 -0.00246 -0.01399 -0.00091
O21 -0.00700 -0.00839 -0.00033
O22 -0.00539 -0.00001 -0.00189
O23 -0.00146 0.00348 0.00623
O24 0.00135 0.00128 -0.00202
O25 -0.00343 -0.00254 0.00194
O26 -0.00234 0.00301 0.00095
O27 -0.00224 0.00322 0.00190
O28 0.03066 0.05997 -0.05919
O29 0.00401 0.00034 -0.00088
O30 -0.00252 -0.00264 0.00023
O31 -0.00107 -0.00066 -0.00121
O32 0.00032 -0.00069 0.00131
O33 0.00249 0.00176 0.00276
O34 0.00506 0.06561 -0.00115
O35 -0.00371 0.00005 0.00111
O36 -0.00218 -0.00003 -0.00147
Se1 0.00241 -0.00625 -0.00408
Se2 0.00087 0.00009 -0.00495
Se3 0.00011 0.00210 -0.00021
Se4 -0.00371 0.00002 -0.00116
Se5 0.00603 0.00381 -0.00372
Se6 0.00248 -0.00027 -0.00174
Se7 -0.00579 0.00680 0.00455
Se8 -0.00167 -0.00753 0.00691
Se9 0.00081 0.00237 -0.00182
Se10 -0.21250 -0.50894 0.02427
Se11 0.00889 -0.00675 -0.00647
Se12 0.01307 0.01613 0.00537
Sr1 0.00168 0.00149 -0.00074
Sr2 0.01910 0.02049 0.00741
Sr3 0.00087 0.00273 0.00094
Sr4 -0.01764 0.02940 -0.01890
Cd1 -0.00080 -0.00002 0.00146
Cd2 -0.00594 0.00513 0.00607
Cd3 -0.00900 0.01714 -0.01154
Cd4 0.00168 0.00090 0.00155
Eu1 -0.00029 0.00014 -0.00154
Eu2 -0.00192 -0.01070 0.00078
Eu3 0.00776 -0.00416 0.00573
Eu4 0.00458 -0.00509 -0.00141

Se10 moved by -0.00624 -0.01364 -0.00004
O1 -0.00502 -0.00684 0.00568
O2 -0.00077 0.00185 -0.00626
O3 -0.00145 0.00053 -0.00051
O4 0.00004 0.00156 0.00072
O5 -0.00545 -0.00960 0.00133
O6 0.00056 0.00177 -0.00124
O7 0.00148 0.00300 -0.00186
O8 -0.00423 -0.00352 -0.00190
O9 -0.00078 -0.00071 0.00138
O10 -0.00091 0.00150 -0.00079
O11 -0.00239 0.00372 0.00286
O12 0.00112 0.00133 -0.00148
O13 0.00356 0.00079 -0.00258
O14 -0.00041 0.00624 -0.00068
O15 -0.00176 0.00181 0.00524
O16 0.00059 -0.00176 0.00252
O17 -0.00014 0.00228 0.00128
O18 0.00224 -0.00226 0.00440
O19 -0.18027 -0.36813 -0.05620
O20 0.00244 0.01384 0.00174
O21 0.00446 0.00989 0.00434
O22 -0.00296 0.00472 -0.00030
O23 -0.00026 -0.00045 -0.00533
O24 -0.00226 -0.00102 -0.00343
O25 0.00334 0.00069 0.00024
O26 -0.00007 -0.00008 -0.00929
O27 0.00897 -0.00743 0.00044
O28 -0.03201 -0.06580 0.06124
O29 -0.00347 -0.00187 0.00411
O30 0.00117 0.00414 -0.00205
O31 0.00122 0.00072 -0.00206
O32 0.00249 -0.00310 -0.00180
O33 -0.00180 -0.00105 0.00098
O34 -0.00894 -0.06299 -0.00004
O35 0.00197 -0.00013 -0.00370
O36 0.00372 0.00140 -0.00178
Se1 0.00716 0.00486 0.00380
Se2 0.00045 -0.00235 0.00037
Se3 -0.00010 -0.00179 0.00314
Se4 -0.00382 0.00147 0.00115
Se5 -0.00623 -0.00323 0.00631
Se6 0.00145 -0.00306 -0.00163
Se7 0.00269 -0.00121 -0.00161
Se8 0.00085 0.00932 -0.00382
Se9 -0.00005 -0.00471 -0.00147
Se10 0.23871 0.53724 -0.02203
Se11 -0.01430 0.01611 0.01234
Se12 -0.01250 -0.01862 -0.00630
Sr1 -0.00081 -0.00589 0.00201
Sr2 -0.01670 -0.02291 -0.00945
Sr3 -0.00032 -0.00068 0.00043
Sr4 0.01733 -0.02604 0.01984
Cd1 -0.00024 -0.00060 0.00108
Cd2 0.00670 -0.00092 -0.00700
Cd3 0.00819 -0.01818 0.01225
Cd4 0.00232 0.00091 -0.00157
Eu1 -0.00226 0.00202 0.00207
Eu2 0.00338 0.00811 0.00206
Eu3 -0.00575 0.00023 -0.00703
Eu4 -0.01011 0.00489 -0.00014

Se10 moved by 0.00225 0.00083 0.01481
O1 0.00529 -0.00044 -0.00812
O2 -0.00002 0.00219 -0.01464
O3 -0.00264 0.00012 -0.00413
O4 0.00009 -0.00060 0.00196
O5 0.00550 -0.00106 0.00211
O6 0.00152 0.00344 -0.00455
O7 0.00183 0.00364 -0.00284
O8 -0.00952 -0.00029 -0.00243
O9 -0.00557 0.00172 -0.00411
O10 -0.00023 0.00104 -0.00260
O11 -0.00105 0.00348 0.00642
O12 0.00215 -0.00136 -0.00012
O13 0.00513 0.00069 -0.00445
O14 0.00080 0.00158 0.00199
O15 0.00033 -0.00424 0.00058
O16 0.00093 -0.00109 -0.00032
O17 -0.00026 0.00227 -0.00054
O18 -0.00585 -0.00202 0.00252
O19 0.04601 0.08453 0.07003
O20 0.00121 -0.00166 0.00352
O21 0.00663 0.00416 0.01365
O22 -0.00444 0.00446 -0.00184
O23 -0.00012 0.00484 -0.00173
O24 -0.00517 0.00150 -0.01113
O25 -0.00068 -0.00024 0.00229
O26 -0.00068 0.00264 -0.00573
O27 0.00016 -0.00151 0.00337
O28 -0.05891 -0.02186 0.33045
O29 0.00254 -0.00455 0.00370
O30 -0.00590 -0.00742 0.00172
O31 -0.00148 -0.00160 -0.00362
O32 0.00165 -0.00301 -0.00523
O33 -0.00347 0.00324 -0.00295
O34 0.06784 -0.02863 0.06635
O35 0.00378 -0.00050 -0.00408
O36 0.00344 -0.00064 0.00154
Se1 0.00163 -0.01049 0.01447
Se2 0.00124 -0.00086 -0.00042
Se3 0.00141 -0.00319 0.01024
Se4 -0.00194 0.00015 0.00577
Se5 -0.01132 -0.00238 0.00505
Se6 0.00211 -0.00424 0.00115
Se7 -0.00129 0.00530 -0.00126
Se8 0.01170 0.00601 0.00905
Se9 0.00018 -0.00365 -0.00507
Se10 -0.07172 -0.01695 -0.50454
Se11 -0.00581 -0.00200 0.00124
Se12 0.00303 0.00827 -0.01621
Sr1 -0.00004 -0.00286 0.00238
Sr2 0.00377 0.00223 -0.00276
Sr3 0.00018 -0.00120 0.00424
Sr4 -0.00340 -0.01824 0.00121
Cd1 -0.00058 -0.00218 0.00495
Cd2 -0.00479 0.01336 0.00818
Cd3 0.00957 -0.02993 0.00632
Cd4 0.00229 0.00143 -0.00662
Eu1 -0.00133 0.00239 0.00517
Eu2 -0.00121 0.00995 0.02562
Eu3 0.01786 0.00258 0.01854
Eu4 -0.00235 0.00369 -0.01378

Se10 moved by -0.00225 -0.00083 -0.01481
O1 -0.00925 -0.00289 0.01267
O2 -0.00031 0.00049 0.01067
O3 0.00216 -0.00073 0.00323
O4 0.00051 -0.00158 0.00331
O5 -0.00604 -0.00389 0.00133
O6 -0.00011 0.00005 0.00147
O7 0.00202 -0.00101 -0.00046
O8 0.00857 0.00093 0.00074
O9 0.00336 -0.00044 0.00626
O10 0.00010 0.00170 0.00229
O11 0.00182 -0.00275 -0.00414
O12 0.00128 0.00080 -0.00266
O13 -0.00336 -0.00221 0.00338
O14 0.00185 0.00028 -0.00620
O15 0.00040 -0.00043 -0.00015
O16 -0.00025 -0.00298 0.00643
O17 -0.00198 -0.00184 0.00386
O18 0.00640 0.00402 -0.00405
O19 -0.04560 -0.08362 -0.07255
O20 -0.00129 0.00134 -0.00263
O21 -0.00919 -0.00270 -0.00970
O22 -0.00396 0.00024 -0.00041
O23 -0.00162 -0.00165 0.00278
O24 0.00430 -0.00118 0.00568
O25 0.00055 -0.00160 -0.00012
O26 -0.00175 0.00030 -0.00248
O27 0.00650 -0.00266 -0.00099
O28 0.06498 0.02468 -0.35544
O29 -0.00195 0.00317 -0.00056
O30 0.00440 0.00873 -0.00355
O31 0.00159 0.00161 0.00037
O32 0.00110 -0.00071 0.00483
O33 0.00420 -0.00247 0.00675
O34 -0.06743 0.02981 -0.06742
O35 -0.00561 0.00033 0.00151
O36 -0.00193 0.00200 -0.00487
Se1 0.00778 0.00873 -0.01460
Se2 0.00007 -0.00135 -0.00429
Se3 -0.00138 0.00359 -0.00743
Se4 -0.00559 0.00128 -0.00584
Se5 0.01121 0.00310 -0.00238
Se6 0.00186 0.00090 -0.00447
Se7 -0.00193 0.00027 0.00440
Se8 -0.01278 -0.00434 -0.00590
Se9 0.00056 0.00134 0.00174
Se10 0.06563 0.00443 0.52985
Se11 0.00050 0.01125 0.00446
Se12 -0.00255 -0.01075 0.01512
Sr1 0.00091 -0.00153 -0.00121
Sr2 -0.00100 -0.00436 0.00098
Sr3 0.00038 0.00323 -0.00284
Sr4 0.00267 0.02212 -0.00100
Cd1 -0.00048 0.00159 -0.00241
Cd2 0.00548 -0.00894 -0.00919
Cd3 -0.01039 0.02934 -0.00546
Cd4 0.00171 0.00042 0.00665
Eu1 -0.00122 -0.00024 -0.00468
Eu2 0.00273 -0.01285 -0.02322
Eu3 -0.01553 -0.00643 -0.01979
Eu4 -0.00303 -0.00395 0.01235

Se11 moved by 0.01500 -0.00008 0.00000
O1 -0.00784 0.00040 -0.00287
O2 -0.00083 0.00148 -0.00179
O3 -0.00175 -0.00043 -0.00127
O4 0.00450 -0.00209 0.00144
O5 0.11681 0.11484 0.02652
O6 0.00069 0.00097 -0.00088
O7 0.00197 0.00042 -0.00160
O8 0.00104 0.00079 0.00300
O9 -0.00005 0.00056 0.00147
O10 0.00528 -0.00253 -0.00480
O11 -0.00118 -0.00696 0.00172
O12 0.00154 -0.00465 -0.00034
O13 0.00243 0.00093 -0.00350
O14 0.00101 0.00233 -0.00136
O15 -0.00136 -0.00133 0.00052
O16 0.00090 -0.00239 0.00315
O17 -0.00156 0.00032 0.00164
O18 0.00564 0.00045 -0.00137
O19 -0.00332 -0.00031 -0.00065
O20 -0.00065 0.00374 0.00113
O21 -0.00259 0.00112 0.00195
O22 -0.00349 0.00210 -0.00077
O23 -0.00108 0.00310 -0.00176
O24 -0.00173 0.00079 -0.00478
O25 0.00333 -0.00593 0.00250
O26 0.05985 0.00803 -0.05986
O27 0.27037 -0.11124 0.02012
O28 -0.00316 -0.00276 0.00700
O29 -0.00254 -0.00339 0.00086
O30 -0.00434 0.00108 -0.00111
O31 0.00327 0.00672 0.00269
O32 0.00217 -0.00263 0.00065
O33 -0.00109 -0.00241 0.00412
O34 -0.01574 0.00504 -0.00175
O35 -0.00221 0.00019 -0.00362
O36 -0.00402 0.00453 -0.00928
Se1 0.00528 -0.00367 0.00923
Se2 -0.00789 -0.00409 -0.00132
Se3 0.00201 -0.00019 0.00187
Se4 -0.00487 0.00305 -0.00380
Se5 0.00195 -0.00097 0.00514
Se6 0.00140 -0.00046 -0.00118
Se7 -0.00001 0.00284 0.00128
Se8 -0.00269 -0.00155 -0.00061
Se9 0.00373 0.00957 -0.00198
Se10 0.02626 -0.00109 -0.00873
Se11 -0.47519 -0.00791 0.01136
Se12 0.00282 -0.00402 -0.00193
Sr1 -0.00180 -0.00265 0.00230
Sr2 -0.00071 -0.00789 -0.00641
Sr3 0.00091 -0.00044 0.00166
Sr4 0.00425 -0.00099 0.00100
Cd1 -0.00136 0.00074 0.00239
Cd2 0.01461 0.01612 0.00846
Cd3 0.00058 0.00128 -0.00140
Cd4 -0.02508 -0.01091 -0.00175
Eu1 -0.00399 0.00042 0.00021
Eu2 0.00320 -0.00165 0.00061
Eu3 0.02514 -0.00546 -0.01315
Eu4 0.01125 0.00907 0.01965

Se11 moved by -0.01500 0.00008 0.00000
O1 0.00382 -0.00377 0.00731
O2 0.00050 0.00123 -0.00222
O3 0.00128 -0.00019 0.00038
O4 -0.00395 0.00000 0.00384
O5 -0.11531 -0.11256 -0.02318
O6 0.00070 0.00254 -0.00221
O7 0.00187 0.00221 -0.00169
O8 -0.00201 -0.00016 -0.00465
O9 -0.00216 0.00073 0.00074
O10 -0.00547 0.00532 0.00452
O11 0.00195 0.00773 0.00054
O12 0.00183 0.00414 -0.00250
O13 -0.00069 -0.00245 0.00248
O14 0.00161 -0.00041 -0.00281
O15 0.00208 -0.00337 -0.00002
O16 -0.00024 -0.00172 0.00306
O17 -0.00065 0.00011 0.00168
O18 -0.00517 0.00149 -0.00004
O19 0.00373 0.00162 -0.00251
O20 0.00064 -0.00393 -0.00030
O21 0.00004 0.00038 0.00203
O22 -0.00486 0.00260 -0.00141
O23 -0.00060 0.00000 0.00274
O24 0.00087 -0.00051 -0.00066
O25 -0.00358 0.00402 -0.00043
O26 -0.06180 -0.00455 0.05082
O27 -0.28638 0.11930 -0.02433
O28 0.00221 -0.00236 -0.00303
O29 0.00317 0.00199 0.00238
O30 0.00296 0.00026 -0.00079
O31 -0.00324 -0.00675 -0.00602
O32 0.00055 -0.00112 -0.00113
O33 0.00176 0.00324 -0.00048
O34 0.01325 -0.00271 0.00099
O35 0.00040 -0.00032 0.00113
O36 0.00555 -0.00323 0.00604
Se1 0.00416 0.00210 -0.00944
Se2 0.00929 0.00187 -0.00334
Se3 -0.00201 0.00059 0.00100
Se4 -0.00251 -0.00161 0.00384
Se5 -0.00207 0.00167 -0.00262
Se6 0.00255 -0.00285 -0.00222
Se7 -0.00320 0.00274 0.00178
Se8 0.00174 0.00330 0.00364
Se9 -0.00292 -0.01202 -0.00132
Se10 -0.02195 -0.00470 0.00512
Se11 0.48989 -0.00296 0.00227
Se12 -0.00241 0.00149 0.00096
Sr1 0.00261 -0.00158 -0.00113
Sr2 0.00334 0.00560 0.00444
Sr3 -0.00037 0.00249 -0.00028
Sr4 -0.00492 0.00465 -0.00047
Cd1 0.00031 -0.00135 0.00012
Cd2 -0.01389 -0.01181 -0.00954
Cd3 -0.00134 -0.00214 0.00225
Cd4 0.02930 0.01278 0.00184
Eu1 0.00150 0.00164 0.00012
Eu2 -0.00176 -0.00112 0.00209
Eu3 -0.02335 0.00178 0.01223
Eu4 -0.01662 -0.00939 -0.02158

Se11 moved by 0.00624 0.01364 0.00004
O1 -0.00525 0.00530 -0.00637
O2 -0.00054 0.00130 -0.00149
O3 -0.00193 -0.00191 -0.00099
O4 0.00357 -0.00681 -0.00171
O5 0.17025 0.32881 0.05100
O6 -0.00176 -0.00066 0.00064
O7 0.00111 -0.00103 -0.00110
O8 -0.00193 0.00390 0.00894
O9 0.00118 0.00258 0.00286
O10 0.00313 -0.00295 -0.00705
O11 -0.00329 -0.01208 0.00044
O12 -0.00077 -0.00871 -0.00097
O13 0.00135 -0.00036 -0.00155
O14 0.00180 -0.00051 -0.00023
O15 0.00122 -0.00267 0.00069
O16 0.00050 -0.00324 0.00702
O17 -0.00054 -0.00195 0.00231
O18 0.00365 0.00453 -0.00615
O19 0.00580 0.00745 -0.00140
O20 0.00199 -0.00457 -0.00094
O21 -0.00210 -0.00069 0.00169
O22 -0.00366 0.00125 -0.00089
O23 0.00269 0.00396 0.00228
O24 0.00109 0.00089 -0.00293
O25 -0.00568 -0.00815 0.00201
O26 0.03002 0.06948 -0.06941
O27 0.00986 0.06204 -0.00037
O28 -0.00164 -0.00063 0.00662
O29 -0.00086 -0.00167 0.00181
O30 -0.00463 -0.00120 0.00012
O31 0.00356 0.00484 -0.00356
O32 -0.00129 -0.00219 0.00216
O33 -0.00266 -0.00080 0.00229
O34 -0.00721 0.00626 -0.00005
O35 -0.00240 0.00169 0.00041
O36 0.00150 0.00195 -0.00204
Se1 -0.00248 -0.00967 0.00633
Se2 -0.00596 0.00106 0.00375
Se3 0.00136 0.00110 0.00170
Se4 0.00200 0.00524 -0.00479
Se5 -0.00006 -0.00115 0.00026
Se6 0.00280 0.00105 -0.00369
Se7 -0.00131 0.00438 -0.00094
Se8 -0.00516 -0.00823 -0.00214
Se9 0.00963 0.01670 -0.00218
Se10 0.01319 -0.01425 -0.01026
Se11 -0.21888 -0.50211 0.04068
Se12 0.00167 0.00282 -0.00105
Sr1 -0.00368 0.01501 -0.00811
Sr2 -0.00444 0.00450 0.00621
Sr3 -0.00002 0.00199 0.00077
Sr4 -0.00097 0.00251 0.00138
Cd1 -0.00005 0.00163 0.00246
Cd2 0.02115 0.02256 0.01343
Cd3 0.00148 0.00253 -0.00185
Cd4 -0.02147 0.02837 -0.02530
Eu1 -0.00230 -0.00822 -0.00516
Eu2 0.00178 -0.00251 -0.00052
Eu3 0.01010 -0.00705 -0.00187
Eu4 0.00554 -0.00172 0.00682

Se11 moved by -0.00624 -0.01364 -0.00004
O1 0.00113 -0.00860 0.01081
O2 0.00020 0.00143 -0.00252
O3 0.00141 0.00132 0.00007
O4 -0.00287 0.00457 0.00685
O5 -0.15249 -0.30238 -0.04519
O6 0.00315 0.00412 -0.00372
O7 0.00273 0.00364 -0.00218
O8 0.00093 -0.00317 -0.01044
O9 -0.00339 -0.00127 -0.00065
O10 -0.00324 0.00565 0.00659
O11 0.00403 0.01278 0.00188
O12 0.00415 0.00821 -0.00191
O13 0.00041 -0.00114 0.00048
O14 0.00085 0.00239 -0.00389
O15 -0.00049 -0.00205 -0.00018
O16 0.00016 -0.00088 -0.00080
O17 -0.00168 0.00240 0.00100
O18 -0.00315 -0.00263 0.00468
O19 -0.00552 -0.00616 -0.00169
O20 -0.00204 0.00440 0.00180
O21 -0.00049 0.00221 0.00228
O22 -0.00470 0.00344 -0.00129
O23 -0.00438 -0.00089 -0.00127
O24 -0.00193 -0.00062 -0.00249
O25 0.00549 0.00622 0.00006
O26 -0.03207 -0.06604 0.06375
O27 -0.00157 -0.06662 0.00309
O28 0.00069 -0.00442 -0.00273
O29 0.00146 0.00019 0.00141
O30 0.00320 0.00260 -0.00204
O31 -0.00338 -0.00468 0.00029
O32 0.00403 -0.00162 -0.00260
O33 0.00334 0.00153 0.00140
O34 0.00460 -0.00392 -0.00074
O35 0.00059 -0.00180 -0.00293
O36 -0.00001 -0.00058 -0.00130
Se1 0.01184 0.00807 -0.00661
Se2 0.00711 -0.00329 -0.00823
Se3 -0.00133 -0.00075 0.00118
Se4 -0.00941 -0.00367 0.00477
Se5 -0.00005 0.00181 0.00233
Se6 0.00116 -0.00434 0.00027
Se7 -0.00190 0.00125 0.00394
Se8 0.00418 0.00984 0.00520
Se9 -0.00898 -0.01914 -0.00101
Se10 -0.00902 0.00817 0.00675
Se11 0.19321 0.47958 -0.03969
Se12 -0.00125 -0.00540 0.00009
Sr1 0.00463 -0.01934 0.00944
Sr2 0.00725 -0.00674 -0.00823
Sr3 0.00057 0.00008 0.00061
Sr4 0.00024 0.00130 -0.00088
Cd1 -0.00099 -0.00222 0.00010
Cd2 -0.01996 -0.01809 -0.01432
Cd3 -0.00217 -0.00344 0.00265
Cd4 0.02493 -0.02616 0.02478
Eu1 -0.00026 0.01021 0.00553
Eu2 -0.00034 -0.00025 0.00324
Eu3 -0.00779 0.00326 0.00062
Eu4 -0.01079 0.00166 -0.00841

Se11 moved by 0.00225 0.00083 0.01481
O1 -0.00675 -0.00507 0.00597
O2 0.00030 0.00196 -0.00539
O3 -0.00015 0.00153 -0.00151
O4 0.00003 -0.00039 0.00863
O5 0.04482 0.07088 0.06722
O6 0.00486 0.00368 -0.00547
O7 0.00235 0.00268 -0.00351
O8 0.00126 0.00216 -0.00388
O9 -0.00465 0.00192 -0.00594
O10 -0.00181 -0.00126 0.00158
O11 -0.00046 -0.00233 0.00213
O12 0.00561 0.00112 0.00468
O13 0.00219 0.00071 -0.00398
O14 0.00125 0.00201 -0.00281
O15 -0.00001 -0.00235 -0.00220
O16 0.00100 -0.00012 -0.00568
O17 -0.00162 0.00324 -0.00045
O18 0.00514 0.00192 -0.00885
O19 0.00645 0.00289 -0.00202
O20 -0.00089 0.00126 0.00442
O21 -0.00127 0.00040 0.00275
O22 -0.00592 0.00279 -0.00397
O23 -0.00682 0.00262 -0.00127
O24 -0.00612 0.00108 -0.00742
O25 -0.00553 -0.00867 0.00381
O26 -0.05665 -0.04491 0.36755
O27 0.07324 -0.02791 0.06448
O28 0.00007 -0.00127 -0.00022
O29 -0.00086 -0.00223 -0.00032
O30 -0.00193 0.00068 0.00157
O31 0.00267 -0.00688 -0.00057
O32 0.00539 -0.00194 -0.00302
O33 0.00371 -0.00027 0.00467
O34 -0.00373 0.00199 0.00174
O35 -0.00063 -0.00163 -0.00656
O36 -0.00364 0.00320 -0.00751
Se1 0.01967 0.00165 0.00554
Se2 0.00157 0.00490 -0.00646
Se3 -0.00045 -0.00231 0.00421
Se4 -0.01426 -0.00246 0.00358
Se5 0.00141 -0.00007 0.00768
Se6 0.00229 -0.00370 0.00569
Se7 -0.00110 0.00282 0.00412
Se8 -0.00373 -0.00473 0.01432
Se9 0.00322 0.00536 -0.01129
Se10 -0.00198 -0.01013 -0.00312
Se11 -0.06597 0.02154 -0.52767
Se12 0.00187 -0.00316 -0.00362
Sr1 0.00435 -0.02204 0.00251
Sr2 -0.00240 0.00910 0.00629
Sr3 0.00048 -0.00092 0.00425
Sr4 -0.00029 0.00219 -0.00554
Cd1 -0.00062 -0.00232 0.00450
Cd2 0.00066 0.00575 -0.00510
Cd3 -0.00110 -0.00192 0.00251
Cd4 -0.00342 -0.02072 0.00344
Eu1 -0.00322 0.01049 0.02541
Eu2 0.00103 -0.00013 0.00644
Eu3 -0.00156 0.00256 -0.01211
Eu4 0.01273 0.00476 0.01581

Se11 moved by -0.00225 -0.00083 -0.01481
O1 0.00263 0.00164 -0.00133
O2 -0.00063 0.00076 0.00138
O3 -0.00035 -0.00211 0.00063
O4 0.00053 -0.00170 -0.00325
O5 -0.04569 -0.07574 -0.06423
O6 -0.00346 -0.00019 0.00239
O7 0.00150 -0.00002 0.00021
O8 -0.00227 -0.00158 0.00219
O9 0.00237 -0.00067 0.00810
O10 0.00163 0.00395 -0.00184
O11 0.00126 0.00318 0.00013
O12 -0.00221 -0.00157 -0.00751
O13 -0.00042 -0.00224 0.00292
O14 0.00139 -0.00010 -0.00139
O15 0.00072 -0.00236 0.00267
O16 -0.00033 -0.00392 0.01175
O17 -0.00061 -0.00276 0.00376
O18 -0.00475 0.00001 0.00736
O19 -0.00627 -0.00156 -0.00111
O20 0.00085 -0.00147 -0.00356
O21 -0.00131 0.00113 0.00119
O22 -0.00247 0.00194 0.00174
O23 0.00503 0.00048 0.00231
O24 0.00519 -0.00080 0.00199
O25 0.00552 0.00695 -0.00172
O26 0.04822 0.03827 -0.34669
O27 -0.06904 0.02459 -0.06155
O28 -0.00100 -0.00381 0.00400
O29 0.00150 0.00080 0.00353
O30 0.00054 0.00071 -0.00346
O31 -0.00250 0.00677 -0.00266
O32 -0.00256 -0.00179 0.00256
O33 -0.00299 0.00102 -0.00091
O34 0.00118 0.00031 -0.00255
O35 -0.00111 0.00145 0.00394
O36 0.00514 -0.00188 0.00415
Se1 -0.00997 -0.00316 -0.00593
Se2 -0.00024 -0.00702 0.00167
Se3 0.00045 0.00266 -0.00135
Se4 0.00675 0.00388 -0.00367
Se5 -0.00151 0.00079 -0.00504
Se6 0.00166 0.00032 -0.00899
Se7 -0.00211 0.00277 -0.00102
Se8 0.00291 0.00656 -0.01129
Se9 -0.00250 -0.00787 0.00807
Se10 0.00602 0.00418 -0.00022
Se11 0.06945 -0.00349 0.50416
Se12 -0.00143 0.00057 0.00268
Sr1 -0.00343 0.01747 -0.00136
Sr2 0.00521 -0.01144 -0.00820
Sr3 0.00008 0.00296 -0.00286
Sr4 -0.00044 0.00159 0.00599
Cd1 -0.00043 0.00174 -0.00197
Cd2 0.00008 -0.00158 0.00385
Cd3 0.00039 0.00100 -0.00160
Cd4 0.00743 0.02249 -0.00317
Eu1 0.00061 -0.00824 -0.02454
Eu2 0.00040 -0.00262 -0.00366
Eu3 0.00367 -0.00630 0.01076
Eu4 -0.01824 -0.00497 -0.01743

Se12 moved by 0.01500 -0.00008 0.00000
O1 -0.00409 -0.00255 0.00362
O2 -0.00053 0.00194 -0.00080
O3 -0.00198 0.00013 -0.00032
O4 -0.00476 -0.00092 -0.00479
O5 -0.00305 -0.00341 0.00142
O6 -0.00001 0.00107 -0.00070
O7 0.00048 0.00149 -0.00197
O8 -0.00251 0.00034 -0.00041
O9 -0.00196 0.00093 0.00058
O10 -0.00398 0.00317 -0.00203
O11 -0.00400 0.00018 -0.00037
O12 -0.00457 0.00249 -0.00018
O13 0.00319 -0.00101 -0.00008
O14 -0.00425 -0.00237 0.00893
O15 0.00494 -0.00449 0.00146
O16 0.00012 -0.00159 0.00153
O17 0.00042 0.00242 0.00205
O18 -0.00053 0.00202 -0.00101
O19 -0.00109 -0.00591 -0.00138
O20 0.06571 -0.02864 -0.00920
O21 0.21452 -0.03828 0.16312
O22 -0.00651 0.00431 -0.00264
O23 -0.00082 -0.00063 -0.00132
O24 -0.00064 -0.00051 -0.00270
O25 -0.00190 0.00154 0.00108
O26 -0.00097 0.00186 -0.00535
O27 0.00063 0.00162 -0.00004
O28 -0.00106 -0.00736 0.00081
O29 -0.00162 -0.00535 0.00310
O30 0.19614 0.05794 -0.13381
O31 0.00166 0.00325 -0.00393
O32 0.00180 -0.00231 0.00039
O33 -0.00059 -0.00124 0.00235
O34 0.00125 -0.00213 -0.00115
O35 0.00168 -0.00036 -0.00050
O36 0.00473 0.00206 0.00725
Se1 0.00551 0.00203 -0.00018
Se2 0.00401 -0.00521 0.00997
Se3 0.00050 -0.00318 -0.00325
Se4 -0.00327 0.00160 -0.00111
Se5 -0.01145 0.00236 -0.00464
Se6 0.00405 -0.00258 -0.00052
Se7 -0.00213 0.00990 -0.01065
Se8 0.00023 0.00057 0.00216
Se9 0.00806 -0.00377 0.00082
Se10 0.00454 0.00984 -0.00005
Se11 -0.00006 0.00497 0.00420
Se12 -0.48512 0.01175 -0.02386
Sr1 -0.00247 -0.01006 -0.00113
Sr2 -0.00466 -0.01320 -0.00002
Sr3 -0.00131 0.00101 0.00152
Sr4 0.00834 0.01604 0.00316
Cd1 0.00130 -0.00040 0.00120
Cd2 0.01213 0.00629 -0.00789
Cd3 0.01022 -0.00064 0.00816
Cd4 0.01759 -0.00408 -0.00420
Eu1 -0.00096 -0.00010 0.00119
Eu2 -0.00006 0.00089 0.00153
Eu3 -0.00769 -0.00096 0.00140
Eu4 -0.00309 -0.00277 -0.00080

Se12 moved by -0.01500 0.00008 0.00000
O1 -0.00002 -0.00082 0.00091
O2 0.00018 0.00078 -0.00317
O3 0.00142 -0.00070 -0.00055
O4 0.00543 -0.00122 0.00989
O5 0.00246 -0.00153 0.00193
O6 0.00142 0.00242 -0.00238
O7 0.00334 0.00114 -0.00131
O8 0.00149 0.00035 -0.00117
O9 -0.00028 0.00036 0.00161
O10 0.00381 -0.00040 0.00165
O11 0.00483 0.00053 0.00270
O12 0.00803 -0.00310 -0.00271
O13 -0.00141 -0.00050 -0.00096
O14 0.00691 0.00421 -0.01289
O15 -0.00413 -0.00027 -0.00094
O16 0.00053 -0.00248 0.00462
O17 -0.00264 -0.00198 0.00131
O18 0.00101 -0.00005 -0.00044
O19 0.00136 0.00734 -0.00168
O20 -0.06582 0.02748 0.00967
O21 -0.22536 0.04237 -0.17196
O22 -0.00190 0.00044 0.00039
O23 -0.00089 0.00377 0.00236
O24 -0.00023 0.00080 -0.00271
O25 0.00174 -0.00345 0.00112
O26 -0.00147 0.00112 -0.00298
O27 0.00600 -0.00581 0.00239
O28 0.00011 0.00227 0.00305
O29 0.00221 0.00383 0.00015
O30 -0.20295 -0.06154 0.14085
O31 -0.00148 -0.00317 0.00066
O32 0.00099 -0.00147 -0.00085
O33 0.00130 0.00197 0.00137
O34 -0.00385 0.00440 0.00036
O35 -0.00345 0.00022 -0.00204
O36 -0.00310 -0.00072 -0.01050
Se1 0.00401 -0.00362 -0.00013
Se2 -0.00275 0.00290 -0.01441
Se3 -0.00043 0.00353 0.00602
Se4 -0.00424 -0.00012 0.00111
Se5 0.01125 -0.00164 0.00725
Se6 -0.00005 -0.00075 -0.00285
Se7 -0.00111 -0.00419 0.01344
Se8 -0.00117 0.00110 0.00090
Se9 -0.00736 0.00154 -0.00415
Se10 -0.00028 -0.01586 -0.00342
Se11 -0.00532 0.00423 0.00167
Se12 0.49888 -0.01085 0.02709
Sr1 0.00355 0.00565 0.00226
Sr2 0.00757 0.01089 -0.00172
Sr3 0.00183 0.00106 -0.00016
Sr4 -0.00922 -0.01217 -0.00262
Cd1 -0.00232 -0.00021 0.00133
Cd2 -0.01137 -0.00220 0.00706
Cd3 -0.01089 -0.00028 -0.00748
Cd4 -0.01346 0.00579 0.00413
Eu1 -0.00158 0.00223 -0.00068
Eu2 0.00147 -0.00362 0.00119
Eu3 0.00972 -0.00263 -0.00272
Eu4 -0.00224 0.00258 -0.00083

Se12 moved by 0.00624 0.01364 0.00004
O1 -0.00650 -0.00820 0.00733
O2 -0.00059 0.00280 0.00181
O3 -0.00166 0.00256 0.00422
O4 -0.00282 0.00372 -0.00201
O5 -0.00299 -0.00513 0.00113
O6 0.00031 0.00147 -0.00064
O7 0.00172 0.00279 -0.00125
O8 -0.00133 -0.00012 -0.00099
O9 -0.00118 -0.00002 0.00152
O10 -0.00237 0.00311 -0.00118
O11 -0.00209 0.00217 0.00048
O12 0.00101 0.00796 -0.00371
O13 0.00248 0.00038 -0.00157
O14 -0.00476 0.00470 0.00659
O15 0.00095 -0.00397 0.00306
O16 0.00041 -0.00280 0.00061
O17 0.00090 0.00637 0.00098
O18 0.00049 -0.00179 0.00055
O19 -0.00502 -0.01498 -0.00232
O20 -0.00626 0.27319 0.07827
O21 0.05759 0.04328 0.03941
O22 -0.00413 0.00454 -0.00100
O23 -0.00172 -0.00788 -0.00572
O24 -0.00136 -0.00173 -0.00295
O25 0.00384 -0.00007 0.00112
O26 -0.00022 -0.00105 -0.00325
O27 0.00608 -0.00325 0.00018
O28 -0.00187 -0.00434 -0.00024
O29 -0.00154 -0.00502 0.00199
O30 0.13622 0.10260 -0.11960
O31 0.00446 0.00388 -0.00075
O32 0.00231 -0.00444 0.00081
O33 -0.00187 -0.00351 0.00094
O34 -0.00441 -0.00723 -0.00227
O35 -0.00021 -0.00100 -0.00171
O36 0.00222 0.00150 -0.00120
Se1 0.00803 0.00878 -0.00146
Se2 0.00128 -0.00784 0.00633
Se3 -0.00224 -0.00546 -0.00795
Se4 -0.00417 0.00305 -0.00026
Se5 -0.00300 0.00031 0.00550
Se6 0.00185 -0.00272 -0.00143
Se7 0.00045 0.00867 -0.00724
Se8 0.00083 0.00286 0.00064
Se9 0.00106 -0.00458 0.00039
Se10 0.01353 0.01498 0.00535
Se11 -0.00410 0.01005 0.00180
Se12 -0.19341 -0.47572 0.01722
Sr1 -0.01166 -0.00415 0.01849
Sr2 -0.01245 0.01791 -0.02695
Sr3 -0.00017 -0.00022 0.00097
Sr4 0.02435 0.02244 0.00511
Cd1 0.00073 -0.00129 0.00009
Cd2 0.02085 0.00326 -0.00822
Cd3 0.00314 -0.00202 0.00308
Cd4 0.00334 -0.00367 -0.00049
Eu1 -0.00202 0.00175 0.00038
Eu2 0.00091 0.00176 0.00083
Eu3 -0.00870 0.01818 -0.01153
Eu4 -0.00446 0.00314 0.00074

Se12 moved by -0.00624 -0.01364 -0.00004
O1 0.00241 0.00481 -0.00282
O2 0.00025 -0.00008 -0.00579
O3 0.00113 -0.00313 -0.00506
O4 0.00340 -0.00585 0.00718
O5 0.00239 0.00012 0.00222
O6 0.00111 0.00204 -0.00246
O7 0.00210 -0.00015 -0.00205
O8 0.00031 0.00076 -0.00061
O9 -0.00106 0.00130 0.00066
O10 0.00219 -0.00034 0.00084
O11 0.00277 -0.00143 0.00187
O12 0.00237 -0.00847 0.00090
O13 -0.00069 -0.00188 0.00049
O14 0.00741 -0.00268 -0.01067
O15 -0.00019 -0.00075 -0.00254
O16 0.00025 -0.00127 0.00547
O17 -0.00310 -0.00586 0.00232
O18 -0.00001 0.00373 -0.00197
O19 0.00524 0.01626 -0.00068
O20 0.00540 -0.25086 -0.06864
O21 -0.05927 -0.04102 -0.03429
O22 -0.00428 0.00025 -0.00128
O23 -0.00001 0.01090 0.00665
O24 0.00046 0.00200 -0.00251
O25 -0.00396 -0.00170 0.00105
O26 -0.00221 0.00399 -0.00507
O27 0.00059 -0.00097 0.00218
O28 0.00092 -0.00082 0.00420
O29 0.00214 0.00357 0.00123
O30 -0.14476 -0.10487 0.12829
O31 -0.00433 -0.00385 -0.00253
O32 0.00048 0.00066 -0.00129
O33 0.00253 0.00427 0.00275
O34 0.00184 0.00954 0.00151
O35 -0.00156 0.00082 -0.00085
O36 -0.00063 -0.00016 -0.00209
Se1 0.00152 -0.01026 0.00120
Se2 0.00003 0.00556 -0.01088
Se3 0.00224 0.00576 0.01070
Se4 -0.00333 -0.00159 0.00028
Se5 0.00284 0.00043 -0.00281
Se6 0.00216 -0.00064 -0.00189
Se7 -0.00363 -0.00300 0.01014
Se8 -0.00177 -0.00113 0.00242
Se9 -0.00023 0.00216 -0.00372
Se10 -0.00941 -0.02096 -0.00895
Se11 -0.00132 -0.00078 0.00405
Se12 0.20074 0.45298 -0.03871
Sr1 0.01245 -0.00028 -0.01714
Sr2 0.01485 -0.02000 0.02465
Sr3 0.00070 0.00225 0.00044
Sr4 -0.02473 -0.01841 -0.00449
Cd1 -0.00176 0.00067 0.00244
Cd2 -0.01998 0.00102 0.00725
Cd3 -0.00369 0.00125 -0.00213
Cd4 0.00066 0.00550 0.00045
Eu1 -0.00052 0.00040 0.00015
Eu2 0.00053 -0.00449 0.00189
Eu3 0.01086 -0.02199 0.01047
Eu4 -0.00082 -0.00335 -0.00241

Se12 moved by 0.00225 0.00083 0.01481
O1 0.00127 0.00291 -0.00137
O2 -0.00014 0.00099 -0.01313
O3 0.00107 0.00000 -0.00579
O4 -0.00098 0.00099 0.00567
O5 0.00083 -0.00175 0.00365
O6 0.00180 0.00305 -0.00466
O7 0.00042 0.00095 -0.00431
O8 -0.00080 -0.00127 -0.00184
O9 -0.00164 0.00084 -0.00220
O10 -0.00170 0.00192 -0.00214
O11 -0.00707 0.00458 0.00807
O12 0.00978 -0.00605 0.00728
O13 0.00646 0.00114 -0.00678
O14 0.00317 0.00255 0.00212
O15 0.00350 -0.00018 -0.00286
O16 0.00061 -0.00128 -0.00400
O17 -0.00110 0.00163 -0.00566
O18 0.00036 0.00256 -0.00191
O19 0.00004 -0.00101 0.00311
O20 -0.00476 0.09630 0.08956
O21 0.18721 -0.03783 0.23990
O22 -0.00855 0.00719 -0.00697
O23 -0.00113 0.00010 -0.00210
O24 -0.00265 0.00096 -0.00739
O25 -0.00426 0.00093 0.00538
O26 -0.00119 0.00005 -0.00274
O27 0.00416 -0.00283 0.00442
O28 -0.00509 -0.01354 0.00777
O29 0.00086 0.00055 0.00164
O30 -0.10705 -0.05771 0.16551
O31 -0.00455 -0.00024 -0.00480
O32 0.00091 -0.00140 -0.00339
O33 -0.00129 0.00296 -0.00008
O34 0.00090 0.00095 0.00557
O35 0.00099 -0.00635 -0.00487
O36 0.00371 -0.00193 -0.00237
Se1 0.00427 -0.00147 0.00599
Se2 0.00780 0.00051 0.00219
Se3 -0.00185 -0.00462 0.01685
Se4 -0.00331 -0.00076 0.00378
Se5 -0.00772 0.00813 0.01912
Se6 0.00629 -0.00473 0.00457
Se7 -0.00664 0.00068 0.00423
Se8 -0.00119 0.00104 0.00549
Se9 0.00189 -0.00360 -0.01560
Se10 0.00512 0.00517 -0.01728
Se11 -0.00386 0.00505 0.00007
Se12 -0.08469 0.01352 -0.53881
Sr1 -0.00925 0.01287 0.01580
Sr2 0.00060 -0.03292 -0.00282
Sr3 0.00123 0.00012 0.00801
Sr4 0.00979 0.00850 -0.00336
Cd1 -0.00263 0.00000 0.00640
Cd2 -0.01652 0.00158 0.00201
Cd3 0.02148 0.00587 0.01993
Cd4 -0.00056 0.00226 -0.00630
Eu1 -0.00115 0.00079 0.00520
Eu2 0.00230 -0.00130 0.00611
Eu3 0.00773 -0.01993 0.00392
Eu4 -0.00319 0.00248 -0.00377

Se12 moved by -0.00225 -0.00083 -0.01481
O1 -0.00539 -0.00634 0.00597
O2 -0.00017 0.00175 0.00912
O3 -0.00152 -0.00059 0.00493
O4 0.00172 -0.00313 -0.00040
O5 -0.00147 -0.00327 -0.00031
O6 -0.00039 0.00043 0.00158
O7 0.00343 0.00168 0.00101
O8 -0.00023 0.00193 0.00023
O9 -0.00061 0.00045 0.00438
O10 0.00154 0.00083 0.00184
O11 0.00784 -0.00386 -0.00579
O12 -0.00643 0.00557 -0.01011
O13 -0.00476 -0.00268 0.00579
O14 -0.00051 -0.00068 -0.00632
O15 -0.00281 -0.00456 0.00336
O16 0.00005 -0.00281 0.01015
O17 -0.00110 -0.00115 0.00891
O18 0.00012 -0.00061 0.00047
O19 0.00021 0.00239 -0.00621
O20 0.00428 -0.09295 -0.08890
O21 -0.20873 0.04385 -0.25662
O22 0.00022 -0.00250 0.00477
O23 -0.00061 0.00296 0.00314
O24 0.00179 -0.00069 0.00200
O25 0.00415 -0.00275 -0.00327
O26 -0.00125 0.00291 -0.00556
O27 0.00243 -0.00135 -0.00210
O28 0.00424 0.00850 -0.00397
O29 -0.00025 -0.00200 0.00157
O30 0.09789 0.05359 -0.16113
O31 0.00465 0.00025 0.00157
O32 0.00188 -0.00236 0.00293
O33 0.00202 -0.00220 0.00383
O34 -0.00343 0.00137 -0.00639
O35 -0.00280 0.00628 0.00235
O36 -0.00214 0.00323 -0.00099
Se1 0.00528 -0.00005 -0.00634
Se2 -0.00644 -0.00272 -0.00691
Se3 0.00179 0.00493 -0.01400
Se4 -0.00421 0.00222 -0.00383
Se5 0.00766 -0.00752 -0.01673
Se6 -0.00237 0.00141 -0.00793
Se7 0.00350 0.00493 -0.00118
Se8 0.00026 0.00066 -0.00241
Se9 -0.00110 0.00123 0.01240
Se10 -0.00099 -0.01111 0.01397
Se11 -0.00149 0.00421 0.00577
Se12 0.11207 -0.01887 0.55268
Sr1 0.01007 -0.01709 -0.01462
Sr2 0.00212 0.03100 0.00107
Sr3 -0.00067 0.00198 -0.00666
Sr4 -0.01061 -0.00478 0.00380
Cd1 0.00160 -0.00061 -0.00389
Cd2 0.01746 0.00261 -0.00313
Cd3 -0.02233 -0.00679 -0.01914
Cd4 0.00462 -0.00039 0.00634
Eu1 -0.00138 0.00135 -0.00473
Eu2 -0.00089 -0.00147 -0.00339
Eu3 -0.00566 0.01613 -0.00513
Eu4 -0.00211 -0.00278 0.00215

Sr1 moved by 0.01500 -0.00008 0.00000
O1 -0.00573 -0.00843 0.00620
O2 0.00209 0.00291 -0.00494
O3 0.01354 -0.00356 0.00044
O4 -0.00268 -0.00030 0.00332
O5 0.00083 -0.00114 0.00110
O6 -0.00730 0.00010 0.00321
O7 0.00328 0.00164 -0.00067
O8 -0.00019 -0.00106 -0.00202
O9 -0.00082 -0.00028 0.00004
O10 -0.00339 0.00149 0.00074
O11 -0.00089 -0.00488 -0.00484
O12 0.01565 0.00655 0.00507
O13 -0.00051 -0.00041 -0.00053
O14 -0.00070 0.00149 -0.00105
O15 -0.00131 -0.00204 -0.00047
O16 0.00647 -0.00190 0.00298
O17 0.01842 -0.00060 0.01151
O18 0.00122 0.00102 -0.00138
O19 -0.00005 -0.00084 -0.00047
O20 0.01228 0.00276 -0.00833
O21 0.00327 0.00131 0.00649
O22 -0.00185 0.00120 -0.00148
O23 0.01975 -0.00083 -0.00204
O24 -0.00586 -0.00181 -0.00907
O25 0.00198 0.00229 -0.00436
O26 0.00603 0.00102 -0.00570
O27 0.00203 -0.00081 0.00058
O28 -0.00065 -0.00247 0.00235
O29 -0.00084 -0.00089 0.00133
O30 0.00400 0.00333 -0.00125
O31 -0.00150 0.00110 -0.00142
O32 -0.00279 0.00533 0.00304
O33 -0.00864 0.00329 -0.00033
O34 -0.00271 0.00145 -0.00019
O35 -0.00132 0.00081 -0.00106
O36 0.00026 0.00129 -0.00157
Se1 0.01293 0.02238 0.00860
Se2 0.00659 -0.00279 -0.00263
Se3 -0.01941 -0.01134 0.00423
Se4 0.02451 -0.01135 -0.00987
Se5 0.00034 -0.00053 0.00136
Se6 -0.00076 -0.00161 -0.00321
Se7 0.00053 0.00281 0.00099
Se8 -0.00128 0.00144 0.00310
Se9 0.01052 -0.00169 0.01630
Se10 0.00280 -0.00196 -0.00238
Se11 -0.00492 0.00092 0.00757
Se12 -0.00285 -0.01311 -0.00922
Sr1 -0.11496 -0.00290 -0.01180
Sr2 -0.00208 0.00036 -0.00212
Sr3 0.01026 -0.00001 0.01008
Sr4 0.01262 0.00272 -0.00618
Cd1 0.00103 0.00344 -0.00167
Cd2 -0.00096 0.01457 -0.00155
Cd3 -0.00320 0.00095 0.00200
Cd4 0.00455 0.00117 0.00041
Eu1 -0.00419 -0.00119 -0.00101
Eu2 0.00349 -0.00245 0.00121
Eu3 0.00468 -0.00579 0.00009
Eu4 -0.00155 -0.00222 0.00050

Sr1 moved by -0.01500 0.00008 0.00000
O1 0.00161 0.00503 -0.00166
O2 -0.00242 -0.00021 0.00096
O3 -0.01413 0.00270 -0.00120
O4 0.00328 -0.00184 0.00191
O5 -0.00140 -0.00380 0.00226
O6 0.00873 0.00341 -0.00633
O7 0.00053 0.00095 -0.00262
O8 -0.00082 0.00171 0.00041
O9 -0.00142 0.00156 0.00213
O10 0.00323 0.00130 -0.00108
O11 0.00164 0.00563 0.00716
O12 -0.01342 -0.00766 -0.00884
O13 0.00228 -0.00110 -0.00053
O14 0.00335 0.00041 -0.00309
O15 0.00204 -0.00268 0.00094
O16 -0.00586 -0.00220 0.00318
O17 -0.02019 0.00045 -0.00759
O18 -0.00073 0.00095 -0.00007
O19 0.00031 0.00220 -0.00256
O20 -0.01203 -0.00315 0.00852
O21 -0.00584 0.00019 -0.00251
O22 -0.00648 0.00348 -0.00072
O23 -0.01981 0.00480 0.00319
O24 0.00494 0.00207 0.00361
O25 -0.00213 -0.00415 0.00658
O26 -0.00847 0.00204 -0.00267
O27 0.00456 -0.00338 0.00175
O28 -0.00029 -0.00262 0.00152
O29 0.00144 -0.00057 0.00188
O30 -0.00539 -0.00198 -0.00069
O31 0.00163 -0.00105 -0.00185
O32 0.00558 -0.00914 -0.00354
O33 0.00933 -0.00254 0.00403
O34 0.00018 0.00088 -0.00059
O35 -0.00047 -0.00094 -0.00149
O36 0.00126 0.00005 -0.00172
Se1 -0.00326 -0.02370 -0.00883
Se2 -0.00528 0.00050 -0.00201
Se3 0.01932 0.01188 -0.00144
Se4 -0.03272 0.01314 0.01016
Se5 -0.00046 0.00121 0.00124
Se6 0.00472 -0.00164 -0.00024
Se7 -0.00372 0.00280 0.00205
Se8 0.00034 0.00026 -0.00002
Se9 -0.00990 -0.00072 -0.01981
Se10 0.00133 -0.00399 -0.00110
Se11 -0.00047 0.00826 -0.00161
Se12 0.00323 0.01056 0.00826
Sr1 0.11541 -0.00126 0.01363
Sr2 0.00477 -0.00257 0.00024
Sr3 -0.00967 0.00205 -0.00854
Sr4 -0.01321 0.00105 0.00652
Cd1 -0.00203 -0.00408 0.00425
Cd2 0.00185 -0.01040 0.00052
Cd3 0.00248 -0.00184 -0.00117
Cd4 -0.00058 0.00067 -0.00042
Eu1 0.00167 0.00329 0.00152
Eu2 -0.00206 -0.00029 0.00156
Eu3 -0.00255 0.00206 -0.00128
Eu4 -0.00374 0.00198 -0.00216

Sr1 moved by 0.00624 0.01364 0.00004
O1 -0.00777 -0.01002 0.00647
O2 0.00062 -0.00091 0.00579
O3 0.00573 -0.00024 0.00035
O4 -0.00037 -0.00134 0.00218
O5 -0.00369 -0.01063 0.00251
O6 0.00023 0.00311 -0.00222
O7 0.00411 0.00732 -0.00060
O8 -0.00105 -0.00109 -0.00096
O9 -0.00191 -0.00201 0.00075
O10 -0.00301 -0.00025 0.00001
O11 -0.00114 -0.00340 -0.00291
O12 0.01175 0.01082 0.00329
O13 0.00080 -0.00065 -0.00024
O14 0.00106 0.00159 -0.00289
O15 -0.00045 -0.00188 -0.00041
O16 0.00404 0.00669 0.00407
O17 0.00028 0.00968 -0.00030
O18 -0.00033 0.00048 0.00026
O19 -0.00163 -0.00122 -0.00009
O20 0.00377 0.00719 -0.00030
O21 -0.00102 0.00188 -0.00020
O22 -0.00600 0.00552 -0.00301
O23 0.01314 0.00451 -0.00210
O24 -0.00685 -0.00151 -0.00880
O25 0.00347 0.00417 -0.00282
O26 -0.00139 0.01098 0.00255
O27 0.00866 -0.00636 0.00435
O28 -0.00067 -0.00382 0.00350
O29 0.00051 -0.00018 0.00121
O30 0.00535 -0.00519 -0.00996
O31 0.00144 -0.00230 -0.00195
O32 0.00127 0.00035 0.00055
O33 -0.00204 0.00134 0.00209
O34 -0.00187 0.00051 -0.00010
O35 -0.00008 -0.00120 -0.00196
O36 0.00144 0.00011 -0.00126
Se1 0.02161 0.02407 0.00809
Se2 0.00156 -0.00109 -0.00199
Se3 -0.01425 0.02321 -0.01693
Se4 -0.00198 -0.00481 -0.00088
Se5 -0.00089 0.00134 0.00122
Se6 0.00030 -0.01014 0.00646
Se7 -0.00093 0.00197 0.00265
Se8 0.00040 0.00275 0.00117
Se9 0.00549 -0.00508 0.01274
Se10 0.00426 0.00029 -0.00307
Se11 -0.00406 0.02061 -0.01436
Se12 -0.00816 -0.00474 0.01075
Sr1 -0.04875 -0.09245 -0.00545
Sr2 0.00059 -0.00373 -0.00124
Sr3 0.00267 -0.00543 0.00464
Sr4 0.00595 -0.00152 -0.00539
Cd1 0.00484 -0.00021 -0.00387
Cd2 0.00954 0.01903 0.00385
Cd3 -0.00012 -0.00079 0.00041
Cd4 0.00261 0.00430 -0.00109
Eu1 -0.00452 0.00859 0.00489
Eu2 0.00174 0.00106 0.00173
Eu3 -0.00070 0.00212 0.00015
Eu4 -0.00352 -0.00142 -0.00129

Sr1 moved by -0.00624 -0.01364 -0.00004
O1 0.00362 0.00668 -0.00193
O2 -0.00098 0.00361 -0.00978
O3 -0.00671 -0.00131 -0.00075
O4 0.00098 -0.00084 0.00305
O5 0.00310 0.00562 0.00085
O6 0.00115 0.00037 -0.00085
O7 -0.00028 -0.00471 -0.00271
O8 0.00004 0.00173 -0.00065
O9 -0.00034 0.00329 0.00140
O10 0.00290 0.00298 -0.00034
O11 0.00189 0.00411 0.00519
O12 -0.00924 -0.01162 -0.00680
O13 0.00095 -0.00087 -0.00080
O14 0.00159 0.00030 -0.00126
O15 0.00118 -0.00283 0.00090
O16 -0.00342 -0.01070 0.00236
O17 -0.00244 -0.00947 0.00374
O18 0.00082 0.00149 -0.00170
O19 0.00187 0.00259 -0.00294
O20 -0.00385 -0.00752 0.00120
O21 -0.00156 -0.00040 0.00416
O22 -0.00237 -0.00082 0.00080
O23 -0.01349 -0.00077 0.00322
O24 0.00590 0.00181 0.00334
O25 -0.00361 -0.00600 0.00500
O26 -0.00131 -0.00696 -0.01106
O27 -0.00201 0.00212 -0.00200
O28 -0.00027 -0.00128 0.00038
O29 0.00011 -0.00126 0.00201
O30 -0.00688 0.00654 0.00818
O31 -0.00131 0.00231 -0.00132
O32 0.00150 -0.00407 -0.00101
O33 0.00269 -0.00056 0.00161
O34 -0.00068 0.00184 -0.00068
O35 -0.00170 0.00107 -0.00059
O36 0.00009 0.00123 -0.00202
Se1 -0.01174 -0.02541 -0.00826
Se2 -0.00029 -0.00112 -0.00267
Se3 0.01464 -0.02299 0.02008
Se4 -0.00536 0.00620 0.00082
Se5 0.00078 -0.00065 0.00137
Se6 0.00366 0.00684 -0.00982
Se7 -0.00227 0.00364 0.00039
Se8 -0.00133 -0.00105 0.00192
Se9 -0.00476 0.00271 -0.01606
Se10 -0.00010 -0.00624 -0.00042
Se11 -0.00142 -0.01119 0.02013
Se12 0.00868 0.00243 -0.01174
Sr1 0.04965 0.08778 0.00616
Sr2 0.00211 0.00149 -0.00063
Sr3 -0.00216 0.00742 -0.00325
Sr4 -0.00663 0.00521 0.00585
Cd1 -0.00591 -0.00038 0.00644
Cd2 -0.00883 -0.01495 -0.00497
Cd3 -0.00059 -0.00009 0.00044
Cd4 0.00136 -0.00241 0.00107
Eu1 0.00192 -0.00639 -0.00432
Eu2 -0.00030 -0.00382 0.00102
Eu3 0.00282 -0.00590 -0.00131
Eu4 -0.00179 0.00115 -0.00037

Sr1 moved by 0.00225 0.00083 0.01481
O1 -0.00458 -0.00464 0.00680
O2 0.00041 0.00438 -0.00817
O3 0.00326 0.00005 0.00755
O4 -0.00005 -0.00172 0.00728
O5 0.00027 -0.00026 0.00255
O6 0.00029 0.00081 -0.00052
O7 0.00521 0.00641 -0.00671
O8 -0.00007 -0.00060 -0.00351
O9 -0.00169 0.00129 -0.00126
O10 -0.00013 0.00090 0.00306
O11 -0.00098 -0.00436 -0.00466
O12 0.01140 0.00592 0.00973
O13 0.00132 0.00042 -0.00226
O14 0.00242 0.00138 -0.00664
O15 -0.00029 -0.00216 -0.00256
O16 0.00374 0.00448 0.01110
O17 0.01247 -0.00268 0.01765
O18 0.00053 0.00157 -0.00373
O19 0.00166 0.00244 -0.00259
O20 -0.00513 -0.00435 0.01497
O21 -0.00534 -0.00036 -0.00619
O22 -0.00996 0.00553 -0.00843
O23 0.00235 0.00052 0.00752
O24 -0.00121 -0.00066 -0.00249
O25 -0.00234 0.00168 -0.00615
O26 -0.00028 0.00331 0.00183
O27 0.00129 -0.00041 0.00126
O28 -0.00025 -0.00251 -0.00133
O29 0.00106 -0.00010 -0.00061
O30 -0.00088 -0.00746 0.00199
O31 -0.00099 -0.00038 0.00104
O32 0.00226 -0.00187 0.00140
O33 0.00321 -0.00022 0.00678
O34 -0.00112 0.00098 -0.00042
O35 -0.00108 -0.00088 -0.00300
O36 -0.00046 0.00093 -0.00507
Se1 0.01003 0.00795 -0.00224
Se2 0.00250 0.00025 -0.00856
Se3 -0.00409 -0.02098 0.00634
Se4 -0.00996 0.00229 -0.00639
Se5 0.00084 -0.00007 0.00601
Se6 0.00128 -0.00724 0.02335
Se7 -0.00219 0.00118 0.00667
Se8 -0.00036 0.00059 0.00542
Se9 0.01257 0.00052 0.01360
Se10 0.00105 -0.00359 0.00015
Se11 -0.00143 -0.00513 0.00482
Se12 -0.00218 0.01695 0.01341
Sr1 -0.02975 -0.00769 -0.10833
Sr2 0.00053 -0.00360 0.01170
Sr3 0.01193 0.00134 0.00640
Sr4 -0.00519 -0.00129 -0.00304
Cd1 -0.00624 -0.00260 0.00192
Cd2 0.00223 0.01040 -0.00884
Cd3 0.00115 -0.00155 0.00946
Cd4 0.00271 0.00149 0.00228
Eu1 -0.00312 0.00688 -0.00270
Eu2 0.00157 -0.00241 0.00418
Eu3 0.00218 -0.00032 -0.00534
Eu4 -0.00233 -0.00080 0.00360

Sr1 moved by -0.00225 -0.00083 -0.01481
O1 0.00050 0.00132 -0.00230
O2 -0.00075 -0.00166 0.00420
O3 -0.00378 -0.00080 -0.00836
O4 0.00065 -0.00044 -0.00208
O5 -0.00085 -0.00472 0.00076
O6 0.00107 0.00266 -0.00252
O7 -0.00133 -0.00374 0.00335
O8 -0.00095 0.00127 0.00191
O9 -0.00055 -0.00001 0.00346
O10 -0.00003 0.00186 -0.00339
O11 0.00176 0.00511 0.00694
O12 -0.00908 -0.00693 -0.01319
O13 0.00043 -0.00194 0.00123
O14 0.00022 0.00051 0.00248
O15 0.00100 -0.00256 0.00305
O16 -0.00312 -0.00771 -0.00339
O17 -0.01400 0.00243 -0.01376
O18 -0.00007 0.00035 0.00229
O19 -0.00143 -0.00109 -0.00046
O20 0.00593 0.00379 -0.01535
O21 0.00276 0.00190 0.01017
O22 0.00157 -0.00081 0.00616
O23 -0.00397 0.00269 -0.00647
O24 0.00036 0.00094 -0.00288
O25 0.00234 -0.00350 0.00835
O26 -0.00216 -0.00027 -0.01026
O27 0.00531 -0.00379 0.00104
O28 -0.00069 -0.00257 0.00520
O29 -0.00043 -0.00135 0.00383
O30 -0.00053 0.00888 -0.00397
O31 0.00112 0.00041 -0.00430
O32 0.00051 -0.00185 -0.00184
O33 -0.00253 0.00099 -0.00309
O34 -0.00142 0.00136 -0.00039
O35 -0.00070 0.00076 0.00047
O36 0.00198 0.00040 0.00179
Se1 -0.00050 -0.00961 0.00183
Se2 -0.00119 -0.00248 0.00393
Se3 0.00406 0.02125 -0.00358
Se4 0.00260 -0.00088 0.00631
Se5 -0.00094 0.00075 -0.00344
Se6 0.00260 0.00402 -0.02626
Se7 -0.00103 0.00443 -0.00363
Se8 -0.00057 0.00113 -0.00237
Se9 -0.01205 -0.00300 -0.01691
Se10 0.00309 -0.00238 -0.00360
Se11 -0.00398 0.01439 0.00127
Se12 0.00274 -0.01970 -0.01446
Sr1 0.03005 0.00417 0.10917
Sr2 0.00223 0.00144 -0.01370
Sr3 -0.01121 0.00072 -0.00501
Sr4 0.00449 0.00506 0.00359
Cd1 0.00517 0.00197 0.00057
Cd2 -0.00138 -0.00619 0.00787
Cd3 -0.00188 0.00060 -0.00860
Cd4 0.00126 0.00036 -0.00227
Eu1 0.00056 -0.00470 0.00314
Eu2 -0.00014 -0.00035 -0.00147
Eu3 -0.00006 -0.00347 0.00419
Eu4 -0.00298 0.00058 -0.00524

Sr2 moved by 0.01500 -0.00008 0.00000
O1 -0.00151 -0.00233 0.00127
O2 0.00078 -0.00022 -0.00190
O3 0.00078 -0.00109 -0.00041
O4 -0.00154 -0.00033 0.00223
O5 0.00144 -0.00057 0.00228
O6 -0.00105 0.00199 0.00072
O7 -0.00228 -0.00241 -0.00282
O8 0.00089 0.00237 -0.00043
O9 -0.00100 0.00219 -0.00147
O10 -0.00124 0.00173 0.00022
O11 -0.00356 -0.00766 -0.00094
O12 0.00302 -0.00517 0.00560
O13 0.00074 0.00078 0.00031
O14 -0.00908 0.00778 -0.00352
O15 0.00905 -0.00019 -0.00951
O16 0.00039 -0.00150 -0.00217
O17 -0.00026 0.00000 0.00120
O18 0.01479 -0.00655 0.00210
O19 0.01293 0.00496 0.00277
O20 0.00687 0.00341 0.00282
O21 0.00816 0.00407 0.00478
O22 0.00042 0.00660 0.00371
O23 0.00029 0.00120 -0.00081
O24 0.00104 -0.00045 -0.00190
O25 0.01860 -0.00421 -0.00273
O26 -0.00149 0.00220 -0.00253
O27 0.00271 -0.00047 0.00166
O28 -0.00189 -0.00729 0.00753
O29 -0.00878 -0.00648 0.00108
O30 0.00089 0.00083 -0.00211
O31 -0.00039 0.00016 -0.00162
O32 0.00024 -0.00139 0.00062
O33 -0.00123 0.00080 0.00223
O34 -0.00858 0.00136 -0.00167
O35 -0.00243 0.00079 -0.00134
O36 0.00070 0.00291 -0.00163
Se1 0.00326 -0.00037 0.00056
Se2 0.00154 -0.00181 -0.00239
Se3 -0.00078 0.00106 0.00156
Se4 -0.00214 0.00075 -0.00175
Se5 -0.00042 -0.00165 0.00101
Se6 0.01550 0.00105 0.01145
Se7 0.02392 -0.00062 -0.00289
Se8 -0.00874 -0.00561 0.00630
Se9 0.01812 0.01623 -0.01427
Se10 0.01482 0.01086 -0.00199
Se11 -0.00469 -0.00091 -0.00039
Se12 -0.00601 -0.01351 0.00045
Sr1 -0.00296 -0.00146 0.00021
Sr2 -0.11600 -0.00621 -0.00971
Sr3 -0.00493 -0.00079 -0.00354
Sr4 0.01043 0.00019 0.01189
Cd1 0.00185 -0.00118 0.00107
Cd2 -0.00128 0.00565 -0.00114
Cd3 -0.00137 0.00879 0.00123
Cd4 0.00654 -0.00257 0.00135
Eu1 -0.00016 -0.00036 0.00046
Eu2 0.00313 0.00379 -0.00451
Eu3 0.00304 -0.00190 0.00048
Eu4 0.00894 -0.00725 0.00095

Sr2 moved by -0.01500 0.00008 0.00000
O1 -0.00259 -0.00104 0.00326
O2 -0.00110 0.00294 -0.00211
O3 -0.00128 0.00051 -0.00048
O4 0.00216 -0.00182 0.00297
O5 -0.00204 -0.00440 0.00108
O6 0.00247 0.00150 -0.00381
O7 0.00607 0.00505 -0.00045
O8 -0.00190 -0.00167 -0.00116
O9 -0.00124 -0.00087 0.00361
O10 0.00108 0.00103 -0.00055
O11 0.00436 0.00848 0.00322
O12 0.00036 0.00472 -0.00852
O13 0.00103 -0.00229 -0.00135
O14 0.01160 -0.00577 -0.00057
O15 -0.00723 -0.00469 0.00900
O16 0.00025 -0.00254 0.00831
O17 -0.00197 0.00045 0.00211
O18 -0.01439 0.00900 -0.00379
O19 -0.01198 -0.00273 -0.00536
O20 -0.00685 -0.00369 -0.00181
O21 -0.01066 -0.00266 -0.00075
O22 -0.00899 -0.00206 -0.00629
O23 -0.00202 0.00189 0.00180
O24 -0.00191 0.00073 -0.00354
O25 -0.02116 0.00242 0.00587
O26 -0.00095 0.00076 -0.00576
O27 0.00387 -0.00373 0.00069
O28 0.00094 0.00215 -0.00366
O29 0.00939 0.00503 0.00217
O30 -0.00233 0.00049 0.00030
O31 0.00052 -0.00013 -0.00164
O32 0.00254 -0.00239 -0.00109
O33 0.00193 -0.00005 0.00147
O34 0.00606 0.00094 0.00087
O35 0.00064 -0.00094 -0.00120
O36 0.00083 -0.00159 -0.00166
Se1 0.00628 -0.00115 -0.00085
Se2 -0.00024 -0.00044 -0.00225
Se3 0.00081 -0.00070 0.00130
Se4 -0.00537 0.00072 0.00174
Se5 0.00029 0.00236 0.00159
Se6 -0.01145 -0.00449 -0.01495
Se7 -0.02688 0.00613 0.00564
Se8 0.00774 0.00719 -0.00315
Se9 -0.01778 -0.01879 0.01128
Se10 -0.01061 -0.01662 -0.00139
Se11 -0.00065 0.01014 0.00620
Se12 0.00623 0.01116 -0.00160
Sr1 0.00390 -0.00296 0.00095
Sr2 0.11986 0.00292 0.00780
Sr3 0.00543 0.00286 0.00495
Sr4 -0.01109 0.00354 -0.01123
Cd1 -0.00289 0.00055 0.00146
Cd2 0.00216 -0.00144 0.00011
Cd3 0.00072 -0.00972 -0.00039
Cd4 -0.00257 0.00437 -0.00134
Eu1 -0.00237 0.00251 0.00005
Eu2 -0.00170 -0.00650 0.00720
Eu3 -0.00093 -0.00184 -0.00166
Eu4 -0.01433 0.00716 -0.00263

Sr2 moved by 0.00624 0.01364 0.00004
O1 -0.00235 -0.00282 0.00153
O2 -0.00117 -0.00092 -0.00012
O3 -0.00056 -0.00121 0.00065
O4 0.00094 -0.00124 0.00370
O5 0.00000 -0.00643 0.00012
O6 0.00041 0.00229 -0.00137
O7 -0.00246 -0.00205 -0.00256
O8 -0.00019 -0.00699 -0.00313
O9 0.00294 -0.00390 0.00624
O10 0.00037 0.00041 0.00044
O11 -0.00358 -0.00357 0.00091
O12 0.00012 -0.00144 0.00163
O13 0.00244 -0.00101 -0.00077
O14 0.00251 0.00422 -0.00504
O15 0.00186 0.00401 -0.00151
O16 -0.00037 0.00056 -0.00243
O17 -0.00120 -0.00121 0.00182
O18 -0.00545 0.01134 -0.00157
O19 0.01343 0.01070 0.00339
O20 0.00377 0.00903 0.00203
O21 0.01002 0.02144 0.00506
O22 -0.00346 0.01518 0.00616
O23 -0.00041 0.00351 0.00019
O24 0.00010 0.00093 -0.00090
O25 0.00688 0.00280 -0.00054
O26 0.00024 0.00172 -0.00949
O27 0.00675 -0.00459 0.00036
O28 -0.00409 -0.01005 0.00850
O29 -0.00228 0.00035 0.00210
O30 -0.00517 -0.00534 0.00664
O31 0.00039 -0.00100 -0.00144
O32 0.00090 -0.00083 0.00037
O33 -0.00059 0.00090 0.00183
O34 -0.00990 0.00086 -0.00286
O35 -0.00034 -0.00246 -0.00168
O36 0.00304 -0.00103 -0.00218
Se1 0.00411 -0.00196 -0.00078
Se2 -0.00020 -0.00014 -0.00362
Se3 0.00051 0.00203 -0.00075
Se4 -0.00318 -0.00049 -0.00034
Se5 -0.00257 0.00401 0.00376
Se6 0.01557 -0.00578 0.00738
Se7 0.00333 -0.00136 0.00425
Se8 -0.00125 0.02101 -0.00999
Se9 0.01146 0.00383 -0.00746
Se10 0.02128 0.01835 -0.00169
Se11 -0.00968 0.01077 0.01153
Se12 -0.01307 0.01751 -0.02906
Sr1 0.00034 -0.00510 -0.00187
Sr2 -0.05272 -0.11396 0.00227
Sr3 -0.00343 -0.00104 0.00283
Sr4 0.00320 -0.00542 0.00592
Cd1 0.00065 0.00276 0.00051
Cd2 0.00334 0.00647 -0.00110
Cd3 0.00863 0.01379 0.00484
Cd4 0.00096 0.00465 0.00129
Eu1 -0.00268 0.00011 0.00010
Eu2 0.00534 -0.00012 -0.00393
Eu3 0.00093 0.00113 0.00047
Eu4 -0.00436 -0.00320 -0.00057

Sr2 moved by -0.00624 -0.01364 -0.00004
O1 -0.00174 -0.00054 0.00298
O2 0.00084 0.00364 -0.00387
O3 0.00007 0.00061 -0.00155
O4 -0.00034 -0.00092 0.00152
O5 -0.00059 0.00145 0.00324
O6 0.00102 0.00121 -0.00175
O7 0.00627 0.00464 -0.00073
O8 -0.00078 0.00765 0.00154
O9 -0.00513 0.00519 -0.00409
O10 -0.00052 0.00234 -0.00076
O11 0.00440 0.00424 0.00136
O12 0.00330 0.00088 -0.00444
O13 -0.00071 -0.00053 -0.00026
O14 0.00018 -0.00236 0.00092
O15 -0.00106 -0.00875 0.00203
O16 0.00103 -0.00462 0.00853
O17 -0.00103 0.00164 0.00149
O18 0.00556 -0.00876 -0.00022
O19 -0.01168 -0.00793 -0.00557
O20 -0.00376 -0.00941 -0.00111
O21 -0.01292 -0.02242 -0.00069
O22 -0.00533 -0.01078 -0.00911
O23 -0.00133 -0.00041 0.00079
O24 -0.00099 -0.00063 -0.00455
O25 -0.00733 -0.00454 0.00286
O26 -0.00267 0.00123 0.00116
O27 -0.00012 0.00038 0.00200
O28 0.00312 0.00492 -0.00462
O29 0.00293 -0.00173 0.00114
O30 0.00376 0.00673 -0.00857
O31 -0.00027 0.00102 -0.00183
O32 0.00188 -0.00292 -0.00084
O33 0.00129 -0.00014 0.00189
O34 0.00732 0.00150 0.00206
O35 -0.00146 0.00235 -0.00086
O36 -0.00154 0.00237 -0.00110
Se1 0.00542 0.00042 0.00052
Se2 0.00151 -0.00208 -0.00103
Se3 -0.00049 -0.00164 0.00361
Se4 -0.00434 0.00193 0.00034
Se5 0.00251 -0.00333 -0.00121
Se6 -0.01152 0.00244 -0.01073
Se7 -0.00669 0.00696 -0.00124
Se8 0.00010 -0.01926 0.01300
Se9 -0.01074 -0.00604 0.00420
Se10 -0.01686 -0.02403 -0.00160
Se11 0.00423 -0.00148 -0.00564
Se12 0.01372 -0.02018 0.02850
Sr1 0.00056 0.00070 0.00306
Sr2 0.05501 0.11255 -0.00495
Sr3 0.00398 0.00314 -0.00137
Sr4 -0.00391 0.00909 -0.00545
Cd1 -0.00169 -0.00334 0.00203
Cd2 -0.00251 -0.00222 0.00008
Cd3 -0.00949 -0.01479 -0.00408
Cd4 0.00300 -0.00275 -0.00129
Eu1 0.00013 0.00203 0.00041
Eu2 -0.00388 -0.00269 0.00662
Eu3 0.00119 -0.00491 -0.00162
Eu4 -0.00089 0.00290 -0.00110

Sr2 moved by 0.00225 0.00083 0.01481
O1 -0.00088 -0.00030 -0.00123
O2 0.00060 0.00078 -0.00474
O3 -0.00047 -0.00018 -0.00329
O4 -0.00048 -0.00044 0.00026
O5 -0.00060 -0.00728 0.00032
O6 0.00218 0.00279 -0.00439
O7 -0.00398 -0.00474 -0.00362
O8 -0.00016 0.00512 0.00307
O9 -0.00313 0.00250 -0.00181
O10 -0.00063 0.00164 -0.00243
O11 0.00102 0.00287 0.00461
O12 0.00421 0.00021 -0.00210
O13 0.00012 -0.00221 -0.00031
O14 -0.00211 0.00110 0.00814
O15 -0.00195 -0.00373 0.01502
O16 -0.00045 -0.00021 -0.00696
O17 -0.00162 -0.00041 -0.00148
O18 0.00843 -0.00291 0.00651
O19 0.00813 0.00455 0.00690
O20 0.00196 0.00648 0.01735
O21 0.00428 0.00071 0.01294
O22 -0.00459 0.01180 0.01876
O23 -0.00129 -0.00025 -0.00423
O24 -0.00218 0.00175 -0.00830
O25 -0.00225 -0.00048 0.00735
O26 0.00005 0.00039 -0.00991
O27 0.00704 -0.00513 0.00179
O28 -0.00167 -0.00492 0.00959
O29 0.00243 0.00182 0.00496
O30 0.00253 0.00481 -0.00470
O31 -0.00026 0.00020 -0.00325
O32 0.00122 -0.00199 -0.00225
O33 -0.00167 0.00095 -0.00139
O34 -0.00594 0.00141 -0.00035
O35 -0.00083 0.00022 -0.00074
O36 0.00100 0.00063 0.00134
Se1 0.00594 -0.00077 0.00741
Se2 0.00136 -0.00176 0.00153
Se3 0.00048 0.00005 0.00555
Se4 -0.00331 -0.00045 0.00478
Se5 -0.00028 0.00211 -0.00159
Se6 0.02407 -0.00241 0.01362
Se7 -0.01177 0.00753 -0.00999
Se8 -0.00343 -0.01338 0.00562
Se9 -0.00534 -0.00486 -0.00272
Se10 0.01080 0.00648 -0.00489
Se11 -0.00870 0.01464 0.01053
Se12 -0.00073 -0.03010 -0.00269
Sr1 -0.00117 -0.00214 0.01332
Sr2 -0.02550 -0.00002 -0.10992
Sr3 -0.00405 0.00499 0.01332
Sr4 0.01177 0.00161 0.00668
Cd1 0.00122 0.00037 0.00481
Cd2 -0.00041 0.00196 0.00284
Cd3 -0.00093 0.00703 -0.00688
Cd4 0.00239 0.00161 -0.00445
Eu1 0.00007 -0.00031 0.00459
Eu2 -0.00207 -0.00487 0.00190
Eu3 0.00121 -0.00313 0.00278
Eu4 0.00040 -0.00172 -0.00756

Sr2 moved by -0.00225 -0.00083 -0.01481
O1 -0.00322 -0.00308 0.00578
O2 -0.00093 0.00196 0.00071
O3 -0.00002 -0.00040 0.00240
O4 0.00107 -0.00172 0.00498
O5 -0.00001 0.00225 0.00304
O6 -0.00077 0.00070 0.00129
O7 0.00785 0.00744 0.00035
O8 -0.00083 -0.00444 -0.00468
O9 0.00088 -0.00119 0.00392
O10 0.00047 0.00112 0.00211
O11 -0.00027 -0.00219 -0.00232
O12 -0.00075 -0.00076 -0.00066
O13 0.00164 0.00071 -0.00074
O14 0.00476 0.00080 -0.01229
O15 0.00328 -0.00108 -0.01488
O16 0.00112 -0.00386 0.01312
O17 -0.00060 0.00090 0.00479
O18 -0.00813 0.00528 -0.00808
O19 -0.00740 -0.00266 -0.00981
O20 -0.00154 -0.00728 -0.01507
O21 -0.00672 0.00086 -0.00890
O22 -0.00466 -0.00801 -0.02265
O23 -0.00045 0.00332 0.00520
O24 0.00129 -0.00150 0.00288
O25 0.00206 -0.00137 -0.00518
O26 -0.00248 0.00254 0.00163
O27 -0.00038 0.00091 0.00057
O28 0.00074 -0.00018 -0.00575
O29 -0.00180 -0.00325 -0.00176
O30 -0.00393 -0.00342 0.00282
O31 0.00038 -0.00018 -0.00002
O32 0.00157 -0.00178 0.00177
O33 0.00237 -0.00019 0.00513
O34 0.00344 0.00093 -0.00042
O35 -0.00096 -0.00034 -0.00182
O36 0.00051 0.00071 -0.00464
Se1 0.00360 -0.00071 -0.00773
Se2 -0.00005 -0.00047 -0.00619
Se3 -0.00047 0.00030 -0.00267
Se4 -0.00422 0.00191 -0.00481
Se5 0.00018 -0.00143 0.00422
Se6 -0.02039 -0.00103 -0.01715
Se7 0.00855 -0.00195 0.01307
Se8 0.00242 0.01505 -0.00243
Se9 0.00615 0.00261 -0.00069
Se10 -0.00665 -0.01240 0.00146
Se11 0.00326 -0.00523 -0.00466
Se12 0.00106 0.02729 0.00152
Sr1 0.00203 -0.00231 -0.01201
Sr2 0.02772 -0.00127 0.10868
Sr3 0.00469 -0.00302 -0.01210
Sr4 -0.01229 0.00214 -0.00617
Cd1 -0.00228 -0.00101 -0.00228
Cd2 0.00125 0.00229 -0.00390
Cd3 0.00019 -0.00797 0.00783
Cd4 0.00160 0.00027 0.00443
Eu1 -0.00262 0.00249 -0.00408
Eu2 0.00352 0.00212 0.00088
Eu3 0.00090 -0.00064 -0.00396
Eu4 -0.00566 0.00143 0.00593

Sr3 moved by 0.01500 -0.00008 0.00000
O1 -0.00084 -0.00101 0.00105
O2 -0.00139 -0.00381 0.00339
O3 -0.00824 0.00028 -0.00205
O4 -0.00015 0.00010 0.00530
O5 -0.00071 -0.00220 0.00176
O6 0.01234 0.00150 0.00124
O7 -0.00723 -0.00475 -0.00231
O8 -0.00145 0.00054 -0.00015
O9 -0.00239 0.00174 0.00083
O10 -0.00158 0.00359 0.00087
O11 -0.00120 0.00080 0.00242
O12 0.00000 0.00024 -0.00125
O13 0.01527 -0.00736 -0.00056
O14 0.00130 0.00148 -0.00705
O15 0.00543 0.00192 0.00561
O16 -0.01040 0.00300 0.00303
O17 0.01551 0.00823 0.01105
O18 0.00038 0.00286 0.00003
O19 0.00075 0.00019 -0.00204
O20 0.00113 -0.00038 -0.00096
O21 0.00013 0.00011 0.00288
O22 -0.00137 0.00457 -0.00414
O23 0.00456 0.00630 -0.00001
O24 0.00882 0.00284 -0.00007
O25 -0.00130 -0.00063 0.00261
O26 -0.00283 0.00222 -0.00425
O27 0.00270 -0.00167 0.00096
O28 0.00031 -0.00397 0.00206
O29 -0.00361 -0.00430 0.00047
O30 -0.00008 -0.00008 -0.00239
O31 0.00211 0.00292 -0.00158
O32 -0.00049 -0.00934 -0.00101
O33 0.00127 -0.00271 0.00815
O34 -0.00048 0.00043 -0.00008
O35 -0.00012 0.00310 -0.00174
O36 0.00071 0.00193 -0.00457
Se1 0.00036 -0.01419 0.00119
Se2 -0.00040 -0.00959 -0.00852
Se3 0.01454 0.01504 0.00126
Se4 0.00906 0.01476 -0.01243
Se5 -0.00860 -0.00631 0.00955
Se6 0.02551 -0.00257 -0.00808
Se7 0.01208 0.00407 0.01576
Se8 -0.00075 -0.00065 0.00190
Se9 0.00221 -0.00135 -0.00313
Se10 0.00158 -0.00212 -0.00179
Se11 -0.00205 0.00402 0.00307
Se12 -0.00137 -0.00103 0.00071
Sr1 0.01039 -0.00409 0.01084
Sr2 -0.00381 -0.00278 -0.00453
Sr3 -0.10293 -0.01003 -0.02389
Sr4 -0.00383 0.00285 0.00035
Cd1 0.01182 -0.00710 0.00272
Cd2 0.00291 0.00181 0.00074
Cd3 0.00175 0.00411 -0.00519
Cd4 0.00366 -0.00072 0.00000
Eu1 0.00235 -0.00262 0.00114
Eu2 0.00027 0.00933 0.00306
Eu3 -0.00085 0.00166 -0.00124
Eu4 -0.00071 -0.00122 -0.00094

Sr3 moved by -0.01500 0.00008 0.00000
O1 -0.00323 -0.00228 0.00339
O2 0.00108 0.00660 -0.00739
O3 0.00774 -0.00084 0.00118
O4 0.00076 -0.00228 -0.00011
O5 0.00010 -0.00282 0.00159
O6 -0.00896 0.00210 -0.00469
O7 0.01108 0.00741 -0.00102
O8 0.00043 0.00014 -0.00145
O9 0.00014 -0.00044 0.00136
O10 0.00148 -0.00086 -0.00118
O11 0.00197 -0.00006 -0.00011
O12 0.00340 -0.00077 -0.00156
O13 -0.01331 0.00529 -0.00027
O14 0.00136 0.00038 0.00290
O15 -0.00451 -0.00652 -0.00475
O16 0.01118 -0.00718 0.00300
O17 -0.01863 -0.00880 -0.00846
O18 0.00009 -0.00092 -0.00147
O19 -0.00050 0.00119 -0.00101
O20 -0.00118 0.00018 0.00182
O21 -0.00269 0.00140 0.00110
O22 -0.00787 0.00014 0.00267
O23 -0.00641 -0.00314 0.00083
O24 -0.00978 -0.00246 -0.00544
O25 0.00118 -0.00119 -0.00045
O26 0.00037 0.00072 -0.00405
O27 0.00392 -0.00255 0.00139
O28 -0.00124 -0.00112 0.00180
O29 0.00428 0.00286 0.00273
O30 -0.00132 0.00147 0.00049
O31 -0.00200 -0.00292 -0.00168
O32 0.00327 0.00547 0.00055
O33 -0.00054 0.00342 -0.00434
O34 -0.00204 0.00191 -0.00071
O35 -0.00167 -0.00327 -0.00082
O36 0.00082 -0.00061 0.00131
Se1 0.00937 0.01250 -0.00129
Se2 0.00167 0.00740 0.00387
Se3 -0.01463 -0.01491 0.00150
Se4 -0.01627 -0.01311 0.01216
Se5 0.00850 0.00709 -0.00704
Se6 -0.02179 -0.00071 0.00504
Se7 -0.01537 0.00161 -0.01255
Se8 -0.00016 0.00233 0.00115
Se9 -0.00143 -0.00103 -0.00017
Se10 0.00254 -0.00385 -0.00166
Se11 -0.00334 0.00527 0.00277
Se12 0.00177 -0.00152 -0.00168
Sr1 -0.00953 -0.00030 -0.00979
Sr2 0.00656 0.00058 0.00260
Sr3 0.10280 0.01351 0.02523
Sr4 0.00309 0.00091 0.00018
Cd1 -0.01280 0.00634 -0.00017
Cd2 -0.00206 0.00238 -0.00177
Cd3 -0.00247 -0.00506 0.00610
Cd4 0.00030 0.00258 0.00000
Eu1 -0.00487 0.00482 -0.00064
Eu2 0.00109 -0.01205 -0.00029
Eu3 0.00293 -0.00541 0.00006
Eu4 -0.00460 0.00099 -0.00071

Sr3 moved by 0.00624 0.01364 0.00004
O1 -0.00528 -0.00877 0.00936
O2 -0.00368 -0.00510 0.00400
O3 -0.00936 -0.00008 -0.00254
O4 0.00117 -0.00162 -0.00303
O5 0.00033 -0.00346 0.00202
O6 0.00410 0.00758 -0.00045
O7 -0.00116 0.00138 -0.00151
O8 0.00032 -0.00159 -0.00165
O9 0.00093 -0.00267 0.00093
O10 0.00318 -0.00080 -0.00070
O11 -0.00028 0.00085 0.00152
O12 0.00085 0.00069 -0.00171
O13 -0.00185 0.00831 0.00102
O14 0.00046 0.00387 -0.00749
O15 0.00129 0.01001 0.00717
O16 0.00082 0.00165 0.00021
O17 0.01634 0.01384 0.01225
O18 0.00123 0.00022 -0.00078
O19 -0.00007 -0.00072 -0.00155
O20 0.00051 0.00182 -0.00003
O21 -0.00086 0.00136 0.00348
O22 -0.00323 0.00907 -0.00235
O23 0.00325 0.00992 0.00421
O24 0.01097 0.02258 0.00114
O25 0.00003 -0.00072 0.00135
O26 -0.00036 0.00114 -0.00259
O27 0.00395 -0.00330 0.00195
O28 -0.00140 -0.00479 0.00362
O29 -0.00364 -0.00275 0.00046
O30 -0.00132 -0.00058 -0.00187
O31 0.00131 -0.00228 -0.00354
O32 -0.00139 -0.00563 -0.00043
O33 -0.00165 -0.00016 0.00547
O34 -0.00154 0.00034 0.00050
O35 -0.00097 -0.00803 -0.00245
O36 0.00570 -0.00179 0.00398
Se1 -0.00940 0.01733 -0.02739
Se2 -0.00740 0.00461 0.00763
Se3 0.02077 0.02101 0.00234
Se4 0.00549 0.00519 -0.00530
Se5 -0.00335 0.01762 -0.01247
Se6 0.00838 -0.00563 0.00031
Se7 0.01063 -0.00189 0.01062
Se8 -0.00225 0.00474 0.00321
Se9 0.00118 -0.00201 -0.00184
Se10 0.00278 -0.00134 -0.00400
Se11 -0.00375 0.00595 0.00131
Se12 -0.00048 -0.00238 -0.00076
Sr1 0.00364 -0.00896 0.00568
Sr2 -0.00248 -0.00315 0.00159
Sr3 -0.05350 -0.11646 -0.01432
Sr4 -0.00050 -0.00093 -0.00197
Cd1 -0.00097 -0.00429 0.00153
Cd2 -0.00006 0.00554 0.00100
Cd3 0.00282 0.00059 -0.00394
Cd4 0.00060 -0.00019 0.00013
Eu1 -0.00321 0.00514 0.00219
Eu2 0.01076 0.01441 0.00779
Eu3 0.00354 0.00295 -0.00122
Eu4 -0.00183 0.00235 -0.00205

Sr3 moved by -0.00624 -0.01364 -0.00004
O1 0.00120 0.00540 -0.00481
O2 0.00341 0.00788 -0.00802
O3 0.00891 -0.00054 0.00167
O4 -0.00056 -0.00056 0.00824
O5 -0.00093 -0.00155 0.00134
O6 -0.00231 -0.00408 -0.00275
O7 0.00498 0.00120 -0.00179
O8 -0.00132 0.00223 0.00003
O9 -0.00315 0.00394 0.00124
O10 -0.00331 0.00353 0.00036
O11 0.00105 -0.00013 0.00079
O12 0.00255 -0.00123 -0.00110
O13 0.00395 -0.01041 -0.00183
O14 0.00219 -0.00201 0.00338
O15 -0.00024 -0.01457 -0.00609
O16 -0.00020 -0.00572 0.00589
O17 -0.02031 -0.01475 -0.01011
O18 -0.00073 0.00175 -0.00067
O19 0.00032 0.00212 -0.00149
O20 -0.00055 -0.00203 0.00090
O21 -0.00169 0.00012 0.00052
O22 -0.00531 -0.00435 0.00020
O23 -0.00502 -0.00665 -0.00327
O24 -0.01166 -0.01990 -0.00690
O25 -0.00016 -0.00110 0.00083
O26 -0.00206 0.00181 -0.00571
O27 0.00268 -0.00091 0.00040
O28 0.00047 -0.00030 0.00022
O29 0.00429 0.00136 0.00276
O30 -0.00009 0.00196 -0.00001
O31 -0.00123 0.00225 0.00029
O32 0.00413 0.00190 -0.00001
O33 0.00231 0.00095 -0.00174
O34 -0.00100 0.00201 -0.00129
O35 -0.00087 0.00788 -0.00009
O36 -0.00423 0.00313 -0.00725
Se1 0.01870 -0.01874 0.02676
Se2 0.00880 -0.00678 -0.01233
Se3 -0.02107 -0.02090 0.00032
Se4 -0.01288 -0.00384 0.00527
Se5 0.00347 -0.01698 0.01507
Se6 -0.00430 0.00232 -0.00363
Se7 -0.01396 0.00751 -0.00761
Se8 0.00127 -0.00303 -0.00011
Se9 -0.00041 -0.00036 -0.00146
Se10 0.00135 -0.00465 0.00055
Se11 -0.00164 0.00333 0.00453
Se12 0.00088 -0.00015 -0.00022
Sr1 -0.00275 0.00461 -0.00446
Sr2 0.00520 0.00091 -0.00356
Sr3 0.05490 0.11773 0.01683
Sr4 -0.00020 0.00467 0.00246
Cd1 -0.00013 0.00372 0.00102
Cd2 0.00089 -0.00129 -0.00205
Cd3 -0.00356 -0.00144 0.00482
Cd4 0.00338 0.00208 -0.00013
Eu1 0.00068 -0.00301 -0.00167
Eu2 -0.00916 -0.01703 -0.00490
Eu3 -0.00142 -0.00673 0.00003
Eu4 -0.00348 -0.00262 0.00040

Sr3 moved by 0.00225 0.00083 0.01481
O1 0.00033 0.00241 -0.00032
O2 -0.00085 -0.00122 0.00761
O3 -0.00551 0.00000 -0.00009
O4 0.00142 -0.00274 -0.00505
O5 -0.00071 -0.00299 0.00016
O6 0.00104 0.00100 0.00565
O7 0.00386 0.00412 0.00123
O8 -0.00106 0.00064 -0.00060
O9 -0.00084 0.00093 0.00427
O10 0.00428 -0.00236 0.00037
O11 0.00036 -0.00013 -0.00097
O12 -0.00002 0.00057 -0.00461
O13 0.00550 -0.00301 0.00612
O14 0.00042 0.00314 -0.01287
O15 0.00220 0.00967 0.02459
O16 -0.00306 -0.00232 0.01301
O17 0.01015 0.00614 0.01389
O18 -0.00053 -0.00120 -0.00035
O19 -0.00043 -0.00067 -0.00450
O20 -0.00042 -0.00162 -0.00411
O21 -0.00286 0.00231 -0.00319
O22 -0.00317 0.00128 0.01068
O23 -0.00198 0.01163 0.00789
O24 0.00525 -0.00010 0.00796
O25 0.00148 -0.00012 -0.00127
O26 -0.00216 0.00238 -0.00596
O27 0.00236 -0.00194 -0.00102
O28 0.00042 -0.00275 0.00026
O29 -0.00556 -0.00686 -0.00073
O30 0.00072 0.00167 -0.00469
O31 0.00034 -0.00475 -0.00267
O32 0.00184 -0.00129 0.00192
O33 0.00556 0.00116 0.00205
O34 -0.00172 0.00133 -0.00278
O35 -0.00203 0.00428 0.00057
O36 -0.00129 0.00202 -0.00383
Se1 0.00434 -0.02691 -0.00451
Se2 -0.00752 0.01216 0.00828
Se3 0.01048 0.01170 -0.00476
Se4 -0.00933 0.00067 -0.00380
Se5 0.00121 -0.01246 0.00592
Se6 -0.00689 0.00218 -0.01223
Se7 0.02232 0.00024 0.01941
Se8 0.00008 0.00317 -0.00162
Se9 0.00065 -0.00201 0.00314
Se10 0.00266 -0.00278 0.00156
Se11 -0.00173 0.00428 0.00628
Se12 0.00079 -0.00144 0.00688
Sr1 0.01100 -0.00279 0.00650
Sr2 -0.00375 0.00276 0.01196
Sr3 -0.03996 -0.01333 -0.10240
Sr4 -0.00173 0.00202 0.01186
Cd1 0.00233 -0.00207 -0.00540
Cd2 0.00031 0.00079 0.00289
Cd3 -0.00208 -0.00381 0.00100
Cd4 0.00358 -0.00086 0.00482
Eu1 -0.00029 0.00143 -0.00443
Eu2 0.00123 0.00746 -0.00418
Eu3 0.00034 -0.00159 0.00201
Eu4 -0.00130 0.00057 0.00224

Sr3 moved by -0.00225 -0.00083 -0.01481
O1 -0.00441 -0.00578 0.00481
O2 0.00053 0.00396 -0.01161
O3 0.00499 -0.00059 -0.00082
O4 -0.00082 0.00059 0.01021
O5 0.00010 -0.00202 0.00319
O6 0.00040 0.00250 -0.00878
O7 -0.00003 -0.00149 -0.00451
O8 0.00004 0.00002 -0.00099
O9 -0.00139 0.00034 -0.00208
O10 -0.00447 0.00513 -0.00071
O11 0.00040 0.00086 0.00328
O12 0.00341 -0.00110 0.00177
O13 -0.00368 0.00130 -0.00710
O14 0.00221 -0.00125 0.00868
O15 -0.00043 -0.01349 -0.02201
O16 0.00370 -0.00177 -0.00688
O17 -0.01310 -0.00636 -0.01081
O18 0.00101 0.00313 -0.00108
O19 0.00066 0.00201 0.00144
O20 0.00040 0.00144 0.00498
O21 0.00032 -0.00078 0.00715
O22 -0.00571 0.00345 -0.01252
O23 -0.00008 -0.00819 -0.00784
O24 -0.00624 0.00031 -0.01345
O25 -0.00159 -0.00170 0.00343
O26 -0.00026 0.00057 -0.00237
O27 0.00427 -0.00227 0.00337
O28 -0.00135 -0.00234 0.00362
O29 0.00615 0.00535 0.00392
O30 -0.00211 -0.00027 0.00276
O31 -0.00022 0.00478 -0.00061
O32 0.00095 -0.00243 -0.00239
O33 -0.00496 -0.00041 0.00162
O34 -0.00083 0.00101 0.00199
O35 0.00021 -0.00443 -0.00310
O36 0.00283 -0.00069 0.00060
Se1 0.00526 0.02556 0.00443
Se2 0.00895 -0.01460 -0.01303
Se3 -0.01050 -0.01140 0.00759
Se4 0.00183 0.00070 0.00394
Se5 -0.00124 0.01312 -0.00348
Se6 0.01088 -0.00549 0.00884
Se7 -0.02521 0.00544 -0.01612
Se8 -0.00102 -0.00146 0.00465
Se9 0.00013 -0.00037 -0.00641
Se10 0.00148 -0.00317 -0.00504
Se11 -0.00367 0.00500 -0.00042
Se12 -0.00039 -0.00115 -0.00782
Sr1 -0.01025 -0.00161 -0.00530
Sr2 0.00635 -0.00488 -0.01369
Sr3 0.04087 0.01505 0.10241
Sr4 0.00107 0.00177 -0.01145
Cd1 -0.00342 0.00149 0.00791
Cd2 0.00053 0.00344 -0.00390
Cd3 0.00134 0.00291 -0.00017
Cd4 0.00041 0.00269 -0.00482
Eu1 -0.00225 0.00072 0.00496
Eu2 0.00019 -0.01019 0.00683
Eu3 0.00177 -0.00219 -0.00315
Eu4 -0.00399 -0.00080 -0.00390

Sr4 moved by 0.01500 -0.00008 0.00000
O1 0.00081 0.00102 0.00237
O2 -0.00035 0.00109 -0.00162
O3 -0.00180 0.00011 -0.00009
O4 0.00731 -0.00480 0.00179
O5 -0.00129 -0.00063 0.00168
O6 0.00246 0.00560 -0.00795
O7 0.00078 0.00091 -0.00166
O8 -0.00072 0.00171 -0.00009
O9 -0.00175 0.00135 0.00121
O10 -0.00164 0.00287 -0.00095
O11 -0.00385 0.00715 0.00571
O12 -0.00662 0.00384 -0.00413
O13 0.00212 -0.00037 -0.00178
O14 0.00717 0.00006 -0.00334
O15 0.00295 -0.00351 -0.00037
O16 -0.00178 -0.00175 0.00384
O17 -0.00139 -0.00155 0.00296
O18 -0.00101 0.00181 -0.00113
O19 0.01533 0.00325 0.00596
O20 0.01917 -0.00411 -0.00200
O21 -0.00712 -0.00083 -0.00467
O22 -0.00590 0.00271 -0.00202
O23 0.00877 0.00440 -0.00476
O24 0.00395 0.00089 0.00159
O25 -0.00954 -0.00234 0.00489
O26 -0.00398 0.00241 -0.00354
O27 0.00093 -0.00159 0.00151
O28 0.00176 -0.00161 -0.00008
O29 0.00215 0.00020 0.00411
O30 -0.00541 -0.00516 0.00382
O31 0.00115 0.00229 -0.00283
O32 -0.00008 -0.00772 -0.00527
O33 0.01280 0.00567 0.01112
O34 0.01376 -0.00143 0.00097
O35 -0.00057 -0.00106 -0.00168
O36 0.00107 0.00001 -0.00270
Se1 0.00234 -0.01150 -0.00859
Se2 -0.00126 -0.00624 0.00387
Se3 0.00092 0.00131 0.00062
Se4 0.00763 0.00145 0.01815
Se5 -0.00088 0.00087 0.00291
Se6 0.00425 -0.00164 -0.00187
Se7 -0.00543 0.00157 0.00032
Se8 -0.00008 -0.00032 0.00168
Se9 0.02711 -0.01251 -0.00961
Se10 -0.01659 -0.01391 -0.00120
Se11 0.00189 0.00190 0.00245
Se12 0.00896 0.02142 0.00717
Sr1 0.01330 -0.00118 -0.00623
Sr2 0.01209 -0.00209 0.00956
Sr3 -0.00318 0.00247 -0.00029
Sr4 -0.10877 0.00194 -0.01910
Cd1 0.00088 -0.00262 0.00246
Cd2 0.00426 -0.00189 -0.00044
Cd3 0.00308 -0.00149 0.00030
Cd4 -0.00001 -0.00221 -0.00177
Eu1 0.00147 0.00087 0.00064
Eu2 -0.00180 -0.00009 0.00304
Eu3 0.00055 0.00906 -0.00070
Eu4 -0.00034 0.00395 -0.00418

Sr4 moved by -0.01500 0.00008 0.00000
O1 -0.00492 -0.00436 0.00218
O2 0.00002 0.00164 -0.00241
O3 0.00131 -0.00069 -0.00081
O4 -0.00668 0.00251 0.00350
O5 0.00067 -0.00441 0.00167
O6 -0.00103 -0.00207 0.00479
O7 0.00308 0.00174 -0.00163
O8 -0.00030 -0.00105 -0.00151
O9 -0.00049 -0.00006 0.00098
O10 0.00153 -0.00014 0.00064
O11 0.00461 -0.00636 -0.00336
O12 0.01002 -0.00435 0.00131
O13 -0.00037 -0.00116 0.00074
O14 -0.00449 0.00184 -0.00082
O15 -0.00228 -0.00119 0.00084
O16 0.00244 -0.00233 0.00228
O17 -0.00085 0.00202 0.00033
O18 0.00148 0.00013 -0.00030
O19 -0.01540 -0.00141 -0.00946
O20 -0.02095 0.00301 0.00271
O21 0.00460 0.00235 0.00867
O22 -0.00247 0.00199 -0.00018
O23 -0.01075 -0.00115 0.00631
O24 -0.00482 -0.00061 -0.00703
O25 0.00939 0.00053 -0.00271
O26 0.00155 0.00051 -0.00478
O27 0.00570 -0.00265 0.00085
O28 -0.00270 -0.00344 0.00390
O29 -0.00148 -0.00160 -0.00089
O30 0.00405 0.00656 -0.00574
O31 -0.00105 -0.00231 -0.00043
O32 0.00287 0.00395 0.00479
O33 -0.01106 -0.00454 -0.00635
O34 -0.01618 0.00410 -0.00187
O35 -0.00121 0.00094 -0.00086
O36 0.00044 0.00131 -0.00057
Se1 0.00719 0.00998 0.00831
Se2 0.00254 0.00409 -0.00863
Se3 -0.00090 -0.00096 0.00227
Se4 -0.01496 0.00005 -0.01794
Se5 0.00078 -0.00018 -0.00033
Se6 -0.00031 -0.00170 -0.00149
Se7 0.00220 0.00397 0.00285
Se8 -0.00084 0.00203 0.00138
Se9 -0.02572 0.00982 0.00614
Se10 0.02084 0.00774 -0.00218
Se11 -0.00728 0.00744 0.00339
Se12 -0.00871 -0.02418 -0.00819
Sr1 -0.01253 -0.00326 0.00759
Sr2 -0.00944 -0.00008 -0.01165
Sr3 0.00374 -0.00041 0.00166
Sr4 0.10867 0.00193 0.01862
Cd1 -0.00194 0.00200 0.00008
Cd2 -0.00344 0.00609 -0.00056
Cd3 -0.00381 0.00055 0.00053
Cd4 0.00395 0.00413 0.00177
Eu1 -0.00401 0.00130 -0.00012
Eu2 0.00323 -0.00268 -0.00027
Eu3 0.00152 -0.01278 -0.00046
Eu4 -0.00500 -0.00416 0.00248

Sr4 moved by 0.00624 0.01364 0.00004
O1 0.00295 -0.00660 -0.00443
O2 -0.00039 0.00039 -0.00020
O3 -0.00048 -0.00095 -0.00004
O4 -0.00069 0.01475 0.00784
O5 0.00151 -0.00495 0.00115
O6 0.00303 0.00649 -0.00711
O7 0.00200 0.00159 -0.00202
O8 0.00066 -0.00049 -0.00093
O9 -0.00025 -0.00023 0.00177
O10 0.00625 -0.00280 0.00321
O11 0.00031 0.00232 0.00239
O12 -0.00043 0.00146 -0.00165
O13 0.00048 -0.00113 0.00059
O14 0.00491 0.01219 0.00172
O15 -0.00157 0.00094 -0.00209
O16 -0.00013 -0.00152 0.00216
O17 -0.00275 -0.00176 0.00332
O18 -0.00032 0.00136 -0.00031
O19 0.00262 0.01005 -0.00225
O20 0.01282 0.00219 -0.00192
O21 -0.00757 -0.00095 -0.00418
O22 -0.00511 0.00299 -0.00182
O23 0.00293 0.00753 -0.00106
O24 -0.00010 0.00110 -0.00425
O25 -0.00075 0.00073 0.00041
O26 -0.00166 0.00134 -0.00426
O27 0.00179 -0.00427 0.00150
O28 -0.00008 -0.00676 0.01061
O29 0.00268 0.00626 0.00347
O30 -0.00714 -0.00664 0.00360
O31 -0.00350 -0.00803 -0.00011
O32 -0.00023 -0.00516 -0.00335
O33 0.00750 0.00879 0.00729
O34 0.00789 0.00169 0.00072
O35 -0.00133 -0.00200 -0.00114
O36 -0.00011 -0.00134 -0.00279
Se1 -0.00099 -0.00315 0.00809
Se2 -0.00379 0.01321 -0.02176
Se3 0.00177 0.00346 0.00000
Se4 0.00210 -0.00097 0.01279
Se5 0.00158 0.00281 0.00164
Se6 0.00274 -0.00273 -0.00054
Se7 -0.00431 -0.00647 0.01170
Se8 -0.00167 0.00157 0.00065
Se9 0.00217 -0.00636 -0.00232
Se10 -0.01310 0.02372 -0.02097
Se11 -0.00333 0.00525 0.00329
Se12 0.01666 0.02269 0.00601
Sr1 0.00654 -0.00545 -0.00509
Sr2 0.00431 -0.00805 0.00383
Sr3 -0.00029 -0.00156 0.00046
Sr4 -0.04616 -0.09909 -0.00925
Cd1 -0.00112 -0.00160 0.00052
Cd2 -0.00098 0.00601 0.00031
Cd3 0.00052 0.00286 0.00077
Cd4 -0.00201 0.00882 0.00425
Eu1 -0.00101 0.00386 -0.00049
Eu2 0.00083 -0.00211 0.00087
Eu3 0.01084 0.01392 0.00545
Eu4 0.00298 0.00076 -0.00603

Sr4 moved by -0.00624 -0.01364 -0.00004
O1 -0.00692 0.00324 0.00882
O2 0.00007 0.00234 -0.00383
O3 -0.00001 0.00035 -0.00086
O4 0.00173 -0.01814 -0.00237
O5 -0.00212 -0.00005 0.00221
O6 -0.00163 -0.00301 0.00400
O7 0.00185 0.00105 -0.00127
O8 -0.00168 0.00115 -0.00067
O9 -0.00199 0.00152 0.00041
O10 -0.00643 0.00558 -0.00354
O11 0.00047 -0.00164 -0.00011
O12 0.00386 -0.00203 -0.00115
O13 0.00127 -0.00040 -0.00163
O14 -0.00220 -0.01051 -0.00640
O15 0.00229 -0.00566 0.00258
O16 0.00079 -0.00257 0.00398
O17 0.00053 0.00221 -0.00003
O18 0.00079 0.00060 -0.00114
O19 -0.00244 -0.00839 -0.00093
O20 -0.01429 -0.00305 0.00265
O21 0.00507 0.00243 0.00818
O22 -0.00326 0.00170 -0.00039
O23 -0.00465 -0.00431 0.00207
O24 -0.00075 -0.00080 -0.00116
O25 0.00067 -0.00253 0.00172
O26 -0.00078 0.00163 -0.00407
O27 0.00479 0.00008 0.00086
O28 -0.00083 0.00169 -0.00673
O29 -0.00206 -0.00770 -0.00023
O30 0.00580 0.00800 -0.00551
O31 0.00359 0.00804 -0.00317
O32 0.00303 0.00144 0.00290
O33 -0.00621 -0.00795 -0.00302
O34 -0.00983 0.00178 -0.00194
O35 -0.00046 0.00188 -0.00140
O36 0.00163 0.00268 -0.00047
Se1 0.01042 0.00139 -0.00837
Se2 0.00521 -0.01555 0.01720
Se3 -0.00177 -0.00310 0.00289
Se4 -0.00956 0.00244 -0.01279
Se5 -0.00169 -0.00212 0.00092
Se6 0.00120 -0.00060 -0.00282
Se7 0.00111 0.01208 -0.00868
Se8 0.00074 0.00012 0.00242
Se9 -0.00155 0.00405 -0.00093
Se10 0.01686 -0.02943 0.01719
Se11 -0.00202 0.00399 0.00257
Se12 -0.01658 -0.02540 -0.00706
Sr1 -0.00567 0.00111 0.00634
Sr2 -0.00158 0.00591 -0.00574
Sr3 0.00085 0.00366 0.00089
Sr4 0.04550 0.10327 0.01047
Cd1 0.00008 0.00100 0.00202
Cd2 0.00180 -0.00176 -0.00134
Cd3 -0.00127 -0.00376 0.00008
Cd4 0.00605 -0.00699 -0.00430
Eu1 -0.00152 -0.00173 0.00101
Eu2 0.00058 -0.00067 0.00186
Eu3 -0.00858 -0.01755 -0.00649
Eu4 -0.00825 -0.00102 0.00433

Sr4 moved by 0.00225 0.00083 0.01481
O1 -0.00234 -0.00954 0.00495
O2 -0.00004 0.00199 -0.00568
O3 -0.00061 -0.00033 -0.00089
O4 0.00132 -0.00083 0.00967
O5 -0.00096 -0.00197 0.00405
O6 0.00177 0.00571 -0.01018
O7 0.00263 0.00165 -0.00359
O8 -0.00050 -0.00078 -0.00250
O9 -0.00258 0.00078 -0.00264
O10 -0.00276 0.00359 0.00030
O11 0.00135 0.00122 0.00285
O12 0.00386 -0.00097 0.00361
O13 0.00191 0.00013 -0.00448
O14 0.00487 0.00879 0.00938
O15 -0.00500 0.00004 -0.00704
O16 0.00095 -0.00118 -0.00189
O17 0.00064 0.00235 0.00055
O18 0.00070 0.00230 -0.00245
O19 0.01038 0.00135 0.01284
O20 0.00281 -0.00159 0.00752
O21 -0.00180 0.00013 0.00234
O22 -0.00508 0.00252 -0.00369
O23 -0.00448 -0.00211 0.01257
O24 -0.00418 -0.00139 -0.01021
O25 -0.00098 -0.00143 0.00212
O26 -0.00141 0.00046 0.00020
O27 0.00358 -0.00204 0.00375
O28 0.00056 0.00042 -0.00371
O29 0.00364 0.00263 -0.00518
O30 -0.00341 -0.00228 0.00408
O31 0.00046 0.00303 -0.00095
O32 0.00014 -0.00711 -0.00560
O33 0.01000 0.00617 0.01554
O34 0.00246 0.00104 0.00785
O35 -0.00058 -0.00057 -0.00380
O36 -0.00103 -0.00012 -0.00443
Se1 0.00384 0.01565 0.01205
Se2 0.00344 -0.01288 -0.00036
Se3 -0.00086 -0.00116 0.00398
Se4 0.00728 0.00114 0.01892
Se5 0.00018 0.00006 0.00611
Se6 0.00152 -0.00338 0.00359
Se7 -0.00198 0.00151 0.02530
Se8 0.00050 0.00011 0.00649
Se9 -0.00343 -0.00033 -0.00841
Se10 -0.00350 -0.02265 -0.00020
Se11 -0.00143 0.00524 -0.00305
Se12 0.00520 0.00702 -0.00330
Sr1 -0.00385 -0.00551 -0.00282
Sr2 0.01419 -0.00073 0.00530
Sr3 -0.00014 -0.00144 0.01238
Sr4 -0.03530 -0.00642 -0.10734
Cd1 -0.00008 -0.00124 0.00552
Cd2 0.00182 0.00420 -0.00498
Cd3 0.00065 -0.00167 0.00300
Cd4 -0.00063 0.00752 -0.00426
Eu1 -0.00110 0.00168 0.00311
Eu2 0.00208 -0.00261 0.01001
Eu3 0.00321 0.00648 -0.00635
Eu4 -0.00786 -0.00270 0.00006

Sr4 moved by -0.00225 -0.00083 -0.01481
O1 -0.00174 0.00612 -0.00038
O2 -0.00028 0.00073 0.00166
O3 0.00012 -0.00026 0.00001
O4 -0.00070 -0.00136 -0.00434
O5 0.00035 -0.00305 -0.00068
O6 -0.00041 -0.00220 0.00706
O7 0.00121 0.00100 0.00030
O8 -0.00052 0.00143 0.00088
O9 0.00034 0.00051 0.00481
O10 0.00261 -0.00083 -0.00057
O11 -0.00058 -0.00054 -0.00058
O12 -0.00045 0.00043 -0.00639
O13 -0.00015 -0.00163 0.00343
O14 -0.00216 -0.00801 -0.01500
O15 0.00574 -0.00476 0.00758
O16 -0.00028 -0.00290 0.00802
O17 -0.00285 -0.00188 0.00277
O18 -0.00021 -0.00035 0.00099
O19 -0.01074 0.00070 -0.01645
O20 -0.00294 0.00126 -0.00670
O21 -0.00078 0.00138 0.00157
O22 -0.00329 0.00219 0.00147
O23 0.00206 0.00552 -0.01049
O24 0.00332 0.00163 0.00476
O25 0.00091 -0.00037 0.00000
O26 -0.00103 0.00249 -0.00849
O27 0.00305 -0.00218 -0.00139
O28 -0.00148 -0.00550 0.00752
O29 -0.00306 -0.00406 0.00850
O30 0.00198 0.00362 -0.00595
O31 -0.00036 -0.00301 -0.00226
O32 0.00264 0.00334 0.00514
O33 -0.00801 -0.00501 -0.01083
O34 -0.00499 0.00143 -0.00868
O35 -0.00121 0.00044 0.00125
O36 0.00255 0.00147 0.00113
Se1 0.00555 -0.01701 -0.01225
Se2 -0.00211 0.01059 -0.00456
Se3 0.00087 0.00152 -0.00113
Se4 -0.01453 0.00038 -0.01880
Se5 -0.00030 0.00061 -0.00350
Se6 0.00244 0.00005 -0.00694
Se7 -0.00117 0.00390 -0.02263
Se8 -0.00144 0.00160 -0.00340
Se9 0.00407 -0.00199 0.00517
Se10 0.00769 0.01669 -0.00313
Se11 -0.00395 0.00404 0.00887
Se12 -0.00479 -0.00943 0.00245
Sr1 0.00474 0.00108 0.00396
Sr2 -0.01167 -0.00148 -0.00720
Sr3 0.00065 0.00346 -0.01091
Sr4 0.03461 0.00986 0.10766
Cd1 -0.00096 0.00061 -0.00299
Cd2 -0.00098 0.00005 0.00392
Cd3 -0.00137 0.00076 -0.00211
Cd4 0.00464 -0.00569 0.00433
Eu1 -0.00144 0.00048 -0.00261
Eu2 -0.00065 -0.00010 -0.00727
Eu3 -0.00110 -0.01020 0.00510
Eu4 0.00257 0.00247 -0.00166

Cd1 moved by 0.01500 -0.00008 0.00000
O1 -0.00186 0.00044 0.00292
O2 -0.00720 0.00575 -0.00729
O3 0.01066 0.00258 -0.01252
O4 -0.00002 -0.00092 -0.00251
O5 0.00019 -0.00325 0.00077
O6 0.01646 -0.00567 -0.00367
O7 0.01732 0.00439 0.01058
O8 0.00187 0.00346 -0.00355
O9 0.00410 0.00475 0.00139
O10 0.00492 0.00397 0.00279
O11 0.00188 -0.00006 -0.00100
O12 0.00369 -0.00089 -0.00063
O13 0.01328 -0.00449 0.00560
O14 0.00071 0.00213 -0.00034
O15 -0.00055 -0.00049 0.00128
O16 -0.00116 -0.00733 0.01003
O17 -0.01081 -0.00547 0.00157
O18 0.00092 0.00049 -0.00241
O19 -0.00033 0.00085 -0.00153
O20 -0.00118 0.00008 0.00126
O21 -0.00256 0.00142 0.00273
O22 -0.01318 0.00226 -0.00279
O23 -0.00231 0.00193 0.00068
O24 -0.00137 0.00199 -0.00315
O25 0.00045 -0.00177 0.00039
O26 -0.00034 0.00012 -0.00419
O27 0.00395 -0.00305 0.00172
O28 -0.00242 -0.00180 0.00189
O29 0.00215 0.00212 0.00198
O30 -0.00323 0.00079 0.00251
O31 -0.00380 -0.00332 -0.00242
O32 0.00251 0.00237 -0.00049
O33 -0.00020 0.00200 -0.00199
O34 -0.00206 0.00162 -0.00051
O35 -0.00276 -0.00989 -0.00173
O36 0.00461 -0.00266 0.00707
Se1 0.00445 -0.00246 0.00014
Se2 0.01435 0.00074 0.01062
Se3 0.02883 -0.00492 0.00268
Se4 -0.01328 -0.00639 0.00867
Se5 0.01148 0.01777 -0.01855
Se6 0.01610 0.01445 -0.00462
Se7 -0.00397 -0.00329 -0.00315
Se8 -0.00163 -0.00667 0.00389
Se9 -0.00090 -0.00037 -0.00071
Se10 0.00268 -0.00358 -0.00183
Se11 -0.00353 0.00553 0.00291
Se12 0.00202 -0.00072 -0.00293
Sr1 0.00198 0.00304 -0.00571
Sr2 0.00372 -0.00091 0.00044
Sr3 0.01256 -0.00499 0.00208
Sr4 0.00108 0.00058 0.00055
Cd1 -0.10667 -0.00683 -0.00454
Cd2 -0.00662 0.00008 -0.00572
Cd3 0.00588 -0.00396 0.00982
Cd4 -0.00199 0.00142 0.00018
Eu1 -0.00270 0.01166 0.00152
Eu2 0.00461 -0.00490 0.00242
Eu3 0.00360 -0.00366 -0.00096
Eu4 -0.00433 0.00391 -0.00160

Cd1 moved by -0.01500 0.00008 0.00000
O1 -0.00223 -0.00379 0.00161
O2 0.00678 -0.00294 0.00328
O3 -0.00957 -0.00350 0.01018
O4 0.00059 -0.00121 0.00774
O5 -0.00080 -0.00176 0.00259
O6 -0.01515 0.00985 0.00033
O7 -0.01232 -0.00052 -0.01275
O8 -0.00283 -0.00277 0.00202
O9 -0.00623 -0.00320 0.00077
O10 -0.00521 -0.00134 -0.00346
O11 -0.00111 0.00079 0.00331
O12 -0.00028 0.00035 -0.00219
O13 -0.01428 0.00272 -0.00588
O14 0.00191 -0.00023 -0.00379
O15 0.00125 -0.00422 -0.00081
O16 0.00182 0.00320 -0.00392
O17 0.00858 0.00592 0.00177
O18 -0.00046 0.00141 0.00103
O19 0.00059 0.00053 -0.00151
O20 0.00114 -0.00028 -0.00039
O21 0.00001 0.00008 0.00124
O22 0.00485 0.00244 0.00057
O23 0.00057 0.00113 0.00031
O24 0.00048 -0.00172 -0.00230
O25 -0.00058 -0.00005 0.00177
O26 -0.00208 0.00283 -0.00411
O27 0.00267 -0.00116 0.00063
O28 0.00150 -0.00328 0.00196
O29 -0.00153 -0.00355 0.00124
O30 0.00183 0.00060 -0.00440
O31 0.00387 0.00335 -0.00083
O32 0.00029 -0.00607 0.00003
O33 0.00089 -0.00122 0.00565
O34 -0.00047 0.00073 -0.00028
O35 0.00099 0.00986 -0.00084
O36 -0.00311 0.00404 -0.01045
Se1 0.00507 0.00095 -0.00041
Se2 -0.01295 -0.00307 -0.01546
Se3 -0.02850 0.00514 -0.00009
Se4 0.00569 0.00769 -0.00855
Se5 -0.01190 -0.01724 0.02142
Se6 -0.01210 -0.01772 0.00138
Se7 0.00082 0.00888 0.00619
Se8 0.00055 0.00844 -0.00100
Se9 0.00167 -0.00201 -0.00257
Se10 0.00144 -0.00240 -0.00163
Se11 -0.00186 0.00375 0.00293
Se12 -0.00162 -0.00182 0.00197
Sr1 -0.00110 -0.00740 0.00687
Sr2 -0.00103 -0.00126 -0.00235
Sr3 -0.01207 0.00717 -0.00071
Sr4 -0.00176 0.00318 -0.00007
Cd1 0.10591 0.00485 0.00733
Cd2 0.00741 0.00415 0.00468
Cd3 -0.00660 0.00305 -0.00886
Cd4 0.00600 0.00044 -0.00020
Eu1 0.00022 -0.00957 -0.00103
Eu2 -0.00319 0.00209 0.00031
Eu3 -0.00149 -0.00014 -0.00020
Eu4 -0.00095 -0.00419 -0.00004

Cd1 moved by 0.00624 0.01364 0.00004
O1 -0.00088 -0.00190 0.00224
O2 0.00037 0.00432 -0.00445
O3 0.00287 0.00509 -0.00360
O4 -0.00116 0.00103 -0.00274
O5 -0.00059 -0.00412 0.00152
O6 -0.00780 0.01223 0.00169
O7 0.01693 0.00770 0.00997
O8 0.00326 0.00837 0.00725
O9 0.01056 0.04106 0.00114
O10 -0.00025 0.01303 0.00623
O11 0.00123 0.00222 0.00017
O12 0.00239 0.00116 -0.00009
O13 0.00688 0.00307 0.00119
O14 0.00231 0.00157 -0.00707
O15 0.00334 -0.00426 -0.00082
O16 -0.00369 -0.00856 0.00944
O17 -0.00322 0.00076 0.00215
O18 -0.00466 -0.00725 0.00655
O19 0.00069 -0.00031 -0.00098
O20 -0.00043 0.00053 0.00089
O21 -0.00220 0.00147 0.00188
O22 -0.01431 0.00163 -0.00355
O23 -0.00018 -0.00095 -0.00008
O24 0.00190 -0.00216 -0.00369
O25 -0.00043 -0.00195 0.00070
O26 -0.00244 -0.00094 -0.00259
O27 0.00293 -0.00307 0.00211
O28 0.00002 -0.00283 0.00311
O29 0.00119 -0.00302 -0.00030
O30 -0.00108 0.00081 -0.00020
O31 -0.00428 -0.00196 -0.00243
O32 0.00061 -0.01143 -0.00193
O33 0.00531 -0.00293 0.00897
O34 -0.00064 0.00029 0.00045
O35 -0.00356 -0.00492 -0.00138
O36 0.00073 0.00000 0.00302
Se1 0.00282 0.00335 0.00219
Se2 0.01436 -0.00638 0.00516
Se3 0.00415 -0.00243 0.00448
Se4 -0.00241 0.02373 -0.01794
Se5 0.00858 0.00704 -0.00806
Se6 0.02085 0.01967 -0.00234
Se7 -0.00846 0.00623 0.01055
Se8 -0.01341 0.01198 -0.02907
Se9 0.00037 -0.00139 -0.00199
Se10 0.00079 -0.00222 -0.00333
Se11 -0.00208 0.00651 0.00081
Se12 0.00086 -0.00200 -0.00114
Sr1 0.00451 -0.00154 -0.00458
Sr2 0.00157 0.00238 0.00021
Sr3 -0.00072 -0.00273 0.00061
Sr4 -0.00186 0.00099 -0.00014
Cd1 -0.05093 -0.12179 -0.00266
Cd2 -0.00436 0.00050 0.00177
Cd3 0.00141 -0.00897 0.00631
Cd4 0.00186 -0.00226 -0.00169
Eu1 0.00963 0.01732 0.00615
Eu2 -0.00116 0.00280 0.00398
Eu3 0.00194 0.00096 -0.00210
Eu4 -0.00003 0.00446 -0.00194

Cd1 moved by -0.00624 -0.01364 -0.00004
O1 -0.00322 -0.00148 0.00230
O2 -0.00068 -0.00161 0.00049
O3 -0.00332 -0.00577 0.00271
O4 0.00175 -0.00318 0.00794
O5 -0.00003 -0.00090 0.00184
O6 0.00859 -0.00786 -0.00513
O7 -0.01130 -0.00392 -0.01187
O8 -0.00430 -0.00780 -0.00888
O9 -0.01258 -0.04401 0.00221
O10 -0.00017 -0.01041 -0.00720
O11 -0.00047 -0.00149 0.00212
O12 0.00099 -0.00167 -0.00275
O13 -0.00582 -0.00455 -0.00199
O14 0.00032 0.00033 0.00291
O15 -0.00261 -0.00046 0.00131
O16 0.00431 0.00444 -0.00335
O17 0.00103 -0.00025 0.00116
O18 0.00514 0.00919 -0.00797
O19 -0.00045 0.00168 -0.00207
O20 0.00040 -0.00071 -0.00002
O21 -0.00036 0.00004 0.00210
O22 0.00593 0.00310 0.00133
O23 -0.00156 0.00405 0.00107
O24 -0.00280 0.00245 -0.00175
O25 0.00031 0.00014 0.00146
O26 0.00000 0.00389 -0.00569
O27 0.00370 -0.00115 0.00025
O28 -0.00095 -0.00226 0.00077
O29 -0.00056 0.00160 0.00351
O30 -0.00031 0.00057 -0.00173
O31 0.00438 0.00195 -0.00082
O32 0.00223 0.00768 0.00146
O33 -0.00457 0.00368 -0.00525
O34 -0.00189 0.00204 -0.00124
O35 0.00181 0.00475 -0.00120
O36 0.00084 0.00132 -0.00630
Se1 0.00675 -0.00487 -0.00250
Se2 -0.01299 0.00416 -0.00982
Se3 -0.00430 0.00280 -0.00167
Se4 -0.00527 -0.02211 0.01780
Se5 -0.00881 -0.00624 0.01064
Se6 -0.01671 -0.02287 -0.00079
Se7 0.00521 -0.00064 -0.00747
Se8 0.01259 -0.01043 0.03232
Se9 0.00041 -0.00099 -0.00129
Se10 0.00335 -0.00373 -0.00014
Se11 -0.00331 0.00279 0.00501
Se12 -0.00047 -0.00057 0.00018
Sr1 -0.00360 -0.00291 0.00576
Sr2 0.00114 -0.00458 -0.00210
Sr3 0.00129 0.00475 0.00077
Sr4 0.00116 0.00275 0.00061
Cd1 0.04947 0.12364 0.00326
Cd2 0.00521 0.00377 -0.00275
Cd3 -0.00213 0.00803 -0.00545
Cd4 0.00211 0.00413 0.00169
Eu1 -0.01231 -0.01534 -0.00573
Eu2 0.00258 -0.00553 -0.00123
Eu3 0.00016 -0.00471 0.00093
Eu4 -0.00528 -0.00470 0.00030

Cd1 moved by 0.00225 0.00083 0.01481
O1 -0.00273 -0.00408 0.00296
O2 -0.00244 0.00182 0.00912
O3 -0.00274 -0.00260 0.01651
O4 -0.00159 0.00120 -0.00848
O5 -0.00115 -0.00481 -0.00197
O6 0.00546 0.00002 0.00263
O7 0.01386 0.00238 0.01340
O8 -0.00411 0.00793 -0.00683
O9 0.00044 0.00020 0.00720
O10 -0.00532 0.01164 0.01394
O11 0.00054 -0.00215 -0.00398
O12 0.00018 0.00248 -0.00783
O13 0.00521 -0.00063 0.00432
O14 0.00270 0.00021 -0.00938
O15 0.00416 -0.00585 0.00085
O16 -0.00089 -0.00523 0.01338
O17 0.00194 0.00332 0.00446
O18 0.00136 0.00266 -0.00258
O19 -0.00031 0.00045 -0.00318
O20 -0.00017 0.00001 -0.00147
O21 -0.00309 0.00151 -0.00132
O22 -0.01230 0.00239 -0.00210
O23 -0.00126 0.00215 0.00132
O24 -0.00028 0.00018 0.00038
O25 0.00109 0.00031 -0.00216
O26 -0.00059 0.00125 -0.00539
O27 0.00240 -0.00219 -0.00119
O28 -0.00107 -0.00200 0.00029
O29 0.00075 -0.00530 -0.00021
O30 0.00106 0.00148 -0.00406
O31 -0.00699 -0.00631 -0.00178
O32 0.00140 0.00206 0.00168
O33 -0.00095 0.00147 -0.00001
O34 -0.00196 0.00130 -0.00265
O35 -0.00008 0.00157 0.00047
O36 0.00321 0.00154 -0.00278
Se1 0.00539 0.00118 -0.00415
Se2 0.02885 -0.00583 0.01201
Se3 -0.01120 0.00403 -0.01333
Se4 -0.00590 -0.01176 0.00515
Se5 -0.00555 -0.00225 0.00210
Se6 0.01386 0.01282 -0.00913
Se7 -0.00903 0.01268 0.01078
Se8 0.00302 -0.01609 0.00388
Se9 0.00164 -0.00144 0.00676
Se10 0.00292 -0.00320 0.00171
Se11 -0.00164 0.00561 0.00582
Se12 0.00039 -0.00251 0.00439
Sr1 -0.00205 -0.00577 0.00088
Sr2 0.00147 -0.00160 0.00290
Sr3 0.00319 -0.00032 -0.00599
Sr4 0.00091 0.00031 0.00442
Cd1 -0.02320 -0.00898 -0.07268
Cd2 -0.00575 0.00651 0.01165
Cd3 0.00736 -0.00303 0.00557
Cd4 0.00096 0.00157 0.00954
Eu1 -0.00182 0.00882 -0.00782
Eu2 0.00114 -0.00061 -0.00297
Eu3 0.00267 -0.00087 0.00249
Eu4 -0.00333 0.00032 0.00251

Cd1 moved by -0.00225 -0.00083 -0.01481
O1 -0.00137 0.00073 0.00156
O2 0.00211 0.00091 -0.01310
O3 0.00306 0.00187 -0.01783
O4 0.00219 -0.00336 0.01374
O5 0.00055 -0.00017 0.00533
O6 -0.00405 0.00370 -0.00575
O7 -0.00885 0.00113 -0.01614
O8 0.00305 -0.00706 0.00526
O9 -0.00261 0.00121 -0.00501
O10 0.00428 -0.00986 -0.01620
O11 0.00021 0.00286 0.00628
O12 0.00320 -0.00304 0.00504
O13 -0.00334 -0.00092 -0.00533
O14 -0.00005 0.00167 0.00522
O15 -0.00337 0.00110 -0.00035
O16 0.00156 0.00113 -0.00725
O17 -0.00414 -0.00284 -0.00116
O18 -0.00088 -0.00072 0.00121
O19 0.00055 0.00091 0.00014
O20 0.00014 -0.00020 0.00233
O21 0.00054 0.00000 0.00531
O22 0.00393 0.00232 -0.00011
O23 -0.00048 0.00092 -0.00034
O24 -0.00063 0.00010 -0.00583
O25 -0.00123 -0.00215 0.00434
O26 -0.00184 0.00171 -0.00295
O27 0.00424 -0.00202 0.00355
O28 0.00013 -0.00309 0.00361
O29 -0.00014 0.00380 0.00343
O30 -0.00246 -0.00010 0.00214
O31 0.00718 0.00641 -0.00149
O32 0.00141 -0.00576 -0.00216
O33 0.00162 -0.00070 0.00365
O34 -0.00058 0.00104 0.00186
O35 -0.00171 -0.00174 -0.00301
O36 -0.00161 -0.00020 -0.00045
Se1 0.00415 -0.00270 0.00390
Se2 -0.02787 0.00354 -0.01688
Se3 0.01112 -0.00368 0.01618
Se4 -0.00171 0.01317 -0.00497
Se5 0.00541 0.00300 0.00035
Se6 -0.00989 -0.01610 0.00581
Se7 0.00573 -0.00693 -0.00768
Se8 -0.00405 0.01755 -0.00113
Se9 -0.00086 -0.00089 -0.01007
Se10 0.00122 -0.00276 -0.00519
Se11 -0.00376 0.00364 0.00004
Se12 -0.00001 -0.00004 -0.00536
Sr1 0.00295 0.00135 0.00036
Sr2 0.00123 -0.00059 -0.00482
Sr3 -0.00260 0.00236 0.00738
Sr4 -0.00160 0.00347 -0.00392
Cd1 0.02120 0.00826 0.07725
Cd2 0.00670 -0.00236 -0.01281
Cd3 -0.00799 0.00212 -0.00471
Cd4 0.00300 0.00028 -0.00952
Eu1 -0.00071 -0.00669 0.00842
Eu2 0.00030 -0.00214 0.00568
Eu3 -0.00057 -0.00293 -0.00365
Eu4 -0.00196 -0.00055 -0.00419

Cd2 moved by 0.01500 -0.00008 0.00000
O1 0.01356 -0.01007 0.00060
O2 -0.00050 0.00159 -0.00725
O3 0.00477 0.00246 0.00219
O4 -0.00665 0.00308 -0.00248
O5 0.01396 -0.00074 0.01249
O6 0.00089 0.00390 -0.00092
O7 0.00241 0.00052 -0.00256
O8 0.00100 -0.00008 -0.00294
O9 0.00088 0.00010 0.00185
O10 0.01022 0.00392 -0.01150
O11 0.00280 0.00351 -0.00176
O12 0.00710 0.00351 -0.00097
O13 -0.00163 -0.00072 0.00290
O14 -0.00073 0.00168 -0.00209
O15 -0.00049 -0.00191 0.00019
O16 0.00125 -0.00357 0.00316
O17 -0.00507 -0.00296 0.00073
O18 0.00070 0.00020 -0.00141
O19 0.00199 0.00337 -0.00104
O20 -0.00198 -0.00986 0.00012
O21 0.00260 -0.00245 0.01086
O22 -0.00339 0.00131 -0.00057
O23 0.00030 0.00552 0.00018
O24 -0.00095 0.00164 -0.00646
O25 0.00067 -0.00136 -0.00066
O26 -0.00277 -0.00348 0.00279
O27 -0.00606 -0.00214 -0.00046
O28 -0.00107 -0.00136 0.00367
O29 -0.00023 -0.00060 0.00156
O30 0.01614 -0.00193 0.00362
O31 -0.00952 -0.00592 -0.00172
O32 -0.00015 -0.00131 -0.00022
O33 -0.00049 0.00248 0.00139
O34 -0.00225 0.00294 0.00059
O35 -0.00214 0.00025 -0.00041
O36 -0.00047 0.00135 -0.00085
Se1 -0.00474 -0.00744 0.00819
Se2 0.02916 -0.00584 -0.00128
Se3 0.01369 0.00180 0.01460
Se4 -0.00391 -0.00120 0.00035
Se5 0.00176 0.00080 -0.00121
Se6 0.00109 -0.00062 -0.00180
Se7 -0.00092 0.00220 0.00137
Se8 -0.00179 0.00161 0.00245
Se9 -0.00082 -0.00880 0.00086
Se10 -0.00018 -0.00891 -0.00632
Se11 0.01154 0.02057 0.00008
Se12 0.01218 0.01589 -0.02058
Sr1 -0.00100 0.00848 0.00202
Sr2 -0.00038 0.00289 -0.00176
Sr3 0.00275 -0.00063 0.00030
Sr4 0.00351 -0.00142 0.00125
Cd1 -0.00751 -0.00233 -0.00388
Cd2 -0.10906 -0.00281 -0.00433
Cd3 -0.00447 0.00004 0.00061
Cd4 0.00831 -0.00250 0.00926
Eu1 0.00036 0.00635 -0.00600
Eu2 0.00219 -0.00273 0.00169
Eu3 0.01378 -0.00832 0.00100
Eu4 -0.00018 0.00005 0.00056

Cd2 moved by -0.01500 0.00008 0.00000
O1 -0.01756 0.00602 0.00416
O2 0.00020 0.00110 0.00322
O3 -0.00513 -0.00292 -0.00274
O4 0.00734 -0.00532 0.00768
O5 -0.01574 -0.00550 -0.01024
O6 0.00052 -0.00042 -0.00218
O7 0.00144 0.00213 -0.00073
O8 -0.00202 0.00073 0.00133
O9 -0.00313 0.00119 0.00033
O10 -0.01199 -0.00082 0.01267
O11 -0.00209 -0.00281 0.00399
O12 -0.00382 -0.00429 -0.00184
O13 0.00338 -0.00080 -0.00395
O14 0.00335 0.00021 -0.00204
O15 0.00122 -0.00282 0.00031
O16 -0.00058 -0.00051 0.00296
O17 0.00289 0.00341 0.00255
O18 -0.00022 0.00175 -0.00003
O19 -0.00175 -0.00202 -0.00201
O20 0.00192 0.00957 0.00077
O21 -0.00514 0.00392 -0.00678
O22 -0.00498 0.00339 -0.00164
O23 -0.00205 -0.00250 0.00080
O24 0.00008 -0.00138 0.00107
O25 -0.00076 -0.00041 0.00276
O26 0.00035 0.00648 -0.01109
O27 0.01264 -0.00206 0.00282
O28 0.00014 -0.00373 0.00018
O29 0.00084 -0.00085 0.00165
O30 -0.01466 0.00359 -0.00635
O31 0.00965 0.00595 -0.00158
O32 0.00294 -0.00243 -0.00026
O33 0.00119 -0.00171 0.00234
O34 -0.00025 -0.00060 -0.00137
O35 0.00036 -0.00036 -0.00214
O36 0.00199 -0.00001 -0.00243
Se1 0.01437 0.00607 -0.00861
Se2 -0.02817 0.00375 -0.00308
Se3 -0.01375 -0.00135 -0.01153
Se4 -0.00359 0.00264 -0.00039
Se5 -0.00187 -0.00013 0.00379
Se6 0.00286 -0.00272 -0.00155
Se7 -0.00227 0.00342 0.00166
Se8 0.00086 0.00009 0.00062
Se9 0.00174 0.00635 -0.00396
Se10 0.00426 0.00297 0.00286
Se11 -0.01698 -0.01137 0.00566
Se12 -0.01146 -0.01829 0.01934
Sr1 0.00183 -0.01282 -0.00078
Sr2 0.00306 -0.00507 -0.00016
Sr3 -0.00221 0.00272 0.00108
Sr4 -0.00419 0.00522 -0.00076
Cd1 0.00652 0.00172 0.00642
Cd2 0.10954 0.00836 0.00304
Cd3 0.00370 -0.00094 0.00026
Cd4 -0.00433 0.00437 -0.00937
Eu1 -0.00290 -0.00424 0.00656
Eu2 -0.00078 -0.00004 0.00105
Eu3 -0.01161 0.00442 -0.00215
Eu4 -0.00512 -0.00032 -0.00221

Cd2 moved by 0.00624 0.01364 0.00004
O1 -0.00995 0.00837 0.00559
O2 -0.00166 0.00351 -0.00740
O3 -0.00042 0.01169 0.00561
O4 0.00091 0.00198 0.00001
O5 0.01292 0.00266 0.01150
O6 0.00191 0.00153 -0.00158
O7 0.00164 -0.00036 -0.00178
O8 0.00034 0.00225 -0.00172
O9 -0.00040 0.00209 0.00237
O10 0.00335 0.00653 -0.00354
O11 0.00421 0.00866 0.00936
O12 0.01365 0.04291 -0.00133
O13 0.00047 -0.00057 0.00021
O14 0.00179 0.00067 -0.00071
O15 0.00101 -0.00331 0.00108
O16 -0.00093 -0.00450 0.00482
O17 -0.00553 -0.00177 0.00081
O18 -0.00015 0.00002 -0.00111
O19 0.00106 -0.00149 -0.00343
O20 -0.00282 -0.00492 0.00037
O21 -0.00136 0.00023 0.00663
O22 -0.00443 0.00128 -0.00008
O23 -0.00150 -0.00770 -0.00103
O24 0.00448 -0.00305 0.00448
O25 -0.00503 -0.00924 0.00850
O26 -0.00523 -0.00480 0.00218
O27 -0.00696 -0.00281 -0.00141
O28 0.00057 -0.00186 -0.00306
O29 0.00080 -0.00184 0.00216
O30 0.00677 0.00484 0.00017
O31 -0.00195 0.00067 -0.00115
O32 0.00205 -0.00448 -0.00096
O33 0.00277 -0.00185 0.00081
O34 0.00183 -0.00071 -0.00145
O35 -0.00136 0.00078 -0.00058
O36 -0.00012 0.00132 -0.00165
Se1 0.00644 0.02170 -0.01799
Se2 0.00478 -0.00393 0.00079
Se3 0.01383 -0.00530 0.00902
Se4 -0.00577 0.00490 0.00252
Se5 0.00056 -0.00055 0.00050
Se6 0.00251 0.00038 -0.00393
Se7 -0.00283 0.00366 -0.00020
Se8 -0.00051 0.00055 0.00118
Se9 -0.01249 0.01021 -0.03292
Se10 -0.00479 0.00030 0.00724
Se11 0.01598 0.02576 0.00227
Se12 0.00902 0.00513 -0.00980
Sr1 0.01137 0.01411 0.00647
Sr2 0.00389 0.00342 -0.00209
Sr3 0.00107 0.00386 -0.00084
Sr4 -0.00235 0.00602 0.00280
Cd1 -0.00532 -0.00195 0.00355
Cd2 -0.05061 -0.12077 -0.00149
Cd3 -0.00052 -0.00369 -0.00138
Cd4 0.00371 -0.00758 0.00585
Eu1 0.00274 0.00167 -0.00489
Eu2 -0.00085 -0.00232 0.00098
Eu3 -0.00012 -0.00583 -0.00055
Eu4 -0.00243 0.00351 0.00026

Cd2 moved by -0.00624 -0.01364 -0.00004
O1 0.00650 -0.01264 -0.00071
O2 0.00134 -0.00080 0.00341
O3 0.00019 -0.01214 -0.00590
O4 -0.00033 -0.00413 0.00515
O5 -0.01532 -0.00882 -0.00951
O6 -0.00048 0.00198 -0.00153
O7 0.00221 0.00301 -0.00151
O8 -0.00136 -0.00159 0.00012
O9 -0.00184 -0.00082 -0.00018
O10 -0.00355 -0.00368 0.00321
O11 -0.00343 -0.00785 -0.00704
O12 -0.01046 -0.03927 -0.00260
O13 0.00127 -0.00096 -0.00124
O14 0.00085 0.00124 -0.00345
O15 -0.00029 -0.00141 -0.00059
O16 0.00161 0.00042 0.00128
O17 0.00332 0.00226 0.00248
O18 0.00063 0.00192 -0.00032
O19 -0.00083 0.00283 0.00039
O20 0.00274 0.00477 0.00053
O21 -0.00124 0.00129 -0.00266
O22 -0.00395 0.00343 -0.00214
O23 -0.00028 0.01077 0.00202
O24 -0.00541 0.00334 -0.00993
O25 0.00490 0.00742 -0.00635
O26 0.00284 0.00779 -0.01047
O27 0.01359 -0.00141 0.00378
O28 -0.00150 -0.00323 0.00694
O29 -0.00018 0.00040 0.00106
O30 -0.00746 -0.00351 -0.00233
O31 0.00203 -0.00071 -0.00213
O32 0.00075 0.00070 0.00048
O33 -0.00206 0.00260 0.00291
O34 -0.00437 0.00305 0.00066
O35 -0.00042 -0.00092 -0.00197
O36 0.00165 0.00001 -0.00163
Se1 0.00326 -0.02338 0.01783
Se2 -0.00330 0.00169 -0.00537
Se3 -0.01387 0.00565 -0.00614
Se4 -0.00178 -0.00344 -0.00251
Se5 -0.00066 0.00125 0.00208
Se6 0.00144 -0.00373 0.00060
Se7 -0.00038 0.00194 0.00325
Se8 -0.00043 0.00116 0.00188
Se9 0.01314 -0.01244 0.02944
Se10 0.00897 -0.00625 -0.01074
Se11 -0.02156 -0.01661 0.00336
Se12 -0.00850 -0.00779 0.00885
Sr1 -0.01034 -0.01834 -0.00517
Sr2 -0.00118 -0.00563 0.00018
Sr3 -0.00052 -0.00182 0.00223
Sr4 0.00166 -0.00230 -0.00232
Cd1 0.00427 0.00131 -0.00107
Cd2 0.05181 0.12263 0.00235
Cd3 -0.00020 0.00279 0.00224
Cd4 0.00025 0.00949 -0.00585
Eu1 -0.00531 0.00053 0.00544
Eu2 0.00228 -0.00043 0.00176
Eu3 0.00221 0.00210 -0.00061
Eu4 -0.00288 -0.00375 -0.00192

Cd2 moved by 0.00225 0.00083 0.01481
O1 0.00266 -0.00380 0.00649
O2 -0.00208 0.00380 -0.01324
O3 -0.00494 0.01090 0.01437
O4 -0.00202 -0.00062 0.01374
O5 0.01019 -0.00258 0.01545
O6 0.00003 -0.00067 -0.00086
O7 0.00112 -0.00094 -0.00533
O8 -0.00034 -0.00221 -0.00595
O9 -0.00259 0.00342 -0.00526
O10 -0.00413 -0.00040 0.01773
O11 -0.00329 0.00808 -0.00508
O12 0.00334 -0.00049 0.00487
O13 0.00262 0.00003 -0.00363
O14 0.00074 0.00145 -0.00386
O15 -0.00030 -0.00214 -0.00190
O16 0.00096 -0.00236 0.00170
O17 -0.00824 -0.00568 0.00144
O18 0.00142 0.00218 -0.00393
O19 0.00062 -0.00362 -0.00339
O20 0.00090 0.00142 0.00213
O21 0.00102 0.00156 0.00077
O22 -0.00509 0.00229 -0.00345
O23 -0.00078 0.00519 0.00238
O24 -0.00181 0.00117 -0.00461
O25 0.00104 0.00091 -0.00088
O26 -0.00251 -0.00160 0.00595
O27 -0.00506 -0.00204 0.00015
O28 0.00094 -0.00330 -0.00537
O29 -0.00015 -0.00085 -0.00011
O30 0.00332 0.00076 0.00384
O31 0.00314 0.00323 0.00114
O32 0.00115 -0.00135 0.00059
O33 0.00046 0.00040 0.00488
O34 0.00266 -0.00218 0.00030
O35 -0.00111 0.00004 -0.00320
O36 -0.00105 0.00144 -0.00492
Se1 0.00265 -0.01305 0.00490
Se2 -0.01049 0.00257 -0.01706
Se3 0.02837 -0.00500 0.01602
Se4 -0.00308 0.00265 -0.00398
Se5 0.00020 -0.00093 0.00615
Se6 0.00296 -0.00069 0.00136
Se7 -0.00085 0.00250 0.00508
Se8 0.00085 0.00058 0.00993
Se9 0.00374 -0.01828 0.00079
Se10 -0.00533 0.00657 0.00736
Se11 0.00916 0.01889 -0.00392
Se12 -0.00518 -0.00380 0.00051
Sr1 -0.00006 0.00540 -0.00740
Sr2 0.00067 -0.00070 0.00237
Sr3 0.00188 0.00209 0.00369
Sr4 0.00007 0.00259 -0.00397
Cd1 -0.00686 0.00414 0.01357
Cd2 -0.01950 -0.00624 -0.07514
Cd3 -0.00142 0.00022 0.01003
Cd4 0.00968 -0.00153 0.00507
Eu1 -0.00379 -0.00258 0.00042
Eu2 0.00203 -0.00304 0.00561
Eu3 0.00397 -0.00314 -0.00738
Eu4 -0.00248 -0.00070 0.00311

Cd2 moved by -0.00225 -0.00083 -0.01481
O1 -0.00674 0.00020 -0.00193
O2 0.00175 -0.00108 0.00918
O3 0.00530 -0.01054 -0.01340
O4 0.00262 -0.00156 -0.00855
O5 -0.01193 -0.00327 -0.01261
O6 0.00139 0.00415 -0.00222
O7 0.00272 0.00354 0.00203
O8 -0.00067 0.00288 0.00436
O9 0.00036 -0.00210 0.00741
O10 0.00312 0.00330 -0.01761
O11 0.00410 -0.00756 0.00734
O12 -0.00003 -0.00016 -0.00772
O13 -0.00087 -0.00156 0.00260
O14 0.00191 0.00044 -0.00031
O15 0.00103 -0.00258 0.00239
O16 -0.00030 -0.00173 0.00445
O17 0.00595 0.00606 0.00187
O18 -0.00092 -0.00021 0.00247
O19 -0.00036 0.00504 0.00035
O20 -0.00093 -0.00158 -0.00127
O21 -0.00365 -0.00006 0.00316
O22 -0.00330 0.00241 0.00124
O23 -0.00098 -0.00217 -0.00138
O24 0.00095 -0.00090 -0.00075
O25 -0.00117 -0.00272 0.00297
O26 0.00008 0.00457 -0.01426
O27 0.01168 -0.00217 0.00220
O28 -0.00189 -0.00177 0.00925
O29 0.00077 -0.00060 0.00332
O30 -0.00485 0.00064 -0.00577
O31 -0.00304 -0.00323 -0.00440
O32 0.00163 -0.00241 -0.00105
O33 0.00026 0.00036 -0.00114
O34 -0.00525 0.00456 -0.00110
O35 -0.00068 -0.00017 0.00066
O36 0.00257 -0.00011 0.00163
Se1 0.00697 0.01157 -0.00537
Se2 0.01189 -0.00479 0.01243
Se3 -0.02803 0.00541 -0.01294
Se4 -0.00445 -0.00119 0.00393
Se5 -0.00030 0.00161 -0.00356
Se6 0.00101 -0.00262 -0.00473
Se7 -0.00237 0.00311 -0.00202
Se8 -0.00178 0.00108 -0.00683
Se9 -0.00287 0.01616 -0.00375
Se10 0.00955 -0.01267 -0.01089
Se11 -0.01458 -0.00966 0.00973
Se12 0.00561 0.00119 -0.00134
Sr1 0.00094 -0.00978 0.00853
Sr2 0.00203 -0.00152 -0.00426
Sr3 -0.00132 -0.00001 -0.00232
Sr4 -0.00077 0.00115 0.00448
Cd1 0.00570 -0.00467 -0.01091
Cd2 0.02134 0.01058 0.07210
Cd3 0.00072 -0.00111 -0.00919
Cd4 -0.00581 0.00340 -0.00508
Eu1 0.00124 0.00473 0.00006
Eu2 -0.00060 0.00025 -0.00288
Eu3 -0.00191 -0.00061 0.00620
Eu4 -0.00282 0.00044 -0.00475

Cd3 moved by 0.01500 -0.00008 0.00000
O1 -0.00079 -0.00092 0.00073
O2 0.00452 0.00044 -0.00099
O3 0.00336 -0.00202 -0.00133
O4 -0.00197 -0.00089 0.00367
O5 -0.00002 -0.00460 0.00351
O6 -0.00039 0.00219 -0.00205
O7 0.01809 0.00769 0.00507
O8 0.02497 0.00013 -0.00858
O9 -0.00588 0.00018 -0.00704
O10 -0.00134 0.00180 -0.00037
O11 0.01182 0.00321 -0.00526
O12 0.00663 -0.00088 0.00468
O13 -0.00662 -0.00137 0.00327
O14 -0.00185 0.00205 -0.00134
O15 -0.00251 -0.00169 0.00049
O16 0.00394 -0.00047 0.00121
O17 -0.00050 -0.00057 0.00224
O18 -0.00494 -0.00793 0.00179
O19 0.00308 0.00458 -0.00252
O20 -0.00233 -0.00768 -0.00553
O21 0.00460 0.00877 0.00259
O22 0.01198 -0.00666 0.00291
O23 -0.00057 0.00043 -0.00042
O24 -0.00010 -0.00052 -0.00427
O25 0.00513 0.00222 -0.00047
O26 -0.00142 0.00105 -0.00351
O27 0.00171 -0.00195 0.00171
O28 0.00933 -0.00704 -0.00218
O29 -0.00103 0.00090 0.00164
O30 0.00346 0.00404 -0.00838
O31 -0.00132 -0.00032 -0.00176
O32 0.00075 -0.00085 0.00012
O33 -0.00035 0.00138 0.00204
O34 -0.00426 0.00350 -0.00224
O35 -0.00417 0.00454 0.00031
O36 -0.00713 0.00297 -0.00386
Se1 0.00385 -0.00035 0.00201
Se2 0.00263 -0.00077 -0.00272
Se3 -0.00304 0.00256 -0.00070
Se4 -0.00353 -0.00059 0.00026
Se5 0.01549 -0.00550 -0.00351
Se6 -0.02525 -0.01508 -0.00193
Se7 0.00376 0.00009 0.00112
Se8 0.00672 0.02749 0.01807
Se9 -0.00634 -0.01416 -0.01123
Se10 -0.00275 -0.01032 0.00960
Se11 -0.00173 0.00619 0.00194
Se12 0.01082 -0.00238 0.02021
Sr1 -0.00239 -0.00066 0.00251
Sr2 0.00030 0.00928 -0.00198
Sr3 0.00236 0.00359 -0.00150
Sr4 0.00310 0.00127 0.00079
Cd1 0.00575 -0.00117 0.00811
Cd2 -0.00365 0.00383 -0.00108
Cd3 -0.08939 0.00227 -0.00848
Cd4 0.01458 0.00080 -0.00710
Eu1 0.00134 0.00057 0.00065
Eu2 -0.00124 -0.00501 -0.00090
Eu3 0.00281 -0.00430 0.00095
Eu4 0.00197 -0.00336 -0.00096

Cd3 moved by -0.01500 0.00008 0.00000
O1 -0.00331 -0.00245 0.00380
O2 -0.00489 0.00233 -0.00305
O3 -0.00391 0.00145 0.00043
O4 0.00256 -0.00128 0.00155
O5 -0.00060 -0.00041 -0.00016
O6 0.00180 0.00129 -0.00104
O7 -0.01469 -0.00447 -0.00903
O8 -0.02828 -0.00090 0.00716
O9 0.00365 0.00112 0.00926
O10 0.00118 0.00096 0.00006
O11 -0.01149 -0.00208 0.00848
O12 -0.00322 0.00034 -0.00750
O13 0.00830 -0.00016 -0.00426
O14 0.00448 -0.00017 -0.00282
O15 0.00324 -0.00306 0.00000
O16 -0.00327 -0.00359 0.00489
O17 -0.00169 0.00107 0.00106
O18 0.00545 0.00990 -0.00325
O19 -0.00287 -0.00325 -0.00052
O20 0.00229 0.00747 0.00639
O21 -0.00606 -0.00674 0.00251
O22 -0.02021 0.01161 -0.00524
O23 -0.00116 0.00265 0.00141
O24 -0.00079 0.00080 -0.00116
O25 -0.00524 -0.00404 0.00262
O26 -0.00101 0.00191 -0.00481
O27 0.00491 -0.00224 0.00063
O28 -0.01019 0.00147 0.00623
O29 0.00164 -0.00238 0.00158
O30 -0.00486 -0.00263 0.00642
O31 0.00145 0.00035 -0.00150
O32 0.00205 -0.00292 -0.00059
O33 0.00106 -0.00062 0.00169
O34 0.00178 -0.00118 0.00148
O35 0.00236 -0.00458 -0.00283
O36 0.00860 -0.00160 0.00055
Se1 0.00569 -0.00117 -0.00232
Se2 -0.00132 -0.00146 -0.00193
Se3 0.00308 -0.00229 0.00368
Se4 -0.00398 0.00205 -0.00029
Se5 -0.01537 0.00605 0.00600
Se6 0.02929 0.01156 -0.00133
Se7 -0.00697 0.00558 0.00193
Se8 -0.00777 -0.02601 -0.01507
Se9 0.00705 0.01180 0.00797
Se10 0.00688 0.00445 -0.01324
Se11 -0.00365 0.00308 0.00391
Se12 -0.01028 -0.00015 -0.02102
Sr1 0.00328 -0.00376 -0.00127
Sr2 0.00238 -0.01143 0.00009
Sr3 -0.00184 -0.00150 0.00285
Sr4 -0.00379 0.00250 -0.00030
Cd1 -0.00677 0.00060 -0.00567
Cd2 0.00451 0.00041 0.00005
Cd3 0.09050 -0.00280 0.00763
Cd4 -0.01068 0.00107 0.00723
Eu1 -0.00388 0.00156 -0.00017
Eu2 0.00264 0.00229 0.00365
Eu3 -0.00072 0.00053 -0.00212
Eu4 -0.00729 0.00308 -0.00066

Cd3 moved by 0.00624 0.01364 0.00004
O1 -0.00265 -0.00190 0.00355
O2 0.00054 0.01172 -0.00056
O3 -0.00291 0.00294 -0.00202
O4 -0.00015 -0.00076 0.00137
O5 -0.00158 -0.00336 0.00352
O6 0.00090 0.00098 -0.00056
O7 0.00792 0.01122 -0.00125
O8 0.01756 0.00476 -0.00740
O9 -0.00713 0.00111 -0.00732
O10 -0.00094 0.00214 -0.00078
O11 0.00464 0.00458 -0.00002
O12 0.00211 0.00002 -0.00285
O13 -0.00031 0.00060 -0.00083
O14 0.00074 0.00100 -0.00226
O15 -0.00160 -0.00425 0.00042
O16 0.00142 -0.00576 0.01301
O17 0.00092 0.00616 0.00190
O18 -0.00771 -0.00978 0.00235
O19 -0.00346 -0.00746 0.00008
O20 -0.00203 -0.00498 -0.00319
O21 0.00305 0.01106 0.00164
O22 0.00615 -0.00579 0.00339
O23 -0.00129 -0.00049 0.00048
O24 -0.00134 -0.00204 -0.00415
O25 0.00250 -0.00431 -0.00249
O26 -0.00163 0.00032 -0.00233
O27 0.00262 -0.00247 0.00188
O28 -0.00428 0.00992 0.01003
O29 0.00204 -0.00334 0.00084
O30 0.00336 0.00525 -0.00719
O31 0.00031 0.00075 -0.00185
O32 0.00236 -0.00350 -0.00091
O33 0.00136 -0.00039 0.00256
O34 0.00501 -0.00317 0.00444
O35 -0.00067 0.00198 -0.00139
O36 -0.00288 0.00203 -0.00225
Se1 0.00621 0.00196 0.00019
Se2 0.00131 -0.00221 -0.00115
Se3 -0.00002 -0.00884 0.01037
Se4 -0.00480 0.00249 -0.00096
Se5 0.00191 -0.00442 0.00124
Se6 -0.02094 0.02496 -0.02251
Se7 -0.00188 0.00298 0.00206
Se8 0.01768 0.03023 0.01741
Se9 -0.00423 0.00098 0.00489
Se10 -0.00017 0.01178 -0.02524
Se11 -0.00073 0.00756 0.00081
Se12 0.00445 -0.00331 0.01410
Sr1 0.00053 -0.00250 0.00027
Sr2 0.00947 0.01370 0.00371
Sr3 0.00533 0.00119 -0.00392
Sr4 0.00018 0.00535 -0.00072
Cd1 -0.00112 -0.00768 0.00264
Cd2 -0.00084 -0.00060 0.00001
Cd3 -0.03579 -0.09463 -0.00252
Cd4 0.00711 -0.00472 -0.00638
Eu1 0.00003 0.00420 0.00068
Eu2 -0.00294 0.00643 0.00660
Eu3 0.00021 -0.00346 -0.00133
Eu4 -0.00387 0.00373 -0.00010

Cd3 moved by -0.00624 -0.01364 -0.00004
O1 -0.00145 -0.00148 0.00099
O2 -0.00074 -0.00906 -0.00393
O3 0.00238 -0.00351 0.00112
O4 0.00074 -0.00140 0.00386
O5 0.00098 -0.00166 -0.00018
O6 0.00051 0.00252 -0.00254
O7 -0.00408 -0.00838 -0.00214
O8 -0.02069 -0.00508 0.00594
O9 0.00496 0.00014 0.00956
O10 0.00078 0.00060 0.00046
O11 -0.00383 -0.00383 0.00227
O12 0.00131 -0.00054 0.00006
O13 0.00209 -0.00213 -0.00022
O14 0.00188 0.00091 -0.00191
O15 0.00229 -0.00045 0.00006
O16 -0.00072 0.00170 -0.00683
O17 -0.00312 -0.00564 0.00142
O18 0.00825 0.01170 -0.00383
O19 0.00366 0.00881 -0.00314
O20 0.00200 0.00482 0.00407
O21 -0.00490 -0.00945 0.00297
O22 -0.01389 0.01138 -0.00606
O23 -0.00045 0.00358 0.00052
O24 0.00045 0.00232 -0.00127
O25 -0.00252 0.00251 0.00456
O26 -0.00080 0.00263 -0.00598
O27 0.00401 -0.00174 0.00047
O28 0.00401 -0.01618 -0.00584
O29 -0.00142 0.00190 0.00237
O30 -0.00477 -0.00387 0.00526
O31 -0.00018 -0.00074 -0.00142
O32 0.00043 -0.00026 0.00045
O33 -0.00066 0.00116 0.00117
O34 -0.00756 0.00553 -0.00522
O35 -0.00111 -0.00212 -0.00116
O36 0.00442 -0.00071 -0.00102
Se1 0.00333 -0.00348 -0.00050
Se2 -0.00001 -0.00002 -0.00350
Se3 0.00005 0.00910 -0.00744
Se4 -0.00272 -0.00104 0.00094
Se5 -0.00207 0.00513 0.00135
Se6 0.02439 -0.02802 0.01880
Se7 -0.00129 0.00259 0.00101
Se8 -0.01905 -0.02881 -0.01447
Se9 0.00486 -0.00353 -0.00818
Se10 0.00443 -0.01784 0.02185
Se11 -0.00467 0.00172 0.00505
Se12 -0.00402 0.00079 -0.01507
Sr1 0.00035 -0.00194 0.00093
Sr2 -0.00665 -0.01579 -0.00550
Sr3 -0.00474 0.00085 0.00526
Sr4 -0.00087 -0.00162 0.00121
Cd1 0.00010 0.00712 -0.00013
Cd2 0.00169 0.00487 -0.00105
Cd3 0.03553 0.09482 0.00365
Cd4 -0.00313 0.00665 0.00641
Eu1 -0.00259 -0.00203 -0.00019
Eu2 0.00442 -0.00922 -0.00390
Eu3 0.00190 -0.00029 0.00017
Eu4 -0.00146 -0.00398 -0.00154

Cd3 moved by 0.00225 0.00083 0.01481
O1 -0.00130 -0.00097 -0.00131
O2 -0.00053 0.00789 0.00137
O3 -0.00717 0.00260 -0.00800
O4 0.00082 -0.00058 -0.00288
O5 0.00140 -0.00025 0.00050
O6 0.00055 0.00356 -0.00381
O7 0.00972 0.00451 0.01043
O8 0.00173 0.00269 0.00589
O9 -0.00201 -0.00091 0.00280
O10 -0.00123 0.00181 -0.00278
O11 -0.00591 -0.00070 0.01294
O12 -0.00169 -0.00031 -0.00942
O13 -0.00013 -0.00158 0.00062
O14 0.00131 -0.00020 0.00298
O15 0.00041 -0.00264 0.00306
O16 0.00172 0.00185 -0.00364
O17 0.00261 0.00669 -0.00363
O18 -0.00182 -0.00053 0.00263
O19 0.00127 0.00400 -0.00060
O20 -0.00191 -0.00673 -0.00560
O21 0.00195 0.00774 0.00583
O22 0.00081 0.00520 0.00591
O23 -0.00049 0.00127 -0.00203
O24 -0.00154 -0.00013 -0.00497
O25 -0.00308 -0.00744 0.00400
O26 -0.00090 0.00216 -0.00748
O27 0.00359 -0.00220 0.00126
O28 0.00109 -0.00140 0.00768
O29 -0.00052 -0.00105 0.00466
O30 0.00228 0.00425 -0.01098
O31 0.00102 0.00100 -0.00373
O32 0.00116 -0.00257 -0.00194
O33 -0.00130 0.00043 -0.00231
O34 -0.00422 0.00324 -0.00066
O35 -0.00026 0.00039 0.00073
O36 0.00237 0.00029 0.00244
Se1 0.00487 -0.00116 0.00401
Se2 0.00035 -0.00343 0.00330
Se3 0.00145 -0.00861 0.02782
Se4 -0.00247 -0.00030 0.00560
Se5 -0.00215 0.00082 -0.00504
Se6 -0.00414 -0.02781 0.00257
Se7 0.00027 0.00384 -0.00558
Se8 0.00602 0.00818 -0.00201
Se9 0.00400 0.01427 0.01073
Se10 0.00436 -0.01734 0.00436
Se11 -0.00427 0.00339 0.00508
Se12 0.00959 -0.00226 0.02143
Sr1 0.00166 -0.00276 0.00966
Sr2 0.00254 0.00560 -0.00855
Sr3 -0.00473 -0.00083 0.00171
Sr4 0.00000 0.00244 0.00279
Cd1 0.00940 0.00128 0.00583
Cd2 -0.00002 0.00009 0.00916
Cd3 -0.02170 -0.00593 -0.08851
Cd4 -0.00323 -0.00316 -0.00283
Eu1 -0.00038 -0.00026 0.00272
Eu2 -0.00156 0.00425 -0.00296
Eu3 0.00129 -0.00225 0.00439
Eu4 -0.00089 0.00059 -0.00561

Cd3 moved by -0.00225 -0.00083 -0.01481
O1 -0.00279 -0.00238 0.00584
O2 0.00053 -0.00624 -0.00721
O3 0.00670 -0.00320 0.00717
O4 -0.00022 -0.00158 0.00810
O5 -0.00199 -0.00474 0.00287
O6 0.00087 -0.00007 0.00070
O7 -0.00663 -0.00109 -0.01448
O8 -0.00267 -0.00204 -0.00751
O9 -0.00024 0.00222 -0.00070
O10 0.00108 0.00094 0.00244
O11 0.00570 0.00203 -0.00955
O12 0.00511 -0.00025 0.00660
O13 0.00191 0.00007 -0.00169
O14 0.00133 0.00209 -0.00711
O15 0.00032 -0.00208 -0.00258
O16 -0.00104 -0.00592 0.00971
O17 -0.00487 -0.00626 0.00701
O18 0.00229 0.00243 -0.00407
O19 -0.00106 -0.00265 -0.00240
O20 0.00187 0.00652 0.00648
O21 -0.00322 -0.00578 -0.00097
O22 -0.00921 -0.00031 -0.00823
O23 -0.00124 0.00181 0.00301
O24 0.00065 0.00041 -0.00049
O25 0.00297 0.00558 -0.00183
O26 -0.00153 0.00078 -0.00082
O27 0.00305 -0.00202 0.00111
O28 -0.00201 -0.00378 -0.00373
O29 0.00113 -0.00040 -0.00144
O30 -0.00372 -0.00286 0.00906
O31 -0.00090 -0.00097 0.00047
O32 0.00162 -0.00119 0.00146
O33 0.00200 0.00033 0.00603
O34 0.00171 -0.00090 -0.00006
O35 -0.00152 -0.00052 -0.00329
O36 -0.00086 0.00105 -0.00571
Se1 0.00466 -0.00037 -0.00427
Se2 0.00097 0.00120 -0.00795
Se3 -0.00136 0.00884 -0.02536
Se4 -0.00504 0.00176 -0.00560
Se5 0.00200 -0.00012 0.00765
Se6 0.00817 0.02462 -0.00579
Se7 -0.00346 0.00177 0.00861
Se8 -0.00697 -0.00638 0.00529
Se9 -0.00338 -0.01652 -0.01393
Se10 -0.00018 0.01129 -0.00806
Se11 -0.00113 0.00588 0.00075
Se12 -0.00899 -0.00023 -0.02229
Sr1 -0.00077 -0.00161 -0.00844
Sr2 0.00016 -0.00776 0.00659
Sr3 0.00529 0.00292 -0.00029
Sr4 -0.00069 0.00133 -0.00232
Cd1 -0.01054 -0.00189 -0.00329
Cd2 0.00083 0.00412 -0.01017
Cd3 0.02093 0.00410 0.09001
Cd4 0.00720 0.00499 0.00277
Eu1 -0.00216 0.00240 -0.00219
Eu2 0.00301 -0.00704 0.00577
Eu3 0.00082 -0.00154 -0.00557
Eu4 -0.00442 -0.00083 0.00394

Cd4 moved by 0.01500 -0.00008 0.00000
O1 -0.00316 -0.00125 0.00176
O2 -0.00240 0.00159 -0.00094
O3 -0.00154 0.00015 -0.00066
O4 0.00514 -0.00204 0.00381
O5 0.01617 0.00328 0.00920
O6 0.00201 0.00253 -0.00312
O7 0.00225 -0.00081 0.00022
O8 0.01149 0.00268 -0.00806
O9 0.00379 0.00001 0.00719
O10 0.00351 -0.00031 -0.00103
O11 0.02785 0.00125 -0.00649
O12 -0.00303 -0.00076 -0.00957
O13 0.00485 0.00236 -0.00767
O14 0.01111 -0.00322 -0.00655
O15 -0.00258 0.00002 -0.00171
O16 0.00012 -0.00251 0.00371
O17 -0.00248 -0.00014 0.00157
O18 0.00535 0.00415 -0.00219
O19 -0.00117 0.00243 -0.00147
O20 -0.00334 0.00427 0.00196
O21 -0.00919 0.00293 -0.00025
O22 -0.00574 0.00251 -0.00057
O23 -0.00141 0.00255 0.00087
O24 -0.00116 0.00105 -0.00252
O25 -0.00519 -0.00995 0.00381
O26 0.00236 0.00299 -0.00600
O27 0.01902 -0.01132 0.00522
O28 -0.00353 -0.00142 0.00264
O29 0.00325 0.00338 0.00045
O30 -0.00826 0.00003 0.00287
O31 0.00065 -0.00092 -0.00100
O32 0.00174 -0.00295 -0.00105
O33 0.00070 -0.00032 0.00033
O34 -0.00405 0.00191 -0.00021
O35 -0.00316 -0.00774 -0.00711
O36 0.00499 0.00750 -0.00205
Se1 0.00493 -0.00200 0.00010
Se2 -0.00239 0.00141 -0.00461
Se3 0.00199 0.00055 0.00104
Se4 -0.00475 0.00114 0.00214
Se5 0.01051 -0.00044 0.02121
Se6 0.00286 -0.00008 -0.00267
Se7 -0.00643 -0.00469 0.01319
Se8 -0.00703 -0.01210 -0.00831
Se9 0.00781 0.02573 0.01459
Se10 0.00729 -0.00575 -0.00209
Se11 -0.02994 -0.00849 0.00237
Se12 0.01561 -0.00680 -0.00512
Sr1 0.00301 -0.00270 0.00099
Sr2 0.00592 -0.00431 -0.00108
Sr3 0.00196 -0.00126 0.00218
Sr4 -0.00232 -0.00171 -0.00197
Cd1 -0.00451 0.00140 0.00074
Cd2 0.00675 0.00113 0.00648
Cd3 0.01230 -0.00055 -0.00681
Cd4 -0.08799 0.00411 -0.00724
Eu1 -0.00411 0.00263 0.00212
Eu2 0.00413 -0.00211 0.00197
Eu3 0.00323 0.00066 -0.00273
Eu4 -0.00372 0.01033 -0.00185

Cd4 moved by -0.01500 0.00008 0.00000
O1 -0.00092 -0.00210 0.00276
O2 0.00207 0.00114 -0.00308
O3 0.00105 -0.00074 -0.00025
O4 -0.00451 -0.00017 0.00143
O5 -0.01634 -0.00886 -0.00519
O6 -0.00058 0.00097 0.00001
O7 0.00160 0.00345 -0.00350
O8 -0.01206 -0.00244 0.00553
O9 -0.00604 0.00129 -0.00502
O10 -0.00361 0.00305 0.00071
O11 -0.02479 0.00087 0.00863
O12 0.00640 0.00021 0.00670
O13 -0.00310 -0.00391 0.00669
O14 -0.00854 0.00560 0.00222
O15 0.00326 -0.00471 0.00216
O16 0.00055 -0.00158 0.00243
O17 0.00024 0.00059 0.00173
O18 -0.00489 -0.00220 0.00075
O19 0.00142 -0.00103 -0.00157
O20 0.00333 -0.00456 -0.00113
O21 0.00669 -0.00146 0.00426
O22 -0.00263 0.00218 -0.00163
O23 -0.00033 0.00053 0.00011
O24 0.00027 -0.00077 -0.00294
O25 0.00504 0.00812 -0.00163
O26 -0.00479 -0.00006 -0.00228
O27 -0.01254 0.00686 -0.00274
O28 0.00260 -0.00365 0.00124
O29 -0.00259 -0.00478 0.00276
O30 0.00694 0.00137 -0.00484
O31 -0.00057 0.00089 -0.00226
O32 0.00105 -0.00082 0.00057
O33 0.00001 0.00108 0.00338
O34 0.00150 0.00046 -0.00058
O35 0.00137 0.00763 0.00458
O36 -0.00451 -0.00667 -0.00232
Se1 0.00461 0.00047 -0.00038
Se2 0.00368 -0.00355 -0.00014
Se3 -0.00197 -0.00019 0.00184
Se4 -0.00277 0.00032 -0.00213
Se5 -0.01076 0.00111 -0.01877
Se6 0.00109 -0.00324 -0.00070
Se7 0.00322 0.01021 -0.00998
Se8 0.00617 0.01378 0.01135
Se9 -0.00693 -0.02788 -0.01780
Se10 -0.00316 -0.00027 -0.00139
Se11 0.02446 0.01796 0.00338
Se12 -0.01544 0.00439 0.00424
Sr1 -0.00212 -0.00169 0.00025
Sr2 -0.00319 0.00215 -0.00085
Sr3 -0.00139 0.00332 -0.00080
Sr4 0.00165 0.00542 0.00244
Cd1 0.00346 -0.00202 0.00179
Cd2 -0.00592 0.00306 -0.00742
Cd3 -0.01295 -0.00036 0.00754
Cd4 0.09007 -0.00260 0.00892
Eu1 0.00157 -0.00046 -0.00163
Eu2 -0.00271 -0.00067 0.00078
Eu3 -0.00108 -0.00447 0.00160
Eu4 -0.00156 -0.01062 0.00018

Cd4 moved by 0.00624 0.01364 0.00004
O1 -0.00198 -0.00237 0.00326
O2 -0.00061 0.00162 -0.00316
O3 -0.00114 0.00054 -0.00108
O4 0.00097 0.00959 0.00409
O5 0.00543 0.00711 0.00207
O6 0.00008 0.00147 -0.00023
O7 0.00062 0.00040 0.00024
O8 0.00358 0.00453 -0.00176
O9 -0.00075 0.00094 -0.00037
O10 -0.00275 0.00464 -0.00178
O11 0.02004 0.00541 -0.00527
O12 -0.00429 0.00012 -0.00979
O13 0.00485 0.00374 -0.00663
O14 -0.00319 0.01477 0.00626
O15 0.00648 -0.00684 0.00510
O16 -0.00009 -0.00319 0.00493
O17 -0.00093 0.00094 0.00140
O18 0.00248 -0.00216 -0.00403
O19 0.00188 -0.00182 -0.00236
O20 0.00026 0.00191 0.00021
O21 -0.00490 0.00220 0.00133
O22 -0.00479 0.00193 -0.00036
O23 0.00006 0.00001 0.00000
O24 0.00061 -0.00065 -0.00195
O25 -0.00810 -0.01168 0.00443
O26 -0.00030 -0.00224 0.00555
O27 0.01231 -0.01093 0.00561
O28 -0.00097 -0.00244 0.00167
O29 -0.00351 -0.00930 0.00317
O30 -0.00193 0.00212 -0.00129
O31 0.00210 0.00599 -0.00142
O32 0.00103 -0.00393 -0.00026
O33 -0.00042 -0.00186 0.00042
O34 -0.00305 -0.00058 -0.00026
O35 -0.00296 -0.00484 -0.00481
O36 0.00415 0.01033 -0.00230
Se1 0.00371 0.00089 -0.00125
Se2 0.00061 -0.01029 0.00681
Se3 0.00071 -0.00096 0.00251
Se4 -0.00233 0.00352 0.00035
Se5 0.00422 -0.00167 0.01537
Se6 0.00384 0.00136 -0.00379
Se7 -0.00377 0.01790 -0.02250
Se8 -0.00482 0.00321 0.00792
Se9 0.01904 0.02841 0.01384
Se10 0.00169 -0.00295 -0.00112
Se11 -0.02439 0.03118 -0.01724
Se12 0.00216 -0.00615 -0.00040
Sr1 0.00177 0.00083 0.00108
Sr2 0.00013 0.00270 -0.00021
Sr3 -0.00053 -0.00038 -0.00007
Sr4 -0.00404 0.00962 0.00535
Cd1 -0.00175 -0.00301 0.00180
Cd2 -0.00010 -0.00540 0.00100
Cd3 0.00472 -0.00615 -0.00600
Cd4 -0.03277 -0.09399 -0.00306
Eu1 -0.00114 0.00072 -0.00008
Eu2 0.00127 0.00217 0.00040
Eu3 0.00614 -0.00178 -0.00517
Eu4 0.00540 0.01469 0.00384

Cd4 moved by -0.00624 -0.01364 -0.00004
O1 -0.00210 -0.00100 0.00127
O2 0.00028 0.00110 -0.00086
O3 0.00064 -0.00113 0.00018
O4 -0.00049 -0.01167 0.00160
O5 -0.00602 -0.01232 0.00139
O6 0.00134 0.00203 -0.00287
O7 0.00323 0.00226 -0.00352
O8 -0.00465 -0.00389 0.00022
O9 -0.00152 0.00033 0.00251
O10 0.00264 -0.00190 0.00145
O11 -0.01720 -0.00374 0.00745
O12 0.00761 -0.00061 0.00691
O13 -0.00309 -0.00526 0.00561
O14 0.00517 -0.01171 -0.01072
O15 -0.00574 0.00212 -0.00462
O16 0.00075 -0.00090 0.00120
O17 -0.00131 -0.00048 0.00190
O18 -0.00210 0.00409 0.00268
O19 -0.00163 0.00318 -0.00068
O20 -0.00030 -0.00209 0.00066
O21 0.00232 -0.00069 0.00265
O22 -0.00359 0.00278 -0.00185
O23 -0.00180 0.00307 0.00098
O24 -0.00150 0.00092 -0.00351
O25 0.00791 0.00989 -0.00224
O26 -0.00216 0.00517 -0.01392
O27 -0.00633 0.00584 -0.00279
O28 0.00005 -0.00266 0.00222
O29 0.00417 0.00787 0.00005
O30 0.00050 -0.00073 -0.00061
O31 -0.00201 -0.00603 -0.00186
O32 0.00176 0.00016 -0.00023
O33 0.00113 0.00262 0.00327
O34 0.00056 0.00290 -0.00053
O35 0.00116 0.00468 0.00224
O36 -0.00332 -0.00910 -0.00161
Se1 0.00584 -0.00241 0.00097
Se2 0.00069 0.00815 -0.01152
Se3 -0.00069 0.00132 0.00037
Se4 -0.00519 -0.00206 -0.00033
Se5 -0.00436 0.00233 -0.01279
Se6 0.00012 -0.00470 0.00042
Se7 0.00043 -0.01221 0.02546
Se8 0.00403 -0.00133 -0.00484
Se9 -0.01783 -0.03052 -0.01699
Se10 0.00241 -0.00298 -0.00237
Se11 0.01950 -0.02218 0.02344
Se12 -0.00171 0.00357 -0.00058
Sr1 -0.00086 -0.00525 0.00016
Sr2 0.00260 -0.00490 -0.00171
Sr3 0.00108 0.00242 0.00144
Sr4 0.00330 -0.00585 -0.00482
Cd1 0.00070 0.00237 0.00075
Cd2 0.00092 0.00959 -0.00201
Cd3 -0.00545 0.00518 0.00682
Cd4 0.03630 0.09480 0.00275
Eu1 -0.00139 0.00146 0.00060
Eu2 0.00015 -0.00491 0.00234
Eu3 -0.00406 -0.00198 0.00405
Eu4 -0.01082 -0.01506 -0.00560

Cd4 moved by 0.00225 0.00083 0.01481
O1 -0.00213 0.00013 0.00003
O2 0.00031 0.00185 -0.00747
O3 -0.00142 0.00010 -0.00301
O4 -0.00029 0.00675 0.00711
O5 0.00837 0.00012 0.01472
O6 0.00142 0.00240 -0.00518
O7 0.00363 0.00356 -0.00288
O8 -0.00589 -0.00127 0.00959
O9 -0.00467 0.00060 -0.00694
O10 -0.00704 0.00443 -0.00779
O11 0.00265 0.00267 0.00784
O12 0.00085 -0.00180 0.00041
O13 0.00389 0.00262 -0.01041
O14 0.00290 0.00207 0.00356
O15 -0.00244 -0.00026 -0.00008
O16 0.00066 -0.00122 -0.00031
O17 -0.00004 0.00120 -0.00044
O18 -0.00289 -0.00528 0.00209
O19 -0.00078 0.00051 0.00143
O20 0.00057 0.00041 0.00247
O21 0.00033 0.00040 0.00612
O22 -0.00409 0.00224 -0.00106
O23 -0.00102 0.00073 -0.00120
O24 -0.00218 0.00016 -0.00699
O25 -0.00200 -0.00261 0.00454
O26 0.00026 0.00526 -0.01085
O27 0.00872 0.00050 0.00831
O28 -0.00039 -0.00369 0.00674
O29 0.00153 0.00279 0.00237
O30 -0.00175 -0.00011 0.00020
O31 0.00382 0.00694 -0.00701
O32 0.00174 -0.00227 -0.00279
O33 -0.00091 0.00002 -0.00042
O34 -0.00124 0.00107 0.00248
O35 -0.00262 -0.00700 -0.00732
O36 0.00237 0.00679 0.00136
Se1 0.00609 -0.00178 0.00549
Se2 0.00197 -0.01017 0.02489
Se3 -0.00029 -0.00209 0.00702
Se4 -0.00355 0.00044 0.00423
Se5 0.00919 -0.00039 0.02279
Se6 0.00046 -0.00301 0.00068
Se7 0.00058 -0.01154 0.00800
Se8 0.00330 0.01599 0.01401
Se9 0.00696 0.00616 -0.00545
Se10 0.00379 -0.00212 -0.00860
Se11 -0.00939 -0.02175 0.00661
Se12 -0.00183 -0.00089 -0.00684
Sr1 0.00124 -0.00344 0.00296
Sr2 0.00318 -0.00047 -0.00560
Sr3 0.00043 0.00079 0.00564
Sr4 -0.00255 0.00736 -0.00409
Cd1 -0.00090 -0.00218 0.01083
Cd2 0.01044 0.00366 0.00400
Cd3 -0.00557 -0.00449 -0.00234
Cd4 -0.01916 -0.00328 -0.08885
Eu1 -0.00001 0.00042 0.00945
Eu2 0.00104 -0.00090 0.00407
Eu3 -0.00405 -0.00382 0.00031
Eu4 -0.00156 0.00664 -0.00842

Cd4 moved by -0.00225 -0.00083 -0.01481
O1 -0.00197 -0.00350 0.00451
O2 -0.00064 0.00088 0.00345
O3 0.00092 -0.00069 0.00212
O4 0.00057 -0.00784 -0.00010
O5 -0.00821 -0.00591 -0.01059
O6 -0.00001 0.00107 0.00208
O7 0.00020 -0.00094 -0.00042
O8 0.00583 0.00133 -0.01225
O9 0.00240 0.00071 0.00911
O10 0.00686 -0.00166 0.00740
O11 -0.00196 -0.00193 -0.00553
O12 0.00256 0.00125 -0.00316
O13 -0.00210 -0.00415 0.00939
O14 -0.00028 -0.00008 -0.00779
O15 0.00314 -0.00445 0.00050
O16 0.00001 -0.00286 0.00644
O17 -0.00218 -0.00075 0.00375
O18 0.00335 0.00728 -0.00354
O19 0.00103 0.00087 -0.00447
O20 -0.00060 -0.00060 -0.00159
O21 -0.00287 0.00110 -0.00215
O22 -0.00429 0.00246 -0.00117
O23 -0.00072 0.00235 0.00219
O24 0.00129 0.00012 0.00155
O25 0.00189 0.00085 -0.00238
O26 -0.00270 -0.00232 0.00260
O27 -0.00207 -0.00490 -0.00584
O28 -0.00054 -0.00140 -0.00289
O29 -0.00088 -0.00421 0.00080
O30 0.00033 0.00149 -0.00209
O31 -0.00367 -0.00688 0.00367
O32 0.00105 -0.00149 0.00232
O33 0.00161 0.00073 0.00416
O34 -0.00130 0.00127 -0.00327
O35 0.00083 0.00689 0.00476
O36 -0.00212 -0.00591 -0.00554
Se1 0.00346 0.00025 -0.00579
Se2 -0.00073 0.00806 -0.02913
Se3 0.00030 0.00245 -0.00414
Se4 -0.00396 0.00103 -0.00426
Se5 -0.00949 0.00101 -0.02032
Se6 0.00350 -0.00032 -0.00401
Se7 -0.00383 0.01724 -0.00472
Se8 -0.00408 -0.01442 -0.01103
Se9 -0.00617 -0.00864 0.00195
Se10 0.00033 -0.00385 0.00514
Se11 0.00391 0.03090 -0.00090
Se12 0.00228 -0.00167 0.00585
Sr1 -0.00036 -0.00096 -0.00177
Sr2 -0.00047 -0.00174 0.00371
Sr3 0.00011 0.00129 -0.00425
Sr4 0.00184 -0.00358 0.00451
Cd1 -0.00011 0.00160 -0.00832
Cd2 -0.00949 0.00057 -0.00504
Cd3 0.00484 0.00361 0.00326
Cd4 0.02316 0.00608 0.08821
Eu1 -0.00253 0.00169 -0.00894
Eu2 0.00039 -0.00188 -0.00131
Eu3 0.00615 0.00002 -0.00151
Eu4 -0.00375 -0.00692 0.00683

Eu1 moved by 0.01500 -0.00008 0.00000
O1 -0.01015 -0.00341 0.00707
O2 -0.00305 0.00217 -0.00132
O3 -0.00358 -0.00020 0.00052
O4 0.00255 0.00043 -0.00024
O5 0.00109 -0.00222 0.00269
O6 -0.00284 -0.00494 0.00241
O7 0.00306 0.00261 -0.00227
O8 -0.00188 -0.00489 -0.00697
O9 0.01327 0.00892 0.00812
O10 0.01404 -0.00181 0.00071
O11 0.00068 -0.00109 -0.00010
O12 0.00197 -0.00121 -0.00251
O13 0.00543 0.00169 -0.00072
O14 0.00116 0.00100 -0.00173
O15 -0.00099 -0.00217 0.00047
O16 0.00740 -0.00229 0.00136
O17 -0.00271 0.00138 0.00187
O18 0.00233 0.00423 -0.00622
O19 -0.00109 0.00043 -0.00177
O20 -0.00038 0.00089 0.00074
O21 -0.00181 0.00134 0.00204
O22 -0.00541 0.00369 -0.00178
O23 -0.00511 0.00842 0.00369
O24 -0.00936 0.00294 -0.00484
O25 0.00096 -0.00093 0.00042
O26 0.00483 0.00204 -0.00353
O27 0.00564 -0.00321 0.00085
O28 -0.00243 -0.00192 0.00294
O29 0.00024 -0.00206 0.00254
O30 -0.00211 0.00119 -0.00097
O31 0.01990 -0.00116 0.00900
O32 0.02060 -0.00480 -0.00285
O33 -0.00494 -0.00150 -0.00432
O34 -0.00305 0.00141 -0.00136
O35 0.01170 0.00234 -0.01080
O36 0.00529 0.00117 0.00273
Se1 0.03413 -0.01297 -0.01052
Se2 -0.01912 -0.01309 0.00022
Se3 0.00584 -0.00144 0.00106
Se4 0.00426 0.02391 0.00871
Se5 -0.00291 -0.01147 -0.00747
Se6 -0.00030 -0.00529 0.00316
Se7 -0.00108 0.00376 0.00090
Se8 0.01042 -0.00022 0.02031
Se9 -0.00042 -0.00054 -0.00005
Se10 0.00439 -0.00296 -0.00215
Se11 -0.00544 0.00478 0.00139
Se12 0.00051 -0.00224 -0.00037
Sr1 -0.00249 -0.00442 -0.00071
Sr2 0.00245 -0.00315 0.00037
Sr3 0.00388 -0.00281 0.00136
Sr4 0.00238 0.00088 0.00004
Cd1 -0.00199 0.01237 0.00017
Cd2 0.00202 0.00582 -0.00351
Cd3 0.00225 -0.00021 0.00093
Cd4 -0.00086 0.00236 0.00164
Eu1 -0.11743 0.00072 -0.01322
Eu2 0.01336 -0.00077 -0.00482
Eu3 0.01118 -0.00292 0.00863
Eu4 -0.00625 0.00142 -0.00190

Eu1 moved by -0.01500 0.00008 0.00000
O1 0.00606 0.00003 -0.00252
O2 0.00272 0.00053 -0.00270
O3 0.00309 -0.00042 -0.00140
O4 -0.00194 -0.00257 0.00542
O5 -0.00166 -0.00273 0.00067
O6 0.00430 0.00847 -0.00553
O7 0.00075 -0.00003 -0.00102
O8 0.00087 0.00551 0.00534
O9 -0.01439 -0.00703 -0.00500
O10 -0.01409 0.00486 -0.00118
O11 0.00008 0.00181 0.00241
O12 0.00142 0.00069 -0.00031
O13 -0.00369 -0.00319 -0.00029
O14 0.00147 0.00090 -0.00243
O15 0.00172 -0.00253 0.00001
O16 -0.00671 -0.00190 0.00483
O17 0.00047 -0.00096 0.00143
O18 -0.00182 -0.00223 0.00472
O19 0.00135 0.00094 -0.00128
O20 0.00034 -0.00109 0.00012
O21 -0.00074 0.00016 0.00195
O22 -0.00293 0.00099 -0.00041
O23 0.00338 -0.00530 -0.00269
O24 0.00851 -0.00266 -0.00057
O25 -0.00109 -0.00089 0.00174
O26 -0.00719 0.00092 -0.00485
O27 0.00093 -0.00097 0.00150
O28 0.00149 -0.00317 0.00092
O29 0.00036 0.00062 0.00066
O30 0.00070 0.00017 -0.00092
O31 -0.02022 0.00180 -0.01290
O32 -0.01950 0.00017 0.00222
O33 0.00568 0.00227 0.00806
O34 0.00052 0.00093 0.00059
O35 -0.01377 -0.00226 0.00897
O36 -0.00375 0.00017 -0.00601
Se1 -0.02389 0.01112 0.00991
Se2 0.02056 0.01070 -0.00479
Se3 -0.00582 0.00185 0.00181
Se4 -0.01190 -0.02270 -0.00880
Se5 0.00282 0.01216 0.01006
Se6 0.00425 0.00206 -0.00664
Se7 -0.00212 0.00183 0.00216
Se8 -0.01118 0.00194 -0.01699
Se9 0.00121 -0.00183 -0.00325
Se10 -0.00027 -0.00301 -0.00132
Se11 0.00004 0.00440 0.00456
Se12 -0.00011 -0.00030 -0.00061
Sr1 0.00336 0.00007 0.00193
Sr2 0.00025 0.00094 -0.00227
Sr3 -0.00334 0.00483 0.00005
Sr4 -0.00308 0.00285 0.00042
Cd1 0.00091 -0.01291 0.00236
Cd2 -0.00123 -0.00155 0.00245
Cd3 -0.00297 -0.00066 -0.00007
Cd4 0.00483 -0.00051 -0.00162
Eu1 0.11522 0.00118 0.01315
Eu2 -0.01203 -0.00201 0.00770
Eu3 -0.00912 -0.00082 -0.00995
Eu4 0.00095 -0.00166 0.00023

Eu1 moved by 0.00624 0.01364 0.00004
O1 -0.00241 -0.00026 0.00152
O2 -0.00081 0.00119 -0.00257
O3 -0.00326 -0.00186 -0.00033
O4 0.00104 -0.00332 0.01054
O5 0.00194 0.00370 0.00286
O6 -0.00502 -0.00671 0.00271
O7 -0.00160 -0.00695 -0.00069
O8 -0.00212 -0.00342 -0.00499
O9 0.00970 0.01287 0.00621
O10 0.00668 0.00248 -0.00018
O11 -0.00019 -0.00104 0.00104
O12 0.00093 -0.00299 -0.00174
O13 0.00700 -0.00628 -0.00956
O14 0.00114 -0.00031 -0.00045
O15 -0.00011 -0.00310 0.00057
O16 0.00014 0.00709 0.01095
O17 0.00036 -0.00197 0.00120
O18 0.00375 0.00613 -0.00469
O19 0.00027 0.00115 -0.00197
O20 0.00076 -0.00109 -0.00006
O21 -0.00056 0.00018 0.00242
O22 0.00109 -0.00194 0.00221
O23 -0.00091 0.00362 0.00113
O24 -0.00261 0.00120 -0.00244
O25 -0.00071 -0.00139 0.00208
O26 0.00260 0.01055 -0.00351
O27 0.00147 0.00110 -0.00070
O28 -0.00072 -0.00181 0.00123
O29 -0.00135 -0.00251 0.00296
O30 -0.00081 0.00103 -0.00073
O31 0.00133 0.01017 -0.00400
O32 0.01394 0.00006 -0.00312
O33 -0.00606 -0.00118 -0.00426
O34 -0.00207 0.00158 -0.00109
O35 0.00324 0.00689 -0.00251
O36 0.00099 0.00189 -0.00395
Se1 0.00618 -0.00637 -0.00091
Se2 -0.01429 0.02279 -0.02093
Se3 0.00092 -0.00004 0.00188
Se4 0.01294 0.02563 0.00823
Se5 -0.00846 -0.00337 0.01267
Se6 0.00103 0.01420 -0.01988
Se7 0.00047 0.00601 0.00015
Se8 0.00530 -0.00358 0.01664
Se9 0.00132 0.00073 -0.00208
Se10 0.00280 -0.00382 -0.00060
Se11 -0.00445 -0.00429 0.01156
Se12 -0.00072 -0.00052 -0.00058
Sr1 -0.00274 0.00525 0.00520
Sr2 0.00050 -0.00230 -0.00146
Sr3 -0.00159 0.00507 0.00147
Sr4 0.00061 0.00434 0.00058
Cd1 0.00868 0.01695 0.00585
Cd2 0.00591 0.00201 -0.00579
Cd3 0.00030 0.00295 -0.00070
Cd4 0.00221 0.00050 -0.00004
Eu1 -0.05044 -0.09053 -0.00538
Eu2 0.00671 -0.00493 -0.00446
Eu3 0.00335 -0.00865 0.00340
Eu4 -0.00347 -0.00278 -0.00091

Eu1 moved by -0.00624 -0.01364 -0.00004
O1 -0.00164 -0.00310 0.00297
O2 0.00047 0.00155 -0.00145
O3 0.00272 0.00129 -0.00056
O4 -0.00040 0.00119 -0.00535
O5 -0.00252 -0.00868 0.00052
O6 0.00650 0.01019 -0.00581
O7 0.00543 0.00960 -0.00260
O8 0.00112 0.00409 0.00341
O9 -0.01102 -0.01126 -0.00333
O10 -0.00631 0.00126 -0.00065
O11 0.00096 0.00177 0.00127
O12 0.00246 0.00246 -0.00106
O13 -0.00512 0.00479 0.00840
O14 0.00150 0.00221 -0.00372
O15 0.00085 -0.00162 -0.00009
O16 0.00082 -0.01228 -0.00465
O17 -0.00260 0.00244 0.00211
O18 -0.00325 -0.00417 0.00324
O19 -0.00001 0.00022 -0.00108
O20 -0.00080 0.00089 0.00092
O21 -0.00200 0.00133 0.00156
O22 -0.00949 0.00667 -0.00443
O23 -0.00081 -0.00059 -0.00015
O24 0.00178 -0.00094 -0.00298
O25 0.00059 -0.00044 0.00008
O26 -0.00498 -0.00765 -0.00511
O27 0.00514 -0.00531 0.00305
O28 -0.00023 -0.00328 0.00264
O29 0.00198 0.00106 0.00024
O30 -0.00060 0.00036 -0.00118
O31 -0.00129 -0.00983 0.00056
O32 -0.01253 -0.00443 0.00252
O33 0.00684 0.00192 0.00800
O34 -0.00046 0.00076 0.00030
O35 -0.00495 -0.00687 -0.00008
O36 0.00056 -0.00053 0.00069
Se1 0.00318 0.00492 0.00067
Se2 0.01519 -0.02488 0.01601
Se3 -0.00085 0.00038 0.00100
Se4 -0.02079 -0.02438 -0.00837
Se5 0.00822 0.00382 -0.01007
Se6 0.00300 -0.01769 0.01663
Se7 -0.00370 -0.00041 0.00292
Se8 -0.00618 0.00528 -0.01353
Se9 -0.00054 -0.00310 -0.00123
Se10 0.00133 -0.00215 -0.00287
Se11 -0.00095 0.01355 -0.00572
Se12 0.00113 -0.00204 -0.00038
Sr1 0.00369 -0.00971 -0.00404
Sr2 0.00220 0.00012 -0.00043
Sr3 0.00212 -0.00301 -0.00009
Sr4 -0.00132 -0.00059 -0.00011
Cd1 -0.00959 -0.01740 -0.00323
Cd2 -0.00504 0.00220 0.00472
Cd3 -0.00102 -0.00388 0.00157
Cd4 0.00176 0.00134 0.00005
Eu1 0.04786 0.09281 0.00645
Eu2 -0.00529 0.00223 0.00724
Eu3 -0.00120 0.00495 -0.00457
Eu4 -0.00183 0.00258 -0.00078

Eu1 moved by 0.00225 0.00083 0.01481
O1 -0.00251 -0.00256 0.00329
O2 -0.00052 0.00078 0.00269
O3 -0.00029 -0.00067 0.00279
O4 0.00095 0.00191 -0.00367
O5 0.00294 0.00267 -0.00337
O6 -0.00182 -0.00139 0.00320
O7 0.00251 0.00353 -0.00081
O8 -0.00191 -0.00441 -0.00675
O9 0.00959 0.00795 0.01266
O10 0.00365 0.00142 0.00805
O11 0.00084 -0.00054 -0.00159
O12 0.00105 0.00033 -0.00390
O13 0.00063 -0.00870 0.00261
O14 0.00153 0.00099 -0.00540
O15 0.00032 -0.00250 0.00015
O16 0.00127 0.00037 0.00877
O17 -0.00235 -0.00005 0.00431
O18 -0.00177 0.00361 -0.00795
O19 0.00092 0.00128 -0.00377
O20 -0.00015 -0.00100 -0.00129
O21 -0.00256 0.00099 -0.00161
O22 -0.00599 0.00407 -0.00101
O23 0.00002 0.00154 0.00217
O24 0.00269 -0.00043 0.00257
O25 0.00016 -0.00009 -0.00207
O26 0.00228 0.00810 0.00119
O27 -0.00289 0.00104 -0.00626
O28 0.00059 -0.00202 -0.00256
O29 0.00177 0.00082 0.00063
O30 -0.00025 0.00200 -0.00272
O31 0.01415 -0.00345 0.01506
O32 0.00409 -0.00341 0.00631
O33 -0.00032 -0.00041 0.00198
O34 -0.00183 0.00122 -0.00347
O35 -0.00741 -0.00341 0.01461
O36 -0.00330 -0.00038 -0.00990
Se1 -0.00172 0.00072 -0.00677
Se2 -0.00378 -0.02279 0.00244
Se3 0.00190 0.00140 -0.00485
Se4 0.00142 0.00979 -0.00192
Se5 -0.00254 0.01924 0.01566
Se6 0.00306 -0.01114 0.00014
Se7 -0.00244 0.00227 0.00351
Se8 0.01231 0.00217 0.01767
Se9 0.00043 -0.00157 0.00246
Se10 0.00157 -0.00462 0.00342
Se11 -0.00310 -0.00180 0.02832
Se12 0.00110 -0.00166 0.00438
Sr1 -0.00133 0.00353 -0.00228
Sr2 0.00164 -0.00172 0.00349
Sr3 0.00149 0.00252 -0.00411
Sr4 0.00042 0.00091 0.00312
Cd1 0.00114 0.00822 -0.00727
Cd2 -0.00524 -0.00019 0.00010
Cd3 0.00042 0.00008 0.00279
Cd4 0.00350 -0.00013 0.00918
Eu1 -0.03143 -0.00529 -0.10926
Eu2 -0.00413 -0.00486 -0.00235
Eu3 0.01274 -0.00148 0.00522
Eu4 -0.00345 -0.00282 0.01201

Eu1 moved by -0.00225 -0.00083 -0.01481
O1 -0.00150 -0.00077 0.00117
O2 0.00019 0.00194 -0.00668
O3 -0.00020 0.00008 -0.00368
O4 -0.00034 -0.00408 0.00885
O5 -0.00358 -0.00771 0.00680
O6 0.00323 0.00483 -0.00627
O7 0.00131 -0.00093 -0.00244
O8 0.00088 0.00504 0.00517
O9 -0.01076 -0.00616 -0.00985
O10 -0.00379 0.00151 -0.00846
O11 -0.00008 0.00125 0.00390
O12 0.00233 -0.00085 0.00105
O13 0.00113 0.00715 -0.00358
O14 0.00111 0.00090 0.00126
O15 0.00041 -0.00222 0.00035
O16 -0.00061 -0.00453 -0.00250
O17 0.00012 0.00050 -0.00101
O18 0.00214 -0.00165 0.00647
O19 -0.00069 0.00009 0.00072
O20 0.00012 0.00080 0.00214
O21 0.00001 0.00051 0.00559
O22 -0.00236 0.00062 -0.00114
O23 -0.00173 0.00148 -0.00122
O24 -0.00353 0.00070 -0.00797
O25 -0.00027 -0.00170 0.00423
O26 -0.00467 -0.00602 -0.01102
O27 0.00953 -0.00527 0.00867
O28 -0.00153 -0.00307 0.00645
O29 -0.00113 -0.00225 0.00260
O30 -0.00114 -0.00062 0.00080
O31 -0.01478 0.00423 -0.01893
O32 -0.00143 -0.00048 -0.00685
O33 0.00100 0.00117 0.00166
O34 -0.00070 0.00112 0.00267
O35 0.00474 0.00366 -0.01589
O36 0.00485 0.00168 0.00663
Se1 0.01110 -0.00219 0.00655
Se2 0.00515 0.02068 -0.00698
Se3 -0.00187 -0.00103 0.00770
Se4 -0.00893 -0.00819 0.00204
Se5 0.00227 -0.01832 -0.01297
Se6 0.00092 0.00783 -0.00374
Se7 -0.00077 0.00334 -0.00049
Se8 -0.01298 -0.00038 -0.01455
Se9 0.00033 -0.00082 -0.00572
Se10 0.00257 -0.00134 -0.00689
Se11 -0.00222 0.01099 -0.02295
Se12 -0.00070 -0.00089 -0.00532
Sr1 0.00223 -0.00797 0.00357
Sr2 0.00107 -0.00051 -0.00541
Sr3 -0.00096 -0.00044 0.00548
Sr4 -0.00111 0.00284 -0.00260
Cd1 -0.00219 -0.00880 0.00973
Cd2 0.00611 0.00443 -0.00108
Cd3 -0.00114 -0.00096 -0.00195
Cd4 0.00048 0.00204 -0.00919
Eu1 0.02956 0.00643 0.11006
Eu2 0.00556 0.00208 0.00501
Eu3 -0.01080 -0.00231 -0.00638
Eu4 -0.00191 0.00253 -0.01358

Eu2 moved by 0.01500 -0.00008 0.00000
O1 -0.00023 0.00234 -0.00426
O2 0.00653 -0.00224 -0.00299
O3 -0.00192 0.00128 -0.00127
O4 0.00016 -0.00132 0.00298
O5 -0.00155 -0.00298 0.00164
O6 0.00355 0.00421 -0.00148
O7 0.00094 0.00323 -0.00161
O8 -0.00481 0.00693 0.00379
O9 -0.00954 0.00474 -0.00163
O10 -0.00159 0.00165 0.00021
O11 0.00019 0.00184 0.00192
O12 0.00105 0.00050 -0.00137
O13 -0.00386 -0.00649 0.00414
O14 0.00357 0.00182 -0.00384
O15 0.01582 -0.00582 0.00191
O16 -0.00241 -0.00108 0.00372
O17 0.00013 0.00249 0.00051
O18 -0.00918 -0.00041 0.00315
O19 0.00189 0.00156 0.00096
O20 0.00023 -0.00117 -0.00014
O21 -0.00096 0.00024 0.00086
O22 -0.00662 0.00285 -0.00067
O23 -0.00251 -0.00416 -0.00475
O24 0.01098 0.00637 0.00539
O25 -0.00124 0.00014 0.00059
O26 -0.00327 0.00183 -0.00339
O27 0.00152 -0.00187 0.00000
O28 0.00509 -0.00300 0.00121
O29 0.01627 0.00078 0.01068
O30 0.00059 0.00105 -0.00226
O31 -0.00008 -0.00156 -0.00042
O32 0.01191 0.00021 -0.00777
O33 0.00471 0.00106 0.00598
O34 0.00143 0.00000 -0.00088
O35 0.02082 -0.00249 -0.00352
O36 -0.00503 -0.00086 -0.00826
Se1 0.01675 -0.00082 0.01877
Se2 0.00141 -0.00010 -0.00313
Se3 -0.00182 -0.00511 0.00799
Se4 -0.00618 -0.00996 -0.00838
Se5 0.00862 0.02347 0.00928
Se6 0.00652 -0.00442 -0.00228
Se7 -0.02102 -0.00807 0.00166
Se8 0.02532 -0.00995 -0.00645
Se9 0.00066 -0.00256 -0.00141
Se10 -0.00168 -0.00408 -0.00322
Se11 -0.00021 0.00468 0.00286
Se12 -0.00058 -0.00074 0.00122
Sr1 0.00322 -0.00238 0.00106
Sr2 0.00377 0.00285 -0.00433
Sr3 -0.00012 0.01205 0.00061
Sr4 -0.00286 0.00317 0.00193
Cd1 0.00339 -0.00416 0.00130
Cd2 0.00191 -0.00027 0.00073
Cd3 -0.00228 -0.00368 -0.00145
Cd4 0.00541 -0.00003 -0.00013
Eu1 0.01148 0.00191 -0.00668
Eu2 -0.10983 -0.00187 -0.01734
Eu3 -0.00262 -0.00044 -0.00144
Eu4 0.00819 -0.00116 0.00974

Eu2 moved by -0.01500 0.00008 0.00000
O1 -0.00387 -0.00574 0.00886
O2 -0.00688 0.00509 -0.00109
O3 0.00137 -0.00184 0.00036
O4 0.00045 -0.00085 0.00226
O5 0.00093 -0.00203 0.00172
O6 -0.00212 -0.00074 -0.00163
O7 0.00291 -0.00055 -0.00167
O8 0.00379 -0.00633 -0.00543
O9 0.00729 -0.00346 0.00380
O10 0.00143 0.00109 -0.00053
O11 0.00056 -0.00111 0.00038
O12 0.00234 -0.00102 -0.00147
O13 0.00557 0.00494 -0.00516
O14 -0.00093 0.00004 -0.00026
O15 -0.01521 0.00075 -0.00129
O16 0.00307 -0.00297 0.00240
O17 -0.00233 -0.00198 0.00279
O18 0.00968 0.00236 -0.00461
O19 -0.00169 -0.00024 -0.00401
O20 -0.00027 0.00097 0.00100
O21 -0.00158 0.00128 0.00311
O22 -0.00176 0.00189 -0.00154
O23 0.00077 0.00726 0.00576
O24 -0.01292 -0.00649 -0.01191
O25 0.00112 -0.00194 0.00156
O26 0.00084 0.00112 -0.00491
O27 0.00510 -0.00234 0.00234
O28 -0.00608 -0.00209 0.00269
O29 -0.01534 -0.00271 -0.00700
O30 -0.00198 0.00034 0.00035
O31 0.00021 0.00157 -0.00283
O32 -0.00889 -0.00415 0.00670
O33 -0.00402 -0.00030 -0.00226
O34 -0.00390 0.00232 0.00011
O35 -0.02083 0.00326 0.00112
O36 0.00651 0.00218 0.00495
Se1 -0.00743 -0.00073 -0.01931
Se2 -0.00010 -0.00212 -0.00153
Se3 0.00187 0.00538 -0.00500
Se4 -0.00133 0.01140 0.00834
Se5 -0.00858 -0.02254 -0.00662
Se6 -0.00256 0.00102 -0.00106
Se7 0.01767 0.01387 0.00130
Se8 -0.02685 0.01196 0.00971
Se9 0.00010 0.00018 -0.00187
Se10 0.00582 -0.00180 -0.00038
Se11 -0.00517 0.00460 0.00298
Se12 0.00096 -0.00181 -0.00218
Sr1 -0.00234 -0.00205 0.00015
Sr2 -0.00104 -0.00509 0.00247
Sr3 0.00070 -0.01005 0.00077
Sr4 0.00217 0.00059 -0.00148
Cd1 -0.00441 0.00358 0.00121
Cd2 -0.00105 0.00452 -0.00177
Cd3 0.00159 0.00272 0.00230
Cd4 -0.00143 0.00192 0.00015
Eu1 -0.01392 0.00026 0.00705
Eu2 0.11074 -0.00097 0.02108
Eu3 0.00472 -0.00334 0.00028
Eu4 -0.01345 0.00089 -0.01121

Eu2 moved by 0.00624 0.01364 0.00004
O1 0.00034 0.00321 -0.00339
O2 -0.00189 0.01965 0.00364
O3 0.00626 -0.00445 0.00301
O4 0.00009 -0.00203 0.00449
O5 -0.00026 -0.00227 0.00128
O6 0.00574 -0.00327 -0.00816
O7 0.00387 -0.00115 -0.00222
O8 -0.00055 0.00230 0.00048
O9 -0.00323 0.00244 0.00088
O10 -0.00028 0.00073 0.00023
O11 0.00160 -0.00038 0.00107
O12 0.00257 -0.00114 -0.00081
O13 -0.00575 -0.00805 0.00392
O14 0.00173 -0.00342 0.00693
O15 0.00989 -0.00344 0.00192
O16 -0.00007 -0.00222 0.00296
O17 -0.00445 -0.00753 0.00337
O18 -0.00049 0.00260 -0.00130
O19 0.00251 0.00776 0.00034
O20 -0.00056 -0.00202 0.00057
O21 -0.00223 -0.00122 0.00077
O22 -0.00571 0.00004 -0.00081
O23 -0.00258 -0.00196 -0.00283
O24 0.00617 0.00944 0.00173
O25 -0.00045 -0.00031 0.00135
O26 -0.00162 0.00211 -0.00506
O27 0.00241 -0.00156 0.00047
O28 0.00304 0.00967 0.00715
O29 0.00301 0.00881 0.00090
O30 -0.00113 0.00042 0.00015
O31 -0.00145 -0.00175 -0.00006
O32 0.00568 0.00337 -0.00271
O33 0.00055 0.00138 0.00004
O34 -0.00323 0.00443 -0.00272
O35 0.01386 0.00294 -0.00370
O36 -0.00569 -0.00083 -0.00796
Se1 0.01112 -0.00285 0.01351
Se2 0.00240 0.00197 -0.00384
Se3 -0.00450 0.01433 -0.01880
Se4 -0.00927 -0.00122 0.00851
Se5 0.01683 0.02474 0.00822
Se6 0.00126 -0.00102 -0.00135
Se7 -0.01732 0.03008 -0.01756
Se8 0.00122 -0.00445 0.00075
Se9 -0.00096 -0.00069 -0.00239
Se10 -0.00075 -0.01235 0.00897
Se11 -0.00191 0.00363 0.00416
Se12 0.00194 0.00114 -0.00011
Sr1 0.00063 0.00063 -0.00016
Sr2 0.00700 -0.00030 -0.00623
Sr3 0.00984 0.01682 0.00661
Sr4 -0.00021 0.00116 -0.00029
Cd1 -0.00205 0.00370 0.00215
Cd2 -0.00019 0.00073 -0.00130
Cd3 -0.00448 0.00758 0.00485
Cd4 0.00279 0.00436 0.00028
Eu1 0.00455 -0.00245 -0.00570
Eu2 -0.04620 -0.10574 -0.00959
Eu3 0.00045 -0.00466 -0.00052
Eu4 0.00013 -0.00748 0.00395

Eu2 moved by -0.00624 -0.01364 -0.00004
O1 -0.00442 -0.00657 0.00793
O2 0.00110 -0.01564 -0.00788
O3 -0.00674 0.00383 -0.00390
O4 0.00050 -0.00014 0.00074
O5 -0.00035 -0.00273 0.00208
O6 -0.00445 0.00675 0.00520
O7 -0.00003 0.00378 -0.00107
O8 -0.00049 -0.00160 -0.00206
O9 0.00094 -0.00111 0.00127
O10 0.00011 0.00203 -0.00055
O11 -0.00084 0.00110 0.00123
O12 0.00082 0.00060 -0.00202
O13 0.00744 0.00655 -0.00495
O14 0.00087 0.00530 -0.01108
O15 -0.00980 -0.00241 -0.00099
O16 0.00075 -0.00188 0.00318
O17 0.00225 0.00799 -0.00005
O18 0.00092 -0.00066 -0.00012
O19 -0.00227 -0.00640 -0.00340
O20 0.00052 0.00182 0.00028
O21 -0.00033 0.00273 0.00318
O22 -0.00262 0.00464 -0.00141
O23 0.00084 0.00499 0.00379
O24 -0.00768 -0.00925 -0.00776
O25 0.00034 -0.00150 0.00081
O26 -0.00081 0.00084 -0.00326
O27 0.00421 -0.00264 0.00188
O28 -0.00406 -0.01455 -0.00273
O29 -0.00229 -0.01062 0.00249
O30 -0.00026 0.00097 -0.00206
O31 0.00157 0.00178 -0.00318
O32 -0.00292 -0.00730 0.00222
O33 0.00012 -0.00064 0.00365
O34 0.00070 -0.00208 0.00192
O35 -0.01419 -0.00243 0.00128
O36 0.00715 0.00220 0.00466
Se1 -0.00165 0.00131 -0.01380
Se2 -0.00107 -0.00419 -0.00083
Se3 0.00442 -0.01385 0.02155
Se4 0.00188 0.00293 -0.00854
Se5 -0.01661 -0.02386 -0.00554
Se6 0.00265 -0.00227 -0.00202
Se7 0.01454 -0.02473 0.02093
Se8 -0.00201 0.00608 0.00228
Se9 0.00173 -0.00168 -0.00090
Se10 0.00487 0.00638 -0.01239
Se11 -0.00347 0.00564 0.00170
Se12 -0.00154 -0.00369 -0.00083
Sr1 0.00025 -0.00501 0.00137
Sr2 -0.00434 -0.00189 0.00438
Sr3 -0.00943 -0.01492 -0.00536
Sr4 -0.00047 0.00261 0.00078
Cd1 0.00102 -0.00432 0.00039
Cd2 0.00103 0.00349 0.00026
Cd3 0.00369 -0.00845 -0.00394
Cd4 0.00121 -0.00250 -0.00028
Eu1 -0.00709 0.00454 0.00617
Eu2 0.04763 0.10261 0.01154
Eu3 0.00166 0.00084 -0.00061
Eu4 -0.00546 0.00716 -0.00560

Eu2 moved by 0.00225 0.00083 0.01481
O1 -0.00078 0.00245 -0.00651
O2 0.00079 0.00238 0.00435
O3 -0.00284 0.00187 -0.00013
O4 0.00042 -0.00058 -0.00108
O5 0.00038 -0.00220 -0.00030
O6 0.00047 -0.00621 0.00128
O7 0.00119 0.00189 0.00079
O8 0.00052 0.00121 0.00101
O9 0.00120 -0.00003 0.00628
O10 -0.00048 0.00136 -0.00067
O11 0.00040 -0.00075 -0.00053
O12 0.00025 -0.00012 -0.00527
O13 -0.00194 -0.00361 0.00453
O14 0.00230 0.00406 -0.00764
O15 0.00400 -0.00307 0.00880
O16 0.00008 -0.00299 0.00759
O17 -0.00060 0.00314 0.00226
O18 -0.00086 0.00044 0.00052
O19 0.00352 0.00382 -0.00839
O20 0.00031 -0.00045 -0.00211
O21 -0.00309 -0.00013 -0.00087
O22 -0.00387 0.00237 0.00140
O23 -0.00230 -0.00343 -0.00500
O24 0.00821 0.00650 0.00949
O25 0.00035 0.00056 -0.00066
O26 -0.00060 0.00244 -0.00910
O27 0.00251 -0.00206 -0.00168
O28 0.00299 0.00740 0.01466
O29 0.01204 -0.00195 0.01762
O30 0.00030 0.00174 -0.00499
O31 0.00168 0.00187 -0.00264
O32 -0.00217 -0.00540 0.01121
O33 -0.00329 -0.00104 -0.00565
O34 -0.00722 0.00353 -0.00800
O35 0.00191 -0.00154 0.00550
O36 0.00032 0.00005 -0.00128
Se1 0.01599 -0.00104 0.01964
Se2 -0.00010 -0.00229 0.00015
Se3 0.00247 -0.01118 0.00402
Se4 -0.00450 0.01762 0.01237
Se5 0.00482 0.00852 -0.00144
Se6 0.00332 -0.00109 -0.00785
Se7 -0.00729 -0.01744 0.00285
Se8 -0.00411 0.00160 -0.00558
Se9 0.00132 -0.00194 0.00339
Se10 0.00186 -0.00458 0.02335
Se11 -0.00308 0.00287 0.00824
Se12 0.00038 -0.00171 0.00450
Sr1 0.00063 -0.00161 0.00345
Sr2 -0.00381 -0.00364 -0.00017
Sr3 0.00251 0.00949 -0.00502
Sr4 0.00097 0.00066 0.00889
Cd1 0.00092 0.00181 -0.00328
Cd2 0.00088 0.00117 0.00383
Cd3 -0.00308 0.00638 -0.00397
Cd4 0.00304 -0.00030 0.00265
Eu1 -0.00553 -0.00253 -0.00346
Eu2 -0.03489 -0.01017 -0.10798
Eu3 0.00077 -0.00456 0.01121
Eu4 0.01047 0.00040 0.00544

Eu2 moved by -0.00225 -0.00083 -0.01481
O1 -0.00326 -0.00584 0.01106
O2 -0.00113 0.00036 -0.00849
O3 0.00233 -0.00247 -0.00082
O4 0.00017 -0.00158 0.00629
O5 -0.00097 -0.00281 0.00366
O6 0.00094 0.00975 -0.00443
O7 0.00266 0.00076 -0.00409
O8 -0.00154 -0.00050 -0.00256
O9 -0.00348 0.00133 -0.00414
O10 0.00032 0.00139 0.00032
O11 0.00037 0.00148 0.00285
O12 0.00314 -0.00041 0.00245
O13 0.00372 0.00215 -0.00561
O14 0.00033 -0.00216 0.00355
O15 -0.00327 -0.00179 -0.00828
O16 0.00059 -0.00108 -0.00150
O17 -0.00160 -0.00267 0.00099
O18 0.00127 0.00149 -0.00191
O19 -0.00323 -0.00247 0.00525
O20 -0.00034 0.00026 0.00298
O21 0.00054 0.00162 0.00487
O22 -0.00450 0.00234 -0.00361
O23 0.00058 0.00652 0.00598
O24 -0.01037 -0.00664 -0.01587
O25 -0.00048 -0.00237 0.00283
O26 -0.00183 0.00050 0.00078
O27 0.00411 -0.00216 0.00405
O28 -0.00401 -0.01134 -0.00931
O29 -0.01078 -0.00021 -0.01383
O30 -0.00171 -0.00038 0.00309
O31 -0.00157 -0.00187 -0.00064
O32 0.00568 0.00130 -0.01282
O33 0.00396 0.00183 0.00937
O34 0.00466 -0.00118 0.00716
O35 -0.00359 0.00156 -0.00801
O36 0.00124 0.00129 -0.00193
Se1 -0.00676 -0.00053 -0.02009
Se2 0.00142 0.00005 -0.00479
Se3 -0.00247 0.01159 -0.00088
Se4 -0.00286 -0.01636 -0.01249
Se5 -0.00494 -0.00798 0.00391
Se6 0.00061 -0.00225 0.00453
Se7 0.00402 0.02303 0.00005
Se8 0.00332 0.00004 0.00860
Se9 -0.00054 -0.00045 -0.00670
Se10 0.00221 -0.00120 -0.02641
Se11 -0.00232 0.00641 -0.00240
Se12 0.00003 -0.00082 -0.00549
Sr1 0.00025 -0.00282 -0.00222
Sr2 0.00649 0.00142 -0.00179
Sr3 -0.00195 -0.00748 0.00648
Sr4 -0.00167 0.00304 -0.00840
Cd1 -0.00197 -0.00244 0.00584
Cd2 -0.00004 0.00309 -0.00485
Cd3 0.00232 -0.00725 0.00476
Cd4 0.00093 0.00217 -0.00270
Eu1 0.00298 0.00471 0.00406
Eu2 0.03626 0.00779 0.11091
Eu3 0.00138 0.00083 -0.01246
Eu4 -0.01559 -0.00064 -0.00710

Eu3 moved by 0.01500 -0.00008 0.00000
O1 0.00824 -0.00241 0.00572
O2 -0.00061 0.00253 0.00070
O3 -0.00184 0.00194 0.00067
O4 -0.00097 -0.00621 0.00808
O5 -0.00968 -0.00861 0.00097
O6 0.00184 0.00215 -0.00253
O7 0.00153 0.00168 -0.00157
O8 -0.00218 0.00073 0.00042
O9 -0.00306 0.00107 0.00106
O10 -0.00829 0.00197 -0.00187
O11 -0.00063 0.00057 0.00182
O12 0.00042 0.00088 -0.00166
O13 0.00151 -0.00148 -0.00206
O14 0.00215 -0.00051 -0.00182
O15 0.00124 -0.00317 0.00053
O16 -0.00128 -0.00110 0.00295
O17 0.00115 0.00302 0.00180
O18 -0.00087 0.00128 0.00070
O19 -0.00417 -0.00298 -0.00283
O20 0.00086 0.00307 -0.00005
O21 -0.00137 0.00202 -0.00099
O22 -0.00491 0.00284 -0.00130
O23 -0.00290 -0.00577 -0.00017
O24 0.00065 -0.00281 0.00375
O25 0.00008 0.00092 0.00182
O26 -0.01162 0.00644 -0.00436
O27 0.00706 0.00033 -0.00273
O28 -0.00054 -0.00184 -0.00352
O29 0.00104 -0.00123 0.00112
O30 0.01452 -0.00624 -0.00098
O31 0.01838 0.00981 0.00915
O32 0.00685 0.00256 0.00004
O33 0.01028 0.00323 0.00496
O34 0.00289 0.00595 0.00428
O35 0.00043 -0.00037 -0.00266
O36 0.00216 0.00006 -0.00081
Se1 0.01798 0.01361 -0.01322
Se2 0.01588 0.01483 -0.00241
Se3 -0.00123 -0.00807 -0.00467
Se4 -0.00863 -0.01250 0.00057
Se5 -0.00169 0.00056 0.00265
Se6 0.00267 -0.00241 -0.00145
Se7 -0.00211 0.00379 0.00144
Se8 0.00144 0.00062 0.00027
Se9 0.00016 -0.00263 -0.00128
Se10 0.01658 -0.00224 0.01282
Se11 0.02169 0.00339 -0.00353
Se12 -0.00855 -0.00821 0.00815
Sr1 0.00405 -0.00585 0.00139
Sr2 0.00333 -0.00218 -0.00103
Sr3 -0.00160 0.00458 0.00006
Sr4 -0.00080 0.01266 0.00184
Cd1 0.00203 -0.00049 0.00252
Cd2 0.01308 -0.00487 0.00092
Cd3 0.00141 -0.00218 0.00049
Cd4 0.00416 0.00559 -0.00577
Eu1 0.00889 -0.00106 0.01083
Eu2 -0.00294 -0.00035 0.00156
Eu3 -0.10572 -0.01498 -0.02650
Eu4 -0.00841 -0.00193 -0.00424

Eu3 moved by -0.01500 0.00008 0.00000
O1 -0.01436 -0.00106 -0.00083
O2 0.00027 0.00022 -0.00467
O3 0.00128 -0.00250 -0.00157
O4 0.00156 0.00398 -0.00287
O5 0.00908 0.00358 0.00243
O6 -0.00045 0.00126 -0.00047
O7 0.00233 0.00097 -0.00172
O8 0.00116 -0.00008 -0.00202
O9 0.00081 0.00021 0.00110
O10 0.00814 0.00075 0.00152
O11 0.00139 0.00013 0.00049
O12 0.00298 -0.00143 -0.00118
O13 0.00024 -0.00005 0.00101
O14 0.00049 0.00240 -0.00232
O15 -0.00052 -0.00155 -0.00004
O16 0.00198 -0.00296 0.00317
O17 -0.00335 -0.00253 0.00150
O18 0.00136 0.00067 -0.00214
O19 0.00435 0.00434 -0.00020
O20 -0.00090 -0.00322 0.00093
O21 -0.00119 -0.00051 0.00495
O22 -0.00347 0.00187 -0.00091
O23 0.00118 0.00897 0.00114
O24 -0.00157 0.00314 -0.00929
O25 -0.00019 -0.00273 0.00034
O26 0.00909 -0.00339 -0.00386
O27 0.00047 -0.00455 0.00431
O28 -0.00042 -0.00321 0.00740
O29 -0.00042 -0.00023 0.00210
O30 -0.01613 0.00822 -0.00116
O31 -0.01732 -0.00871 -0.01165
O32 -0.00395 -0.00639 -0.00035
O33 -0.00948 -0.00261 -0.00115
O34 -0.00561 -0.00372 -0.00544
O35 -0.00221 0.00025 0.00011
O36 -0.00063 0.00127 -0.00247
Se1 -0.00878 -0.01535 0.01323
Se2 -0.01444 -0.01679 -0.00213
Se3 0.00130 0.00838 0.00754
Se4 0.00090 0.01413 -0.00080
Se5 0.00158 0.00013 -0.00006
Se6 0.00127 -0.00094 -0.00189
Se7 -0.00108 0.00183 0.00159
Se8 -0.00237 0.00108 0.00282
Se9 0.00059 0.00027 -0.00198
Se10 -0.01236 -0.00379 -0.01647
Se11 -0.02683 0.00583 0.00906
Se12 0.00894 0.00558 -0.00905
Sr1 -0.00319 0.00139 -0.00017
Sr2 -0.00063 -0.00004 -0.00087
Sr3 0.00218 -0.00254 0.00134
Sr4 0.00018 -0.00895 -0.00138
Cd1 -0.00308 -0.00007 0.00001
Cd2 -0.01231 0.00927 -0.00197
Cd3 -0.00213 0.00128 0.00035
Cd4 -0.00018 -0.00368 0.00572
Eu1 -0.01139 0.00319 -0.01016
Eu2 0.00441 -0.00242 0.00114
Eu3 0.10838 0.00972 0.02537
Eu4 0.00305 0.00168 0.00262

Eu3 moved by 0.00624 0.01364 0.00004
O1 0.00099 0.00373 0.00379
O2 0.00069 0.00096 -0.00768
O3 0.00301 -0.00234 -0.00106
O4 -0.00335 -0.00745 0.00854
O5 -0.00350 -0.00236 0.00182
O6 -0.00252 -0.00543 0.00576
O7 0.00258 0.00040 -0.00130
O8 -0.00124 0.00090 -0.00039
O9 -0.00207 0.00159 0.00071
O10 -0.00934 0.00171 -0.00242
O11 0.00122 -0.00154 0.00035
O12 0.00385 -0.00366 -0.00162
O13 0.00022 -0.00195 -0.00154
O14 0.00028 -0.00128 0.00000
O15 0.00021 -0.00330 0.00123
O16 0.00121 -0.00217 0.00469
O17 0.00037 -0.00177 -0.00038
O18 0.00040 0.00121 -0.00054
O19 -0.00412 -0.00163 -0.00274
O20 0.00009 -0.00784 -0.00050
O21 0.00370 -0.00162 0.00781
O22 -0.00352 0.00108 -0.00031
O23 -0.00381 -0.00238 0.00028
O24 -0.00225 -0.00033 0.00096
O25 0.00093 -0.00165 0.00109
O26 -0.00057 0.00519 -0.00719
O27 0.00416 0.00443 0.00001
O28 -0.00138 0.00065 -0.00371
O29 0.00014 -0.00222 0.00158
O30 -0.00414 0.01037 0.00062
O31 0.02032 0.01540 0.01047
O32 0.00538 0.00726 0.00317
O33 0.01305 0.02050 0.00672
O34 -0.00088 0.01409 0.00583
O35 -0.00031 0.00194 -0.00174
O36 0.00117 0.00142 -0.00018
Se1 0.01417 0.00411 -0.00584
Se2 0.02232 0.02079 -0.00118
Se3 -0.00817 0.00545 0.01149
Se4 -0.01878 0.01901 -0.02816
Se5 -0.00072 -0.00097 0.00110
Se6 0.00088 -0.00040 -0.00324
Se7 -0.00093 0.00461 -0.00097
Se8 0.00042 -0.00011 0.00144
Se9 -0.00146 0.00262 0.00002
Se10 0.01538 -0.00817 0.00779
Se11 0.00399 0.00047 0.00506
Se12 -0.00268 0.01563 -0.01479
Sr1 -0.00160 0.00194 0.00259
Sr2 0.00217 0.00151 -0.00229
Sr3 0.00272 0.00588 0.00004
Sr4 0.00938 0.01749 0.00638
Cd1 -0.00104 0.00316 0.00280
Cd2 -0.00008 -0.00216 -0.00015
Cd3 -0.00183 -0.00177 0.00051
Cd4 0.00523 0.00186 -0.00448
Eu1 0.00198 -0.00621 0.00553
Eu2 0.00049 -0.00429 -0.00102
Eu3 -0.05591 -0.12029 -0.01645
Eu4 -0.00686 -0.00211 0.00169

Eu3 moved by -0.00624 -0.01364 -0.00004
O1 -0.00544 -0.00709 0.00084
O2 -0.00102 0.00178 0.00368
O3 -0.00352 0.00177 0.00017
O4 0.00390 0.00524 -0.00330
O5 0.00293 -0.00259 0.00156
O6 0.00393 0.00893 -0.00888
O7 0.00126 0.00224 -0.00200
O8 0.00022 -0.00024 -0.00122
O9 -0.00018 -0.00030 0.00145
O10 0.00915 0.00107 0.00207
O11 -0.00047 0.00229 0.00197
O12 -0.00049 0.00315 -0.00120
O13 0.00154 0.00043 0.00047
O14 0.00235 0.00317 -0.00412
O15 0.00052 -0.00142 -0.00075
O16 -0.00055 -0.00191 0.00143
O17 -0.00254 0.00228 0.00367
O18 0.00009 0.00074 -0.00092
O19 0.00433 0.00295 -0.00030
O20 -0.00008 0.00767 0.00136
O21 -0.00622 0.00312 -0.00385
O22 -0.00486 0.00362 -0.00190
O23 0.00212 0.00542 0.00068
O24 0.00140 0.00058 -0.00641
O25 -0.00107 -0.00019 0.00108
O26 -0.00181 -0.00225 -0.00110
O27 0.00263 -0.00864 0.00229
O28 0.00044 -0.00571 0.00753
O29 0.00048 0.00075 0.00163
O30 0.00238 -0.00841 -0.00278
O31 -0.01841 -0.01404 -0.01255
O32 -0.00254 -0.01124 -0.00356
O33 -0.01260 -0.02217 -0.00270
O34 -0.00199 -0.01193 -0.00726
O35 -0.00147 -0.00206 -0.00081
O36 0.00035 -0.00006 -0.00312
Se1 -0.00476 -0.00553 0.00558
Se2 -0.02066 -0.02272 -0.00328
Se3 0.00809 -0.00516 -0.00856
Se4 0.01156 -0.01766 0.02854
Se5 0.00060 0.00164 0.00152
Se6 0.00307 -0.00293 -0.00010
Se7 -0.00227 0.00102 0.00401
Se8 -0.00136 0.00180 0.00166
Se9 0.00228 -0.00500 -0.00334
Se10 -0.01113 0.00219 -0.01123
Se11 -0.00950 0.00878 0.00076
Se12 0.00287 -0.01814 0.01381
Sr1 0.00248 -0.00633 -0.00139
Sr2 0.00054 -0.00369 0.00039
Sr3 -0.00219 -0.00382 0.00137
Sr4 -0.01024 -0.01389 -0.00605
Cd1 0.00001 -0.00378 -0.00025
Cd2 0.00098 0.00635 -0.00091
Cd3 0.00110 0.00084 0.00034
Cd4 -0.00123 -0.00005 0.00444
Eu1 -0.00452 0.00829 -0.00501
Eu2 0.00094 0.00154 0.00375
Eu3 0.05707 0.11737 0.01412
Eu4 0.00155 0.00190 -0.00328

Eu3 moved by 0.00225 0.00083 0.01481
O1 -0.00148 -0.00232 0.00934
O2 0.00089 -0.00019 -0.00968
O3 0.00402 -0.00396 0.00014
O4 -0.00044 -0.00352 0.01216
O5 0.00162 0.00036 0.00459
O6 0.00308 0.00579 -0.00420
O7 0.00153 0.00083 -0.00320
O8 -0.00056 -0.00020 -0.00301
O9 -0.00303 0.00143 -0.00228
O10 -0.00544 0.00167 0.00017
O11 -0.00020 0.00069 0.00135
O12 0.00186 0.00005 0.00182
O13 0.00235 0.00023 -0.00430
O14 0.00225 0.00066 -0.00380
O15 -0.00006 -0.00211 -0.00212
O16 -0.00057 -0.00111 0.00108
O17 -0.00076 -0.00436 0.00062
O18 0.00202 0.00184 -0.00318
O19 -0.00587 -0.00518 -0.00405
O20 -0.00089 0.00409 0.00215
O21 -0.00335 0.00216 -0.00039
O22 -0.00516 0.00255 -0.00323
O23 -0.00039 0.00198 0.00266
O24 0.00434 0.00077 -0.00256
O25 -0.00093 -0.00298 0.00151
O26 -0.00445 0.00107 0.00566
O27 0.00379 -0.00330 0.01335
O28 -0.00131 -0.00036 -0.00932
O29 -0.00036 -0.00199 -0.00143
O30 0.00436 -0.00140 0.00523
O31 0.01294 0.00696 0.01087
O32 0.00095 0.00648 0.00967
O33 0.00644 -0.00003 0.01268
O34 -0.00001 0.01358 0.02259
O35 -0.00135 -0.00146 -0.00585
O36 -0.00084 0.00219 -0.00669
Se1 -0.00029 -0.00073 -0.00393
Se2 0.01120 0.01072 -0.00833
Se3 -0.00801 0.01314 0.01195
Se4 -0.00417 -0.02593 -0.00456
Se5 0.00047 0.00008 0.00856
Se6 0.00287 -0.00200 0.00188
Se7 -0.00105 0.00300 0.00493
Se8 -0.00015 -0.00007 0.00655
Se9 0.00099 0.00102 -0.00479
Se10 0.02637 -0.00635 0.01655
Se11 -0.01177 0.00862 -0.00749
Se12 0.00087 -0.01395 0.00473
Sr1 0.00145 -0.00191 -0.00408
Sr2 0.00270 -0.00044 0.00213
Sr3 -0.00045 0.00139 0.00326
Sr4 0.00011 0.01069 -0.00520
Cd1 -0.00062 -0.00160 0.00472
Cd2 0.00354 0.00030 -0.00729
Cd3 0.00127 -0.00225 0.00527
Cd4 0.00030 -0.00245 0.00049
Eu1 0.00943 0.00048 0.00630
Eu2 -0.00062 -0.00105 0.01322
Eu3 -0.04160 -0.01510 -0.10493
Eu4 -0.00782 0.00350 0.01175

Eu3 moved by -0.00225 -0.00083 -0.01481
O1 -0.00264 -0.00105 -0.00476
O2 -0.00122 0.00291 0.00573
O3 -0.00449 0.00336 -0.00102
O4 0.00103 0.00134 -0.00696
O5 -0.00221 -0.00536 -0.00125
O6 -0.00166 -0.00229 0.00114
O7 0.00231 0.00180 -0.00008
O8 -0.00045 0.00085 0.00141
O9 0.00078 -0.00014 0.00448
O10 0.00532 0.00109 -0.00048
O11 0.00096 0.00003 0.00095
O12 0.00151 -0.00056 -0.00467
O13 -0.00062 -0.00177 0.00328
O14 0.00038 0.00125 -0.00036
O15 0.00080 -0.00260 0.00261
O16 0.00123 -0.00298 0.00507
O17 -0.00147 0.00482 0.00269
O18 -0.00155 0.00011 0.00174
O19 0.00615 0.00661 0.00103
O20 0.00089 -0.00425 -0.00130
O21 0.00077 -0.00064 0.00432
O22 -0.00322 0.00215 0.00103
O23 -0.00135 0.00106 -0.00167
O24 -0.00513 -0.00049 -0.00282
O25 0.00081 0.00119 0.00063
O26 0.00203 0.00189 -0.01397
O27 0.00337 -0.00093 -0.01137
O28 0.00038 -0.00472 0.01324
O29 0.00098 0.00058 0.00466
O30 -0.00583 0.00299 -0.00718
O31 -0.01204 -0.00623 -0.01392
O32 0.00218 -0.01065 -0.00910
O33 -0.00562 0.00086 -0.00890
O34 -0.00356 -0.01221 -0.02550
O35 -0.00045 0.00132 0.00330
O36 0.00235 -0.00088 0.00342
Se1 0.00981 -0.00070 0.00349
Se2 -0.00985 -0.01289 0.00374
Se3 0.00791 -0.01260 -0.00899
Se4 -0.00341 0.02718 0.00433
Se5 -0.00058 0.00064 -0.00600
Se6 0.00109 -0.00133 -0.00525
Se7 -0.00216 0.00259 -0.00189
Se8 -0.00080 0.00178 -0.00350
Se9 -0.00021 -0.00340 0.00155
Se10 -0.02260 0.00035 -0.02029
Se11 0.00636 0.00063 0.01337
Se12 -0.00054 0.01141 -0.00554
Sr1 -0.00055 -0.00250 0.00528
Sr2 -0.00001 -0.00178 -0.00403
Sr3 0.00100 0.00068 -0.00190
Sr4 -0.00081 -0.00699 0.00578
Cd1 -0.00042 0.00099 -0.00220
Cd2 -0.00265 0.00390 0.00628
Cd3 -0.00200 0.00138 -0.00442
Cd4 0.00369 0.00432 -0.00046
Eu1 -0.01183 0.00167 -0.00577
Eu2 0.00202 -0.00175 -0.01042
Eu3 0.04326 0.01176 0.10505
Eu4 0.00262 -0.00382 -0.01357

Eu4 moved by 0.01500 -0.00008 0.00000
O1 -0.00373 -0.00140 0.00448
O2 -0.00205 0.00228 -0.00235
O3 -0.00150 0.00009 -0.00008
O4 0.00123 -0.00255 0.00264
O5 -0.00458 -0.00635 0.00040
O6 0.00131 0.00107 -0.00260
O7 0.00374 0.00314 -0.00108
O8 -0.00461 -0.00794 -0.00299
O9 0.00035 -0.00446 0.00842
O10 0.00095 0.00061 -0.00016
O11 0.00177 0.00240 0.00150
O12 0.00178 0.00129 -0.00402
O13 0.00244 -0.00074 -0.00163
O14 0.00002 -0.00392 0.00355
O15 -0.00677 -0.00215 -0.00109
O16 0.00008 -0.00137 0.00462
O17 -0.00150 0.00044 0.00169
O18 0.01998 -0.00372 -0.00453
O19 -0.00926 -0.00491 -0.00220
O20 -0.00147 0.00070 0.00056
O21 -0.00144 0.00285 0.00206
O22 -0.00463 0.00409 -0.00052
O23 -0.00199 0.00189 0.00124
O24 -0.00233 0.00051 -0.00251
O25 0.01561 -0.00942 0.00442
O26 -0.00113 0.00202 -0.00962
O27 0.00739 0.00278 0.00655
O28 -0.01034 0.00397 -0.00007
O29 0.01310 0.00385 0.00612
O30 -0.00088 0.00217 -0.00010
O31 0.00108 -0.00010 -0.00207
O32 0.00271 -0.00232 -0.00154
O33 0.00175 -0.00024 0.00266
O34 0.00533 0.00413 -0.00863
O35 0.00558 0.00346 0.00136
O36 0.01041 0.00455 0.00135
Se1 0.00645 -0.00069 -0.00170
Se2 -0.00016 -0.00032 -0.00203
Se3 0.00094 -0.00062 0.00145
Se4 -0.00528 0.00116 0.00083
Se5 -0.00619 -0.01208 0.00191
Se6 -0.00042 -0.00708 -0.00495
Se7 0.01118 0.01705 0.00117
Se8 0.01856 0.01978 -0.01209
Se9 -0.00808 -0.00796 0.00339
Se10 0.02795 -0.00672 -0.00502
Se11 0.01116 0.00728 0.01640
Se12 -0.00021 -0.00311 -0.00089
Sr1 0.00154 -0.00365 0.00085
Sr2 0.01303 -0.00840 0.00077
Sr3 0.00223 0.00101 0.00176
Sr4 0.00199 0.00697 -0.00564
Cd1 -0.00223 0.00335 0.00062
Cd2 0.00288 0.00123 -0.00067
Cd3 0.00427 -0.00389 0.00169
Cd4 0.00086 0.01027 0.00071
Eu1 -0.00490 0.00184 0.00002
Eu2 0.01151 -0.00324 0.01294
Eu3 -0.00465 -0.00387 -0.00492
Eu4 -0.12076 -0.00510 -0.01244

Eu4 moved by -0.01500 0.00008 0.00000
O1 -0.00037 -0.00197 0.00004
O2 0.00170 0.00043 -0.00165
O3 0.00101 -0.00069 -0.00081
O4 -0.00063 0.00040 0.00257
O5 0.00402 0.00134 0.00294
O6 0.00011 0.00243 -0.00050
O7 0.00010 -0.00055 -0.00221
O8 0.00356 0.00849 0.00140
O9 -0.00257 0.00566 -0.00615
O10 -0.00109 0.00214 -0.00017
O11 -0.00102 -0.00172 0.00079
O12 0.00161 -0.00185 0.00123
O13 -0.00064 -0.00073 0.00049
O14 0.00263 0.00588 -0.00770
O15 0.00748 -0.00253 0.00159
O16 0.00060 -0.00272 0.00147
O17 -0.00073 0.00001 0.00162
O18 -0.01712 0.00559 0.00214
O19 0.00951 0.00628 -0.00089
O20 0.00144 -0.00087 0.00030
O21 -0.00113 -0.00134 0.00193
O22 -0.00370 0.00060 -0.00168
O23 0.00025 0.00120 -0.00026
O24 0.00145 -0.00023 -0.00291
O25 -0.01565 0.00709 -0.00199
O26 -0.00127 0.00090 0.00129
O27 -0.00060 -0.00683 -0.00384
O28 0.00951 -0.00917 0.00388
O29 -0.01320 -0.00618 -0.00339
O30 -0.00053 -0.00079 -0.00181
O31 -0.00096 0.00013 -0.00121
O32 0.00007 -0.00144 0.00106
O33 -0.00106 0.00099 0.00106
O34 -0.00897 -0.00163 0.00884
O35 -0.00743 -0.00352 -0.00404
O36 -0.00897 -0.00307 -0.00470
Se1 0.00308 -0.00084 0.00140
Se2 0.00146 -0.00192 -0.00260
Se3 -0.00092 0.00099 0.00142
Se4 -0.00224 0.00029 -0.00084
Se5 0.00627 0.01257 0.00089
Se6 0.00431 0.00380 0.00163
Se7 -0.01448 -0.01169 0.00178
Se8 -0.01902 -0.01784 0.01483
Se9 0.00892 0.00569 -0.00674
Se10 -0.02409 0.00087 0.00183
Se11 -0.01664 0.00210 -0.01040
Se12 0.00063 0.00054 -0.00010
Sr1 -0.00066 -0.00076 0.00036
Sr2 -0.01024 0.00604 -0.00265
Sr3 -0.00167 0.00101 -0.00037
Sr4 -0.00268 -0.00327 0.00619
Cd1 0.00115 -0.00393 0.00191
Cd2 -0.00204 0.00303 -0.00036
Cd3 -0.00499 0.00305 -0.00085
Cd4 0.00304 -0.00838 -0.00071
Eu1 0.00231 0.00032 0.00054
Eu2 -0.01012 0.00050 -0.01037
Eu3 0.00681 0.00009 0.00373
Eu4 0.11446 0.00597 0.01077

Eu4 moved by 0.00624 0.01364 0.00004
O1 -0.00232 -0.00117 0.00250
O2 0.00048 0.00144 -0.00103
O3 0.00018 -0.00127 0.00015
O4 -0.00076 -0.00334 0.00459
O5 -0.00478 -0.00596 0.00074
O6 0.00040 0.00061 -0.00232
O7 0.00227 -0.00266 -0.00324
O8 -0.00468 -0.00370 -0.00108
O9 -0.00272 -0.00055 0.00423
O10 -0.00042 0.00048 0.00094
O11 0.00061 -0.00718 -0.00118
O12 0.00563 -0.00489 0.00392
O13 -0.00362 -0.00680 0.00718
O14 -0.00231 -0.00668 0.00450
O15 -0.00827 -0.00262 -0.00223
O16 0.00176 -0.00182 -0.00238
O17 -0.00067 -0.00066 0.00184
O18 0.00696 0.00390 -0.00195
O19 -0.00276 0.00154 -0.00107
O20 0.00063 -0.00244 0.00018
O21 0.00111 -0.00105 0.00148
O22 -0.00083 -0.00012 -0.00199
O23 -0.00135 0.00246 0.00092
O24 -0.00156 0.00067 -0.00289
O25 -0.00581 0.00806 0.00124
O26 -0.00189 0.00422 -0.00960
O27 0.00426 0.01180 0.00959
O28 0.00064 0.00071 -0.00117
O29 0.01296 0.00838 0.00613
O30 0.00092 0.00047 -0.00121
O31 0.00004 -0.00136 -0.00148
O32 0.00191 0.00008 -0.00055
O33 0.00084 0.00123 0.00368
O34 -0.00072 0.00746 -0.00169
O35 0.00274 0.01011 0.00003
O36 0.01370 0.02515 0.00132
Se1 0.00550 -0.00191 -0.00031
Se2 0.00118 0.00065 -0.00453
Se3 -0.00090 0.00102 0.00032
Se4 -0.00436 -0.00057 -0.00062
Se5 -0.01486 0.01954 -0.02871
Se6 -0.00495 0.00443 0.00693
Se7 0.01781 0.02469 0.00137
Se8 0.01111 0.00620 -0.00456
Se9 0.00041 0.01921 -0.01349
Se10 0.00770 -0.00716 0.00129
Se11 0.01147 0.00017 0.01206
Se12 -0.00242 0.00233 0.00191
Sr1 -0.00101 -0.00321 0.00040
Sr2 -0.00040 -0.00413 -0.00070
Sr3 0.00009 0.00397 0.00175
Sr4 0.00429 0.00322 -0.00510
Cd1 0.00249 0.00409 0.00067
Cd2 0.00164 0.00529 -0.00133
Cd3 -0.00134 0.00329 0.00175
Cd4 0.01121 0.01538 0.00454
Eu1 -0.00139 -0.00192 -0.00231
Eu2 0.00427 -0.00901 0.00725
Eu3 -0.00299 -0.00398 0.00131
Eu4 -0.05706 -0.11609 0.00209

Eu4 moved by -0.00624 -0.01364 -0.00004
O1 -0.00179 -0.00219 0.00205
O2 -0.00080 0.00129 -0.00299
O3 -0.00068 0.00069 -0.00104
O4 0.00136 0.00119 0.00060
O5 0.00422 0.00100 0.00262
O6 0.00101 0.00287 -0.00075
O7 0.00155 0.00527 -0.00005
O8 0.00361 0.00442 -0.00048
O9 0.00045 0.00188 -0.00206
O10 0.00026 0.00228 -0.00126
O11 0.00010 0.00789 0.00347
O12 -0.00229 0.00435 -0.00672
O13 0.00538 0.00528 -0.00820
O14 0.00499 0.00863 -0.00866
O15 0.00905 -0.00212 0.00273
O16 -0.00110 -0.00226 0.00852
O17 -0.00155 0.00112 0.00147
O18 -0.00617 -0.00204 0.00036
O19 0.00298 -0.00023 -0.00200
O20 -0.00065 0.00222 0.00068
O21 -0.00365 0.00254 0.00250
O22 -0.00755 0.00482 -0.00023
O23 -0.00038 0.00061 0.00007
O24 0.00068 -0.00040 -0.00254
O25 0.00607 -0.01048 0.00126
O26 -0.00054 -0.00129 0.00132
O27 0.00278 -0.01567 -0.00643
O28 -0.00163 -0.00576 0.00502
O29 -0.01388 -0.01121 -0.00380
O30 -0.00230 0.00094 -0.00070
O31 0.00009 0.00141 -0.00178
O32 0.00088 -0.00385 0.00008
O33 -0.00013 -0.00049 0.00005
O34 -0.00188 -0.00512 0.00086
O35 -0.00457 -0.01001 -0.00266
O36 -0.01180 -0.02123 -0.00498
Se1 0.00404 0.00041 0.00000
Se2 0.00013 -0.00291 -0.00010
Se3 0.00091 -0.00066 0.00255
Se4 -0.00315 0.00205 0.00059
Se5 0.01445 -0.01873 0.03086
Se6 0.00897 -0.00777 -0.01033
Se7 -0.02134 -0.01941 0.00150
Se8 -0.01198 -0.00465 0.00761
Se9 0.00057 -0.02163 0.01027
Se10 -0.00341 0.00121 -0.00474
Se11 -0.01696 0.00911 -0.00622
Se12 0.00277 -0.00487 -0.00284
Sr1 0.00190 -0.00118 0.00081
Sr2 0.00304 0.00199 -0.00119
Sr3 0.00045 -0.00191 -0.00038
Sr4 -0.00502 0.00057 0.00564
Cd1 -0.00352 -0.00471 0.00184
Cd2 -0.00080 -0.00108 0.00029
Cd3 0.00062 -0.00422 -0.00089
Cd4 -0.00709 -0.01343 -0.00444
Eu1 -0.00116 0.00407 0.00284
Eu2 -0.00284 0.00634 -0.00451
Eu3 0.00510 0.00017 -0.00255
Eu4 0.05222 0.11487 -0.00291

Eu4 moved by 0.00225 0.00083 0.01481
O1 -0.00034 -0.00055 -0.00068
O2 -0.00089 0.00207 -0.00449
O3 -0.00080 -0.00011 -0.00274
O4 0.00112 -0.00170 -0.00012
O5 -0.00630 -0.00869 -0.00045
O6 0.00190 0.00316 -0.00513
O7 0.00169 -0.00344 -0.00296
O8 0.00009 0.00295 0.00284
O9 0.00106 0.00112 0.00025
O10 -0.00031 0.00160 -0.00307
O11 0.00078 0.00529 0.00501
O12 -0.00022 0.00169 -0.00435
O13 0.00406 0.00316 -0.00425
O14 0.00021 -0.00144 0.00569
O15 -0.00408 -0.00221 0.00027
O16 0.00153 -0.00296 -0.00273
O17 -0.00137 0.00031 0.00003
O18 -0.00136 0.00188 0.00487
O19 0.00215 0.00315 0.00193
O20 -0.00015 0.00027 0.00097
O21 -0.00106 0.00073 0.00510
O22 -0.00076 -0.00071 -0.00050
O23 -0.00100 0.00137 -0.00157
O24 -0.00264 0.00065 -0.00623
O25 0.00904 -0.00474 0.00791
O26 -0.00199 0.00320 -0.01454
O27 0.00413 0.00947 0.02383
O28 -0.00370 -0.00257 0.01206
O29 0.00878 0.00340 0.00999
O30 -0.00149 -0.00074 -0.00068
O31 -0.00064 -0.00060 -0.00483
O32 0.00093 -0.00350 -0.00491
O33 -0.00142 0.00196 -0.00361
O34 -0.00464 -0.00039 0.01469
O35 0.00087 0.00586 0.01562
O36 0.00646 0.00013 0.00932
Se1 0.00516 -0.00198 0.00492
Se2 0.00116 -0.00128 0.00182
Se3 0.00072 -0.00032 0.00546
Se4 -0.00266 0.00057 0.00749
Se5 -0.00060 -0.02843 -0.00082
Se6 -0.00381 0.00791 0.00583
Se7 0.00688 0.01239 -0.00184
Se8 -0.00584 -0.00325 0.00055
Se9 -0.00307 -0.01564 0.00278
Se10 -0.00842 0.00209 -0.01325
Se11 0.02041 0.00364 0.01883
Se12 0.00001 0.00043 -0.00347
Sr1 0.00180 -0.00357 0.00491
Sr2 0.00444 -0.00268 -0.00773
Sr3 0.00039 -0.00007 0.00406
Sr4 -0.00309 -0.00152 0.00075
Cd1 -0.00132 -0.00046 0.00468
Cd2 0.00218 0.00276 0.00311
Cd3 0.00000 0.00020 -0.00413
Cd4 0.00146 0.00859 -0.00748
Eu1 -0.00276 0.00138 0.01296
Eu2 0.01254 -0.00165 0.00785
Eu3 -0.00332 0.00198 0.01201
Eu4 -0.03181 -0.00016 -0.11182

Eu4 moved by -0.00225 -0.00083 -0.01481
O1 -0.00374 -0.00281 0.00521
O2 0.00058 0.00065 0.00045
O3 0.00031 -0.00048 0.00184
O4 -0.00053 -0.00047 0.00535
O5 0.00566 0.00363 0.00379
O6 -0.00047 0.00035 0.00201
O7 0.00216 0.00610 -0.00034
O8 -0.00109 -0.00225 -0.00442
O9 -0.00337 0.00018 0.00186
O10 0.00015 0.00115 0.00274
O11 -0.00004 -0.00459 -0.00271
O12 0.00362 -0.00225 0.00159
O13 -0.00231 -0.00469 0.00317
O14 0.00243 0.00335 -0.00980
O15 0.00476 -0.00250 0.00019
O16 -0.00086 -0.00110 0.00881
O17 -0.00085 0.00015 0.00327
O18 0.00191 0.00011 -0.00634
O19 -0.00192 -0.00179 -0.00495
O20 0.00012 -0.00047 -0.00009
O21 -0.00148 0.00077 -0.00111
O22 -0.00765 0.00542 -0.00172
O23 -0.00074 0.00172 0.00255
O24 0.00175 -0.00037 0.00078
O25 -0.00898 0.00248 -0.00562
O26 -0.00045 -0.00025 0.00620
O27 0.00337 -0.01270 -0.01975
O28 0.00275 -0.00252 -0.00819
O29 -0.00869 -0.00541 -0.00690
O30 0.00009 0.00211 -0.00121
O31 0.00076 0.00059 0.00155
O32 0.00186 -0.00025 0.00445
O33 0.00213 -0.00117 0.00730
O34 0.00151 0.00281 -0.01515
O35 -0.00313 -0.00535 -0.01966
O36 -0.00506 0.00116 -0.01268
Se1 0.00439 0.00045 -0.00519
Se2 0.00017 -0.00093 -0.00647
Se3 -0.00071 0.00068 -0.00257
Se4 -0.00485 0.00085 -0.00747
Se5 0.00058 0.02940 0.00362
Se6 0.00780 -0.01135 -0.00921
Se7 -0.01010 -0.00682 0.00483
Se8 0.00487 0.00483 0.00264
Se9 0.00392 0.01331 -0.00618
Se10 0.01255 -0.00801 0.00973
Se11 -0.02549 0.00572 -0.01279
Se12 0.00038 -0.00297 0.00246
Sr1 -0.00091 -0.00087 -0.00370
Sr2 -0.00178 0.00051 0.00579
Sr3 0.00016 0.00213 -0.00265
Sr4 0.00238 0.00526 -0.00031
Cd1 0.00028 -0.00016 -0.00212
Cd2 -0.00132 0.00150 -0.00414
Cd3 -0.00074 -0.00112 0.00500
Cd4 0.00254 -0.00667 0.00738
Eu1 0.00025 0.00081 -0.01253
Eu2 -0.01128 -0.00111 -0.00512
Eu3 0.00533 -0.00568 -0.01302
Eu4 0.02704 -0.00106 0.10956
```

### The modes' shifts

Each relaxed mode's eigenvector was applied to the two cells' dynamical matrices, which gives its frequency in each to first order and keeps the modes paired. The bulk modulus from the two cells is 1.4095/0.02400 = 58.7 GPa. For the highest mode the slope is (846.63 − 838.78)/1.4095 = 5.57 cm⁻¹ per GPa, and its Grüneisen parameter, the modulus times the slope over the frequency, is 58.7 × 5.57/842.8 = 0.39. An error bar is half the difference between the slopes from squeezing and from stretching, so it holds both the noise and the curvature.

| cm⁻¹ | Symmetry | Squeezed | Stretched | Slope (cm⁻¹ per GPa) | Grüneisen parameter | Kinetic energy and motion |
| --- | --- | --- | --- | --- | --- | --- |
| 53.75 | A | 54.16 | 53.77 | 0.27 ± 0.30 | 0.30 | Eu 35%, O 23%, Cd 15% |
| 59.91 | A | 60.18 | 59.97 | 0.15 ± 0.23 | 0.14 | Eu 38%, O 25%, Se 19% |
| 61.18 | A | 61.22 | 61.37 | -0.11 ± 0.17 | -0.10 | Eu 32%, O 25%, Se 20% |
| 61.45 | A | 61.83 | 61.23 | 0.43 ± 0.11 | 0.41 | Eu 38%, Cd 24%, Se 18% |
| 64.40 | A | 64.27 | 64.75 | -0.34 ± 0.17 | -0.31 | Cd 31%, O 29%, Se 18% |
| 65.21 | A | 65.58 | 64.97 | 0.43 ± 0.08 | 0.39 | Cd 36%, Se 20%, O 17% |
| 68.93 | A | 69.71 | 68.33 | 0.98 ± 0.11 | 0.83 | Eu 39%, Cd 23%, Se 17% |
| 70.16 | A | 71.42 | 69.29 | 1.51 ± 0.26 | 1.27 | Cd 34%, O 21%, Sr 20% |
| 71.82 | A | 72.37 | 71.45 | 0.65 ± 0.12 | 0.53 | Cd 30%, Eu 24%, O 17% |
| 73.20 | A | 73.96 | 72.62 | 0.95 ± 0.11 | 0.76 | Eu 23%, Se 23%, O 21% |
| 77.24 | A | 78.39 | 76.20 | 1.55 ± 0.06 | 1.18 | Se 34%, Eu 25%, O 20% |
| 78.79 | A | 79.73 | 77.96 | 1.25 ± 0.06 | 0.93 | Eu 35%, Se 24%, O 18% |
| 80.58 | A | 81.68 | 79.60 | 1.47 ± 0.06 | 1.07 | Se 24%, Cd 24%, Eu 24% |
| 81.31 | A | 82.50 | 80.22 | 1.61 ± 0.04 | 1.16 | Eu 33%, Se 27%, O 19% |
| 83.46 | A | 84.33 | 82.67 | 1.18 ± 0.03 | 0.83 | Eu 34%, Cd 24%, Se 19% |
| 84.63 | A | 85.69 | 83.70 | 1.41 ± 0.07 | 0.98 | Se 26%, O 23%, Eu 22% |
| 85.83 | A | 86.67 | 85.11 | 1.10 ± 0.07 | 0.75 | O 26%, Eu 23%, Se 23% |
| 88.37 | A | 89.70 | 87.16 | 1.80 ± 0.06 | 1.20 | Se 33%, O 28%, Cd 19% |
| 90.58 | A | 92.08 | 89.22 | 2.03 ± 0.06 | 1.32 | Cd 31%, Se 22%, Sr 20% |
| 91.12 | A | 92.10 | 90.23 | 1.32 ± 0.04 | 0.85 | Se 29%, Eu 21%, O 20% |
| 92.16 | A | 93.04 | 91.38 | 1.18 ± 0.06 | 0.75 | O 27%, Se 24%, Eu 18% |
| 93.45 | A | 94.73 | 92.29 | 1.73 ± 0.06 | 1.09 | Eu 25%, Se 24%, O 23% |
| 96.59 | A | 97.56 | 95.72 | 1.31 ± 0.06 | 0.79 | Se 32%, O 29%, Eu 25% |
| 98.38 | A | 99.64 | 97.25 | 1.70 ± 0.07 | 1.01 | Se 33%, O 29%, Cd 16% |
| 100.30 | A | 101.20 | 99.58 | 1.15 ± 0.10 | 0.67 | Se 31%, O 30%, Eu 19% |
| 102.29 | A | 103.59 | 101.08 | 1.78 ± 0.03 | 1.02 | Cd 34%, Sr 19%, Se 19% |
| 103.11 | A | 104.72 | 101.63 | 2.19 ± 0.05 | 1.25 | Eu 28%, Cd 27%, Se 24% |
| 104.19 | A | 105.65 | 102.86 | 1.98 ± 0.06 | 1.12 | Se 32%, O 22%, Eu 20% |
| 106.63 | A | 107.82 | 105.59 | 1.58 ± 0.08 | 0.87 | O 24%, Se 22%, Eu 20% |
| 107.50 | A | 108.84 | 106.26 | 1.83 ± 0.05 | 1.00 | Se 26%, Sr 25%, O 21% |
| 107.77 | A | 109.78 | 105.96 | 2.71 ± 0.10 | 1.48 | Se 30%, O 27%, Cd 21% |
| 109.34 | A | 110.59 | 108.28 | 1.64 ± 0.10 | 0.88 | Se 36%, O 32% |
| 110.38 | A | 111.63 | 109.28 | 1.67 ± 0.07 | 0.89 | Se 37%, O 30%, Sr 16% |
| 110.74 | A | 111.93 | 109.74 | 1.55 ± 0.12 | 0.82 | O 39%, Se 28%, Sr 16% |
| 112.37 | A | 113.76 | 111.14 | 1.86 ± 0.08 | 0.97 | O 42%, Se 37%; shifts SeO₃ groups |
| 113.29 | A | 114.87 | 111.94 | 2.08 ± 0.13 | 1.08 | O 37%, Se 31%, Sr 16% |
| 116.84 | A | 118.54 | 115.32 | 2.29 ± 0.09 | 1.15 | Se 31%, O 28%, Sr 20% |
| 118.18 | A | 119.97 | 116.61 | 2.39 ± 0.11 | 1.19 | Se 35%, O 34% |
| 120.04 | A | 122.14 | 118.26 | 2.75 ± 0.18 | 1.35 | O 41%, Se 25%, Sr 17% |
| 121.56 | A | 123.55 | 119.78 | 2.67 ± 0.10 | 1.29 | O 34%, Se 30%, Eu 15% |
| 123.02 | A | 125.29 | 120.95 | 3.08 ± 0.08 | 1.47 | Se 32%, O 31%, Sr 18% |
| 126.45 | A | 129.25 | 123.83 | 3.85 ± 0.05 | 1.79 | Eu 32%, O 25%, Se 25% |
| 129.37 | A | 131.34 | 127.58 | 2.66 ± 0.08 | 1.21 | O 43%, Se 23%, Cd 21% |
| 130.84 | A | 132.59 | 129.30 | 2.33 ± 0.10 | 1.05 | Se 45%, O 38%; shifts SeO₃ groups |
| 131.82 | A | 133.52 | 130.24 | 2.32 ± 0.05 | 1.04 | Se 31%, O 27%, Cd 21% |
| 134.42 | A | 136.29 | 132.66 | 2.57 ± 0.04 | 1.12 | Se 32%, Cd 30%, O 28% |
| 135.71 | A | 137.52 | 134.00 | 2.50 ± 0.02 | 1.08 | Se 41%, O 24%, Cd 22% |
| 137.13 | A | 138.89 | 135.49 | 2.41 ± 0.05 | 1.03 | Se 35%, O 33% |
| 138.48 | A | 141.11 | 136.01 | 3.61 ± 0.04 | 1.53 | O 33%, Se 29%, Sr 17% |
| 141.18 | A | 143.16 | 139.37 | 2.69 ± 0.07 | 1.12 | O 39%, Se 38% |
| 143.39 | A | 145.90 | 141.12 | 3.39 ± 0.11 | 1.39 | O 39%, Se 30% |
| 145.58 | A | 148.60 | 142.78 | 4.12 ± 0.08 | 1.66 | O 35%, Se 27%, Sr 24% |
| 148.92 | A | 151.54 | 146.45 | 3.61 ± 0.04 | 1.42 | Se 41%, O 35%; shifts SeO₃ groups |
| 149.67 | A | 152.26 | 147.21 | 3.58 ± 0.02 | 1.41 | Se 33%, O 32% |
| 151.08 | A | 152.87 | 149.37 | 2.48 ± 0.01 | 0.97 | Se 43%, O 34% |
| 153.02 | A | 156.36 | 149.87 | 4.60 ± 0.04 | 1.77 | Se 36%, O 32%, Cd 19% |
| 155.92 | A | 158.91 | 153.07 | 4.14 ± 0.01 | 1.56 | Se 41%, O 32% |
| 158.74 | A | 162.25 | 155.39 | 4.86 ± 0.03 | 1.80 | Se 42%, O 31%; shifts SeO₃ groups |
| 160.19 | A | 163.58 | 156.97 | 4.69 ± 0.03 | 1.72 | Se 36%, O 33%, Sr 18% |
| 161.47 | A | 164.66 | 158.41 | 4.43 ± 0.01 | 1.61 | Se 33%, O 31%, Eu 20% |
| 162.70 | A | 165.75 | 159.77 | 4.24 ± 0.01 | 1.53 | Se 41%, O 29% |
| 164.59 | A | 167.98 | 161.32 | 4.73 ± 0.01 | 1.69 | Se 36%, O 31%, Sr 21% |
| 165.29 | A | 168.37 | 162.35 | 4.28 ± 0.02 | 1.52 | Se 38%, O 29% |
| 167.43 | A | 170.23 | 164.72 | 3.91 ± 0.01 | 1.37 | O 36%, Se 35% |
| 168.29 | A | 171.36 | 165.40 | 4.23 ± 0.05 | 1.48 | O 36%, Se 34% |
| 171.29 | A | 174.70 | 168.03 | 4.73 ± 0.02 | 1.62 | O 46%, Se 26%, Sr 19% |
| 173.75 | A | 177.09 | 170.52 | 4.66 ± 0.01 | 1.58 | O 44%, Se 24%, Sr 20% |
| 175.45 | A | 178.68 | 172.40 | 4.46 ± 0.04 | 1.49 | O 38%, Se 27%, Sr 22% |
| 177.48 | A | 180.67 | 174.43 | 4.43 ± 0.02 | 1.47 | O 43%, Se 29%, Sr 16% |
| 180.00 | A | 183.55 | 176.61 | 4.93 ± 0.02 | 1.61 | O 44%, Se 27% |
| 182.46 | A | 185.25 | 179.80 | 3.87 ± 0.02 | 1.24 | O 56%, Se 21%; turns SeO₃ groups |
| 184.34 | A | 187.71 | 181.17 | 4.64 ± 0.04 | 1.48 | O 48%, Se 30% |
| 186.45 | A | 189.73 | 183.28 | 4.57 ± 0.02 | 1.44 | O 42%, Se 31%, Sr 16% |
| 187.23 | A | 190.62 | 183.92 | 4.76 ± 0.04 | 1.49 | O 33%, Sr 30%, Se 28% |
| 188.21 | A | 191.55 | 185.05 | 4.61 ± 0.04 | 1.44 | O 48%, Se 25%, Sr 22% |
| 190.41 | A | 194.37 | 186.72 | 5.43 ± 0.09 | 1.67 | O 58%, Se 24%; turns SeO₃ groups |
| 193.03 | A | 197.20 | 189.12 | 5.74 ± 0.07 | 1.75 | O 74%, Se 19%; turns SeO₃ groups |
| 193.88 | A | 197.25 | 190.77 | 4.60 ± 0.10 | 1.39 | O 72%, Se 17%; turns SeO₃ groups |
| 197.96 | A | 201.58 | 194.50 | 5.03 ± 0.02 | 1.49 | O 73%, Se 18%; turns SeO₃ groups |
| 198.31 | A | 202.59 | 194.21 | 5.95 ± 0.02 | 1.76 | O 57%, Se 20%; turns SeO₃ groups |
| 200.65 | A | 204.67 | 196.83 | 5.56 ± 0.04 | 1.63 | O 65%, Se 17%; turns SeO₃ groups |
| 202.48 | A | 206.09 | 199.07 | 4.98 ± 0.04 | 1.44 | O 63%, Se 21%; turns SeO₃ groups |
| 206.11 | A | 210.49 | 201.94 | 6.07 ± 0.04 | 1.73 | O 67%; turns SeO₃ groups |
| 207.34 | A | 211.43 | 203.50 | 5.63 ± 0.07 | 1.59 | O 66%, Se 20%; turns SeO₃ groups |
| 210.64 | A | 214.31 | 207.16 | 5.08 ± 0.04 | 1.42 | O 62%, Se 20%; turns SeO₃ groups |
| 211.67 | A | 215.26 | 208.24 | 4.98 ± 0.02 | 1.38 | O 63%, Se 20%; turns SeO₃ groups |
| 212.69 | A | 216.37 | 209.18 | 5.10 ± 0.02 | 1.41 | O 65%, Se 19%; turns SeO₃ groups |
| 216.04 | A | 218.73 | 213.47 | 3.73 ± 0.02 | 1.01 | O 69%, Se 21%; turns SeO₃ groups |
| 219.95 | A | 224.29 | 215.86 | 5.98 ± 0.06 | 1.60 | O 69%, Se 16%; turns SeO₃ groups |
| 223.47 | A | 227.66 | 219.47 | 5.82 ± 0.02 | 1.53 | O 58%, Se 23%; turns SeO₃ groups |
| 226.80 | A | 231.51 | 222.37 | 6.48 ± 0.07 | 1.68 | O 74%; turns SeO₃ groups |
| 228.32 | A | 232.69 | 224.15 | 6.06 ± 0.02 | 1.56 | O 67%; turns SeO₃ groups |
| 230.84 | A | 234.44 | 227.42 | 4.97 ± 0.04 | 1.27 | O 86%; turns SeO₃ groups |
| 233.87 | A | 237.19 | 230.74 | 4.57 ± 0.04 | 1.15 | O 85%; turns SeO₃ groups |
| 241.17 | A | 245.47 | 237.10 | 5.93 ± 0.05 | 1.44 | O 85%; turns SeO₃ groups |
| 246.32 | A | 249.79 | 242.96 | 4.84 ± 0.01 | 1.15 | O 88%; turns SeO₃ groups |
| 249.85 | A | 253.50 | 246.36 | 5.07 ± 0.01 | 1.19 | O 91%; turns SeO₃ groups |
| 253.32 | A | 257.14 | 249.73 | 5.25 ± 0.06 | 1.22 | O 90%; turns SeO₃ groups |
| 261.01 | A | 264.51 | 257.62 | 4.89 ± 0.02 | 1.10 | O 93%; turns SeO₃ groups |
| 263.11 | A | 266.75 | 259.58 | 5.08 ± 0.02 | 1.13 | O 88%; turns SeO₃ groups |
| 264.15 | A | 267.79 | 260.69 | 5.03 ± 0.03 | 1.12 | O 88%; turns SeO₃ groups |
| 269.07 | A | 272.27 | 266.03 | 4.43 ± 0.03 | 0.97 | O 91%; turns SeO₃ groups |
| 277.32 | A | 280.45 | 274.32 | 4.35 ± 0.02 | 0.92 | O 91%; turns SeO₃ groups |
| 280.82 | A | 283.88 | 277.90 | 4.25 ± 0.02 | 0.89 | O 90%; turns SeO₃ groups |
| 282.31 | A | 285.42 | 279.34 | 4.32 ± 0.01 | 0.90 | O 89%; turns SeO₃ groups |
| 339.90 | A | 341.85 | 338.09 | 2.66 ± 0.04 | 0.46 | O 91%; bends SeO₃ groups |
| 340.80 | A | 342.77 | 338.96 | 2.70 ± 0.04 | 0.47 | O 90%; bends SeO₃ groups |
| 348.49 | A | 350.96 | 346.17 | 3.40 ± 0.04 | 0.57 | O 89%; bends SeO₃ groups |
| 352.18 | A | 355.27 | 349.22 | 4.29 ± 0.02 | 0.72 | O 92%; bends SeO₃ groups |
| 353.12 | A | 356.19 | 350.19 | 4.25 ± 0.01 | 0.71 | O 90%; bends SeO₃ groups |
| 355.32 | A | 358.63 | 352.17 | 4.59 ± 0.03 | 0.76 | O 92%; bends SeO₃ groups |
| 358.23 | A | 361.50 | 355.10 | 4.55 ± 0.01 | 0.75 | O 92%; bends SeO₃ groups |
| 361.20 | A | 364.59 | 357.94 | 4.72 ± 0.02 | 0.77 | O 92%; bends SeO₃ groups |
| 361.68 | A | 365.17 | 358.31 | 4.86 ± 0.01 | 0.79 | O 92%; bends SeO₃ groups |
| 362.24 | A | 365.61 | 359.02 | 4.67 ± 0.01 | 0.76 | O 91%; bends SeO₃ groups |
| 367.50 | A | 371.42 | 363.74 | 5.45 ± 0.01 | 0.87 | O 92%; bends SeO₃ groups |
| 367.85 | A | 371.58 | 364.25 | 5.20 ± 0.02 | 0.83 | O 93%; bends SeO₃ groups |
| 395.16 | A | 397.90 | 392.52 | 3.81 ± 0.01 | 0.57 | O 90%; bends SeO₃ groups |
| 400.48 | A | 403.03 | 398.05 | 3.54 ± 0.02 | 0.52 | O 89%; bends SeO₃ groups |
| 403.39 | A | 406.50 | 400.41 | 4.32 ± 0.01 | 0.63 | O 90%; bends SeO₃ groups |
| 406.15 | A | 409.15 | 403.26 | 4.18 ± 0.01 | 0.60 | O 89%; bends SeO₃ groups |
| 410.02 | A | 413.09 | 407.05 | 4.28 ± 0.01 | 0.61 | O 91%; bends SeO₃ groups |
| 411.23 | A | 414.35 | 408.21 | 4.35 ± 0.02 | 0.62 | O 91%; bends SeO₃ groups |
| 414.31 | A | 417.44 | 411.27 | 4.38 ± 0.02 | 0.62 | O 92%; bends SeO₃ groups |
| 416.24 | A | 418.95 | 413.60 | 3.80 ± 0.03 | 0.54 | O 90%; bends SeO₃ groups |
| 420.41 | A | 423.03 | 417.86 | 3.67 ± 0.03 | 0.51 | O 90%; bends SeO₃ groups |
| 423.71 | A | 426.32 | 421.16 | 3.66 ± 0.04 | 0.51 | O 86%; bends SeO₃ groups |
| 424.89 | A | 427.49 | 422.33 | 3.66 ± 0.05 | 0.51 | O 91%; bends SeO₃ groups |
| 425.92 | A | 429.20 | 422.68 | 4.62 ± 0.06 | 0.64 | O 90%; bends SeO₃ groups |
| 429.87 | A | 432.44 | 427.35 | 3.61 ± 0.05 | 0.49 | O 86%; bends SeO₃ groups |
| 434.07 | A | 436.64 | 431.56 | 3.61 ± 0.03 | 0.49 | O 84%, Se 15%; bends SeO₃ groups |
| 439.39 | A | 442.36 | 436.49 | 4.16 ± 0.04 | 0.56 | O 87%; bends SeO₃ groups |
| 440.72 | A | 443.05 | 438.45 | 3.26 ± 0.03 | 0.43 | O 84%, Se 16%; bends SeO₃ groups |
| 443.85 | A | 446.25 | 441.54 | 3.34 ± 0.02 | 0.44 | O 82%, Se 18%; bends SeO₃ groups |
| 448.98 | A | 452.16 | 445.90 | 4.44 ± 0.02 | 0.58 | O 85%; bends SeO₃ groups |
| 458.58 | A | 460.72 | 456.50 | 3.00 ± 0.02 | 0.38 | O 84%, Se 16%; bends SeO₃ groups |
| 460.18 | A | 462.63 | 457.79 | 3.44 ± 0.03 | 0.44 | O 84%, Se 16%; bends SeO₃ groups |
| 464.26 | A | 466.84 | 461.71 | 3.64 ± 0.05 | 0.46 | O 84%; bends SeO₃ groups |
| 468.75 | A | 471.35 | 466.20 | 3.65 ± 0.03 | 0.46 | O 83%, Se 16%; bends SeO₃ groups |
| 469.37 | A | 471.71 | 467.08 | 3.28 ± 0.04 | 0.41 | O 85%; bends SeO₃ groups |
| 472.32 | A | 475.02 | 469.68 | 3.79 ± 0.04 | 0.47 | O 83%, Se 16%; bends SeO₃ groups |
| 658.00 | A | 661.90 | 654.06 | 5.57 ± 0.15 | 0.50 | O 81%, Se 19%; stretches Se–O out of phase |
| 673.36 | A | 675.42 | 671.11 | 3.05 ± 0.20 | 0.27 | O 81%, Se 19%; stretches Se–O out of phase |
| 677.45 | A | 679.54 | 675.10 | 3.15 ± 0.25 | 0.27 | O 81%, Se 19%; stretches Se–O out of phase |
| 680.42 | A | 682.50 | 678.11 | 3.11 ± 0.22 | 0.27 | O 81%, Se 19%; stretches Se–O out of phase |
| 682.20 | A | 684.08 | 680.04 | 2.87 ± 0.26 | 0.25 | O 81%, Se 19%; stretches Se–O out of phase |
| 697.31 | A | 700.95 | 693.49 | 5.29 ± 0.24 | 0.45 | O 82%, Se 18%; stretches Se–O out of phase |
| 700.53 | A | 703.52 | 697.28 | 4.42 ± 0.28 | 0.37 | O 81%, Se 19%; stretches Se–O out of phase |
| 710.08 | A | 712.96 | 706.94 | 4.28 ± 0.27 | 0.35 | O 82%, Se 18%; stretches Se–O out of phase |
| 713.91 | A | 716.33 | 711.20 | 3.64 ± 0.28 | 0.30 | O 81%, Se 19%; stretches Se–O out of phase |
| 717.70 | A | 720.71 | 714.36 | 4.51 ± 0.32 | 0.37 | O 82%, Se 18%; stretches Se–O out of phase |
| 722.19 | A | 724.41 | 719.61 | 3.41 ± 0.32 | 0.28 | O 82%, Se 18%; stretches Se–O out of phase |
| 723.24 | A | 726.02 | 720.02 | 4.26 ± 0.41 | 0.35 | O 81%, Se 19%; stretches Se–O out of phase |
| 725.27 | A | 727.97 | 722.29 | 4.03 ± 0.28 | 0.33 | O 82%, Se 18%; stretches Se–O out of phase |
| 733.50 | A | 736.76 | 729.95 | 4.83 ± 0.31 | 0.39 | O 82%, Se 18%; stretches Se–O out of phase |
| 738.79 | A | 742.22 | 735.13 | 5.03 ± 0.28 | 0.40 | O 81%, Se 19%; stretches Se–O out of phase |
| 739.39 | A | 742.41 | 736.10 | 4.47 ± 0.29 | 0.36 | O 82%, Se 18%; stretches Se–O out of phase |
| 741.27 | A | 744.38 | 737.80 | 4.67 ± 0.35 | 0.37 | O 82%, Se 17%; stretches Se–O out of phase |
| 745.21 | A | 748.14 | 741.99 | 4.37 ± 0.30 | 0.34 | O 82%, Se 18%; stretches Se–O out of phase |
| 759.96 | A | 763.57 | 756.08 | 5.32 ± 0.31 | 0.41 | O 83%, Se 17%; stretches Se–O out of phase |
| 766.12 | A | 769.32 | 762.66 | 4.72 ± 0.29 | 0.36 | O 83%, Se 17%; stretches Se–O out of phase |
| 767.11 | A | 770.24 | 763.68 | 4.65 ± 0.31 | 0.36 | O 83%, Se 17%; stretches Se–O out of phase |
| 773.41 | A | 776.03 | 770.49 | 3.92 ± 0.30 | 0.30 | O 84%, Se 16%; stretches Se–O |
| 786.35 | A | 789.43 | 783.03 | 4.54 ± 0.27 | 0.34 | O 85%, Se 15%; stretches Se–O |
| 801.04 | A | 803.93 | 797.95 | 4.24 ± 0.23 | 0.31 | O 88%; stretches Se–O |
| 801.27 | A | 803.63 | 798.50 | 3.64 ± 0.36 | 0.27 | O 89%; stretches Se–O symmetrically |
| 802.56 | A | 805.12 | 799.71 | 3.84 ± 0.29 | 0.28 | O 86%; stretches Se–O |
| 806.19 | A | 808.96 | 803.10 | 4.16 ± 0.31 | 0.30 | O 88%; stretches Se–O |
| 813.54 | A | 816.67 | 810.21 | 4.59 ± 0.24 | 0.33 | O 90%; stretches Se–O symmetrically |
| 817.12 | A | 820.43 | 813.65 | 4.81 ± 0.22 | 0.35 | O 88%; stretches Se–O |
| 821.50 | A | 825.08 | 817.78 | 5.18 ± 0.22 | 0.37 | O 89%; stretches Se–O |
| 823.32 | A | 826.66 | 819.76 | 4.89 ± 0.26 | 0.35 | O 89%; stretches Se–O |
| 827.23 | A | 830.14 | 824.01 | 4.35 ± 0.31 | 0.31 | O 89%; stretches Se–O |
| 830.05 | A | 833.53 | 826.39 | 5.06 ± 0.24 | 0.36 | O 88%; stretches Se–O |
| 832.66 | A | 836.22 | 828.92 | 5.18 ± 0.23 | 0.37 | O 87%; stretches Se–O |
| 836.01 | A | 839.49 | 832.31 | 5.09 ± 0.26 | 0.36 | O 88%; stretches Se–O |
| 842.77 | A | 846.63 | 838.78 | 5.57 ± 0.21 | 0.39 | O 88%; stretches Se–O |

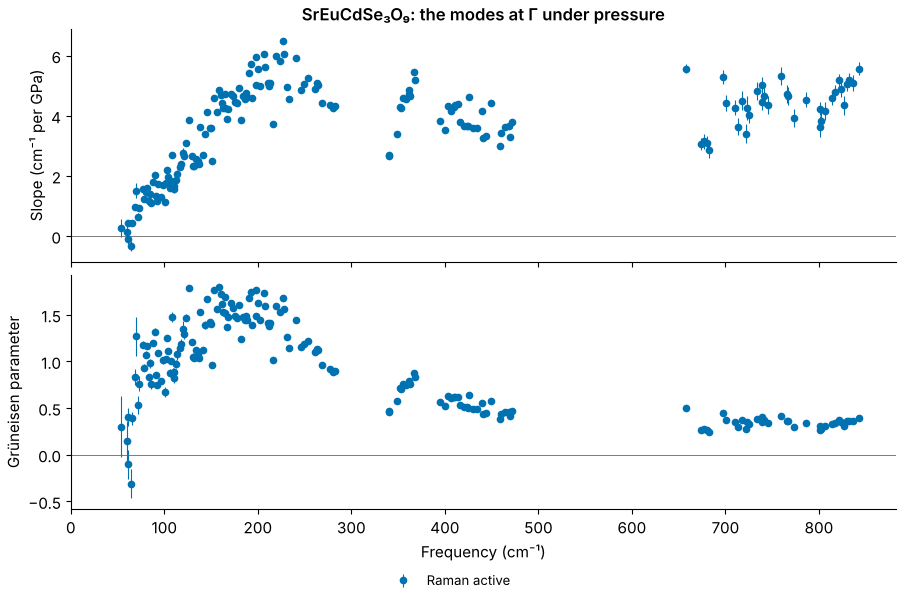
The slope with pressure (top) and the Grüneisen parameter (bottom) of each mode at Γ of ordering F1-1 (P1). An error bar is half the difference between the slopes from squeezing and from stretching.

The error bars are numerical, and rounded up. They leave out the functional's own error, which is usually the larger, and all effects of temperature.

```
Our DFT code, r²SCAN+rVV10+U with spin, the forces in the squeezed cell: 60 atoms (P1 at rest), 3×3×2 k-points, 500 eV, 14 s (median of 361 runs) on one NVIDIA GB200 GPU
Our DFT code, r²SCAN+rVV10+U with spin, the forces in the stretched cell: 60 atoms (P1 at rest), 3×3×2 k-points, 500 eV, 15 s (median of 361 runs) on one NVIDIA GB200 GPU
```

## Photoelasticity: polymorph F1 of SrEuCdSe3O9

### Ordering F1-1 (P1)

It stands for 74% of the polymorph at 300 K. Its modes are its own, so what follows isn't averaged with other orderings.

The modes are from r²SCAN+rVV10 with a Hubbard U of 8.93 eV on Eu, and the response to a field from HSE06, in our DFT code. The log of the vibrations tells of the spins and the U.

A strain changes the refractive indices. The photoelastic tensor p is the slope of the inverse of ε∞ against the strain.

The relaxed cell was strained in each of the six ways, in both senses, with the atoms held at their fractional places. The stress in GPa, positive in tension, and the forces in eV/Å are from r²SCAN+rVV10 with a Hubbard U of 8.93 eV on Eu on a mesh of 3×3×3 k-points. ε∞ is from HSE06 on a mesh of 2×2×2. Shears are engineering strains, and tensors are listed as xx, yy, zz, yz, xz and xy. Our DFT code returned:

```
strain xx +1%
stress 1.9279 0.7277 0.7436 -0.0962 0.1619 0.1290
ε∞ 3.297330 3.391222 3.454788 -0.158479 0.086625 0.132533
O1 -0.08337 -0.02638 0.05389
O2 0.01211 -0.00783 -0.00704
O3 0.26028 -0.07091 0.05508
O4 -0.01207 0.00758 0.00731
O5 -0.11425 -0.10268 -0.01797
O6 0.08440 0.02529 -0.05358
O7 0.11629 0.10182 0.01615
O8 0.03402 0.01502 0.00318
O9 0.05843 -0.00939 0.04402
O10 -0.25971 0.07077 -0.05592
O11 -0.03436 -0.01386 -0.00306
O12 -0.05753 0.00780 -0.04500
O13 -0.09181 -0.04854 0.07360
O14 0.05231 -0.01660 -0.01925
O15 0.27052 -0.07397 0.07965
O16 -0.03777 0.00698 0.01977
O17 -0.13644 -0.10236 -0.00163
O18 0.11280 0.08626 -0.05667
O19 0.12406 0.10158 0.02944
O20 0.04108 0.00895 -0.00516
O21 0.11284 -0.01532 0.09631
O22 -0.30353 0.07213 -0.07009
O23 -0.03594 -0.00979 0.00346
O24 -0.11698 0.02073 -0.09421
O25 -0.11640 -0.08346 0.05803
O26 0.03754 -0.00553 -0.01993
O27 0.29653 -0.07290 0.06907
O28 -0.05276 0.01360 0.01902
O29 -0.12249 -0.09963 -0.02901
O30 0.09203 0.04715 -0.07491
O31 0.13175 0.09968 0.00258
O32 0.03666 0.00855 -0.00362
O33 0.12149 -0.01771 0.09552
O34 -0.26642 0.07373 -0.07962
O35 -0.04207 -0.00865 0.00371
O36 -0.11635 0.01519 -0.09581
Se1 0.25669 0.04023 0.03814
Se2 0.19019 -0.22220 0.04344
Se3 -0.18736 0.22018 -0.04504
Se4 -0.25818 -0.03596 -0.03703
Se5 0.27461 0.02982 0.00851
Se6 0.21217 -0.20506 0.03066
Se7 -0.19247 0.20084 -0.02973
Se8 -0.27082 -0.05745 0.02117
Se9 0.27150 0.05825 -0.02353
Se10 0.19058 -0.19824 0.02788
Se11 -0.20989 0.20636 -0.02583
Se12 -0.27390 -0.03510 -0.00778
Sr1 0.00691 -0.02623 -0.01238
Sr2 -0.04952 0.00987 -0.02136
Sr3 0.02656 -0.02030 0.02048
Sr4 -0.01134 0.01482 0.01395
Cd1 -0.01877 -0.00389 -0.03418
Cd2 0.02098 0.00603 0.03577
Cd3 -0.02422 0.01526 0.01686
Cd4 0.02636 -0.01468 -0.01676
Eu1 -0.00822 0.02613 0.01467
Eu2 0.01200 -0.01562 -0.01450
Eu3 -0.02619 0.02085 -0.02342
Eu4 0.04743 -0.01113 0.02273

strain xx -1%
stress -2.0560 -0.7718 -0.7969 0.1059 -0.1710 -0.1301
ε∞ 3.302784 3.409311 3.475936 -0.153677 0.078319 0.135103
O1 0.07557 0.02826 -0.05539
O2 -0.01189 0.00974 0.00504
O3 -0.28372 0.08104 -0.06469
O4 0.01211 -0.00892 -0.00421
O5 0.11890 0.10204 0.01922
O6 -0.07976 -0.02703 0.05666
O7 -0.11770 -0.10321 -0.01728
O8 -0.03916 -0.01542 -0.00282
O9 -0.05965 0.01312 -0.04595
O10 0.28250 -0.07870 0.06447
O11 0.03909 0.01502 0.00309
O12 0.06004 -0.01077 0.04673
O13 0.08928 0.05043 -0.07898
O14 -0.05133 0.01640 0.01808
O15 -0.29357 0.08164 -0.09085
O16 0.03892 -0.00837 -0.02043
O17 0.13966 0.10571 0.00205
O18 -0.10940 -0.09150 0.05789
O19 -0.12816 -0.10307 -0.03141
O20 -0.04501 -0.00971 0.00490
O21 -0.11388 0.01920 -0.09852
O22 0.32379 -0.08171 0.08010
O23 0.03867 0.01141 -0.00265
O24 0.11661 -0.02332 0.09670
O25 0.11406 0.08898 -0.05891
O26 -0.04053 0.00519 0.01872
O27 -0.31840 0.08331 -0.07904
O28 0.05353 -0.01640 -0.01805
O29 0.12738 0.10085 0.03098
O30 -0.08902 -0.04901 0.07738
O31 -0.13685 -0.10226 -0.00287
O32 -0.03844 -0.01099 0.00312
O33 -0.12167 0.02124 -0.10011
O34 0.28721 -0.08359 0.09072
O35 0.04441 0.00916 -0.00510
O36 0.11659 -0.01615 0.09884
Se1 -0.25631 -0.04310 -0.03928
Se2 -0.20985 0.23676 -0.05360
Se3 0.20824 -0.23668 0.05349
Se4 0.25993 0.03862 0.03798
Se5 -0.28265 -0.03003 -0.00640
Se6 -0.23193 0.21988 -0.03559
Se7 0.20933 -0.21256 0.03731
Se8 0.27819 0.06102 -0.02062
Se9 -0.27927 -0.06214 0.02309
Se10 -0.20624 0.20939 -0.03582
Se11 0.22813 -0.21510 0.03265
Se12 0.28219 0.03353 0.00704
Sr1 -0.00841 0.02131 0.01415
Sr2 0.05650 -0.01212 0.01876
Sr3 -0.02916 0.02206 -0.02003
Sr4 0.01380 -0.01096 -0.01440
Cd1 0.02107 0.00411 0.03553
Cd2 -0.02378 -0.00255 -0.03552
Cd3 0.02961 -0.01423 -0.01961
Cd4 -0.02868 0.01448 0.02031
Eu1 0.00822 -0.02330 -0.01472
Eu2 -0.01382 0.01259 0.01832
Eu3 0.03174 -0.02456 0.02334
Eu4 -0.05703 0.01100 -0.02381

strain yy +1%
stress 0.7256 2.1519 0.8211 -0.1018 0.0527 0.3196
ε∞ 3.294501 3.404762 3.456683 -0.152564 0.081388 0.139278
O1 -0.07925 -0.06554 0.10357
O2 0.00765 -0.01341 -0.02720
O3 0.02247 -0.04966 -0.00340
O4 -0.00709 0.00950 0.02805
O5 -0.11974 -0.20729 -0.00367
O6 0.07806 0.06502 -0.10336
O7 0.12034 0.20375 0.00006
O8 0.00314 -0.23463 -0.12087
O9 0.02956 0.01607 0.02962
O10 -0.02414 0.04963 0.00359
O11 -0.00290 0.23918 0.12044
O12 -0.02990 -0.01523 -0.03111
O13 -0.04395 -0.02024 0.07129
O14 0.02202 -0.00195 -0.05701
O15 0.04554 -0.05127 0.00175
O16 -0.01598 -0.01106 0.05973
O17 -0.13870 -0.23633 0.02733
O18 0.11606 0.10489 -0.07474
O19 0.12602 0.23684 0.01114
O20 -0.01985 -0.30818 -0.07965
O21 0.02668 0.02322 0.00753
O22 -0.04851 0.06618 -0.00689
O23 0.00172 0.30749 0.09926
O24 -0.03259 -0.02646 -0.01542
O25 -0.11910 -0.10015 0.07395
O26 0.01440 0.01582 -0.06191
O27 0.04655 -0.06627 0.00593
O28 -0.02045 -0.00105 0.05664
O29 -0.12421 -0.23207 -0.01205
O30 0.04611 0.01762 -0.07063
O31 0.13734 0.23699 -0.02342
O32 -0.00165 -0.30244 -0.09730
O33 0.03745 0.02768 0.01652
O34 -0.04282 0.05096 -0.00167
O35 0.01759 0.29889 0.07803
O36 -0.03056 -0.02341 -0.00893
Se1 0.11897 -0.25903 -0.15850
Se2 -0.10615 -0.36862 0.00295
Se3 0.10818 0.36702 -0.00472
Se4 -0.12029 0.25541 0.15458
Se5 0.08382 -0.29339 -0.10331
Se6 -0.05407 -0.33044 -0.03551
Se7 0.07116 0.35581 0.04308
Se8 -0.13993 0.20251 0.15660
Se9 0.14013 -0.21076 -0.15504
Se10 -0.07301 -0.35713 -0.04438
Se11 0.05363 0.33262 0.04101
Se12 -0.08047 0.30132 0.10621
Sr1 0.03221 -0.01085 0.02908
Sr2 0.00869 -0.02030 0.01468
Sr3 -0.01147 0.02498 -0.02244
Sr4 -0.02579 0.00322 -0.03406
Cd1 0.00964 -0.03877 0.01005
Cd2 -0.00888 0.03795 -0.00812
Cd3 -0.04936 -0.00082 -0.02272
Cd4 0.05052 -0.00015 0.02261
Eu1 -0.03538 0.01304 -0.03058
Eu2 0.02824 -0.00249 0.03874
Eu3 0.01186 -0.02641 0.02405
Eu4 -0.00959 0.02224 -0.01944

strain yy -1%
stress -0.7741 -2.3146 -0.8696 0.1046 -0.0586 -0.3482
ε∞ 3.305365 3.396190 3.474055 -0.159623 0.083502 0.128476
O1 0.08115 0.06572 -0.10529
O2 -0.00826 0.02061 0.02427
O3 -0.02388 0.04907 0.00450
O4 0.00789 -0.01570 -0.02398
O5 0.13687 0.22383 0.00491
O6 -0.08263 -0.06516 0.10661
O7 -0.13402 -0.22198 -0.00084
O8 -0.00354 0.25851 0.13560
O9 -0.03077 -0.02564 -0.02727
O10 0.02504 -0.04674 -0.00596
O11 0.00281 -0.26301 -0.13494
O12 0.03257 0.02528 0.02866
O13 0.04881 0.01984 -0.07506
O14 -0.02168 0.00541 0.05568
O15 -0.04865 0.04740 -0.00064
O16 0.01749 0.00527 -0.05973
O17 0.15302 0.25547 -0.02967
O18 -0.12325 -0.10720 0.07629
O19 -0.14160 -0.25477 -0.01277
O20 0.02277 0.34487 0.09143
O21 -0.02753 -0.02850 -0.00372
O22 0.04599 -0.06440 0.00569
O23 -0.00341 -0.34093 -0.11256
O24 0.03092 0.03401 0.01161
O25 0.12688 0.10249 -0.07478
O26 -0.01767 -0.01205 0.05989
O27 -0.04608 0.06532 -0.00466
O28 0.02172 -0.00544 -0.05535
O29 0.14067 0.24974 0.01385
O30 -0.05080 -0.01716 0.07139
O31 -0.15406 -0.25618 0.02549
O32 0.00452 0.33490 0.11084
O33 -0.03634 -0.03437 -0.01450
O34 0.04383 -0.04953 0.00045
O35 -0.02209 -0.33532 -0.09148
O36 0.03058 0.03189 0.00580
Se1 -0.11664 0.28772 0.17601
Se2 0.12185 0.39038 -0.00900
Se3 -0.12251 -0.39018 0.00910
Se4 0.11990 -0.28386 -0.17211
Se5 -0.08615 0.32705 0.11777
Se6 0.06707 0.35327 0.03752
Se7 -0.08588 -0.37635 -0.04375
Se8 0.14551 -0.22077 -0.17093
Se9 -0.14601 0.22996 0.16922
Se10 0.08882 0.37744 0.04445
Se11 -0.06783 -0.34981 -0.04103
Se12 0.08294 -0.33770 -0.11925
Sr1 -0.03253 0.00552 -0.03100
Sr2 -0.00599 0.02445 -0.01783
Sr3 0.01243 -0.03069 0.02498
Sr4 0.02538 0.00036 0.03786
Cd1 -0.00925 0.04687 -0.01068
Cd2 0.00811 -0.04206 0.01011
Cd3 0.04945 0.00240 0.02486
Cd4 -0.04732 -0.00051 -0.02385
Eu1 0.03409 -0.00981 0.03465
Eu2 -0.02708 -0.00048 -0.03976
Eu3 -0.00970 0.03057 -0.02627
Eu4 0.00406 -0.02929 0.01922

strain zz +1%
stress 0.7456 0.8206 2.1923 -0.2059 0.1353 0.0348
ε∞ 3.290644 3.390884 3.473605 -0.163277 0.083473 0.136287
O1 -0.08376 -0.07447 0.14416
O2 0.02181 0.06605 -0.37998
O3 0.01571 -0.01839 0.01655
O4 -0.02173 -0.07057 0.38254
O5 0.00410 -0.00903 -0.02112
O6 0.08428 0.07609 -0.14665
O7 -0.00189 0.00847 0.01840
O8 0.00072 -0.09844 -0.09234
O9 0.10932 -0.05073 0.23610
O10 -0.01440 0.01879 -0.01671
O11 -0.00088 0.09769 0.08807
O12 -0.11019 0.04887 -0.24201
O13 -0.09308 -0.07079 0.15888
O14 0.05227 0.08928 -0.31199
O15 0.02232 -0.03025 0.00535
O16 -0.03647 -0.10009 0.33462
O17 -0.00429 -0.00750 -0.00139
O18 0.06482 0.05798 -0.07250
O19 0.00832 0.01526 0.02335
O20 -0.02599 -0.04949 -0.04902
O21 0.14838 -0.01243 0.24575
O22 -0.02401 0.02547 0.00754
O23 0.01629 0.07394 0.06449
O24 -0.14524 0.02382 -0.23401
O25 -0.06794 -0.05648 0.07399
O26 0.03678 0.10712 -0.33042
O27 0.02112 -0.02613 -0.00913
O28 -0.05286 -0.09461 0.30742
O29 -0.00671 -0.01354 -0.02305
O30 0.09422 0.06629 -0.15684
O31 0.00105 0.00470 0.00272
O32 -0.01736 -0.07079 -0.06192
O33 0.14651 -0.02029 0.22914
O34 -0.02298 0.03116 -0.00440
O35 0.02598 0.04729 0.04812
O36 -0.14876 0.01239 -0.23982
Se1 0.25436 -0.03818 0.01533
Se2 0.06231 0.02001 -0.41301
Se3 -0.06106 -0.01742 0.40891
Se4 -0.25354 0.03607 -0.01008
Se5 0.26137 -0.03492 0.03264
Se6 0.07350 0.02779 -0.38088
Se7 -0.08746 -0.02276 0.36691
Se8 -0.20347 0.13316 -0.04654
Se9 0.20538 -0.13105 0.05422
Se10 0.09123 0.02320 -0.36530
Se11 -0.07621 -0.02963 0.38111
Se12 -0.26246 0.03590 -0.04083
Sr1 0.01682 -0.00429 -0.00127
Sr2 0.01845 -0.03974 -0.01541
Sr3 -0.00578 0.01189 0.03303
Sr4 -0.00810 -0.02376 0.01070
Cd1 0.00744 -0.01095 -0.03637
Cd2 -0.00997 0.01320 0.03665
Cd3 -0.00550 -0.02874 -0.00598
Cd4 0.00741 0.02874 0.00700
Eu1 -0.02112 0.00291 0.00310
Eu2 0.01112 0.02692 -0.00903
Eu3 0.00854 -0.01503 -0.03321
Eu4 -0.01875 0.04007 0.01447

strain zz -1%
stress -0.7949 -0.8701 -2.3548 0.2262 -0.1413 -0.0387
ε∞ 3.309344 3.409761 3.457517 -0.149066 0.081437 0.131339
O1 0.08582 0.08220 -0.14893
O2 -0.02324 -0.07617 0.42149
O3 -0.01358 0.01903 -0.01536
O4 0.02351 0.08162 -0.42290
O5 -0.00120 0.00435 0.02269
O6 -0.08918 -0.08395 0.15321
O7 0.00227 -0.00574 -0.01981
O8 0.00072 0.10505 0.09403
O9 -0.12145 0.05827 -0.25328
O10 0.01145 -0.01727 0.01433
O11 -0.00106 -0.10325 -0.08912
O12 0.12396 -0.05581 0.25962
O13 0.10130 0.07856 -0.16922
O14 -0.05734 -0.10433 0.34611
O15 -0.02054 0.02959 -0.00324
O16 0.04249 0.11467 -0.36907
O17 0.00444 0.00793 0.00168
O18 -0.06664 -0.06117 0.07235
O19 -0.01003 -0.01383 -0.02409
O20 0.03056 0.04962 0.04945
O21 -0.16074 0.01750 -0.25930
O22 0.01811 -0.02573 -0.00887
O23 -0.02080 -0.07466 -0.06430
O24 0.15396 -0.02771 0.24499
O25 0.07050 0.05997 -0.07342
O26 -0.04477 -0.12390 0.36179
O27 -0.01710 0.02739 0.01063
O28 0.05985 0.10688 -0.34099
O29 0.00919 0.01184 0.02391
O30 -0.10213 -0.07382 0.16417
O31 -0.00325 -0.00448 -0.00298
O32 0.02324 0.07057 0.06196
O33 -0.15526 0.02499 -0.24125
O34 0.01928 -0.03303 0.00203
O35 -0.03247 -0.04773 -0.05031
O36 0.15973 -0.01448 0.25325
Se1 -0.26627 0.03566 -0.01952
Se2 -0.06396 -0.02917 0.45565
Se3 0.06402 0.02426 -0.45341
Se4 0.26721 -0.03324 0.01322
Se5 -0.28274 0.03319 -0.03606
Se6 -0.07960 -0.03807 0.42067
Se7 0.09374 0.03415 -0.40374
Se8 0.21786 -0.14197 0.06059
Se9 -0.22039 0.13945 -0.06915
Se10 -0.09686 -0.03499 0.40110
Se11 0.08127 0.04623 -0.41766
Se12 0.28445 -0.03637 0.04669
Sr1 -0.02064 0.00093 0.00041
Sr2 -0.01768 0.04279 0.01429
Sr3 0.00753 -0.01493 -0.03561
Sr4 0.01102 0.02595 -0.01004
Cd1 -0.00854 0.01338 0.04229
Cd2 0.01087 -0.01190 -0.04095
Cd3 0.00840 0.02787 0.00816
Cd4 -0.00707 -0.02703 -0.00832
Eu1 0.02365 -0.00176 -0.00039
Eu2 -0.01361 -0.02827 0.01132
Eu3 -0.00760 0.01657 0.03611
Eu4 0.01530 -0.04564 -0.01691

strain yz +2%
stress -0.2205 -0.2513 -0.4741 1.5076 0.0549 0.0827
ε∞ 3.289720 3.403124 3.446252 -0.146563 0.085088 0.129557
O1 0.13803 0.21409 -0.20456
O2 -0.02665 -0.07323 0.13504
O3 -0.07819 0.03133 -0.06651
O4 0.02737 0.07938 -0.13719
O5 0.01653 -0.00461 -0.01260
O6 -0.13731 -0.21408 0.20874
O7 -0.01973 -0.00229 0.01363
O8 -0.01566 -0.26805 -0.22047
O9 -0.07997 0.08131 -0.14748
O10 0.07758 -0.02942 0.06535
O11 0.01517 0.26707 0.21856
O12 0.07804 -0.08027 0.14751
O13 0.13257 0.15388 -0.17071
O14 -0.03715 -0.12632 0.20834
O15 -0.08055 0.03494 -0.09214
O16 0.02945 0.10415 -0.23660
O17 0.09336 0.07817 -0.04970
O18 -0.17328 -0.16564 0.14191
O19 -0.02373 0.00934 0.03933
O20 -0.02143 -0.16927 -0.11405
O21 -0.00938 0.04331 -0.03323
O22 0.08077 -0.03750 0.08321
O23 0.02084 0.22887 0.15841
O24 0.03317 -0.06350 0.06377
O25 0.17607 0.16184 -0.14180
O26 -0.03273 -0.11331 0.24375
O27 -0.07989 0.03759 -0.08236
O28 0.03889 0.12370 -0.21380
O29 0.02792 -0.00718 -0.03878
O30 -0.13411 -0.14773 0.16573
O31 -0.09435 -0.07539 0.04720
O32 -0.02111 -0.22495 -0.15069
O33 -0.03341 0.05984 -0.06237
O34 0.07895 -0.03762 0.09321
O35 0.02179 0.16596 0.10578
O36 0.01113 -0.03899 0.03245
Se1 -0.21389 -0.32269 -0.04707
Se2 -0.04766 0.06347 -0.00236
Se3 0.04635 -0.07053 0.01076
Se4 0.21272 0.31862 0.03808
Se5 -0.18387 -0.23154 -0.04390
Se6 -0.10913 -0.04337 0.06330
Se7 0.10990 0.04915 -0.02717
Se8 0.26088 0.36568 0.25338
Se9 -0.26002 -0.36051 -0.25105
Se10 -0.10989 -0.05291 0.02892
Se11 0.11065 0.06086 -0.07583
Se12 0.18327 0.22671 0.05480
Sr1 -0.00200 0.07207 -0.02370
Sr2 0.02321 0.01955 -0.03560
Sr3 -0.02675 -0.03783 0.00763
Sr4 -0.00151 -0.06968 -0.00117
Cd1 0.04158 0.01579 0.00831
Cd2 -0.04188 -0.01385 -0.00882
Cd3 -0.03226 -0.04475 0.00445
Cd4 0.03537 0.04213 -0.00296
Eu1 0.00187 -0.07485 0.03170
Eu2 0.00183 0.07557 -0.00339
Eu3 0.02968 0.04025 -0.01588
Eu4 -0.02746 -0.02270 0.04072

strain yz -2%
stress 0.1838 0.1614 0.3885 -1.5047 -0.0469 -0.0948
ε∞ 3.311155 3.399233 3.486151 -0.165928 0.079950 0.138201
O1 -0.12543 -0.20286 0.18620
O2 0.02589 0.07072 -0.13373
O3 0.07792 -0.03236 0.06739
O4 -0.02627 -0.07612 0.13654
O5 -0.01493 -0.00304 0.01057
O6 0.12192 0.20293 -0.18852
O7 0.02135 0.00798 -0.01153
O8 0.01272 0.30056 0.24077
O9 0.07473 -0.07752 0.13619
O10 -0.07807 0.03270 -0.06747
O11 -0.01275 -0.29819 -0.23764
O12 -0.07155 0.07742 -0.13655
O13 -0.11828 -0.14935 0.15337
O14 0.03713 0.11759 -0.20493
O15 0.07946 -0.03909 0.09310
O16 -0.02731 -0.09880 0.22732
O17 -0.09318 -0.08052 0.04860
O18 0.15983 0.15745 -0.13166
O19 0.02154 -0.00518 -0.03804
O20 0.02630 0.18400 0.12024
O21 0.00794 -0.04386 0.03155
O22 -0.08409 0.03901 -0.08609
O23 -0.02419 -0.25059 -0.16787
O24 -0.03467 0.06549 -0.06182
O25 -0.16193 -0.15386 0.13206
O26 0.02848 0.10558 -0.23500
O27 0.08118 -0.03815 0.08534
O28 -0.03707 -0.11762 0.21003
O29 -0.02468 0.00301 0.03782
O30 0.12037 0.14358 -0.15194
O31 0.09191 0.07815 -0.04637
O32 0.02590 0.24572 0.16046
O33 0.03471 -0.06109 0.05882
O34 -0.07966 0.03925 -0.09426
O35 -0.02860 -0.18135 -0.11388
O36 -0.01070 0.04257 -0.03005
Se1 0.20221 0.33144 0.07115
Se2 0.04826 -0.06777 0.00131
Se3 -0.04548 0.07267 -0.01084
Se4 -0.19937 -0.32672 -0.06281
Se5 0.17084 0.24123 0.06173
Se6 0.10632 0.03958 -0.05311
Se7 -0.10851 -0.04146 0.01930
Se8 -0.24120 -0.39445 -0.27052
Se9 0.24032 0.38877 0.26726
Se10 0.10907 0.04454 -0.02122
Se11 -0.10873 -0.05049 0.06643
Se12 -0.17013 -0.23916 -0.07017
Sr1 -0.00011 -0.07232 0.01802
Sr2 -0.02125 -0.02131 0.03337
Sr3 0.02881 0.04041 -0.00495
Sr4 0.00286 0.07265 0.01023
Cd1 -0.04430 -0.01547 -0.00502
Cd2 0.04437 0.01734 0.00706
Cd3 0.03582 0.04191 -0.00091
Cd4 -0.03577 -0.03854 0.00028
Eu1 -0.00101 0.07290 -0.02392
Eu2 -0.00274 -0.07761 -0.00303
Eu3 -0.02895 -0.04434 0.01352
Eu4 0.02273 0.02207 -0.04214

strain xz +2%
stress 0.2840 0.0887 0.2245 0.0620 1.4560 -0.1063
ε∞ 3.311242 3.400192 3.469214 -0.150457 0.091042 0.125547
O1 0.12590 0.13559 -0.18329
O2 -0.03684 -0.02779 0.02893
O3 0.12866 -0.03595 0.06999
O4 0.03645 0.02828 -0.02894
O5 -0.04269 -0.04206 -0.01687
O6 -0.13019 -0.13517 0.18360
O7 0.04001 0.03563 0.01540
O8 -0.03639 -0.00534 0.01057
O9 0.15070 -0.06111 0.26329
O10 -0.13060 0.03646 -0.06701
O11 0.03456 0.00503 -0.01026
O12 -0.14989 0.05809 -0.26526
O13 0.16425 0.13236 -0.22842
O14 -0.04795 -0.04023 0.09731
O15 0.14624 -0.05815 0.05415
O16 0.04956 0.03352 -0.08068
O17 -0.00732 0.05384 -0.05538
O18 -0.08869 -0.14526 0.14199
O19 0.05956 0.00331 0.05454
O20 -0.02205 0.01031 -0.03645
O21 0.23732 -0.01507 0.33673
O22 -0.11555 0.03677 -0.05674
O23 0.01811 -0.00007 0.02165
O24 -0.22739 0.02276 -0.30866
O25 0.09428 0.14709 -0.14181
O26 -0.05133 -0.03631 0.07996
O27 0.11177 -0.03645 0.05068
O28 0.05141 0.03942 -0.09997
O29 -0.05864 0.00041 -0.05645
O30 -0.16473 -0.13175 0.22659
O31 0.01058 -0.05113 0.05627
O32 -0.01540 0.00162 -0.02840
O33 0.23238 -0.01806 0.30723
O34 -0.14449 0.05894 -0.05058
O35 0.01889 -0.01283 0.04047
O36 -0.24130 0.01405 -0.33472
Se1 0.07917 -0.18779 0.55651
Se2 0.06261 -0.07525 0.07792
Se3 -0.06667 0.06770 -0.07870
Se4 -0.07801 0.18494 -0.55425
Se5 0.01734 -0.16648 0.60035
Se6 -0.00965 -0.11991 0.17815
Se7 -0.01732 0.10494 -0.17546
Se8 -0.01279 0.21988 -0.46630
Se9 0.01024 -0.21710 0.46732
Se10 0.01521 -0.10455 0.17675
Se11 0.01645 0.12788 -0.17267
Se12 -0.01513 0.16552 -0.60101
Sr1 -0.03169 -0.03077 0.04572
Sr2 0.00540 -0.01977 0.02997
Sr3 -0.00317 0.02772 -0.00741
Sr4 0.03372 0.02906 -0.02734
Cd1 0.00523 -0.01601 0.02894
Cd2 -0.00395 0.01596 -0.02963
Cd3 0.04831 0.03121 -0.01420
Cd4 -0.04531 -0.02836 0.01567
Eu1 0.03204 0.03270 -0.04649
Eu2 -0.03819 -0.03265 0.02965
Eu3 0.00602 -0.02953 0.01026
Eu4 -0.00910 0.01996 -0.03317

strain xz -2%
stress -0.3818 -0.1335 -0.3296 -0.0395 -1.4869 0.1011
ε∞ 3.290031 3.401238 3.462547 -0.161822 0.074030 0.142124
O1 -0.11745 -0.12260 0.17033
O2 0.04113 0.02669 -0.03269
O3 -0.13016 0.04177 -0.07717
O4 -0.04052 -0.02663 0.03397
O5 0.04224 0.03600 0.01317
O6 0.11888 0.12217 -0.16893
O7 -0.03610 -0.03146 -0.01157
O8 0.03859 0.00640 -0.01095
O9 -0.16353 0.07478 -0.29041
O10 0.13119 -0.04008 0.07315
O11 -0.03719 -0.00535 0.01099
O12 0.16380 -0.07064 0.29230
O13 -0.14736 -0.11757 0.20728
O14 0.05415 0.03397 -0.09584
O15 -0.15012 0.06348 -0.05847
O16 -0.05300 -0.03076 0.07892
O17 0.00480 -0.05633 0.05507
O18 0.08087 0.13352 -0.13628
O19 -0.06057 0.00037 -0.05319
O20 0.02570 -0.00971 0.03642
O21 -0.26141 0.02366 -0.36975
O22 0.11589 -0.04305 0.06022
O23 -0.02176 0.00027 -0.02153
O24 0.24935 -0.03153 0.34115
O25 -0.08519 -0.13477 0.13630
O26 0.05283 0.03194 -0.08019
O27 -0.11406 0.04354 -0.05400
O28 -0.05581 -0.03621 0.09808
O29 0.06047 -0.00438 0.05535
O30 0.14784 0.11694 -0.20808
O31 -0.01029 0.05437 -0.05599
O32 0.02031 -0.00249 0.02866
O33 -0.25540 0.02751 -0.34127
O34 0.14684 -0.06673 0.05461
O35 -0.02432 0.01172 -0.04220
O36 0.26505 -0.01981 0.36829
Se1 -0.11411 0.18295 -0.57657
Se2 -0.06886 0.07633 -0.08896
Se3 0.07433 -0.07073 0.08779
Se4 0.11551 -0.17989 0.57339
Se5 -0.06293 0.16142 -0.61445
Se6 0.00361 0.12305 -0.17992
Se7 0.02407 -0.10545 0.17760
Se8 0.04174 -0.22281 0.48853
Se9 -0.03994 0.21918 -0.48958
Se10 -0.02131 0.10462 -0.17913
Se11 -0.01149 -0.12502 0.17662
Se12 0.06101 -0.16223 0.61691
Sr1 0.03099 0.03538 -0.03906
Sr2 -0.00656 0.02089 -0.02419
Sr3 0.01120 -0.02768 0.00018
Sr4 -0.03461 -0.03438 0.01963
Cd1 -0.01391 0.01635 -0.02134
Cd2 0.01249 -0.01272 0.02343
Cd3 -0.04630 -0.03864 0.00724
Cd4 0.04634 0.03672 -0.00790
Eu1 -0.03290 -0.03991 0.04126
Eu2 0.03999 0.03920 -0.01853
Eu3 -0.01152 0.02788 -0.00222
Eu4 0.00747 -0.02348 0.02350

strain xy +2%
stress 0.2159 0.6160 0.0538 0.0955 -0.1080 1.3359
ε∞ 3.301911 3.411715 3.470004 -0.157872 0.075341 0.145826
O1 -0.08639 -0.14441 0.11648
O2 -0.01327 0.00279 -0.02492
O3 -0.18605 0.13107 -0.04569
O4 0.01418 -0.00220 0.02686
O5 -0.23567 -0.26424 -0.00717
O6 0.08515 0.14193 -0.11603
O7 0.23913 0.26216 0.00228
O8 -0.06147 -0.00565 -0.02645
O9 -0.05205 0.06709 -0.06984
O10 0.18383 -0.12788 0.04320
O11 0.06369 0.00733 0.02655
O12 0.05062 -0.06425 0.06638
O13 -0.08674 -0.11947 0.10596
O14 -0.01520 0.02451 -0.01452
O15 -0.18162 0.13999 -0.07397
O16 0.00299 -0.01960 0.01472
O17 -0.24215 -0.29855 0.07907
O18 0.18823 0.23152 -0.14865
O19 0.23705 0.29241 -0.01616
O20 -0.05425 -0.02907 -0.01003
O21 -0.00608 0.05633 -0.00022
O22 0.19820 -0.12608 0.06261
O23 0.04785 0.00638 0.02127
O24 0.02044 -0.07157 0.01133
O25 -0.18872 -0.22728 0.14890
O26 -0.00457 0.02054 -0.01639
O27 -0.19686 0.12692 -0.06332
O28 0.01628 -0.02545 0.01481
O29 -0.23142 -0.28784 0.02089
O30 0.08597 0.11917 -0.10529
O31 0.23263 0.29402 -0.07884
O32 -0.04525 -0.01025 -0.02047
O33 -0.02044 0.06964 -0.01179
O34 0.17806 -0.14326 0.07658
O35 0.04952 0.02673 0.00749
O36 0.00617 -0.05437 0.00207
Se1 0.04473 0.20015 -0.16629
Se2 -0.46363 -0.19830 -0.04022
Se3 0.47348 0.19820 0.03893
Se4 -0.04468 -0.19536 0.16545
Se5 0.00477 0.15217 -0.14351
Se6 -0.39464 -0.10305 -0.08314
Se7 0.44176 0.13430 0.06934
Se8 -0.10056 -0.24463 0.24551
Se9 0.10028 0.23880 -0.24379
Se10 -0.44313 -0.13556 -0.07349
Se11 0.38868 0.10565 0.08828
Se12 -0.00063 -0.15122 0.14176
Sr1 0.01062 0.01516 -0.01899
Sr2 0.03073 0.01712 0.02389
Sr3 -0.05147 -0.02443 -0.02082
Sr4 -0.01841 0.00535 0.00688
Cd1 0.01795 0.01676 0.04716
Cd2 -0.01836 -0.01511 -0.04608
Cd3 -0.03212 -0.00761 -0.00580
Cd4 0.03330 0.00646 0.00673
Eu1 -0.01077 -0.01509 0.02237
Eu2 0.01723 -0.00463 -0.00754
Eu3 0.05715 0.02629 0.02042
Eu4 -0.03409 -0.02049 -0.02468

strain xy -2%
stress -0.3026 -0.7198 -0.0936 -0.0822 0.0994 -1.3721
ε∞ 3.298850 3.389943 3.461473 -0.154648 0.089652 0.122172
O1 0.09175 0.15046 -0.12596
O2 0.01544 -0.00087 0.02058
O3 0.16715 -0.12857 0.03906
O4 -0.01589 0.00088 -0.02126
O5 0.25547 0.28939 0.00817
O6 -0.09298 -0.14763 0.12691
O7 -0.25606 -0.28941 -0.00260
O8 0.05798 0.00570 0.02447
O9 0.05087 -0.06467 0.06813
O10 -0.16591 0.12766 -0.03772
O11 -0.06088 -0.00657 -0.02411
O12 -0.04815 0.06261 -0.06499
O13 0.09430 0.12357 -0.11678
O14 0.01565 -0.02362 0.01392
O15 0.16177 -0.13833 0.06799
O16 -0.00344 0.01891 -0.01459
O17 0.26098 0.33158 -0.08391
O18 -0.20696 -0.24913 0.16261
O19 -0.25571 -0.32109 0.01414
O20 0.05053 0.02918 0.00915
O21 0.00538 -0.05583 0.00187
O22 -0.18066 0.12235 -0.05694
O23 -0.04375 -0.00491 -0.02031
O24 -0.02266 0.07225 -0.01359
O25 0.20802 0.24473 -0.16228
O26 0.00299 -0.02142 0.01441
O27 0.17724 -0.12224 0.05795
O28 -0.01500 0.02141 -0.01455
O29 0.25056 0.31621 -0.01900
O30 -0.09343 -0.12329 0.11316
O31 -0.25261 -0.32633 0.08336
O32 0.04217 0.00809 0.02014
O33 0.02246 -0.06936 0.01240
O34 -0.15992 0.13935 -0.07099
O35 -0.04734 -0.02737 -0.00861
O36 -0.00650 0.05681 -0.00304
Se1 -0.04381 -0.20731 0.17691
Se2 0.46976 0.24008 0.02736
Se3 -0.47868 -0.24232 -0.02742
Se4 0.04545 0.20261 -0.17650
Se5 -0.01179 -0.15613 0.15457
Se6 0.39404 0.14094 0.07863
Se7 -0.44489 -0.17088 -0.06505
Se8 0.11949 0.25801 -0.25481
Se9 -0.11935 -0.25213 0.25313
Se10 0.44720 0.17188 0.06888
Se11 -0.38887 -0.13749 -0.08222
Se12 0.00800 0.15321 -0.15116
Sr1 -0.01453 -0.01799 0.01820
Sr2 -0.03160 -0.02698 -0.02589
Sr3 0.05568 0.03330 0.02379
Sr4 0.02277 -0.00300 -0.00419
Cd1 -0.02059 -0.02353 -0.04739
Cd2 0.02085 0.02544 0.04787
Cd3 0.03766 0.01031 0.00490
Cd4 -0.03549 -0.00834 -0.00508
Eu1 0.01327 0.01580 -0.01988
Eu2 -0.02125 0.00310 0.00807
Eu3 -0.05904 -0.03735 -0.02314
Eu4 0.03280 0.02834 0.02323
```

For the strain xx, ε∞ xx has the slope (3.297330 − 3.302784)/0.02 = -0.2727. The slope of the inverse is −ε∞⁻¹ (slope) ε∞⁻¹. Here and for the indices, ε∞ is the unstrained one of the permittivity's run, from a mesh of 2×2×2, whose xx, yy, zz, yz, xz and xy are 3.2996, 3.3999, 3.4650, -0.1561, 0.0824, 0.1338. With the light's pairs xx, yy, zz, yz, xz and xy as rows and the strains as columns, and averaged over the symmetry, p with the atoms held is:

```
 0.026   0.054   0.089   0.048  -0.050  -0.004
 0.080  -0.036   0.090  -0.014  -0.003  -0.043
 0.092   0.070  -0.061   0.080  -0.014  -0.019
 0.030  -0.028   0.063  -0.038  -0.024   0.004
-0.040   0.005  -0.013  -0.012  -0.033   0.029
 0.005  -0.048  -0.031   0.018   0.038  -0.050
```

The strain's forces shift the atoms by the inverse of the force constants times those forces, and the Raman tensors turn the shifts into a further change of ε∞, 4π/V times their product. That adds:

```
 0.195   0.137   0.120  -0.027   0.016   0.011
 0.086   0.178   0.125  -0.008  -0.009   0.020
 0.112   0.146   0.236  -0.037   0.006   0.003
-0.001   0.019  -0.008   0.048   0.015  -0.001
-0.008  -0.031  -0.030   0.010   0.048   0.002
 0.009   0.029   0.001  -0.005   0.001   0.035
```

So the whole tensor is:

```
 0.222   0.191   0.209   0.021  -0.034   0.007
 0.166   0.141   0.215  -0.022  -0.012  -0.023
 0.205   0.215   0.175   0.043  -0.009  -0.016
 0.029  -0.008   0.054   0.010  -0.009   0.003
-0.048  -0.026  -0.043  -0.002   0.015   0.031
 0.014  -0.018  -0.030   0.014   0.039  -0.014
```

The strain xx was repeated from a mesh of 3×3×2, which returned these values of ε∞ for its two senses:

```
3.304897 3.396255 3.456213 -0.158105 0.087677 0.134490
3.310715 3.414476 3.477379 -0.153276 0.079352 0.137155
```

Its largest entry is p₁₁ = 0.222. The tests of the frequencies move the ions' part by up to 0.0002, and an error of 1% in every Raman tensor, half of the largest change that the finer mesh made in a tensor's square, by up to 0.0032. That repeat moves its column by up to 0.0016. In quadrature, and rounded up, that is ±0.004. The cutoff and the size of the strains weren't tested.

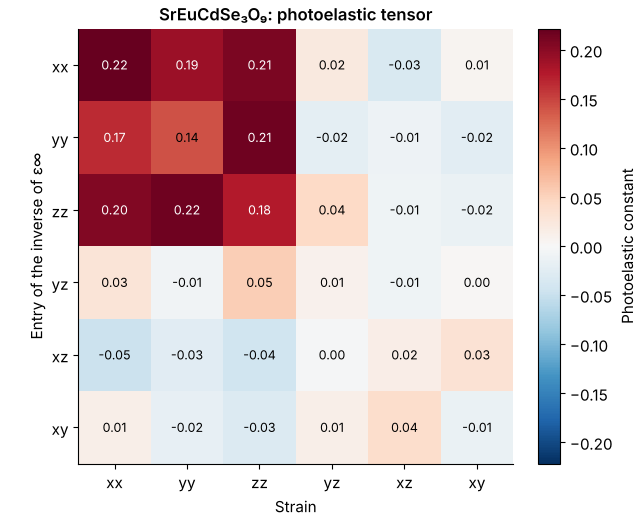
The photoelastic constants of ordering F1-1 (P1), with the atoms free: the change of each entry of the inverse of ε∞ for each strain.

The same stresses and forces give the elastic constants in GPa, with the atoms free:

```
106.6   41.5   48.6    5.0    4.9   16.4
 41.5   99.6   55.4  -17.2    5.3   15.3
 48.6   55.4  104.1   -2.3   11.5    2.6
  5.0  -17.2   -2.3   41.1    2.7    5.5
  4.9    5.3   11.5    2.7   33.7    7.2
 16.4   15.3    2.6    5.5    7.2   28.3
```

Their inverse gives the strains for a pressure of 1 GPa as -0.6101, -0.7845, -0.3074, -0.3949, 0.1702, 0.8401%. Through p, ε∞ then changes by 0.03849, 0.03348 and 0.04477 along x, y and z, and over 2n that is 0.01059, 0.00908 and 0.01202 in the index for each GPa.

Sound bends light in proportion to n⁶p²/ρv³. The density ρ is 5437 kg/m³, and the speed v of a compression along each axis, taken as √(C/ρ) with that axis's own constant, is 4429, 4281 and 4374 m/s. With the light's polarisation as rows and the sound's direction as columns, the figures in 10⁻¹⁵ s³/kg are:

```
3.74  3.06  3.44
2.29  1.84  3.98
3.68  4.52  2.80
```

That leaves out the coupling to shear waves along an axis of low symmetry.

The error bars are numerical, and rounded up. They leave out the functional's own error, which is usually the larger, and all effects of temperature.

```
Our DFT code, r²SCAN+rVV10+U with spin, the stress and forces of a strained cell: 60 atoms (P1 at rest), 3×3×3 k-points, 500 eV, 59 s (median of 12 runs) on one NVIDIA GB200 GPU
Our DFT code, HSE06 with spin, ε∞ of a strained cell: 60 atoms (P1 at rest), 2×2×2 k-points, 500 eV, 4.4 min (median of 12 runs) on one NVIDIA GB200 GPU
Our DFT code, HSE06 with spin, ε∞ of a strained cell, from a finer mesh: 60 atoms (P1 at rest), 3×3×2 k-points, 500 eV, 16.3 min (median of 2 runs) on one NVIDIA GB200 GPU
```
